# Simulated properties of Al5Bi2Cl21, polymorph F1 (part 1 of 7)

The nominal charges in Al5Bi2Cl21 are Al +3, Bi +3 and Cl -1. A structure search gave the polymorphs and their orderings their names. “The learned potential” is the interatomic potential of that search. PET-MAD and PET-OMat are open learned potentials, and are named wherever they're used. Our DFT code, like VASP, is a plane-wave DFT code. These logs supplement a report on the compound, whose other calculations supply the inputs that aren't derived here.

F1-1, one ordering of polymorph F1, as relaxed in r²SCAN+rVV10 with no U, in fractional coordinates:
P1; a 10.136, b 10.767, c 13.074, α 87.6, β 89.6, γ 76.0
Al 0.271 0.934 0.327
Al 0.163 0.342 0.819
Al 0.749 0.064 0.683
Al 0.123 0.524 0.596
Al 0.384 0.376 0.007
Al 0.305 0.751 0.549
Al 0.713 0.244 0.456
Al 0.575 0.598 0.980
Al 0.976 0.118 0.862
Al 0.896 0.473 0.419
Bi 0.549 0.813 0.743
Bi 0.477 0.171 0.251
Bi 0.809 0.668 0.176
Bi 0.017 0.935 0.118
Cl 0.920 0.429 0.245
Cl 0.951 0.177 0.031
Cl 0.223 0.156 0.293
Cl 0.740 0.194 0.286
Cl 0.613 0.378 0.010
Cl 0.153 0.390 0.991
Cl 0.189 0.308 0.645
Cl 0.254 0.968 0.502
Cl 0.520 0.066 0.687
Cl 0.980 0.063 0.692
Cl 0.941 0.255 0.460
Cl 0.481 0.252 0.442
Cl 0.441 0.158 0.042
Cl 0.519 0.819 0.952
Cl 0.749 0.930 0.125
Cl 0.287 0.898 0.153
Cl 0.205 0.122 0.855
Cl 0.746 0.118 0.853
Cl 0.769 0.028 0.508
Cl 0.829 0.692 0.381
Cl 0.077 0.743 0.554
Cl 0.538 0.739 0.552
Cl 0.503 0.925 0.326
Cl 0.039 0.948 0.325
Cl 0.041 0.902 0.914
Cl 0.103 0.559 0.770
Cl 0.347 0.597 0.973
Cl 0.807 0.588 0.984
Cl 0.807 0.845 0.722
Cl 0.286 0.807 0.719
Cl 0.319 0.717 0.373
Cl 0.358 0.412 0.182
Cl 0.669 0.464 0.419
Cl 0.125 0.471 0.425
Cl 0.070 0.679 0.143
Cl 0.558 0.628 0.156
Cl 0.603 0.564 0.805
Cl 0.688 0.281 0.630
Cl 0.936 0.335 0.817
Cl 0.392 0.338 0.833
Cl 0.350 0.533 0.589
Cl 0.893 0.525 0.591
Al has 6 Cl at 2.30–2.35 Å; Bi has 6 Cl at 2.67–2.79 Å.
By those neighbours, the Al polyhedra share edges with one another and form isolated groups; the Bi polyhedra share edges with one another and form isolated groups. All the bonds between cations and anions together form sheets.

F1-3, an ordering of polymorph F1, as relaxed in r²SCAN+rVV10 with no U, in fractional coordinates:
P1; a 10.158, b 10.767, c 13.055, α 87.5, β 89.7, γ 76.0
Al 0.279 0.968 0.303
Al 0.144 0.323 0.824
Al 0.557 0.831 0.730
Al 0.469 0.191 0.274
Al 0.844 0.651 0.192
Al 0.737 0.056 0.677
Al 0.106 0.507 0.598
Al 0.694 0.238 0.454
Al 0.961 0.096 0.861
Al 0.880 0.465 0.414
Bi 0.047 0.886 0.104
Bi 0.383 0.381 0.027
Bi 0.308 0.757 0.543
Bi 0.588 0.651 0.984
Cl 0.895 0.433 0.238
Cl 0.938 0.129 0.037
Cl 0.240 0.187 0.270
Cl 0.698 0.188 0.283
Cl 0.643 0.394 0.002
Cl 0.124 0.366 0.997
Cl 0.163 0.290 0.649
Cl 0.244 0.006 0.477
Cl 0.510 0.046 0.678
Cl 0.966 0.054 0.686
Cl 0.921 0.246 0.448
Cl 0.465 0.239 0.445
Cl 0.498 0.142 0.101
Cl 0.539 0.893 0.899
Cl 0.794 0.873 0.155
Cl 0.302 0.927 0.129
Cl 0.187 0.104 0.860
Cl 0.730 0.108 0.849
Cl 0.759 0.021 0.503
Cl 0.827 0.682 0.367
Cl 0.051 0.726 0.562
Cl 0.570 0.767 0.561
Cl 0.506 0.972 0.315
Cl 0.047 0.979 0.291
Cl 0.022 0.878 0.895
Cl 0.085 0.540 0.775
Cl 0.317 0.641 0.986
Cl 0.855 0.618 0.015
Cl 0.782 0.838 0.721
Cl 0.328 0.831 0.736
Cl 0.330 0.747 0.336
Cl 0.404 0.409 0.233
Cl 0.651 0.459 0.419
Cl 0.112 0.456 0.427
Cl 0.073 0.641 0.190
Cl 0.614 0.663 0.190
Cl 0.622 0.615 0.782
Cl 0.674 0.272 0.628
Cl 0.917 0.316 0.825
Cl 0.375 0.315 0.831
Cl 0.335 0.503 0.596
Cl 0.876 0.511 0.586
Al has 6 Cl at 2.30–2.35 Å; Bi has 6 Cl at 2.68–2.78 Å.
By those neighbours, the Al polyhedra share edges with one another and form isolated groups; the Bi polyhedra share edges with one another and form isolated groups. All the bonds between cations and anions together form sheets.

F1-28, an ordering of polymorph F1, as relaxed in r²SCAN+rVV10 with no U, in fractional coordinates:
P1; a 10.196, b 10.866, c 12.943, α 86.5, β 89.3, γ 75.5
Al 0.241 0.943 0.295
Al 0.754 0.061 0.697
Al 0.700 0.244 0.465
Al 0.606 0.618 0.985
Al 0.972 0.078 0.894
Al 0.873 0.472 0.394
Al 0.828 0.662 0.168
Al 0.009 0.890 0.122
Al 0.424 0.397 0.030
Al 0.306 0.779 0.532
Bi 0.183 0.314 0.846
Bi 0.554 0.814 0.733
Bi 0.435 0.198 0.275
Bi 0.126 0.523 0.585
Cl 0.885 0.443 0.218
Cl 0.944 0.105 0.071
Cl 0.180 0.157 0.249
Cl 0.701 0.181 0.294
Cl 0.650 0.401 0.031
Cl 0.195 0.398 0.037
Cl 0.193 0.269 0.643
Cl 0.233 0.991 0.470
Cl 0.524 0.068 0.704
Cl 0.982 0.050 0.716
Cl 0.924 0.255 0.443
Cl 0.472 0.254 0.477
Cl 0.487 0.178 0.073
Cl 0.541 0.835 0.940
Cl 0.783 0.882 0.133
Cl 0.240 0.882 0.128
Cl 0.203 0.063 0.897
Cl 0.742 0.094 0.873
Cl 0.770 0.030 0.521
Cl 0.811 0.689 0.344
Cl 0.078 0.774 0.540
Cl 0.533 0.786 0.526
Cl 0.471 0.943 0.283
Cl 0.013 0.937 0.295
Cl 0.021 0.861 0.944
Cl 0.086 0.564 0.788
Cl 0.379 0.613 0.984
Cl 0.835 0.615 0.996
Cl 0.810 0.839 0.727
Cl 0.286 0.835 0.702
Cl 0.313 0.731 0.359
Cl 0.402 0.444 0.204
Cl 0.650 0.460 0.410
Cl 0.105 0.461 0.387
Cl 0.054 0.672 0.161
Cl 0.599 0.667 0.158
Cl 0.637 0.570 0.813
Cl 0.702 0.278 0.643
Cl 0.925 0.299 0.865
Cl 0.439 0.348 0.857
Cl 0.379 0.564 0.583
Cl 0.862 0.530 0.566
Al has 6 Cl at 2.30–2.36 Å; Bi has 6 Cl at 2.67–2.77 Å.
By those neighbours, the Al polyhedra share edges with one another and form chains; the Bi polyhedra share edges with one another and form isolated groups. All the bonds between cations and anions together form sheets.

A calculation below may use another cell or other axes, or relax the structure again.

## Charges and bonding of Al5Bi2Cl21 in polymorph F1

Values are weighted means over 2 orderings of this polymorph, ordering F1-1 (P1) (50%) and ordering F1-3 (P1) (39%), which together stand for 89% of its weight at 300 K. Each one's share includes the orderings that it stands for, which have no DFT of their own.

Bader's analysis divides space at the surfaces across which the electron density has no gradient, so that each nucleus has a basin. The basins were found in the density of all electrons, rebuilt from the projector-augmented waves, with the weights of Yu and Trinkle in critic2. The smooth valence density was then added up in them, since a grid can't resolve the cusps at the nuclei.

### Ordering F1-1 (P1)

The cell has 56 atoms, and these vectors in Å, which fix the axes x, y and z and all fractional coordinates: a₁ = (10.1362, -0.0020, -0.0069); a₂ = (2.6090, 10.4466, -0.0014); a₃ = (0.0890, 0.5420, 13.0622). The density is that of r²SCAN+rVV10 in VASP at 600 eV, on a 2×2×2 mesh of k-points, and is tabulated on a grid of 180×180×240 points.

```
       N       E                     dE             d eps       ncg     rms          rms(c)
DAV:   1    -0.631202801373E+03   -0.63120E+03   -0.10139E+01  4496   0.104E+01    0.555E+00
DAV:   2    -0.631207357793E+03   -0.45564E-02   -0.10249E+00  6288   0.363E+00    0.452E+00
DAV:   3    -0.631183402490E+03    0.23955E-01   -0.15843E-01  6040   0.115E+00    0.162E+00
DAV:   4    -0.631187897261E+03   -0.44948E-02   -0.75083E-02  5768   0.678E-01    0.857E-01
DAV:   5    -0.631187298922E+03    0.59834E-03   -0.55037E-03  5664   0.181E-01    0.707E-01
DAV:   6    -0.631186254463E+03    0.10445E-02   -0.12043E-03  5912   0.906E-02    0.404E-01
DAV:   7    -0.631185798959E+03    0.45550E-03   -0.28148E-03  5472   0.112E-01    0.163E-01
DAV:   8    -0.631185785626E+03    0.13334E-04   -0.41723E-04  4800   0.540E-02    0.146E-01
DAV:   9    -0.631185763553E+03    0.22073E-04   -0.13572E-04  5448   0.309E-02    0.104E-01
DAV:  10    -0.631185753142E+03    0.10411E-04   -0.28851E-05  2760   0.183E-02
   1 F= -.63118575E+03 E0= -.63118575E+03  d E =-.589009E-55
```

This is critic2's table, with the atoms in order of atomic number. Volumes are in bohr³, each of 0.14818 Å³. The last column has the valence electrons in each basin, and the columns cp, ncp and mult, which label the sites, aren't used. Nor are Pop and Lap, the sums of the whole density and its Laplacian, which the cusps spoil.

```
* Integrated atomic properties
# Integrable properties 1 to 4
# Id   cp   ncp   Name  Z   mult     Volume            Pop             Lap          electrons
  1    1    1      Al   13  --   2.84929421E+01  1.04910947E+01  8.26580885E-01  5.72974878E-01
  2    2    2      Al   13  --   2.85039944E+01  1.03694648E+01  3.81152734E-01  5.73412434E-01
  3    3    3      Al   13  --   2.86429336E+01  1.04966171E+01  9.83754538E-01  5.73363061E-01
  4    4    4      Al   13  --   2.85153597E+01  1.05669484E+01  1.87745546E+00  5.73404811E-01
  5    5    5      Al   13  --   2.84874794E+01  1.05140544E+01  9.36724916E-01  5.72915439E-01
  6    6    6      Al   13  --   2.85108334E+01  1.07012847E+01  1.88124421E+00  5.73227540E-01
  7    7    7      Al   13  --   2.86108296E+01  1.04654471E+01  6.10475304E-01  5.73579064E-01
  8    8    8      Al   13  --   2.85170839E+01  1.04892920E+01  2.96179600E-01  5.73383165E-01
  9    9    9      Al   13  --   2.86393474E+01  1.06237003E+01  1.90864460E+00  5.73798356E-01
  10   10   10     Al   13  --   2.84991683E+01  1.05259469E+01  9.90616931E-01  5.73102781E-01
  11   11   11     Cl   17  --   2.08430745E+02  1.76523873E+01 -3.32778485E-01  7.68004160E+00
  12   12   12     Cl   17  --   2.13141589E+02  1.77131224E+01 -2.71672979E-02  7.70491602E+00
  13   13   13     Cl   17  --   2.05732542E+02  1.81907882E+01  5.35000102E+00  7.67930099E+00
  14   14   14     Cl   17  --   2.07886080E+02  1.77639404E+01 -4.18118383E+00  7.72314476E+00
  15   15   15     Cl   17  --   1.94951363E+02  1.76236067E+01 -6.37869286E-01  7.80981831E+00
  16   16   16     Cl   17  --   1.96584459E+02  1.77110074E+01 -4.62881590E-01  7.81438386E+00
  17   17   17     Cl   17  --   1.97749593E+02  1.76762715E+01  8.25801754E-02  7.80731917E+00
  18   18   18     Cl   17  --   2.03022240E+02  1.77196668E+01 -2.11324307E-01  7.80910464E+00
  19   19   19     Cl   17  --   2.09336159E+02  1.78238446E+01  1.36536487E-02  7.70255536E+00
  20   20   20     Cl   17  --   1.87821461E+02  1.76357055E+01 -4.45346351E-01  7.80976076E+00
  21   21   21     Cl   17  --   1.85803825E+02  1.76362738E+01 -1.55090907E-01  7.80333358E+00
  22   22   22     Cl   17  --   2.08094480E+02  1.74237695E+01 -4.72171265E-01  7.68456285E+00
  23   23   23     Cl   17  --   2.08822904E+02  1.74765861E+01 -1.45582662E+00  7.70965203E+00
  24   24   24     Cl   17  --   2.16654606E+02  1.73287398E+01 -7.75844553E-02  7.70809612E+00
  25   25   25     Cl   17  --   2.21550668E+02  1.75110707E+01  2.41028603E+00  7.60811662E+00
  26   26   26     Cl   17  --   2.03432201E+02  1.74216500E+01  7.18665309E-01  7.70208540E+00
  27   27   27     Cl   17  --   2.00470060E+02  1.88175759E+01 -1.43422236E+00  7.81166840E+00
  28   28   28     Cl   17  --   2.02167448E+02  1.76536230E+01 -4.50936658E-01  7.81667870E+00
  29   29   29     Cl   17  --   2.03502394E+02  1.78098020E+01  1.25003613E-02  7.81123043E+00
  30   30   30     Cl   17  --   2.06675277E+02  1.74137236E+01 -4.55555291E-01  7.69652578E+00
  31   31   31     Cl   17  --   1.86824174E+02  1.79301111E+01 -1.42570201E+00  7.80364028E+00
  32   32   32     Cl   17  --   1.98441774E+02  1.77789211E+01 -9.14194805E-01  7.68541477E+00
  33   33   33     Cl   17  --   2.03195498E+02  1.73594874E+01 -1.82175306E-01  7.70544727E+00
  34   34   34     Cl   17  --   1.98864971E+02  1.79880448E+01 -6.68379740E-01  7.70286505E+00
  35   35   35     Cl   17  --   2.18036634E+02  1.73616702E+01  3.01188522E-01  7.68969050E+00
  36   36   36     Cl   17  --   2.02488703E+02  1.75396358E+01 -3.35811311E-03  7.80729863E+00
  37   37   37     Cl   17  --   1.93695009E+02  1.74310614E+01  1.64629121E-02  7.80676666E+00
  38   38   38     Cl   17  --   2.14880005E+02  1.79457909E+01 -3.51659071E-01  7.69401097E+00
  39   39   39     Cl   17  --   2.12765987E+02  1.76411523E+01  1.27250125E+00  7.69806962E+00
  40   40   40     Cl   17  --   1.99163637E+02  1.74100637E+01  1.83220397E+00  7.69287525E+00
  41   41   41     Cl   17  --   2.03744965E+02  1.76157565E+01  1.50856110E-01  7.80654098E+00
  42   42   42     Cl   17  --   2.10468962E+02  1.75771697E+01  1.23379106E+00  7.68580664E+00
  43   43   43     Cl   17  --   1.96647206E+02  1.74604827E+01 -5.05040848E-01  7.81004968E+00
  44   44   44     Cl   17  --   1.99702111E+02  1.77259319E+01 -2.78625901E-01  7.81365899E+00
  45   45   45     Cl   17  --   2.11531088E+02  1.73781466E+01  2.63150037E+00  7.56409205E+00
  46   46   46     Cl   17  --   2.01612374E+02  1.75586581E+01 -1.21005698E-01  7.69680180E+00
  47   47   47     Cl   17  --   2.04595870E+02  1.74274046E+01 -1.78304918E-01  7.68836814E+00
  48   48   48     Cl   17  --   1.94137120E+02  1.76234213E+01  1.96833245E-03  7.80487353E+00
  49   49   49     Cl   17  --   1.84574679E+02  1.77035813E+01 -4.30051821E-01  7.80402361E+00
  50   50   50     Cl   17  --   1.88782832E+02  1.77440489E+01 -7.19293693E-02  7.81162320E+00
  51   51   51     Cl   17  --   1.92915699E+02  1.81710885E+01 -8.51213004E-01  7.80632467E+00
  52   52   52     Cl   17  --   1.92827092E+02  1.75448786E+01 -7.65691341E-01  7.81335401E+00
  53   53   53     Bi   83  --   1.40755139E+02  7.71434787E+01 -2.70565620E+00  1.52450628E+01
  54   54   54     Bi   83  --   1.39892771E+02  8.54367040E+01  4.03830346E-01  1.52413821E+01
  55   55   55     Bi   83  --   1.37492414E+02  7.85350218E+01 -3.21717434E+00  1.52490140E+01
  56   56   56     Bi   83  --   1.39113864E+02  7.74066642E+01 -3.65471739E+00  1.52474890E+01
------------------------------------------------------------------------------------------------
  Sum                            9.33440064E+03  1.16568538E+03 -1.00679465E-11  3.92000001E+02
```

critic2 took 29.0 s, reading the grids included, with 16 threads (Intel(R) Xeon(R) Processor @ 2.80GHz).

The basins hold 392.000 of the cell's 392 valence electrons, and fill 1383.22 of its 1383.22 Å³. An atom's charge is the valence count that the calculation gives it, less the electrons N in its basin. Its radius is that of a sphere of the basin's volume.

| Site | Atoms | Fractional position | Valence | N | Charge (e) | Volume (Å³) | Radius (Å) |
| --- | --- | --- | --- | --- | --- | --- | --- |
| Al1 | 1 | 0.271 0.934 0.327 | 3 | 0.573 | +2.427 | 4.22 | 1.00 |
| Al2 | 1 | 0.163 0.342 0.819 | 3 | 0.573 | +2.427 | 4.22 | 1.00 |
| Al3 | 1 | 0.749 0.064 0.683 | 3 | 0.573 | +2.427 | 4.24 | 1.00 |
| Al4 | 1 | 0.123 0.524 0.596 | 3 | 0.573 | +2.427 | 4.23 | 1.00 |
| Al5 | 1 | 0.384 0.376 0.007 | 3 | 0.573 | +2.427 | 4.22 | 1.00 |
| Al6 | 1 | 0.305 0.751 0.549 | 3 | 0.573 | +2.427 | 4.22 | 1.00 |
| Al7 | 1 | 0.713 0.244 0.456 | 3 | 0.574 | +2.426 | 4.24 | 1.00 |
| Al8 | 1 | 0.575 0.598 0.980 | 3 | 0.573 | +2.427 | 4.23 | 1.00 |
| Al9 | 1 | 0.976 0.118 0.862 | 3 | 0.574 | +2.426 | 4.24 | 1.00 |
| Al10 | 1 | 0.896 0.473 0.419 | 3 | 0.573 | +2.427 | 4.22 | 1.00 |
| Bi1 | 1 | 0.549 0.813 0.743 | 17 | 15.245 | +1.755 | 20.86 | 1.71 |
| Bi2 | 1 | 0.477 0.171 0.251 | 17 | 15.241 | +1.759 | 20.73 | 1.70 |
| Bi3 | 1 | 0.809 0.668 0.176 | 17 | 15.249 | +1.751 | 20.37 | 1.69 |
| Bi4 | 1 | 0.017 0.935 0.118 | 17 | 15.248 | +1.752 | 20.61 | 1.70 |
| Cl1 | 1 | 0.920 0.429 0.245 | 7 | 7.680 | -0.680 | 30.89 | 1.95 |
| Cl2 | 1 | 0.951 0.177 0.031 | 7 | 7.705 | -0.705 | 31.58 | 1.96 |
| Cl3 | 1 | 0.223 0.156 0.292 | 7 | 7.679 | -0.679 | 30.49 | 1.94 |
| Cl4 | 1 | 0.740 0.194 0.286 | 7 | 7.723 | -0.723 | 30.81 | 1.94 |
| Cl5 | 1 | 0.613 0.378 0.010 | 7 | 7.810 | -0.810 | 28.89 | 1.90 |
| Cl6 | 1 | 0.153 0.390 0.991 | 7 | 7.814 | -0.814 | 29.13 | 1.91 |
| Cl7 | 1 | 0.189 0.308 0.645 | 7 | 7.807 | -0.807 | 29.30 | 1.91 |
| Cl8 | 1 | 0.254 0.968 0.502 | 7 | 7.809 | -0.809 | 30.08 | 1.93 |
| Cl9 | 1 | 0.520 0.066 0.687 | 7 | 7.703 | -0.703 | 31.02 | 1.95 |
| Cl10 | 1 | 0.980 0.063 0.692 | 7 | 7.810 | -0.810 | 27.83 | 1.88 |
| Cl11 | 1 | 0.941 0.255 0.460 | 7 | 7.803 | -0.803 | 27.53 | 1.87 |
| Cl12 | 1 | 0.481 0.252 0.442 | 7 | 7.685 | -0.685 | 30.84 | 1.95 |
| Cl13 | 1 | 0.441 0.158 0.042 | 7 | 7.710 | -0.710 | 30.94 | 1.95 |
| Cl14 | 1 | 0.519 0.819 0.952 | 7 | 7.708 | -0.708 | 32.10 | 1.97 |
| Cl15 | 1 | 0.749 0.930 0.125 | 7 | 7.608 | -0.608 | 32.83 | 1.99 |
| Cl16 | 1 | 0.287 0.898 0.153 | 7 | 7.702 | -0.702 | 30.15 | 1.93 |
| Cl17 | 1 | 0.205 0.122 0.855 | 7 | 7.812 | -0.812 | 29.71 | 1.92 |
| Cl18 | 1 | 0.746 0.118 0.853 | 7 | 7.817 | -0.817 | 29.96 | 1.93 |
| Cl19 | 1 | 0.769 0.028 0.508 | 7 | 7.811 | -0.811 | 30.16 | 1.93 |
| Cl20 | 1 | 0.829 0.692 0.381 | 7 | 7.697 | -0.697 | 30.63 | 1.94 |
| Cl21 | 1 | 0.077 0.743 0.554 | 7 | 7.804 | -0.804 | 27.68 | 1.88 |
| Cl22 | 1 | 0.538 0.739 0.552 | 7 | 7.685 | -0.685 | 29.41 | 1.91 |
| Cl23 | 1 | 0.503 0.925 0.326 | 7 | 7.705 | -0.705 | 30.11 | 1.93 |
| Cl24 | 1 | 0.039 0.948 0.325 | 7 | 7.703 | -0.703 | 29.47 | 1.92 |
| Cl25 | 1 | 0.041 0.902 0.914 | 7 | 7.690 | -0.690 | 32.31 | 1.98 |
| Cl26 | 1 | 0.103 0.559 0.770 | 7 | 7.807 | -0.807 | 30.01 | 1.93 |
| Cl27 | 1 | 0.347 0.597 0.973 | 7 | 7.807 | -0.807 | 28.70 | 1.90 |
| Cl28 | 1 | 0.807 0.588 0.984 | 7 | 7.694 | -0.694 | 31.84 | 1.97 |
| Cl29 | 1 | 0.807 0.845 0.722 | 7 | 7.698 | -0.698 | 31.53 | 1.96 |
| Cl30 | 1 | 0.286 0.807 0.719 | 7 | 7.693 | -0.693 | 29.51 | 1.92 |
| Cl31 | 1 | 0.319 0.717 0.373 | 7 | 7.806 | -0.806 | 30.19 | 1.93 |
| Cl32 | 1 | 0.358 0.412 0.182 | 7 | 7.686 | -0.686 | 31.19 | 1.95 |
| Cl33 | 1 | 0.669 0.464 0.419 | 7 | 7.810 | -0.810 | 29.14 | 1.91 |
| Cl34 | 1 | 0.125 0.471 0.425 | 7 | 7.814 | -0.814 | 29.59 | 1.92 |
| Cl35 | 1 | 0.070 0.679 0.143 | 7 | 7.564 | -0.564 | 31.35 | 1.96 |
| Cl36 | 1 | 0.558 0.628 0.156 | 7 | 7.697 | -0.697 | 29.88 | 1.92 |
| Cl37 | 1 | 0.603 0.564 0.805 | 7 | 7.688 | -0.688 | 30.32 | 1.93 |
| Cl38 | 1 | 0.688 0.281 0.630 | 7 | 7.805 | -0.805 | 28.77 | 1.90 |
| Cl39 | 1 | 0.936 0.335 0.817 | 7 | 7.804 | -0.804 | 27.35 | 1.87 |
| Cl40 | 1 | 0.392 0.338 0.833 | 7 | 7.812 | -0.812 | 27.97 | 1.88 |
| Cl41 | 1 | 0.350 0.533 0.589 | 7 | 7.806 | -0.806 | 28.59 | 1.90 |
| Cl42 | 1 | 0.893 0.525 0.591 | 7 | 7.813 | -0.813 | 28.57 | 1.90 |

For an error bar the charges were found again in r²SCAN with lighter settings: 500 eV, a 1×1×1 mesh, a grid of 144×150×180 points and no rVV10.

```
* Integrated atomic properties
# Integrable properties 1 to 4
# Id   cp   ncp   Name  Z   mult     Volume            Pop             Lap          electrons
  1    1    1      Al   13  --   2.85829687E+01  1.14868808E+01 -3.72892023E+00  5.75464332E-01
  2    2    2      Al   13  --   2.86080613E+01  1.02975603E+01 -7.03787300E-01  5.76116960E-01
  3    3    3      Al   13  --   2.87446336E+01  1.06326868E+01 -2.29611737E+00  5.76043292E-01
  4    4    4      Al   13  --   2.86217274E+01  1.02998051E+01 -4.44356644E-01  5.76153187E-01
  5    5    5      Al   13  --   2.86019218E+01  1.03127497E+01 -6.93676497E-01  5.75780574E-01
  6    6    6      Al   13  --   2.86289897E+01  1.05549056E+01 -1.90341634E+00  5.76189685E-01
  7    7    7      Al   13  --   2.87160933E+01  1.04632427E+01 -1.00510005E+00  5.76369753E-01
  8    8    8      Al   13  --   2.86313904E+01  1.03704570E+01 -8.60385095E-01  5.76131474E-01
  9    9    9      Al   13  --   2.87551982E+01  1.03604393E+01 -9.87155576E-01  5.76628402E-01
  10   10   10     Al   13  --   2.86199071E+01  1.05300457E+01 -2.52008233E+00  5.75910042E-01
  11   11   11     Cl   17  --   2.08190679E+02  1.72480482E+01  2.27940176E-01  7.67847459E+00
  12   12   12     Cl   17  --   2.12965511E+02  1.72556195E+01 -4.94943589E-02  7.70358484E+00
  13   13   13     Cl   17  --   2.06426938E+02  1.72361214E+01 -4.31785231E-02  7.68122734E+00
  14   14   14     Cl   17  --   2.07515341E+02  1.71936727E+01  7.90003132E-01  7.72042393E+00
  15   15   15     Cl   17  --   1.95491098E+02  1.78067874E+01  6.37377833E-01  7.81172043E+00
  16   16   16     Cl   17  --   1.96246164E+02  1.73559637E+01  5.27146078E-01  7.81172732E+00
  17   17   17     Cl   17  --   1.97574356E+02  1.83612454E+01 -1.46949362E-01  7.80582261E+00
  18   18   18     Cl   17  --   2.02812171E+02  1.74780906E+01 -5.04634910E-02  7.80761695E+00
  19   19   19     Cl   17  --   2.09817989E+02  1.80656416E+01  1.82694100E-01  7.70385848E+00
  20   20   20     Cl   17  --   1.87514384E+02  1.72522353E+01  5.80556573E-01  7.80816642E+00
  21   21   21     Cl   17  --   1.86197490E+02  1.75480699E+01  1.01784738E+00  7.80609886E+00
  22   22   22     Cl   17  --   2.07703241E+02  1.74557930E+01  1.91834105E-01  7.68366223E+00
  23   23   23     Cl   17  --   2.08901510E+02  1.70894240E+01 -2.27623013E-01  7.71107059E+00
  24   24   24     Cl   17  --   2.16532400E+02  1.77006537E+01  3.04342065E+00  7.70962608E+00
  25   25   25     Cl   17  --   2.21992633E+02  1.70355967E+01 -6.24379067E-01  7.60900639E+00
  26   26   26     Cl   17  --   2.03125873E+02  1.71925473E+01  1.61446594E-01  7.69890519E+00
  27   27   27     Cl   17  --   2.01044535E+02  1.76775345E+01  5.20225771E-01  7.81339261E+00
  28   28   28     Cl   17  --   2.01671670E+02  1.72930719E+01  3.25211570E-01  7.81389190E+00
  29   29   29     Cl   17  --   2.03352149E+02  1.74130012E+01  1.10734282E-01  7.81030045E+00
  30   30   30     Cl   17  --   2.06701750E+02  1.72211254E+01  7.49669457E-01  7.69739702E+00
  31   31   31     Cl   17  --   1.87242303E+02  1.75770454E+01  9.83324896E-01  7.80633322E+00
  32   32   32     Cl   17  --   1.98017097E+02  1.73121363E+01 -1.00409832E+00  7.68436794E+00
  33   33   33     Cl   17  --   2.03589651E+02  1.72997051E+01  1.92445137E+00  7.70927841E+00
  34   34   34     Cl   17  --   1.98681378E+02  1.71736305E+01  1.07441963E+00  7.70344248E+00
  35   35   35     Cl   17  --   2.17717057E+02  1.73514548E+01  3.42457097E-01  7.69022715E+00
  36   36   36     Cl   17  --   2.02386020E+02  1.76318294E+01  3.70641332E-01  7.80636758E+00
  37   37   37     Cl   17  --   1.94102903E+02  1.76228564E+01  3.36529870E-01  7.80974098E+00
  38   38   38     Cl   17  --   2.14624731E+02  1.79749007E+01  2.72547030E-01  7.69351761E+00
  39   39   39     Cl   17  --   2.13412071E+02  1.86270784E+01 -1.38579146E+00  7.69913905E+00
  40   40   40     Cl   17  --   1.98778775E+02  1.73367616E+01 -1.13396400E+01  7.68962226E+00
  41   41   41     Cl   17  --   2.03516344E+02  1.75862968E+01  9.73548060E-01  7.80500273E+00
  42   42   42     Cl   17  --   2.10294298E+02  1.74603703E+01  6.31712478E-01  7.68444182E+00
  43   43   43     Cl   17  --   1.97204564E+02  1.71908456E+01  1.01123479E+00  7.81172415E+00
  44   44   44     Cl   17  --   1.99346347E+02  1.73972397E+01  8.32825153E-01  7.81118878E+00
  45   45   45     Cl   17  --   2.12081400E+02  1.78798951E+01 -5.09992509E-01  7.56564157E+00
  46   46   46     Cl   17  --   2.01232312E+02  1.77432443E+01 -7.67241880E-01  7.69375973E+00
  47   47   47     Cl   17  --   2.04312039E+02  1.74329186E+01 -1.25603540E+00  7.68642183E+00
  48   48   48     Cl   17  --   1.93932833E+02  1.77880247E+01  4.23536360E-01  7.80301437E+00
  49   49   49     Cl   17  --   1.84898996E+02  1.89613132E+01  8.24768815E-01  7.80505784E+00
  50   50   50     Cl   17  --   1.88372275E+02  1.75611201E+01 -3.57466131E-01  7.80838250E+00
  51   51   51     Cl   17  --   1.93383908E+02  1.83197019E+01  5.18061670E-01  7.80752321E+00
  52   52   52     Cl   17  --   1.92493307E+02  1.72928919E+01  3.18297424E-02  7.81046791E+00
  53   53   53     Bi   83  --   1.40671918E+02  9.26891557E+01  1.25987227E+01  1.52417932E+01
  54   54   54     Bi   83  --   1.39655773E+02  7.71933008E+01  2.53017151E-01  1.52373693E+01
  55   55   55     Bi   83  --   1.37406205E+02  7.47880543E+01  7.84645688E-01  1.52455125E+01
  56   56   56     Bi   83  --   1.38757365E+02  7.45504430E+01 -3.49030596E-01  1.52438983E+01
------------------------------------------------------------------------------------------------
  Sum                            9.33440064E+03  1.16193123E+03 -5.38052936E-12  3.91999998E+02
```

critic2 took 16.5 s, reading the grids included, with 16 threads (Intel(R) Xeon(R) Processor).

Then they were found with those settings in the hybrid HSE06.

```
       N       E                     dE             d eps       ncg     rms          rms(c)
DAV:   1    -0.250291381039E+03   -0.25029E+03   -0.64081E+00   464   0.835E+00    0.148E+01
DAV:   2    -0.250353733793E+03   -0.62353E-01   -0.43472E-01   816   0.244E+00    0.147E+01
DAV:   3    -0.250347682556E+03    0.60512E-02   -0.94691E-03   560   0.285E-01    0.115E+01
DAV:   4    -0.250343357529E+03    0.43250E-02   -0.43802E-03   416   0.201E-01    0.872E+00
DAV:   5    -0.250341549970E+03    0.18076E-02   -0.22982E-03   320   0.153E-01    0.658E+00
DAV:   6    -0.250340777975E+03    0.77200E-03   -0.11293E-03   272   0.172E-01    0.493E+00
DAV:   7    -0.250340435223E+03    0.34275E-03   -0.10182E-03   272   0.166E-01    0.370E+00
DAV:   8    -0.250340312625E+03    0.12260E-03   -0.98268E-04   272   0.186E-01    0.277E+00
DAV:   9    -0.250340305394E+03    0.72313E-05   -0.91788E-04   272   0.163E-01    0.207E+00
DAV:  10    -0.250340346842E+03   -0.41449E-04   -0.75648E-04   272   0.164E-01    0.155E+00
DAV:  11    -0.250340401484E+03   -0.54642E-04   -0.61577E-04   272   0.137E-01    0.115E+00
DAV:  12    -0.250340452459E+03   -0.50975E-04   -0.46115E-04   272   0.129E-01    0.858E-01
DAV:  13    -0.250340493734E+03   -0.41275E-04   -0.34533E-04   272   0.103E-01    0.637E-01
DAV:  14    -0.250340524232E+03   -0.30498E-04   -0.24458E-04   272   0.960E-02
   1 F= -.25034052E+03 E0= -.25034052E+03  d E =-.129934E-58
```

```
* Integrated atomic properties
# Integrable properties 1 to 4
# Id   cp   ncp   Name  Z   mult     Volume            Pop             Lap          electrons
  1    1    1      Al   13  --   2.90358163E+01  1.15078372E+01 -3.75405505E+00  5.96078862E-01
  2    2    2      Al   13  --   2.90622468E+01  1.03182290E+01 -5.94295505E-01  5.96596590E-01
  3    3    3      Al   13  --   2.92016962E+01  1.06534730E+01 -2.23391689E+00  5.96583754E-01
  4    4    4      Al   13  --   2.90742628E+01  1.03204373E+01 -4.10581282E-01  5.96554961E-01
  5    5    5      Al   13  --   2.90561679E+01  1.03335489E+01 -6.35718535E-01  5.96317270E-01
  6    6    6      Al   13  --   2.90837166E+01  1.05757160E+01 -1.91059442E+00  5.96709638E-01
  7    7    7      Al   13  --   2.91741263E+01  1.04840533E+01 -1.03790749E+00  5.96963746E-01
  8    8    8      Al   13  --   2.90853007E+01  1.03913621E+01 -7.77733218E-01  5.96749250E-01
  9    9    9      Al   13  --   2.92128884E+01  1.03812264E+01 -1.05205880E+00  5.97164397E-01
  10   10   10     Al   13  --   2.90749265E+01  1.05509018E+01 -2.54638105E+00  5.96506863E-01
  11   11   11     Cl   17  --   2.08286882E+02  1.72490597E+01  2.18237804E-01  7.67971427E+00
  12   12   12     Cl   17  --   2.13180679E+02  1.72584852E+01 -2.63368636E-02  7.70648294E+00
  13   13   13     Cl   17  --   2.06508042E+02  1.72366065E+01 -3.61766380E-01  7.68191810E+00
  14   14   14     Cl   17  --   2.07667608E+02  1.71961915E+01  5.96314218E-01  7.72289470E+00
  15   15   15     Cl   17  --   1.95336901E+02  1.78007396E+01  5.00196185E-01  7.80556577E+00
  16   16   16     Cl   17  --   1.96015176E+02  1.73494400E+01  5.24437643E-01  7.80497897E+00
  17   17   17     Cl   17  --   1.97428028E+02  1.83546555E+01 -1.49262532E-01  7.79883922E+00
  18   18   18     Cl   17  --   2.02703285E+02  1.74721310E+01  2.90594025E-03  7.80148630E+00
  19   19   19     Cl   17  --   2.09967262E+02  1.80677532E+01 -2.10164498E-01  7.70595309E+00
  20   20   20     Cl   17  --   1.87338287E+02  1.72460738E+01  5.84827976E-01  7.80171025E+00
  21   21   21     Cl   17  --   1.85991250E+02  1.75415406E+01  1.02633698E+00  7.79944715E+00
  22   22   22     Cl   17  --   2.07771180E+02  1.74568153E+01  1.59666996E-01  7.68485008E+00
  23   23   23     Cl   17  --   2.09030957E+02  1.70924132E+01 -1.45578290E-01  7.71404482E+00
  24   24   24     Cl   17  --   2.16724580E+02  1.77034516E+01  3.21632642E+00  7.71252282E+00
  25   25   25     Cl   17  --   2.22520055E+02  1.70468792E+01 -6.62607158E-01  7.62110515E+00
  26   26   26     Cl   17  --   2.03212527E+02  1.71938913E+01  1.70212073E-01  7.70026190E+00
  27   27   27     Cl   17  --   2.00890062E+02  1.76712621E+01  5.60429905E-01  7.80685860E+00
  28   28   28     Cl   17  --   2.01517109E+02  1.72866689E+01  3.46188316E-01  7.80727576E+00
  29   29   29     Cl   17  --   2.03212948E+02  1.74066661E+01  1.22806797E-01  7.80378553E+00
  30   30   30     Cl   17  --   2.06868931E+02  1.72236593E+01  7.26374133E-01  7.70002950E+00
  31   31   31     Cl   17  --   1.87007300E+02  1.75702027E+01  9.73130167E-01  7.79934558E+00
  32   32   32     Cl   17  --   1.98092670E+02  1.73132363E+01 -1.07672756E+00  7.68558617E+00
  33   33   33     Cl   17  --   2.03749278E+02  1.73025667E+01  1.95727329E+00  7.71227159E+00
  34   34   34     Cl   17  --   1.98795037E+02  1.71760295E+01  1.11591067E+00  7.70597649E+00
  35   35   35     Cl   17  --   2.17886387E+02  1.73532921E+01  3.09313584E-01  7.69236669E+00
  36   36   36     Cl   17  --   2.02237408E+02  1.76252440E+01  3.60512479E-01  7.79954114E+00
  37   37   37     Cl   17  --   1.93898196E+02  1.76166801E+01  2.92363949E-01  7.80348945E+00
  38   38   38     Cl   17  --   2.14792461E+02  1.79767183E+01  2.56283000E-01  7.69555940E+00
  39   39   39     Cl   17  --   2.13548061E+02  1.86287226E+01 -2.43962078E+00  7.70074353E+00
  40   40   40     Cl   17  --   1.98842674E+02  1.73375399E+01 -1.08186789E+01  7.69042872E+00
  41   41   41     Cl   17  --   2.03394124E+02  1.75803695E+01  9.61784771E-01  7.79916676E+00
  42   42   42     Cl   17  --   2.10410548E+02  1.74619979E+01  6.51640152E-01  7.68630803E+00
  43   43   43     Cl   17  --   1.97034105E+02  1.71844291E+01  1.01470232E+00  7.80513302E+00
  44   44   44     Cl   17  --   1.99152449E+02  1.73907389E+01  8.70966683E-01  7.80447041E+00
  45   45   45     Cl   17  --   2.12400323E+02  1.78883512E+01 -5.27396084E-01  7.57464498E+00
  46   46   46     Cl   17  --   2.01364208E+02  1.77453265E+01 -8.30111045E-01  7.69608705E+00
  47   47   47     Cl   17  --   2.04460040E+02  1.74347309E+01 -1.35182165E+00  7.68828728E+00
  48   48   48     Cl   17  --   1.93790716E+02  1.77821813E+01  4.04976987E-01  7.79691567E+00
  49   49   49     Cl   17  --   1.84687599E+02  1.89549123E+01  7.25055606E-01  7.79835725E+00
  50   50   50     Cl   17  --   1.88171450E+02  1.75546991E+01 -3.69779127E-01  7.80161338E+00
  51   51   51     Cl   17  --   1.93180553E+02  1.83129479E+01  4.66702620E-01  7.80045287E+00
  52   52   52     Cl   17  --   1.92338659E+02  1.72867850E+01  2.70379346E-02  7.80400598E+00
  53   53   53     Bi   83  --   1.39477127E+02  9.26541414E+01  1.35321939E+01  1.52077525E+01
  54   54   54     Bi   83  --   1.38529582E+02  7.71577612E+01  6.30102461E-01  1.52027873E+01
  55   55   55     Bi   83  --   1.36317644E+02  7.47541371E+01  9.80197763E-01  1.52122923E+01
  56   56   56     Bi   83  --   1.37609151E+02  7.45161834E+01 -3.62316576E-01  1.52104645E+01
------------------------------------------------------------------------------------------------
  Sum                            9.33440064E+03  1.16193109E+03 -2.70750089E-12  3.91999998E+02
```

The error bar is the root of the sum of the squares of the two changes in each element's mean. It covers the settings and the choice between these two functionals, and not the choice of how to divide space.

| Element | First run (e) | Lighter settings (e) | HSE06 (e) | ± |
| --- | --- | --- | --- | --- |
| Al | +2.427 | +2.424 | +2.403 | 0.021 |
| Bi | +1.754 | +1.758 | +1.792 | 0.034 |
| Cl | -0.745 | -0.745 | -0.743 | 0.002 |

Hirshfeld's rule divides space otherwise. It shares the density at each point among the atoms in proportion to their free, neutral densities, and usually gives smaller charges. Here it was applied to the smooth valence density of the first run.

```
* Integrated atomic properties
# Integrable properties 1 to 4
# Id   cp   ncp   Name  Z   mult     Volume            Pop             Lap          electrons
  1    1    1      Al   13  --   1.32726329E+02  1.26758034E+01  3.62735316E+00  2.76779941E+00
  2    2    2      Al   13  --   1.28736473E+02  1.25335599E+01  3.58563515E+00  2.74700860E+00
  3    3    3      Al   13  --   1.33381909E+02  1.26676022E+01  3.60582146E+00  2.75395232E+00
  4    4    4      Al   13  --   1.28597786E+02  1.27300747E+01  3.58249897E+00  2.74598253E+00
  5    5    5      Al   13  --   1.31471996E+02  1.26898727E+01  3.60686785E+00  2.75855292E+00
  6    6    6      Al   13  --   1.30135131E+02  1.28741476E+01  3.60717669E+00  2.75587545E+00
  7    7    7      Al   13  --   1.31958497E+02  1.26376950E+01  3.60857382E+00  2.75554561E+00
  8    8    8      Al   13  --   1.32910095E+02  1.26740060E+01  3.62047906E+00  2.76818683E+00
  9    9    9      Al   13  --   1.32088717E+02  1.27953486E+01  3.60820943E+00  2.75509047E+00
  10   10   10     Al   13  --   1.29854623E+02  1.26999959E+01  3.60191565E+00  2.75693795E+00
  11   11   11     Cl   17  --   1.76236473E+02  1.70900329E+01 -9.95267715E-01  7.11620664E+00
  12   12   12     Cl   17  --   1.76672843E+02  1.71460643E+01 -1.01284581E+00  7.13632801E+00
  13   13   13     Cl   17  --   1.72655480E+02  1.76334157E+01 -1.00845169E+00  7.12053488E+00
  14   14   14     Cl   17  --   1.70276919E+02  1.71921321E+01 -1.03420108E+00  7.14971341E+00
  15   15   15     Cl   17  --   1.61945948E+02  1.69143260E+01 -1.18184940E+00  7.09733405E+00
  16   16   16     Cl   17  --   1.63108985E+02  1.69931833E+01 -1.17466864E+00  7.09325045E+00
  17   17   17     Cl   17  --   1.65020966E+02  1.69577908E+01 -1.18127981E+00  7.08559453E+00
  18   18   18     Cl   17  --   1.69284287E+02  1.70061837E+01 -1.17053723E+00  7.09229991E+00
  19   19   19     Cl   17  --   1.73115821E+02  1.72541518E+01 -1.02598595E+00  7.13131835E+00
  20   20   20     Cl   17  --   1.55884588E+02  1.69196255E+01 -1.17915369E+00  7.09054173E+00
  21   21   21     Cl   17  --   1.55197059E+02  1.69256889E+01 -1.17842481E+00  7.08965965E+00
  22   22   22     Cl   17  --   1.73456633E+02  1.68589904E+01 -1.00826762E+00  7.11836856E+00
  23   23   23     Cl   17  --   1.75135425E+02  1.69130405E+01 -1.00160850E+00  7.14447659E+00
  24   24   24     Cl   17  --   1.79139365E+02  1.67641653E+01 -1.01202350E+00  7.14204461E+00
  25   25   25     Cl   17  --   1.81773985E+02  1.70924536E+01 -8.87742389E-01  7.18986567E+00
  26   26   26     Cl   17  --   1.68618296E+02  1.68510067E+01 -1.01345407E+00  7.12984977E+00
  27   27   27     Cl   17  --   1.65597970E+02  1.81084337E+01 -1.19576306E+00  7.09949118E+00
  28   28   28     Cl   17  --   1.66339304E+02  1.69360141E+01 -1.18246703E+00  7.09586608E+00
  29   29   29     Cl   17  --   1.68956138E+02  1.70974074E+01 -1.17704400E+00  7.09566907E+00
  30   30   30     Cl   17  --   1.73204311E+02  1.68495398E+01 -1.00427788E+00  7.13083774E+00
  31   31   31     Cl   17  --   1.55837000E+02  1.72160560E+01 -1.18325998E+00  7.08646525E+00
  32   32   32     Cl   17  --   1.65516206E+02  1.72103575E+01 -1.01330882E+00  7.11537488E+00
  33   33   33     Cl   17  --   1.69139126E+02  1.67976211E+01 -1.01880448E+00  7.14217939E+00
  34   34   34     Cl   17  --   1.65845326E+02  1.74200289E+01 -1.01265731E+00  7.13327968E+00
  35   35   35     Cl   17  --   1.82155421E+02  1.67988859E+01 -1.00196304E+00  7.12546821E+00
  36   36   36     Cl   17  --   1.69063186E+02  1.68228054E+01 -1.17811867E+00  7.08730762E+00
  37   37   37     Cl   17  --   1.62329922E+02  1.67249272E+01 -1.16389433E+00  7.09744117E+00
  38   38   38     Cl   17  --   1.78349899E+02  1.73792189E+01 -1.00919555E+00  7.12592596E+00
  39   39   39     Cl   17  --   1.75922356E+02  1.70764729E+01 -1.02318927E+00  7.13197659E+00
  40   40   40     Cl   17  --   1.66252790E+02  1.68378955E+01 -1.01489192E+00  7.11913656E+00
  41   41   41     Cl   17  --   1.70347269E+02  1.69064786E+01 -1.16609588E+00  7.09415091E+00
  42   42   42     Cl   17  --   1.76985738E+02  1.70168804E+01 -9.97697669E-01  7.12408686E+00
  43   43   43     Cl   17  --   1.63473850E+02  1.67492004E+01 -1.18137281E+00  7.09556303E+00
  44   44   44     Cl   17  --   1.65953020E+02  1.70072547E+01 -1.17746538E+00  7.09168994E+00
  45   45   45     Cl   17  --   1.79566479E+02  1.69656112E+01 -8.27720807E-01  7.15168722E+00
  46   46   46     Cl   17  --   1.68245568E+02  1.69933423E+01 -1.00394815E+00  7.13002149E+00
  47   47   47     Cl   17  --   1.71351886E+02  1.68635431E+01 -1.00165104E+00  7.12305944E+00
  48   48   48     Cl   17  --   1.61764970E+02  1.69131495E+01 -1.17293494E+00  7.09154331E+00
  49   49   49     Cl   17  --   1.54143042E+02  1.69906832E+01 -1.18052096E+00  7.08797462E+00
  50   50   50     Cl   17  --   1.56697028E+02  1.70238201E+01 -1.18166285E+00  7.08812665E+00
  51   51   51     Cl   17  --   1.60683657E+02  1.74542843E+01 -1.18842376E+00  7.08626597E+00
  52   52   52     Cl   17  --   1.59523237E+02  1.68264028E+01 -1.18449491E+00  7.09170393E+00
  53   53   53     Bi   83  --   2.42233469E+02  7.83059035E+01  2.34147582E+00  1.64063112E+01
  54   54   54     Bi   83  --   2.35269943E+02  8.66010764E+01  2.36739244E+00  1.64045050E+01
  55   55   55     Bi   83  --   2.34656534E+02  7.97170673E+01  2.37430939E+00  1.64300518E+01
  56   56   56     Bi   83  --   2.39611371E+02  7.85846625E+01  2.37087753E+00  1.64245215E+01
------------------------------------------------------------------------------------------------
  Sum                            9.33440064E+03  1.16568538E+03  3.64507091E-10  3.92000001E+02
```

critic2 took 42.6 s, reading the grids included, with 16 threads (Intel(R) Xeon(R) Processor @ 2.80GHz).

| Element | Valence | Mean N | Hirshfeld charge (e) | Bader charge (e) |
| --- | --- | --- | --- | --- |
| Al | 3 | 2.756 | +0.243 | +2.427 |
| Bi | 17 | 16.416 | +0.584 | +1.754 |
| Cl | 7 | 7.114 | -0.114 | -0.745 |

The nominal charges are oxidation states that were assumed with the composition, and not calculated, so they need not be this structure's. Against them the mean Bader charges are Al +2.43 for +3 (81%), Bi +1.75 for +3 (58%) and Cl -0.74 for -1 (74%).

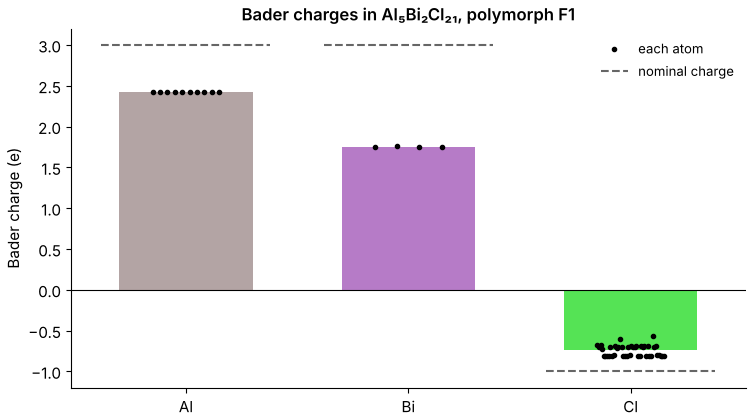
Ordering F1-1 (P1). The Bader charge of each atom (dots) and each element's mean (bars), with the assumed nominal charges (dashed).

Neighbours are pairs with no third atom in the sphere that they span, and within 1.2 times either atom's nearest distance, with each distance scaled by the two covalent radii. A contact with under a fifth of the density of the densest one between the same elements is left out, as is one whose line dips twice. Along each pair's straight line the density of all electrons was interpolated, and its least value found. That lies close to the bond critical point of an unbent bond. It is low where closed shells touch, and higher where electrons are shared. Its place divides the distance into two radii.

| Pair | Distance (Å) | In the cell | Least density (e/Å³) | First radius (Å) | Second radius (Å) |
| --- | --- | --- | --- | --- | --- |
| Bi3–Cl1 | 2.673 | 1 | 0.370 | 1.31 | 1.36 |
| Bi1–Cl22 | 2.674 | 1 | 0.369 | 1.31 | 1.36 |
| Bi2–Cl3 | 2.674 | 1 | 0.370 | 1.31 | 1.36 |
| Bi3–Cl28 | 2.688 | 1 | 0.361 | 1.32 | 1.37 |
| Bi4–Cl35 | 2.689 | 1 | 0.359 | 1.32 | 1.37 |
| Bi2–Cl12 | 2.693 | 1 | 0.357 | 1.32 | 1.37 |
| Bi1–Cl30 | 2.697 | 1 | 0.354 | 1.32 | 1.38 |
| Bi1–Cl37 | 2.698 | 1 | 0.353 | 1.32 | 1.38 |
| Bi2–Cl32 | 2.700 | 1 | 0.352 | 1.32 | 1.38 |
| Bi3–Cl35 | 2.702 | 1 | 0.350 | 1.32 | 1.38 |
| Bi3–Cl36 | 2.703 | 1 | 0.350 | 1.32 | 1.38 |
| Bi4–Cl25 | 2.707 | 1 | 0.347 | 1.33 | 1.38 |
| Bi4–Cl16 | 2.710 | 1 | 0.345 | 1.33 | 1.38 |
| Bi3–Cl20 | 2.714 | 1 | 0.343 | 1.33 | 1.38 |
| Bi4–Cl15 | 2.725 | 1 | 0.335 | 1.34 | 1.39 |
| Bi4–Cl24 | 2.729 | 1 | 0.333 | 1.34 | 1.39 |
| Bi4–Cl2 | 2.729 | 1 | 0.333 | 1.34 | 1.39 |
| Bi1–Cl29 | 2.732 | 1 | 0.332 | 1.34 | 1.39 |
| Bi1–Cl9 | 2.738 | 1 | 0.328 | 1.34 | 1.40 |
| Bi1–Cl14 | 2.742 | 1 | 0.324 | 1.34 | 1.40 |
| Bi2–Cl23 | 2.744 | 1 | 0.323 | 1.34 | 1.40 |
| Bi2–Cl13 | 2.773 | 1 | 0.306 | 1.36 | 1.41 |
| Bi2–Cl4 | 2.774 | 1 | 0.305 | 1.36 | 1.41 |
| Bi3–Cl15 | 2.792 | 1 | 0.294 | 1.40 | 1.40 |
| Al5–Cl13 | 2.301 | 1 | 0.346 | 0.85 | 1.45 |
| Al7–Cl4 | 2.312 | 1 | 0.337 | 0.86 | 1.46 |
| Al6–Cl41 | 2.315 | 1 | 0.336 | 0.86 | 1.46 |
| Al8–Cl27 | 2.316 | 1 | 0.335 | 0.86 | 1.46 |
| Al1–Cl24 | 2.317 | 1 | 0.334 | 0.86 | 1.46 |
| Al2–Cl40 | 2.317 | 1 | 0.335 | 0.86 | 1.46 |
| Al3–Cl9 | 2.318 | 1 | 0.333 | 0.86 | 1.46 |
| Al5–Cl6 | 2.318 | 1 | 0.333 | 0.86 | 1.46 |
| Al2–Cl7 | 2.319 | 1 | 0.333 | 0.86 | 1.46 |
| Al10–Cl11 | 2.320 | 1 | 0.333 | 0.86 | 1.46 |
| Al6–Cl8 | 2.321 | 1 | 0.331 | 0.86 | 1.46 |
| Al8–Cl14 | 2.321 | 1 | 0.331 | 0.86 | 1.46 |
| Al10–Cl20 | 2.321 | 1 | 0.330 | 0.86 | 1.46 |
| Al4–Cl26 | 2.322 | 1 | 0.331 | 0.86 | 1.46 |
| Al1–Cl16 | 2.323 | 1 | 0.329 | 0.86 | 1.46 |
| Al7–Cl33 | 2.324 | 1 | 0.328 | 0.86 | 1.46 |
| Al9–Cl10 | 2.324 | 1 | 0.330 | 0.86 | 1.46 |
| Al10–Cl34 | 2.324 | 1 | 0.329 | 0.86 | 1.46 |
| Al1–Cl8 | 2.325 | 1 | 0.329 | 0.86 | 1.46 |
| Al2–Cl39 | 2.325 | 1 | 0.329 | 0.86 | 1.46 |
| Al4–Cl34 | 2.325 | 1 | 0.328 | 0.86 | 1.46 |
| Al6–Cl30 | 2.325 | 1 | 0.328 | 0.86 | 1.46 |
| Al9–Cl2 | 2.325 | 1 | 0.328 | 0.86 | 1.46 |
| Al9–Cl39 | 2.325 | 1 | 0.329 | 0.86 | 1.46 |
| Al1–Cl31 | 2.326 | 1 | 0.328 | 0.86 | 1.47 |
| Al4–Cl7 | 2.326 | 1 | 0.328 | 0.86 | 1.47 |
| Al4–Cl21 | 2.326 | 1 | 0.328 | 0.86 | 1.47 |
| Al10–Cl42 | 2.326 | 1 | 0.328 | 0.86 | 1.47 |
| Al3–Cl18 | 2.327 | 1 | 0.327 | 0.86 | 1.47 |
| Al3–Cl29 | 2.327 | 1 | 0.326 | 0.86 | 1.47 |
| Al4–Cl41 | 2.327 | 1 | 0.327 | 0.86 | 1.47 |
| Al7–Cl38 | 2.327 | 1 | 0.328 | 0.86 | 1.47 |
| Al6–Cl21 | 2.328 | 1 | 0.327 | 0.86 | 1.47 |
| Al7–Cl19 | 2.328 | 1 | 0.327 | 0.86 | 1.47 |
| Al8–Cl5 | 2.328 | 1 | 0.326 | 0.86 | 1.47 |
| Al5–Cl5 | 2.329 | 1 | 0.325 | 0.86 | 1.47 |
| Al2–Cl6 | 2.330 | 1 | 0.324 | 0.86 | 1.47 |
| Al9–Cl25 | 2.330 | 1 | 0.325 | 0.86 | 1.47 |
| Al10–Cl33 | 2.330 | 1 | 0.325 | 0.86 | 1.47 |
| Al1–Cl23 | 2.331 | 1 | 0.324 | 0.86 | 1.47 |
| Al2–Cl26 | 2.331 | 1 | 0.324 | 0.86 | 1.47 |
| Al5–Cl40 | 2.331 | 1 | 0.324 | 0.86 | 1.47 |
| Al2–Cl17 | 2.333 | 1 | 0.323 | 0.86 | 1.47 |
| Al3–Cl19 | 2.333 | 1 | 0.323 | 0.86 | 1.47 |
| Al4–Cl42 | 2.333 | 1 | 0.323 | 0.86 | 1.47 |
| Al8–Cl28 | 2.333 | 1 | 0.322 | 0.86 | 1.47 |
| Al9–Cl18 | 2.333 | 1 | 0.323 | 0.86 | 1.47 |
| Al6–Cl22 | 2.336 | 1 | 0.320 | 0.86 | 1.47 |
| Al8–Cl36 | 2.336 | 1 | 0.321 | 0.86 | 1.47 |
| Al3–Cl10 | 2.337 | 1 | 0.321 | 0.86 | 1.47 |
| Al9–Cl17 | 2.337 | 1 | 0.319 | 0.86 | 1.47 |
| Al7–Cl11 | 2.338 | 1 | 0.320 | 0.87 | 1.47 |
| Al3–Cl38 | 2.339 | 1 | 0.320 | 0.87 | 1.47 |
| Al8–Cl37 | 2.339 | 1 | 0.319 | 0.87 | 1.47 |
| Al6–Cl31 | 2.340 | 1 | 0.319 | 0.87 | 1.47 |
| Al5–Cl27 | 2.341 | 1 | 0.318 | 0.87 | 1.47 |
| Al7–Cl12 | 2.342 | 1 | 0.316 | 0.87 | 1.48 |
| Al10–Cl1 | 2.342 | 1 | 0.316 | 0.87 | 1.48 |
| Al5–Cl32 | 2.344 | 1 | 0.315 | 0.87 | 1.48 |
| Al1–Cl3 | 2.346 | 1 | 0.313 | 0.87 | 1.48 |

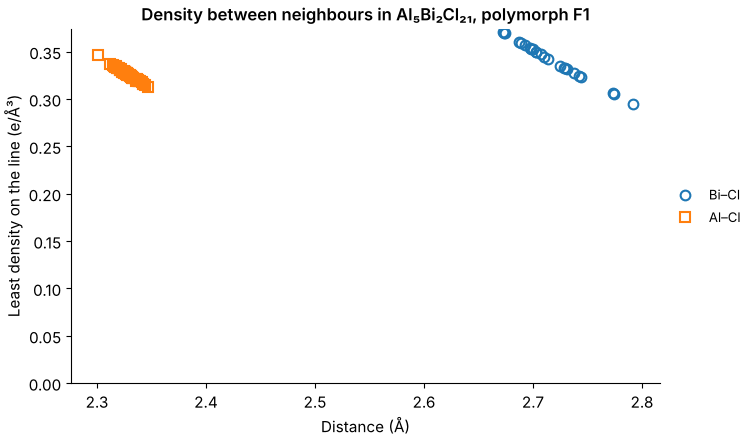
Ordering F1-1 (P1). The least electron density on the straight line between each pair of neighbours, against their distance.

This is the density in e/Å³ along the densest contact of each pair of elements, against the share of the way from the first atom to the second.

| Share | Bi–Cl, 2.67 Å | Al–Cl, 2.30 Å |
| --- | --- | --- |
| 0.15 | 26.4 | 12.2 |
| 0.20 | 11.5 | 3.71 |
| 0.25 | 4.69 | 1.19 |
| 0.30 | 2 | 0.504 |
| 0.35 | 0.968 | 0.354 |
| 0.40 | 0.563 | 0.361 |
| 0.45 | 0.405 | 0.427 |
| 0.50 | 0.371 | 0.536 |
| 0.55 | 0.423 | 0.699 |
| 0.60 | 0.56 | 0.93 |
| 0.65 | 0.798 | 1.24 |
| 0.70 | 1.16 | 1.62 |
| 0.75 | 1.62 | 2 |
| 0.80 | 2.08 | 2.67 |
| 0.85 | 4 | 7.84 |

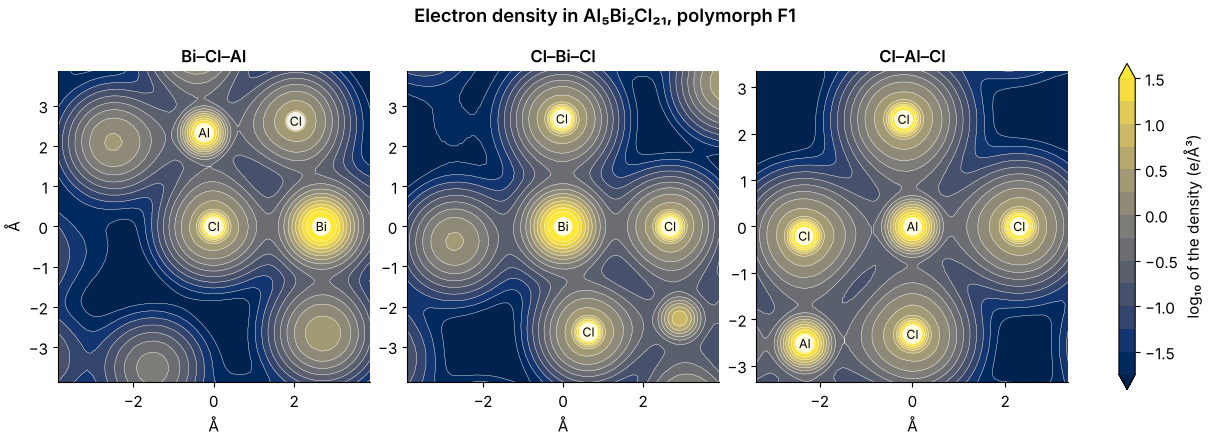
Ordering F1-1 (P1). The density of all electrons in planes through Bi–Cl–Al, Cl–Bi–Cl and Cl–Al–Cl, with contours a quarter of a decade apart. Atoms within 0.35 Å of a plane are labelled.

The electron localisation function, ELF, is near 1 where electrons pair, 0.5 in a uniform gas, and near 0 between closed shells. It was found from the smooth valence orbitals on a grid of 64×70×80 points, so it is only qualitative near a nucleus, and means nothing inside the cores. These are its values along the same lines.

| Share | Bi–Cl | Al–Cl |
| --- | --- | --- |
| 0.25 | 0.24 | 0.33 |
| 0.30 | 0.37 | 0.56 |
| 0.35 | 0.42 | 0.72 |
| 0.40 | 0.32 | 0.80 |
| 0.45 | 0.25 | 0.84 |
| 0.50 | 0.32 | 0.86 |
| 0.55 | 0.52 | 0.88 |
| 0.60 | 0.71 | 0.88 |
| 0.65 | 0.82 | 0.88 |
| 0.70 | 0.86 | 0.86 |
| 0.75 | 0.84 | 0.81 |

| Pair | Mean ELF where the density is least |
| --- | --- |
| Bi–Cl | 0.28 |
| Al–Cl | 0.75 |

Only the outer shell of Al counts in this ELF, which raises it beside that element even where a bond is ionic. A high value there doesn't show covalent bonding.

Its maxima above 0.6 that lie over 0.45 Å from every nucleus mark bonding pairs, lone pairs, or the closed outer shell of an anion or a cation. One this close to a heavy atom can lie inside its core. In a void with almost no density the function is unreliable. Those over 0.5 Å beyond the nearest atom's covalent radius aren't listed. This is the highest beside each site.

| Nearest site | ELF | Fractional position | Distance (Å) | Next nearest | Its distance (Å) |
| --- | --- | --- | --- | --- | --- |
| Cl6 | 0.92 | 0.125 0.343 0.025 | 0.77 | Al2 | 2.72 |
| Cl42 | 0.92 | 0.875 0.471 0.625 | 0.77 | Al10 | 2.69 |
| Cl7 | 0.92 | 0.141 0.271 0.625 | 0.75 | Al4 | 2.69 |
| Cl31 | 0.92 | 0.266 0.686 0.350 | 0.77 | Al1 | 2.69 |
| Cl39 | 0.92 | 0.906 0.357 0.762 | 0.78 | Al2 | 2.68 |
| Cl33 | 0.92 | 0.625 0.500 0.462 | 0.77 | Al7 | 2.69 |
| Cl5 | 0.92 | 0.656 0.343 0.962 | 0.81 | Al8 | 2.69 |
| Cl41 | 0.92 | 0.391 0.514 0.638 | 0.76 | Al6 | 2.70 |
| Cl18 | 0.92 | 0.703 0.186 0.862 | 0.76 | Al9 | 2.68 |
| Cl26 | 0.92 | 0.156 0.600 0.788 | 0.81 | Al4 | 2.71 |
| Cl34 | 0.92 | 0.141 0.529 0.388 | 0.82 | Al10 | 2.72 |
| Cl40 | 0.92 | 0.438 0.271 0.825 | 0.76 | Al5 | 2.67 |
| Cl21 | 0.92 | 0.047 0.757 0.500 | 0.77 | Al6 | 2.68 |
| Cl10 | 0.91 | 0.031 0.000 0.675 | 0.79 | Al3 | 2.77 |
| Cl8 | 0.91 | 0.312 0.000 0.525 | 0.82 | Al6 | 2.71 |
| Cl27 | 0.91 | 0.297 0.643 0.012 | 0.81 | Al8 | 2.77 |
| Cl19 | 0.91 | 0.844 0.000 0.488 | 0.79 | Al7 | 2.66 |
| Cl38 | 0.91 | 0.609 0.314 0.638 | 0.80 | Al7 | 2.66 |
| Cl11 | 0.91 | 0.984 0.229 0.512 | 0.82 | Al10 | 2.80 |
| Cl17 | 0.91 | 0.234 0.100 0.912 | 0.82 | Al9 | 2.67 |
| Cl1 | 0.91 | 0.875 0.386 0.225 | 0.78 | Al10 | 2.77 |
| Cl3 | 0.91 | 0.188 0.200 0.338 | 0.80 | Al1 | 2.79 |
| Cl22 | 0.91 | 0.562 0.786 0.512 | 0.79 | Al6 | 2.76 |
| Cl12 | 0.91 | 0.453 0.200 0.475 | 0.80 | Al7 | 2.80 |
| Cl32 | 0.91 | 0.406 0.457 0.200 | 0.81 | Cl36 | 2.71 |
| Cl30 | 0.91 | 0.234 0.871 0.725 | 0.77 | Al6 | 2.69 |
| Cl16 | 0.91 | 0.328 0.829 0.138 | 0.80 | Cl36 | 2.77 |
| Cl28 | 0.91 | 0.828 0.643 0.950 | 0.79 | Al8 | 2.75 |
| Cl37 | 0.91 | 0.547 0.543 0.775 | 0.77 | Al8 | 2.80 |
| Cl24 | 0.91 | 0.000 0.014 0.350 | 0.81 | Al1 | 2.69 |
| Cl25 | 0.91 | 0.984 0.871 0.900 | 0.75 | Al9 | 2.66 |
| Cl36 | 0.91 | 0.500 0.686 0.175 | 0.79 | Cl16 | 2.75 |
| Cl29 | 0.91 | 0.844 0.829 0.775 | 0.78 | Al3 | 2.72 |
| Cl20 | 0.91 | 0.766 0.729 0.412 | 0.79 | Al10 | 2.75 |
| Cl13 | 0.91 | 0.500 0.114 0.012 | 0.78 | Al5 | 2.78 |
| Cl23 | 0.91 | 0.547 0.871 0.288 | 0.83 | Al1 | 2.77 |
| Cl14 | 0.91 | 0.438 0.843 0.962 | 0.82 | Al8 | 2.66 |
| Cl9 | 0.91 | 0.484 0.114 0.725 | 0.76 | Al3 | 2.67 |
| Cl2 | 0.91 | 0.000 0.214 0.050 | 0.76 | Al9 | 2.74 |
| Cl4 | 0.91 | 0.797 0.129 0.275 | 0.82 | Al7 | 2.75 |
| Cl35 | 0.91 | 0.094 0.671 0.200 | 0.78 | Bi3 | 2.91 |
| Cl15 | 0.90 | 0.734 0.929 0.062 | 0.83 | Bi4 | 2.97 |

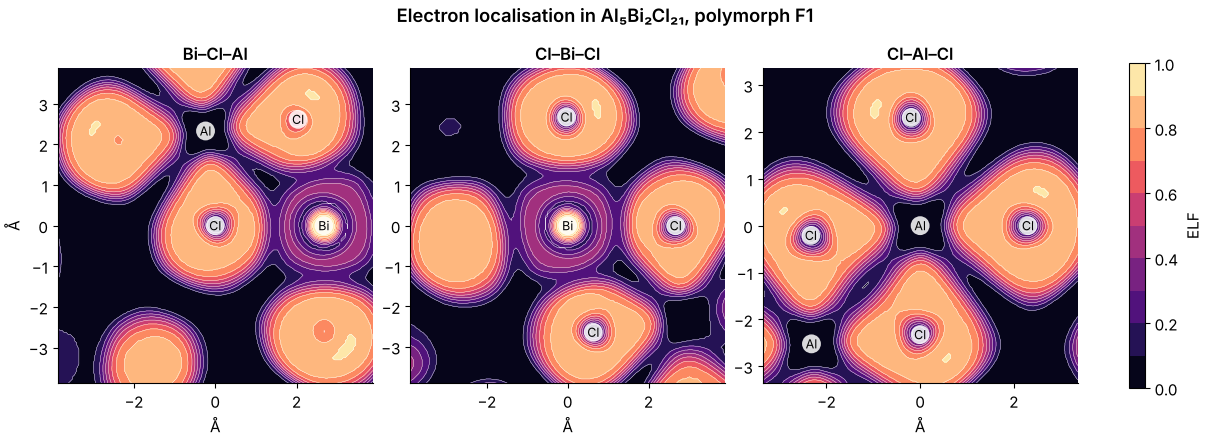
Ordering F1-1 (P1). The electron localisation function of the valence electrons in planes through Bi–Cl–Al, Cl–Bi–Cl and Cl–Al–Cl. Atoms within 0.35 Å of a plane are labelled, and values inside their cores mean nothing. Any specks or ragged edges where the density is low are numerical noise.

VASP averages an electron's electrostatic energy in the smooth density over a small sphere round each nucleus. Between atoms of one element, a lower energy tends to bind the core electrons more tightly. It isn't a core level, which also feels exchange and correlation, and the true shape of the atom's own shells inside its sphere. So calculated core levels can split by more or less. These are VASP's values in eV, with the atoms in order of atomic number.

```
 average (electrostatic) potential at core
       1 -81.5412       2 -81.5287       3 -81.5139       4 -81.5512       5 -81.5034
       6 -81.5480       7 -81.5299       8 -81.5293       9 -81.5350      10 -81.5601
      11-151.2524      12-151.0765      13-151.2620      14-151.0612      15-151.1576
      16-151.1629      17-151.1348      18-151.1721      19-151.0540      20-151.0589
      21-151.0861      22-151.1921      23-150.9918      24-151.1222      25-151.1653
      26-151.1784      27-151.1732      28-151.1535      29-151.1717      30-151.1277
      31-151.1275      32-151.2037      33-151.1125      34-151.0657      35-151.1837
      36-151.1546      37-151.1140      38-151.2202      39-151.0749      40-151.1423
      41-151.1291      42-151.1622      43-151.1841      44-151.1828      45-151.2184
      46-151.0743      47-151.1056      48-151.0639      49-151.0886      50-151.0761
      51-151.1703      52-151.1490      53 -65.1643      54 -65.2658      55 -65.1919
      56 -65.2004
```

| Site | Energy at the core (eV) | Below the element's mean (eV) | Madelung potential of the Bader charges (V) | Of the nominal charges (V) |
| --- | --- | --- | --- | --- |
| Al1 | -81.541 | +0.01 | -18.50 | -23.41 |
| Al2 | -81.529 | -0.01 | -18.33 | -23.18 |
| Al3 | -81.514 | -0.02 | -18.55 | -23.48 |
| Al4 | -81.551 | +0.02 | -18.36 | -23.36 |
| Al5 | -81.503 | -0.03 | -18.48 | -23.34 |
| Al6 | -81.548 | +0.01 | -18.47 | -23.57 |
| Al7 | -81.530 | 0.00 | -18.52 | -23.44 |
| Al8 | -81.529 | 0.00 | -18.49 | -23.33 |
| Al9 | -81.535 | 0.00 | -18.44 | -23.22 |
| Al10 | -81.560 | +0.03 | -18.43 | -23.39 |
| Bi1 | -65.164 | -0.04 | -12.25 | -20.09 |
| Bi2 | -65.266 | +0.06 | -12.22 | -19.86 |
| Bi3 | -65.192 | -0.01 | -12.09 | -19.75 |
| Bi4 | -65.200 | -0.01 | -12.13 | -19.67 |
| Cl1 | -151.252 | +0.12 | +7.04 | +10.23 |
| Cl2 | -151.077 | -0.06 | +7.37 | +10.69 |
| Cl3 | -151.262 | +0.12 | +7.16 | +10.47 |
| Cl4 | -151.061 | -0.08 | +7.85 | +11.25 |
| Cl5 | -151.158 | +0.02 | +9.80 | +11.81 |
| Cl6 | -151.163 | +0.03 | +9.57 | +11.30 |
| Cl7 | -151.135 | 0.00 | +9.47 | +11.12 |
| Cl8 | -151.172 | +0.04 | +9.48 | +11.14 |
| Cl9 | -151.054 | -0.08 | +7.28 | +10.36 |
| Cl10 | -151.059 | -0.08 | +9.56 | +11.17 |
| Cl11 | -151.086 | -0.05 | +9.59 | +11.24 |
| Cl12 | -151.192 | +0.06 | +6.97 | +10.06 |
| Cl13 | -150.992 | -0.15 | +7.48 | +10.78 |
| Cl14 | -151.122 | -0.01 | +7.46 | +10.87 |
| Cl15 | -151.165 | +0.03 | +5.67 | +10.87 |
| Cl16 | -151.178 | +0.04 | +7.57 | +10.92 |
| Cl17 | -151.173 | +0.04 | +9.78 | +11.82 |
| Cl18 | -151.154 | +0.02 | +9.80 | +11.81 |
| Cl19 | -151.172 | +0.03 | +9.52 | +11.36 |
| Cl20 | -151.128 | -0.01 | +7.27 | +10.51 |
| Cl21 | -151.127 | -0.01 | +9.53 | +11.09 |
| Cl22 | -151.204 | +0.07 | +7.17 | +10.29 |
| Cl23 | -151.113 | -0.02 | +7.69 | +11.08 |
| Cl24 | -151.066 | -0.07 | +7.50 | +10.72 |
| Cl25 | -151.184 | +0.05 | +7.12 | +10.40 |
| Cl26 | -151.155 | +0.02 | +9.49 | +11.14 |
| Cl27 | -151.114 | -0.02 | +9.54 | +11.25 |
| Cl28 | -151.220 | +0.08 | +7.28 | +10.63 |
| Cl29 | -151.075 | -0.06 | +7.23 | +10.32 |
| Cl30 | -151.142 | +0.01 | +7.22 | +10.25 |
| Cl31 | -151.129 | -0.01 | +9.43 | +11.03 |
| Cl32 | -151.162 | +0.03 | +6.85 | +9.86 |
| Cl33 | -151.184 | +0.05 | +9.68 | +11.51 |
| Cl34 | -151.183 | +0.05 | +9.50 | +11.10 |
| Cl35 | -151.218 | +0.08 | +4.65 | +9.21 |
| Cl36 | -151.074 | -0.06 | +7.45 | +10.67 |
| Cl37 | -151.106 | -0.03 | +6.98 | +10.02 |
| Cl38 | -151.064 | -0.07 | +9.34 | +10.89 |
| Cl39 | -151.089 | -0.05 | +9.60 | +11.34 |
| Cl40 | -151.076 | -0.06 | +9.67 | +11.37 |
| Cl41 | -151.170 | +0.03 | +9.53 | +11.12 |
| Cl42 | -151.149 | +0.01 | +9.67 | +11.36 |

The Madelung potentials are Ewald sums over point charges at the other nuclei. A higher one binds electrons more tightly, but it leaves out the atom's own charge and the shapes of its neighbours, so it need not follow small shifts. Their energy, E = ½ Σ qV, is -7.11 eV per atom with the Bader charges and -12.46 with the nominal ones.

### Ordering F1-3 (P1)

The cell has 56 atoms, and these vectors in Å, which fix the axes x, y and z and all fractional coordinates: a₁ = (10.1583, -0.0046, 0.0005); a₂ = (2.6161, 10.4440, -0.0031); a₃ = (0.0616, 0.5753, 13.0426). The density is that of r²SCAN+rVV10 in VASP at 600 eV, on a 2×2×2 mesh of k-points, and is tabulated on a grid of 180×180×240 points.

```
       N       E                     dE             d eps       ncg     rms          rms(c)
DAV:   1    -0.631179066010E+03   -0.63118E+03   -0.10151E+01  4480   0.105E+01    0.555E+00
DAV:   2    -0.631185389337E+03   -0.63233E-02   -0.10694E+00  6408   0.362E+00    0.452E+00
DAV:   3    -0.631158519028E+03    0.26870E-01   -0.15612E-01  6072   0.116E+00    0.178E+00
DAV:   4    -0.631163589511E+03   -0.50705E-02   -0.83085E-02  5968   0.716E-01    0.869E-01
DAV:   5    -0.631162787047E+03    0.80246E-03   -0.61016E-03  5240   0.203E-01    0.676E-01
DAV:   6    -0.631161529395E+03    0.12577E-02   -0.19041E-03  5928   0.114E-01    0.327E-01
DAV:   7    -0.631161254503E+03    0.27489E-03   -0.23521E-03  5704   0.105E-01    0.141E-01
DAV:   8    -0.631161232363E+03    0.22141E-04   -0.30380E-04  4720   0.464E-02    0.129E-01
DAV:   9    -0.631161192845E+03    0.39518E-04   -0.12842E-04  5344   0.347E-02    0.725E-02
DAV:  10    -0.631161178836E+03    0.14008E-04   -0.75930E-05  4216   0.248E-02
   1 F= -.63116118E+03 E0= -.63116118E+03  d E =-.531368E-24
```

This is critic2's table, with the atoms in order of atomic number. Volumes are in bohr³, each of 0.14818 Å³. The last column has the valence electrons in each basin, and the columns cp, ncp and mult, which label the sites, aren't used. Nor are Pop and Lap, the sums of the whole density and its Laplacian, which the cusps spoil.

```
* Integrated atomic properties
# Integrable properties 1 to 4
# Id   cp   ncp   Name  Z   mult     Volume            Pop             Lap          electrons
  1    1    1      Al   13  --   2.86091393E+01  1.06090315E+01  1.35286890E+00  5.73544811E-01
  2    2    2      Al   13  --   2.85131586E+01  1.06372504E+01  2.38004150E+00  5.73271633E-01
  3    3    3      Al   13  --   2.84733825E+01  1.04973539E+01  1.65693886E+00  5.73443540E-01
  4    4    4      Al   13  --   2.85597846E+01  1.04238021E+01  1.16021860E+00  5.73677189E-01
  5    5    5      Al   13  --   2.85385903E+01  1.07704485E+01  1.24296553E+00  5.73173152E-01
  6    6    6      Al   13  --   2.84301561E+01  1.04692200E+01  1.12653156E+00  5.72996012E-01
  7    7    7      Al   13  --   2.86701361E+01  1.05656363E+01  1.37072338E+00  5.73276179E-01
  8    8    8      Al   13  --   2.85947198E+01  1.09330893E+01  2.37544154E+00  5.73854711E-01
  9    9    9      Al   13  --   2.84890355E+01  1.05082928E+01  1.51632975E+00  5.72634011E-01
  10   10   10     Al   13  --   2.86904877E+01  1.04396091E+01  8.31802455E-01  5.73953164E-01
  11   11   11     Cl   17  --   2.07114695E+02  1.91892945E+01 -2.14297551E-02  7.80795094E+00
  12   12   12     Cl   17  --   2.12605928E+02  1.81006307E+01  2.09130669E-01  7.68267970E+00
  13   13   13     Cl   17  --   1.99002099E+02  1.78219299E+01 -8.86801150E-01  7.80911859E+00
  14   14   14     Cl   17  --   1.99864557E+02  1.77423184E+01 -2.22008923E-01  7.81347519E+00
  15   15   15     Cl   17  --   2.12202052E+02  1.75254376E+01  2.96775142E+00  7.56362529E+00
  16   16   16     Cl   17  --   2.06325346E+02  1.78336230E+01  1.65076034E+00  7.70237591E+00
  17   17   17     Cl   17  --   1.93397452E+02  1.76710945E+01  1.56680879E-01  7.80570533E+00
  18   18   18     Cl   17  --   2.05788241E+02  1.77219923E+01 -5.21901300E-02  7.68842591E+00
  19   19   19     Cl   17  --   1.90769370E+02  1.77149720E+01 -3.82430874E-01  7.80502204E+00
  20   20   20     Cl   17  --   1.92855438E+02  1.76770791E+01 -5.97990911E-01  7.81420200E+00
  21   21   21     Cl   17  --   1.87248426E+02  1.75298864E+01 -1.22093740E+00  7.80537944E+00
  22   22   22     Cl   17  --   1.89803454E+02  1.79288712E+01 -1.21569015E+00  7.81094094E+00
  23   23   23     Cl   17  --   2.06808905E+02  1.73628652E+01 -5.20584854E-01  7.68926193E+00
  24   24   24     Cl   17  --   2.10148947E+02  1.81611962E+01  1.51720220E-01  7.69972551E+00
  25   25   25     Cl   17  --   2.04996734E+02  1.84244698E+01  7.34540661E-01  7.68390922E+00
  26   26   26     Cl   17  --   2.05429746E+02  1.77768064E+01  1.22143136E-02  7.71497454E+00
  27   27   27     Cl   17  --   1.95099343E+02  1.75631385E+01 -3.81356610E-01  7.81052055E+00
  28   28   28     Cl   17  --   1.95667344E+02  1.74578799E+01 -5.98290622E-01  7.81449407E+00
  29   29   29     Cl   17  --   2.01220212E+02  1.75969872E+01 -1.20179055E-01  7.80714976E+00
  30   30   30     Cl   17  --   1.99458471E+02  1.81841102E+01  1.53909201E-01  7.80717934E+00
  31   31   31     Cl   17  --   2.08972344E+02  1.79880242E+01  8.46816288E-01  7.69625981E+00
  32   32   32     Cl   17  --   1.99996642E+02  1.75733223E+01 -7.78707430E-02  7.69340874E+00
  33   33   33     Cl   17  --   1.89790530E+02  1.80901363E+01 -1.13763498E+00  7.80497102E+00
  34   34   34     Cl   17  --   2.08758093E+02  1.75991679E+01 -3.41577116E-01  7.68476898E+00
  35   35   35     Cl   17  --   2.08128107E+02  1.82111669E+01  1.20615288E-01  7.70787213E+00
  36   36   36     Cl   17  --   2.10187930E+02  1.77197622E+01 -3.61875451E-01  7.81178497E+00
  37   37   37     Cl   17  --   2.22661407E+02  1.74407290E+01  6.87112768E-01  7.60894976E+00
  38   38   38     Cl   17  --   2.07013162E+02  1.76931870E+01 -2.27049472E-01  7.69146123E+00
  39   39   39     Cl   17  --   1.89002823E+02  1.84361000E+01 -1.34238746E+00  7.80612232E+00
  40   40   40     Cl   17  --   2.06704935E+02  1.74502931E+01 -6.29745225E-01  7.69582605E+00
  41   41   41     Cl   17  --   2.09786531E+02  1.73660912E+01  3.05403091E-01  7.70136257E+00
  42   42   42     Cl   17  --   2.07879541E+02  1.74692871E+01  1.25281324E-02  7.69888679E+00
  43   43   43     Cl   17  --   1.97095842E+02  1.76421414E+01 -3.54071337E-02  7.80851920E+00
  44   44   44     Cl   17  --   1.96184488E+02  1.79234834E+01 -4.85730186E-01  7.81419429E+00
  45   45   45     Cl   17  --   2.02294985E+02  1.74286819E+01 -5.42342048E-01  7.71342446E+00
  46   46   46     Cl   17  --   1.97094330E+02  1.73972188E+01 -1.16412096E+00  7.70237512E+00
  47   47   47     Cl   17  --   2.19326968E+02  1.75701131E+01  6.98474110E-01  7.68892183E+00
  48   48   48     Cl   17  --   1.99158668E+02  1.80437361E+01 -2.18866860E-01  7.80767977E+00
  49   49   49     Cl   17  --   1.89816128E+02  1.95149310E+01 -2.51402051E+00  7.80444982E+00
  50   50   50     Cl   17  --   2.12329459E+02  1.73514690E+01 -2.51950448E-01  7.69323149E+00
  51   51   51     Cl   17  --   2.12130228E+02  1.75336816E+01 -1.12537717E+00  7.70239334E+00
  52   52   52     Cl   17  --   1.87869332E+02  1.77174625E+01 -5.29639500E-01  7.81085372E+00
  53   53   53     Bi   83  --   1.39027561E+02  7.66827882E+01 -3.54837789E-01  1.52420915E+01
  54   54   54     Bi   83  --   1.38222399E+02  7.66192510E+01 -3.21868574E+00  1.52480890E+01
  55   55   55     Bi   83  --   1.40007931E+02  7.57307665E+01 -5.20787168E-01  1.52440848E+01
  56   56   56     Bi   83  --   1.38178811E+02  8.15641549E+01 -2.42172307E+00  1.52480769E+01
------------------------------------------------------------------------------------------------
  Sum                            9.33899452E+03  1.16459546E+03 -4.17399448E-12  3.92000000E+02
```

critic2 took 33.6 s, reading the grids included, with 16 threads (AMD EPYC).

The basins hold 392.000 of the cell's 392 valence electrons, and fill 1383.90 of its 1383.90 Å³. An atom's charge is the valence count that the calculation gives it, less the electrons N in its basin. Its radius is that of a sphere of the basin's volume.

| Site | Atoms | Fractional position | Valence | N | Charge (e) | Volume (Å³) | Radius (Å) |
| --- | --- | --- | --- | --- | --- | --- | --- |
| Al1 | 1 | 0.279 0.968 0.303 | 3 | 0.574 | +2.426 | 4.24 | 1.00 |
| Al2 | 1 | 0.144 0.323 0.824 | 3 | 0.573 | +2.427 | 4.23 | 1.00 |
| Al3 | 1 | 0.557 0.831 0.730 | 3 | 0.573 | +2.427 | 4.22 | 1.00 |
| Al4 | 1 | 0.469 0.191 0.274 | 3 | 0.574 | +2.426 | 4.23 | 1.00 |
| Al5 | 1 | 0.844 0.651 0.192 | 3 | 0.573 | +2.427 | 4.23 | 1.00 |
| Al6 | 1 | 0.737 0.056 0.677 | 3 | 0.573 | +2.427 | 4.21 | 1.00 |
| Al7 | 1 | 0.106 0.506 0.598 | 3 | 0.573 | +2.427 | 4.25 | 1.00 |
| Al8 | 1 | 0.694 0.238 0.454 | 3 | 0.574 | +2.426 | 4.24 | 1.00 |
| Al9 | 1 | 0.961 0.096 0.861 | 3 | 0.573 | +2.427 | 4.22 | 1.00 |
| Al10 | 1 | 0.880 0.465 0.414 | 3 | 0.574 | +2.426 | 4.25 | 1.00 |
| Bi1 | 1 | 0.047 0.886 0.104 | 17 | 15.242 | +1.758 | 20.60 | 1.70 |
| Bi2 | 1 | 0.383 0.381 0.027 | 17 | 15.248 | +1.752 | 20.48 | 1.70 |
| Bi3 | 1 | 0.308 0.757 0.543 | 17 | 15.244 | +1.756 | 20.75 | 1.70 |
| Bi4 | 1 | 0.588 0.651 0.984 | 17 | 15.248 | +1.752 | 20.48 | 1.70 |
| Cl1 | 1 | 0.895 0.433 0.238 | 7 | 7.808 | -0.808 | 30.69 | 1.94 |
| Cl2 | 1 | 0.938 0.129 0.037 | 7 | 7.683 | -0.683 | 31.50 | 1.96 |
| Cl3 | 1 | 0.240 0.187 0.270 | 7 | 7.809 | -0.809 | 29.49 | 1.92 |
| Cl4 | 1 | 0.698 0.188 0.283 | 7 | 7.814 | -0.814 | 29.62 | 1.92 |
| Cl5 | 1 | 0.643 0.394 0.002 | 7 | 7.564 | -0.564 | 31.45 | 1.96 |
| Cl6 | 1 | 0.124 0.366 0.997 | 7 | 7.702 | -0.702 | 30.57 | 1.94 |
| Cl7 | 1 | 0.163 0.290 0.649 | 7 | 7.806 | -0.806 | 28.66 | 1.90 |
| Cl8 | 1 | 0.244 0.006 0.477 | 7 | 7.688 | -0.688 | 30.49 | 1.94 |
| Cl9 | 1 | 0.510 0.046 0.678 | 7 | 7.805 | -0.805 | 28.27 | 1.89 |
| Cl10 | 1 | 0.966 0.054 0.686 | 7 | 7.814 | -0.814 | 28.58 | 1.90 |
| Cl11 | 1 | 0.921 0.246 0.448 | 7 | 7.805 | -0.805 | 27.75 | 1.88 |
| Cl12 | 1 | 0.465 0.239 0.445 | 7 | 7.811 | -0.811 | 28.13 | 1.89 |
| Cl13 | 1 | 0.498 0.142 0.101 | 7 | 7.689 | -0.689 | 30.65 | 1.94 |
| Cl14 | 1 | 0.539 0.893 0.899 | 7 | 7.700 | -0.700 | 31.14 | 1.95 |
| Cl15 | 1 | 0.794 0.873 0.155 | 7 | 7.684 | -0.684 | 30.38 | 1.94 |
| Cl16 | 1 | 0.302 0.927 0.129 | 7 | 7.715 | -0.715 | 30.44 | 1.94 |
| Cl17 | 1 | 0.187 0.104 0.860 | 7 | 7.811 | -0.811 | 28.91 | 1.90 |
| Cl18 | 1 | 0.730 0.108 0.849 | 7 | 7.814 | -0.814 | 28.99 | 1.91 |
| Cl19 | 1 | 0.759 0.021 0.503 | 7 | 7.807 | -0.807 | 29.82 | 1.92 |
| Cl20 | 1 | 0.827 0.682 0.367 | 7 | 7.807 | -0.807 | 29.56 | 1.92 |
| Cl21 | 1 | 0.051 0.726 0.562 | 7 | 7.696 | -0.696 | 30.97 | 1.95 |
| Cl22 | 1 | 0.570 0.767 0.561 | 7 | 7.693 | -0.693 | 29.64 | 1.92 |
| Cl23 | 1 | 0.506 0.972 0.315 | 7 | 7.805 | -0.805 | 28.12 | 1.89 |
| Cl24 | 1 | 0.047 0.979 0.291 | 7 | 7.685 | -0.685 | 30.93 | 1.95 |
| Cl25 | 1 | 0.022 0.878 0.895 | 7 | 7.708 | -0.708 | 30.84 | 1.95 |
| Cl26 | 1 | 0.085 0.540 0.775 | 7 | 7.812 | -0.812 | 31.15 | 1.95 |
| Cl27 | 1 | 0.317 0.641 0.986 | 7 | 7.609 | -0.609 | 32.99 | 1.99 |
| Cl28 | 1 | 0.855 0.618 0.015 | 7 | 7.691 | -0.691 | 30.68 | 1.94 |
| Cl29 | 1 | 0.782 0.838 0.721 | 7 | 7.806 | -0.806 | 28.01 | 1.88 |
| Cl30 | 1 | 0.328 0.831 0.736 | 7 | 7.696 | -0.696 | 30.63 | 1.94 |
| Cl31 | 1 | 0.330 0.747 0.336 | 7 | 7.701 | -0.701 | 31.09 | 1.95 |
| Cl32 | 1 | 0.404 0.409 0.233 | 7 | 7.699 | -0.699 | 30.80 | 1.94 |
| Cl33 | 1 | 0.651 0.459 0.419 | 7 | 7.809 | -0.809 | 29.21 | 1.91 |
| Cl34 | 1 | 0.112 0.456 0.427 | 7 | 7.814 | -0.814 | 29.07 | 1.91 |
| Cl35 | 1 | 0.073 0.641 0.190 | 7 | 7.713 | -0.713 | 29.98 | 1.93 |
| Cl36 | 1 | 0.614 0.663 0.190 | 7 | 7.702 | -0.702 | 29.21 | 1.91 |
| Cl37 | 1 | 0.622 0.615 0.782 | 7 | 7.689 | -0.689 | 32.50 | 1.98 |
| Cl38 | 1 | 0.674 0.272 0.628 | 7 | 7.808 | -0.808 | 29.51 | 1.92 |
| Cl39 | 1 | 0.917 0.316 0.825 | 7 | 7.804 | -0.804 | 28.13 | 1.89 |
| Cl40 | 1 | 0.375 0.315 0.831 | 7 | 7.693 | -0.693 | 31.46 | 1.96 |
| Cl41 | 1 | 0.335 0.503 0.596 | 7 | 7.702 | -0.702 | 31.43 | 1.96 |
| Cl42 | 1 | 0.876 0.511 0.587 | 7 | 7.811 | -0.811 | 27.84 | 1.88 |

For an error bar the charges were found again in r²SCAN with lighter settings: 500 eV, a 1×1×1 mesh, a grid of 144×150×180 points and no rVV10.

```
* Integrated atomic properties
# Integrable properties 1 to 4
# Id   cp   ncp   Name  Z   mult     Volume            Pop             Lap          electrons
  1    1    1      Al   13  --   2.87221913E+01  1.04572167E+01 -2.71903040E+00  5.76446118E-01
  2    2    2      Al   13  --   2.86073416E+01  1.02807216E+01 -6.39259498E-01  5.76129978E-01
  3    3    3      Al   13  --   2.86039039E+01  1.04046151E+01 -1.53944853E+00  5.76817040E-01
  4    4    4      Al   13  --   2.86744901E+01  1.02861647E+01 -6.39022466E-01  5.76717840E-01
  5    5    5      Al   13  --   2.86250244E+01  1.02283169E+01 -1.37937336E-01  5.75930750E-01
  6    6    6      Al   13  --   2.85350913E+01  1.06139878E+01 -2.14641121E+00  5.76013349E-01
  7    7    7      Al   13  --   2.87666669E+01  1.05997192E+01 -1.86964240E+00  5.76068800E-01
  8    8    8      Al   13  --   2.86930001E+01  1.05468090E+01 -1.94346883E+00  5.76604699E-01
  9    9    9      Al   13  --   2.86166481E+01  1.04136020E+01 -1.26035881E+00  5.76099999E-01
  10   10   10     Al   13  --   2.87814800E+01  1.03329519E+01 -1.10153926E+00  5.76527892E-01
  11   11   11     Cl   17  --   2.06932370E+02  1.94088518E+01 -4.12474361E-02  7.80669249E+00
  12   12   12     Cl   17  --   2.12371020E+02  1.73119541E+01 -1.25297386E+00  7.68072188E+00
  13   13   13     Cl   17  --   1.99536058E+02  1.72798383E+01  7.14677362E-01  7.81089543E+00
  14   14   14     Cl   17  --   1.99509722E+02  1.77803941E+01  2.93312748E-01  7.81082586E+00
  15   15   15     Cl   17  --   2.12756656E+02  1.71745562E+01 -7.24957508E+00  7.56421977E+00
  16   16   16     Cl   17  --   2.05975157E+02  1.74060425E+01 -7.88164598E+00  7.69964014E+00
  17   17   17     Cl   17  --   1.93231926E+02  1.73029058E+01  2.78889468E-01  7.80402310E+00
  18   18   18     Cl   17  --   2.05502896E+02  2.02585195E+01 -6.19861830E-02  7.68621173E+00
  19   19   19     Cl   17  --   1.91136864E+02  1.79854735E+01  8.55338821E-01  7.80624519E+00
  20   20   20     Cl   17  --   1.92494503E+02  1.77373205E+01  1.09093811E+00  7.81127905E+00
  21   21   21     Cl   17  --   1.87672884E+02  1.73689143E+01  1.20604407E+00  7.80665734E+00
  22   22   22     Cl   17  --   1.89374492E+02  1.87579449E+01  1.32502741E+00  7.80798260E+00
  23   23   23     Cl   17  --   2.06651134E+02  1.76308679E+01  1.67781711E+00  7.68757328E+00
  24   24   24     Cl   17  --   2.09875456E+02  1.76806575E+01  2.72584210E-01  7.69816610E+00
  25   25   25     Cl   17  --   2.05709216E+02  1.82890994E+01  5.68980579E-01  7.68578707E+00
  26   26   26     Cl   17  --   2.05031730E+02  1.75286913E+01 -1.01364959E+00  7.71189016E+00
  27   27   27     Cl   17  --   1.95671510E+02  1.77987335E+01  5.94497786E-01  7.81222221E+00
  28   28   28     Cl   17  --   1.95355102E+02  1.79907977E+01  3.18082014E-01  7.81183719E+00
  29   29   29     Cl   17  --   2.01072148E+02  1.73441577E+01  8.82901749E-02  7.80589127E+00
  30   30   30     Cl   17  --   1.99055784E+02  1.80806250E+01  1.59224769E-02  7.80607298E+00
  31   31   31     Cl   17  --   2.09547745E+02  1.79399438E+01 -1.88947075E+00  7.69707362E+00
  32   32   32     Cl   17  --   1.99594410E+02  1.97193251E+01 -1.76677176E-01  7.69012216E+00
  33   33   33     Cl   17  --   1.90210818E+02  1.78251609E+01  1.22406845E+00  7.80782297E+00
  34   34   34     Cl   17  --   2.08497067E+02  1.72691088E+01  2.75678625E-01  7.68388280E+00
  35   35   35     Cl   17  --   2.08109170E+02  1.82151594E+01 -8.42326659E-01  7.70909402E+00
  36   36   36     Cl   17  --   2.09956361E+02  1.74963283E+01 -2.96910759E-01  7.81083320E+00
  37   37   37     Cl   17  --   2.23135856E+02  1.72501884E+01  3.98440342E-01  7.60937016E+00
  38   38   38     Cl   17  --   2.06737800E+02  1.73121987E+01 -2.72775615E-01  7.68829756E+00
  39   39   39     Cl   17  --   1.89472896E+02  1.73445599E+01  8.47188008E-01  7.80914324E+00
  40   40   40     Cl   17  --   2.06318002E+02  1.71819823E+01  4.03357991E-01  7.69474820E+00
  41   41   41     Cl   17  --   2.09763237E+02  1.71578454E+01  6.66033477E-01  7.70233312E+00
  42   42   42     Cl   17  --   2.07960301E+02  1.78437695E+01  1.24288829E+00  7.69955247E+00
  43   43   43     Cl   17  --   1.97595296E+02  1.73405250E+01  1.14034716E-01  7.80993405E+00
  44   44   44     Cl   17  --   1.95654094E+02  1.77683300E+01  7.79301269E-01  7.81120222E+00
  45   45   45     Cl   17  --   2.02633791E+02  1.76045804E+01  4.20699483E-02  7.71681182E+00
  46   46   46     Cl   17  --   1.96906753E+02  1.71586133E+01  5.40154278E-01  7.70242683E+00
  47   47   47     Cl   17  --   2.19241344E+02  1.73874985E+01  6.27336981E-01  7.68904962E+00
  48   48   48     Cl   17  --   1.99031294E+02  1.90591266E+01 -3.78469918E-01  7.80625289E+00
  49   49   49     Cl   17  --   1.90158425E+02  1.72921341E+01  3.95058607E-01  7.80756990E+00
  50   50   50     Cl   17  --   2.11948463E+02  1.74552084E+01 -1.38049239E+00  7.69220169E+00
  51   51   51     Cl   17  --   2.12664074E+02  1.72346204E+01  5.62603053E-01  7.70348765E+00
  52   52   52     Cl   17  --   1.87552102E+02  1.73134328E+01  8.52813481E-01  7.80930970E+00
  53   53   53     Bi   83  --   1.38827252E+02  8.69018152E+01 -8.25597198E-02  1.52391849E+01
  54   54   54     Bi   83  --   1.38022113E+02  9.02802636E+01  1.77453161E+01  1.52451865E+01
  55   55   55     Bi   83  --   1.39978245E+02  7.53079084E+01  2.36734993E+00  1.52412425E+01
  56   56   56     Bi   83  --   1.37935148E+02  7.63601360E+01 -1.56721603E+00  1.52456700E+01
------------------------------------------------------------------------------------------------
  Sum                            9.33899452E+03  1.17930021E+03 -3.17337268E-11  3.91999995E+02
```

critic2 took 16.5 s, reading the grids included, with 16 threads (Intel(R) Xeon(R) Processor).

Then they were found with those settings in the hybrid HSE06.

```
       N       E                     dE             d eps       ncg     rms          rms(c)
DAV:   1    -0.250294240291E+03   -0.25029E+03   -0.64100E+00   464   0.835E+00    0.149E+01
DAV:   2    -0.250355865734E+03   -0.61625E-01   -0.43509E-01   816   0.245E+00    0.147E+01
DAV:   3    -0.250348758262E+03    0.71075E-02   -0.10848E-02   608   0.288E-01    0.116E+01
DAV:   4    -0.250344186549E+03    0.45717E-02   -0.47287E-03   416   0.185E-01    0.876E+00
DAV:   5    -0.250342364994E+03    0.18216E-02   -0.24598E-03   352   0.163E-01    0.659E+00
DAV:   6    -0.250341598083E+03    0.76691E-03   -0.12601E-03   272   0.184E-01    0.493E+00
DAV:   7    -0.250341264034E+03    0.33405E-03   -0.11223E-03   272   0.168E-01    0.369E+00
DAV:   8    -0.250341146735E+03    0.11730E-03   -0.10333E-03   272   0.192E-01    0.276E+00
DAV:   9    -0.250341140719E+03    0.60159E-05   -0.95125E-04   272   0.161E-01    0.206E+00
DAV:  10    -0.250341181758E+03   -0.41039E-04   -0.76934E-04   272   0.166E-01    0.153E+00
DAV:  11    -0.250341234956E+03   -0.53198E-04   -0.62429E-04   272   0.135E-01    0.114E+00
DAV:  12    -0.250341284556E+03   -0.49601E-04   -0.46275E-04   272   0.130E-01    0.845E-01
DAV:  13    -0.250341324717E+03   -0.40160E-04   -0.34819E-04   272   0.102E-01    0.623E-01
DAV:  14    -0.250341354606E+03   -0.29890E-04   -0.24638E-04   272   0.972E-02
   1 F= -.25034135E+03 E0= -.25034135E+03  d E =-.604875E-67
```

```
* Integrated atomic properties
# Integrable properties 1 to 4
# Id   cp   ncp   Name  Z   mult     Volume            Pop             Lap          electrons
  1    1    1      Al   13  --   2.91830930E+01  1.04784477E+01 -2.69271822E+00  5.96876415E-01
  2    2    2      Al   13  --   2.90643940E+01  1.03019122E+01 -6.15909845E-01  5.96479777E-01
  3    3    3      Al   13  --   2.90596887E+01  1.04258238E+01 -1.54327965E+00  5.97220689E-01
  4    4    4      Al   13  --   2.91316012E+01  1.03073179E+01 -6.70703616E-01  5.97029205E-01
  5    5    5      Al   13  --   2.90793437E+01  1.02494694E+01 -1.24588734E-01  5.96286162E-01
  6    6    6      Al   13  --   2.89906621E+01  1.06351857E+01 -2.17046673E+00  5.96300854E-01
  7    7    7      Al   13  --   2.92280610E+01  1.06209608E+01 -1.82366287E+00  5.96448266E-01
  8    8    8      Al   13  --   2.91526860E+01  1.05680002E+01 -1.94251281E+00  5.96879040E-01
  9    9    9      Al   13  --   2.90729271E+01  1.04347836E+01 -1.21740478E+00  5.96423582E-01
  10   10   10     Al   13  --   2.92452702E+01  1.03541700E+01 -1.00522051E+00  5.96848887E-01
  11   11   11     Cl   17  --   2.06821406E+02  1.94024554E+01 -7.71185132E-02  7.80040197E+00
  12   12   12     Cl   17  --   2.12444075E+02  1.73133619E+01 -1.21370672E+00  7.68245597E+00
  13   13   13     Cl   17  --   1.99404362E+02  1.72735422E+01  6.94715414E-01  7.80475954E+00
  14   14   14     Cl   17  --   1.99321087E+02  1.77736064E+01  3.22441947E-01  7.80405211E+00
  15   15   15     Cl   17  --   2.13037886E+02  1.71836978E+01 -7.75697152E+00  7.57381101E+00
  16   16   16     Cl   17  --   2.06088563E+02  1.74076978E+01 -8.23994104E+00  7.70168772E+00
  17   17   17     Cl   17  --   1.93091015E+02  1.72966669E+01  2.70153015E-01  7.79769009E+00
  18   18   18     Cl   17  --   2.05637230E+02  2.02604043E+01 -4.24052173E-02  7.68835803E+00
  19   19   19     Cl   17  --   1.90962819E+02  1.79787480E+01  8.69848301E-01  7.79951313E+00
  20   20   20     Cl   17  --   1.92348538E+02  1.77311003E+01  1.06884136E+00  7.80494076E+00
  21   21   21     Cl   17  --   1.87445675E+02  1.73619176E+01  1.23369902E+00  7.79940798E+00
  22   22   22     Cl   17  --   1.89175816E+02  1.87511667E+01  1.27859932E+00  7.80104635E+00
  23   23   23     Cl   17  --   2.06766420E+02  1.76325640E+01  1.78106249E+00  7.68973116E+00
  24   24   24     Cl   17  --   2.10094833E+02  1.76836564E+01  2.62690615E-01  7.70162494E+00
  25   25   25     Cl   17  --   2.05769780E+02  1.82899909E+01  1.54894280E-01  7.68709669E+00
  26   26   26     Cl   17  --   2.05206194E+02  1.75313918E+01 -1.65446310E+00  7.71500564E+00
  27   27   27     Cl   17  --   1.95505548E+02  1.77920427E+01  5.28712878E-01  7.80565559E+00
  28   28   28     Cl   17  --   1.95151685E+02  1.79841661E+01  3.39706214E-01  7.80524713E+00
  29   29   29     Cl   17  --   2.00936516E+02  1.73374779E+01  8.82070353E-02  7.79907107E+00
  30   30   30     Cl   17  --   1.98901462E+02  1.80740939E+01  1.37750701E-02  7.79961326E+00
  31   31   31     Cl   17  --   2.09677282E+02  1.79413918E+01 -1.98932456E+00  7.69872434E+00
  32   32   32     Cl   17  --   1.99681726E+02  1.97206034E+01 -3.41079521E-01  7.69157470E+00
  33   33   33     Cl   17  --   1.90019163E+02  1.78183537E+01  1.19031153E+00  7.80114809E+00
  34   34   34     Cl   17  --   2.08567651E+02  1.72703399E+01  2.28199552E-01  7.68543765E+00
  35   35   35     Cl   17  --   2.08250863E+02  1.82180562E+01 -6.81707186E-01  7.71228403E+00
  36   36   36     Cl   17  --   2.09822243E+02  1.74898184E+01 -2.81160934E-01  7.80451278E+00
  37   37   37     Cl   17  --   2.23653860E+02  1.72622036E+01 -7.59884143E-03  7.62190525E+00
  38   38   38     Cl   17  --   2.06826045E+02  1.73131026E+01 -1.70408512E-01  7.68972342E+00
  39   39   39     Cl   17  --   1.89249935E+02  1.73375886E+01  8.66159930E-01  7.80219992E+00
  40   40   40     Cl   17  --   2.06418012E+02  1.71836063E+01  4.20008728E-01  7.69673117E+00
  41   41   41     Cl   17  --   2.09945505E+02  1.71602098E+01  7.60914310E-01  7.70510552E+00
  42   42   42     Cl   17  --   2.08107657E+02  1.78460734E+01  1.42303154E+00  7.70220128E+00
  43   43   43     Cl   17  --   1.97413697E+02  1.73340010E+01  4.13272020E-02  7.80328944E+00
  44   44   44     Cl   17  --   1.95476571E+02  1.77616932E+01  7.55874761E-01  7.80446807E+00
  45   45   45     Cl   17  --   2.02755730E+02  1.76071272E+01  2.99377716E-02  7.71973920E+00
  46   46   46     Cl   17  --   1.97020412E+02  1.71608718E+01  5.97691882E-01  7.70506538E+00
  47   47   47     Cl   17  --   2.19436129E+02  1.73894545E+01  6.73557806E-01  7.69151489E+00
  48   48   48     Cl   17  --   1.98888533E+02  1.90523114E+01 -3.97739621E-01  7.79927626E+00
  49   49   49     Cl   17  --   1.89957669E+02  1.72855848E+01  3.59752117E-01  7.80102545E+00
  50   50   50     Cl   17  --   2.12073565E+02  1.74571066E+01 -1.22670997E+00  7.69443745E+00
  51   51   51     Cl   17  --   2.12803229E+02  1.72367731E+01  4.83308682E-01  7.70584239E+00
  52   52   52     Cl   17  --   1.87349533E+02  1.73067091E+01  8.76879605E-01  7.80241253E+00
  53   53   53     Bi   83  --   1.37733915E+02  8.68662631E+01  8.29111022E-01  1.52038882E+01
  54   54   54     Bi   83  --   1.36897620E+02  9.02457547E+01  1.86003376E+01  1.52110575E+01
  55   55   55     Bi   83  --   1.38811570E+02  7.52732336E+01  2.58759494E+00  1.52066543E+01
  56   56   56     Bi   83  --   1.36837771E+02  7.63259479E+01 -1.74454286E+00  1.52118129E+01
------------------------------------------------------------------------------------------------
  Sum                            9.33899452E+03  1.17930000E+03 -1.37925227E-11  3.91999995E+02
```

The error bar is the root of the sum of the squares of the two changes in each element's mean. It covers the settings and the choice between these two functionals, and not the choice of how to divide space.

| Element | First run (e) | Lighter settings (e) | HSE06 (e) | ± |
| --- | --- | --- | --- | --- |
| Al | +2.427 | +2.424 | +2.403 | 0.021 |
| Bi | +1.754 | +1.757 | +1.792 | 0.035 |
| Cl | -0.745 | -0.744 | -0.743 | 0.002 |

Hirshfeld's rule divides space otherwise. It shares the density at each point among the atoms in proportion to their free, neutral densities, and usually gives smaller charges. Here it was applied to the smooth valence density of the first run.

```
* Integrated atomic properties
# Integrable properties 1 to 4
# Id   cp   ncp   Name  Z   mult     Volume            Pop             Lap          electrons
  1    1    1      Al   13  --   1.32817450E+02  1.27911917E+01  3.62779395E+00  2.76562927E+00
  2    2    2      Al   13  --   1.32529330E+02  1.28120538E+01  3.61366382E+00  2.75790398E+00
  3    3    3      Al   13  --   1.32727237E+02  1.26817990E+01  3.62583966E+00  2.76797391E+00
  4    4    4      Al   13  --   1.30698673E+02  1.25969703E+01  3.60177008E+00  2.75659606E+00
  5    5    5      Al   13  --   1.34002704E+02  1.29541643E+01  3.63277785E+00  2.76693925E+00
  6    6    6      Al   13  --   1.27804315E+02  1.26345214E+01  3.58608515E+00  2.74789551E+00
  7    7    7      Al   13  --   1.33383957E+02  1.27357267E+01  3.60547787E+00  2.75293426E+00
  8    8    8      Al   13  --   1.29419207E+02  1.30945888E+01  3.58615834E+00  2.74484011E+00
  9    9    9      Al   13  --   1.31181471E+02  1.26836313E+01  3.61420033E+00  2.75776875E+00
  10   10   10     Al   13  --   1.29274214E+02  1.25999486E+01  3.58717346E+00  2.74362400E+00
  11   11   11     Cl   17  --   1.72915699E+02  1.84792807E+01 -1.17894655E+00  7.09487747E+00
  12   12   12     Cl   17  --   1.79312563E+02  1.75397182E+01 -9.98424024E-01  7.12031518E+00
  13   13   13     Cl   17  --   1.65330081E+02  1.71116038E+01 -1.18409232E+00  7.09564384E+00
  14   14   14     Cl   17  --   1.66021593E+02  1.70224987E+01 -1.17822953E+00  7.09029494E+00
  15   15   15     Cl   17  --   1.80484578E+02  1.71132281E+01 -8.26669149E-01  7.15155350E+00
  16   16   16     Cl   17  --   1.71006861E+02  1.72630463E+01 -1.01598155E+00  7.13022561E+00
  17   17   17     Cl   17  --   1.61270106E+02  1.69592164E+01 -1.17444566E+00  7.09067758E+00
  18   18   18     Cl   17  --   1.72175400E+02  1.71581660E+01 -1.00572284E+00  7.12316837E+00
  19   19   19     Cl   17  --   1.59325282E+02  1.70031115E+01 -1.17787508E+00  7.09000444E+00
  20   20   20     Cl   17  --   1.59526296E+02  1.69611985E+01 -1.18409376E+00  7.09516177E+00
  21   21   21     Cl   17  --   1.55951938E+02  1.68124324E+01 -1.18721340E+00  7.08465556E+00
  22   22   22     Cl   17  --   1.57327084E+02  1.72072934E+01 -1.18554332E+00  7.08607721E+00
  23   23   23     Cl   17  --   1.73800799E+02  1.67984711E+01 -9.97516057E-01  7.12336974E+00
  24   24   24     Cl   17  --   1.75009554E+02  1.75991271E+01 -1.00358384E+00  7.13625453E+00
  25   25   25     Cl   17  --   1.71759377E+02  1.78673068E+01 -1.01156045E+00  7.12540189E+00
  26   26   26     Cl   17  --   1.69468284E+02  1.72107937E+01 -1.02496468E+00  7.14755766E+00
  27   27   27     Cl   17  --   1.62268663E+02  1.68523291E+01 -1.18055109E+00  7.09646165E+00
  28   28   28     Cl   17  --   1.62375729E+02  1.67407401E+01 -1.17260148E+00  7.09403312E+00
  29   29   29     Cl   17  --   1.67667360E+02  1.68808744E+01 -1.18128275E+00  7.08786202E+00
  30   30   30     Cl   17  --   1.66343333E+02  1.74691453E+01 -1.17322237E+00  7.08894686E+00
  31   31   31     Cl   17  --   1.72711863E+02  1.74209711E+01 -1.02668323E+00  7.12776547E+00
  32   32   32     Cl   17  --   1.66486368E+02  1.70043655E+01 -1.01466882E+00  7.12298412E+00
  33   33   33     Cl   17  --   1.58585373E+02  1.73814934E+01 -1.17619110E+00  7.09325600E+00
  34   34   34     Cl   17  --   1.74620694E+02  1.70345500E+01 -1.00215927E+00  7.11863602E+00
  35   35   35     Cl   17  --   1.74209402E+02  1.76463996E+01 -1.00846944E+00  7.14148653E+00
  36   36   36     Cl   17  --   1.74524701E+02  1.70101309E+01 -1.17449131E+00  7.09910906E+00
  37   37   37     Cl   17  --   1.82461045E+02  1.70209640E+01 -8.93381249E-01  7.18958372E+00
  38   38   38     Cl   17  --   1.71941855E+02  1.71280109E+01 -1.01418535E+00  7.12493886E+00
  39   39   39     Cl   17  --   1.57904997E+02  1.77210443E+01 -1.18168392E+00  7.08769243E+00
  40   40   40     Cl   17  --   1.71421559E+02  1.68799655E+01 -1.01414161E+00  7.12397224E+00
  41   41   41     Cl   17  --   1.73969982E+02  1.67998645E+01 -1.01511246E+00  7.13366594E+00
  42   42   42     Cl   17  --   1.74444431E+02  1.69063163E+01 -1.00325491E+00  7.13444124E+00
  43   43   43     Cl   17  --   1.62866824E+02  1.69338124E+01 -1.19123793E+00  7.09731364E+00
  44   44   44     Cl   17  --   1.61678593E+02  1.72055989E+01 -1.18692278E+00  7.09314956E+00
  45   45   45     Cl   17  --   1.69040050E+02  1.68627333E+01 -1.01435536E+00  7.14586517E+00
  46   46   46     Cl   17  --   1.64410074E+02  1.68278526E+01 -1.00742352E+00  7.13138664E+00
  47   47   47     Cl   17  --   1.83725776E+02  1.70090534E+01 -9.99274522E-01  7.12642911E+00
  48   48   48     Cl   17  --   1.66493059E+02  1.73232062E+01 -1.18440970E+00  7.08378039E+00
  49   49   49     Cl   17  --   1.58972815E+02  1.88077422E+01 -1.18103030E+00  7.09411667E+00
  50   50   50     Cl   17  --   1.75798030E+02  1.67831566E+01 -1.01285152E+00  7.12346205E+00
  51   51   51     Cl   17  --   1.75414712E+02  1.69652135E+01 -1.02251324E+00  7.13241040E+00
  52   52   52     Cl   17  --   1.55965052E+02  1.69996102E+01 -1.18185285E+00  7.08980086E+00
  53   53   53     Bi   83  --   2.32769374E+02  7.78504765E+01  2.37732463E+00  1.64084574E+01
  54   54   54     Bi   83  --   2.37706214E+02  7.77984067E+01  2.36977003E+00  1.64262599E+01
  55   55   55     Bi   83  --   2.41653576E+02  7.68951352E+01  2.34674227E+00  1.64072750E+01
  56   56   56     Bi   83  --   2.36038963E+02  8.27452129E+01  2.37403689E+00  1.64281136E+01
------------------------------------------------------------------------------------------------
  Sum                            9.33899452E+03  1.16459546E+03  2.02356798E-10  3.92000000E+02
```

critic2 took 38.6 s, reading the grids included, with 16 threads (AMD EPYC).

| Element | Valence | Mean N | Hirshfeld charge (e) | Bader charge (e) |
| --- | --- | --- | --- | --- |
| Al | 3 | 2.756 | +0.244 | +2.427 |
| Bi | 17 | 16.418 | +0.582 | +1.754 |
| Cl | 7 | 7.114 | -0.114 | -0.745 |

The nominal charges are oxidation states that were assumed with the composition, and not calculated, so they need not be this structure's. Against them the mean Bader charges are Al +2.43 for +3 (81%), Bi +1.75 for +3 (58%) and Cl -0.74 for -1 (74%).

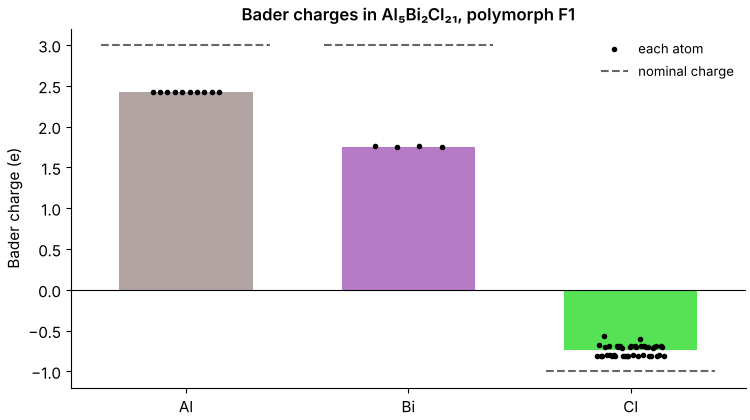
Ordering F1-3 (P1). The Bader charge of each atom (dots) and each element's mean (bars), with the assumed nominal charges (dashed).

Neighbours are pairs with no third atom in the sphere that they span, and within 1.2 times either atom's nearest distance, with each distance scaled by the two covalent radii. A contact with under a fifth of the density of the densest one between the same elements is left out, as is one whose line dips twice. Along each pair's straight line the density of all electrons was interpolated, and its least value found. That lies close to the bond critical point of an unbent bond. It is low where closed shells touch, and higher where electrons are shared. Its place divides the distance into two radii.

| Pair | Distance (Å) | In the cell | Least density (e/Å³) | First radius (Å) | Second radius (Å) |
| --- | --- | --- | --- | --- | --- |
| Bi1–Cl24 | 2.675 | 1 | 0.369 | 1.31 | 1.36 |
| Bi4–Cl28 | 2.680 | 1 | 0.366 | 1.31 | 1.37 |
| Bi1–Cl15 | 2.691 | 1 | 0.359 | 1.32 | 1.37 |
| Bi3–Cl30 | 2.691 | 1 | 0.358 | 1.32 | 1.37 |
| Bi4–Cl5 | 2.691 | 1 | 0.357 | 1.32 | 1.37 |
| Bi1–Cl2 | 2.692 | 1 | 0.358 | 1.32 | 1.37 |
| Bi4–Cl37 | 2.694 | 1 | 0.356 | 1.32 | 1.37 |
| Bi2–Cl13 | 2.696 | 1 | 0.355 | 1.32 | 1.37 |
| Bi2–Cl5 | 2.699 | 1 | 0.352 | 1.32 | 1.38 |
| Bi3–Cl22 | 2.700 | 1 | 0.352 | 1.32 | 1.38 |
| Bi3–Cl8 | 2.702 | 1 | 0.351 | 1.32 | 1.38 |
| Bi2–Cl40 | 2.703 | 1 | 0.351 | 1.32 | 1.38 |
| Bi2–Cl6 | 2.713 | 1 | 0.343 | 1.33 | 1.38 |
| Bi4–Cl14 | 2.717 | 1 | 0.340 | 1.33 | 1.39 |
| Bi3–Cl31 | 2.718 | 1 | 0.339 | 1.33 | 1.39 |
| Bi4–Cl36 | 2.718 | 1 | 0.339 | 1.33 | 1.39 |
| Bi3–Cl21 | 2.722 | 1 | 0.338 | 1.33 | 1.39 |
| Bi2–Cl32 | 2.727 | 1 | 0.334 | 1.34 | 1.39 |
| Bi3–Cl41 | 2.738 | 1 | 0.328 | 1.34 | 1.40 |
| Bi2–Cl27 | 2.743 | 1 | 0.323 | 1.37 | 1.37 |
| Bi1–Cl16 | 2.757 | 1 | 0.316 | 1.35 | 1.41 |
| Bi1–Cl25 | 2.758 | 1 | 0.315 | 1.35 | 1.41 |
| Bi1–Cl35 | 2.771 | 1 | 0.307 | 1.36 | 1.41 |
| Bi4–Cl27 | 2.776 | 1 | 0.303 | 1.39 | 1.39 |
| Al9–Cl25 | 2.303 | 1 | 0.344 | 0.85 | 1.45 |
| Al5–Cl35 | 2.305 | 1 | 0.343 | 0.85 | 1.45 |
| Al5–Cl36 | 2.311 | 1 | 0.338 | 0.86 | 1.46 |
| Al3–Cl29 | 2.314 | 1 | 0.335 | 0.86 | 1.46 |
| Al10–Cl11 | 2.316 | 1 | 0.335 | 0.86 | 1.46 |
| Al8–Cl38 | 2.317 | 1 | 0.335 | 0.86 | 1.46 |
| Al4–Cl12 | 2.319 | 1 | 0.334 | 0.86 | 1.46 |
| Al6–Cl29 | 2.319 | 1 | 0.333 | 0.86 | 1.46 |
| Al10–Cl20 | 2.319 | 1 | 0.333 | 0.86 | 1.46 |
| Al3–Cl9 | 2.320 | 1 | 0.332 | 0.86 | 1.46 |
| Al7–Cl41 | 2.320 | 1 | 0.331 | 0.86 | 1.46 |
| Al8–Cl4 | 2.320 | 1 | 0.333 | 0.86 | 1.46 |
| Al9–Cl18 | 2.320 | 1 | 0.331 | 0.86 | 1.46 |
| Al4–Cl32 | 2.321 | 1 | 0.331 | 0.86 | 1.46 |
| Al6–Cl38 | 2.321 | 1 | 0.331 | 0.86 | 1.46 |
| Al6–Cl19 | 2.321 | 1 | 0.332 | 0.86 | 1.46 |
| Al10–Cl42 | 2.321 | 1 | 0.332 | 0.86 | 1.46 |
| Al2–Cl17 | 2.322 | 1 | 0.329 | 0.86 | 1.46 |
| Al1–Cl31 | 2.323 | 1 | 0.329 | 0.86 | 1.46 |
| Al2–Cl6 | 2.323 | 1 | 0.328 | 0.86 | 1.46 |
| Al1–Cl3 | 2.324 | 1 | 0.329 | 0.86 | 1.46 |
| Al2–Cl39 | 2.325 | 1 | 0.328 | 0.86 | 1.46 |
| Al7–Cl21 | 2.325 | 1 | 0.328 | 0.86 | 1.46 |
| Al4–Cl4 | 2.326 | 1 | 0.327 | 0.86 | 1.47 |
| Al6–Cl10 | 2.326 | 1 | 0.328 | 0.86 | 1.47 |
| Al1–Cl23 | 2.327 | 1 | 0.327 | 0.86 | 1.47 |
| Al3–Cl30 | 2.327 | 1 | 0.326 | 0.86 | 1.47 |
| Al5–Cl20 | 2.327 | 1 | 0.327 | 0.86 | 1.47 |
| Al9–Cl17 | 2.327 | 1 | 0.326 | 0.86 | 1.47 |
| Al2–Cl26 | 2.328 | 1 | 0.327 | 0.86 | 1.47 |
| Al7–Cl34 | 2.328 | 1 | 0.326 | 0.86 | 1.47 |
| Al8–Cl11 | 2.328 | 1 | 0.326 | 0.86 | 1.47 |
| Al2–Cl7 | 2.329 | 1 | 0.326 | 0.86 | 1.47 |
| Al6–Cl18 | 2.329 | 1 | 0.325 | 0.86 | 1.47 |
| Al7–Cl7 | 2.330 | 1 | 0.325 | 0.86 | 1.47 |
| Al8–Cl12 | 2.330 | 1 | 0.325 | 0.86 | 1.47 |
| Al3–Cl37 | 2.331 | 1 | 0.324 | 0.86 | 1.47 |
| Al5–Cl1 | 2.331 | 1 | 0.325 | 0.86 | 1.47 |
| Al1–Cl16 | 2.332 | 1 | 0.323 | 0.86 | 1.47 |
| Al9–Cl39 | 2.332 | 1 | 0.324 | 0.86 | 1.47 |
| Al2–Cl40 | 2.333 | 1 | 0.322 | 0.86 | 1.47 |
| Al3–Cl22 | 2.333 | 1 | 0.322 | 0.86 | 1.47 |
| Al4–Cl13 | 2.333 | 1 | 0.323 | 0.86 | 1.47 |
| Al6–Cl9 | 2.333 | 1 | 0.323 | 0.86 | 1.47 |
| Al1–Cl24 | 2.335 | 1 | 0.321 | 0.86 | 1.47 |
| Al4–Cl23 | 2.335 | 1 | 0.322 | 0.86 | 1.47 |
| Al8–Cl19 | 2.335 | 1 | 0.322 | 0.86 | 1.47 |
| Al4–Cl3 | 2.336 | 1 | 0.321 | 0.86 | 1.47 |
| Al8–Cl33 | 2.336 | 1 | 0.321 | 0.86 | 1.47 |
| Al10–Cl34 | 2.336 | 1 | 0.322 | 0.86 | 1.47 |
| Al3–Cl14 | 2.337 | 1 | 0.320 | 0.86 | 1.47 |
| Al7–Cl42 | 2.338 | 1 | 0.320 | 0.87 | 1.47 |
| Al9–Cl10 | 2.339 | 1 | 0.319 | 0.87 | 1.47 |
| Al10–Cl1 | 2.339 | 1 | 0.320 | 0.87 | 1.47 |
| Al1–Cl8 | 2.340 | 1 | 0.319 | 0.87 | 1.47 |
| Al9–Cl2 | 2.343 | 1 | 0.316 | 0.87 | 1.48 |
| Al5–Cl15 | 2.344 | 1 | 0.314 | 0.87 | 1.48 |
| Al7–Cl26 | 2.344 | 1 | 0.315 | 0.87 | 1.48 |
| Al10–Cl33 | 2.350 | 1 | 0.312 | 0.87 | 1.48 |
| Al5–Cl28 | 2.354 | 1 | 0.307 | 0.87 | 1.48 |

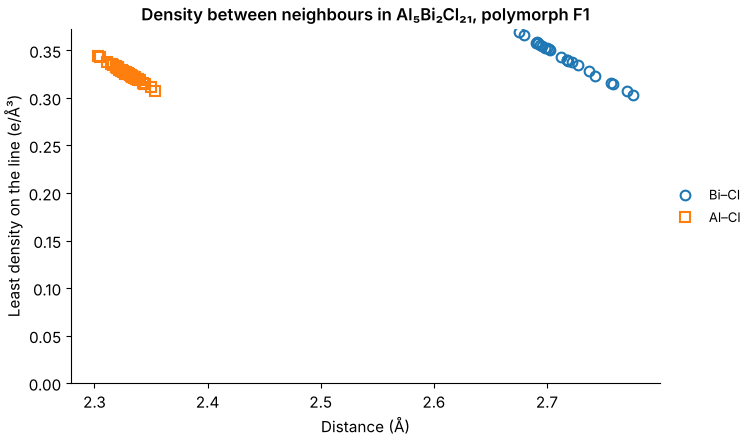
Ordering F1-3 (P1). The least electron density on the straight line between each pair of neighbours, against their distance.

This is the density in e/Å³ along the densest contact of each pair of elements, against the share of the way from the first atom to the second.

| Share | Bi–Cl, 2.68 Å | Al–Cl, 2.30 Å |
| --- | --- | --- |
| 0.15 | 26.4 | 12.2 |
| 0.20 | 11.4 | 3.69 |
| 0.25 | 4.67 | 1.18 |
| 0.30 | 1.99 | 0.501 |
| 0.35 | 0.963 | 0.352 |
| 0.40 | 0.559 | 0.359 |
| 0.45 | 0.404 | 0.424 |
| 0.50 | 0.37 | 0.534 |
| 0.55 | 0.423 | 0.696 |
| 0.60 | 0.56 | 0.927 |
| 0.65 | 0.799 | 1.24 |
| 0.70 | 1.16 | 1.62 |
| 0.75 | 1.62 | 2 |
| 0.80 | 2.08 | 2.67 |
| 0.85 | 3.99 | 7.8 |

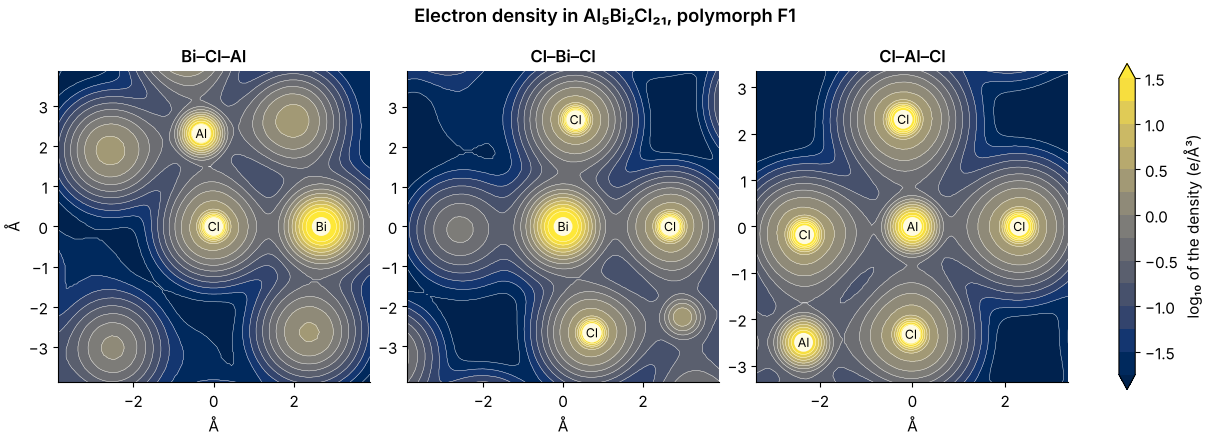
Ordering F1-3 (P1). The density of all electrons in planes through Bi–Cl–Al, Cl–Bi–Cl and Cl–Al–Cl, with contours a quarter of a decade apart. Atoms within 0.35 Å of a plane are labelled.

The electron localisation function, ELF, is near 1 where electrons pair, 0.5 in a uniform gas, and near 0 between closed shells. It was found from the smooth valence orbitals on a grid of 64×70×80 points, so it is only qualitative near a nucleus, and means nothing inside the cores. These are its values along the same lines.

| Share | Bi–Cl | Al–Cl |
| --- | --- | --- |
| 0.25 | 0.24 | 0.32 |
| 0.30 | 0.37 | 0.56 |
| 0.35 | 0.41 | 0.72 |
| 0.40 | 0.33 | 0.80 |
| 0.45 | 0.25 | 0.84 |
| 0.50 | 0.33 | 0.86 |
| 0.55 | 0.53 | 0.88 |
| 0.60 | 0.72 | 0.88 |
| 0.65 | 0.83 | 0.88 |
| 0.70 | 0.86 | 0.86 |
| 0.75 | 0.85 | 0.82 |

| Pair | Mean ELF where the density is least |
| --- | --- |
| Bi–Cl | 0.28 |
| Al–Cl | 0.75 |

Only the outer shell of Al counts in this ELF, which raises it beside that element even where a bond is ionic. A high value there doesn't show covalent bonding.

Its maxima above 0.6 that lie over 0.45 Å from every nucleus mark bonding pairs, lone pairs, or the closed outer shell of an anion or a cation. One this close to a heavy atom can lie inside its core. In a void with almost no density the function is unreliable. Those over 0.5 Å beyond the nearest atom's covalent radius aren't listed. This is the highest beside each site.

| Nearest site | ELF | Fractional position | Distance (Å) | Next nearest | Its distance (Å) |
| --- | --- | --- | --- | --- | --- |
| Cl38 | 0.92 | 0.719 0.314 0.650 | 0.79 | Al8 | 2.75 |
| Cl23 | 0.92 | 0.547 0.929 0.275 | 0.77 | Al1 | 2.68 |
| Cl19 | 0.92 | 0.703 0.986 0.488 | 0.79 | Al6 | 2.67 |
| Cl1 | 0.92 | 0.969 0.400 0.225 | 0.77 | Al10 | 2.69 |
| Cl39 | 0.92 | 0.875 0.343 0.775 | 0.78 | Al2 | 2.76 |
| Cl11 | 0.92 | 0.953 0.229 0.500 | 0.75 | Al10 | 2.67 |
| Cl3 | 0.92 | 0.203 0.229 0.312 | 0.77 | Al4 | 2.68 |
| Cl42 | 0.92 | 0.859 0.457 0.625 | 0.79 | Al7 | 2.70 |
| Cl34 | 0.92 | 0.141 0.500 0.388 | 0.79 | Al7 | 2.78 |
| Cl7 | 0.92 | 0.109 0.257 0.625 | 0.79 | Al7 | 2.68 |
| Cl4 | 0.92 | 0.719 0.243 0.250 | 0.79 | Al8 | 2.67 |
| Cl17 | 0.91 | 0.234 0.057 0.825 | 0.77 | Cl30 | 2.70 |
| Cl10 | 0.91 | 0.016 0.986 0.675 | 0.80 | Al9 | 2.74 |
| Cl18 | 0.91 | 0.703 0.057 0.888 | 0.83 | Cl14 | 2.71 |
| Cl29 | 0.91 | 0.812 0.829 0.775 | 0.77 | Al6 | 2.65 |
| Cl20 | 0.91 | 0.750 0.714 0.375 | 0.78 | Al5 | 2.63 |
| Cl26 | 0.91 | 0.125 0.586 0.800 | 0.79 | Al2 | 2.79 |
| Cl12 | 0.91 | 0.438 0.200 0.488 | 0.77 | Al8 | 2.76 |
| Cl9 | 0.91 | 0.469 0.057 0.625 | 0.80 | Al3 | 2.69 |
| Cl33 | 0.91 | 0.609 0.500 0.462 | 0.78 | Al8 | 2.75 |
| Cl15 | 0.91 | 0.766 0.914 0.200 | 0.77 | Al5 | 2.76 |
| Cl24 | 0.91 | 0.016 0.943 0.338 | 0.81 | Al1 | 2.78 |
| Cl2 | 0.91 | 0.984 0.171 0.050 | 0.76 | Al9 | 2.66 |
| Cl13 | 0.91 | 0.453 0.100 0.088 | 0.75 | Al4 | 2.68 |
| Cl30 | 0.91 | 0.281 0.900 0.738 | 0.78 | Al3 | 2.72 |
| Cl8 | 0.91 | 0.297 0.043 0.500 | 0.81 | Al1 | 2.75 |
| Cl37 | 0.91 | 0.578 0.571 0.762 | 0.77 | Al3 | 2.76 |
| Cl28 | 0.91 | 0.891 0.543 0.000 | 0.83 | Cl6 | 2.66 |
| Cl36 | 0.91 | 0.578 0.729 0.212 | 0.78 | Al5 | 2.64 |
| Cl31 | 0.91 | 0.406 0.714 0.325 | 0.79 | Cl36 | 2.70 |
| Cl40 | 0.91 | 0.391 0.371 0.800 | 0.76 | Al2 | 2.70 |
| Cl32 | 0.91 | 0.328 0.443 0.250 | 0.80 | Al4 | 2.75 |
| Cl22 | 0.91 | 0.594 0.814 0.525 | 0.75 | Al3 | 2.70 |
| Cl25 | 0.91 | 0.094 0.843 0.875 | 0.79 | Al9 | 2.73 |
| Cl14 | 0.91 | 0.594 0.929 0.912 | 0.77 | Al3 | 2.71 |
| Cl35 | 0.91 | 0.109 0.586 0.150 | 0.82 | Al5 | 2.68 |
| Cl16 | 0.91 | 0.359 0.871 0.112 | 0.76 | Al1 | 2.78 |
| Cl41 | 0.91 | 0.375 0.486 0.650 | 0.81 | Al7 | 2.77 |
| Cl21 | 0.91 | 0.016 0.743 0.512 | 0.73 | Al7 | 2.68 |
| Cl6 | 0.91 | 0.078 0.429 0.012 | 0.76 | Cl28 | 2.65 |
| Cl5 | 0.91 | 0.688 0.371 0.050 | 0.76 | Bi4 | 3.03 |
| Cl27 | 0.90 | 0.297 0.643 0.925 | 0.83 | Bi2 | 3.00 |

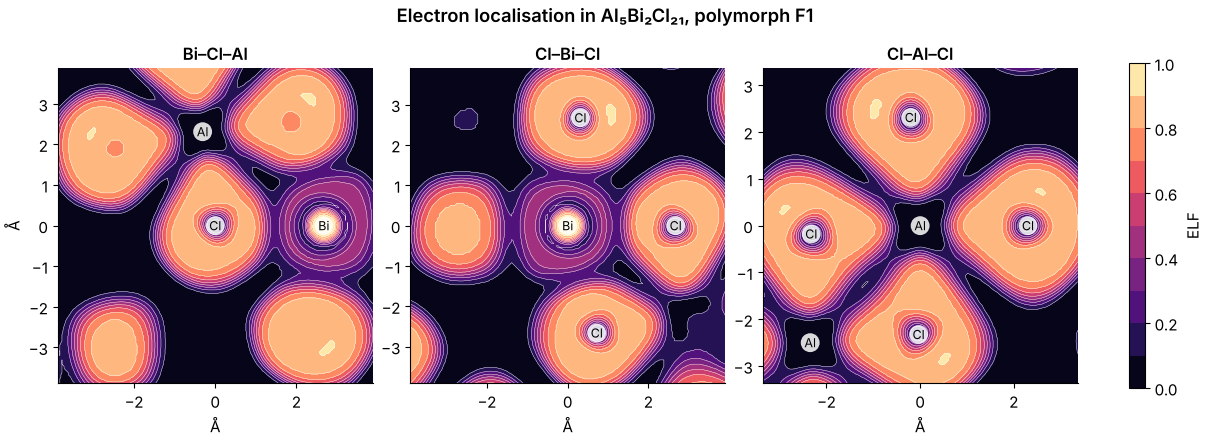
Ordering F1-3 (P1). The electron localisation function of the valence electrons in planes through Bi–Cl–Al, Cl–Bi–Cl and Cl–Al–Cl. Atoms within 0.35 Å of a plane are labelled, and values inside their cores mean nothing. Any specks or ragged edges where the density is low are numerical noise.

VASP averages an electron's electrostatic energy in the smooth density over a small sphere round each nucleus. Between atoms of one element, a lower energy tends to bind the core electrons more tightly. It isn't a core level, which also feels exchange and correlation, and the true shape of the atom's own shells inside its sphere. So calculated core levels can split by more or less. These are VASP's values in eV, with the atoms in order of atomic number.

```
 average (electrostatic) potential at core
       1 -81.5664       2 -81.5177       3 -81.5288       4 -81.5571       5 -81.5391
       6 -81.5320       7 -81.5304       8 -81.5651       9 -81.5207      10 -81.5573
      11-151.1296      12-151.2015      13-151.1913      14-151.2000      15-151.2188
      16-151.0925      17-151.0706      18-151.1283      19-151.1201      20-151.1079
      21-151.1554      22-151.1301      23-151.1838      24-151.0740      25-151.2168
      26-151.0854      27-151.1685      28-151.1627      29-151.1482      30-151.1421
      31-151.0936      32-151.1042      33-151.1265      34-151.2440      35-151.0199
      36-151.1761      37-151.1792      38-151.2489      39-151.1465      40-151.2175
      41-151.1742      42-151.1059      43-151.1660      44-151.1232      45-151.0501
      46-151.0831      47-151.2157      48-151.1745      49-151.0894      50-151.1722
      51-151.0690      52-151.0864      53 -65.2585      54 -65.1941      55 -65.1647
      56 -65.2027
```

| Site | Energy at the core (eV) | Below the element's mean (eV) | Madelung potential of the Bader charges (V) | Of the nominal charges (V) |
| --- | --- | --- | --- | --- |
| Al1 | -81.566 | +0.02 | -18.52 | -23.40 |
| Al2 | -81.518 | -0.02 | -18.46 | -23.34 |
| Al3 | -81.529 | -0.01 | -18.52 | -23.48 |
| Al4 | -81.557 | +0.02 | -18.41 | -23.30 |
| Al5 | -81.539 | 0.00 | -18.49 | -23.35 |
| Al6 | -81.532 | -0.01 | -18.34 | -23.26 |
| Al7 | -81.530 | -0.01 | -18.55 | -23.47 |
| Al8 | -81.565 | +0.02 | -18.35 | -23.26 |
| Al9 | -81.521 | -0.02 | -18.50 | -23.41 |
| Al10 | -81.557 | +0.02 | -18.36 | -23.25 |
| Bi1 | -65.258 | +0.05 | -12.18 | -19.84 |
| Bi2 | -65.194 | -0.01 | -12.14 | -19.75 |
| Bi3 | -65.165 | -0.04 | -12.27 | -20.11 |
| Bi4 | -65.203 | 0.00 | -12.10 | -19.72 |
| Cl1 | -151.130 | -0.01 | +9.46 | +11.20 |
| Cl2 | -151.202 | +0.06 | +6.88 | +9.92 |
| Cl3 | -151.191 | +0.05 | +9.71 | +11.62 |
| Cl4 | -151.200 | +0.06 | +9.51 | +11.18 |
| Cl5 | -151.219 | +0.08 | +4.62 | +9.17 |
| Cl6 | -151.093 | -0.05 | +7.50 | +10.73 |
| Cl7 | -151.071 | -0.07 | +9.40 | +11.00 |
| Cl8 | -151.128 | -0.01 | +6.95 | +9.94 |
| Cl9 | -151.120 | -0.02 | +9.56 | +11.23 |
| Cl10 | -151.108 | -0.03 | +9.69 | +11.46 |
| Cl11 | -151.155 | +0.01 | +9.58 | +11.26 |
| Cl12 | -151.130 | -0.01 | +9.64 | +11.29 |
| Cl13 | -151.184 | +0.04 | +7.08 | +10.23 |
| Cl14 | -151.074 | -0.07 | +7.29 | +10.51 |
| Cl15 | -151.217 | +0.07 | +7.16 | +10.44 |
| Cl16 | -151.085 | -0.06 | +7.82 | +11.25 |
| Cl17 | -151.168 | +0.03 | +9.81 | +11.78 |
| Cl18 | -151.163 | +0.02 | +9.56 | +11.24 |
| Cl19 | -151.148 | +0.01 | +9.45 | +11.07 |
| Cl20 | -151.142 | 0.00 | +9.46 | +11.12 |
| Cl21 | -151.094 | -0.05 | +7.22 | +10.33 |
| Cl22 | -151.104 | -0.04 | +7.20 | +10.21 |
| Cl23 | -151.126 | -0.02 | +9.62 | +11.34 |
| Cl24 | -151.244 | +0.10 | +7.08 | +10.31 |
| Cl25 | -151.020 | -0.12 | +7.41 | +10.61 |
| Cl26 | -151.176 | +0.03 | +9.55 | +11.46 |
| Cl27 | -151.179 | +0.04 | +5.68 | +10.82 |
| Cl28 | -151.249 | +0.11 | +7.43 | +10.86 |
| Cl29 | -151.147 | 0.00 | +9.67 | +11.40 |
| Cl30 | -151.218 | +0.07 | +7.46 | +10.85 |
| Cl31 | -151.174 | +0.03 | +7.40 | +10.78 |
| Cl32 | -151.106 | -0.04 | +7.33 | +10.68 |
| Cl33 | -151.166 | +0.02 | +9.62 | +11.47 |
| Cl34 | -151.123 | -0.02 | +9.64 | +11.43 |
| Cl35 | -151.050 | -0.09 | +7.76 | +11.13 |
| Cl36 | -151.083 | -0.06 | +7.58 | +10.84 |
| Cl37 | -151.216 | +0.07 | +7.09 | +10.36 |
| Cl38 | -151.174 | +0.03 | +9.55 | +11.25 |
| Cl39 | -151.089 | -0.05 | +9.49 | +11.14 |
| Cl40 | -151.172 | +0.03 | +7.19 | +10.38 |
| Cl41 | -151.069 | -0.07 | +7.28 | +10.38 |
| Cl42 | -151.086 | -0.06 | +9.57 | +11.18 |

The Madelung potentials are Ewald sums over point charges at the other nuclei. A higher one binds electrons more tightly, but it leaves out the atom's own charge and the shapes of its neighbours, so it need not follow small shifts. Their energy, E = ½ Σ qV, is -7.11 eV per atom with the Bader charges and -12.46 with the nominal ones.

### Means over the orderings

The weights are scaled to add to one: 0.564 and 0.436. The spread is the weighted standard deviation.

| Element | Bader charge (e) | Spread between orderings (e) | Volume (Å³) |
| --- | --- | --- | --- |
| Al | +2.427 | 0.000 | 4.23 |
| Bi | +1.754 | 0.000 | 20.61 |
| Cl | -0.745 | 0.000 | 29.97 |

| Pair | Distance (Å) | Least density (e/Å³) | Orderings that have it |
| --- | --- | --- | --- |
| Bi–Cl | 2.716 | 0.342 | F1-1 (P1) and F1-3 (P1) |
| Al–Cl | 2.328 | 0.326 | F1-1 (P1) and F1-3 (P1) |

## Elastic constants of Al5Bi2Cl21, polymorph F1

The elastic tensor says how hard the crystal is to deform in each way, and so whether it is mechanically stable, how stiff a polycrystal or a film of it would be, and how fast sound travels in it. It is found here by straining the cell a little, relaxing the atoms and reading the stress.

This polymorph has several orderings, and the values are for one of them: F1-1, 56 atoms in P1, standing for 50% of the weight at 300 K.

### The set-up

The calculations are in VASP, with the projector augmented-wave method, plane waves up to 600 eV and r²SCAN+rVV10. The cell has 56 atoms, and its k-mesh is 2×2×2, centred on Γ. There is no spin polarisation or spin–orbit coupling. Every distorted cell keeps that mesh and the same Fourier grids, of which the finer is 216×216×270, so that the errors of the grids cancel between cells. VASP calculates one fixed geometry at a time, which is called a point, and a quasi-Newton optimiser outside it moves the atoms between points, with a first guess at the curvatures that it corrects as it goes. The first point of a run starts from rough orbitals in PBE.

These settings move the minimum a little, so the cell was relaxed again, from where an earlier relaxation had ended, and then the atoms alone. The points' volumes were 1383.22, 1411.03, 1381.70, 1381.70 and 1381.70 Å³. The second is a deliberate change, which tests the stress against the energy. A soft crystal's stress depends strongly on where its atoms sit, so the limit on forces is 3 meV/Å, or 6 after eight points. VASP's input for the last of these points was:

```
ENCUT = 600
PREC = Normal
LASPH = True
GGA_COMPAT = False
LMAXMIX = 6
LREAL = False
ISIF = 2
ALGO = Normal
EDIFF = 2.8e-06
NELM = 100
NELMIN = 5
NBANDS = 247
ISMEAR = 0
SIGMA = 0.03
NGXF = 216
NGYF = 216
NGZF = 270
NGX = 64
NGY = 72
NGZ = 90
AMIX = 0.4
AMIX_MAG = 0.6
BMIX_MAG = 0.3
AMIN = 0.1
METAGGA = R2SCAN
LUSE_VDW = True
IVDW_NL = 2
BPARAM = 11.95
CPARAM = 0.0093
```

At the first point the electrons settled in these cycles, whose columns are the step, the energy in eV, its change, the change of the band energy, the number of evaluations, and the residuals of the orbitals and of the density:

```
DAV:   1    -0.631168631767E+03   -0.63117E+03   -0.10177E+01  4290   0.102E+01    0.553E+00
DAV:   2    -0.631195188779E+03   -0.26557E-01   -0.87280E-01  6885   0.334E+00    0.467E+00
DAV:   3    -0.631186890557E+03    0.82982E-02   -0.13194E-01  5895   0.904E-01    0.546E-01
DAV:   4    -0.631186601326E+03    0.28923E-03   -0.26583E-02  5790   0.396E-01    0.768E-01
DAV:   5    -0.631186664795E+03   -0.63469E-04   -0.20817E-03  6075   0.106E-01    0.862E-01
DAV:   6    -0.631186558391E+03    0.10640E-03   -0.18991E-04  6885   0.463E-02    0.941E-01
DAV:   7    -0.631186476525E+03    0.81866E-04   -0.56467E-04  6120   0.766E-02    0.364E-01
DAV:   8    -0.631186932647E+03   -0.45612E-03   -0.35611E-03  5040   0.143E-01    0.221E+00
DAV:   9    -0.631186033705E+03    0.89894E-03   -0.11211E-03  5700   0.108E-01    0.135E+00
DAV:  10    -0.631186038983E+03   -0.52783E-05   -0.24664E-04  5025   0.308E-02    0.135E+00
DAV:  11    -0.631185900522E+03    0.13846E-03   -0.12810E-04  6720   0.357E-02    0.935E-01
DAV:  12    -0.631185817121E+03    0.83401E-04   -0.33629E-04  6675   0.497E-02    0.411E-01
DAV:  13    -0.631185840191E+03   -0.23070E-04   -0.18338E-04  7020   0.325E-02    0.114E-01
DAV:  14    -0.631185838810E+03    0.13809E-05   -0.12514E-05  4215   0.893E-03
```

For each point the next listing has VASP's last cycle, its energy in eV and its stress, and then the largest force. The stress is in kbar, in the order xx, yy, zz, xy, yz, zx, and is positive in compression. Below, stresses are multiplied by −0.1, to be in GPa and positive in tension, and are put in the order xx, yy, zz, yz, xz, xy.

```
point 1
DAV:  14    -0.631185838810E+03    0.13809E-05   -0.12514E-05  4215   0.893E-03
   1 F= -.63118584E+03 E0= -.63118584E+03  d E =-.809075E-62
  in kB      -0.46240    -0.48703    -0.41110     0.08711    -0.06724     0.03975
  largest force 21.0 meV/Å
point 2
DAV:  11    -0.631158977723E+03   -0.74603E-06   -0.11056E-06  2820   0.603E-03
   1 F= -.63115898E+03 E0= -.63115898E+03  d E =-.506342E-57
  in kB      -3.55903    -3.47327    -3.53982    -0.08421     0.05798    -0.05115
  largest force 24.0 meV/Å
point 3
DAV:  10    -0.631186251052E+03    0.40962E-06   -0.33607E-06  3060   0.852E-03
   1 F= -.63118625E+03 E0= -.63118625E+03  d E =-.553313E-55
  in kB      -0.20233    -0.18701    -0.19765    -0.00507     0.00563     0.00249
  largest force 2.9 meV/Å
point 4
DAV:   5    -0.631186251150E+03   -0.30712E-07   -0.22074E-07  2535   0.239E-03
   1 F= -.63118625E+03 E0= -.63118625E+03  d E =-.760754E-55
  in kB      -0.19699    -0.18507    -0.19035     0.00085     0.00125     0.00610
  largest force 2.6 meV/Å
point 5
DAV:   5    -0.631186251277E+03    0.16989E-08   -0.68571E-08  2400   0.118E-03
   1 F= -.63118625E+03 E0= -.63118625E+03  d E =-.102999E-54
  in kB      -0.19478    -0.18304    -0.18822     0.00081     0.00103     0.00607
  largest force 2.5 meV/Å
```

The last point's cell, and its atoms' positions in Å and forces in eV/Å, follow. The atoms are in the order 10 Al, 42 Cl and 4 Bi.

```
  volume of cell :     1381.70
      direct lattice vectors                 reciprocal lattice vectors
    10.133470851  0.005490467  0.003816663     0.098696106 -0.024684602  0.000371416
     2.611868156 10.442947746 -0.003237355    -0.000050406  0.095769789 -0.003938195
     0.085171273  0.537019885 13.058262164    -0.000028859  0.000030958  0.076578784

 POSITION                                       TOTAL-FORCE (eV/Angst)
 -----------------------------------------------------------------------------------
      5.20875      9.93599      4.26940        -0.000177      0.000233     -0.000421
      2.62122      4.00840     10.68898         0.000022     -0.000487      0.001206
      7.82123      1.04441      8.91848        -0.000122     -0.000464      0.000275
      2.66428      5.79462      7.78171         0.000298      0.000513     -0.000786
      4.87429      3.93370      0.09357         0.000549      0.000318      0.001189
      5.09549      8.14075      7.16812         0.000821      0.000912     -0.000650
      7.90546      2.79965      5.95683        -0.000377     -0.000415     -0.000043
      7.46832      6.77699     12.79146         0.000383      0.000533      0.000293
     10.27263      1.69663     11.26020        -0.000409     -0.001364      0.000699
     10.34885      5.16975      5.47873        -0.000526     -0.000033     -0.001435
     10.46389      4.61395      3.20815         0.001177     -0.001749      0.001311
     10.10153      1.87170      0.41573         0.001169      0.001753     -0.001287
      2.68651      1.79172      3.82170        -0.000685     -0.000053     -0.000137
      8.02590      2.18648      3.72899         0.000984      0.000364      0.000089
      7.20219      3.95517      0.13590        -0.000096     -0.000298     -0.000176
      2.65578      4.60817     12.94068        -0.000970      0.000083      0.000163
      2.77890      3.56069      8.41937         0.000027     -0.001370     -0.000793
      5.14021     10.37792      6.54953         0.000189      0.000268      0.000754
      5.50342      1.06363      8.97832         0.000215      0.000866     -0.000067
     10.15451      1.03473      9.03516         0.001001      0.000107     -0.000828
     10.23938      2.91469      6.01553         0.000916     -0.000549      0.000915
      5.57330      2.87988      5.78174         0.000249     -0.000296      0.001334
      4.88816      1.67704      0.54709        -0.000570      0.000097     -0.001290
      7.48005      9.06868     12.42280         0.000438      0.001110     -0.001186
     10.02661      9.78558      1.63196        -0.001052     -0.001748     -0.000009
      5.26424      9.46463      1.99347        -0.000741      0.000018     -0.000158
      2.47408      1.72872     11.16258         0.001290      0.000226     -0.000382
      7.94245      1.70303     11.14705        -0.001070     -0.000935      0.000132
      7.91279      0.57223      6.63584        -0.000294     -0.000107      0.000510
     10.23456      7.43388      4.97435         0.000464     -0.000559      0.001301
      2.77051      8.05338      7.23769        -0.000914      0.000086     -0.000049
      7.42662      8.01574      7.19537        -0.001045     -0.001048     -0.000232
      7.53746      9.83707      4.25502         0.000117     -0.000368      0.000522
      2.89704     10.08005      4.24038         0.000020     -0.000304      0.000797
      2.84685      9.90819     11.93161         0.000110      0.000570     -0.000797
      2.57030      6.25152     10.05625         0.000050      0.001376      0.000793
      5.15403      6.76061     12.70789        -0.000672      0.000120     -0.000509
      9.79702      6.67132     12.85202         0.000021      0.000303     -0.000900
     10.45032      9.21872      9.43250         0.000893      0.000220      0.000234
      5.07347      8.81690      9.39140        -0.000994     -0.000187     -0.000644
      5.13733      7.69011      4.87211        -0.000416     -0.000517      0.000377
      4.71336      4.40679      2.38249        -0.001321      0.000055     -0.000919
      8.02117      5.07073      5.47853        -0.000351      0.000060     -0.000017
      2.53778      5.14648      5.55252         0.001137      0.000024      0.000039
      2.48916      7.16103      1.85901        -0.001101      0.001310      0.000443
      7.30128      6.65180      2.03084        -0.000891     -0.000695     -0.000619
      7.65491      6.31869     10.50587        -0.000752     -0.001130      0.000039
      7.75410      3.27806      8.22915         0.000688      0.000789      0.001045
     10.43106      3.93907     10.66925        -0.001093      0.001126     -0.000923
      4.93019      3.97869     10.87332         0.000843     -0.000122     -0.001366
      4.98783      5.88738      7.68629         0.000331     -0.001107      0.000236
     10.46621      5.80070      7.71486        -0.000595      0.000367      0.001260
      7.75186      8.89392      9.70180        -0.000041      0.000638      0.000427
      5.30452      1.92665      3.27474         0.000936     -0.000007     -0.000073
      9.95692      7.07947      2.29895         0.000027      0.001872      0.000161
      2.62095      9.82801      1.53823         0.001909     -0.000401      0.000152
 -----------------------------------------------------------------------------------
    total drift:                               -0.000556      0.000131      0.000795
```

This is the unstrained structure of polymorph F1. Reduced by its symmetry, with the conventional cell in Å and degrees and one atom of each site, it is:

```
P1; a 10.133, b 10.765, c 13.070, α 87.6, β 89.6, γ 75.9
Al 0.270 0.934 0.327
Al 0.164 0.342 0.819
Al 0.749 0.065 0.683
Al 0.123 0.524 0.596
Al 0.384 0.376 0.007
Al 0.305 0.751 0.549
Al 0.713 0.244 0.456
Al 0.575 0.598 0.980
Al 0.976 0.118 0.862
Al 0.896 0.473 0.419
Bi 0.549 0.813 0.743
Bi 0.477 0.171 0.251
Bi 0.809 0.668 0.176
Bi 0.017 0.935 0.118
Cl 0.920 0.429 0.246
Cl 0.951 0.177 0.032
Cl 0.222 0.156 0.293
Cl 0.740 0.194 0.285
Cl 0.613 0.378 0.010
Cl 0.153 0.390 0.991
Cl 0.189 0.308 0.645
Cl 0.254 0.968 0.502
Cl 0.520 0.066 0.687
Cl 0.980 0.063 0.692
Cl 0.941 0.255 0.460
Cl 0.481 0.253 0.443
Cl 0.441 0.158 0.042
Cl 0.519 0.819 0.951
Cl 0.749 0.930 0.125
Cl 0.287 0.898 0.153
Cl 0.206 0.121 0.855
Cl 0.746 0.119 0.853
Cl 0.769 0.028 0.508
Cl 0.828 0.692 0.381
Cl 0.077 0.743 0.554
Cl 0.538 0.739 0.551
Cl 0.503 0.925 0.326
Cl 0.039 0.949 0.325
Cl 0.041 0.902 0.914
Cl 0.103 0.559 0.770
Cl 0.347 0.597 0.973
Cl 0.807 0.588 0.984
Cl 0.807 0.845 0.722
Cl 0.287 0.807 0.719
Cl 0.319 0.717 0.373
Cl 0.357 0.412 0.182
Cl 0.669 0.464 0.419
Cl 0.125 0.471 0.425
Cl 0.070 0.678 0.143
Cl 0.557 0.629 0.156
Cl 0.603 0.563 0.805
Cl 0.687 0.281 0.630
Cl 0.936 0.335 0.817
Cl 0.392 0.338 0.833
Cl 0.350 0.533 0.589
Cl 0.893 0.525 0.591
Al has 6 Cl at 2.30–2.34 Å; Bi has 6 Cl at 2.68–2.79 Å.
```

Tensors and directions refer to the frame that has x along a and y in the plane of a and b. In it the conventional cell's vectors, in Å, are:

```
a = 10.1335 0.0055 0.0038
b = 2.6119 10.4429 -0.0032
c = 0.0852 0.5370 13.0583
```

### The strained cells

Hooke's law in Voigt's notation is σ = C ε, where the indices 1 to 6 stand for xx, yy, zz, yz, xz and xy, and a shear is the engineering strain, twice the tensor's entry. The symmetry of this cell leaves 21 independent constants. Each strain gives six stresses, and 6 strains fix them all. Each is taken with both signs, and half the difference of the two stresses is used, which cancels the stress at rest and the term of second order. In each run the first point has the atoms carried along by the strain, and the later ones relax them at a fixed cell. The last geometry is calculated again, from its own orbitals, since the stress settles later than the energy. The forces' change between such repeats is their noise, and can take them a little over the limit.

Strain 1 is ε₁ = 1%.

```
point 1
DAV:  15    -0.631139568678E+03   -0.11262E-05   -0.17352E-06  3120   0.415E-03
   1 F= -.63113957E+03 E0= -.63113957E+03  d E =-.177806E-68
  in kB     -11.12740    -3.24640    -3.22060    -0.36963     0.00058    -0.11934
  largest force 143.9 meV/Å
point 2
DAV:  10    -0.631173216159E+03   -0.34684E-06   -0.50931E-06  3510   0.820E-03
   1 F= -.63117322E+03 E0= -.63117322E+03  d E =-.146208E-66
  in kB      -2.92262    -1.77440    -1.89427    -0.97325     0.17848    -0.57658
  largest force 10.5 meV/Å
point 3
DAV:   7    -0.631173375856E+03   -0.43928E-06   -0.22892E-06  2790   0.730E-03
   1 F= -.63117338E+03 E0= -.63117338E+03  d E =-.149009E-62
  in kB      -3.43035    -1.83998    -1.95742    -0.93479     0.19047    -0.54366
  largest force 1.9 meV/Å
point 4
DAV:   5    -0.631173375727E+03   -0.50451E-07   -0.36996E-07  2400   0.268E-03
   1 F= -.63117338E+03 E0= -.63117338E+03  d E =-.100365E-60
  in kB      -3.41365    -1.83266    -1.94967    -0.93424     0.18966    -0.54340
  largest force 4.3 meV/Å
```

The last point's cell, positions and forces are:

```
  volume of cell :     1395.52
      direct lattice vectors                 reciprocal lattice vectors
    10.234805600  0.005490500  0.003816700     0.097718916 -0.024684603  0.000371416
     2.637986900 10.442947700 -0.003237400    -0.000049907  0.095769790 -0.003938196
     0.086023000  0.537019900 13.058262200    -0.000028574  0.000030958  0.076578783

 POSITION                                       TOTAL-FORCE (eV/Angst)
 -----------------------------------------------------------------------------------
      5.25750      9.94210      4.25994         0.000126     -0.000150     -0.000015
      2.64932      4.00659     10.69177         0.000176     -0.000130     -0.000277
      7.90967      1.04028      8.92812         0.000354     -0.000064      0.000272
      2.69115      5.79905      7.77923         0.000101     -0.000037      0.000195
      4.91875      3.93424      0.09508         0.000039      0.000013      0.000050
      5.14282      8.14090      7.16482         0.000110     -0.000110      0.000135
      7.99461      2.80010      5.96068         0.000083      0.000012      0.000271
      7.53209      6.77223     12.78965        -0.000025      0.000001     -0.000024
     10.38379      1.69822     11.25913         0.000084     -0.000204     -0.000011
     10.45373      5.16982      5.48262        -0.000158     -0.000271     -0.000207
     10.56152      4.61109      3.21261        -0.000024     -0.000419      0.000300
     10.21180      1.87147      0.41592        -0.001117     -0.001276      0.001220
      2.73682      1.79948      3.82240         0.001676      0.000088     -0.000091
      8.09504      2.18450      3.73492        -0.000352      0.000059     -0.000082
      7.25111      3.95111      0.13409        -0.000681     -0.000183     -0.000191
      2.69512      4.60924     12.94355         0.000385     -0.000301      0.000451
      2.80579      3.56359      8.41933        -0.000073      0.000036     -0.000084
      5.19797     10.37795      6.54405         0.000134     -0.000017     -0.000302
      5.58793      1.06492      8.99404         0.000233      0.000085     -0.000187
     10.24950      1.02558      9.03850        -0.000560      0.000176      0.000213
     10.33489      2.91444      6.01690        -0.000319      0.000033     -0.000108
      5.65539      2.88474      5.79323         0.000637      0.000530     -0.000042
      4.93290      1.67785      0.55958         0.000564     -0.000059      0.000008
      7.55133      9.06349     12.40760         0.000076     -0.000257      0.000138
     10.13757      9.77952      1.63374         0.000792     -0.000531     -0.000315
      5.28510      9.46455      1.98367        -0.000342     -0.000349      0.000330
      2.48945      1.72784     11.16110        -0.000558      0.000070     -0.000064
      8.04830      1.70751     11.15208         0.000717      0.000015     -0.000102
      7.99937      0.57230      6.64273        -0.000228      0.000009     -0.000357
     10.33555      7.43290      4.96922         0.000304      0.000257      0.000113
      2.81210      8.06084      7.24512         0.000675      0.000020     -0.000251
      7.47730      8.00549      7.18225        -0.000490     -0.000141     -0.000197
      7.58804      9.83005      4.22790        -0.000144      0.000239      0.000352
      2.94566     10.10740      4.24006         0.000645      0.000508     -0.001564
      2.88207      9.91045     11.93434        -0.000728     -0.000213     -0.000377
      2.60246      6.25062     10.05626         0.000030     -0.000031     -0.000089
      5.21208      6.76086     12.71139         0.000594     -0.000356      0.000239
      9.86535      6.65555     12.84956        -0.000846      0.000386      0.000080
     10.54482      9.21524      9.44000        -0.000661      0.000277      0.000106
      5.14751      8.81942      9.38818         0.000551     -0.000101     -0.000200
      5.17410      7.69607      4.86631         0.000462      0.000028     -0.000143
      4.76423      4.41110      2.38455         0.000251      0.000184     -0.000265
      8.12123      5.07135      5.48835         0.000371      0.000361     -0.000157
      2.54711      5.14933      5.55151        -0.000473      0.000233      0.000083
      2.48112      7.15743      1.85474        -0.000598     -0.000744      0.000228
      7.37961      6.65918      2.02535         0.000541     -0.000558     -0.000228
      7.71722      6.31326     10.50372        -0.000216     -0.000094      0.000233
      7.84720      3.27474      8.23476        -0.000290      0.000237      0.000007
     10.55561      3.94028     10.66905         0.000383     -0.000048      0.000315
      4.96282      3.97293     10.87667        -0.000262     -0.000072     -0.000521
      5.01910      5.88688      7.67755        -0.000422     -0.000383      0.000016
     10.58906      5.80837      7.71640         0.000658      0.000254      0.000409
      7.83326      8.88735      9.68687        -0.000887     -0.000430     -0.000745
      5.35898      1.93343      3.28742         0.000190      0.000507      0.001063
     10.04622      7.07381      2.29114        -0.002026      0.000004      0.003510
      2.63723      9.82547      1.54173         0.000541      0.002905     -0.003143
 -----------------------------------------------------------------------------------
    total drift:                               -0.002957      0.002148     -0.001922
```

Strain 1 reversed is ε₁ = −1%.

```
point 1
DAV:  14    -0.631133622593E+03   -0.16502E-05   -0.25601E-06  3060   0.864E-03
   1 F= -.63113362E+03 E0= -.63113362E+03  d E =-.163717E-66
  in kB      11.88354     2.90022     2.86883     0.40035     0.00110     0.14802
  largest force 161.5 meV/Å
point 2
DAV:  10    -0.631170890353E+03   -0.74542E-06   -0.16228E-05  4605   0.884E-03
   1 F= -.63117089E+03 E0= -.63117089E+03  d E =-.159932E-53
  in kB       3.18421     1.52726     1.65411     0.89722    -0.17267     0.55862
  largest force 7.7 meV/Å
point 3
DAV:   7    -0.631170945134E+03   -0.30642E-06   -0.79198E-06  3390   0.883E-03
   1 F= -.63117095E+03 E0= -.63117095E+03  d E =-.525662E-53
  in kB       3.16887     1.55501     1.64553     0.92609    -0.16838     0.56433
  largest force 2.6 meV/Å
point 4
DAV:   5    -0.631170944964E+03   -0.46944E-07   -0.33606E-07  2400   0.310E-03
   1 F= -.63117094E+03 E0= -.63117094E+03  d E =-.104122E-52
  in kB       3.17255     1.55744     1.64909     0.92688    -0.16899     0.56457
  largest force 3.5 meV/Å
```

The last point's cell, positions and forces are:

```
  volume of cell :     1367.88
      direct lattice vectors                 reciprocal lattice vectors
    10.032136200  0.005490500  0.003816700     0.099693036 -0.024684603  0.000371416
     2.585749500 10.442947700 -0.003237400    -0.000050916  0.095769790 -0.003938196
     0.084319600  0.537019900 13.058262200    -0.000029151  0.000030958  0.076578783

 POSITION                                       TOTAL-FORCE (eV/Angst)
 -----------------------------------------------------------------------------------
      5.15945      9.93121      4.27892         0.000349      0.000297      0.000051
      2.59313      4.01064     10.68616         0.000004      0.000018      0.000143
      7.73466      1.04721      8.91062        -0.000056     -0.000165      0.000161
      2.63737      5.79039      7.78397         0.000033      0.000063     -0.000122
      4.82943      3.93387      0.09197        -0.000004      0.000134     -0.000041
      5.04800      8.14075      7.17013        -0.000206     -0.000164      0.000061
      7.81773      2.79680      5.95426        -0.000291      0.000225     -0.000148
      7.40232      6.78384     12.79164         0.000078     -0.000137      0.000012
     10.16303      1.69490     11.26221        -0.000214      0.000016     -0.000228
     10.24432      5.16814      5.47466         0.000092      0.000090      0.000167
     10.36748      4.61496      3.20425         0.000522      0.000521     -0.000898
      9.99409      1.87352      0.41567         0.000528      0.000668     -0.000348
      2.63715      1.78497      3.82084        -0.002338     -0.001010     -0.000872
      7.95865      2.18638      3.72405        -0.001067     -0.000472     -0.000552
      7.15245      3.96097      0.13722         0.000758      0.000605      0.001034
      2.61597      4.60740     12.93781        -0.000840      0.000065     -0.000943
      2.75202      3.55787      8.41926         0.000744     -0.000700      0.000156
      5.08333     10.37846      6.55504        -0.000680     -0.000068      0.000272
      5.42098      1.06199      8.96389        -0.001032      0.000164     -0.000140
     10.06152      1.04315      9.03331         0.000302      0.000495      0.000346
     10.14541      2.91394      6.01641         0.000163     -0.000920     -0.001091
      5.49308      2.87141      5.77114        -0.000892     -0.001854     -0.000058
      4.84362      1.67678      0.53391        -0.000601      0.000102     -0.000998
      7.40518      9.07616     12.43372        -0.000537      0.001374      0.000647
      9.91246      9.78885      1.63063        -0.000751      0.000935     -0.001412
      5.24109      9.46738      2.00247         0.000494      0.000049      0.000176
      2.46011      1.73013     11.16416         0.000809      0.000612     -0.000034
      7.83812      1.69683     11.14395        -0.000340     -0.000419     -0.000080
      7.82843      0.57019      6.63097         0.000832      0.000028     -0.000103
     10.13250      7.43317      4.97940        -0.000695     -0.000027      0.000266
      2.72877      8.04618      7.23018         0.000027     -0.000341     -0.001378
      7.37455      8.02445      7.20604         0.001134      0.000731      0.001019
      7.48563      9.84356      4.28055         0.000776      0.000985      0.001352
      2.84887     10.05518      4.24224        -0.001222     -0.003195      0.000675
      2.81430      9.90644     11.93187         0.001196      0.000808      0.000325
      2.53812      6.25287     10.05624        -0.000739      0.000266     -0.000527
      5.09374      6.76102     12.70327        -0.000016      0.000725      0.000189
      9.72628      6.69069     12.85248         0.000632      0.001532     -0.000237
     10.35791      9.22165      9.42763        -0.000587      0.000252      0.000532
      5.00008      8.81430      9.39325        -0.001084     -0.000626      0.000547
      5.09848      7.68518      4.87659         0.001940     -0.000923      0.000533
      4.66184      4.40166      2.38047        -0.001807     -0.000249      0.000040
      7.92154      5.06752      5.46878        -0.000721     -0.001049     -0.001212
      2.52888      5.14395      5.55341         0.000029     -0.001042     -0.000204
      2.49506      7.16704      1.86492         0.001070      0.001301      0.001467
      7.22017      6.64733      2.03367        -0.000149     -0.000123      0.000218
      7.58972      6.32407     10.50692         0.000726      0.000440      0.000389
      7.66310      3.28000      8.22497        -0.000240     -0.000138      0.000014
     10.30652      3.93783     10.66907        -0.000700     -0.000313     -0.000430
      4.89749      3.98503     10.86964         0.000661      0.000632      0.000011
      4.95616      5.88774      7.69407         0.000635     -0.000161      0.000660
     10.34338      5.79291      7.71332        -0.000359     -0.001495      0.000050
      7.67093      8.89985      9.71457         0.000856      0.000280     -0.000685
      5.25091      1.91860      3.26116         0.002330     -0.000243      0.002039
      9.86621      7.08422      2.30691        -0.000786     -0.000439     -0.000043
      2.60336      9.83292      1.53662         0.001236      0.001859     -0.000768
 -----------------------------------------------------------------------------------
    total drift:                                0.001207     -0.000038      0.000225
```

Strain 2 is ε₂ = 1%.

```
point 1
DAV:  20    -0.631142622161E+03   -0.40291E-06   -0.97679E-07  2730   0.325E-03
   1 F= -.63114262E+03 E0= -.63114262E+03  d E =-.394901E-56
  in kB      -3.08440   -10.30835    -3.39643    -0.13752     0.84073     0.07807
  largest force 156.2 meV/Å
point 2
DAV:  10    -0.631177072581E+03   -0.37315E-06   -0.28455E-06  2985   0.746E-03
   1 F= -.63117707E+03 E0= -.63117707E+03  d E =-.239517E-61
  in kB      -1.81248    -2.05816    -1.68052    -0.66313     0.47470     0.03745
  largest force 12.8 meV/Å
point 3
DAV:   7    -0.631177264707E+03   -0.35038E-06   -0.54368E-06  3015   0.860E-03
   1 F= -.63117726E+03 E0= -.63117726E+03  d E =-.515205E-60
  in kB      -1.86104    -2.55447    -1.72738    -0.64780     0.48743    -0.00456
  largest force 1.5 meV/Å
point 4
DAV:   5    -0.631177264567E+03   -0.21297E-07   -0.38258E-07  2400   0.304E-03
   1 F= -.63117726E+03 E0= -.63117726E+03  d E =-.103747E-59
  in kB      -1.85538    -2.54107    -1.72046    -0.64665     0.48504    -0.00403
  largest force 2.7 meV/Å
```

The last point's cell, positions and forces are:

```
  volume of cell :     1395.52
      direct lattice vectors                 reciprocal lattice vectors
    10.133470900  0.005545400  0.003816700     0.098696106 -0.024440201  0.000371416
     2.611868200 10.547377200 -0.003237400    -0.000050406  0.094821574 -0.003938196
     0.085171300  0.542390100 13.058262200    -0.000028860  0.000030652  0.076578783

 POSITION                                       TOTAL-FORCE (eV/Angst)
 -----------------------------------------------------------------------------------
      5.20371     10.04117      4.27242        -0.000035      0.000226      0.000039
      2.62569      4.04738     10.68889         0.000161     -0.000338      0.000017
      7.82183      1.05812      8.92414         0.000147      0.000381      0.000396
      2.66166      5.85135      7.78184        -0.000039     -0.000185      0.000040
      4.89051      3.97063      0.09099         0.000194     -0.000074     -0.000151
      5.08594      8.21832      7.16330         0.000238     -0.000276      0.000158
      7.90100      2.82966      5.96404        -0.000069      0.000388      0.000187
      7.47023      6.84558     12.78164        -0.000101     -0.000195      0.000035
     10.28342      1.71733     11.26128         0.000132      0.000459     -0.000368
     10.33668      5.21739      5.48112        -0.000191     -0.000248      0.000000
     10.45334      4.67055      3.20815         0.000192      0.000797      0.000046
     10.11178      1.86682      0.42338        -0.000082     -0.001684      0.001367
      2.67517      1.79911      3.83204        -0.000083     -0.001239      0.000132
      8.01591      2.21500      3.73385         0.000228      0.000446     -0.000331
      7.21888      4.01410      0.12156        -0.000301      0.000959      0.000323
      2.66749      4.64043     12.94282        -0.000610     -0.000446      0.000566
      2.78370      3.61348      8.41656        -0.000086      0.000621     -0.000932
      5.12176     10.46303      6.55495         0.000183     -0.000613      0.000166
      5.50365      1.06195      8.99280        -0.000104     -0.000868     -0.000500
     10.15803      1.05912      9.03521        -0.000219     -0.000164     -0.000025
     10.23490      2.95814      6.01527         0.000908      0.000694     -0.000142
      5.56719      2.90552      5.79112        -0.000208     -0.000123      0.000150
      4.92140      1.71242      0.54647        -0.000843     -0.000052      0.000637
      7.46817      9.14051     12.41229        -0.000574     -0.000425      0.000838
     10.02695      9.85606      1.64822        -0.000112     -0.001122     -0.000852
      5.26692      9.57365      1.99522        -0.000115     -0.001940      0.000851
      2.48446      1.76300     11.15500         0.000416      0.000641     -0.000599
      7.95123      1.71617     11.15339         0.000481      0.000070     -0.000535
      7.91575      0.59841      6.63845         0.000462      0.000266     -0.000546
     10.21112      7.48291      4.97674         0.000624      0.000141     -0.000249
      2.76084      8.11542      7.24107         0.000224      0.000248     -0.000372
      7.41817      8.09675      7.18683        -0.000459      0.000682      0.000628
      7.53096      9.95652      4.26352         0.000225      0.000096     -0.000312
      2.89000     10.18345      4.23247         0.000690      0.001038     -0.001482
      2.86745     10.02755     11.92044         0.000024     -0.000283     -0.000655
      2.56842      6.29567     10.05951         0.000257      0.000158      0.000048
      5.15548      6.80748     12.70655        -0.000321     -0.000467      0.000583
      9.80039      6.74935     12.84337        -0.000413      0.000495      0.000385
     10.45624      9.33358      9.43034        -0.000602      0.000564      0.000260
      5.07335      8.89183      9.38823        -0.000137     -0.000361     -0.000070
      5.13020      7.78779      4.86475         0.000339      0.000909      0.000114
      4.72720      4.43543      2.38277         0.000213     -0.000974     -0.000145
      8.00959      5.10508      5.49095        -0.000198      0.000121     -0.000338
      2.52791      5.20363      5.55192         0.000430      0.000950     -0.000075
      2.49669      7.24332      1.85426        -0.000175      0.000966     -0.000159
      7.30438      6.72190      2.02090        -0.000243     -0.000943      0.000269
      7.65959      6.40204     10.49325        -0.000610      0.000628     -0.000297
      7.74664      3.29612      8.23892         0.000373     -0.000422      0.000025
     10.43418      3.96689     10.68058        -0.000373     -0.000544     -0.000330
      4.93727      4.02133     10.86985         0.000126      0.000623     -0.000145
      4.98441      5.95851      7.67489         0.000082      0.000827      0.000453
     10.46173      5.84939      7.71840        -0.000160      0.000373     -0.000111
      7.75472      8.98204      9.69251        -0.000116      0.000117      0.000398
      5.29335      1.95018      3.28509        -0.000083      0.000184      0.000556
      9.96337      7.14272      2.29616        -0.000383      0.001038     -0.001386
      2.62025      9.91583      1.53084         0.000695     -0.002121      0.001442
 -----------------------------------------------------------------------------------
    total drift:                               -0.001511     -0.001611      0.001619
```

Strain 2 reversed is ε₂ = −1%.

```
point 1
DAV:  19    -0.631136853216E+03   -0.64589E-07   -0.59731E-07  2745   0.540E-03
   1 F= -.63113685E+03 E0= -.63113685E+03  d E =-.155872E-68
  in kB       2.95244    11.17334     3.35275     0.15959    -1.04558    -0.06356
  largest force 174.0 meV/Å
point 2
DAV:  10    -0.631174397143E+03   -0.63716E-06   -0.16144E-05  4560   0.855E-03
   1 F= -.63117440E+03 E0= -.63117440E+03  d E =-.190340E-53
  in kB       1.45750     2.33550     1.36358     0.59033    -0.52015     0.01527
  largest force 7.8 meV/Å
point 3
DAV:   7    -0.631174495994E+03   -0.14306E-05   -0.12395E-05  4320   0.118E-02
   1 F= -.63117450E+03 E0= -.63117450E+03  d E =-.240153E-53
  in kB       1.52665     2.33017     1.42115     0.64139    -0.45172     0.02618
  largest force 2.3 meV/Å
point 4
DAV:   7    -0.631174522778E+03   -0.15924E-06   -0.28756E-06  2775   0.643E-03
   1 F= -.63117452E+03 E0= -.63117452E+03  d E =-.181859E-53
  in kB       1.53965     2.27335     1.42949     0.64685    -0.42927     0.03544
  largest force 1.9 meV/Å
point 5
DAV:  14    -0.631174522546E+03   -0.58571E-09   -0.40157E-09  2400   0.449E-04
   1 F= -.63117452E+03 E0= -.63117452E+03  d E =-.386851E-53
  in kB       1.54383     2.27912     1.43420     0.64665    -0.42999     0.03543
  largest force 1.8 meV/Å
```

The last point's cell, positions and forces are:

```
  volume of cell :     1367.88
      direct lattice vectors                 reciprocal lattice vectors
    10.133470900  0.005435600  0.003816700     0.098696106 -0.024933942  0.000371416
     2.611868200 10.338518200 -0.003237400    -0.000050407  0.096737162 -0.003938196
     0.085171300  0.531649700 13.058262200    -0.000028860  0.000031271  0.076578783

 POSITION                                       TOTAL-FORCE (eV/Angst)
 -----------------------------------------------------------------------------------
      5.21455      9.83066      4.26740        -0.000195      0.000002      0.000113
      2.61654      3.96956     10.68794         0.000057      0.000058      0.000404
      7.82133      1.03051      8.91306         0.000061     -0.000012     -0.000130
      2.66783      5.73724      7.78077        -0.000131     -0.000103     -0.000200
      4.85619      3.89669      0.09570         0.000047      0.000149      0.000147
      5.10616      8.06216      7.17309         0.000071      0.000130     -0.000150
      7.91158      2.76865      5.94976        -0.000093      0.000084     -0.000020
      7.46417      6.70838     12.80149         0.000141     -0.000023      0.000095
     10.26193      1.67703     11.25908        -0.000074     -0.000301      0.000050
     10.36239      5.12116      5.47560        -0.000086      0.000266      0.000065
     10.47681      4.55795      3.20802        -0.000321      0.000334     -0.000476
     10.09190      1.88043      0.40648         0.000246      0.000724     -0.000661
      2.69923      1.78346      3.81137         0.000262     -0.000280      0.000262
      8.03801      2.15717      3.72415        -0.000208     -0.000256     -0.000115
      7.18310      3.89570      0.15075         0.000140      0.000314      0.000118
      2.64259      4.57635     12.93698        -0.000349      0.000934      0.000155
      2.77442      3.50713      8.42130        -0.000411     -0.000216     -0.000016
      5.16063     10.29208      6.54514         0.000605      0.000247      0.000216
      5.50415      1.06538      8.96278        -0.000127     -0.000154     -0.000274
     10.15165      1.01052      9.03549         0.000261     -0.000413      0.000148
     10.24549      2.87046      6.01609         0.000078      0.000129      0.000121
      5.58121      2.85261      5.77153        -0.000289     -0.000174     -0.000505
      4.85263      1.64171      0.54726        -0.000639      0.000410     -0.000831
      7.48907      8.99705     12.43310         0.001157      0.000150      0.000544
     10.02444      9.71510      1.61495        -0.000736     -0.000686     -0.000860
      5.25952      9.35493      1.99251        -0.000354      0.000222     -0.000976
      2.46386      1.69520     11.16940        -0.000017      0.000031      0.000892
      7.93363      1.68971     11.14074        -0.000873      0.000105      0.000170
      7.91117      0.54555      6.63373        -0.000632     -0.000193      0.000083
     10.25868      7.38406      4.97277         0.000661     -0.000200      0.000197
      2.78115      7.99058      7.23386         0.000023     -0.000401      0.000007
      7.43577      7.93309      7.20500         0.000183     -0.000356      0.000148
      7.54482      9.71779      4.24651         0.000225     -0.000437     -0.000538
      2.90522      9.97601      4.25096        -0.000496     -0.000624      0.000738
      2.82755      9.79148     11.94560        -0.000957      0.000069      0.000181
      2.57286      6.20738     10.05205         0.000193      0.000081      0.000365
      5.15048      6.71345     12.70876        -0.000172      0.000175      0.000053
      9.79134      6.59439     12.86165         0.000347      0.000063      0.000087
     10.44509      9.10420      9.43565         0.000009      0.000569      0.000060
      5.07386      8.74012      9.39460         0.000059      0.000864      0.000162
      5.14589      7.59199      4.88010        -0.000097     -0.000195     -0.000282
      4.69548      4.37735      2.38147         0.000798     -0.000379      0.000601
      8.03412      5.03519      5.46530        -0.000036     -0.000371     -0.000297
      2.54910      5.08916      5.55258         0.000616     -0.000806     -0.000013
      2.47788      7.08396      1.86471         0.000521      0.001702     -0.000342
      7.29516      6.58015      2.04052         0.000205      0.000644      0.000409
      7.64843      6.23524     10.51916        -0.000222      0.000370     -0.000080
      7.76296      3.25996      8.21923         0.000464      0.000013      0.000334
     10.42777      3.91200     10.65555        -0.000403     -0.000248      0.000067
      4.92289      3.93582     10.87632         0.000183     -0.000099     -0.000065
      4.99195      5.81477      7.69759         0.000211      0.000227     -0.000038
     10.47162      5.75096      7.71069        -0.000315      0.000328      0.000348
      7.74913      8.80619      9.71177        -0.000031     -0.000875     -0.001047
      5.31723      1.90296      3.26267        -0.000148      0.000514      0.000318
      9.94764      7.01791      2.30289         0.000432     -0.001309      0.000491
      2.62099      9.74509      1.54789         0.000157     -0.000798     -0.000232
 -----------------------------------------------------------------------------------
    total drift:                               -0.000003     -0.001404      0.000523
```

Strain 3 is ε₃ = 1%.

```
point 1
DAV:  17    -0.631139692740E+03   -0.10783E-05   -0.74809E-06  3645   0.673E-03
   1 F= -.63113969E+03 E0= -.63113969E+03  d E =-.206665E-68
  in kB      -3.16533    -3.50221   -11.04312    -0.07595    -0.25849    -0.37320
  largest force 137.5 meV/Å
point 2
DAV:  10    -0.631169909809E+03   -0.27252E-06   -0.31768E-06  2940   0.791E-03
   1 F= -.63116991E+03 E0= -.63116991E+03  d E =-.227476E-62
  in kB      -1.90695    -1.63401    -3.81208    -0.52783     0.95673    -0.77467
  largest force 8.8 meV/Å
point 3
DAV:   7    -0.631170046065E+03   -0.22131E-06   -0.28328E-06  2760   0.640E-03
   1 F= -.63117005E+03 E0= -.63117005E+03  d E =-.300228E-59
  in kB      -1.95153    -1.71968    -4.20741    -0.53336     0.89794    -0.72679
  largest force 1.2 meV/Å
point 4
DAV:   5    -0.631170046004E+03   -0.36373E-07   -0.22815E-07  2400   0.251E-03
   1 F= -.63117005E+03 E0= -.63117005E+03  d E =-.796921E-57
  in kB      -1.94884    -1.71681    -4.19636    -0.53261     0.89868    -0.72634
  largest force 3.5 meV/Å
```

The last point's cell, positions and forces are:

```
  volume of cell :     1395.52
      direct lattice vectors                 reciprocal lattice vectors
    10.133470900  0.005490500  0.003854900     0.098696106 -0.024684603  0.000367739
     2.611868200 10.442947700 -0.003269800    -0.000050407  0.095769790 -0.003899203
     0.085171300  0.537019900 13.188844800    -0.000028860  0.000030958  0.075820578

 POSITION                                       TOTAL-FORCE (eV/Angst)
 -----------------------------------------------------------------------------------
      5.20547      9.93022      4.31072         0.000025      0.000038      0.000395
      2.62486      4.01375     10.79410        -0.000080     -0.000234     -0.000161
      7.82157      1.04764      9.00617        -0.000020     -0.000199     -0.000084
      2.66621      5.78902      7.86289         0.000024      0.000090      0.000160
      4.87222      3.93608      0.09370        -0.000052     -0.000057     -0.000108
      5.09612      8.14523      7.23245        -0.000032     -0.000106     -0.000024
      7.90305      2.78888      6.02350         0.000032     -0.000421      0.000407
      7.47178      6.78829     12.91745        -0.000005      0.000191     -0.000090
     10.26678      1.70113     11.37043        -0.000043     -0.000031     -0.000309
     10.35353      5.16159      5.54071        -0.000012     -0.000152      0.000362
     10.47371      4.60090      3.26679         0.000159      0.000039      0.000469
     10.08859      1.87239      0.39694         0.000192      0.000265     -0.000289
      2.67971      1.79019      3.86147         0.000332      0.000088      0.000057
      8.01962      2.16622      3.79508         0.000383      0.000832      0.000340
      7.20010      3.96419      0.13601         0.000178     -0.000312     -0.000582
      2.65520      4.61809     13.05006         0.000196     -0.000095      0.000149
      2.78601      3.56052      8.52077        -0.000166     -0.000167      0.000677
      5.12597     10.37726      6.59392         0.000000     -0.000114     -0.000944
      5.50263      1.06190      9.06678        -0.000383      0.000238     -0.000224
     10.15391      1.03804      9.13987         0.000103     -0.000042      0.000664
     10.23783      2.90595      6.08174         0.000237      0.000046     -0.000875
      5.57012      2.87258      5.83210        -0.000247     -0.000316     -0.001105
      4.88765      1.68493      0.57045        -0.000263     -0.000068      0.000077
      7.47951      9.07547     12.52649         0.000093      0.000169     -0.000328
     10.03621      9.76579      1.66241         0.000006      0.000269     -0.000329
      5.27017      9.45890      2.03162        -0.000168     -0.000271      0.000498
      2.47005      1.73389     11.27414        -0.000248      0.000129     -0.000003
      7.93763      1.71409     11.23752        -0.000212     -0.000200     -0.000032
      7.91669      0.56766      6.72057         0.000516     -0.000196      0.000211
     10.23903      7.41955      5.01765        -0.000113     -0.000469      0.000083
      2.77045      8.04705      7.30472         0.000052     -0.000251      0.000124
      7.42773      8.02704      7.27858        -0.000012     -0.000024      0.000794
      7.53656      9.84995      4.29827        -0.000357     -0.000533     -0.000219
      2.89473     10.06436      4.25645         0.000388      0.000050     -0.000289
      2.83966      9.91514     12.05655        -0.000025      0.000116      0.000522
      2.57464      6.25290     10.14093        -0.000002      0.000187     -0.000094
      5.15614      6.76451     12.83251        -0.000101     -0.000111      0.000444
      9.79917      6.67961     13.00164         0.000191     -0.000160      0.001522
     10.44619      9.22191      9.52458         0.000060     -0.000162     -0.000364
      5.06938      8.83059      9.45703        -0.000011     -0.000052     -0.000124
      5.14793      7.68762      4.93311        -0.000039     -0.000410      0.000821
      4.70470      4.41534      2.38631        -0.000260     -0.000477     -0.000115
      8.02453      5.06126      5.53968        -0.000087     -0.000017      0.000057
      2.54206      5.13029      5.63171         0.000371     -0.000229      0.000043
      2.49072      7.16486      1.86558        -0.000558      0.000187      0.000085
      7.30243      6.66965      2.02825        -0.000413     -0.000267     -0.000288
      7.66554      6.32309     10.63051        -0.000215      0.000152      0.000802
      7.74924      3.27614      8.29838         0.000168      0.000491     -0.000812
     10.43396      3.94550     10.77550        -0.000321      0.000044      0.000643
      4.93197      3.97462     10.99857        -0.000085      0.000110      0.000539
      4.99071      5.89083      7.76116         0.000226      0.000029      0.000145
     10.46871      5.79665      7.78171        -0.000153     -0.000066     -0.000254
      7.74565      8.89265      9.79733         0.000367      0.000237      0.000679
      5.29560      1.94167      3.31186        -0.000331      0.000032     -0.000193
      9.96194      7.06121      2.33319         0.001669      0.001250     -0.002821
      2.62896      9.82968      1.54211        -0.000955      0.000932     -0.000707
 -----------------------------------------------------------------------------------
    total drift:                                0.000325      0.002240     -0.001734
```

Strain 3 reversed is ε₃ = −1%.

```
point 1
DAV:  19    -0.631134002715E+03   -0.10252E-05   -0.10363E-06  2760   0.543E-03
   1 F= -.63113400E+03 E0= -.63113400E+03  d E =-.184571E-65
  in kB       2.91708     3.35084    11.86412     0.09270     0.41280     0.41276
  largest force 151.8 meV/Å
point 2
DAV:  10    -0.631167303118E+03    0.58820E-06   -0.18515E-05  4890   0.961E-03
   1 F= -.63116730E+03 E0= -.63116730E+03  d E =-.557339E-60
  in kB       1.58144     1.39572     3.91570     0.54335    -0.83150     0.74732
  largest force 8.0 meV/Å
point 3
DAV:   7    -0.631167356035E+03   -0.44191E-06   -0.58917E-06  3405   0.843E-03
   1 F= -.63116736E+03 E0= -.63116736E+03  d E =-.146230E-56
  in kB       1.65487     1.43158     3.97642     0.50972    -0.91695     0.75494
  largest force 5.6 meV/Å
point 4
DAV:   6    -0.631167386568E+03   -0.17110E-05   -0.21961E-05  5355   0.114E-02
   1 F= -.63116739E+03 E0= -.63116739E+03  d E =-.111980E-54
  in kB       1.65795     1.42874     3.93978     0.51893    -0.92789     0.75609
  largest force 3.7 meV/Å
point 5
DAV:  14    -0.631165717395E+03   -0.64003E-07   -0.68412E-07  2535   0.419E-03
   1 F= -.63116572E+03 E0= -.63116572E+03  d E =-.117179E-54
  in kB       1.69762     1.39585     3.64972     0.65603    -0.96734     0.76292
  largest force 30.0 meV/Å
point 6
DAV:  14    -0.631167382716E+03   -0.53631E-07   -0.43941E-07  2505   0.430E-03
   1 F= -.63116738E+03 E0= -.63116738E+03  d E =-.173166E-51
  in kB       1.66337     1.43235     3.90665     0.53527    -0.91810     0.75210
  largest force 3.5 meV/Å
point 7
DAV:  14    -0.631167391417E+03   -0.23429E-08   -0.26757E-08  2400   0.801E-04
   1 F= -.63116739E+03 E0= -.63116739E+03  d E =-.534122E-51
  in kB       1.66165     1.43325     3.91734     0.52876    -0.91703     0.75227
  largest force 0.9 meV/Å
point 8
DAV:  14    -0.631167391430E+03   -0.62209E-09   -0.19106E-09  2400   0.247E-04
   1 F= -.63116739E+03 E0= -.63116739E+03  d E =-.206499E-50
  in kB       1.66211     1.43367     3.91778     0.52878    -0.91699     0.75229
  largest force 0.8 meV/Å
```

The last point's cell, positions and forces are:

```
  volume of cell :     1367.88
      direct lattice vectors                 reciprocal lattice vectors
    10.133470900  0.005490500  0.003778500     0.098696106 -0.024684603  0.000375168
     2.611868200 10.442947700 -0.003205000    -0.000050407  0.095769790 -0.003977975
     0.085171300  0.537019900 12.927679600    -0.000028859  0.000030958  0.077352306

 POSITION                                       TOTAL-FORCE (eV/Angst)
 -----------------------------------------------------------------------------------
      5.21162      9.94300      4.22759        -0.000018      0.000026     -0.000007
      2.61812      4.00317     10.58343        -0.000024      0.000002     -0.000018
      7.82184      1.04010      8.83284        -0.000019     -0.000035      0.000007
      2.66202      5.80062      7.70007         0.000011      0.000043     -0.000043
      4.87678      3.93164      0.09318        -0.000008      0.000027      0.000007
      5.09463      8.13629      7.10238        -0.000010     -0.000008      0.000020
      7.90809      2.80896      5.89203         0.000006      0.000004     -0.000013
      7.46452      6.76645     12.66406        -0.000038     -0.000005      0.000016
     10.28011      1.69174     11.15036        -0.000007     -0.000006      0.000037
     10.34340      5.17718      5.41698        -0.000010     -0.000028      0.000018
     10.45332      4.62638      3.15048         0.000046     -0.000168      0.000004
     10.11775      1.87252      0.43411        -0.000024     -0.000036     -0.000016
      2.69480      1.79413      3.78192        -0.000004      0.000107     -0.000037
      8.03317      2.20553      3.66458        -0.000234      0.000171     -0.000053
      7.20469      3.94678      0.13525        -0.000102     -0.000022      0.000149
      2.65669      4.59816     12.83094         0.000032     -0.000126     -0.000246
      2.77176      3.56104      8.31716        -0.000009      0.000003      0.000162
      5.15653     10.37880      6.50508        -0.000235     -0.000056     -0.000079
      5.50513      1.06510      8.89251        -0.000032      0.000026      0.000105
     10.15590      1.03010      8.93099         0.000049      0.000064     -0.000032
     10.24128      2.92289      5.95104        -0.000137     -0.000125     -0.000006
      5.57702      2.88439      5.73274        -0.000122      0.000215     -0.000174
      4.88920      1.66931      0.52285        -0.000070      0.000147     -0.000065
      7.48032      9.06292     12.31626        -0.000090      0.000168      0.000102
     10.01401      9.80486      1.60370        -0.000099      0.000031     -0.000120
      5.25499      9.47259      1.95386         0.000235     -0.000029     -0.000118
      2.47961      1.72347     11.04964         0.000038      0.000050      0.000246
      7.94880      1.69050     11.05840        -0.000117      0.000242      0.000096
      7.90843      0.57550      6.55297         0.000028     -0.000060      0.000060
     10.22899      7.44759      4.93129         0.000015     -0.000106      0.000099
      2.77016      8.06016      7.17031         0.000031     -0.000191     -0.000002
      7.42446      8.00269      7.10988         0.000063      0.000017     -0.000048
      7.53738      9.82287      4.20878        -0.000074      0.000168     -0.000046
      2.89988     10.09846      4.22619        -0.000024     -0.000060      0.000045
      2.85578      9.90170     11.80895         0.000000     -0.000057     -0.000061
      2.56637      6.25050      9.97147         0.000046     -0.000126     -0.000062
      5.15133      6.75712     12.58314         0.000117      0.000037     -0.000200
      9.79456      6.66538     12.70096        -0.000018     -0.000318     -0.000052
     10.45511      9.21481      9.34269         0.000110     -0.000036     -0.000071
      5.07772      8.80253      9.32423        -0.000005     -0.000042     -0.000088
      5.12474      7.69367      4.80960         0.000217     -0.000040     -0.000042
      4.72244      4.39755      2.37810         0.000001      0.000020      0.000075
      8.01706      5.07846      5.41891         0.000153      0.000055     -0.000123
      2.53269      5.16324      5.47309         0.000079     -0.000143      0.000153
      2.48577      7.15962      1.85357        -0.000139      0.000014     -0.000011
      7.29916      6.63588      2.03149         0.000055      0.000027     -0.000044
      7.64314      6.31349     10.38070        -0.000053     -0.000098     -0.000032
      7.76003      3.27880      8.16197         0.000040      0.000083      0.000175
     10.42863      3.93222     10.56209         0.000147      0.000018      0.000016
      4.92890      3.98343     10.74731         0.000008     -0.000089      0.000200
      4.98432      5.88354      7.60938        -0.000015      0.000190      0.000105
     10.46326      5.80514      7.64846         0.000081     -0.000062      0.000034
      7.75816      8.89422      9.60419        -0.000035     -0.000033     -0.000100
      5.31521      1.91070      3.23739        -0.000531      0.000517      0.000326
      9.95046      7.09800      2.26452         0.000385     -0.000201     -0.000032
      2.61102      9.82857      1.53622         0.000309     -0.000161     -0.000215
 -----------------------------------------------------------------------------------
    total drift:                                0.000456      0.000380     -0.001262
```

Strain 4 is ε₄ = 1.5%.

```
point 1
DAV:  21    -0.631156090968E+03    0.23002E-05   -0.74277E-07  2700   0.404E-03
   1 F= -.63115609E+03 E0= -.63115609E+03  d E =-.629980E-53
  in kB      -0.17821     1.37458    -0.54451     0.07748    -4.67000    -0.11589
  largest force 99.1 meV/Å
point 2
DAV:  10    -0.631174899033E+03   -0.21847E-05   -0.21285E-05  5085   0.125E-02
   1 F= -.63117490E+03 E0= -.63117490E+03  d E =-.217164E-51
  in kB       0.00834     0.56445     1.19464     0.53593    -1.55117    -0.00841
  largest force 8.3 meV/Å
point 3
DAV:   7    -0.631175051391E+03   -0.46573E-07   -0.46630E-06  3120   0.688E-03
   1 F= -.63117505E+03 E0= -.63117505E+03  d E =-.462999E-51
  in kB       0.08855     0.53268     1.17385     0.50933    -1.71030     0.00508
  largest force 2.2 meV/Å
point 4
DAV:   5    -0.631175051168E+03   -0.10856E-07   -0.27930E-07  2400   0.255E-03
   1 F= -.63117505E+03 E0= -.63117505E+03  d E =-.609169E-51
  in kB       0.09119     0.53704     1.18061     0.50974    -1.71068     0.00546
  largest force 1.9 meV/Å
```

The last point's cell, positions and forces are:

```
  volume of cell :     1381.62
      direct lattice vectors                 reciprocal lattice vectors
    10.133470900  0.005519100  0.003857900     0.098696105 -0.024688777  0.000556582
     2.611868200 10.442923400  0.075084700    -0.000050406  0.095804715 -0.004656731
     0.085171300  0.634956900 13.062289800    -0.000028860 -0.000543413  0.076582859

 POSITION                                       TOTAL-FORCE (eV/Angst)
 -----------------------------------------------------------------------------------
      5.21374      9.97675      4.33600        -0.000012     -0.000092     -0.000102
      2.61728      4.08418     10.72416        -0.000033      0.000032      0.000105
      7.82447      1.11391      8.94232        -0.000144      0.000172      0.000271
      2.66074      5.85449      7.81721         0.000083     -0.000027     -0.000019
      4.86393      3.93252      0.12127        -0.000005     -0.000148     -0.000034
      5.09811      8.19011      7.22932        -0.000252     -0.000132      0.000061
      7.90924      2.85362      5.97855        -0.000075      0.000026      0.000101
      7.46564      6.86060     12.83864         0.000201     -0.000094     -0.000178
     10.26995      1.77694     11.27951         0.000153      0.000011     -0.000080
     10.35493      5.21696      5.51139        -0.000024     -0.000166      0.000097
     10.47189      4.64416      3.24639         0.001562     -0.000482     -0.000222
     10.09512      1.86619      0.43013        -0.000552     -0.000497     -0.000042
      2.69360      1.82814      3.81626         0.000293      0.000456     -0.001030
      8.03766      2.23374      3.75491         0.000680     -0.000106      0.000443
      7.19312      3.94300      0.17870         0.000635      0.001026     -0.000175
      2.64605      4.69714     12.97150         0.000916     -0.000683      0.001179
      2.77570      3.62381      8.45725        -0.000473      0.000144     -0.000457
      5.14811     10.42512      6.61574         0.000229      0.000129      0.000156
      5.50556      1.14084      8.99745        -0.000169     -0.000401     -0.001446
     10.15847      1.10877      9.05753         0.000385      0.000235      0.000009
     10.24554      2.96524      6.04927         0.000440      0.000479      0.000760
      5.57715      2.93016      5.80411        -0.000382      0.000073      0.000373
      4.87619      1.67828      0.58518         0.001471      0.000264      0.000287
      7.48211      9.15461     12.46852        -0.000453      0.000337      0.000397
     10.02812      9.81394      1.70811         0.000086     -0.000538      0.000781
      5.26973      9.49387      2.06315        -0.000176     -0.001111      0.000570
      2.47296      1.80823     11.19954        -0.000320      0.000164     -0.000267
      7.94030      1.77861     11.16837        -0.000198     -0.000872     -0.000330
      7.91770      0.62955      6.66215        -0.000297      0.000003     -0.000586
     10.23974      7.47905      4.99633        -0.000547      0.000062      0.000225
      2.76953      8.11180      7.28425         0.000059      0.000058     -0.000488
      7.42916      8.05991      7.25337        -0.000188      0.000413     -0.000238
      7.54228      9.86744      4.32471        -0.000100      0.000434      0.000298
      2.90143     10.12477      4.31513         0.000090     -0.000489      0.000355
      2.84811      9.99126     12.02407         0.000409     -0.000502     -0.000167
      2.56092      6.32172     10.08899        -0.000072      0.000046      0.000433
      5.15014      6.85315     12.73506        -0.000167     -0.000177     -0.000619
      9.79428      6.75434     12.89760         0.000189      0.001133     -0.000643
     10.45366      9.28912      9.53436        -0.000367      0.000233     -0.000410
      5.06941      8.86753      9.45160        -0.000175      0.000468     -0.000665
      5.13949      7.73366      4.93453         0.000088      0.000179     -0.000169
      4.69830      4.42839      2.40323        -0.001375      0.000527      0.000702
      8.02603      5.12296      5.50080        -0.000351     -0.000274      0.000115
      2.54356      5.20256      5.58903        -0.000032     -0.000450     -0.000108
      2.48481      7.15999      1.92476         0.000733     -0.000627      0.001694
      7.29133      6.64643      2.06896        -0.000666      0.000143     -0.000012
      7.65787      6.39051     10.55608         0.000365      0.000110     -0.000472
      7.75741      3.34357      8.24902         0.000002      0.000116      0.000388
     10.42595      4.01643     10.69242         0.000120     -0.000744     -0.000159
      4.92718      4.06088     10.90963        -0.000238      0.000470     -0.000099
      4.98548      5.93896      7.73804        -0.000148      0.000801      0.000589
     10.46316      5.85915      7.74352        -0.000558      0.000214     -0.000084
      7.75027      8.96202      9.75410         0.000393      0.000166      0.000710
      5.31747      1.96198      3.29943        -0.000533      0.000031     -0.000468
      9.94840      7.09842      2.32971        -0.000073     -0.000463     -0.000388
      2.62274      9.82937      1.62214        -0.000423     -0.000081     -0.000942
 -----------------------------------------------------------------------------------
    total drift:                               -0.001813      0.001416      0.002140
```

Strain 4 reversed is ε₄ = −1.5%.

```
point 1
DAV:  20    -0.631156110890E+03   -0.19965E-05   -0.18448E-06  2745   0.394E-03
   1 F= -.63115611E+03 E0= -.63115611E+03  d E =-.131873E-62
  in kB      -0.13247    -1.40300     0.49187    -0.06986     4.64953     0.13101
  largest force 101.5 meV/Å
point 2
DAV:  10    -0.631174716471E+03   -0.16909E-05   -0.15479E-05  4590   0.103E-02
   1 F= -.63117472E+03 E0= -.63117472E+03  d E =-.903242E-61
  in kB      -0.51522    -0.90576    -1.46783    -0.52884     1.65256     0.02108
  largest force 6.0 meV/Å
point 3
DAV:   7    -0.631174842024E+03   -0.19435E-06   -0.27874E-06  2895   0.660E-03
   1 F= -.63117484E+03 E0= -.63117484E+03  d E =-.502167E-60
  in kB      -0.47144    -0.87360    -1.55130    -0.49760     1.76783     0.00022
  largest force 2.6 meV/Å
point 4
DAV:   5    -0.631174841870E+03   -0.44580E-07   -0.27087E-07  2400   0.265E-03
   1 F= -.63117484E+03 E0= -.63117484E+03  d E =-.114427E-59
  in kB      -0.46957    -0.87075    -1.54886    -0.49794     1.76829     0.00010
  largest force 3.5 meV/Å
```

The last point's cell, positions and forces are:

```
  volume of cell :     1381.62
      direct lattice vectors                 reciprocal lattice vectors
    10.133470900  0.005461900  0.003775500     0.098696106 -0.024683206  0.000186292
     2.611868200 10.442972000 -0.081559500    -0.000050407  0.095745639 -0.003220103
     0.085171300  0.439082900 13.054234600    -0.000028859  0.000605333  0.076583323

 POSITION                                       TOTAL-FORCE (eV/Angst)
 -----------------------------------------------------------------------------------
      5.20375      9.89633      4.20284         0.000075      0.000012      0.000427
      2.62523      3.93314     10.65344         0.000105      0.000123     -0.000067
      7.81867      0.97430      8.89728         0.000171     -0.000032     -0.000060
      2.66806      5.73419      7.74525        -0.000229     -0.000102      0.000070
      4.88427      3.93596      0.06547         0.000111      0.000124      0.000031
      5.09336      8.09012      7.10537         0.000225      0.000080      0.000081
      7.90223      2.74380      5.93685         0.000070     -0.000057     -0.000168
      7.47035      6.69472     12.74276        -0.000027     -0.000048      0.000224
     10.27609      1.61732     11.24232        -0.000126     -0.000281     -0.000100
     10.34292      5.12067      5.44557         0.000180      0.000036      0.000116
     10.45660      4.58155      3.17045        -0.001670     -0.000063      0.000889
     10.10989      1.88048      0.40163         0.000319      0.001176     -0.000265
      2.68009      1.75620      3.82793        -0.000340     -0.000223     -0.000102
      8.01488      2.13712      3.70445        -0.000722      0.000282      0.000062
      7.21070      3.96869      0.09364        -0.000066     -0.000110      0.000416
      2.66501      4.52051     12.90907        -0.000631      0.000383      0.000161
      2.78197      3.49683      8.38122         0.000427      0.000147     -0.000163
      5.13462     10.33015      6.48382         0.000030     -0.000117     -0.000291
      5.50204      0.98670      8.96202         0.000000      0.000176      0.000218
     10.15134      0.95996      9.01481        -0.000255     -0.000223     -0.000052
     10.23376      2.86254      5.98350         0.000015     -0.000366     -0.000607
      5.57020      2.82723      5.76033         0.000180     -0.000558     -0.000453
      4.90018      1.67698      0.50844        -0.001115      0.000285      0.000175
      7.47652      8.98424     12.37297         0.000393     -0.000096     -0.000372
     10.02215      9.75387      1.55558        -0.000342      0.000527      0.000391
      5.25596      9.43789      1.92291        -0.000096     -0.000485      0.000097
      2.47601      1.65032     11.12651         0.000446     -0.000073     -0.000304
      7.94524      1.62703     11.12801         0.000294      0.000645     -0.000494
      7.90796      0.51348      6.61219         0.000281      0.000079     -0.000113
     10.22913      7.38668      4.95198         0.000573     -0.000084      0.000212
      2.77188      7.99439      7.18972        -0.000492     -0.000029      0.000080
      7.42366      7.96807      7.13512         0.000420      0.000373     -0.000310
      7.53228      9.80698      4.18333        -0.000048     -0.000287      0.000341
      2.89311     10.03726      4.16827        -0.000567     -0.000720      0.000193
      2.84695      9.82688     11.84296        -0.000571      0.000599     -0.000021
      2.57995      6.18177     10.02246         0.000316     -0.000034     -0.000142
      5.15730      6.66893     12.67984        -0.000458      0.000393      0.000226
      9.79897      6.58997     12.80505        -0.000173     -0.000467      0.000533
     10.44760      9.14823      9.33404         0.000197     -0.000177      0.000072
      5.07790      8.76388      9.32986        -0.000038     -0.000062     -0.000013
      5.13442      7.64691      4.80802         0.000065     -0.000607      0.000452
      4.72670      4.38566      2.36111         0.001520     -0.000729     -0.000559
      8.01647      5.01621      5.45609         0.000327     -0.000383      0.000434
      2.53234      5.08976      5.51541        -0.000124     -0.000383      0.000328
      2.49216      7.16550      1.79200         0.000443      0.000739     -0.000831
      7.31045      6.66021      1.99047        -0.000122     -0.000337      0.000700
      7.65073      6.24639     10.45482        -0.000243      0.000033      0.000349
      7.75194      3.21195      8.21084         0.000530      0.000143     -0.000262
     10.43604      3.86231     10.64488        -0.000434      0.000510     -0.000574
      4.93340      3.89760     10.83649         0.000165     -0.000202      0.000232
      4.99001      5.83408      7.63291         0.000466      0.000133     -0.000112
     10.46945      5.74148      7.68573         0.000227      0.000398      0.000241
      7.75385      8.82515      9.64682        -0.000181     -0.000479     -0.000235
      5.29186      1.89189      3.24960         0.002544      0.000575      0.002366
      9.96543      7.05957      2.26770         0.000327      0.000917     -0.001465
      2.61723      9.82999      1.45735        -0.002371     -0.001075     -0.001985
 -----------------------------------------------------------------------------------
    total drift:                               -0.000611     -0.001702     -0.001744
```

Strain 5 is ε₅ = 1.5%.

```
point 1
DAV:  14    -0.631159907733E+03    0.81134E-06   -0.11343E-05  4155   0.893E-03
   1 F= -.63115991E+03 E0= -.63115991E+03  d E =-.111451E-73
  in kB      -0.47842    -0.24048    -0.87634     0.01550    -0.08373    -4.06513
  largest force 83.5 meV/Å
point 2
DAV:  11    -0.631175552046E+03    0.79590E-06   -0.38125E-06  3030   0.554E-03
   1 F= -.63117555E+03 E0= -.63117555E+03  d E =-.702151E-59
  in kB      -1.04185    -0.28071    -1.29900    -0.36796     0.04149    -1.45678
  largest force 9.1 meV/Å
point 3
DAV:   7    -0.631175697803E+03   -0.60451E-06   -0.10783E-05  3885   0.111E-02
   1 F= -.63117570E+03 E0= -.63117570E+03  d E =-.116824E-57
  in kB      -1.03841    -0.21065    -1.27739    -0.31795    -0.00022    -1.67448
  largest force 3.3 meV/Å
point 4
DAV:   7    -0.631175715206E+03   -0.28011E-06   -0.23323E-06  2865   0.574E-03
   1 F= -.63117572E+03 E0= -.63117572E+03  d E =-.366449E-57
  in kB      -1.04519    -0.23685    -1.27190    -0.32713     0.00355    -1.67313
  largest force 3.2 meV/Å
point 5
DAV:  14    -0.631175720646E+03   -0.16589E-08   -0.15310E-08  2400   0.713E-04
   1 F= -.63117572E+03 E0= -.63117572E+03  d E =-.726276E-57
  in kB      -1.03299    -0.22977    -1.27044    -0.32905     0.01006    -1.64936
  largest force 1.1 meV/Å
point 6
DAV:  14    -0.631175720636E+03    0.15643E-09   -0.15604E-09  2400   0.240E-04
   1 F= -.63117572E+03 E0= -.63117572E+03  d E =-.990014E-57
  in kB      -1.03253    -0.22935    -1.27001    -0.32914     0.01004    -1.64944
  largest force 0.9 meV/Å
```

The last point's cell, positions and forces are:

```
  volume of cell :     1381.62
      direct lattice vectors                 reciprocal lattice vectors
    10.133499500  0.005490500  0.079817700     0.098698872 -0.024684603 -0.000368826
     2.611843900 10.442947700  0.016351600    -0.000020871  0.095769790 -0.003938039
     0.183108300  0.537019900 13.058901000    -0.000603234  0.000030958  0.076583308

 POSITION                                       TOTAL-FORCE (eV/Angst)
 -----------------------------------------------------------------------------------
      5.24600      9.93506      4.29883        -0.000001     -0.000029     -0.000002
      2.69648      4.01033     10.71265         0.000048     -0.000017      0.000069
      7.88813      1.04656      8.99215         0.000038      0.000053      0.000001
      2.72398      5.79056      7.79760        -0.000041     -0.000051      0.000032
      4.85709      3.93712      0.12629        -0.000044     -0.000039     -0.000043
      5.15545      8.14143      7.20055         0.000004      0.000014      0.000034
      7.95977      2.79200      6.01924        -0.000071      0.000006     -0.000036
      7.56472      6.77670     12.84553        -0.000040     -0.000051      0.000053
     10.33998      1.69845     11.34293         0.000041     -0.000036     -0.000063
     10.40792      5.16865      5.55783         0.000011      0.000015      0.000028
     10.51842      4.61637      3.28435        -0.000181     -0.000001     -0.000032
     10.06804      1.87663      0.49733         0.000288     -0.000117     -0.000029
      2.73278      1.79308      3.84345         0.000172     -0.000141     -0.000154
      8.08058      2.17860      3.79291         0.000156     -0.000224      0.000010
      7.18810      3.95414      0.17838         0.000041     -0.000007      0.000019
      2.73487      4.60995     12.96699        -0.000077      0.000038      0.000140
      2.85008      3.56006      8.44005        -0.000091      0.000058     -0.000046
      5.19130     10.37695      6.58200        -0.000085     -0.000069     -0.000064
      5.56863      1.06498      9.04855         0.000159     -0.000091      0.000060
     10.22290      1.03708      9.11584         0.000079     -0.000059     -0.000065
     10.29542      2.91274      6.08771        -0.000030     -0.000004     -0.000154
      5.62600      2.86600      5.83226        -0.000158      0.000062     -0.000105
      4.87457      1.68128      0.58737        -0.000043     -0.000120      0.000188
      7.58013      9.06746     12.46728        -0.000090      0.000024      0.000085
     10.04266      9.77896      1.70437         0.000038     -0.000090     -0.000120
      5.28367      9.46999      2.02278         0.000039     -0.000119      0.000169
      2.54574      1.73122     11.18123        -0.000025      0.000108     -0.000164
      8.00945      1.70218     11.22094         0.000001     -0.000015      0.000076
      7.97465      0.56870      6.70929         0.000050     -0.000045     -0.000086
     10.29256      7.43041      5.05015        -0.000038      0.000103     -0.000286
      2.82826      8.04922      7.26239         0.000010      0.000022     -0.000020
      7.48566      8.02490      7.22817         0.000142     -0.000253      0.000005
      7.57848      9.84380      4.27431        -0.000132      0.000096      0.000010
      2.93735     10.07657      4.27919        -0.000120      0.000049      0.000128
      2.91923      9.91362     11.96511        -0.000046      0.000102      0.000301
      2.63329      6.24928     10.07513         0.000001      0.000081      0.000124
      5.24725      6.76375     12.74446        -0.000111      0.000043      0.000191
      9.89501      6.67344     12.92435         0.000009      0.000037     -0.000088
     10.51318      9.22020      9.52572        -0.000074     -0.000052      0.000125
      5.13114      8.80702      9.42628        -0.000157      0.000172      0.000104
      5.19231      7.69175      4.90191        -0.000009      0.000018      0.000032
      4.69796      4.41247      2.41486         0.000061     -0.000085      0.000028
      8.07716      5.06563      5.54893        -0.000045     -0.000011     -0.000079
      2.59749      5.14436      5.56544         0.000014     -0.000001     -0.000146
      2.48727      7.17169      1.87008        -0.000025      0.000268     -0.000079
      7.29580      6.64584      2.08110        -0.000024      0.000200     -0.000054
      7.75932      6.31507     10.56027         0.000032      0.000028      0.000151
      7.81109      3.27565      8.29427         0.000046     -0.000043      0.000059
     10.50382      3.93920     10.75786        -0.000032      0.000005      0.000030
      5.00713      3.98542     10.90421         0.000125     -0.000248     -0.000053
      5.04920      5.88633      7.70694        -0.000081     -0.000008      0.000027
     10.52462      5.79452      7.79821        -0.000154      0.000049      0.000006
      7.81364      8.88737      9.74597         0.000015     -0.000014     -0.000034
      5.34752      1.94243      3.30884        -0.000210      0.000062     -0.000088
      9.95810      7.07251      2.37521         0.000770     -0.000442     -0.000347
      2.63427      9.83879      1.57255        -0.000156      0.000767      0.000154
 -----------------------------------------------------------------------------------
    total drift:                               -0.000383     -0.000162      0.000658
```

Strain 5 reversed is ε₅ = −1.5%.

```
point 1
DAV:  20    -0.631159753126E+03   -0.61221E-06   -0.17441E-06  2745   0.488E-03
   1 F= -.63115975E+03 E0= -.63115975E+03  d E =-.136817E-56
  in kB       0.12990    -0.24839     0.50856    -0.01221     0.15599     4.09325
  largest force 79.7 meV/Å
point 2
DAV:  11    -0.631175464392E+03    0.20368E-06   -0.23024E-06  2745   0.527E-03
   1 F= -.63117546E+03 E0= -.63117546E+03  d E =-.131947E-57
  in kB       0.64971    -0.27852     0.96867     0.33259    -0.00414     1.45177
  largest force 8.4 meV/Å
point 3
DAV:   7    -0.631175704233E+03   -0.53670E-06   -0.12371E-05  4155   0.118E-02
   1 F= -.63117570E+03 E0= -.63117570E+03  d E =-.734123E-54
  in kB       0.62495    -0.18951     0.93921     0.29081    -0.00250     1.63343
  largest force 3.3 meV/Å
point 4
DAV:   7    -0.631175732349E+03   -0.22403E-06   -0.12032E-06  2685   0.549E-03
   1 F= -.63117573E+03 E0= -.63117573E+03  d E =-.862752E-51
  in kB       0.62336    -0.15588     0.93435     0.29456    -0.01887     1.62831
  largest force 1.3 meV/Å
point 5
DAV:  14    -0.631175692453E+03   -0.16353E-07   -0.15988E-07  2400   0.253E-03
   1 F= -.63117569E+03 E0= -.63117569E+03  d E =-.487533E-49
  in kB       0.62316    -0.11718     0.92860     0.30515    -0.03707     1.57194
  largest force 2.5 meV/Å
point 6
DAV:  14    -0.631175737086E+03   -0.12398E-07   -0.10577E-07  2400   0.209E-03
   1 F= -.63117574E+03 E0= -.63117574E+03  d E =-.522964E-49
  in kB       0.62864    -0.15171     0.93856     0.30055    -0.02400     1.59399
  largest force 0.7 meV/Å
point 7
DAV:  14    -0.631175737104E+03   -0.23647E-09   -0.20253E-09  2400   0.305E-04
   1 F= -.63117574E+03 E0= -.63117574E+03  d E =-.840452E-49
  in kB       0.62924    -0.15117     0.93914     0.30055    -0.02400     1.59405
  largest force 0.7 meV/Å
```

The last point's cell, positions and forces are:

```
  volume of cell :     1381.62
      direct lattice vectors                 reciprocal lattice vectors
    10.133442300  0.005490500 -0.072184300     0.098704443 -0.024684603  0.001111700
     2.611892500 10.442947700 -0.022826400    -0.000079947  0.095769790 -0.003938795
    -0.012765700  0.537019900 13.057623400     0.000545512  0.000030958  0.076582875

 POSITION                                       TOTAL-FORCE (eV/Angst)
 -----------------------------------------------------------------------------------
      5.16844      9.93904      4.23987         0.000112     -0.000042     -0.000018
      2.54811      4.00706     10.66567        -0.000161     -0.000058     -0.000026
      7.75596      1.04078      8.84831        -0.000068     -0.000052     -0.000028
      2.60397      5.79769      7.76508         0.000088      0.000016      0.000069
      4.89417      3.93308      0.06113        -0.000047      0.000018      0.000069
      5.03422      8.13967      7.13342         0.000006     -0.000048      0.000023
      7.84957      2.80402      5.89682         0.000016     -0.000031      0.000064
      7.37237      6.78216     12.73509        -0.000014     -0.000060     -0.000029
     10.20889      1.69461     11.17822        -0.000079      0.000040      0.000072
     10.28808      5.16734      5.39957         0.000006     -0.000012     -0.000048
     10.40808      4.60663      3.13338         0.000363     -0.000126     -0.000111
     10.13983      1.86672      0.33471        -0.000099      0.000201     -0.000098
      2.63610      1.79260      3.80123         0.000107      0.000199     -0.000055
      7.96790      2.18900      3.66736        -0.000005      0.000006      0.000258
      7.21901      3.96114      0.09521        -0.000036      0.000040      0.000019
      2.57860      4.60720     12.91437         0.000129     -0.000036     -0.000017
      2.70881      3.56054      8.39902        -0.000053      0.000080     -0.000033
      5.08634     10.37921      6.51691        -0.000006     -0.000056     -0.000005
      5.43949      1.06148      8.91331        -0.000123      0.000007     -0.000210
     10.08810      1.03212      8.95545        -0.000176      0.000131      0.000133
     10.18174      2.91351      5.94521         0.000113      0.000023      0.000174
      5.51896      2.89028      5.73456         0.000083      0.000012     -0.000075
      4.90691      1.67572      0.50724        -0.000123      0.000124      0.000059
      7.37691      9.07451     12.37079        -0.000032     -0.000088      0.000179
     10.00764      9.78476      1.55803         0.000202     -0.000023     -0.000023
      5.24242      9.46359      1.96277        -0.000055      0.000107     -0.000078
      2.40614      1.72717     11.14400        -0.000097      0.000048      0.000241
      7.87851      1.70174     11.07654         0.000146     -0.000003     -0.000111
      7.84982      0.57331      6.56599        -0.000029      0.000031      0.000056
     10.17421      7.43402      4.89979         0.000071     -0.000140      0.000059
      2.71121      8.05646      7.21190        -0.000117     -0.000062     -0.000183
      7.36548      8.00544      7.15752         0.000054      0.000217      0.000112
      7.49298      9.83352      4.23585         0.000027      0.000064      0.000002
      2.85419     10.08340      4.20085         0.000126     -0.000090      0.000083
      2.78104      9.90279     11.89832        -0.000155     -0.000006      0.000133
      2.50803      6.25402     10.03672         0.000089     -0.000094     -0.000033
      5.06110      6.75985     12.66978        -0.000150     -0.000096     -0.000043
      9.69989      6.67746     12.77692        -0.000017     -0.000217      0.000300
     10.38952      9.21644      9.34237         0.000093     -0.000025     -0.000228
      5.01654      8.82579      9.35411         0.000150     -0.000087     -0.000137
      5.07960      7.68978      4.83986        -0.000124     -0.000033     -0.000041
      4.72929      4.40421      2.34974        -0.000482      0.000176      0.000089
      7.96312      5.07195      5.40830         0.000002      0.000011     -0.000051
      2.47684      5.14653      5.53951        -0.000087     -0.000063      0.000073
      2.49260      7.15084      1.84861        -0.000082      0.000038     -0.000012
      7.30674      6.66671      1.97668         0.000052     -0.000068     -0.000004
      7.55068      6.32168     10.45098        -0.000088     -0.000147      0.000017
      7.69756      3.27886      8.16668         0.000046      0.000026      0.000010
     10.35991      3.93881     10.58120        -0.000015     -0.000061      0.000022
      4.85589      3.97415     10.84239        -0.000195      0.000115      0.000159
      4.92570      5.88769      7.66311         0.000018      0.000033     -0.000023
     10.40691      5.80421      7.63197         0.000208     -0.000132     -0.000168
      7.69137      8.89850      9.65347         0.000377      0.000060      0.000492
      5.25739      1.91379      3.24152        -0.000002     -0.000171     -0.000159
      9.95770      7.08388      2.22424         0.000316      0.000195     -0.000540
      2.60625      9.81699      1.50280        -0.000284      0.000110     -0.000380
 -----------------------------------------------------------------------------------
    total drift:                               -0.000587      0.001286     -0.000086
```

Strain 6 is ε₆ = 1.5%.

```
point 1
DAV:  21    -0.631159270986E+03    0.27969E-06   -0.40668E-07  2685   0.385E-03
   1 F= -.63115927E+03 E0= -.63115927E+03  d E =-.417659E-67
  in kB      -0.66495    -0.32032    -0.30028    -4.14903     0.03338     0.02531
  largest force 92.2 meV/Å
point 2
DAV:  11    -0.631172253651E+03   -0.67510E-06   -0.55516E-06  3270   0.624E-03
   1 F= -.63117225E+03 E0= -.63117225E+03  d E =-.884457E-68
  in kB      -1.58416    -1.14489    -1.03478    -1.98282     0.49297    -0.29559
  largest force 6.6 meV/Å
point 3
DAV:   7    -0.631172383116E+03   -0.74576E-06   -0.15766E-05  4215   0.114E-02
   1 F= -.63117238E+03 E0= -.63117238E+03  d E =-.294845E-66
  in kB      -1.56572    -1.14312    -0.96489    -2.16095     0.48991    -0.27614
  largest force 2.4 meV/Å
point 4
DAV:   7    -0.631172389330E+03   -0.19989E-06   -0.31444E-06  2730   0.577E-03
   1 F= -.63117239E+03 E0= -.63117239E+03  d E =-.746287E-66
  in kB      -1.56133    -1.13725    -0.97313    -2.15641     0.48212    -0.27734
  largest force 1.7 meV/Å
point 5
DAV:  14    -0.631172389326E+03   -0.40527E-08   -0.54858E-09  2400   0.552E-04
   1 F= -.63117239E+03 E0= -.63117239E+03  d E =-.352616E-65
  in kB      -1.55749    -1.13377    -0.96938    -2.15646     0.48227    -0.27719
  largest force 1.2 meV/Å
```

The last point's cell, positions and forces are:

```
  volume of cell :     1381.62
      direct lattice vectors                 reciprocal lattice vectors
    10.133512100  0.081491500  0.003816700     0.098886802 -0.025426254  0.000371416
     2.690190300 10.462536700 -0.003237400    -0.000768723  0.095775555 -0.003938196
     0.089198900  0.537658700 13.058262200    -0.000029093  0.000031176  0.076578783

 POSITION                                       TOTAL-FORCE (eV/Angst)
 -----------------------------------------------------------------------------------
      5.28525      9.97650      4.27151         0.000234      0.000071     -0.000053
      2.65406      4.02492     10.68660        -0.000110     -0.000102      0.000070
      7.83528      1.10441      8.92240        -0.000069     -0.000039      0.000005
      2.70829      5.81729      7.77758         0.000076      0.000116     -0.000069
      4.90680      3.96884      0.09109         0.000007      0.000001     -0.000050
      5.15230      8.17021      7.16993        -0.000127     -0.000160      0.000043
      7.93247      2.86681      5.95523         0.000142      0.000005     -0.000147
      7.50432      6.82687     12.79153        -0.000134     -0.000108      0.000196
     10.30164      1.77559     11.25820         0.000074      0.000211     -0.000030
     10.38144      5.24824      5.47990        -0.000156     -0.000173     -0.000010
     10.49913      4.69840      3.20782        -0.000005     -0.000038      0.000104
     10.13152      1.94880      0.41409        -0.000319     -0.000334     -0.000013
      2.70561      1.81308      3.82233        -0.000586      0.000129      0.000104
      8.04929      2.26098      3.72436        -0.000251      0.000377      0.000057
      7.23555      4.00256      0.12958         0.000315     -0.000413      0.000166
      2.68885      4.63122     12.93724        -0.000064      0.000317      0.000134
      2.82043      3.58204      8.41716         0.000427     -0.000165      0.000026
      5.20630     10.41059      6.55287        -0.000687     -0.000142     -0.000026
      5.51762      1.11332      8.97290        -0.000156      0.000064     -0.000097
     10.17244      1.10188      9.03869         0.000033     -0.000158     -0.000285
     10.26952      2.99335      6.01872         0.000186     -0.000441      0.000191
      5.59879      2.93068      5.77334        -0.000093      0.000738      0.000202
      4.92000      1.71289      0.54558         0.000278      0.000316      0.000369
      7.51155      9.11984     12.42093         0.000220     -0.000319     -0.000156
     10.08128      9.87547      1.63221        -0.000070      0.000046      0.000137
      5.32513      9.50453      1.99385        -0.000040      0.000351     -0.000368
      2.50711      1.74219     11.15747         0.000133     -0.000521      0.000554
      7.96715      1.77485     11.14746        -0.000066      0.000207     -0.000107
      7.94170      0.63738      6.63692         0.000269      0.000194     -0.000181
     10.26729      7.51137      4.97068        -0.000053     -0.000266      0.000044
      2.82397      8.07769      7.23330        -0.000285      0.000216     -0.000042
      7.48611      8.05171      7.20588        -0.000115     -0.000357     -0.000153
      7.60959      9.87150      4.25649        -0.000155     -0.000207      0.000128
      2.97548     10.12459      4.24033         0.000221      0.000239      0.000012
      2.95582      9.93285     11.93801         0.000212     -0.000102     -0.000425
      2.60249      6.27034     10.05230        -0.000399     -0.000071     -0.000092
      5.18708      6.79816     12.70945        -0.000062      0.000556     -0.000352
      9.83581      6.73251     12.85540         0.000001     -0.000774     -0.000042
     10.52857      9.30123      9.44715         0.000282     -0.000251     -0.000328
      5.13883      8.84698      9.39190         0.000374     -0.000020     -0.000128
      5.20317      7.72639      4.87446         0.000505      0.000253     -0.000093
      4.74771      4.42986      2.38403         0.000047      0.000194      0.000181
      8.05124      5.13897      5.47879        -0.000309      0.000722      0.000217
      2.57469      5.16119      5.55182         0.000078     -0.000535      0.000041
      2.52817      7.18178      1.87320         0.000171     -0.000289     -0.000077
      7.33845      6.69453      2.03004         0.000114      0.000176     -0.000059
      7.69801      6.38229     10.50457         0.000249      0.000133     -0.000278
      7.77077      3.33963      8.22777        -0.000469     -0.000002     -0.000002
     10.46231      4.01842     10.66276        -0.000265      0.000373     -0.000196
      4.96478      4.01046     10.87288         0.000091     -0.000556      0.000034
      5.03451      5.91542      7.68648         0.000438     -0.000229      0.000008
     10.50615      5.89055      7.71195         0.000056      0.000245      0.000299
      7.81969      8.95848      9.70032        -0.000123     -0.000184     -0.000009
      5.32710      1.94860      3.27597        -0.000694      0.000878      0.000332
      9.99219      7.16301      2.29520        -0.000032     -0.000356      0.000174
      2.68243      9.84931      1.54293         0.000663      0.000184      0.000040
 -----------------------------------------------------------------------------------
    total drift:                                0.000208      0.000080      0.001220
```

Strain 6 reversed is ε₆ = −1.5%.

```
point 1
DAV:  20    -0.631159232797E+03   -0.12210E-05   -0.75531E-07  2730   0.591E-03
   1 F= -.63115923E+03 E0= -.63115923E+03  d E =-.139889E-56
  in kB       0.46037     0.10271    -0.06703     4.17669    -0.10969    -0.01033
  largest force 87.4 meV/Å
point 2
DAV:  11    -0.631172624537E+03   -0.15935E-06   -0.25436E-06  2760   0.482E-03
   1 F= -.63117262E+03 E0= -.63117262E+03  d E =-.344314E-48
  in kB       1.22065     0.75567     0.54239     1.88892    -0.56831     0.36089
  largest force 11.6 meV/Å
point 3
DAV:   7    -0.631172773546E+03   -0.42872E-06   -0.96007E-06  4005   0.941E-03
   1 F= -.63117277E+03 E0= -.63117277E+03  d E =-.470841E-48
  in kB       1.23258     0.79925     0.61781     2.07485    -0.50528     0.34454
  largest force 4.2 meV/Å
point 4
DAV:   6    -0.631172786353E+03   -0.90281E-06   -0.18080E-05  4785   0.938E-03
   1 F= -.63117279E+03 E0= -.63117279E+03  d E =-.973318E-48
  in kB       1.21467     0.77652     0.61551     2.07789    -0.50708     0.34522
  largest force 3.7 meV/Å
point 5
DAV:  14    -0.631165404241E+03    0.25029E-08   -0.42283E-07  2640   0.450E-03
   1 F= -.63116540E+03 E0= -.63116540E+03  d E =-.425865E-45
  in kB       0.89039     0.41445     0.63069     2.01601    -0.58069     0.35200
  largest force 85.4 meV/Å
point 6
DAV:  14    -0.631172772833E+03   -0.41327E-07   -0.74155E-07  2670   0.563E-03
   1 F= -.63117277E+03 E0= -.63117277E+03  d E =-.568349E-47
  in kB       1.21340     0.77051     0.62617     2.05611    -0.51304     0.35078
  largest force 3.3 meV/Å
point 7
DAV:  14    -0.631172702340E+03   -0.41109E-08   -0.56635E-08  2400   0.173E-03
   1 F= -.63117270E+03 E0= -.63117270E+03  d E =-.167318E-46
  in kB       1.20174     0.75329     0.64696     2.02442    -0.51241     0.36496
  largest force 4.8 meV/Å
point 8
DAV:  14    -0.631172768674E+03    0.67303E-09   -0.45536E-08  2400   0.147E-03
   1 F= -.63117277E+03 E0= -.63117277E+03  d E =-.188010E-46
  in kB       1.21141     0.76914     0.63400     2.04566    -0.51192     0.35659
  largest force 2.1 meV/Å
point 9
DAV:  14    -0.631172768667E+03    0.64974E-08   -0.19835E-09  2370   0.378E-04
   1 F= -.63117277E+03 E0= -.63117277E+03  d E =-.256581E-46
  in kB       1.21237     0.77013     0.63493     2.04566    -0.51190     0.35660
  largest force 2.5 meV/Å
```

The last point's cell, positions and forces are:

```
  volume of cell :     1381.62
      direct lattice vectors                 reciprocal lattice vectors
    10.133429700 -0.070510500  0.003816700     0.098516513 -0.023945729  0.000371416
     2.533546100 10.423358700 -0.003237400     0.000667904  0.095774799 -0.003938195
     0.081143700  0.536381100 13.058262200    -0.000028629  0.000030743  0.076578783

 POSITION                                       TOTAL-FORCE (eV/Angst)
 -----------------------------------------------------------------------------------
      5.13247      9.89582      4.26718        -0.000130     -0.000024      0.000067
      2.58764      3.99329     10.69120         0.000190      0.000071     -0.000118
      7.80710      0.98321      8.91635         0.000045      0.000063     -0.000098
      2.62135      5.77078      7.78476        -0.000011     -0.000178      0.000014
      4.83957      3.90232      0.09661        -0.000038     -0.000069      0.000075
      5.03964      8.11079      7.16478         0.000200     -0.000111      0.000110
      7.87879      2.72907      5.95909        -0.000208      0.000053      0.000071
      7.43207      6.72942     12.79123         0.000022     -0.000038     -0.000084
     10.24283      1.61943     11.26313         0.000014      0.000065      0.000016
     10.31836      5.08641      5.47641         0.000078     -0.000021     -0.000070
     10.43325      4.52454      3.20824        -0.000511      0.000689      0.000038
     10.07105      1.79953      0.41673         0.000079     -0.001458      0.000856
      2.66595      1.77075      3.82046         0.000985     -0.000221      0.000078
      8.00164      2.10828      3.73394         0.000474      0.000120      0.000060
      7.16641      3.91007      0.14480         0.000144      0.000306     -0.000421
      2.62048      4.58909     12.94307         0.000129     -0.000328     -0.000064
      2.73819      3.53850      8.42196        -0.000110      0.000110     -0.000048
      5.07630     10.34516      6.54602        -0.000165      0.000006     -0.000234
      5.48930      1.01317      8.98509         0.000300     -0.000088     -0.000239
     10.13655      0.96707      9.03324         0.000234      0.000200      0.000003
     10.21009      2.83171      6.01303        -0.000062      0.000573      0.000323
      5.54824      2.82658      5.79197         0.000172     -0.000493     -0.000041
      4.85197      1.64473      0.54906         0.000370     -0.000554     -0.000288
      7.44991      9.02002     12.42150        -0.000477     -0.000202     -0.000006
      9.97096      9.69095      1.63577        -0.000118      0.000128     -0.000278
      5.20180      9.42619      1.99241         0.000207     -0.001111      0.000134
      2.44064      1.71713     11.16876         0.000128      0.000080     -0.000357
      7.91680      1.63090     11.14799         0.000363     -0.000378      0.000110
      7.88302      0.50445      6.63674         0.000233      0.000064      0.000050
     10.20439      7.35160      4.97759        -0.000356      0.000598      0.000238
      2.71761      8.02765      7.23969         0.000114      0.000003      0.000017
      7.36764      7.97868      7.18282        -0.000175      0.000442      0.000166
      7.46510      9.80497      4.25104         0.000034     -0.000580      0.000045
      2.81920     10.03315      4.24318         0.000376      0.001546     -0.001889
      2.73758      9.88641     11.92881         0.000300     -0.000779     -0.000219
      2.53800      6.23366     10.05866         0.000154     -0.000015      0.000169
      5.12034      6.72647     12.70593        -0.000012     -0.000531     -0.000071
      9.75779      6.61138     12.84684        -0.000316      0.001087      0.000288
     10.37254      9.13544      9.42071        -0.000125      0.000242      0.000068
      5.00779      8.78677      9.38920         0.000141      0.000050     -0.000085
      5.07306      7.65362      4.86860        -0.000561      0.000160      0.000076
      4.67441      4.38734      2.38097         0.000263     -0.000504     -0.000148
      7.99294      4.99833      5.47616        -0.000236      0.000282      0.000338
      2.50323      5.12823      5.55308        -0.000097      0.000637      0.000022
      2.45096      7.14579      1.84419        -0.000744     -0.000532      0.000595
      7.26459      6.61296      2.03037        -0.000458     -0.000124     -0.000030
      7.61041      6.25380     10.50787         0.000046      0.000153      0.000011
      7.73879      3.21507      8.23095        -0.000006      0.000090      0.000124
     10.39884      3.86081     10.67339         0.000227     -0.000315      0.000663
      4.89490      3.94926     10.87440         0.000179      0.000100     -0.000179
      4.94217      5.85862      7.68571        -0.000276      0.000338     -0.000097
     10.42726      5.70774      7.71650        -0.000166      0.000276      0.000248
      7.68354      8.82757      9.70187        -0.000188      0.000128     -0.000131
      5.28073      1.90791      3.27316         0.000162      0.000362     -0.000229
      9.92378      6.99255      2.30266        -0.000930     -0.000059      0.000045
      2.55926      9.81225      1.53559         0.000115     -0.000310      0.000304
 -----------------------------------------------------------------------------------
    total drift:                               -0.000521      0.000671      0.000744
```

### From the stresses to their changes

With a finite basis, VASP's normal stresses carry an offset, which its energies don't, and which falls as one over the volume. It can be read from any strain that changes the volume, provided that both its cells settled and stayed in the same state. Between the two signs, Simpson's rule gives the work per volume as (σ₊ + 4σ₀ + σ₋)·ε/3, and the excess of that over the rise in energy per volume, divided by the change in relative volume, is the offset.

| strain | work (MPa) | rise in energy (MPa) | change in relative volume | offset (GPa) |
| --- | --- | --- | --- | --- |
| 1 | 0.34 | -0.28 | 0.020 | 0.031 |
| 2 | 0.33 | -0.32 | 0.020 | 0.032 |
| 3 | 0.34 | -0.31 | 0.020 | 0.033 |

Their median, 0.032 GPa, times the unstrained volume over the cell's own, is taken off every normal stress from here on. The values span 0.001 GPa. That leaves the unstrained cell with a stress of -0.013 -0.014 -0.014 0.000 -0.001 0.000 GPa.

Strain 1. Less the offset, the relaxed stress is 0.309 0.151 0.163 -0.019 0.054 0.093 GPa, and the opposite strain's -0.350 -0.189 -0.198 0.017 -0.056 -0.093. Half their difference is 0.330 0.170 0.180 -0.018 0.055 0.093 GPa. From the first points, with the atoms clamped, it is 1.151 0.308 0.305 0.000 0.013 0.038 GPa. The atoms relaxed away from where the strain put them. Taking half the difference between the two signs, the root mean square and the largest shift of each element are, in mÅ: Al 8.3 and 13.2; Cl 19.4 and 36.4; Bi 13.8 and 15.6.

Strain 2. Less the offset, the relaxed stress is 0.153 0.222 0.140 -0.049 0.000 0.065 GPa, and the opposite strain's -0.187 -0.261 -0.176 0.043 -0.004 -0.065. Half their difference is 0.170 0.241 0.158 -0.046 0.002 0.065 GPa. From the first points, with the atoms clamped, it is 0.302 1.074 0.338 -0.094 -0.007 0.015 GPa. The atoms relaxed away from where the strain put them. Taking half the difference between the two signs, the root mean square and the largest shift of each element are, in mÅ: Al 10.5 and 17.5; Cl 20.9 and 39.1; Bi 13.9 and 16.9.

Strain 3. Less the offset, the relaxed stress is 0.163 0.140 0.387 -0.090 0.073 0.053 GPa, and the opposite strain's -0.199 -0.176 -0.425 0.092 -0.075 -0.053. Half their difference is 0.181 0.158 0.406 -0.091 0.074 0.053 GPa. From the first points, with the atoms clamped, it is 0.304 0.343 1.146 0.034 0.039 0.008 GPa. The atoms relaxed away from where the strain put them. Taking half the difference between the two signs, the root mean square and the largest shift of each element are, in mÅ: Al 8.5 and 12.1; Cl 19.5 and 34.8; Bi 16.8 and 22.4.

Strain 4. Less the offset, the relaxed stress is -0.042 -0.086 -0.151 0.171 -0.001 -0.051 GPa, and the opposite strain's 0.014 0.055 0.122 -0.177 0.000 0.050. Half their difference is -0.028 -0.070 -0.136 0.174 0.000 -0.050 GPa. From the first points, with the atoms clamped, it is 0.002 -0.139 0.052 0.466 0.012 -0.007 GPa. The atoms relaxed away from where the strain put them. Taking half the difference between the two signs, the root mean square and the largest shift of each element are, in mÅ: Al 10.7 and 15.3; Cl 17.9 and 35.1; Bi 18.5 and 23.8.

Strain 5. Less the offset, the relaxed stress is 0.071 -0.010 0.095 -0.001 0.165 0.033 GPa, and the opposite strain's -0.095 -0.017 -0.126 0.002 -0.159 -0.030. Half their difference is 0.083 0.004 0.110 -0.002 0.162 0.031 GPa. From the first points, with the atoms clamped, it is 0.030 0.000 0.069 0.012 0.408 -0.001 GPa. The atoms relaxed away from where the strain put them. Taking half the difference between the two signs, the root mean square and the largest shift of each element are, in mÅ: Al 13.3 and 19.8; Cl 19.9 and 39.7; Bi 20.3 and 25.7.

Strain 6. Less the offset, the relaxed stress is 0.123 0.081 0.064 -0.048 0.028 0.216 GPa, and the opposite strain's -0.154 -0.109 -0.096 0.051 -0.036 -0.205. Half their difference is 0.138 0.095 0.080 -0.050 0.032 0.210 GPa. From the first points, with the atoms clamped, it is 0.056 0.021 0.012 -0.007 -0.002 0.416 GPa. The atoms relaxed away from where the strain put them. Taking half the difference between the two signs, the root mean square and the largest shift of each element are, in mÅ: Al 10.0 and 16.9; Cl 17.3 and 37.7; Bi 17.0 and 22.0.

### Checks

The energies give a second estimate of each strain's stiffness, ε·Cε/|ε|², which owes nothing to the stresses. It can be much noisier, since the number of plane waves changes in steps with the cell, and so is only a check against gross errors. The sag is the work done on a cell, by the trapezoid rule, less its rise in energy, as a mean over the two signs. It is near zero if the response is linear, and large if the atoms or electrons fell into another state.

| strain | stiffness from the stresses (GPa) | from the energies (GPa) | mean sag (meV/atom) | largest shift of an atom (mÅ) | largest stress that the fit misses (GPa) |
| --- | --- | --- | --- | --- | --- |
| 1 | 33.0 | 32.7 | 0.002 | 37.4 | 0.001 |
| 2 | 24.1 | 24.0 | 0.001 | 40.1 | 0.001 |
| 3 | 40.6 | 40.7 | 0.000 | 35.8 | 0.000 |
| 4 | 11.6 | 11.7 | -0.001 | 35.2 | 0.001 |
| 5 | 10.8 | 10.8 | -0.001 | 42.0 | 0.001 |
| 6 | 14.0 | 14.1 | -0.001 | 38.6 | 0.001 |

To test the k-mesh, strain 1's relaxed cells were calculated again on a 3×3×2 mesh, without relaxing further. Less the offset, the stress came out, in GPa, as:

```
strain 1          0.3108 0.1529 0.1644 -0.0192 0.0544 0.0932
strain 1 reversed -0.3505 -0.1887 -0.1980 0.0169 -0.0567 -0.0929
```

Divided by the strain's smallest component, 1%, the change in half their difference moves a constant by at most 0.10 GPa.

To test the strain's size, strain 6 was repeated at half of it.

For ε₆ = 0.75%, the points were:

```
point 1
DAV:  14    -0.631179455411E+03   -0.92615E-06   -0.89025E-06  4005   0.853E-03
   1 F= -.63117946E+03 E0= -.63117946E+03  d E =-.277940E-64
  in kB      -0.58996    -0.40716    -0.38243    -2.07885     0.02943     0.01426
  largest force 45.5 meV/Å
point 2
DAV:   8    -0.631182760797E+03   -0.11721E-05   -0.69548E-06  3570   0.868E-03
   1 F= -.63118276E+03 E0= -.63118276E+03  d E =-.699285E-62
  in kB      -0.90545    -0.67091    -0.61096    -0.98438     0.26111    -0.15801
  largest force 4.4 meV/Å
point 3
DAV:   7    -0.631182771164E+03   -0.23257E-06   -0.30156E-06  2925   0.615E-03
   1 F= -.63118277E+03 E0= -.63118277E+03  d E =-.128806E-61
  in kB      -0.91487    -0.70957    -0.63418    -1.02557     0.25663    -0.13495
  largest force 5.8 meV/Å
point 4
DAV:   6    -0.631182788892E+03   -0.62758E-06   -0.24673E-05  5760   0.120E-02
   1 F= -.63118279E+03 E0= -.63118279E+03  d E =-.417130E-61
  in kB      -0.91930    -0.70404    -0.61730    -1.07436     0.24821    -0.13232
  largest force 3.1 meV/Å
point 5
DAV:  14    -0.631182767952E+03   -0.10918E-06   -0.27624E-07  2400   0.424E-03
   1 F= -.63118277E+03 E0= -.63118277E+03  d E =-.383493E-60
  in kB      -0.91526    -0.66942    -0.57049    -1.09992     0.23958    -0.13990
  largest force 4.4 meV/Å
point 6
DAV:  14    -0.631182793715E+03   -0.13515E-06   -0.69825E-08  2400   0.255E-03
   1 F= -.63118279E+03 E0= -.63118279E+03  d E =-.389609E-60
  in kB      -0.90654    -0.68153    -0.59011    -1.06575     0.24344    -0.13824
  largest force 1.1 meV/Å
point 7
DAV:  14    -0.631182793552E+03   -0.16735E-08   -0.31026E-09  2400   0.436E-04
   1 F= -.63118279E+03 E0= -.63118279E+03  d E =-.721326E-60
  in kB      -0.90127    -0.67614    -0.58478    -1.06581     0.24345    -0.13831
  largest force 0.8 meV/Å
```

For ε₆ = −0.75%, the points were:

```
point 1
DAV:  16    -0.631179473202E+03    0.27143E-05   -0.24666E-06  2985   0.646E-03
   1 F= -.63117947E+03 E0= -.63117947E+03  d E =-.352592E-57
  in kB       0.02095    -0.14496    -0.22101     2.08039    -0.04169    -0.00500
  largest force 44.1 meV/Å
point 2
DAV:   8    -0.631182814622E+03   -0.10579E-06   -0.54207E-06  3420   0.873E-03
   1 F= -.63118281E+03 E0= -.63118281E+03  d E =-.106385E-53
  in kB       0.49381     0.26967     0.18405     0.95674    -0.28124     0.18740
  largest force 3.4 meV/Å
point 3
DAV:   6    -0.631182845911E+03   -0.10585E-05   -0.23012E-05  5160   0.108E-02
   1 F= -.63118285E+03 E0= -.63118285E+03  d E =-.955349E-53
  in kB       0.49275     0.29268     0.21984     1.01652    -0.26459     0.17534
  largest force 1.8 meV/Å
point 4
DAV:   5    -0.631182845956E+03   -0.43357E-07   -0.36669E-07  2400   0.214E-03
   1 F= -.63118285E+03 E0= -.63118285E+03  d E =-.293547E-52
  in kB       0.49684     0.29565     0.22257     1.01583    -0.26419     0.17535
  largest force 5.1 meV/Å
```

Less the offset, the relaxed stress is 0.058 0.035 0.026 -0.024 0.014 0.107 GPa, and the opposite strain's -0.082 -0.062 -0.055 0.026 -0.018 -0.102. Half their difference is 0.070 0.049 0.040 -0.025 0.016 0.104 GPa. Doubled, that is 0.140 0.097 0.081 -0.051 0.031 0.208 GPa, against the whole strain's 0.138 0.095 0.080 -0.050 0.032 0.210. The difference has a part of 0.0013 GPa that is common to the three normal stresses, and at most 0.0019 GPa besides. The first is read as noise in the pressure, which any strain would have, and over a normal strain of 1% it is 0.13 GPa in a constant. The second holds noise as well as any curvature, and over the whole strain's smallest component, 1.5%, it is 0.13 GPa.

### The tensor

A least-squares fit of a tensor with the crystal's symmetry to all these stresses has 15 to spare. It leaves at most 0.08 GPa unexplained in a constant, and a standard deviation of 0.05 GPa. With the atoms relaxed it is, in GPa:

```
    33.0     17.0     18.1     -1.8      5.5      9.3
    17.0     24.1     15.8     -4.7      0.2      6.4
    18.1     15.8     40.6     -9.1      7.4      5.3
    -1.8     -4.7     -9.1     11.6     -0.1     -3.3
     5.5      0.2      7.4     -0.1     10.8      2.1
     9.3      6.4      5.3     -3.3      2.1     14.0
```

With the atoms clamped it is:

```
   115.1     30.5     30.5      0.1      1.8      3.8
    30.5    107.4     34.0     -9.3     -0.2      1.4
    30.5     34.0    114.6      3.4      4.4      0.8
     0.1     -9.3      3.4     31.1      0.8     -0.5
     1.8     -0.2      4.4      0.8     27.2     -0.1
     3.8      1.4      0.8     -0.5     -0.1     27.8
```

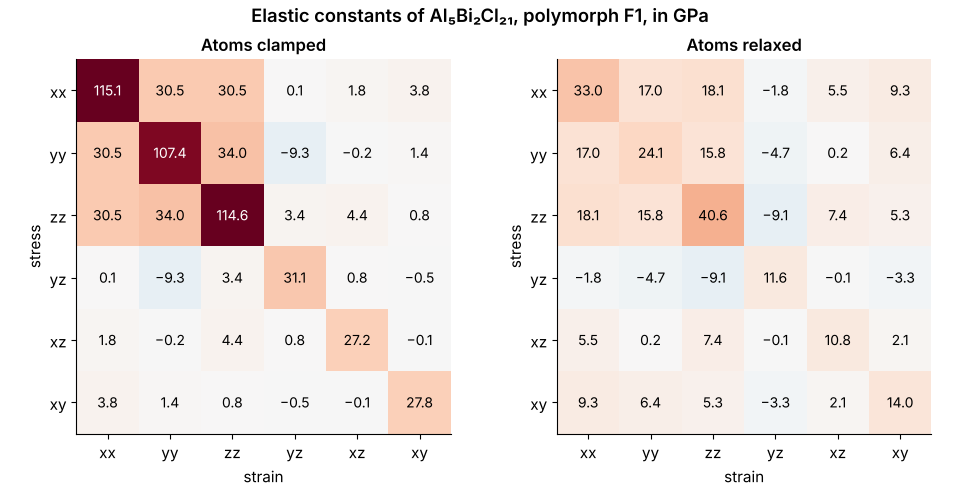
The elastic constants of polymorph F1 in GPa, with the atoms carried along by the strain (left) and after they relax (right). The atoms' own relaxation lowers the six diagonal constants by 50 to 78%.

The error bar of a constant is taken as the root of the summed squares of the fit's scatter, the change with the mesh and the change with the size of the strain, which is √(0.05² + 0.10² + 0.13²) = 0.17 GPa. A constant with an index of 1, 2 or 3 also has the noise in the pressure, which makes √(0.17² + 0.13²) = 0.22 GPa. It covers those alone, as far as the runs here test them. It leaves out the cutoff, the Fourier grids, the limit on forces, the stress left in the unstrained cell, the functional's error and the effect of temperature.

A crystal is mechanically stable if every strain costs energy, which needs all six eigenvalues to be positive in Kelvin's form, where each shear's row and column is multiplied by √2. They are 8.2, 9.7, 20.7, 24.8, 27.0 and 80.1 GPa. It is mechanically stable, since the tensor's least eigenvalue is 8.2 GPa, for a strain in the proportions ε₁ = −0.68, ε₂ = 1, ε₃ = −0.25, ε₄ = 0.17, ε₅ = 0.79. This tests uniform strains only. The atoms relax within each strained cell's own size and symmetry, so an unstable vibration need not show.

### A polycrystal's moduli

The compliance is the tensor's inverse. In 1/TPa it is:

```
   63.59   -33.52   -13.49   -20.88   -18.11   -23.86
  -33.52    81.62   -18.76    10.01    30.17   -10.06
  -13.49   -18.76    48.57    31.28   -27.66    10.58
  -20.88    10.01    31.28   119.46   -15.61    28.12
  -18.11    30.17   -27.66   -15.61   122.47   -13.38
  -23.86   -10.06    10.58    28.12   -13.38    96.42
```

Voigt's bound gives every grain the same strain. With A = C₁₁ + C₂₂ + C₃₃ = 97.7, B = C₁₂ + C₁₃ + C₂₃ = 50.9 and D = C₄₄ + C₅₅ + C₆₆ = 36.4 GPa, the bulk modulus is (A + 2B)/9 = 22.2 GPa and the shear modulus (A − B + 3D)/15 = 10.4 GPa. Reuss's bound gives every grain the same stress. The same sums of the compliance are A′ = 193.78, B′ = -65.77 and D′ = 338.35 per TPa, so the bulk modulus is 1/(A′ + 2B′) = 16.1 GPa and the shear modulus 15/(4A′ − 4B′ + 3D′) = 7.3 GPa.

Hill's means of the two bounds are K = 19.1 GPa and G = 8.9 GPa. Young's modulus is then 9KG/(3K + G) = 23.0 GPa, and Poisson's ratio (3K − 2G)/(6K + 2G) = 0.299. The universal index of anisotropy comes from the ratios of the bounds, as 5 × 10.406/7.305 + 22.157/16.069 − 6 = 2.50, where an isotropic solid has 0. The bounds are so far apart that the means are only a rough guide.

Pugh's ratio K/G is 2.16. The larger it is, the more easily the crystal shears for its resistance to compression.

### How it depends on direction

Written with four indices, C_ijkl is the entry of Voigt's matrix, and S_ijkl is that of the compliance above, halved for each of its two pairs of indices that is a shear. Along a unit vector n, Young's modulus is 1/(S_ijkl n_i n_j n_k n_l), and the linear compressibility, by which a pressure shortens that direction, is S_ijkk n_i n_j. The shear modulus and Poisson's ratio also depend on a second direction at right angles, so the table has their ranges. The squares of the three sound speeds are the eigenvalues of C_ijkl n_j n_l over the density. The directions are those of the conventional cell.

| direction | Young's modulus (GPa) | linear compressibility (1/TPa) | shear modulus (GPa) | Poisson's ratio | sound speeds (km/s) |
| --- | --- | --- | --- | --- | --- |
| [1 0 0] | 15.7 | 16.56 | 7.8 to 11.0 | 0.14 to 0.60 | 1.75, 1.81, 3.49 |
| [0 1 0] | 14.5 | 23.10 | 8.8 to 9.1 | 0.16 to 0.51 | 1.64, 1.85, 3.51 |
| [0 0 1] | 19.7 | 17.06 | 7.7 to 9.2 | 0.20 to 0.47 | 1.55, 1.87, 3.74 |
| [1 1 0] | 39.9 | 10.27 | 4.2 to 12.3 | 0.10 to 0.49 | 1.17, 1.99, 4.13 |
| [1 −1 0] | 15.8 | 36.03 | 4.8 to 7.4 | 0.07 to 0.36 | 1.33, 1.92, 2.57 |
| [1 0 1] | 37.1 | 8.92 | 4.8 to 13.4 | 0.15 to 0.52 | 1.25, 2.08, 4.09 |
| [1 0 −1] | 13.5 | 24.94 | 6.9 to 13.0 | 0.12 to 0.55 | 1.70, 1.96, 3.08 |
| [0 1 1] | 14.2 | 27.23 | 6.7 to 11.8 | 0.10 to 0.51 | 1.71, 1.86, 3.19 |
| [0 1 −1] | 38.6 | 11.12 | 4.4 to 12.8 | 0.07 to 0.50 | 1.19, 2.03, 4.10 |
| [1 1 1] | 27.3 | 13.33 | 5.3 to 11.4 | 0.26 to 0.38 | 1.32, 1.99, 3.97 |
| [1 1 −1] | 25.3 | 12.43 | 5.3 to 11.8 | 0.33 to 0.36 | 1.34, 2.03, 3.94 |
| [1 −1 1] | 25.1 | 12.82 | 6.2 to 10.1 | 0.26 to 0.42 | 1.43, 1.91, 3.93 |
| [1 −1 −1] | 16.7 | 39.21 | 4.5 to 6.7 | 0.05 to 0.30 | 1.30, 1.76, 2.55 |

Over all directions, given as Cartesian unit vectors, Young's modulus runs from 12.1 GPa along (-0.02, 0.99, 0.12) to 40.1 GPa along (0.80, 0.59, 0.12), and the linear compressibility runs from 8.50 per TPa along (0.79, 0.16, 0.59) to 42.49 per TPa along (-0.48, 0.76, 0.44). The shear modulus runs from 4.1 to 13.5 GPa, and Poisson's ratio from 0.03 to 0.60.

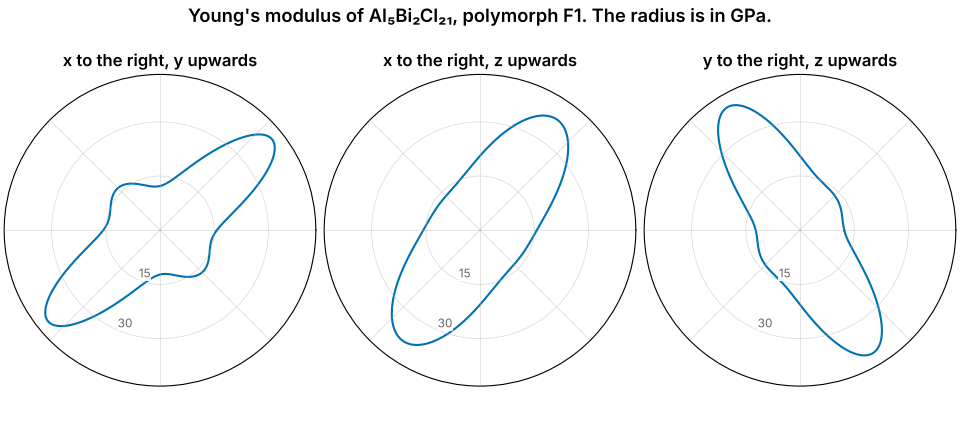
Young's modulus of polymorph F1 along each direction in the three Cartesian planes. An isotropic solid would give three equal circles. Over all directions, in these planes or not, it runs from 12.1 to 40.1 GPa.

### Sound and the Debye temperature

With the standard atomic masses, the cell's 2594.64 u in 1381.70 Å³ make a density ρ of 3.118 g/cm³. In a polycrystal the longitudinal speed is √((K + 4G/3)/ρ) = 3.149 km/s and the transverse √(G/ρ) = 1.685 km/s. With these as v_l and v_t, Debye's mean speed is v = [(2/v_t³ + 1/v_l³)/3]^(−1/3) = 1.882 km/s. Averaging the single crystal's own 1/v³ over directions gives 1.780 km/s instead. With 56 atoms in the cell, Debye's wave number is k_D = (6π² N/V)^(1/3) = 1.3389 per Å, and the Debye temperature is ħ k_D v/k_B = 192 K. It governs the lattice's heat capacity at low temperatures, and ignores the optical branches.

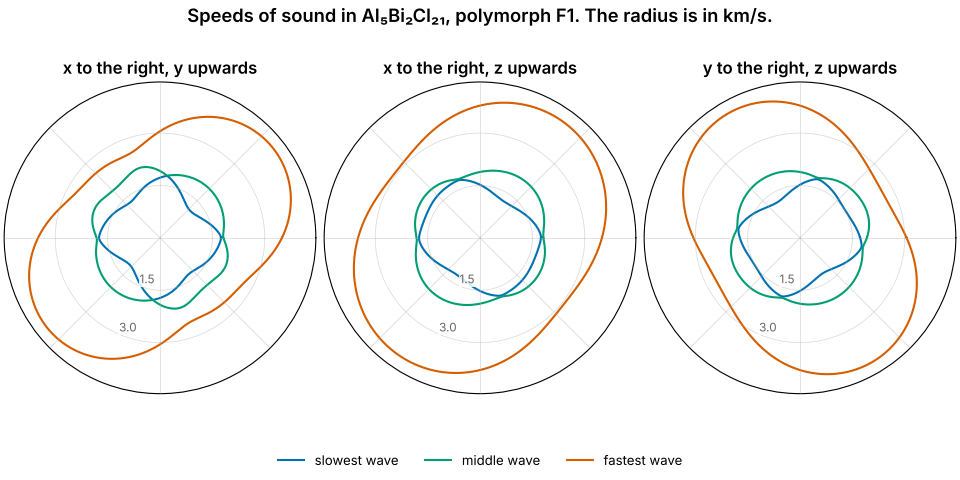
The phase speeds of the three sound waves of polymorph F1 along each direction in the three Cartesian planes. In these planes the slowest falls to 1.16 km/s, and the fastest reaches 4.13 km/s.

For error bars, the working above was repeated on 1,000 tensors. In each, every independent constant was shifted by a Gaussian draw with a standard deviation of 0.17 GPa. The noise in the pressure, 0.13 GPa, was drawn once for all the constants whose indices are both at most 3, and separately for each that has one such index. Half the range that holds the middle 68% of the results gives K = 19.1 ± 0.2 GPa, G = 8.9 ± 0.1 GPa, a Young's modulus of 23.0 ± 0.2 GPa, a Poisson's ratio of 0.299 ± 0.002, a longitudinal speed of 3.15 ± 0.01 km/s, a transverse speed of 1.69 ± 0.01 km/s and a Debye temperature of 192 ± 1 K. These leave out the uncertainty of Hill's mean itself, which the bounds put within ±3.0 GPa for K and ±1.6 GPa for G.

### Films

A film that is held to a substrate has an equal strain e in its plane and no stress on its faces. Its energy per volume is M e², where M is the plane's biaxial modulus, and its strain along the normal is proportional to e. The tensor gives these for the low-index planes:

| plane | biaxial modulus (GPa) | normal strain over e | energy at a misfit of 2% (meV/atom) |
| --- | --- | --- | --- |
| (1 0 0) | 30.6 | -1.02 | 1.9 |
| (0 1 0) | 30.2 | -1.17 | 1.9 |
| (0 0 1) | 31.4 | -0.87 | 1.9 |
| (1 1 0) | 32.7 | -0.60 | 2.0 |
| (1 0 1) | 28.7 | -0.83 | 1.8 |
| (1 0 −1) | 34.1 | -1.08 | 2.1 |
| (1 −1 0) | 41.2 | -0.95 | 2.5 |
| (0 1 1) | 35.7 | -1.08 | 2.2 |
| (0 1 −1) | 31.9 | -0.77 | 2.0 |
| (1 1 1) | 31.7 | -0.65 | 2.0 |
| (1 1 −1) | 30.5 | -0.81 | 1.9 |
| (1 −1 1) | 31.1 | -0.99 | 1.9 |
| (1 −1 −1) | 77.2 | -0.44 | 4.8 |

### How far to trust it

These are the constants of a perfect crystal at 0 K without vibrations. Warming usually softens a crystal, and pores soften a polycrystal much more. No error bar here covers the functional's own error. The cell has no centre of inversion, so a strain may polarise it. These constants are at zero electric field, and the sound speeds leave out the stiffening that such a polarisation would bring.

## Compression and biaxial strain of Al5Bi2Cl21, polymorph F1

The elastic constants hold for small strains. These calculations go further, to see how the crystal stiffens under pressure, which of its bonds give way, and what it would cost to hold it to a substrate. They also follow its gap.

This polymorph has several orderings, and the values are for one of them: F1-1, 56 atoms in P1, standing for 50% of the weight at 300 K.

### The set-up

The settings and the unstrained structure are those of the elastic constants: VASP with plane waves up to 600 eV and r²SCAN+rVV10, in a cell of 56 atoms with a 2×2×2 k-mesh. There is no spin polarisation or spin–orbit coupling. Normal stresses first have the finite basis's offset taken off, which the strained cells put at 0.032 GPa, with tension positive, times the unstrained volume over the cell's own. The unstrained cell keeps a stress of -0.013 -0.014 -0.014 0.000 -0.001 0.000 GPa, with tension positive and in the order xx, yy, zz, yz, xz, xy. All pressures, stresses and energies here are counted from the unstrained cell's. A gap is the least over the k-mesh and the two k-points at which an earlier k-mesh had its band edges, so an edge that moved elsewhere, or to another k-point that was equivalent before the strain, would be missed. The k-points are in the calculated cell's reciprocal vectors. A relaxation starts from a guess in the open learned potential PET-OMat, as far as that stays near the start, and DFT takes it to forces under 10 meV/Å, or 20 after eight points. One that doesn't get there may end by repeating its best geometry. For each point the listings have VASP's last cycle, its energy in eV and its stress, and then the largest force. The stress is in kbar, in the order xx, yy, zz, xy, yz, zx, and is positive in compression, so a tenth of the mean of the first three is a pressure in GPa. The unstrained cell's last point was:

```
DAV:   5    -0.631186251277E+03    0.16989E-08   -0.68571E-08  2400   0.118E-03
   1 F= -.63118625E+03 E0= -.63118625E+03  d E =-.102999E-54
  in kB      -0.19478    -0.18304    -0.18822     0.00081     0.00103     0.00607
```

The levels, in eV, are:

```
on the mesh  k = 0.0000 0.5000 0.0000  highest filled 0.8806  lowest empty 4.9987
on the mesh  k = 0.5000 0.5000 0.5000  highest filled 0.7955  lowest empty 4.9167
at an edge   k = 0.0000 0.3333 0.5000  highest filled 0.8760  lowest empty 5.0129
at an edge   k = -0.3333 0.3333 0.5000  highest filled 0.8136  lowest empty 4.9303
```

The gap is 4.9167 − 0.8806 = 4.0361 eV.

### Under pressure

At each pressure the cell and the atoms relax to the least enthalpy, E + PV. The cell keeps its atoms and whatever symmetry it has, so a transition that needs a larger or less symmetric one would not show. Space groups are those found within 0.01 Å.

At a target of 0.75 GPa the points were:

```
point 1
DAV:  14    -0.631090448746E+03   -0.15613E-05   -0.23470E-06  3045   0.800E-03
   1 F= -.63109045E+03 E0= -.63109045E+03  d E =-.245137E-80
  in kB       6.49256     6.47711     6.48788     0.04289    -0.03167     0.02731
  largest force 12.0 meV/Å
point 2
DAV:   9    -0.631065478719E+03    0.51645E-06   -0.16375E-06  2775   0.746E-03
   1 F= -.63106548E+03 E0= -.63106548E+03  d E =-.115221E-63
  in kB       7.33494     7.31149     7.34925     0.02501    -0.02677     0.03571
  largest force 3.8 meV/Å
```

The last point's cell, positions and forces are:

```
  volume of cell :     1328.49
      direct lattice vectors                 reciprocal lattice vectors
    10.024192287  0.069917657  0.050278933     0.099939655 -0.025783292 -0.000231006
     2.650200512 10.272981329 -0.048270868    -0.000662794  0.097497560 -0.003437391
     0.147661527  0.456582189 12.921946493    -0.000391338  0.000464531  0.077375780

 POSITION                                       TOTAL-FORCE (eV/Angst)
 -----------------------------------------------------------------------------------
      5.25403      9.75096      4.20523        -0.000597     -0.000427     -0.000597
      2.65602      3.89559     10.56370         0.000059     -0.000090      0.000454
      7.77670      1.02182      8.84223         0.000007      0.000028      0.000124
      2.71589      5.66442      7.67949         0.000126      0.000580     -0.000508
      4.82082      3.90107      0.09314        -0.000492      0.000329      0.000161
      5.14625      7.98276      7.09045         0.000285     -0.000015     -0.000315
      7.87641      2.76563      5.89463        -0.000029     -0.000265      0.000100
      7.48095      6.63033     12.67837        -0.000027      0.000591      0.000473
     10.20858      1.66426     11.18305        -0.000044     -0.000242      0.000421
     10.31461      5.12081      5.43087         0.000375      0.000221     -0.000390
     10.42694      4.58275      3.16102         0.001903     -0.002550     -0.001162
      9.99365      1.96257      0.45515        -0.000303      0.002320      0.000100
      2.70204      1.76164      3.78001        -0.000347      0.001721      0.000034
      8.02465      2.17773      3.66361         0.003082     -0.001196     -0.001316
      7.14319      3.89471      0.15181         0.000543     -0.001308      0.000273
      2.67485      4.49909     12.80930        -0.001523      0.001248      0.001190
      2.81546      3.43294      8.30249         0.000792     -0.002532     -0.001514
      5.21528     10.21610      6.47683         0.000367      0.002867      0.001990
      5.46621      1.05465      8.86760        -0.001415      0.000690     -0.000123
     10.10196      1.00000      8.96376         0.001445     -0.000904     -0.001382
     10.20398      2.87212      5.97056         0.001471     -0.001381      0.000305
      5.55491      2.82833      5.70706        -0.001088      0.000788      0.000934
      4.80070      1.64173      0.50593        -0.001358     -0.001421     -0.001010
      7.50879      8.91960     12.33985        -0.000355      0.001640      0.000269
      9.94432      9.73524      1.54567         0.000306      0.000128     -0.001497
      5.28009      9.29444      1.93031        -0.000428     -0.000691     -0.001055
      2.51715      1.61975     11.04331         0.001469     -0.001468     -0.000605
      7.88214      1.66741     11.06925        -0.001855      0.000319      0.000720
      7.86952      0.53947      6.56781         0.000089     -0.002151     -0.000406
     10.22611      7.38816      4.96037         0.000916      0.001537      0.001820
      2.82698      7.91278      7.13072        -0.000925      0.001446      0.000097
      7.47097      7.86935      7.12735         0.001721     -0.000672     -0.000349
      7.57966      9.62845      4.18157         0.001515     -0.001223     -0.000365
      2.95190      9.88121      4.21840        -0.000010     -0.000214      0.002556
      2.91705      9.65588     11.79298         0.000326     -0.001770      0.000065
      2.60794      6.13495      9.94570        -0.000457      0.002117      0.001609
      5.17176      6.64102     12.58053        -0.002338      0.001943     -0.000203
      9.80588      6.53852     12.73232         0.001124     -0.000546     -0.000521
     10.44450      9.03504      9.33618         0.000513     -0.001935      0.000243
      5.09146      8.64055      9.31001        -0.001025      0.000236      0.001096
      5.18983      7.51066      4.80408         0.000462     -0.002971     -0.001200
      4.66970      4.34907      2.38021        -0.002221      0.002550      0.001694
      7.98953      5.02936      5.40777        -0.001162      0.001193      0.000268
      2.60680      5.02588      5.45332         0.002108     -0.000823     -0.001260
      2.50826      7.05494      1.83954        -0.000950      0.000529     -0.000075
      7.24089      6.53466      2.05517        -0.002465      0.000133      0.001102
      7.66339      6.17355     10.39782         0.000189     -0.002102     -0.000957
      7.72373      3.25300      8.16015        -0.000366      0.001863      0.001050
     10.36349      3.89219     10.56693        -0.001032      0.001152     -0.000746
      4.95872      3.88593     10.73913         0.001424     -0.000298     -0.001388
      5.03671      5.73828      7.61269         0.001718     -0.001098      0.000252
     10.41269      5.73529      7.66469        -0.001375      0.000751      0.001474
      7.76051      8.74936      9.62320         0.000367      0.000613     -0.000240
      5.31423      1.86383      3.20341        -0.000866     -0.000055     -0.000112
      9.87307      7.04870      2.30099         0.000993      0.001021     -0.001402
      2.64945      9.71176      1.51920        -0.000639     -0.000206     -0.000177
 -----------------------------------------------------------------------------------
    total drift:                                0.000761     -0.001807     -0.001192
```

The levels, in eV, are:

```
on the mesh  k = 0.0000 0.5000 0.0000  highest filled 1.2852  lowest empty 5.3593
on the mesh  k = 0.5000 0.5000 0.5000  highest filled 1.1886  lowest empty 5.3086
at an edge   k = 0.0000 0.3333 0.5000  highest filled 1.2785  lowest empty 5.3833
at an edge   k = -0.3333 0.3333 0.5000  highest filled 1.2110  lowest empty 5.3147
```

The gap is 5.3086 − 1.2852 = 4.0234 eV.

At a target of 1.50 GPa the points were:

```
point 1
DAV:  15    -0.630851902410E+03    0.10182E-05   -0.76987E-06  3840   0.801E-03
   1 F= -.63085190E+03 E0= -.63085190E+03  d E =-.479157E-72
  in kB      13.62135    13.57539    13.58883     0.01233    -0.01956     0.01642
  largest force 20.1 meV/Å
point 2
DAV:   8    -0.630793447894E+03   -0.87100E-06   -0.60007E-06  3600   0.776E-03
   1 F= -.63079345E+03 E0= -.63079345E+03  d E =-.272905E-64
  in kB      14.73768    14.73017    14.74812     0.00630    -0.02084     0.03766
  largest force 3.3 meV/Å
```

The last point's cell, positions and forces are:

```
  volume of cell :     1289.55
      direct lattice vectors                 reciprocal lattice vectors
     9.944711244  0.106851211  0.083132388     0.100846576 -0.026529728 -0.000665704
     2.667891467 10.143244533 -0.074800680    -0.001035926  0.098837288 -0.003114329
     0.191393352  0.405897495 12.818021631    -0.000660094  0.000748834  0.078001303

 POSITION                                       TOTAL-FORCE (eV/Angst)
 -----------------------------------------------------------------------------------
      5.27767      9.61108      4.16227         0.000176     -0.000655     -0.000978
      2.67644      3.81550     10.46973        -0.000025     -0.000378      0.000462
      7.74244      1.00169      8.78542        -0.000323      0.001235      0.000361
      2.74811      5.56921      7.60466        -0.000081      0.000317     -0.000609
      4.77304      3.87538      0.09521         0.000306      0.000660      0.000316
      5.17722      7.86497      7.03622         0.000816     -0.001195     -0.000701
      7.85243      2.73424      5.85041        -0.000094     -0.000621     -0.000014
      7.48292      6.51973     12.59351        -0.000110      0.000405      0.000547
     10.15876      1.63472     11.12305         0.000108     -0.000009      0.000072
     10.28682      5.07568      5.39507         0.000326     -0.000497     -0.000455
     10.39475      4.55077      3.12705        -0.000198     -0.001426     -0.000935
      9.91617      2.01901      0.48101         0.000806      0.000567      0.000520
      2.70968      1.73960      3.74700         0.001293      0.000943     -0.000596
      8.02183      2.15887      3.61799         0.001644      0.000993     -0.000264
      7.09002      3.84047      0.16932         0.000258      0.000660     -0.000865
      2.68122      4.42605     12.70922        -0.000033     -0.000299      0.000360
      2.83642      3.34046      8.21544        -0.000136     -0.001317     -0.000436
      5.26593     10.09518      6.42657         0.000150      0.001254      0.001024
      5.43820      1.04683      8.78474        -0.001188     -0.000696      0.000138
     10.06084      0.97012      8.90826         0.000171      0.000892     -0.000005
     10.17445      2.83268      5.93865         0.000057     -0.000074      0.000720
      5.53961      2.78901      5.65414        -0.001470     -0.000802     -0.000718
      4.72244      1.61580      0.48302        -0.001443     -0.001150     -0.000703
      7.52574      8.80589     12.27732         0.000419      0.001504     -0.001912
      9.87983      9.68153      1.47174         0.000152     -0.000311     -0.000016
      5.27834      9.16387      1.89060        -0.001043     -0.000382     -0.000487
      2.54449      1.54374     10.95335         0.001115     -0.000544      0.000187
      7.83546      1.63676     11.00940        -0.001429     -0.000699      0.000096
      7.83022      0.51077      6.51906         0.000073     -0.000935      0.000593
     10.21897      7.34353      4.94979         0.000694      0.000721      0.000812
      2.86266      7.80896      7.05477        -0.000181     -0.000072     -0.000165
      7.49628      7.76036      7.07839         0.000887     -0.000302      0.000390
      7.60299      9.47600      4.12718         0.000518     -0.000168      0.001372
      2.98530      9.72704      4.21059         0.000130     -0.000375      0.000692
      2.95470      9.47394     11.69958        -0.000492     -0.001474      0.000325
      2.63097      6.05074      9.86379         0.000034      0.001563      0.000646
      5.17828      6.55689     12.48205        -0.000724      0.000679     -0.000432
      9.80349      6.43836     12.64377         0.001115      0.000684      0.000243
     10.42907      8.89291      9.27183        -0.000141     -0.001158      0.000626
      5.09598      8.50522      9.25255        -0.000682     -0.000081     -0.000056
      5.22151      7.37619      4.75834        -0.000636     -0.001463     -0.000757
      4.62664      4.31117      2.37849         0.001631      0.000122      0.002260
      7.96409      4.99053      5.35418        -0.000765      0.000465      0.000949
      2.65301      4.93868      5.38120         0.000969     -0.000455     -0.000580
      2.51160      6.97739      1.82782        -0.001361      0.000482     -0.000502
      7.19102      6.43710      2.07289        -0.000922     -0.001199      0.000022
      7.66137      6.06344     10.31804        -0.000028     -0.000742     -0.000847
      7.70115      3.23045      8.10930        -0.000259      0.000734      0.000523
     10.31071      3.85084     10.48676        -0.000340      0.000256     -0.000621
      4.97360      3.81984     10.64078         0.001292     -0.000058     -0.000985
      5.06613      5.62778      7.55990         0.000801      0.000054      0.000181
     10.36921      5.67739      7.62669        -0.001161      0.000525      0.001205
      7.75673      8.63995      9.56716         0.001095      0.001169     -0.000183
      5.31649      1.82538      3.15016        -0.000145     -0.001049     -0.000135
      9.80264      7.01676      2.30467        -0.001156      0.003065     -0.000074
      2.65911      9.62733      1.51665        -0.000473      0.000639     -0.000611
 -----------------------------------------------------------------------------------
    total drift:                                0.000241     -0.000940      0.000023
```

The levels, in eV, are:

```
on the mesh  k = 0.0000 0.5000 0.0000  highest filled 1.6064  lowest empty 5.6454
on the mesh  k = 0.5000 0.5000 0.5000  highest filled 1.5005  lowest empty 5.6226
at an edge   k = 0.0000 0.3333 0.5000  highest filled 1.5973  lowest empty 5.6761
at an edge   k = -0.3333 0.3333 0.5000  highest filled 1.5263  lowest empty 5.6241
```

The gap is 5.6226 − 1.6064 = 4.0162 eV.

At a target of 3.00 GPa the points were:

```
point 1
DAV:  26    -0.630097015961E+03    0.10150E-04   -0.50157E-05  3825   0.169E-02
   1 F= -.63009702E+03 E0= -.63009702E+03  d E =-.413076E-53
  in kB      28.81479    28.81558    28.71390    -0.16584     0.11861    -0.06391
  largest force 32.4 meV/Å
point 2
DAV:   8    -0.630052273422E+03    0.26963E-05   -0.24385E-05  5400   0.137E-02
   1 F= -.63005227E+03 E0= -.63005227E+03  d E =-.666023E-42
  in kB      28.91395    28.97591    28.93850    -0.01070    -0.02818     0.03807
  largest force 10.8 meV/Å
point 3
DAV:   9    -0.629977045344E+03   -0.16124E-05   -0.18093E-06  2760   0.823E-03
   1 F= -.62997705E+03 E0= -.62997705E+03  d E =-.262097E-38
  in kB      30.01576    30.06247    30.05308     0.03825    -0.03647     0.03265
  largest force 11.2 meV/Å
point 4
DAV:  10    -0.629993366929E+03   -0.32109E-07   -0.19881E-06  2685   0.412E-03
   1 F= -.62999337E+03 E0= -.62999337E+03  d E =-.212547E-40
  in kB      29.73761    29.74274    29.75606     0.01730    -0.00638     0.01229
  largest force 4.1 meV/Å
```

The last point's cell, positions and forces are:

```
  volume of cell :     1231.68
      direct lattice vectors                 reciprocal lattice vectors
     9.815772386  0.145120856  0.129436735     0.102300407 -0.027498802 -0.001289089
     2.674122700  9.953067247 -0.103630630    -0.001454949  0.100834156 -0.002717077
     0.252126105  0.344666185 12.655986896    -0.001058172  0.001106896  0.079004924

 POSITION                                       TOTAL-FORCE (eV/Angst)
 -----------------------------------------------------------------------------------
      5.28863      9.40799      4.10338         0.002598     -0.000013      0.000837
      2.69695      3.70423     10.33021        -0.000201     -0.000654     -0.000454
      7.67723      0.96918      8.70067        -0.000297     -0.000151     -0.000438
      2.77648      5.43298      7.49597         0.000042     -0.000286     -0.000291
      4.69784      3.83727      0.10001         0.001250     -0.000418      0.000423
      5.19924      7.69290      6.95511         0.000661      0.000487     -0.000372
      7.79678      2.67965      5.79088        -0.000072     -0.000485     -0.001631
      7.47269      6.36577     12.45478        -0.000745     -0.000668     -0.000650
     10.06850      1.58147     11.02884         0.000224      0.000185     -0.001184
     10.22107      4.99645      5.34088        -0.000740     -0.000177      0.000088
     10.32036      4.48896      3.07855         0.000428      0.001395     -0.000102
      9.79343      2.07926      0.51917         0.000984      0.000446     -0.001271
      2.70608      1.70873      3.69194         0.000886      0.001400     -0.000616
      8.00101      2.11678      3.55712         0.000062      0.001745      0.001437
      7.00394      3.75770      0.19588        -0.000319     -0.000068     -0.000388
      2.68452      4.32684     12.55843        -0.000664      0.000385     -0.000728
      2.84973      3.21040      8.08671        -0.000229      0.001125      0.000811
      5.31589      9.91940      6.35423         0.000318     -0.001158     -0.000036
      5.38412      1.03766      8.65734         0.000606      0.000182     -0.000284
      9.98359      0.92562      8.82003        -0.000120      0.000375      0.000637
     10.10847      2.76477      5.89506         0.000127      0.000518      0.000290
      5.49789      2.72507      5.58169         0.000178     -0.000372     -0.000968
      4.60176      1.58036      0.45755        -0.002057      0.000820     -0.002376
      7.53305      8.64560     12.17150        -0.000476     -0.000887     -0.000177
      9.76938      9.58128      1.36711        -0.002024      0.000748     -0.001996
      5.25630      8.97340      1.84086        -0.000024     -0.001315     -0.001483
      2.57874      1.43941     10.81671        -0.001209      0.001280      0.000966
      7.74994      1.58280     10.91756         0.001564      0.000229      0.000414
      7.74976      0.46339      6.44927         0.000235      0.001244      0.000722
     10.18287      7.26135      4.93259         0.001272     -0.001653      0.001101
      2.89304      7.65761      6.94565         0.000547     -0.000868     -0.000314
      7.50765      7.60271      7.00087        -0.000569     -0.000284     -0.000964
      7.61371      9.26153      4.05507        -0.002093     -0.000035      0.000575
      3.01368      9.49932      4.20288        -0.000340     -0.000788      0.000407
      2.98626      9.21712     11.56464        -0.000169      0.000630      0.001130
      2.65083      5.93154      9.74363         0.000476     -0.000921     -0.000747
      5.17594      6.44235     12.32475        -0.000112     -0.000694     -0.000003
      9.78365      6.30822     12.49850         0.000684     -0.000688      0.000624
     10.37344      8.68306      9.18421         0.001321      0.000312      0.000098
      5.07449      8.30351      9.16501        -0.000311     -0.000499      0.000584
      5.24203      7.18181      4.69219        -0.000315      0.000734      0.000766
      4.55849      4.26245      2.37584        -0.000547      0.000174     -0.001103
      7.90303      4.92070      5.27423         0.001396      0.000214     -0.000287
      2.70541      4.81583      5.27723        -0.000113     -0.000224      0.000532
      2.50998      6.86285      1.81751         0.000907     -0.001791     -0.000794
      7.10656      6.29083      2.09113        -0.001688     -0.001776     -0.000168
      7.64006      5.90834     10.18992        -0.000697      0.000377      0.000816
      7.65303      3.19304      8.03618         0.001142     -0.000751     -0.000497
     10.21283      3.78064     10.36878         0.000730      0.000392     -0.000084
      4.98551      3.73033     10.49106        -0.001057      0.000592      0.000514
      5.08886      5.46839      7.48076        -0.000947     -0.000443      0.000281
     10.27655      5.57963      7.56958         0.001404     -0.000908     -0.000311
      7.71937      8.48548      9.47795         0.000220      0.000257      0.004008
      5.30388      1.77978      3.07306         0.002107     -0.002604      0.001198
      9.68237      6.95813      2.31136        -0.003120      0.002606      0.000080
      2.65720      9.50429      1.52536        -0.001108      0.002728      0.001376
 -----------------------------------------------------------------------------------
    total drift:                               -0.001116      0.001579      0.000517
```

The levels, in eV, are:

```
on the mesh  k = 0.0000 0.5000 0.0000  highest filled 2.1306  lowest empty 6.1170
at an edge   k = 0.0000 0.3333 0.5000  highest filled 2.1182  lowest empty 6.1603
at an edge   k = -0.3333 0.3333 0.5000  highest filled 2.0428  lowest empty 6.1324
```

The gap is 6.1170 − 2.1306 = 3.9864 eV.

Together, the points are:

| pressure (GPa) | volume (Å³/atom) | energy (meV/atom) | a, b, c (Å) | space group | gap (eV) | Al–Cl (Å) | Bi–Cl (Å) |
| --- | --- | --- | --- | --- | --- | --- | --- |
| 0.000 | 24.673 | 0.00 | 10.1335, 10.7646, 13.0696 | P1 | 4.036 | 2.3277 | 2.7166 |
| 0.753 | 23.723 | 2.16 | 10.0246, 10.6094, 12.9309 | P1 | 4.023 | 2.3218 | 2.7089 |
| 1.495 | 23.028 | 7.01 | 9.9456, 10.4885, 12.8259 | P1 | 4.016 | 2.3166 | 2.7025 |
| 2.997 | 21.994 | 21.30 | 9.8177, 10.3066, 12.6632 | P1 | 3.986 | 2.3072 | 2.6907 |

By 3.00 GPa the crystal's lengths have changed by -3.76% on average, and its mean bond lengths by -0.88% for Al–Cl and -0.96% for Bi–Cl. The columns of bonds follow the same pairs of atoms at every pressure, those that at rest are within 1.2 times an atom's nearest distance and under 1 Å longer than the sum of the covalent radii, or else under 1.1 times that sum, counting only a cation's distances to anions. No kind of bond shortens nearly as much as the cell, so the volume is lost largely by bending or from the spaces between the polyhedra.

The Birch–Murnaghan equation of third order is P = (3K/2)(x⁷ − x⁵)[1 + (3/4)(K′ − 4)(x² − 1)], with x = (V₀/V)^(1/3). With V₀ held at 24.673 Å³/atom, a fit to 4 points gives K = 16.21 ± 0.03 GPa and K′ = 8.65 ± 0.04, where the error bars are the standard errors of the fit. It returns the pressures 0.000 0.752 1.496 2.997 GPa, and misses none by more than 0.001. A single crystal under pressure has the same stress everywhere, so K should equal Reuss's bound from the elastic tensor, which is 16.1 GPa.

The parabola through the three points nearest to zero pressure gives the gap a slope of -20.5 ± 8.9 meV/GPa. Against the logarithm of the volume the slope, which is the gap's deformation potential, is +0.37 ± 0.22 eV. The error bar is the largest change as further points join the fit.

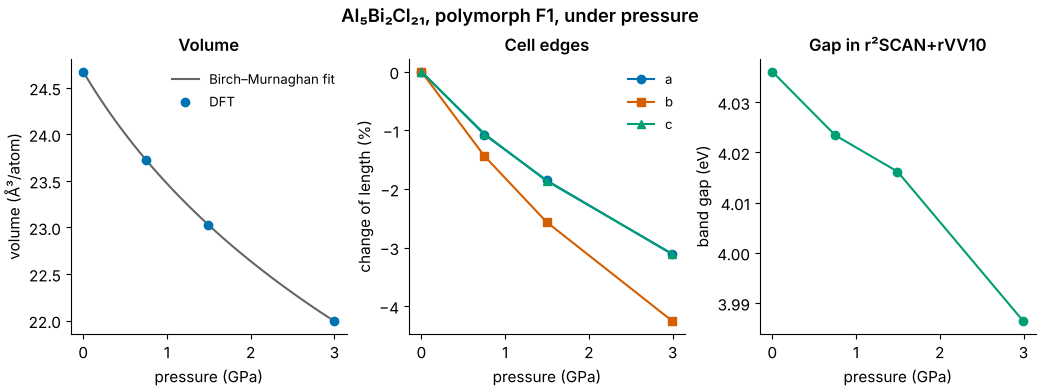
The volume of polymorph F1 against pressure (left), and the change in its cell's edges (middle) and its gap in DFT (right). That is the conventional P1 cell of these runs, whose a, b and c at rest are 10.13, 10.76 and 13.07 Å. At 3.00 GPa the volume is 10.9% smaller than at rest.

### As a strained film

The (0 0 1) planes are the lattice's most widely spaced, with the normal (0.00, 0.00, 1.00), and are the one orientation tried for a film. That plane is stretched or squeezed equally in all directions, as a substrate would hold it, with a positive misfit for a stretch, while the atoms, the thickness and the tilt of the cell's third axis relax. The cell is bulk crystal, with no surface or interface.

At a misfit of -2.0% the points were:

```
point 1
DAV:  14    -0.631062702871E+03   -0.17166E-05   -0.71532E-06  3735   0.838E-03
   1 F= -.63106270E+03 E0= -.63106270E+03  d E =-.339185E-58
  in kB       7.18937     5.81066    -0.88974     2.00895    -0.03035     0.13263
  largest force 15.9 meV/Å
point 2
DAV:   9    -0.631064912178E+03   -0.16362E-05   -0.10557E-05  3765   0.970E-03
   1 F= -.63106491E+03 E0= -.63106491E+03  d E =-.233521E-48
  in kB       7.84559     6.45787    -0.13033     2.06465    -0.02706     0.01903
  largest force 3.9 meV/Å
```

The last point's cell, positions and forces are:

```
  volume of cell :     1348.99
      direct lattice vectors                 reciprocal lattice vectors
     9.930755440  0.005435797 -0.000741292     0.100711094 -0.025189525  0.000429680
     2.559681250 10.234028349  0.004679624    -0.000053789  0.097728496 -0.003956527
     0.077797883  0.537496741 13.275419930     0.000005643 -0.000035856  0.075328603

 POSITION                                       TOTAL-FORCE (eV/Angst)
 -----------------------------------------------------------------------------------
      5.11618      9.71055      4.36036        -0.000475     -0.000416     -0.000652
      2.55807      3.95012     10.85718        -0.001084      0.000911      0.001001
      7.64285      1.03595      9.03177        -0.000280     -0.000079      0.000246
      2.61375      5.67059      7.92327         0.000235      0.000714     -0.000598
      4.74782      3.86056      0.09376         0.000741      0.000093      0.000298
      5.01869      7.99724      7.29674        -0.000221      0.000207     -0.000237
      7.73160      2.72463      6.04407        -0.000042      0.000364     -0.000193
      7.33181      6.67884     13.02680        -0.000226      0.000073      0.000989
     10.01854      1.66617     11.43997         0.000191     -0.000513      0.000976
     10.16740      5.06601      5.56856         0.000180     -0.000204     -0.000911
     10.30467      4.49437      3.29499         0.001703     -0.002135      0.000019
      9.85210      1.88435      0.36275        -0.000807      0.002228      0.000327
      2.60199      1.76246      3.86631        -0.000695      0.001406      0.000676
      7.89957      2.10978      3.81414         0.003133     -0.001771     -0.001418
      7.06308      3.85818      0.16468         0.001735     -0.000584     -0.000212
      2.54806      4.56569     13.11077        -0.002459      0.001728     -0.000013
      2.71908      3.45672      8.59291         0.001526     -0.002405     -0.001294
      5.04097     10.21116      6.63228        -0.000291      0.001731      0.001319
      5.33392      1.07098      9.06163        -0.000834     -0.000011     -0.000409
      9.95508      1.01915      9.19950         0.002402     -0.002003     -0.000897
     10.05480      2.81990      6.12168         0.000689     -0.001289      0.001198
      5.41873      2.80579      5.81891        -0.001465      0.000523      0.000366
      4.72855      1.61724      0.55855         0.000031     -0.001295     -0.001817
      7.34662      8.95831     12.65015         0.000972      0.000599     -0.001688
      9.81428      9.63281      1.65420        -0.000246      0.000783     -0.001899
      5.22278      9.24712      2.08047         0.001641     -0.002131      0.000054
      2.41549      1.67826     11.36377         0.001625     -0.000958     -0.000418
      7.70532      1.68791     11.27543        -0.002372      0.000257     -0.000181
      7.74121      0.51736      6.75581        -0.000044     -0.001467      0.000734
     10.07800      7.31772      5.05314         0.000348      0.001141      0.001497
      2.70379      7.91143      7.33370        -0.000521      0.001343     -0.000555
      7.33798      7.89399      7.38568         0.000742      0.001091      0.001179
      7.44551      9.63239      4.36994         0.001222     -0.002174      0.001519
      2.81270      9.80240      4.29405        -0.000766      0.000559      0.000640
      2.72644      9.68813     12.17339        -0.000898     -0.000588      0.000017
      2.51234      6.17370     10.19223        -0.000863      0.002340      0.000814
      5.02838      6.68210     12.91304        -0.001015      0.001138     -0.001108
      9.64370      6.57768     13.12458         0.002397     -0.001110      0.000270
     10.24094      9.00881      9.58187        -0.000209     -0.001158      0.000448
      4.91682      8.68579      9.51876        -0.002247      0.001209     -0.000700
      5.08941      7.48594      5.00634         0.000833     -0.001969      0.000270
      4.56652      4.34684      2.38399        -0.001537      0.001997      0.000219
      7.84749      4.98867      5.53563        -0.001168      0.000340      0.000073
      2.54121      5.01101      5.68913         0.002735     -0.001814      0.000068
      2.48306      7.01996      1.89512        -0.000005     -0.000896      0.000390
      7.13482      6.51518      2.06005        -0.002858      0.001509      0.000546
      7.52555      6.18432     10.74436         0.001091     -0.001721     -0.001037
      7.57765      3.25015      8.31235        -0.001016      0.002007      0.000431
     10.17710      3.89827     10.81961        -0.002179      0.001775     -0.001320
      4.84837      3.90860     11.07895         0.002291     -0.000935     -0.001301
      4.93069      5.75594      7.85301         0.001307     -0.000901      0.000919
     10.22937      5.68678      7.81463        -0.002258      0.001320      0.001146
      7.56751      8.74060      9.91520         0.000262     -0.000300      0.000326
      5.20811      1.88583      3.28370         0.000197     -0.000247      0.000099
      9.76601      6.94292      2.38012        -0.000423      0.001759     -0.000675
      2.60259      9.67031      1.56612        -0.000724     -0.000071      0.000455
 -----------------------------------------------------------------------------------
    total drift:                               -0.000214     -0.000672      0.000109
```

The levels, in eV, are:

```
on the mesh  k = 0.0000 0.5000 0.0000  highest filled 1.1434  lowest empty 5.1434
on the mesh  k = 0.5000 0.5000 0.5000  highest filled 1.0424  lowest empty 5.1270
at an edge   k = 0.0000 0.3333 0.5000  highest filled 1.1321  lowest empty 5.1659
at an edge   k = -0.3333 0.3333 0.5000  highest filled 1.0601  lowest empty 5.1269
```

The gap is 5.1269 − 1.1434 = 3.9835 eV.

At a misfit of +2.0% the points were:

```
point 1
DAV:  21    -0.631088237257E+03   -0.11173E-05   -0.63757E-07  2760   0.533E-03
   1 F= -.63108824E+03 E0= -.63108824E+03  d E =-.384673E-67
  in kB      -5.40617    -4.36896     0.39101    -2.70842     0.04066    -0.09009
  largest force 15.4 meV/Å
point 2
DAV:   9    -0.631091328834E+03    0.20142E-06   -0.64762E-06  3645   0.834E-03
   1 F= -.63109133E+03 E0= -.63109133E+03  d E =-.133683E-63
  in kB      -6.16544    -5.01023    -0.20319    -2.61902     0.06965    -0.03320
  largest force 3.3 meV/Å
```

The last point's cell, positions and forces are:

```
  volume of cell :     1410.42
      direct lattice vectors                 reciprocal lattice vectors
    10.336090645  0.005673278  0.017672544     0.096761344 -0.024201270  0.000185344
     2.664175944 10.651703643 -0.024217699    -0.000045053  0.093884349 -0.003789153
     0.104796055  0.517108947 12.811232208    -0.000133563  0.000210859  0.078049086

 POSITION                                       TOTAL-FORCE (eV/Angst)
 -----------------------------------------------------------------------------------
      5.30836     10.15836      4.16027        -0.000020     -0.000029      0.000417
      2.69688      4.04648     10.48797        -0.000353      0.000072      0.000351
      8.00969      1.03414      8.79143         0.000381      0.000079      0.000081
      2.71857      5.91198      7.61726         0.000115     -0.000789      0.000173
      5.00378      4.00062      0.08564        -0.000569      0.000066      0.000125
      5.17884      8.27484      7.01553        -0.000157      0.000010      0.000022
      8.08623      2.86456      5.86131        -0.000147     -0.000416      0.000140
      7.61331      6.85566     12.52510        -0.000073      0.000335     -0.000222
     10.54373      1.70300     11.06101         0.000305      0.000468     -0.000837
     10.52920      5.27034      5.38341         0.000089     -0.000470      0.000047
     10.61687      4.74336      3.11160        -0.000467      0.000265     -0.000555
     10.36965      1.85499      0.47810         0.001741     -0.002629      0.000929
      2.78999      1.81510      3.77358         0.000512      0.000257     -0.000481
      8.16309      2.26744      3.63241        -0.002089      0.001012      0.000808
      7.34015      4.04920      0.09030        -0.000770      0.000033     -0.000455
      2.78235      4.62230     12.73979         0.001803     -0.001295     -0.000442
      2.83944      3.65551      8.21185        -0.000703      0.001841      0.001158
      5.25484     10.53588      6.44789        -0.000122      0.000168      0.000008
      5.68641      1.04116      8.88433         0.000121     -0.000942      0.000949
     10.36268      1.03565      8.85029        -0.001306      0.002010      0.000802
     10.43077      3.00551      5.89754        -0.000792      0.001507     -0.000770
      5.73967      2.93637      5.73196         0.000174      0.000339      0.000506
      5.05160      1.73186      0.52082        -0.000493      0.001148      0.000816
      7.62131      9.16114     12.17089        -0.000338     -0.000456     -0.000201
     10.23448      9.94957      1.60923        -0.000586     -0.000831      0.000899
      5.30050      9.68688      1.88668        -0.001051      0.002068     -0.000926
      2.54937      1.75675     10.92110        -0.001539      0.002017     -0.000660
      8.19773      1.68873     11.00895         0.001748      0.000390      0.000107
      8.09085      0.61553      6.50074        -0.000124      0.001236     -0.000430
     10.38431      7.54589      4.89658         0.000602     -0.000825     -0.000322
      2.84422      8.18939      7.12577         0.000449     -0.001914      0.000871
      7.51503      8.12547      6.98176        -0.000337     -0.000029     -0.001064
      7.63179     10.02373      4.11154        -0.000483      0.002157     -0.000974
      2.99367     10.36697      4.17164         0.000181     -0.000527     -0.000334
      2.98451     10.10887     11.65543         0.001090     -0.000557     -0.000793
      2.63872      6.31147      9.89882         0.000121     -0.001610     -0.001414
      5.28942      6.81643     12.47647        -0.000005     -0.000982      0.000851
      9.95453      6.75575     12.54797        -0.000760      0.000791     -0.001964
     10.66767      9.41140      9.25434        -0.001036      0.000610      0.000127
      5.24149      8.93027      9.23989         0.002144     -0.001485      0.000939
      5.17912      7.89224      4.71539        -0.000834     -0.000146     -0.000710
      4.87160      4.44430      2.37825        -0.000142     -0.000504      0.000261
      8.19673      5.14414      5.42261         0.001370     -0.000761      0.001084
      2.53121      5.28571      5.39185        -0.001817      0.000744      0.000344
      2.48013      7.30941      1.80514         0.000912     -0.000908     -0.000289
      7.46520      6.76600      2.00267         0.001790     -0.000870     -0.000401
      7.78734      6.44491     10.23408        -0.000393      0.001215     -0.000097
      7.94371      3.28814      8.13941         0.001339     -0.001000     -0.000589
     10.69886      3.95703     10.50388         0.002064     -0.001129      0.000738
      5.02223      4.03344     10.62751        -0.001740      0.001162      0.001049
      5.04673      6.00847      7.48969        -0.001902      0.000760     -0.000718
     10.70758      5.90662      7.60982         0.002151     -0.001340     -0.000806
      7.94143      9.03683      9.46487        -0.000431     -0.000566      0.001251
      5.41824      1.94674      3.25014        -0.000236     -0.000844     -0.001084
     10.13743      7.22590      2.21907         0.001051      0.001122      0.000789
      2.63942      9.99341      1.50142        -0.000435     -0.000028      0.000894
 -----------------------------------------------------------------------------------
    total drift:                               -0.001535      0.002104      0.000255
```

The levels, in eV, are:

```
on the mesh  k = 0.0000 0.5000 0.0000  highest filled 0.6577  lowest empty 4.7849
on the mesh  k = 0.5000 0.5000 0.5000  highest filled 0.6193  lowest empty 4.7028
at an edge   k = 0.0000 0.3333 0.5000  highest filled 0.6663  lowest empty 4.7853
at an edge   k = -0.3333 0.3333 0.5000  highest filled 0.6224  lowest empty 4.7218
```

The gap is 4.7028 − 0.6663 = 4.0365 eV.

The stress that the unstrained cell keeps does work on any strain, which would favour one sign. So the strain energy is the energy less V₀ σ₀:ε, where ε is the whole strain of the relaxed cell. Together, the points are:

| misfit (%) | energy (meV/atom) | strain energy (meV/atom) | from the elastic tensor (meV/atom) | mean tension in the plane (GPa) | strain along the normal (%) | space group | gap (eV) |
| --- | --- | --- | --- | --- | --- | --- | --- |
| -2.0 | 2.17 | 2.12 | 1.93 | -0.735 | 1.66 | P1 | 3.983 |
| 0.0 | 0.00 | 0.00 | 0.00 | 0.000 | 0.00 | P1 | 4.036 |
| 2.0 | 1.70 | 1.74 | 1.93 | 0.541 | -1.89 | P1 | 4.037 |

The elastic tensor gives this plane a biaxial modulus M of 31.4 GPa, an energy of M e² per volume, and a strain along the normal of -0.87 e. The strain energies depart from that as the response stops being linear.

A strain can split a band edge or change which band it is, so the gap's slope is given for each side, from the unstrained point and the nearest other. For each 1% by which the misfit rises it is +26 meV when squeezed and 0 meV when stretched.

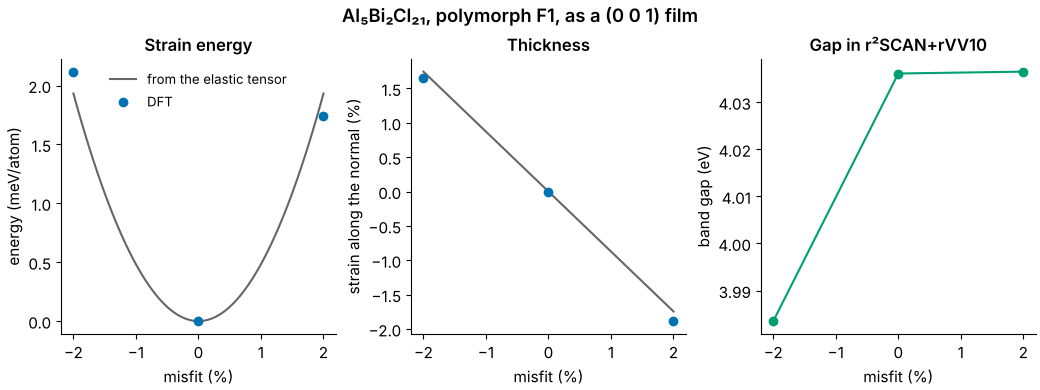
The strain energy of polymorph F1 when its (0 0 1) plane is stretched or squeezed equally in all directions (left), and its strain along the normal (middle) and its gap in DFT (right). The grey lines are what the elastic tensor predicts.

### How far to trust it

The error bars are those of the fits, and leave out the functional's error and the effect of temperature. These runs follow this polymorph alone, in its own cell and symmetry, so they would miss most transitions. These gaps are those of r²SCAN+rVV10, which are usually too small, so their changes mean more than their sizes.

## Ideal strength of Al5Bi2Cl21, polymorph F1

The ideal strength is the highest stress that a perfect crystal bears before it gives way. A real one fails at its flaws far sooner, but the ideal strength sets the limit, and shows which bonds go first and whether shear or tension is the easier way to fail.

This polymorph has several orderings, and the values are for one of them: F1-1, 56 atoms in P1, standing for 50% of the weight at 300 K.

The settings and the unstrained structure are those of the elastic constants: VASP with plane waves up to 600 eV and r²SCAN+rVV10, in a cell of 56 atoms with a 2×2×2 k-mesh. There is no spin polarisation or spin–orbit coupling. A load is applied in steps, each to the last one's relaxed cell. One strain is imposed, and the other five and the atoms relax until those stresses match the unstrained cell's, to forces under 10 meV/Å, or 20 after eight points. A relaxation starts from a guess in the open learned potential PET-OMat, where that stays near the start. That guess could break a bond too soon, so where the stress falls by over 3% straight after its highest, the step is done again without it. A load ends once its stress has fallen by about 2% from its highest, or after twelve steps, or at a step that doesn't settle. So only the first peak is found, which may be a slip or a change of structure rather than a fracture. The first pull is across the most widely spaced planes. The shear slides the most widely spaced planes along their shortest repeat, in one sense only. The cell keeps whatever symmetry the load leaves it, so a weaker way of failing that breaks that symmetry, or needs a larger cell, would be missed. The numbers of k-points and of points in the Fourier grids stay as they were, so along a stretch the k-mesh gets finer and the grids coarser.

For each point the listings have VASP's last cycle, its energy in eV and its stress, and then the largest force. The stress is in kbar, in the order xx, yy, zz, xy, yz, zx, and is positive in compression. In the tables it is multiplied by −0.1 and resolved on the load. It is the true stress, and the strain is the engineering one. Normal stresses first have the finite basis's offset taken off, which is 0.032 GPa, with tension positive, times the unstrained volume over the cell's own. The unstrained cell keeps a stress of -0.013 -0.014 -0.014 0.000 -0.001 0.000 GPa, with tension positive and in the order xx, yy, zz, yz, xz, xy. Indices are the conventional cell's, and Cartesian directions refer to the frame that has x along a and y in the plane of a and b. The unstrained cell's last point was:

```
DAV:   5    -0.631186251277E+03    0.16989E-08   -0.68571E-08  2400   0.118E-03
   1 F= -.63118625E+03 E0= -.63118625E+03  d E =-.102999E-54
  in kB      -0.19478    -0.18304    -0.18822     0.00081     0.00103     0.00607
```

Gaps are followed on the k-mesh alone, whose points are in the calculated cell's reciprocal vectors, so the true one may be smaller.

The levels, in eV, are:

```
on the mesh  k = 0.0000 0.5000 0.0000  highest filled 0.8806  lowest empty 4.9987
on the mesh  k = 0.5000 0.5000 0.5000  highest filled 0.7955  lowest empty 4.9167
```

The gap is 4.9167 − 0.8806 = 4.0361 eV.

### The pull across (0 0 1)

In Cartesian axes the pull is along (0.00, 0.00, 1.00). Each step adds a strain of 4% to the last cell. Step 2, where the stress falls, started without a guess.

Step 1:

```
point 1
DAV:  17    -0.631049879752E+03    0.17542E-05   -0.77497E-06  3645   0.617E-03
   1 F= -.63104988E+03 E0= -.63104988E+03  d E =-.364843E-64
  in kB       0.34131     0.32790    -6.16447    -0.23380    -0.02499     0.16458
  largest force 18.8 meV/Å
point 2
DAV:   9    -0.631054210696E+03    0.43348E-06   -0.94435E-06  3645   0.945E-03
   1 F= -.63105421E+03 E0= -.63105421E+03  d E =-.165302E-62
  in kB      -0.20555     0.01505    -7.22280    -0.01426     0.00549     0.03053
  largest force 3.6 meV/Å
point 3
DAV:   7    -0.631054717653E+03    0.99716E-06   -0.20810E-05  5415   0.133E-02
   1 F= -.63105472E+03 E0= -.63105472E+03  d E =-.875704E-60
  in kB      -0.31026    -0.14387    -7.37309     0.01639    -0.00065     0.01183
  largest force 2.2 meV/Å
```

The last point's cell, positions and forces are:

```
  volume of cell :     1407.39
      direct lattice vectors                 reciprocal lattice vectors
    10.168540229  0.003468877 -0.175362394     0.098393027 -0.025294830  0.002427612
     2.619548363 10.197792750  0.084912829    -0.000120769  0.098133604 -0.005061667
    -0.155089773  0.700516124 13.585030349     0.001270861 -0.000939900  0.073673410

 POSITION                                       TOTAL-FORCE (eV/Angst)
 -----------------------------------------------------------------------------------
      5.14466      9.73724      4.47554         0.000055      0.000035      0.000523
      2.43736      4.07193     11.11408         0.000109     -0.000000      0.000227
      7.68557      1.14791      9.12844        -0.000126      0.000387      0.000079
      2.53714      5.75339      8.12762        -0.000297     -0.000133     -0.000235
      4.86131      3.84372      0.07063         0.000069     -0.000053     -0.000339
      4.99886      8.05528      7.46398        -0.000431     -0.000077      0.000139
      7.81019      2.80190      6.09760        -0.000479     -0.000354      0.000087
      7.26093      6.79996     13.26690        -0.000295      0.000018      0.000227
     10.08140      1.81726     11.53686         0.000622     -0.000147      0.000029
     10.30358      5.11090      5.58801        -0.000153      0.000121      0.000392
     10.44402      4.48162      3.32679         0.000580     -0.001113      0.000619
     10.12829      1.88005      0.14972        -0.000081     -0.000486     -0.000195
      2.61329      1.82936      3.90065         0.000468      0.000671      0.000076
      7.94040      2.12771      3.88481        -0.000123     -0.000470     -0.000857
      7.18276      3.82182      0.14369         0.000409      0.000009     -0.000616
      2.42495      4.73737     13.36021         0.000012      0.000014     -0.000360
      2.61620      3.54930      8.85057         0.000570     -0.000373      0.000235
      5.05072     10.25487      6.75229        -0.000388      0.000223     -0.000221
      5.36751      1.19114      9.17517         0.000180      0.000646      0.000217
     10.00653      1.11919      9.30725        -0.000075     -0.000017      0.000161
     10.14763      2.87233      6.17151        -0.000790     -0.000343      0.000128
      5.48339      2.92133      5.87347        -0.000121     -0.000165     -0.000306
      4.81124      1.61715      0.61871         0.000784     -0.000440     -0.000332
      7.30694      9.07144     12.82072         0.000463      0.000220     -0.001069
     10.06767      9.60983      1.65455         0.000845      0.001020     -0.000567
      5.24409      9.22246      2.19805        -0.000161      0.000157      0.000679
      2.24688      1.81032     11.64916        -0.000340     -0.000546     -0.000376
      7.76324      1.86715     11.35568        -0.000085     -0.000692     -0.000230
      7.79213      0.60613      6.85070         0.000121     -0.000447      0.000272
     10.23302      7.34752      4.99228        -0.000570      0.000377     -0.000781
      2.67092      7.99458      7.51993         0.000847      0.000318     -0.000014
      7.32772      7.91120      7.56465        -0.000122      0.000103      0.000291
      7.47602      9.63984      4.47817        -0.000806     -0.000799      0.000407
      2.83863      9.86975      4.37011         0.000121     -0.000033     -0.001228
      2.58489      9.80925     12.54985        -0.000398      0.000408      0.000719
      2.43811      6.28407     10.39462         0.000235      0.000390     -0.000129
      4.94746      6.82135     13.16695         0.001207      0.000512     -0.000200
      9.57704      6.64630     13.38186        -0.000040      0.000971      0.000178
     10.30300      9.08845      9.77142        -0.000792     -0.000617      0.000490
      4.94183      8.80480      9.67779         0.000041      0.000100     -0.000058
      5.07531      7.52150      5.17243         0.000101     -0.000448     -0.000175
      4.67679      4.39391      2.35446        -0.000615      0.001215     -0.000194
      7.97473      5.05868      5.56126         0.000206      0.000806      0.000439
      2.44796      5.04373      5.90484        -0.000072     -0.000067      0.000095
      2.46398      6.97677      1.97530        -0.000252     -0.002101     -0.000078
      7.32079      6.56002      1.98056         0.000043      0.000718      0.000078
      7.45577      6.26781     10.99172         0.001429     -0.000096     -0.001736
      7.64687      3.35358      8.36158        -0.000480      0.000452      0.000142
     10.28674      4.04683     10.89124        -0.000325      0.000519      0.000162
      4.72981      3.98718     11.37459         0.000646     -0.000106      0.000485
      4.86332      5.82046      8.05101        -0.000220     -0.000231     -0.000402
     10.38465      5.79373      7.82064        -0.001432      0.000333      0.001228
      7.59896      8.80847     10.08286        -0.001359      0.000870     -0.000492
      5.23401      1.95314      3.35926        -0.000602     -0.000213      0.001855
      9.97284      6.91093      2.31070         0.001494     -0.001045      0.000552
      2.62601      9.62726      1.64113         0.000376      0.000001     -0.000017
 -----------------------------------------------------------------------------------
    total drift:                                0.000774     -0.001405      0.001040
```

The levels, in eV, are:

```
on the mesh  k = 0.0000 0.5000 0.0000  highest filled 0.6974  lowest empty 4.7721
on the mesh  k = 0.5000 0.5000 0.5000  highest filled 0.6069  lowest empty 4.7064
```

The gap is 4.7064 − 0.6974 = 4.0090 eV.

Step 2:

```
point 1
DAV:  14    -0.630154902207E+03    0.43214E-06   -0.85259E-06  3152   0.911E-03
   1 F= -.63015490E+03 E0= -.63015490E+03  d E =-.796787E-55
  in kB     -11.04202   -12.00562   -42.00055    -0.31019    -0.00356    -1.58419
  largest force 446.8 meV/Å
point 2
DAV:  11    -0.630643398506E+03   -0.22036E-05   -0.56400E-06  2864   0.855E-03
   1 F= -.63064340E+03 E0= -.63064340E+03  d E =-.187970E-22
  in kB      -0.32428    -0.68732   -19.31330    -0.50129     1.92186    -1.56335
  largest force 52.8 meV/Å
point 3
DAV:  10    -0.630703034414E+03    0.12549E-05   -0.10057E-05  3568   0.128E-02
   1 F= -.63070303E+03 E0= -.63070303E+03  d E =-.171908E-55
  in kB       0.56648    -0.34035   -14.98113    -0.16742     0.76234    -0.76019
  largest force 22.3 meV/Å
point 4
DAV:  11    -0.630736303090E+03    0.78771E-06   -0.85136E-06  3320   0.853E-03
   1 F= -.63073630E+03 E0= -.63073630E+03  d E =-.728225E-46
  in kB       0.81036    -0.44293   -12.47569    -0.05241     0.09754    -0.33371
  largest force 34.6 meV/Å
point 5
DAV:  11    -0.630762742899E+03    0.27620E-06   -0.74255E-06  3152   0.837E-03
   1 F= -.63076274E+03 E0= -.63076274E+03  d E =-.102498E-38
  in kB       0.68999    -0.76385   -10.70491    -0.03877    -0.17788    -0.10980
  largest force 45.4 meV/Å
point 6
DAV:  10    -0.630789432697E+03    0.11534E-05   -0.27069E-05  4992   0.161E-02
   1 F= -.63078943E+03 E0= -.63078943E+03  d E =-.239690E-35
  in kB       0.52087    -1.05235    -9.34076    -0.06248    -0.27901    -0.04571
  largest force 26.9 meV/Å
point 7
DAV:  10    -0.630815470761E+03    0.74320E-07   -0.93772E-06  3224   0.115E-02
   1 F= -.63081547E+03 E0= -.63081547E+03  d E =-.349479E-36
  in kB       0.37723    -1.23472    -8.55726    -0.06005    -0.25496    -0.08323
  largest force 21.1 meV/Å
point 8
DAV:  10    -0.630840738092E+03   -0.22646E-06   -0.44527E-06  2768   0.776E-03
   1 F= -.63084074E+03 E0= -.63084074E+03  d E =-.258756E-36
  in kB       0.39941    -1.21999    -7.87919    -0.07503    -0.17085    -0.16064
  largest force 35.3 meV/Å
point 9
DAV:  10    -0.630868494831E+03   -0.10369E-05   -0.55953E-06  2888   0.900E-03
   1 F= -.63086849E+03 E0= -.63086849E+03  d E =-.116989E-35
  in kB       0.49887    -1.13174    -7.09489    -0.09938    -0.07963    -0.23855
  largest force 24.8 meV/Å
point 10
DAV:  10    -0.630897288007E+03   -0.20911E-05   -0.70296E-06  3096   0.104E-02
   1 F= -.63089729E+03 E0= -.63089729E+03  d E =-.141268E-34
  in kB       0.61122    -0.99316    -6.22804    -0.10237    -0.01084    -0.30367
  largest force 20.1 meV/Å
point 11
DAV:  10    -0.630926055453E+03   -0.14931E-05   -0.76402E-06  3280   0.107E-02
   1 F= -.63092606E+03 E0= -.63092606E+03  d E =-.930843E-33
  in kB       0.73470    -0.84897    -5.24112    -0.10489     0.05569    -0.35634
  largest force 23.9 meV/Å
point 12
DAV:  10    -0.630953457361E+03    0.24389E-06   -0.48899E-06  2776   0.813E-03
   1 F= -.63095346E+03 E0= -.63095346E+03  d E =-.195288E-30
  in kB       0.78579    -0.74691    -4.20111    -0.09459     0.08615    -0.38225
  largest force 27.3 meV/Å
point 13
DAV:  10    -0.630978432853E+03    0.41104E-06   -0.47319E-06  2768   0.801E-03
   1 F= -.63097843E+03 E0= -.63097843E+03  d E =-.159224E-28
  in kB       0.78352    -0.64727    -3.17789    -0.09896     0.09347    -0.38759
  largest force 27.2 meV/Å
point 14
DAV:  10    -0.631002770000E+03    0.15260E-05   -0.46629E-06  2808   0.863E-03
   1 F= -.63100277E+03 E0= -.63100277E+03  d E =-.123280E-27
  in kB       0.67786    -0.55056    -2.10885    -0.10471     0.08341    -0.36187
  largest force 26.4 meV/Å
point 15
DAV:  10    -0.631026819375E+03    0.19872E-05   -0.81560E-06  3224   0.125E-02
   1 F= -.63102682E+03 E0= -.63102682E+03  d E =-.470771E-26
  in kB       0.50169    -0.42118    -0.95549    -0.12647     0.05661    -0.31906
  largest force 38.1 meV/Å
point 16
DAV:  10    -0.631043419658E+03    0.20030E-05   -0.21121E-05  4824   0.163E-02
   1 F= -.63104342E+03 E0= -.63104342E+03  d E =-.129910E-25
  in kB       0.28368    -0.17265    -0.03880    -0.12027     0.02482    -0.21035
  largest force 50.8 meV/Å
point 17
DAV:  11    -0.631053932433E+03    0.41012E-06   -0.84559E-06  3336   0.852E-03
   1 F= -.63105393E+03 E0= -.63105393E+03  d E =-.339712E-27
  in kB      -0.03217    -0.16623     0.78129    -0.15906     0.04964    -0.13719
  largest force 50.9 meV/Å
point 18
DAV:  11    -0.631056965750E+03   -0.14634E-06   -0.40670E-06  2776   0.834E-03
   1 F= -.63105697E+03 E0= -.63105697E+03  d E =-.100690E-27
  in kB      -0.21876    -0.04265     0.85545    -0.07529    -0.05998    -0.01153
  largest force 37.5 meV/Å
```

The last point's cell, positions and forces are:

```
  volume of cell :     1391.11
      direct lattice vectors                 reciprocal lattice vectors
    11.230291355 -0.139921545 -0.949580360     0.089520625 -0.028041161  0.009758272
     2.743881978  8.806274354  0.133643506     0.000778088  0.113426954 -0.007511447
    -1.246743993  0.945986907 14.155772317     0.005997768 -0.002951878  0.071368068

 POSITION                                       TOTAL-FORCE (eV/Angst)
 -----------------------------------------------------------------------------------
      5.15854      8.53302      4.44037        -0.007536      0.001866      0.022276
      1.77670      3.76424     11.51466         0.000693     -0.001262      0.000692
      7.76020      1.11579      9.04335        -0.003570      0.008715      0.036263
      2.05327      5.15325      8.38482        -0.003708     -0.002740      0.000267
      5.39266      3.30856     -0.19045         0.012406      0.002963     -0.010341
      4.75215      7.10392      7.52825         0.016435     -0.005198     -0.032522
      8.06649      2.45261      5.90566        -0.008070      0.005250      0.006142
      6.90619      6.18316     13.30513        -0.012456      0.002064      0.007773
     10.26275      1.68822     11.32232        -0.002455      0.009252      0.020264
     10.79179      4.38688      5.16558         0.008564     -0.002050     -0.027283
     10.81899      3.49471      3.00512        -0.004703      0.020610      0.004845
     11.49064      1.61706     -0.66492         0.008655     -0.010873     -0.013977
      2.74861      1.93999      3.61073        -0.000860      0.001689     -0.001682
      8.08990      1.49073      3.80534        -0.003477     -0.001558     -0.013769
      7.71476      3.05802     -0.12632         0.001165      0.016931     -0.004584
      1.87293      4.64100     13.67077        -0.002065     -0.003639     -0.005776
      1.88801      3.01890      9.31688        -0.003037      0.001799      0.005260
      2.33936      0.42832      6.51938         0.000291     -0.004172     -0.014894
      5.46745      1.50111      9.06649         0.004389     -0.001295      0.001778
     10.07896      0.82904      9.17962         0.000237      0.000751     -0.011310
     10.39445      2.25250      5.98661        -0.001347     -0.007027      0.001553
      5.76623      2.86534      5.71694         0.005390     -0.003428     -0.000418
      5.11158      1.16567      0.61324         0.003347     -0.003634     -0.014440
      7.18591      8.38545     12.61340        -0.008474     -0.007204      0.014811
     11.17891      8.42191      0.84788        -0.002437      0.000838      0.002552
      5.24543      7.75419      2.25495        -0.000249      0.005156     -0.008048
      1.34113      1.59770     12.25481         0.000156     -0.001073     -0.001107
      7.95860      1.98236     11.19390         0.003480     -0.008199     -0.010239
     10.50618      9.16101      6.98577         0.005262     -0.004029     -0.024059
     10.95599      6.56274      4.35054        -0.000107     -0.008335     -0.006329
      2.42897      7.30574      7.56706        -0.000398      0.002887     -0.000255
      7.04357      6.67601      7.58660        -0.008250     -0.008018     -0.009870
      7.46892      8.17788      4.51436         0.000900      0.001197      0.001690
      2.87131      8.93456      4.28984         0.000144     -0.008483     -0.002244
      1.58331      8.46442     13.23084         0.002629     -0.000188      0.004608
      2.03560      5.88472     10.58652        -0.002182     -0.000103      0.005087
      4.60400      6.41704     13.19686         0.001347     -0.000989      0.003189
      9.20049      5.83422     13.39607        -0.003477     -0.005148      0.005236
     10.20860      7.74440      9.92752         0.000900      0.000363      0.003275
      4.80406      8.05714      9.64279         0.004498      0.000388      0.020210
      4.77137      6.40200      5.28697        -0.000581      0.002122      0.012668
      5.30927      4.14596      1.98530         0.004593     -0.003912     -0.000648
      8.47704      4.59867      5.12552         0.000627      0.001354     -0.002296
      1.86388      4.24155      6.25499         0.001034      0.002271     -0.006500
      2.21269      5.61984      2.39548        -0.006789      0.000040      0.004358
      8.11263      6.02556      1.35136         0.016270     -0.004834     -0.009812
      7.01584      5.39120     11.11124        -0.003954      0.011321      0.002187
      8.00811      3.23551      8.10167         0.002143     -0.000449     -0.002768
     10.68918      3.85239     10.54056        -0.001986     -0.005807      0.003407
      4.06107      3.42105     11.78092         0.000328      0.005981      0.004644
      4.36691      4.95738      8.30859        -0.001435     -0.004365      0.003234
     10.97485      5.28878      7.30240        -0.003115      0.001829      0.013073
      7.47467      7.80231      9.99407        -0.007987     -0.005847      0.010605
      5.39915      1.76676      3.28275         0.007557      0.017127      0.006098
     10.78862      5.86598      1.73248        -0.011190     -0.006927      0.008789
      2.65174      8.20357      1.68736         0.002457      0.006023     -0.001662
 -----------------------------------------------------------------------------------
    total drift:                                0.000201      0.004341      0.003275
```

The levels, in eV, are:

```
on the mesh  k = 0.5000 0.5000 0.0000  highest filled 0.8640  lowest empty 4.9593
on the mesh  k = 0.5000 0.5000 0.5000  highest filled 0.8033  lowest empty 4.9281
```

The gap is 4.9281 − 0.8640 = 4.0641 eV.

The table follows the longest of each kind of bond that the unstrained crystal has, which are the contacts within 1.2 times an atom's nearest distance and under 1 Å longer than the sum of the covalent radii, or else under 1.1 times that sum, counting only a cation's distances to anions. Together, the steps are:

| strain (%) | stress (GPa) | energy (meV/atom) | volume (Å³/atom) | space group | gap on the mesh (eV) | longest Al–Cl (Å) | longest Bi–Cl (Å) |
| --- | --- | --- | --- | --- | --- | --- | --- |
| 0.00 | -0.014 | 0.00 | 24.673 | P1 | 4.036 | 2.344 | 2.788 |
| 3.99 | 0.705 | 2.35 | 25.132 | P1 | 4.009 | 2.356 | 2.793 |
| 8.33 | -0.118 | 2.31 | 24.841 | P1 | 4.064 | 2.349 | 2.755 |

In the relaxed steps the other five stresses stay within 0.014 GPa of the unstrained cell's. The first step's rise in stress over its strain is 18.0 GPa, where the elastic tensor, calculated separately, gives 20.6 for a very small one. The work of a step is the mean of stress times volume at its two ends, times its logarithmic strain, summed over the components. Up to step 1 that comes to 2.2 meV per atom, against a rise in energy of 2.3.

The highest stress is 0.71 GPa, at step 1, so the peak lies at a strain between 0.0 and 8.3%. If the curve bends downwards, no step rises by more than the one before it, so the peak is at most 2 × 0.705 − (-0.014) = 1.42 GPa. The strength is then 0.71 to 1.42 GPa. At step 2 the bond that has stretched most in proportion, which need not be the longest, is Bi–Cl, from 2.69 Å at rest to 2.71.

### The shear on (0 0 −1) along [1 0 0]

In Cartesian axes the plane's normal is (0.00, 0.00, -1.00), and the side that it faces slides along (1.00, 0.00, 0.00). Each step adds a strain of 5.3% to the last cell. At step 2 the stress fell when the relaxation started from the guess, so that run is set aside, and from that step on the listings are of runs without one.

Step 1:

```
point 1
DAV:  18    -0.631099113393E+03   -0.10059E-05   -0.11926E-06  2760   0.648E-03
   1 F= -.63109911E+03 E0= -.63109911E+03  d E =-.162614E-68
  in kB       0.05818     0.13962     0.03534    -0.11715     0.02747     2.90869
  largest force 21.6 meV/Å
point 2
DAV:  10    -0.631102545002E+03    0.29086E-07   -0.69246E-06  3450   0.917E-03
   1 F= -.63110255E+03 E0= -.63110255E+03  d E =-.337692E-64
  in kB      -0.23950    -0.06224    -0.23695    -0.01361    -0.01751     3.14880
  largest force 5.2 meV/Å
```

The last point's cell, positions and forces are:

```
  volume of cell :     1394.14
      direct lattice vectors                 reciprocal lattice vectors
    10.266835628  0.011605670  0.003849293     0.097427422 -0.025265756  0.005689315
     2.652874494 10.242303266  0.055685790    -0.000108768  0.097686496 -0.004420610
    -0.619108476  0.599577556 13.264676776    -0.000027816 -0.000402761  0.075405099

 POSITION                                       TOTAL-FORCE (eV/Angst)
 -----------------------------------------------------------------------------------
      5.03313      9.76689      4.40806         0.000465      0.000593      0.001634
      2.09283      3.99423     10.87122         0.000626     -0.000680      0.000611
      7.45481      1.07093      9.02719         0.000121     -0.000872     -0.000127
      2.28367      5.73560      7.94535        -0.000647     -0.000260     -0.000474
      4.95239      3.86052      0.13796         0.001041      0.000204     -0.000635
      4.77238      8.02830      7.34011        -0.001204      0.000535     -0.001002
      7.67233      2.79659      6.05959        -0.000773      0.000178      0.000061
      6.86810      6.72315     13.03997        -0.000814      0.001148     -0.000770
      9.83775      1.73621     11.42491         0.001336     -0.000806     -0.000174
     10.16841      5.10222      5.58858        -0.000763      0.000150      0.000260
     10.35710      4.48967      3.34038        -0.000260     -0.000860      0.001086
     10.30964      1.87835      0.35958         0.001762     -0.001987      0.000266
      2.49138      1.81224      3.86382        -0.002316      0.000193     -0.000490
      7.82986      2.14467      3.84479        -0.002122     -0.002817      0.000538
      7.27304      3.84915      0.23845         0.000082      0.000817      0.000267
      2.04531      4.63488     13.10953         0.001957      0.001289     -0.001336
      2.32866      3.50808      8.61790         0.000089      0.000476      0.000464
      4.87403     10.24870      6.67701        -0.000293     -0.000222     -0.000137
      5.13612      1.11713      9.02991        -0.000924      0.000182     -0.000048
      9.78141      1.04110      9.20840         0.000070     -0.001338      0.000789
     10.00748      2.86121      6.16571        -0.001745      0.000282      0.002208
      5.34434      2.92588      5.84187        -0.000260      0.000210     -0.000543
      4.89877      1.61707      0.62717         0.001077      0.001341     -0.000017
      6.91330      9.00547     12.64050         0.000599     -0.001566      0.000534
     10.10640      9.64145      1.67946        -0.002416     -0.000686     -0.000005
      5.18645      9.25382      2.13656        -0.001361     -0.000754     -0.000055
      1.90247      1.72888     11.38444        -0.000524      0.000019      0.000134
      7.51226      1.77402     11.24898         0.000842     -0.000258     -0.000780
      7.61757      0.57612      6.75257        -0.000667      0.000804      0.000877
     10.10389      7.35864      5.04056        -0.001425     -0.000138     -0.000348
      2.44421      7.98545      7.36477         0.001644     -0.000516     -0.002401
      7.10478      7.85507      7.44636        -0.000472     -0.000271      0.001393
      7.35387      9.63338      4.47763        -0.001200     -0.000585      0.002221
      2.72172      9.93061      4.27313        -0.000618      0.001139     -0.002223
      2.26856      9.74658     12.18129         0.000554      0.000304     -0.000845
      2.12392      6.22890     10.20485        -0.000242      0.000157     -0.001131
      4.55810      6.73881     12.93152         0.002710     -0.000778     -0.002473
      9.19120      6.57077     13.13448         0.000040      0.000502      0.000170
     10.08811      9.05573      9.62271         0.000521      0.001556      0.001387
      4.71142      8.76771      9.54910         0.000198      0.000927     -0.000909
      4.88935      7.53164      5.05533         0.000624      0.000247      0.000384
      4.72280      4.37714      2.41557         0.001036     -0.000098     -0.000781
      7.84253      5.04986      5.53290         0.000214     -0.001108     -0.001291
      2.22102      5.04955      5.72788        -0.001329     -0.001151      0.001569
      2.43297      6.97826      1.94078         0.003381     -0.001149      0.001924
      7.37034      6.58727      2.06964         0.001558      0.002850     -0.001138
      7.09371      6.22305     10.76845         0.000496      0.001051     -0.000649
      7.45634      3.30296      8.31553        -0.000713     -0.000572     -0.000332
     10.04028      3.97025     10.79105         0.000796     -0.000499     -0.000705
      4.38899      3.91977     11.13437        -0.000860     -0.000651      0.000898
      4.61023      5.79168      7.91342        -0.001015      0.000341      0.000677
     10.22523      5.77886      7.81082        -0.000582      0.000689     -0.000023
      7.37015      8.78249      9.93269        -0.004746      0.000620     -0.002059
      5.13376      1.89692      3.37144         0.003656      0.001187      0.001109
     10.01641      6.95765      2.36283        -0.001681      0.001518     -0.000036
      2.58027      9.63348      1.56773         0.004475     -0.000886      0.002477
 -----------------------------------------------------------------------------------
    total drift:                               -0.001549      0.002492     -0.000885
```

The levels, in eV, are:

```
on the mesh  k = 0.0000 0.5000 0.5000  highest filled 0.8132  lowest empty 4.9400
on the mesh  k = 0.5000 0.5000 0.5000  highest filled 0.7192  lowest empty 4.8497
```

The gap is 4.8497 − 0.8132 = 4.0365 eV.

Step 2:

```
point 1
DAV:  16    -0.630628446019E+03    0.15090E-05   -0.88064E-07  2760   0.528E-03
   1 F= -.63062845E+03 E0= -.63062845E+03  d E =-.314374E-41
  in kB       1.16965    -1.53197     1.77274    -0.22233     1.15272    17.40468
  largest force 294.6 meV/Å
point 2
DAV:  11    -0.630890366520E+03   -0.19457E-05   -0.18911E-05  5580   0.128E-02
   1 F= -.63089037E+03 E0= -.63089037E+03  d E =-.854944E-61
  in kB       1.18851    -1.03827     1.34420    -0.15267     0.80368     7.46393
  largest force 38.5 meV/Å
point 3
DAV:  11    -0.630926395738E+03    0.13696E-05   -0.12767E-05  4515   0.936E-03
   1 F= -.63092640E+03 E0= -.63092640E+03  d E =-.435379E-68
  in kB       0.36300    -0.72190     0.28864    -0.09639     0.31262     5.04186
  largest force 19.2 meV/Å
point 4
DAV:  11    -0.630941092988E+03    0.43573E-06   -0.70993E-06  3435   0.773E-03
   1 F= -.63094109E+03 E0= -.63094109E+03  d E =-.680901E-70
  in kB       0.01845    -0.25809    -0.09469    -0.05978     0.01193     3.82756
  largest force 16.4 meV/Å
point 5
DAV:  11    -0.630950839888E+03    0.61126E-06   -0.53297E-06  3165   0.784E-03
   1 F= -.63095084E+03 E0= -.63095084E+03  d E =-.819601E-64
  in kB      -0.10393    -0.20137    -0.22535    -0.06528     0.00808     2.99631
  largest force 19.7 meV/Å
point 6
DAV:  11    -0.630958946060E+03    0.54366E-06   -0.43781E-06  3090   0.782E-03
   1 F= -.63095895E+03 E0= -.63095895E+03  d E =-.253453E-56
  in kB      -0.11814    -0.20676    -0.25529    -0.04246     0.01515     2.34217
  largest force 16.2 meV/Å
point 7
DAV:  11    -0.630965183647E+03    0.44329E-06   -0.38899E-06  2985   0.741E-03
   1 F= -.63096518E+03 E0= -.63096518E+03  d E =-.322568E-55
  in kB      -0.13003    -0.26757    -0.23230    -0.03152     0.04031     1.70430
  largest force 9.5 meV/Å
point 8
DAV:  11    -0.630969342134E+03    0.29672E-06   -0.47629E-06  3210   0.727E-03
   1 F= -.63096934E+03 E0= -.63096934E+03  d E =-.109861E-55
  in kB      -0.15347    -0.18289    -0.19860    -0.03562     0.03194     0.94685
  largest force 9.1 meV/Å
point 9
DAV:  10    -0.630970805721E+03   -0.38208E-06   -0.18096E-05  4695   0.113E-02
   1 F= -.63097081E+03 E0= -.63097081E+03  d E =-.149067E-55
  in kB      -0.19870    -0.10182    -0.16255    -0.03144     0.01649     0.35127
  largest force 9.0 meV/Å
```

The last point's cell, positions and forces are:

```
  volume of cell :     1404.09
      direct lattice vectors                 reciprocal lattice vectors
    10.754763436 -0.057489588  0.004170942     0.092835291 -0.026655884  0.011021668
     2.707469891  9.530615488  0.244810586     0.000563249  0.104922913 -0.006147272
    -1.393646025  0.810005674 13.697650118    -0.000038335 -0.001867113  0.073111734

 POSITION                                       TOTAL-FORCE (eV/Angst)
 -----------------------------------------------------------------------------------
      4.98870      9.12949      4.68607        -0.002704      0.000489     -0.000851
      1.53204      3.92330     11.31950         0.001095      0.000246     -0.000029
      7.27881      1.15475      9.37879         0.000410     -0.001038      0.000135
      1.90854      5.47014      8.29754        -0.000465      0.000210     -0.000409
      5.12039      3.57181      0.21551         0.001576     -0.000254      0.001418
      4.55372      7.57462      7.70334        -0.001777      0.000101      0.000086
      7.68742      2.67817      6.32670         0.001133     -0.001723     -0.002634
      6.43954      6.43704     13.55075        -0.001982      0.000589      0.002261
      9.59646      1.79573     11.84309         0.000609     -0.000043     -0.000493
     10.34857      4.78903      5.85723        -0.001104     -0.000580     -0.001431
     10.56084      4.02128      3.65484        -0.000360     -0.002785      0.003155
     10.79740      1.82198      0.30878         0.001829      0.000685     -0.000128
      2.53727      1.85477      3.86976         0.001108      0.002413      0.001406
      7.88605      1.85989      4.18317        -0.008064     -0.003612      0.001632
      7.44063      3.39478      0.40547         0.001226     -0.000415     -0.000892
      1.46121      4.69445     13.51698         0.000396      0.001978     -0.000648
      1.79669      3.28884      9.10074         0.000120     -0.001914     -0.000286
      4.81822      9.74047      6.92761        -0.000920      0.003036      0.000381
      4.96747      1.32921      9.27884        -0.000345      0.002051     -0.000391
      9.59448      1.00669      9.65947         0.000880     -0.002624     -0.000041
     10.01858      2.60416      6.54551         0.000312     -0.001409      0.000101
      5.37513      2.94388      6.00398        -0.000772     -0.000518     -0.000606
      4.88487      1.38057      0.85395         0.001078     -0.000686      0.001485
      6.63921      8.68996     13.03573         0.000256      0.002883     -0.001933
     10.59828      9.07396      1.75820        -0.001013     -0.001324     -0.000363
      5.14721      8.48272      2.45737        -0.000440      0.000255     -0.000530
      1.16695      1.71452     11.93949         0.001827     -0.002712     -0.000726
      7.28945      1.96874     11.55908         0.000421      0.000181      0.000315
      7.47389      0.51515      7.14927         0.000374     -0.001986     -0.000792
     10.45118      7.00317      5.16107        -0.000661      0.001013     -0.000452
      2.22378      7.67455      7.62611        -0.000872      0.001436      0.000875
      6.86374      7.26555      7.90665        -0.000381     -0.001346     -0.000532
      7.30611      8.87900      4.82075        -0.000678      0.002974     -0.000428
      2.69500      9.43832      4.48759        -0.000001      0.001664     -0.001668
      1.43533      9.19411     12.86831         0.001294     -0.002735      0.000214
      1.72578      6.09691     10.52425        -0.000203      0.002685      0.000380
      4.13313      6.60213     13.33373        -0.001051      0.001398     -0.000558
      8.74693      6.16753     13.74357         0.002843      0.001688     -0.000971
      9.82538      8.45981     10.27002        -0.002064     -0.001611      0.000925
      4.44487      8.43836      9.86613         0.001692      0.002662      0.001106
      4.71155      6.95054      5.44676        -0.000732     -0.003574     -0.000370
      4.89328      4.25348      2.44757         0.001442      0.000794     -0.001381
      8.02753      4.88167      5.68159        -0.002045     -0.000425      0.001053
      1.89623      4.66882      6.11498        -0.000091     -0.002484      0.000420
      2.26024      6.36836      2.26022        -0.001303     -0.003828     -0.000639
      7.66817      6.22026      2.10506         0.006254      0.004444     -0.002014
      6.70269      5.81053     11.31770         0.000381      0.000317      0.000386
      7.42892      3.33638      8.54155        -0.000193      0.001113     -0.000003
      9.97161      3.98597     11.14093         0.000144      0.002819     -0.000751
      3.81175      3.69780     11.68399        -0.000393     -0.001503      0.000176
      4.23275      5.38464      8.37144         0.000176     -0.001978      0.000049
     10.35495      5.58701      8.04238        -0.000219      0.002163      0.000493
      7.08991      8.31385     10.36249         0.001646      0.000383      0.001564
      5.19246      1.82687      3.56535         0.006451     -0.000526     -0.002202
     10.33003      6.43002      2.50848        -0.008142     -0.001012      0.002956
      2.57200      8.99412      1.79915         0.002003      0.001977      0.002180
 -----------------------------------------------------------------------------------
    total drift:                                0.003588     -0.000814     -0.000165
```

The levels, in eV, are:

```
on the mesh  k = 0.5000 0.5000 0.0000  highest filled 0.7517  lowest empty 4.8255
on the mesh  k = 0.5000 0.5000 0.5000  highest filled 0.6751  lowest empty 4.7948
```

The gap is 4.7948 − 0.7517 = 4.0431 eV.

The table follows the longest of each kind of bond that the unstrained crystal has, which are the contacts within 1.2 times an atom's nearest distance and under 1 Å longer than the sum of the covalent radii, or else under 1.1 times that sum, counting only a cation's distances to anions. Together, the steps are:

| strain (%) | stress (GPa) | energy (meV/atom) | volume (Å³/atom) | space group | gap on the mesh (eV) | longest Al–Cl (Å) | longest Bi–Cl (Å) |
| --- | --- | --- | --- | --- | --- | --- | --- |
| 0.00 | 0.001 | 0.00 | 24.673 | P1 | 4.036 | 2.344 | 2.788 |
| 5.40 | 0.315 | 1.49 | 24.895 | P1 | 4.037 | 2.347 | 2.771 |
| 11.34 | 0.035 | 3.85 | 25.073 | P1 | 4.043 | 2.350 | 2.765 |

In the relaxed steps the other five stresses stay within 0.012 GPa of the unstrained cell's. The first step's rise in stress over its strain is 5.8 GPa, where the elastic tensor, calculated separately, gives 8.2 for a very small one. The work of a step is the mean of stress times volume at its two ends, times its logarithmic strain, summed over the components. Up to step 1 that comes to 1.3 meV per atom, against a rise in energy of 1.5.

The highest stress is 0.31 GPa, at step 1, so the peak lies at a strain between 0.0 and 11.3%. If the curve bends downwards, no step rises by more than the one before it, so the peak is at most 2 × 0.315 − 0.001 = 0.63 GPa. The strength is then 0.31 to 0.63 GPa. At step 2 the bond that has stretched most in proportion, which need not be the longest, is Al–Cl, from 2.34 Å at rest to 2.35.

### All the loads

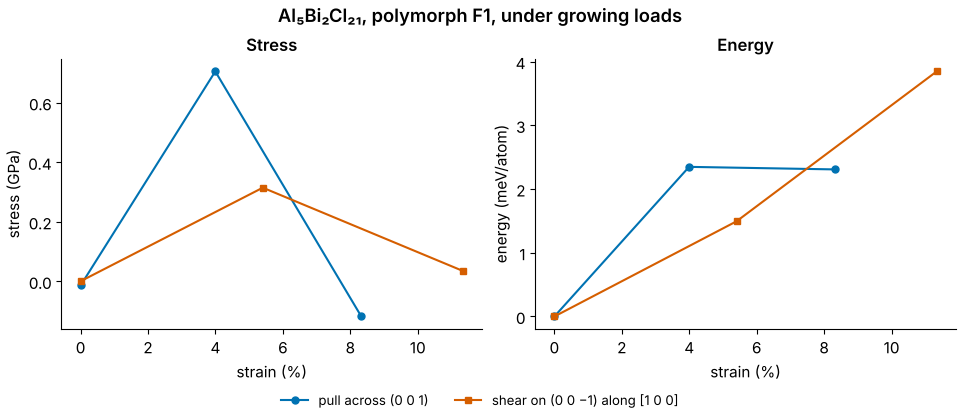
The stress (left) and the energy (right) of polymorph F1 along each load, with the other strains and the atoms relaxed at every step. A curve's peak, which lies near its highest point, is its ideal strength.

In the pull across (0 0 1), step 2 stopped short of the limits, with a force of 37 meV/Å. These strengths are for a perfect crystal at 0 K, with its symmetry kept, and along these loads alone. The weakest direction may be another, and vibrations and flaws would lower them all. Their ranges come from the steps' size alone, and leave out the k-mesh and the functional's error.

## Vibrations at the zone centre, in DFT: polymorph F1 of Al5Bi2Cl21

Polymorph F1 of Al5Bi2Cl21 has several orderings, and each that is calculated stands for those nearest to it. At 300 K, ordering F1-1 (P1) stands for 50%, ordering F1-3 (P1) stands for 39% and ordering F1-28 (P1) stands for 11% of the polymorph.

### Ordering F1-1 (P1)

#### The relaxed cell

Frequencies are curvatures of the energy at its minimum, and a low one moves a lot with a small error in the structure. So the cell and the atoms were relaxed again with the settings that give the forces: r²SCAN+rVV10 in our DFT code, with projector-augmented waves up to 500 eV and a mesh of 3×3×2 k-points through Γ. All the runs here are without spin polarisation or spin–orbit coupling. Our DFT code's steps follow, between which the energy can also shift slightly as the basis follows the cell. The aim was forces under 0.004 eV/Å and stresses under 0.01 GPa.

| Step | Energy above the lowest (meV/atom) | Largest force component (eV/Å) | Pressure (GPa) |
| --- | --- | --- | --- |
| 1 | 0.024 | 0.0312 | 0.087 |
| 2 | 0.012 | 0.0213 | 0.034 |
| 3 | 0.004 | 0.0052 | 0.002 |
| 4 | 0.003 | 0.0064 | 0.003 |
| 5 | 0.003 | 0.0023 | -0.001 |
| 6 | 0.000 | 0.0023 | -0.001 |

The volume went from 24.700 to 24.734 Å³ per atom. The total energy at rest is -1796.4410 eV per atom, which compares only with runs of the same build and settings. The space group is P1 and the point group 1. The gap on this mesh is 4.06 eV. The primitive cell that it returned, averaged over that symmetry, has these vectors, as rows in Å. They fix the Cartesian axes x, y and z of every tensor below:

```
10.1403   0.0035   0.0030
 2.6116  10.4541  -0.0008
 0.0841   0.5408  13.0672
```

| Atom | Fractional coordinates in the primitive cell |
| --- | --- |
| Al1 | 0.27032 0.93465 0.32694 |
| Al2 | 0.16379 0.34163 0.81869 |
| Al3 | 0.74943 0.06437 0.68289 |
| Al4 | 0.12276 0.52418 0.59600 |
| Al5 | 0.38421 0.37614 0.00723 |
| Al6 | 0.30460 0.75123 0.54893 |
| Al7 | 0.71328 0.24410 0.45604 |
| Al8 | 0.57461 0.59854 0.97946 |
| Al9 | 0.97623 0.11752 0.86218 |
| Al10 | 0.89571 0.47293 0.41936 |
| Cl1 | 0.91992 0.42879 0.24543 |
| Cl2 | 0.95109 0.17680 0.03176 |
| Cl3 | 0.22241 0.15654 0.29244 |
| Cl4 | 0.73931 0.19421 0.28540 |
| Cl5 | 0.61343 0.37817 0.01034 |
| Cl6 | 0.15332 0.39014 0.99116 |
| Cl7 | 0.18947 0.30777 0.64484 |
| Cl8 | 0.25354 0.96787 0.50160 |
| Cl9 | 0.52021 0.06599 0.68760 |
| Cl10 | 0.98002 0.06295 0.69178 |
| Cl11 | 0.94082 0.25489 0.46042 |
| Cl12 | 0.48101 0.25249 0.44266 |
| Cl13 | 0.44157 0.15832 0.04203 |
| Cl14 | 0.51899 0.81939 0.95100 |
| Cl15 | 0.74895 0.92977 0.12520 |
| Cl16 | 0.28640 0.89850 0.15260 |
| Cl17 | 0.20572 0.12151 0.85492 |
| Cl18 | 0.74602 0.11862 0.85358 |
| Cl19 | 0.76925 0.02819 0.50805 |
| Cl20 | 0.82833 0.69164 0.38064 |
| Cl21 | 0.07728 0.74260 0.55439 |
| Cl22 | 0.53779 0.73906 0.55101 |
| Cl23 | 0.50255 0.92526 0.32571 |
| Cl24 | 0.03858 0.94871 0.32473 |
| Cl25 | 0.04090 0.90173 0.91413 |
| Cl26 | 0.10314 0.55890 0.77022 |
| Cl27 | 0.34660 0.59716 0.97325 |
| Cl28 | 0.80708 0.58821 0.98409 |
| Cl29 | 0.80717 0.84512 0.72245 |
| Cl30 | 0.28673 0.80715 0.71922 |
| Cl31 | 0.31890 0.71725 0.37309 |
| Cl32 | 0.35757 0.41232 0.18257 |
| Cl33 | 0.66842 0.46344 0.41945 |
| Cl34 | 0.12541 0.47092 0.42527 |
| Cl35 | 0.06947 0.67856 0.14264 |
| Cl36 | 0.55729 0.62910 0.15539 |
| Cl37 | 0.60342 0.56366 0.80441 |
| Cl38 | 0.68743 0.28093 0.63008 |
| Cl39 | 0.93626 0.33460 0.81699 |
| Cl40 | 0.39251 0.33799 0.83273 |
| Cl41 | 0.34977 0.53340 0.58856 |
| Cl42 | 0.89260 0.52452 0.59063 |
| Bi1 | 0.54911 0.81311 0.74283 |
| Bi2 | 0.47705 0.17150 0.25078 |
| Bi3 | 0.80901 0.66829 0.17591 |
| Bi4 | 0.01666 0.93489 0.11800 |

#### Displaced cells and force constants

Each atom that symmetry doesn't relate to an earlier one was moved by 0.015 Å, in as many directions as its site's symmetry needs, and in both senses unless symmetry turns one into the other. That takes 336 cells, where there would be 336 without symmetry. Our DFT code returned these energies in eV (at zero smearing) and forces along x, y and z in eV/Å, with the shifts in Å:

```
at rest; energy -100600.697469
Al1 0.00010 0.00090 -0.00082
Al2 -0.00051 0.00057 -0.00018
Al3 -0.00074 0.00043 0.00171
Al4 0.00034 -0.00049 0.00026
Al5 -0.00004 -0.00018 0.00040
Al6 -0.00043 -0.00080 0.00029
Al7 -0.00102 0.00081 -0.00056
Al8 -0.00037 0.00001 0.00068
Al9 -0.00091 0.00114 0.00022
Al10 0.00034 -0.00014 -0.00059
Cl1 -0.00012 -0.00044 -0.00028
Cl2 0.00026 -0.00064 0.00046
Cl3 -0.00053 -0.00026 0.00006
Cl4 -0.00022 -0.00032 0.00060
Cl5 -0.00052 0.00025 -0.00047
Cl6 0.00039 -0.00011 0.00004
Cl7 0.00010 -0.00003 0.00053
Cl8 0.00009 0.00005 -0.00002
Cl9 -0.00032 -0.00012 -0.00004
Cl10 0.00008 -0.00053 -0.00046
Cl11 0.00015 0.00008 0.00003
Cl12 0.00062 -0.00012 -0.00022
Cl13 -0.00012 0.00007 -0.00053
Cl14 0.00017 0.00023 -0.00073
Cl15 0.00094 -0.00229 0.00039
Cl16 -0.00004 -0.00021 0.00048
Cl17 0.00023 -0.00074 -0.00007
Cl18 0.00049 -0.00048 -0.00056
Cl19 0.00019 -0.00074 -0.00008
Cl20 -0.00043 0.00077 0.00035
Cl21 0.00022 0.00034 0.00006
Cl22 0.00012 0.00005 -0.00014
Cl23 -0.00003 -0.00081 0.00022
Cl24 0.00013 0.00018 0.00001
Cl25 0.00027 -0.00019 -0.00025
Cl26 0.00014 -0.00005 -0.00026
Cl27 -0.00002 -0.00018 -0.00011
Cl28 0.00063 0.00037 0.00056
Cl29 0.00072 -0.00019 -0.00021
Cl30 0.00017 0.00031 0.00025
Cl31 0.00027 -0.00017 -0.00037
Cl32 0.00023 -0.00017 0.00014
Cl33 0.00048 0.00017 -0.00002
Cl34 -0.00053 0.00006 0.00006
Cl35 0.00016 -0.00055 -0.00006
Cl36 0.00103 0.00055 -0.00012
Cl37 0.00028 -0.00016 -0.00021
Cl38 0.00026 -0.00018 -0.00036
Cl39 -0.00010 -0.00033 0.00014
Cl40 0.00011 -0.00005 -0.00009
Cl41 0.00015 0.00042 -0.00006
Cl42 -0.00052 0.00034 -0.00026
Bi1 -0.00018 -0.00010 0.00057
Bi2 -0.00006 0.00128 0.00034
Bi3 0.00009 0.00232 -0.00080
Bi4 -0.00221 0.00010 0.00009

Al1 moved by 0.01500 0.00001 0.00000; energy -100600.696379
Al1 -0.14538 -0.00100 -0.00019
Al2 -0.00131 0.00028 -0.00056
Al3 0.00013 0.00004 0.00209
Al4 0.00026 0.00130 0.00058
Al5 -0.00020 0.00096 -0.00328
Al6 -0.00433 -0.00028 -0.00098
Al7 0.00318 0.00009 0.00005
Al8 0.00008 0.00046 -0.00049
Al9 -0.00085 -0.00175 0.00238
Al10 0.00028 -0.00148 0.00015
Cl1 -0.00027 -0.00063 -0.00017
Cl2 0.00009 0.00120 -0.00053
Cl3 0.01182 -0.00309 0.00055
Cl4 -0.00448 0.00036 -0.00004
Cl5 -0.00099 0.00007 -0.00002
Cl6 0.00114 -0.00015 0.00075
Cl7 0.00019 -0.00007 0.00035
Cl8 0.00761 0.00009 -0.00179
Cl9 -0.00070 -0.00012 -0.00004
Cl10 -0.00032 -0.00017 -0.00131
Cl11 -0.00032 0.00092 -0.00056
Cl12 -0.00160 -0.00136 -0.00205
Cl13 0.00031 -0.00008 0.00162
Cl14 0.00028 0.00000 -0.00124
Cl15 -0.00344 -0.00209 0.00124
Cl16 0.01330 -0.00136 -0.00340
Cl17 0.00095 -0.00013 -0.00031
Cl18 -0.00019 -0.00032 -0.00102
Cl19 -0.00020 -0.00034 -0.00014
Cl20 -0.00092 0.00120 0.00042
Cl21 0.00095 -0.00081 -0.00004
Cl22 0.00132 -0.00063 -0.00101
Cl23 0.04917 -0.01891 0.00888
Cl24 0.05016 -0.00314 -0.01895
Cl25 0.00084 0.00033 -0.00873
Cl26 0.00022 -0.00046 0.00005
Cl27 -0.00003 -0.00070 0.00056
Cl28 0.00004 0.00037 0.00082
Cl29 0.00030 -0.00024 -0.00026
Cl30 0.00051 0.00007 0.00015
Cl31 0.00785 0.00144 0.00001
Cl32 0.00283 -0.00679 0.00447
Cl33 -0.00043 0.00014 -0.00008
Cl34 -0.00038 0.00014 -0.00033
Cl35 -0.00240 -0.00368 -0.00021
Cl36 -0.00024 0.00052 0.00076
Cl37 0.00022 -0.00026 -0.00025
Cl38 -0.00019 0.00018 -0.00082
Cl39 0.00017 0.00004 -0.00014
Cl40 0.00050 -0.00019 0.00045
Cl41 0.00066 -0.00008 0.00003
Cl42 -0.00066 0.00039 -0.00042
Bi1 -0.00004 0.00067 0.00212
Bi2 0.00528 0.03390 -0.01210
Bi3 0.00716 0.00153 -0.00252
Bi4 0.00208 0.00363 0.03552

Al1 moved by -0.01500 -0.00001 0.00000; energy -100600.696375
Al1 0.14589 0.00243 -0.00101
Al2 0.00029 0.00086 0.00018
Al3 -0.00161 0.00082 0.00134
Al4 0.00043 -0.00229 -0.00008
Al5 0.00013 -0.00132 0.00407
Al6 0.00349 -0.00123 0.00143
Al7 -0.00522 0.00154 -0.00116
Al8 -0.00082 -0.00044 0.00184
Al9 -0.00097 0.00404 -0.00195
Al10 0.00042 0.00119 -0.00133
Cl1 0.00002 -0.00025 -0.00039
Cl2 0.00042 -0.00250 0.00145
Cl3 -0.01283 0.00209 -0.00036
Cl4 0.00406 -0.00101 0.00124
Cl5 -0.00005 0.00043 -0.00092
Cl6 -0.00036 -0.00008 -0.00065
Cl7 0.00001 0.00000 0.00070
Cl8 -0.00740 -0.00012 0.00121
Cl9 0.00007 -0.00011 -0.00005
Cl10 0.00047 -0.00089 0.00039
Cl11 0.00063 -0.00079 0.00063
Cl12 0.00284 0.00111 0.00161
Cl13 -0.00053 0.00022 -0.00266
Cl14 0.00006 0.00044 -0.00023
Cl15 0.00529 -0.00250 -0.00046
Cl16 -0.01350 0.00107 0.00488
Cl17 -0.00049 -0.00136 0.00018
Cl18 0.00116 -0.00064 -0.00010
Cl19 0.00058 -0.00115 -0.00003
Cl20 0.00005 0.00035 0.00028
Cl21 -0.00054 0.00150 0.00017
Cl22 -0.00104 0.00073 0.00072
Cl23 -0.04344 0.01694 -0.00845
Cl24 -0.05603 0.00392 0.01898
Cl25 -0.00030 -0.00072 0.00829
Cl26 0.00006 0.00037 -0.00056
Cl27 -0.00001 0.00034 -0.00078
Cl28 0.00123 0.00038 0.00030
Cl29 0.00115 -0.00012 -0.00016
Cl30 -0.00016 0.00054 0.00038
Cl31 -0.00728 -0.00125 -0.00085
Cl32 -0.00233 0.00641 -0.00416
Cl33 0.00139 0.00020 0.00004
Cl34 -0.00068 -0.00002 0.00044
Cl35 0.00272 0.00258 0.00009
Cl36 0.00231 0.00058 -0.00099
Cl37 0.00034 -0.00006 -0.00017
Cl38 0.00070 -0.00054 0.00009
Cl39 -0.00037 -0.00069 0.00042
Cl40 -0.00029 0.00009 -0.00061
Cl41 -0.00036 0.00091 -0.00013
Cl42 -0.00038 0.00028 -0.00011
Bi1 -0.00034 -0.00086 -0.00099
Bi2 -0.00543 -0.03109 0.01268
Bi3 -0.00698 0.00310 0.00090
Bi4 -0.00647 -0.00344 -0.03559

Al1 moved by 0.00364 0.01455 0.00000; energy -100600.696415
Al1 -0.03695 -0.13659 0.00572
Al2 -0.00079 0.00103 -0.00150
Al3 -0.00084 -0.00068 0.00260
Al4 0.00422 0.00314 -0.00021
Al5 0.00059 0.00232 -0.00309
Al6 -0.00114 -0.01529 -0.03028
Al7 0.00059 0.00222 0.00262
Al8 0.00016 0.00182 0.00135
Al9 -0.00070 -0.00010 0.00038
Al10 0.00044 0.00236 0.00099
Cl1 0.00013 -0.00240 -0.00020
Cl2 0.00022 0.00095 0.00057
Cl3 -0.01460 0.04477 -0.00293
Cl4 -0.00797 -0.00114 -0.00291
Cl5 -0.00117 -0.00081 -0.00009
Cl6 0.00072 -0.00018 0.00108
Cl7 -0.00021 -0.00084 0.00071
Cl8 0.00219 0.02129 0.01165
Cl9 -0.00015 0.00067 -0.00036
Cl10 -0.00005 -0.00034 -0.00081
Cl11 0.00059 -0.00133 -0.00024
Cl12 -0.00255 -0.00085 -0.00177
Cl13 0.00001 -0.00083 0.00245
Cl14 0.00006 -0.00012 -0.00010
Cl15 -0.00246 -0.00237 0.00112
Cl16 -0.00134 0.01135 0.00694
Cl17 0.00047 -0.00042 0.00001
Cl18 0.00038 -0.00024 -0.00054
Cl19 0.00006 0.00007 -0.00106
Cl20 -0.00063 0.00078 0.00015
Cl21 -0.00260 0.00005 0.00252
Cl22 0.00269 0.00204 0.00366
Cl23 0.00707 0.00910 0.00049
Cl24 0.00961 0.00801 -0.00324
Cl25 0.00021 0.00048 -0.00211
Cl26 -0.00019 -0.00093 0.00076
Cl27 -0.00040 -0.00112 0.00043
Cl28 0.00091 0.00018 0.00054
Cl29 0.00078 0.00047 -0.00034
Cl30 -0.00012 0.00175 -0.00120
Cl31 0.00421 0.05396 0.00621
Cl32 -0.00036 -0.00275 0.00282
Cl33 0.00073 -0.00156 0.00002
Cl34 -0.00192 -0.00063 -0.00124
Cl35 -0.00124 -0.00071 -0.00023
Cl36 0.00120 0.00044 -0.00073
Cl37 0.00020 -0.00026 0.00013
Cl38 0.00011 -0.00019 -0.00139
Cl39 -0.00009 -0.00042 0.00023
Cl40 0.00021 -0.00033 0.00080
Cl41 -0.00182 -0.00297 0.00395
Cl42 -0.00085 -0.00019 -0.00071
Bi1 0.00016 -0.00165 -0.00175
Bi2 0.03564 0.00950 -0.00663
Bi3 0.00091 0.00371 -0.00261
Bi4 0.00566 -0.00422 0.00736

Al1 moved by -0.00364 -0.01455 0.00000; energy -100600.696388
Al1 0.03681 0.13847 -0.00778
Al2 -0.00024 0.00010 0.00114
Al3 -0.00063 0.00154 0.00082
Al4 -0.00355 -0.00414 0.00074
Al5 -0.00066 -0.00266 0.00389
Al6 0.00031 0.01384 0.03110
Al7 -0.00263 -0.00063 -0.00371
Al8 -0.00090 -0.00180 -0.00001
Al9 -0.00113 0.00235 0.00006
Al10 0.00024 -0.00262 -0.00218
Cl1 -0.00037 0.00149 -0.00034
Cl2 0.00029 -0.00221 0.00035
Cl3 0.01357 -0.04037 0.00205
Cl4 0.00749 0.00049 0.00409
Cl5 0.00012 0.00131 -0.00086
Cl6 0.00007 -0.00005 -0.00099
Cl7 0.00042 0.00078 0.00034
Cl8 -0.00203 -0.02138 -0.01198
Cl9 -0.00049 -0.00091 0.00028
Cl10 0.00020 -0.00071 -0.00012
Cl11 -0.00027 0.00148 0.00030
Cl12 0.00377 0.00062 0.00134
Cl13 -0.00024 0.00096 -0.00349
Cl14 0.00028 0.00057 -0.00138
Cl15 0.00431 -0.00224 -0.00034
Cl16 0.00122 -0.01162 -0.00570
Cl17 0.00000 -0.00106 -0.00015
Cl18 0.00058 -0.00071 -0.00058
Cl19 0.00032 -0.00155 0.00090
Cl20 -0.00023 0.00074 0.00055
Cl21 0.00306 0.00063 -0.00244
Cl22 -0.00249 -0.00196 -0.00399
Cl23 -0.00742 -0.01070 -0.00006
Cl24 -0.00900 -0.00759 0.00322
Cl25 0.00034 -0.00085 0.00158
Cl26 0.00047 0.00084 -0.00128
Cl27 0.00037 0.00076 -0.00065
Cl28 0.00035 0.00056 0.00058
Cl29 0.00066 -0.00085 -0.00007
Cl30 0.00047 -0.00115 0.00170
Cl31 -0.00371 -0.05949 -0.00562
Cl32 0.00084 0.00244 -0.00254
Cl33 0.00021 0.00190 -0.00005
Cl34 0.00089 0.00076 0.00134
Cl35 0.00156 -0.00042 0.00011
Cl36 0.00086 0.00065 0.00050
Cl37 0.00036 -0.00007 -0.00054
Cl38 0.00040 -0.00016 0.00066
Cl39 -0.00011 -0.00023 0.00004
Cl40 0.00000 0.00023 -0.00097
Cl41 0.00213 0.00382 -0.00409
Cl42 -0.00018 0.00086 0.00018
Bi1 -0.00052 0.00147 0.00290
Bi2 -0.03545 -0.00694 0.00725
Bi3 -0.00073 0.00098 0.00100
Bi4 -0.00999 0.00444 -0.00708

Al1 moved by 0.00010 0.00062 0.01499; energy -100600.696273
Al1 -0.00036 0.00195 -0.15899
Al2 -0.00045 -0.00067 0.00365
Al3 -0.00058 0.00131 0.00232
Al4 -0.00075 -0.00387 0.00098
Al5 0.00037 -0.00085 0.00151
Al6 -0.00063 -0.03304 0.01502
Al7 -0.00185 0.00015 -0.00276
Al8 -0.00110 0.00086 0.00422
Al9 -0.00016 0.00024 0.00680
Al10 0.00018 0.00095 -0.00421
Cl1 0.00009 -0.00152 0.00178
Cl2 0.00018 0.00093 -0.00255
Cl3 0.00191 -0.00527 0.01002
Cl4 0.00082 0.00030 0.00245
Cl5 -0.00031 0.00042 -0.00102
Cl6 0.00025 -0.00012 -0.00105
Cl7 0.00033 -0.00004 -0.00055
Cl8 -0.00053 0.02519 0.05482
Cl9 -0.00171 0.00014 -0.00040
Cl10 0.00055 -0.00086 -0.00238
Cl11 0.00041 -0.00002 0.00070
Cl12 0.00093 0.00059 0.00169
Cl13 0.00015 0.00203 -0.00008
Cl14 0.00067 0.00004 -0.00528
Cl15 -0.00819 -0.00455 0.00204
Cl16 -0.01939 0.01202 0.04517
Cl17 0.00051 -0.00021 -0.00092
Cl18 0.00012 -0.00086 -0.00267
Cl19 0.00014 -0.00095 0.00101
Cl20 -0.00026 0.00028 0.00233
Cl21 0.00302 0.00510 -0.00141
Cl22 -0.00475 0.00160 -0.00429
Cl23 -0.00049 -0.00194 0.00980
Cl24 -0.00150 0.00096 0.01424
Cl25 -0.00016 0.00094 -0.00244
Cl26 0.00030 0.00051 -0.00196
Cl27 0.00021 -0.00090 -0.00030
Cl28 0.00048 0.00029 0.00016
Cl29 -0.00027 -0.00054 -0.00027
Cl30 -0.00226 0.00204 -0.00616
Cl31 -0.00011 -0.00343 0.01410
Cl32 0.00027 -0.00050 0.00086
Cl33 0.00040 0.00010 0.00050
Cl34 0.00036 0.00073 0.00147
Cl35 -0.00233 -0.00234 0.00043
Cl36 0.00129 0.00028 -0.00091
Cl37 0.00038 0.00065 -0.00255
Cl38 0.00039 -0.00033 -0.00019
Cl39 0.00010 0.00002 -0.00090
Cl40 -0.00025 -0.00019 -0.00164
Cl41 0.00041 0.00156 0.00010
Cl42 0.00019 0.00070 0.00027
Bi1 0.00485 -0.00086 0.01135
Bi2 -0.00721 -0.00157 -0.00527
Bi3 0.00155 0.00574 -0.00407
Bi4 0.03378 -0.00316 0.00546

Al1 moved by -0.00010 -0.00062 -0.01499; energy -100600.696297
Al1 0.00073 0.00016 0.15711
Al2 -0.00057 0.00183 -0.00400
Al3 -0.00089 -0.00045 0.00108
Al4 0.00144 0.00286 -0.00049
Al5 -0.00044 0.00049 -0.00067
Al6 -0.00024 0.03108 -0.01433
Al7 -0.00020 0.00146 0.00161
Al8 0.00036 -0.00087 -0.00286
Al9 -0.00167 0.00203 -0.00636
Al10 0.00051 -0.00123 0.00301
Cl1 -0.00034 0.00064 -0.00234
Cl2 0.00033 -0.00223 0.00348
Cl3 -0.00294 0.00440 -0.00978
Cl4 -0.00123 -0.00094 -0.00124
Cl5 -0.00073 0.00009 0.00007
Cl6 0.00053 -0.00011 0.00113
Cl7 -0.00012 -0.00003 0.00161
Cl8 0.00052 -0.02374 -0.04912
Cl9 0.00106 -0.00038 0.00031
Cl10 -0.00039 -0.00020 0.00145
Cl11 -0.00009 0.00017 -0.00062
Cl12 0.00031 -0.00082 -0.00211
Cl13 -0.00039 -0.00191 -0.00100
Cl14 -0.00034 0.00042 0.00382
Cl15 0.01014 -0.00003 -0.00128
Cl16 0.01953 -0.01370 -0.04982
Cl17 -0.00004 -0.00128 0.00079
Cl18 0.00085 -0.00010 0.00155
Cl19 0.00025 -0.00054 -0.00115
Cl20 -0.00061 0.00125 -0.00164
Cl21 -0.00256 -0.00436 0.00153
Cl22 0.00496 -0.00146 0.00400
Cl23 -0.00011 0.00039 -0.00938
Cl24 0.00235 -0.00064 -0.01428
Cl25 0.00070 -0.00132 0.00192
Cl26 -0.00002 -0.00060 0.00145
Cl27 -0.00024 0.00055 0.00007
Cl28 0.00078 0.00045 0.00095
Cl29 0.00171 0.00016 -0.00014
Cl30 0.00260 -0.00143 0.00665
Cl31 0.00065 0.00336 -0.01491
Cl32 0.00019 0.00019 -0.00061
Cl33 0.00056 0.00024 -0.00053
Cl34 -0.00141 -0.00061 -0.00135
Cl35 0.00266 0.00123 -0.00056
Cl36 0.00076 0.00083 0.00066
Cl37 0.00017 -0.00096 0.00213
Cl38 0.00012 -0.00002 -0.00052
Cl39 -0.00030 -0.00068 0.00118
Cl40 0.00046 0.00009 0.00146
Cl41 -0.00011 -0.00072 -0.00021
Cl42 -0.00123 -0.00002 -0.00079
Bi1 -0.00519 0.00067 -0.01020
Bi2 0.00701 0.00406 0.00606
Bi3 -0.00137 -0.00110 0.00251
Bi4 -0.03849 0.00338 -0.00528

Al2 moved by 0.01500 0.00001 0.00000; energy -100600.696281
Al1 -0.00070 0.00081 -0.00075
Al2 -0.15795 -0.00509 -0.00464
Al3 0.00512 0.00134 0.00373
Al4 -0.00430 0.00189 0.00047
Al5 -0.00056 0.00706 0.03457
Al6 -0.00090 0.00113 0.00050
Al7 -0.00020 0.00075 0.00065
Al8 0.00520 0.00268 0.00063
Al9 0.00242 0.03436 -0.00902
Al10 0.00013 0.00063 0.00116
Cl1 -0.00012 -0.00066 -0.00031
Cl2 0.00038 -0.00461 0.00587
Cl3 -0.00007 0.00006 -0.00011
Cl4 -0.00088 -0.00032 0.00041
Cl5 -0.00566 -0.00175 -0.00344
Cl6 0.01672 -0.00205 -0.00471
Cl7 0.00886 -0.00202 -0.00209
Cl8 0.00023 0.00001 -0.00017
Cl9 -0.00166 0.00087 -0.00041
Cl10 -0.00199 -0.00406 -0.00283
Cl11 0.00018 0.00010 -0.00005
Cl12 -0.00023 -0.00065 -0.00185
Cl13 -0.00035 0.00261 -0.00646
Cl14 -0.00039 -0.00024 -0.00058
Cl15 0.00038 -0.00222 0.00052
Cl16 0.00070 -0.00017 0.00074
Cl17 0.01571 -0.00336 0.00014
Cl18 -0.00512 -0.00381 -0.00109
Cl19 -0.00037 -0.00068 -0.00059
Cl20 -0.00042 0.00088 0.00030
Cl21 0.00092 0.00005 -0.00014
Cl22 -0.00001 -0.00003 -0.00008
Cl23 0.00024 -0.00035 0.00014
Cl24 0.00060 0.00029 0.00052
Cl25 0.00101 -0.00034 -0.00015
Cl26 0.00894 -0.00150 -0.00065
Cl27 -0.00167 -0.00395 -0.00215
Cl28 -0.00052 0.00037 0.00147
Cl29 -0.00035 -0.00073 -0.00032
Cl30 0.00048 0.00016 -0.00006
Cl31 0.00038 -0.00056 -0.00015
Cl32 0.00107 -0.00026 0.00014
Cl33 0.00010 0.00009 -0.00024
Cl34 0.00028 -0.00041 0.00030
Cl35 -0.00030 -0.00255 0.00023
Cl36 -0.00019 0.00003 -0.00067
Cl37 -0.00049 -0.00031 0.00038
Cl38 -0.00013 -0.00009 -0.00130
Cl39 0.05166 -0.01587 0.00563
Cl40 0.06269 -0.00417 -0.01320
Cl41 0.00115 -0.00087 -0.00022
Cl42 0.00090 -0.00050 -0.00120
Bi1 -0.00011 -0.00085 0.00084
Bi2 0.00088 0.00130 0.00490
Bi3 0.00098 0.00252 -0.00214
Bi4 -0.00270 0.00501 -0.00244

Al2 moved by -0.01500 -0.00001 0.00000; energy -100600.696297
Al1 0.00089 0.00098 -0.00088
Al2 0.15677 0.00669 0.00359
Al3 -0.00660 -0.00050 -0.00032
Al4 0.00498 -0.00296 0.00017
Al5 0.00042 -0.00735 -0.03343
Al6 0.00004 -0.00272 0.00009
Al7 -0.00184 0.00087 -0.00179
Al8 -0.00593 -0.00265 0.00074
Al9 -0.00421 -0.03241 0.00955
Al10 0.00057 -0.00091 -0.00235
Cl1 -0.00013 -0.00023 -0.00025
Cl2 0.00012 0.00338 -0.00500
Cl3 -0.00099 -0.00058 0.00023
Cl4 0.00045 -0.00033 0.00078
Cl5 0.00461 0.00225 0.00249
Cl6 -0.01585 0.00167 0.00427
Cl7 -0.00872 0.00209 0.00368
Cl8 -0.00004 0.00010 0.00013
Cl9 0.00102 -0.00109 0.00033
Cl10 0.00214 0.00305 0.00193
Cl11 0.00012 0.00005 0.00012
Cl12 0.00147 0.00041 0.00141
Cl13 0.00013 -0.00245 0.00534
Cl14 0.00072 0.00069 -0.00088
Cl15 0.00150 -0.00237 0.00026
Cl16 -0.00078 -0.00025 0.00022
Cl17 -0.01528 0.00240 -0.00039
Cl18 0.00609 0.00285 -0.00002
Cl19 0.00075 -0.00081 0.00043
Cl20 -0.00045 0.00066 0.00039
Cl21 -0.00047 0.00065 0.00024
Cl22 0.00026 0.00014 -0.00019
Cl23 -0.00030 -0.00127 0.00031
Cl24 -0.00034 0.00006 -0.00050
Cl25 -0.00048 -0.00004 -0.00034
Cl26 -0.00864 0.00088 0.00024
Cl27 0.00163 0.00356 0.00189
Cl28 0.00178 0.00036 -0.00037
Cl29 0.00180 0.00036 -0.00010
Cl30 -0.00013 0.00045 0.00056
Cl31 0.00016 0.00021 -0.00059
Cl32 -0.00059 -0.00009 0.00015
Cl33 0.00085 0.00025 0.00021
Cl34 -0.00135 0.00055 -0.00021
Cl35 0.00061 0.00145 -0.00036
Cl36 0.00225 0.00106 0.00042
Cl37 0.00104 -0.00003 -0.00080
Cl38 0.00065 -0.00026 0.00060
Cl39 -0.05790 0.01515 -0.00544
Cl40 -0.05624 0.00393 0.01341
Cl41 -0.00082 0.00172 0.00009
Cl42 -0.00197 0.00117 0.00067
Bi1 -0.00026 0.00067 0.00028
Bi2 -0.00101 0.00127 -0.00419
Bi3 -0.00078 0.00213 0.00056
Bi4 -0.00171 -0.00485 0.00263

Al2 moved by 0.00364 0.01455 0.00000; energy -100600.696337
Al1 -0.00037 0.00142 -0.00204
Al2 -0.04386 -0.14500 0.00276
Al3 0.00285 0.00210 0.00227
Al4 0.00103 -0.01541 -0.03050
Al5 0.00847 -0.00292 0.00906
Al6 0.00331 0.00273 0.00000
Al7 -0.00108 -0.00039 0.00028
Al8 0.00185 0.00133 0.00003
Al9 0.03272 0.00893 -0.00352
Al10 0.00088 -0.00162 -0.00303
Cl1 -0.00017 -0.00070 -0.00023
Cl2 -0.00232 -0.00177 0.00564
Cl3 -0.00047 0.00003 0.00012
Cl4 -0.00043 -0.00014 0.00066
Cl5 -0.00181 0.00069 -0.00102
Cl6 -0.00038 0.01103 0.00947
Cl7 0.00080 0.02169 0.01197
Cl8 -0.00015 -0.00074 0.00020
Cl9 0.00086 -0.00095 0.00008
Cl10 -0.00541 -0.00170 -0.00311
Cl11 0.00026 0.00113 0.00009
Cl12 0.00051 0.00011 -0.00027
Cl13 -0.00075 0.00296 -0.00134
Cl14 0.00010 -0.00164 -0.00084
Cl15 0.00007 -0.00312 0.00076
Cl16 0.00022 -0.00018 0.00154
Cl17 -0.00947 0.04553 -0.00775
Cl18 -0.00121 -0.00060 -0.00078
Cl19 -0.00023 -0.00086 -0.00110
Cl20 -0.00042 0.00056 0.00091
Cl21 -0.00196 -0.00320 0.00391
Cl22 -0.00024 -0.00046 -0.00074
Cl23 0.00015 -0.00065 0.00028
Cl24 0.00057 0.00017 0.00148
Cl25 -0.00308 -0.00483 0.00348
Cl26 0.00088 0.05685 0.00476
Cl27 -0.00250 -0.00056 -0.00026
Cl28 0.00126 0.00014 0.00060
Cl29 0.00048 -0.00248 0.00017
Cl30 -0.00087 -0.00085 -0.00126
Cl31 -0.00008 -0.00109 0.00063
Cl32 -0.00076 0.00066 -0.00125
Cl33 0.00095 0.00089 0.00016
Cl34 -0.00105 0.00150 -0.00092
Cl35 -0.00048 -0.00261 0.00038
Cl36 0.00055 0.00018 -0.00059
Cl37 0.00007 -0.00044 0.00014
Cl38 0.00001 0.00068 -0.00127
Cl39 0.00983 0.01095 -0.00025
Cl40 0.01268 0.00764 -0.00164
Cl41 -0.00235 0.00042 0.00228
Cl42 0.00159 0.00228 0.00385
Bi1 -0.00141 0.00368 0.00237
Bi2 0.00051 -0.00016 0.00044
Bi3 0.00085 0.00389 -0.00097
Bi4 -0.00098 0.00489 -0.00612

Al2 moved by -0.00364 -0.01455 0.00000; energy -100600.696320
Al1 0.00057 0.00039 0.00040
Al2 0.04366 0.14670 -0.00306
Al3 -0.00435 -0.00121 0.00115
Al4 -0.00036 0.01428 0.03079
Al5 -0.00861 0.00251 -0.00832
Al6 -0.00415 -0.00431 0.00056
Al7 -0.00097 0.00201 -0.00140
Al8 -0.00258 -0.00134 0.00133
Al9 -0.03490 -0.00665 0.00399
Al10 -0.00019 0.00133 0.00182
Cl1 -0.00008 -0.00018 -0.00033
Cl2 0.00286 0.00048 -0.00474
Cl3 -0.00060 -0.00055 0.00000
Cl4 0.00000 -0.00051 0.00053
Cl5 0.00078 -0.00017 0.00008
Cl6 0.00117 -0.01140 -0.00949
Cl7 -0.00059 -0.02155 -0.01059
Cl8 0.00033 0.00084 -0.00023
Cl9 -0.00151 0.00071 -0.00017
Cl10 0.00562 0.00063 0.00220
Cl11 0.00005 -0.00098 -0.00002
Cl12 0.00073 -0.00034 -0.00017
Cl13 0.00052 -0.00285 0.00028
Cl14 0.00023 0.00209 -0.00062
Cl15 0.00182 -0.00147 0.00002
Cl16 -0.00030 -0.00024 -0.00058
Cl17 0.00981 -0.05225 0.00878
Cl18 0.00218 -0.00038 -0.00034
Cl19 0.00061 -0.00064 0.00094
Cl20 -0.00044 0.00098 -0.00021
Cl21 0.00240 0.00388 -0.00379
Cl22 0.00048 0.00056 0.00046
Cl23 -0.00021 -0.00097 0.00017
Cl24 -0.00030 0.00019 -0.00146
Cl25 0.00363 0.00445 -0.00399
Cl26 -0.00084 -0.05206 -0.00661
Cl27 0.00247 0.00024 0.00003
Cl28 0.00000 0.00060 0.00051
Cl29 0.00097 0.00210 -0.00058
Cl30 0.00119 0.00146 0.00177
Cl31 0.00062 0.00074 -0.00137
Cl32 0.00125 -0.00101 0.00155
Cl33 0.00000 -0.00055 -0.00019
Cl34 -0.00001 -0.00136 0.00103
Cl35 0.00080 0.00150 -0.00051
Cl36 0.00151 0.00092 0.00035
Cl37 0.00049 0.00013 -0.00056
Cl38 0.00050 -0.00105 0.00054
Cl39 -0.00991 -0.01158 0.00054
Cl40 -0.01270 -0.00785 0.00150
Cl41 0.00264 0.00043 -0.00238
Cl42 -0.00261 -0.00158 -0.00434
Bi1 0.00107 -0.00388 -0.00124
Bi2 -0.00063 0.00274 0.00024
Bi3 -0.00067 0.00074 -0.00063
Bi4 -0.00345 -0.00470 0.00633

Al2 moved by 0.00010 0.00062 0.01499; energy -100600.696260
Al1 -0.00029 -0.00035 0.00301
Al2 -0.00617 -0.00204 -0.16095
Al3 -0.00097 -0.00060 0.00049
Al4 0.00141 -0.03239 0.01526
Al5 0.03432 -0.00126 0.00341
Al6 -0.00173 -0.00462 0.00134
Al7 0.00089 0.00142 0.00071
Al8 0.00206 0.00034 -0.00083
Al9 -0.00668 0.00092 -0.00568
Al10 0.00453 -0.00089 0.00703
Cl1 -0.00062 -0.00043 -0.00332
Cl2 0.00073 0.00063 0.00169
Cl3 -0.00022 0.00035 -0.00070
Cl4 -0.00106 -0.00091 -0.00130
Cl5 -0.00095 0.00034 0.00052
Cl6 -0.01550 0.01312 0.05358
Cl7 -0.00324 0.02408 0.05055
Cl8 0.00022 0.00003 -0.00120
Cl9 -0.00012 -0.00061 0.00049
Cl10 0.00019 0.00025 0.00137
Cl11 -0.00187 -0.00011 -0.00067
Cl12 0.00040 -0.00108 -0.00303
Cl13 -0.00336 0.00328 -0.00418
Cl14 -0.00039 -0.00086 0.00128
Cl15 0.00107 -0.00197 0.00015
Cl16 -0.00033 -0.00017 -0.00066
Cl17 0.00223 -0.00746 0.01064
Cl18 0.00043 -0.00027 0.00098
Cl19 0.00013 -0.00082 -0.00032
Cl20 -0.00109 0.00172 -0.00261
Cl21 0.00055 0.00170 0.00011
Cl22 0.00127 0.00097 0.00083
Cl23 0.00076 0.00060 -0.00079
Cl24 -0.00027 0.00016 -0.00145
Cl25 0.00056 0.00040 -0.00008
Cl26 -0.00010 -0.00352 0.01449
Cl27 -0.00494 -0.00253 0.00042
Cl28 0.00151 -0.00005 -0.00029
Cl29 0.00051 -0.00008 0.00001
Cl30 0.00088 0.00125 0.00164
Cl31 0.00056 0.00051 -0.00227
Cl32 -0.00324 0.00180 -0.00588
Cl33 -0.00006 0.00032 -0.00085
Cl34 -0.00297 0.00176 -0.00569
Cl35 0.00099 -0.00155 -0.00039
Cl36 0.00081 0.00028 -0.00073
Cl37 -0.00024 -0.00115 0.00209
Cl38 0.00007 -0.00036 0.00028
Cl39 0.00234 -0.00184 0.00952
Cl40 -0.00141 0.00188 0.01526
Cl41 0.00321 0.00561 -0.00164
Cl42 -0.00442 0.00227 -0.00304
Bi1 0.00049 0.00143 -0.00439
Bi2 0.00215 -0.00204 0.01006
Bi3 -0.00116 0.00292 0.00392
Bi4 -0.00187 -0.00031 0.00184

Al2 moved by -0.00010 -0.00062 -0.01499; energy -100600.696262
Al1 0.00048 0.00214 -0.00465
Al2 0.00443 0.00251 0.16122
Al3 -0.00050 0.00147 0.00295
Al4 -0.00073 0.03177 -0.01484
Al5 -0.03406 0.00090 -0.00263
Al6 0.00087 0.00305 -0.00074
Al7 -0.00294 0.00019 -0.00181
Al8 -0.00279 -0.00034 0.00217
Al9 0.00494 0.00145 0.00605
Al10 -0.00386 0.00062 -0.00823
Cl1 0.00038 -0.00046 0.00276
Cl2 -0.00022 -0.00190 -0.00073
Cl3 -0.00085 -0.00085 0.00082
Cl4 0.00063 0.00027 0.00251
Cl5 -0.00009 0.00018 -0.00145
Cl6 0.01623 -0.01178 -0.04810
Cl7 0.00391 -0.02551 -0.05531
Cl8 -0.00003 0.00009 0.00116
Cl9 -0.00053 0.00038 -0.00058
Cl10 -0.00004 -0.00132 -0.00231
Cl11 0.00219 0.00027 0.00074
Cl12 0.00082 0.00085 0.00260
Cl13 0.00309 -0.00313 0.00312
Cl14 0.00072 0.00130 -0.00274
Cl15 0.00081 -0.00262 0.00064
Cl16 0.00024 -0.00025 0.00163
Cl17 -0.00177 0.00631 -0.01095
Cl18 0.00053 -0.00071 -0.00210
Cl19 0.00025 -0.00066 0.00015
Cl20 0.00023 -0.00018 0.00331
Cl21 -0.00010 -0.00101 -0.00001
Cl22 -0.00104 -0.00087 -0.00112
Cl23 -0.00082 -0.00221 0.00123
Cl24 0.00054 0.00020 0.00148
Cl25 -0.00003 -0.00080 -0.00039
Cl26 0.00040 0.00319 -0.01495
Cl27 0.00485 0.00217 -0.00063
Cl28 -0.00024 0.00079 0.00141
Cl29 0.00093 -0.00029 -0.00042
Cl30 -0.00054 -0.00064 -0.00115
Cl31 -0.00002 -0.00086 0.00153
Cl32 0.00371 -0.00215 0.00615
Cl33 0.00102 0.00002 0.00081
Cl34 0.00192 -0.00163 0.00581
Cl35 -0.00067 0.00042 0.00026
Cl36 0.00126 0.00082 0.00050
Cl37 0.00080 0.00084 -0.00251
Cl38 0.00044 0.00001 -0.00101
Cl39 -0.00198 0.00117 -0.00920
Cl40 0.00105 -0.00196 -0.01543
Cl41 -0.00292 -0.00482 0.00152
Cl42 0.00341 -0.00162 0.00251
Bi1 -0.00085 -0.00162 0.00554
Bi2 -0.00226 0.00459 -0.00936
Bi3 0.00133 0.00174 -0.00554
Bi4 -0.00255 0.00051 -0.00169

Al3 moved by 0.01500 0.00001 0.00000; energy -100600.696351
Al1 0.00096 0.00057 -0.00066
Al2 0.00535 0.00283 -0.00055
Al3 -0.14829 -0.00280 -0.00215
Al4 0.00057 -0.00121 0.00065
Al5 0.00073 0.00009 -0.00127
Al6 0.00374 -0.00150 0.00076
Al7 -0.00499 0.00242 -0.00061
Al8 -0.00054 0.00137 -0.00320
Al9 0.00164 0.01084 0.03318
Al10 -0.00007 0.00192 -0.00063
Cl1 -0.00002 -0.00078 0.00006
Cl2 0.00097 -0.00061 0.00043
Cl3 -0.00078 -0.00034 0.00002
Cl4 0.00023 -0.00057 0.00075
Cl5 -0.00055 -0.00052 0.00041
Cl6 -0.00095 -0.00039 -0.00011
Cl7 -0.00021 -0.00035 0.00093
Cl8 -0.00025 0.00042 -0.00018
Cl9 0.04778 -0.01931 0.00478
Cl10 0.05459 -0.00452 -0.01535
Cl11 0.00132 -0.00134 -0.00007
Cl12 0.00157 -0.00075 -0.00098
Cl13 -0.00022 -0.00010 -0.00082
Cl14 -0.00014 -0.00046 0.00132
Cl15 0.00156 -0.00200 0.00026
Cl16 -0.00046 -0.00015 0.00024
Cl17 -0.00579 -0.00297 -0.00245
Cl18 0.01593 -0.00108 -0.00382
Cl19 0.00879 -0.00127 -0.00100
Cl20 -0.00033 0.00069 0.00041
Cl21 -0.00026 0.00106 -0.00050
Cl22 -0.00236 -0.00095 -0.00231
Cl23 -0.00029 -0.00074 0.00018
Cl24 -0.00050 0.00017 -0.00147
Cl25 0.00040 0.00142 -0.00587
Cl26 -0.00039 -0.00046 -0.00008
Cl27 -0.00056 -0.00034 0.00040
Cl28 0.00150 0.00029 0.00119
Cl29 0.01435 -0.00302 0.00022
Cl30 -0.00236 0.00020 -0.00005
Cl31 -0.00018 0.00015 -0.00078
Cl32 0.00009 -0.00017 0.00008
Cl33 0.00120 -0.00018 -0.00023
Cl34 -0.00072 0.00004 0.00006
Cl35 0.00067 0.00005 -0.00041
Cl36 0.00151 0.00039 0.00052
Cl37 -0.00039 -0.00817 0.00448
Cl38 0.00809 -0.00261 -0.00026
Cl39 -0.00221 -0.00418 -0.00154
Cl40 -0.00140 -0.00018 0.00098
Cl41 -0.00092 0.00026 -0.00004
Cl42 -0.00029 0.00035 -0.00044
Bi1 0.00637 0.03463 -0.00919
Bi2 -0.00009 0.00191 0.00154
Bi3 -0.00127 0.00200 -0.00131
Bi4 -0.00216 -0.00003 0.00452

Al3 moved by -0.01500 -0.00001 0.00000; energy -100600.696371
Al1 -0.00077 0.00122 -0.00099
Al2 -0.00637 -0.00166 0.00019
Al3 0.14727 0.00376 0.00488
Al4 0.00010 0.00023 -0.00014
Al5 -0.00079 -0.00045 0.00210
Al6 -0.00460 -0.00010 -0.00018
Al7 0.00294 -0.00088 -0.00038
Al8 -0.00019 -0.00136 0.00458
Al9 -0.00352 -0.00847 -0.03241
Al10 0.00073 -0.00220 -0.00055
Cl1 -0.00022 -0.00011 -0.00061
Cl2 -0.00044 -0.00068 0.00049
Cl3 -0.00029 -0.00017 0.00010
Cl4 -0.00068 -0.00007 0.00042
Cl5 -0.00049 0.00104 -0.00136
Cl6 0.00173 0.00016 0.00019
Cl7 0.00041 0.00026 0.00013
Cl8 0.00043 -0.00030 0.00015
Cl9 -0.05452 0.01921 -0.00471
Cl10 -0.04868 0.00339 0.01458
Cl11 -0.00098 0.00149 0.00013
Cl12 -0.00036 0.00051 0.00053
Cl13 -0.00002 0.00023 -0.00025
Cl14 0.00047 0.00091 -0.00279
Cl15 0.00032 -0.00259 0.00052
Cl16 0.00038 -0.00027 0.00072
Cl17 0.00626 0.00148 0.00231
Cl18 -0.01491 -0.00004 0.00217
Cl19 -0.00844 -0.00008 0.00135
Cl20 -0.00053 0.00085 0.00028
Cl21 0.00070 -0.00036 0.00061
Cl22 0.00260 0.00106 0.00204
Cl23 0.00022 -0.00087 0.00027
Cl24 0.00077 0.00018 0.00149
Cl25 0.00016 -0.00179 0.00532
Cl26 0.00067 0.00036 -0.00043
Cl27 0.00052 -0.00002 -0.00063
Cl28 -0.00025 0.00045 -0.00008
Cl29 -0.01302 0.00318 -0.00074
Cl30 0.00267 0.00041 0.00055
Cl31 0.00072 -0.00050 0.00005
Cl32 0.00038 -0.00017 0.00019
Cl33 -0.00024 0.00053 0.00018
Cl34 -0.00032 0.00009 0.00006
Cl35 -0.00035 -0.00116 0.00028
Cl36 0.00056 0.00071 -0.00076
Cl37 0.00094 0.00790 -0.00492
Cl38 -0.00755 0.00175 -0.00035
Cl39 0.00201 0.00349 0.00179
Cl40 0.00161 0.00007 -0.00117
Cl41 0.00122 0.00059 -0.00008
Cl42 -0.00073 0.00032 -0.00009
Bi1 -0.00670 -0.03506 0.01039
Bi2 0.00000 0.00065 -0.00084
Bi3 0.00145 0.00265 -0.00028
Bi4 -0.00227 0.00024 -0.00431

Al3 moved by 0.00364 0.01455 0.00000; energy -100600.696390
Al1 -0.00007 -0.00019 0.00012
Al2 0.00181 0.00254 -0.00134
Al3 -0.03950 -0.13861 0.00306
Al4 0.00021 0.00260 0.00167
Al5 0.00019 0.00141 0.00047
Al6 0.00062 0.00084 0.00357
Al7 -0.00028 -0.01466 -0.02962
Al8 0.00045 0.00325 -0.00154
Al9 0.00947 -0.00012 0.00907
Al10 0.00428 0.00374 -0.00078
Cl1 -0.00039 -0.00114 0.00068
Cl2 -0.00066 -0.00001 -0.00101
Cl3 -0.00032 0.00043 -0.00001
Cl4 -0.00045 0.00110 -0.00069
Cl5 -0.00072 -0.00068 0.00011
Cl6 0.00015 -0.00052 -0.00021
Cl7 -0.00004 -0.00050 0.00045
Cl8 0.00006 0.00088 -0.00104
Cl9 0.00927 0.00841 -0.00005
Cl10 0.01018 0.00652 -0.00207
Cl11 -0.00256 -0.00020 0.00223
Cl12 0.00278 0.00194 0.00363
Cl13 0.00008 -0.00018 0.00003
Cl14 -0.00011 -0.00151 0.00245
Cl15 0.00095 -0.00188 0.00031
Cl16 -0.00026 -0.00002 0.00044
Cl17 -0.00130 -0.00039 -0.00044
Cl18 0.00033 0.01146 0.01068
Cl19 0.00196 0.02103 0.01068
Cl20 -0.00082 -0.00025 0.00068
Cl21 0.00086 -0.00125 -0.00028
Cl22 -0.00225 -0.00092 -0.00218
Cl23 0.00012 -0.00003 -0.00013
Cl24 0.00002 0.00034 -0.00037
Cl25 -0.00074 0.00246 -0.00145
Cl26 -0.00011 -0.00233 -0.00011
Cl27 -0.00040 -0.00118 0.00025
Cl28 0.00071 0.00019 0.00165
Cl29 -0.01496 0.04160 -0.00622
Cl30 -0.00851 -0.00065 -0.00291
Cl31 0.00016 -0.00018 -0.00135
Cl32 0.00017 -0.00019 0.00032
Cl33 -0.00169 -0.00350 0.00405
Cl34 -0.00084 -0.00055 -0.00038
Cl35 0.00036 -0.00011 -0.00011
Cl36 0.00113 0.00019 0.00083
Cl37 -0.00013 -0.00366 0.00161
Cl38 0.00103 0.05357 0.00424
Cl39 -0.00286 -0.00105 0.00017
Cl40 0.00055 -0.00029 0.00024
Cl41 0.00045 -0.00149 -0.00002
Cl42 -0.00175 -0.00043 -0.00169
Bi1 0.03541 0.01336 -0.00425
Bi2 0.00000 -0.00037 -0.00176
Bi3 -0.00059 0.00277 -0.00268
Bi4 -0.00145 -0.00160 0.00101

Al3 moved by -0.00364 -0.01455 0.00000; energy -100600.696379
Al1 0.00026 0.00199 -0.00176
Al2 -0.00283 -0.00142 0.00098
Al3 0.03830 0.14014 0.00030
Al4 0.00048 -0.00361 -0.00116
Al5 -0.00026 -0.00178 0.00035
Al6 -0.00147 -0.00241 -0.00301
Al7 -0.00177 0.01613 0.02829
Al8 -0.00119 -0.00325 0.00291
Al9 -0.01135 0.00234 -0.00868
Al10 -0.00359 -0.00401 -0.00043
Cl1 0.00015 0.00025 -0.00123
Cl2 0.00118 -0.00128 0.00195
Cl3 -0.00075 -0.00093 0.00013
Cl4 0.00001 -0.00174 0.00189
Cl5 -0.00033 0.00119 -0.00106
Cl6 0.00063 0.00029 0.00030
Cl7 0.00025 0.00044 0.00060
Cl8 0.00012 -0.00078 0.00100
Cl9 -0.00969 -0.00865 -0.00002
Cl10 -0.01020 -0.00767 0.00119
Cl11 0.00284 0.00036 -0.00213
Cl12 -0.00152 -0.00215 -0.00402
Cl13 -0.00031 0.00032 -0.00108
Cl14 0.00044 0.00197 -0.00393
Cl15 0.00093 -0.00271 0.00047
Cl16 0.00018 -0.00040 0.00052
Cl17 0.00178 -0.00108 0.00031
Cl18 0.00065 -0.01255 -0.01179
Cl19 -0.00156 -0.02233 -0.01059
Cl20 -0.00004 0.00179 0.00002
Cl21 -0.00043 0.00194 0.00040
Cl22 0.00250 0.00102 0.00190
Cl23 -0.00018 -0.00159 0.00057
Cl24 0.00025 0.00002 0.00040
Cl25 0.00129 -0.00287 0.00095
Cl26 0.00039 0.00225 -0.00041
Cl27 0.00036 0.00083 -0.00048
Cl28 0.00055 0.00056 -0.00054
Cl29 0.01659 -0.04700 0.00703
Cl30 0.00889 0.00126 0.00342
Cl31 0.00038 -0.00018 0.00062
Cl32 0.00030 -0.00015 -0.00003
Cl33 0.00263 0.00383 -0.00408
Cl34 -0.00021 0.00068 0.00049
Cl35 -0.00004 -0.00100 -0.00002
Cl36 0.00094 0.00091 -0.00107
Cl37 0.00068 0.00331 -0.00203
Cl38 -0.00079 -0.04932 -0.00632
Cl39 0.00265 0.00043 0.00011
Cl40 -0.00034 0.00019 -0.00042
Cl41 -0.00014 0.00233 -0.00010
Cl42 0.00070 0.00110 0.00117
Bi1 -0.03603 -0.01359 0.00543
Bi2 -0.00012 0.00291 0.00243
Bi3 0.00078 0.00188 0.00108
Bi4 -0.00297 0.00181 -0.00083

Al3 moved by 0.00010 0.00062 0.01499; energy -100600.696314
Al1 0.00046 0.00167 -0.00019
Al2 0.00159 0.00071 -0.00148
Al3 -0.00564 -0.00372 -0.15557
Al4 0.00047 0.00060 -0.00327
Al5 -0.00160 0.00007 0.00303
Al6 -0.00113 -0.00168 -0.00176
Al7 -0.00096 -0.03042 0.01518
Al8 0.00023 0.00123 0.00092
Al9 0.03316 0.00126 0.00056
Al10 -0.00089 -0.00363 0.00027
Cl1 -0.00015 0.00062 -0.00237
Cl2 -0.00305 0.00034 -0.00574
Cl3 -0.00148 -0.00050 -0.00009
Cl4 -0.00204 0.00120 -0.00593
Cl5 0.00028 -0.00120 -0.00059
Cl6 -0.00009 -0.00032 -0.00065
Cl7 -0.00014 -0.00045 0.00239
Cl8 -0.00004 -0.00014 0.00086
Cl9 0.00005 -0.00059 0.01041
Cl10 -0.00296 0.00224 0.01524
Cl11 0.00314 0.00488 -0.00142
Cl12 -0.00384 0.00136 -0.00450
Cl13 -0.00027 0.00018 -0.00417
Cl14 0.00013 0.00112 -0.00052
Cl15 0.00142 -0.00118 -0.00097
Cl16 -0.00079 -0.00046 -0.00154
Cl17 -0.00015 -0.00045 0.00092
Cl18 -0.01413 0.01423 0.05492
Cl19 -0.00168 0.02286 0.04424
Cl20 -0.00043 0.00046 -0.00123
Cl21 0.00028 0.00033 0.00061
Cl22 0.00016 0.00068 0.00154
Cl23 -0.00133 -0.00071 -0.00024
Cl24 0.00048 -0.00018 -0.00325
Cl25 -0.00246 0.00268 -0.00427
Cl26 -0.00019 -0.00080 0.00134
Cl27 0.00033 -0.00037 -0.00039
Cl28 0.00031 -0.00012 -0.00073
Cl29 0.00422 -0.00648 0.01125
Cl30 0.00177 0.00092 0.00195
Cl31 0.00036 -0.00030 -0.00025
Cl32 0.00008 0.00061 -0.00215
Cl33 0.00082 0.00133 -0.00005
Cl34 0.00012 0.00051 0.00056
Cl35 0.00073 0.00080 -0.00070
Cl36 0.00083 0.00008 -0.00134
Cl37 0.00009 -0.00022 0.00048
Cl38 -0.00011 -0.00420 0.01397
Cl39 -0.00466 -0.00245 0.00073
Cl40 0.00092 0.00034 -0.00012
Cl41 0.00005 0.00040 0.00038
Cl42 0.00025 0.00113 0.00133
Bi1 -0.00722 -0.00240 -0.00379
Bi2 0.00512 0.00107 0.01052
Bi3 0.00017 0.00062 0.00436
Bi4 -0.00060 -0.00356 0.01129

Al3 moved by -0.00010 -0.00062 -0.01499; energy -100600.696261
Al1 -0.00026 0.00011 -0.00144
Al2 -0.00261 0.00042 0.00110
Al3 0.00345 0.00375 0.15937
Al4 0.00021 -0.00159 0.00380
Al5 0.00153 -0.00041 -0.00223
Al6 0.00029 0.00009 0.00238
Al7 -0.00108 0.03239 -0.01641
Al8 -0.00096 -0.00121 0.00040
Al9 -0.03467 0.00102 -0.00018
Al10 0.00156 0.00336 -0.00144
Cl1 -0.00010 -0.00151 0.00181
Cl2 0.00356 -0.00163 0.00665
Cl3 0.00042 0.00000 0.00021
Cl4 0.00161 -0.00185 0.00714
Cl5 -0.00132 0.00169 -0.00035
Cl6 0.00087 0.00009 0.00074
Cl7 0.00034 0.00039 -0.00133
Cl8 0.00021 0.00025 -0.00091
Cl9 -0.00012 0.00030 -0.01049
Cl10 0.00257 -0.00327 -0.01612
Cl11 -0.00284 -0.00478 0.00149
Cl12 0.00510 -0.00163 0.00408
Cl13 0.00005 -0.00006 0.00311
Cl14 0.00020 -0.00066 -0.00092
Cl15 0.00046 -0.00340 0.00174
Cl16 0.00071 0.00004 0.00250
Cl17 0.00062 -0.00103 -0.00104
Cl18 0.01526 -0.01348 -0.05069
Cl19 0.00231 -0.02569 -0.04989
Cl20 -0.00043 0.00109 0.00192
Cl21 0.00016 0.00036 -0.00050
Cl22 0.00007 -0.00058 -0.00184
Cl23 0.00128 -0.00091 0.00069
Cl24 -0.00024 0.00054 0.00328
Cl25 0.00297 -0.00305 0.00377
Cl26 0.00048 0.00070 -0.00185
Cl27 -0.00037 0.00000 0.00017
Cl28 0.00096 0.00086 0.00186
Cl29 -0.00283 0.00641 -0.01182
Cl30 -0.00145 -0.00031 -0.00148
Cl31 0.00018 -0.00004 -0.00050
Cl32 0.00039 -0.00096 0.00244
Cl33 0.00014 -0.00099 0.00000
Cl34 -0.00118 -0.00039 -0.00045
Cl35 -0.00041 -0.00191 0.00057
Cl36 0.00124 0.00101 0.00110
Cl37 0.00046 -0.00014 -0.00087
Cl38 0.00063 0.00368 -0.01464
Cl39 0.00441 0.00179 -0.00044
Cl40 -0.00070 -0.00044 -0.00005
Cl41 0.00025 0.00044 -0.00051
Cl42 -0.00128 -0.00046 -0.00187
Bi1 0.00696 0.00231 0.00486
Bi2 -0.00525 0.00149 -0.00985
Bi3 0.00000 0.00401 -0.00597
Bi4 -0.00382 0.00375 -0.01109

Al4 moved by 0.01500 0.00001 0.00000; energy -100600.696336
Al1 0.00001 0.00493 -0.00208
Al2 -0.00515 0.00247 0.00077
Al3 -0.00050 0.00023 0.00185
Al4 -0.15152 -0.00711 -0.00234
Al5 -0.00014 0.00053 0.00209
Al6 0.00203 0.03391 -0.00768
Al7 0.00439 0.00311 -0.00079
Al8 0.00041 -0.00040 0.00163
Al9 -0.00144 0.00334 0.00022
Al10 0.00306 0.00879 0.03281
Cl1 0.00059 -0.00038 -0.00025
Cl2 0.00030 -0.00104 0.00080
Cl3 -0.00051 -0.00068 0.00026
Cl4 -0.00128 -0.00070 0.00019
Cl5 -0.00086 0.00015 -0.00069
Cl6 0.00105 -0.00045 0.00006
Cl7 0.00890 -0.00236 -0.00006
Cl8 0.00072 -0.00036 0.00005
Cl9 -0.00119 -0.00052 0.00005
Cl10 0.00039 -0.00061 -0.00063
Cl11 -0.00180 -0.00376 -0.00178
Cl12 -0.00044 -0.00006 0.00080
Cl13 -0.00009 0.00012 -0.00062
Cl14 0.00011 0.00064 -0.00172
Cl15 0.00128 -0.00165 0.00019
Cl16 0.00046 -0.00067 0.00132
Cl17 0.00110 -0.00105 -0.00049
Cl18 0.00031 -0.00052 -0.00052
Cl19 -0.00028 -0.00123 0.00012
Cl20 -0.00090 0.00299 -0.00565
Cl21 0.01603 -0.00330 0.00070
Cl22 -0.00667 -0.00364 -0.00126
Cl23 -0.00067 -0.00137 0.00057
Cl24 0.00099 -0.00029 0.00040
Cl25 0.00040 -0.00027 -0.00036
Cl26 0.00904 -0.00136 -0.00236
Cl27 -0.00002 -0.00016 -0.00019
Cl28 -0.00024 -0.00021 -0.00120
Cl29 -0.00084 0.00051 -0.00027
Cl30 -0.00219 -0.00343 -0.00249
Cl31 0.00024 -0.00448 0.00296
Cl32 0.00033 -0.00048 0.00005
Cl33 -0.00483 -0.00194 -0.00268
Cl34 0.01510 -0.00080 -0.00262
Cl35 0.00069 -0.00025 -0.00022
Cl36 0.00045 0.00052 -0.00042
Cl37 -0.00007 0.00014 -0.00075
Cl38 -0.00006 -0.00071 0.00019
Cl39 0.00123 -0.00176 -0.00009
Cl40 0.00118 -0.00080 -0.00099
Cl41 0.05825 -0.01481 0.00226
Cl42 0.04838 -0.00344 -0.01522
Bi1 0.00669 0.00028 0.00316
Bi2 0.00010 0.00169 -0.00113
Bi3 0.00094 0.00270 0.00410
Bi4 -0.00346 -0.00001 -0.00004

Al4 moved by -0.01500 -0.00001 0.00000; energy -100600.696326
Al1 0.00018 -0.00311 0.00044
Al2 0.00413 -0.00124 -0.00127
Al3 -0.00097 0.00062 0.00158
Al4 0.15207 0.00574 0.00354
Al5 0.00006 -0.00089 -0.00128
Al6 -0.00294 -0.03516 0.00818
Al7 -0.00644 -0.00152 -0.00034
Al8 -0.00115 0.00041 -0.00026
Al9 -0.00037 -0.00107 0.00021
Al10 -0.00233 -0.00916 -0.03433
Cl1 -0.00085 -0.00050 -0.00030
Cl2 0.00021 -0.00024 0.00012
Cl3 -0.00055 0.00017 -0.00013
Cl4 0.00085 0.00006 0.00102
Cl5 -0.00018 0.00036 -0.00025
Cl6 -0.00026 0.00021 0.00005
Cl7 -0.00874 0.00282 0.00100
Cl8 -0.00053 0.00047 -0.00010
Cl9 0.00055 0.00028 -0.00014
Cl10 -0.00025 -0.00044 -0.00029
Cl11 0.00211 0.00394 0.00187
Cl12 0.00168 -0.00017 -0.00122
Cl13 -0.00014 0.00000 -0.00044
Cl14 0.00022 -0.00019 0.00025
Cl15 0.00060 -0.00294 0.00059
Cl16 -0.00054 0.00025 -0.00035
Cl17 -0.00065 -0.00046 0.00037
Cl18 0.00065 -0.00044 -0.00060
Cl19 0.00067 -0.00025 -0.00028
Cl20 0.00003 -0.00147 0.00642
Cl21 -0.01553 0.00344 -0.00046
Cl22 0.00691 0.00374 0.00097
Cl23 0.00061 -0.00026 -0.00012
Cl24 -0.00072 0.00064 -0.00038
Cl25 0.00015 -0.00011 -0.00014
Cl26 -0.00873 0.00112 0.00130
Cl27 -0.00001 -0.00020 -0.00004
Cl28 0.00150 0.00095 0.00232
Cl29 0.00228 -0.00090 -0.00014
Cl30 0.00254 0.00401 0.00297
Cl31 0.00031 0.00409 -0.00367
Cl32 0.00014 0.00013 0.00023
Cl33 0.00579 0.00229 0.00265
Cl34 -0.01619 0.00109 0.00328
Cl35 -0.00038 -0.00086 0.00009
Cl36 0.00161 0.00058 0.00018
Cl37 0.00063 -0.00047 0.00032
Cl38 0.00057 0.00038 -0.00091
Cl39 -0.00146 0.00111 0.00036
Cl40 -0.00093 0.00070 0.00083
Cl41 -0.05195 0.01574 -0.00263
Cl42 -0.05528 0.00416 0.01464
Bi1 -0.00704 -0.00044 -0.00201
Bi2 -0.00024 0.00087 0.00180
Bi3 -0.00076 0.00193 -0.00573
Bi4 -0.00096 0.00020 0.00023

Al4 moved by 0.00364 0.01455 0.00000; energy -100600.696293
Al1 0.00182 0.00509 -0.00454
Al2 0.00073 -0.01434 -0.03035
Al3 -0.00139 0.00367 0.00267
Al4 -0.04300 -0.15063 0.00395
Al5 0.00059 -0.00143 -0.00183
Al6 0.03344 0.00834 -0.00285
Al7 0.00131 0.00253 -0.00135
Al8 -0.00042 -0.00133 0.00122
Al9 0.00294 0.00495 -0.00023
Al10 0.01078 -0.00188 0.00826
Cl1 -0.00123 0.00034 -0.00178
Cl2 -0.00009 -0.00153 0.00158
Cl3 -0.00099 -0.00147 0.00068
Cl4 -0.00053 -0.00076 0.00005
Cl5 0.00003 0.00090 -0.00025
Cl6 -0.00011 0.00134 -0.00094
Cl7 -0.00055 0.05313 0.00591
Cl8 -0.00278 -0.00401 0.00240
Cl9 0.00054 -0.00169 0.00021
Cl10 -0.00115 -0.00121 -0.00170
Cl11 -0.00264 -0.00061 -0.00003
Cl12 0.00126 -0.00040 -0.00011
Cl13 -0.00009 -0.00017 -0.00003
Cl14 0.00016 0.00053 -0.00169
Cl15 0.00130 -0.00195 0.00029
Cl16 0.00011 -0.00062 0.00147
Cl17 -0.00202 -0.00435 0.00387
Cl18 0.00029 -0.00108 -0.00086
Cl19 -0.00007 -0.00271 0.00013
Cl20 -0.00142 0.00364 -0.00074
Cl21 -0.01100 0.05337 -0.01086
Cl22 -0.00171 0.00006 -0.00067
Cl23 -0.00101 -0.00201 0.00095
Cl24 0.00044 -0.00028 0.00222
Cl25 -0.00019 -0.00117 0.00073
Cl26 0.00158 0.02189 0.01080
Cl27 0.00009 0.00082 -0.00003
Cl28 0.00046 0.00056 0.00040
Cl29 0.00055 -0.00197 0.00008
Cl30 -0.00509 -0.00141 -0.00329
Cl31 -0.00254 -0.00183 0.00397
Cl32 0.00029 -0.00056 0.00012
Cl33 -0.00098 0.00060 -0.00052
Cl34 -0.00085 0.01190 0.01156
Cl35 0.00023 -0.00029 -0.00009
Cl36 0.00077 0.00071 -0.00009
Cl37 0.00023 0.00036 -0.00075
Cl38 0.00014 -0.00056 -0.00037
Cl39 -0.00273 -0.00043 0.00236
Cl40 0.00182 0.00164 0.00407
Cl41 0.00975 0.01170 -0.00093
Cl42 0.01088 0.00862 -0.00167
Bi1 0.00402 0.00137 0.00177
Bi2 0.00034 0.00322 0.00008
Bi3 0.00088 0.00062 -0.00027
Bi4 -0.00320 0.00074 -0.00297

Al4 moved by -0.00364 -0.01455 0.00000; energy -100600.696308
Al1 -0.00162 -0.00328 0.00289
Al2 -0.00175 0.01562 0.03020
Al3 -0.00010 -0.00279 0.00074
Al4 0.04285 0.14909 -0.00324
Al5 -0.00067 0.00108 0.00266
Al6 -0.03394 -0.00992 0.00339
Al7 -0.00336 -0.00088 0.00023
Al8 -0.00031 0.00134 0.00013
Al9 -0.00478 -0.00268 0.00068
Al10 -0.01004 0.00167 -0.00940
Cl1 0.00097 -0.00122 0.00120
Cl2 0.00060 0.00024 -0.00066
Cl3 -0.00008 0.00095 -0.00055
Cl4 0.00010 0.00011 0.00115
Cl5 -0.00108 -0.00040 -0.00070
Cl6 0.00090 -0.00158 0.00103
Cl7 0.00116 -0.05806 -0.00351
Cl8 0.00296 0.00412 -0.00243
Cl9 -0.00118 0.00145 -0.00030
Cl10 0.00132 0.00015 0.00077
Cl11 0.00295 0.00073 0.00010
Cl12 -0.00003 0.00016 -0.00032
Cl13 -0.00014 0.00030 -0.00103
Cl14 0.00017 -0.00007 0.00022
Cl15 0.00059 -0.00263 0.00049
Cl16 -0.00020 0.00020 -0.00051
Cl17 0.00249 0.00287 -0.00402
Cl18 0.00068 0.00011 -0.00026
Cl19 0.00045 0.00121 -0.00029
Cl20 0.00056 -0.00208 0.00143
Cl21 0.01149 -0.04746 0.00961
Cl22 0.00196 0.00006 0.00040
Cl23 0.00094 0.00038 -0.00050
Cl24 -0.00018 0.00063 -0.00218
Cl25 0.00074 0.00079 -0.00123
Cl26 -0.00132 -0.02219 -0.01160
Cl27 -0.00012 -0.00119 -0.00020
Cl28 0.00080 0.00019 0.00072
Cl29 0.00091 0.00159 -0.00051
Cl30 0.00539 0.00203 0.00377
Cl31 0.00304 0.00149 -0.00468
Cl32 0.00019 0.00021 0.00017
Cl33 0.00192 -0.00027 0.00048
Cl34 -0.00020 -0.01165 -0.01143
Cl35 0.00009 -0.00082 -0.00004
Cl36 0.00130 0.00038 -0.00015
Cl37 0.00033 -0.00067 0.00033
Cl38 0.00038 0.00019 -0.00034
Cl39 0.00255 -0.00024 -0.00211
Cl40 -0.00163 -0.00176 -0.00429
Cl41 -0.00954 -0.01089 0.00079
Cl42 -0.01176 -0.00785 0.00110
Bi1 -0.00436 -0.00159 -0.00064
Bi2 -0.00047 -0.00065 0.00061
Bi3 -0.00070 0.00401 -0.00132
Bi4 -0.00123 -0.00055 0.00316

Al4 moved by 0.00010 0.00062 0.01499; energy -100600.696258
Al1 0.00050 0.00049 -0.00020
Al2 -0.00028 -0.03185 0.01493
Al3 -0.00037 0.00193 -0.00185
Al4 -0.00341 -0.00215 -0.16188
Al5 0.00384 -0.00114 0.00835
Al6 -0.00715 -0.00242 -0.00487
Al7 0.00127 0.00110 -0.00209
Al8 0.00151 0.00065 0.00235
Al9 -0.00210 -0.00277 0.00150
Al10 0.03438 -0.00004 -0.00103
Cl1 -0.00377 0.00118 -0.00623
Cl2 0.00045 0.00042 -0.00191
Cl3 0.00006 -0.00135 -0.00002
Cl4 -0.00050 -0.00059 0.00012
Cl5 -0.00109 0.00035 -0.00139
Cl6 -0.00178 0.00168 -0.00569
Cl7 0.00008 -0.00377 0.01512
Cl8 0.00048 0.00087 0.00075
Cl9 -0.00066 -0.00017 0.00037
Cl10 0.00081 0.00018 0.00103
Cl11 -0.00448 -0.00231 0.00078
Cl12 0.00132 -0.00043 -0.00088
Cl13 -0.00079 0.00105 -0.00336
Cl14 -0.00004 -0.00003 -0.00064
Cl15 0.00150 -0.00092 -0.00022
Cl16 -0.00035 -0.00046 -0.00080
Cl17 0.00056 0.00052 -0.00003
Cl18 0.00106 -0.00007 -0.00022
Cl19 -0.00015 -0.00156 0.00165
Cl20 -0.00353 0.00351 -0.00291
Cl21 0.00314 -0.00854 0.01123
Cl22 0.00036 0.00051 0.00114
Cl23 0.00038 -0.00045 -0.00006
Cl24 -0.00033 0.00003 -0.00136
Cl25 0.00055 -0.00022 -0.00195
Cl26 -0.00127 0.02548 0.05429
Cl27 -0.00189 -0.00022 -0.00092
Cl28 0.00053 -0.00057 -0.00225
Cl29 0.00077 -0.00069 0.00037
Cl30 0.00049 0.00117 0.00269
Cl31 0.00046 0.00126 0.00007
Cl32 -0.00017 -0.00015 -0.00294
Cl33 0.00011 0.00036 0.00099
Cl34 -0.01475 0.01248 0.05137
Cl35 0.00063 0.00074 -0.00092
Cl36 0.00014 0.00010 -0.00192
Cl37 0.00002 -0.00033 0.00012
Cl38 -0.00007 -0.00061 0.00161
Cl39 0.00329 0.00483 -0.00142
Cl40 -0.00366 0.00217 -0.00336
Cl41 -0.00034 -0.00020 0.00951
Cl42 -0.00390 0.00321 0.01562
Bi1 -0.00064 -0.00108 -0.00127
Bi2 -0.00106 0.00168 0.00458
Bi3 0.00219 -0.00078 0.00854
Bi4 -0.00234 -0.00205 0.00550

Al4 moved by -0.00010 -0.00062 -0.01499; energy -100600.696254
Al1 -0.00031 0.00130 -0.00141
Al2 -0.00074 0.03264 -0.01520
Al3 -0.00111 -0.00106 0.00526
Al4 0.00484 0.00192 0.16179
Al5 -0.00390 0.00078 -0.00753
Al6 0.00621 0.00073 0.00550
Al7 -0.00332 0.00053 0.00098
Al8 -0.00224 -0.00063 -0.00101
Al9 0.00029 0.00502 -0.00107
Al10 -0.03402 -0.00025 -0.00010
Cl1 0.00353 -0.00207 0.00569
Cl2 0.00006 -0.00170 0.00283
Cl3 -0.00113 0.00085 0.00014
Cl4 0.00007 -0.00006 0.00108
Cl5 0.00004 0.00015 0.00045
Cl6 0.00257 -0.00191 0.00578
Cl7 0.00010 0.00394 -0.01415
Cl8 -0.00028 -0.00074 -0.00080
Cl9 0.00003 -0.00007 -0.00045
Cl10 -0.00066 -0.00123 -0.00194
Cl11 0.00484 0.00247 -0.00072
Cl12 -0.00010 0.00020 0.00044
Cl13 0.00056 -0.00092 0.00229
Cl14 0.00037 0.00047 -0.00081
Cl15 0.00038 -0.00367 0.00100
Cl16 0.00026 0.00005 0.00176
Cl17 -0.00010 -0.00201 -0.00009
Cl18 -0.00009 -0.00089 -0.00089
Cl19 0.00054 0.00008 -0.00182
Cl20 0.00270 -0.00199 0.00361
Cl21 -0.00267 0.00895 -0.01094
Cl22 -0.00010 -0.00038 -0.00141
Cl23 -0.00043 -0.00117 0.00050
Cl24 0.00059 0.00033 0.00137
Cl25 0.00000 -0.00017 0.00145
Cl26 0.00128 -0.02420 -0.04905
Cl27 0.00184 -0.00014 0.00069
Cl28 0.00074 0.00131 0.00336
Cl29 0.00068 0.00031 -0.00078
Cl30 -0.00014 -0.00055 -0.00216
Cl31 0.00008 -0.00162 -0.00085
Cl32 0.00064 -0.00019 0.00323
Cl33 0.00084 -0.00003 -0.00103
Cl34 0.01352 -0.01407 -0.05667
Cl35 -0.00031 -0.00185 0.00079
Cl36 0.00193 0.00100 0.00168
Cl37 0.00053 0.00000 -0.00052
Cl38 0.00058 0.00025 -0.00233
Cl39 -0.00347 -0.00543 0.00170
Cl40 0.00384 -0.00224 0.00318
Cl41 0.00010 0.00106 -0.00962
Cl42 0.00342 -0.00255 -0.01620
Bi1 0.00028 0.00088 0.00236
Bi2 0.00095 0.00087 -0.00387
Bi3 -0.00202 0.00544 -0.01015
Bi4 -0.00208 0.00226 -0.00530

Al5 moved by 0.01500 0.00001 0.00000; energy -100600.696279
Al1 -0.00006 0.00158 -0.00044
Al2 -0.00097 0.00946 0.03351
Al3 0.00001 0.00047 0.00012
Al4 0.00024 0.00017 0.00409
Al5 -0.15863 -0.00426 -0.00697
Al6 -0.00158 -0.00126 0.00025
Al7 -0.00124 0.00111 0.00047
Al8 0.00490 0.03431 -0.00565
Al9 0.00472 0.00402 -0.00032
Al10 0.00075 -0.00038 -0.00005
Cl1 -0.00037 0.00025 -0.00044
Cl2 -0.00103 -0.00097 0.00095
Cl3 0.00012 -0.00068 -0.00003
Cl4 0.00050 -0.00035 -0.00047
Cl5 0.05578 -0.01570 0.00320
Cl6 0.05674 -0.00668 -0.01258
Cl7 0.00104 -0.00030 0.00053
Cl8 0.00021 -0.00012 0.00010
Cl9 -0.00059 -0.00169 0.00048
Cl10 -0.00128 -0.00094 -0.00058
Cl11 -0.00016 -0.00005 -0.00008
Cl12 0.00109 -0.00033 -0.00001
Cl13 0.00975 0.00078 -0.00008
Cl14 0.00076 0.00012 -0.00049
Cl15 0.00084 -0.00268 0.00047
Cl16 0.00048 -0.00028 0.00024
Cl17 -0.00114 -0.00448 -0.00166
Cl18 -0.00079 -0.00059 0.00054
Cl19 0.00013 -0.00073 -0.00037
Cl20 -0.00061 0.00110 -0.00055
Cl21 0.00061 0.00102 -0.00061
Cl22 0.00063 0.00008 0.00045
Cl23 -0.00003 -0.00164 0.00039
Cl24 0.00017 0.00021 0.00012
Cl25 -0.00021 -0.00069 0.00001
Cl26 0.00051 0.00095 -0.00563
Cl27 0.01471 -0.00296 0.00060
Cl28 -0.00564 -0.00310 -0.00023
Cl29 0.00052 -0.00003 0.00000
Cl30 0.00091 0.00035 0.00057
Cl31 0.00038 -0.00019 -0.00058
Cl32 0.01070 -0.00327 -0.00224
Cl33 0.00017 0.00022 -0.00011
Cl34 -0.00070 0.00004 -0.00034
Cl35 -0.00162 0.00004 0.00008
Cl36 -0.00170 -0.00340 -0.00354
Cl37 -0.00034 -0.00470 0.00388
Cl38 0.00013 -0.00039 -0.00036
Cl39 -0.00547 -0.00287 -0.00248
Cl40 0.01670 -0.00120 -0.00460
Cl41 0.00088 0.00079 -0.00052
Cl42 -0.00115 0.00022 -0.00109
Bi1 -0.00029 0.00454 -0.00153
Bi2 -0.00414 0.00217 0.00215
Bi3 0.00693 0.00293 0.00154
Bi4 -0.00228 0.00003 -0.00009

Al5 moved by -0.01500 -0.00001 0.00000; energy -100600.696279
Al1 0.00027 0.00021 -0.00120
Al2 0.00001 -0.00839 -0.03420
Al3 -0.00150 0.00039 0.00327
Al4 0.00045 -0.00117 -0.00360
Al5 0.15873 0.00317 0.00839
Al6 0.00073 -0.00033 0.00033
Al7 -0.00082 0.00051 -0.00159
Al8 -0.00566 -0.03394 0.00694
Al9 -0.00655 -0.00176 0.00074
Al10 -0.00006 0.00009 -0.00113
Cl1 0.00013 -0.00114 -0.00012
Cl2 0.00154 -0.00029 -0.00003
Cl3 -0.00120 0.00016 0.00016
Cl4 -0.00091 -0.00029 0.00166
Cl5 -0.05086 0.01613 -0.00402
Cl6 -0.06211 0.00691 0.01222
Cl7 -0.00086 0.00024 0.00052
Cl8 -0.00003 0.00023 -0.00014
Cl9 -0.00005 0.00144 -0.00056
Cl10 0.00143 -0.00011 -0.00033
Cl11 0.00047 0.00021 0.00015
Cl12 0.00017 0.00010 -0.00039
Cl13 -0.00996 -0.00003 -0.00106
Cl14 -0.00042 0.00033 -0.00097
Cl15 0.00105 -0.00191 0.00031
Cl16 -0.00057 -0.00014 0.00072
Cl17 0.00160 0.00302 0.00155
Cl18 0.00176 -0.00035 -0.00163
Cl19 0.00026 -0.00076 0.00021
Cl20 -0.00025 0.00044 0.00123
Cl21 -0.00017 -0.00033 0.00073
Cl22 -0.00040 0.00002 -0.00073
Cl23 -0.00005 -0.00001 0.00007
Cl24 0.00008 0.00015 -0.00010
Cl25 0.00076 0.00032 -0.00051
Cl26 -0.00024 -0.00104 0.00517
Cl27 -0.01473 0.00210 -0.00073
Cl28 0.00690 0.00383 0.00134
Cl29 0.00093 -0.00034 -0.00041
Cl30 -0.00056 0.00026 -0.00007
Cl31 0.00016 -0.00016 -0.00016
Cl32 -0.01016 0.00279 0.00208
Cl33 0.00078 0.00013 0.00008
Cl34 -0.00036 0.00009 0.00045
Cl35 0.00194 -0.00117 -0.00021
Cl36 0.00377 0.00445 0.00327
Cl37 0.00091 0.00432 -0.00426
Cl38 0.00039 0.00004 -0.00035
Cl39 0.00527 0.00222 0.00276
Cl40 -0.01658 0.00123 0.00496
Cl41 -0.00058 0.00006 0.00040
Cl42 0.00011 0.00046 0.00057
Bi1 -0.00007 -0.00470 0.00266
Bi2 0.00395 0.00046 -0.00159
Bi3 -0.00674 0.00175 -0.00312
Bi4 -0.00212 0.00015 0.00030

Al5 moved by 0.00364 0.01455 0.00000; energy -100600.696314
Al1 0.00117 0.00327 -0.00147
Al2 0.00640 -0.00169 0.00714
Al3 -0.00029 0.00197 0.00149
Al4 0.00101 -0.00177 0.00031
Al5 -0.04249 -0.14796 0.00371
Al6 -0.00118 -0.00141 -0.00134
Al7 -0.00377 0.00030 -0.00132
Al8 0.03394 0.00792 -0.00011
Al9 0.00117 0.00249 -0.00109
Al10 0.00020 -0.00129 -0.00019
Cl1 -0.00013 -0.00016 -0.00070
Cl2 -0.00012 -0.00075 0.00080
Cl3 -0.00236 -0.00126 0.00091
Cl4 0.00186 -0.00016 0.00069
Cl5 0.00813 0.01152 -0.00154
Cl6 0.01057 0.00708 -0.00079
Cl7 -0.00045 0.00075 -0.00019
Cl8 0.00000 -0.00074 0.00081
Cl9 -0.00088 -0.00202 0.00050
Cl10 -0.00018 -0.00096 -0.00074
Cl11 0.00030 0.00055 0.00006
Cl12 0.00303 0.00309 0.00676
Cl13 0.00587 0.05693 0.00885
Cl14 -0.00344 -0.00517 0.00174
Cl15 0.00249 -0.00493 0.00061
Cl16 -0.00073 -0.00100 0.00001
Cl17 -0.00201 -0.00091 -0.00003
Cl18 0.00101 -0.00072 -0.00035
Cl19 0.00032 -0.00118 0.00035
Cl20 -0.00044 0.00107 -0.00057
Cl21 0.00029 0.00060 0.00010
Cl22 0.00055 0.00030 0.00105
Cl23 -0.00027 -0.00138 -0.00021
Cl24 -0.00023 -0.00022 -0.00046
Cl25 0.00017 -0.00202 -0.00024
Cl26 -0.00070 0.00202 -0.00101
Cl27 -0.00941 0.04902 -0.00949
Cl28 -0.00096 0.00037 0.00006
Cl29 -0.00006 -0.00113 0.00013
Cl30 0.00011 0.00051 0.00167
Cl31 0.00027 -0.00053 -0.00025
Cl32 -0.00033 0.01831 0.00698
Cl33 0.00091 0.00104 -0.00016
Cl34 -0.00075 0.00025 -0.00013
Cl35 -0.00014 -0.00206 0.00014
Cl36 -0.00379 -0.00082 -0.00368
Cl37 -0.00295 -0.00225 0.00439
Cl38 0.00056 -0.00037 0.00005
Cl39 -0.00120 0.00003 -0.00011
Cl40 0.00072 0.00900 0.00837
Cl41 0.00034 0.00133 -0.00019
Cl42 -0.00063 0.00063 -0.00012
Bi1 0.00217 0.00571 -0.00421
Bi2 -0.00451 -0.00970 -0.02908
Bi3 0.00397 0.00460 0.00047
Bi4 -0.00316 0.00390 0.00165

Al5 moved by -0.00364 -0.01455 0.00000; energy -100600.696318
Al1 -0.00097 -0.00148 -0.00015
Al2 -0.00734 0.00290 -0.00744
Al3 -0.00119 -0.00110 0.00192
Al4 -0.00033 0.00077 0.00021
Al5 0.04146 0.14807 -0.00311
Al6 0.00032 -0.00019 0.00191
Al7 0.00175 0.00132 0.00021
Al8 -0.03431 -0.00791 0.00146
Al9 -0.00300 -0.00018 0.00153
Al10 0.00049 0.00101 -0.00100
Cl1 -0.00012 -0.00072 0.00015
Cl2 0.00063 -0.00054 0.00013
Cl3 0.00130 0.00075 -0.00079
Cl4 -0.00231 -0.00049 0.00051
Cl5 -0.00936 -0.01103 0.00058
Cl6 -0.00942 -0.00723 0.00088
Cl7 0.00063 -0.00081 0.00122
Cl8 0.00018 0.00085 -0.00085
Cl9 0.00024 0.00177 -0.00058
Cl10 0.00033 -0.00010 -0.00018
Cl11 0.00000 -0.00040 0.00001
Cl12 -0.00181 -0.00336 -0.00723
Cl13 -0.00594 -0.06257 -0.00873
Cl14 0.00377 0.00562 -0.00319
Cl15 -0.00061 0.00036 0.00016
Cl16 0.00065 0.00058 0.00094
Cl17 0.00248 -0.00061 -0.00010
Cl18 -0.00005 -0.00025 -0.00077
Cl19 0.00006 -0.00031 -0.00051
Cl20 -0.00042 0.00047 0.00126
Cl21 0.00016 0.00009 0.00001
Cl22 -0.00031 -0.00019 -0.00132
Cl23 0.00020 -0.00024 0.00067
Cl24 0.00050 0.00057 0.00048
Cl25 0.00038 0.00163 -0.00025
Cl26 0.00098 -0.00209 0.00048
Cl27 0.00962 -0.04425 0.00819
Cl28 0.00222 0.00039 0.00107
Cl29 0.00150 0.00075 -0.00054
Cl30 0.00023 0.00011 -0.00116
Cl31 0.00027 0.00019 -0.00050
Cl32 0.00080 -0.01885 -0.00696
Cl33 0.00004 -0.00070 0.00013
Cl34 -0.00031 -0.00012 0.00025
Cl35 0.00046 0.00094 -0.00028
Cl36 0.00581 0.00193 0.00341
Cl37 0.00347 0.00193 -0.00478
Cl38 -0.00005 0.00001 -0.00077
Cl39 0.00098 -0.00071 0.00038
Cl40 -0.00052 -0.00895 -0.00829
Cl41 -0.00003 -0.00048 0.00007
Cl42 -0.00041 0.00005 -0.00041
Bi1 -0.00251 -0.00588 0.00532
Bi2 0.00443 0.01236 0.02990
Bi3 -0.00377 0.00003 -0.00208
Bi4 -0.00127 -0.00369 -0.00147

Al5 moved by 0.00010 0.00062 0.01499; energy -100600.696385
Al1 -0.00354 -0.00168 0.00036
Al2 0.03358 0.00090 0.00280
Al3 -0.00240 0.00097 0.00433
Al4 0.00205 -0.00328 0.00828
Al5 -0.00851 -0.00097 -0.14489
Al6 -0.00090 -0.00341 0.00482
Al7 0.00167 0.00081 0.00546
Al8 -0.00583 0.00023 -0.00569
Al9 0.00156 0.00168 -0.00150
Al10 0.00063 0.00015 0.00204
Cl1 -0.00014 -0.00067 -0.00047
Cl2 -0.00008 -0.00178 0.00291
Cl3 0.00088 0.00286 -0.00102
Cl4 -0.00286 -0.00084 -0.00156
Cl5 0.00145 -0.00145 0.00923
Cl6 -0.00014 0.00195 0.01498
Cl7 -0.00293 0.00103 -0.00516
Cl8 0.00048 0.00054 -0.00212
Cl9 0.00063 -0.00137 -0.00041
Cl10 -0.00041 -0.00086 -0.00122
Cl11 -0.00012 0.00003 -0.00084
Cl12 -0.00151 0.00001 -0.00303
Cl13 0.00042 -0.00442 0.01245
Cl14 0.00078 0.00120 -0.00013
Cl15 0.00027 -0.00183 0.00074
Cl16 0.00074 0.00027 0.00167
Cl17 -0.00446 -0.00343 0.00083
Cl18 0.00132 -0.00032 -0.00043
Cl19 0.00009 -0.00045 -0.00232
Cl20 -0.00048 0.00091 0.00012
Cl21 0.00033 0.00113 -0.00105
Cl22 -0.00007 0.00001 -0.00146
Cl23 0.00343 0.00642 -0.00281
Cl24 0.00103 0.00075 0.00077
Cl25 -0.00020 -0.00120 0.00194
Cl26 -0.00242 0.00276 -0.00297
Cl27 0.00275 -0.00621 0.00965
Cl28 0.00044 0.00069 0.00203
Cl29 0.00098 -0.00029 -0.00046
Cl30 0.00011 0.00037 -0.00069
Cl31 0.00095 0.00044 -0.00231
Cl32 -0.00679 0.02526 0.04078
Cl33 -0.00036 0.00002 -0.00067
Cl34 -0.00054 -0.00008 -0.00241
Cl35 -0.00028 -0.00154 0.00042
Cl36 0.00066 0.00108 0.00239
Cl37 0.00058 0.00065 0.00077
Cl38 0.00003 -0.00040 -0.00283
Cl39 -0.00084 -0.00033 0.00111
Cl40 -0.01602 0.00890 0.04966
Cl41 0.00032 0.00204 -0.00126
Cl42 -0.00124 0.00012 -0.00253
Bi1 0.00021 0.00039 0.00129
Bi2 0.00587 -0.03126 0.01785
Bi3 0.00090 0.00125 -0.00261
Bi4 -0.00206 0.00226 -0.00486

Al5 moved by -0.00010 -0.00062 -0.01499; energy -100600.696372
Al1 0.00371 0.00347 -0.00202
Al2 -0.03495 0.00024 -0.00313
Al3 0.00094 -0.00012 -0.00091
Al4 -0.00137 0.00230 -0.00778
Al5 0.00906 0.00095 0.14593
Al6 0.00005 0.00182 -0.00423
Al7 -0.00372 0.00081 -0.00658
Al8 0.00500 -0.00032 0.00707
Al9 -0.00340 0.00061 0.00196
Al10 0.00005 -0.00043 -0.00324
Cl1 -0.00011 -0.00022 -0.00008
Cl2 0.00059 0.00048 -0.00199
Cl3 -0.00195 -0.00335 0.00114
Cl4 0.00242 0.00019 0.00275
Cl5 -0.00303 0.00199 -0.01022
Cl6 0.00147 -0.00222 -0.01489
Cl7 0.00313 -0.00110 0.00622
Cl8 -0.00030 -0.00043 0.00208
Cl9 -0.00127 0.00115 0.00033
Cl10 0.00056 -0.00020 0.00029
Cl11 0.00043 0.00012 0.00091
Cl12 0.00276 -0.00025 0.00263
Cl13 -0.00064 0.00500 -0.01360
Cl14 -0.00043 -0.00073 -0.00135
Cl15 0.00161 -0.00276 0.00004
Cl16 -0.00082 -0.00069 -0.00070
Cl17 0.00498 0.00195 -0.00098
Cl18 -0.00036 -0.00064 -0.00069
Cl19 0.00030 -0.00103 0.00216
Cl20 -0.00038 0.00062 0.00059
Cl21 0.00012 -0.00044 0.00117
Cl22 0.00030 0.00010 0.00116
Cl23 -0.00347 -0.00800 0.00324
Cl24 -0.00076 -0.00039 -0.00073
Cl25 0.00076 0.00083 -0.00244
Cl26 0.00273 -0.00287 0.00246
Cl27 -0.00278 0.00550 -0.00974
Cl28 0.00084 0.00007 -0.00090
Cl29 0.00046 -0.00008 0.00004
Cl30 0.00024 0.00025 0.00118
Cl31 -0.00041 -0.00079 0.00157
Cl32 0.00685 -0.02440 -0.03534
Cl33 0.00131 0.00032 0.00064
Cl34 -0.00050 0.00020 0.00252
Cl35 0.00060 0.00041 -0.00055
Cl36 0.00140 0.00003 -0.00260
Cl37 -0.00001 -0.00098 -0.00122
Cl38 0.00048 0.00005 0.00211
Cl39 0.00063 -0.00033 -0.00085
Cl40 0.01631 -0.01030 -0.05539
Cl41 -0.00001 -0.00121 0.00114
Cl42 0.00021 0.00055 0.00200
Bi1 -0.00058 -0.00059 -0.00012
Bi2 -0.00595 0.03354 -0.01706
Bi3 -0.00073 0.00339 0.00096
Bi4 -0.00236 -0.00204 0.00502

Al6 moved by 0.01500 0.00001 0.00000; energy -100600.696371
Al1 -0.00382 0.00107 -0.00094
Al2 -0.00098 0.00452 -0.00165
Al3 0.00344 0.00047 0.00097
Al4 0.00285 0.03345 -0.00782
Al5 -0.00119 -0.00067 -0.00004
Al6 -0.14603 -0.00809 -0.00036
Al7 -0.00070 -0.00095 0.00002
Al8 -0.00039 -0.00276 0.00350
Al9 -0.00074 0.00145 -0.00110
Al10 0.00607 0.00044 0.00186
Cl1 -0.00074 -0.00013 -0.00094
Cl2 0.00020 -0.00067 0.00048
Cl3 -0.00009 -0.00054 -0.00012
Cl4 -0.00040 -0.00004 0.00055
Cl5 -0.00019 0.00077 -0.00091
Cl6 0.00094 -0.00043 0.00099
Cl7 0.00084 -0.00040 0.00055
Cl8 0.00874 0.00144 -0.00002
Cl9 -0.00271 -0.00247 0.00050
Cl10 -0.00053 -0.00062 0.00044
Cl11 -0.00111 -0.00028 -0.00020
Cl12 0.00069 -0.00015 -0.00062
Cl13 0.00001 -0.00010 -0.00054
Cl14 0.00131 0.00214 -0.00888
Cl15 0.00053 -0.00208 0.00033
Cl16 0.00043 -0.00036 0.00016
Cl17 0.00050 -0.00106 0.00016
Cl18 -0.00047 -0.00057 -0.00050
Cl19 -0.00002 -0.00053 0.00026
Cl20 -0.00146 0.00114 -0.00080
Cl21 0.05237 -0.01498 0.00389
Cl22 0.04880 -0.00888 -0.01898
Cl23 0.00093 -0.00201 0.00048
Cl24 0.00114 -0.00013 -0.00113
Cl25 0.00038 -0.00039 -0.00100
Cl26 0.00019 -0.00426 0.00322
Cl27 0.00085 0.00047 -0.00041
Cl28 -0.00040 0.00037 -0.00048
Cl29 -0.00235 -0.00067 0.00004
Cl30 0.01381 -0.00050 -0.00357
Cl31 0.00829 0.00010 -0.00122
Cl32 0.00057 -0.00068 0.00024
Cl33 -0.00071 0.00105 -0.00054
Cl34 -0.00251 -0.00323 -0.00234
Cl35 -0.00001 -0.00069 -0.00005
Cl36 0.00059 0.00100 -0.00116
Cl37 0.00040 0.00041 -0.00259
Cl38 -0.00022 -0.00042 -0.00005
Cl39 -0.00051 -0.00091 0.00049
Cl40 0.00097 -0.00029 0.00047
Cl41 0.01518 -0.00278 0.00064
Cl42 -0.00647 -0.00285 -0.00099
Bi1 0.00445 0.01052 0.03590
Bi2 -0.00024 0.00331 0.00055
Bi3 0.00153 0.00192 0.00123
Bi4 -0.00202 0.00053 0.00204

Al6 moved by -0.01500 -0.00001 0.00000; energy -100600.696382
Al1 0.00400 0.00064 -0.00057
Al2 -0.00004 -0.00340 0.00128
Al3 -0.00490 0.00040 0.00245
Al4 -0.00212 -0.03477 0.00841
Al5 0.00112 0.00031 0.00085
Al6 0.14542 0.00718 0.00047
Al7 -0.00135 0.00256 -0.00114
Al8 -0.00035 0.00275 -0.00213
Al9 -0.00108 0.00082 0.00154
Al10 -0.00539 -0.00074 -0.00306
Cl1 0.00049 -0.00076 0.00039
Cl2 0.00031 -0.00061 0.00044
Cl3 -0.00097 0.00004 0.00022
Cl4 -0.00003 -0.00060 0.00065
Cl5 -0.00085 -0.00026 -0.00004
Cl6 -0.00016 0.00021 -0.00091
Cl7 -0.00065 0.00033 0.00052
Cl8 -0.00859 -0.00188 0.00010
Cl9 0.00207 0.00221 -0.00059
Cl10 0.00068 -0.00044 -0.00137
Cl11 0.00141 0.00043 0.00027
Cl12 0.00055 -0.00009 0.00018
Cl13 -0.00024 0.00024 -0.00053
Cl14 -0.00096 -0.00167 0.00736
Cl15 0.00135 -0.00252 0.00045
Cl16 -0.00052 -0.00004 0.00078
Cl17 -0.00004 -0.00042 -0.00030
Cl18 0.00144 -0.00039 -0.00062
Cl19 0.00040 -0.00098 -0.00042
Cl20 0.00060 0.00040 0.00152
Cl21 -0.05791 0.01558 -0.00361
Cl22 -0.04288 0.00861 0.01868
Cl23 -0.00096 0.00039 -0.00004
Cl24 -0.00091 0.00049 0.00116
Cl25 0.00017 0.00001 0.00050
Cl26 0.00008 0.00421 -0.00376
Cl27 -0.00088 -0.00083 0.00019
Cl28 0.00166 0.00037 0.00160
Cl29 0.00382 0.00030 -0.00045
Cl30 -0.01337 0.00096 0.00355
Cl31 -0.00777 -0.00030 0.00097
Cl32 -0.00009 0.00033 0.00004
Cl33 0.00166 -0.00069 0.00050
Cl34 0.00146 0.00340 0.00247
Cl35 0.00033 -0.00042 -0.00008
Cl36 0.00148 0.00011 0.00091
Cl37 0.00017 -0.00073 0.00216
Cl38 0.00073 0.00007 -0.00067
Cl39 0.00031 0.00026 -0.00021
Cl40 -0.00077 0.00019 -0.00064
Cl41 -0.01492 0.00422 -0.00089
Cl42 0.00544 0.00353 0.00046
Bi1 -0.00483 -0.01063 -0.03449
Bi2 0.00010 -0.00075 0.00015
Bi3 -0.00135 0.00273 -0.00285
Bi4 -0.00238 -0.00034 -0.00185

Al6 moved by 0.00364 0.01455 0.00000; energy -100600.696232
Al1 -0.00039 -0.01380 -0.03150
Al2 0.00124 0.00458 -0.00439
Al3 -0.00041 0.00222 0.00060
Al4 0.03427 0.00853 -0.00346
Al5 -0.00076 -0.00079 -0.00222
Al6 -0.04277 -0.15834 0.00798
Al7 -0.00230 0.00277 0.00093
Al8 0.00007 -0.00145 0.00097
Al9 -0.00033 0.00346 0.00071
Al10 0.00436 0.00109 0.00033
Cl1 -0.00068 -0.00028 -0.00169
Cl2 0.00022 -0.00109 0.00071
Cl3 -0.00297 -0.00392 0.00451
Cl4 -0.00084 -0.00077 -0.00028
Cl5 -0.00034 0.00040 -0.00037
Cl6 0.00041 -0.00032 0.00118
Cl7 -0.00277 -0.00445 0.00344
Cl8 0.00229 0.06090 0.00358
Cl9 -0.00205 -0.00040 -0.00009
Cl10 0.00065 -0.00113 -0.00079
Cl11 -0.00011 -0.00165 0.00016
Cl12 0.00015 -0.00103 -0.00189
Cl13 -0.00008 -0.00054 0.00006
Cl14 0.00013 0.00120 -0.00251
Cl15 0.00092 -0.00163 0.00043
Cl16 -0.00029 0.00125 -0.00062
Cl17 -0.00020 -0.00204 0.00058
Cl18 0.00065 -0.00092 -0.00090
Cl19 0.00027 -0.00136 -0.00009
Cl20 -0.00102 0.00172 -0.00067
Cl21 0.00989 0.01223 -0.00116
Cl22 0.00835 0.00788 -0.00226
Cl23 -0.00290 -0.00075 0.00323
Cl24 0.00271 0.00158 0.00412
Cl25 0.00020 -0.00049 0.00037
Cl26 -0.00258 -0.00154 0.00400
Cl27 0.00029 0.00056 -0.00008
Cl28 0.00040 0.00050 0.00042
Cl29 -0.00223 -0.00047 0.00047
Cl30 -0.00211 0.01225 0.01035
Cl31 0.00255 0.02202 0.00959
Cl32 0.00040 -0.00112 0.00069
Cl33 0.00128 -0.00039 0.00011
Cl34 -0.00603 -0.00108 -0.00263
Cl35 0.00040 0.00017 -0.00020
Cl36 0.00093 0.00081 -0.00038
Cl37 0.00013 0.00176 -0.00059
Cl38 0.00026 -0.00206 -0.00019
Cl39 -0.00100 -0.00165 0.00070
Cl40 0.00025 0.00001 0.00180
Cl41 -0.01054 0.05320 -0.01008
Cl42 -0.00241 0.00033 -0.00056
Bi1 0.01168 -0.00123 0.00932
Bi2 0.00445 0.00541 0.00013
Bi3 0.00029 0.00056 0.00046
Bi4 -0.00198 -0.00067 -0.00230

Al6 moved by -0.00364 -0.01455 0.00000; energy -100600.696255
Al1 0.00056 0.01546 0.02963
Al2 -0.00227 -0.00345 0.00404
Al3 -0.00107 -0.00139 0.00282
Al4 -0.03394 -0.00953 0.00402
Al5 0.00070 0.00044 0.00303
Al6 0.04250 0.15724 -0.00753
Al7 0.00027 -0.00117 -0.00205
Al8 -0.00080 0.00149 0.00039
Al9 -0.00150 -0.00119 -0.00026
Al10 -0.00370 -0.00134 -0.00150
Cl1 0.00044 -0.00062 0.00115
Cl2 0.00029 -0.00019 0.00021
Cl3 0.00190 0.00340 -0.00438
Cl4 0.00040 0.00012 0.00148
Cl5 -0.00070 0.00010 -0.00057
Cl6 0.00038 0.00009 -0.00109
Cl7 0.00297 0.00438 -0.00239
Cl8 -0.00214 -0.05558 -0.00501
Cl9 0.00140 0.00018 -0.00001
Cl10 -0.00049 0.00008 -0.00014
Cl11 0.00042 0.00180 -0.00009
Cl12 0.00107 0.00080 0.00146
Cl13 -0.00015 0.00067 -0.00112
Cl14 0.00020 -0.00076 0.00108
Cl15 0.00096 -0.00295 0.00035
Cl16 0.00020 -0.00166 0.00158
Cl17 0.00067 0.00056 -0.00072
Cl18 0.00033 -0.00004 -0.00022
Cl19 0.00011 -0.00012 -0.00007
Cl20 0.00016 -0.00020 0.00136
Cl21 -0.00935 -0.01152 0.00129
Cl22 -0.00843 -0.00782 0.00203
Cl23 0.00282 -0.00086 -0.00276
Cl24 -0.00241 -0.00120 -0.00404
Cl25 0.00035 0.00012 -0.00086
Cl26 0.00289 0.00145 -0.00454
Cl27 -0.00033 -0.00093 -0.00015
Cl28 0.00086 0.00024 0.00070
Cl29 0.00371 0.00012 -0.00089
Cl30 0.00248 -0.01174 -0.00988
Cl31 -0.00199 -0.02219 -0.01007
Cl32 0.00007 0.00077 -0.00040
Cl33 -0.00034 0.00072 -0.00014
Cl34 0.00503 0.00119 0.00276
Cl35 -0.00008 -0.00128 0.00007
Cl36 0.00114 0.00028 0.00014
Cl37 0.00043 -0.00209 0.00018
Cl38 0.00025 0.00172 -0.00053
Cl39 0.00080 0.00099 -0.00042
Cl40 -0.00003 -0.00011 -0.00198
Cl41 0.01081 -0.05788 0.01134
Cl42 0.00137 0.00032 0.00003
Bi1 -0.01209 0.00097 -0.00824
Bi2 -0.00456 -0.00285 0.00053
Bi3 -0.00012 0.00409 -0.00207
Bi4 -0.00243 0.00086 0.00246

Al6 moved by 0.00010 0.00062 0.01499; energy -100600.696356
Al1 -0.00110 -0.03085 0.01381
Al2 -0.00023 0.00039 0.00069
Al3 -0.00028 0.00379 -0.00055
Al4 -0.00609 -0.00143 -0.00498
Al5 -0.00010 -0.00187 0.00488
Al6 -0.00218 0.00001 -0.14880
Al7 -0.00067 0.00209 -0.00392
Al8 0.00072 -0.00139 0.00796
Al9 -0.00195 0.00194 0.00314
Al10 0.00025 -0.00101 -0.00206
Cl1 -0.00005 -0.00045 -0.00027
Cl2 0.00030 0.00009 -0.00171
Cl3 0.00010 0.00077 0.00004
Cl4 0.00007 -0.00020 0.00140
Cl5 -0.00043 0.00073 -0.00163
Cl6 0.00011 -0.00033 -0.00144
Cl7 0.00043 0.00062 0.00116
Cl8 0.00024 -0.00402 0.01392
Cl9 -0.00160 -0.00165 0.00056
Cl10 0.00052 -0.00103 -0.00072
Cl11 -0.00008 -0.00016 0.00046
Cl12 0.00127 0.00016 0.00096
Cl13 -0.00021 0.00033 -0.00208
Cl14 -0.00035 0.00118 -0.00306
Cl15 0.00009 -0.00254 0.00000
Cl16 -0.00209 0.00199 -0.00513
Cl17 0.00076 -0.00195 -0.00020
Cl18 0.00022 -0.00098 -0.00132
Cl19 0.00009 -0.00132 0.00203
Cl20 -0.00042 0.00066 0.00088
Cl21 -0.00004 -0.00124 0.00823
Cl22 -0.00241 0.00218 0.01362
Cl23 0.00420 0.00382 -0.00168
Cl24 -0.00437 0.00278 -0.00458
Cl25 0.00062 -0.00051 -0.00466
Cl26 0.00026 0.00118 0.00020
Cl27 0.00000 0.00101 -0.00122
Cl28 0.00009 0.00016 -0.00144
Cl29 -0.00725 -0.00341 0.00182
Cl30 -0.01946 0.01202 0.05115
Cl31 0.00108 0.02242 0.04211
Cl32 0.00006 0.00104 -0.00227
Cl33 0.00075 0.00014 0.00045
Cl34 -0.00047 0.00090 0.00221
Cl35 -0.00073 -0.00027 -0.00062
Cl36 0.00121 0.00047 -0.00278
Cl37 -0.00019 0.00188 -0.00306
Cl38 0.00011 -0.00078 0.00125
Cl39 0.00030 -0.00031 -0.00035
Cl40 0.00003 -0.00003 -0.00091
Cl41 0.00295 -0.00881 0.01078
Cl42 -0.00048 0.00062 0.00121
Bi1 0.03564 0.00255 0.00207
Bi2 -0.00161 -0.00288 0.00246
Bi3 0.00025 0.00330 0.00118
Bi4 0.00212 -0.00177 0.01085

Al6 moved by -0.00010 -0.00062 -0.01499; energy -100600.696347
Al1 0.00131 0.03301 -0.01554
Al2 -0.00079 0.00076 -0.00108
Al3 -0.00121 -0.00291 0.00395
Al4 0.00686 0.00054 0.00544
Al5 0.00003 0.00150 -0.00408
Al6 0.00106 -0.00256 0.14964
Al7 -0.00137 -0.00047 0.00281
Al8 -0.00145 0.00140 -0.00661
Al9 0.00011 0.00035 -0.00271
Al10 0.00044 0.00074 0.00090
Cl1 -0.00020 -0.00044 -0.00030
Cl2 0.00022 -0.00138 0.00263
Cl3 -0.00116 -0.00128 0.00006
Cl4 -0.00051 -0.00045 -0.00021
Cl5 -0.00062 -0.00023 0.00069
Cl6 0.00068 0.00010 0.00154
Cl7 -0.00024 -0.00071 -0.00008
Cl8 -0.00005 0.00385 -0.01387
Cl9 0.00096 0.00141 -0.00065
Cl10 -0.00036 -0.00004 -0.00019
Cl11 0.00039 0.00031 -0.00039
Cl12 -0.00004 -0.00039 -0.00141
Cl13 -0.00002 -0.00019 0.00102
Cl14 0.00069 -0.00074 0.00163
Cl15 0.00180 -0.00204 0.00078
Cl16 0.00201 -0.00242 0.00610
Cl17 -0.00029 0.00045 0.00007
Cl18 0.00075 0.00002 0.00021
Cl19 0.00029 -0.00017 -0.00218
Cl20 -0.00044 0.00088 -0.00021
Cl21 0.00103 0.00191 -0.00813
Cl22 0.00213 -0.00201 -0.01382
Cl23 -0.00430 -0.00549 0.00213
Cl24 0.00466 -0.00246 0.00461
Cl25 -0.00007 0.00012 0.00416
Cl26 0.00002 -0.00126 -0.00068
Cl27 -0.00004 -0.00136 0.00099
Cl28 0.00117 0.00058 0.00255
Cl29 0.00865 0.00302 -0.00221
Cl30 0.01966 -0.00967 -0.04536
Cl31 -0.00044 -0.02400 -0.04822
Cl32 0.00041 -0.00138 0.00256
Cl33 0.00020 0.00020 -0.00048
Cl34 -0.00059 -0.00079 -0.00212
Cl35 0.00106 -0.00084 0.00049
Cl36 0.00085 0.00062 0.00255
Cl37 0.00074 -0.00219 0.00265
Cl38 0.00040 0.00042 -0.00197
Cl39 -0.00050 -0.00035 0.00062
Cl40 0.00019 -0.00007 0.00075
Cl41 -0.00265 0.00997 -0.01110
Cl42 -0.00058 0.00003 -0.00174
Bi1 -0.03572 -0.00271 -0.00099
Bi2 0.00148 0.00545 -0.00176
Bi3 -0.00007 0.00134 -0.00276
Bi4 -0.00656 0.00197 -0.01068

Al7 moved by 0.01500 0.00001 0.00000; energy -100600.696411
Al1 0.00429 0.00151 -0.00170
Al2 0.00030 0.00031 0.00175
Al3 -0.00471 0.00222 0.00165
Al4 0.00576 0.00057 0.00248
Al5 -0.00024 -0.00296 0.00321
Al6 -0.00009 -0.00220 0.00070
Al7 -0.14003 -0.00596 -0.00117
Al8 -0.00134 -0.00049 0.00037
Al9 -0.00092 0.00181 0.00186
Al10 0.00279 0.03360 -0.00909
Cl1 0.00076 -0.00466 0.00410
Cl2 0.00027 -0.00090 0.00040
Cl3 -0.00303 -0.00154 -0.00085
Cl4 0.01421 -0.00155 -0.00375
Cl5 0.00019 0.00086 -0.00073
Cl6 -0.00040 0.00008 -0.00070
Cl7 -0.00022 0.00000 -0.00055
Cl8 -0.00005 0.00016 0.00044
Cl9 0.00048 -0.00127 0.00011
Cl10 0.00132 -0.00129 -0.00141
Cl11 0.05398 -0.01465 0.00652
Cl12 0.04315 -0.00805 -0.01703
Cl13 -0.00163 0.00167 -0.00808
Cl14 0.00029 0.00006 -0.00082
Cl15 0.00095 -0.00408 0.00071
Cl16 -0.00088 -0.00032 0.00035
Cl17 -0.00036 -0.00074 -0.00034
Cl18 0.00128 -0.00087 -0.00048
Cl19 0.00901 -0.00029 -0.00014
Cl20 0.00042 0.00063 0.00067
Cl21 -0.00096 -0.00004 -0.00009
Cl22 0.00016 -0.00005 -0.00057
Cl23 -0.00214 -0.00297 0.00049
Cl24 -0.00064 0.00008 0.00117
Cl25 0.00023 -0.00015 -0.00034
Cl26 -0.00040 0.00009 -0.00098
Cl27 0.00024 0.00034 -0.00046
Cl28 0.00118 0.00047 0.00115
Cl29 0.00117 -0.00044 -0.00038
Cl30 0.00012 0.00049 0.00023
Cl31 -0.00020 -0.00040 -0.00008
Cl32 -0.00006 0.00021 -0.00208
Cl33 0.01532 -0.00336 0.00120
Cl34 -0.00625 -0.00330 -0.00050
Cl35 -0.00004 -0.00086 0.00012
Cl36 0.00173 0.00071 0.00028
Cl37 0.00042 -0.00053 -0.00015
Cl38 0.00836 -0.00195 -0.00383
Cl39 -0.00018 -0.00019 -0.00001
Cl40 -0.00051 0.00040 -0.00127
Cl41 -0.00104 0.00110 -0.00055
Cl42 -0.00239 -0.00317 -0.00271
Bi1 -0.00041 0.00177 0.00102
Bi2 0.00374 0.01227 0.03406
Bi3 -0.00123 0.00710 -0.00307
Bi4 -0.00180 0.00074 -0.00111

Al7 moved by -0.01500 -0.00001 0.00000; energy -100600.696443
Al1 -0.00411 0.00028 0.00005
Al2 -0.00134 0.00084 -0.00210
Al3 0.00323 -0.00128 0.00163
Al4 -0.00507 -0.00154 -0.00195
Al5 0.00018 0.00263 -0.00242
Al6 -0.00075 0.00061 -0.00011
Al7 0.13784 0.00695 0.00051
Al8 0.00061 0.00050 0.00098
Al9 -0.00092 0.00047 -0.00142
Al10 -0.00216 -0.03354 0.00782
Cl1 -0.00099 0.00372 -0.00461
Cl2 0.00025 -0.00038 0.00052
Cl3 0.00192 0.00103 0.00098
Cl4 -0.01479 0.00105 0.00549
Cl5 -0.00125 -0.00035 -0.00021
Cl6 0.00118 -0.00031 0.00080
Cl7 0.00042 -0.00008 0.00159
Cl8 0.00023 -0.00003 -0.00048
Cl9 -0.00115 0.00103 -0.00020
Cl10 -0.00114 0.00023 0.00049
Cl11 -0.04794 0.01495 -0.00626
Cl12 -0.04744 0.00806 0.01626
Cl13 0.00141 -0.00155 0.00708
Cl14 0.00004 0.00039 -0.00064
Cl15 0.00093 -0.00052 0.00006
Cl16 0.00081 -0.00010 0.00062
Cl17 0.00083 -0.00075 0.00020
Cl18 -0.00030 -0.00010 -0.00061
Cl19 -0.00863 -0.00067 -0.00013
Cl20 -0.00127 0.00091 0.00002
Cl21 0.00141 0.00072 0.00020
Cl22 0.00007 0.00016 0.00029
Cl23 0.00208 0.00137 -0.00005
Cl24 0.00091 0.00028 -0.00113
Cl25 0.00032 -0.00024 -0.00016
Cl26 0.00068 -0.00018 0.00045
Cl27 -0.00028 -0.00070 0.00024
Cl28 0.00008 0.00027 -0.00004
Cl29 0.00026 0.00005 -0.00001
Cl30 0.00021 0.00012 0.00026
Cl31 0.00074 0.00005 -0.00066
Cl32 0.00053 -0.00055 0.00237
Cl33 -0.01432 0.00314 -0.00113
Cl34 0.00520 0.00342 0.00061
Cl35 0.00036 -0.00025 -0.00025
Cl36 0.00034 0.00039 -0.00052
Cl37 0.00014 0.00021 -0.00027
Cl38 -0.00778 0.00145 0.00262
Cl39 -0.00001 -0.00046 0.00029
Cl40 0.00072 -0.00050 0.00111
Cl41 0.00134 -0.00027 0.00043
Cl42 0.00136 0.00380 0.00217
Bi1 0.00008 -0.00196 0.00010
Bi2 -0.00383 -0.00979 -0.03363
Bi3 0.00139 -0.00243 0.00148
Bi4 -0.00263 -0.00052 0.00129

Al7 moved by 0.00364 0.01455 0.00000; energy -100600.696295
Al1 0.00041 0.00266 -0.00174
Al2 -0.00037 -0.00068 0.00093
Al3 -0.00008 -0.01487 -0.02803
Al4 0.00391 0.00089 0.00100
Al5 0.00021 -0.00145 0.00111
Al6 -0.00205 0.00126 0.00155
Al7 -0.04122 -0.15170 0.00373
Al8 -0.00109 -0.00057 -0.00131
Al9 -0.00029 -0.00042 -0.00172
Al10 0.03442 0.00955 -0.00340
Cl1 -0.00250 -0.00202 0.00490
Cl2 0.00022 -0.00084 0.00037
Cl3 -0.00293 -0.00037 0.00066
Cl4 -0.00210 0.01113 0.00923
Cl5 -0.00029 0.00103 -0.00055
Cl6 0.00018 0.00012 -0.00006
Cl7 -0.00016 0.00071 -0.00045
Cl8 0.00023 -0.00060 0.00007
Cl9 -0.00300 -0.00025 0.00288
Cl10 0.00172 0.00129 0.00333
Cl11 0.00918 0.01153 -0.00039
Cl12 0.00933 0.00798 -0.00246
Cl13 -0.00039 0.00083 -0.00249
Cl14 0.00024 -0.00045 -0.00035
Cl15 0.00051 -0.00444 0.00075
Cl16 -0.00011 -0.00049 -0.00003
Cl17 0.00062 0.00002 0.00005
Cl18 0.00003 0.00089 -0.00161
Cl19 0.00146 0.05222 0.00510
Cl20 -0.00352 -0.00464 0.00326
Cl21 0.00001 -0.00138 0.00022
Cl22 -0.00018 -0.00101 -0.00209
Cl23 -0.00169 -0.00148 0.00031
Cl24 0.00101 -0.00008 -0.00037
Cl25 0.00026 -0.00036 -0.00010
Cl26 -0.00031 -0.00013 -0.00138
Cl27 0.00019 0.00013 -0.00005
Cl28 0.00092 0.00069 0.00186
Cl29 -0.00169 -0.00423 0.00440
Cl30 -0.00058 -0.00013 -0.00055
Cl31 0.00021 -0.00203 -0.00020
Cl32 -0.00013 0.00103 -0.00062
Cl33 -0.01023 0.05497 -0.00961
Cl34 -0.00225 -0.00004 -0.00020
Cl35 -0.00094 -0.00177 0.00038
Cl36 0.00090 0.00067 0.00165
Cl37 0.00036 -0.00106 0.00019
Cl38 0.00100 0.02157 0.01011
Cl39 -0.00004 0.00074 0.00011
Cl40 -0.00013 0.00025 -0.00044
Cl41 0.00101 -0.00027 0.00002
Cl42 -0.00565 -0.00099 -0.00278
Bi1 0.00476 0.00482 0.00097
Bi2 0.01048 0.00167 0.00965
Bi3 0.00182 0.00801 -0.00692
Bi4 -0.00168 0.00207 0.00110

Al7 moved by -0.00364 -0.01455 0.00000; energy -100600.696283
Al1 -0.00022 -0.00084 0.00009
Al2 -0.00065 0.00182 -0.00129
Al3 -0.00139 0.01587 0.03167
Al4 -0.00321 -0.00191 -0.00050
Al5 -0.00028 0.00107 -0.00029
Al6 0.00119 -0.00284 -0.00096
Al7 0.03847 0.15264 -0.00503
Al8 0.00035 0.00057 0.00266
Al9 -0.00155 0.00271 0.00217
Al10 -0.03337 -0.00981 0.00218
Cl1 0.00222 0.00113 -0.00542
Cl2 0.00029 -0.00045 0.00054
Cl3 0.00183 -0.00016 -0.00053
Cl4 0.00165 -0.01164 -0.00789
Cl5 -0.00075 -0.00052 -0.00040
Cl6 0.00061 -0.00035 0.00014
Cl7 0.00036 -0.00077 0.00151
Cl8 -0.00005 0.00070 -0.00011
Cl9 0.00238 0.00000 -0.00300
Cl10 -0.00158 -0.00236 -0.00430
Cl11 -0.00893 -0.01139 0.00044
Cl12 -0.00784 -0.00817 0.00198
Cl13 0.00016 -0.00069 0.00140
Cl14 0.00009 0.00090 -0.00112
Cl15 0.00137 -0.00017 0.00003
Cl16 0.00002 0.00007 0.00099
Cl17 -0.00016 -0.00152 -0.00019
Cl18 0.00094 -0.00186 0.00049
Cl19 -0.00093 -0.05861 -0.00381
Cl20 0.00266 0.00618 -0.00255
Cl21 0.00043 0.00207 -0.00011
Cl22 0.00043 0.00111 0.00180
Cl23 0.00164 -0.00017 0.00015
Cl24 -0.00075 0.00044 0.00041
Cl25 0.00029 -0.00002 -0.00040
Cl26 0.00059 0.00004 0.00086
Cl27 -0.00023 -0.00048 -0.00017
Cl28 0.00034 0.00006 -0.00074
Cl29 0.00314 0.00386 -0.00482
Cl30 0.00092 0.00074 0.00105
Cl31 0.00033 0.00167 -0.00053
Cl32 0.00060 -0.00137 0.00090
Cl33 0.01124 -0.04924 0.00833
Cl34 0.00120 0.00018 0.00032
Cl35 0.00125 0.00065 -0.00050
Cl36 0.00116 0.00043 -0.00188
Cl37 0.00020 0.00075 -0.00061
Cl38 -0.00050 -0.02212 -0.01112
Cl39 -0.00016 -0.00140 0.00016
Cl40 0.00034 -0.00034 0.00027
Cl41 -0.00069 0.00112 -0.00014
Cl42 0.00457 0.00167 0.00224
Bi1 -0.00512 -0.00502 0.00019
Bi2 -0.01054 0.00097 -0.00891
Bi3 -0.00163 -0.00334 0.00528
Bi4 -0.00275 -0.00185 -0.00092

Al7 moved by 0.00010 0.00062 0.01499; energy -100600.696282
Al1 0.00070 0.00407 -0.00317
Al2 0.00071 0.00109 0.00108
Al3 -0.00081 -0.03020 0.01752
Al4 0.00024 -0.00120 -0.00124
Al5 0.00100 -0.00127 0.00648
Al6 0.00008 0.00069 -0.00309
Al7 -0.00280 -0.00061 -0.15787
Al8 -0.00050 -0.00129 0.00570
Al9 0.00295 0.00069 0.00841
Al10 -0.00540 0.00046 -0.00685
Cl1 0.00004 0.00042 0.00091
Cl2 0.00002 -0.00095 -0.00318
Cl3 -0.00812 -0.00214 0.00274
Cl4 -0.01925 0.00886 0.04772
Cl5 -0.00051 0.00134 -0.00169
Cl6 -0.00008 -0.00045 -0.00209
Cl7 0.00006 -0.00020 0.00128
Cl8 0.00000 -0.00053 0.00206
Cl9 0.00408 0.00496 -0.00191
Cl10 -0.00367 0.00131 -0.00367
Cl11 0.00184 -0.00214 0.00862
Cl12 0.00055 0.00146 0.01262
Cl13 -0.00011 0.00094 -0.00378
Cl14 0.00023 0.00031 -0.00242
Cl15 0.00183 -0.00488 -0.00069
Cl16 0.00009 -0.00067 -0.00003
Cl17 -0.00019 -0.00065 -0.00097
Cl18 -0.00173 0.00112 -0.00621
Cl19 0.00054 -0.00542 0.01441
Cl20 0.00006 0.00157 0.00079
Cl21 0.00002 0.00005 0.00051
Cl22 0.00070 0.00041 0.00129
Cl23 -0.00109 -0.00306 0.00126
Cl24 0.00088 -0.00076 -0.00061
Cl25 -0.00004 0.00064 -0.00339
Cl26 0.00012 -0.00014 -0.00040
Cl27 0.00014 0.00027 -0.00117
Cl28 0.00019 0.00023 -0.00083
Cl29 0.00133 0.00117 -0.00036
Cl30 0.00071 0.00038 0.00102
Cl31 0.00021 -0.00093 0.00130
Cl32 -0.00044 0.00169 -0.00255
Cl33 0.00341 -0.00833 0.01054
Cl34 -0.00077 0.00015 0.00163
Cl35 0.00039 -0.00048 -0.00035
Cl36 0.00097 0.00062 -0.00129
Cl37 0.00050 0.00089 -0.00281
Cl38 -0.00258 0.02476 0.05165
Cl39 -0.00193 -0.00038 -0.00063
Cl40 0.00033 -0.00010 -0.00187
Cl41 0.00036 0.00031 0.00037
Cl42 -0.00065 0.00102 0.00157
Bi1 -0.00263 -0.00455 0.00212
Bi2 0.03278 0.00444 0.00504
Bi3 0.00028 0.00262 0.00038
Bi4 -0.00505 0.00239 0.00607

Al7 moved by -0.00010 -0.00062 -0.01499; energy -100600.696298
Al1 -0.00050 -0.00229 0.00154
Al2 -0.00173 0.00006 -0.00146
Al3 -0.00067 0.03071 -0.01400
Al4 0.00043 0.00020 0.00172
Al5 -0.00108 0.00091 -0.00567
Al6 -0.00094 -0.00227 0.00366
Al7 0.00106 0.00309 0.15663
Al8 -0.00023 0.00131 -0.00433
Al9 -0.00476 0.00158 -0.00796
Al10 0.00599 -0.00084 0.00571
Cl1 -0.00029 -0.00132 -0.00150
Cl2 0.00049 -0.00033 0.00410
Cl3 0.00709 0.00163 -0.00263
Cl4 0.01923 -0.01117 -0.05213
Cl5 -0.00053 -0.00084 0.00074
Cl6 0.00087 0.00021 0.00217
Cl7 0.00014 0.00013 -0.00021
Cl8 0.00018 0.00064 -0.00210
Cl9 -0.00469 -0.00514 0.00181
Cl10 0.00380 -0.00233 0.00275
Cl11 -0.00204 0.00230 -0.00860
Cl12 0.00118 -0.00174 -0.01308
Cl13 -0.00013 -0.00081 0.00271
Cl14 0.00010 0.00014 0.00096
Cl15 0.00005 0.00030 0.00148
Cl16 -0.00018 0.00025 0.00098
Cl17 0.00065 -0.00084 0.00083
Cl18 0.00270 -0.00208 0.00509
Cl19 -0.00017 0.00411 -0.01464
Cl20 -0.00091 -0.00001 -0.00012
Cl21 0.00042 0.00064 -0.00039
Cl22 -0.00046 -0.00031 -0.00156
Cl23 0.00103 0.00145 -0.00082
Cl24 -0.00064 0.00113 0.00063
Cl25 0.00059 -0.00101 0.00289
Cl26 0.00017 0.00005 -0.00011
Cl27 -0.00018 -0.00063 0.00094
Cl28 0.00107 0.00051 0.00194
Cl29 0.00011 -0.00155 -0.00004
Cl30 -0.00037 0.00024 -0.00052
Cl31 0.00033 0.00059 -0.00204
Cl32 0.00091 -0.00204 0.00283
Cl33 -0.00245 0.00831 -0.01040
Cl34 -0.00027 -0.00001 -0.00151
Cl35 -0.00007 -0.00063 0.00021
Cl36 0.00110 0.00048 0.00104
Cl37 0.00006 -0.00121 0.00238
Cl38 0.00267 -0.02373 -0.04680
Cl39 0.00171 -0.00028 0.00090
Cl40 -0.00011 0.00000 0.00170
Cl41 -0.00004 0.00053 -0.00049
Cl42 -0.00038 -0.00033 -0.00207
Bi1 0.00227 0.00434 -0.00100
Bi2 -0.03313 -0.00191 -0.00432
Bi3 -0.00010 0.00203 -0.00196
Bi4 0.00064 -0.00220 -0.00588

Al8 moved by 0.01500 0.00001 0.00000; energy -100600.696310
Al1 0.00055 0.00133 -0.00157
Al2 0.00505 0.00145 0.00216
Al3 -0.00092 0.00132 0.00227
Al4 0.00113 -0.00075 0.00213
Al5 0.00526 0.03349 -0.00641
Al6 -0.00043 -0.00034 0.00136
Al7 -0.00199 0.00031 -0.00067
Al8 -0.15415 -0.00760 -0.00114
Al9 -0.00077 -0.00055 0.00073
Al10 0.00037 -0.00282 0.00227
Cl1 -0.00036 0.00004 -0.00244
Cl2 0.00027 -0.00097 0.00084
Cl3 -0.00065 -0.00051 0.00030
Cl4 0.00054 -0.00020 0.00092
Cl5 0.01374 -0.00182 0.00056
Cl6 -0.00562 -0.00319 -0.00103
Cl7 -0.00046 0.00009 -0.00021
Cl8 0.00007 -0.00001 -0.00030
Cl9 -0.00015 -0.00091 -0.00001
Cl10 -0.00001 -0.00040 -0.00063
Cl11 0.00041 0.00061 -0.00037
Cl12 0.00121 -0.00003 0.00038
Cl13 0.00065 -0.00023 -0.00014
Cl14 0.01014 0.00020 -0.00069
Cl15 -0.00084 -0.00523 0.00088
Cl16 -0.00103 -0.00022 0.00097
Cl17 -0.00090 -0.00105 -0.00025
Cl18 0.00061 -0.00047 -0.00093
Cl19 0.00030 -0.00098 0.00003
Cl20 -0.00162 0.00188 -0.00807
Cl21 -0.00023 0.00035 -0.00015
Cl22 0.00053 -0.00018 -0.00022
Cl23 -0.00023 -0.00215 0.00081
Cl24 -0.00037 0.00010 0.00018
Cl25 0.00008 0.00020 0.00020
Cl26 -0.00016 0.00005 -0.00132
Cl27 0.05559 -0.01570 0.00589
Cl28 0.05185 -0.00908 -0.01628
Cl29 0.00134 -0.00097 -0.00006
Cl30 0.00120 0.00001 -0.00061
Cl31 0.00019 -0.00039 -0.00046
Cl32 0.00100 -0.00437 0.00467
Cl33 0.00119 0.00078 -0.00033
Cl34 -0.00136 0.00021 -0.00062
Cl35 -0.00268 -0.00158 -0.00056
Cl36 0.01551 0.00067 -0.00448
Cl37 0.00901 -0.00147 -0.00328
Cl38 0.00035 -0.00015 -0.00056
Cl39 -0.00135 0.00046 -0.00038
Cl40 -0.00206 -0.00321 -0.00268
Cl41 0.00010 0.00055 -0.00022
Cl42 -0.00123 0.00078 -0.00148
Bi1 -0.00419 0.00241 -0.00062
Bi2 -0.00153 0.00597 -0.00227
Bi3 0.00499 0.01398 0.03486
Bi4 0.00204 0.00032 -0.00100

Al8 moved by -0.01500 -0.00001 0.00000; energy -100600.696318
Al1 -0.00035 0.00046 -0.00006
Al2 -0.00608 -0.00033 -0.00254
Al3 -0.00058 -0.00046 0.00115
Al4 -0.00044 -0.00024 -0.00164
Al5 -0.00530 -0.03421 0.00730
Al6 -0.00039 -0.00125 -0.00078
Al7 -0.00005 0.00131 -0.00045
Al8 0.15391 0.00806 0.00240
Al9 -0.00107 0.00282 -0.00031
Al10 0.00030 0.00252 -0.00343
Cl1 0.00012 -0.00094 0.00187
Cl2 0.00024 -0.00031 0.00008
Cl3 -0.00042 0.00000 -0.00018
Cl4 -0.00098 -0.00045 0.00028
Cl5 -0.01481 0.00286 -0.00159
Cl6 0.00641 0.00296 0.00113
Cl7 0.00066 -0.00015 0.00127
Cl8 0.00010 0.00013 0.00026
Cl9 -0.00047 0.00071 -0.00009
Cl10 0.00017 -0.00065 -0.00029
Cl11 -0.00010 -0.00046 0.00043
Cl12 0.00002 -0.00021 -0.00082
Cl13 -0.00090 0.00036 -0.00092
Cl14 -0.00981 -0.00032 -0.00074
Cl15 0.00272 0.00062 -0.00010
Cl16 0.00094 -0.00020 -0.00002
Cl17 0.00137 -0.00043 0.00011
Cl18 0.00037 -0.00049 -0.00019
Cl19 0.00008 -0.00051 -0.00019
Cl20 0.00075 -0.00033 0.00870
Cl21 0.00066 0.00034 0.00027
Cl22 -0.00032 0.00028 -0.00009
Cl23 0.00017 0.00054 -0.00037
Cl24 0.00063 0.00026 -0.00016
Cl25 0.00047 -0.00060 -0.00069
Cl26 0.00045 -0.00014 0.00083
Cl27 -0.06191 0.01545 -0.00638
Cl28 -0.04483 0.00950 0.01745
Cl29 0.00012 0.00060 -0.00035
Cl30 -0.00087 0.00060 0.00111
Cl31 0.00035 0.00005 -0.00029
Cl32 -0.00055 0.00408 -0.00442
Cl33 -0.00023 -0.00044 0.00030
Cl34 0.00030 -0.00008 0.00073
Cl35 0.00304 0.00047 0.00043
Cl36 -0.01331 0.00035 0.00375
Cl37 -0.00852 0.00130 0.00332
Cl38 0.00016 -0.00021 -0.00017
Cl39 0.00115 -0.00109 0.00066
Cl40 0.00227 0.00316 0.00253
Cl41 0.00020 0.00029 0.00010
Cl42 0.00019 -0.00010 0.00095
Bi1 0.00381 -0.00269 0.00189
Bi2 0.00143 -0.00343 0.00296
Bi3 -0.00485 -0.00925 -0.03618
Bi4 -0.00645 -0.00011 0.00121

Al8 moved by 0.00364 0.01455 0.00000; energy -100600.696304
Al1 0.00064 0.00269 -0.00023
Al2 0.00341 0.00149 0.00068
Al3 0.00054 0.00357 0.00289
Al4 0.00014 -0.00179 0.00139
Al5 0.03416 0.00767 -0.00118
Al6 -0.00311 -0.00149 -0.00076
Al7 -0.00173 0.00024 -0.00182
Al8 -0.04486 -0.14872 0.00541
Al9 -0.00252 0.00297 0.00183
Al10 0.00089 -0.00135 -0.00014
Cl1 -0.00057 0.00065 -0.00072
Cl2 0.00075 -0.00284 0.00064
Cl3 -0.00135 -0.00148 0.00044
Cl4 -0.00008 -0.00021 0.00201
Cl5 -0.01038 0.04963 -0.00753
Cl6 -0.00119 0.00005 -0.00021
Cl7 -0.00031 0.00011 -0.00062
Cl8 0.00023 -0.00055 0.00060
Cl9 -0.00089 -0.00049 -0.00034
Cl10 0.00022 -0.00110 -0.00106
Cl11 0.00024 0.00037 0.00004
Cl12 0.00102 0.00015 0.00092
Cl13 -0.00364 -0.00566 0.00206
Cl14 0.00085 0.05507 0.01073
Cl15 -0.00052 -0.00329 0.00000
Cl16 0.00005 -0.00060 -0.00023
Cl17 0.00008 -0.00227 -0.00015
Cl18 0.00042 -0.00128 -0.00230
Cl19 0.00011 -0.00152 0.00068
Cl20 -0.00070 0.00141 -0.00126
Cl21 0.00058 0.00097 0.00009
Cl22 0.00323 0.00333 0.00696
Cl23 -0.00079 -0.00268 0.00084
Cl24 0.00051 -0.00011 0.00000
Cl25 0.00045 -0.00095 -0.00014
Cl26 -0.00010 0.00075 -0.00127
Cl27 0.00959 0.01137 -0.00067
Cl28 0.00943 0.00833 -0.00214
Cl29 -0.00162 -0.00240 0.00019
Cl30 0.00116 0.00082 0.00147
Cl31 0.00064 -0.00040 -0.00003
Cl32 -0.00212 -0.00182 0.00502
Cl33 0.00056 0.00107 -0.00025
Cl34 -0.00069 0.00032 0.00005
Cl35 -0.00191 -0.00113 0.00049
Cl36 0.00162 0.00937 0.00472
Cl37 0.00259 0.01937 0.00727
Cl38 0.00026 -0.00039 -0.00051
Cl39 0.00046 -0.00059 0.00024
Cl40 -0.00495 -0.00087 -0.00269
Cl41 0.00071 0.00145 -0.00022
Cl42 -0.00086 0.00056 -0.00064
Bi1 0.00089 -0.00993 -0.03208
Bi2 0.00135 0.00741 -0.00585
Bi3 0.00908 0.00207 0.00888
Bi4 -0.00198 0.00265 -0.00147

Al8 moved by -0.00364 -0.01455 0.00000; energy -100600.696306
Al1 -0.00045 -0.00091 -0.00140
Al2 -0.00446 -0.00032 -0.00103
Al3 -0.00202 -0.00270 0.00051
Al4 0.00054 0.00081 -0.00088
Al5 -0.03461 -0.00803 0.00200
Al6 0.00225 -0.00011 0.00134
Al7 -0.00030 0.00139 0.00071
Al8 0.04482 0.14885 -0.00408
Al9 0.00070 -0.00070 -0.00140
Al10 -0.00021 0.00109 -0.00106
Cl1 0.00033 -0.00155 0.00017
Cl2 -0.00025 0.00158 0.00028
Cl3 0.00029 0.00098 -0.00032
Cl4 -0.00036 -0.00044 -0.00082
Cl5 0.00912 -0.05460 0.00764
Cl6 0.00197 -0.00030 0.00029
Cl7 0.00052 -0.00018 0.00168
Cl8 -0.00005 0.00066 -0.00063
Cl9 0.00025 0.00025 0.00024
Cl10 -0.00008 0.00004 0.00015
Cl11 0.00007 -0.00023 0.00003
Cl12 0.00022 -0.00039 -0.00136
Cl13 0.00340 0.00579 -0.00313
Cl14 -0.00062 -0.04916 -0.01306
Cl15 0.00238 -0.00128 0.00076
Cl16 -0.00013 0.00019 0.00118
Cl17 0.00039 0.00078 0.00002
Cl18 0.00054 0.00033 0.00120
Cl19 0.00027 0.00003 -0.00084
Cl20 -0.00016 0.00012 0.00199
Cl21 -0.00014 -0.00028 0.00002
Cl22 -0.00297 -0.00319 -0.00720
Cl23 0.00073 0.00107 -0.00040
Cl24 -0.00024 0.00047 0.00003
Cl25 0.00010 0.00057 -0.00036
Cl26 0.00039 -0.00085 0.00075
Cl27 -0.00941 -0.01170 0.00047
Cl28 -0.00846 -0.00763 0.00329
Cl29 0.00305 0.00203 -0.00060
Cl30 -0.00081 -0.00020 -0.00097
Cl31 -0.00010 0.00005 -0.00071
Cl32 0.00263 0.00147 -0.00476
Cl33 0.00039 -0.00073 0.00022
Cl34 -0.00036 -0.00020 0.00006
Cl35 0.00227 0.00004 -0.00062
Cl36 0.00051 -0.00838 -0.00531
Cl37 -0.00203 -0.01951 -0.00740
Cl38 0.00025 0.00003 -0.00020
Cl39 -0.00067 -0.00007 0.00004
Cl40 0.00521 0.00076 0.00253
Cl41 -0.00040 -0.00061 0.00010
Cl42 -0.00018 0.00011 0.00012
Bi1 -0.00125 0.00966 0.03302
Bi2 -0.00147 -0.00487 0.00657
Bi3 -0.00897 0.00248 -0.01052
Bi4 -0.00244 -0.00249 0.00167

Al8 moved by 0.00010 0.00062 0.01499; energy -100600.696438
Al1 -0.00105 0.00197 0.00272
Al2 -0.00041 -0.00004 -0.00161
Al3 -0.00456 -0.00076 0.00211
Al4 0.00127 -0.00022 0.00196
Al5 -0.00483 0.00084 -0.00602
Al6 0.00227 -0.00123 0.00752
Al7 -0.00136 -0.00119 0.00448
Al8 -0.00366 -0.00114 -0.13825
Al9 -0.00076 0.00246 -0.00319
Al10 0.00181 -0.00117 0.00564
Cl1 -0.00116 0.00123 -0.00292
Cl2 0.00021 -0.00156 0.00278
Cl3 -0.00034 -0.00027 -0.00044
Cl4 -0.00014 -0.00025 -0.00062
Cl5 0.00219 -0.00605 0.00837
Cl6 0.00003 0.00001 0.00156
Cl7 0.00010 0.00003 0.00016
Cl8 -0.00004 0.00027 -0.00238
Cl9 0.00334 0.00751 -0.00241
Cl10 0.00044 -0.00038 -0.00004
Cl11 0.00027 0.00068 -0.00105
Cl12 0.00029 -0.00024 -0.00154
Cl13 0.00038 0.00080 0.00001
Cl14 0.00053 -0.00164 0.01215
Cl15 0.00070 -0.00486 0.00104
Cl16 0.00055 -0.00065 0.00017
Cl17 -0.00007 -0.00115 0.00042
Cl18 0.00138 0.00001 0.00094
Cl19 0.00053 -0.00064 -0.00210
Cl20 -0.00054 0.00148 -0.00232
Cl21 -0.00014 0.00040 -0.00087
Cl22 -0.00158 0.00035 -0.00301
Cl23 0.00058 -0.00171 -0.00040
Cl24 0.00010 0.00008 -0.00039
Cl25 0.00021 -0.00070 0.00163
Cl26 0.00008 -0.00018 0.00017
Cl27 0.00291 -0.00233 0.00831
Cl28 -0.00196 0.00175 0.01393
Cl29 0.00258 0.00132 -0.00083
Cl30 -0.00250 0.00037 -0.00228
Cl31 -0.00002 -0.00055 -0.00333
Cl32 0.00040 0.00087 0.00130
Cl33 0.00037 0.00146 -0.00127
Cl34 -0.00107 -0.00028 -0.00202
Cl35 -0.00878 -0.00303 0.00232
Cl36 -0.02008 0.00424 0.04766
Cl37 0.00014 0.02466 0.03808
Cl38 0.00104 0.00013 -0.00235
Cl39 0.00030 -0.00053 0.00080
Cl40 -0.00022 0.00054 0.00186
Cl41 -0.00116 0.00046 -0.00072
Cl42 -0.00037 0.00010 -0.00215
Bi1 -0.00320 -0.03388 0.01561
Bi2 0.00005 0.00087 0.00170
Bi3 0.03688 0.00743 0.00211
Bi4 -0.00195 0.00428 -0.00299

Al8 moved by -0.00010 -0.00062 -0.01499; energy -100600.696418
Al1 0.00124 -0.00016 -0.00435
Al2 -0.00060 0.00120 0.00128
Al3 0.00310 0.00162 0.00133
Al4 -0.00060 -0.00077 -0.00144
Al5 0.00486 -0.00110 0.00680
Al6 -0.00312 -0.00036 -0.00695
Al7 -0.00069 0.00280 -0.00561
Al8 0.00239 0.00099 0.13953
Al9 -0.00107 -0.00019 0.00364
Al10 -0.00112 0.00090 -0.00683
Cl1 0.00091 -0.00212 0.00237
Cl2 0.00030 0.00026 -0.00186
Cl3 -0.00072 -0.00024 0.00056
Cl4 -0.00029 -0.00039 0.00182
Cl5 -0.00323 0.00698 -0.00946
Cl6 0.00074 -0.00026 -0.00149
Cl7 0.00010 -0.00010 0.00089
Cl8 0.00022 -0.00016 0.00235
Cl9 -0.00400 -0.00780 0.00233
Cl10 -0.00029 -0.00068 -0.00088
Cl11 0.00004 -0.00053 0.00112
Cl12 0.00095 0.00001 0.00112
Cl13 -0.00063 -0.00069 -0.00104
Cl14 -0.00019 0.00162 -0.01358
Cl15 0.00118 0.00025 -0.00026
Cl16 -0.00062 0.00022 0.00080
Cl17 0.00053 -0.00034 -0.00056
Cl18 -0.00041 -0.00097 -0.00207
Cl19 -0.00015 -0.00085 0.00195
Cl20 -0.00031 0.00005 0.00303
Cl21 0.00058 0.00029 0.00099
Cl22 0.00180 -0.00024 0.00269
Cl23 -0.00064 0.00008 0.00084
Cl24 0.00017 0.00028 0.00043
Cl25 0.00034 0.00032 -0.00213
Cl26 0.00020 0.00009 -0.00070
Cl27 -0.00238 0.00194 -0.00848
Cl28 0.00268 -0.00096 -0.01276
Cl29 -0.00114 -0.00170 0.00041
Cl30 0.00285 0.00024 0.00279
Cl31 0.00055 0.00020 0.00259
Cl32 0.00007 -0.00121 -0.00097
Cl33 0.00058 -0.00111 0.00123
Cl34 0.00002 0.00041 0.00213
Cl35 0.00904 0.00191 -0.00243
Cl36 0.02184 -0.00211 -0.04246
Cl37 0.00088 -0.02619 -0.04375
Cl38 -0.00053 -0.00048 0.00164
Cl39 -0.00051 -0.00012 -0.00053
Cl40 0.00043 -0.00066 -0.00207
Cl41 0.00148 0.00039 0.00059
Cl42 -0.00068 0.00057 0.00163
Bi1 0.00289 0.03400 -0.01456
Bi2 -0.00017 0.00169 -0.00105
Bi3 -0.03643 -0.00273 -0.00374
Bi4 -0.00248 -0.00407 0.00315

Al9 moved by 0.01500 0.00001 0.00000; energy -100600.696335
Al1 0.00015 0.00110 -0.00008
Al2 0.00278 0.03477 -0.00747
Al3 0.00186 0.01047 0.03505
Al4 -0.00020 0.00364 -0.00111
Al5 0.00560 0.00057 0.00283
Al6 -0.00026 -0.00023 -0.00077
Al7 -0.00101 0.00145 0.00326
Al8 -0.00021 -0.00169 0.00091
Al9 -0.15024 -0.00559 -0.00318
Al10 -0.00096 -0.00074 -0.00094
Cl1 0.00010 -0.00067 -0.00023
Cl2 0.01027 -0.00198 -0.00050
Cl3 -0.00051 -0.00024 0.00000
Cl4 -0.00045 -0.00035 0.00025
Cl5 -0.00184 0.00109 -0.00094
Cl6 -0.00128 -0.00315 -0.00250
Cl7 0.00021 -0.00444 0.00390
Cl8 0.00008 -0.00015 -0.00023
Cl9 -0.00725 -0.00256 -0.00271
Cl10 0.01558 -0.00156 -0.00313
Cl11 0.00093 0.00049 -0.00038
Cl12 -0.00022 -0.00044 -0.00144
Cl13 -0.00131 0.00025 -0.00196
Cl14 -0.00016 0.00039 -0.00013
Cl15 0.00153 -0.00314 0.00097
Cl16 0.00051 -0.00037 0.00003
Cl17 0.05357 -0.01570 0.00219
Cl18 0.05005 -0.00597 -0.01523
Cl19 0.00085 -0.00095 -0.00017
Cl20 -0.00029 0.00068 0.00035
Cl21 0.00048 -0.00008 0.00027
Cl22 -0.00064 -0.00012 -0.00021
Cl23 -0.00018 -0.00060 0.00010
Cl24 0.00031 0.00013 -0.00035
Cl25 0.01019 -0.00173 -0.00071
Cl26 0.00091 -0.00042 -0.00026
Cl27 -0.00126 -0.00050 -0.00036
Cl28 0.00083 0.00039 0.00028
Cl29 -0.00158 -0.00468 -0.00196
Cl30 -0.00147 0.00052 0.00099
Cl31 0.00025 -0.00022 -0.00054
Cl32 -0.00033 0.00002 -0.00039
Cl33 0.00086 0.00081 -0.00070
Cl34 0.00001 -0.00028 0.00097
Cl35 0.00039 -0.00106 -0.00027
Cl36 0.00109 0.00083 -0.00004
Cl37 0.00022 -0.00098 0.00024
Cl38 0.00034 0.00068 -0.00565
Cl39 0.01545 -0.00277 0.00091
Cl40 -0.00568 -0.00340 -0.00116
Cl41 -0.00029 -0.00020 0.00031
Cl42 0.00031 0.00008 0.00020
Bi1 0.00744 0.00234 -0.00093
Bi2 0.00072 0.00099 0.00237
Bi3 -0.00039 0.00347 -0.00050
Bi4 -0.00586 0.00180 0.00077

Al9 moved by -0.01500 -0.00001 0.00000; energy -100600.696362
Al1 0.00002 0.00069 -0.00157
Al2 -0.00385 -0.03328 0.00703
Al3 -0.00329 -0.00971 -0.03197
Al4 0.00087 -0.00459 0.00162
Al5 -0.00567 -0.00091 -0.00199
Al6 -0.00060 -0.00135 0.00134
Al7 -0.00101 0.00015 -0.00441
Al8 -0.00052 0.00171 0.00046
Al9 0.14852 0.00766 0.00432
Al10 0.00164 0.00046 -0.00025
Cl1 -0.00035 -0.00021 -0.00032
Cl2 -0.00973 0.00048 0.00094
Cl3 -0.00055 -0.00027 0.00012
Cl4 0.00001 -0.00029 0.00095
Cl5 0.00080 -0.00061 -0.00001
Cl6 0.00207 0.00288 0.00257
Cl7 0.00001 0.00432 -0.00282
Cl8 0.00011 0.00026 0.00020
Cl9 0.00661 0.00234 0.00263
Cl10 -0.01547 0.00067 0.00276
Cl11 -0.00063 -0.00034 0.00045
Cl12 0.00145 0.00020 0.00101
Cl13 0.00107 -0.00013 0.00087
Cl14 0.00049 0.00007 -0.00134
Cl15 0.00033 -0.00144 -0.00020
Cl16 -0.00058 -0.00004 0.00093
Cl17 -0.04736 0.01415 -0.00255
Cl18 -0.05494 0.00508 0.01396
Cl19 -0.00048 -0.00054 0.00001
Cl20 -0.00057 0.00086 0.00035
Cl21 -0.00004 0.00076 -0.00015
Cl22 0.00088 0.00023 -0.00006
Cl23 0.00012 -0.00102 0.00034
Cl24 -0.00002 0.00023 0.00042
Cl25 -0.00968 0.00188 0.00011
Cl26 -0.00061 0.00033 -0.00026
Cl27 0.00123 0.00013 0.00013
Cl28 0.00042 0.00035 0.00083
Cl29 0.00302 0.00435 0.00157
Cl30 0.00182 0.00011 -0.00047
Cl31 0.00030 -0.00013 -0.00020
Cl32 0.00080 -0.00037 0.00066
Cl33 0.00009 -0.00047 0.00068
Cl34 -0.00106 0.00040 -0.00085
Cl35 -0.00009 -0.00009 0.00015
Cl36 0.00096 0.00026 -0.00021
Cl37 0.00034 0.00067 -0.00067
Cl38 0.00016 -0.00104 0.00499
Cl39 -0.01562 0.00158 -0.00050
Cl40 0.00589 0.00329 0.00098
Cl41 0.00060 0.00104 -0.00043
Cl42 -0.00134 0.00059 -0.00073
Bi1 -0.00781 -0.00256 0.00206
Bi2 -0.00084 0.00156 -0.00165
Bi3 0.00061 0.00117 -0.00111
Bi4 0.00145 -0.00151 -0.00072

Al9 moved by 0.00364 0.01455 0.00000; energy -100600.696340
Al1 -0.00269 0.00042 -0.00146
Al2 0.03286 0.00851 -0.00240
Al3 0.00928 -0.00066 0.01006
Al4 0.00235 0.00379 -0.00401
Al5 0.00415 0.00062 0.00146
Al6 -0.00008 0.00159 0.00070
Al7 -0.00037 -0.00077 0.00001
Al8 -0.00197 0.00184 0.00194
Al9 -0.04385 -0.14531 0.00158
Al10 -0.00059 -0.00140 -0.00300
Cl1 0.00010 -0.00101 -0.00015
Cl2 0.00176 0.02206 0.01035
Cl3 -0.00002 0.00073 -0.00014
Cl4 -0.00030 -0.00013 0.00030
Cl5 0.00004 -0.00015 -0.00040
Cl6 -0.00468 -0.00082 -0.00285
Cl7 -0.00271 -0.00141 0.00460
Cl8 0.00058 -0.00023 0.00011
Cl9 -0.00236 -0.00055 -0.00015
Cl10 -0.00020 0.01063 0.01219
Cl11 0.00051 0.00128 -0.00020
Cl12 0.00037 0.00003 -0.00041
Cl13 -0.00074 0.00102 -0.00158
Cl14 0.00029 -0.00061 -0.00054
Cl15 -0.00126 -0.00364 0.00133
Cl16 0.00055 -0.00018 0.00151
Cl17 0.00797 0.01103 -0.00092
Cl18 0.01208 0.00740 -0.00268
Cl19 -0.00069 0.00015 -0.00117
Cl20 -0.00037 0.00004 0.00061
Cl21 -0.00032 -0.00115 0.00074
Cl22 0.00038 -0.00035 -0.00034
Cl23 0.00043 -0.00012 0.00022
Cl24 0.00284 0.00013 0.00712
Cl25 0.00066 0.04786 0.00866
Cl26 -0.00275 -0.00430 0.00246
Cl27 -0.00033 -0.00178 -0.00008
Cl28 0.00065 -0.00051 -0.00093
Cl29 -0.00168 -0.00128 -0.00038
Cl30 0.00005 -0.00005 -0.00035
Cl31 0.00044 -0.00086 0.00013
Cl32 -0.00034 0.00025 -0.00121
Cl33 0.00068 0.00051 0.00000
Cl34 -0.00059 -0.00010 0.00115
Cl35 -0.00067 0.00107 0.00123
Cl36 0.00083 0.00018 -0.00068
Cl37 0.00047 -0.00229 -0.00014
Cl38 -0.00081 0.00215 -0.00145
Cl39 -0.00974 0.05397 -0.01423
Cl40 -0.00170 0.00002 -0.00044
Cl41 -0.00066 -0.00098 0.00052
Cl42 -0.00051 0.00051 0.00192
Bi1 0.00215 0.00229 -0.00091
Bi2 -0.00004 -0.00073 0.00176
Bi3 0.00212 0.00603 0.00004
Bi4 -0.00159 -0.01474 -0.02949

Al9 moved by -0.00364 -0.01455 0.00000; energy -100600.696318
Al1 0.00290 0.00138 -0.00017
Al2 -0.03353 -0.00737 0.00201
Al3 -0.01070 0.00159 -0.00659
Al4 -0.00166 -0.00477 0.00451
Al5 -0.00419 -0.00101 -0.00066
Al6 -0.00077 -0.00317 -0.00013
Al7 -0.00167 0.00238 -0.00112
Al8 0.00123 -0.00183 -0.00058
Al9 0.04122 0.14683 -0.00116
Al10 0.00126 0.00111 0.00180
Cl1 -0.00035 0.00013 -0.00040
Cl2 -0.00128 -0.02351 -0.00938
Cl3 -0.00105 -0.00125 0.00026
Cl4 -0.00014 -0.00052 0.00090
Cl5 -0.00108 0.00066 -0.00055
Cl6 0.00542 0.00060 0.00293
Cl7 0.00288 0.00135 -0.00352
Cl8 -0.00040 0.00033 -0.00015
Cl9 0.00170 0.00029 0.00005
Cl10 0.00035 -0.01154 -0.01313
Cl11 -0.00020 -0.00113 0.00027
Cl12 0.00086 -0.00027 -0.00003
Cl13 0.00051 -0.00088 0.00053
Cl14 0.00004 0.00105 -0.00092
Cl15 0.00315 -0.00095 -0.00056
Cl16 -0.00064 -0.00024 -0.00055
Cl17 -0.00767 -0.01253 0.00077
Cl18 -0.01094 -0.00826 0.00153
Cl19 0.00106 -0.00163 0.00099
Cl20 -0.00050 0.00150 0.00008
Cl21 0.00076 0.00184 -0.00063
Cl22 -0.00014 0.00046 0.00006
Cl23 -0.00049 -0.00151 0.00022
Cl24 -0.00259 0.00022 -0.00714
Cl25 0.00021 -0.05289 -0.00774
Cl26 0.00304 0.00421 -0.00297
Cl27 0.00029 0.00143 -0.00014
Cl28 0.00062 0.00124 0.00203
Cl29 0.00312 0.00087 -0.00003
Cl30 0.00029 0.00066 0.00086
Cl31 0.00009 0.00052 -0.00087
Cl32 0.00081 -0.00059 0.00149
Cl33 0.00027 -0.00016 -0.00004
Cl34 -0.00046 0.00023 -0.00103
Cl35 0.00098 -0.00220 -0.00135
Cl36 0.00124 0.00091 0.00044
Cl37 0.00009 0.00196 -0.00027
Cl38 0.00132 -0.00249 0.00072
Cl39 0.00971 -0.04944 0.01301
Cl40 0.00191 -0.00010 0.00028
Cl41 0.00096 0.00182 -0.00064
Cl42 -0.00053 0.00016 -0.00244
Bi1 -0.00250 -0.00244 0.00204
Bi2 -0.00008 0.00328 -0.00107
Bi3 -0.00194 -0.00139 -0.00162
Bi4 -0.00282 0.01505 0.02982

Al9 moved by 0.00010 0.00062 0.01499; energy -100600.696330
Al1 0.00214 0.00050 0.00573
Al2 -0.00843 -0.00083 -0.00597
Al3 0.03228 0.00129 0.00208
Al4 0.00043 -0.00080 0.00140
Al5 -0.00041 -0.00137 -0.00125
Al6 -0.00173 0.00013 0.00322
Al7 0.00064 -0.00167 0.00771
Al8 0.00008 0.00163 -0.00276
Al9 -0.00552 -0.00268 -0.15216
Al10 0.00017 -0.00252 0.00472
Cl1 0.00011 0.00039 -0.00321
Cl2 -0.00143 0.02848 0.04241
Cl3 -0.00136 -0.00025 -0.00068
Cl4 -0.00006 -0.00079 -0.00259
Cl5 0.00010 0.00005 0.00014
Cl6 0.00037 0.00087 0.00282
Cl7 0.00035 0.00109 0.00065
Cl8 -0.00020 -0.00036 -0.00269
Cl9 -0.00077 -0.00021 0.00091
Cl10 -0.01449 0.01183 0.05039
Cl11 0.00011 0.00191 -0.00133
Cl12 -0.00025 -0.00034 -0.00243
Cl13 -0.00004 0.00003 -0.00019
Cl14 0.00009 -0.00030 0.00136
Cl15 0.00413 -0.00051 -0.00066
Cl16 -0.00263 -0.00013 -0.00217
Cl17 -0.00016 -0.00138 0.00911
Cl18 -0.00227 0.00134 0.01493
Cl19 -0.00283 0.00008 -0.00567
Cl20 -0.00047 0.00098 -0.00139
Cl21 0.00056 -0.00046 0.00004
Cl22 0.00018 0.00004 -0.00025
Cl23 -0.00014 -0.00071 -0.00091
Cl24 -0.00175 -0.00037 -0.00447
Cl25 0.00063 -0.00640 0.01153
Cl26 0.00081 0.00087 0.00022
Cl27 -0.00028 -0.00052 0.00036
Cl28 0.00136 0.00036 0.00157
Cl29 -0.00382 -0.00376 0.00110
Cl30 0.00009 0.00020 -0.00017
Cl31 0.00020 0.00005 -0.00250
Cl32 0.00022 0.00021 -0.00016
Cl33 0.00055 0.00092 -0.00124
Cl34 -0.00077 -0.00014 -0.00153
Cl35 0.00324 0.00798 -0.00131
Cl36 0.00198 0.00062 0.00065
Cl37 0.00011 -0.00079 0.00179
Cl38 -0.00228 0.00244 -0.00297
Cl39 0.00370 -0.01004 0.01063
Cl40 0.00030 0.00040 0.00162
Cl41 0.00053 0.00053 -0.00051
Cl42 -0.00051 0.00031 -0.00104
Bi1 0.00278 0.00136 -0.00209
Bi2 0.00041 0.00186 0.00332
Bi3 -0.00439 -0.00010 0.00107
Bi4 -0.00171 -0.03131 0.02283

Al9 moved by -0.00010 -0.00062 -0.01499; energy -100600.696322
Al1 -0.00194 0.00129 -0.00737
Al2 0.00732 0.00187 0.00564
Al3 -0.03408 -0.00044 0.00139
Al4 0.00024 -0.00019 -0.00086
Al5 0.00034 0.00100 0.00203
Al6 0.00088 -0.00173 -0.00263
Al7 -0.00269 0.00329 -0.00885
Al8 -0.00082 -0.00161 0.00410
Al9 0.00435 0.00526 0.15253
Al10 0.00052 0.00225 -0.00590
Cl1 -0.00035 -0.00128 0.00266
Cl2 0.00172 -0.02797 -0.03638
Cl3 0.00029 -0.00026 0.00081
Cl4 -0.00037 0.00014 0.00379
Cl5 -0.00114 0.00045 -0.00108
Cl6 0.00040 -0.00109 -0.00270
Cl7 -0.00014 -0.00116 0.00037
Cl8 0.00038 0.00048 0.00266
Cl9 0.00013 -0.00003 -0.00101
Cl10 0.01448 -0.01464 -0.05669
Cl11 0.00020 -0.00177 0.00141
Cl12 0.00149 0.00011 0.00199
Cl13 -0.00019 0.00010 -0.00086
Cl14 0.00024 0.00074 -0.00282
Cl15 -0.00224 -0.00407 0.00144
Cl16 0.00254 -0.00028 0.00312
Cl17 0.00012 -0.00009 -0.00924
Cl18 0.00378 -0.00232 -0.01608
Cl19 0.00321 -0.00157 0.00551
Cl20 -0.00039 0.00056 0.00208
Cl21 -0.00012 0.00116 0.00007
Cl22 0.00005 0.00007 -0.00003
Cl23 0.00007 -0.00091 0.00136
Cl24 0.00201 0.00072 0.00451
Cl25 -0.00009 0.00617 -0.01208
Cl26 -0.00051 -0.00094 -0.00076
Cl27 0.00025 0.00016 -0.00058
Cl28 -0.00009 0.00038 -0.00045
Cl29 0.00531 0.00341 -0.00153
Cl30 0.00024 0.00042 0.00067
Cl31 0.00033 -0.00039 0.00176
Cl32 0.00025 -0.00056 0.00045
Cl33 0.00041 -0.00058 0.00120
Cl34 -0.00028 0.00027 0.00163
Cl35 -0.00291 -0.00905 0.00119
Cl36 0.00009 0.00048 -0.00088
Cl37 0.00044 0.00047 -0.00221
Cl38 0.00282 -0.00281 0.00225
Cl39 -0.00389 0.00916 -0.01016
Cl40 -0.00008 -0.00048 -0.00178
Cl41 -0.00022 0.00032 0.00038
Cl42 -0.00053 0.00036 0.00050
Bi1 -0.00315 -0.00153 0.00325
Bi2 -0.00053 0.00071 -0.00265
Bi3 0.00455 0.00475 -0.00268
Bi4 -0.00270 0.03125 -0.02250

Al10 moved by 0.01500 0.00001 0.00000; energy -100600.696306
Al1 0.00002 0.00102 -0.00100
Al2 -0.00074 0.00119 0.00401
Al3 -0.00113 0.00457 0.00031
Al4 0.00301 0.00962 0.03422
Al5 0.00036 -0.00043 0.00070
Al6 0.00531 0.00194 0.00005
Al7 0.00147 0.03496 -0.00766
Al8 -0.00032 0.00057 0.00212
Al9 -0.00221 0.00051 0.00008
Al10 -0.15552 -0.00548 -0.00756
Cl1 0.00961 -0.00293 -0.00165
Cl2 0.00043 -0.00073 0.00034
Cl3 -0.00210 0.00037 0.00009
Cl4 -0.00198 -0.00419 -0.00245
Cl5 -0.00093 0.00019 -0.00058
Cl6 0.00024 -0.00012 -0.00035
Cl7 0.00034 0.00107 -0.00509
Cl8 -0.00041 -0.00044 0.00009
Cl9 -0.00096 -0.00078 0.00026
Cl10 0.00089 -0.00076 -0.00001
Cl11 0.01594 -0.00264 0.00091
Cl12 -0.00571 -0.00385 -0.00170
Cl13 -0.00032 0.00051 -0.00146
Cl14 0.00008 0.00030 -0.00067
Cl15 0.00116 -0.00311 0.00025
Cl16 0.00007 -0.00007 0.00076
Cl17 0.00064 -0.00003 -0.00080
Cl18 0.00098 -0.00082 0.00027
Cl19 0.00090 -0.00111 -0.00008
Cl20 0.00922 -0.00090 0.00027
Cl21 -0.00166 -0.00364 -0.00163
Cl22 -0.00111 0.00007 0.00102
Cl23 -0.00070 -0.00117 0.00033
Cl24 0.00064 0.00009 -0.00014
Cl25 0.00044 -0.00029 -0.00028
Cl26 0.00102 -0.00030 -0.00039
Cl27 -0.00042 -0.00038 -0.00027
Cl28 0.00097 0.00004 0.00025
Cl29 0.00083 -0.00071 -0.00006
Cl30 -0.00096 -0.00013 -0.00012
Cl31 -0.00004 -0.00103 0.00018
Cl32 -0.00007 0.00056 0.00015
Cl33 0.05124 -0.01453 0.00308
Cl34 0.05871 -0.00469 -0.01462
Cl35 0.00114 -0.00111 -0.00002
Cl36 0.00194 0.00044 -0.00144
Cl37 0.00027 -0.00046 -0.00034
Cl38 0.00038 -0.00456 0.00306
Cl39 0.00072 0.00013 -0.00035
Cl40 -0.00056 -0.00014 -0.00105
Cl41 -0.00556 -0.00214 -0.00260
Cl42 0.01563 -0.00085 -0.00367
Bi1 0.00006 0.00043 -0.00108
Bi2 0.00612 0.00172 0.00351
Bi3 -0.00444 0.00313 0.00224
Bi4 -0.00294 0.00110 0.00058

Al10 moved by -0.01500 -0.00001 0.00000; energy -100600.696296
Al1 0.00016 0.00078 -0.00065
Al2 -0.00030 -0.00003 -0.00435
Al3 -0.00033 -0.00374 0.00310
Al4 -0.00237 -0.01051 -0.03337
Al5 -0.00044 0.00007 0.00010
Al6 -0.00615 -0.00351 0.00054
Al7 -0.00347 -0.03368 0.00661
Al8 -0.00039 -0.00056 -0.00076
Al9 0.00039 0.00177 0.00036
Al10 0.15602 0.00562 0.00603
Cl1 -0.00991 0.00221 0.00157
Cl2 0.00008 -0.00056 0.00058
Cl3 0.00103 -0.00086 0.00004
Cl4 0.00154 0.00358 0.00367
Cl5 -0.00012 0.00031 -0.00037
Cl6 0.00055 -0.00011 0.00044
Cl7 -0.00012 -0.00113 0.00608
Cl8 0.00059 0.00055 -0.00013
Cl9 0.00032 0.00055 -0.00034
Cl10 -0.00075 -0.00029 -0.00091
Cl11 -0.01567 0.00336 -0.00097
Cl12 0.00695 0.00363 0.00127
Cl13 0.00009 -0.00038 0.00041
Cl14 0.00025 0.00015 -0.00081
Cl15 0.00074 -0.00143 0.00052
Cl16 -0.00014 -0.00034 0.00021
Cl17 -0.00017 -0.00146 0.00066
Cl18 -0.00001 -0.00014 -0.00140
Cl19 -0.00054 -0.00037 -0.00008
Cl20 -0.01005 0.00189 0.00049
Cl21 0.00210 0.00429 0.00171
Cl22 0.00135 0.00002 -0.00132
Cl23 0.00063 -0.00045 0.00012
Cl24 -0.00036 0.00027 0.00017
Cl25 0.00011 -0.00010 -0.00021
Cl26 -0.00072 0.00020 -0.00013
Cl27 0.00038 0.00003 0.00005
Cl28 0.00026 0.00070 0.00083
Cl29 0.00061 0.00034 -0.00035
Cl30 0.00130 0.00074 0.00061
Cl31 0.00057 0.00066 -0.00092
Cl32 0.00054 -0.00090 0.00015
Cl33 -0.05622 0.01477 -0.00314
Cl34 -0.05367 0.00471 0.01480
Cl35 -0.00081 0.00000 -0.00011
Cl36 0.00010 0.00065 0.00121
Cl37 0.00028 0.00014 -0.00008
Cl38 0.00012 0.00426 -0.00381
Cl39 -0.00092 -0.00080 0.00063
Cl40 0.00077 0.00004 0.00087
Cl41 0.00586 0.00297 0.00247
Cl42 -0.01662 0.00137 0.00261
Bi1 -0.00040 -0.00062 0.00224
Bi2 -0.00624 0.00081 -0.00285
Bi3 0.00468 0.00144 -0.00371
Bi4 -0.00150 -0.00090 -0.00039

Al10 moved by 0.00364 0.01455 0.00000; energy -100600.696311
Al1 -0.00121 0.00373 0.00009
Al2 0.00018 -0.00093 0.00015
Al3 0.00116 0.00480 -0.00217
Al4 0.00966 -0.00204 0.00863
Al5 -0.00017 -0.00133 0.00081
Al6 0.00154 0.00092 -0.00066
Al7 0.03197 0.01066 -0.00192
Al8 -0.00296 -0.00043 0.00006
Al9 -0.00181 -0.00012 -0.00208
Al10 -0.04225 -0.14843 0.00138
Cl1 -0.00051 0.01990 0.00811
Cl2 0.00040 -0.00112 0.00059
Cl3 -0.00086 -0.00156 0.00046
Cl4 -0.00502 -0.00215 -0.00365
Cl5 -0.00012 0.00110 -0.00056
Cl6 0.00015 0.00009 -0.00017
Cl7 -0.00087 0.00232 -0.00047
Cl8 -0.00015 -0.00185 0.00011
Cl9 -0.00136 -0.00151 0.00067
Cl10 0.00010 -0.00038 0.00163
Cl11 -0.01025 0.04987 -0.01166
Cl12 -0.00123 -0.00032 -0.00097
Cl13 -0.00010 0.00045 -0.00153
Cl14 0.00038 -0.00016 -0.00050
Cl15 0.00080 -0.00261 0.00042
Cl16 -0.00020 -0.00061 0.00008
Cl17 0.00036 -0.00037 -0.00005
Cl18 0.00045 -0.00068 0.00053
Cl19 -0.00269 -0.00501 0.00225
Cl20 0.00242 0.05540 0.00975
Cl21 -0.00231 -0.00027 0.00016
Cl22 0.00093 -0.00022 0.00001
Cl23 0.00115 -0.00281 0.00056
Cl24 -0.00058 -0.00060 -0.00101
Cl25 0.00037 -0.00089 0.00033
Cl26 -0.00062 0.00076 -0.00125
Cl27 0.00012 0.00028 -0.00010
Cl28 0.00288 0.00376 0.00752
Cl29 0.00026 -0.00166 0.00042
Cl30 -0.00014 -0.00013 -0.00019
Cl31 0.00027 -0.00065 -0.00028
Cl32 0.00028 0.00031 -0.00038
Cl33 0.01013 0.01109 -0.00117
Cl34 0.01159 0.00766 -0.00169
Cl35 -0.00195 -0.00181 0.00088
Cl36 0.00272 0.00090 -0.00003
Cl37 0.00080 -0.00076 0.00041
Cl38 -0.00262 -0.00183 0.00382
Cl39 0.00017 0.00098 -0.00011
Cl40 -0.00004 0.00024 -0.00003
Cl41 -0.00120 0.00075 -0.00040
Cl42 -0.00019 0.01041 0.01216
Bi1 0.00029 0.00258 0.00040
Bi2 0.00379 0.00326 0.00209
Bi3 -0.00311 -0.01266 -0.03156
Bi4 -0.00083 0.00372 0.00012

Al10 moved by -0.00364 -0.01455 0.00000; energy -100600.696309
Al1 0.00141 -0.00195 -0.00173
Al2 -0.00120 0.00210 -0.00053
Al3 -0.00264 -0.00396 0.00560
Al4 -0.00905 0.00098 -0.00817
Al5 0.00009 0.00097 0.00001
Al6 -0.00239 -0.00254 0.00125
Al7 -0.03436 -0.00907 0.00082
Al8 0.00220 0.00044 0.00129
Al9 -0.00001 0.00240 0.00253
Al10 0.04382 0.14865 -0.00287
Cl1 0.00027 -0.02061 -0.00850
Cl2 0.00011 -0.00017 0.00033
Cl3 -0.00022 0.00105 -0.00033
Cl4 0.00463 0.00150 0.00488
Cl5 -0.00093 -0.00060 -0.00039
Cl6 0.00063 -0.00032 0.00026
Cl7 0.00107 -0.00241 0.00154
Cl8 0.00033 0.00196 -0.00014
Cl9 0.00073 0.00128 -0.00076
Cl10 0.00005 -0.00067 -0.00256
Cl11 0.01051 -0.05507 0.01312
Cl12 0.00246 0.00006 0.00053
Cl13 -0.00013 -0.00032 0.00047
Cl14 -0.00005 0.00061 -0.00096
Cl15 0.00108 -0.00197 0.00034
Cl16 0.00012 0.00019 0.00088
Cl17 0.00010 -0.00113 -0.00009
Cl18 0.00052 -0.00028 -0.00166
Cl19 0.00307 0.00352 -0.00242
Cl20 -0.00366 -0.04879 -0.01019
Cl21 0.00275 0.00100 -0.00005
Cl22 -0.00068 0.00033 -0.00029
Cl23 -0.00121 0.00119 -0.00011
Cl24 0.00083 0.00096 0.00105
Cl25 0.00018 0.00050 -0.00083
Cl26 0.00092 -0.00085 0.00076
Cl27 -0.00015 -0.00063 -0.00012
Cl28 -0.00162 -0.00299 -0.00636
Cl29 0.00118 0.00130 -0.00083
Cl30 0.00048 0.00075 0.00068
Cl31 0.00027 0.00031 -0.00046
Cl32 0.00019 -0.00066 0.00067
Cl33 -0.00909 -0.01072 0.00115
Cl34 -0.01284 -0.00764 0.00183
Cl35 0.00226 0.00071 -0.00101
Cl36 -0.00064 0.00021 -0.00022
Cl37 -0.00023 0.00044 -0.00082
Cl38 0.00317 0.00147 -0.00456
Cl39 -0.00038 -0.00164 0.00039
Cl40 0.00025 -0.00034 -0.00014
Cl41 0.00153 0.00012 0.00029
Cl42 -0.00085 -0.00988 -0.01273
Bi1 -0.00065 -0.00278 0.00073
Bi2 -0.00392 -0.00068 -0.00140
Bi3 0.00325 0.01718 0.02982
Bi4 -0.00359 -0.00351 0.00005

Al10 moved by 0.00010 0.00062 0.01499; energy -100600.696348
Al1 0.00078 0.00246 -0.00445
Al2 0.00127 -0.00243 0.00756
Al3 -0.00070 0.00043 0.00239
Al4 0.03443 0.00012 -0.00026
Al5 0.00050 0.00005 0.00305
Al6 0.00210 -0.00041 -0.00127
Al7 -0.00801 0.00038 -0.00680
Al8 0.00237 -0.00025 0.00687
Al9 -0.00129 -0.00131 0.00552
Al10 -0.00797 -0.00294 -0.14881
Cl1 -0.00514 0.02499 0.03562
Cl2 0.00053 0.00011 -0.00288
Cl3 -0.00064 -0.00064 0.00054
Cl4 -0.00031 0.00039 0.00367
Cl5 -0.00143 0.00013 -0.00122
Cl6 0.00023 -0.00026 -0.00234
Cl7 -0.00241 0.00258 -0.00162
Cl8 -0.00024 -0.00078 0.00170
Cl9 0.00006 0.00013 -0.00025
Cl10 0.00007 -0.00052 -0.00111
Cl11 0.00383 -0.00845 0.01043
Cl12 0.00072 0.00030 0.00112
Cl13 -0.00026 0.00029 -0.00080
Cl14 -0.00003 0.00093 -0.00317
Cl15 0.00367 0.00599 -0.00138
Cl16 0.00086 -0.00025 0.00130
Cl17 0.00033 0.00009 -0.00119
Cl18 0.00025 -0.00072 -0.00213
Cl19 0.00073 0.00012 0.00081
Cl20 0.00009 -0.00308 0.01231
Cl21 -0.00441 -0.00217 0.00110
Cl22 0.00073 -0.00017 -0.00069
Cl23 -0.00059 -0.00095 0.00077
Cl24 0.00075 0.00026 0.00135
Cl25 0.00039 0.00014 -0.00187
Cl26 -0.00306 0.00100 -0.00576
Cl27 -0.00031 -0.00023 -0.00103
Cl28 -0.00132 0.00030 -0.00257
Cl29 0.00132 -0.00154 -0.00020
Cl30 -0.00004 0.00005 -0.00018
Cl31 -0.00005 -0.00073 0.00160
Cl32 0.00023 -0.00049 0.00005
Cl33 0.00278 -0.00127 0.00979
Cl34 -0.00455 0.00233 0.01553
Cl35 0.00223 0.00269 -0.00112
Cl36 -0.00160 0.00023 -0.00249
Cl37 0.00016 -0.00024 -0.00305
Cl38 0.00046 0.00094 0.00015
Cl39 0.00004 0.00173 -0.00131
Cl40 -0.00063 -0.00008 -0.00237
Cl41 -0.00033 0.00060 0.00098
Cl42 -0.01436 0.01265 0.05630
Bi1 -0.00219 0.00080 0.00460
Bi2 0.00040 0.00031 -0.00161
Bi3 0.00569 -0.03074 0.01755
Bi4 -0.00615 -0.00284 0.00127

Al10 moved by -0.00010 -0.00062 -0.01499; energy -100600.696367
Al1 -0.00059 -0.00067 0.00282
Al2 -0.00229 0.00357 -0.00792
Al3 -0.00078 0.00043 0.00099
Al4 -0.03342 -0.00110 0.00071
Al5 -0.00057 -0.00042 -0.00223
Al6 -0.00294 -0.00119 0.00183
Al7 0.00606 0.00134 0.00564
Al8 -0.00310 0.00026 -0.00552
Al9 -0.00054 0.00357 -0.00510
Al10 0.00798 0.00212 0.14757
Cl1 0.00519 -0.02728 -0.04127
Cl2 -0.00002 -0.00139 0.00381
Cl3 -0.00044 0.00014 -0.00042
Cl4 -0.00011 -0.00104 -0.00251
Cl5 0.00039 0.00038 0.00028
Cl6 0.00055 0.00004 0.00243
Cl7 0.00258 -0.00263 0.00267
Cl8 0.00042 0.00088 -0.00174
Cl9 -0.00069 -0.00037 0.00016
Cl10 0.00009 -0.00053 0.00020
Cl11 -0.00354 0.00889 -0.01055
Cl12 0.00050 -0.00056 -0.00157
Cl13 0.00003 -0.00016 -0.00027
Cl14 0.00036 -0.00048 0.00171
Cl15 -0.00181 -0.01063 0.00217
Cl16 -0.00095 -0.00017 -0.00035
Cl17 0.00013 -0.00157 0.00106
Cl18 0.00072 -0.00024 0.00102
Cl19 -0.00036 -0.00163 -0.00095
Cl20 -0.00094 0.00426 -0.01155
Cl21 0.00480 0.00285 -0.00097
Cl22 -0.00048 0.00028 0.00041
Cl23 0.00052 -0.00066 -0.00032
Cl24 -0.00049 0.00010 -0.00134
Cl25 0.00015 -0.00052 0.00137
Cl26 0.00335 -0.00109 0.00524
Cl27 0.00027 -0.00012 0.00080
Cl28 0.00258 0.00044 0.00366
Cl29 0.00013 0.00115 -0.00021
Cl30 0.00039 0.00056 0.00068
Cl31 0.00059 0.00040 -0.00233
Cl32 0.00024 0.00016 0.00022
Cl33 -0.00129 0.00160 -0.00981
Cl34 0.00292 -0.00218 -0.01537
Cl35 -0.00192 -0.00382 0.00100
Cl36 0.00368 0.00086 0.00226
Cl37 0.00040 -0.00009 0.00263
Cl38 0.00004 -0.00129 -0.00083
Cl39 -0.00024 -0.00238 0.00158
Cl40 0.00083 -0.00001 0.00219
Cl41 0.00064 0.00026 -0.00109
Cl42 0.01347 -0.01031 -0.05142
Bi1 0.00182 -0.00098 -0.00348
Bi2 -0.00051 0.00225 0.00234
Bi3 -0.00556 0.03570 -0.01927
Bi4 0.00176 0.00304 -0.00106

Cl1 moved by 0.01500 0.00001 0.00000; energy -100600.697212
Al1 -0.00005 0.00119 -0.00062
Al2 -0.00050 0.00052 -0.00068
Al3 -0.00064 0.00013 0.00170
Al4 0.00107 -0.00182 -0.00335
Al5 -0.00029 -0.00012 0.00039
Al6 -0.00104 -0.00122 0.00039
Al7 -0.00015 -0.00185 -0.00028
Al8 -0.00061 -0.00039 -0.00034
Al9 -0.00069 0.00131 0.00045
Al10 0.01016 -0.00303 -0.00580
Cl1 -0.03416 0.01110 0.00115
Cl2 0.00024 -0.00046 0.00013
Cl3 0.00035 -0.00145 0.00030
Cl4 0.00262 0.00284 -0.00019
Cl5 -0.00046 0.00040 -0.00052
Cl6 0.00055 -0.00016 -0.00006
Cl7 0.00008 -0.00032 0.00135
Cl8 0.00016 0.00004 -0.00004
Cl9 -0.00028 -0.00012 -0.00005
Cl10 -0.00006 -0.00050 -0.00045
Cl11 -0.00199 0.00041 -0.00005
Cl12 0.00097 0.00013 -0.00011
Cl13 -0.00002 -0.00013 -0.00048
Cl14 0.00016 0.00017 -0.00041
Cl15 -0.00039 -0.00717 0.00145
Cl16 -0.00024 -0.00019 0.00027
Cl17 0.00022 -0.00085 0.00001
Cl18 0.00035 -0.00045 -0.00061
Cl19 0.00009 -0.00080 -0.00003
Cl20 -0.00261 0.00044 -0.00022
Cl21 0.00038 0.00092 0.00020
Cl22 0.00031 0.00012 -0.00012
Cl23 0.00026 -0.00100 0.00021
Cl24 0.00009 0.00012 0.00001
Cl25 0.00023 -0.00021 -0.00017
Cl26 0.00011 0.00001 -0.00011
Cl27 0.00014 -0.00002 -0.00004
Cl28 0.00067 0.00089 0.00115
Cl29 0.00069 -0.00018 -0.00019
Cl30 0.00032 0.00038 0.00035
Cl31 0.00029 -0.00010 -0.00051
Cl32 0.00029 -0.00037 0.00014
Cl33 0.00898 0.00052 -0.01009
Cl34 0.00660 0.00352 0.01404
Cl35 -0.00044 0.00436 -0.00155
Cl36 0.00141 -0.00076 0.00093
Cl37 0.00030 -0.00014 -0.00009
Cl38 0.00013 0.00026 -0.00055
Cl39 -0.00020 -0.00032 0.00014
Cl40 0.00027 -0.00003 0.00005
Cl41 0.00129 0.00097 0.00047
Cl42 -0.00150 0.00053 -0.00012
Bi1 -0.00027 -0.00010 0.00027
Bi2 -0.00108 0.00187 0.00036
Bi3 0.00794 -0.00793 0.00176
Bi4 -0.00007 -0.00095 0.00016

Cl1 moved by -0.01500 -0.00001 0.00000; energy -100600.697217
Al1 0.00024 0.00061 -0.00102
Al2 -0.00052 0.00062 0.00032
Al3 -0.00084 0.00074 0.00172
Al4 -0.00037 0.00082 0.00385
Al5 0.00021 -0.00024 0.00042
Al6 0.00019 -0.00037 0.00020
Al7 -0.00191 0.00346 -0.00082
Al8 -0.00012 0.00041 0.00169
Al9 -0.00114 0.00097 0.00001
Al10 -0.00936 0.00263 0.00438
Cl1 0.03369 -0.01160 -0.00185
Cl2 0.00028 -0.00083 0.00078
Cl3 -0.00139 0.00090 -0.00017
Cl4 -0.00311 -0.00359 0.00142
Cl5 -0.00059 0.00010 -0.00042
Cl6 0.00024 -0.00007 0.00014
Cl7 0.00013 0.00024 -0.00029
Cl8 0.00002 0.00006 0.00001
Cl9 -0.00036 -0.00012 -0.00004
Cl10 0.00021 -0.00056 -0.00047
Cl11 0.00231 -0.00021 0.00006
Cl12 0.00027 -0.00036 -0.00033
Cl13 -0.00021 0.00026 -0.00057
Cl14 0.00017 0.00029 -0.00106
Cl15 0.00223 0.00250 -0.00065
Cl16 0.00015 -0.00023 0.00069
Cl17 0.00025 -0.00064 -0.00015
Cl18 0.00062 -0.00051 -0.00051
Cl19 0.00029 -0.00069 -0.00013
Cl20 0.00177 0.00100 0.00089
Cl21 0.00006 -0.00023 -0.00009
Cl22 -0.00007 -0.00001 -0.00017
Cl23 -0.00032 -0.00062 0.00024
Cl24 0.00017 0.00024 0.00002
Cl25 0.00031 -0.00017 -0.00033
Cl26 0.00017 -0.00010 -0.00040
Cl27 -0.00018 -0.00034 -0.00018
Cl28 0.00057 -0.00013 -0.00002
Cl29 0.00076 -0.00019 -0.00022
Cl30 0.00002 0.00023 0.00014
Cl31 0.00024 -0.00025 -0.00023
Cl32 0.00019 0.00002 0.00015
Cl33 -0.00820 -0.00015 0.01030
Cl34 -0.00754 -0.00333 -0.01367
Cl35 0.00080 -0.00537 0.00138
Cl36 0.00064 0.00192 -0.00120
Cl37 0.00026 -0.00018 -0.00033
Cl38 0.00038 -0.00062 -0.00017
Cl39 0.00000 -0.00033 0.00013
Cl40 -0.00005 -0.00007 -0.00023
Cl41 -0.00097 -0.00012 -0.00059
Cl42 0.00045 0.00014 -0.00042
Bi1 -0.00009 -0.00010 0.00087
Bi2 0.00093 0.00070 0.00033
Bi3 -0.00757 0.01230 -0.00339
Bi4 -0.00430 0.00113 0.00002

Cl1 moved by 0.00364 0.01455 0.00000; energy -100600.696694
Al1 -0.00012 -0.00092 -0.00175
Al2 -0.00072 0.00035 -0.00026
Al3 -0.00104 -0.00026 0.00278
Al4 0.00057 -0.00004 0.00097
Al5 0.00058 -0.00006 0.00017
Al6 -0.00026 -0.00079 0.00030
Al7 -0.00488 -0.00043 0.00039
Al8 0.00005 0.00089 0.00202
Al9 -0.00109 0.00066 0.00112
Al10 0.00013 0.01995 0.02287
Cl1 0.00328 -0.10725 -0.00339
Cl2 0.00055 0.00085 0.00010
Cl3 -0.00132 0.00188 -0.00030
Cl4 0.00527 0.00393 0.00034
Cl5 -0.00069 -0.00021 -0.00062
Cl6 0.00028 0.00007 0.00026
Cl7 0.00014 -0.00015 0.00029
Cl8 0.00014 0.00042 0.00004
Cl9 -0.00018 0.00015 -0.00021
Cl10 0.00012 -0.00049 -0.00113
Cl11 0.00306 0.00699 -0.01180
Cl12 0.00093 0.00004 0.00006
Cl13 -0.00034 0.00060 -0.00004
Cl14 0.00015 0.00017 -0.00134
Cl15 0.00641 0.01294 -0.00266
Cl16 0.00142 -0.00005 0.00152
Cl17 0.00034 -0.00051 -0.00018
Cl18 0.00057 -0.00047 -0.00102
Cl19 0.00056 0.00000 -0.00052
Cl20 -0.00258 0.01154 0.00836
Cl21 0.00024 -0.00005 -0.00003
Cl22 -0.00011 -0.00003 -0.00041
Cl23 -0.00061 0.00014 0.00029
Cl24 0.00069 0.00030 0.00074
Cl25 0.00034 0.00041 -0.00086
Cl26 0.00015 -0.00020 -0.00033
Cl27 -0.00025 -0.00061 -0.00020
Cl28 0.00062 -0.00263 -0.00101
Cl29 0.00080 0.00001 -0.00036
Cl30 0.00010 0.00029 0.00012
Cl31 0.00025 -0.00025 -0.00007
Cl32 -0.00002 -0.00017 0.00058
Cl33 0.00288 -0.00167 -0.00192
Cl34 0.00196 -0.00092 0.00330
Cl35 0.00332 0.00269 -0.00173
Cl36 -0.00234 -0.00219 -0.00072
Cl37 0.00028 -0.00015 -0.00048
Cl38 0.00070 0.00020 -0.00109
Cl39 0.00006 -0.00029 -0.00004
Cl40 -0.00013 -0.00005 -0.00010
Cl41 0.00011 0.00018 -0.00005
Cl42 -0.00051 -0.00035 -0.00032
Bi1 -0.00022 -0.00032 0.00151
Bi2 -0.00022 -0.00051 -0.00170
Bi3 -0.01051 0.05866 -0.01148
Bi4 -0.00891 -0.00228 0.00000

Cl1 moved by -0.00364 -0.01455 0.00000; energy -100600.696721
Al1 0.00032 0.00274 0.00009
Al2 -0.00031 0.00079 -0.00007
Al3 -0.00043 0.00112 0.00065
Al4 0.00011 -0.00093 -0.00037
Al5 -0.00065 -0.00031 0.00064
Al6 -0.00058 -0.00077 0.00028
Al7 0.00282 0.00197 -0.00153
Al8 -0.00078 -0.00088 -0.00065
Al9 -0.00075 0.00161 -0.00066
Al10 0.00041 -0.02043 -0.02366
Cl1 -0.00239 0.10345 0.00351
Cl2 -0.00003 -0.00216 0.00079
Cl3 0.00028 -0.00243 0.00044
Cl4 -0.00591 -0.00470 0.00092
Cl5 -0.00035 0.00072 -0.00033
Cl6 0.00051 -0.00030 -0.00018
Cl7 0.00007 0.00009 0.00074
Cl8 0.00004 -0.00032 -0.00007
Cl9 -0.00046 -0.00038 0.00012
Cl10 0.00003 -0.00056 0.00021
Cl11 -0.00275 -0.00685 0.01204
Cl12 0.00031 -0.00026 -0.00048
Cl13 0.00010 -0.00046 -0.00102
Cl14 0.00019 0.00028 -0.00013
Cl15 -0.00446 -0.01732 0.00341
Cl16 -0.00149 -0.00037 -0.00055
Cl17 0.00013 -0.00098 0.00004
Cl18 0.00040 -0.00050 -0.00011
Cl19 -0.00018 -0.00148 0.00037
Cl20 0.00164 -0.00972 -0.00742
Cl21 0.00020 0.00072 0.00014
Cl22 0.00034 0.00013 0.00012
Cl23 0.00055 -0.00177 0.00015
Cl24 -0.00042 0.00006 -0.00070
Cl25 0.00021 -0.00079 0.00035
Cl26 0.00013 0.00011 -0.00019
Cl27 0.00022 0.00025 -0.00002
Cl28 0.00065 0.00335 0.00212
Cl29 0.00064 -0.00038 -0.00005
Cl30 0.00024 0.00032 0.00038
Cl31 0.00029 -0.00011 -0.00066
Cl32 0.00048 -0.00016 -0.00029
Cl33 -0.00180 0.00205 0.00178
Cl34 -0.00308 0.00098 -0.00331
Cl35 -0.00293 -0.00371 0.00154
Cl36 0.00437 0.00325 0.00049
Cl37 0.00028 -0.00017 0.00006
Cl38 -0.00018 -0.00054 0.00036
Cl39 -0.00026 -0.00036 0.00031
Cl40 0.00034 -0.00004 -0.00008
Cl41 0.00018 0.00066 -0.00009
Cl42 -0.00052 0.00102 -0.00023
Bi1 -0.00014 0.00014 -0.00036
Bi2 0.00013 0.00303 0.00238
Bi3 0.00979 -0.05117 0.00863
Bi4 0.00443 0.00250 0.00017

Cl1 moved by 0.00010 0.00062 0.01499; energy -100600.696757
Al1 0.00020 0.00086 0.00121
Al2 -0.00055 0.00063 -0.00323
Al3 -0.00042 0.00130 -0.00038
Al4 0.00038 -0.00202 -0.00561
Al5 -0.00017 -0.00057 0.00021
Al6 -0.00108 -0.00210 0.00037
Al7 0.00317 0.00500 0.00049
Al8 -0.00248 0.00012 -0.00191
Al9 -0.00087 0.00123 -0.00269
Al10 -0.00148 0.01040 0.04102
Cl1 0.00178 -0.00967 -0.09521
Cl2 0.00004 -0.00087 0.00233
Cl3 -0.00031 -0.00073 -0.00012
Cl4 -0.00107 -0.00156 -0.00168
Cl5 0.00005 0.00053 -0.00034
Cl6 0.00007 0.00007 0.00112
Cl7 0.00008 -0.00046 0.00220
Cl8 0.00008 0.00013 -0.00042
Cl9 -0.00058 -0.00052 0.00030
Cl10 0.00015 -0.00047 0.00066
Cl11 -0.00343 -0.01126 0.01348
Cl12 -0.00010 -0.00101 -0.00147
Cl13 -0.00006 -0.00001 -0.00124
Cl14 0.00036 -0.00030 0.00068
Cl15 -0.00273 -0.01304 0.00281
Cl16 -0.00122 -0.00035 -0.00072
Cl17 0.00004 -0.00089 0.00049
Cl18 0.00063 -0.00039 0.00049
Cl19 -0.00033 -0.00133 0.00024
Cl20 -0.00257 0.01679 0.00039
Cl21 0.00065 0.00128 0.00026
Cl22 0.00035 0.00049 0.00074
Cl23 0.00015 -0.00079 -0.00020
Cl24 -0.00022 0.00010 -0.00124
Cl25 0.00022 -0.00038 0.00043
Cl26 0.00020 -0.00013 0.00099
Cl27 0.00018 -0.00006 0.00012
Cl28 0.00219 -0.00187 0.00205
Cl29 0.00062 -0.00029 0.00007
Cl30 0.00042 0.00062 0.00087
Cl31 0.00036 0.00037 -0.00110
Cl32 0.00024 0.00028 -0.00054
Cl33 -0.01124 -0.00025 0.00873
Cl34 0.01094 0.00389 0.01531
Cl35 -0.00156 -0.00349 0.00056
Cl36 0.00371 0.00111 0.00084
Cl37 0.00045 -0.00042 0.00106
Cl38 -0.00018 -0.00091 0.00086
Cl39 -0.00028 -0.00052 0.00063
Cl40 0.00016 0.00017 0.00084
Cl41 0.00119 0.00131 0.00075
Cl42 -0.00032 0.00125 0.00126
Bi1 -0.00031 0.00040 -0.00253
Bi2 -0.00009 0.00188 0.00381
Bi3 0.00208 0.00473 0.01096
Bi4 0.00247 0.00175 0.00098

Cl1 moved by -0.00010 -0.00062 -0.01499; energy -100600.696794
Al1 -0.00001 0.00093 -0.00284
Al2 -0.00047 0.00053 0.00286
Al3 -0.00106 -0.00045 0.00379
Al4 0.00031 0.00102 0.00610
Al5 0.00009 0.00021 0.00059
Al6 0.00022 0.00050 0.00022
Al7 -0.00520 -0.00338 -0.00159
Al8 0.00178 -0.00011 0.00324
Al9 -0.00095 0.00105 0.00312
Al10 0.00188 -0.00931 -0.03717
Cl1 -0.00179 0.00735 0.08914
Cl2 0.00046 -0.00045 -0.00143
Cl3 -0.00076 0.00022 0.00024
Cl4 0.00066 0.00093 0.00286
Cl5 -0.00110 -0.00002 -0.00061
Cl6 0.00073 -0.00030 -0.00106
Cl7 0.00012 0.00039 -0.00115
Cl8 0.00010 -0.00002 0.00038
Cl9 -0.00006 0.00028 -0.00039
Cl10 0.00000 -0.00058 -0.00157
Cl11 0.00369 0.01112 -0.01309
Cl12 0.00134 0.00077 0.00102
Cl13 -0.00017 0.00014 0.00018
Cl14 -0.00003 0.00075 -0.00214
Cl15 0.00457 0.00834 -0.00202
Cl16 0.00112 -0.00006 0.00168
Cl17 0.00042 -0.00060 -0.00062
Cl18 0.00034 -0.00057 -0.00161
Cl19 0.00071 -0.00016 -0.00040
Cl20 0.00170 -0.01510 0.00034
Cl21 -0.00021 -0.00058 -0.00014
Cl22 -0.00011 -0.00039 -0.00102
Cl23 -0.00020 -0.00083 0.00064
Cl24 0.00048 0.00025 0.00126
Cl25 0.00033 -0.00001 -0.00092
Cl26 0.00008 0.00004 -0.00150
Cl27 -0.00022 -0.00029 -0.00034
Cl28 -0.00099 0.00274 -0.00104
Cl29 0.00082 -0.00008 -0.00049
Cl30 -0.00008 0.00000 -0.00037
Cl31 0.00018 -0.00071 0.00035
Cl32 0.00023 -0.00062 0.00083
Cl33 0.01198 0.00061 -0.00865
Cl34 -0.01169 -0.00369 -0.01495
Cl35 0.00187 0.00241 -0.00069
Cl36 -0.00163 0.00001 -0.00107
Cl37 0.00010 0.00010 -0.00148
Cl38 0.00069 0.00055 -0.00158
Cl39 0.00007 -0.00014 -0.00035
Cl40 0.00006 -0.00027 -0.00101
Cl41 -0.00087 -0.00046 -0.00087
Cl42 -0.00072 -0.00057 -0.00179
Bi1 -0.00005 -0.00059 0.00366
Bi2 -0.00004 0.00069 -0.00311
Bi3 -0.00192 -0.00004 -0.01262
Bi4 -0.00683 -0.00155 -0.00080

Cl2 moved by 0.01500 0.00001 0.00000; energy -100600.697264
Al1 -0.00006 0.00091 -0.00090
Al2 -0.00037 -0.00213 0.00040
Al3 -0.00004 -0.00069 -0.00156
Al4 0.00039 -0.00086 0.00047
Al5 -0.00132 -0.00024 0.00008
Al6 -0.00048 -0.00082 0.00033
Al7 -0.00101 0.00077 -0.00080
Al8 -0.00035 0.00051 0.00061
Al9 0.00906 0.00029 -0.00122
Al10 0.00052 -0.00004 -0.00033
Cl1 -0.00014 -0.00014 -0.00050
Cl2 -0.02751 -0.00186 0.00392
Cl3 -0.00034 -0.00025 0.00012
Cl4 0.00006 -0.00040 0.00022
Cl5 0.00226 -0.00178 -0.00005
Cl6 0.00461 0.00342 -0.00089
Cl7 0.00004 0.00042 0.00026
Cl8 0.00013 0.00006 0.00003
Cl9 0.00091 0.00031 0.00046
Cl10 -0.00090 -0.00046 -0.00037
Cl11 0.00006 0.00006 0.00003
Cl12 0.00078 -0.00009 -0.00011
Cl13 -0.00020 0.00010 -0.00040
Cl14 0.00021 0.00020 -0.00081
Cl15 -0.00079 -0.00022 -0.00038
Cl16 -0.00201 -0.00063 0.00043
Cl17 0.00789 -0.00126 -0.00927
Cl18 0.00654 0.00304 0.01157
Cl19 0.00017 -0.00071 -0.00004
Cl20 -0.00045 0.00073 0.00032
Cl21 0.00019 0.00037 0.00004
Cl22 0.00021 0.00007 -0.00012
Cl23 -0.00003 -0.00086 0.00015
Cl24 0.00044 0.00025 0.00007
Cl25 -0.00219 -0.00143 -0.00065
Cl26 0.00010 -0.00002 -0.00029
Cl27 0.00053 -0.00032 -0.00003
Cl28 0.00066 0.00037 0.00065
Cl29 0.00088 0.00038 -0.00008
Cl30 0.00033 0.00028 0.00021
Cl31 0.00028 -0.00018 -0.00028
Cl32 0.00033 -0.00023 0.00018
Cl33 0.00044 0.00009 0.00003
Cl34 -0.00061 0.00009 -0.00007
Cl35 0.00038 -0.00154 0.00006
Cl36 0.00099 0.00046 -0.00016
Cl37 0.00030 -0.00010 -0.00023
Cl38 0.00024 -0.00039 0.00025
Cl39 -0.00244 0.00082 -0.00127
Cl40 0.00056 0.00017 0.00003
Cl41 0.00021 0.00047 -0.00010
Cl42 -0.00063 0.00036 -0.00036
Bi1 -0.00092 -0.00039 0.00077
Bi2 -0.00055 0.00131 0.00011
Bi3 0.00053 0.00191 -0.00079
Bi4 0.00211 -0.00019 0.00027

Cl2 moved by -0.01500 -0.00001 0.00000; energy -100600.697256
Al1 0.00026 0.00089 -0.00075
Al2 -0.00063 0.00327 -0.00077
Al3 -0.00145 0.00156 0.00498
Al4 0.00029 -0.00013 0.00004
Al5 0.00125 -0.00011 0.00073
Al6 -0.00037 -0.00077 0.00025
Al7 -0.00103 0.00084 -0.00033
Al8 -0.00038 -0.00051 0.00074
Al9 -0.01094 0.00213 0.00193
Al10 0.00016 -0.00024 -0.00087
Cl1 -0.00010 -0.00075 -0.00005
Cl2 0.02809 -0.00015 -0.00281
Cl3 -0.00072 -0.00026 0.00001
Cl4 -0.00050 -0.00024 0.00100
Cl5 -0.00341 0.00238 -0.00091
Cl6 -0.00371 -0.00352 0.00094
Cl7 0.00016 -0.00048 0.00080
Cl8 0.00005 0.00005 -0.00006
Cl9 -0.00155 -0.00056 -0.00055
Cl10 0.00106 -0.00060 -0.00054
Cl11 0.00025 0.00009 0.00004
Cl12 0.00045 -0.00015 -0.00033
Cl13 -0.00003 0.00003 -0.00066
Cl14 0.00012 0.00026 -0.00066
Cl15 0.00265 -0.00444 0.00118
Cl16 0.00191 0.00019 0.00054
Cl17 -0.00728 -0.00028 0.00893
Cl18 -0.00567 -0.00406 -0.01291
Cl19 0.00021 -0.00078 -0.00012
Cl20 -0.00041 0.00081 0.00038
Cl21 0.00025 0.00032 0.00008
Cl22 0.00002 0.00004 -0.00016
Cl23 -0.00003 -0.00075 0.00029
Cl24 -0.00019 0.00009 -0.00008
Cl25 0.00273 0.00114 0.00016
Cl26 0.00019 -0.00008 -0.00022
Cl27 -0.00057 -0.00003 -0.00020
Cl28 0.00061 0.00037 0.00047
Cl29 0.00057 -0.00076 -0.00033
Cl30 0.00001 0.00033 0.00029
Cl31 0.00026 -0.00017 -0.00046
Cl32 0.00014 -0.00011 0.00010
Cl33 0.00051 0.00025 -0.00007
Cl34 -0.00044 0.00004 0.00019
Cl35 -0.00002 0.00054 -0.00020
Cl36 0.00109 0.00064 -0.00008
Cl37 0.00026 -0.00022 -0.00019
Cl38 0.00027 0.00003 -0.00098
Cl39 0.00221 -0.00154 0.00164
Cl40 -0.00035 -0.00027 -0.00020
Cl41 0.00010 0.00037 -0.00003
Cl42 -0.00041 0.00031 -0.00017
Bi1 0.00057 0.00020 0.00036
Bi2 0.00044 0.00125 0.00059
Bi3 -0.00041 0.00274 -0.00081
Bi4 -0.00654 0.00081 -0.00017

Cl2 moved by 0.00364 0.01455 0.00000; energy -100600.696684
Al1 0.00184 0.00203 0.00063
Al2 -0.00435 -0.00020 0.00123
Al3 -0.00053 0.00077 0.00180
Al4 -0.00004 -0.00137 0.00137
Al5 -0.00069 -0.00021 -0.00076
Al6 -0.00047 -0.00124 0.00103
Al7 -0.00127 0.00067 -0.00092
Al8 -0.00069 -0.00200 -0.00012
Al9 0.00037 0.02408 0.02593
Al10 0.00030 -0.00057 0.00020
Cl1 0.00005 0.00110 -0.00058
Cl2 -0.00752 -0.10498 -0.00139
Cl3 -0.00070 -0.00107 0.00019
Cl4 -0.00047 -0.00019 0.00106
Cl5 -0.00283 0.00182 -0.00067
Cl6 0.00679 0.00318 -0.00072
Cl7 0.00054 0.00029 -0.00023
Cl8 -0.00024 -0.00001 -0.00050
Cl9 -0.00009 -0.00016 -0.00003
Cl10 -0.00007 -0.00118 -0.00041
Cl11 0.00025 0.00009 -0.00007
Cl12 0.00044 -0.00008 -0.00010
Cl13 -0.00003 -0.00044 0.00002
Cl14 0.00020 0.00041 -0.00049
Cl15 0.00438 -0.00214 0.00004
Cl16 -0.00423 -0.00130 -0.00064
Cl17 0.00153 -0.00272 -0.00113
Cl18 0.00321 -0.00072 0.00368
Cl19 0.00022 -0.00101 -0.00013
Cl20 -0.00043 0.00138 -0.00013
Cl21 0.00034 0.00066 -0.00014
Cl22 -0.00002 0.00012 -0.00026
Cl23 -0.00032 -0.00136 -0.00005
Cl24 -0.00170 -0.00217 -0.00515
Cl25 -0.00122 0.01278 0.00661
Cl26 0.00049 0.00071 -0.00082
Cl27 0.00003 0.00118 -0.00015
Cl28 0.00120 0.00076 0.00132
Cl29 0.00075 -0.00048 -0.00022
Cl30 0.00007 0.00034 0.00020
Cl31 0.00017 -0.00001 -0.00098
Cl32 0.00017 0.00002 0.00087
Cl33 0.00057 0.00041 -0.00011
Cl34 -0.00046 0.00010 -0.00029
Cl35 0.00545 0.01439 -0.00192
Cl36 0.00254 0.00118 0.00091
Cl37 0.00037 0.00031 -0.00019
Cl38 0.00029 -0.00037 -0.00049
Cl39 0.00304 0.00644 -0.01411
Cl40 0.00035 -0.00016 -0.00040
Cl41 0.00029 0.00076 -0.00028
Cl42 -0.00049 0.00039 -0.00096
Bi1 -0.00009 -0.00028 0.00070
Bi2 0.00045 0.00241 -0.00005
Bi3 -0.00668 -0.00064 -0.00034
Bi4 -0.00106 0.04830 -0.01182

Cl2 moved by -0.00364 -0.01455 0.00000; energy -100600.696688
Al1 -0.00167 -0.00024 -0.00228
Al2 0.00335 0.00142 -0.00158
Al3 -0.00095 0.00007 0.00153
Al4 0.00071 0.00039 -0.00087
Al5 0.00060 -0.00012 0.00158
Al6 -0.00038 -0.00035 -0.00046
Al7 -0.00077 0.00095 -0.00022
Al8 -0.00005 0.00200 0.00150
Al9 -0.00206 -0.02165 -0.02617
Al10 0.00038 0.00030 -0.00142
Cl1 -0.00030 -0.00197 0.00006
Cl2 0.00753 0.10654 0.00175
Cl3 -0.00036 0.00056 -0.00007
Cl4 0.00003 -0.00046 0.00014
Cl5 0.00176 -0.00133 -0.00027
Cl6 -0.00580 -0.00331 0.00075
Cl7 -0.00033 -0.00037 0.00130
Cl8 0.00042 0.00011 0.00048
Cl9 -0.00053 -0.00007 -0.00005
Cl10 0.00022 0.00013 -0.00048
Cl11 0.00006 0.00006 0.00014
Cl12 0.00080 -0.00016 -0.00033
Cl13 -0.00020 0.00056 -0.00109
Cl14 0.00013 0.00005 -0.00098
Cl15 -0.00253 -0.00245 0.00075
Cl16 0.00421 0.00089 0.00160
Cl17 -0.00119 0.00121 0.00110
Cl18 -0.00219 -0.00018 -0.00470
Cl19 0.00016 -0.00048 -0.00002
Cl20 -0.00043 0.00016 0.00083
Cl21 0.00011 0.00003 0.00026
Cl22 0.00026 -0.00001 -0.00001
Cl23 0.00026 -0.00026 0.00050
Cl24 0.00199 0.00256 0.00526
Cl25 0.00183 -0.01354 -0.00736
Cl26 -0.00021 -0.00081 0.00030
Cl27 -0.00006 -0.00153 -0.00008
Cl28 0.00005 -0.00001 -0.00021
Cl29 0.00070 0.00012 -0.00019
Cl30 0.00028 0.00028 0.00030
Cl31 0.00037 -0.00033 0.00025
Cl32 0.00030 -0.00037 -0.00058
Cl33 0.00038 -0.00007 0.00008
Cl34 -0.00059 0.00003 0.00042
Cl35 -0.00519 -0.01572 0.00180
Cl36 -0.00049 -0.00008 -0.00116
Cl37 0.00019 -0.00063 -0.00023
Cl38 0.00022 0.00000 -0.00021
Cl39 -0.00325 -0.00713 0.01421
Cl40 -0.00014 0.00005 0.00021
Cl41 0.00002 0.00008 0.00016
Cl42 -0.00054 0.00028 0.00044
Bi1 -0.00028 0.00006 0.00044
Bi2 -0.00058 0.00016 0.00075
Bi3 0.00692 0.00526 -0.00127
Bi4 -0.00318 -0.05071 0.01342

Cl2 moved by 0.00010 0.00062 0.01499; energy -100600.696799
Al1 -0.00081 0.00130 -0.00378
Al2 0.00475 0.00453 0.00087
Al3 -0.00077 -0.00107 -0.00440
Al4 0.00066 0.00054 -0.00211
Al5 0.00043 0.00004 0.00279
Al6 -0.00040 -0.00056 -0.00186
Al7 -0.00109 0.00073 -0.00422
Al8 0.00000 0.00001 0.00295
Al9 -0.00153 0.01157 0.03776
Al10 0.00022 0.00000 -0.00391
Cl1 -0.00044 -0.00064 0.00161
Cl2 0.00335 -0.00675 -0.08864
Cl3 0.00012 -0.00018 0.00047
Cl4 -0.00104 0.00017 0.00288
Cl5 -0.00034 0.00001 -0.00091
Cl6 -0.00091 -0.00115 -0.00206
Cl7 -0.00040 -0.00078 0.00187
Cl8 0.00015 -0.00009 0.00107
Cl9 0.00077 0.00087 0.00090
Cl10 0.00037 0.00045 0.00117
Cl11 0.00010 -0.00006 0.00057
Cl12 0.00057 0.00005 0.00055
Cl13 -0.00025 0.00042 -0.00151
Cl14 0.00012 0.00060 -0.00156
Cl15 -0.00195 -0.00247 0.00070
Cl16 0.00296 0.00018 0.00186
Cl17 -0.00997 -0.00013 0.00782
Cl18 0.01071 0.00392 0.01329
Cl19 0.00025 -0.00086 0.00137
Cl20 -0.00042 0.00059 0.00128
Cl21 0.00010 0.00019 0.00042
Cl22 0.00027 0.00015 0.00037
Cl23 0.00019 -0.00075 0.00071
Cl24 0.00068 0.00125 0.00033
Cl25 -0.00038 0.01551 -0.00296
Cl26 -0.00052 -0.00085 0.00021
Cl27 -0.00011 -0.00038 -0.00049
Cl28 0.00002 0.00018 -0.00049
Cl29 0.00115 0.00081 0.00008
Cl30 0.00029 0.00044 0.00088
Cl31 0.00037 -0.00043 0.00074
Cl32 0.00025 -0.00030 -0.00055
Cl33 0.00033 0.00006 0.00062
Cl34 -0.00033 0.00016 0.00120
Cl35 -0.00439 -0.01464 0.00182
Cl36 -0.00035 0.00012 -0.00133
Cl37 0.00026 0.00003 -0.00106
Cl38 0.00026 -0.00056 0.00138
Cl39 -0.00513 -0.01402 0.01855
Cl40 -0.00043 -0.00056 -0.00109
Cl41 -0.00001 0.00019 0.00038
Cl42 -0.00043 0.00039 0.00108
Bi1 -0.00094 -0.00194 0.00092
Bi2 0.00012 0.00055 0.00049
Bi3 0.00614 0.00375 -0.00072
Bi4 -0.00260 -0.00058 0.01170

Cl2 moved by -0.00010 -0.00062 -0.01499; energy -100600.696757
Al1 0.00101 0.00050 0.00214
Al2 -0.00578 -0.00339 -0.00126
Al3 -0.00072 0.00193 0.00783
Al4 0.00002 -0.00153 0.00262
Al5 -0.00050 -0.00041 -0.00198
Al6 -0.00045 -0.00103 0.00244
Al7 -0.00095 0.00088 0.00309
Al8 -0.00073 0.00001 -0.00161
Al9 -0.00008 -0.01113 -0.04241
Al10 0.00046 -0.00029 0.00273
Cl1 0.00019 -0.00022 -0.00215
Cl2 -0.00302 0.00728 0.09528
Cl3 -0.00118 -0.00034 -0.00034
Cl4 0.00057 -0.00081 -0.00162
Cl5 -0.00068 0.00049 -0.00003
Cl6 0.00166 0.00090 0.00217
Cl7 0.00060 0.00071 -0.00081
Cl8 0.00003 0.00020 -0.00111
Cl9 -0.00141 -0.00111 -0.00099
Cl10 -0.00022 -0.00150 -0.00208
Cl11 0.00021 0.00021 -0.00050
Cl12 0.00066 -0.00028 -0.00099
Cl13 0.00002 -0.00029 0.00044
Cl14 0.00021 -0.00016 0.00010
Cl15 0.00384 -0.00212 0.00008
Cl16 -0.00305 -0.00060 -0.00090
Cl17 0.01062 -0.00139 -0.00805
Cl18 -0.01000 -0.00496 -0.01461
Cl19 0.00013 -0.00063 -0.00153
Cl20 -0.00045 0.00095 -0.00059
Cl21 0.00034 0.00050 -0.00031
Cl22 -0.00003 -0.00004 -0.00065
Cl23 -0.00025 -0.00087 -0.00027
Cl24 -0.00043 -0.00093 -0.00037
Cl25 0.00094 -0.01597 0.00244
Cl26 0.00081 0.00076 -0.00072
Cl27 0.00007 0.00001 0.00027
Cl28 0.00124 0.00056 0.00161
Cl29 0.00029 -0.00119 -0.00049
Cl30 0.00005 0.00018 -0.00038
Cl31 0.00017 0.00008 -0.00148
Cl32 0.00022 -0.00004 0.00082
Cl33 0.00063 0.00029 -0.00065
Cl34 -0.00072 -0.00003 -0.00108
Cl35 0.00471 0.01352 -0.00193
Cl36 0.00241 0.00097 0.00109
Cl37 0.00030 -0.00036 0.00065
Cl38 0.00025 0.00021 -0.00210
Cl39 0.00500 0.01374 -0.01874
Cl40 0.00064 0.00046 0.00093
Cl41 0.00032 0.00066 -0.00050
Cl42 -0.00060 0.00028 -0.00161
Bi1 0.00059 0.00176 0.00020
Bi2 -0.00024 0.00201 0.00022
Bi3 -0.00597 0.00089 -0.00087
Bi4 -0.00179 0.00066 -0.01141

Cl3 moved by 0.01500 0.00001 0.00000; energy -100600.696660
Al1 0.01234 -0.01677 0.00226
Al2 -0.00006 0.00052 0.00013
Al3 -0.00098 0.00072 0.00074
Al4 0.00036 -0.00098 0.00087
Al5 0.00063 -0.00224 0.00190
Al6 0.00002 -0.00346 0.00104
Al7 -0.00348 -0.00104 -0.00813
Al8 -0.00048 -0.00082 0.00090
Al9 -0.00089 0.00167 -0.00063
Al10 -0.00123 -0.00009 -0.00069
Cl1 0.00074 -0.00147 -0.00002
Cl2 0.00044 -0.00087 0.00111
Cl3 -0.10796 0.01027 0.01491
Cl4 0.01626 0.00268 0.00961
Cl5 -0.00036 0.00086 -0.00067
Cl6 -0.00014 0.00017 -0.00023
Cl7 0.00011 0.00002 0.00044
Cl8 -0.00106 0.00374 -0.00285
Cl9 -0.00048 -0.00028 0.00007
Cl10 0.00036 -0.00064 -0.00024
Cl11 0.00543 -0.00017 -0.00030
Cl12 0.00347 0.00093 0.00208
Cl13 -0.00246 0.00074 -0.00502
Cl14 0.00013 0.00032 -0.00072
Cl15 0.00293 -0.00333 0.00015
Cl16 -0.00118 0.00303 0.00329
Cl17 -0.00008 -0.00091 -0.00006
Cl18 0.00082 -0.00055 -0.00036
Cl19 0.00034 -0.00126 0.00115
Cl20 -0.00009 0.00084 0.00036
Cl21 0.00031 0.00080 -0.00013
Cl22 -0.00054 0.00037 -0.00023
Cl23 0.00564 -0.01106 0.00132
Cl24 0.01687 0.01419 0.00014
Cl25 0.00025 -0.00036 0.00114
Cl26 0.00011 0.00008 -0.00040
Cl27 -0.00011 0.00023 -0.00031
Cl28 0.00081 0.00047 0.00057
Cl29 0.00061 -0.00042 -0.00001
Cl30 -0.00022 0.00060 -0.00051
Cl31 -0.00034 0.00046 -0.00042
Cl32 -0.00098 0.00239 -0.00112
Cl33 0.00158 0.00100 0.00039
Cl34 -0.00022 0.00002 -0.00026
Cl35 0.00080 0.00020 -0.00003
Cl36 0.00128 0.00073 -0.00016
Cl37 0.00030 -0.00001 -0.00035
Cl38 0.00080 -0.00031 0.00013
Cl39 -0.00014 -0.00042 0.00021
Cl40 -0.00024 0.00019 -0.00053
Cl41 -0.00004 0.00075 -0.00020
Cl42 -0.00017 0.00042 -0.00023
Bi1 0.00052 0.00000 0.00075
Bi2 0.05811 -0.00368 -0.01411
Bi3 -0.00126 0.00303 -0.00101
Bi4 -0.00716 -0.00124 -0.00573

Cl3 moved by -0.01500 -0.00001 0.00000; energy -100600.696697
Al1 -0.01231 0.01839 -0.00390
Al2 -0.00097 0.00062 -0.00049
Al3 -0.00050 0.00015 0.00266
Al4 0.00031 -0.00002 -0.00036
Al5 -0.00069 0.00186 -0.00109
Al6 -0.00087 0.00178 -0.00044
Al7 0.00146 0.00264 0.00691
Al8 -0.00025 0.00082 0.00045
Al9 -0.00094 0.00062 0.00107
Al10 0.00189 -0.00022 -0.00050
Cl1 -0.00100 0.00062 -0.00054
Cl2 0.00007 -0.00043 -0.00020
Cl3 0.10285 -0.01069 -0.01396
Cl4 -0.01636 -0.00327 -0.00824
Cl5 -0.00068 -0.00035 -0.00028
Cl6 0.00092 -0.00040 0.00032
Cl7 0.00010 -0.00009 0.00061
Cl8 0.00127 -0.00347 0.00268
Cl9 -0.00016 0.00004 -0.00016
Cl10 -0.00020 -0.00041 -0.00068
Cl11 -0.00519 0.00038 0.00048
Cl12 -0.00214 -0.00112 -0.00245
Cl13 0.00218 -0.00061 0.00389
Cl14 0.00020 0.00014 -0.00075
Cl15 -0.00102 -0.00127 0.00062
Cl16 0.00118 -0.00330 -0.00219
Cl17 0.00054 -0.00059 -0.00007
Cl18 0.00015 -0.00041 -0.00076
Cl19 0.00004 -0.00023 -0.00129
Cl20 -0.00077 0.00070 0.00034
Cl21 0.00015 -0.00010 0.00024
Cl22 0.00076 -0.00026 -0.00005
Cl23 -0.00564 0.00923 -0.00083
Cl24 -0.01687 -0.01419 -0.00003
Cl25 0.00030 -0.00003 -0.00163
Cl26 0.00018 -0.00017 -0.00012
Cl27 0.00007 -0.00058 0.00008
Cl28 0.00045 0.00027 0.00054
Cl29 0.00082 0.00004 -0.00040
Cl30 0.00055 0.00003 0.00099
Cl31 0.00088 -0.00078 -0.00032
Cl32 0.00145 -0.00271 0.00140
Cl33 -0.00062 -0.00064 -0.00042
Cl34 -0.00082 0.00011 0.00037
Cl35 -0.00047 -0.00131 -0.00010
Cl36 0.00079 0.00037 -0.00008
Cl37 0.00026 -0.00031 -0.00007
Cl38 -0.00029 -0.00004 -0.00083
Cl39 -0.00006 -0.00024 0.00006
Cl40 0.00044 -0.00028 0.00035
Cl41 0.00035 0.00011 0.00008
Cl42 -0.00086 0.00026 -0.00029
Bi1 -0.00085 -0.00019 0.00039
Bi2 -0.05416 0.00643 0.01367
Bi3 0.00145 0.00161 -0.00058
Bi4 0.00264 0.00148 0.00593

Cl3 moved by 0.00364 0.01455 0.00000; energy -100600.696764
Al1 0.00053 0.03742 -0.00602
Al2 -0.00009 0.00078 0.00047
Al3 -0.00088 0.00120 0.00121
Al4 -0.00007 -0.00172 -0.00062
Al5 -0.00028 -0.00156 0.00384
Al6 -0.00060 -0.00502 0.00162
Al7 -0.00287 0.00058 -0.00418
Al8 -0.00065 -0.00136 0.00077
Al9 -0.00089 0.00225 -0.00003
Al10 0.00057 -0.00157 -0.00094
Cl1 -0.00107 0.00175 -0.00077
Cl2 0.00031 -0.00151 0.00073
Cl3 -0.01579 -0.09171 0.01181
Cl4 0.00805 0.00130 0.00474
Cl5 0.00001 0.00091 -0.00087
Cl6 0.00002 -0.00012 -0.00060
Cl7 0.00011 0.00002 0.00064
Cl8 0.00067 0.00855 -0.01017
Cl9 -0.00055 -0.00040 0.00003
Cl10 0.00029 -0.00072 -0.00037
Cl11 0.00065 0.00029 0.00082
Cl12 0.00452 0.00003 0.00067
Cl13 -0.00096 0.00027 -0.00342
Cl14 0.00012 0.00054 -0.00071
Cl15 0.00285 -0.00208 0.00025
Cl16 0.00324 0.01447 0.01317
Cl17 -0.00005 -0.00114 -0.00006
Cl18 0.00070 -0.00067 -0.00054
Cl19 0.00036 -0.00162 0.00061
Cl20 -0.00050 0.00194 0.00033
Cl21 0.00076 0.00146 -0.00009
Cl22 -0.00047 0.00029 -0.00049
Cl23 -0.01439 0.00438 0.00037
Cl24 0.01619 0.01059 -0.00003
Cl25 0.00031 -0.00066 0.00106
Cl26 0.00013 0.00026 -0.00052
Cl27 0.00019 0.00081 -0.00068
Cl28 0.00069 0.00057 0.00067
Cl29 0.00050 -0.00044 -0.00007
Cl30 -0.00028 0.00089 -0.00106
Cl31 0.00008 0.00131 -0.00111
Cl32 0.00472 0.00264 -0.00369
Cl33 0.00107 0.00100 0.00011
Cl34 -0.00086 0.00197 0.00171
Cl35 0.00092 0.00017 -0.00013
Cl36 0.00123 0.00089 0.00010
Cl37 0.00032 0.00014 -0.00044
Cl38 0.00058 -0.00054 0.00044
Cl39 -0.00024 -0.00049 0.00015
Cl40 0.00000 0.00012 -0.00054
Cl41 0.00036 0.00111 -0.00027
Cl42 -0.00058 0.00061 -0.00001
Bi1 0.00087 0.00004 0.00116
Bi2 -0.00121 0.01058 -0.00363
Bi3 -0.00037 -0.00011 -0.00082
Bi4 -0.00827 0.00130 -0.00458

Cl3 moved by -0.00364 -0.01455 0.00000; energy -100600.696750
Al1 -0.00039 -0.04045 0.00545
Al2 -0.00093 0.00037 -0.00083
Al3 -0.00060 -0.00034 0.00221
Al4 0.00074 0.00073 0.00112
Al5 0.00021 0.00124 -0.00300
Al6 -0.00025 0.00343 -0.00103
Al7 0.00081 0.00105 0.00312
Al8 -0.00010 0.00137 0.00059
Al9 -0.00093 0.00002 0.00046
Al10 0.00013 0.00131 -0.00025
Cl1 0.00079 -0.00262 0.00021
Cl2 0.00020 0.00023 0.00019
Cl3 0.01489 0.09642 -0.01263
Cl4 -0.00859 -0.00196 -0.00360
Cl5 -0.00105 -0.00041 -0.00008
Cl6 0.00076 -0.00012 0.00068
Cl7 0.00009 -0.00009 0.00041
Cl8 -0.00049 -0.00848 0.01029
Cl9 -0.00008 0.00016 -0.00011
Cl10 -0.00014 -0.00034 -0.00055
Cl11 -0.00033 -0.00015 -0.00077
Cl12 -0.00321 -0.00027 -0.00109
Cl13 0.00073 -0.00015 0.00238
Cl14 0.00021 -0.00009 -0.00076
Cl15 -0.00098 -0.00250 0.00053
Cl16 -0.00333 -0.01523 -0.01254
Cl17 0.00051 -0.00035 -0.00008
Cl18 0.00028 -0.00029 -0.00058
Cl19 0.00003 0.00013 -0.00078
Cl20 -0.00037 -0.00040 0.00037
Cl21 -0.00031 -0.00077 0.00021
Cl22 0.00071 -0.00019 0.00021
Cl23 0.01445 -0.00604 0.00011
Cl24 -0.01633 -0.01047 0.00012
Cl25 0.00024 0.00028 -0.00156
Cl26 0.00015 -0.00035 0.00000
Cl27 -0.00022 -0.00117 0.00045
Cl28 0.00057 0.00017 0.00045
Cl29 0.00094 0.00007 -0.00035
Cl30 0.00063 -0.00028 0.00156
Cl31 0.00046 -0.00165 0.00037
Cl32 -0.00407 -0.00285 0.00384
Cl33 -0.00012 -0.00067 -0.00015
Cl34 -0.00021 -0.00177 -0.00154
Cl35 -0.00060 -0.00128 0.00000
Cl36 0.00084 0.00021 -0.00034
Cl37 0.00024 -0.00046 0.00002
Cl38 -0.00006 0.00018 -0.00116
Cl39 0.00004 -0.00017 0.00013
Cl40 0.00021 -0.00022 0.00037
Cl41 -0.00005 -0.00027 0.00015
Cl42 -0.00046 0.00006 -0.00052
Bi1 -0.00123 -0.00024 -0.00003
Bi2 0.00112 -0.00798 0.00434
Bi3 0.00055 0.00476 -0.00079
Bi4 0.00387 -0.00114 0.00476

Cl3 moved by 0.00010 0.00062 0.01499; energy -100600.697221
Al1 0.00049 0.00003 0.00889
Al2 -0.00066 0.00069 -0.00092
Al3 -0.00079 0.00040 0.00154
Al4 0.00052 0.00004 0.00011
Al5 -0.00014 0.00066 -0.00057
Al6 -0.00061 0.00367 0.00015
Al7 -0.00201 0.00165 0.00199
Al8 -0.00014 0.00028 0.00017
Al9 -0.00098 0.00099 -0.00053
Al10 0.00038 0.00019 -0.00015
Cl1 0.00006 -0.00078 -0.00046
Cl2 0.00031 -0.00056 0.00086
Cl3 0.01380 0.00471 -0.03349
Cl4 -0.00497 -0.00128 -0.00201
Cl5 -0.00068 -0.00004 -0.00032
Cl6 0.00058 -0.00008 0.00027
Cl7 0.00009 -0.00011 0.00057
Cl8 -0.00093 -0.01322 0.01105
Cl9 -0.00017 -0.00014 0.00000
Cl10 0.00003 -0.00047 -0.00026
Cl11 -0.00237 0.00048 0.00089
Cl12 0.00483 -0.00023 -0.00130
Cl13 -0.00154 -0.00039 0.00021
Cl14 0.00012 0.00017 -0.00021
Cl15 0.00125 -0.00195 0.00030
Cl16 0.00172 0.01092 0.00573
Cl17 0.00026 -0.00073 0.00002
Cl18 0.00050 -0.00041 -0.00025
Cl19 0.00026 -0.00067 -0.00041
Cl20 -0.00043 0.00063 0.00006
Cl21 -0.00026 -0.00038 0.00024
Cl22 0.00082 -0.00016 0.00025
Cl23 0.00356 -0.00311 -0.00212
Cl24 -0.00256 -0.00163 -0.00225
Cl25 0.00031 -0.00022 -0.00029
Cl26 0.00013 -0.00017 0.00003
Cl27 -0.00008 -0.00027 0.00002
Cl28 0.00059 0.00031 0.00055
Cl29 0.00092 -0.00008 -0.00023
Cl30 0.00070 -0.00018 0.00184
Cl31 0.00035 -0.00082 -0.00121
Cl32 -0.00081 -0.00142 0.00083
Cl33 0.00062 0.00013 -0.00024
Cl34 -0.00071 0.00070 0.00019
Cl35 0.00032 -0.00056 -0.00014
Cl36 0.00085 0.00047 -0.00014
Cl37 0.00025 -0.00036 0.00016
Cl38 0.00034 -0.00019 -0.00009
Cl39 -0.00010 -0.00036 0.00027
Cl40 0.00025 -0.00006 0.00025
Cl41 0.00010 0.00018 -0.00005
Cl42 -0.00061 0.00020 -0.00036
Bi1 -0.00112 0.00002 -0.00076
Bi2 -0.00843 0.00102 0.01052
Bi3 0.00006 0.00234 -0.00016
Bi4 -0.00425 0.00014 0.00098

Cl3 moved by -0.00010 -0.00062 -0.01499; energy -100600.697220
Al1 -0.00036 0.00190 -0.01061
Al2 -0.00036 0.00046 0.00055
Al3 -0.00069 0.00046 0.00188
Al4 0.00016 -0.00103 0.00040
Al5 0.00007 -0.00102 0.00139
Al6 -0.00025 -0.00523 0.00045
Al7 -0.00004 -0.00002 -0.00307
Al8 -0.00060 -0.00028 0.00119
Al9 -0.00085 0.00129 0.00096
Al10 0.00031 -0.00048 -0.00104
Cl1 -0.00031 -0.00010 -0.00009
Cl2 0.00020 -0.00073 0.00005
Cl3 -0.01455 -0.00513 0.03335
Cl4 0.00447 0.00061 0.00316
Cl5 -0.00036 0.00055 -0.00062
Cl6 0.00021 -0.00015 -0.00018
Cl7 0.00011 0.00004 0.00049
Cl8 0.00108 0.01302 -0.01082
Cl9 -0.00047 -0.00010 -0.00008
Cl10 0.00012 -0.00059 -0.00066
Cl11 0.00260 -0.00031 -0.00080
Cl12 -0.00352 0.00002 0.00089
Cl13 0.00139 0.00053 -0.00130
Cl14 0.00021 0.00028 -0.00125
Cl15 0.00064 -0.00262 0.00048
Cl16 -0.00180 -0.01153 -0.00480
Cl17 0.00021 -0.00076 -0.00015
Cl18 0.00048 -0.00055 -0.00087
Cl19 0.00012 -0.00082 0.00024
Cl20 -0.00043 0.00092 0.00064
Cl21 0.00070 0.00106 -0.00012
Cl22 -0.00057 0.00027 -0.00053
Cl23 -0.00372 0.00154 0.00255
Cl24 0.00288 0.00202 0.00226
Cl25 0.00024 -0.00017 -0.00020
Cl26 0.00015 0.00007 -0.00054
Cl27 0.00005 -0.00009 -0.00025
Cl28 0.00067 0.00043 0.00057
Cl29 0.00053 -0.00030 -0.00018
Cl30 -0.00035 0.00080 -0.00133
Cl31 0.00019 0.00048 0.00046
Cl32 0.00132 0.00109 -0.00056
Cl33 0.00033 0.00021 0.00020
Cl34 -0.00035 -0.00056 -0.00007
Cl35 0.00000 -0.00055 0.00001
Cl36 0.00122 0.00063 -0.00010
Cl37 0.00031 0.00003 -0.00058
Cl38 0.00018 -0.00016 -0.00063
Cl39 -0.00010 -0.00030 0.00001
Cl40 -0.00004 -0.00004 -0.00042
Cl41 0.00021 0.00067 -0.00007
Cl42 -0.00043 0.00047 -0.00017
Bi1 0.00076 -0.00021 0.00189
Bi2 0.00808 0.00165 -0.00969
Bi3 0.00012 0.00228 -0.00144
Bi4 -0.00019 0.00005 -0.00080

Cl4 moved by 0.01500 0.00001 0.00000; energy -100600.696760
Al1 -0.00418 -0.00596 0.00051
Al2 -0.00117 0.00052 -0.00101
Al3 -0.00028 0.00009 -0.00006
Al4 -0.00072 -0.00056 -0.00002
Al5 0.00067 0.00178 -0.00231
Al6 -0.00061 -0.00138 0.00060
Al7 0.01358 -0.00472 -0.01959
Al8 0.00039 -0.00004 0.00075
Al9 -0.00114 0.00112 0.00039
Al10 -0.00137 -0.00467 -0.00050
Cl1 0.00278 0.00467 -0.00138
Cl2 0.00054 -0.00097 -0.00035
Cl3 0.01561 0.00421 -0.00489
Cl4 -0.09377 -0.00180 0.00938
Cl5 -0.00136 0.00003 -0.00017
Cl6 0.00090 -0.00018 0.00069
Cl7 0.00030 -0.00006 0.00079
Cl8 0.00041 0.00095 -0.00070
Cl9 -0.00090 -0.00005 0.00018
Cl10 0.00017 -0.00041 -0.00008
Cl11 0.01321 0.00696 0.01239
Cl12 0.01063 -0.00341 -0.01078
Cl13 -0.00123 -0.00124 0.00555
Cl14 0.00004 0.00031 -0.00068
Cl15 0.00108 -0.00201 0.00051
Cl16 0.00130 0.00043 0.00121
Cl17 0.00068 -0.00069 -0.00009
Cl18 0.00032 -0.00046 -0.00044
Cl19 -0.00136 -0.00129 0.00227
Cl20 -0.00041 0.00124 0.00027
Cl21 0.00058 0.00045 0.00001
Cl22 -0.00009 0.00019 -0.00023
Cl23 -0.00026 0.00354 -0.00168
Cl24 0.00672 -0.00195 0.00053
Cl25 0.00035 -0.00030 -0.00040
Cl26 0.00030 -0.00016 0.00003
Cl27 -0.00043 -0.00049 0.00028
Cl28 0.00036 0.00029 0.00029
Cl29 0.00038 -0.00049 0.00019
Cl30 0.00003 0.00034 0.00003
Cl31 0.00094 -0.00011 -0.00043
Cl32 0.00006 -0.00410 0.00288
Cl33 -0.00116 0.00249 0.00095
Cl34 0.00060 0.00053 0.00005
Cl35 0.00041 -0.00052 -0.00016
Cl36 0.00050 0.00052 -0.00033
Cl37 0.00017 -0.00012 -0.00015
Cl38 -0.00042 -0.00005 -0.00006
Cl39 0.00018 -0.00023 0.00012
Cl40 0.00034 -0.00038 0.00065
Cl41 0.00034 0.00027 -0.00001
Cl42 0.00006 0.00095 0.00017
Bi1 0.00046 -0.00010 0.00037
Bi2 0.03954 0.00466 0.00279
Bi3 0.00107 0.00057 0.00031
Bi4 -0.00514 0.00180 0.00137

Cl4 moved by -0.01500 -0.00001 0.00000; energy -100600.696752
Al1 0.00436 0.00785 -0.00218
Al2 0.00015 0.00063 0.00066
Al3 -0.00119 0.00079 0.00357
Al4 0.00140 -0.00044 0.00053
Al5 -0.00075 -0.00216 0.00314
Al6 -0.00024 -0.00019 -0.00003
Al7 -0.01542 0.00638 0.01861
Al8 -0.00113 0.00005 0.00061
Al9 -0.00068 0.00116 0.00008
Al10 0.00215 0.00440 -0.00070
Cl1 -0.00295 -0.00542 0.00081
Cl2 -0.00003 -0.00032 0.00124
Cl3 -0.01702 -0.00479 0.00514
Cl4 0.09629 0.00135 -0.00803
Cl5 0.00032 0.00048 -0.00078
Cl6 -0.00012 -0.00005 -0.00060
Cl7 -0.00010 0.00000 0.00026
Cl8 -0.00023 -0.00085 0.00068
Cl9 0.00028 -0.00018 -0.00028
Cl10 -0.00003 -0.00065 -0.00086
Cl11 -0.01275 -0.00671 -0.01203
Cl12 -0.00958 0.00327 0.01066
Cl13 0.00102 0.00139 -0.00672
Cl14 0.00029 0.00014 -0.00080
Cl15 0.00080 -0.00258 0.00028
Cl16 -0.00139 -0.00086 -0.00026
Cl17 -0.00022 -0.00080 -0.00005
Cl18 0.00065 -0.00050 -0.00069
Cl19 0.00174 -0.00014 -0.00264
Cl20 -0.00046 0.00029 0.00044
Cl21 -0.00014 0.00024 0.00011
Cl22 0.00034 -0.00009 -0.00005
Cl23 0.00022 -0.00523 0.00217
Cl24 -0.00638 0.00218 -0.00048
Cl25 0.00020 -0.00009 -0.00011
Cl26 -0.00001 0.00007 -0.00055
Cl27 0.00040 0.00014 -0.00051
Cl28 0.00090 0.00045 0.00083
Cl29 0.00107 0.00014 -0.00063
Cl30 0.00032 0.00028 0.00047
Cl31 -0.00040 -0.00025 -0.00030
Cl32 0.00041 0.00382 -0.00262
Cl33 0.00205 -0.00231 -0.00108
Cl34 -0.00165 -0.00040 0.00007
Cl35 -0.00010 -0.00059 0.00003
Cl36 0.00156 0.00058 0.00009
Cl37 0.00039 -0.00020 -0.00028
Cl38 0.00093 -0.00031 -0.00068
Cl39 -0.00039 -0.00043 0.00015
Cl40 -0.00013 0.00028 -0.00083
Cl41 -0.00003 0.00058 -0.00011
Cl42 -0.00111 -0.00028 -0.00071
Bi1 -0.00084 -0.00010 0.00078
Bi2 -0.04264 -0.00248 -0.00275
Bi3 -0.00087 0.00407 -0.00192
Bi4 0.00074 -0.00158 -0.00115

Cl4 moved by 0.00364 0.01455 0.00000; energy -100600.697166
Al1 -0.00027 -0.00177 0.00014
Al2 -0.00067 0.00074 -0.00096
Al3 -0.00087 0.00183 0.00271
Al4 -0.00029 -0.00085 -0.00005
Al5 0.00011 0.00048 -0.00075
Al6 -0.00020 -0.00145 0.00050
Al7 0.00123 0.01112 0.00408
Al8 -0.00007 0.00008 0.00076
Al9 -0.00100 0.00134 -0.00019
Al10 -0.00386 -0.00211 0.00019
Cl1 0.00377 0.00439 -0.00194
Cl2 0.00025 -0.00057 0.00074
Cl3 0.00631 0.00174 -0.00213
Cl4 -0.02490 -0.03503 -0.01864
Cl5 -0.00083 0.00016 -0.00055
Cl6 0.00054 -0.00016 0.00029
Cl7 0.00019 -0.00007 0.00095
Cl8 0.00010 0.00045 -0.00056
Cl9 -0.00016 -0.00020 -0.00009
Cl10 -0.00010 -0.00062 -0.00052
Cl11 0.00756 0.00145 0.00630
Cl12 -0.00316 -0.00277 0.00004
Cl13 -0.00063 -0.00019 0.00134
Cl14 0.00012 0.00032 -0.00051
Cl15 0.00127 0.00227 0.00304
Cl16 0.00018 0.00010 0.00080
Cl17 0.00024 -0.00086 0.00003
Cl18 0.00051 -0.00054 -0.00033
Cl19 0.00010 0.00002 -0.00833
Cl20 -0.00009 0.00152 -0.00037
Cl21 0.00038 0.00061 0.00002
Cl22 -0.00003 0.00039 0.00029
Cl23 -0.00017 -0.00094 0.00027
Cl24 -0.00161 0.00221 -0.00046
Cl25 0.00026 -0.00022 -0.00004
Cl26 0.00023 -0.00004 0.00009
Cl27 -0.00020 -0.00035 0.00013
Cl28 0.00059 0.00034 0.00037
Cl29 0.00090 0.00022 -0.00057
Cl30 0.00017 0.00042 0.00032
Cl31 0.00028 0.00036 -0.00071
Cl32 -0.00010 -0.00345 0.00170
Cl33 0.00287 0.01369 0.00889
Cl34 -0.00010 0.00028 0.00001
Cl35 0.00041 -0.00022 -0.00020
Cl36 0.00100 0.00040 -0.00030
Cl37 0.00022 -0.00013 -0.00005
Cl38 0.00005 -0.00111 0.00032
Cl39 -0.00009 -0.00048 0.00026
Cl40 0.00023 -0.00014 0.00028
Cl41 0.00010 0.00054 -0.00011
Cl42 0.00028 0.00068 0.00013
Bi1 -0.00042 -0.00037 -0.00015
Bi2 0.01139 0.00692 0.00279
Bi3 0.00015 -0.00031 0.00106
Bi4 -0.00219 -0.00013 -0.00030

Cl4 moved by -0.00364 -0.01455 0.00000; energy -100600.697180
Al1 0.00047 0.00354 -0.00178
Al2 -0.00036 0.00041 0.00061
Al3 -0.00060 -0.00097 0.00075
Al4 0.00097 -0.00013 0.00056
Al5 -0.00018 -0.00083 0.00158
Al6 -0.00065 -0.00014 0.00008
Al7 -0.00326 -0.00959 -0.00510
Al8 -0.00067 -0.00007 0.00060
Al9 -0.00083 0.00094 0.00064
Al10 0.00453 0.00186 -0.00137
Cl1 -0.00385 -0.00513 0.00135
Cl2 0.00027 -0.00072 0.00018
Cl3 -0.00737 -0.00225 0.00225
Cl4 0.02416 0.03399 0.01966
Cl5 -0.00021 0.00034 -0.00040
Cl6 0.00024 -0.00007 -0.00020
Cl7 0.00001 0.00000 0.00010
Cl8 0.00008 -0.00034 0.00052
Cl9 -0.00047 -0.00004 0.00000
Cl10 0.00025 -0.00044 -0.00040
Cl11 -0.00723 -0.00135 -0.00619
Cl12 0.00452 0.00251 -0.00052
Cl13 0.00039 0.00031 -0.00238
Cl14 0.00021 0.00013 -0.00096
Cl15 0.00060 -0.00700 -0.00237
Cl16 -0.00026 -0.00051 0.00017
Cl17 0.00023 -0.00063 -0.00017
Cl18 0.00046 -0.00042 -0.00079
Cl19 0.00030 -0.00149 0.00821
Cl20 -0.00077 0.00002 0.00107
Cl21 0.00007 0.00008 0.00009
Cl22 0.00027 -0.00028 -0.00057
Cl23 0.00008 -0.00064 0.00015
Cl24 0.00192 -0.00187 0.00050
Cl25 0.00029 -0.00016 -0.00045
Cl26 0.00006 -0.00005 -0.00060
Cl27 0.00016 -0.00001 -0.00036
Cl28 0.00066 0.00040 0.00074
Cl29 0.00055 -0.00059 0.00015
Cl30 0.00018 0.00019 0.00018
Cl31 0.00025 -0.00071 -0.00003
Cl32 0.00056 0.00314 -0.00143
Cl33 -0.00191 -0.01301 -0.00866
Cl34 -0.00096 -0.00015 0.00010
Cl35 -0.00010 -0.00089 0.00007
Cl36 0.00107 0.00069 0.00006
Cl37 0.00034 -0.00019 -0.00037
Cl38 0.00047 0.00075 -0.00105
Cl39 -0.00011 -0.00018 0.00002
Cl40 -0.00001 0.00004 -0.00045
Cl41 0.00021 0.00030 -0.00002
Cl42 -0.00132 -0.00001 -0.00066
Bi1 0.00005 0.00017 0.00128
Bi2 -0.01153 -0.00427 -0.00218
Bi3 0.00004 0.00497 -0.00267
Bi4 -0.00224 0.00033 0.00048

Cl4 moved by 0.00010 0.00062 0.01499; energy -100600.696732
Al1 -0.00055 -0.00266 0.00121
Al2 -0.00070 0.00069 -0.00212
Al3 -0.00058 -0.00089 -0.00474
Al4 -0.00010 -0.00097 -0.00021
Al5 -0.00108 0.00020 -0.00181
Al6 -0.00047 -0.00172 0.00115
Al7 -0.00580 0.01212 0.05202
Al8 -0.00004 0.00138 -0.00060
Al9 -0.00127 0.00093 -0.00298
Al10 -0.00288 -0.00383 0.00270
Cl1 -0.00078 -0.00038 -0.00259
Cl2 -0.00012 -0.00007 0.00268
Cl3 0.00865 0.00189 -0.00276
Cl4 0.00797 -0.02453 -0.09901
Cl5 -0.00025 -0.00097 0.00062
Cl6 0.00059 -0.00008 0.00078
Cl7 0.00019 0.00014 0.00136
Cl8 0.00011 0.00046 -0.00107
Cl9 -0.00129 -0.00068 0.00071
Cl10 0.00076 -0.00027 0.00098
Cl11 0.01362 0.00604 0.00881
Cl12 -0.01784 0.00228 0.00425
Cl13 -0.00090 -0.00024 -0.00073
Cl14 0.00011 0.00009 0.00018
Cl15 0.00092 0.00389 0.00261
Cl16 -0.00021 0.00018 0.00045
Cl17 0.00015 -0.00080 0.00047
Cl18 0.00076 -0.00035 0.00055
Cl19 -0.00043 -0.00759 0.01852
Cl20 -0.00010 0.00158 -0.00111
Cl21 0.00044 0.00059 -0.00001
Cl22 -0.00014 0.00034 0.00016
Cl23 -0.00001 0.00198 -0.00101
Cl24 0.00068 0.00071 -0.00045
Cl25 0.00027 -0.00028 0.00074
Cl26 0.00019 -0.00007 0.00039
Cl27 0.00003 -0.00056 0.00025
Cl28 0.00061 0.00027 0.00061
Cl29 0.00002 -0.00139 0.00137
Cl30 -0.00009 0.00045 0.00027
Cl31 0.00042 0.00043 -0.00116
Cl32 0.00055 -0.00163 0.00128
Cl33 0.00252 0.01082 0.00404
Cl34 -0.00015 0.00052 -0.00041
Cl35 0.00025 -0.00017 -0.00014
Cl36 0.00100 0.00042 -0.00003
Cl37 0.00013 -0.00077 0.00078
Cl38 -0.00007 0.00012 0.00131
Cl39 -0.00009 -0.00049 0.00063
Cl40 0.00041 0.00002 0.00072
Cl41 0.00011 0.00069 -0.00018
Cl42 0.00013 0.00090 0.00007
Bi1 0.00124 0.00128 -0.00137
Bi2 -0.00711 0.00256 0.01183
Bi3 0.00011 -0.00038 0.00157
Bi4 0.00012 -0.00223 -0.00160

Cl4 moved by -0.00010 -0.00062 -0.01499; energy -100600.696745
Al1 0.00073 0.00441 -0.00284
Al2 -0.00033 0.00045 0.00175
Al3 -0.00089 0.00173 0.00812
Al4 0.00078 -0.00002 0.00073
Al5 0.00103 -0.00055 0.00260
Al6 -0.00039 0.00012 -0.00055
Al7 0.00340 -0.00881 -0.04760
Al8 -0.00070 -0.00138 0.00195
Al9 -0.00056 0.00135 0.00342
Al10 0.00357 0.00355 -0.00388
Cl1 0.00052 -0.00055 0.00206
Cl2 0.00066 -0.00123 -0.00181
Cl3 -0.00963 -0.00237 0.00284
Cl4 -0.00816 0.02226 0.09416
Cl5 -0.00081 0.00150 -0.00159
Cl6 0.00020 -0.00015 -0.00068
Cl7 0.00002 -0.00021 -0.00030
Cl8 0.00007 -0.00035 0.00103
Cl9 0.00064 0.00044 -0.00080
Cl10 -0.00060 -0.00079 -0.00189
Cl11 -0.01305 -0.00581 -0.00859
Cl12 0.01883 -0.00244 -0.00458
Cl13 0.00065 0.00036 -0.00024
Cl14 0.00022 0.00036 -0.00164
Cl15 0.00095 -0.00862 -0.00186
Cl16 0.00014 -0.00060 0.00052
Cl17 0.00032 -0.00069 -0.00061
Cl18 0.00021 -0.00061 -0.00167
Cl19 0.00079 0.00585 -0.01826
Cl20 -0.00076 -0.00004 0.00181
Cl21 0.00001 0.00010 0.00012
Cl22 0.00037 -0.00024 -0.00045
Cl23 -0.00005 -0.00358 0.00144
Cl24 -0.00043 -0.00033 0.00048
Cl25 0.00028 -0.00011 -0.00123
Cl26 0.00009 -0.00002 -0.00091
Cl27 -0.00007 0.00020 -0.00047
Cl28 0.00065 0.00047 0.00051
Cl29 0.00142 0.00100 -0.00176
Cl30 0.00043 0.00017 0.00022
Cl31 0.00012 -0.00077 0.00041
Cl32 -0.00009 0.00125 -0.00098
Cl33 -0.00157 -0.01036 -0.00407
Cl34 -0.00090 -0.00039 0.00052
Cl35 0.00007 -0.00095 0.00001
Cl36 0.00107 0.00068 -0.00021
Cl37 0.00043 0.00045 -0.00120
Cl38 0.00058 -0.00047 -0.00204
Cl39 -0.00011 -0.00017 -0.00036
Cl40 -0.00020 -0.00012 -0.00089
Cl41 0.00020 0.00016 0.00006
Cl42 -0.00116 -0.00023 -0.00060
Bi1 -0.00158 -0.00147 0.00250
Bi2 0.00709 0.00005 -0.01123
Bi3 0.00006 0.00505 -0.00320
Bi4 -0.00458 0.00245 0.00176

Cl5 moved by 0.01500 0.00001 0.00000; energy -100600.696583
Al1 -0.00038 0.00035 -0.00059
Al2 -0.00565 0.00052 -0.00058
Al3 -0.00076 0.00024 0.00252
Al4 -0.00001 0.00016 -0.00034
Al5 0.05036 -0.00449 0.00242
Al6 -0.00010 -0.00069 0.00038
Al7 -0.00030 0.00086 -0.00056
Al8 0.01394 -0.01363 0.00387
Al9 -0.00224 0.00205 0.00081
Al10 -0.00006 0.00038 -0.00152
Cl1 -0.00006 -0.00063 0.00031
Cl2 0.00314 -0.00377 0.00075
Cl3 -0.00037 0.00025 -0.00012
Cl4 -0.00105 -0.00043 0.00089
Cl5 -0.11657 0.01302 -0.00245
Cl6 0.00228 -0.00004 0.00045
Cl7 0.00100 -0.00022 0.00146
Cl8 0.00011 0.00018 -0.00013
Cl9 -0.00022 0.00093 -0.00039
Cl10 0.00037 -0.00056 -0.00053
Cl11 0.00024 -0.00004 0.00012
Cl12 -0.00010 -0.00033 -0.00110
Cl13 0.00732 0.01115 -0.00440
Cl14 -0.00084 0.00069 -0.00077
Cl15 0.00111 -0.00148 0.00035
Cl16 0.00044 -0.00008 0.00046
Cl17 0.00128 -0.00047 -0.00020
Cl18 0.00057 -0.00142 -0.00160
Cl19 0.00013 -0.00066 -0.00015
Cl20 -0.00020 0.00057 0.00179
Cl21 0.00030 0.00022 0.00010
Cl22 -0.00022 0.00012 -0.00046
Cl23 0.00029 0.00036 -0.00016
Cl24 0.00045 0.00029 0.00012
Cl25 0.00045 -0.00051 -0.00037
Cl26 0.00046 -0.00046 0.00014
Cl27 0.01207 -0.02145 0.00411
Cl28 0.01369 0.01313 0.00182
Cl29 0.00063 -0.00017 -0.00036
Cl30 -0.00033 0.00034 0.00022
Cl31 0.00033 -0.00010 -0.00039
Cl32 0.00869 0.00012 -0.01108
Cl33 0.00032 -0.00006 0.00009
Cl34 -0.00011 -0.00005 0.00020
Cl35 0.00127 -0.00062 0.00003
Cl36 -0.00035 0.00416 0.00255
Cl37 -0.00089 0.00424 -0.00444
Cl38 0.00024 -0.00009 -0.00056
Cl39 0.00112 -0.00035 0.00031
Cl40 0.01128 0.00193 0.00817
Cl41 0.00006 0.00015 0.00001
Cl42 -0.00012 0.00017 -0.00008
Bi1 0.00036 -0.00297 0.00139
Bi2 0.00257 -0.00183 0.00423
Bi3 -0.00269 -0.00018 -0.00635
Bi4 -0.00323 0.00120 -0.00040

Cl5 moved by -0.01500 -0.00001 0.00000; energy -100600.696569
Al1 0.00057 0.00145 -0.00105
Al2 0.00462 0.00062 0.00020
Al3 -0.00070 0.00063 0.00091
Al4 0.00068 -0.00116 0.00085
Al5 -0.05627 0.00408 -0.00173
Al6 -0.00076 -0.00090 0.00020
Al7 -0.00174 0.00075 -0.00056
Al8 -0.01461 0.01357 -0.00250
Al9 0.00041 0.00023 -0.00037
Al10 0.00075 -0.00066 0.00033
Cl1 -0.00019 -0.00025 -0.00086
Cl2 -0.00253 0.00238 0.00019
Cl3 -0.00069 -0.00076 0.00024
Cl4 0.00062 -0.00021 0.00031
Cl5 0.12158 -0.01259 0.00168
Cl6 -0.00148 -0.00018 -0.00036
Cl7 -0.00080 0.00016 -0.00042
Cl8 0.00007 -0.00007 0.00010
Cl9 -0.00042 -0.00118 0.00031
Cl10 -0.00021 -0.00050 -0.00040
Cl11 0.00007 0.00019 -0.00005
Cl12 0.00134 0.00009 0.00066
Cl13 -0.00768 -0.01121 0.00337
Cl14 0.00117 -0.00025 -0.00069
Cl15 0.00077 -0.00311 0.00043
Cl16 -0.00052 -0.00034 0.00051
Cl17 -0.00081 -0.00103 0.00006
Cl18 0.00040 0.00047 0.00048
Cl19 0.00025 -0.00083 0.00000
Cl20 -0.00066 0.00097 -0.00110
Cl21 0.00015 0.00047 0.00001
Cl22 0.00046 -0.00002 0.00018
Cl23 -0.00035 -0.00199 0.00061
Cl24 -0.00018 0.00007 -0.00009
Cl25 0.00010 0.00013 -0.00012
Cl26 -0.00018 0.00037 -0.00066
Cl27 -0.01225 0.02149 -0.00442
Cl28 -0.01218 -0.01209 -0.00072
Cl29 0.00081 -0.00020 -0.00006
Cl30 0.00068 0.00028 0.00028
Cl31 0.00021 -0.00025 -0.00035
Cl32 -0.00839 -0.00042 0.01160
Cl33 0.00063 0.00040 -0.00012
Cl34 -0.00094 0.00018 -0.00009
Cl35 -0.00097 -0.00050 -0.00015
Cl36 0.00235 -0.00320 -0.00290
Cl37 0.00141 -0.00468 0.00416
Cl38 0.00027 -0.00026 -0.00016
Cl39 -0.00129 -0.00031 -0.00004
Cl40 -0.01123 -0.00208 -0.00855
Cl41 0.00025 0.00069 -0.00013
Cl42 -0.00092 0.00050 -0.00045
Bi1 -0.00071 0.00283 -0.00028
Bi2 -0.00269 0.00440 -0.00354
Bi3 0.00293 0.00482 0.00471
Bi4 -0.00119 -0.00098 0.00057

Cl5 moved by 0.00364 0.01455 0.00000; energy -100600.696563
Al1 -0.00019 -0.00026 -0.00056
Al2 -0.00372 0.00148 -0.00022
Al3 -0.00150 -0.00036 0.00055
Al4 0.00015 0.00035 0.00018
Al5 -0.00271 0.01393 -0.00129
Al6 0.00016 -0.00075 0.00077
Al7 -0.00026 0.00145 0.00047
Al8 0.00097 0.05206 -0.00760
Al9 -0.00041 0.00075 0.00018
Al10 0.00018 0.00085 -0.00098
Cl1 0.00004 -0.00099 0.00015
Cl2 -0.00107 0.00070 0.00022
Cl3 0.00009 0.00038 -0.00030
Cl4 -0.00064 -0.00038 -0.00052
Cl5 -0.01682 -0.12134 0.01013
Cl6 0.00125 -0.00103 0.00009
Cl7 0.00067 -0.00045 0.00135
Cl8 0.00008 0.00041 -0.00032
Cl9 0.00042 0.00154 -0.00047
Cl10 -0.00018 -0.00036 -0.00014
Cl11 0.00003 -0.00026 0.00002
Cl12 0.00007 -0.00066 -0.00170
Cl13 0.01530 0.01579 -0.00681
Cl14 0.00017 0.00196 -0.00149
Cl15 0.00101 -0.00122 0.00033
Cl16 0.00023 0.00014 0.00051
Cl17 0.00086 -0.00057 -0.00007
Cl18 -0.00054 0.00273 0.00281
Cl19 0.00018 -0.00049 -0.00048
Cl20 -0.00026 0.00041 0.00151
Cl21 0.00018 0.00024 0.00003
Cl22 -0.00030 0.00015 -0.00084
Cl23 0.00030 0.00057 -0.00008
Cl24 0.00024 0.00037 0.00012
Cl25 0.00024 0.00056 -0.00039
Cl26 0.00046 -0.00087 -0.00014
Cl27 -0.01766 0.00928 -0.00287
Cl28 0.01211 0.00865 0.00116
Cl29 0.00121 0.00069 -0.00026
Cl30 -0.00015 0.00025 -0.00011
Cl31 0.00028 0.00009 -0.00038
Cl32 0.00279 -0.00204 -0.00300
Cl33 0.00025 -0.00039 0.00006
Cl34 -0.00030 -0.00012 0.00007
Cl35 0.00138 0.00040 -0.00010
Cl36 0.00446 0.01558 0.01276
Cl37 0.00195 0.00912 -0.01284
Cl38 0.00028 -0.00017 -0.00039
Cl39 0.00011 -0.00064 0.00019
Cl40 0.00754 -0.00030 0.00456
Cl41 -0.00003 0.00008 -0.00003
Cl42 -0.00028 0.00011 -0.00026
Bi1 -0.00090 -0.00519 0.00274
Bi2 -0.00037 -0.00094 0.00796
Bi3 -0.00492 0.00090 -0.00448
Bi4 -0.00242 -0.00217 0.00019

Cl5 moved by -0.00364 -0.01455 0.00000; energy -100600.696586
Al1 0.00038 0.00205 -0.00108
Al2 0.00265 -0.00033 -0.00014
Al3 0.00003 0.00122 0.00288
Al4 0.00053 -0.00133 0.00033
Al5 0.00237 -0.01427 0.00210
Al6 -0.00101 -0.00084 -0.00019
Al7 -0.00178 0.00016 -0.00159
Al8 -0.00139 -0.04670 0.00786
Al9 -0.00142 0.00152 0.00025
Al10 0.00050 -0.00113 -0.00021
Cl1 -0.00029 0.00010 -0.00070
Cl2 0.00159 -0.00197 0.00070
Cl3 -0.00116 -0.00089 0.00042
Cl4 0.00020 -0.00026 0.00173
Cl5 0.01594 0.11638 -0.00996
Cl6 -0.00045 0.00080 0.00000
Cl7 -0.00046 0.00038 -0.00029
Cl8 0.00010 -0.00031 0.00028
Cl9 -0.00106 -0.00177 0.00038
Cl10 0.00034 -0.00069 -0.00079
Cl11 0.00029 0.00041 0.00005
Cl12 0.00117 0.00043 0.00127
Cl13 -0.01601 -0.01603 0.00585
Cl14 0.00016 -0.00152 0.00003
Cl15 0.00087 -0.00336 0.00045
Cl16 -0.00031 -0.00056 0.00045
Cl17 -0.00038 -0.00091 -0.00006
Cl18 0.00155 -0.00379 -0.00404
Cl19 0.00020 -0.00099 0.00032
Cl20 -0.00060 0.00112 -0.00081
Cl21 0.00026 0.00044 0.00008
Cl22 0.00053 -0.00004 0.00055
Cl23 -0.00036 -0.00217 0.00052
Cl24 0.00002 -0.00001 -0.00009
Cl25 0.00031 -0.00095 -0.00011
Cl26 -0.00017 0.00077 -0.00038
Cl27 0.01742 -0.00967 0.00261
Cl28 -0.01057 -0.00773 -0.00006
Cl29 0.00023 -0.00106 -0.00015
Cl30 0.00049 0.00037 0.00061
Cl31 0.00026 -0.00044 -0.00035
Cl32 -0.00223 0.00173 0.00318
Cl33 0.00070 0.00073 -0.00009
Cl34 -0.00075 0.00024 0.00004
Cl35 -0.00106 -0.00151 -0.00003
Cl36 -0.00238 -0.01415 -0.01267
Cl37 -0.00139 -0.00938 0.01224
Cl38 0.00023 -0.00018 -0.00033
Cl39 -0.00031 -0.00002 0.00009
Cl40 -0.00727 0.00024 -0.00472
Cl41 0.00034 0.00077 -0.00010
Cl42 -0.00075 0.00056 -0.00027
Bi1 0.00055 0.00499 -0.00161
Bi2 0.00026 0.00344 -0.00730
Bi3 0.00507 0.00375 0.00285
Bi4 -0.00200 0.00237 0.00000

Cl5 moved by 0.00010 0.00062 0.01499; energy -100600.697110
Al1 0.00054 0.00114 -0.00137
Al2 -0.00359 0.00078 0.00080
Al3 0.00011 0.00078 0.00152
Al4 0.00011 -0.00018 -0.00068
Al5 0.00342 -0.00161 0.01015
Al6 -0.00083 -0.00058 -0.00086
Al7 -0.00125 0.00082 -0.00173
Al8 0.00075 -0.00600 0.00966
Al9 -0.00135 0.00131 0.00083
Al10 0.00023 -0.00016 -0.00136
Cl1 -0.00017 -0.00060 -0.00012
Cl2 0.00062 -0.00089 0.00001
Cl3 -0.00070 -0.00059 0.00021
Cl4 0.00008 -0.00048 0.00168
Cl5 -0.00289 0.00598 -0.04767
Cl6 0.00058 -0.00017 -0.00095
Cl7 0.00067 -0.00015 0.00144
Cl8 0.00008 -0.00006 0.00044
Cl9 -0.00116 -0.00163 0.00047
Cl10 0.00010 -0.00060 -0.00052
Cl11 0.00021 0.00008 0.00021
Cl12 0.00085 -0.00005 0.00026
Cl13 -0.00235 -0.00217 -0.00163
Cl14 0.00012 0.00006 -0.00153
Cl15 0.00105 -0.00220 0.00032
Cl16 -0.00020 -0.00026 0.00040
Cl17 0.00074 -0.00043 -0.00026
Cl18 -0.00018 0.00206 0.00084
Cl19 0.00014 -0.00086 0.00042
Cl20 -0.00041 0.00071 0.00050
Cl21 0.00026 0.00030 0.00025
Cl22 0.00041 -0.00008 0.00038
Cl23 -0.00038 -0.00126 0.00056
Cl24 0.00007 0.00013 0.00000
Cl25 0.00035 -0.00020 -0.00062
Cl26 0.00036 -0.00030 -0.00013
Cl27 0.00390 -0.00403 -0.00319
Cl28 -0.00014 -0.00029 -0.00095
Cl29 0.00047 -0.00031 -0.00009
Cl30 0.00058 0.00041 0.00058
Cl31 0.00026 -0.00022 0.00009
Cl32 -0.00971 0.00039 0.00821
Cl33 0.00056 0.00016 0.00010
Cl34 -0.00050 0.00012 0.00053
Cl35 0.00080 -0.00042 -0.00028
Cl36 0.00328 0.01240 0.00628
Cl37 -0.00191 -0.01305 0.01251
Cl38 0.00015 -0.00028 -0.00007
Cl39 0.00011 -0.00032 0.00009
Cl40 0.01103 0.00134 0.00539
Cl41 0.00026 0.00034 0.00007
Cl42 -0.00048 0.00038 0.00011
Bi1 0.00007 0.00420 -0.00012
Bi2 -0.00025 0.00403 -0.00158
Bi3 -0.00257 0.00248 -0.00030
Bi4 -0.00225 0.00004 0.00072

Cl5 moved by -0.00010 -0.00062 -0.01499; energy -100600.697124
Al1 -0.00035 0.00066 -0.00027
Al2 0.00256 0.00035 -0.00118
Al3 -0.00159 0.00008 0.00190
Al4 0.00057 -0.00081 0.00118
Al5 -0.00316 0.00113 -0.00925
Al6 -0.00001 -0.00101 0.00144
Al7 -0.00079 0.00079 0.00060
Al8 -0.00139 0.00581 -0.00814
Al9 -0.00048 0.00097 -0.00037
Al10 0.00045 -0.00012 0.00017
Cl1 -0.00008 -0.00029 -0.00043
Cl2 -0.00011 -0.00041 0.00090
Cl3 -0.00036 0.00008 -0.00009
Cl4 -0.00051 -0.00018 -0.00044
Cl5 0.00168 -0.00546 0.04669
Cl6 0.00021 -0.00006 0.00104
Cl7 -0.00047 0.00009 -0.00039
Cl8 0.00010 0.00017 -0.00048
Cl9 0.00053 0.00141 -0.00056
Cl10 0.00005 -0.00045 -0.00040
Cl11 0.00010 0.00007 -0.00014
Cl12 0.00038 -0.00019 -0.00069
Cl13 0.00212 0.00235 0.00054
Cl14 0.00021 0.00037 0.00008
Cl15 0.00083 -0.00239 0.00046
Cl16 0.00012 -0.00016 0.00056
Cl17 -0.00027 -0.00106 0.00012
Cl18 0.00117 -0.00310 -0.00199
Cl19 0.00024 -0.00063 -0.00058
Cl20 -0.00045 0.00083 0.00019
Cl21 0.00019 0.00038 -0.00013
Cl22 -0.00018 0.00019 -0.00067
Cl23 0.00032 -0.00036 -0.00011
Cl24 0.00020 0.00023 0.00002
Cl25 0.00020 -0.00019 0.00012
Cl26 -0.00008 0.00021 -0.00039
Cl27 -0.00379 0.00352 0.00303
Cl28 0.00135 0.00101 0.00207
Cl29 0.00098 -0.00006 -0.00032
Cl30 -0.00024 0.00020 -0.00008
Cl31 0.00028 -0.00012 -0.00083
Cl32 0.00995 -0.00069 -0.00780
Cl33 0.00039 0.00018 -0.00013
Cl34 -0.00055 0.00001 -0.00041
Cl35 -0.00048 -0.00070 0.00016
Cl36 -0.00121 -0.01109 -0.00646
Cl37 0.00253 0.01304 -0.01322
Cl38 0.00036 -0.00007 -0.00065
Cl39 -0.00031 -0.00034 0.00018
Cl40 -0.01104 -0.00147 -0.00567
Cl41 0.00005 0.00050 -0.00019
Cl42 -0.00055 0.00029 -0.00064
Bi1 -0.00041 -0.00442 0.00124
Bi2 0.00014 -0.00147 0.00227
Bi3 0.00276 0.00218 -0.00129
Bi4 -0.00217 0.00019 -0.00054

Cl6 moved by 0.01500 0.00001 0.00000; energy -100600.696478
Al1 0.00085 0.00105 -0.00098
Al2 0.01572 -0.00428 -0.01592
Al3 -0.00208 0.00052 0.00123
Al4 0.00100 -0.00118 -0.00193
Al5 0.06239 -0.00492 -0.00028
Al6 0.00013 -0.00091 0.00000
Al7 -0.00181 0.00078 -0.00103
Al8 -0.00638 -0.00011 0.00037
Al9 -0.00262 -0.00364 0.00042
Al10 0.00018 -0.00035 -0.00076
Cl1 0.00003 -0.00060 -0.00059
Cl2 0.00435 0.00472 -0.00107
Cl3 -0.00107 -0.00051 0.00026
Cl4 0.00029 -0.00030 0.00080
Cl5 0.00135 0.00066 -0.00032
Cl6 -0.13360 0.00609 0.01215
Cl7 -0.00084 0.00025 0.00084
Cl8 -0.00004 0.00004 0.00011
Cl9 -0.00003 -0.00037 -0.00001
Cl10 0.00068 0.00010 0.00003
Cl11 0.00035 0.00017 0.00005
Cl12 0.00118 0.00012 0.00083
Cl13 0.00748 -0.00917 0.00443
Cl14 0.00144 0.00088 -0.00121
Cl15 0.00154 -0.00266 0.00036
Cl16 -0.00058 -0.00025 0.00034
Cl17 -0.00142 0.00267 0.00154
Cl18 0.00160 0.00003 -0.00038
Cl19 0.00037 -0.00086 0.00016
Cl20 -0.00042 0.00069 0.00016
Cl21 -0.00018 0.00005 0.00050
Cl22 0.00001 -0.00001 -0.00028
Cl23 -0.00046 -0.00150 0.00047
Cl24 -0.00019 0.00004 -0.00034
Cl25 0.00036 0.00021 -0.00044
Cl26 -0.00145 -0.00076 0.00364
Cl27 0.01383 0.00932 -0.00088
Cl28 0.00451 -0.00095 0.00025
Cl29 0.00108 -0.00016 -0.00018
Cl30 -0.00002 0.00034 0.00027
Cl31 0.00012 -0.00014 -0.00026
Cl32 0.00581 -0.00019 0.00989
Cl33 0.00084 0.00028 0.00000
Cl34 -0.00071 0.00012 0.00024
Cl35 0.00061 -0.00035 -0.00035
Cl36 0.00219 0.00076 0.00023
Cl37 0.00074 -0.00007 -0.00069
Cl38 0.00050 -0.00026 -0.00009
Cl39 0.01139 0.00558 0.01014
Cl40 0.01601 -0.00646 -0.02187
Cl41 -0.00045 0.00060 0.00022
Cl42 -0.00044 0.00053 0.00020
Bi1 -0.00033 -0.00023 0.00133
Bi2 -0.00054 0.00324 -0.00386
Bi3 -0.00149 0.00326 0.00042
Bi4 -0.00179 -0.00189 0.00178

Cl6 moved by -0.01500 -0.00001 0.00000; energy -100600.696497
Al1 -0.00065 0.00075 -0.00067
Al2 -0.01686 0.00543 0.01561
Al3 0.00060 0.00035 0.00218
Al4 -0.00031 0.00018 0.00238
Al5 -0.05644 0.00413 0.00169
Al6 -0.00097 -0.00067 0.00057
Al7 -0.00023 0.00083 -0.00009
Al8 0.00565 0.00014 0.00099
Al9 0.00073 0.00593 0.00003
Al10 0.00050 0.00007 -0.00045
Cl1 -0.00028 -0.00029 0.00005
Cl2 -0.00396 -0.00617 0.00202
Cl3 0.00000 -0.00001 -0.00014
Cl4 -0.00072 -0.00035 0.00041
Cl5 -0.00241 -0.00016 -0.00063
Cl6 0.12826 -0.00577 -0.01236
Cl7 0.00104 -0.00031 0.00023
Cl8 0.00022 0.00007 -0.00015
Cl9 -0.00061 0.00013 -0.00008
Cl10 -0.00052 -0.00116 -0.00095
Cl11 -0.00004 -0.00002 0.00002
Cl12 0.00006 -0.00036 -0.00126
Cl13 -0.00761 0.00912 -0.00544
Cl14 -0.00110 -0.00041 -0.00027
Cl15 0.00035 -0.00192 0.00042
Cl16 0.00051 -0.00017 0.00062
Cl17 0.00194 -0.00403 -0.00161
Cl18 -0.00063 -0.00099 -0.00075
Cl19 0.00002 -0.00063 -0.00032
Cl20 -0.00044 0.00084 0.00054
Cl21 0.00062 0.00063 -0.00038
Cl22 0.00023 0.00012 0.00000
Cl23 0.00040 -0.00012 -0.00002
Cl24 0.00045 0.00031 0.00037
Cl25 0.00020 -0.00059 -0.00007
Cl26 0.00174 0.00061 -0.00398
Cl27 -0.01362 -0.00942 0.00063
Cl28 -0.00337 0.00177 0.00086
Cl29 0.00037 -0.00021 -0.00024
Cl30 0.00036 0.00028 0.00023
Cl31 0.00042 -0.00021 -0.00047
Cl32 -0.00528 -0.00014 -0.00949
Cl33 0.00011 0.00006 -0.00003
Cl34 -0.00034 0.00000 -0.00012
Cl35 -0.00030 -0.00077 0.00021
Cl36 -0.00013 0.00034 -0.00047
Cl37 -0.00019 -0.00025 0.00026
Cl38 0.00001 -0.00009 -0.00063
Cl39 -0.01177 -0.00633 -0.01011
Cl40 -0.01555 0.00622 0.02122
Cl41 0.00075 0.00024 -0.00033
Cl42 -0.00059 0.00014 -0.00072
Bi1 -0.00002 0.00003 -0.00019
Bi2 0.00042 -0.00068 0.00454
Bi3 0.00167 0.00138 -0.00205
Bi4 -0.00265 0.00210 -0.00159

Cl6 moved by 0.00364 0.01455 0.00000; energy -100600.697076
Al1 0.00024 0.00088 -0.00086
Al2 0.00159 0.01113 0.00755
Al3 -0.00132 0.00011 0.00141
Al4 0.00017 0.00088 0.00140
Al5 0.00767 0.00749 0.00191
Al6 -0.00060 -0.00095 0.00002
Al7 -0.00102 0.00099 -0.00101
Al8 -0.00482 0.00091 0.00072
Al9 -0.00424 -0.00001 0.00123
Al10 0.00030 0.00002 -0.00079
Cl1 -0.00013 -0.00028 -0.00018
Cl2 0.00455 0.00302 -0.00102
Cl3 -0.00039 -0.00038 0.00014
Cl4 -0.00016 -0.00035 0.00068
Cl5 0.00000 -0.00059 -0.00045
Cl6 -0.02547 -0.04753 -0.01700
Cl7 -0.00004 -0.00088 0.00108
Cl8 0.00009 0.00014 0.00006
Cl9 -0.00032 0.00008 -0.00010
Cl10 0.00075 -0.00027 -0.00010
Cl11 0.00014 -0.00006 0.00010
Cl12 0.00064 -0.00033 -0.00038
Cl13 -0.00679 0.00471 -0.00369
Cl14 0.00114 0.00154 -0.00138
Cl15 0.00089 -0.00188 0.00026
Cl16 -0.00019 -0.00025 0.00041
Cl17 0.00260 0.01163 0.00791
Cl18 0.00073 -0.00031 -0.00057
Cl19 0.00026 -0.00073 0.00015
Cl20 -0.00044 0.00078 0.00037
Cl21 0.00041 0.00072 -0.00030
Cl22 0.00006 0.00005 -0.00020
Cl23 -0.00014 -0.00108 0.00036
Cl24 0.00006 0.00020 -0.00015
Cl25 0.00059 0.00029 -0.00087
Cl26 -0.00012 0.00113 -0.00876
Cl27 0.01589 0.00747 -0.00104
Cl28 0.00020 0.00064 0.00033
Cl29 0.00089 0.00007 -0.00023
Cl30 0.00013 0.00045 0.00046
Cl31 0.00026 -0.00010 -0.00034
Cl32 0.00376 -0.00208 0.00499
Cl33 0.00045 0.00003 0.00005
Cl34 -0.00051 0.00000 0.00020
Cl35 0.00023 0.00196 0.00106
Cl36 0.00174 0.00067 0.00036
Cl37 0.00068 -0.00015 -0.00093
Cl38 0.00032 -0.00024 -0.00006
Cl39 0.00507 0.00042 0.00413
Cl40 -0.00254 -0.00374 -0.00007
Cl41 0.00032 0.00036 -0.00008
Cl42 -0.00077 0.00023 -0.00044
Bi1 -0.00018 -0.00094 0.00125
Bi2 -0.00032 0.00341 0.00151
Bi3 -0.00036 0.00197 -0.00045
Bi4 -0.00195 -0.00128 0.00135

Cl6 moved by -0.00364 -0.01455 0.00000; energy -100600.697076
Al1 -0.00005 0.00091 -0.00078
Al2 -0.00268 -0.00984 -0.00798
Al3 -0.00015 0.00074 0.00200
Al4 0.00050 -0.00187 -0.00092
Al5 -0.00792 -0.00792 -0.00101
Al6 -0.00025 -0.00064 0.00056
Al7 -0.00102 0.00062 -0.00012
Al8 0.00406 -0.00087 0.00064
Al9 0.00242 0.00227 -0.00080
Al10 0.00038 -0.00030 -0.00041
Cl1 -0.00012 -0.00060 -0.00037
Cl2 -0.00420 -0.00442 0.00196
Cl3 -0.00068 -0.00013 -0.00002
Cl4 -0.00028 -0.00030 0.00052
Cl5 -0.00105 0.00108 -0.00050
Cl6 0.02643 0.04739 0.01721
Cl7 0.00025 0.00081 -0.00001
Cl8 0.00009 -0.00003 -0.00010
Cl9 -0.00031 -0.00031 0.00001
Cl10 -0.00060 -0.00078 -0.00082
Cl11 0.00017 0.00021 -0.00002
Cl12 0.00059 0.00009 -0.00006
Cl13 0.00664 -0.00461 0.00264
Cl14 -0.00080 -0.00107 -0.00009
Cl15 0.00099 -0.00271 0.00052
Cl16 0.00011 -0.00017 0.00055
Cl17 -0.00216 -0.01346 -0.00830
Cl18 0.00023 -0.00064 -0.00055
Cl19 0.00012 -0.00076 -0.00031
Cl20 -0.00042 0.00076 0.00033
Cl21 0.00003 -0.00003 0.00042
Cl22 0.00018 0.00005 -0.00009
Cl23 0.00008 -0.00054 0.00009
Cl24 0.00021 0.00016 0.00018
Cl25 -0.00005 -0.00068 0.00037
Cl26 0.00040 -0.00124 0.00819
Cl27 -0.01552 -0.00763 0.00078
Cl28 0.00105 0.00010 0.00079
Cl29 0.00056 -0.00044 -0.00018
Cl30 0.00021 0.00017 0.00004
Cl31 0.00028 -0.00025 -0.00040
Cl32 -0.00328 0.00169 -0.00471
Cl33 0.00050 0.00030 -0.00009
Cl34 -0.00054 0.00013 -0.00009
Cl35 0.00008 -0.00298 -0.00114
Cl36 0.00033 0.00043 -0.00059
Cl37 -0.00011 -0.00018 0.00051
Cl38 0.00019 -0.00012 -0.00066
Cl39 -0.00529 -0.00106 -0.00390
Cl40 0.00258 0.00370 0.00005
Cl41 -0.00002 0.00048 -0.00004
Cl42 -0.00027 0.00044 -0.00009
Bi1 -0.00018 0.00074 -0.00010
Bi2 0.00021 -0.00084 -0.00080
Bi3 0.00054 0.00266 -0.00116
Bi4 -0.00248 0.00147 -0.00116

Cl6 moved by 0.00010 0.00062 0.01499; energy -100600.696619
Al1 0.00080 0.00179 -0.00195
Al2 -0.00503 0.01117 0.04800
Al3 -0.00091 0.00019 0.00101
Al4 0.00033 -0.00144 -0.00537
Al5 -0.01236 0.00239 0.01543
Al6 0.00051 0.00013 -0.00126
Al7 -0.00176 0.00090 -0.00271
Al8 -0.00157 0.00005 0.00222
Al9 -0.00358 -0.00123 0.00314
Al10 -0.00005 -0.00026 -0.00298
Cl1 -0.00023 -0.00018 0.00082
Cl2 -0.00048 -0.00103 -0.00169
Cl3 -0.00080 -0.00085 0.00032
Cl4 0.00043 -0.00023 0.00133
Cl5 -0.00011 0.00016 -0.00147
Cl6 0.01197 -0.02213 -0.11167
Cl7 0.00011 0.00010 0.00227
Cl8 -0.00007 -0.00018 0.00075
Cl9 -0.00043 0.00024 -0.00003
Cl10 0.00064 -0.00016 -0.00014
Cl11 0.00025 0.00005 0.00044
Cl12 0.00124 -0.00005 0.00099
Cl13 0.00417 -0.00430 -0.00062
Cl14 0.00044 0.00078 -0.00157
Cl15 0.00114 -0.00232 0.00032
Cl16 -0.00013 -0.00030 0.00050
Cl17 0.00252 0.00893 0.00377
Cl18 0.00059 -0.00020 -0.00094
Cl19 0.00027 -0.00081 0.00070
Cl20 -0.00035 0.00067 0.00103
Cl21 -0.00032 -0.00061 0.00133
Cl22 0.00000 -0.00003 0.00002
Cl23 -0.00065 -0.00215 0.00088
Cl24 0.00003 0.00011 0.00011
Cl25 0.00067 0.00043 -0.00150
Cl26 0.00051 -0.00657 0.01643
Cl27 0.00216 0.00073 -0.00192
Cl28 0.00041 0.00030 0.00019
Cl29 0.00081 -0.00014 -0.00015
Cl30 -0.00009 0.00031 0.00049
Cl31 0.00005 -0.00039 0.00042
Cl32 0.01312 -0.00176 0.01529
Cl33 0.00063 0.00015 0.00041
Cl34 -0.00035 0.00018 0.00108
Cl35 -0.00017 0.00234 0.00062
Cl36 0.00109 0.00053 -0.00045
Cl37 0.00049 -0.00029 -0.00124
Cl38 0.00039 -0.00004 0.00058
Cl39 0.00890 0.00321 0.00532
Cl40 -0.02195 0.00499 0.01159
Cl41 -0.00047 0.00005 0.00051
Cl42 0.00013 0.00060 0.00104
Bi1 -0.00015 -0.00080 0.00143
Bi2 -0.00147 0.00658 -0.00380
Bi3 0.00103 0.00198 -0.00127
Bi4 -0.00239 -0.00158 0.00199

Cl6 moved by -0.00010 -0.00062 -0.01499; energy -100600.696590
Al1 -0.00061 0.00001 0.00032
Al2 0.00393 -0.01160 -0.05362
Al3 -0.00057 0.00067 0.00240
Al4 0.00034 0.00048 0.00590
Al5 0.01224 -0.00278 -0.01454
Al6 -0.00137 -0.00172 0.00184
Al7 -0.00027 0.00072 0.00158
Al8 0.00092 -0.00005 -0.00085
Al9 0.00175 0.00352 -0.00269
Al10 0.00074 -0.00002 0.00179
Cl1 -0.00003 -0.00070 -0.00135
Cl2 0.00101 -0.00024 0.00260
Cl3 -0.00026 0.00034 -0.00019
Cl4 -0.00086 -0.00042 -0.00012
Cl5 -0.00095 0.00035 0.00052
Cl6 -0.01143 0.02339 0.11726
Cl7 0.00009 -0.00017 -0.00120
Cl8 0.00025 0.00029 -0.00078
Cl9 -0.00021 -0.00048 -0.00005
Cl10 -0.00049 -0.00090 -0.00077
Cl11 0.00006 0.00010 -0.00037
Cl12 -0.00001 -0.00019 -0.00143
Cl13 -0.00447 0.00450 -0.00053
Cl14 -0.00012 -0.00034 0.00011
Cl15 0.00074 -0.00226 0.00046
Cl16 0.00004 -0.00012 0.00046
Cl17 -0.00206 -0.01054 -0.00392
Cl18 0.00037 -0.00076 -0.00018
Cl19 0.00011 -0.00068 -0.00085
Cl20 -0.00051 0.00087 -0.00033
Cl21 0.00077 0.00131 -0.00123
Cl22 0.00024 0.00013 -0.00029
Cl23 0.00059 0.00053 -0.00044
Cl24 0.00024 0.00025 -0.00008
Cl25 -0.00013 -0.00082 0.00100
Cl26 -0.00024 0.00672 -0.01734
Cl27 -0.00237 -0.00118 0.00170
Cl28 0.00084 0.00043 0.00093
Cl29 0.00063 -0.00023 -0.00027
Cl30 0.00044 0.00031 0.00001
Cl31 0.00049 0.00004 -0.00116
Cl32 -0.01233 0.00143 -0.01473
Cl33 0.00032 0.00019 -0.00045
Cl34 -0.00070 -0.00005 -0.00097
Cl35 0.00048 -0.00340 -0.00074
Cl36 0.00097 0.00057 0.00019
Cl37 0.00006 -0.00004 0.00083
Cl38 0.00012 -0.00031 -0.00130
Cl39 -0.00925 -0.00391 -0.00513
Cl40 0.02256 -0.00517 -0.01187
Cl41 0.00078 0.00079 -0.00063
Cl42 -0.00117 0.00007 -0.00158
Bi1 -0.00020 0.00061 -0.00032
Bi2 0.00136 -0.00398 0.00453
Bi3 -0.00084 0.00266 -0.00033
Bi4 -0.00203 0.00178 -0.00180

Cl7 moved by 0.01500 0.00001 0.00000; energy -100600.697126
Al1 0.00019 0.00055 -0.00057
Al2 0.00832 -0.00098 -0.00388
Al3 -0.00105 0.00036 0.00148
Al4 0.00920 -0.00373 0.00031
Al5 0.00092 -0.00098 -0.00260
Al6 0.00033 -0.00393 0.00075
Al7 -0.00134 0.00062 -0.00059
Al8 -0.00093 -0.00029 0.00070
Al9 -0.00082 -0.00177 0.00059
Al10 0.00057 -0.00119 -0.00305
Cl1 -0.00015 -0.00040 -0.00030
Cl2 0.00020 -0.00018 -0.00006
Cl3 -0.00053 -0.00024 0.00005
Cl4 -0.00002 -0.00028 0.00068
Cl5 0.00038 0.00061 0.00008
Cl6 -0.00055 -0.00002 0.00005
Cl7 -0.04582 0.00448 0.00373
Cl8 0.00007 0.00009 -0.00005
Cl9 0.00077 -0.00109 0.00025
Cl10 0.00087 0.00034 -0.00034
Cl11 0.00170 0.00069 0.00141
Cl12 0.00113 -0.00015 -0.00052
Cl13 -0.00012 -0.00031 0.00008
Cl14 0.00022 0.00021 -0.00063
Cl15 0.00097 -0.00236 0.00039
Cl16 -0.00017 -0.00017 0.00035
Cl17 -0.00122 0.00037 -0.00099
Cl18 0.00082 -0.00018 -0.00041
Cl19 0.00019 -0.00073 -0.00005
Cl20 -0.00044 0.00064 0.00086
Cl21 -0.00072 0.00043 0.00011
Cl22 0.00135 0.00073 0.00006
Cl23 0.00003 -0.00079 0.00019
Cl24 -0.00002 0.00020 -0.00011
Cl25 0.00025 -0.00015 -0.00026
Cl26 -0.00341 -0.00247 -0.00160
Cl27 0.00007 0.00029 0.00002
Cl28 0.00083 0.00042 0.00060
Cl29 0.00099 -0.00023 -0.00018
Cl30 0.00031 0.00065 0.00066
Cl31 0.00026 0.00024 -0.00087
Cl32 0.00019 -0.00014 0.00021
Cl33 0.00077 0.00040 0.00015
Cl34 -0.00220 -0.00012 0.00119
Cl35 0.00017 -0.00039 -0.00009
Cl36 0.00120 0.00061 -0.00005
Cl37 0.00032 -0.00025 -0.00023
Cl38 0.00009 -0.00014 -0.00031
Cl39 0.00914 -0.00011 -0.00978
Cl40 0.00581 0.00247 0.01271
Cl41 0.00628 0.01311 -0.00358
Cl42 0.00772 -0.00781 0.00395
Bi1 -0.00076 -0.00006 0.00013
Bi2 -0.00022 0.00122 0.00000
Bi3 -0.00012 0.00227 -0.00104
Bi4 -0.00204 -0.00035 0.00043

Cl7 moved by -0.01500 -0.00001 0.00000; energy -100600.697123
Al1 0.00001 0.00124 -0.00105
Al2 -0.00925 0.00195 0.00319
Al3 -0.00043 0.00050 0.00194
Al4 -0.00844 0.00237 0.00018
Al5 -0.00098 0.00061 0.00341
Al6 -0.00117 0.00235 -0.00017
Al7 -0.00070 0.00099 -0.00054
Al8 0.00019 0.00030 0.00066
Al9 -0.00102 0.00405 -0.00014
Al10 0.00011 0.00092 0.00185
Cl1 -0.00010 -0.00049 -0.00025
Cl2 0.00032 -0.00111 0.00098
Cl3 -0.00054 -0.00027 0.00007
Cl4 -0.00041 -0.00037 0.00052
Cl5 -0.00142 -0.00010 -0.00102
Cl6 0.00133 -0.00020 0.00003
Cl7 0.04600 -0.00429 -0.00253
Cl8 0.00011 0.00001 0.00001
Cl9 -0.00137 0.00081 -0.00033
Cl10 -0.00075 -0.00143 -0.00057
Cl11 -0.00144 -0.00056 -0.00140
Cl12 0.00013 -0.00009 0.00006
Cl13 -0.00011 0.00044 -0.00113
Cl14 0.00011 0.00024 -0.00083
Cl15 0.00091 -0.00223 0.00039
Cl16 0.00009 -0.00025 0.00061
Cl17 0.00169 -0.00182 0.00082
Cl18 0.00015 -0.00078 -0.00070
Cl19 0.00019 -0.00076 -0.00011
Cl20 -0.00042 0.00090 -0.00017
Cl21 0.00116 0.00025 0.00002
Cl22 -0.00110 -0.00062 -0.00034
Cl23 -0.00009 -0.00083 0.00026
Cl24 0.00028 0.00016 0.00014
Cl25 0.00030 -0.00023 -0.00024
Cl26 0.00373 0.00219 0.00098
Cl27 -0.00011 -0.00065 -0.00025
Cl28 0.00044 0.00032 0.00051
Cl29 0.00046 -0.00015 -0.00023
Cl30 0.00003 -0.00003 -0.00015
Cl31 0.00028 -0.00059 0.00013
Cl32 0.00028 -0.00021 0.00007
Cl33 0.00018 -0.00006 -0.00019
Cl34 0.00115 0.00024 -0.00102
Cl35 0.00015 -0.00072 -0.00005
Cl36 0.00087 0.00049 -0.00019
Cl37 0.00023 -0.00007 -0.00019
Cl38 0.00042 -0.00021 -0.00041
Cl39 -0.00954 -0.00051 0.01030
Cl40 -0.00552 -0.00253 -0.01265
Cl41 -0.00587 -0.01203 0.00339
Cl42 -0.00894 0.00870 -0.00455
Bi1 0.00040 -0.00013 0.00099
Bi2 0.00009 0.00134 0.00069
Bi3 0.00029 0.00238 -0.00055
Bi4 -0.00237 0.00056 -0.00024

Cl7 moved by 0.00364 0.01455 0.00000; energy -100600.696546
Al1 0.00009 0.00001 -0.00072
Al2 -0.00045 0.02223 0.02218
Al3 -0.00110 0.00001 0.00126
Al4 -0.00031 0.05738 -0.00657
Al5 -0.00007 0.00048 0.00072
Al6 -0.00059 -0.00588 0.00123
Al7 -0.00105 0.00149 -0.00076
Al8 -0.00039 0.00006 0.00074
Al9 -0.00514 0.00009 0.00144
Al10 0.00146 0.00169 0.00125
Cl1 -0.00040 -0.00049 -0.00069
Cl2 0.00068 -0.00030 -0.00041
Cl3 -0.00048 -0.00021 -0.00002
Cl4 -0.00020 -0.00034 0.00079
Cl5 -0.00049 -0.00003 -0.00045
Cl6 0.00044 -0.00101 0.00021
Cl7 -0.00649 -0.12602 -0.00831
Cl8 0.00019 0.00101 0.00000
Cl9 -0.00173 0.00140 -0.00041
Cl10 0.00230 0.00030 -0.00045
Cl11 0.00123 -0.00072 0.00070
Cl12 0.00045 -0.00012 -0.00015
Cl13 -0.00014 -0.00022 -0.00059
Cl14 0.00012 0.00048 -0.00048
Cl15 0.00108 -0.00200 0.00030
Cl16 -0.00009 -0.00013 0.00016
Cl17 0.00380 0.00684 -0.01269
Cl18 0.00066 -0.00045 -0.00070
Cl19 0.00019 -0.00063 0.00020
Cl20 -0.00054 0.00096 -0.00029
Cl21 0.00047 0.00183 -0.00058
Cl22 0.00132 0.00127 0.00045
Cl23 0.00001 -0.00059 0.00015
Cl24 0.00005 0.00026 -0.00026
Cl25 0.00082 0.00081 -0.00088
Cl26 -0.00323 0.02266 0.01848
Cl27 0.00016 -0.00055 -0.00021
Cl28 0.00045 0.00032 0.00038
Cl29 0.00086 0.00102 -0.00040
Cl30 0.00068 0.00087 0.00099
Cl31 0.00036 0.00080 -0.00106
Cl32 0.00027 -0.00033 0.00007
Cl33 0.00024 -0.00054 -0.00012
Cl34 -0.00192 0.00133 -0.00677
Cl35 0.00031 -0.00009 -0.00018
Cl36 0.00101 0.00055 -0.00014
Cl37 0.00026 0.00019 -0.00017
Cl38 0.00027 -0.00048 -0.00002
Cl39 0.00266 -0.00263 -0.00235
Cl40 0.00189 -0.00125 0.00276
Cl41 0.01081 0.01519 -0.00502
Cl42 -0.00728 0.00393 -0.00354
Bi1 -0.00091 -0.00256 -0.00047
Bi2 -0.00023 0.00119 0.00028
Bi3 0.00010 0.00196 -0.00008
Bi4 -0.00245 -0.00103 0.00122

Cl7 moved by -0.00364 -0.01455 0.00000; energy -100600.696571
Al1 0.00010 0.00178 -0.00090
Al2 -0.00070 -0.02129 -0.02239
Al3 -0.00037 0.00084 0.00215
Al4 0.00049 -0.05358 0.00555
Al5 -0.00001 -0.00083 0.00017
Al6 -0.00024 0.00430 -0.00065
Al7 -0.00098 0.00012 -0.00036
Al8 -0.00034 -0.00003 0.00062
Al9 0.00332 0.00214 -0.00101
Al10 -0.00079 -0.00200 -0.00243
Cl1 0.00016 -0.00040 0.00013
Cl2 -0.00017 -0.00097 0.00132
Cl3 -0.00059 -0.00030 0.00014
Cl4 -0.00024 -0.00031 0.00041
Cl5 -0.00056 0.00053 -0.00051
Cl6 0.00035 0.00078 -0.00014
Cl7 0.00714 0.12075 0.01033
Cl8 -0.00001 -0.00092 -0.00006
Cl9 0.00112 -0.00166 0.00033
Cl10 -0.00222 -0.00139 -0.00044
Cl11 -0.00094 0.00088 -0.00064
Cl12 0.00079 -0.00012 -0.00029
Cl13 -0.00009 0.00036 -0.00049
Cl14 0.00021 -0.00003 -0.00097
Cl15 0.00080 -0.00259 0.00048
Cl16 0.00000 -0.00029 0.00079
Cl17 -0.00334 -0.00836 0.01277
Cl18 0.00032 -0.00050 -0.00040
Cl19 0.00019 -0.00086 -0.00036
Cl20 -0.00032 0.00057 0.00099
Cl21 -0.00004 -0.00116 0.00070
Cl22 -0.00107 -0.00116 -0.00072
Cl23 -0.00007 -0.00103 0.00029
Cl24 0.00021 0.00010 0.00029
Cl25 -0.00027 -0.00119 0.00038
Cl26 0.00340 -0.02223 -0.01850
Cl27 -0.00020 0.00018 -0.00002
Cl28 0.00081 0.00042 0.00073
Cl29 0.00058 -0.00140 -0.00001
Cl30 -0.00034 -0.00025 -0.00049
Cl31 0.00018 -0.00115 0.00032
Cl32 0.00020 -0.00001 0.00020
Cl33 0.00071 0.00089 0.00009
Cl34 0.00088 -0.00122 0.00690
Cl35 0.00001 -0.00102 0.00005
Cl36 0.00106 0.00054 -0.00011
Cl37 0.00029 -0.00052 -0.00024
Cl38 0.00024 0.00014 -0.00069
Cl39 -0.00275 0.00201 0.00254
Cl40 -0.00175 0.00110 -0.00306
Cl41 -0.01018 -0.01403 0.00477
Cl42 0.00620 -0.00326 0.00301
Bi1 0.00056 0.00239 0.00157
Bi2 0.00011 0.00136 0.00044
Bi3 0.00008 0.00269 -0.00152
Bi4 -0.00196 0.00122 -0.00103

Cl7 moved by 0.00010 0.00062 0.01499; energy -100600.696540
Al1 -0.00008 0.00110 -0.00191
Al2 -0.00368 0.01449 0.05607
Al3 -0.00036 0.00024 0.00355
Al4 -0.00025 0.00698 0.01440
Al5 -0.00002 -0.00089 -0.00524
Al6 -0.00042 0.00202 0.00082
Al7 -0.00209 0.00010 0.00021
Al8 -0.00111 -0.00099 0.00037
Al9 0.00227 0.00445 0.00026
Al10 -0.00517 0.00029 -0.00265
Cl1 0.00068 -0.00088 0.00139
Cl2 0.00000 -0.00135 0.00180
Cl3 -0.00061 -0.00011 0.00009
Cl4 0.00005 0.00004 0.00142
Cl5 0.00042 0.00085 0.00041
Cl6 0.00070 0.00033 0.00176
Cl7 0.00341 -0.01659 -0.12483
Cl8 0.00013 0.00012 -0.00003
Cl9 -0.00005 -0.00014 -0.00030
Cl10 -0.00057 -0.00122 -0.00155
Cl11 0.00331 0.00079 0.00120
Cl12 -0.00010 0.00043 0.00116
Cl13 0.00014 -0.00060 0.00142
Cl14 0.00030 0.00029 -0.00118
Cl15 0.00066 -0.00273 0.00065
Cl16 0.00011 -0.00014 0.00116
Cl17 -0.00280 -0.01032 0.01068
Cl18 -0.00001 -0.00099 -0.00119
Cl19 0.00023 -0.00041 -0.00071
Cl20 0.00026 -0.00006 0.00172
Cl21 0.00029 -0.00058 -0.00070
Cl22 -0.00069 -0.00076 -0.00097
Cl23 -0.00017 -0.00098 0.00044
Cl24 0.00040 0.00023 0.00086
Cl25 -0.00035 -0.00079 0.00062
Cl26 -0.00139 0.02027 0.00403
Cl27 0.00044 0.00054 0.00022
Cl28 0.00079 0.00078 0.00149
Cl29 0.00056 -0.00023 -0.00044
Cl30 0.00007 -0.00029 -0.00087
Cl31 0.00025 -0.00067 0.00011
Cl32 0.00037 -0.00033 0.00142
Cl33 0.00081 0.00011 0.00005
Cl34 0.00430 -0.00993 0.01827
Cl35 -0.00008 -0.00119 0.00027
Cl36 0.00132 0.00081 0.00051
Cl37 0.00043 0.00036 -0.00075
Cl38 0.00036 0.00016 -0.00126
Cl39 -0.01108 -0.00090 0.00838
Cl40 0.01040 0.00269 0.01487
Cl41 -0.00364 -0.00632 0.00006
Cl42 0.00431 -0.00377 -0.00064
Bi1 -0.00006 -0.00004 0.00278
Bi2 -0.00050 0.00114 -0.00309
Bi3 -0.00047 0.00316 -0.00398
Bi4 -0.00202 0.00141 -0.00264

Cl7 moved by -0.00010 -0.00062 -0.01499; energy -100600.696553
Al1 0.00027 0.00070 0.00026
Al2 0.00220 -0.01211 -0.05073
Al3 -0.00112 0.00062 -0.00014
Al4 0.00092 -0.00778 -0.01394
Al5 -0.00003 0.00052 0.00603
Al6 -0.00043 -0.00356 -0.00025
Al7 0.00005 0.00151 -0.00134
Al8 0.00037 0.00100 0.00099
Al9 -0.00408 -0.00217 0.00019
Al10 0.00589 -0.00059 0.00141
Cl1 -0.00094 -0.00001 -0.00195
Cl2 0.00051 0.00007 -0.00088
Cl3 -0.00045 -0.00040 0.00003
Cl4 -0.00048 -0.00069 -0.00022
Cl5 -0.00145 -0.00034 -0.00135
Cl6 0.00008 -0.00056 -0.00168
Cl7 -0.00270 0.01483 0.12013
Cl8 0.00005 -0.00002 0.00000
Cl9 -0.00059 -0.00009 0.00021
Cl10 0.00073 0.00016 0.00063
Cl11 -0.00307 -0.00064 -0.00116
Cl12 0.00137 -0.00068 -0.00162
Cl13 -0.00037 0.00073 -0.00248
Cl14 0.00003 0.00016 -0.00029
Cl15 0.00122 -0.00186 0.00013
Cl16 -0.00019 -0.00028 -0.00020
Cl17 0.00321 0.00860 -0.01057
Cl18 0.00098 0.00003 0.00007
Cl19 0.00015 -0.00108 0.00055
Cl20 -0.00113 0.00160 -0.00101
Cl21 0.00016 0.00126 0.00082
Cl22 0.00092 0.00086 0.00068
Cl23 0.00010 -0.00064 0.00000
Cl24 -0.00014 0.00013 -0.00083
Cl25 0.00089 0.00040 -0.00111
Cl26 0.00166 -0.02014 -0.00460
Cl27 -0.00048 -0.00089 -0.00044
Cl28 0.00047 -0.00003 -0.00037
Cl29 0.00089 -0.00014 0.00003
Cl30 0.00027 0.00090 0.00136
Cl31 0.00029 0.00032 -0.00084
Cl32 0.00010 -0.00002 -0.00113
Cl33 0.00014 0.00024 -0.00009
Cl34 -0.00544 0.01039 -0.01864
Cl35 0.00040 0.00008 -0.00040
Cl36 0.00075 0.00029 -0.00076
Cl37 0.00013 -0.00068 0.00032
Cl38 0.00015 -0.00051 0.00054
Cl39 0.01067 0.00026 -0.00800
Cl40 -0.00990 -0.00273 -0.01478
Cl41 0.00389 0.00706 -0.00012
Cl42 -0.00527 0.00438 0.00019
Bi1 -0.00029 -0.00014 -0.00163
Bi2 0.00039 0.00142 0.00378
Bi3 0.00065 0.00148 0.00238
Bi4 -0.00240 -0.00121 0.00282

Cl8 moved by 0.01500 0.00001 0.00000; energy -100600.697140
Al1 0.00759 0.00130 -0.00122
Al2 -0.00038 0.00029 -0.00005
Al3 -0.00108 0.00049 0.00159
Al4 0.00096 -0.00361 0.00077
Al5 0.00008 -0.00030 0.00079
Al6 0.00824 -0.00046 0.00039
Al7 -0.00116 0.00099 -0.00066
Al8 -0.00038 0.00015 0.00053
Al9 -0.00093 0.00165 -0.00010
Al10 -0.00016 -0.00026 -0.00091
Cl1 -0.00005 -0.00041 -0.00029
Cl2 0.00030 -0.00099 0.00054
Cl3 -0.00170 0.00061 -0.00096
Cl4 0.00010 -0.00039 0.00062
Cl5 -0.00051 0.00023 -0.00048
Cl6 0.00026 -0.00008 -0.00011
Cl7 0.00009 0.00008 0.00056
Cl8 -0.04387 0.00212 -0.00035
Cl9 0.00032 0.00020 0.00028
Cl10 0.00102 -0.00102 -0.00152
Cl11 0.00050 -0.00025 0.00018
Cl12 0.00076 -0.00003 0.00004
Cl13 -0.00016 0.00013 -0.00074
Cl14 0.00008 0.00012 -0.00015
Cl15 0.00174 -0.00231 0.00020
Cl16 -0.00068 -0.00022 0.00028
Cl17 0.00014 -0.00082 -0.00004
Cl18 0.00074 -0.00050 -0.00048
Cl19 0.00000 -0.00077 -0.00004
Cl20 -0.00037 0.00068 0.00039
Cl21 0.00545 0.01056 -0.00275
Cl22 0.00872 -0.00948 0.00449
Cl23 0.00924 -0.00149 -0.01044
Cl24 0.00954 0.00179 0.01467
Cl25 0.00021 -0.00028 0.00142
Cl26 0.00012 0.00037 -0.00067
Cl27 -0.00010 -0.00017 -0.00015
Cl28 0.00076 0.00037 0.00059
Cl29 0.00092 -0.00013 -0.00019
Cl30 -0.00176 0.00050 -0.00015
Cl31 -0.00341 -0.00011 -0.00003
Cl32 0.00003 0.00040 -0.00025
Cl33 0.00063 0.00011 0.00002
Cl34 -0.00039 0.00037 0.00041
Cl35 0.00045 -0.00016 -0.00016
Cl36 0.00118 0.00051 -0.00012
Cl37 0.00023 -0.00018 0.00005
Cl38 0.00027 -0.00019 -0.00029
Cl39 -0.00009 -0.00032 0.00016
Cl40 -0.00001 -0.00001 -0.00017
Cl41 -0.00069 0.00065 -0.00009
Cl42 0.00047 0.00092 -0.00011
Bi1 -0.00003 -0.00117 -0.00217
Bi2 -0.00043 -0.00161 0.00120
Bi3 -0.00078 0.00243 -0.00063
Bi4 -0.00204 -0.00027 -0.00368

Cl8 moved by -0.01500 -0.00001 0.00000; energy -100600.697138
Al1 -0.00742 0.00068 -0.00010
Al2 -0.00065 0.00085 -0.00033
Al3 -0.00039 0.00038 0.00184
Al4 -0.00029 0.00261 -0.00024
Al5 -0.00015 -0.00006 0.00001
Al6 -0.00909 -0.00075 0.00022
Al7 -0.00088 0.00063 -0.00046
Al8 -0.00035 -0.00014 0.00082
Al9 -0.00090 0.00062 0.00053
Al10 0.00085 -0.00002 -0.00027
Cl1 -0.00019 -0.00048 -0.00026
Cl2 0.00022 -0.00029 0.00039
Cl3 0.00063 -0.00117 0.00111
Cl4 -0.00054 -0.00026 0.00058
Cl5 -0.00054 0.00027 -0.00047
Cl6 0.00052 -0.00015 0.00020
Cl7 0.00012 -0.00014 0.00049
Cl8 0.04405 -0.00224 0.00023
Cl9 -0.00094 -0.00043 -0.00035
Cl10 -0.00090 -0.00002 0.00064
Cl11 -0.00020 0.00042 -0.00011
Cl12 0.00048 -0.00020 -0.00047
Cl13 -0.00007 0.00001 -0.00031
Cl14 0.00025 0.00033 -0.00132
Cl15 0.00014 -0.00229 0.00058
Cl16 0.00060 -0.00020 0.00070
Cl17 0.00033 -0.00067 -0.00010
Cl18 0.00023 -0.00046 -0.00064
Cl19 0.00038 -0.00073 -0.00012
Cl20 -0.00049 0.00087 0.00031
Cl21 -0.00511 -0.01007 0.00291
Cl22 -0.00834 0.00935 -0.00471
Cl23 -0.00914 -0.00018 0.01065
Cl24 -0.00943 -0.00147 -0.01494
Cl25 0.00034 -0.00010 -0.00194
Cl26 0.00017 -0.00046 0.00016
Cl27 0.00007 -0.00019 -0.00007
Cl28 0.00050 0.00038 0.00053
Cl29 0.00052 -0.00024 -0.00022
Cl30 0.00211 0.00012 0.00059
Cl31 0.00394 -0.00005 -0.00059
Cl32 0.00044 -0.00075 0.00054
Cl33 0.00032 0.00023 -0.00005
Cl34 -0.00066 -0.00024 -0.00030
Cl35 -0.00014 -0.00096 0.00003
Cl36 0.00089 0.00059 -0.00012
Cl37 0.00032 -0.00014 -0.00046
Cl38 0.00024 -0.00017 -0.00043
Cl39 -0.00011 -0.00033 0.00012
Cl40 0.00023 -0.00008 0.00001
Cl41 0.00101 0.00021 -0.00004
Cl42 -0.00152 -0.00025 -0.00042
Bi1 -0.00032 0.00097 0.00332
Bi2 0.00032 0.00416 -0.00052
Bi3 0.00096 0.00222 -0.00097
Bi4 -0.00240 0.00047 0.00388

Cl8 moved by 0.00364 0.01455 0.00000; energy -100600.696577
Al1 0.00205 0.02238 0.02179
Al2 -0.00052 -0.00028 -0.00016
Al3 -0.00047 0.00119 0.00146
Al4 0.00008 -0.00522 0.00133
Al5 -0.00018 -0.00096 0.00100
Al6 0.00331 0.05451 -0.00515
Al7 -0.00096 0.00018 -0.00112
Al8 -0.00044 -0.00055 0.00088
Al9 -0.00111 0.00104 -0.00027
Al10 -0.00026 -0.00196 -0.00139
Cl1 -0.00012 -0.00006 -0.00023
Cl2 0.00027 -0.00079 0.00034
Cl3 0.00268 0.00762 -0.01337
Cl4 0.00074 -0.00016 0.00098
Cl5 -0.00040 0.00058 -0.00060
Cl6 0.00035 -0.00002 -0.00023
Cl7 0.00014 0.00096 0.00057
Cl8 -0.00842 -0.11964 -0.00986
Cl9 0.00024 -0.00082 0.00046
Cl10 -0.00037 -0.00047 0.00003
Cl11 -0.00038 0.00149 -0.00017
Cl12 0.00130 0.00004 -0.00004
Cl13 -0.00007 0.00041 -0.00117
Cl14 0.00018 0.00033 -0.00149
Cl15 0.00117 -0.00254 0.00027
Cl16 -0.00008 -0.00113 0.00062
Cl17 0.00025 -0.00071 -0.00011
Cl18 0.00036 -0.00049 -0.00033
Cl19 0.00013 -0.00087 0.00025
Cl20 -0.00035 0.00081 0.00074
Cl21 0.00825 0.01144 -0.00359
Cl22 -0.00818 0.00482 -0.00424
Cl23 0.00193 -0.00316 -0.00208
Cl24 0.00246 -0.00160 0.00301
Cl25 0.00033 -0.00045 -0.00029
Cl26 0.00019 0.00088 -0.00086
Cl27 0.00008 0.00013 -0.00027
Cl28 0.00049 0.00045 0.00057
Cl29 0.00031 -0.00100 -0.00006
Cl30 -0.00111 0.00166 -0.00808
Cl31 -0.00094 0.02157 0.01805
Cl32 0.00033 0.00056 -0.00032
Cl33 0.00025 0.00105 -0.00009
Cl34 -0.00004 0.00054 0.00067
Cl35 0.00018 -0.00086 -0.00004
Cl36 0.00088 0.00058 -0.00006
Cl37 0.00030 -0.00025 -0.00050
Cl38 0.00019 0.00004 -0.00017
Cl39 -0.00002 -0.00004 0.00011
Cl40 0.00009 0.00008 -0.00025
Cl41 0.00043 0.00186 -0.00073
Cl42 0.00025 0.00132 0.00013
Bi1 0.00112 0.00242 0.00245
Bi2 -0.00491 -0.00021 0.00197
Bi3 0.00029 0.00244 -0.00082
Bi4 -0.00226 0.00084 0.00050

Cl8 moved by -0.00364 -0.01455 0.00000; energy -100600.696548
Al1 -0.00176 -0.02040 -0.02362
Al2 -0.00050 0.00142 -0.00023
Al3 -0.00100 -0.00033 0.00197
Al4 0.00058 0.00422 -0.00081
Al5 0.00011 0.00060 -0.00020
Al6 -0.00407 -0.06124 0.00731
Al7 -0.00108 0.00145 0.00001
Al8 -0.00030 0.00055 0.00047
Al9 -0.00071 0.00125 0.00068
Al10 0.00094 0.00166 0.00022
Cl1 -0.00013 -0.00082 -0.00033
Cl2 0.00024 -0.00050 0.00059
Cl3 -0.00375 -0.00810 0.01329
Cl4 -0.00117 -0.00049 0.00021
Cl5 -0.00064 -0.00007 -0.00035
Cl6 0.00044 -0.00021 0.00032
Cl7 0.00006 -0.00100 0.00050
Cl8 0.00856 0.12528 0.00885
Cl9 -0.00087 0.00057 -0.00054
Cl10 0.00052 -0.00059 -0.00095
Cl11 0.00066 -0.00132 0.00023
Cl12 -0.00005 -0.00028 -0.00041
Cl13 -0.00016 -0.00028 0.00011
Cl14 0.00015 0.00012 0.00003
Cl15 0.00072 -0.00205 0.00051
Cl16 0.00000 0.00071 0.00035
Cl17 0.00021 -0.00078 -0.00002
Cl18 0.00062 -0.00047 -0.00077
Cl19 0.00025 -0.00062 -0.00041
Cl20 -0.00051 0.00074 -0.00005
Cl21 -0.00805 -0.01098 0.00379
Cl22 0.00850 -0.00474 0.00398
Cl23 -0.00212 0.00151 0.00263
Cl24 -0.00208 0.00201 -0.00284
Cl25 0.00022 0.00006 -0.00017
Cl26 0.00010 -0.00096 0.00036
Cl27 -0.00012 -0.00049 0.00004
Cl28 0.00077 0.00030 0.00055
Cl29 0.00113 0.00062 -0.00035
Cl30 0.00144 -0.00103 0.00856
Cl31 0.00153 -0.02244 -0.01929
Cl32 0.00014 -0.00091 0.00061
Cl33 0.00069 -0.00070 0.00005
Cl34 -0.00101 -0.00041 -0.00056
Cl35 0.00015 -0.00024 -0.00009
Cl36 0.00119 0.00052 -0.00018
Cl37 0.00026 -0.00008 0.00009
Cl38 0.00032 -0.00040 -0.00055
Cl39 -0.00018 -0.00061 0.00017
Cl40 0.00012 -0.00018 0.00008
Cl41 -0.00011 -0.00101 0.00060
Cl42 -0.00129 -0.00065 -0.00066
Bi1 -0.00145 -0.00258 -0.00132
Bi2 0.00478 0.00282 -0.00127
Bi3 -0.00011 0.00219 -0.00078
Bi4 -0.00216 -0.00064 -0.00040

Cl8 moved by 0.00010 0.00062 0.01499; energy -100600.696549
Al1 -0.00127 0.01377 0.04879
Al2 -0.00066 0.00079 -0.00137
Al3 -0.00089 -0.00055 0.00264
Al4 0.00040 0.00176 0.00098
Al5 0.00008 0.00061 -0.00170
Al6 -0.00036 0.00604 0.01375
Al7 -0.00055 0.00076 0.00149
Al8 -0.00065 0.00069 -0.00171
Al9 -0.00114 0.00132 -0.00248
Al10 0.00043 -0.00012 0.00108
Cl1 -0.00015 -0.00037 -0.00067
Cl2 0.00030 -0.00116 0.00157
Cl3 -0.00314 -0.00965 0.01074
Cl4 -0.00087 -0.00070 -0.00041
Cl5 -0.00063 -0.00001 -0.00001
Cl6 0.00052 -0.00006 0.00079
Cl7 0.00007 0.00005 0.00051
Cl8 -0.00036 -0.01395 -0.12117
Cl9 0.00111 0.00023 0.00020
Cl10 -0.00146 0.00010 0.00155
Cl11 0.00023 -0.00008 -0.00021
Cl12 0.00014 -0.00041 -0.00110
Cl13 -0.00010 -0.00020 0.00026
Cl14 0.00025 -0.00014 0.00085
Cl15 0.00104 -0.00183 0.00079
Cl16 0.00029 0.00005 0.00202
Cl17 0.00011 -0.00067 0.00006
Cl18 0.00051 -0.00017 0.00040
Cl19 0.00019 -0.00043 -0.00108
Cl20 -0.00049 0.00112 -0.00016
Cl21 -0.00252 -0.00463 0.00017
Cl22 0.00500 -0.00438 -0.00002
Cl23 -0.01114 -0.00066 0.00914
Cl24 0.01393 0.00189 0.01557
Cl25 0.00019 -0.00035 0.00265
Cl26 0.00015 -0.00048 0.00017
Cl27 -0.00011 -0.00067 0.00039
Cl28 0.00090 0.00043 0.00120
Cl29 0.00210 0.00041 -0.00051
Cl30 0.00339 -0.01100 0.02235
Cl31 0.00024 0.01952 0.00438
Cl32 0.00022 -0.00110 0.00134
Cl33 0.00033 0.00003 -0.00033
Cl34 -0.00055 -0.00040 -0.00098
Cl35 0.00053 -0.00020 0.00000
Cl36 0.00114 0.00059 0.00070
Cl37 0.00040 -0.00093 0.00091
Cl38 0.00023 0.00011 -0.00103
Cl39 -0.00013 -0.00030 0.00050
Cl40 0.00018 -0.00009 0.00050
Cl41 0.00015 -0.00039 -0.00084
Cl42 -0.00095 -0.00018 -0.00099
Bi1 -0.00670 0.00005 -0.00297
Bi2 0.00330 0.00486 -0.00050
Bi3 -0.00028 0.00104 -0.00130
Bi4 -0.00293 0.00006 -0.00688

Cl8 moved by -0.00010 -0.00062 -0.01499; energy -100600.696521
Al1 0.00166 -0.01319 -0.05607
Al2 -0.00036 0.00035 0.00101
Al3 -0.00059 0.00141 0.00079
Al4 0.00028 -0.00280 -0.00046
Al5 -0.00015 -0.00097 0.00251
Al6 -0.00047 -0.00781 -0.01314
Al7 -0.00149 0.00085 -0.00262
Al8 -0.00009 -0.00068 0.00306
Al9 -0.00069 0.00095 0.00292
Al10 0.00025 -0.00017 -0.00228
Cl1 -0.00010 -0.00052 0.00012
Cl2 0.00021 -0.00012 -0.00065
Cl3 0.00210 0.00937 -0.01086
Cl4 0.00044 0.00005 0.00162
Cl5 -0.00041 0.00052 -0.00094
Cl6 0.00026 -0.00017 -0.00071
Cl7 0.00013 -0.00011 0.00054
Cl8 0.00051 0.01574 0.12678
Cl9 -0.00172 -0.00046 -0.00028
Cl10 0.00155 -0.00114 -0.00243
Cl11 0.00008 0.00023 0.00028
Cl12 0.00110 0.00018 0.00067
Cl13 -0.00013 0.00034 -0.00132
Cl14 0.00009 0.00059 -0.00233
Cl15 0.00084 -0.00277 -0.00002
Cl16 -0.00037 -0.00048 -0.00105
Cl17 0.00036 -0.00082 -0.00021
Cl18 0.00046 -0.00078 -0.00151
Cl19 0.00019 -0.00106 0.00092
Cl20 -0.00038 0.00042 0.00086
Cl21 0.00302 0.00542 -0.00010
Cl22 -0.00485 0.00454 -0.00035
Cl23 0.01129 -0.00099 -0.00882
Cl24 -0.01399 -0.00158 -0.01579
Cl25 0.00036 -0.00004 -0.00315
Cl26 0.00014 0.00039 -0.00070
Cl27 0.00007 0.00031 -0.00061
Cl28 0.00036 0.00031 -0.00008
Cl29 -0.00065 -0.00079 0.00010
Cl30 -0.00304 0.01124 -0.02129
Cl31 0.00029 -0.02009 -0.00507
Cl32 0.00025 0.00076 -0.00106
Cl33 0.00062 0.00032 0.00029
Cl34 -0.00050 0.00053 0.00110
Cl35 -0.00021 -0.00092 -0.00012
Cl36 0.00092 0.00051 -0.00094
Cl37 0.00016 0.00061 -0.00133
Cl38 0.00028 -0.00046 0.00030
Cl39 -0.00007 -0.00036 -0.00022
Cl40 0.00003 -0.00001 -0.00067
Cl41 0.00016 0.00125 0.00071
Cl42 -0.00008 0.00086 0.00046
Bi1 0.00631 -0.00022 0.00416
Bi2 -0.00343 -0.00231 0.00119
Bi3 0.00046 0.00361 -0.00031
Bi4 -0.00151 0.00015 0.00709

Cl9 moved by 0.01500 0.00001 0.00000; energy -100600.696696
Al1 -0.00029 0.00117 -0.00221
Al2 -0.00186 0.00212 -0.00004
Al3 0.05341 -0.00259 0.00150
Al4 -0.00054 0.00061 -0.00013
Al5 -0.00032 -0.00070 0.00138
Al6 -0.00283 -0.00196 -0.00092
Al7 -0.00020 -0.00218 0.00395
Al8 -0.00021 -0.00062 0.00442
Al9 -0.00784 0.00077 -0.00017
Al10 -0.00030 -0.00106 -0.00017
Cl1 -0.00009 -0.00031 -0.00054
Cl2 0.00149 -0.00073 0.00156
Cl3 -0.00069 -0.00046 0.00022
Cl4 -0.00080 -0.00002 -0.00038
Cl5 -0.00042 0.00100 -0.00136
Cl6 0.00068 -0.00019 -0.00006
Cl7 0.00115 -0.00174 0.00086
Cl8 0.00072 0.00046 0.00136
Cl9 -0.10384 0.01010 -0.00014
Cl10 0.00202 -0.00069 0.00003
Cl11 0.00085 0.00079 -0.00046
Cl12 -0.00057 -0.00005 -0.00086
Cl13 -0.00015 0.00024 -0.00091
Cl14 0.00057 0.00015 -0.00229
Cl15 0.00082 -0.00251 0.00045
Cl16 0.00026 -0.00032 0.00042
Cl17 0.00330 -0.00127 -0.00072
Cl18 0.01451 0.00238 0.00891
Cl19 0.00848 -0.00051 -0.01080
Cl20 -0.00042 0.00087 0.00005
Cl21 0.00091 0.00046 0.00014
Cl22 0.00120 0.00094 0.00190
Cl23 -0.00027 -0.00102 0.00042
Cl24 0.00082 0.00010 0.00025
Cl25 0.00082 -0.00063 0.00022
Cl26 0.00038 -0.00044 -0.00034
Cl27 0.00033 0.00006 -0.00055
Cl28 -0.00010 0.00032 -0.00015
Cl29 0.00698 -0.01863 0.00410
Cl30 -0.00074 0.00109 0.00030
Cl31 0.00055 -0.00007 0.00008
Cl32 0.00025 -0.00008 -0.00015
Cl33 0.00057 0.00093 -0.00078
Cl34 -0.00016 0.00013 0.00022
Cl35 0.00002 -0.00088 -0.00002
Cl36 0.00075 0.00064 -0.00062
Cl37 0.00129 0.00789 -0.00488
Cl38 0.00965 0.01243 -0.00667
Cl39 0.00116 -0.00008 0.00011
Cl40 0.00031 -0.00091 -0.00099
Cl41 0.00070 0.00064 0.00007
Cl42 0.00004 0.00030 -0.00023
Bi1 0.00850 -0.01090 0.00374
Bi2 0.00101 0.00145 0.00131
Bi3 0.00075 0.00252 0.00020
Bi4 -0.00263 0.00100 -0.00064

Cl9 moved by -0.01500 -0.00001 0.00000; energy -100600.696738
Al1 0.00048 0.00063 0.00059
Al2 0.00082 -0.00099 -0.00034
Al3 -0.04888 0.00338 0.00175
Al4 0.00121 -0.00160 0.00064
Al5 0.00023 0.00033 -0.00056
Al6 0.00195 0.00040 0.00152
Al7 -0.00183 0.00378 -0.00506
Al8 -0.00053 0.00063 -0.00299
Al9 0.00602 0.00150 0.00062
Al10 0.00098 0.00078 -0.00101
Cl1 -0.00016 -0.00058 -0.00001
Cl2 -0.00097 -0.00056 -0.00062
Cl3 -0.00037 -0.00005 -0.00010
Cl4 0.00037 -0.00063 0.00157
Cl5 -0.00062 -0.00048 0.00040
Cl6 0.00011 -0.00004 0.00015
Cl7 -0.00098 0.00173 0.00018
Cl8 -0.00055 -0.00037 -0.00143
Cl9 0.09677 -0.01054 0.00026
Cl10 -0.00187 -0.00037 -0.00094
Cl11 -0.00054 -0.00064 0.00053
Cl12 0.00181 -0.00019 0.00044
Cl13 -0.00008 -0.00011 -0.00015
Cl14 -0.00023 0.00029 0.00079
Cl15 0.00105 -0.00208 0.00033
Cl16 -0.00034 -0.00010 0.00054
Cl17 -0.00291 -0.00020 0.00062
Cl18 -0.01332 -0.00327 -0.00978
Cl19 -0.00797 -0.00100 0.01042
Cl20 -0.00045 0.00067 0.00064
Cl21 -0.00047 0.00023 -0.00003
Cl22 -0.00093 -0.00084 -0.00214
Cl23 0.00022 -0.00060 0.00002
Cl24 -0.00056 0.00025 -0.00023
Cl25 -0.00027 0.00024 -0.00072
Cl26 -0.00009 0.00035 -0.00017
Cl27 -0.00036 -0.00041 0.00032
Cl28 0.00135 0.00041 0.00125
Cl29 -0.00535 0.01796 -0.00446
Cl30 0.00109 -0.00056 0.00021
Cl31 -0.00001 -0.00028 -0.00082
Cl32 0.00022 -0.00026 0.00043
Cl33 0.00038 -0.00058 0.00075
Cl34 -0.00089 0.00000 -0.00011
Cl35 0.00029 -0.00023 -0.00011
Cl36 0.00132 0.00045 0.00038
Cl37 -0.00074 -0.00806 0.00438
Cl38 -0.00900 -0.01253 0.00585
Cl39 -0.00137 -0.00056 0.00016
Cl40 -0.00008 0.00079 0.00081
Cl41 -0.00039 0.00021 -0.00020
Cl42 -0.00108 0.00037 -0.00030
Bi1 -0.00900 0.01089 -0.00266
Bi2 -0.00113 0.00111 -0.00061
Bi3 -0.00056 0.00213 -0.00179
Bi4 -0.00178 -0.00078 0.00082

Cl9 moved by 0.00364 0.01455 0.00000; energy -100600.696776
Al1 0.00000 0.00175 -0.00095
Al2 0.00012 -0.00011 -0.00058
Al3 -0.00684 0.01291 0.00082
Al4 -0.00025 -0.00170 0.00017
Al5 -0.00161 -0.00181 -0.00052
Al6 -0.00326 -0.00081 -0.00148
Al7 -0.00194 0.00029 0.00543
Al8 -0.00111 -0.00033 0.00895
Al9 -0.00494 0.00122 0.00005
Al10 -0.00046 -0.00159 -0.00020
Cl1 -0.00011 -0.00015 -0.00073
Cl2 0.00097 -0.00081 0.00168
Cl3 -0.00073 -0.00055 0.00009
Cl4 -0.00029 -0.00035 -0.00016
Cl5 0.00052 0.00182 -0.00222
Cl6 0.00021 0.00012 0.00036
Cl7 -0.00057 0.00130 0.00052
Cl8 0.00054 -0.00061 0.00068
Cl9 -0.01473 -0.09086 0.01652
Cl10 0.00104 -0.00131 -0.00038
Cl11 0.00102 0.00065 -0.00067
Cl12 0.00016 0.00012 -0.00320
Cl13 -0.00003 0.00038 -0.00104
Cl14 0.00076 -0.00137 -0.00566
Cl15 0.00077 -0.00266 0.00040
Cl16 0.00014 -0.00039 0.00026
Cl17 0.00046 -0.00073 -0.00015
Cl18 0.01019 -0.00020 0.00526
Cl19 0.00213 -0.00260 -0.00297
Cl20 -0.00043 0.00108 -0.00024
Cl21 0.00048 0.00062 0.00025
Cl22 0.00263 0.00122 0.00444
Cl23 -0.00027 -0.00129 0.00033
Cl24 0.00042 0.00003 -0.00009
Cl25 0.00069 -0.00112 0.00010
Cl26 0.00014 0.00066 -0.00021
Cl27 0.00125 0.00093 -0.00067
Cl28 -0.00047 0.00015 -0.00104
Cl29 -0.00779 0.00112 -0.00089
Cl30 0.00281 -0.00099 0.00176
Cl31 0.00063 -0.00046 0.00015
Cl32 0.00036 0.00010 -0.00043
Cl33 0.00091 0.00134 -0.00103
Cl34 -0.00041 0.00030 0.00015
Cl35 -0.00012 -0.00097 -0.00004
Cl36 0.00077 0.00067 -0.00093
Cl37 0.00180 0.01762 -0.01070
Cl38 0.01587 0.01503 -0.00951
Cl39 0.00034 0.00026 0.00003
Cl40 -0.00063 0.00375 0.00367
Cl41 0.00092 0.00100 -0.00002
Cl42 -0.00034 0.00067 -0.00006
Bi1 -0.00118 0.04072 -0.00901
Bi2 0.00078 0.00201 0.00272
Bi3 0.00108 0.00265 0.00125
Bi4 -0.00241 0.00130 -0.00025

Cl9 moved by -0.00364 -0.01455 0.00000; energy -100600.696768
Al1 0.00020 0.00004 -0.00070
Al2 -0.00114 0.00127 0.00023
Al3 0.00579 -0.01203 0.00260
Al4 0.00094 0.00071 0.00034
Al5 0.00156 0.00147 0.00131
Al6 0.00244 -0.00079 0.00208
Al7 -0.00009 0.00142 -0.00656
Al8 0.00038 0.00033 -0.00773
Al9 0.00317 0.00106 0.00040
Al10 0.00114 0.00132 -0.00099
Cl1 -0.00013 -0.00074 0.00019
Cl2 -0.00047 -0.00047 -0.00077
Cl3 -0.00034 0.00004 0.00004
Cl4 -0.00013 -0.00031 0.00138
Cl5 -0.00158 -0.00134 0.00130
Cl6 0.00056 -0.00036 -0.00027
Cl7 0.00076 -0.00138 0.00053
Cl8 -0.00037 0.00073 -0.00072
Cl9 0.01379 0.09348 -0.01767
Cl10 -0.00091 0.00025 -0.00055
Cl11 -0.00071 -0.00051 0.00074
Cl12 0.00108 -0.00036 0.00275
Cl13 -0.00021 -0.00025 -0.00001
Cl14 -0.00044 0.00186 0.00428
Cl15 0.00112 -0.00192 0.00038
Cl16 -0.00022 -0.00003 0.00070
Cl17 0.00000 -0.00076 0.00001
Cl18 -0.00928 -0.00081 -0.00640
Cl19 -0.00187 0.00107 0.00294
Cl20 -0.00043 0.00046 0.00095
Cl21 -0.00004 0.00007 -0.00014
Cl22 -0.00243 -0.00116 -0.00479
Cl23 0.00021 -0.00033 0.00012
Cl24 -0.00016 0.00033 0.00012
Cl25 -0.00015 0.00075 -0.00060
Cl26 0.00014 -0.00075 -0.00030
Cl27 -0.00131 -0.00129 0.00046
Cl28 0.00175 0.00060 0.00218
Cl29 0.00934 -0.00139 0.00047
Cl30 -0.00249 0.00162 -0.00128
Cl31 -0.00010 0.00012 -0.00089
Cl32 0.00011 -0.00045 0.00072
Cl33 0.00004 -0.00100 0.00099
Cl34 -0.00064 -0.00018 -0.00004
Cl35 0.00044 -0.00013 -0.00009
Cl36 0.00130 0.00043 0.00070
Cl37 -0.00127 -0.01836 0.01049
Cl38 -0.01493 -0.01506 0.00861
Cl39 -0.00055 -0.00093 0.00025
Cl40 0.00080 -0.00373 -0.00374
Cl41 -0.00062 -0.00016 -0.00010
Cl42 -0.00069 0.00000 -0.00047
Bi1 0.00047 -0.04388 0.01108
Bi2 -0.00092 0.00056 -0.00206
Bi3 -0.00092 0.00199 -0.00289
Bi4 -0.00201 -0.00111 0.00044

Cl9 moved by 0.00010 0.00062 0.01499; energy -100600.697253
Al1 0.00010 0.00060 -0.00115
Al2 -0.00085 0.00076 0.00032
Al3 0.00338 -0.00020 0.01212
Al4 0.00042 -0.00032 0.00066
Al5 0.00042 0.00018 -0.00003
Al6 0.00001 -0.00096 0.00083
Al7 -0.00090 0.00378 -0.00232
Al8 -0.00036 -0.00031 -0.00132
Al9 -0.00372 0.00171 0.00117
Al10 0.00061 0.00046 -0.00081
Cl1 -0.00013 -0.00060 0.00005
Cl2 0.00078 -0.00076 0.00145
Cl3 -0.00042 -0.00022 0.00010
Cl4 0.00001 -0.00043 0.00133
Cl5 -0.00083 -0.00003 -0.00002
Cl6 0.00042 -0.00017 0.00007
Cl7 0.00036 -0.00042 0.00029
Cl8 0.00042 0.00046 0.00022
Cl9 -0.00070 0.01335 -0.02929
Cl10 0.00004 -0.00066 -0.00153
Cl11 -0.00021 -0.00054 0.00027
Cl12 0.00085 -0.00122 0.00266
Cl13 -0.00006 -0.00006 -0.00008
Cl14 0.00032 0.00010 -0.00205
Cl15 0.00091 -0.00232 0.00051
Cl16 0.00003 -0.00015 0.00077
Cl17 -0.00037 -0.00067 0.00023
Cl18 0.01204 0.00145 0.00427
Cl19 -0.00936 -0.00102 0.00826
Cl20 -0.00041 0.00074 0.00067
Cl21 0.00023 0.00033 -0.00005
Cl22 -0.00044 0.00090 -0.00336
Cl23 0.00012 -0.00078 0.00018
Cl24 0.00004 0.00027 0.00054
Cl25 0.00048 -0.00050 0.00011
Cl26 0.00018 -0.00006 -0.00052
Cl27 -0.00031 -0.00029 0.00013
Cl28 0.00093 0.00050 0.00108
Cl29 0.00228 -0.00093 -0.00288
Cl30 -0.00073 0.00079 -0.00012
Cl31 0.00008 -0.00005 -0.00051
Cl32 0.00024 -0.00032 0.00061
Cl33 0.00034 -0.00009 0.00017
Cl34 -0.00060 -0.00002 0.00001
Cl35 0.00014 -0.00065 0.00001
Cl36 0.00112 0.00063 0.00019
Cl37 -0.00005 -0.00433 0.00269
Cl38 -0.00355 -0.00463 -0.00040
Cl39 0.00041 -0.00004 0.00002
Cl40 -0.00059 0.00258 0.00132
Cl41 0.00011 0.00036 -0.00013
Cl42 -0.00061 0.00017 -0.00046
Bi1 0.00061 -0.01033 0.00838
Bi2 -0.00079 0.00112 -0.00158
Bi3 -0.00009 0.00236 -0.00184
Bi4 -0.00238 0.00049 -0.00122

Cl9 moved by -0.00010 -0.00062 -0.01499; energy -100600.697252
Al1 0.00010 0.00119 -0.00048
Al2 -0.00018 0.00038 -0.00070
Al3 -0.00516 0.00111 -0.00875
Al4 0.00027 -0.00068 -0.00014
Al5 -0.00049 -0.00054 0.00084
Al6 -0.00085 -0.00062 -0.00025
Al7 -0.00113 -0.00217 0.00118
Al8 -0.00038 0.00033 0.00271
Al9 0.00191 0.00057 -0.00073
Al10 0.00007 -0.00075 -0.00037
Cl1 -0.00012 -0.00029 -0.00061
Cl2 -0.00027 -0.00052 -0.00053
Cl3 -0.00064 -0.00029 0.00002
Cl4 -0.00044 -0.00021 -0.00013
Cl5 -0.00021 0.00054 -0.00094
Cl6 0.00036 -0.00006 0.00002
Cl7 -0.00016 0.00036 0.00077
Cl8 -0.00025 -0.00036 -0.00027
Cl9 0.00013 -0.01399 0.02959
Cl10 0.00010 -0.00040 0.00061
Cl11 0.00052 0.00069 -0.00020
Cl12 0.00039 0.00104 -0.00320
Cl13 -0.00017 0.00020 -0.00098
Cl14 0.00001 0.00031 0.00056
Cl15 0.00097 -0.00227 0.00027
Cl16 -0.00012 -0.00027 0.00019
Cl17 0.00081 -0.00081 -0.00036
Cl18 -0.01088 -0.00237 -0.00531
Cl19 0.00996 -0.00049 -0.00856
Cl20 -0.00045 0.00080 0.00003
Cl21 0.00021 0.00036 0.00017
Cl22 0.00066 -0.00083 0.00306
Cl23 -0.00018 -0.00084 0.00026
Cl24 0.00022 0.00009 -0.00052
Cl25 0.00007 0.00011 -0.00061
Cl26 0.00010 -0.00003 0.00001
Cl27 0.00028 -0.00007 -0.00036
Cl28 0.00033 0.00024 0.00003
Cl29 -0.00088 0.00065 0.00242
Cl30 0.00108 -0.00019 0.00063
Cl31 0.00045 -0.00030 -0.00023
Cl32 0.00023 -0.00002 -0.00033
Cl33 0.00061 0.00042 -0.00020
Cl34 -0.00045 0.00015 0.00010
Cl35 0.00017 -0.00046 -0.00014
Cl36 0.00095 0.00047 -0.00044
Cl37 0.00062 0.00407 -0.00315
Cl38 0.00403 0.00424 -0.00026
Cl39 -0.00062 -0.00062 0.00026
Cl40 0.00079 -0.00261 -0.00147
Cl41 0.00019 0.00048 0.00001
Cl42 -0.00043 0.00051 -0.00007
Bi1 -0.00106 0.01031 -0.00742
Bi2 0.00067 0.00144 0.00229
Bi3 0.00027 0.00228 0.00024
Bi4 -0.00203 -0.00029 0.00142

Cl10 moved by 0.01500 0.00001 0.00000; energy -100600.696575
Al1 -0.00029 0.00086 -0.00033
Al2 -0.00254 -0.00461 0.00016
Al3 0.04807 -0.00193 -0.00143
Al4 0.00066 -0.00185 0.00105
Al5 -0.00139 -0.00011 -0.00007
Al6 -0.00103 -0.00005 0.00072
Al7 0.00021 0.00220 -0.00436
Al8 -0.00046 0.00018 0.00104
Al9 0.01466 -0.00303 -0.01422
Al10 0.00116 -0.00032 -0.00060
Cl1 -0.00026 -0.00036 -0.00021
Cl2 -0.00072 -0.00055 0.00075
Cl3 -0.00025 -0.00010 0.00001
Cl4 -0.00012 -0.00053 0.00128
Cl5 -0.00023 -0.00009 -0.00044
Cl6 0.00099 0.00044 0.00059
Cl7 0.00092 0.00213 -0.00022
Cl8 0.00106 -0.00065 -0.00153
Cl9 0.00163 0.00040 -0.00010
Cl10 -0.11824 0.00355 0.01267
Cl11 -0.00093 0.00019 0.00014
Cl12 0.00132 -0.00004 0.00069
Cl13 0.00034 -0.00005 0.00001
Cl14 0.00019 0.00034 -0.00129
Cl15 0.00046 -0.00217 0.00035
Cl16 0.00003 -0.00017 0.00070
Cl17 0.01327 0.00574 0.01071
Cl18 0.01530 -0.00719 -0.02242
Cl19 0.00597 -0.00004 0.00940
Cl20 -0.00052 0.00079 0.00047
Cl21 0.00027 0.00014 0.00016
Cl22 0.00085 0.00010 -0.00006
Cl23 0.00042 -0.00079 0.00015
Cl24 0.00030 0.00021 0.00086
Cl25 -0.00147 -0.00167 0.00441
Cl26 0.00025 0.00045 -0.00036
Cl27 0.00039 -0.00016 -0.00010
Cl28 0.00044 0.00044 0.00062
Cl29 0.01497 0.01282 -0.00275
Cl30 0.00499 -0.00156 0.00077
Cl31 0.00035 -0.00040 -0.00037
Cl32 0.00040 -0.00029 0.00037
Cl33 -0.00012 -0.00016 0.00051
Cl34 -0.00076 0.00009 -0.00020
Cl35 -0.00018 -0.00079 0.00019
Cl36 0.00090 0.00048 -0.00022
Cl37 0.00047 0.00021 -0.00059
Cl38 0.00831 -0.00904 0.00506
Cl39 -0.00159 0.00382 0.00209
Cl40 0.00132 0.00054 0.00010
Cl41 0.00060 0.00060 -0.00024
Cl42 -0.00099 0.00040 -0.00037
Bi1 -0.00757 -0.00156 0.00111
Bi2 -0.00092 0.00114 -0.00091
Bi3 0.00066 0.00226 -0.00117
Bi4 -0.00158 -0.00023 -0.00254

Cl10 moved by -0.01500 -0.00001 0.00000; energy -100600.696544
Al1 0.00050 0.00093 -0.00129
Al2 0.00158 0.00573 -0.00053
Al3 -0.05518 0.00282 0.00455
Al4 0.00003 0.00086 -0.00054
Al5 0.00132 -0.00026 0.00088
Al6 0.00018 -0.00153 -0.00012
Al7 -0.00225 -0.00058 0.00325
Al8 -0.00028 -0.00017 0.00031
Al9 -0.01639 0.00529 0.01460
Al10 -0.00048 0.00003 -0.00058
Cl1 0.00001 -0.00052 -0.00035
Cl2 0.00123 -0.00074 0.00016
Cl3 -0.00081 -0.00041 0.00011
Cl4 -0.00031 -0.00012 -0.00009
Cl5 -0.00081 0.00060 -0.00051
Cl6 -0.00021 -0.00066 -0.00050
Cl7 -0.00069 -0.00214 0.00127
Cl8 -0.00086 0.00074 0.00144
Cl9 -0.00226 -0.00063 0.00002
Cl10 0.12424 -0.00464 -0.01360
Cl11 0.00124 -0.00005 -0.00006
Cl12 -0.00008 -0.00020 -0.00113
Cl13 -0.00057 0.00018 -0.00107
Cl14 0.00014 0.00011 -0.00017
Cl15 0.00143 -0.00242 0.00043
Cl16 -0.00012 -0.00025 0.00026
Cl17 -0.01257 -0.00710 -0.01056
Cl18 -0.01454 0.00638 0.02177
Cl19 -0.00567 -0.00147 -0.00970
Cl20 -0.00034 0.00075 0.00022
Cl21 0.00017 0.00055 -0.00005
Cl22 -0.00061 0.00001 -0.00022
Cl23 -0.00048 -0.00083 0.00029
Cl24 -0.00005 0.00015 -0.00086
Cl25 0.00200 0.00136 -0.00509
Cl26 0.00002 -0.00055 -0.00014
Cl27 -0.00043 -0.00020 -0.00013
Cl28 0.00083 0.00030 0.00050
Cl29 -0.01373 -0.01346 0.00239
Cl30 -0.00458 0.00210 -0.00026
Cl31 0.00019 0.00006 -0.00038
Cl32 0.00007 -0.00005 -0.00009
Cl33 0.00107 0.00051 -0.00055
Cl34 -0.00030 0.00004 0.00031
Cl35 0.00050 -0.00031 -0.00032
Cl36 0.00117 0.00062 -0.00002
Cl37 0.00008 -0.00054 0.00018
Cl38 -0.00794 0.00888 -0.00585
Cl39 0.00131 -0.00461 -0.00188
Cl40 -0.00110 -0.00064 -0.00027
Cl41 -0.00030 0.00024 0.00011
Cl42 -0.00005 0.00027 -0.00016
Bi1 0.00721 0.00136 0.00001
Bi2 0.00081 0.00142 0.00160
Bi3 -0.00049 0.00238 -0.00042
Bi4 -0.00284 0.00043 0.00280

Cl10 moved by 0.00364 0.01455 0.00000; energy -100600.697046
Al1 0.00035 0.00098 -0.00102
Al2 -0.00447 -0.00098 0.00070
Al3 0.00791 0.00796 0.00329
Al4 0.00034 -0.00148 0.00116
Al5 -0.00077 -0.00049 -0.00001
Al6 -0.00066 -0.00119 -0.00006
Al7 -0.00146 0.00315 0.00019
Al8 -0.00026 -0.00055 0.00093
Al9 0.00180 0.01142 0.00918
Al10 0.00031 0.00002 -0.00060
Cl1 -0.00013 -0.00040 -0.00021
Cl2 0.00009 -0.00130 0.00150
Cl3 -0.00058 -0.00038 0.00011
Cl4 -0.00007 -0.00050 0.00102
Cl5 -0.00048 0.00034 -0.00054
Cl6 0.00115 0.00012 0.00053
Cl7 0.00118 0.00113 -0.00036
Cl8 -0.00016 0.00006 0.00022
Cl9 0.00001 -0.00073 -0.00015
Cl10 -0.02524 -0.05129 -0.01730
Cl11 0.00011 0.00075 -0.00183
Cl12 0.00080 -0.00034 -0.00020
Cl13 0.00005 0.00000 -0.00008
Cl14 0.00010 0.00049 -0.00144
Cl15 0.00108 -0.00222 0.00045
Cl16 -0.00003 -0.00020 0.00059
Cl17 0.00628 0.00029 0.00428
Cl18 -0.00281 -0.00447 -0.00048
Cl19 0.00432 -0.00212 0.00515
Cl20 -0.00041 0.00089 0.00049
Cl21 0.00030 0.00154 0.00035
Cl22 0.00039 0.00016 -0.00001
Cl23 -0.00001 -0.00098 0.00032
Cl24 -0.00013 0.00019 -0.00049
Cl25 -0.00048 0.00117 -0.00795
Cl26 0.00055 0.00059 -0.00087
Cl27 0.00018 0.00007 -0.00013
Cl28 0.00050 0.00060 0.00085
Cl29 0.01766 0.01191 -0.00313
Cl30 0.00106 0.00156 0.00061
Cl31 0.00028 -0.00012 -0.00029
Cl32 0.00035 -0.00026 0.00046
Cl33 0.00061 0.00017 -0.00010
Cl34 -0.00059 0.00013 -0.00001
Cl35 0.00019 -0.00065 -0.00011
Cl36 0.00101 0.00065 -0.00009
Cl37 0.00034 0.00037 -0.00057
Cl38 -0.00584 0.00338 -0.00349
Cl39 0.00356 0.01486 0.00942
Cl40 0.00051 0.00017 -0.00007
Cl41 0.00030 0.00080 -0.00023
Cl42 -0.00061 0.00021 -0.00038
Bi1 -0.00570 -0.00044 0.00130
Bi2 -0.00039 0.00165 -0.00041
Bi3 0.00000 0.00203 -0.00130
Bi4 -0.00237 0.00123 0.00083

Cl10 moved by -0.00364 -0.01455 0.00000; energy -100600.697061
Al1 -0.00015 0.00081 -0.00060
Al2 0.00342 0.00213 -0.00105
Al3 -0.00940 -0.00700 0.00001
Al4 0.00035 0.00049 -0.00065
Al5 0.00069 0.00013 0.00082
Al6 -0.00019 -0.00038 0.00065
Al7 -0.00058 -0.00155 -0.00134
Al8 -0.00047 0.00057 0.00042
Al9 -0.00355 -0.00928 -0.00855
Al10 0.00038 -0.00029 -0.00059
Cl1 -0.00012 -0.00049 -0.00034
Cl2 0.00042 0.00001 -0.00059
Cl3 -0.00049 -0.00013 0.00001
Cl4 -0.00036 -0.00015 0.00018
Cl5 -0.00056 0.00016 -0.00040
Cl6 -0.00036 -0.00035 -0.00044
Cl7 -0.00093 -0.00116 0.00141
Cl8 0.00034 0.00004 -0.00026
Cl9 -0.00063 0.00051 0.00007
Cl10 0.02550 0.05017 0.01611
Cl11 0.00019 -0.00060 0.00187
Cl12 0.00044 0.00010 -0.00024
Cl13 -0.00028 0.00013 -0.00098
Cl14 0.00023 -0.00004 -0.00002
Cl15 0.00080 -0.00236 0.00033
Cl16 -0.00006 -0.00022 0.00037
Cl17 -0.00577 -0.00179 -0.00437
Cl18 0.00396 0.00345 -0.00080
Cl19 -0.00397 0.00067 -0.00533
Cl20 -0.00045 0.00064 0.00020
Cl21 0.00014 -0.00090 -0.00025
Cl22 -0.00015 -0.00005 -0.00027
Cl23 -0.00004 -0.00064 0.00012
Cl24 0.00039 0.00017 0.00051
Cl25 0.00104 -0.00153 0.00747
Cl26 -0.00026 -0.00068 0.00035
Cl27 -0.00022 -0.00043 -0.00010
Cl28 0.00076 0.00014 0.00027
Cl29 -0.01666 -0.01258 0.00280
Cl30 -0.00072 -0.00096 -0.00012
Cl31 0.00026 -0.00023 -0.00045
Cl32 0.00012 -0.00008 -0.00018
Cl33 0.00034 0.00016 0.00007
Cl34 -0.00047 -0.00001 0.00012
Cl35 0.00013 -0.00046 -0.00002
Cl36 0.00105 0.00045 -0.00015
Cl37 0.00022 -0.00069 0.00016
Cl38 0.00629 -0.00373 0.00276
Cl39 -0.00371 -0.01509 -0.00885
Cl40 -0.00029 -0.00027 -0.00011
Cl41 0.00001 0.00004 0.00010
Cl42 -0.00043 0.00046 -0.00015
Bi1 0.00539 0.00023 -0.00017
Bi2 0.00026 0.00090 0.00111
Bi3 0.00017 0.00261 -0.00031
Bi4 -0.00204 -0.00104 -0.00061

Cl10 moved by 0.00010 0.00062 0.01499; energy -100600.696536
Al1 -0.00074 0.00076 -0.00273
Al2 -0.00305 -0.00162 0.00179
Al3 -0.01551 0.00282 0.01743
Al4 0.00017 -0.00176 0.00183
Al5 -0.00019 -0.00045 -0.00035
Al6 0.00047 -0.00137 0.00002
Al7 -0.00199 0.00506 -0.00391
Al8 -0.00054 -0.00060 0.00114
Al9 -0.00367 0.01629 0.05627
Al10 0.00079 0.00190 -0.00134
Cl1 -0.00011 -0.00113 0.00086
Cl2 0.00033 -0.00065 0.00212
Cl3 -0.00032 -0.00022 0.00027
Cl4 0.00018 -0.00049 0.00205
Cl5 -0.00059 0.00061 -0.00055
Cl6 0.00091 0.00014 0.00036
Cl7 0.00026 -0.00003 -0.00060
Cl8 -0.00098 0.00082 0.00194
Cl9 0.00018 -0.00018 -0.00112
Cl10 0.01263 -0.02416 -0.12400
Cl11 -0.00006 -0.00362 0.00347
Cl12 0.00157 -0.00028 0.00099
Cl13 0.00004 0.00013 0.00079
Cl14 0.00022 0.00020 -0.00145
Cl15 0.00026 -0.00282 0.00073
Cl16 0.00037 -0.00015 0.00132
Cl17 0.00911 0.00245 0.00459
Cl18 -0.02218 0.00476 0.01243
Cl19 0.01215 -0.00077 0.01321
Cl20 -0.00042 0.00068 0.00106
Cl21 0.00007 0.00162 -0.00008
Cl22 0.00005 -0.00001 -0.00045
Cl23 0.00008 -0.00096 0.00068
Cl24 0.00086 0.00022 0.00233
Cl25 0.00141 -0.00834 0.01842
Cl26 0.00055 0.00065 -0.00133
Cl27 0.00011 -0.00004 -0.00007
Cl28 0.00053 0.00060 0.00097
Cl29 0.00192 0.00039 -0.00261
Cl30 0.00044 0.00002 -0.00001
Cl31 0.00026 -0.00014 0.00015
Cl32 0.00035 -0.00041 0.00089
Cl33 0.00053 -0.00031 0.00025
Cl34 -0.00063 0.00017 0.00013
Cl35 -0.00044 -0.00132 0.00056
Cl36 0.00093 0.00067 0.00011
Cl37 0.00036 0.00032 -0.00086
Cl38 0.00487 -0.00504 -0.00017
Cl39 0.00282 0.00989 0.00383
Cl40 0.00029 0.00022 -0.00026
Cl41 0.00010 0.00065 -0.00021
Cl42 -0.00069 0.00020 -0.00059
Bi1 -0.00143 -0.00038 0.00235
Bi2 -0.00120 0.00151 -0.00286
Bi3 0.00073 0.00334 -0.00271
Bi4 -0.00219 0.00016 -0.00710

Cl10 moved by -0.00010 -0.00062 -0.01499; energy -100600.696578
Al1 0.00093 0.00104 0.00110
Al2 0.00203 0.00276 -0.00216
Al3 0.01408 -0.00195 -0.01412
Al4 0.00051 0.00077 -0.00133
Al5 0.00011 0.00009 0.00117
Al6 -0.00133 -0.00021 0.00055
Al7 -0.00004 -0.00347 0.00275
Al8 -0.00020 0.00061 0.00023
Al9 0.00214 -0.01223 -0.05057
Al10 -0.00010 -0.00221 0.00014
Cl1 -0.00013 0.00025 -0.00143
Cl2 0.00017 -0.00063 -0.00121
Cl3 -0.00075 -0.00029 -0.00014
Cl4 -0.00061 -0.00016 -0.00085
Cl5 -0.00046 -0.00011 -0.00040
Cl6 -0.00012 -0.00037 -0.00028
Cl7 -0.00006 -0.00004 0.00165
Cl8 0.00121 -0.00074 -0.00202
Cl9 -0.00080 -0.00006 0.00104
Cl10 -0.01249 0.02124 0.11770
Cl11 0.00036 0.00389 -0.00353
Cl12 -0.00033 0.00004 -0.00142
Cl13 -0.00027 0.00000 -0.00186
Cl14 0.00011 0.00025 -0.00003
Cl15 0.00162 -0.00176 0.00004
Cl16 -0.00045 -0.00026 -0.00036
Cl17 -0.00851 -0.00390 -0.00466
Cl18 0.02271 -0.00562 -0.01340
Cl19 -0.01208 -0.00075 -0.01361
Cl20 -0.00045 0.00086 -0.00037
Cl21 0.00038 -0.00096 0.00019
Cl22 0.00019 0.00012 0.00018
Cl23 -0.00014 -0.00066 -0.00024
Cl24 -0.00059 0.00014 -0.00229
Cl25 -0.00082 0.00771 -0.01849
Cl26 -0.00027 -0.00073 0.00082
Cl27 -0.00015 -0.00032 -0.00016
Cl28 0.00073 0.00014 0.00014
Cl29 -0.00030 -0.00063 0.00216
Cl30 -0.00007 0.00060 0.00052
Cl31 0.00028 -0.00021 -0.00089
Cl32 0.00012 0.00007 -0.00061
Cl33 0.00041 0.00065 -0.00028
Cl34 -0.00042 -0.00004 -0.00002
Cl35 0.00076 0.00020 -0.00068
Cl36 0.00114 0.00042 -0.00036
Cl37 0.00020 -0.00064 0.00043
Cl38 -0.00430 0.00463 -0.00046
Cl39 -0.00302 -0.01044 -0.00356
Cl40 -0.00008 -0.00032 0.00009
Cl41 0.00021 0.00019 0.00009
Cl42 -0.00035 0.00047 0.00007
Bi1 0.00099 0.00018 -0.00122
Bi2 0.00108 0.00105 0.00355
Bi3 -0.00054 0.00130 0.00112
Bi4 -0.00223 0.00001 0.00727

Cl11 moved by 0.01500 0.00001 0.00000; energy -100600.696578
Al1 -0.00038 0.00146 -0.00059
Al2 -0.00047 0.00067 -0.00223
Al3 0.00041 -0.00263 0.00482
Al4 -0.00158 -0.00290 -0.00430
Al5 -0.00035 0.00005 0.00012
Al6 -0.00169 -0.00075 0.00006
Al7 0.04714 -0.00270 0.00111
Al8 -0.00012 0.00003 0.00079
Al9 -0.00014 0.00131 0.00016
Al10 0.01620 -0.01480 0.00360
Cl1 -0.00228 0.00303 -0.00389
Cl2 0.00016 -0.00052 0.00040
Cl3 0.00483 -0.00110 -0.00247
Cl4 0.01269 0.00402 0.01357
Cl5 -0.00043 0.00010 -0.00041
Cl6 0.00059 -0.00018 0.00014
Cl7 0.00170 0.00071 0.00372
Cl8 0.00044 -0.00058 0.00008
Cl9 0.00038 0.00059 -0.00044
Cl10 -0.00101 -0.00029 -0.00067
Cl11 -0.11801 0.01320 -0.00641
Cl12 0.00251 0.00017 0.00052
Cl13 -0.00004 -0.00011 -0.00001
Cl14 0.00018 0.00027 -0.00092
Cl15 0.00097 -0.00091 0.00030
Cl16 -0.00003 -0.00031 0.00040
Cl17 0.00014 -0.00098 0.00012
Cl18 -0.00014 -0.00018 -0.00113
Cl19 0.00574 0.00705 -0.00333
Cl20 -0.00147 0.00108 0.00020
Cl21 0.00077 0.00111 0.00036
Cl22 0.00055 -0.00007 -0.00035
Cl23 0.00054 -0.00060 0.00013
Cl24 0.00006 0.00008 -0.00027
Cl25 0.00018 -0.00013 -0.00035
Cl26 0.00023 0.00015 0.00019
Cl27 0.00012 -0.00021 -0.00008
Cl28 0.00030 0.00041 0.00029
Cl29 0.00075 0.00040 -0.00072
Cl30 0.00057 0.00039 0.00045
Cl31 0.00046 -0.00014 -0.00056
Cl32 0.00035 -0.00054 0.00038
Cl33 0.01502 -0.02138 0.00544
Cl34 0.01201 0.01248 0.00031
Cl35 0.00007 -0.00030 -0.00014
Cl36 0.00059 0.00050 0.00000
Cl37 0.00026 0.00005 -0.00039
Cl38 0.01011 0.00020 -0.01170
Cl39 -0.00044 -0.00059 0.00030
Cl40 0.00063 -0.00006 0.00039
Cl41 0.00130 0.00090 0.00037
Cl42 -0.00222 0.00382 0.00222
Bi1 -0.00068 -0.00097 0.00115
Bi2 -0.00691 0.00043 -0.00100
Bi3 0.00132 -0.00025 -0.00019
Bi4 -0.00190 -0.00046 0.00044

Cl11 moved by -0.01500 -0.00001 0.00000; energy -100600.696544
Al1 0.00057 0.00034 -0.00105
Al2 -0.00054 0.00047 0.00184
Al3 -0.00189 0.00351 -0.00140
Al4 0.00232 0.00189 0.00480
Al5 0.00028 -0.00042 0.00069
Al6 0.00084 -0.00083 0.00051
Al7 -0.05477 0.00403 -0.00241
Al8 -0.00063 -0.00002 0.00056
Al9 -0.00169 0.00096 0.00027
Al10 -0.01541 0.01446 -0.00478
Cl1 0.00202 -0.00403 0.00349
Cl2 0.00035 -0.00076 0.00052
Cl3 -0.00580 0.00055 0.00251
Cl4 -0.01327 -0.00474 -0.01261
Cl5 -0.00061 0.00041 -0.00053
Cl6 0.00019 -0.00005 -0.00005
Cl7 -0.00144 -0.00074 -0.00259
Cl8 -0.00026 0.00067 -0.00011
Cl9 -0.00102 -0.00084 0.00036
Cl10 0.00116 -0.00075 -0.00026
Cl11 0.12409 -0.01306 0.00673
Cl12 -0.00126 -0.00040 -0.00096
Cl13 -0.00019 0.00024 -0.00105
Cl14 0.00015 0.00018 -0.00054
Cl15 0.00090 -0.00370 0.00049
Cl16 -0.00006 -0.00011 0.00055
Cl17 0.00032 -0.00051 -0.00026
Cl18 0.00111 -0.00078 0.00002
Cl19 -0.00543 -0.00866 0.00321
Cl20 0.00061 0.00044 0.00050
Cl21 -0.00033 -0.00042 -0.00024
Cl22 -0.00031 0.00017 0.00007
Cl23 -0.00060 -0.00102 0.00032
Cl24 0.00020 0.00028 0.00029
Cl25 0.00037 -0.00026 -0.00015
Cl26 0.00005 -0.00023 -0.00071
Cl27 -0.00016 -0.00015 -0.00014
Cl28 0.00096 0.00033 0.00083
Cl29 0.00070 -0.00078 0.00030
Cl30 -0.00022 0.00022 0.00005
Cl31 0.00007 -0.00021 -0.00018
Cl32 0.00012 0.00020 -0.00010
Cl33 -0.01427 0.02218 -0.00559
Cl34 -0.01284 -0.01205 -0.00023
Cl35 0.00024 -0.00082 0.00001
Cl36 0.00149 0.00060 -0.00024
Cl37 0.00030 -0.00037 -0.00003
Cl38 -0.00978 -0.00052 0.01123
Cl39 0.00023 -0.00006 -0.00003
Cl40 -0.00042 -0.00004 -0.00055
Cl41 -0.00099 -0.00005 -0.00050
Cl42 0.00112 -0.00328 -0.00283
Bi1 0.00032 0.00079 -0.00002
Bi2 0.00678 0.00212 0.00167
Bi3 -0.00115 0.00496 -0.00144
Bi4 -0.00251 0.00067 -0.00025

Cl11 moved by 0.00364 0.01455 0.00000; energy -100600.696598
Al1 0.00081 -0.00058 -0.00079
Al2 -0.00048 0.00165 -0.00091
Al3 -0.00183 -0.00028 0.00715
Al4 -0.00388 -0.00081 -0.00316
Al5 -0.00024 0.00038 0.00027
Al6 -0.00108 -0.00242 0.00008
Al7 -0.00323 0.01503 -0.00283
Al8 0.00021 0.00018 0.00128
Al9 -0.00032 0.00228 0.00194
Al10 0.00132 0.05212 -0.01091
Cl1 -0.00035 0.00727 -0.01239
Cl2 0.00022 -0.00059 0.00031
Cl3 0.00048 -0.00016 -0.00016
Cl4 0.00957 0.00051 0.00949
Cl5 -0.00061 -0.00009 -0.00044
Cl6 0.00053 -0.00029 0.00005
Cl7 0.00109 -0.00081 0.00203
Cl8 -0.00014 0.00139 -0.00021
Cl9 0.00055 0.00046 -0.00076
Cl10 -0.00007 0.00017 -0.00415
Cl11 -0.01624 -0.11667 0.01770
Cl12 0.00139 -0.00102 -0.00007
Cl13 -0.00012 -0.00025 -0.00005
Cl14 0.00011 0.00047 -0.00090
Cl15 0.00140 -0.00045 0.00012
Cl16 -0.00004 -0.00006 0.00070
Cl17 0.00000 -0.00113 -0.00006
Cl18 0.00055 -0.00051 -0.00108
Cl19 0.01207 0.01069 -0.00620
Cl20 -0.00069 0.00245 -0.00073
Cl21 0.00108 0.00142 0.00010
Cl22 0.00013 0.00034 0.00015
Cl23 0.00018 -0.00034 0.00012
Cl24 -0.00025 0.00233 0.00182
Cl25 0.00018 0.00008 -0.00055
Cl26 0.00064 -0.00046 0.00060
Cl27 -0.00004 -0.00030 -0.00013
Cl28 0.00023 0.00035 -0.00015
Cl29 0.00116 0.00111 -0.00111
Cl30 0.00043 0.00055 0.00050
Cl31 0.00032 0.00085 -0.00054
Cl32 0.00036 -0.00080 0.00037
Cl33 -0.01751 0.00787 -0.00311
Cl34 0.01131 0.00876 -0.00002
Cl35 0.00066 0.00033 -0.00024
Cl36 0.00071 0.00044 -0.00051
Cl37 0.00019 0.00020 -0.00037
Cl38 0.00304 -0.00253 -0.00371
Cl39 -0.00043 -0.00094 0.00015
Cl40 0.00038 -0.00023 0.00003
Cl41 0.00068 0.00083 0.00033
Cl42 0.00278 0.01485 0.00970
Bi1 -0.00095 -0.00186 0.00068
Bi2 -0.00409 0.00155 -0.00019
Bi3 0.00058 -0.00234 0.00167
Bi4 -0.00276 -0.00101 -0.00091

Cl11 moved by -0.00364 -0.01455 0.00000; energy -100600.696620
Al1 -0.00062 0.00237 -0.00085
Al2 -0.00055 -0.00050 0.00054
Al3 0.00036 0.00107 -0.00375
Al4 0.00453 -0.00017 0.00366
Al5 0.00017 -0.00074 0.00054
Al6 0.00022 0.00083 0.00050
Al7 0.00084 -0.01342 0.00169
Al8 -0.00094 -0.00017 0.00007
Al9 -0.00150 -0.00002 -0.00151
Al10 -0.00050 -0.04718 0.00830
Cl1 0.00009 -0.00813 0.01170
Cl2 0.00029 -0.00069 0.00061
Cl3 -0.00156 -0.00034 0.00030
Cl4 -0.00998 -0.00110 -0.00829
Cl5 -0.00043 0.00060 -0.00050
Cl6 0.00025 0.00006 0.00004
Cl7 -0.00088 0.00074 -0.00096
Cl8 0.00034 -0.00129 0.00017
Cl9 -0.00118 -0.00069 0.00067
Cl10 0.00022 -0.00123 0.00329
Cl11 0.01685 0.11145 -0.01629
Cl12 -0.00014 0.00078 -0.00036
Cl13 -0.00011 0.00039 -0.00101
Cl14 0.00022 -0.00002 -0.00056
Cl15 0.00048 -0.00414 0.00066
Cl16 -0.00004 -0.00035 0.00026
Cl17 0.00047 -0.00036 -0.00007
Cl18 0.00042 -0.00045 -0.00004
Cl19 -0.01204 -0.01247 0.00618
Cl20 -0.00019 -0.00092 0.00142
Cl21 -0.00064 -0.00073 0.00001
Cl22 0.00010 -0.00024 -0.00043
Cl23 -0.00024 -0.00127 0.00032
Cl24 0.00052 -0.00207 -0.00187
Cl25 0.00037 -0.00047 0.00005
Cl26 -0.00035 0.00036 -0.00111
Cl27 0.00000 -0.00006 -0.00010
Cl28 0.00103 0.00039 0.00126
Cl29 0.00028 -0.00148 0.00070
Cl30 -0.00008 0.00006 0.00000
Cl31 0.00022 -0.00119 -0.00020
Cl32 0.00011 0.00045 -0.00009
Cl33 0.01829 -0.00759 0.00306
Cl34 -0.01207 -0.00843 0.00011
Cl35 -0.00035 -0.00144 0.00011
Cl36 0.00135 0.00065 0.00027
Cl37 0.00037 -0.00052 -0.00005
Cl38 -0.00242 0.00221 0.00288
Cl39 0.00022 0.00029 0.00013
Cl40 -0.00017 0.00013 -0.00020
Cl41 -0.00037 0.00002 -0.00046
Cl42 -0.00378 -0.01381 -0.00995
Bi1 0.00060 0.00167 0.00045
Bi2 0.00395 0.00100 0.00086
Bi3 -0.00039 0.00698 -0.00328
Bi4 -0.00165 0.00120 0.00111

Cl11 moved by 0.00010 0.00062 0.01499; energy -100600.697071
Al1 -0.00047 0.00071 -0.00014
Al2 -0.00059 0.00069 -0.00092
Al3 -0.00089 0.00268 0.00038
Al4 -0.00165 -0.00011 0.00088
Al5 -0.00016 -0.00010 -0.00048
Al6 -0.00069 -0.00066 0.00070
Al7 0.00523 -0.00064 0.00805
Al8 -0.00074 0.00012 -0.00039
Al9 -0.00131 0.00104 -0.00108
Al10 0.00131 -0.01099 0.01011
Cl1 -0.00017 -0.01223 0.01285
Cl2 0.00025 -0.00074 0.00100
Cl3 -0.00088 0.00065 0.00086
Cl4 0.01222 0.00304 0.00934
Cl5 -0.00044 0.00020 -0.00030
Cl6 0.00041 -0.00006 0.00045
Cl7 0.00156 0.00028 0.00175
Cl8 0.00022 -0.00014 -0.00027
Cl9 -0.00078 -0.00070 0.00019
Cl10 0.00017 -0.00247 0.00302
Cl11 -0.00671 0.01431 -0.05364
Cl12 0.00044 -0.00020 -0.00104
Cl13 -0.00014 -0.00006 -0.00019
Cl14 0.00019 0.00012 -0.00033
Cl15 0.00026 -0.00354 0.00080
Cl16 -0.00013 -0.00022 0.00033
Cl17 0.00026 -0.00076 0.00006
Cl18 0.00072 -0.00052 -0.00003
Cl19 -0.00208 -0.00335 -0.00029
Cl20 -0.00053 0.00055 -0.00039
Cl21 0.00059 0.00042 -0.00005
Cl22 0.00006 -0.00003 -0.00026
Cl23 0.00010 -0.00050 0.00001
Cl24 0.00019 0.00110 0.00012
Cl25 0.00031 -0.00036 0.00021
Cl26 0.00029 -0.00018 0.00004
Cl27 0.00000 -0.00020 0.00008
Cl28 0.00094 0.00029 0.00101
Cl29 0.00056 -0.00022 -0.00008
Cl30 0.00012 0.00031 0.00023
Cl31 0.00034 -0.00023 -0.00068
Cl32 0.00025 -0.00036 0.00040
Cl33 0.00481 -0.00359 -0.00299
Cl34 -0.00152 -0.00099 -0.00142
Cl35 -0.00012 -0.00104 0.00007
Cl36 0.00140 0.00069 0.00020
Cl37 0.00029 -0.00034 0.00030
Cl38 -0.01037 -0.00011 0.00803
Cl39 0.00002 -0.00042 0.00010
Cl40 0.00012 -0.00002 0.00036
Cl41 0.00018 0.00036 -0.00018
Cl42 0.00152 0.00989 0.00368
Bi1 0.00034 0.00046 -0.00003
Bi2 -0.00336 0.00132 0.00115
Bi3 -0.00069 0.00643 -0.00144
Bi4 -0.00129 0.00045 -0.00015

Cl11 moved by -0.00010 -0.00062 -0.01499; energy -100600.697071
Al1 0.00066 0.00109 -0.00148
Al2 -0.00043 0.00045 0.00055
Al3 -0.00059 -0.00182 0.00304
Al4 0.00234 -0.00087 -0.00037
Al5 0.00009 -0.00026 0.00128
Al6 -0.00017 -0.00091 -0.00012
Al7 -0.00696 0.00217 -0.00905
Al8 0.00001 -0.00010 0.00174
Al9 -0.00052 0.00122 0.00151
Al10 -0.00052 0.01061 -0.01107
Cl1 -0.00006 0.01165 -0.01374
Cl2 0.00027 -0.00054 -0.00008
Cl3 -0.00014 -0.00119 -0.00076
Cl4 -0.01291 -0.00376 -0.00829
Cl5 -0.00060 0.00030 -0.00065
Cl6 0.00037 -0.00017 -0.00036
Cl7 -0.00131 -0.00033 -0.00067
Cl8 -0.00004 0.00023 0.00023
Cl9 0.00014 0.00046 -0.00028
Cl10 -0.00003 0.00133 -0.00382
Cl11 0.00685 -0.01410 0.05356
Cl12 0.00081 -0.00003 0.00061
Cl13 -0.00009 0.00020 -0.00087
Cl14 0.00014 0.00033 -0.00113
Cl15 0.00163 -0.00103 -0.00003
Cl16 0.00005 -0.00020 0.00063
Cl17 0.00020 -0.00073 -0.00019
Cl18 0.00025 -0.00044 -0.00109
Cl19 0.00246 0.00188 0.00010
Cl20 -0.00033 0.00098 0.00110
Cl21 -0.00015 0.00026 0.00017
Cl22 0.00018 0.00014 -0.00002
Cl23 -0.00016 -0.00112 0.00043
Cl24 0.00007 -0.00076 -0.00010
Cl25 0.00024 -0.00002 -0.00070
Cl26 -0.00001 0.00009 -0.00056
Cl27 -0.00004 -0.00016 -0.00030
Cl28 0.00031 0.00046 0.00010
Cl29 0.00088 -0.00015 -0.00033
Cl30 0.00023 0.00031 0.00027
Cl31 0.00019 -0.00013 -0.00006
Cl32 0.00022 0.00002 -0.00011
Cl33 -0.00372 0.00380 0.00303
Cl34 0.00043 0.00110 0.00154
Cl35 0.00044 -0.00006 -0.00020
Cl36 0.00066 0.00040 -0.00044
Cl37 0.00027 0.00001 -0.00072
Cl38 0.01064 -0.00022 -0.00862
Cl39 -0.00022 -0.00024 0.00017
Cl40 0.00009 -0.00008 -0.00053
Cl41 0.00013 0.00048 0.00006
Cl42 -0.00255 -0.00908 -0.00419
Bi1 -0.00070 -0.00064 0.00116
Bi2 0.00324 0.00122 -0.00048
Bi3 0.00089 -0.00181 -0.00018
Bi4 -0.00313 -0.00026 0.00034

Cl12 moved by 0.01500 0.00001 0.00000; energy -100600.696723
Al1 -0.00214 -0.00179 -0.00038
Al2 -0.00137 0.00067 -0.00041
Al3 0.00023 0.00240 -0.00286
Al4 -0.00072 0.00043 0.00092
Al5 0.00042 0.00225 -0.00184
Al6 -0.00036 -0.00129 0.00097
Al7 0.04697 -0.00174 -0.00084
Al8 0.00023 0.00027 0.00033
Al9 -0.00175 0.00110 -0.00065
Al10 -0.00599 -0.00045 -0.00043
Cl1 0.00023 -0.00021 -0.00102
Cl2 0.00042 -0.00087 0.00042
Cl3 0.00220 0.00298 0.00401
Cl4 0.01002 -0.00687 -0.01772
Cl5 -0.00125 -0.00014 -0.00022
Cl6 0.00096 -0.00023 0.00067
Cl7 0.00060 -0.00034 -0.00018
Cl8 0.00023 0.00070 -0.00053
Cl9 -0.00151 -0.00030 0.00020
Cl10 0.00077 -0.00052 0.00049
Cl11 0.00204 0.00039 -0.00018
Cl12 -0.10109 0.00613 0.00728
Cl13 0.00139 -0.00137 0.00574
Cl14 0.00005 0.00030 -0.00045
Cl15 0.00085 -0.00212 0.00027
Cl16 0.00062 0.00017 0.00088
Cl17 0.00083 -0.00065 0.00002
Cl18 0.00058 -0.00074 0.00028
Cl19 0.00794 -0.00987 0.00568
Cl20 0.00069 0.00185 -0.00048
Cl21 0.00060 0.00027 -0.00004
Cl22 -0.00026 0.00018 -0.00015
Cl23 0.00054 0.00130 0.00008
Cl24 0.00133 0.00045 -0.00005
Cl25 0.00039 -0.00034 0.00000
Cl26 0.00034 -0.00030 -0.00003
Cl27 -0.00036 -0.00056 0.00022
Cl28 0.00045 0.00024 0.00035
Cl29 0.00011 -0.00075 0.00050
Cl30 -0.00014 0.00026 0.00000
Cl31 0.00053 0.00014 -0.00060
Cl32 0.00024 -0.00012 0.00195
Cl33 0.01483 0.01024 -0.00135
Cl34 0.00205 -0.00059 -0.00021
Cl35 0.00036 -0.00062 -0.00011
Cl36 0.00080 0.00051 -0.00026
Cl37 0.00017 -0.00022 0.00013
Cl38 0.00682 0.00018 0.01084
Cl39 0.00053 -0.00022 0.00017
Cl40 0.00026 -0.00043 0.00069
Cl41 0.00015 -0.00039 -0.00033
Cl42 0.00075 0.00043 -0.00011
Bi1 0.00088 0.00012 -0.00001
Bi2 0.00993 -0.00229 -0.01230
Bi3 0.00023 0.00145 0.00061
Bi4 -0.00362 0.00091 0.00005

Cl12 moved by -0.01500 -0.00001 0.00000; energy -100600.696733
Al1 0.00230 0.00362 -0.00126
Al2 0.00032 0.00048 0.00002
Al3 -0.00170 -0.00154 0.00625
Al4 0.00139 -0.00142 -0.00043
Al5 -0.00049 -0.00252 0.00263
Al6 -0.00050 -0.00030 -0.00038
Al7 -0.04361 0.00315 0.00015
Al8 -0.00096 -0.00026 0.00102
Al9 -0.00008 0.00118 0.00108
Al10 0.00667 0.00018 -0.00075
Cl1 -0.00048 -0.00067 0.00045
Cl2 0.00009 -0.00042 0.00049
Cl3 -0.00341 -0.00359 -0.00404
Cl4 -0.01020 0.00611 0.01857
Cl5 0.00020 0.00063 -0.00073
Cl6 -0.00016 0.00000 -0.00057
Cl7 -0.00041 0.00027 0.00127
Cl8 -0.00005 -0.00061 0.00049
Cl9 0.00087 0.00006 -0.00029
Cl10 -0.00062 -0.00054 -0.00140
Cl11 -0.00173 -0.00024 0.00025
Cl12 0.09658 -0.00626 -0.00817
Cl13 -0.00159 0.00145 -0.00661
Cl14 0.00028 0.00015 -0.00101
Cl15 0.00102 -0.00246 0.00051
Cl16 -0.00070 -0.00060 0.00008
Cl17 -0.00036 -0.00084 -0.00015
Cl18 0.00039 -0.00022 -0.00139
Cl19 -0.00744 0.00819 -0.00576
Cl20 -0.00154 -0.00029 0.00116
Cl21 -0.00016 0.00042 0.00016
Cl22 0.00050 -0.00007 -0.00013
Cl23 -0.00057 -0.00289 0.00034
Cl24 -0.00107 -0.00010 0.00008
Cl25 0.00016 -0.00004 -0.00050
Cl26 -0.00005 0.00021 -0.00047
Cl27 0.00032 0.00020 -0.00045
Cl28 0.00081 0.00050 0.00076
Cl29 0.00133 0.00038 -0.00091
Cl30 0.00048 0.00036 0.00051
Cl31 0.00002 -0.00049 -0.00015
Cl32 0.00024 -0.00024 -0.00168
Cl33 -0.01364 -0.00963 0.00128
Cl34 -0.00317 0.00076 0.00033
Cl35 -0.00004 -0.00049 -0.00002
Cl36 0.00127 0.00059 0.00002
Cl37 0.00039 -0.00010 -0.00054
Cl38 -0.00622 -0.00051 -0.01136
Cl39 -0.00073 -0.00044 0.00011
Cl40 -0.00004 0.00032 -0.00083
Cl41 0.00017 0.00122 0.00020
Cl42 -0.00179 0.00024 -0.00041
Bi1 -0.00123 -0.00031 0.00113
Bi2 -0.01022 0.00494 0.01314
Bi3 -0.00005 0.00318 -0.00219
Bi4 -0.00080 -0.00070 0.00015

Cl12 moved by 0.00364 0.01455 0.00000; energy -100600.697173
Al1 -0.00163 -0.00019 -0.00001
Al2 -0.00123 0.00095 -0.00119
Al3 -0.00111 0.00311 0.00198
Al4 0.00014 -0.00057 0.00013
Al5 -0.00014 0.00368 -0.00014
Al6 -0.00044 -0.00183 0.00076
Al7 0.00213 0.01022 0.00053
Al8 -0.00014 0.00032 0.00047
Al9 -0.00142 0.00136 -0.00022
Al10 -0.00484 0.00051 -0.00014
Cl1 0.00020 -0.00030 -0.00133
Cl2 0.00032 -0.00066 0.00061
Cl3 0.00113 0.00043 0.00089
Cl4 -0.00104 -0.00370 -0.00135
Cl5 -0.00090 -0.00034 -0.00032
Cl6 0.00076 -0.00041 0.00027
Cl7 0.00019 -0.00010 0.00089
Cl8 0.00020 0.00035 -0.00043
Cl9 -0.00054 0.00006 -0.00109
Cl10 0.00032 -0.00077 -0.00038
Cl11 0.00089 -0.00083 -0.00006
Cl12 -0.01740 -0.03643 -0.02382
Cl13 0.00154 -0.00186 0.00749
Cl14 0.00011 0.00039 -0.00048
Cl15 0.00073 -0.00164 0.00034
Cl16 0.00035 -0.00010 0.00057
Cl17 0.00057 -0.00088 0.00007
Cl18 0.00061 -0.00068 0.00004
Cl19 -0.00582 0.00264 -0.00338
Cl20 0.00046 0.00230 -0.00072
Cl21 0.00024 0.00064 -0.00005
Cl22 0.00012 0.00021 0.00004
Cl23 0.00122 0.00168 0.00150
Cl24 0.00043 0.00029 -0.00011
Cl25 0.00033 -0.00020 -0.00009
Cl26 0.00025 -0.00013 0.00018
Cl27 -0.00006 -0.00028 -0.00011
Cl28 0.00049 0.00025 0.00034
Cl29 0.00084 -0.00013 -0.00029
Cl30 0.00022 0.00052 0.00039
Cl31 0.00047 0.00016 -0.00073
Cl32 0.00059 -0.00249 -0.00170
Cl33 0.01753 0.00886 -0.00137
Cl34 -0.00058 0.00022 -0.00011
Cl35 0.00035 -0.00039 -0.00015
Cl36 0.00095 0.00050 -0.00026
Cl37 0.00021 -0.00027 0.00013
Cl38 0.00443 -0.00213 0.00557
Cl39 0.00010 -0.00052 0.00028
Cl40 0.00042 -0.00058 0.00088
Cl41 -0.00056 0.00329 0.00144
Cl42 0.00039 0.00052 0.00022
Bi1 -0.00025 -0.00005 -0.00021
Bi2 0.00036 0.01384 0.01345
Bi3 0.00010 0.00112 0.00074
Bi4 -0.00262 0.00002 0.00003

Cl12 moved by -0.00364 -0.01455 0.00000; energy -100600.697173
Al1 0.00184 0.00199 -0.00164
Al2 0.00020 0.00020 0.00081
Al3 -0.00035 -0.00224 0.00147
Al4 0.00054 -0.00043 0.00038
Al5 0.00006 -0.00403 0.00096
Al6 -0.00041 0.00023 -0.00018
Al7 -0.00417 -0.00864 -0.00160
Al8 -0.00060 -0.00031 0.00089
Al9 -0.00040 0.00092 0.00065
Al10 0.00549 -0.00077 -0.00105
Cl1 -0.00045 -0.00059 0.00077
Cl2 0.00019 -0.00062 0.00031
Cl3 -0.00222 -0.00096 -0.00081
Cl4 0.00053 0.00310 0.00267
Cl5 -0.00014 0.00084 -0.00063
Cl6 0.00003 0.00018 -0.00019
Cl7 0.00001 0.00003 0.00017
Cl8 -0.00003 -0.00025 0.00040
Cl9 -0.00010 -0.00030 0.00102
Cl10 -0.00017 -0.00029 -0.00054
Cl11 -0.00059 0.00096 0.00013
Cl12 0.01843 0.03589 0.02347
Cl13 -0.00177 0.00197 -0.00855
Cl14 0.00022 0.00006 -0.00099
Cl15 0.00115 -0.00294 0.00044
Cl16 -0.00044 -0.00032 0.00039
Cl17 -0.00010 -0.00061 -0.00021
Cl18 0.00036 -0.00028 -0.00116
Cl19 0.00626 -0.00413 0.00323
Cl20 -0.00132 -0.00074 0.00140
Cl21 0.00020 0.00005 0.00017
Cl22 0.00012 -0.00010 -0.00032
Cl23 -0.00130 -0.00339 -0.00114
Cl24 -0.00017 0.00006 0.00014
Cl25 0.00022 -0.00018 -0.00040
Cl26 0.00003 0.00004 -0.00069
Cl27 0.00002 -0.00008 -0.00011
Cl28 0.00076 0.00050 0.00078
Cl29 0.00060 -0.00024 -0.00013
Cl30 0.00013 0.00010 0.00011
Cl31 0.00006 -0.00050 -0.00001
Cl32 -0.00013 0.00217 0.00196
Cl33 -0.01617 -0.00830 0.00129
Cl34 -0.00047 -0.00010 0.00022
Cl35 -0.00003 -0.00072 0.00001
Cl36 0.00111 0.00060 0.00002
Cl37 0.00035 -0.00005 -0.00055
Cl38 -0.00391 0.00174 -0.00629
Cl39 -0.00030 -0.00014 0.00000
Cl40 -0.00020 0.00047 -0.00104
Cl41 0.00084 -0.00235 -0.00150
Cl42 -0.00142 0.00016 -0.00074
Bi1 -0.00011 -0.00016 0.00134
Bi2 -0.00057 -0.01118 -0.01296
Bi3 0.00007 0.00352 -0.00233
Bi4 -0.00179 0.00017 0.00016

Cl12 moved by 0.00010 0.00062 0.01499; energy -100600.696751
Al1 -0.00179 -0.00028 0.00116
Al2 -0.00216 0.00094 -0.00303
Al3 -0.00152 0.00467 -0.00268
Al4 0.00135 -0.00065 -0.00041
Al5 0.00014 0.00708 -0.00273
Al6 -0.00083 -0.00246 0.00157
Al7 -0.01764 0.00308 0.01244
Al8 0.00023 0.00104 -0.00071
Al9 -0.00215 0.00126 -0.00200
Al10 -0.00129 -0.00051 0.00079
Cl1 0.00000 -0.00019 -0.00157
Cl2 0.00037 -0.00055 0.00123
Cl3 0.00178 0.00010 -0.00104
Cl4 -0.01091 0.00250 0.00494
Cl5 -0.00141 -0.00107 0.00007
Cl6 0.00144 -0.00054 0.00127
Cl7 -0.00020 0.00011 0.00194
Cl8 0.00035 0.00019 -0.00092
Cl9 -0.00097 -0.00305 0.00301
Cl10 0.00099 -0.00075 0.00074
Cl11 0.00091 0.00000 -0.00080
Cl12 0.00803 -0.02718 -0.09392
Cl13 0.00305 -0.00439 0.01625
Cl14 0.00002 0.00028 0.00017
Cl15 0.00026 -0.00108 0.00042
Cl16 0.00028 -0.00007 0.00026
Cl17 0.00100 -0.00087 0.00039
Cl18 0.00086 -0.00074 0.00099
Cl19 0.00489 -0.00596 0.00093
Cl20 -0.00023 0.00151 -0.00065
Cl21 0.00006 0.00066 -0.00005
Cl22 0.00013 0.00025 -0.00018
Cl23 0.00176 0.00299 -0.00281
Cl24 0.00013 0.00044 -0.00038
Cl25 0.00039 -0.00030 0.00038
Cl26 0.00020 -0.00020 0.00064
Cl27 -0.00031 -0.00078 0.00033
Cl28 0.00048 0.00019 0.00057
Cl29 0.00055 -0.00067 0.00022
Cl30 0.00013 0.00068 0.00052
Cl31 0.00059 0.00049 -0.00130
Cl32 0.00071 -0.00156 0.00155
Cl33 0.00285 0.00116 -0.00190
Cl34 -0.00074 -0.00012 -0.00025
Cl35 0.00025 -0.00046 -0.00011
Cl36 0.00086 0.00040 -0.00019
Cl37 0.00008 -0.00092 0.00103
Cl38 0.01233 -0.00048 0.01421
Cl39 0.00045 -0.00048 0.00065
Cl40 0.00078 -0.00110 0.00228
Cl41 -0.00062 0.00338 0.00068
Cl42 -0.00024 0.00042 -0.00023
Bi1 0.00073 0.00212 -0.00152
Bi2 -0.00486 0.02087 0.04743
Bi3 0.00022 0.00085 0.00075
Bi4 -0.00184 -0.00021 -0.00044

Cl12 moved by -0.00010 -0.00062 -0.01499; energy -100600.696742
Al1 0.00200 0.00208 -0.00282
Al2 0.00115 0.00020 0.00269
Al3 0.00003 -0.00380 0.00617
Al4 -0.00066 -0.00035 0.00093
Al5 -0.00022 -0.00754 0.00356
Al6 -0.00002 0.00087 -0.00098
Al7 0.01574 -0.00148 -0.01341
Al8 -0.00098 -0.00104 0.00206
Al9 0.00033 0.00102 0.00244
Al10 0.00207 0.00024 -0.00198
Cl1 -0.00025 -0.00071 0.00103
Cl2 0.00014 -0.00073 -0.00031
Cl3 -0.00286 -0.00061 0.00116
Cl4 0.01067 -0.00319 -0.00376
Cl5 0.00038 0.00160 -0.00101
Cl6 -0.00067 0.00032 -0.00119
Cl7 0.00038 -0.00017 -0.00088
Cl8 -0.00017 -0.00008 0.00089
Cl9 0.00034 0.00274 -0.00301
Cl10 -0.00084 -0.00031 -0.00168
Cl11 -0.00062 0.00015 0.00086
Cl12 -0.00673 0.02858 0.09667
Cl13 -0.00334 0.00460 -0.01765
Cl14 0.00031 0.00017 -0.00164
Cl15 0.00163 -0.00353 0.00036
Cl16 -0.00037 -0.00035 0.00071
Cl17 -0.00055 -0.00063 -0.00053
Cl18 0.00011 -0.00022 -0.00212
Cl19 -0.00457 0.00454 -0.00119
Cl20 -0.00064 0.00001 0.00136
Cl21 0.00037 0.00003 0.00016
Cl22 0.00011 -0.00015 -0.00011
Cl23 -0.00184 -0.00466 0.00331
Cl24 0.00013 -0.00008 0.00042
Cl25 0.00016 -0.00008 -0.00087
Cl26 0.00008 0.00011 -0.00117
Cl27 0.00028 0.00043 -0.00056
Cl28 0.00078 0.00056 0.00055
Cl29 0.00090 0.00031 -0.00065
Cl30 0.00021 -0.00006 -0.00003
Cl31 -0.00006 -0.00084 0.00056
Cl32 -0.00026 0.00124 -0.00133
Cl33 -0.00210 -0.00093 0.00188
Cl34 -0.00032 0.00024 0.00036
Cl35 0.00006 -0.00065 -0.00001
Cl36 0.00121 0.00070 -0.00004
Cl37 0.00048 0.00059 -0.00145
Cl38 -0.01151 0.00017 -0.01469
Cl39 -0.00065 -0.00017 -0.00037
Cl40 -0.00058 0.00102 -0.00248
Cl41 0.00092 -0.00247 -0.00079
Cl42 -0.00082 0.00025 -0.00031
Bi1 -0.00110 -0.00230 0.00268
Bi2 0.00439 -0.01987 -0.05003
Bi3 -0.00004 0.00382 -0.00240
Bi4 -0.00258 0.00041 0.00061

Cl13 moved by 0.01500 0.00001 0.00000; energy -100600.697250
Al1 0.00051 0.00093 -0.00055
Al2 -0.00076 -0.00002 -0.00338
Al3 -0.00084 0.00066 0.00154
Al4 0.00037 -0.00048 -0.00042
Al5 0.00980 0.00329 0.00073
Al6 -0.00030 -0.00078 0.00019
Al7 -0.00252 0.00090 -0.00054
Al8 0.00041 -0.00381 0.00134
Al9 -0.00210 0.00079 0.00032
Al10 0.00014 -0.00008 -0.00074
Cl1 -0.00003 -0.00070 -0.00021
Cl2 0.00017 -0.00053 0.00032
Cl3 -0.00286 -0.00055 -0.00136
Cl4 -0.00136 -0.00057 -0.00016
Cl5 0.00704 0.01466 -0.00338
Cl6 0.00788 -0.00883 0.00465
Cl7 0.00010 -0.00006 0.00078
Cl8 0.00005 0.00010 -0.00001
Cl9 -0.00035 -0.00002 0.00001
Cl10 0.00053 -0.00047 -0.00032
Cl11 0.00023 0.00005 0.00001
Cl12 0.00210 0.00120 0.00289
Cl13 -0.02901 -0.00351 -0.01068
Cl14 0.00013 0.00043 -0.00069
Cl15 0.00297 -0.00465 0.00116
Cl16 0.00086 0.00076 -0.00023
Cl17 0.00319 -0.00022 0.00255
Cl18 0.00126 -0.00055 -0.00109
Cl19 0.00030 -0.00088 0.00013
Cl20 -0.00037 0.00074 0.00043
Cl21 0.00017 0.00027 0.00016
Cl22 0.00006 0.00009 -0.00010
Cl23 -0.00036 -0.00198 0.00023
Cl24 0.00005 0.00002 -0.00008
Cl25 0.00035 -0.00010 -0.00039
Cl26 0.00012 -0.00016 0.00046
Cl27 -0.00107 -0.00006 -0.00025
Cl28 0.00179 0.00106 0.00059
Cl29 0.00073 -0.00021 -0.00018
Cl30 0.00009 0.00033 0.00030
Cl31 0.00019 -0.00022 -0.00036
Cl32 -0.00235 -0.00201 -0.00210
Cl33 0.00073 0.00025 -0.00002
Cl34 -0.00051 0.00005 0.00016
Cl35 0.00047 -0.00059 -0.00011
Cl36 0.00109 0.00095 0.00025
Cl37 0.00031 0.00037 -0.00081
Cl38 0.00052 -0.00025 0.00001
Cl39 0.00041 -0.00016 0.00034
Cl40 -0.00183 -0.00062 0.00129
Cl41 0.00002 0.00042 0.00002
Cl42 -0.00039 0.00035 -0.00009
Bi1 -0.00010 -0.00062 0.00045
Bi2 0.00553 0.00238 0.00758
Bi3 -0.00047 0.00274 -0.00104
Bi4 -0.00308 -0.00011 0.00043

Cl13 moved by -0.01500 -0.00001 0.00000; energy -100600.697253
Al1 -0.00032 0.00088 -0.00110
Al2 -0.00029 0.00117 0.00302
Al3 -0.00064 0.00020 0.00188
Al4 0.00031 -0.00051 0.00093
Al5 -0.00991 -0.00401 0.00009
Al6 -0.00055 -0.00080 0.00039
Al7 0.00052 0.00071 -0.00057
Al8 -0.00114 0.00384 0.00001
Al9 0.00028 0.00148 0.00012
Al10 0.00055 -0.00020 -0.00045
Cl1 -0.00022 -0.00020 -0.00034
Cl2 0.00034 -0.00075 0.00060
Cl3 0.00177 0.00004 0.00153
Cl4 0.00089 -0.00008 0.00136
Cl5 -0.00795 -0.01388 0.00238
Cl6 -0.00722 0.00879 -0.00463
Cl7 0.00011 -0.00001 0.00027
Cl8 0.00013 0.00000 -0.00003
Cl9 -0.00028 -0.00022 -0.00010
Cl10 -0.00038 -0.00058 -0.00061
Cl11 0.00008 0.00010 0.00006
Cl12 -0.00088 -0.00146 -0.00339
Cl13 0.02894 0.00387 0.01006
Cl14 0.00021 0.00002 -0.00078
Cl15 -0.00104 -0.00001 -0.00035
Cl16 -0.00096 -0.00120 0.00121
Cl17 -0.00281 -0.00128 -0.00279
Cl18 -0.00026 -0.00041 -0.00006
Cl19 0.00007 -0.00060 -0.00030
Cl20 -0.00049 0.00080 0.00027
Cl21 0.00027 0.00042 -0.00005
Cl22 0.00017 0.00001 -0.00018
Cl23 0.00032 0.00038 0.00022
Cl24 0.00021 0.00034 0.00011
Cl25 0.00020 -0.00028 -0.00011
Cl26 0.00016 0.00006 -0.00097
Cl27 0.00103 -0.00031 0.00003
Cl28 -0.00052 -0.00031 0.00053
Cl29 0.00072 -0.00016 -0.00023
Cl30 0.00026 0.00028 0.00020
Cl31 0.00035 -0.00013 -0.00038
Cl32 0.00283 0.00160 0.00230
Cl33 0.00022 0.00008 -0.00001
Cl34 -0.00053 0.00007 -0.00005
Cl35 -0.00016 -0.00052 -0.00002
Cl36 0.00097 0.00015 -0.00048
Cl37 0.00025 -0.00069 0.00038
Cl38 -0.00001 -0.00010 -0.00074
Cl39 -0.00061 -0.00049 -0.00006
Cl40 0.00207 0.00048 -0.00137
Cl41 0.00029 0.00042 -0.00014
Cl42 -0.00065 0.00032 -0.00044
Bi1 -0.00026 0.00043 0.00070
Bi2 -0.00575 0.00007 -0.00712
Bi3 0.00065 0.00192 -0.00058
Bi4 -0.00133 0.00030 -0.00024

Cl13 moved by 0.00364 0.01455 0.00000; energy -100600.696626
Al1 0.00005 0.00003 0.00118
Al2 0.00188 0.00271 0.00205
Al3 -0.00092 0.00027 0.00181
Al4 0.00040 -0.00074 0.00106
Al5 0.00260 0.06321 -0.00722
Al6 -0.00056 -0.00136 0.00054
Al7 0.00021 0.00121 0.00028
Al8 -0.00046 -0.00658 0.00179
Al9 -0.00101 0.00196 0.00017
Al10 0.00073 0.00015 -0.00043
Cl1 -0.00029 0.00007 -0.00035
Cl2 0.00027 -0.00112 0.00079
Cl3 -0.00042 -0.00027 -0.00074
Cl4 -0.00179 -0.00032 0.00013
Cl5 0.01233 0.01709 -0.00403
Cl6 -0.00669 0.00463 -0.00334
Cl7 -0.00026 -0.00024 -0.00005
Cl8 0.00014 0.00040 -0.00029
Cl9 -0.00015 0.00018 -0.00017
Cl10 0.00007 -0.00055 -0.00037
Cl11 0.00000 -0.00021 -0.00009
Cl12 -0.00041 -0.00141 -0.00383
Cl13 -0.01063 -0.11422 -0.00703
Cl14 0.00027 0.00279 -0.00043
Cl15 -0.00179 0.00095 -0.00041
Cl16 0.00210 0.00154 -0.00100
Cl17 0.00159 -0.00186 0.00120
Cl18 0.00033 -0.00046 -0.00055
Cl19 0.00014 -0.00068 -0.00036
Cl20 -0.00046 0.00087 0.00060
Cl21 0.00029 0.00060 -0.00009
Cl22 0.00016 0.00020 -0.00011
Cl23 -0.00066 -0.00276 0.00087
Cl24 0.00029 0.00026 -0.00012
Cl25 0.00025 -0.00019 0.00012
Cl26 -0.00003 0.00021 -0.00100
Cl27 0.00019 0.00158 -0.00038
Cl28 0.00172 0.00178 0.00121
Cl29 0.00078 -0.00002 -0.00027
Cl30 0.00019 0.00037 0.00015
Cl31 0.00021 0.00023 -0.00072
Cl32 -0.00012 0.01138 0.01662
Cl33 0.00028 -0.00015 -0.00004
Cl34 -0.00064 0.00009 0.00000
Cl35 0.00038 0.00024 -0.00011
Cl36 0.00167 0.00126 0.00072
Cl37 0.00043 0.00111 -0.00103
Cl38 0.00006 -0.00028 -0.00074
Cl39 -0.00045 -0.00112 0.00005
Cl40 -0.00199 0.00385 -0.01083
Cl41 0.00024 0.00065 -0.00022
Cl42 -0.00072 0.00029 -0.00045
Bi1 -0.00034 -0.00157 0.00014
Bi2 0.00384 0.01477 0.01789
Bi3 -0.00100 -0.00066 -0.00173
Bi4 -0.00231 -0.00012 -0.00084

Cl13 moved by -0.00364 -0.01455 0.00000; energy -100600.696654
Al1 0.00013 0.00173 -0.00285
Al2 -0.00292 -0.00158 -0.00240
Al3 -0.00055 0.00058 0.00163
Al4 0.00027 -0.00025 -0.00054
Al5 -0.00291 -0.05786 0.00675
Al6 -0.00029 -0.00023 0.00004
Al7 -0.00217 0.00041 -0.00138
Al8 -0.00026 0.00658 -0.00044
Al9 -0.00080 0.00031 0.00027
Al10 -0.00004 -0.00042 -0.00076
Cl1 0.00005 -0.00097 -0.00019
Cl2 0.00024 -0.00015 0.00013
Cl3 -0.00061 -0.00021 0.00087
Cl4 0.00130 -0.00033 0.00107
Cl5 -0.01298 -0.01623 0.00299
Cl6 0.00740 -0.00485 0.00341
Cl7 0.00047 0.00017 0.00110
Cl8 0.00004 -0.00028 0.00025
Cl9 -0.00048 -0.00041 0.00008
Cl10 0.00007 -0.00050 -0.00056
Cl11 0.00031 0.00036 0.00015
Cl12 0.00159 0.00110 0.00323
Cl13 0.01049 0.10833 0.00723
Cl14 0.00006 -0.00243 -0.00107
Cl15 0.00372 -0.00555 0.00120
Cl16 -0.00226 -0.00202 0.00202
Cl17 -0.00114 0.00039 -0.00134
Cl18 0.00064 -0.00049 -0.00057
Cl19 0.00024 -0.00080 0.00018
Cl20 -0.00040 0.00067 0.00011
Cl21 0.00015 0.00009 0.00020
Cl22 0.00007 -0.00009 -0.00018
Cl23 0.00062 0.00119 -0.00039
Cl24 -0.00003 0.00011 0.00016
Cl25 0.00030 -0.00019 -0.00062
Cl26 0.00032 -0.00030 0.00048
Cl27 -0.00023 -0.00195 0.00016
Cl28 -0.00044 -0.00103 -0.00008
Cl29 0.00066 -0.00034 -0.00015
Cl30 0.00016 0.00025 0.00035
Cl31 0.00033 -0.00057 -0.00002
Cl32 0.00052 -0.01139 -0.01599
Cl33 0.00065 0.00048 0.00001
Cl34 -0.00041 0.00004 0.00011
Cl35 -0.00006 -0.00135 -0.00002
Cl36 0.00040 -0.00016 -0.00095
Cl37 0.00013 -0.00143 0.00060
Cl38 0.00044 -0.00007 0.00000
Cl39 0.00024 0.00047 0.00023
Cl40 0.00218 -0.00395 0.01057
Cl41 0.00007 0.00018 0.00010
Cl42 -0.00032 0.00038 -0.00008
Bi1 -0.00002 0.00137 0.00103
Bi2 -0.00403 -0.01239 -0.01721
Bi3 0.00118 0.00532 0.00010
Bi4 -0.00210 0.00029 0.00102

Cl13 moved by 0.00010 0.00062 0.01499; energy -100600.696783
Al1 0.00224 0.00339 -0.00038
Al2 -0.00631 0.00130 -0.00376
Al3 -0.00103 0.00108 -0.00197
Al4 0.00026 0.00003 -0.00256
Al5 0.00053 0.01144 0.01271
Al6 -0.00044 -0.00021 -0.00128
Al7 -0.00860 0.00071 -0.00373
Al8 0.00002 0.00236 0.00113
Al9 -0.00233 0.00043 0.00058
Al10 -0.00058 -0.00093 -0.00081
Cl1 -0.00009 0.00007 -0.00102
Cl2 0.00039 -0.00012 -0.00052
Cl3 -0.00501 -0.00214 0.00091
Cl4 0.00591 0.00006 0.00027
Cl5 -0.00395 -0.00473 -0.00142
Cl6 0.00504 -0.00441 0.00004
Cl7 0.00069 -0.00025 0.00247
Cl8 -0.00012 -0.00054 0.00079
Cl9 -0.00069 -0.00055 0.00043
Cl10 0.00061 -0.00020 0.00086
Cl11 0.00067 0.00043 0.00035
Cl12 0.00679 0.00663 0.01644
Cl13 -0.01100 -0.00985 -0.09095
Cl14 0.00005 0.00077 -0.00028
Cl15 0.00180 -0.00306 0.00023
Cl16 -0.00091 -0.00116 -0.00060
Cl17 0.00492 -0.00020 0.00234
Cl18 -0.00050 -0.00035 0.00071
Cl19 0.00073 -0.00157 0.00159
Cl20 -0.00035 0.00098 -0.00031
Cl21 0.00006 0.00018 0.00046
Cl22 0.00037 0.00024 0.00075
Cl23 -0.00225 -0.00564 -0.00033
Cl24 -0.00037 -0.00041 -0.00090
Cl25 0.00044 0.00028 -0.00119
Cl26 0.00070 -0.00081 0.00115
Cl27 -0.00015 -0.00106 -0.00086
Cl28 0.00003 -0.00036 -0.00034
Cl29 0.00069 -0.00022 0.00018
Cl30 0.00029 0.00044 0.00099
Cl31 -0.00006 -0.00057 0.00006
Cl32 -0.00011 0.01057 0.00206
Cl33 0.00184 0.00106 0.00005
Cl34 -0.00067 0.00013 0.00071
Cl35 0.00021 -0.00036 -0.00029
Cl36 0.00090 -0.00003 -0.00142
Cl37 0.00013 -0.00074 0.00046
Cl38 0.00142 -0.00067 0.00217
Cl39 0.00046 -0.00052 0.00031
Cl40 0.00389 -0.01197 0.01896
Cl41 -0.00011 0.00036 0.00035
Cl42 -0.00016 0.00058 0.00056
Bi1 -0.00015 0.00027 -0.00180
Bi2 0.00556 0.00794 0.04061
Bi3 0.00029 0.00227 0.00184
Bi4 -0.00200 -0.00036 0.00319

Cl13 moved by -0.00010 -0.00062 -0.01499; energy -100600.696813
Al1 -0.00203 -0.00158 -0.00124
Al2 0.00528 -0.00017 0.00329
Al3 -0.00044 -0.00020 0.00535
Al4 0.00043 -0.00103 0.00305
Al5 -0.00059 -0.01158 -0.01199
Al6 -0.00042 -0.00138 0.00185
Al7 0.00643 0.00090 0.00259
Al8 -0.00075 -0.00226 0.00021
Al9 0.00050 0.00183 -0.00017
Al10 0.00125 0.00064 -0.00037
Cl1 -0.00016 -0.00096 0.00045
Cl2 0.00012 -0.00115 0.00144
Cl3 0.00386 0.00161 -0.00075
Cl4 -0.00623 -0.00071 0.00091
Cl5 0.00279 0.00506 0.00053
Cl6 -0.00416 0.00410 0.00015
Cl7 -0.00049 0.00018 -0.00140
Cl8 0.00030 0.00064 -0.00082
Cl9 0.00005 0.00030 -0.00050
Cl10 -0.00046 -0.00085 -0.00177
Cl11 -0.00035 -0.00028 -0.00028
Cl12 -0.00543 -0.00670 -0.01649
Cl13 0.01036 0.00918 0.08708
Cl14 0.00028 -0.00033 -0.00117
Cl15 0.00009 -0.00153 0.00054
Cl16 0.00081 0.00074 0.00154
Cl17 -0.00457 -0.00129 -0.00254
Cl18 0.00150 -0.00061 -0.00183
Cl19 -0.00034 0.00007 -0.00173
Cl20 -0.00051 0.00056 0.00099
Cl21 0.00038 0.00051 -0.00034
Cl22 -0.00013 -0.00013 -0.00103
Cl23 0.00216 0.00396 0.00075
Cl24 0.00063 0.00076 0.00091
Cl25 0.00011 -0.00067 0.00069
Cl26 -0.00042 0.00071 -0.00164
Cl27 0.00011 0.00068 0.00065
Cl28 0.00122 0.00108 0.00144
Cl29 0.00076 -0.00015 -0.00059
Cl30 0.00005 0.00017 -0.00049
Cl31 0.00059 0.00022 -0.00080
Cl32 0.00056 -0.01074 -0.00184
Cl33 -0.00086 -0.00070 -0.00009
Cl34 -0.00039 0.00000 -0.00060
Cl35 0.00011 -0.00075 0.00015
Cl36 0.00116 0.00111 0.00116
Cl37 0.00043 0.00040 -0.00085
Cl38 -0.00090 0.00031 -0.00285
Cl39 -0.00065 -0.00013 -0.00003
Cl40 -0.00371 0.01223 -0.01954
Cl41 0.00041 0.00049 -0.00047
Cl42 -0.00087 0.00010 -0.00108
Bi1 -0.00020 -0.00044 0.00289
Bi2 -0.00516 -0.00518 -0.03694
Bi3 -0.00010 0.00238 -0.00340
Bi4 -0.00242 0.00056 -0.00298

Cl14 moved by 0.01500 0.00001 0.00000; energy -100600.697262
Al1 0.00020 0.00076 -0.00032
Al2 -0.00107 0.00064 -0.00073
Al3 -0.00104 0.00022 0.00168
Al4 0.00028 -0.00049 0.00005
Al5 0.00055 -0.00405 0.00117
Al6 0.00069 -0.00111 -0.00022
Al7 -0.00090 0.00085 -0.00050
Al8 0.00959 -0.00155 0.00105
Al9 -0.00124 0.00135 0.00014
Al10 0.00026 0.00010 -0.00080
Cl1 -0.00013 -0.00046 -0.00008
Cl2 0.00030 -0.00062 0.00041
Cl3 -0.00057 -0.00029 0.00002
Cl4 -0.00034 -0.00033 0.00054
Cl5 -0.00152 0.00052 -0.00053
Cl6 0.00165 0.00056 0.00029
Cl7 0.00016 -0.00009 0.00067
Cl8 0.00001 0.00009 0.00006
Cl9 0.00008 0.00038 0.00008
Cl10 0.00010 -0.00060 -0.00040
Cl11 0.00017 0.00002 0.00007
Cl12 0.00050 -0.00014 -0.00036
Cl13 -0.00015 0.00019 -0.00064
Cl14 -0.02772 0.00182 0.00631
Cl15 0.00301 -0.00121 0.00191
Cl16 0.00154 -0.00096 -0.00213
Cl17 0.00046 -0.00090 0.00002
Cl18 0.00057 -0.00053 -0.00046
Cl19 0.00019 -0.00063 -0.00016
Cl20 -0.00033 0.00067 0.00094
Cl21 0.00041 0.00042 0.00013
Cl22 -0.00063 -0.00085 -0.00234
Cl23 -0.00004 -0.00059 0.00011
Cl24 0.00036 0.00017 -0.00015
Cl25 0.00022 -0.00025 -0.00037
Cl26 0.00014 -0.00010 -0.00010
Cl27 0.00747 0.01371 -0.00251
Cl28 0.00910 -0.00989 0.00471
Cl29 -0.00064 -0.00039 -0.00070
Cl30 -0.00230 0.00064 0.00229
Cl31 0.00013 -0.00006 -0.00058
Cl32 0.00011 0.00035 -0.00060
Cl33 0.00044 0.00006 0.00000
Cl34 -0.00044 0.00004 0.00011
Cl35 0.00036 -0.00047 -0.00002
Cl36 -0.00120 0.00071 -0.00080
Cl37 -0.00176 -0.00060 -0.00042
Cl38 0.00029 -0.00014 -0.00037
Cl39 0.00013 -0.00045 0.00021
Cl40 0.00027 0.00036 0.00040
Cl41 0.00002 0.00041 -0.00001
Cl42 -0.00040 0.00031 -0.00017
Bi1 0.00548 0.00010 -0.00432
Bi2 0.00027 0.00068 0.00087
Bi3 0.00013 0.00144 -0.00383
Bi4 -0.00325 0.00019 0.00037

Cl14 moved by -0.01500 -0.00001 0.00000; energy -100600.697256
Al1 -0.00002 0.00104 -0.00134
Al2 0.00004 0.00050 0.00037
Al3 -0.00043 0.00063 0.00174
Al4 0.00040 -0.00050 0.00046
Al5 -0.00063 0.00368 -0.00036
Al6 -0.00159 -0.00047 0.00082
Al7 -0.00115 0.00075 -0.00062
Al8 -0.01036 0.00187 0.00032
Al9 -0.00058 0.00093 0.00030
Al10 0.00043 -0.00038 -0.00039
Cl1 -0.00012 -0.00042 -0.00047
Cl2 0.00021 -0.00067 0.00051
Cl3 -0.00050 -0.00022 0.00011
Cl4 -0.00009 -0.00031 0.00066
Cl5 0.00049 0.00000 -0.00042
Cl6 -0.00088 -0.00080 -0.00020
Cl7 0.00005 0.00002 0.00038
Cl8 0.00018 0.00001 -0.00010
Cl9 -0.00072 -0.00065 -0.00018
Cl10 0.00005 -0.00046 -0.00052
Cl11 0.00014 0.00014 0.00000
Cl12 0.00073 -0.00009 -0.00007
Cl13 -0.00007 -0.00005 -0.00041
Cl14 0.02821 -0.00143 -0.00831
Cl15 -0.00108 -0.00335 -0.00107
Cl16 -0.00165 0.00057 0.00317
Cl17 0.00000 -0.00058 -0.00016
Cl18 0.00041 -0.00043 -0.00066
Cl19 0.00019 -0.00086 0.00000
Cl20 -0.00054 0.00087 -0.00025
Cl21 0.00003 0.00027 -0.00002
Cl22 0.00092 0.00099 0.00215
Cl23 -0.00002 -0.00103 0.00034
Cl24 -0.00009 0.00019 0.00018
Cl25 0.00032 -0.00013 -0.00013
Cl26 0.00014 0.00001 -0.00042
Cl27 -0.00764 -0.01434 0.00233
Cl28 -0.00770 0.01039 -0.00355
Cl29 0.00206 0.00000 0.00025
Cl30 0.00263 -0.00004 -0.00186
Cl31 0.00042 -0.00029 -0.00015
Cl32 0.00036 -0.00069 0.00090
Cl33 0.00051 0.00028 -0.00004
Cl34 -0.00061 0.00008 0.00001
Cl35 -0.00005 -0.00064 -0.00011
Cl36 0.00326 0.00043 0.00047
Cl37 0.00230 0.00033 0.00007
Cl38 0.00022 -0.00021 -0.00035
Cl39 -0.00033 -0.00021 0.00006
Cl40 -0.00006 -0.00046 -0.00058
Cl41 0.00029 0.00043 -0.00011
Cl42 -0.00064 0.00036 -0.00036
Bi1 -0.00595 -0.00017 0.00579
Bi2 -0.00040 0.00188 -0.00020
Bi3 0.00007 0.00321 0.00223
Bi4 -0.00117 0.00001 -0.00019

Cl14 moved by 0.00364 0.01455 0.00000; energy -100600.696760
Al1 -0.00009 0.00058 -0.00088
Al2 -0.00110 -0.00117 -0.00128
Al3 -0.00148 -0.00118 0.00264
Al4 0.00073 -0.00030 -0.00005
Al5 0.00000 -0.00648 0.00175
Al6 0.00166 -0.00035 0.00105
Al7 -0.00115 0.00018 -0.00044
Al8 0.00236 0.04896 -0.00250
Al9 -0.00083 0.00033 -0.00027
Al10 0.00040 -0.00049 0.00005
Cl1 -0.00018 -0.00049 -0.00073
Cl2 0.00024 -0.00045 0.00081
Cl3 -0.00045 0.00002 -0.00001
Cl4 -0.00017 -0.00025 0.00045
Cl5 -0.00031 0.00195 -0.00071
Cl6 0.00132 0.00119 0.00059
Cl7 0.00010 0.00021 0.00061
Cl8 -0.00003 0.00019 -0.00035
Cl9 -0.00029 -0.00161 -0.00007
Cl10 0.00019 -0.00031 -0.00048
Cl11 0.00020 0.00030 -0.00007
Cl12 0.00066 0.00002 -0.00020
Cl13 0.00008 0.00270 -0.00011
Cl14 -0.00498 -0.09549 -0.00844
Cl15 0.00262 -0.00286 0.00185
Cl16 -0.00044 -0.00015 0.00123
Cl17 -0.00016 0.00053 -0.00009
Cl18 0.00096 -0.00033 -0.00040
Cl19 0.00031 -0.00029 -0.00042
Cl20 -0.00056 0.00077 -0.00086
Cl21 0.00000 -0.00001 0.00001
Cl22 -0.00209 -0.00182 -0.00545
Cl23 0.00021 -0.00048 0.00003
Cl24 -0.00007 0.00023 0.00006
Cl25 0.00022 -0.00020 0.00002
Cl26 0.00012 -0.00003 0.00024
Cl27 0.01172 0.01545 -0.00301
Cl28 -0.00828 0.00572 -0.00292
Cl29 0.00165 0.00054 -0.00068
Cl30 -0.00074 0.00025 0.00014
Cl31 -0.00010 -0.00029 -0.00089
Cl32 0.00008 0.00107 -0.00066
Cl33 0.00054 0.00035 -0.00016
Cl34 -0.00070 0.00003 -0.00013
Cl35 -0.00069 -0.00145 0.00006
Cl36 -0.00088 0.00502 -0.01194
Cl37 -0.00201 0.00813 0.01435
Cl38 0.00025 0.00032 -0.00044
Cl39 -0.00026 0.00047 0.00012
Cl40 0.00045 0.00055 0.00068
Cl41 -0.00015 -0.00007 -0.00004
Cl42 -0.00058 0.00041 -0.00035
Bi1 0.00110 0.01362 0.01634
Bi2 -0.00021 -0.00025 0.00023
Bi3 0.00298 0.00562 0.00194
Bi4 -0.00218 0.00111 -0.00020

Cl14 moved by -0.00364 -0.01455 0.00000; energy -100600.696725
Al1 0.00028 0.00123 -0.00079
Al2 0.00007 0.00230 0.00093
Al3 0.00000 0.00207 0.00079
Al4 -0.00006 -0.00070 0.00056
Al5 -0.00009 0.00613 -0.00094
Al6 -0.00259 -0.00124 -0.00049
Al7 -0.00089 0.00143 -0.00068
Al8 -0.00294 -0.05432 0.00482
Al9 -0.00099 0.00196 0.00071
Al10 0.00029 0.00021 -0.00124
Cl1 -0.00007 -0.00040 0.00019
Cl2 0.00028 -0.00083 0.00011
Cl3 -0.00061 -0.00054 0.00014
Cl4 -0.00026 -0.00039 0.00075
Cl5 -0.00073 -0.00143 -0.00024
Cl6 -0.00055 -0.00143 -0.00051
Cl7 0.00010 -0.00027 0.00043
Cl8 0.00022 -0.00009 0.00033
Cl9 -0.00035 0.00133 -0.00006
Cl10 -0.00004 -0.00075 -0.00045
Cl11 0.00011 -0.00015 0.00014
Cl12 0.00058 -0.00026 -0.00022
Cl13 -0.00030 -0.00248 -0.00091
Cl14 0.00534 0.10164 0.00576
Cl15 -0.00071 -0.00174 -0.00105
Cl16 0.00036 -0.00027 -0.00027
Cl17 0.00061 -0.00201 -0.00006
Cl18 0.00002 -0.00064 -0.00072
Cl19 0.00007 -0.00121 0.00026
Cl20 -0.00030 0.00077 0.00156
Cl21 0.00045 0.00071 0.00011
Cl22 0.00240 0.00200 0.00533
Cl23 -0.00027 -0.00115 0.00042
Cl24 0.00034 0.00013 -0.00003
Cl25 0.00033 -0.00019 -0.00052
Cl26 0.00016 -0.00005 -0.00076
Cl27 -0.01214 -0.01615 0.00285
Cl28 0.00964 -0.00499 0.00405
Cl29 -0.00026 -0.00095 0.00025
Cl30 0.00110 0.00037 0.00036
Cl31 0.00065 -0.00006 0.00018
Cl32 0.00039 -0.00141 0.00096
Cl33 0.00041 0.00000 0.00013
Cl34 -0.00035 0.00010 0.00024
Cl35 0.00101 0.00033 -0.00019
Cl36 0.00295 -0.00394 0.01184
Cl37 0.00262 -0.00872 -0.01505
Cl38 0.00026 -0.00068 -0.00028
Cl39 0.00006 -0.00112 0.00015
Cl40 -0.00024 -0.00065 -0.00086
Cl41 0.00048 0.00093 -0.00008
Cl42 -0.00046 0.00026 -0.00017
Bi1 -0.00142 -0.01362 -0.01502
Bi2 0.00009 0.00283 0.00042
Bi3 -0.00280 -0.00096 -0.00356
Bi4 -0.00225 -0.00091 0.00039

Cl14 moved by 0.00010 0.00062 0.01499; energy -100600.696750
Al1 -0.00042 0.00166 -0.00539
Al2 -0.00039 0.00035 0.00177
Al3 0.00128 0.00311 0.00181
Al4 -0.00062 -0.00122 0.00036
Al5 0.00020 0.00199 0.00098
Al6 -0.00838 -0.00060 -0.00198
Al7 -0.00111 0.00120 -0.00226
Al8 -0.00027 0.01437 0.01294
Al9 -0.00031 0.00114 0.00227
Al10 0.00041 0.00006 -0.00300
Cl1 0.00020 -0.00115 0.00113
Cl2 0.00018 -0.00036 -0.00036
Cl3 -0.00051 -0.00022 0.00057
Cl4 -0.00015 -0.00011 0.00149
Cl5 -0.00055 -0.00043 -0.00126
Cl6 -0.00003 -0.00060 -0.00074
Cl7 0.00020 0.00020 0.00008
Cl8 0.00067 -0.00086 0.00158
Cl9 -0.00185 -0.00489 -0.00113
Cl10 -0.00048 -0.00111 -0.00114
Cl11 -0.00003 -0.00004 0.00044
Cl12 0.00090 0.00008 0.00068
Cl13 -0.00007 0.00050 -0.00009
Cl14 0.00721 -0.01284 -0.09415
Cl15 0.00389 -0.00118 0.00196
Cl16 -0.00226 0.00092 0.00515
Cl17 0.00026 -0.00079 -0.00032
Cl18 -0.00001 -0.00094 -0.00164
Cl19 0.00000 -0.00131 0.00080
Cl20 -0.00030 0.00062 0.00247
Cl21 0.00074 0.00067 0.00030
Cl22 0.00857 0.00687 0.01761
Cl23 -0.00026 -0.00140 0.00094
Cl24 0.00013 0.00018 0.00110
Cl25 0.00014 0.00014 -0.00123
Cl26 0.00025 0.00027 -0.00107
Cl27 -0.00262 -0.00462 -0.00098
Cl28 0.00513 -0.00340 0.00019
Cl29 -0.00490 -0.00287 -0.00114
Cl30 0.00335 0.00043 0.00050
Cl31 0.00164 -0.00077 0.00240
Cl32 0.00031 -0.00085 0.00078
Cl33 0.00027 0.00032 0.00040
Cl34 -0.00020 0.00029 0.00081
Cl35 0.00160 -0.00004 -0.00027
Cl36 0.00355 -0.01166 0.01896
Cl37 -0.00012 0.00856 0.00074
Cl38 0.00000 -0.00046 0.00011
Cl39 -0.00024 -0.00038 -0.00023
Cl40 0.00002 -0.00056 -0.00130
Cl41 0.00159 0.00129 -0.00008
Cl42 -0.00071 0.00037 0.00030
Bi1 -0.00583 0.00648 0.04587
Bi2 -0.00030 0.00196 -0.00224
Bi3 -0.00714 0.00272 -0.00628
Bi4 -0.00267 -0.00110 0.00079

Cl14 moved by -0.00010 -0.00062 -0.01499; energy -100600.696756
Al1 0.00061 0.00011 0.00378
Al2 -0.00064 0.00080 -0.00217
Al3 -0.00277 -0.00229 0.00160
Al4 0.00132 0.00024 0.00014
Al5 -0.00027 -0.00245 -0.00014
Al6 0.00767 -0.00100 0.00255
Al7 -0.00092 0.00042 0.00114
Al8 -0.00045 -0.01457 -0.01146
Al9 -0.00153 0.00113 -0.00185
Al10 0.00026 -0.00035 0.00183
Cl1 -0.00045 0.00026 -0.00170
Cl2 0.00033 -0.00092 0.00128
Cl3 -0.00055 -0.00029 -0.00045
Cl4 -0.00028 -0.00054 -0.00030
Cl5 -0.00050 0.00096 0.00031
Cl6 0.00083 0.00039 0.00084
Cl7 0.00000 -0.00027 0.00099
Cl8 -0.00050 0.00099 -0.00163
Cl9 0.00122 0.00471 0.00107
Cl10 0.00063 0.00006 0.00023
Cl11 0.00035 0.00019 -0.00037
Cl12 0.00033 -0.00032 -0.00112
Cl13 -0.00016 -0.00036 -0.00098
Cl14 -0.00724 0.01391 0.09591
Cl15 -0.00195 -0.00339 -0.00116
Cl16 0.00207 -0.00130 -0.00409
Cl17 0.00021 -0.00070 0.00018
Cl18 0.00099 -0.00001 0.00054
Cl19 0.00038 -0.00018 -0.00096
Cl20 -0.00057 0.00092 -0.00181
Cl21 -0.00031 0.00001 -0.00019
Cl22 -0.00851 -0.00693 -0.01830
Cl23 0.00020 -0.00021 -0.00051
Cl24 0.00012 0.00018 -0.00108
Cl25 0.00041 -0.00052 0.00073
Cl26 0.00004 -0.00036 0.00057
Cl27 0.00270 0.00445 0.00070
Cl28 -0.00400 0.00423 0.00082
Cl29 0.00645 0.00254 0.00075
Cl30 -0.00306 0.00018 -0.00002
Cl31 -0.00113 0.00043 -0.00317
Cl32 0.00016 0.00053 -0.00052
Cl33 0.00069 0.00002 -0.00043
Cl34 -0.00085 -0.00017 -0.00070
Cl35 -0.00129 -0.00108 0.00014
Cl36 -0.00151 0.01240 -0.01884
Cl37 0.00067 -0.00903 -0.00110
Cl38 0.00051 0.00011 -0.00083
Cl39 0.00004 -0.00027 0.00051
Cl40 0.00020 0.00047 0.00115
Cl41 -0.00131 -0.00046 -0.00004
Cl42 -0.00033 0.00031 -0.00083
Bi1 0.00594 -0.00683 -0.04818
Bi2 0.00018 0.00058 0.00297
Bi3 0.00732 0.00196 0.00479
Bi4 -0.00175 0.00132 -0.00057

Cl15 moved by 0.01500 0.00001 0.00000; energy -100600.696945
Al1 -0.00425 -0.00152 -0.00993
Al2 -0.00107 -0.00019 -0.00002
Al3 -0.00012 0.00028 0.00219
Al4 0.00069 -0.00021 0.00081
Al5 -0.00015 0.00143 -0.00033
Al6 -0.00083 -0.00071 -0.00058
Al7 -0.00103 0.00036 0.00036
Al8 -0.00218 -0.00104 0.00049
Al9 -0.00030 -0.00130 0.00352
Al10 0.00055 -0.00034 0.00221
Cl1 -0.00147 0.00559 -0.00424
Cl2 -0.00147 0.00338 -0.00261
Cl3 0.00144 0.00124 0.00029
Cl4 -0.00007 -0.00002 0.00056
Cl5 -0.00034 0.00029 -0.00037
Cl6 0.00098 -0.00031 0.00025
Cl7 0.00013 0.00011 0.00024
Cl8 0.00089 0.00008 0.00008
Cl9 -0.00043 -0.00027 -0.00006
Cl10 -0.00041 -0.00026 -0.00115
Cl11 0.00020 0.00054 -0.00068
Cl12 0.00054 -0.00031 -0.00089
Cl13 0.00187 -0.00322 0.00044
Cl14 0.00219 0.00141 0.00209
Cl15 -0.07133 0.00805 -0.00102
Cl16 0.02070 -0.00300 0.01067
Cl17 0.00082 -0.00001 -0.00050
Cl18 -0.00038 -0.00029 -0.00104
Cl19 0.00014 -0.00053 -0.00029
Cl20 -0.00029 0.00064 -0.00078
Cl21 0.00006 0.00005 0.00018
Cl22 0.00060 0.00012 0.00024
Cl23 0.00767 -0.00084 -0.00117
Cl24 0.00004 0.00045 0.00375
Cl25 -0.00072 0.00046 -0.00621
Cl26 0.00017 -0.00006 -0.00032
Cl27 0.00044 -0.00025 0.00001
Cl28 0.00145 0.00084 0.00221
Cl29 0.00036 -0.00036 -0.00024
Cl30 0.00041 0.00025 0.00026
Cl31 0.00069 -0.00047 0.00102
Cl32 0.00058 -0.00102 0.00050
Cl33 0.00070 0.00030 -0.00032
Cl34 -0.00101 0.00006 -0.00043
Cl35 -0.00293 -0.00730 0.00177
Cl36 0.00060 0.00037 -0.00036
Cl37 0.00049 -0.00011 0.00018
Cl38 0.00018 0.00001 -0.00067
Cl39 0.00004 0.00020 -0.00033
Cl40 0.00038 -0.00010 0.00018
Cl41 0.00014 0.00018 0.00005
Cl42 -0.00077 0.00038 -0.00069
Bi1 -0.00014 0.00026 -0.00114
Bi2 -0.00517 0.00565 0.00295
Bi3 0.00905 -0.01275 0.00263
Bi4 0.04164 0.00378 -0.00374

Cl15 moved by -0.01500 -0.00001 0.00000; energy -100600.696935
Al1 0.00447 0.00328 0.00816
Al2 0.00005 0.00133 -0.00034
Al3 -0.00136 0.00057 0.00122
Al4 0.00001 -0.00077 -0.00028
Al5 0.00007 -0.00181 0.00114
Al6 -0.00002 -0.00087 0.00114
Al7 -0.00104 0.00124 -0.00146
Al8 0.00138 0.00106 0.00086
Al9 -0.00151 0.00355 -0.00306
Al10 0.00013 0.00005 -0.00329
Cl1 0.00115 -0.00628 0.00355
Cl2 0.00196 -0.00460 0.00349
Cl3 -0.00251 -0.00173 -0.00017
Cl4 -0.00035 -0.00065 0.00062
Cl5 -0.00069 0.00022 -0.00058
Cl6 -0.00021 0.00009 -0.00016
Cl7 0.00007 -0.00017 0.00081
Cl8 -0.00071 0.00002 -0.00011
Cl9 -0.00020 0.00003 -0.00002
Cl10 0.00056 -0.00079 0.00023
Cl11 0.00012 -0.00038 0.00073
Cl12 0.00071 0.00008 0.00047
Cl13 -0.00214 0.00345 -0.00153
Cl14 -0.00190 -0.00100 -0.00363
Cl15 0.06964 -0.01273 0.00198
Cl16 -0.02034 0.00252 -0.00951
Cl17 -0.00035 -0.00148 0.00036
Cl18 0.00134 -0.00067 -0.00007
Cl19 0.00024 -0.00095 0.00013
Cl20 -0.00058 0.00088 0.00143
Cl21 0.00038 0.00063 -0.00006
Cl22 -0.00036 -0.00002 -0.00052
Cl23 -0.00780 -0.00075 0.00175
Cl24 0.00021 -0.00009 -0.00366
Cl25 0.00126 -0.00084 0.00561
Cl26 0.00012 -0.00003 -0.00019
Cl27 -0.00047 -0.00011 -0.00023
Cl28 -0.00016 -0.00009 -0.00103
Cl29 0.00109 -0.00002 -0.00017
Cl30 -0.00007 0.00036 0.00024
Cl31 -0.00015 0.00011 -0.00174
Cl32 -0.00012 0.00069 -0.00022
Cl33 0.00027 0.00004 0.00028
Cl34 -0.00006 0.00006 0.00052
Cl35 0.00327 0.00606 -0.00188
Cl36 0.00154 0.00067 0.00015
Cl37 0.00008 -0.00022 -0.00059
Cl38 0.00034 -0.00036 -0.00006
Cl39 -0.00024 -0.00085 0.00060
Cl40 -0.00017 0.00001 -0.00036
Cl41 0.00016 0.00066 -0.00017
Cl42 -0.00027 0.00030 0.00014
Bi1 -0.00024 -0.00044 0.00229
Bi2 0.00499 -0.00318 -0.00230
Bi3 -0.00901 0.01732 -0.00422
Bi4 -0.04259 -0.00341 0.00371

Cl15 moved by 0.00364 0.01455 0.00000; energy -100600.697035
Al1 -0.00075 0.00021 -0.00516
Al2 -0.00057 -0.00045 0.00020
Al3 -0.00031 0.00074 0.00288
Al4 0.00104 -0.00025 0.00170
Al5 -0.00043 -0.00233 0.00079
Al6 -0.00031 -0.00017 -0.00018
Al7 -0.00273 -0.00099 -0.00279
Al8 -0.00362 -0.00056 -0.00181
Al9 -0.00159 -0.00056 0.00279
Al10 -0.00042 -0.00032 0.00808
Cl1 -0.00509 0.01710 -0.01213
Cl2 0.00195 -0.00004 -0.00045
Cl3 -0.00106 0.00055 0.00043
Cl4 0.00009 0.00437 0.00655
Cl5 0.00031 0.00113 -0.00040
Cl6 0.00018 0.00034 0.00005
Cl7 0.00005 0.00031 0.00002
Cl8 0.00027 -0.00018 0.00047
Cl9 -0.00056 -0.00048 -0.00006
Cl10 0.00008 -0.00042 -0.00114
Cl11 0.00151 0.00169 -0.00141
Cl12 0.00076 0.00044 0.00078
Cl13 -0.00191 0.00307 -0.00119
Cl14 0.00169 -0.00029 0.00105
Cl15 -0.00613 -0.05565 0.00964
Cl16 0.01034 -0.00122 0.00541
Cl17 0.00056 -0.00015 -0.00048
Cl18 0.00039 -0.00046 -0.00183
Cl19 0.00030 -0.00067 0.00015
Cl20 -0.00090 -0.00110 -0.00414
Cl21 -0.00019 -0.00007 0.00006
Cl22 0.00038 -0.00005 -0.00003
Cl23 0.00128 -0.00070 0.00054
Cl24 0.00047 0.00043 0.00122
Cl25 -0.00019 -0.00012 -0.00374
Cl26 0.00009 0.00011 -0.00041
Cl27 0.00041 0.00022 0.00022
Cl28 0.00294 0.00095 0.00558
Cl29 0.00045 -0.00066 -0.00023
Cl30 0.00025 0.00016 0.00016
Cl31 0.00031 -0.00093 0.00044
Cl32 0.00000 0.00109 -0.00016
Cl33 0.00194 0.00173 -0.00055
Cl34 -0.00151 -0.00010 -0.00142
Cl35 -0.00713 -0.00497 0.00117
Cl36 0.00607 -0.00043 0.00241
Cl37 0.00080 -0.00047 0.00051
Cl38 0.00043 0.00023 -0.00088
Cl39 0.00005 0.00039 -0.00019
Cl40 0.00005 0.00021 -0.00024
Cl41 -0.00010 0.00023 -0.00012
Cl42 -0.00076 0.00046 -0.00104
Bi1 -0.00003 0.00113 -0.00009
Bi2 0.00362 -0.00252 -0.00225
Bi3 0.00305 0.02854 -0.00609
Bi4 -0.00583 0.01149 -0.00268

Cl15 moved by -0.00364 -0.01455 0.00000; energy -100600.697083
Al1 0.00096 0.00161 0.00361
Al2 -0.00045 0.00161 -0.00057
Al3 -0.00117 0.00013 0.00052
Al4 -0.00037 -0.00075 -0.00121
Al5 0.00037 0.00198 0.00002
Al6 -0.00054 -0.00143 0.00077
Al7 0.00072 0.00263 0.00164
Al8 0.00292 0.00055 0.00318
Al9 -0.00023 0.00289 -0.00236
Al10 0.00111 0.00001 -0.00941
Cl1 0.00494 -0.01838 0.01181
Cl2 -0.00132 -0.00126 0.00136
Cl3 -0.00002 -0.00109 -0.00031
Cl4 -0.00052 -0.00491 -0.00520
Cl5 -0.00136 -0.00063 -0.00055
Cl6 0.00061 -0.00057 0.00004
Cl7 0.00016 -0.00038 0.00104
Cl8 -0.00010 0.00029 -0.00051
Cl9 -0.00008 0.00024 -0.00003
Cl10 0.00007 -0.00064 0.00023
Cl11 -0.00121 -0.00156 0.00151
Cl12 0.00047 -0.00068 -0.00122
Cl13 0.00163 -0.00294 0.00011
Cl14 -0.00138 0.00076 -0.00253
Cl15 0.00783 0.05357 -0.00966
Cl16 -0.01060 0.00084 -0.00453
Cl17 -0.00010 -0.00136 0.00035
Cl18 0.00058 -0.00050 0.00071
Cl19 0.00008 -0.00083 -0.00030
Cl20 0.00004 0.00268 0.00492
Cl21 0.00064 0.00076 0.00006
Cl22 -0.00014 0.00016 -0.00025
Cl23 -0.00133 -0.00093 -0.00011
Cl24 -0.00021 -0.00007 -0.00124
Cl25 0.00073 -0.00028 0.00328
Cl26 0.00019 -0.00020 -0.00011
Cl27 -0.00045 -0.00057 -0.00045
Cl28 -0.00171 -0.00024 -0.00453
Cl29 0.00099 0.00029 -0.00018
Cl30 0.00010 0.00046 0.00034
Cl31 0.00023 0.00060 -0.00120
Cl32 0.00047 -0.00144 0.00044
Cl33 -0.00101 -0.00139 0.00053
Cl34 0.00047 0.00023 0.00155
Cl35 0.00753 0.00387 -0.00131
Cl36 -0.00407 0.00155 -0.00268
Cl37 -0.00024 0.00016 -0.00093
Cl38 0.00008 -0.00059 0.00017
Cl39 -0.00026 -0.00105 0.00047
Cl40 0.00016 -0.00031 0.00007
Cl41 0.00042 0.00062 0.00000
Cl42 -0.00027 0.00021 0.00053
Bi1 -0.00033 -0.00133 0.00120
Bi2 -0.00370 0.00515 0.00296
Bi3 -0.00295 -0.02622 0.00509
Bi4 0.00162 -0.01130 0.00288

Cl15 moved by 0.00010 0.00062 0.01499; energy -100600.697376
Al1 0.00092 0.00142 0.00068
Al2 -0.00039 0.00088 -0.00043
Al3 -0.00085 0.00039 0.00041
Al4 0.00017 -0.00054 -0.00029
Al5 0.00003 -0.00007 0.00076
Al6 -0.00048 -0.00071 -0.00012
Al7 -0.00077 0.00102 -0.00176
Al8 -0.00001 -0.00053 0.00124
Al9 -0.00036 0.00190 -0.00077
Al10 0.00018 -0.00006 -0.00199
Cl1 0.00071 -0.00307 0.00176
Cl2 -0.00043 -0.00081 0.00076
Cl3 -0.00080 -0.00032 -0.00001
Cl4 -0.00008 0.00267 0.00299
Cl5 -0.00052 0.00024 -0.00054
Cl6 0.00035 -0.00022 -0.00002
Cl7 0.00010 -0.00011 0.00077
Cl8 -0.00009 -0.00003 0.00041
Cl9 -0.00027 -0.00014 0.00008
Cl10 0.00004 -0.00045 -0.00014
Cl11 0.00012 -0.00011 0.00040
Cl12 0.00051 -0.00012 -0.00014
Cl13 0.00055 -0.00080 -0.00067
Cl14 0.00169 0.00131 0.00083
Cl15 -0.00035 0.00551 -0.01290
Cl16 -0.00269 0.00009 -0.00067
Cl17 0.00006 -0.00105 0.00008
Cl18 0.00038 -0.00067 0.00059
Cl19 0.00017 -0.00085 0.00019
Cl20 -0.00069 -0.00025 -0.00121
Cl21 0.00026 0.00041 0.00011
Cl22 0.00020 0.00018 0.00021
Cl23 -0.00378 -0.00050 0.00185
Cl24 0.00140 0.00005 -0.00277
Cl25 -0.00134 -0.00074 -0.00101
Cl26 0.00015 -0.00007 -0.00011
Cl27 0.00001 -0.00006 -0.00025
Cl28 0.00025 0.00067 -0.00243
Cl29 0.00077 -0.00020 -0.00010
Cl30 0.00023 0.00037 0.00054
Cl31 0.00022 -0.00031 -0.00041
Cl32 0.00015 0.00005 -0.00025
Cl33 0.00031 0.00022 0.00028
Cl34 -0.00029 0.00008 0.00039
Cl35 0.00107 0.00044 -0.00099
Cl36 -0.00009 0.00085 -0.00047
Cl37 0.00008 -0.00003 -0.00029
Cl38 0.00024 -0.00029 0.00012
Cl39 -0.00023 -0.00053 0.00027
Cl40 0.00009 -0.00006 -0.00007
Cl41 0.00018 0.00048 0.00000
Cl42 -0.00039 0.00038 0.00008
Bi1 -0.00032 -0.00040 -0.00052
Bi2 0.00094 0.00053 0.00159
Bi3 -0.00021 -0.00499 0.00682
Bi4 0.00289 -0.00106 0.00715

Cl15 moved by -0.00010 -0.00062 -0.01499; energy -100600.697366
Al1 -0.00073 0.00038 -0.00227
Al2 -0.00064 0.00026 0.00006
Al3 -0.00063 0.00047 0.00302
Al4 0.00051 -0.00045 0.00081
Al5 -0.00010 -0.00030 0.00005
Al6 -0.00037 -0.00088 0.00071
Al7 -0.00127 0.00059 0.00064
Al8 -0.00072 0.00054 0.00011
Al9 -0.00147 0.00037 0.00121
Al10 0.00050 -0.00020 0.00084
Cl1 -0.00098 0.00224 -0.00235
Cl2 0.00097 -0.00049 0.00017
Cl3 -0.00027 -0.00020 0.00013
Cl4 -0.00034 -0.00324 -0.00175
Cl5 -0.00052 0.00027 -0.00041
Cl6 0.00043 -0.00001 0.00011
Cl7 0.00011 0.00004 0.00028
Cl8 0.00027 0.00014 -0.00045
Cl9 -0.00037 -0.00010 -0.00016
Cl10 0.00011 -0.00060 -0.00078
Cl11 0.00019 0.00027 -0.00033
Cl12 0.00073 -0.00012 -0.00029
Cl13 -0.00079 0.00095 -0.00038
Cl14 -0.00140 -0.00088 -0.00232
Cl15 0.00270 -0.01036 0.01383
Cl16 0.00252 -0.00050 0.00158
Cl17 0.00040 -0.00044 -0.00021
Cl18 0.00060 -0.00027 -0.00175
Cl19 0.00021 -0.00064 -0.00035
Cl20 -0.00018 0.00173 0.00189
Cl21 0.00018 0.00028 0.00000
Cl22 0.00004 -0.00007 -0.00049
Cl23 0.00361 -0.00112 -0.00136
Cl24 -0.00108 0.00031 0.00280
Cl25 0.00195 0.00036 0.00051
Cl26 0.00014 -0.00002 -0.00041
Cl27 -0.00004 -0.00030 0.00003
Cl28 0.00100 0.00005 0.00354
Cl29 0.00067 -0.00017 -0.00031
Cl30 0.00011 0.00024 -0.00005
Cl31 0.00032 -0.00004 -0.00034
Cl32 0.00031 -0.00039 0.00053
Cl33 0.00064 0.00013 -0.00032
Cl34 -0.00076 0.00004 -0.00028
Cl35 -0.00075 -0.00154 0.00087
Cl36 0.00218 0.00024 0.00025
Cl37 0.00047 -0.00029 -0.00013
Cl38 0.00028 -0.00006 -0.00085
Cl39 0.00003 -0.00013 0.00001
Cl40 0.00012 -0.00004 -0.00010
Cl41 0.00012 0.00037 -0.00013
Cl42 -0.00065 0.00029 -0.00061
Bi1 -0.00003 0.00021 0.00166
Bi2 -0.00105 0.00203 -0.00092
Bi3 0.00037 0.00979 -0.00855
Bi4 -0.00766 0.00127 -0.00701

Cl16 moved by 0.01500 0.00001 0.00000; energy -100600.696684
Al1 0.01361 -0.00373 -0.02010
Al2 0.00023 0.00065 -0.00047
Al3 -0.00116 0.00031 0.00097
Al4 0.00083 -0.00046 -0.00005
Al5 0.00049 -0.00103 0.00121
Al6 0.00005 -0.00116 -0.00171
Al7 -0.00187 0.00095 -0.00042
Al8 -0.00135 0.00035 0.00126
Al9 -0.00038 0.00162 -0.00238
Al10 0.00044 -0.00033 0.00032
Cl1 -0.00032 0.00109 -0.00150
Cl2 -0.00169 -0.00447 0.00362
Cl3 -0.00176 0.00334 0.00164
Cl4 0.00113 -0.00044 0.00042
Cl5 -0.00004 0.00041 -0.00064
Cl6 -0.00015 -0.00013 -0.00004
Cl7 -0.00003 -0.00005 0.00067
Cl8 -0.00056 0.00017 0.00030
Cl9 -0.00002 -0.00001 0.00002
Cl10 0.00015 -0.00053 -0.00005
Cl11 0.00017 0.00007 -0.00005
Cl12 0.00127 0.00013 0.00009
Cl13 0.00080 0.00212 -0.00148
Cl14 0.00177 -0.00060 -0.00292
Cl15 0.02126 0.00333 -0.00255
Cl16 -0.10403 0.01393 0.00822
Cl17 -0.00039 -0.00084 0.00024
Cl18 0.00082 -0.00041 0.00012
Cl19 0.00040 -0.00080 -0.00007
Cl20 -0.00050 0.00085 -0.00029
Cl21 -0.00028 0.00039 0.00032
Cl22 0.00017 0.00010 0.00020
Cl23 0.01710 0.00417 0.01465
Cl24 0.00623 -0.00276 -0.00926
Cl25 -0.00190 -0.00007 0.00270
Cl26 0.00002 -0.00005 -0.00012
Cl27 0.00008 -0.00032 -0.00006
Cl28 0.00157 0.00055 0.00081
Cl29 0.00098 -0.00006 -0.00014
Cl30 0.00011 0.00037 0.00059
Cl31 -0.00085 -0.00064 0.00220
Cl32 -0.00003 0.00093 -0.00058
Cl33 0.00082 0.00019 -0.00013
Cl34 -0.00085 0.00007 0.00002
Cl35 0.00366 0.00388 -0.00056
Cl36 0.00642 -0.00273 -0.00010
Cl37 0.00039 -0.00029 -0.00009
Cl38 0.00036 -0.00028 -0.00009
Cl39 -0.00048 -0.00062 0.00064
Cl40 -0.00017 0.00000 -0.00031
Cl41 -0.00017 0.00017 0.00032
Cl42 -0.00062 0.00038 -0.00030
Bi1 -0.00047 -0.00029 0.00037
Bi2 -0.00516 -0.00369 0.00173
Bi3 -0.00460 -0.00529 0.00162
Bi4 0.04843 -0.00842 0.00117

Cl16 moved by -0.01500 -0.00001 0.00000; energy -100600.696666
Al1 -0.01319 0.00559 0.01860
Al2 -0.00125 0.00049 0.00012
Al3 -0.00032 0.00055 0.00246
Al4 -0.00017 -0.00053 0.00057
Al5 -0.00056 0.00065 -0.00041
Al6 -0.00090 -0.00042 0.00238
Al7 -0.00017 0.00066 -0.00070
Al8 0.00063 -0.00033 0.00010
Al9 -0.00146 0.00066 0.00284
Al10 0.00023 0.00006 -0.00152
Cl1 0.00008 -0.00201 0.00097
Cl2 0.00224 0.00325 -0.00274
Cl3 0.00061 -0.00403 -0.00160
Cl4 -0.00157 -0.00021 0.00078
Cl5 -0.00101 0.00009 -0.00031
Cl6 0.00094 -0.00010 0.00013
Cl7 0.00023 -0.00002 0.00037
Cl8 0.00073 -0.00007 -0.00036
Cl9 -0.00062 -0.00023 -0.00011
Cl10 0.00000 -0.00053 -0.00087
Cl11 0.00014 0.00008 0.00012
Cl12 -0.00005 -0.00036 -0.00053
Cl13 -0.00101 -0.00192 0.00042
Cl14 -0.00142 0.00103 0.00137
Cl15 -0.01979 -0.00801 0.00340
Cl16 0.10764 -0.01487 -0.00690
Cl17 0.00086 -0.00065 -0.00038
Cl18 0.00015 -0.00055 -0.00125
Cl19 -0.00002 -0.00069 -0.00009
Cl20 -0.00036 0.00069 0.00100
Cl21 0.00073 0.00030 -0.00022
Cl22 0.00004 0.00000 -0.00051
Cl23 -0.01695 -0.00573 -0.01382
Cl24 -0.00605 0.00318 0.00952
Cl25 0.00249 -0.00033 -0.00323
Cl26 0.00026 -0.00004 -0.00040
Cl27 -0.00012 -0.00004 -0.00017
Cl28 -0.00031 0.00020 0.00030
Cl29 0.00046 -0.00031 -0.00027
Cl30 0.00023 0.00025 -0.00010
Cl31 0.00138 0.00035 -0.00313
Cl32 0.00050 -0.00128 0.00088
Cl33 0.00013 0.00015 0.00009
Cl34 -0.00019 0.00005 0.00010
Cl35 -0.00342 -0.00508 0.00043
Cl36 -0.00430 0.00372 -0.00014
Cl37 0.00016 -0.00003 -0.00034
Cl38 0.00015 -0.00007 -0.00064
Cl39 0.00028 -0.00004 -0.00037
Cl40 0.00038 -0.00009 0.00013
Cl41 0.00049 0.00069 -0.00047
Cl42 -0.00041 0.00029 -0.00023
Bi1 0.00012 0.00010 0.00080
Bi2 0.00513 0.00620 -0.00110
Bi3 0.00476 0.01005 -0.00327
Bi4 -0.05653 0.00923 -0.00172

Cl16 moved by 0.00364 0.01455 0.00000; energy -100600.697207
Al1 0.00218 0.01147 0.00644
Al2 -0.00030 0.00062 -0.00022
Al3 -0.00079 0.00058 0.00128
Al4 0.00002 -0.00078 -0.00005
Al5 0.00003 -0.00115 0.00110
Al6 -0.00046 0.00061 0.00189
Al7 -0.00133 0.00059 -0.00096
Al8 -0.00061 -0.00030 0.00041
Al9 -0.00094 0.00132 -0.00034
Al10 0.00050 -0.00062 -0.00039
Cl1 -0.00016 0.00009 -0.00072
Cl2 -0.00063 -0.00258 0.00165
Cl3 0.00224 0.01491 0.01091
Cl4 0.00074 -0.00020 0.00092
Cl5 -0.00028 0.00061 -0.00057
Cl6 0.00022 -0.00015 -0.00006
Cl7 0.00011 0.00003 0.00062
Cl8 -0.00008 -0.00083 0.00035
Cl9 -0.00035 -0.00025 0.00004
Cl10 0.00013 -0.00053 -0.00031
Cl11 0.00006 0.00024 0.00000
Cl12 0.00115 -0.00004 -0.00001
Cl13 0.00108 0.00213 -0.00177
Cl14 -0.00019 0.00027 -0.00019
Cl15 0.00330 -0.00127 -0.00002
Cl16 -0.01196 -0.03277 -0.01681
Cl17 0.00014 -0.00085 0.00007
Cl18 0.00058 -0.00053 -0.00045
Cl19 0.00024 -0.00082 0.00017
Cl20 -0.00051 0.00082 -0.00003
Cl21 0.00047 0.00038 -0.00004
Cl22 -0.00014 -0.00004 -0.00026
Cl23 0.00562 -0.00152 0.00515
Cl24 -0.00119 -0.00209 -0.00076
Cl25 0.00042 -0.00028 -0.00023
Cl26 0.00015 0.00003 -0.00026
Cl27 0.00004 0.00040 -0.00002
Cl28 0.00083 0.00040 0.00060
Cl29 0.00072 -0.00028 -0.00014
Cl30 0.00020 0.00025 0.00038
Cl31 0.00018 0.00139 -0.00870
Cl32 0.00025 0.00025 -0.00041
Cl33 0.00056 0.00040 -0.00005
Cl34 -0.00058 0.00021 0.00032
Cl35 0.00595 0.00002 0.00008
Cl36 -0.00100 0.00358 0.00006
Cl37 0.00031 -0.00017 -0.00011
Cl38 0.00028 -0.00018 -0.00012
Cl39 -0.00018 -0.00042 0.00032
Cl40 0.00005 0.00006 -0.00021
Cl41 0.00036 0.00085 -0.00051
Cl42 -0.00055 0.00044 -0.00017
Bi1 -0.00019 0.00011 0.00024
Bi2 -0.00481 -0.00002 0.00143
Bi3 -0.00170 0.00148 0.00036
Bi4 -0.00017 0.00411 0.00011

Cl16 moved by -0.00364 -0.01455 0.00000; energy -100600.697214
Al1 -0.00195 -0.00983 -0.00813
Al2 -0.00073 0.00053 -0.00015
Al3 -0.00069 0.00028 0.00214
Al4 0.00066 -0.00021 0.00056
Al5 -0.00010 0.00079 -0.00030
Al6 -0.00038 -0.00220 -0.00129
Al7 -0.00071 0.00103 -0.00016
Al8 -0.00012 0.00032 0.00094
Al9 -0.00088 0.00095 0.00078
Al10 0.00019 0.00034 -0.00079
Cl1 -0.00009 -0.00098 0.00017
Cl2 0.00112 0.00129 -0.00073
Cl3 -0.00331 -0.01504 -0.01046
Cl4 -0.00117 -0.00045 0.00027
Cl5 -0.00077 -0.00011 -0.00037
Cl6 0.00056 -0.00008 0.00015
Cl7 0.00010 -0.00010 0.00043
Cl8 0.00026 0.00094 -0.00040
Cl9 -0.00029 0.00001 -0.00013
Cl10 0.00002 -0.00053 -0.00061
Cl11 0.00024 -0.00009 0.00007
Cl12 0.00008 -0.00020 -0.00043
Cl13 -0.00126 -0.00193 0.00067
Cl14 0.00052 0.00018 -0.00129
Cl15 -0.00130 -0.00328 0.00078
Cl16 0.01136 0.03231 0.01755
Cl17 0.00033 -0.00064 -0.00020
Cl18 0.00039 -0.00043 -0.00067
Cl19 0.00015 -0.00067 -0.00033
Cl20 -0.00035 0.00072 0.00073
Cl21 -0.00003 0.00031 0.00016
Cl22 0.00038 0.00015 -0.00003
Cl23 -0.00570 -0.00015 -0.00470
Cl24 0.00155 0.00242 0.00074
Cl25 0.00011 -0.00009 -0.00025
Cl26 0.00014 -0.00012 -0.00025
Cl27 -0.00007 -0.00078 -0.00022
Cl28 0.00043 0.00035 0.00052
Cl29 0.00073 -0.00009 -0.00027
Cl30 0.00015 0.00036 0.00012
Cl31 0.00036 -0.00173 0.00804
Cl32 0.00023 -0.00060 0.00070
Cl33 0.00039 -0.00006 0.00002
Cl34 -0.00047 -0.00009 -0.00021
Cl35 -0.00583 -0.00120 -0.00021
Cl36 0.00315 -0.00255 -0.00030
Cl37 0.00025 -0.00016 -0.00031
Cl38 0.00023 -0.00018 -0.00061
Cl39 -0.00003 -0.00024 -0.00005
Cl40 0.00016 -0.00016 0.00004
Cl41 -0.00006 -0.00001 0.00038
Cl42 -0.00049 0.00024 -0.00036
Bi1 -0.00016 -0.00030 0.00092
Bi2 0.00467 0.00261 -0.00073
Bi3 0.00191 0.00311 -0.00197
Bi4 -0.00389 -0.00396 0.00002

Cl16 moved by 0.00010 0.00062 0.01499; energy -100600.696738
Al1 -0.00411 0.00957 0.04953
Al2 -0.00025 0.00159 -0.00137
Al3 -0.00098 0.00045 -0.00033
Al4 0.00116 0.00031 -0.00108
Al5 -0.00027 -0.00063 0.00163
Al6 -0.00074 -0.00180 -0.00521
Al7 -0.00116 0.00031 -0.00106
Al8 0.00011 -0.00086 0.00037
Al9 -0.00136 0.00230 -0.00249
Al10 0.00062 -0.00064 0.00026
Cl1 -0.00034 0.00070 -0.00155
Cl2 0.00016 -0.00187 0.00194
Cl3 0.00232 0.01302 0.00525
Cl4 0.00056 -0.00018 0.00057
Cl5 -0.00054 0.00031 -0.00055
Cl6 0.00024 -0.00016 0.00006
Cl7 -0.00003 -0.00032 0.00123
Cl8 -0.00012 0.00021 0.00152
Cl9 -0.00038 -0.00033 0.00026
Cl10 0.00030 -0.00046 0.00038
Cl11 0.00008 0.00033 -0.00013
Cl12 0.00104 -0.00013 -0.00044
Cl13 -0.00079 -0.00123 -0.00158
Cl14 -0.00245 0.00164 0.00383
Cl15 0.01111 0.00035 -0.00093
Cl16 0.00737 -0.02190 -0.09812
Cl17 0.00002 -0.00130 0.00023
Cl18 0.00087 -0.00053 0.00027
Cl19 0.00020 -0.00052 0.00081
Cl20 -0.00053 0.00063 -0.00068
Cl21 -0.00041 0.00008 0.00063
Cl22 0.00112 0.00057 0.00161
Cl23 0.01579 0.00320 0.00927
Cl24 -0.01670 0.00361 0.00450
Cl25 0.00161 -0.00122 -0.00046
Cl26 0.00002 -0.00023 0.00039
Cl27 -0.00010 0.00087 -0.00021
Cl28 0.00071 0.00039 0.00033
Cl29 0.00082 -0.00023 0.00008
Cl30 0.00052 0.00047 0.00124
Cl31 0.00012 -0.00622 0.01447
Cl32 0.00008 0.00093 -0.00145
Cl33 0.00066 0.00034 -0.00007
Cl34 -0.00095 0.00010 0.00024
Cl35 0.00148 0.00102 -0.00079
Cl36 0.00149 0.00061 -0.00055
Cl37 0.00021 -0.00017 0.00047
Cl38 0.00026 -0.00017 0.00029
Cl39 -0.00021 -0.00071 0.00056
Cl40 0.00014 0.00010 0.00031
Cl41 -0.00030 -0.00041 0.00118
Cl42 -0.00064 0.00044 0.00000
Bi1 -0.00067 -0.00012 -0.00326
Bi2 -0.00396 -0.00161 0.00542
Bi3 -0.00125 -0.00117 0.00233
Bi4 -0.01194 0.00069 0.01086

Cl16 moved by -0.00010 -0.00062 -0.01499; energy -100600.696754
Al1 0.00412 -0.00651 -0.04565
Al2 -0.00078 -0.00046 0.00100
Al3 -0.00049 0.00040 0.00374
Al4 -0.00047 -0.00129 0.00159
Al5 0.00020 0.00029 -0.00083
Al6 -0.00011 0.00019 0.00577
Al7 -0.00087 0.00131 -0.00005
Al8 -0.00086 0.00087 0.00096
Al9 -0.00045 -0.00006 0.00292
Al10 0.00007 0.00035 -0.00144
Cl1 0.00009 -0.00157 0.00098
Cl2 0.00032 0.00055 -0.00099
Cl3 -0.00338 -0.01334 -0.00511
Cl4 -0.00099 -0.00047 0.00062
Cl5 -0.00050 0.00020 -0.00039
Cl6 0.00054 -0.00007 0.00003
Cl7 0.00023 0.00026 -0.00017
Cl8 0.00031 -0.00010 -0.00156
Cl9 -0.00025 0.00010 -0.00035
Cl10 -0.00015 -0.00059 -0.00131
Cl11 0.00023 -0.00018 0.00019
Cl12 0.00020 -0.00011 0.00000
Cl13 0.00056 0.00136 0.00053
Cl14 0.00289 -0.00124 -0.00539
Cl15 -0.00908 -0.00489 0.00168
Cl16 -0.00766 0.02021 0.09314
Cl17 0.00045 -0.00018 -0.00037
Cl18 0.00010 -0.00043 -0.00138
Cl19 0.00018 -0.00097 -0.00097
Cl20 -0.00033 0.00091 0.00137
Cl21 0.00084 0.00061 -0.00051
Cl22 -0.00088 -0.00046 -0.00189
Cl23 -0.01554 -0.00478 -0.00866
Cl24 0.01672 -0.00320 -0.00432
Cl25 -0.00117 0.00086 -0.00007
Cl26 0.00027 0.00014 -0.00091
Cl27 0.00007 -0.00125 -0.00002
Cl28 0.00055 0.00035 0.00079
Cl29 0.00063 -0.00014 -0.00049
Cl30 -0.00017 0.00015 -0.00074
Cl31 0.00041 0.00567 -0.01489
Cl32 0.00039 -0.00127 0.00173
Cl33 0.00029 0.00000 0.00003
Cl34 -0.00010 0.00002 -0.00013
Cl35 -0.00114 -0.00210 0.00066
Cl36 0.00056 0.00052 0.00032
Cl37 0.00034 -0.00015 -0.00088
Cl38 0.00026 -0.00018 -0.00101
Cl39 0.00000 0.00005 -0.00028
Cl40 0.00007 -0.00020 -0.00048
Cl41 0.00060 0.00124 -0.00129
Cl42 -0.00040 0.00023 -0.00053
Bi1 0.00031 -0.00007 0.00440
Bi2 0.00384 0.00418 -0.00471
Bi3 0.00142 0.00576 -0.00391
Bi4 0.00773 -0.00051 -0.01076

Cl17 moved by 0.01500 0.00001 0.00000; energy -100600.696592
Al1 0.00081 0.00096 -0.00055
Al2 0.01502 -0.01324 0.00230
Al3 -0.00677 0.00034 0.00136
Al4 0.00121 -0.00300 0.00068
Al5 -0.00137 -0.00216 -0.00423
Al6 -0.00015 -0.00130 0.00084
Al7 -0.00162 0.00135 -0.00100
Al8 -0.00150 0.00013 0.00038
Al9 0.04673 -0.00342 0.00007
Al10 0.00074 -0.00011 -0.00050
Cl1 -0.00014 -0.00034 -0.00047
Cl2 0.00778 -0.00111 -0.00977
Cl3 -0.00084 -0.00047 0.00010
Cl4 0.00023 -0.00043 0.00051
Cl5 0.00052 0.00063 0.00001
Cl6 -0.00131 0.00270 0.00219
Cl7 -0.00137 0.00395 -0.00258
Cl8 0.00000 0.00010 -0.00015
Cl9 0.00282 -0.00067 -0.00065
Cl10 0.01289 0.00242 0.00804
Cl11 0.00007 -0.00014 0.00008
Cl12 0.00122 0.00008 0.00055
Cl13 0.00292 0.00074 0.00423
Cl14 0.00040 -0.00023 -0.00069
Cl15 0.00153 -0.00210 0.00021
Cl16 -0.00067 -0.00015 0.00027
Cl17 -0.11617 0.01006 -0.00298
Cl18 0.00247 -0.00021 -0.00018
Cl19 0.00126 -0.00092 0.00069
Cl20 -0.00047 0.00082 0.00019
Cl21 -0.00003 0.00061 -0.00007
Cl22 0.00018 0.00005 -0.00031
Cl23 -0.00015 -0.00115 0.00023
Cl24 -0.00047 0.00011 -0.00091
Cl25 0.00731 0.00995 -0.00544
Cl26 -0.00081 0.00046 -0.00016
Cl27 0.00043 0.00052 0.00027
Cl28 0.00106 0.00028 0.00045
Cl29 0.00191 0.00028 -0.00030
Cl30 0.00037 0.00009 -0.00004
Cl31 0.00018 -0.00005 -0.00054
Cl32 0.00033 -0.00012 0.00054
Cl33 0.00061 0.00011 0.00001
Cl34 -0.00102 0.00035 -0.00058
Cl35 0.00058 0.00075 -0.00045
Cl36 0.00146 0.00063 0.00016
Cl37 0.00061 -0.00050 -0.00023
Cl38 0.00066 -0.00050 0.00001
Cl39 0.01365 -0.02213 0.00483
Cl40 0.01239 0.01203 0.00129
Cl41 0.00015 0.00086 -0.00021
Cl42 -0.00115 0.00064 -0.00017
Bi1 -0.00187 0.00192 0.00094
Bi2 -0.00062 0.00166 -0.00220
Bi3 -0.00072 0.00191 -0.00038
Bi4 -0.00134 -0.00305 0.00436

Cl17 moved by -0.01500 -0.00001 0.00000; energy -100600.696556
Al1 -0.00062 0.00084 -0.00109
Al2 -0.01597 0.01435 -0.00266
Al3 0.00528 0.00051 0.00204
Al4 -0.00054 0.00208 -0.00018
Al5 0.00136 0.00178 0.00504
Al6 -0.00069 -0.00028 -0.00025
Al7 -0.00043 0.00025 -0.00012
Al8 0.00077 -0.00011 0.00097
Al9 -0.05418 0.00562 0.00062
Al10 -0.00007 -0.00017 -0.00069
Cl1 -0.00011 -0.00055 -0.00008
Cl2 -0.00739 -0.00012 0.01089
Cl3 -0.00023 -0.00004 0.00002
Cl4 -0.00067 -0.00022 0.00069
Cl5 -0.00156 -0.00013 -0.00096
Cl6 0.00204 -0.00305 -0.00218
Cl7 0.00155 -0.00413 0.00375
Cl8 0.00018 0.00001 0.00011
Cl9 -0.00338 0.00041 0.00052
Cl10 -0.01295 -0.00355 -0.00919
Cl11 0.00025 0.00030 -0.00001
Cl12 0.00002 -0.00031 -0.00098
Cl13 -0.00308 -0.00057 -0.00517
Cl14 -0.00006 0.00067 -0.00077
Cl15 0.00036 -0.00249 0.00057
Cl16 0.00058 -0.00026 0.00069
Cl17 0.12246 -0.01178 0.00261
Cl18 -0.00149 -0.00074 -0.00093
Cl19 -0.00088 -0.00057 -0.00086
Cl20 -0.00039 0.00072 0.00051
Cl21 0.00047 0.00007 0.00019
Cl22 0.00005 0.00006 0.00003
Cl23 0.00008 -0.00047 0.00021
Cl24 0.00073 0.00025 0.00094
Cl25 -0.00686 -0.01049 0.00499
Cl26 0.00109 -0.00057 -0.00035
Cl27 -0.00048 -0.00088 -0.00049
Cl28 0.00020 0.00046 0.00067
Cl29 -0.00047 -0.00066 -0.00011
Cl30 -0.00003 0.00053 0.00054
Cl31 0.00036 -0.00030 -0.00019
Cl32 0.00013 -0.00022 -0.00027
Cl33 0.00034 0.00023 -0.00005
Cl34 -0.00003 -0.00023 0.00070
Cl35 -0.00027 -0.00187 0.00033
Cl36 0.00061 0.00046 -0.00040
Cl37 -0.00005 0.00018 -0.00019
Cl38 -0.00015 0.00015 -0.00073
Cl39 -0.01403 0.02191 -0.00466
Cl40 -0.01197 -0.01184 -0.00148
Cl41 0.00014 -0.00003 0.00008
Cl42 0.00012 0.00003 -0.00035
Bi1 0.00151 -0.00209 0.00020
Bi2 0.00051 0.00089 0.00287
Bi3 0.00089 0.00274 -0.00122
Bi4 -0.00308 0.00326 -0.00417

Cl17 moved by 0.00364 0.01455 0.00000; energy -100600.696598
Al1 0.00086 0.00108 -0.00025
Al2 0.00055 0.04935 -0.00892
Al3 -0.00438 0.00130 0.00188
Al4 0.00027 -0.00465 0.00174
Al5 -0.00402 0.00011 -0.00334
Al6 -0.00067 -0.00215 -0.00068
Al7 -0.00116 0.00171 -0.00061
Al8 -0.00094 -0.00141 0.00027
Al9 -0.00333 0.01545 -0.00101
Al10 0.00114 0.00008 0.00022
Cl1 -0.00023 -0.00015 -0.00048
Cl2 0.00167 -0.00260 -0.00142
Cl3 -0.00076 -0.00066 0.00010
Cl4 -0.00005 -0.00048 0.00053
Cl5 0.00000 0.00044 -0.00005
Cl6 0.00324 0.01247 0.00965
Cl7 0.00081 0.00830 -0.00982
Cl8 -0.00001 0.00012 0.00002
Cl9 -0.00009 -0.00011 -0.00012
Cl10 0.00944 -0.00030 0.00469
Cl11 -0.00010 -0.00031 0.00004
Cl12 0.00085 -0.00023 -0.00014
Cl13 0.00113 -0.00104 0.00119
Cl14 0.00007 0.00142 -0.00082
Cl15 0.00179 -0.00182 0.00003
Cl16 -0.00029 -0.00028 -0.00011
Cl17 -0.01789 -0.11534 0.01445
Cl18 0.00132 -0.00132 -0.00061
Cl19 0.00083 -0.00116 0.00082
Cl20 -0.00052 0.00105 0.00017
Cl21 0.00051 0.00110 -0.00017
Cl22 0.00006 0.00031 0.00012
Cl23 -0.00028 -0.00117 0.00025
Cl24 -0.00041 0.00013 -0.00145
Cl25 0.01481 0.01393 -0.00948
Cl26 0.00004 0.00157 -0.00114
Cl27 0.00081 0.00078 0.00008
Cl28 0.00057 0.00065 0.00080
Cl29 0.00119 0.00017 -0.00028
Cl30 -0.00005 0.00224 0.00209
Cl31 0.00023 0.00018 -0.00065
Cl32 0.00076 -0.00072 0.00102
Cl33 0.00040 0.00008 -0.00006
Cl34 -0.00097 0.00057 -0.00109
Cl35 0.00054 0.00061 -0.00054
Cl36 0.00125 0.00078 0.00007
Cl37 0.00035 0.00099 -0.00036
Cl38 0.00059 -0.00110 -0.00024
Cl39 -0.01861 0.00855 -0.00254
Cl40 0.01183 0.00832 0.00070
Cl41 0.00072 0.00165 -0.00021
Cl42 -0.00101 0.00046 -0.00075
Bi1 0.00081 -0.00190 0.00030
Bi2 -0.00022 0.00253 -0.00029
Bi3 -0.00048 0.00098 -0.00072
Bi4 -0.00300 -0.00055 0.00714

Cl17 moved by -0.00364 -0.01455 0.00000; energy -100600.696643
Al1 -0.00067 0.00071 -0.00139
Al2 -0.00136 -0.04313 0.00734
Al3 0.00286 -0.00044 0.00153
Al4 0.00042 0.00366 -0.00123
Al5 0.00393 -0.00045 0.00414
Al6 -0.00018 0.00055 0.00128
Al7 -0.00088 -0.00009 -0.00051
Al8 0.00020 0.00143 0.00108
Al9 0.00122 -0.01315 0.00146
Al10 -0.00045 -0.00035 -0.00141
Cl1 -0.00001 -0.00073 -0.00008
Cl2 -0.00106 0.00133 0.00222
Cl3 -0.00030 0.00015 0.00002
Cl4 -0.00038 -0.00017 0.00067
Cl5 -0.00104 0.00006 -0.00089
Cl6 -0.00243 -0.01239 -0.00930
Cl7 -0.00061 -0.00832 0.01071
Cl8 0.00019 -0.00001 -0.00006
Cl9 -0.00055 -0.00013 0.00004
Cl10 -0.00927 -0.00072 -0.00561
Cl11 0.00041 0.00045 0.00003
Cl12 0.00039 -0.00001 -0.00029
Cl13 -0.00136 0.00116 -0.00224
Cl14 0.00027 -0.00098 -0.00064
Cl15 0.00009 -0.00277 0.00075
Cl16 0.00020 -0.00014 0.00108
Cl17 0.01866 0.10868 -0.01344
Cl18 -0.00034 0.00037 -0.00051
Cl19 -0.00044 -0.00033 -0.00098
Cl20 -0.00034 0.00049 0.00052
Cl21 -0.00007 -0.00040 0.00028
Cl22 0.00018 -0.00020 -0.00040
Cl23 0.00022 -0.00045 0.00020
Cl24 0.00067 0.00023 0.00148
Cl25 -0.01468 -0.01465 0.00918
Cl26 0.00023 -0.00167 0.00063
Cl27 -0.00085 -0.00114 -0.00030
Cl28 0.00069 0.00009 0.00031
Cl29 0.00026 -0.00054 -0.00014
Cl30 0.00040 -0.00170 -0.00165
Cl31 0.00031 -0.00052 -0.00009
Cl32 -0.00029 0.00037 -0.00073
Cl33 0.00055 0.00026 0.00003
Cl34 -0.00009 -0.00045 0.00120
Cl35 -0.00022 -0.00170 0.00042
Cl36 0.00082 0.00032 -0.00031
Cl37 0.00021 -0.00132 -0.00006
Cl38 -0.00007 0.00074 -0.00048
Cl39 0.01820 -0.00924 0.00279
Cl40 -0.01134 -0.00823 -0.00088
Cl41 -0.00041 -0.00081 0.00008
Cl42 -0.00003 0.00022 0.00022
Bi1 -0.00117 0.00171 0.00083
Bi2 0.00009 0.00004 0.00097
Bi3 0.00066 0.00367 -0.00088
Bi4 -0.00142 0.00068 -0.00697

Cl17 moved by 0.00010 0.00062 0.01499; energy -100600.697132
Al1 -0.00012 0.00104 -0.00166
Al2 -0.00022 -0.00604 0.01069
Al3 -0.00326 0.00067 0.00270
Al4 -0.00009 0.00350 0.00017
Al5 -0.00180 0.00028 0.00116
Al6 -0.00021 -0.00024 0.00009
Al7 -0.00130 0.00104 -0.00147
Al8 -0.00057 -0.00009 0.00115
Al9 0.00132 0.00025 0.00941
Al10 -0.00036 0.00007 -0.00169
Cl1 -0.00005 -0.00057 0.00027
Cl2 -0.00892 0.00043 0.00844
Cl3 -0.00054 -0.00026 0.00015
Cl4 -0.00023 -0.00022 0.00113
Cl5 -0.00064 0.00029 -0.00065
Cl6 0.00209 0.00843 0.00396
Cl7 -0.00075 -0.01243 0.01113
Cl8 0.00012 0.00000 0.00012
Cl9 -0.00097 -0.00004 0.00025
Cl10 0.01095 0.00125 0.00417
Cl11 0.00033 0.00002 0.00016
Cl12 0.00071 0.00000 0.00024
Cl13 0.00264 0.00067 0.00195
Cl14 0.00025 0.00023 -0.00099
Cl15 0.00055 -0.00260 0.00053
Cl16 0.00026 -0.00015 0.00076
Cl17 -0.00301 0.00945 -0.04520
Cl18 0.00048 -0.00055 -0.00155
Cl19 0.00066 -0.00080 0.00078
Cl20 -0.00034 0.00062 0.00076
Cl21 0.00015 0.00013 0.00006
Cl22 0.00002 -0.00009 -0.00027
Cl23 -0.00006 -0.00094 0.00040
Cl24 0.00039 0.00022 0.00064
Cl25 -0.00323 -0.00410 0.00008
Cl26 0.00018 -0.00066 -0.00109
Cl27 0.00031 -0.00012 -0.00022
Cl28 0.00052 0.00036 0.00050
Cl29 0.00120 0.00027 -0.00042
Cl30 0.00029 0.00099 0.00040
Cl31 0.00026 -0.00031 -0.00003
Cl32 0.00039 -0.00035 0.00044
Cl33 0.00052 0.00012 0.00015
Cl34 -0.00001 -0.00038 0.00138
Cl35 -0.00020 -0.00115 0.00015
Cl36 0.00094 0.00055 -0.00015
Cl37 0.00035 -0.00020 -0.00054
Cl38 0.00044 -0.00042 -0.00023
Cl39 0.00400 -0.00377 -0.00307
Cl40 -0.00062 -0.00095 -0.00186
Cl41 -0.00036 -0.00035 0.00012
Cl42 -0.00002 0.00014 -0.00007
Bi1 -0.00073 -0.00003 0.00121
Bi2 -0.00009 0.00137 -0.00083
Bi3 0.00065 0.00269 -0.00141
Bi4 -0.00230 0.00272 -0.00232

Cl17 moved by -0.00010 -0.00062 -0.01499; energy -100600.697136
Al1 0.00031 0.00075 0.00001
Al2 -0.00071 0.00703 -0.01089
Al3 0.00177 0.00017 0.00071
Al4 0.00079 -0.00451 0.00032
Al5 0.00174 -0.00063 -0.00035
Al6 -0.00064 -0.00136 0.00050
Al7 -0.00075 0.00057 0.00034
Al8 -0.00017 0.00012 0.00020
Al9 -0.00282 0.00192 -0.00893
Al10 0.00104 -0.00035 0.00050
Cl1 -0.00020 -0.00032 -0.00083
Cl2 0.00922 -0.00165 -0.00739
Cl3 -0.00053 -0.00025 -0.00002
Cl4 -0.00020 -0.00043 0.00007
Cl5 -0.00041 0.00022 -0.00030
Cl6 -0.00131 -0.00852 -0.00384
Cl7 0.00098 0.01266 -0.01035
Cl8 0.00006 0.00011 -0.00016
Cl9 0.00037 -0.00021 -0.00034
Cl10 -0.01099 -0.00234 -0.00517
Cl11 -0.00002 0.00013 -0.00009
Cl12 0.00052 -0.00024 -0.00068
Cl13 -0.00278 -0.00051 -0.00295
Cl14 0.00008 0.00020 -0.00048
Cl15 0.00133 -0.00199 0.00024
Cl16 -0.00034 -0.00027 0.00021
Cl17 0.00320 -0.01099 0.04498
Cl18 0.00050 -0.00040 0.00043
Cl19 -0.00028 -0.00069 -0.00094
Cl20 -0.00053 0.00092 -0.00006
Cl21 0.00030 0.00056 0.00006
Cl22 0.00022 0.00020 -0.00002
Cl23 0.00000 -0.00068 0.00005
Cl24 -0.00013 0.00014 -0.00061
Cl25 0.00377 0.00374 -0.00060
Cl26 0.00010 0.00056 0.00059
Cl27 -0.00034 -0.00024 0.00000
Cl28 0.00075 0.00038 0.00061
Cl29 0.00024 -0.00065 0.00001
Cl30 0.00005 -0.00039 0.00009
Cl31 0.00028 -0.00003 -0.00071
Cl32 0.00008 0.00000 -0.00016
Cl33 0.00043 0.00022 -0.00019
Cl34 -0.00105 0.00051 -0.00128
Cl35 0.00052 0.00004 -0.00028
Cl36 0.00112 0.00055 -0.00009
Cl37 0.00021 -0.00013 0.00012
Cl38 0.00007 0.00007 -0.00049
Cl39 -0.00405 0.00297 0.00341
Cl40 0.00078 0.00083 0.00169
Cl41 0.00068 0.00120 -0.00025
Cl42 -0.00102 0.00054 -0.00046
Bi1 0.00037 -0.00014 -0.00006
Bi2 -0.00003 0.00119 0.00151
Bi3 -0.00047 0.00196 -0.00019
Bi4 -0.00212 -0.00252 0.00250

Cl18 moved by 0.01500 0.00001 0.00000; energy -100600.696570
Al1 -0.00058 0.00096 -0.00118
Al2 -0.00612 0.00023 -0.00018
Al3 0.01464 -0.00358 -0.01289
Al4 0.00017 -0.00066 0.00084
Al5 -0.00131 0.00068 0.00122
Al6 -0.00138 -0.00039 0.00001
Al7 -0.00023 0.00013 -0.00279
Al8 -0.00025 -0.00009 0.00158
Al9 0.05443 -0.00010 -0.00294
Al10 0.00084 -0.00030 -0.00083
Cl1 -0.00026 -0.00033 -0.00013
Cl2 0.00641 0.00064 0.01081
Cl3 -0.00020 -0.00012 0.00006
Cl4 -0.00038 -0.00025 0.00088
Cl5 -0.00043 -0.00085 -0.00111
Cl6 0.00151 -0.00014 0.00015
Cl7 0.00044 0.00006 0.00002
Cl8 0.00035 -0.00015 0.00001
Cl9 0.01348 0.00639 0.01092
Cl10 0.01510 -0.00782 -0.02295
Cl11 -0.00047 0.00029 0.00027
Cl12 0.00072 -0.00001 0.00016
Cl13 0.00063 -0.00028 -0.00150
Cl14 0.00024 0.00069 -0.00126
Cl15 0.00008 -0.00218 0.00028
Cl16 0.00030 -0.00020 0.00087
Cl17 0.00221 -0.00039 -0.00011
Cl18 -0.12141 0.00701 0.01181
Cl19 -0.00072 -0.00054 0.00032
Cl20 -0.00051 0.00078 0.00046
Cl21 0.00030 0.00022 0.00014
Cl22 0.00082 0.00031 0.00041
Cl23 0.00026 -0.00075 0.00027
Cl24 0.00060 0.00023 0.00112
Cl25 0.00852 -0.00938 0.00569
Cl26 0.00113 0.00065 -0.00081
Cl27 0.00043 -0.00028 -0.00022
Cl28 0.00020 0.00041 0.00043
Cl29 -0.00043 0.00350 0.00171
Cl30 0.00133 0.00042 0.00043
Cl31 0.00041 -0.00036 -0.00012
Cl32 0.00039 -0.00033 0.00015
Cl33 0.00001 -0.00014 0.00048
Cl34 -0.00052 0.00008 0.00006
Cl35 -0.00051 -0.00148 0.00029
Cl36 0.00069 0.00042 -0.00048
Cl37 0.00040 0.00112 -0.00103
Cl38 -0.00118 -0.00095 0.00393
Cl39 0.01134 0.00731 -0.00114
Cl40 0.00255 -0.00049 -0.00022
Cl41 0.00054 0.00048 -0.00013
Cl42 -0.00073 0.00033 -0.00034
Bi1 -0.00375 -0.00621 0.00149
Bi2 -0.00026 0.00107 0.00046
Bi3 0.00124 0.00222 -0.00086
Bi4 -0.00111 0.00210 -0.00452

Cl18 moved by -0.01500 -0.00001 0.00000; energy -100600.696585
Al1 0.00077 0.00083 -0.00046
Al2 0.00509 0.00093 -0.00018
Al3 -0.01621 0.00444 0.01636
Al4 0.00051 -0.00033 -0.00032
Al5 0.00124 -0.00105 -0.00042
Al6 0.00053 -0.00120 0.00057
Al7 -0.00181 0.00147 0.00160
Al8 -0.00049 0.00010 -0.00022
Al9 -0.05054 0.00235 0.00367
Al10 -0.00015 0.00002 -0.00037
Cl1 0.00001 -0.00056 -0.00042
Cl2 -0.00581 -0.00188 -0.00975
Cl3 -0.00086 -0.00039 0.00006
Cl4 -0.00005 -0.00040 0.00033
Cl5 -0.00060 0.00134 0.00015
Cl6 -0.00073 -0.00009 -0.00006
Cl7 -0.00024 -0.00013 0.00103
Cl8 -0.00017 0.00025 -0.00005
Cl9 -0.01435 -0.00673 -0.01130
Cl10 -0.01474 0.00662 0.02156
Cl11 0.00077 -0.00015 -0.00020
Cl12 0.00053 -0.00022 -0.00058
Cl13 -0.00089 0.00042 0.00048
Cl14 0.00008 -0.00025 -0.00022
Cl15 0.00180 -0.00241 0.00050
Cl16 -0.00038 -0.00022 0.00010
Cl17 -0.00175 -0.00111 -0.00003
Cl18 0.11644 -0.00789 -0.01289
Cl19 0.00111 -0.00094 -0.00047
Cl20 -0.00036 0.00075 0.00024
Cl21 0.00014 0.00047 -0.00002
Cl22 -0.00059 -0.00021 -0.00070
Cl23 -0.00032 -0.00087 0.00018
Cl24 -0.00033 0.00013 -0.00109
Cl25 -0.00784 0.00879 -0.00611
Cl26 -0.00084 -0.00073 0.00028
Cl27 -0.00047 -0.00008 -0.00001
Cl28 0.00107 0.00033 0.00068
Cl29 0.00194 -0.00373 -0.00207
Cl30 -0.00098 0.00020 0.00008
Cl31 0.00013 0.00001 -0.00061
Cl32 0.00008 -0.00001 0.00014
Cl33 0.00093 0.00047 -0.00050
Cl34 -0.00054 0.00005 0.00006
Cl35 0.00082 0.00037 -0.00042
Cl36 0.00137 0.00068 0.00024
Cl37 0.00016 -0.00144 0.00060
Cl38 0.00170 0.00054 -0.00449
Cl39 -0.01136 -0.00777 0.00138
Cl40 -0.00241 0.00043 0.00005
Cl41 -0.00023 0.00037 0.00000
Cl42 -0.00031 0.00034 -0.00019
Bi1 0.00334 0.00605 -0.00034
Bi2 0.00013 0.00149 0.00020
Bi3 -0.00106 0.00244 -0.00076
Bi4 -0.00331 -0.00190 0.00469

Cl18 moved by 0.00364 0.01455 0.00000; energy -100600.697091
Al1 0.00009 0.00111 -0.00129
Al2 -0.00512 0.00120 0.00002
Al3 0.00245 0.01166 0.01100
Al4 0.00026 -0.00112 0.00082
Al5 -0.00046 -0.00018 0.00077
Al6 -0.00074 -0.00112 -0.00025
Al7 -0.00121 0.00212 0.00039
Al8 -0.00033 -0.00083 0.00141
Al9 0.00643 0.00997 0.00089
Al10 0.00013 -0.00029 -0.00088
Cl1 -0.00013 -0.00041 -0.00016
Cl2 0.00520 -0.00148 0.00730
Cl3 -0.00052 -0.00040 0.00014
Cl4 -0.00024 -0.00037 0.00080
Cl5 -0.00144 0.00353 0.00178
Cl6 0.00116 -0.00008 0.00034
Cl7 0.00048 -0.00006 -0.00009
Cl8 0.00013 0.00000 0.00029
Cl9 0.00577 0.00110 0.00447
Cl10 -0.00297 -0.00456 -0.00059
Cl11 0.00030 0.00002 0.00006
Cl12 0.00039 -0.00023 -0.00037
Cl13 0.00000 0.00002 -0.00064
Cl14 0.00014 0.00050 -0.00132
Cl15 0.00092 -0.00229 0.00017
Cl16 0.00011 -0.00027 0.00053
Cl17 0.00097 -0.00158 -0.00012
Cl18 -0.02112 -0.04635 -0.02166
Cl19 0.00001 -0.00158 0.00053
Cl20 -0.00040 0.00090 0.00046
Cl21 0.00019 0.00058 0.00000
Cl22 0.00052 0.00022 0.00019
Cl23 -0.00008 -0.00095 0.00033
Cl24 0.00017 0.00018 -0.00001
Cl25 -0.00579 0.00324 -0.00323
Cl26 0.00099 0.00110 -0.00100
Cl27 0.00007 0.00007 -0.00026
Cl28 0.00051 0.00044 0.00052
Cl29 0.00323 0.01329 0.00790
Cl30 0.00121 0.00048 0.00062
Cl31 0.00030 -0.00016 -0.00013
Cl32 0.00030 -0.00025 0.00030
Cl33 0.00062 0.00054 -0.00034
Cl34 -0.00050 0.00015 0.00012
Cl35 0.00006 -0.00107 -0.00004
Cl36 0.00101 0.00071 -0.00017
Cl37 0.00038 0.00047 -0.00075
Cl38 -0.00017 0.00060 -0.00833
Cl39 0.01372 0.00626 -0.00138
Cl40 0.00019 0.00016 -0.00034
Cl41 0.00032 0.00070 -0.00012
Cl42 -0.00057 0.00043 -0.00014
Bi1 -0.00455 -0.00266 0.00174
Bi2 -0.00006 0.00155 0.00015
Bi3 0.00024 0.00223 -0.00091
Bi4 -0.00258 0.00274 0.00050

Cl18 moved by -0.00364 -0.01455 0.00000; energy -100600.697101
Al1 0.00011 0.00068 -0.00035
Al2 0.00406 -0.00003 -0.00039
Al3 -0.00400 -0.01066 -0.00776
Al4 0.00042 0.00013 -0.00030
Al5 0.00039 -0.00019 0.00004
Al6 -0.00011 -0.00048 0.00083
Al7 -0.00084 -0.00051 -0.00154
Al8 -0.00041 0.00083 -0.00005
Al9 -0.00825 -0.00778 -0.00036
Al10 0.00056 0.00002 -0.00031
Cl1 -0.00012 -0.00048 -0.00039
Cl2 -0.00465 0.00016 -0.00634
Cl3 -0.00055 -0.00012 -0.00002
Cl4 -0.00019 -0.00028 0.00041
Cl5 0.00036 -0.00292 -0.00264
Cl6 -0.00037 -0.00015 -0.00025
Cl7 -0.00027 -0.00001 0.00114
Cl8 0.00005 0.00011 -0.00032
Cl9 -0.00644 -0.00133 -0.00461
Cl10 0.00295 0.00357 -0.00016
Cl11 0.00001 0.00012 0.00002
Cl12 0.00085 -0.00001 -0.00006
Cl13 -0.00023 0.00012 -0.00041
Cl14 0.00019 -0.00006 -0.00015
Cl15 0.00096 -0.00230 0.00061
Cl16 -0.00019 -0.00015 0.00043
Cl17 -0.00051 0.00007 -0.00002
Cl18 0.02199 0.04538 0.02072
Cl19 0.00038 0.00009 -0.00068
Cl20 -0.00047 0.00064 0.00024
Cl21 0.00025 0.00011 0.00011
Cl22 -0.00029 -0.00011 -0.00047
Cl23 0.00002 -0.00067 0.00012
Cl24 0.00010 0.00018 0.00003
Cl25 0.00639 -0.00362 0.00273
Cl26 -0.00069 -0.00118 0.00048
Cl27 -0.00011 -0.00042 0.00004
Cl28 0.00076 0.00030 0.00060
Cl29 -0.00180 -0.01403 -0.00857
Cl30 -0.00087 0.00014 -0.00012
Cl31 0.00024 -0.00018 -0.00061
Cl32 0.00017 -0.00009 -0.00002
Cl33 0.00033 -0.00020 0.00031
Cl34 -0.00055 -0.00003 -0.00001
Cl35 0.00026 -0.00004 -0.00009
Cl36 0.00107 0.00039 -0.00007
Cl37 0.00018 -0.00080 0.00034
Cl38 0.00068 -0.00098 0.00757
Cl39 -0.01359 -0.00675 0.00161
Cl40 0.00002 -0.00027 0.00017
Cl41 -0.00001 0.00014 0.00000
Cl42 -0.00047 0.00024 -0.00039
Bi1 0.00423 0.00247 -0.00061
Bi2 -0.00007 0.00101 0.00052
Bi3 -0.00007 0.00242 -0.00070
Bi4 -0.00184 -0.00253 -0.00028

Cl18 moved by 0.00010 0.00062 0.01499; energy -100600.696575
Al1 -0.00036 0.00104 -0.00295
Al2 -0.00119 0.00051 0.00138
Al3 -0.00382 0.01240 0.05186
Al4 0.00038 -0.00084 0.00062
Al5 0.00104 -0.00024 0.00054
Al6 -0.00037 -0.00118 -0.00048
Al7 -0.00097 -0.00022 -0.00611
Al8 -0.00074 -0.00174 0.00229
Al9 -0.01543 0.00298 0.01585
Al10 0.00116 0.00077 -0.00223
Cl1 -0.00017 -0.00090 0.00080
Cl2 0.01282 0.00062 0.01464
Cl3 -0.00033 -0.00029 0.00038
Cl4 -0.00009 -0.00012 0.00170
Cl5 -0.00161 0.00424 0.00090
Cl6 0.00060 -0.00017 -0.00033
Cl7 0.00026 -0.00023 -0.00012
Cl8 0.00017 0.00026 0.00094
Cl9 0.00916 0.00357 0.00465
Cl10 -0.02198 0.00496 0.01236
Cl11 -0.00041 -0.00032 0.00059
Cl12 0.00144 0.00029 0.00131
Cl13 -0.00064 0.00021 0.00074
Cl14 0.00027 0.00037 -0.00185
Cl15 0.00046 -0.00350 0.00163
Cl16 0.00065 -0.00027 0.00131
Cl17 0.00062 -0.00093 -0.00106
Cl18 0.01241 -0.02661 -0.11683
Cl19 0.00031 -0.00054 0.00162
Cl20 -0.00048 0.00055 0.00112
Cl21 0.00017 0.00055 0.00001
Cl22 0.00033 0.00010 -0.00016
Cl23 -0.00010 -0.00092 0.00062
Cl24 0.00064 0.00026 0.00138
Cl25 0.00529 -0.00491 0.00044
Cl26 0.00028 0.00035 -0.00098
Cl27 -0.00015 0.00016 -0.00031
Cl28 0.00054 0.00055 0.00052
Cl29 0.00305 0.00932 0.00284
Cl30 0.00067 0.00047 0.00033
Cl31 0.00029 -0.00021 0.00032
Cl32 0.00019 -0.00034 0.00073
Cl33 -0.00011 -0.00080 0.00135
Cl34 -0.00053 0.00012 0.00043
Cl35 -0.00037 -0.00198 0.00026
Cl36 0.00097 0.00092 0.00011
Cl37 0.00046 0.00095 -0.00147
Cl38 0.00108 -0.00627 0.01649
Cl39 0.00064 -0.00027 -0.00117
Cl40 0.00000 -0.00029 -0.00062
Cl41 0.00026 0.00052 -0.00002
Cl42 -0.00078 0.00034 -0.00011
Bi1 -0.00302 -0.00311 0.00352
Bi2 -0.00055 0.00112 -0.00246
Bi3 0.00076 0.00367 -0.00224
Bi4 -0.00320 0.00505 -0.00508

Cl18 moved by -0.00010 -0.00062 -0.01499; energy -100600.696564
Al1 0.00056 0.00076 0.00131
Al2 0.00023 0.00064 -0.00173
Al3 0.00204 -0.01329 -0.05367
Al4 0.00030 -0.00015 -0.00013
Al5 -0.00110 -0.00012 0.00027
Al6 -0.00047 -0.00041 0.00106
Al7 -0.00108 0.00186 0.00500
Al8 0.00000 0.00174 -0.00092
Al9 0.01354 -0.00074 -0.01530
Al10 -0.00049 -0.00105 0.00103
Cl1 -0.00008 0.00001 -0.00135
Cl2 -0.01201 -0.00182 -0.01350
Cl3 -0.00074 -0.00022 -0.00025
Cl4 -0.00034 -0.00053 -0.00050
Cl5 0.00055 -0.00363 -0.00182
Cl6 0.00017 -0.00006 0.00041
Cl7 -0.00006 0.00016 0.00118
Cl8 0.00001 -0.00015 -0.00098
Cl9 -0.00992 -0.00383 -0.00481
Cl10 0.02256 -0.00612 -0.01344
Cl11 0.00073 0.00047 -0.00051
Cl12 -0.00021 -0.00053 -0.00174
Cl13 0.00039 -0.00007 -0.00179
Cl14 0.00007 0.00008 0.00038
Cl15 0.00142 -0.00112 -0.00081
Cl16 -0.00073 -0.00015 -0.00035
Cl17 -0.00017 -0.00056 0.00092
Cl18 -0.01145 0.02725 0.12118
Cl19 0.00008 -0.00095 -0.00177
Cl20 -0.00038 0.00098 -0.00042
Cl21 0.00027 0.00014 0.00011
Cl22 -0.00009 0.00001 -0.00012
Cl23 0.00004 -0.00070 -0.00017
Cl24 -0.00038 0.00010 -0.00135
Cl25 -0.00479 0.00458 -0.00103
Cl26 -0.00001 -0.00045 0.00047
Cl27 0.00010 -0.00051 0.00009
Cl28 0.00072 0.00020 0.00060
Cl29 -0.00160 -0.00979 -0.00326
Cl30 -0.00033 0.00014 0.00017
Cl31 0.00024 -0.00013 -0.00106
Cl32 0.00028 -0.00001 -0.00045
Cl33 0.00106 0.00115 -0.00139
Cl34 -0.00052 0.00001 -0.00032
Cl35 0.00069 0.00087 -0.00039
Cl36 0.00110 0.00018 -0.00035
Cl37 0.00010 -0.00127 0.00105
Cl38 -0.00060 0.00615 -0.01762
Cl39 -0.00099 -0.00046 0.00147
Cl40 0.00020 0.00019 0.00044
Cl41 0.00005 0.00033 -0.00010
Cl42 -0.00026 0.00033 -0.00042
Bi1 0.00266 0.00292 -0.00238
Bi2 0.00043 0.00144 0.00314
Bi3 -0.00059 0.00099 0.00064
Bi4 -0.00124 -0.00482 0.00530

Cl19 moved by 0.01500 0.00001 0.00000; energy -100600.697158
Al1 -0.00029 0.00086 -0.00087
Al2 -0.00107 0.00028 -0.00023
Al3 0.00790 0.00001 -0.00046
Al4 -0.00014 -0.00064 -0.00009
Al5 -0.00010 -0.00003 0.00030
Al6 -0.00064 -0.00066 0.00019
Al7 0.00781 -0.00033 -0.00023
Al8 -0.00026 -0.00010 0.00102
Al9 -0.00024 0.00006 -0.00277
Al10 0.00107 -0.00328 0.00007
Cl1 -0.00022 -0.00004 -0.00082
Cl2 0.00023 -0.00061 0.00052
Cl3 -0.00038 -0.00012 0.00012
Cl4 -0.00177 -0.00004 0.00002
Cl5 -0.00058 0.00026 -0.00052
Cl6 0.00057 -0.00009 0.00012
Cl7 0.00010 -0.00004 0.00056
Cl8 -0.00010 0.00005 -0.00002
Cl9 0.00783 -0.00009 -0.00966
Cl10 0.00594 0.00232 0.01163
Cl11 0.00579 0.01121 -0.00276
Cl12 0.00824 -0.00816 0.00476
Cl13 0.00000 -0.00002 0.00001
Cl14 0.00017 0.00035 -0.00093
Cl15 0.00089 -0.00216 0.00036
Cl16 0.00016 -0.00021 0.00049
Cl17 0.00131 -0.00036 0.00038
Cl18 -0.00043 -0.00044 -0.00044
Cl19 -0.04167 0.00259 0.00340
Cl20 -0.00045 0.00088 0.00031
Cl21 0.00064 -0.00012 0.00023
Cl22 0.00024 0.00011 0.00013
Cl23 0.00057 -0.00052 0.00052
Cl24 0.00186 -0.00043 -0.00184
Cl25 0.00025 -0.00047 0.00034
Cl26 0.00024 -0.00001 -0.00023
Cl27 0.00001 -0.00021 -0.00012
Cl28 0.00050 0.00037 0.00044
Cl29 -0.00063 0.00017 -0.00064
Cl30 0.00035 0.00033 0.00030
Cl31 0.00029 -0.00017 -0.00034
Cl32 0.00026 -0.00021 0.00041
Cl33 -0.00039 0.00036 -0.00006
Cl34 0.00047 0.00069 0.00017
Cl35 0.00012 -0.00059 -0.00004
Cl36 0.00092 0.00055 -0.00022
Cl37 0.00031 0.00043 -0.00056
Cl38 -0.00359 -0.00198 -0.00134
Cl39 0.00004 0.00011 0.00025
Cl40 0.00030 -0.00007 -0.00011
Cl41 0.00035 0.00040 -0.00001
Cl42 -0.00041 0.00067 0.00009
Bi1 -0.00049 -0.00303 0.00106
Bi2 -0.00004 0.00019 -0.00219
Bi3 0.00036 0.00194 -0.00052
Bi4 -0.00220 0.00005 -0.00019

Cl19 moved by -0.01500 -0.00001 0.00000; energy -100600.697152
Al1 0.00048 0.00093 -0.00077
Al2 0.00005 0.00087 -0.00013
Al3 -0.00932 0.00067 0.00357
Al4 0.00081 -0.00034 0.00059
Al5 0.00003 -0.00033 0.00052
Al6 -0.00022 -0.00093 0.00039
Al7 -0.00982 0.00157 -0.00090
Al8 -0.00048 0.00011 0.00034
Al9 -0.00157 0.00220 0.00320
Al10 -0.00037 0.00301 -0.00127
Cl1 -0.00002 -0.00085 0.00026
Cl2 0.00028 -0.00067 0.00040
Cl3 -0.00068 -0.00039 0.00000
Cl4 0.00133 -0.00061 0.00123
Cl5 -0.00046 0.00025 -0.00043
Cl6 0.00022 -0.00014 -0.00004
Cl7 0.00010 -0.00003 0.00049
Cl8 0.00028 0.00007 -0.00002
Cl9 -0.00862 -0.00011 0.00979
Cl10 -0.00569 -0.00332 -0.01233
Cl11 -0.00538 -0.01085 0.00278
Cl12 -0.00714 0.00813 -0.00528
Cl13 -0.00023 0.00015 -0.00107
Cl14 0.00016 0.00010 -0.00054
Cl15 0.00099 -0.00242 0.00041
Cl16 -0.00025 -0.00020 0.00047
Cl17 -0.00084 -0.00113 -0.00052
Cl18 0.00140 -0.00051 -0.00068
Cl19 0.04197 -0.00382 -0.00338
Cl20 -0.00041 0.00065 0.00038
Cl21 -0.00018 0.00079 -0.00011
Cl22 -0.00001 0.00000 -0.00041
Cl23 -0.00065 -0.00111 -0.00009
Cl24 -0.00155 0.00077 0.00180
Cl25 0.00029 0.00009 -0.00084
Cl26 0.00004 -0.00009 -0.00028
Cl27 -0.00004 -0.00015 -0.00010
Cl28 0.00076 0.00037 0.00067
Cl29 0.00208 -0.00050 0.00020
Cl30 0.00000 0.00028 0.00020
Cl31 0.00025 -0.00018 -0.00040
Cl32 0.00021 -0.00014 -0.00013
Cl33 0.00134 -0.00003 0.00004
Cl34 -0.00152 -0.00056 -0.00005
Cl35 0.00019 -0.00052 -0.00009
Cl36 0.00115 0.00055 -0.00002
Cl37 0.00024 -0.00075 0.00014
Cl38 0.00413 0.00143 0.00051
Cl39 -0.00024 -0.00076 0.00003
Cl40 -0.00008 -0.00003 -0.00007
Cl41 -0.00004 0.00044 -0.00011
Cl42 -0.00063 0.00000 -0.00062
Bi1 0.00013 0.00285 0.00008
Bi2 -0.00008 0.00237 0.00287
Bi3 -0.00018 0.00271 -0.00107
Bi4 -0.00222 0.00014 0.00039

Cl19 moved by 0.00364 0.01455 0.00000; energy -100600.696546
Al1 0.00040 0.00160 -0.00107
Al2 -0.00058 0.00038 -0.00027
Al3 0.00070 0.02209 0.02398
Al4 -0.00025 -0.00236 -0.00055
Al5 -0.00004 -0.00058 0.00068
Al6 -0.00026 -0.00145 -0.00027
Al7 0.00117 0.05835 -0.00824
Al8 -0.00057 -0.00073 0.00090
Al9 -0.00095 0.00183 0.00030
Al10 0.00017 -0.00508 0.00059
Cl1 -0.00020 0.00041 -0.00101
Cl2 0.00029 -0.00091 0.00037
Cl3 -0.00099 -0.00097 0.00018
Cl4 -0.00114 0.00063 -0.00610
Cl5 -0.00046 0.00048 -0.00060
Cl6 0.00032 -0.00006 0.00000
Cl7 0.00012 0.00007 0.00086
Cl8 0.00002 -0.00007 0.00030
Cl9 0.00197 -0.00199 -0.00263
Cl10 0.00215 -0.00144 0.00244
Cl11 0.00926 0.01255 -0.00367
Cl12 -0.00631 0.00349 -0.00428
Cl13 -0.00022 0.00014 -0.00120
Cl14 0.00028 0.00069 -0.00135
Cl15 0.00113 -0.00223 0.00028
Cl16 -0.00005 -0.00027 0.00070
Cl17 0.00032 -0.00103 0.00000
Cl18 0.00046 -0.00136 -0.00030
Cl19 -0.00671 -0.12528 -0.01016
Cl20 -0.00030 0.00218 0.00050
Cl21 -0.00031 0.00187 -0.00014
Cl22 0.00068 0.00022 0.00011
Cl23 0.00052 -0.00149 0.00073
Cl24 -0.00046 0.00002 0.00056
Cl25 0.00028 -0.00047 -0.00014
Cl26 0.00020 0.00044 -0.00023
Cl27 0.00003 0.00007 -0.00020
Cl28 0.00069 0.00049 0.00043
Cl29 0.00352 0.00738 -0.01278
Cl30 0.00118 0.00048 0.00061
Cl31 0.00023 0.00006 -0.00019
Cl32 0.00026 -0.00026 -0.00014
Cl33 0.00075 0.00166 -0.00072
Cl34 0.00033 0.00115 0.00041
Cl35 0.00022 -0.00043 -0.00010
Cl36 0.00106 0.00064 -0.00033
Cl37 0.00038 0.00075 -0.00041
Cl38 -0.00271 0.02414 0.01877
Cl39 0.00008 -0.00062 0.00006
Cl40 0.00001 0.00001 -0.00016
Cl41 -0.00007 0.00131 -0.00010
Cl42 -0.00007 0.00086 0.00041
Bi1 -0.00514 -0.00261 0.00207
Bi2 0.00118 0.00360 0.00213
Bi3 0.00008 0.00130 -0.00068
Bi4 -0.00263 0.00036 -0.00032

Cl19 moved by -0.00364 -0.01455 0.00000; energy -100600.696592
Al1 -0.00020 0.00019 -0.00058
Al2 -0.00044 0.00078 -0.00010
Al3 -0.00229 -0.02140 -0.02033
Al4 0.00093 0.00139 0.00104
Al5 -0.00003 0.00022 0.00014
Al6 -0.00060 -0.00015 0.00084
Al7 -0.00343 -0.05192 0.00548
Al8 -0.00017 0.00075 0.00046
Al9 -0.00088 0.00046 0.00021
Al10 0.00053 0.00480 -0.00179
Cl1 -0.00004 -0.00130 0.00045
Cl2 0.00022 -0.00038 0.00054
Cl3 -0.00007 0.00046 -0.00006
Cl4 0.00072 -0.00129 0.00732
Cl5 -0.00059 0.00002 -0.00034
Cl6 0.00046 -0.00017 0.00009
Cl7 0.00008 -0.00015 0.00020
Cl8 0.00016 0.00018 -0.00033
Cl9 -0.00249 0.00179 0.00245
Cl10 -0.00206 0.00033 -0.00347
Cl11 -0.00868 -0.01215 0.00365
Cl12 0.00749 -0.00372 0.00383
Cl13 -0.00001 0.00000 0.00014
Cl14 0.00005 -0.00024 -0.00012
Cl15 0.00075 -0.00235 0.00050
Cl16 -0.00004 -0.00015 0.00026
Cl17 0.00014 -0.00047 -0.00014
Cl18 0.00052 0.00039 -0.00083
Cl19 0.00724 0.11848 0.01095
Cl20 -0.00056 -0.00069 0.00017
Cl21 0.00078 -0.00120 0.00026
Cl22 -0.00045 -0.00011 -0.00038
Cl23 -0.00060 -0.00012 -0.00030
Cl24 0.00072 0.00034 -0.00053
Cl25 0.00027 0.00010 -0.00038
Cl26 0.00008 -0.00054 -0.00028
Cl27 -0.00007 -0.00043 -0.00002
Cl28 0.00057 0.00025 0.00068
Cl29 -0.00206 -0.00777 0.01254
Cl30 -0.00084 0.00014 -0.00010
Cl31 0.00031 -0.00040 -0.00055
Cl32 0.00021 -0.00008 0.00042
Cl33 0.00019 -0.00133 0.00069
Cl34 -0.00137 -0.00102 -0.00030
Cl35 0.00010 -0.00068 -0.00003
Cl36 0.00101 0.00046 0.00009
Cl37 0.00018 -0.00107 -0.00001
Cl38 0.00312 -0.02392 -0.01897
Cl39 -0.00029 -0.00005 0.00021
Cl40 0.00020 -0.00011 -0.00001
Cl41 0.00038 -0.00048 -0.00001
Cl42 -0.00097 -0.00019 -0.00093
Bi1 0.00479 0.00237 -0.00095
Bi2 -0.00131 -0.00107 -0.00143
Bi3 0.00010 0.00335 -0.00089
Bi4 -0.00179 -0.00017 0.00054

Cl19 moved by 0.00010 0.00062 0.01499; energy -100600.696587
Al1 0.00005 -0.00007 0.00029
Al2 -0.00102 -0.00036 -0.00037
Al3 -0.00203 0.01324 0.05196
Al4 0.00052 -0.00040 0.00196
Al5 -0.00032 0.00032 -0.00184
Al6 -0.00008 -0.00092 0.00238
Al7 -0.00098 0.00790 0.01345
Al8 -0.00027 0.00073 -0.00137
Al9 -0.00100 0.00008 -0.00532
Al10 0.00033 0.00210 0.00023
Cl1 -0.00008 -0.00088 0.00004
Cl2 0.00029 -0.00072 0.00191
Cl3 0.00066 0.00012 -0.00028
Cl4 0.00220 -0.00926 0.01884
Cl5 -0.00059 -0.00013 0.00004
Cl6 0.00063 0.00007 0.00081
Cl7 0.00013 0.00025 -0.00010
Cl8 0.00013 0.00038 -0.00102
Cl9 -0.01096 -0.00058 0.00844
Cl10 0.00981 0.00247 0.01295
Cl11 -0.00278 -0.00506 -0.00003
Cl12 0.00604 -0.00478 0.00085
Cl13 0.00009 -0.00026 0.00112
Cl14 0.00009 -0.00009 0.00014
Cl15 0.00074 -0.00201 0.00064
Cl16 -0.00003 0.00004 0.00136
Cl17 0.00101 -0.00002 0.00076
Cl18 0.00088 0.00001 0.00111
Cl19 0.00355 -0.01857 -0.11772
Cl20 -0.00042 0.00105 0.00057
Cl21 0.00033 0.00010 -0.00016
Cl22 -0.00033 -0.00025 -0.00112
Cl23 0.00132 -0.00036 0.00040
Cl24 -0.00229 0.00101 0.00289
Cl25 0.00026 -0.00068 0.00191
Cl26 0.00017 -0.00009 -0.00048
Cl27 -0.00013 -0.00041 0.00032
Cl28 0.00085 0.00048 0.00144
Cl29 -0.00196 -0.01012 0.01101
Cl30 -0.00084 0.00000 -0.00069
Cl31 0.00023 0.00019 -0.00111
Cl32 0.00048 -0.00080 0.00130
Cl33 0.00050 -0.00061 -0.00084
Cl34 -0.00099 -0.00050 -0.00072
Cl35 0.00010 -0.00063 0.00013
Cl36 0.00112 0.00055 0.00051
Cl37 0.00013 -0.00110 0.00094
Cl38 -0.00099 0.02070 0.00347
Cl39 0.00031 0.00035 0.00042
Cl40 0.00016 0.00001 0.00055
Cl41 0.00001 0.00030 -0.00035
Cl42 -0.00054 -0.00018 -0.00133
Bi1 0.00401 0.00415 0.00023
Bi2 -0.00612 0.00105 -0.00391
Bi3 -0.00020 0.00231 -0.00250
Bi4 -0.00218 -0.00010 -0.00408

Cl19 moved by -0.00010 -0.00062 -0.01499; energy -100600.696618
Al1 0.00014 0.00185 -0.00194
Al2 0.00000 0.00150 0.00001
Al3 0.00030 -0.01116 -0.04316
Al4 0.00017 -0.00058 -0.00143
Al5 0.00025 -0.00068 0.00265
Al6 -0.00077 -0.00067 -0.00179
Al7 -0.00108 -0.00603 -0.01463
Al8 -0.00047 -0.00072 0.00273
Al9 -0.00081 0.00219 0.00574
Al10 0.00035 -0.00233 -0.00143
Cl1 -0.00017 -0.00001 -0.00058
Cl2 0.00022 -0.00057 -0.00098
Cl3 -0.00174 -0.00063 0.00041
Cl4 -0.00263 0.00891 -0.01809
Cl5 -0.00045 0.00064 -0.00099
Cl6 0.00016 -0.00030 -0.00072
Cl7 0.00007 -0.00032 0.00115
Cl8 0.00005 -0.00027 0.00098
Cl9 0.01012 0.00037 -0.00841
Cl10 -0.00940 -0.00346 -0.01365
Cl11 0.00303 0.00510 0.00015
Cl12 -0.00474 0.00451 -0.00120
Cl13 -0.00032 0.00039 -0.00217
Cl14 0.00024 0.00053 -0.00160
Cl15 0.00114 -0.00258 0.00014
Cl16 -0.00005 -0.00046 -0.00041
Cl17 -0.00054 -0.00146 -0.00089
Cl18 0.00009 -0.00096 -0.00225
Cl19 -0.00303 0.01539 0.11214
Cl20 -0.00044 0.00048 0.00013
Cl21 0.00012 0.00059 0.00027
Cl22 0.00056 0.00036 0.00084
Cl23 -0.00141 -0.00126 0.00004
Cl24 0.00264 -0.00067 -0.00291
Cl25 0.00029 0.00030 -0.00240
Cl26 0.00011 0.00000 -0.00004
Cl27 0.00010 0.00005 -0.00054
Cl28 0.00041 0.00026 -0.00032
Cl29 0.00339 0.00953 -0.01117
Cl30 0.00118 0.00061 0.00119
Cl31 0.00031 -0.00054 0.00037
Cl32 -0.00001 0.00045 -0.00101
Cl33 0.00045 0.00093 0.00081
Cl34 -0.00007 0.00062 0.00083
Cl35 0.00022 -0.00048 -0.00026
Cl36 0.00095 0.00055 -0.00075
Cl37 0.00042 0.00077 -0.00135
Cl38 0.00149 -0.02085 -0.00427
Cl39 -0.00051 -0.00100 -0.00015
Cl40 0.00005 -0.00011 -0.00072
Cl41 0.00029 0.00054 0.00023
Cl42 -0.00050 0.00085 0.00079
Bi1 -0.00435 -0.00432 0.00090
Bi2 0.00604 0.00149 0.00456
Bi3 0.00037 0.00235 0.00089
Bi4 -0.00224 0.00031 0.00426

Cl20 moved by 0.01500 0.00001 0.00000; energy -100600.697245
Al1 -0.00039 0.00082 -0.00064
Al2 -0.00050 0.00058 -0.00084
Al3 -0.00064 0.00000 0.00171
Al4 -0.00011 -0.00140 -0.00282
Al5 -0.00022 -0.00014 0.00036
Al6 -0.00146 -0.00115 0.00033
Al7 -0.00018 -0.00260 0.00006
Al8 -0.00158 0.00003 0.00057
Al9 -0.00077 0.00116 0.00017
Al10 0.00996 0.00077 -0.00017
Cl1 -0.00232 -0.00204 -0.00229
Cl2 0.00024 -0.00064 0.00048
Cl3 -0.00019 -0.00041 0.00007
Cl4 -0.00019 0.00002 0.00091
Cl5 -0.00029 0.00037 -0.00046
Cl6 0.00040 -0.00013 0.00012
Cl7 0.00009 -0.00014 0.00123
Cl8 0.00015 0.00012 -0.00008
Cl9 -0.00030 -0.00013 -0.00002
Cl10 -0.00001 -0.00048 -0.00045
Cl11 -0.00088 0.00008 -0.00006
Cl12 0.00173 0.00052 -0.00005
Cl13 -0.00006 0.00002 -0.00045
Cl14 0.00027 0.00006 -0.00059
Cl15 0.00108 -0.00283 0.00014
Cl16 -0.00011 -0.00028 0.00038
Cl17 0.00019 -0.00083 0.00003
Cl18 0.00041 -0.00043 -0.00061
Cl19 0.00017 -0.00060 -0.00007
Cl20 -0.02942 0.00154 -0.00744
Cl21 0.00310 0.00110 0.00219
Cl22 0.00206 -0.00028 -0.00159
Cl23 0.00148 -0.00234 0.00058
Cl24 0.00076 0.00069 -0.00019
Cl25 0.00025 -0.00017 -0.00029
Cl26 0.00016 -0.00004 -0.00004
Cl27 0.00013 -0.00014 -0.00011
Cl28 0.00197 0.00153 0.00319
Cl29 0.00070 -0.00014 -0.00018
Cl30 0.00057 0.00038 0.00036
Cl31 0.00012 -0.00008 -0.00050
Cl32 0.00029 -0.00033 0.00012
Cl33 0.00674 0.01342 -0.00312
Cl34 0.00816 -0.00885 0.00458
Cl35 -0.00216 -0.00090 -0.00186
Cl36 -0.00092 0.00013 -0.00022
Cl37 0.00052 -0.00025 0.00020
Cl38 0.00022 0.00030 -0.00086
Cl39 -0.00023 -0.00037 0.00024
Cl40 0.00023 -0.00004 0.00009
Cl41 0.00063 0.00067 0.00013
Cl42 -0.00248 -0.00072 0.00221
Bi1 -0.00013 0.00013 0.00034
Bi2 -0.00056 0.00157 0.00000
Bi3 0.00533 0.00285 0.00484
Bi4 -0.00202 -0.00002 0.00040

Cl20 moved by -0.01500 -0.00001 0.00000; energy -100600.697259
Al1 0.00058 0.00098 -0.00100
Al2 -0.00053 0.00056 0.00047
Al3 -0.00084 0.00086 0.00169
Al4 0.00081 0.00041 0.00333
Al5 0.00014 -0.00022 0.00045
Al6 0.00060 -0.00044 0.00026
Al7 -0.00187 0.00420 -0.00118
Al8 0.00079 -0.00001 0.00079
Al9 -0.00106 0.00110 0.00026
Al10 -0.00930 -0.00074 -0.00102
Cl1 0.00206 0.00120 0.00181
Cl2 0.00028 -0.00064 0.00044
Cl3 -0.00088 -0.00010 0.00006
Cl4 -0.00024 -0.00067 0.00028
Cl5 -0.00075 0.00014 -0.00049
Cl6 0.00038 -0.00010 -0.00003
Cl7 0.00011 0.00008 -0.00017
Cl8 0.00003 -0.00002 0.00004
Cl9 -0.00034 -0.00011 -0.00006
Cl10 0.00017 -0.00057 -0.00047
Cl11 0.00120 0.00008 0.00013
Cl12 -0.00050 -0.00076 -0.00039
Cl13 -0.00017 0.00011 -0.00061
Cl14 0.00006 0.00038 -0.00087
Cl15 0.00079 -0.00179 0.00062
Cl16 0.00002 -0.00014 0.00058
Cl17 0.00027 -0.00066 -0.00017
Cl18 0.00056 -0.00053 -0.00051
Cl19 0.00021 -0.00088 -0.00008
Cl20 0.02845 -0.00020 0.00753
Cl21 -0.00257 -0.00039 -0.00198
Cl22 -0.00189 0.00040 0.00138
Cl23 -0.00159 0.00078 -0.00015
Cl24 -0.00047 -0.00031 0.00021
Cl25 0.00030 -0.00021 -0.00021
Cl26 0.00013 -0.00005 -0.00048
Cl27 -0.00016 -0.00022 -0.00012
Cl28 -0.00068 -0.00075 -0.00198
Cl29 0.00075 -0.00024 -0.00023
Cl30 -0.00022 0.00024 0.00015
Cl31 0.00042 -0.00027 -0.00024
Cl32 0.00018 -0.00001 0.00016
Cl33 -0.00589 -0.01333 0.00314
Cl34 -0.00904 0.00875 -0.00439
Cl35 0.00250 -0.00021 0.00168
Cl36 0.00302 0.00096 -0.00006
Cl37 0.00004 -0.00008 -0.00060
Cl38 0.00029 -0.00065 0.00015
Cl39 0.00003 -0.00028 0.00004
Cl40 -0.00002 -0.00006 -0.00026
Cl41 -0.00033 0.00017 -0.00025
Cl42 0.00141 0.00143 -0.00283
Bi1 -0.00022 -0.00030 0.00078
Bi2 0.00044 0.00098 0.00070
Bi3 -0.00507 0.00193 -0.00607
Bi4 -0.00240 0.00020 -0.00020

Cl20 moved by 0.00364 0.01455 0.00000; energy -100600.696750
Al1 0.00039 0.00080 -0.00125
Al2 -0.00040 0.00034 0.00059
Al3 -0.00079 -0.00067 0.00144
Al4 0.00240 0.00162 0.00207
Al5 0.00024 0.00004 0.00053
Al6 -0.00032 -0.00001 0.00015
Al7 -0.00096 -0.00539 0.00058
Al8 0.00037 0.00039 0.00131
Al9 -0.00097 0.00043 0.00044
Al10 0.00153 0.04997 -0.00561
Cl1 -0.00090 0.00970 0.01411
Cl2 0.00022 -0.00002 0.00026
Cl3 -0.00038 0.00087 -0.00013
Cl4 0.00025 0.00039 0.00143
Cl5 -0.00065 -0.00002 -0.00051
Cl6 0.00032 -0.00009 -0.00004
Cl7 -0.00003 0.00017 -0.00011
Cl8 0.00001 0.00013 0.00031
Cl9 -0.00022 0.00016 -0.00008
Cl10 0.00008 -0.00040 -0.00055
Cl11 0.00021 0.00169 -0.00027
Cl12 0.00192 0.00129 0.00049
Cl13 -0.00013 0.00017 -0.00032
Cl14 0.00010 0.00021 -0.00084
Cl15 0.00086 -0.00429 -0.00059
Cl16 0.00002 -0.00020 0.00032
Cl17 0.00027 -0.00049 -0.00020
Cl18 0.00048 -0.00034 -0.00078
Cl19 0.00030 0.00072 0.00016
Cl20 -0.00671 -0.09691 -0.00928
Cl21 0.00165 -0.00059 0.00108
Cl22 -0.00020 0.00002 -0.00014
Cl23 -0.00222 0.00132 -0.00030
Cl24 0.00185 0.00087 -0.00046
Cl25 0.00031 0.00013 -0.00078
Cl26 -0.00024 -0.00023 -0.00078
Cl27 -0.00011 -0.00042 -0.00021
Cl28 0.00003 -0.00034 -0.00201
Cl29 0.00079 -0.00011 -0.00025
Cl30 0.00018 0.00031 0.00045
Cl31 0.00019 -0.00056 -0.00006
Cl32 0.00006 0.00023 0.00015
Cl33 0.01206 0.01689 -0.00418
Cl34 -0.00754 0.00403 -0.00292
Cl35 0.00028 -0.00047 -0.00108
Cl36 -0.00037 0.00051 -0.00050
Cl37 0.00012 -0.00023 -0.00055
Cl38 0.00030 0.00105 -0.00107
Cl39 -0.00004 -0.00006 -0.00004
Cl40 -0.00006 -0.00007 -0.00027
Cl41 -0.00018 -0.00044 -0.00016
Cl42 -0.00320 0.00343 -0.01139
Bi1 -0.00035 -0.00033 0.00042
Bi2 -0.00102 -0.00144 -0.00042
Bi3 0.00327 0.01790 0.01963
Bi4 -0.00310 -0.00163 0.00219

Cl20 moved by -0.00364 -0.01455 0.00000; energy -100600.696705
Al1 -0.00020 0.00101 -0.00039
Al2 -0.00062 0.00081 -0.00096
Al3 -0.00068 0.00154 0.00195
Al4 -0.00170 -0.00258 -0.00157
Al5 -0.00032 -0.00041 0.00029
Al6 -0.00054 -0.00158 0.00043
Al7 -0.00110 0.00701 -0.00170
Al8 -0.00119 -0.00037 0.00002
Al9 -0.00086 0.00183 -0.00001
Al10 -0.00038 -0.05526 0.00567
Cl1 0.00072 -0.01092 -0.01498
Cl2 0.00030 -0.00126 0.00066
Cl3 -0.00068 -0.00137 0.00025
Cl4 -0.00069 -0.00104 -0.00024
Cl5 -0.00038 0.00054 -0.00043
Cl6 0.00046 -0.00014 0.00013
Cl7 0.00023 -0.00023 0.00117
Cl8 0.00017 -0.00002 -0.00034
Cl9 -0.00042 -0.00041 0.00000
Cl10 0.00008 -0.00066 -0.00036
Cl11 0.00010 -0.00153 0.00033
Cl12 -0.00070 -0.00154 -0.00094
Cl13 -0.00010 -0.00003 -0.00075
Cl14 0.00024 0.00023 -0.00061
Cl15 0.00102 -0.00032 0.00129
Cl16 -0.00011 -0.00023 0.00063
Cl17 0.00019 -0.00099 0.00006
Cl18 0.00049 -0.00062 -0.00033
Cl19 0.00008 -0.00216 -0.00029
Cl20 0.00554 0.10378 0.00870
Cl21 -0.00119 0.00126 -0.00095
Cl22 0.00045 0.00009 -0.00015
Cl23 0.00212 -0.00292 0.00074
Cl24 -0.00153 -0.00048 0.00046
Cl25 0.00024 -0.00052 0.00028
Cl26 0.00052 0.00014 0.00027
Cl27 0.00008 0.00007 -0.00001
Cl28 0.00129 0.00117 0.00331
Cl29 0.00065 -0.00027 -0.00016
Cl30 0.00017 0.00031 0.00005
Cl31 0.00035 0.00021 -0.00068
Cl32 0.00040 -0.00057 0.00012
Cl33 -0.01150 -0.01694 0.00425
Cl34 0.00654 -0.00390 0.00304
Cl35 -0.00002 -0.00067 0.00094
Cl36 0.00248 0.00059 0.00025
Cl37 0.00045 -0.00011 0.00016
Cl38 0.00021 -0.00140 0.00037
Cl39 -0.00017 -0.00059 0.00031
Cl40 0.00027 -0.00003 0.00010
Cl41 0.00048 0.00128 0.00004
Cl42 0.00218 -0.00273 0.01093
Bi1 -0.00001 0.00017 0.00068
Bi2 0.00091 0.00398 0.00114
Bi3 -0.00301 -0.01307 -0.02119
Bi4 -0.00133 0.00186 -0.00196

Cl20 moved by 0.00010 0.00062 0.01499; energy -100600.696704
Al1 0.00018 0.00067 0.00115
Al2 -0.00056 0.00115 -0.00312
Al3 -0.00068 0.00070 0.00012
Al4 -0.00560 0.00000 -0.00284
Al5 -0.00090 -0.00088 0.00021
Al6 -0.00157 -0.00151 0.00088
Al7 -0.00070 0.00342 -0.00017
Al8 -0.00863 0.00044 -0.00193
Al9 -0.00091 0.00138 -0.00152
Al10 0.00023 0.01226 0.01073
Cl1 -0.00070 0.00820 0.00009
Cl2 0.00023 -0.00111 0.00141
Cl3 -0.00052 -0.00023 -0.00024
Cl4 -0.00028 -0.00101 -0.00079
Cl5 0.00090 0.00107 -0.00036
Cl6 0.00020 -0.00004 0.00072
Cl7 0.00061 -0.00081 0.00188
Cl8 0.00013 0.00045 -0.00053
Cl9 -0.00061 -0.00064 0.00030
Cl10 0.00020 -0.00040 0.00024
Cl11 0.00002 -0.00091 -0.00068
Cl12 -0.00014 -0.00094 -0.00115
Cl13 -0.00004 0.00030 -0.00118
Cl14 0.00075 -0.00116 0.00144
Cl15 -0.00016 -0.00674 -0.00100
Cl16 -0.00068 -0.00044 -0.00053
Cl17 0.00008 -0.00087 0.00034
Cl18 0.00060 -0.00039 0.00019
Cl19 0.00016 -0.00050 0.00014
Cl20 -0.00787 -0.01038 -0.10144
Cl21 0.00449 0.00109 0.00173
Cl22 -0.00203 0.00093 0.00245
Cl23 0.00047 -0.00098 -0.00017
Cl24 -0.00013 -0.00007 -0.00112
Cl25 0.00024 -0.00060 0.00010
Cl26 0.00082 -0.00026 0.00172
Cl27 0.00038 0.00008 0.00013
Cl28 0.00714 0.00809 0.01891
Cl29 0.00065 -0.00021 -0.00008
Cl30 0.00067 0.00076 0.00151
Cl31 0.00041 0.00016 -0.00127
Cl32 0.00028 0.00043 -0.00067
Cl33 -0.00312 -0.00557 -0.00059
Cl34 0.00410 -0.00374 -0.00021
Cl35 -0.00533 -0.00271 0.00030
Cl36 0.00634 0.00110 -0.00127
Cl37 0.00171 -0.00103 0.00278
Cl38 0.00017 -0.00058 0.00035
Cl39 -0.00043 -0.00048 0.00074
Cl40 0.00046 0.00012 0.00078
Cl41 0.00059 0.00024 0.00014
Cl42 0.00509 -0.01240 0.02215
Bi1 -0.00056 0.00110 -0.00479
Bi2 0.00002 0.00107 0.00332
Bi3 0.00397 0.00930 0.04964
Bi4 -0.00017 0.00306 0.00104

Cl20 moved by -0.00010 -0.00062 -0.01499; energy -100600.696675
Al1 0.00001 0.00112 -0.00280
Al2 -0.00048 0.00000 0.00278
Al3 -0.00080 0.00014 0.00332
Al4 0.00628 -0.00097 0.00346
Al5 0.00085 0.00054 0.00059
Al6 0.00073 -0.00007 -0.00027
Al7 -0.00135 -0.00190 -0.00093
Al8 0.00804 -0.00043 0.00329
Al9 -0.00091 0.00090 0.00196
Al10 0.00046 -0.01284 -0.01179
Cl1 0.00046 -0.00921 -0.00055
Cl2 0.00029 -0.00018 -0.00049
Cl3 -0.00055 -0.00028 0.00036
Cl4 -0.00015 0.00037 0.00200
Cl5 -0.00197 -0.00058 -0.00058
Cl6 0.00059 -0.00019 -0.00063
Cl7 -0.00041 0.00075 -0.00085
Cl8 0.00005 -0.00034 0.00049
Cl9 -0.00003 0.00041 -0.00039
Cl10 -0.00005 -0.00065 -0.00117
Cl11 0.00030 0.00109 0.00074
Cl12 0.00139 0.00072 0.00072
Cl13 -0.00020 -0.00017 0.00013
Cl14 -0.00043 0.00163 -0.00293
Cl15 0.00205 0.00221 0.00180
Cl16 0.00060 0.00003 0.00150
Cl17 0.00039 -0.00062 -0.00048
Cl18 0.00037 -0.00057 -0.00132
Cl19 0.00022 -0.00098 -0.00031
Cl20 0.00733 0.01303 0.10556
Cl21 -0.00397 -0.00040 -0.00158
Cl22 0.00219 -0.00082 -0.00272
Cl23 -0.00054 -0.00064 0.00062
Cl24 0.00039 0.00043 0.00116
Cl25 0.00030 0.00022 -0.00059
Cl26 -0.00053 0.00016 -0.00225
Cl27 -0.00043 -0.00044 -0.00036
Cl28 -0.00602 -0.00755 -0.01823
Cl29 0.00080 -0.00016 -0.00034
Cl30 -0.00033 -0.00015 -0.00102
Cl31 0.00013 -0.00052 0.00053
Cl32 0.00019 -0.00078 0.00097
Cl33 0.00418 0.00609 0.00049
Cl34 -0.00526 0.00395 0.00023
Cl35 0.00574 0.00161 -0.00044
Cl36 -0.00436 -0.00002 0.00106
Cl37 -0.00117 0.00072 -0.00324
Cl38 0.00035 0.00024 -0.00110
Cl39 0.00024 -0.00019 -0.00046
Cl40 -0.00025 -0.00022 -0.00096
Cl41 -0.00029 0.00059 -0.00027
Cl42 -0.00605 0.01267 -0.02217
Bi1 0.00021 -0.00132 0.00597
Bi2 -0.00015 0.00148 -0.00268
Bi3 -0.00422 -0.00504 -0.05495
Bi4 -0.00426 -0.00288 -0.00089

Cl21 moved by 0.01500 0.00001 0.00000; energy -100600.696506
Al1 0.00084 -0.00221 0.00210
Al2 0.00018 -0.00188 0.00025
Al3 -0.00122 0.00121 0.00174
Al4 0.01606 -0.01599 0.00369
Al5 0.00036 -0.00021 0.00051
Al6 0.05764 -0.00451 -0.00053
Al7 -0.00221 0.00089 -0.00075
Al8 -0.00081 0.00049 0.00030
Al9 -0.00066 0.00051 0.00058
Al10 -0.00157 -0.00227 -0.00510
Cl1 0.00005 -0.00047 0.00016
Cl2 0.00023 -0.00052 0.00033
Cl3 -0.00045 0.00028 -0.00044
Cl4 0.00014 -0.00025 0.00081
Cl5 -0.00045 0.00019 -0.00043
Cl6 -0.00001 0.00018 -0.00051
Cl7 -0.00084 0.00047 0.00057
Cl8 0.00541 0.00719 -0.00314
Cl9 0.00037 -0.00002 -0.00004
Cl10 0.00013 -0.00046 -0.00062
Cl11 0.00071 0.00083 0.00037
Cl12 0.00100 -0.00019 -0.00037
Cl13 -0.00017 0.00015 -0.00069
Cl14 0.00036 -0.00005 -0.00019
Cl15 0.00078 -0.00269 0.00045
Cl16 -0.00055 0.00017 -0.00016
Cl17 -0.00002 -0.00038 -0.00016
Cl18 0.00057 -0.00053 -0.00061
Cl19 0.00060 -0.00140 0.00005
Cl20 0.00237 0.00150 0.00447
Cl21 -0.12962 0.01624 -0.00328
Cl22 0.00199 0.00029 0.00045
Cl23 0.00068 -0.00020 -0.00020
Cl24 -0.00089 0.00047 -0.00025
Cl25 0.00023 -0.00011 -0.00025
Cl26 -0.00122 0.00340 -0.00319
Cl27 -0.00013 -0.00035 -0.00008
Cl28 0.00118 0.00058 0.00127
Cl29 0.00694 -0.00146 -0.00344
Cl30 0.01524 0.00510 0.01291
Cl31 0.00880 0.00034 -0.01144
Cl32 0.00015 0.00006 -0.00003
Cl33 0.00154 0.00061 0.00041
Cl34 -0.00199 0.00366 0.00265
Cl35 -0.00012 -0.00073 0.00000
Cl36 0.00143 0.00052 -0.00015
Cl37 0.00031 -0.00048 0.00015
Cl38 0.00048 -0.00024 -0.00055
Cl39 -0.00013 0.00017 0.00002
Cl40 -0.00045 0.00025 -0.00011
Cl41 0.01529 -0.02224 0.00469
Cl42 0.01139 0.01172 0.00025
Bi1 -0.00762 -0.00087 -0.00026
Bi2 -0.00048 0.00055 0.00094
Bi3 -0.00045 0.00257 -0.00335
Bi4 -0.00139 0.00011 0.00023

Cl21 moved by -0.01500 -0.00001 0.00000; energy -100600.696529
Al1 -0.00065 0.00399 -0.00374
Al2 -0.00121 0.00296 -0.00060
Al3 -0.00026 -0.00036 0.00168
Al4 -0.01549 0.01505 -0.00321
Al5 -0.00042 -0.00015 0.00030
Al6 -0.05264 0.00315 0.00093
Al7 0.00017 0.00072 -0.00036
Al8 0.00008 -0.00047 0.00106
Al9 -0.00118 0.00175 -0.00015
Al10 0.00219 0.00200 0.00392
Cl1 -0.00028 -0.00043 -0.00070
Cl2 0.00028 -0.00077 0.00059
Cl3 -0.00062 -0.00078 0.00056
Cl4 -0.00057 -0.00039 0.00039
Cl5 -0.00060 0.00031 -0.00051
Cl6 0.00079 -0.00040 0.00059
Cl7 0.00104 -0.00052 0.00048
Cl8 -0.00516 -0.00697 0.00306
Cl9 -0.00101 -0.00021 -0.00005
Cl10 0.00003 -0.00060 -0.00030
Cl11 -0.00039 -0.00067 -0.00030
Cl12 0.00024 -0.00004 -0.00006
Cl13 -0.00007 -0.00002 -0.00037
Cl14 -0.00002 0.00050 -0.00127
Cl15 0.00110 -0.00190 0.00033
Cl16 0.00046 -0.00059 0.00112
Cl17 0.00048 -0.00111 0.00002
Cl18 0.00040 -0.00043 -0.00051
Cl19 -0.00022 -0.00007 -0.00021
Cl20 -0.00331 -0.00001 -0.00389
Cl21 0.12408 -0.01551 0.00345
Cl22 -0.00177 -0.00020 -0.00074
Cl23 -0.00074 -0.00141 0.00065
Cl24 0.00115 -0.00012 0.00028
Cl25 0.00032 -0.00027 -0.00025
Cl26 0.00152 -0.00337 0.00255
Cl27 0.00009 -0.00001 -0.00014
Cl28 0.00008 0.00015 -0.00017
Cl29 -0.00560 0.00115 0.00314
Cl30 -0.01469 -0.00439 -0.01215
Cl31 -0.00813 -0.00072 0.01049
Cl32 0.00032 -0.00041 0.00031
Cl33 -0.00059 -0.00027 -0.00044
Cl34 0.00101 -0.00341 -0.00246
Cl35 0.00045 -0.00038 -0.00013
Cl36 0.00064 0.00058 -0.00009
Cl37 0.00025 0.00016 -0.00056
Cl38 0.00004 -0.00011 -0.00017
Cl39 -0.00007 -0.00082 0.00025
Cl40 0.00065 -0.00035 -0.00006
Cl41 -0.01477 0.02261 -0.00471
Cl42 -0.01263 -0.01132 -0.00075
Bi1 0.00728 0.00069 0.00141
Bi2 0.00036 0.00200 -0.00025
Bi3 0.00062 0.00209 0.00177
Bi4 -0.00303 0.00009 -0.00003

Cl21 moved by 0.00364 0.01455 0.00000; energy -100600.696657
Al1 -0.00085 0.00017 0.00450
Al2 -0.00064 -0.00348 0.00138
Al3 -0.00016 -0.00114 0.00177
Al4 0.00082 0.04443 -0.00881
Al5 0.00071 -0.00010 0.00118
Al6 -0.00175 0.01385 -0.00197
Al7 -0.00167 -0.00081 -0.00082
Al8 -0.00047 0.00074 0.00061
Al9 -0.00126 -0.00040 -0.00043
Al10 -0.00395 -0.00034 -0.00411
Cl1 0.00047 -0.00097 0.00075
Cl2 0.00028 -0.00031 0.00026
Cl3 -0.00008 0.00088 -0.00081
Cl4 -0.00003 -0.00007 0.00088
Cl5 -0.00063 0.00017 -0.00050
Cl6 0.00001 0.00040 -0.00103
Cl7 -0.00004 0.00157 -0.00041
Cl8 0.01154 0.01060 -0.00614
Cl9 -0.00004 0.00015 -0.00006
Cl10 -0.00011 0.00078 0.00073
Cl11 0.00103 0.00114 0.00015
Cl12 0.00064 0.00018 0.00004
Cl13 -0.00020 0.00036 -0.00074
Cl14 0.00028 -0.00022 -0.00027
Cl15 0.00062 -0.00273 0.00049
Cl16 -0.00012 -0.00010 0.00007
Cl17 0.00043 0.00003 -0.00032
Cl18 0.00038 -0.00023 -0.00039
Cl19 -0.00016 0.00075 -0.00035
Cl20 0.00098 -0.00015 0.00212
Cl21 -0.01522 -0.10732 0.01420
Cl22 0.00078 -0.00092 -0.00015
Cl23 0.00086 -0.00031 -0.00051
Cl24 -0.00025 0.00124 -0.00326
Cl25 0.00034 -0.00004 -0.00075
Cl26 0.00059 0.00737 -0.00973
Cl27 -0.00027 -0.00049 -0.00013
Cl28 0.00088 0.00031 0.00070
Cl29 0.00149 0.00007 -0.00014
Cl30 0.01108 0.00127 0.00839
Cl31 0.00266 -0.00246 -0.00367
Cl32 0.00008 0.00023 -0.00005
Cl33 0.00092 0.00048 0.00037
Cl34 0.00280 0.01386 0.00951
Cl35 -0.00011 -0.00101 -0.00001
Cl36 0.00120 0.00043 -0.00019
Cl37 0.00030 -0.00097 -0.00003
Cl38 0.00030 0.00084 -0.00051
Cl39 0.00047 0.00081 -0.00003
Cl40 -0.00042 0.00014 -0.00062
Cl41 -0.01835 0.00862 -0.00228
Cl42 0.01062 0.00830 -0.00019
Bi1 -0.00459 0.00061 0.00052
Bi2 -0.00072 -0.00023 0.00060
Bi3 -0.00010 0.00362 -0.00173
Bi4 -0.00141 0.00043 0.00194

Cl21 moved by -0.00364 -0.01455 0.00000; energy -100600.696620
Al1 0.00104 0.00169 -0.00612
Al2 -0.00039 0.00463 -0.00175
Al3 -0.00130 0.00201 0.00165
Al4 -0.00026 -0.05051 0.01073
Al5 -0.00078 -0.00027 -0.00037
Al6 0.00122 -0.01544 0.00255
Al7 -0.00036 0.00242 -0.00030
Al8 -0.00026 -0.00074 0.00074
Al9 -0.00057 0.00268 0.00085
Al10 0.00465 0.00005 0.00293
Cl1 -0.00072 0.00009 -0.00130
Cl2 0.00024 -0.00098 0.00066
Cl3 -0.00099 -0.00139 0.00093
Cl4 -0.00040 -0.00058 0.00032
Cl5 -0.00041 0.00034 -0.00045
Cl6 0.00078 -0.00063 0.00113
Cl7 0.00025 -0.00163 0.00147
Cl8 -0.01104 -0.01024 0.00597
Cl9 -0.00060 -0.00039 -0.00002
Cl10 0.00026 -0.00179 -0.00160
Cl11 -0.00072 -0.00099 -0.00008
Cl12 0.00060 -0.00041 -0.00047
Cl13 -0.00003 -0.00022 -0.00032
Cl14 0.00005 0.00067 -0.00120
Cl15 0.00126 -0.00185 0.00029
Cl16 0.00004 -0.00033 0.00090
Cl17 0.00003 -0.00152 0.00019
Cl18 0.00058 -0.00073 -0.00073
Cl19 0.00052 -0.00222 0.00019
Cl20 -0.00185 0.00170 -0.00144
Cl21 0.01535 0.11331 -0.01536
Cl22 -0.00056 0.00102 -0.00013
Cl23 -0.00092 -0.00132 0.00095
Cl24 0.00051 -0.00087 0.00323
Cl25 0.00021 -0.00034 0.00025
Cl26 -0.00030 -0.00749 0.00934
Cl27 0.00023 0.00014 -0.00010
Cl28 0.00038 0.00043 0.00042
Cl29 -0.00003 -0.00046 -0.00029
Cl30 -0.01075 -0.00071 -0.00789
Cl31 -0.00223 0.00208 0.00304
Cl32 0.00039 -0.00057 0.00033
Cl33 0.00003 -0.00014 -0.00040
Cl34 -0.00388 -0.01410 -0.00967
Cl35 0.00042 -0.00010 -0.00012
Cl36 0.00087 0.00067 -0.00005
Cl37 0.00025 0.00065 -0.00039
Cl38 0.00021 -0.00120 -0.00021
Cl39 -0.00067 -0.00146 0.00031
Cl40 0.00064 -0.00024 0.00044
Cl41 0.01883 -0.00771 0.00217
Cl42 -0.01193 -0.00781 -0.00030
Bi1 0.00426 -0.00080 0.00062
Bi2 0.00059 0.00279 0.00009
Bi3 0.00028 0.00102 0.00013
Bi4 -0.00301 -0.00023 -0.00174

Cl21 moved by 0.00010 0.00062 0.01499; energy -100600.697095
Al1 -0.00005 0.00346 -0.00218
Al2 -0.00072 0.00444 -0.00021
Al3 -0.00127 0.00014 0.00228
Al4 0.00082 -0.00902 0.01126
Al5 -0.00067 0.00004 -0.00068
Al6 0.00287 -0.00231 0.00842
Al7 -0.00119 0.00093 -0.00013
Al8 -0.00058 0.00012 -0.00025
Al9 -0.00072 0.00173 0.00014
Al10 -0.00151 0.00038 0.00030
Cl1 0.00005 -0.00059 -0.00003
Cl2 0.00024 -0.00083 0.00083
Cl3 -0.00070 -0.00032 0.00021
Cl4 -0.00026 -0.00033 0.00055
Cl5 -0.00048 0.00021 -0.00028
Cl6 0.00082 -0.00058 0.00130
Cl7 0.00015 -0.00064 -0.00025
Cl8 -0.00227 -0.00262 0.00003
Cl9 -0.00023 0.00007 -0.00016
Cl10 0.00017 -0.00019 -0.00055
Cl11 0.00049 0.00009 -0.00007
Cl12 0.00052 -0.00019 -0.00031
Cl13 -0.00002 -0.00009 -0.00013
Cl14 0.00024 0.00014 -0.00047
Cl15 0.00105 -0.00234 0.00045
Cl16 0.00023 -0.00038 0.00104
Cl17 0.00011 -0.00091 -0.00007
Cl18 0.00056 -0.00055 -0.00060
Cl19 0.00035 -0.00092 -0.00030
Cl20 0.00167 0.00125 0.00201
Cl21 -0.00315 0.01158 -0.05035
Cl22 -0.00024 0.00000 -0.00098
Cl23 -0.00054 -0.00138 0.00050
Cl24 0.00045 -0.00131 0.00258
Cl25 0.00023 -0.00024 0.00015
Cl26 -0.00050 -0.01154 0.00999
Cl27 0.00013 -0.00022 0.00002
Cl28 0.00067 0.00046 0.00095
Cl29 -0.00067 0.00147 0.00141
Cl30 0.01324 0.00376 0.00787
Cl31 -0.00980 -0.00028 0.00866
Cl32 0.00034 -0.00036 0.00066
Cl33 0.00044 0.00009 -0.00016
Cl34 0.00144 0.00887 0.00358
Cl35 0.00018 -0.00059 -0.00003
Cl36 0.00101 0.00059 0.00037
Cl37 0.00022 -0.00037 0.00005
Cl38 0.00033 -0.00025 -0.00064
Cl39 -0.00061 -0.00104 0.00028
Cl40 0.00058 -0.00030 0.00018
Cl41 0.00397 -0.00253 -0.00372
Cl42 -0.00180 -0.00106 -0.00177
Bi1 -0.00326 -0.00004 0.00156
Bi2 0.00028 0.00185 -0.00029
Bi3 0.00009 0.00236 -0.00166
Bi4 -0.00272 0.00029 -0.00133

Cl21 moved by -0.00010 -0.00062 -0.01499; energy -100600.697092
Al1 0.00025 -0.00167 0.00054
Al2 -0.00032 -0.00327 -0.00014
Al3 -0.00021 0.00070 0.00113
Al4 -0.00026 0.00814 -0.01093
Al5 0.00060 -0.00040 0.00149
Al6 -0.00408 0.00081 -0.00788
Al7 -0.00085 0.00066 -0.00099
Al8 -0.00016 -0.00011 0.00161
Al9 -0.00111 0.00055 0.00029
Al10 0.00218 -0.00066 -0.00148
Cl1 -0.00029 -0.00029 -0.00052
Cl2 0.00028 -0.00045 0.00010
Cl3 -0.00036 -0.00019 -0.00009
Cl4 -0.00017 -0.00031 0.00065
Cl5 -0.00056 0.00029 -0.00066
Cl6 -0.00003 0.00034 -0.00120
Cl7 0.00006 0.00058 0.00129
Cl8 0.00246 0.00272 -0.00005
Cl9 -0.00041 -0.00031 0.00007
Cl10 -0.00002 -0.00086 -0.00036
Cl11 -0.00018 0.00007 0.00014
Cl12 0.00072 -0.00004 -0.00013
Cl13 -0.00021 0.00023 -0.00093
Cl14 0.00009 0.00031 -0.00100
Cl15 0.00083 -0.00225 0.00033
Cl16 -0.00031 -0.00004 -0.00008
Cl17 0.00036 -0.00058 -0.00007
Cl18 0.00041 -0.00041 -0.00052
Cl19 0.00003 -0.00055 0.00014
Cl20 -0.00259 0.00027 -0.00135
Cl21 0.00387 -0.01097 0.05060
Cl22 0.00046 0.00010 0.00070
Cl23 0.00047 -0.00024 -0.00005
Cl24 -0.00018 0.00173 -0.00264
Cl25 0.00032 -0.00014 -0.00065
Cl26 0.00077 0.01117 -0.01024
Cl27 -0.00017 -0.00014 -0.00025
Cl28 0.00059 0.00028 0.00016
Cl29 0.00203 -0.00181 -0.00178
Cl30 -0.01266 -0.00308 -0.00727
Cl31 0.01059 -0.00009 -0.00956
Cl32 0.00013 0.00002 -0.00038
Cl33 0.00051 0.00025 0.00013
Cl34 -0.00249 -0.00887 -0.00349
Cl35 0.00014 -0.00052 -0.00010
Cl36 0.00106 0.00050 -0.00061
Cl37 0.00034 0.00004 -0.00046
Cl38 0.00018 -0.00010 -0.00008
Cl39 0.00040 0.00037 0.00000
Cl40 -0.00037 0.00020 -0.00036
Cl41 -0.00382 0.00352 0.00353
Cl42 0.00080 0.00173 0.00123
Bi1 0.00292 -0.00013 -0.00042
Bi2 -0.00040 0.00070 0.00097
Bi3 0.00008 0.00229 0.00006
Bi4 -0.00169 -0.00009 0.00153

Cl22 moved by 0.01500 0.00001 0.00000; energy -100600.696757
Al1 0.00127 0.00327 -0.00577
Al2 -0.00065 0.00024 0.00098
Al3 -0.00320 -0.00141 0.00184
Al4 -0.00645 -0.00070 0.00054
Al5 0.00048 0.00014 0.00020
Al6 0.04262 -0.00341 -0.00218
Al7 -0.00097 0.00047 0.00004
Al8 0.00005 0.00306 -0.00114
Al9 -0.00168 0.00159 0.00026
Al10 -0.00088 0.00100 -0.00001
Cl1 0.00006 -0.00072 -0.00004
Cl2 0.00035 -0.00081 0.00062
Cl3 -0.00118 -0.00070 0.00078
Cl4 -0.00043 -0.00043 0.00035
Cl5 -0.00086 -0.00009 -0.00016
Cl6 0.00028 -0.00015 -0.00007
Cl7 0.00132 0.00089 -0.00032
Cl8 0.00856 -0.01056 0.00526
Cl9 0.00073 0.00221 -0.00068
Cl10 0.00081 -0.00043 -0.00053
Cl11 0.00058 -0.00002 -0.00003
Cl12 0.00024 -0.00002 -0.00021
Cl13 -0.00017 0.00013 -0.00029
Cl14 -0.00059 -0.00187 0.00783
Cl15 0.00141 -0.00214 0.00046
Cl16 0.00002 -0.00049 0.00148
Cl17 0.00030 -0.00083 -0.00016
Cl18 0.00119 -0.00024 -0.00036
Cl19 0.00032 -0.00019 -0.00055
Cl20 0.00157 -0.00006 -0.00179
Cl21 0.00210 0.00057 -0.00031
Cl22 -0.09410 0.00772 0.00906
Cl23 -0.00146 -0.00079 0.00032
Cl24 0.00096 -0.00002 0.00106
Cl25 0.00049 -0.00039 -0.00015
Cl26 0.00058 0.00011 -0.00100
Cl27 -0.00074 -0.00061 0.00017
Cl28 0.00114 0.00014 0.00092
Cl29 0.00075 0.00090 0.00120
Cl30 0.00609 -0.00579 -0.01588
Cl31 0.00841 -0.00018 0.01203
Cl32 0.00013 -0.00024 0.00047
Cl33 0.00036 -0.00112 -0.00049
Cl34 0.00089 0.00012 0.00030
Cl35 0.00070 -0.00040 -0.00008
Cl36 0.00124 0.00005 0.00097
Cl37 0.00013 -0.00060 0.00092
Cl38 0.00056 0.00019 -0.00060
Cl39 0.00027 -0.00028 0.00002
Cl40 -0.00020 -0.00011 -0.00036
Cl41 0.01565 0.01088 -0.00240
Cl42 0.00230 -0.00038 -0.00054
Bi1 0.01161 -0.00134 -0.00968
Bi2 0.00086 0.00137 -0.00031
Bi3 -0.00083 0.00236 -0.00099
Bi4 -0.00302 0.00011 -0.00097

Cl22 moved by -0.01500 -0.00001 0.00000; energy -100600.696723
Al1 -0.00109 -0.00148 0.00416
Al2 -0.00038 0.00092 -0.00136
Al3 0.00175 0.00225 0.00157
Al4 0.00714 -0.00030 -0.00003
Al5 -0.00055 -0.00050 0.00061
Al6 -0.04905 0.00216 0.00272
Al7 -0.00106 0.00113 -0.00115
Al8 -0.00079 -0.00312 0.00251
Al9 -0.00015 0.00068 0.00016
Al10 0.00158 -0.00127 -0.00115
Cl1 -0.00031 -0.00017 -0.00052
Cl2 0.00016 -0.00047 0.00030
Cl3 0.00012 0.00019 -0.00066
Cl4 0.00000 -0.00022 0.00085
Cl5 -0.00018 0.00060 -0.00078
Cl6 0.00051 -0.00008 0.00016
Cl7 -0.00112 -0.00097 0.00139
Cl8 -0.00850 0.01089 -0.00537
Cl9 -0.00140 -0.00248 0.00063
Cl10 -0.00065 -0.00062 -0.00038
Cl11 -0.00027 0.00016 0.00010
Cl12 0.00100 -0.00022 -0.00023
Cl13 -0.00006 0.00000 -0.00078
Cl14 0.00096 0.00237 -0.00946
Cl15 0.00046 -0.00244 0.00032
Cl16 -0.00011 0.00007 -0.00053
Cl17 0.00017 -0.00066 0.00003
Cl18 -0.00022 -0.00072 -0.00075
Cl19 0.00006 -0.00129 0.00039
Cl20 -0.00237 0.00158 0.00239
Cl21 -0.00166 0.00012 0.00043
Cl22 0.10034 -0.00781 -0.00904
Cl23 0.00140 -0.00084 0.00015
Cl24 -0.00069 0.00037 -0.00103
Cl25 0.00006 0.00001 -0.00034
Cl26 -0.00030 -0.00020 0.00049
Cl27 0.00071 0.00026 -0.00039
Cl28 0.00011 0.00061 0.00018
Cl29 0.00071 -0.00123 -0.00152
Cl30 -0.00593 0.00650 0.01666
Cl31 -0.00800 -0.00020 -0.01301
Cl32 0.00034 -0.00011 -0.00019
Cl33 0.00058 0.00148 0.00047
Cl34 -0.00194 0.00001 -0.00019
Cl35 -0.00039 -0.00071 -0.00005
Cl36 0.00081 0.00105 -0.00123
Cl37 0.00042 0.00029 -0.00134
Cl38 -0.00005 -0.00054 -0.00011
Cl39 -0.00047 -0.00038 0.00026
Cl40 0.00041 0.00001 0.00019
Cl41 -0.01561 -0.01033 0.00234
Cl42 -0.00327 0.00101 0.00001
Bi1 -0.01189 0.00106 0.01058
Bi2 -0.00098 0.00119 0.00102
Bi3 0.00104 0.00229 -0.00057
Bi4 -0.00140 0.00009 0.00116

Cl22 moved by 0.00364 0.01455 0.00000; energy -100600.697163
Al1 -0.00028 0.00363 -0.00063
Al2 -0.00063 0.00000 0.00101
Al3 -0.00232 -0.00074 0.00239
Al4 -0.00487 0.00034 0.00074
Al5 0.00012 0.00013 0.00030
Al6 0.00221 0.00851 0.00134
Al7 -0.00110 -0.00030 -0.00002
Al8 -0.00049 0.00406 0.00039
Al9 -0.00127 0.00089 0.00023
Al10 0.00007 -0.00014 -0.00066
Cl1 -0.00002 -0.00061 0.00021
Cl2 0.00030 -0.00063 0.00059
Cl3 -0.00039 -0.00020 0.00002
Cl4 -0.00014 -0.00005 0.00081
Cl5 -0.00054 0.00025 -0.00053
Cl6 0.00030 -0.00011 -0.00006
Cl7 0.00104 0.00124 -0.00051
Cl8 -0.00702 0.00452 -0.00330
Cl9 0.00081 0.00144 0.00063
Cl10 0.00030 -0.00041 -0.00055
Cl11 0.00014 0.00037 -0.00008
Cl12 0.00064 0.00003 -0.00003
Cl13 -0.00009 0.00021 -0.00030
Cl14 -0.00092 -0.00196 0.00813
Cl15 0.00112 -0.00238 0.00053
Cl16 0.00002 -0.00038 0.00123
Cl17 0.00024 -0.00051 -0.00024
Cl18 0.00091 -0.00032 -0.00047
Cl19 0.00028 -0.00046 -0.00050
Cl20 -0.00029 0.00062 0.00068
Cl21 0.00092 -0.00063 -0.00004
Cl22 -0.01575 -0.03801 -0.02285
Cl23 -0.00018 0.00025 -0.00245
Cl24 0.00027 -0.00011 0.00011
Cl25 0.00032 -0.00017 -0.00011
Cl26 0.00055 -0.00003 -0.00115
Cl27 -0.00033 -0.00077 0.00002
Cl28 0.00101 0.00012 0.00090
Cl29 0.00188 0.00031 -0.00079
Cl30 -0.00139 -0.00249 -0.00115
Cl31 0.00476 -0.00233 0.00557
Cl32 0.00023 -0.00027 0.00044
Cl33 -0.00068 0.00493 0.00245
Cl34 0.00043 0.00020 0.00058
Cl35 0.00034 -0.00065 0.00000
Cl36 0.00137 0.00002 0.00092
Cl37 0.00008 -0.00306 -0.00281
Cl38 0.00040 0.00011 -0.00069
Cl39 0.00012 -0.00011 0.00001
Cl40 -0.00009 -0.00009 -0.00032
Cl41 0.01759 0.00910 -0.00246
Cl42 -0.00047 0.00044 -0.00044
Bi1 0.00405 0.01197 0.01609
Bi2 -0.00033 0.00133 -0.00053
Bi3 -0.00078 0.00266 -0.00222
Bi4 -0.00246 0.00022 -0.00044

Cl22 moved by -0.00364 -0.01455 0.00000; energy -100600.697159
Al1 0.00046 -0.00184 -0.00104
Al2 -0.00040 0.00115 -0.00139
Al3 0.00083 0.00160 0.00103
Al4 0.00557 -0.00135 -0.00023
Al5 -0.00019 -0.00049 0.00051
Al6 -0.00302 -0.01007 -0.00082
Al7 -0.00093 0.00193 -0.00110
Al8 -0.00024 -0.00407 0.00096
Al9 -0.00056 0.00139 0.00020
Al10 0.00062 -0.00013 -0.00052
Cl1 -0.00023 -0.00028 -0.00077
Cl2 0.00022 -0.00066 0.00033
Cl3 -0.00068 -0.00031 0.00011
Cl4 -0.00030 -0.00060 0.00039
Cl5 -0.00051 0.00026 -0.00041
Cl6 0.00048 -0.00012 0.00015
Cl7 -0.00085 -0.00132 0.00157
Cl8 0.00711 -0.00440 0.00325
Cl9 -0.00143 -0.00164 -0.00064
Cl10 -0.00014 -0.00065 -0.00037
Cl11 0.00017 -0.00023 0.00015
Cl12 0.00059 -0.00027 -0.00041
Cl13 -0.00014 -0.00008 -0.00076
Cl14 0.00125 0.00243 -0.00960
Cl15 0.00076 -0.00221 0.00024
Cl16 -0.00010 -0.00004 -0.00027
Cl17 0.00022 -0.00098 0.00010
Cl18 0.00006 -0.00064 -0.00064
Cl19 0.00011 -0.00103 0.00034
Cl20 -0.00058 0.00092 0.00000
Cl21 -0.00047 0.00133 0.00016
Cl22 0.01625 0.03858 0.02260
Cl23 0.00011 -0.00187 0.00284
Cl24 0.00000 0.00047 -0.00008
Cl25 0.00023 -0.00022 -0.00038
Cl26 -0.00027 -0.00006 0.00065
Cl27 0.00030 0.00042 -0.00025
Cl28 0.00025 0.00063 0.00022
Cl29 -0.00045 -0.00067 0.00040
Cl30 0.00178 0.00306 0.00155
Cl31 -0.00422 0.00202 -0.00630
Cl32 0.00024 -0.00008 -0.00016
Cl33 0.00168 -0.00476 -0.00260
Cl34 -0.00149 -0.00008 -0.00047
Cl35 -0.00002 -0.00046 -0.00013
Cl36 0.00069 0.00108 -0.00117
Cl37 0.00048 0.00272 0.00244
Cl38 0.00012 -0.00046 -0.00003
Cl39 -0.00032 -0.00055 0.00027
Cl40 0.00030 -0.00001 0.00015
Cl41 -0.01771 -0.00847 0.00241
Cl42 -0.00056 0.00023 -0.00009
Bi1 -0.00431 -0.01230 -0.01484
Bi2 0.00022 0.00124 0.00121
Bi3 0.00097 0.00199 0.00063
Bi4 -0.00196 -0.00002 0.00063

Cl22 moved by 0.00010 0.00062 0.01499; energy -100600.696645
Al1 -0.00079 0.00516 -0.00515
Al2 -0.00046 -0.00009 0.00088
Al3 -0.00298 -0.00118 0.00351
Al4 -0.00102 -0.00073 0.00157
Al5 0.00056 0.00091 -0.00095
Al6 -0.01938 0.00212 0.01399
Al7 -0.00145 -0.00113 0.00096
Al8 -0.00044 0.00752 -0.00248
Al9 -0.00100 0.00094 0.00012
Al10 0.00150 -0.00028 -0.00116
Cl1 -0.00009 -0.00073 0.00064
Cl2 0.00028 -0.00078 0.00098
Cl3 -0.00062 -0.00059 0.00047
Cl4 -0.00030 0.00015 0.00090
Cl5 -0.00084 -0.00039 0.00008
Cl6 0.00025 -0.00014 0.00019
Cl7 0.00035 0.00058 -0.00037
Cl8 0.00440 -0.00514 0.00023
Cl9 0.00175 0.00421 -0.00345
Cl10 0.00016 -0.00041 -0.00078
Cl11 -0.00006 0.00044 -0.00010
Cl12 0.00061 0.00008 -0.00025
Cl13 -0.00008 0.00010 0.00037
Cl14 -0.00215 -0.00490 0.01797
Cl15 0.00133 -0.00228 0.00074
Cl16 0.00031 -0.00042 0.00227
Cl17 0.00006 -0.00042 -0.00022
Cl18 0.00106 -0.00027 -0.00059
Cl19 0.00046 -0.00054 -0.00108
Cl20 -0.00189 0.00114 0.00295
Cl21 0.00085 0.00014 -0.00078
Cl22 0.00875 -0.02814 -0.10925
Cl23 -0.00070 -0.00566 0.00565
Cl24 0.00102 -0.00024 0.00150
Cl25 0.00017 -0.00003 0.00077
Cl26 0.00034 -0.00007 -0.00122
Cl27 -0.00093 -0.00153 0.00044
Cl28 0.00199 0.00013 0.00217
Cl29 0.00399 0.00019 -0.00290
Cl30 -0.00942 0.00292 0.00461
Cl31 0.01288 -0.00091 0.01363
Cl32 0.00041 -0.00112 0.00150
Cl33 -0.00063 0.00458 0.00107
Cl34 -0.00028 0.00011 0.00001
Cl35 0.00064 -0.00062 0.00017
Cl36 0.00187 -0.00049 0.00251
Cl37 0.00030 -0.00219 0.00208
Cl38 0.00066 0.00053 -0.00138
Cl39 0.00000 -0.00012 0.00008
Cl40 -0.00020 -0.00018 -0.00026
Cl41 0.00160 0.00075 -0.00195
Cl42 -0.00069 0.00005 -0.00051
Bi1 0.00256 0.02239 0.05964
Bi2 0.00031 0.00388 -0.00206
Bi3 -0.00206 0.00235 -0.00498
Bi4 -0.00298 0.00037 -0.00278

Cl22 moved by -0.00010 -0.00062 -0.01499; energy -100600.696667
Al1 0.00098 -0.00337 0.00342
Al2 -0.00057 0.00123 -0.00121
Al3 0.00148 0.00203 -0.00008
Al4 0.00160 -0.00026 -0.00105
Al5 -0.00063 -0.00126 0.00177
Al6 0.01840 -0.00369 -0.01360
Al7 -0.00059 0.00275 -0.00209
Al8 -0.00029 -0.00741 0.00383
Al9 -0.00083 0.00134 0.00033
Al10 -0.00083 0.00000 -0.00004
Cl1 -0.00015 -0.00016 -0.00118
Cl2 0.00023 -0.00051 -0.00007
Cl3 -0.00046 0.00008 -0.00033
Cl4 -0.00013 -0.00080 0.00030
Cl5 -0.00020 0.00088 -0.00102
Cl6 0.00053 -0.00010 -0.00011
Cl7 -0.00013 -0.00063 0.00141
Cl8 -0.00412 0.00515 -0.00016
Cl9 -0.00237 -0.00439 0.00330
Cl10 -0.00001 -0.00065 -0.00014
Cl11 0.00038 -0.00029 0.00017
Cl12 0.00062 -0.00031 -0.00018
Cl13 -0.00016 0.00004 -0.00142
Cl14 0.00242 0.00526 -0.01908
Cl15 0.00056 -0.00231 0.00004
Cl16 -0.00040 0.00000 -0.00129
Cl17 0.00040 -0.00106 0.00007
Cl18 -0.00008 -0.00069 -0.00054
Cl19 -0.00008 -0.00094 0.00092
Cl20 0.00108 0.00039 -0.00226
Cl21 -0.00038 0.00054 0.00090
Cl22 -0.00880 0.02659 0.10549
Cl23 0.00064 0.00420 -0.00537
Cl24 -0.00075 0.00060 -0.00145
Cl25 0.00038 -0.00035 -0.00127
Cl26 -0.00005 -0.00002 0.00068
Cl27 0.00088 0.00116 -0.00066
Cl28 -0.00072 0.00060 -0.00105
Cl29 -0.00251 -0.00056 0.00245
Cl30 0.00955 -0.00225 -0.00407
Cl31 -0.01265 0.00053 -0.01458
Cl32 0.00005 0.00078 -0.00122
Cl33 0.00159 -0.00433 -0.00111
Cl34 -0.00075 0.00002 0.00011
Cl35 -0.00032 -0.00049 -0.00030
Cl36 0.00021 0.00158 -0.00272
Cl37 0.00026 0.00183 -0.00241
Cl38 -0.00015 -0.00088 0.00066
Cl39 -0.00020 -0.00053 0.00019
Cl40 0.00040 0.00008 0.00008
Cl41 -0.00110 0.00020 0.00179
Cl42 -0.00033 0.00062 -0.00002
Bi1 -0.00230 -0.02100 -0.05487
Bi2 -0.00042 -0.00135 0.00272
Bi3 0.00221 0.00230 0.00334
Bi4 -0.00144 -0.00018 0.00296

Cl23 moved by 0.01500 0.00001 0.00000; energy -100600.696743
Al1 0.04354 -0.00304 -0.00112
Al2 -0.00025 0.00069 0.00059
Al3 -0.00099 0.00064 0.00039
Al4 -0.00031 -0.00133 0.00070
Al5 -0.00002 -0.00042 0.00384
Al6 0.00051 -0.00397 0.00467
Al7 -0.00312 -0.00039 -0.00155
Al8 -0.00057 -0.00072 0.00131
Al9 -0.00106 0.00164 0.00009
Al10 -0.00032 0.00125 -0.00120
Cl1 0.00017 -0.00112 -0.00008
Cl2 0.00025 -0.00094 0.00069
Cl3 0.00504 -0.01639 0.00432
Cl4 -0.00048 -0.00037 0.00061
Cl5 -0.00021 0.00051 -0.00083
Cl6 -0.00004 -0.00012 -0.00057
Cl7 0.00016 0.00000 0.00039
Cl8 0.00921 -0.00013 -0.01118
Cl9 -0.00057 -0.00030 0.00011
Cl10 0.00052 -0.00062 -0.00035
Cl11 0.00073 0.00015 0.00016
Cl12 0.00116 0.00104 0.00152
Cl13 -0.00045 -0.00050 -0.00269
Cl14 0.00015 0.00047 -0.00097
Cl15 0.00872 -0.00289 -0.00339
Cl16 0.01688 0.00135 0.01583
Cl17 0.00012 -0.00097 -0.00008
Cl18 0.00077 -0.00060 -0.00062
Cl19 0.00081 -0.00031 0.00128
Cl20 0.00112 -0.00189 0.00096
Cl21 0.00093 0.00108 -0.00048
Cl22 -0.00131 0.00026 -0.00082
Cl23 -0.09570 0.00813 -0.00218
Cl24 0.00208 -0.00011 0.00081
Cl25 0.00053 -0.00038 0.00023
Cl26 0.00019 0.00012 -0.00060
Cl27 0.00019 0.00045 -0.00082
Cl28 0.00060 0.00033 0.00025
Cl29 0.00054 -0.00043 -0.00004
Cl30 -0.00048 0.00066 -0.00071
Cl31 0.00999 0.01146 -0.00575
Cl32 -0.00225 0.00719 -0.00447
Cl33 0.00085 0.00027 0.00011
Cl34 0.00018 -0.00003 0.00015
Cl35 0.00101 0.00005 -0.00018
Cl36 0.00123 0.00048 -0.00041
Cl37 0.00030 0.00002 -0.00053
Cl38 0.00045 -0.00005 0.00001
Cl39 -0.00011 -0.00045 0.00010
Cl40 -0.00011 0.00003 -0.00053
Cl41 0.00021 0.00107 -0.00070
Cl42 -0.00017 0.00036 -0.00003
Bi1 0.00089 0.00003 0.00123
Bi2 0.01206 -0.00678 0.00374
Bi3 -0.00189 0.00508 0.00049
Bi4 -0.01171 0.00043 -0.00168

Cl23 moved by -0.01500 -0.00001 0.00000; energy -100600.696713
Al1 -0.04906 0.00513 -0.00049
Al2 -0.00078 0.00045 -0.00097
Al3 -0.00048 0.00021 0.00302
Al4 0.00098 0.00035 -0.00019
Al5 -0.00004 0.00007 -0.00309
Al6 -0.00137 0.00240 -0.00409
Al7 0.00110 0.00199 0.00044
Al8 -0.00016 0.00074 0.00004
Al9 -0.00077 0.00062 0.00035
Al10 0.00101 -0.00151 0.00001
Cl1 -0.00041 0.00022 -0.00048
Cl2 0.00026 -0.00034 0.00023
Cl3 -0.00625 0.01615 -0.00424
Cl4 0.00000 -0.00023 0.00055
Cl5 -0.00084 -0.00001 -0.00011
Cl6 0.00083 -0.00011 0.00067
Cl7 0.00004 -0.00007 0.00066
Cl8 -0.00917 0.00028 0.01137
Cl9 -0.00007 0.00007 -0.00020
Cl10 -0.00037 -0.00043 -0.00056
Cl11 -0.00042 0.00000 -0.00009
Cl12 0.00005 -0.00129 -0.00199
Cl13 0.00023 0.00065 0.00167
Cl14 0.00018 -0.00003 -0.00049
Cl15 -0.00674 -0.00172 0.00406
Cl16 -0.01717 -0.00182 -0.01518
Cl17 0.00035 -0.00051 -0.00005
Cl18 0.00020 -0.00036 -0.00049
Cl19 -0.00041 -0.00116 -0.00141
Cl20 -0.00194 0.00335 -0.00025
Cl21 -0.00049 -0.00039 0.00060
Cl22 0.00155 -0.00014 0.00052
Cl23 0.10179 -0.00985 0.00266
Cl24 -0.00181 0.00047 -0.00078
Cl25 0.00002 0.00000 -0.00074
Cl26 0.00010 -0.00022 0.00009
Cl27 -0.00023 -0.00082 0.00060
Cl28 0.00066 0.00041 0.00086
Cl29 0.00090 0.00005 -0.00037
Cl30 0.00083 -0.00004 0.00121
Cl31 -0.00962 -0.01205 0.00510
Cl32 0.00277 -0.00763 0.00482
Cl33 0.00009 0.00006 -0.00014
Cl34 -0.00122 0.00015 -0.00003
Cl35 -0.00069 -0.00117 0.00005
Cl36 0.00083 0.00062 0.00017
Cl37 0.00026 -0.00035 0.00011
Cl38 0.00005 -0.00030 -0.00073
Cl39 -0.00009 -0.00020 0.00017
Cl40 0.00032 -0.00013 0.00036
Cl41 0.00010 -0.00023 0.00058
Cl42 -0.00087 0.00031 -0.00050
Bi1 -0.00124 -0.00022 -0.00010
Bi2 -0.01213 0.00922 -0.00298
Bi3 0.00208 -0.00040 -0.00208
Bi4 0.00728 -0.00024 0.00185

Cl23 moved by 0.00364 0.01455 0.00000; energy -100600.696827
Al1 -0.00625 0.01414 -0.00253
Al2 0.00000 0.00065 0.00138
Al3 -0.00074 0.00125 0.00146
Al4 -0.00035 -0.00176 0.00076
Al5 -0.00082 -0.00061 0.00832
Al6 -0.00137 -0.00127 0.00587
Al7 -0.00364 0.00039 -0.00299
Al8 -0.00173 -0.00173 0.00005
Al9 -0.00074 0.00191 0.00026
Al10 -0.00017 -0.00172 -0.00080
Cl1 -0.00024 0.00039 -0.00025
Cl2 0.00020 -0.00125 0.00060
Cl3 -0.00909 0.00345 -0.00142
Cl4 0.00400 -0.00156 0.00334
Cl5 0.00070 0.00140 -0.00105
Cl6 -0.00039 -0.00022 -0.00141
Cl7 0.00014 0.00019 0.00031
Cl8 0.00175 -0.00216 -0.00257
Cl9 -0.00058 -0.00060 0.00004
Cl10 0.00020 -0.00073 -0.00057
Cl11 0.00050 0.00051 0.00035
Cl12 0.00280 0.00224 0.00385
Cl13 -0.00136 -0.00178 -0.00568
Cl14 0.00037 0.00058 -0.00138
Cl15 0.00278 -0.00231 -0.00022
Cl16 0.00894 -0.00168 0.00820
Cl17 -0.00013 -0.00108 -0.00019
Cl18 0.00061 -0.00066 -0.00068
Cl19 0.00063 -0.00140 0.00071
Cl20 -0.00156 0.00263 0.00024
Cl21 0.00098 0.00089 -0.00065
Cl22 -0.00020 0.00115 -0.00510
Cl23 -0.01512 -0.08405 0.02389
Cl24 0.00100 -0.00073 0.00040
Cl25 0.00035 -0.00051 0.00024
Cl26 0.00016 0.00033 -0.00086
Cl27 0.00102 0.00121 -0.00140
Cl28 0.00065 0.00071 0.00095
Cl29 0.00050 -0.00052 -0.00012
Cl30 0.00010 0.00028 -0.00040
Cl31 0.01497 0.01260 -0.00776
Cl32 -0.00500 0.01504 -0.00982
Cl33 0.00114 0.00088 0.00006
Cl34 -0.00034 0.00046 0.00026
Cl35 -0.00003 0.00005 -0.00004
Cl36 0.00122 0.00198 0.00194
Cl37 0.00049 0.00020 -0.00089
Cl38 0.00055 -0.00043 0.00015
Cl39 -0.00032 -0.00044 0.00000
Cl40 -0.00008 0.00009 -0.00088
Cl41 0.00059 0.00144 -0.00087
Cl42 -0.00047 0.00058 -0.00023
Bi1 0.00061 0.00079 0.00316
Bi2 0.00724 0.04005 -0.01320
Bi3 0.00213 -0.00009 -0.00227
Bi4 -0.00662 0.00086 -0.00059

Cl23 moved by -0.00364 -0.01455 0.00000; energy -100600.696863
Al1 0.00612 -0.01236 0.00085
Al2 -0.00102 0.00050 -0.00172
Al3 -0.00074 -0.00038 0.00197
Al4 0.00104 0.00077 -0.00025
Al5 0.00075 0.00025 -0.00740
Al6 0.00051 -0.00042 -0.00527
Al7 0.00158 0.00123 0.00184
Al8 0.00098 0.00171 0.00133
Al9 -0.00108 0.00038 0.00018
Al10 0.00085 0.00144 -0.00039
Cl1 -0.00001 -0.00128 -0.00030
Cl2 0.00031 -0.00004 0.00033
Cl3 0.00787 -0.00400 0.00153
Cl4 -0.00439 0.00089 -0.00211
Cl5 -0.00173 -0.00089 0.00010
Cl6 0.00116 -0.00001 0.00148
Cl7 0.00007 -0.00026 0.00074
Cl8 -0.00144 0.00229 0.00239
Cl9 -0.00006 0.00036 -0.00013
Cl10 -0.00005 -0.00033 -0.00035
Cl11 -0.00019 -0.00036 -0.00028
Cl12 -0.00153 -0.00238 -0.00423
Cl13 0.00110 0.00188 0.00454
Cl14 -0.00004 -0.00012 -0.00008
Cl15 -0.00089 -0.00228 0.00099
Cl16 -0.00890 0.00132 -0.00715
Cl17 0.00059 -0.00041 0.00005
Cl18 0.00036 -0.00030 -0.00044
Cl19 -0.00024 -0.00010 -0.00087
Cl20 0.00072 -0.00109 0.00046
Cl21 -0.00054 -0.00018 0.00076
Cl22 0.00044 -0.00105 0.00489
Cl23 0.01524 0.07985 -0.02225
Cl24 -0.00071 0.00109 -0.00036
Cl25 0.00020 0.00012 -0.00073
Cl26 0.00012 -0.00042 0.00034
Cl27 -0.00105 -0.00155 0.00116
Cl28 0.00061 0.00004 0.00017
Cl29 0.00094 0.00015 -0.00030
Cl30 0.00024 0.00034 0.00088
Cl31 -0.01483 -0.01321 0.00716
Cl32 0.00535 -0.01506 0.00993
Cl33 -0.00019 -0.00054 -0.00009
Cl34 -0.00072 -0.00033 -0.00015
Cl35 0.00036 -0.00115 -0.00009
Cl36 0.00085 -0.00092 -0.00223
Cl37 0.00007 -0.00051 0.00046
Cl38 -0.00003 0.00007 -0.00087
Cl39 0.00011 -0.00022 0.00027
Cl40 0.00029 -0.00018 0.00070
Cl41 -0.00028 -0.00059 0.00075
Cl42 -0.00056 0.00010 -0.00030
Bi1 -0.00096 -0.00100 -0.00201
Bi2 -0.00682 -0.03490 0.01271
Bi3 -0.00197 0.00471 0.00065
Bi4 0.00213 -0.00066 0.00075

Cl23 moved by 0.00010 0.00062 0.01499; energy -100600.697178
Al1 0.00843 -0.00043 0.00878
Al2 -0.00058 0.00066 -0.00113
Al3 -0.00078 0.00012 0.00124
Al4 0.00066 0.00011 -0.00004
Al5 0.00009 -0.00069 -0.00229
Al6 -0.00021 0.00222 -0.00151
Al7 -0.00086 0.00080 0.00038
Al8 0.00017 0.00042 0.00000
Al9 -0.00103 0.00120 -0.00092
Al10 0.00042 0.00012 -0.00007
Cl1 -0.00014 -0.00033 -0.00070
Cl2 0.00018 -0.00093 0.00097
Cl3 0.00018 -0.00022 -0.00233
Cl4 -0.00196 0.00017 -0.00053
Cl5 -0.00086 0.00008 -0.00015
Cl6 0.00061 -0.00004 0.00064
Cl7 0.00007 -0.00009 0.00074
Cl8 -0.01053 0.00018 0.00903
Cl9 -0.00013 -0.00008 -0.00008
Cl10 0.00001 -0.00042 -0.00001
Cl11 0.00007 0.00002 -0.00016
Cl12 0.00058 0.00138 -0.00316
Cl13 -0.00016 0.00065 -0.00129
Cl14 0.00006 0.00006 -0.00002
Cl15 -0.00044 -0.00160 0.00194
Cl16 0.01435 0.00122 0.00949
Cl17 0.00023 -0.00074 0.00010
Cl18 0.00053 -0.00039 -0.00017
Cl19 0.00052 -0.00032 0.00012
Cl20 -0.00013 0.00023 -0.00004
Cl21 -0.00017 -0.00029 0.00033
Cl22 0.00018 -0.00270 0.00536
Cl23 -0.00270 0.02009 -0.03981
Cl24 -0.00041 0.00033 -0.00118
Cl25 0.00033 -0.00036 0.00008
Cl26 0.00011 -0.00018 0.00013
Cl27 -0.00035 -0.00052 0.00038
Cl28 0.00064 0.00028 0.00049
Cl29 0.00089 -0.00012 -0.00018
Cl30 0.00047 0.00019 0.00099
Cl31 -0.00321 -0.00380 -0.00063
Cl32 0.00207 -0.00516 0.00380
Cl33 0.00051 0.00008 -0.00011
Cl34 -0.00066 -0.00013 -0.00014
Cl35 0.00058 -0.00046 -0.00017
Cl36 0.00113 0.00117 0.00041
Cl37 0.00020 -0.00039 0.00041
Cl38 0.00010 -0.00007 -0.00045
Cl39 -0.00008 -0.00034 0.00035
Cl40 0.00017 0.00002 0.00027
Cl41 -0.00002 0.00015 0.00011
Cl42 -0.00059 0.00027 -0.00030
Bi1 -0.00091 -0.00034 -0.00174
Bi2 -0.00211 -0.01377 0.01146
Bi3 -0.00042 0.00182 0.00055
Bi4 -0.00511 0.00086 0.00079

Cl23 moved by -0.00010 -0.00062 -0.01499; energy -100600.697175
Al1 -0.00799 0.00217 -0.01031
Al2 -0.00045 0.00049 0.00076
Al3 -0.00070 0.00074 0.00216
Al4 0.00002 -0.00110 0.00055
Al5 -0.00016 0.00033 0.00307
Al6 -0.00064 -0.00381 0.00212
Al7 -0.00119 0.00081 -0.00150
Al8 -0.00090 -0.00041 0.00135
Al9 -0.00080 0.00108 0.00135
Al10 0.00025 -0.00038 -0.00112
Cl1 -0.00010 -0.00056 0.00015
Cl2 0.00033 -0.00035 -0.00005
Cl3 -0.00120 -0.00039 0.00249
Cl4 0.00152 -0.00081 0.00171
Cl5 -0.00019 0.00042 -0.00079
Cl6 0.00018 -0.00019 -0.00055
Cl7 0.00013 0.00002 0.00031
Cl8 0.01048 -0.00004 -0.00893
Cl9 -0.00051 -0.00016 0.00000
Cl10 0.00014 -0.00064 -0.00090
Cl11 0.00024 0.00013 0.00023
Cl12 0.00067 -0.00158 0.00275
Cl13 -0.00007 -0.00050 0.00026
Cl14 0.00027 0.00039 -0.00143
Cl15 0.00239 -0.00300 -0.00122
Cl16 -0.01472 -0.00168 -0.00867
Cl17 0.00024 -0.00075 -0.00024
Cl18 0.00044 -0.00057 -0.00095
Cl19 -0.00012 -0.00116 -0.00026
Cl20 -0.00074 0.00130 0.00072
Cl21 0.00062 0.00097 -0.00022
Cl22 0.00004 0.00269 -0.00546
Cl23 0.00265 -0.02155 0.03984
Cl24 0.00070 0.00003 0.00121
Cl25 0.00022 -0.00002 -0.00057
Cl26 0.00018 0.00009 -0.00064
Cl27 0.00031 0.00016 -0.00060
Cl28 0.00061 0.00046 0.00063
Cl29 0.00056 -0.00026 -0.00023
Cl30 -0.00013 0.00043 -0.00049
Cl31 0.00378 0.00350 -0.00016
Cl32 -0.00159 0.00478 -0.00350
Cl33 0.00044 0.00026 0.00008
Cl34 -0.00038 0.00025 0.00025
Cl35 -0.00026 -0.00065 0.00004
Cl36 0.00093 -0.00010 -0.00066
Cl37 0.00036 0.00006 -0.00082
Cl38 0.00041 -0.00028 -0.00026
Cl39 -0.00012 -0.00032 -0.00007
Cl40 0.00004 -0.00012 -0.00044
Cl41 0.00033 0.00069 -0.00024
Cl42 -0.00044 0.00040 -0.00023
Bi1 0.00055 0.00014 0.00285
Bi2 0.00208 0.01642 -0.01062
Bi3 0.00062 0.00284 -0.00213
Bi4 0.00068 -0.00067 -0.00061

Cl24 moved by 0.01500 0.00001 0.00000; energy -100600.696658
Al1 0.05622 -0.00297 -0.00290
Al2 -0.00004 0.00091 -0.00061
Al3 -0.00138 0.00047 0.00206
Al4 0.00120 -0.00039 -0.00022
Al5 0.00001 -0.00057 0.00132
Al6 0.00061 0.00159 -0.00434
Al7 -0.00180 0.00191 0.00015
Al8 -0.00087 0.00052 0.00062
Al9 -0.00075 0.00393 -0.00180
Al10 0.00084 -0.00098 0.00006
Cl1 -0.00016 0.00014 -0.00066
Cl2 0.00057 -0.00265 0.00110
Cl3 0.01646 0.01244 -0.00332
Cl4 0.00629 -0.00372 0.00125
Cl5 -0.00021 0.00029 -0.00054
Cl6 0.00007 -0.00011 -0.00006
Cl7 -0.00005 -0.00008 0.00080
Cl8 0.00965 0.00004 0.01403
Cl9 0.00037 0.00000 -0.00014
Cl10 0.00026 -0.00084 0.00029
Cl11 0.00009 -0.00031 0.00011
Cl12 0.00182 -0.00011 -0.00022
Cl13 -0.00020 0.00025 -0.00104
Cl14 0.00039 -0.00004 -0.00072
Cl15 0.00085 -0.00193 0.00156
Cl16 0.00619 -0.00319 -0.01630
Cl17 -0.00037 -0.00116 0.00021
Cl18 0.00096 -0.00056 -0.00004
Cl19 0.00187 -0.00176 -0.00247
Cl20 0.00017 0.00233 0.00002
Cl21 -0.00080 0.00021 0.00038
Cl22 0.00094 -0.00001 0.00074
Cl23 0.00191 -0.00041 -0.00036
Cl24 -0.10934 0.00761 0.00848
Cl25 0.00012 -0.00068 0.00800
Cl26 -0.00001 -0.00002 -0.00003
Cl27 -0.00004 -0.00021 -0.00017
Cl28 0.00119 0.00046 0.00086
Cl29 0.00129 0.00008 -0.00025
Cl30 0.00036 0.00000 0.00144
Cl31 0.00866 -0.01119 0.00502
Cl32 0.00056 0.00044 -0.00071
Cl33 0.00089 0.00022 -0.00018
Cl34 -0.00106 0.00008 0.00003
Cl35 0.00100 0.00177 0.00023
Cl36 0.00202 0.00062 -0.00004
Cl37 0.00035 -0.00032 0.00001
Cl38 0.00040 -0.00053 -0.00023
Cl39 -0.00038 -0.00058 0.00041
Cl40 -0.00004 -0.00004 -0.00010
Cl41 -0.00041 0.00003 0.00057
Cl42 -0.00080 0.00031 -0.00039
Bi1 -0.00136 -0.00031 -0.00047
Bi2 -0.00887 0.00033 0.00129
Bi3 -0.00327 -0.00002 -0.00140
Bi4 0.00764 -0.00123 -0.01133

Cl24 moved by -0.01500 -0.00001 0.00000; energy -100600.696686
Al1 -0.04997 0.00434 0.00132
Al2 -0.00098 0.00025 0.00024
Al3 -0.00011 0.00039 0.00133
Al4 -0.00052 -0.00060 0.00072
Al5 -0.00008 0.00020 -0.00050
Al6 -0.00145 -0.00318 0.00491
Al7 -0.00025 -0.00029 -0.00129
Al8 0.00013 -0.00051 0.00073
Al9 -0.00108 -0.00159 0.00220
Al10 -0.00016 0.00072 -0.00125
Cl1 -0.00008 -0.00103 0.00010
Cl2 -0.00006 0.00131 -0.00017
Cl3 -0.01728 -0.01265 0.00338
Cl4 -0.00681 0.00319 -0.00007
Cl5 -0.00083 0.00022 -0.00040
Cl6 0.00071 -0.00012 0.00015
Cl7 0.00025 0.00001 0.00026
Cl8 -0.00933 0.00010 -0.01380
Cl9 -0.00101 -0.00024 0.00006
Cl10 -0.00009 -0.00022 -0.00119
Cl11 0.00023 0.00044 -0.00005
Cl12 -0.00058 -0.00013 -0.00021
Cl13 -0.00004 -0.00012 -0.00003
Cl14 -0.00006 0.00049 -0.00075
Cl15 0.00102 -0.00268 -0.00089
Cl16 -0.00609 0.00270 0.01698
Cl17 0.00083 -0.00034 -0.00035
Cl18 0.00003 -0.00040 -0.00107
Cl19 -0.00153 0.00030 0.00240
Cl20 -0.00106 -0.00084 0.00068
Cl21 0.00124 0.00049 -0.00027
Cl22 -0.00071 0.00012 -0.00102
Cl23 -0.00198 -0.00121 0.00081
Cl24 0.10316 -0.00703 -0.00882
Cl25 0.00041 0.00028 -0.00833
Cl26 0.00029 -0.00007 -0.00049
Cl27 0.00000 -0.00014 -0.00006
Cl28 0.00007 0.00028 0.00025
Cl29 0.00016 -0.00045 -0.00016
Cl30 -0.00001 0.00062 -0.00093
Cl31 -0.00801 0.01063 -0.00569
Cl32 -0.00009 -0.00078 0.00098
Cl33 0.00006 0.00012 0.00015
Cl34 0.00001 0.00005 0.00008
Cl35 -0.00065 -0.00284 -0.00037
Cl36 0.00005 0.00048 -0.00020
Cl37 0.00021 0.00000 -0.00043
Cl38 0.00011 0.00018 -0.00049
Cl39 0.00017 -0.00008 -0.00013
Cl40 0.00025 -0.00006 -0.00007
Cl41 0.00072 0.00081 -0.00069
Cl42 -0.00024 0.00036 -0.00013
Bi1 0.00100 0.00012 0.00159
Bi2 0.00875 0.00225 -0.00059
Bi3 0.00343 0.00470 -0.00018
Bi4 -0.01216 0.00145 0.01172

Cl24 moved by 0.00364 0.01455 0.00000; energy -100600.697226
Al1 0.00947 0.00861 -0.00086
Al2 -0.00029 0.00062 -0.00030
Al3 -0.00090 0.00060 0.00143
Al4 0.00010 -0.00081 0.00001
Al5 0.00000 -0.00068 0.00120
Al6 -0.00047 0.00124 0.00166
Al7 -0.00131 0.00083 -0.00130
Al8 -0.00057 -0.00014 0.00058
Al9 -0.00092 0.00180 -0.00080
Al10 0.00037 -0.00111 -0.00032
Cl1 -0.00019 -0.00017 -0.00045
Cl2 0.00041 -0.00351 0.00177
Cl3 0.01753 0.01000 -0.00295
Cl4 -0.00064 0.00140 0.00118
Cl5 -0.00034 0.00043 -0.00055
Cl6 0.00018 -0.00006 -0.00005
Cl7 0.00008 0.00003 0.00064
Cl8 0.00396 -0.00217 0.00510
Cl9 -0.00023 -0.00022 0.00002
Cl10 0.00015 -0.00060 -0.00023
Cl11 0.00004 0.00225 0.00089
Cl12 0.00118 -0.00007 0.00003
Cl13 -0.00029 0.00023 -0.00123
Cl14 0.00021 0.00021 -0.00073
Cl15 0.00119 -0.00202 0.00054
Cl16 -0.00145 -0.00245 -0.00012
Cl17 0.00002 -0.00088 0.00004
Cl18 0.00065 -0.00052 -0.00036
Cl19 0.00003 -0.00101 0.00015
Cl20 0.00018 0.00169 0.00000
Cl21 0.00026 0.00128 -0.00137
Cl22 0.00013 -0.00021 -0.00032
Cl23 0.00015 -0.00156 0.00027
Cl24 -0.01859 -0.02897 -0.00643
Cl25 0.00026 0.00001 0.00194
Cl26 0.00014 0.00007 -0.00028
Cl27 -0.00001 -0.00004 -0.00022
Cl28 0.00083 0.00041 0.00062
Cl29 0.00082 -0.00021 -0.00016
Cl30 0.00023 0.00014 0.00064
Cl31 -0.00759 0.00555 -0.00410
Cl32 0.00046 0.00029 -0.00056
Cl33 0.00053 0.00053 -0.00009
Cl34 -0.00052 0.00004 0.00019
Cl35 0.00109 0.00020 0.00296
Cl36 0.00140 0.00061 -0.00003
Cl37 0.00030 -0.00019 -0.00014
Cl38 0.00031 -0.00027 -0.00013
Cl39 -0.00021 -0.00041 0.00032
Cl40 0.00003 0.00001 -0.00016
Cl41 0.00028 0.00057 -0.00021
Cl42 -0.00050 0.00050 -0.00014
Bi1 -0.00044 0.00009 0.00044
Bi2 -0.00547 0.00185 0.00136
Bi3 -0.00141 0.00142 -0.00062
Bi4 -0.00069 0.00477 0.00124

Cl24 moved by -0.00364 -0.01455 0.00000; energy -100600.697221
Al1 -0.00939 -0.00693 -0.00072
Al2 -0.00074 0.00054 -0.00006
Al3 -0.00058 0.00026 0.00196
Al4 0.00058 -0.00018 0.00050
Al5 -0.00007 0.00031 -0.00038
Al6 -0.00038 -0.00284 -0.00106
Al7 -0.00074 0.00077 0.00017
Al8 -0.00017 0.00014 0.00078
Al9 -0.00091 0.00053 0.00122
Al10 0.00030 0.00083 -0.00086
Cl1 -0.00005 -0.00073 -0.00011
Cl2 0.00011 0.00221 -0.00086
Cl3 -0.01817 -0.01027 0.00299
Cl4 0.00019 -0.00202 0.00003
Cl5 -0.00070 0.00008 -0.00040
Cl6 0.00060 -0.00017 0.00014
Cl7 0.00012 -0.00010 0.00042
Cl8 -0.00380 0.00224 -0.00517
Cl9 -0.00042 -0.00002 -0.00011
Cl10 0.00001 -0.00046 -0.00067
Cl11 0.00026 -0.00201 -0.00077
Cl12 0.00006 -0.00017 -0.00046
Cl13 0.00005 -0.00009 0.00016
Cl14 0.00012 0.00024 -0.00073
Cl15 0.00071 -0.00258 0.00021
Cl16 0.00132 0.00205 0.00117
Cl17 0.00044 -0.00062 -0.00017
Cl18 0.00033 -0.00045 -0.00076
Cl19 0.00036 -0.00048 -0.00031
Cl20 -0.00108 -0.00019 0.00070
Cl21 0.00019 -0.00061 0.00152
Cl22 0.00011 0.00031 0.00004
Cl23 -0.00023 -0.00007 0.00018
Cl24 0.01866 0.02916 0.00598
Cl25 0.00028 -0.00041 -0.00233
Cl26 0.00014 -0.00016 -0.00024
Cl27 -0.00002 -0.00031 -0.00001
Cl28 0.00042 0.00033 0.00049
Cl29 0.00063 -0.00016 -0.00025
Cl30 0.00011 0.00048 -0.00014
Cl31 0.00824 -0.00593 0.00339
Cl32 0.00001 -0.00063 0.00084
Cl33 0.00042 -0.00019 0.00006
Cl34 -0.00053 0.00009 -0.00007
Cl35 -0.00078 -0.00137 -0.00320
Cl36 0.00066 0.00049 -0.00022
Cl37 0.00025 -0.00013 -0.00028
Cl38 0.00020 -0.00008 -0.00059
Cl39 0.00000 -0.00025 -0.00005
Cl40 0.00018 -0.00010 -0.00001
Cl41 0.00003 0.00028 0.00008
Cl42 -0.00053 0.00017 -0.00039
Bi1 0.00009 -0.00028 0.00069
Bi2 0.00531 0.00073 -0.00066
Bi3 0.00160 0.00324 -0.00098
Bi4 -0.00380 -0.00450 -0.00070

Cl24 moved by 0.00010 0.00062 0.01499; energy -100600.696714
Al1 -0.01860 0.00266 0.01359
Al2 0.00000 0.00196 -0.00171
Al3 -0.00222 0.00041 -0.00155
Al4 0.00071 0.00166 -0.00120
Al5 0.00007 -0.00071 0.00119
Al6 -0.00158 0.00377 -0.00435
Al7 0.00013 0.00011 -0.00118
Al8 -0.00020 -0.00006 0.00026
Al9 -0.00130 0.00852 -0.00459
Al10 0.00018 -0.00120 0.00081
Cl1 -0.00013 0.00031 -0.00156
Cl2 0.00034 -0.00609 0.00109
Cl3 0.00014 -0.00004 -0.00228
Cl4 0.00024 -0.00086 0.00017
Cl5 -0.00041 0.00034 -0.00049
Cl6 0.00003 -0.00020 0.00014
Cl7 -0.00002 -0.00028 0.00138
Cl8 0.01519 -0.00070 0.01588
Cl9 -0.00008 -0.00030 0.00050
Cl10 0.00093 -0.00126 0.00186
Cl11 -0.00013 0.00215 0.00010
Cl12 0.00057 -0.00023 -0.00061
Cl13 -0.00022 -0.00005 -0.00145
Cl14 0.00000 0.00031 0.00036
Cl15 0.00463 -0.00194 -0.00241
Cl16 -0.00941 0.00126 0.00490
Cl17 -0.00069 -0.00201 0.00061
Cl18 0.00159 -0.00077 0.00081
Cl19 -0.00168 0.00028 0.00282
Cl20 -0.00061 0.00038 -0.00078
Cl21 -0.00003 -0.00294 0.00278
Cl22 0.00116 -0.00012 0.00131
Cl23 0.00075 -0.00065 -0.00098
Cl24 0.00847 -0.00939 -0.09978
Cl25 -0.00088 -0.00176 0.01943
Cl26 0.00001 -0.00049 0.00084
Cl27 -0.00018 0.00005 -0.00022
Cl28 0.00095 0.00025 0.00017
Cl29 0.00136 -0.00014 0.00015
Cl30 0.00052 0.00015 0.00226
Cl31 0.00477 -0.00544 -0.00028
Cl32 0.00022 0.00044 -0.00083
Cl33 0.00033 0.00032 -0.00011
Cl34 -0.00069 -0.00003 -0.00003
Cl35 0.00244 0.00503 -0.00142
Cl36 0.00154 0.00067 -0.00019
Cl37 0.00022 -0.00036 0.00043
Cl38 0.00029 -0.00019 0.00054
Cl39 -0.00038 -0.00092 0.00069
Cl40 -0.00005 -0.00006 0.00022
Cl41 0.00023 -0.00009 0.00036
Cl42 -0.00058 0.00055 0.00013
Bi1 -0.00128 0.00008 -0.00254
Bi2 -0.00118 0.00115 0.00287
Bi3 -0.00233 0.00078 0.00255
Bi4 -0.00314 0.00570 0.04935

Cl24 moved by -0.00010 -0.00062 -0.01499; energy -100600.696696
Al1 0.01891 -0.00085 -0.01506
Al2 -0.00103 -0.00082 0.00135
Al3 0.00076 0.00045 0.00499
Al4 -0.00004 -0.00264 0.00174
Al5 -0.00015 0.00036 -0.00041
Al6 0.00072 -0.00535 0.00504
Al7 -0.00216 0.00150 0.00009
Al8 -0.00053 0.00007 0.00109
Al9 -0.00052 -0.00638 0.00507
Al10 0.00050 0.00092 -0.00199
Cl1 -0.00012 -0.00120 0.00101
Cl2 0.00018 0.00489 -0.00016
Cl3 -0.00142 -0.00061 0.00246
Cl4 -0.00069 0.00021 0.00102
Cl5 -0.00064 0.00016 -0.00045
Cl6 0.00076 -0.00003 -0.00005
Cl7 0.00023 0.00022 -0.00034
Cl8 -0.01465 0.00084 -0.01568
Cl9 -0.00056 0.00006 -0.00059
Cl10 -0.00079 0.00021 -0.00282
Cl11 0.00044 -0.00197 -0.00003
Cl12 0.00066 -0.00001 0.00016
Cl13 -0.00001 0.00018 0.00041
Cl14 0.00033 0.00014 -0.00182
Cl15 -0.00279 -0.00265 0.00323
Cl16 0.00953 -0.00172 -0.00399
Cl17 0.00117 0.00054 -0.00076
Cl18 -0.00063 -0.00018 -0.00194
Cl19 0.00199 -0.00174 -0.00295
Cl20 -0.00025 0.00116 0.00148
Cl21 0.00049 0.00353 -0.00258
Cl22 -0.00093 0.00022 -0.00161
Cl23 -0.00084 -0.00097 0.00143
Cl24 -0.00812 0.01029 0.10330
Cl25 0.00147 0.00139 -0.02038
Cl26 0.00028 0.00039 -0.00135
Cl27 0.00015 -0.00041 0.00001
Cl28 0.00031 0.00050 0.00095
Cl29 0.00007 -0.00024 -0.00057
Cl30 -0.00017 0.00047 -0.00178
Cl31 -0.00433 0.00521 -0.00058
Cl32 0.00024 -0.00079 0.00113
Cl33 0.00062 0.00002 0.00007
Cl34 -0.00036 0.00016 0.00014
Cl35 -0.00214 -0.00624 0.00130
Cl36 0.00052 0.00043 -0.00004
Cl37 0.00034 0.00004 -0.00084
Cl38 0.00022 -0.00016 -0.00127
Cl39 0.00018 0.00027 -0.00041
Cl40 0.00027 -0.00004 -0.00039
Cl41 0.00009 0.00094 -0.00050
Cl42 -0.00046 0.00013 -0.00067
Bi1 0.00093 -0.00026 0.00369
Bi2 0.00117 0.00142 -0.00221
Bi3 0.00253 0.00387 -0.00418
Bi4 -0.00172 -0.00590 -0.05277

Cl25 moved by 0.01500 0.00001 0.00000; energy -100600.697264
Al1 0.00069 0.00068 -0.00126
Al2 0.00024 -0.00307 0.00026
Al3 -0.00063 -0.00064 -0.00097
Al4 0.00047 -0.00100 0.00055
Al5 -0.00052 -0.00016 -0.00008
Al6 -0.00032 -0.00090 0.00065
Al7 -0.00106 0.00081 -0.00087
Al8 -0.00056 0.00023 0.00060
Al9 0.00905 -0.00123 0.00062
Al10 0.00051 -0.00008 -0.00048
Cl1 -0.00016 -0.00036 -0.00034
Cl2 -0.00220 -0.00163 -0.00017
Cl3 -0.00056 -0.00021 0.00010
Cl4 -0.00014 -0.00036 0.00059
Cl5 -0.00034 0.00017 -0.00040
Cl6 0.00047 0.00019 0.00043
Cl7 0.00008 0.00053 -0.00012
Cl8 0.00002 0.00013 -0.00012
Cl9 0.00023 0.00018 0.00014
Cl10 -0.00165 -0.00089 0.00072
Cl11 0.00006 0.00000 0.00008
Cl12 0.00073 -0.00009 -0.00010
Cl13 -0.00004 0.00002 -0.00036
Cl14 0.00012 0.00018 -0.00087
Cl15 -0.00006 -0.00252 -0.00121
Cl16 -0.00224 0.00050 0.00189
Cl17 0.00738 0.01281 -0.00421
Cl18 0.00859 -0.00870 0.00473
Cl19 0.00017 -0.00074 -0.00010
Cl20 -0.00046 0.00081 0.00032
Cl21 0.00017 0.00042 0.00001
Cl22 0.00034 0.00005 -0.00025
Cl23 0.00022 -0.00079 0.00027
Cl24 -0.00004 0.00020 -0.00120
Cl25 -0.02764 0.00338 0.00427
Cl26 0.00014 0.00006 -0.00031
Cl27 0.00024 -0.00043 0.00002
Cl28 0.00064 0.00033 0.00066
Cl29 0.00258 0.00051 0.00160
Cl30 0.00162 -0.00049 -0.00197
Cl31 0.00023 -0.00015 -0.00031
Cl32 0.00029 -0.00022 0.00025
Cl33 0.00045 0.00009 0.00004
Cl34 -0.00062 0.00011 -0.00010
Cl35 0.00012 -0.00046 -0.00019
Cl36 0.00104 0.00053 -0.00008
Cl37 0.00030 -0.00008 -0.00027
Cl38 0.00022 -0.00022 0.00018
Cl39 -0.00114 -0.00021 0.00015
Cl40 0.00120 0.00061 0.00014
Cl41 0.00019 0.00046 -0.00012
Cl42 -0.00064 0.00036 -0.00035
Bi1 -0.00117 -0.00039 0.00089
Bi2 -0.00031 0.00138 0.00011
Bi3 0.00001 0.00183 -0.00071
Bi4 0.00366 -0.00152 -0.00278

Cl25 moved by -0.01500 -0.00001 0.00000; energy -100600.697256
Al1 -0.00044 0.00110 -0.00040
Al2 -0.00125 0.00422 -0.00063
Al3 -0.00086 0.00151 0.00438
Al4 0.00022 0.00001 -0.00003
Al5 0.00045 -0.00019 0.00088
Al6 -0.00053 -0.00069 -0.00005
Al7 -0.00098 0.00081 -0.00024
Al8 -0.00018 -0.00022 0.00075
Al9 -0.01082 0.00322 -0.00016
Al10 0.00018 -0.00020 -0.00071
Cl1 -0.00008 -0.00053 -0.00022
Cl2 0.00272 0.00027 0.00102
Cl3 -0.00052 -0.00030 0.00003
Cl4 -0.00029 -0.00029 0.00061
Cl5 -0.00070 0.00033 -0.00055
Cl6 0.00031 -0.00042 -0.00034
Cl7 0.00012 -0.00060 0.00116
Cl8 0.00015 -0.00002 0.00007
Cl9 -0.00087 -0.00041 -0.00023
Cl10 0.00182 -0.00019 -0.00157
Cl11 0.00025 0.00015 -0.00001
Cl12 0.00051 -0.00014 -0.00033
Cl13 -0.00019 0.00011 -0.00070
Cl14 0.00022 0.00027 -0.00060
Cl15 0.00193 -0.00206 0.00205
Cl16 0.00215 -0.00091 -0.00087
Cl17 -0.00680 -0.01405 0.00399
Cl18 -0.00777 0.00794 -0.00594
Cl19 0.00021 -0.00075 -0.00006
Cl20 -0.00041 0.00072 0.00038
Cl21 0.00027 0.00027 0.00010
Cl22 -0.00010 0.00006 -0.00004
Cl23 -0.00028 -0.00082 0.00018
Cl24 0.00025 0.00016 0.00113
Cl25 0.02808 -0.00361 -0.00414
Cl26 0.00015 -0.00015 -0.00021
Cl27 -0.00027 0.00006 -0.00024
Cl28 0.00062 0.00041 0.00045
Cl29 -0.00118 -0.00090 -0.00208
Cl30 -0.00124 0.00108 0.00240
Cl31 0.00030 -0.00019 -0.00043
Cl32 0.00018 -0.00013 0.00004
Cl33 0.00050 0.00025 -0.00008
Cl34 -0.00043 0.00002 0.00021
Cl35 0.00019 -0.00063 0.00009
Cl36 0.00102 0.00057 -0.00016
Cl37 0.00025 -0.00024 -0.00015
Cl38 0.00029 -0.00014 -0.00090
Cl39 0.00093 -0.00046 0.00013
Cl40 -0.00098 -0.00070 -0.00031
Cl41 0.00012 0.00038 -0.00001
Cl42 -0.00039 0.00031 -0.00018
Bi1 0.00080 0.00020 0.00024
Bi2 0.00019 0.00117 0.00057
Bi3 0.00017 0.00282 -0.00090
Bi4 -0.00799 0.00152 0.00259

Cl25 moved by 0.00364 0.01455 0.00000; energy -100600.696720
Al1 0.00079 0.00138 0.00015
Al2 -0.00047 -0.00492 0.00070
Al3 0.00084 0.00244 0.00374
Al4 0.00029 -0.00158 0.00036
Al5 -0.00064 -0.00187 -0.00063
Al6 -0.00059 -0.00109 0.00010
Al7 -0.00099 0.00063 0.00018
Al8 -0.00003 -0.00080 0.00020
Al9 -0.00048 0.05369 -0.00869
Al10 0.00029 -0.00079 -0.00022
Cl1 -0.00015 0.00018 -0.00049
Cl2 -0.00163 0.01281 0.01522
Cl3 -0.00070 -0.00068 0.00006
Cl4 -0.00030 -0.00034 0.00052
Cl5 -0.00079 0.00106 -0.00049
Cl6 0.00080 0.00035 0.00073
Cl7 0.00013 0.00109 -0.00026
Cl8 -0.00002 -0.00016 -0.00019
Cl9 -0.00061 -0.00088 -0.00026
Cl10 -0.00182 0.00110 -0.00805
Cl11 0.00020 0.00031 -0.00013
Cl12 0.00050 -0.00009 -0.00030
Cl13 -0.00001 0.00003 -0.00002
Cl14 0.00009 0.00023 -0.00044
Cl15 0.00136 -0.00241 -0.00054
Cl16 -0.00046 -0.00016 -0.00019
Cl17 0.01204 0.01448 -0.00550
Cl18 -0.00637 0.00313 -0.00405
Cl19 -0.00008 -0.00096 -0.00055
Cl20 -0.00042 0.00110 -0.00007
Cl21 0.00029 0.00050 -0.00001
Cl22 -0.00003 0.00013 -0.00001
Cl23 -0.00015 -0.00108 0.00008
Cl24 -0.00041 0.00051 -0.00192
Cl25 -0.00293 -0.10289 -0.00723
Cl26 0.00019 0.00083 -0.00026
Cl27 -0.00040 0.00121 -0.00025
Cl28 0.00098 0.00052 0.00066
Cl29 0.00173 -0.00117 0.00096
Cl30 -0.00038 0.00043 0.00098
Cl31 0.00023 -0.00012 -0.00067
Cl32 0.00027 0.00002 0.00028
Cl33 0.00052 0.00042 -0.00018
Cl34 -0.00054 0.00018 -0.00023
Cl35 0.00168 -0.00091 -0.00432
Cl36 0.00153 0.00077 0.00012
Cl37 0.00024 -0.00007 0.00010
Cl38 0.00015 0.00000 -0.00102
Cl39 -0.00001 0.00107 -0.00011
Cl40 0.00112 0.00106 0.00042
Cl41 0.00026 0.00077 -0.00013
Cl42 -0.00054 0.00045 -0.00044
Bi1 0.00012 0.00085 0.00020
Bi2 0.00013 0.00175 0.00009
Bi3 -0.00232 0.00073 0.00035
Bi4 -0.00251 0.01675 0.02165

Cl25 moved by -0.00364 -0.01455 0.00000; energy -100600.696747
Al1 -0.00051 0.00041 -0.00178
Al2 -0.00054 0.00605 -0.00107
Al3 -0.00232 -0.00160 -0.00031
Al4 0.00039 0.00059 0.00018
Al5 0.00057 0.00153 0.00142
Al6 -0.00026 -0.00052 0.00052
Al7 -0.00105 0.00099 -0.00129
Al8 -0.00071 0.00080 0.00115
Al9 -0.00175 -0.04684 0.00755
Al10 0.00040 0.00052 -0.00097
Cl1 -0.00010 -0.00106 -0.00006
Cl2 0.00207 -0.01368 -0.01396
Cl3 -0.00038 0.00016 0.00006
Cl4 -0.00013 -0.00031 0.00068
Cl5 -0.00025 -0.00056 -0.00046
Cl6 -0.00002 -0.00058 -0.00063
Cl7 0.00007 -0.00116 0.00130
Cl8 0.00018 0.00027 0.00013
Cl9 -0.00003 0.00064 0.00017
Cl10 0.00196 -0.00217 0.00710
Cl11 0.00011 -0.00017 0.00020
Cl12 0.00073 -0.00015 -0.00014
Cl13 -0.00022 0.00010 -0.00103
Cl14 0.00024 0.00023 -0.00102
Cl15 0.00057 -0.00215 0.00133
Cl16 0.00035 -0.00025 0.00115
Cl17 -0.01122 -0.01565 0.00521
Cl18 0.00729 -0.00410 0.00293
Cl19 0.00047 -0.00053 0.00038
Cl20 -0.00044 0.00044 0.00077
Cl21 0.00016 0.00020 0.00012
Cl22 0.00026 -0.00002 -0.00027
Cl23 0.00009 -0.00055 0.00037
Cl24 0.00059 -0.00016 0.00174
Cl25 0.00371 0.09760 0.00821
Cl26 0.00010 -0.00094 -0.00028
Cl27 0.00039 -0.00159 0.00003
Cl28 0.00027 0.00022 0.00047
Cl29 -0.00030 0.00081 -0.00139
Cl30 0.00072 0.00019 -0.00048
Cl31 0.00030 -0.00021 -0.00009
Cl32 0.00020 -0.00038 0.00001
Cl33 0.00043 -0.00009 0.00014
Cl34 -0.00051 -0.00005 0.00034
Cl35 -0.00139 -0.00026 0.00432
Cl36 0.00053 0.00033 -0.00035
Cl37 0.00032 -0.00024 -0.00052
Cl38 0.00036 -0.00036 0.00029
Cl39 -0.00020 -0.00174 0.00040
Cl40 -0.00090 -0.00115 -0.00059
Cl41 0.00005 0.00008 0.00000
Cl42 -0.00050 0.00022 -0.00010
Bi1 -0.00046 -0.00104 0.00093
Bi2 -0.00025 0.00083 0.00059
Bi3 0.00253 0.00388 -0.00198
Bi4 -0.00199 -0.01684 -0.02143

Cl25 moved by 0.00010 0.00062 0.01499; energy -100600.696713
Al1 -0.00845 0.00115 -0.00291
Al2 -0.00042 0.00422 -0.00016
Al3 -0.00626 0.00067 -0.00223
Al4 0.00023 0.00051 -0.00150
Al5 0.00020 -0.00031 0.00257
Al6 -0.00118 0.00002 -0.00418
Al7 -0.00110 0.00097 -0.00369
Al8 0.00009 -0.00002 0.00254
Al9 -0.00135 0.01208 0.01125
Al10 0.00030 0.00044 -0.00223
Cl1 -0.00005 -0.00106 0.00042
Cl2 -0.00022 0.00724 -0.00198
Cl3 0.00085 0.00073 -0.00003
Cl4 -0.00037 -0.00008 0.00157
Cl5 -0.00066 0.00018 -0.00084
Cl6 0.00023 -0.00069 -0.00116
Cl7 0.00009 -0.00064 0.00140
Cl8 0.00178 -0.00044 0.00290
Cl9 0.00014 0.00009 0.00030
Cl10 0.00471 -0.00944 0.01779
Cl11 0.00005 -0.00019 0.00050
Cl12 0.00086 -0.00002 0.00040
Cl13 -0.00025 0.00048 -0.00148
Cl14 0.00004 0.00054 -0.00171
Cl15 -0.00499 -0.00445 -0.00029
Cl16 0.00293 -0.00094 0.00026
Cl17 -0.00455 -0.00853 0.00047
Cl18 0.00611 -0.00487 0.00021
Cl19 0.00077 -0.00077 0.00206
Cl20 -0.00047 0.00025 0.00069
Cl21 0.00022 -0.00017 0.00048
Cl22 0.00021 0.00017 0.00089
Cl23 0.00045 -0.00044 0.00052
Cl24 0.00834 0.00036 0.02001
Cl25 0.00465 -0.01416 -0.10065
Cl26 0.00009 -0.00025 0.00013
Cl27 -0.00001 -0.00029 -0.00040
Cl28 0.00031 0.00015 -0.00041
Cl29 0.00413 0.00074 0.00173
Cl30 -0.00168 0.00143 0.00423
Cl31 0.00094 -0.00123 0.00115
Cl32 0.00018 0.00013 -0.00060
Cl33 0.00037 0.00001 0.00043
Cl34 -0.00042 0.00007 0.00080
Cl35 -0.00073 -0.00286 0.00012
Cl36 0.00045 0.00024 -0.00105
Cl37 0.00022 0.00016 -0.00084
Cl38 0.00075 -0.00084 0.00114
Cl39 -0.00007 -0.00138 -0.00058
Cl40 -0.00060 -0.00071 -0.00083
Cl41 0.00021 0.00031 0.00046
Cl42 -0.00043 0.00038 0.00047
Bi1 -0.00124 -0.00138 0.00106
Bi2 -0.00072 -0.00013 0.00078
Bi3 0.00209 0.00554 -0.00020
Bi4 -0.00680 0.01706 0.05021

Cl25 moved by -0.00010 -0.00062 -0.01499; energy -100600.696738
Al1 0.00850 0.00065 0.00127
Al2 -0.00061 -0.00299 -0.00022
Al3 0.00479 0.00017 0.00555
Al4 0.00045 -0.00148 0.00198
Al5 -0.00027 -0.00005 -0.00172
Al6 0.00033 -0.00159 0.00472
Al7 -0.00093 0.00063 0.00254
Al8 -0.00082 0.00004 -0.00117
Al9 -0.00050 -0.00936 -0.01096
Al10 0.00038 -0.00072 0.00103
Cl1 -0.00020 0.00017 -0.00097
Cl2 0.00073 -0.00848 0.00277
Cl3 -0.00190 -0.00123 0.00015
Cl4 -0.00007 -0.00057 -0.00037
Cl5 -0.00038 0.00033 -0.00011
Cl6 0.00055 0.00046 0.00124
Cl7 0.00011 0.00056 -0.00032
Cl8 -0.00157 0.00054 -0.00290
Cl9 -0.00077 -0.00032 -0.00038
Cl10 -0.00462 0.00867 -0.01915
Cl11 0.00025 0.00035 -0.00043
Cl12 0.00037 -0.00022 -0.00083
Cl13 0.00002 -0.00034 0.00040
Cl14 0.00029 -0.00009 0.00025
Cl15 0.00678 -0.00016 0.00104
Cl16 -0.00297 0.00051 0.00070
Cl17 0.00493 0.00690 -0.00053
Cl18 -0.00504 0.00384 -0.00123
Cl19 -0.00039 -0.00071 -0.00220
Cl20 -0.00039 0.00128 0.00000
Cl21 0.00022 0.00085 -0.00036
Cl22 0.00004 -0.00007 -0.00116
Cl23 -0.00051 -0.00117 -0.00008
Cl24 -0.00791 0.00000 -0.01953
Cl25 -0.00377 0.01249 0.09668
Cl26 0.00019 0.00015 -0.00063
Cl27 -0.00002 -0.00007 0.00018
Cl28 0.00095 0.00058 0.00151
Cl29 -0.00276 -0.00112 -0.00219
Cl30 0.00211 -0.00085 -0.00380
Cl31 -0.00039 0.00087 -0.00188
Cl32 0.00028 -0.00047 0.00087
Cl33 0.00058 0.00033 -0.00046
Cl34 -0.00063 0.00006 -0.00068
Cl35 0.00104 0.00173 -0.00022
Cl36 0.00162 0.00085 0.00079
Cl37 0.00033 -0.00048 0.00043
Cl38 -0.00024 0.00048 -0.00184
Cl39 -0.00013 0.00070 0.00086
Cl40 0.00080 0.00060 0.00065
Cl41 0.00010 0.00053 -0.00058
Cl42 -0.00060 0.00029 -0.00099
Bi1 0.00088 0.00117 0.00003
Bi2 0.00059 0.00267 -0.00006
Bi3 -0.00190 -0.00086 -0.00138
Bi4 0.00208 -0.01607 -0.04632

Cl26 moved by 0.01500 0.00001 0.00000; energy -100600.697135
Al1 0.00017 0.00054 -0.00065
Al2 0.00825 -0.00053 -0.00042
Al3 -0.00126 0.00030 0.00139
Al4 0.00919 -0.00111 -0.00085
Al5 0.00034 -0.00114 -0.00213
Al6 -0.00036 -0.00363 0.00053
Al7 -0.00156 0.00048 -0.00057
Al8 -0.00067 -0.00017 0.00063
Al9 -0.00016 -0.00204 0.00101
Al10 0.00120 -0.00115 -0.00376
Cl1 -0.00015 -0.00043 -0.00022
Cl2 0.00021 -0.00027 -0.00022
Cl3 -0.00057 -0.00026 0.00005
Cl4 -0.00006 -0.00027 0.00065
Cl5 -0.00021 0.00050 -0.00026
Cl6 -0.00120 0.00002 0.00041
Cl7 -0.00349 -0.00245 -0.00081
Cl8 0.00006 0.00011 -0.00001
Cl9 -0.00009 -0.00017 0.00000
Cl10 0.00019 -0.00014 -0.00007
Cl11 0.00025 0.00056 0.00016
Cl12 0.00081 -0.00005 -0.00016
Cl13 -0.00014 -0.00011 0.00004
Cl14 0.00017 0.00021 -0.00063
Cl15 0.00097 -0.00235 0.00040
Cl16 -0.00016 -0.00018 0.00036
Cl17 -0.00071 -0.00060 -0.00004
Cl18 0.00146 0.00014 -0.00045
Cl19 0.00029 -0.00071 -0.00005
Cl20 -0.00042 0.00037 0.00104
Cl21 -0.00115 0.00112 -0.00059
Cl22 0.00056 0.00037 0.00004
Cl23 0.00002 -0.00080 0.00019
Cl24 -0.00002 0.00022 -0.00012
Cl25 0.00027 -0.00014 -0.00030
Cl26 -0.04465 0.00065 -0.00043
Cl27 0.00094 0.00027 0.00093
Cl28 0.00093 0.00043 0.00050
Cl29 0.00124 -0.00087 0.00001
Cl30 0.00158 0.00197 0.00010
Cl31 0.00026 0.00027 -0.00068
Cl32 0.00019 -0.00012 0.00013
Cl33 0.00143 0.00057 0.00050
Cl34 -0.00150 0.00012 0.00012
Cl35 0.00018 -0.00041 -0.00007
Cl36 0.00120 0.00060 -0.00003
Cl37 0.00012 -0.00022 -0.00018
Cl38 0.00026 -0.00017 -0.00034
Cl39 0.00629 0.01197 -0.00294
Cl40 0.00809 -0.00880 0.00496
Cl41 0.00800 0.00078 -0.00952
Cl42 0.00634 0.00350 0.01288
Bi1 -0.00061 0.00006 0.00022
Bi2 -0.00021 0.00123 0.00008
Bi3 -0.00009 0.00227 -0.00122
Bi4 -0.00204 -0.00032 0.00045

Cl26 moved by -0.01500 -0.00001 0.00000; energy -100600.697130
Al1 0.00002 0.00125 -0.00100
Al2 -0.00932 0.00204 0.00008
Al3 -0.00021 0.00055 0.00204
Al4 -0.00857 0.00031 0.00170
Al5 -0.00041 0.00078 0.00295
Al6 -0.00048 0.00204 0.00005
Al7 -0.00048 0.00114 -0.00055
Al8 -0.00006 0.00018 0.00073
Al9 -0.00169 0.00431 -0.00057
Al10 -0.00053 0.00088 0.00258
Cl1 -0.00009 -0.00046 -0.00033
Cl2 0.00030 -0.00101 0.00115
Cl3 -0.00050 -0.00025 0.00007
Cl4 -0.00037 -0.00037 0.00055
Cl5 -0.00084 0.00001 -0.00068
Cl6 0.00199 -0.00024 -0.00036
Cl7 0.00365 0.00257 0.00198
Cl8 0.00011 0.00000 -0.00002
Cl9 -0.00056 -0.00006 -0.00009
Cl10 -0.00004 -0.00092 -0.00085
Cl11 0.00006 -0.00041 -0.00009
Cl12 0.00043 -0.00018 -0.00028
Cl13 -0.00009 0.00024 -0.00109
Cl14 0.00016 0.00024 -0.00084
Cl15 0.00091 -0.00224 0.00038
Cl16 0.00008 -0.00024 0.00061
Cl17 0.00118 -0.00088 -0.00011
Cl18 -0.00050 -0.00110 -0.00067
Cl19 0.00009 -0.00078 -0.00011
Cl20 -0.00045 0.00117 -0.00034
Cl21 0.00159 -0.00047 0.00073
Cl22 -0.00032 -0.00026 -0.00032
Cl23 -0.00008 -0.00082 0.00026
Cl24 0.00028 0.00014 0.00015
Cl25 0.00028 -0.00023 -0.00020
Cl26 0.04498 -0.00099 -0.00022
Cl27 -0.00095 -0.00062 -0.00112
Cl28 0.00031 0.00032 0.00062
Cl29 0.00019 0.00052 -0.00043
Cl30 -0.00120 -0.00130 0.00039
Cl31 0.00028 -0.00062 -0.00006
Cl32 0.00028 -0.00023 0.00016
Cl33 -0.00048 -0.00024 -0.00054
Cl34 0.00045 0.00000 0.00000
Cl35 0.00014 -0.00070 -0.00005
Cl36 0.00087 0.00050 -0.00021
Cl37 0.00044 -0.00011 -0.00024
Cl38 0.00025 -0.00018 -0.00037
Cl39 -0.00660 -0.01287 0.00328
Cl40 -0.00773 0.00849 -0.00505
Cl41 -0.00754 0.00004 0.00918
Cl42 -0.00750 -0.00289 -0.01367
Bi1 0.00026 -0.00025 0.00092
Bi2 0.00009 0.00133 0.00060
Bi3 0.00027 0.00238 -0.00039
Bi4 -0.00238 0.00052 -0.00028

Cl26 moved by 0.00364 0.01455 0.00000; energy -100600.696565
Al1 -0.00029 0.00003 -0.00021
Al2 0.00061 0.05261 -0.00503
Al3 -0.00127 -0.00180 0.00101
Al4 0.00134 0.02177 0.02302
Al5 0.00103 0.00141 0.00244
Al6 -0.00452 -0.00192 0.00159
Al7 -0.00102 0.00060 -0.00065
Al8 -0.00036 0.00074 0.00050
Al9 -0.00110 -0.00380 0.00146
Al10 0.00031 0.00047 -0.00042
Cl1 -0.00008 -0.00061 -0.00033
Cl2 0.00027 0.00020 -0.00051
Cl3 -0.00042 0.00002 -0.00007
Cl4 -0.00029 -0.00028 0.00059
Cl5 -0.00085 -0.00041 -0.00064
Cl6 -0.00066 0.00127 -0.00637
Cl7 -0.00298 0.02211 0.01862
Cl8 0.00049 0.00088 -0.00048
Cl9 -0.00064 0.00067 -0.00008
Cl10 0.00059 0.00008 0.00028
Cl11 0.00036 -0.00026 -0.00005
Cl12 0.00042 -0.00013 -0.00035
Cl13 -0.00023 0.00031 -0.00114
Cl14 0.00011 0.00024 -0.00040
Cl15 0.00093 -0.00215 0.00036
Cl16 -0.00007 -0.00012 0.00027
Cl17 0.00050 0.00079 -0.00072
Cl18 0.00139 0.00064 -0.00019
Cl19 0.00025 -0.00025 -0.00014
Cl20 -0.00042 0.00048 0.00033
Cl21 0.00317 0.00715 -0.01150
Cl22 0.00037 0.00010 -0.00013
Cl23 0.00015 -0.00048 0.00007
Cl24 0.00012 0.00030 -0.00045
Cl25 0.00037 0.00069 -0.00048
Cl26 -0.01003 -0.12082 -0.01258
Cl27 0.00061 -0.00105 0.00032
Cl28 0.00049 0.00036 0.00063
Cl29 0.00025 0.00213 -0.00068
Cl30 0.00348 0.00240 -0.00016
Cl31 0.00073 0.00020 -0.00104
Cl32 -0.00004 -0.00016 -0.00026
Cl33 0.00055 -0.00011 0.00007
Cl34 -0.00051 -0.00084 0.00028
Cl35 0.00027 -0.00028 -0.00014
Cl36 0.00107 0.00049 0.00000
Cl37 0.00018 -0.00046 0.00006
Cl38 0.00027 -0.00007 -0.00006
Cl39 0.01046 0.01370 -0.00406
Cl40 -0.00669 0.00408 -0.00391
Cl41 0.00261 -0.00171 -0.00236
Cl42 0.00191 -0.00073 0.00299
Bi1 -0.00097 -0.00069 -0.00011
Bi2 0.00002 0.00079 0.00099
Bi3 -0.00014 0.00236 -0.00085
Bi4 -0.00210 -0.00096 0.00070

Cl26 moved by -0.00364 -0.01455 0.00000; energy -100600.696541
Al1 0.00048 0.00176 -0.00143
Al2 -0.00130 -0.05625 0.00616
Al3 -0.00021 0.00264 0.00243
Al4 -0.00054 -0.02257 -0.02271
Al5 -0.00108 -0.00175 -0.00163
Al6 0.00367 0.00039 -0.00099
Al7 -0.00102 0.00100 -0.00047
Al8 -0.00039 -0.00073 0.00085
Al9 -0.00075 0.00607 -0.00102
Al10 0.00038 -0.00077 -0.00084
Cl1 -0.00017 -0.00028 -0.00021
Cl2 0.00024 -0.00148 0.00144
Cl3 -0.00064 -0.00053 0.00019
Cl4 -0.00015 -0.00036 0.00061
Cl5 -0.00019 0.00091 -0.00031
Cl6 0.00144 -0.00149 0.00645
Cl7 0.00330 -0.02269 -0.01806
Cl8 -0.00031 -0.00078 0.00044
Cl9 0.00000 -0.00090 -0.00001
Cl10 -0.00044 -0.00113 -0.00120
Cl11 -0.00005 0.00042 0.00012
Cl12 0.00082 -0.00011 -0.00008
Cl13 0.00000 -0.00017 0.00008
Cl14 0.00022 0.00021 -0.00106
Cl15 0.00095 -0.00244 0.00042
Cl16 -0.00001 -0.00029 0.00069
Cl17 -0.00003 -0.00226 0.00058
Cl18 -0.00043 -0.00161 -0.00093
Cl19 0.00013 -0.00123 -0.00002
Cl20 -0.00044 0.00105 0.00039
Cl21 -0.00273 -0.00645 0.01145
Cl22 -0.00014 -0.00001 -0.00016
Cl23 -0.00021 -0.00114 0.00038
Cl24 0.00015 0.00006 0.00048
Cl25 0.00018 -0.00105 0.00000
Cl26 0.01000 0.12588 0.01117
Cl27 -0.00063 0.00068 -0.00054
Cl28 0.00077 0.00039 0.00049
Cl29 0.00117 -0.00246 0.00026
Cl30 -0.00301 -0.00171 0.00061
Cl31 -0.00019 -0.00056 0.00031
Cl32 0.00051 -0.00019 0.00055
Cl33 0.00042 0.00046 -0.00009
Cl34 -0.00055 0.00097 -0.00015
Cl35 0.00004 -0.00083 0.00001
Cl36 0.00100 0.00061 -0.00023
Cl37 0.00038 0.00013 -0.00048
Cl38 0.00024 -0.00027 -0.00067
Cl39 -0.01098 -0.01466 0.00444
Cl40 0.00695 -0.00418 0.00375
Cl41 -0.00241 0.00252 0.00233
Cl42 -0.00287 0.00146 -0.00340
Bi1 0.00060 0.00052 0.00125
Bi2 -0.00014 0.00176 -0.00031
Bi3 0.00031 0.00229 -0.00078
Bi4 -0.00232 0.00116 -0.00054

Cl26 moved by 0.00010 0.00062 0.01499; energy -100600.696588
Al1 0.00039 0.00184 -0.00254
Al2 -0.00095 0.00879 0.01409
Al3 -0.00059 0.00044 0.00326
Al4 -0.00137 0.01185 0.04959
Al5 -0.00541 0.00048 -0.00218
Al6 0.00287 0.00269 0.00061
Al7 -0.00173 -0.00017 -0.00066
Al8 -0.00144 -0.00073 0.00115
Al9 -0.00093 0.00371 0.00065
Al10 0.00020 -0.00111 -0.00603
Cl1 0.00002 -0.00056 0.00097
Cl2 0.00022 -0.00117 0.00091
Cl3 -0.00067 -0.00048 0.00035
Cl4 0.00007 -0.00004 0.00123
Cl5 -0.00014 0.00024 -0.00036
Cl6 0.00419 -0.00989 0.01725
Cl7 -0.00131 0.02018 0.00487
Cl8 -0.00031 -0.00043 0.00042
Cl9 -0.00042 -0.00002 -0.00032
Cl10 -0.00001 -0.00110 -0.00148
Cl11 0.00061 0.00082 0.00029
Cl12 0.00083 0.00028 0.00067
Cl13 0.00060 -0.00086 0.00087
Cl14 0.00032 0.00070 -0.00156
Cl15 0.00087 -0.00242 0.00054
Cl16 0.00010 -0.00024 0.00112
Cl17 0.00035 -0.00161 -0.00090
Cl18 -0.00002 -0.00106 -0.00124
Cl19 0.00022 -0.00071 -0.00030
Cl20 -0.00021 0.00016 0.00235
Cl21 -0.00250 -0.00837 0.00996
Cl22 -0.00062 -0.00069 -0.00105
Cl23 -0.00037 -0.00133 0.00063
Cl24 0.00036 0.00011 0.00109
Cl25 0.00023 -0.00013 0.00012
Cl26 -0.00031 -0.01672 -0.11562
Cl27 0.00265 0.00030 0.00098
Cl28 0.00013 0.00086 0.00177
Cl29 0.00076 -0.00046 -0.00032
Cl30 -0.00067 -0.00058 -0.00096
Cl31 -0.00009 -0.00079 0.00072
Cl32 0.00103 -0.00071 0.00185
Cl33 0.00127 0.00080 0.00076
Cl34 -0.00011 0.00058 0.00171
Cl35 -0.00004 -0.00057 0.00004
Cl36 0.00130 0.00085 0.00063
Cl37 0.00046 0.00031 -0.00109
Cl38 0.00033 0.00014 -0.00096
Cl39 -0.00372 -0.00628 0.00005
Cl40 0.00530 -0.00466 0.00005
Cl41 -0.00948 -0.00019 0.00799
Cl42 0.01063 0.00355 0.01387
Bi1 0.00036 -0.00033 0.00316
Bi2 -0.00069 0.00225 -0.00286
Bi3 -0.00015 0.00202 -0.00424
Bi4 -0.00243 0.00043 -0.00192

Cl26 moved by -0.00010 -0.00062 -0.01499; energy -100600.696567
Al1 -0.00019 -0.00005 0.00090
Al2 -0.00006 -0.00784 -0.01439
Al3 -0.00089 0.00041 0.00014
Al4 0.00232 -0.01409 -0.05473
Al5 0.00530 -0.00083 0.00304
Al6 -0.00374 -0.00429 -0.00003
Al7 -0.00031 0.00179 -0.00046
Al8 0.00070 0.00075 0.00021
Al9 -0.00090 -0.00149 -0.00020
Al10 0.00046 0.00084 0.00485
Cl1 -0.00027 -0.00033 -0.00153
Cl2 0.00029 -0.00011 0.00000
Cl3 -0.00040 -0.00003 -0.00023
Cl4 -0.00050 -0.00061 -0.00003
Cl5 -0.00091 0.00025 -0.00059
Cl6 -0.00335 0.00936 -0.01672
Cl7 0.00153 -0.02047 -0.00375
Cl8 0.00049 0.00055 -0.00046
Cl9 -0.00022 -0.00022 0.00023
Cl10 0.00017 0.00005 0.00056
Cl11 -0.00030 -0.00068 -0.00022
Cl12 0.00041 -0.00051 -0.00110
Cl13 -0.00082 0.00099 -0.00194
Cl14 0.00001 -0.00025 0.00009
Cl15 0.00101 -0.00216 0.00024
Cl16 -0.00018 -0.00017 -0.00016
Cl17 0.00012 0.00013 0.00075
Cl18 0.00100 0.00011 0.00012
Cl19 0.00016 -0.00078 0.00015
Cl20 -0.00065 0.00138 -0.00166
Cl21 0.00298 0.00926 -0.01008
Cl22 0.00085 0.00080 0.00078
Cl23 0.00030 -0.00029 -0.00018
Cl24 -0.00010 0.00025 -0.00107
Cl25 0.00032 -0.00025 -0.00062
Cl26 0.00032 0.01832 0.12081
Cl27 -0.00263 -0.00066 -0.00117
Cl28 0.00111 -0.00012 -0.00065
Cl29 0.00069 0.00009 -0.00009
Cl30 0.00101 0.00119 0.00147
Cl31 0.00063 0.00045 -0.00146
Cl32 -0.00056 0.00036 -0.00156
Cl33 -0.00033 -0.00047 -0.00080
Cl34 -0.00094 -0.00046 -0.00159
Cl35 0.00036 -0.00054 -0.00017
Cl36 0.00077 0.00024 -0.00087
Cl37 0.00010 -0.00063 0.00067
Cl38 0.00018 -0.00050 0.00025
Cl39 0.00359 0.00574 0.00017
Cl40 -0.00515 0.00461 -0.00030
Cl41 0.00999 0.00101 -0.00824
Cl42 -0.01196 -0.00294 -0.01464
Bi1 -0.00072 0.00014 -0.00203
Bi2 0.00057 0.00031 0.00355
Bi3 0.00033 0.00262 0.00264
Bi4 -0.00199 -0.00025 0.00212

Cl27 moved by 0.01500 0.00001 0.00000; energy -100600.696491
Al1 0.00008 0.00050 -0.00058
Al2 -0.00219 -0.00157 -0.00498
Al3 -0.00127 0.00017 0.00207
Al4 0.00033 -0.00038 -0.00161
Al5 0.01465 -0.01365 0.00364
Al6 0.00044 -0.00069 0.00030
Al7 -0.00075 0.00096 -0.00041
Al8 0.06145 -0.00483 0.00329
Al9 -0.00216 0.00113 -0.00003
Al10 -0.00006 0.00010 -0.00089
Cl1 0.00004 -0.00073 -0.00006
Cl2 0.00081 -0.00073 0.00037
Cl3 -0.00062 -0.00002 -0.00001
Cl4 -0.00063 -0.00040 0.00066
Cl5 0.01171 -0.02106 0.00421
Cl6 0.01398 0.01248 0.00170
Cl7 0.00019 0.00012 0.00098
Cl8 0.00001 0.00018 -0.00012
Cl9 0.00003 0.00112 -0.00039
Cl10 0.00049 -0.00042 -0.00034
Cl11 0.00029 0.00002 0.00006
Cl12 0.00028 -0.00008 -0.00052
Cl13 -0.00117 0.00055 -0.00067
Cl14 0.00778 0.01073 -0.00389
Cl15 0.00140 -0.00196 0.00040
Cl16 0.00006 -0.00018 0.00039
Cl17 0.00070 0.00000 0.00022
Cl18 0.00094 -0.00050 -0.00069
Cl19 0.00022 -0.00070 -0.00020
Cl20 -0.00029 0.00063 0.00076
Cl21 0.00011 0.00011 0.00022
Cl22 -0.00061 -0.00009 -0.00104
Cl23 0.00018 0.00021 -0.00016
Cl24 0.00011 0.00019 -0.00015
Cl25 0.00053 -0.00065 -0.00023
Cl26 0.00107 0.00035 0.00233
Cl27 -0.13145 0.01084 -0.00547
Cl28 0.00244 0.00059 0.00107
Cl29 0.00101 0.00008 -0.00035
Cl30 -0.00065 0.00034 0.00014
Cl31 0.00022 -0.00007 -0.00044
Cl32 -0.00181 0.00401 -0.00419
Cl33 0.00057 -0.00006 0.00007
Cl34 -0.00031 -0.00001 0.00013
Cl35 0.00607 -0.00167 -0.00284
Cl36 0.01383 0.00361 0.01197
Cl37 0.01041 0.00049 -0.01181
Cl38 0.00035 -0.00015 -0.00046
Cl39 0.00101 0.00012 0.00063
Cl40 -0.00146 0.00334 0.00251
Cl41 -0.00019 0.00017 0.00011
Cl42 0.00004 0.00032 0.00012
Bi1 0.00057 -0.00379 0.00450
Bi2 0.00119 -0.00132 0.00106
Bi3 -0.00707 0.00121 -0.00182
Bi4 -0.00286 0.00105 0.00044

Cl27 moved by -0.01500 -0.00001 0.00000; energy -100600.696523
Al1 0.00010 0.00129 -0.00106
Al2 0.00110 0.00273 0.00463
Al3 -0.00020 0.00069 0.00135
Al4 0.00034 -0.00060 0.00213
Al5 -0.01479 0.01330 -0.00282
Al6 -0.00129 -0.00090 0.00029
Al7 -0.00128 0.00066 -0.00071
Al8 -0.05603 0.00488 -0.00167
Al9 0.00033 0.00114 0.00048
Al10 0.00074 -0.00038 -0.00030
Cl1 -0.00028 -0.00016 -0.00049
Cl2 -0.00030 -0.00055 0.00055
Cl3 -0.00044 -0.00048 0.00013
Cl4 0.00020 -0.00024 0.00054
Cl5 -0.01262 0.02116 -0.00507
Cl6 -0.01346 -0.01305 -0.00160
Cl7 0.00002 -0.00020 0.00008
Cl8 0.00018 -0.00007 0.00008
Cl9 -0.00067 -0.00135 0.00030
Cl10 -0.00034 -0.00063 -0.00058
Cl11 0.00002 0.00013 0.00001
Cl12 0.00095 -0.00016 0.00007
Cl13 0.00094 -0.00040 -0.00039
Cl14 -0.00734 -0.01009 0.00240
Cl15 0.00048 -0.00262 0.00038
Cl16 -0.00014 -0.00024 0.00057
Cl17 -0.00022 -0.00149 -0.00036
Cl18 0.00003 -0.00046 -0.00043
Cl19 0.00017 -0.00079 0.00004
Cl20 -0.00058 0.00091 -0.00006
Cl21 0.00033 0.00058 -0.00010
Cl22 0.00084 0.00020 0.00076
Cl23 -0.00024 -0.00181 0.00060
Cl24 0.00016 0.00017 0.00018
Cl25 0.00002 0.00028 -0.00027
Cl26 -0.00081 -0.00046 -0.00291
Cl27 0.12513 -0.01094 0.00488
Cl28 -0.00119 0.00014 0.00004
Cl29 0.00043 -0.00045 -0.00006
Cl30 0.00100 0.00027 0.00036
Cl31 0.00032 -0.00028 -0.00030
Cl32 0.00230 -0.00424 0.00433
Cl33 0.00038 0.00039 -0.00010
Cl34 -0.00074 0.00013 -0.00002
Cl35 -0.00587 0.00061 0.00281
Cl36 -0.01162 -0.00247 -0.01198
Cl37 -0.00967 -0.00084 0.01115
Cl38 0.00016 -0.00020 -0.00026
Cl39 -0.00121 -0.00078 -0.00036
Cl40 0.00173 -0.00331 -0.00259
Cl41 0.00050 0.00067 -0.00024
Cl42 -0.00108 0.00035 -0.00065
Bi1 -0.00092 0.00358 -0.00336
Bi2 -0.00129 0.00383 -0.00035
Bi3 0.00727 0.00344 0.00023
Bi4 -0.00156 -0.00087 -0.00026

Cl27 moved by 0.00364 0.01455 0.00000; energy -100600.696647
Al1 -0.00041 -0.00001 -0.00143
Al2 -0.00454 0.00056 -0.00362
Al3 -0.00102 -0.00060 0.00166
Al4 0.00036 0.00053 -0.00028
Al5 0.00091 0.04130 -0.00590
Al6 0.00041 -0.00018 0.00141
Al7 -0.00046 0.00102 -0.00010
Al8 -0.00115 0.01412 -0.00133
Al9 -0.00152 -0.00039 -0.00011
Al10 0.00005 0.00042 -0.00074
Cl1 0.00007 -0.00098 -0.00010
Cl2 0.00025 0.00073 0.00020
Cl3 -0.00016 0.00069 -0.00008
Cl4 -0.00062 -0.00044 0.00025
Cl5 -0.01830 0.00982 -0.00347
Cl6 0.01266 0.00816 0.00110
Cl7 0.00058 -0.00047 0.00134
Cl8 0.00008 0.00039 -0.00053
Cl9 -0.00001 0.00122 -0.00027
Cl10 0.00020 -0.00025 -0.00030
Cl11 0.00016 -0.00005 0.00002
Cl12 0.00017 -0.00012 -0.00087
Cl13 -0.00024 0.00192 -0.00148
Cl14 0.01583 0.01533 -0.00655
Cl15 0.00099 -0.00181 0.00049
Cl16 -0.00015 0.00044 0.00147
Cl17 0.00102 0.00023 0.00003
Cl18 0.00050 -0.00021 -0.00028
Cl19 0.00017 -0.00047 -0.00034
Cl20 -0.00036 0.00048 0.00071
Cl21 0.00003 0.00002 0.00007
Cl22 -0.00048 -0.00047 -0.00165
Cl23 0.00064 0.00066 -0.00026
Cl24 0.00009 0.00033 0.00019
Cl25 0.00009 0.00116 -0.00041
Cl26 0.00080 -0.00092 0.00088
Cl27 -0.02055 -0.10681 0.01111
Cl28 0.00134 -0.00058 0.00066
Cl29 0.00148 0.00054 -0.00047
Cl30 0.00007 0.00038 -0.00123
Cl31 0.00025 -0.00009 -0.00041
Cl32 0.00039 0.00829 -0.01195
Cl33 0.00040 -0.00021 0.00006
Cl34 -0.00036 -0.00011 0.00005
Cl35 0.00085 -0.00020 -0.00016
Cl36 0.00856 0.00037 0.00630
Cl37 0.00290 -0.00203 -0.00324
Cl38 0.00028 -0.00005 -0.00038
Cl39 0.00049 -0.00004 0.00051
Cl40 0.00359 0.01324 0.01036
Cl41 -0.00016 -0.00011 -0.00001
Cl42 -0.00024 0.00017 -0.00021
Bi1 -0.00165 -0.00176 0.00743
Bi2 0.00061 -0.00351 0.00290
Bi3 -0.00341 0.00255 -0.00118
Bi4 -0.00145 -0.00217 0.00015

Cl27 moved by -0.00364 -0.01455 0.00000; energy -100600.696627
Al1 0.00060 0.00181 -0.00022
Al2 0.00354 0.00058 0.00327
Al3 -0.00045 0.00146 0.00176
Al4 0.00033 -0.00152 0.00079
Al5 -0.00130 -0.04666 0.00781
Al6 -0.00126 -0.00140 -0.00083
Al7 -0.00159 0.00059 -0.00102
Al8 0.00065 -0.01415 0.00270
Al9 -0.00030 0.00266 0.00055
Al10 0.00064 -0.00071 -0.00045
Cl1 -0.00032 0.00010 -0.00046
Cl2 0.00026 -0.00201 0.00073
Cl3 -0.00090 -0.00120 0.00020
Cl4 0.00019 -0.00021 0.00095
Cl5 0.01747 -0.00930 0.00255
Cl6 -0.01217 -0.00858 -0.00100
Cl7 -0.00038 0.00041 -0.00029
Cl8 0.00010 -0.00028 0.00049
Cl9 -0.00063 -0.00148 0.00019
Cl10 -0.00005 -0.00080 -0.00062
Cl11 0.00015 0.00020 0.00005
Cl12 0.00107 -0.00012 0.00044
Cl13 0.00002 -0.00178 0.00042
Cl14 -0.01505 -0.01451 0.00499
Cl15 0.00090 -0.00279 0.00029
Cl16 0.00007 -0.00083 -0.00048
Cl17 -0.00056 -0.00171 -0.00016
Cl18 0.00048 -0.00074 -0.00084
Cl19 0.00022 -0.00102 0.00018
Cl20 -0.00050 0.00106 -0.00002
Cl21 0.00041 0.00067 0.00005
Cl22 0.00072 0.00057 0.00136
Cl23 -0.00070 -0.00228 0.00070
Cl24 0.00017 0.00003 -0.00016
Cl25 0.00045 -0.00153 -0.00009
Cl26 -0.00052 0.00083 -0.00139
Cl27 0.02041 0.11167 -0.01235
Cl28 -0.00009 0.00132 0.00046
Cl29 -0.00003 -0.00091 0.00006
Cl30 0.00028 0.00024 0.00171
Cl31 0.00028 -0.00026 -0.00033
Cl32 0.00008 -0.00868 0.01240
Cl33 0.00055 0.00055 -0.00009
Cl34 -0.00069 0.00023 0.00006
Cl35 -0.00053 -0.00092 0.00002
Cl36 -0.00656 0.00068 -0.00659
Cl37 -0.00245 0.00167 0.00294
Cl38 0.00023 -0.00031 -0.00034
Cl39 -0.00070 -0.00061 -0.00023
Cl40 -0.00342 -0.01368 -0.01083
Cl41 0.00047 0.00096 -0.00011
Cl42 -0.00080 0.00051 -0.00032
Bi1 0.00130 0.00165 -0.00627
Bi2 -0.00074 0.00608 -0.00221
Bi3 0.00362 0.00211 -0.00042
Bi4 -0.00296 0.00237 0.00004

Cl27 moved by 0.00010 0.00062 0.01499; energy -100600.697103
Al1 0.00074 0.00125 -0.00105
Al2 -0.00270 0.00094 0.00021
Al3 -0.00023 0.00064 0.00141
Al4 0.00026 -0.00034 -0.00057
Al5 0.00057 -0.00743 0.01009
Al6 -0.00069 -0.00066 -0.00077
Al7 -0.00135 0.00096 -0.00160
Al8 0.00530 -0.00144 0.00896
Al9 -0.00118 0.00115 0.00068
Al10 0.00017 -0.00006 -0.00151
Cl1 -0.00005 -0.00058 -0.00003
Cl2 0.00034 -0.00064 0.00007
Cl3 -0.00071 -0.00075 0.00021
Cl4 0.00017 -0.00018 0.00094
Cl5 0.00286 -0.00307 -0.00363
Cl6 0.00014 -0.00055 -0.00169
Cl7 0.00026 -0.00018 0.00089
Cl8 0.00005 -0.00008 0.00047
Cl9 -0.00074 -0.00054 0.00022
Cl10 0.00009 -0.00054 -0.00041
Cl11 0.00019 0.00005 0.00023
Cl12 0.00094 -0.00020 0.00020
Cl13 -0.00026 -0.00009 -0.00132
Cl14 -0.00163 -0.00162 -0.00167
Cl15 0.00106 -0.00196 0.00024
Cl16 0.00001 -0.00009 0.00043
Cl17 0.00065 -0.00061 -0.00019
Cl18 0.00038 -0.00059 -0.00074
Cl19 0.00018 -0.00082 0.00034
Cl20 -0.00043 0.00065 0.00061
Cl21 0.00024 0.00031 0.00019
Cl22 0.00038 0.00010 0.00034
Cl23 -0.00072 -0.00190 0.00075
Cl24 0.00008 0.00009 -0.00009
Cl25 0.00039 -0.00030 -0.00054
Cl26 0.00117 0.00009 0.00082
Cl27 -0.00542 0.00849 -0.04896
Cl28 0.00047 0.00027 -0.00032
Cl29 0.00045 -0.00043 -0.00011
Cl30 0.00043 -0.00006 0.00136
Cl31 0.00021 -0.00026 -0.00003
Cl32 -0.00025 -0.01203 0.01250
Cl33 0.00056 0.00009 0.00015
Cl34 -0.00049 0.00011 0.00047
Cl35 -0.00054 0.00041 0.00109
Cl36 0.01361 0.00285 0.00863
Cl37 -0.01005 -0.00024 0.00784
Cl38 0.00022 -0.00022 0.00003
Cl39 -0.00009 -0.00033 0.00000
Cl40 0.00241 0.00998 0.00494
Cl41 0.00025 0.00035 -0.00002
Cl42 -0.00048 0.00040 0.00020
Bi1 -0.00012 0.00258 -0.00091
Bi2 -0.00094 0.00512 -0.00054
Bi3 -0.00347 0.00203 0.00025
Bi4 -0.00269 -0.00014 0.00093

Cl27 moved by -0.00010 -0.00062 -0.01499; energy -100600.697107
Al1 -0.00055 0.00055 -0.00059
Al2 0.00167 0.00021 -0.00058
Al3 -0.00124 0.00022 0.00200
Al4 0.00041 -0.00065 0.00108
Al5 -0.00073 0.00723 -0.00945
Al6 -0.00016 -0.00093 0.00136
Al7 -0.00070 0.00065 0.00048
Al8 -0.00640 0.00155 -0.00773
Al9 -0.00065 0.00110 -0.00024
Al10 0.00051 -0.00021 0.00033
Cl1 -0.00020 -0.00031 -0.00052
Cl2 0.00017 -0.00063 0.00085
Cl3 -0.00035 0.00024 -0.00009
Cl4 -0.00059 -0.00047 0.00026
Cl5 -0.00404 0.00372 0.00262
Cl6 0.00069 0.00034 0.00178
Cl7 -0.00005 0.00011 0.00016
Cl8 0.00013 0.00019 -0.00051
Cl9 0.00010 0.00030 -0.00030
Cl10 0.00006 -0.00052 -0.00051
Cl11 0.00012 0.00010 -0.00016
Cl12 0.00030 -0.00004 -0.00064
Cl13 0.00003 0.00024 0.00025
Cl14 0.00194 0.00202 0.00024
Cl15 0.00082 -0.00263 0.00054
Cl16 -0.00009 -0.00032 0.00054
Cl17 -0.00018 -0.00088 0.00005
Cl18 0.00059 -0.00036 -0.00038
Cl19 0.00020 -0.00066 -0.00050
Cl20 -0.00044 0.00088 0.00008
Cl21 0.00020 0.00038 -0.00008
Cl22 -0.00014 0.00001 -0.00062
Cl23 0.00065 0.00027 -0.00030
Cl24 0.00019 0.00027 0.00012
Cl25 0.00015 -0.00007 0.00004
Cl26 -0.00092 -0.00020 -0.00137
Cl27 0.00563 -0.00882 0.04879
Cl28 0.00078 0.00046 0.00144
Cl29 0.00100 0.00006 -0.00031
Cl30 -0.00009 0.00070 -0.00090
Cl31 0.00033 -0.00009 -0.00071
Cl32 0.00069 0.01140 -0.01193
Cl33 0.00039 0.00025 -0.00019
Cl34 -0.00056 0.00001 -0.00036
Cl35 0.00080 -0.00150 -0.00118
Cl36 -0.01129 -0.00171 -0.00870
Cl37 0.01083 -0.00012 -0.00837
Cl38 0.00029 -0.00014 -0.00075
Cl39 -0.00011 -0.00033 0.00027
Cl40 -0.00221 -0.01026 -0.00516
Cl41 0.00006 0.00050 -0.00010
Cl42 -0.00055 0.00027 -0.00073
Bi1 -0.00024 -0.00277 0.00203
Bi2 0.00080 -0.00254 0.00125
Bi3 0.00364 0.00262 -0.00183
Bi4 -0.00173 0.00032 -0.00076

Cl28 moved by 0.01500 0.00001 0.00000; energy -100600.696740
Al1 -0.00050 0.00133 -0.00099
Al2 -0.00166 0.00151 0.00068
Al3 0.00014 0.00029 0.00139
Al4 -0.00052 -0.00045 0.00017
Al5 -0.00631 -0.00026 0.00024
Al6 -0.00145 -0.00077 -0.00024
Al7 -0.00047 0.00097 -0.00101
Al8 0.04514 -0.00268 -0.00190
Al9 -0.00070 0.00110 0.00095
Al10 0.00070 0.00205 -0.00263
Cl1 -0.00008 -0.00046 0.00132
Cl2 0.00028 -0.00005 -0.00018
Cl3 -0.00035 -0.00024 0.00002
Cl4 -0.00048 -0.00029 0.00058
Cl5 0.01230 0.00859 -0.00163
Cl6 0.00439 -0.00158 -0.00014
Cl7 0.00029 -0.00027 0.00069
Cl8 0.00022 -0.00012 0.00026
Cl9 -0.00104 -0.00108 0.00030
Cl10 -0.00012 -0.00061 -0.00056
Cl11 -0.00017 -0.00025 0.00037
Cl12 0.00044 -0.00021 -0.00036
Cl13 0.00104 0.00089 -0.00116
Cl14 0.00851 -0.01099 0.00422
Cl15 0.00173 -0.00012 -0.00007
Cl16 0.00090 -0.00024 0.00055
Cl17 0.00066 -0.00091 -0.00018
Cl18 0.00005 -0.00050 -0.00065
Cl19 0.00006 -0.00065 0.00013
Cl20 0.00088 -0.00019 0.00687
Cl21 0.00077 0.00046 0.00009
Cl22 0.00063 0.00032 0.00120
Cl23 -0.00006 -0.00078 0.00024
Cl24 0.00069 0.00025 0.00033
Cl25 0.00029 0.00017 -0.00058
Cl26 0.00046 -0.00027 -0.00075
Cl27 0.00180 0.00010 -0.00029
Cl28 -0.09689 0.00913 0.00555
Cl29 -0.00006 -0.00019 -0.00013
Cl30 0.00059 0.00038 0.00078
Cl31 0.00046 -0.00038 -0.00040
Cl32 0.00062 -0.00004 -0.00046
Cl33 -0.00024 -0.00012 0.00023
Cl34 0.00001 0.00000 0.00058
Cl35 0.00178 0.00237 0.00332
Cl36 0.00727 -0.00424 -0.01618
Cl37 0.00912 0.00015 0.01503
Cl38 0.00007 -0.00018 -0.00008
Cl39 -0.00011 -0.00130 -0.00031
Cl40 0.00139 -0.00005 -0.00004
Cl41 0.00075 0.00051 -0.00006
Cl42 -0.00035 -0.00002 0.00047
Bi1 0.00153 0.00274 -0.00447
Bi2 0.00018 0.00046 0.00155
Bi3 0.01003 -0.00062 -0.01295
Bi4 -0.00460 -0.00263 0.00029

Cl28 moved by -0.01500 -0.00001 0.00000; energy -100600.696691
Al1 0.00069 0.00046 -0.00066
Al2 0.00064 -0.00036 -0.00101
Al3 -0.00162 0.00057 0.00204
Al4 0.00122 -0.00054 0.00037
Al5 0.00624 -0.00012 0.00056
Al6 0.00060 -0.00082 0.00082
Al7 -0.00158 0.00064 -0.00011
Al8 -0.05153 0.00299 0.00312
Al9 -0.00112 0.00118 -0.00051
Al10 -0.00001 -0.00241 0.00147
Cl1 -0.00018 -0.00041 -0.00186
Cl2 0.00023 -0.00122 0.00110
Cl3 -0.00071 -0.00027 0.00011
Cl4 0.00005 -0.00035 0.00062
Cl5 -0.01357 -0.00833 0.00072
Cl6 -0.00349 0.00127 0.00023
Cl7 -0.00009 0.00020 0.00035
Cl8 -0.00004 0.00023 -0.00030
Cl9 0.00040 0.00084 -0.00039
Cl10 0.00027 -0.00044 -0.00037
Cl11 0.00048 0.00041 -0.00030
Cl12 0.00080 -0.00002 -0.00007
Cl13 -0.00127 -0.00077 0.00011
Cl14 -0.00829 0.01167 -0.00575
Cl15 0.00012 -0.00451 0.00087
Cl16 -0.00098 -0.00017 0.00041
Cl17 -0.00020 -0.00058 0.00004
Cl18 0.00092 -0.00046 -0.00047
Cl19 0.00032 -0.00084 -0.00030
Cl20 -0.00176 0.00176 -0.00638
Cl21 -0.00033 0.00022 0.00003
Cl22 -0.00039 -0.00021 -0.00149
Cl23 0.00000 -0.00084 0.00021
Cl24 -0.00043 0.00011 -0.00030
Cl25 0.00026 -0.00055 0.00009
Cl26 -0.00016 0.00018 0.00021
Cl27 -0.00183 -0.00046 0.00007
Cl28 0.10412 -0.00852 -0.00407
Cl29 0.00150 -0.00018 -0.00028
Cl30 -0.00025 0.00023 -0.00029
Cl31 0.00008 0.00003 -0.00034
Cl32 -0.00015 -0.00030 0.00076
Cl33 0.00120 0.00047 -0.00027
Cl34 -0.00108 0.00013 -0.00047
Cl35 -0.00135 -0.00339 -0.00331
Cl36 -0.00539 0.00540 0.01623
Cl37 -0.00869 -0.00051 -0.01573
Cl38 0.00044 -0.00018 -0.00065
Cl39 -0.00010 0.00066 0.00059
Cl40 -0.00118 -0.00005 -0.00014
Cl41 -0.00044 0.00033 -0.00007
Cl42 -0.00070 0.00071 -0.00103
Bi1 -0.00189 -0.00293 0.00562
Bi2 -0.00031 0.00211 -0.00088
Bi3 -0.00972 0.00517 0.01113
Bi4 0.00021 0.00279 -0.00011

Cl28 moved by 0.00364 0.01455 0.00000; energy -100600.697201
Al1 -0.00005 0.00082 -0.00093
Al2 -0.00079 0.00057 -0.00038
Al3 -0.00060 0.00023 0.00116
Al4 -0.00043 -0.00016 -0.00069
Al5 -0.00491 0.00063 0.00065
Al6 -0.00068 -0.00066 -0.00005
Al7 -0.00079 0.00113 -0.00082
Al8 0.00233 0.00957 0.00099
Al9 -0.00084 0.00025 0.00042
Al10 0.00011 0.00384 -0.00130
Cl1 0.00039 -0.00358 -0.00199
Cl2 0.00026 -0.00012 0.00010
Cl3 -0.00039 -0.00007 -0.00002
Cl4 -0.00036 -0.00033 0.00050
Cl5 0.01466 0.00735 -0.00166
Cl6 0.00003 0.00014 -0.00008
Cl7 0.00020 -0.00016 0.00096
Cl8 0.00012 0.00009 0.00010
Cl9 -0.00054 -0.00057 0.00018
Cl10 0.00009 -0.00034 -0.00027
Cl11 0.00011 -0.00003 0.00003
Cl12 0.00045 -0.00024 -0.00043
Cl13 0.00083 0.00149 -0.00143
Cl14 -0.00769 0.00530 -0.00349
Cl15 0.00159 -0.00128 0.00058
Cl16 0.00036 -0.00023 0.00052
Cl17 0.00025 -0.00049 -0.00012
Cl18 0.00042 -0.00043 -0.00041
Cl19 0.00016 -0.00060 0.00008
Cl20 0.00099 -0.00048 0.00957
Cl21 0.00056 0.00026 0.00015
Cl22 0.00002 -0.00008 -0.00003
Cl23 -0.00008 -0.00046 0.00012
Cl24 0.00036 0.00021 -0.00003
Cl25 0.00024 0.00006 -0.00054
Cl26 0.00027 -0.00013 0.00010
Cl27 0.00065 -0.00111 -0.00021
Cl28 -0.01502 -0.03344 -0.02740
Cl29 0.00072 -0.00005 -0.00019
Cl30 0.00039 0.00025 0.00046
Cl31 0.00031 -0.00021 -0.00033
Cl32 0.00056 -0.00002 -0.00081
Cl33 0.00009 -0.00042 0.00016
Cl34 -0.00014 -0.00022 0.00027
Cl35 0.00136 0.00037 0.00035
Cl36 0.00109 -0.00261 -0.00370
Cl37 0.00515 -0.00278 0.00746
Cl38 0.00018 -0.00018 -0.00007
Cl39 -0.00097 0.00240 0.00212
Cl40 0.00093 0.00004 0.00040
Cl41 0.00031 0.00025 0.00007
Cl42 -0.00010 -0.00020 0.00076
Bi1 -0.00015 0.00278 0.00095
Bi2 0.00005 0.00011 0.00183
Bi3 0.00158 0.01506 0.01538
Bi4 -0.00363 -0.00153 0.00096

Cl28 moved by -0.00364 -0.01455 0.00000; energy -100600.697184
Al1 0.00024 0.00098 -0.00071
Al2 -0.00024 0.00058 0.00002
Al3 -0.00087 0.00063 0.00226
Al4 0.00112 -0.00083 0.00121
Al5 0.00486 -0.00101 0.00016
Al6 -0.00018 -0.00093 0.00063
Al7 -0.00125 0.00048 -0.00030
Al8 -0.00304 -0.00952 0.00031
Al9 -0.00098 0.00203 0.00002
Al10 0.00058 -0.00415 0.00011
Cl1 -0.00063 0.00266 0.00147
Cl2 0.00025 -0.00117 0.00082
Cl3 -0.00067 -0.00044 0.00014
Cl4 -0.00007 -0.00032 0.00070
Cl5 -0.01607 -0.00702 0.00075
Cl6 0.00076 -0.00037 0.00017
Cl7 0.00000 0.00009 0.00009
Cl8 0.00006 0.00002 -0.00014
Cl9 -0.00010 0.00032 -0.00026
Cl10 0.00006 -0.00072 -0.00065
Cl11 0.00020 0.00018 0.00004
Cl12 0.00079 0.00000 -0.00001
Cl13 -0.00106 -0.00138 0.00038
Cl14 0.00792 -0.00483 0.00202
Cl15 0.00029 -0.00330 0.00025
Cl16 -0.00044 -0.00018 0.00044
Cl17 0.00021 -0.00100 -0.00002
Cl18 0.00055 -0.00053 -0.00071
Cl19 0.00022 -0.00089 -0.00024
Cl20 -0.00185 0.00204 -0.00889
Cl21 -0.00012 0.00043 -0.00004
Cl22 0.00022 0.00019 -0.00024
Cl23 0.00001 -0.00116 0.00032
Cl24 -0.00009 0.00014 0.00006
Cl25 0.00031 -0.00044 0.00005
Cl26 0.00001 0.00004 -0.00062
Cl27 -0.00067 0.00076 -0.00002
Cl28 0.01650 0.03450 0.02842
Cl29 0.00072 -0.00032 -0.00023
Cl30 -0.00004 0.00036 0.00004
Cl31 0.00023 -0.00014 -0.00041
Cl32 -0.00009 -0.00032 0.00111
Cl33 0.00086 0.00077 -0.00019
Cl34 -0.00092 0.00034 -0.00016
Cl35 -0.00103 -0.00146 -0.00044
Cl36 0.00103 0.00369 0.00336
Cl37 -0.00457 0.00252 -0.00785
Cl38 0.00034 -0.00017 -0.00065
Cl39 0.00080 -0.00314 -0.00192
Cl40 -0.00072 -0.00014 -0.00058
Cl41 0.00000 0.00060 -0.00019
Cl42 -0.00094 0.00088 -0.00130
Bi1 -0.00021 -0.00296 0.00015
Bi2 -0.00017 0.00245 -0.00116
Bi3 -0.00133 -0.01054 -0.01678
Bi4 -0.00079 0.00172 -0.00078

Cl28 moved by 0.00010 0.00062 0.01499; energy -100600.696698
Al1 0.00035 0.00081 -0.00121
Al2 0.00039 0.00039 -0.00105
Al3 -0.00010 0.00139 0.00034
Al4 -0.00146 -0.00020 -0.00260
Al5 -0.00105 -0.00047 0.00190
Al6 -0.00148 -0.00068 -0.00172
Al7 -0.00041 0.00202 -0.00200
Al8 -0.01736 0.00185 0.01402
Al9 -0.00118 -0.00035 0.00129
Al10 0.00004 0.00729 -0.00403
Cl1 0.00049 -0.00235 0.00129
Cl2 0.00035 0.00015 -0.00063
Cl3 -0.00051 -0.00014 0.00004
Cl4 -0.00049 -0.00045 0.00065
Cl5 0.00145 0.00088 -0.00206
Cl6 0.00006 -0.00026 -0.00032
Cl7 0.00015 -0.00023 0.00149
Cl8 0.00012 0.00006 0.00062
Cl9 -0.00103 -0.00162 0.00055
Cl10 0.00014 -0.00024 -0.00004
Cl11 -0.00012 -0.00059 0.00052
Cl12 0.00041 -0.00030 -0.00021
Cl13 -0.00004 0.00079 -0.00149
Cl14 0.00398 -0.00419 -0.00096
Cl15 0.00259 0.00258 -0.00283
Cl16 0.00023 -0.00023 0.00025
Cl17 0.00012 -0.00046 -0.00013
Cl18 0.00036 -0.00049 -0.00059
Cl19 0.00007 -0.00084 0.00081
Cl20 0.00223 -0.00269 0.01960
Cl21 0.00096 0.00031 0.00045
Cl22 0.00049 0.00031 0.00147
Cl23 -0.00034 -0.00031 0.00013
Cl24 0.00045 0.00017 -0.00039
Cl25 0.00038 -0.00011 -0.00122
Cl26 0.00009 0.00004 0.00096
Cl27 0.00053 -0.00025 -0.00100
Cl28 0.00520 -0.03185 -0.10272
Cl29 0.00047 -0.00100 0.00034
Cl30 0.00104 0.00039 0.00131
Cl31 0.00039 -0.00008 0.00025
Cl32 0.00031 -0.00003 -0.00105
Cl33 -0.00039 -0.00116 0.00053
Cl34 0.00064 -0.00030 0.00123
Cl35 0.00253 -0.00010 -0.00188
Cl36 -0.00857 0.00255 0.00406
Cl37 0.01585 -0.00038 0.01823
Cl38 0.00003 -0.00038 0.00059
Cl39 -0.00111 0.00309 0.00162
Cl40 0.00035 0.00001 -0.00005
Cl41 0.00061 0.00027 0.00040
Cl42 0.00042 -0.00072 0.00229
Bi1 -0.00094 0.00569 -0.00532
Bi2 0.00032 0.00009 0.00176
Bi3 -0.00364 0.02389 0.05365
Bi4 -0.00440 -0.00156 0.00288

Cl28 moved by -0.00010 -0.00062 -0.01499; energy -100600.696698
Al1 -0.00016 0.00099 -0.00042
Al2 -0.00144 0.00076 0.00067
Al3 -0.00137 -0.00053 0.00306
Al4 0.00212 -0.00078 0.00309
Al5 0.00089 0.00011 -0.00109
Al6 0.00061 -0.00092 0.00230
Al7 -0.00162 -0.00040 0.00089
Al8 0.01650 -0.00181 -0.01282
Al9 -0.00064 0.00263 -0.00087
Al10 0.00064 -0.00746 0.00283
Cl1 -0.00072 0.00143 -0.00178
Cl2 0.00017 -0.00142 0.00155
Cl3 -0.00055 -0.00037 0.00008
Cl4 0.00006 -0.00020 0.00055
Cl5 -0.00231 -0.00029 0.00110
Cl6 0.00073 0.00003 0.00041
Cl7 0.00005 0.00016 -0.00043
Cl8 0.00006 0.00005 -0.00066
Cl9 0.00038 0.00138 -0.00064
Cl10 0.00001 -0.00082 -0.00087
Cl11 0.00042 0.00073 -0.00045
Cl12 0.00082 0.00006 -0.00023
Cl13 -0.00017 -0.00064 0.00041
Cl14 -0.00355 0.00452 -0.00039
Cl15 -0.00069 -0.00709 0.00355
Cl16 -0.00031 -0.00019 0.00070
Cl17 0.00035 -0.00104 0.00000
Cl18 0.00061 -0.00047 -0.00052
Cl19 0.00031 -0.00065 -0.00097
Cl20 -0.00304 0.00417 -0.01852
Cl21 -0.00050 0.00039 -0.00034
Cl22 -0.00025 -0.00019 -0.00172
Cl23 0.00028 -0.00130 0.00031
Cl24 -0.00018 0.00019 0.00041
Cl25 0.00017 -0.00027 0.00072
Cl26 0.00021 -0.00013 -0.00148
Cl27 -0.00054 -0.00011 0.00078
Cl28 -0.00392 0.03108 0.10048
Cl29 0.00097 0.00064 -0.00076
Cl30 -0.00069 0.00023 -0.00080
Cl31 0.00015 -0.00027 -0.00099
Cl32 0.00016 -0.00031 0.00131
Cl33 0.00133 0.00149 -0.00056
Cl34 -0.00168 0.00042 -0.00111
Cl35 -0.00220 -0.00102 0.00174
Cl36 0.01043 -0.00142 -0.00426
Cl37 -0.01572 -0.00001 -0.01895
Cl38 0.00048 0.00003 -0.00130
Cl39 0.00093 -0.00385 -0.00138
Cl40 -0.00013 -0.00011 -0.00010
Cl41 -0.00030 0.00058 -0.00053
Cl42 -0.00144 0.00138 -0.00279
Bi1 0.00060 -0.00590 0.00637
Bi2 -0.00044 0.00245 -0.00103
Bi3 0.00416 -0.01765 -0.05186
Bi4 -0.00005 0.00175 -0.00267

Cl29 moved by 0.01500 0.00001 0.00000; energy -100600.696721
Al1 -0.00033 0.00106 -0.00181
Al2 -0.00159 0.00059 -0.00039
Al3 0.01306 -0.01915 0.00595
Al4 -0.00121 -0.00027 0.00031
Al5 -0.00025 -0.00092 0.00069
Al6 -0.00352 -0.00307 -0.00749
Al7 -0.00056 -0.00175 0.00014
Al8 0.00024 -0.00254 0.00264
Al9 -0.00317 -0.00077 -0.00426
Al10 0.00046 -0.00063 0.00003
Cl1 -0.00016 -0.00035 -0.00038
Cl2 0.00041 -0.00065 0.00089
Cl3 -0.00064 -0.00045 0.00026
Cl4 -0.00056 -0.00007 -0.00010
Cl5 -0.00061 0.00078 -0.00075
Cl6 0.00075 -0.00004 0.00013
Cl7 0.00037 0.00004 0.00036
Cl8 0.00029 -0.00041 0.00137
Cl9 0.00580 -0.01036 0.00190
Cl10 0.01453 0.01374 -0.00004
Cl11 0.00017 0.00051 -0.00014
Cl12 0.00001 0.00015 -0.00039
Cl13 -0.00011 0.00013 -0.00056
Cl14 -0.00117 0.00154 -0.00641
Cl15 0.00057 -0.00248 0.00045
Cl16 0.00022 -0.00028 0.00058
Cl17 0.00142 -0.00056 0.00040
Cl18 -0.00074 0.00234 0.00161
Cl19 -0.00117 0.00239 -0.00281
Cl20 -0.00046 0.00084 0.00027
Cl21 0.00653 -0.00048 -0.00137
Cl22 0.00014 0.00124 0.00304
Cl23 -0.00021 -0.00099 0.00040
Cl24 0.00069 0.00014 0.00066
Cl25 0.00218 0.00041 0.00321
Cl26 0.00067 -0.00067 -0.00020
Cl27 0.00027 0.00052 -0.00042
Cl28 -0.00015 0.00056 0.00031
Cl29 -0.09986 0.01133 0.00279
Cl30 0.01854 0.00278 0.00787
Cl31 0.00079 -0.00025 -0.00009
Cl32 0.00026 -0.00008 0.00001
Cl33 0.00024 0.00052 -0.00016
Cl34 -0.00019 0.00013 0.00005
Cl35 -0.00006 -0.00086 0.00006
Cl36 0.00062 0.00090 -0.00076
Cl37 -0.00165 0.00321 -0.00180
Cl38 -0.00048 0.00035 -0.00035
Cl39 0.00054 0.00047 0.00046
Cl40 0.00044 -0.00007 -0.00016
Cl41 0.00134 0.00114 0.00036
Cl42 -0.00030 0.00034 -0.00061
Bi1 0.04814 -0.00435 -0.00378
Bi2 0.00061 0.00140 0.00059
Bi3 0.00106 0.00241 -0.00046
Bi4 -0.00225 0.00055 -0.00205

Cl29 moved by -0.01500 -0.00001 0.00000; energy -100600.696682
Al1 0.00052 0.00072 0.00019
Al2 0.00057 0.00056 0.00002
Al3 -0.01432 0.02017 -0.00256
Al4 0.00191 -0.00068 0.00021
Al5 0.00017 0.00058 0.00011
Al6 0.00264 0.00151 0.00819
Al7 -0.00148 0.00345 -0.00129
Al8 -0.00098 0.00258 -0.00130
Al9 0.00143 0.00303 0.00469
Al10 0.00024 0.00037 -0.00121
Cl1 -0.00009 -0.00054 -0.00017
Cl2 0.00009 -0.00063 0.00002
Cl3 -0.00042 -0.00005 -0.00014
Cl4 0.00013 -0.00059 0.00132
Cl5 -0.00043 -0.00028 -0.00019
Cl6 0.00004 -0.00020 -0.00004
Cl7 -0.00017 -0.00011 0.00070
Cl8 -0.00011 0.00053 -0.00143
Cl9 -0.00652 0.01037 -0.00204
Cl10 -0.01417 -0.01447 -0.00092
Cl11 0.00012 -0.00038 0.00021
Cl12 0.00123 -0.00040 -0.00003
Cl13 -0.00012 0.00000 -0.00049
Cl14 0.00153 -0.00110 0.00504
Cl15 0.00131 -0.00211 0.00033
Cl16 -0.00031 -0.00014 0.00039
Cl17 -0.00096 -0.00093 -0.00054
Cl18 0.00163 -0.00345 -0.00282
Cl19 0.00154 -0.00403 0.00280
Cl20 -0.00041 0.00069 0.00043
Cl21 -0.00600 0.00109 0.00135
Cl22 0.00010 -0.00115 -0.00337
Cl23 0.00015 -0.00062 0.00005
Cl24 -0.00043 0.00022 -0.00063
Cl25 -0.00159 -0.00075 -0.00362
Cl26 -0.00037 0.00054 -0.00031
Cl27 -0.00031 -0.00089 0.00019
Cl28 0.00141 0.00018 0.00081
Cl29 0.10474 -0.01161 -0.00351
Cl30 -0.01861 -0.00220 -0.00753
Cl31 -0.00024 -0.00009 -0.00066
Cl32 0.00021 -0.00027 0.00027
Cl33 0.00071 -0.00019 0.00013
Cl34 -0.00087 -0.00001 0.00006
Cl35 0.00038 -0.00025 -0.00019
Cl36 0.00145 0.00019 0.00053
Cl37 0.00225 -0.00357 0.00140
Cl38 0.00098 -0.00073 -0.00036
Cl39 -0.00076 -0.00113 -0.00018
Cl40 -0.00022 -0.00003 -0.00001
Cl41 -0.00104 -0.00032 -0.00049
Cl42 -0.00075 0.00033 0.00008
Bi1 -0.05201 0.00373 0.00537
Bi2 -0.00075 0.00116 0.00009
Bi3 -0.00088 0.00224 -0.00115
Bi4 -0.00215 -0.00036 0.00223

Cl29 moved by 0.00364 0.01455 0.00000; energy -100600.696790
Al1 -0.00006 0.00161 -0.00143
Al2 -0.00130 -0.00158 -0.00004
Al3 -0.00055 0.04322 -0.00602
Al4 0.00064 -0.00241 -0.00014
Al5 0.00007 -0.00134 0.00041
Al6 -0.00164 -0.00153 -0.00474
Al7 -0.00114 -0.00381 0.00110
Al8 -0.00098 -0.00265 0.00270
Al9 -0.00586 0.00071 -0.00433
Al10 -0.00014 -0.00162 -0.00168
Cl1 -0.00013 -0.00022 -0.00041
Cl2 0.00085 -0.00109 0.00155
Cl3 -0.00078 -0.00051 0.00023
Cl4 -0.00060 0.00022 -0.00075
Cl5 -0.00053 0.00125 -0.00069
Cl6 0.00050 0.00015 0.00010
Cl7 0.00013 0.00121 0.00039
Cl8 0.00019 -0.00088 0.00094
Cl9 -0.01662 0.00308 -0.00047
Cl10 0.01651 0.01209 -0.00034
Cl11 0.00073 0.00134 -0.00010
Cl12 -0.00008 0.00014 -0.00074
Cl13 -0.00014 0.00025 -0.00058
Cl14 -0.00035 0.00134 -0.00478
Cl15 0.00069 -0.00277 0.00041
Cl16 0.00014 -0.00035 0.00047
Cl17 0.00098 -0.00046 0.00048
Cl18 0.00371 0.01317 0.00883
Cl19 0.00019 0.00753 -0.01068
Cl20 -0.00039 0.00085 0.00030
Cl21 0.00047 0.00074 0.00131
Cl22 0.00114 0.00058 0.00099
Cl23 -0.00031 -0.00113 0.00035
Cl24 0.00052 0.00008 0.00022
Cl25 0.00142 -0.00122 0.00152
Cl26 -0.00039 0.00226 -0.00061
Cl27 0.00031 0.00065 -0.00045
Cl28 0.00044 0.00056 -0.00030
Cl29 -0.01290 -0.09105 0.01410
Cl30 0.01255 0.00219 0.00512
Cl31 0.00045 -0.00054 0.00033
Cl32 0.00019 0.00004 -0.00001
Cl33 0.00068 0.00096 -0.00026
Cl34 -0.00054 0.00040 0.00038
Cl35 -0.00014 -0.00106 0.00003
Cl36 0.00091 0.00088 -0.00072
Cl37 0.00024 -0.00037 -0.00072
Cl38 -0.00020 0.00136 -0.00123
Cl39 0.00101 0.00090 0.00027
Cl40 -0.00005 0.00025 0.00000
Cl41 0.00071 0.00139 0.00012
Cl42 -0.00085 0.00214 0.00144
Bi1 0.00072 0.00729 -0.00228
Bi2 0.00103 0.00157 0.00107
Bi3 0.00093 0.00272 0.00020
Bi4 -0.00233 0.00146 -0.00087

Cl29 moved by -0.00364 -0.01455 0.00000; energy -100600.696817
Al1 0.00026 0.00018 -0.00021
Al2 0.00028 0.00273 -0.00033
Al3 -0.00114 -0.03735 0.00816
Al4 0.00002 0.00140 0.00065
Al5 -0.00013 0.00098 0.00040
Al6 0.00080 -0.00007 0.00529
Al7 -0.00089 0.00543 -0.00222
Al8 0.00025 0.00264 -0.00136
Al9 0.00401 0.00160 0.00475
Al10 0.00083 0.00133 0.00051
Cl1 -0.00012 -0.00066 -0.00014
Cl2 -0.00033 -0.00020 -0.00063
Cl3 -0.00028 -0.00001 -0.00010
Cl4 0.00017 -0.00087 0.00195
Cl5 -0.00052 -0.00074 -0.00025
Cl6 0.00028 -0.00038 -0.00001
Cl7 0.00007 -0.00127 0.00066
Cl8 -0.00001 0.00099 -0.00097
Cl9 0.01590 -0.00328 0.00035
Cl10 -0.01594 -0.01286 -0.00063
Cl11 -0.00042 -0.00119 0.00016
Cl12 0.00132 -0.00038 0.00031
Cl13 -0.00009 -0.00012 -0.00048
Cl14 0.00068 -0.00088 0.00331
Cl15 0.00119 -0.00182 0.00037
Cl16 -0.00023 -0.00007 0.00050
Cl17 -0.00051 -0.00103 -0.00061
Cl18 -0.00271 -0.01380 -0.00969
Cl19 0.00019 -0.00901 0.01039
Cl20 -0.00047 0.00069 0.00039
Cl21 -0.00005 -0.00003 -0.00118
Cl22 -0.00094 -0.00047 -0.00125
Cl23 0.00025 -0.00049 0.00010
Cl24 -0.00026 0.00028 -0.00019
Cl25 -0.00086 0.00082 -0.00202
Cl26 0.00071 -0.00237 0.00010
Cl27 -0.00035 -0.00101 0.00023
Cl28 0.00082 0.00019 0.00142
Cl29 0.01435 0.08516 -0.01328
Cl30 -0.01216 -0.00159 -0.00460
Cl31 0.00009 0.00019 -0.00107
Cl32 0.00028 -0.00039 0.00030
Cl33 0.00026 -0.00062 0.00022
Cl34 -0.00050 -0.00027 -0.00027
Cl35 0.00046 -0.00005 -0.00016
Cl36 0.00115 0.00022 0.00048
Cl37 0.00025 0.00008 0.00031
Cl38 0.00072 -0.00172 0.00051
Cl39 -0.00121 -0.00156 0.00001
Cl40 0.00026 -0.00035 -0.00017
Cl41 -0.00040 -0.00054 -0.00024
Cl42 -0.00017 -0.00154 -0.00202
Bi1 -0.00116 -0.00756 0.00344
Bi2 -0.00115 0.00099 -0.00039
Bi3 -0.00075 0.00192 -0.00181
Bi4 -0.00209 -0.00125 0.00106

Cl29 moved by 0.00010 0.00062 0.01499; energy -100600.697257
Al1 0.00004 0.00080 -0.00091
Al2 -0.00065 0.00090 0.00002
Al3 -0.00027 -0.00474 0.01328
Al4 0.00029 -0.00026 0.00081
Al5 0.00018 0.00007 0.00014
Al6 -0.00022 -0.00019 0.00208
Al7 -0.00121 0.00540 -0.00086
Al8 -0.00025 0.00027 0.00012
Al9 -0.00287 0.00139 0.00137
Al10 0.00047 0.00041 -0.00066
Cl1 -0.00011 -0.00060 0.00001
Cl2 0.00041 -0.00071 0.00079
Cl3 -0.00035 -0.00017 0.00004
Cl4 0.00018 -0.00078 0.00212
Cl5 -0.00067 0.00027 -0.00036
Cl6 0.00043 -0.00014 0.00011
Cl7 0.00013 -0.00019 0.00030
Cl8 0.00011 0.00017 -0.00029
Cl9 0.00329 -0.00173 -0.00266
Cl10 -0.00189 -0.00249 -0.00272
Cl11 -0.00033 -0.00068 0.00019
Cl12 0.00129 -0.00036 0.00020
Cl13 -0.00009 0.00001 -0.00015
Cl14 -0.00035 -0.00010 -0.00182
Cl15 0.00089 -0.00233 0.00050
Cl16 0.00003 -0.00016 0.00076
Cl17 0.00016 -0.00078 -0.00026
Cl18 0.00252 0.00815 0.00254
Cl19 -0.00021 -0.01318 0.01097
Cl20 -0.00041 0.00072 0.00048
Cl21 -0.00303 0.00125 0.00167
Cl22 0.00150 -0.00088 -0.00276
Cl23 0.00012 -0.00077 0.00025
Cl24 0.00010 0.00023 0.00038
Cl25 0.00218 0.00053 0.00175
Cl26 0.00033 -0.00049 -0.00037
Cl27 -0.00015 -0.00038 -0.00001
Cl28 0.00070 0.00038 0.00107
Cl29 0.00336 0.00924 -0.02843
Cl30 -0.00344 -0.00015 -0.00093
Cl31 0.00020 -0.00015 -0.00024
Cl32 0.00026 -0.00031 0.00045
Cl33 0.00043 -0.00011 0.00000
Cl34 -0.00060 -0.00006 -0.00004
Cl35 0.00014 -0.00062 -0.00001
Cl36 0.00106 0.00064 0.00007
Cl37 0.00033 -0.00005 0.00006
Cl38 0.00040 -0.00086 -0.00119
Cl39 0.00020 -0.00040 0.00004
Cl40 0.00007 -0.00018 -0.00017
Cl41 0.00011 0.00042 -0.00025
Cl42 -0.00065 0.00082 -0.00024
Bi1 -0.00087 -0.00094 0.00674
Bi2 -0.00098 0.00126 -0.00085
Bi3 -0.00005 0.00245 -0.00188
Bi4 -0.00227 0.00019 -0.00122

Cl29 moved by -0.00010 -0.00062 -0.01499; energy -100600.697263
Al1 0.00015 0.00099 -0.00074
Al2 -0.00037 0.00027 -0.00039
Al3 -0.00115 0.00553 -0.00973
Al4 0.00038 -0.00073 -0.00029
Al5 -0.00025 -0.00043 0.00067
Al6 -0.00063 -0.00142 -0.00154
Al7 -0.00082 -0.00382 -0.00028
Al8 -0.00048 -0.00026 0.00123
Al9 0.00106 0.00090 -0.00092
Al10 0.00022 -0.00069 -0.00052
Cl1 -0.00014 -0.00029 -0.00056
Cl2 0.00010 -0.00057 0.00013
Cl3 -0.00072 -0.00034 0.00009
Cl4 -0.00061 0.00013 -0.00094
Cl5 -0.00037 0.00023 -0.00058
Cl6 0.00036 -0.00009 -0.00002
Cl7 0.00007 0.00011 0.00076
Cl8 0.00007 -0.00006 0.00026
Cl9 -0.00384 0.00146 0.00260
Cl10 0.00197 0.00138 0.00181
Cl11 0.00064 0.00083 -0.00012
Cl12 -0.00006 0.00013 -0.00064
Cl13 -0.00014 0.00012 -0.00092
Cl14 0.00064 0.00054 0.00033
Cl15 0.00099 -0.00226 0.00028
Cl16 -0.00011 -0.00026 0.00020
Cl17 0.00030 -0.00071 0.00012
Cl18 -0.00154 -0.00899 -0.00365
Cl19 0.00061 0.01200 -0.01141
Cl20 -0.00046 0.00082 0.00021
Cl21 0.00357 -0.00059 -0.00160
Cl22 -0.00131 0.00098 0.00246
Cl23 -0.00019 -0.00085 0.00020
Cl24 0.00017 0.00013 -0.00035
Cl25 -0.00157 -0.00089 -0.00220
Cl26 -0.00005 0.00038 -0.00015
Cl27 0.00011 0.00002 -0.00021
Cl28 0.00056 0.00036 0.00005
Cl29 -0.00257 -0.00975 0.02817
Cl30 0.00387 0.00078 0.00147
Cl31 0.00034 -0.00019 -0.00050
Cl32 0.00021 -0.00003 -0.00017
Cl33 0.00052 0.00045 -0.00004
Cl34 -0.00045 0.00019 0.00016
Cl35 0.00018 -0.00048 -0.00012
Cl36 0.00100 0.00046 -0.00031
Cl37 0.00021 -0.00025 -0.00048
Cl38 0.00011 0.00050 0.00048
Cl39 -0.00041 -0.00026 0.00024
Cl40 0.00015 0.00008 0.00000
Cl41 0.00019 0.00042 0.00013
Cl42 -0.00039 -0.00016 -0.00029
Bi1 0.00091 0.00067 -0.00563
Bi2 0.00087 0.00130 0.00155
Bi3 0.00023 0.00219 0.00027
Bi4 -0.00215 0.00001 0.00141

Cl30 moved by 0.01500 0.00001 0.00000; energy -100600.696653
Al1 0.00043 0.00050 -0.00329
Al2 -0.00022 -0.00056 0.00058
Al3 -0.00324 -0.00798 0.00370
Al4 -0.00207 -0.00530 0.00080
Al5 0.00070 -0.00043 0.00034
Al6 0.01307 -0.00657 -0.01918
Al7 -0.00106 0.00004 0.00002
Al8 0.00067 0.00076 -0.00204
Al9 -0.00257 0.00142 0.00013
Al10 -0.00079 -0.00017 -0.00080
Cl1 0.00003 -0.00056 -0.00002
Cl2 0.00042 -0.00079 0.00059
Cl3 -0.00092 -0.00064 0.00062
Cl4 -0.00037 -0.00029 0.00033
Cl5 -0.00103 0.00005 -0.00005
Cl6 0.00020 -0.00011 -0.00022
Cl7 0.00025 0.00046 0.00040
Cl8 -0.00185 -0.00081 0.00336
Cl9 -0.00125 0.00286 -0.00108
Cl10 0.00484 -0.00075 -0.00023
Cl11 0.00055 0.00024 -0.00003
Cl12 0.00030 0.00001 -0.00026
Cl13 -0.00020 0.00010 -0.00041
Cl14 -0.00232 -0.00011 0.00252
Cl15 0.00118 -0.00228 0.00045
Cl16 -0.00010 -0.00017 0.00083
Cl17 0.00043 -0.00102 0.00006
Cl18 0.00164 0.00031 -0.00009
Cl19 0.00037 0.00026 -0.00114
Cl20 -0.00003 0.00068 0.00085
Cl21 0.01508 0.00780 0.01246
Cl22 0.00617 -0.00312 -0.00966
Cl23 -0.00070 -0.00072 0.00053
Cl24 0.00033 0.00020 0.00037
Cl25 0.00169 -0.00110 -0.00208
Cl26 0.00152 0.00291 -0.00123
Cl27 -0.00085 -0.00008 0.00015
Cl28 0.00105 0.00049 0.00142
Cl29 0.01950 0.00798 -0.00437
Cl30 -0.10955 0.00544 0.00912
Cl31 -0.00041 -0.00004 0.00010
Cl32 0.00011 -0.00010 0.00023
Cl33 0.00062 0.00003 -0.00002
Cl34 0.00021 0.00067 0.00051
Cl35 0.00036 -0.00048 -0.00005
Cl36 0.00111 0.00048 0.00031
Cl37 -0.00024 -0.00509 0.00301
Cl38 0.00068 0.00013 -0.00062
Cl39 0.00061 0.00007 0.00005
Cl40 -0.00042 -0.00005 -0.00021
Cl41 -0.00095 0.00389 0.00159
Cl42 0.00070 0.00080 -0.00037
Bi1 0.05858 -0.00281 0.00414
Bi2 0.00064 0.00131 0.00001
Bi3 -0.00051 0.00219 -0.00208
Bi4 -0.00242 0.00006 -0.00007

Cl30 moved by -0.01500 -0.00001 0.00000; energy -100600.696668
Al1 -0.00024 0.00127 0.00155
Al2 -0.00083 0.00172 -0.00094
Al3 0.00179 0.00871 -0.00024
Al4 0.00266 0.00432 -0.00027
Al5 -0.00077 0.00007 0.00046
Al6 -0.01412 0.00494 0.01963
Al7 -0.00097 0.00156 -0.00113
Al8 -0.00140 -0.00075 0.00338
Al9 0.00072 0.00085 0.00028
Al10 0.00147 -0.00010 -0.00038
Cl1 -0.00027 -0.00033 -0.00053
Cl2 0.00010 -0.00049 0.00034
Cl3 -0.00015 0.00011 -0.00047
Cl4 -0.00007 -0.00035 0.00086
Cl5 -0.00002 0.00046 -0.00089
Cl6 0.00058 -0.00012 0.00031
Cl7 -0.00003 -0.00052 0.00064
Cl8 0.00203 0.00085 -0.00316
Cl9 0.00059 -0.00306 0.00097
Cl10 -0.00473 -0.00020 -0.00069
Cl11 -0.00024 -0.00009 0.00010
Cl12 0.00092 -0.00024 -0.00017
Cl13 -0.00003 0.00003 -0.00065
Cl14 0.00261 0.00056 -0.00395
Cl15 0.00070 -0.00231 0.00033
Cl16 0.00002 -0.00025 0.00014
Cl17 0.00004 -0.00047 -0.00020
Cl18 -0.00066 -0.00126 -0.00101
Cl19 0.00001 -0.00173 0.00096
Cl20 -0.00083 0.00086 -0.00016
Cl21 -0.01485 -0.00724 -0.01266
Cl22 -0.00584 0.00315 0.00915
Cl23 0.00062 -0.00090 -0.00007
Cl24 -0.00004 0.00016 -0.00032
Cl25 -0.00117 0.00074 0.00166
Cl26 -0.00127 -0.00308 0.00071
Cl27 0.00080 -0.00027 -0.00037
Cl28 0.00021 0.00026 -0.00030
Cl29 -0.01765 -0.00821 0.00386
Cl30 0.10594 -0.00476 -0.00887
Cl31 0.00095 -0.00030 -0.00082
Cl32 0.00036 -0.00025 0.00006
Cl33 0.00033 0.00031 -0.00002
Cl34 -0.00124 -0.00055 -0.00040
Cl35 -0.00005 -0.00064 -0.00008
Cl36 0.00095 0.00062 -0.00055
Cl37 0.00079 0.00467 -0.00339
Cl38 -0.00017 -0.00047 -0.00011
Cl39 -0.00080 -0.00073 0.00023
Cl40 0.00063 -0.00005 0.00004
Cl41 0.00133 -0.00290 -0.00164
Cl42 -0.00174 -0.00013 -0.00017
Bi1 -0.05492 0.00269 -0.00238
Bi2 -0.00074 0.00126 0.00066
Bi3 0.00069 0.00246 0.00046
Bi4 -0.00201 0.00014 0.00021

Cl30 moved by 0.00364 0.01455 0.00000; energy -100600.697198
Al1 -0.00006 0.00231 0.00020
Al2 -0.00059 -0.00082 0.00096
Al3 -0.00146 -0.00250 0.00282
Al4 -0.00383 -0.00249 0.00127
Al5 0.00018 -0.00005 0.00044
Al6 0.00215 0.01001 0.00548
Al7 -0.00086 0.00015 -0.00033
Al8 -0.00040 0.00077 0.00005
Al9 -0.00111 0.00080 0.00011
Al10 -0.00035 -0.00048 -0.00088
Cl1 -0.00001 -0.00050 0.00009
Cl2 0.00027 -0.00064 0.00062
Cl3 -0.00035 0.00017 -0.00030
Cl4 -0.00022 -0.00021 0.00067
Cl5 -0.00062 0.00013 -0.00027
Cl6 0.00038 0.00002 -0.00002
Cl7 0.00047 0.00056 -0.00010
Cl8 -0.00020 0.00113 -0.01011
Cl9 0.00029 -0.00092 0.00025
Cl10 -0.00056 0.00111 -0.00075
Cl11 0.00033 0.00034 0.00001
Cl12 0.00050 0.00014 0.00012
Cl13 -0.00011 0.00013 -0.00037
Cl14 -0.00009 0.00000 0.00017
Cl15 0.00094 -0.00243 0.00048
Cl16 0.00000 -0.00027 0.00073
Cl17 0.00006 0.00125 0.00057
Cl18 0.00087 -0.00015 -0.00030
Cl19 0.00026 -0.00034 -0.00064
Cl20 -0.00027 0.00073 0.00092
Cl21 0.00843 0.00202 0.00637
Cl22 -0.00444 -0.00198 0.00020
Cl23 0.00015 -0.00091 0.00018
Cl24 -0.00013 0.00009 -0.00005
Cl25 -0.00014 -0.00010 0.00040
Cl26 0.00202 0.00229 -0.00142
Cl27 -0.00019 -0.00009 -0.00041
Cl28 0.00081 0.00032 0.00085
Cl29 0.00761 0.00305 -0.00172
Cl30 -0.02077 -0.03229 -0.01511
Cl31 0.00002 -0.00110 0.00031
Cl32 0.00022 -0.00014 0.00027
Cl33 0.00043 0.00028 -0.00008
Cl34 0.00033 0.00038 0.00047
Cl35 0.00012 -0.00068 0.00000
Cl36 0.00111 0.00052 0.00013
Cl37 -0.00283 -0.00215 0.00015
Cl38 0.00037 0.00036 -0.00073
Cl39 0.00010 0.00014 -0.00005
Cl40 -0.00004 -0.00016 -0.00028
Cl41 0.00283 0.01352 0.00819
Cl42 -0.00003 0.00054 -0.00034
Bi1 0.01114 0.00420 0.00326
Bi2 -0.00035 0.00108 -0.00025
Bi3 -0.00014 0.00255 -0.00181
Bi4 -0.00227 0.00028 -0.00042

Cl30 moved by -0.00364 -0.01455 0.00000; energy -100600.697185
Al1 0.00024 -0.00052 -0.00187
Al2 -0.00045 0.00196 -0.00133
Al3 -0.00004 0.00340 0.00059
Al4 0.00453 0.00147 -0.00077
Al5 -0.00026 -0.00031 0.00037
Al6 -0.00302 -0.01153 -0.00511
Al7 -0.00119 0.00147 -0.00079
Al8 -0.00033 -0.00075 0.00129
Al9 -0.00071 0.00147 0.00034
Al10 0.00104 0.00020 -0.00031
Cl1 -0.00023 -0.00039 -0.00064
Cl2 0.00024 -0.00064 0.00030
Cl3 -0.00072 -0.00068 0.00043
Cl4 -0.00021 -0.00044 0.00053
Cl5 -0.00043 0.00037 -0.00068
Cl6 0.00041 -0.00025 0.00012
Cl7 -0.00026 -0.00063 0.00115
Cl8 0.00037 -0.00106 0.01002
Cl9 -0.00086 0.00066 -0.00032
Cl10 0.00068 -0.00216 -0.00018
Cl11 -0.00002 -0.00019 0.00006
Cl12 0.00074 -0.00038 -0.00056
Cl13 -0.00012 0.00000 -0.00069
Cl14 0.00045 0.00044 -0.00164
Cl15 0.00094 -0.00216 0.00030
Cl16 -0.00008 -0.00015 0.00024
Cl17 0.00040 -0.00266 -0.00067
Cl18 0.00010 -0.00082 -0.00083
Cl19 0.00012 -0.00116 0.00048
Cl20 -0.00060 0.00081 -0.00022
Cl21 -0.00803 -0.00129 -0.00631
Cl22 0.00457 0.00211 -0.00044
Cl23 -0.00021 -0.00071 0.00027
Cl24 0.00039 0.00027 0.00008
Cl25 0.00069 -0.00028 -0.00089
Cl26 -0.00183 -0.00247 0.00092
Cl27 0.00015 -0.00027 0.00020
Cl28 0.00046 0.00042 0.00027
Cl29 -0.00622 -0.00344 0.00132
Cl30 0.02151 0.03329 0.01600
Cl31 0.00052 0.00076 -0.00104
Cl32 0.00025 -0.00020 0.00001
Cl33 0.00052 0.00006 0.00005
Cl34 -0.00139 -0.00025 -0.00036
Cl35 0.00020 -0.00043 -0.00013
Cl36 0.00095 0.00058 -0.00037
Cl37 0.00342 0.00179 -0.00054
Cl38 0.00015 -0.00071 0.00001
Cl39 -0.00031 -0.00080 0.00033
Cl40 0.00025 0.00006 0.00011
Cl41 -0.00254 -0.01303 -0.00857
Cl42 -0.00101 0.00013 -0.00019
Bi1 -0.01163 -0.00445 -0.00205
Bi2 0.00023 0.00148 0.00094
Bi3 0.00032 0.00210 0.00020
Bi4 -0.00215 -0.00008 0.00059

Cl30 moved by 0.00010 0.00062 0.01499; energy -100600.696735
Al1 -0.00003 -0.00049 -0.00709
Al2 -0.00083 -0.00097 0.00133
Al3 -0.00106 -0.00281 0.00359
Al4 -0.00256 -0.00352 0.00286
Al5 0.00029 0.00121 -0.00058
Al6 -0.00390 0.01014 0.04580
Al7 -0.00103 -0.00003 0.00024
Al8 -0.00124 0.00152 -0.00192
Al9 -0.00018 0.00032 -0.00017
Al10 -0.00005 -0.00051 -0.00102
Cl1 -0.00001 -0.00061 0.00036
Cl2 0.00022 -0.00068 0.00109
Cl3 -0.00127 -0.00139 0.00167
Cl4 -0.00043 -0.00019 0.00063
Cl5 -0.00055 -0.00012 -0.00013
Cl6 0.00041 0.00010 0.00027
Cl7 0.00052 0.00065 -0.00064
Cl8 -0.00028 -0.00821 0.02145
Cl9 -0.00025 0.00138 -0.00046
Cl10 0.00054 -0.00022 -0.00075
Cl11 0.00036 0.00029 0.00000
Cl12 0.00036 0.00010 0.00007
Cl13 -0.00007 -0.00005 0.00022
Cl14 0.00229 -0.00042 -0.00041
Cl15 0.00095 -0.00240 0.00069
Cl16 0.00030 -0.00017 0.00147
Cl17 -0.00007 0.00136 0.00003
Cl18 0.00067 -0.00014 -0.00049
Cl19 0.00024 -0.00039 -0.00105
Cl20 -0.00032 0.00095 0.00163
Cl21 0.01291 0.00561 0.00749
Cl22 -0.01623 0.00261 0.00418
Cl23 -0.00097 -0.00124 0.00099
Cl24 0.00130 0.00028 0.00202
Cl25 -0.00198 0.00113 0.00380
Cl26 0.00008 -0.00031 -0.00150
Cl27 -0.00013 -0.00169 0.00108
Cl28 0.00117 0.00045 0.00161
Cl29 0.00856 0.00297 -0.00161
Cl30 0.00883 -0.01859 -0.09658
Cl31 0.00004 0.00011 0.00120
Cl32 0.00026 -0.00077 0.00114
Cl33 0.00042 0.00043 -0.00013
Cl34 0.00013 0.00047 0.00033
Cl35 0.00014 -0.00067 0.00014
Cl36 0.00128 0.00059 0.00070
Cl37 0.00136 -0.00234 0.00083
Cl38 0.00037 0.00036 -0.00111
Cl39 -0.00015 0.00006 0.00002
Cl40 -0.00001 -0.00008 -0.00025
Cl41 0.00231 0.00994 0.00355
Cl42 -0.00009 0.00066 -0.00059
Bi1 -0.01037 0.00019 0.01301
Bi2 0.00100 0.00241 -0.00162
Bi3 -0.00046 0.00240 -0.00354
Bi4 -0.00281 0.00029 -0.00385

Cl30 moved by -0.00010 -0.00062 -0.01499; energy -100600.696698
Al1 0.00022 0.00231 0.00548
Al2 -0.00020 0.00210 -0.00168
Al3 -0.00042 0.00375 -0.00019
Al4 0.00324 0.00252 -0.00236
Al5 -0.00036 -0.00156 0.00140
Al6 0.00314 -0.01350 -0.05042
Al7 -0.00101 0.00166 -0.00138
Al8 0.00049 -0.00148 0.00329
Al9 -0.00163 0.00195 0.00063
Al10 0.00073 0.00023 -0.00018
Cl1 -0.00023 -0.00028 -0.00091
Cl2 0.00030 -0.00060 -0.00018
Cl3 0.00021 0.00089 -0.00157
Cl4 0.00000 -0.00046 0.00058
Cl5 -0.00049 0.00062 -0.00082
Cl6 0.00037 -0.00033 -0.00018
Cl7 -0.00032 -0.00072 0.00170
Cl8 0.00047 0.00864 -0.02201
Cl9 -0.00038 -0.00164 0.00038
Cl10 -0.00039 -0.00086 -0.00017
Cl11 -0.00005 -0.00014 0.00007
Cl12 0.00088 -0.00034 -0.00050
Cl13 -0.00016 0.00018 -0.00128
Cl14 -0.00184 0.00086 -0.00101
Cl15 0.00093 -0.00219 0.00009
Cl16 -0.00039 -0.00025 -0.00051
Cl17 0.00053 -0.00282 -0.00017
Cl18 0.00030 -0.00083 -0.00064
Cl19 0.00014 -0.00111 0.00090
Cl20 -0.00054 0.00059 -0.00093
Cl21 -0.01270 -0.00499 -0.00749
Cl22 0.01671 -0.00259 -0.00459
Cl23 0.00092 -0.00038 -0.00054
Cl24 -0.00104 0.00008 -0.00199
Cl25 0.00244 -0.00147 -0.00422
Cl26 0.00021 0.00023 0.00098
Cl27 0.00010 0.00128 -0.00127
Cl28 0.00009 0.00029 -0.00050
Cl29 -0.00727 -0.00341 0.00124
Cl30 -0.00827 0.02085 0.10278
Cl31 0.00050 -0.00046 -0.00194
Cl32 0.00021 0.00042 -0.00086
Cl33 0.00053 -0.00010 0.00009
Cl34 -0.00118 -0.00034 -0.00021
Cl35 0.00018 -0.00044 -0.00027
Cl36 0.00079 0.00051 -0.00094
Cl37 -0.00078 0.00205 -0.00128
Cl38 0.00014 -0.00072 0.00040
Cl39 -0.00005 -0.00071 0.00026
Cl40 0.00022 -0.00002 0.00007
Cl41 -0.00201 -0.00920 -0.00368
Cl42 -0.00095 0.00001 0.00007
Bi1 0.00978 -0.00038 -0.01181
Bi2 -0.00114 0.00015 0.00230
Bi3 0.00063 0.00226 0.00194
Bi4 -0.00161 -0.00010 0.00404

Cl31 moved by 0.01500 0.00001 0.00000; energy -100600.697122
Al1 0.00764 0.00293 -0.00135
Al2 -0.00040 0.00019 0.00012
Al3 -0.00119 0.00043 0.00180
Al4 0.00030 -0.00336 0.00057
Al5 0.00007 -0.00021 0.00110
Al6 0.00760 -0.00054 0.00087
Al7 -0.00149 0.00086 -0.00062
Al8 -0.00045 0.00041 0.00038
Al9 -0.00094 0.00133 0.00015
Al10 0.00004 -0.00007 -0.00092
Cl1 -0.00010 -0.00047 -0.00018
Cl2 0.00027 -0.00075 0.00056
Cl3 -0.00115 -0.00031 0.00015
Cl4 0.00046 -0.00048 0.00075
Cl5 -0.00046 0.00025 -0.00048
Cl6 0.00024 -0.00009 -0.00017
Cl7 0.00009 0.00006 0.00050
Cl8 -0.00359 -0.00038 -0.00006
Cl9 -0.00004 0.00019 -0.00024
Cl10 0.00016 -0.00054 -0.00047
Cl11 0.00035 0.00007 0.00011
Cl12 0.00087 0.00003 0.00010
Cl13 -0.00019 0.00002 -0.00086
Cl14 0.00002 -0.00012 0.00068
Cl15 0.00136 -0.00236 0.00034
Cl16 -0.00116 -0.00003 0.00036
Cl17 0.00014 -0.00076 -0.00008
Cl18 0.00063 -0.00048 -0.00054
Cl19 0.00022 -0.00079 -0.00011
Cl20 -0.00058 0.00072 0.00049
Cl21 0.00861 0.00077 -0.01010
Cl22 0.00839 0.00266 0.01260
Cl23 0.00986 0.01224 -0.00391
Cl24 0.00841 -0.00995 0.00491
Cl25 0.00024 -0.00022 0.00042
Cl26 0.00013 0.00043 -0.00064
Cl27 -0.00007 -0.00018 -0.00018
Cl28 0.00082 0.00037 0.00068
Cl29 0.00124 -0.00013 -0.00028
Cl30 -0.00051 0.00022 0.00002
Cl31 -0.04652 -0.00388 0.00133
Cl32 -0.00018 0.00111 -0.00064
Cl33 0.00095 -0.00020 0.00013
Cl34 0.00070 0.00139 -0.00009
Cl35 0.00047 -0.00017 0.00014
Cl36 0.00160 0.00022 -0.00084
Cl37 0.00029 -0.00021 -0.00005
Cl38 0.00036 -0.00015 -0.00038
Cl39 -0.00008 -0.00029 0.00012
Cl40 -0.00003 -0.00001 -0.00024
Cl41 -0.00108 0.00122 -0.00080
Cl42 -0.00014 0.00058 -0.00013
Bi1 0.00018 -0.00123 -0.00265
Bi2 0.00038 -0.00222 0.00157
Bi3 -0.00040 0.00246 -0.00103
Bi4 -0.00236 -0.00059 -0.00286

Cl31 moved by -0.01500 -0.00001 0.00000; energy -100600.697114
Al1 -0.00748 -0.00150 -0.00032
Al2 -0.00062 0.00096 -0.00048
Al3 -0.00029 0.00043 0.00162
Al4 0.00037 0.00237 -0.00005
Al5 -0.00014 -0.00015 -0.00026
Al6 -0.00845 -0.00123 -0.00057
Al7 -0.00055 0.00075 -0.00051
Al8 -0.00029 -0.00040 0.00098
Al9 -0.00089 0.00095 0.00029
Al10 0.00065 -0.00022 -0.00027
Cl1 -0.00015 -0.00042 -0.00037
Cl2 0.00025 -0.00053 0.00036
Cl3 0.00008 -0.00022 -0.00002
Cl4 -0.00089 -0.00017 0.00045
Cl5 -0.00058 0.00026 -0.00046
Cl6 0.00054 -0.00014 0.00026
Cl7 0.00012 -0.00013 0.00055
Cl8 0.00377 0.00030 -0.00010
Cl9 -0.00060 -0.00043 0.00015
Cl10 0.00000 -0.00052 -0.00045
Cl11 -0.00004 0.00007 -0.00004
Cl12 0.00036 -0.00027 -0.00053
Cl13 -0.00004 0.00010 -0.00021
Cl14 0.00031 0.00057 -0.00213
Cl15 0.00052 -0.00223 0.00044
Cl16 0.00107 -0.00039 0.00065
Cl17 0.00033 -0.00073 -0.00006
Cl18 0.00035 -0.00048 -0.00058
Cl19 0.00017 -0.00070 -0.00004
Cl20 -0.00028 0.00082 0.00021
Cl21 -0.00832 -0.00005 0.01045
Cl22 -0.00802 -0.00250 -0.01263
Cl23 -0.00975 -0.01358 0.00428
Cl24 -0.00827 0.01054 -0.00494
Cl25 0.00031 -0.00016 -0.00092
Cl26 0.00015 -0.00053 0.00012
Cl27 0.00003 -0.00018 -0.00005
Cl28 0.00044 0.00037 0.00044
Cl29 0.00021 -0.00024 -0.00013
Cl30 0.00085 0.00040 0.00046
Cl31 0.04705 0.00373 -0.00199
Cl32 0.00065 -0.00144 0.00091
Cl33 0.00002 0.00052 -0.00016
Cl34 -0.00178 -0.00130 0.00022
Cl35 -0.00016 -0.00094 -0.00028
Cl36 0.00048 0.00087 0.00058
Cl37 0.00027 -0.00011 -0.00037
Cl38 0.00015 -0.00021 -0.00034
Cl39 -0.00012 -0.00037 0.00016
Cl40 0.00024 -0.00009 0.00007
Cl41 0.00139 -0.00034 0.00066
Cl42 -0.00089 0.00009 -0.00040
Bi1 -0.00051 0.00103 0.00378
Bi2 -0.00047 0.00478 -0.00088
Bi3 0.00057 0.00218 -0.00058
Bi4 -0.00207 0.00079 0.00304

Cl31 moved by 0.00364 0.01455 0.00000; energy -100600.696521
Al1 0.00320 0.06039 -0.00736
Al2 -0.00086 -0.00034 0.00060
Al3 -0.00053 0.00036 0.00160
Al4 -0.00382 -0.00184 0.00177
Al5 -0.00003 -0.00054 0.00119
Al6 0.00165 0.02126 0.02218
Al7 -0.00135 -0.00097 -0.00125
Al8 -0.00060 -0.00008 0.00026
Al9 -0.00096 0.00051 0.00044
Al10 -0.00055 -0.00040 -0.00121
Cl1 -0.00004 -0.00054 0.00027
Cl2 0.00025 -0.00051 0.00023
Cl3 -0.00009 0.00106 -0.00060
Cl4 0.00001 0.00016 0.00120
Cl5 -0.00043 0.00050 -0.00054
Cl6 0.00039 -0.00004 -0.00023
Cl7 0.00050 0.00087 0.00000
Cl8 -0.00087 0.02224 0.01856
Cl9 -0.00015 -0.00036 0.00005
Cl10 -0.00013 -0.00042 -0.00043
Cl11 0.00023 0.00108 -0.00003
Cl12 0.00098 0.00017 0.00049
Cl13 -0.00018 0.00046 -0.00101
Cl14 0.00025 0.00000 -0.00098
Cl15 0.00077 -0.00300 0.00028
Cl16 -0.00079 0.00151 -0.00539
Cl17 0.00033 -0.00043 -0.00022
Cl18 0.00034 -0.00042 -0.00060
Cl19 0.00020 -0.00053 0.00026
Cl20 -0.00037 0.00036 0.00073
Cl21 0.00285 -0.00193 -0.00248
Cl22 0.00206 -0.00153 0.00224
Cl23 0.01392 0.01250 -0.00486
Cl24 -0.00848 0.00609 -0.00425
Cl25 0.00029 -0.00016 -0.00110
Cl26 0.00057 0.00035 -0.00097
Cl27 0.00007 -0.00012 -0.00021
Cl28 0.00048 0.00039 0.00068
Cl29 0.00077 -0.00052 -0.00019
Cl30 0.00014 -0.00067 0.00051
Cl31 -0.01473 -0.12740 -0.01026
Cl32 -0.00024 0.00159 -0.00059
Cl33 -0.00025 0.00112 -0.00016
Cl34 0.00248 0.00147 -0.00034
Cl35 0.00010 -0.00133 0.00022
Cl36 0.00070 0.00053 0.00042
Cl37 0.00031 -0.00037 -0.00033
Cl38 0.00028 0.00032 -0.00039
Cl39 0.00005 0.00001 -0.00002
Cl40 0.00011 0.00002 -0.00057
Cl41 0.00287 0.00709 -0.01184
Cl42 -0.00020 0.00033 -0.00040
Bi1 -0.00040 0.00070 0.00100
Bi2 -0.00068 -0.00400 0.00205
Bi3 0.00059 0.00368 -0.00125
Bi4 -0.00104 0.00136 0.00284

Cl31 moved by -0.00364 -0.01455 0.00000; energy -100600.696551
Al1 -0.00303 -0.05348 0.00422
Al2 -0.00016 0.00149 -0.00096
Al3 -0.00094 0.00052 0.00181
Al4 0.00450 0.00079 -0.00128
Al5 -0.00005 0.00018 -0.00036
Al6 -0.00260 -0.02302 -0.02135
Al7 -0.00069 0.00260 0.00011
Al8 -0.00014 0.00007 0.00112
Al9 -0.00086 0.00177 0.00000
Al10 0.00125 0.00011 0.00001
Cl1 -0.00020 -0.00035 -0.00083
Cl2 0.00026 -0.00078 0.00069
Cl3 -0.00099 -0.00158 0.00073
Cl4 -0.00044 -0.00081 0.00000
Cl5 -0.00061 0.00001 -0.00041
Cl6 0.00039 -0.00019 0.00031
Cl7 -0.00030 -0.00093 0.00106
Cl8 0.00100 -0.02162 -0.01810
Cl9 -0.00049 0.00012 -0.00013
Cl10 0.00028 -0.00064 -0.00049
Cl11 0.00007 -0.00094 0.00011
Cl12 0.00025 -0.00041 -0.00092
Cl13 -0.00005 -0.00034 -0.00005
Cl14 0.00009 0.00046 -0.00051
Cl15 0.00112 -0.00158 0.00050
Cl16 0.00072 -0.00194 0.00635
Cl17 0.00013 -0.00106 0.00008
Cl18 0.00063 -0.00054 -0.00052
Cl19 0.00018 -0.00096 -0.00041
Cl20 -0.00049 0.00119 -0.00003
Cl21 -0.00229 0.00266 0.00250
Cl22 -0.00193 0.00157 -0.00265
Cl23 -0.01364 -0.01387 0.00520
Cl24 0.00866 -0.00571 0.00426
Cl25 0.00026 -0.00022 0.00061
Cl26 -0.00029 -0.00043 0.00045
Cl27 -0.00011 -0.00024 -0.00001
Cl28 0.00078 0.00035 0.00043
Cl29 0.00067 0.00014 -0.00022
Cl30 0.00021 0.00128 -0.00002
Cl31 0.01523 0.12151 0.01039
Cl32 0.00071 -0.00194 0.00086
Cl33 0.00122 -0.00078 0.00013
Cl34 -0.00364 -0.00139 0.00049
Cl35 0.00022 0.00023 -0.00035
Cl36 0.00137 0.00057 -0.00067
Cl37 0.00024 0.00005 -0.00010
Cl38 0.00023 -0.00068 -0.00032
Cl39 -0.00025 -0.00066 0.00029
Cl40 0.00010 -0.00012 0.00039
Cl41 -0.00256 -0.00627 0.01189
Cl42 -0.00083 0.00035 -0.00011
Bi1 0.00004 -0.00087 0.00021
Bi2 0.00058 0.00656 -0.00136
Bi3 -0.00042 0.00095 -0.00036
Bi4 -0.00340 -0.00118 -0.00266

Cl31 moved by 0.00010 0.00062 0.01499; energy -100600.696626
Al1 0.00063 0.00939 0.01317
Al2 -0.00030 0.00151 -0.00209
Al3 -0.00114 -0.00049 0.00187
Al4 0.00348 0.00309 0.00061
Al5 -0.00024 -0.00002 -0.00151
Al6 -0.00153 0.01114 0.04859
Al7 -0.00074 0.00083 0.00108
Al8 -0.00046 0.00037 -0.00231
Al9 -0.00109 0.00167 -0.00193
Al10 0.00085 -0.00019 0.00135
Cl1 -0.00026 -0.00011 -0.00099
Cl2 0.00034 -0.00129 0.00158
Cl3 -0.00056 -0.00095 -0.00077
Cl4 -0.00027 -0.00064 -0.00015
Cl5 -0.00054 0.00025 -0.00001
Cl6 0.00050 -0.00011 0.00082
Cl7 -0.00038 -0.00058 0.00101
Cl8 0.00033 0.02026 0.00467
Cl9 0.00014 0.00029 -0.00020
Cl10 0.00007 -0.00044 0.00006
Cl11 -0.00003 -0.00001 -0.00027
Cl12 0.00040 -0.00042 -0.00111
Cl13 -0.00011 -0.00028 -0.00010
Cl14 -0.00004 -0.00028 0.00206
Cl15 0.00230 -0.00182 0.00032
Cl16 0.00258 -0.00929 0.01511
Cl17 0.00006 -0.00097 0.00028
Cl18 0.00072 -0.00029 0.00012
Cl19 0.00022 -0.00055 -0.00082
Cl20 -0.00056 0.00110 -0.00055
Cl21 -0.01077 -0.00046 0.00927
Cl22 0.01281 0.00299 0.01393
Cl23 -0.00495 -0.00668 0.00012
Cl24 0.00513 -0.00476 0.00019
Cl25 0.00034 -0.00050 0.00124
Cl26 -0.00015 -0.00065 0.00083
Cl27 -0.00008 -0.00021 0.00023
Cl28 0.00059 0.00042 0.00118
Cl29 0.00101 0.00046 -0.00011
Cl30 0.00063 0.00085 0.00180
Cl31 0.00153 -0.01728 -0.11239
Cl32 0.00042 -0.00079 0.00090
Cl33 0.00046 0.00012 -0.00025
Cl34 -0.00125 -0.00068 -0.00120
Cl35 0.00124 -0.00038 0.00038
Cl36 0.00003 0.00086 0.00247
Cl37 0.00023 -0.00046 0.00097
Cl38 0.00027 -0.00019 -0.00070
Cl39 -0.00027 -0.00057 0.00057
Cl40 0.00023 -0.00003 0.00081
Cl41 -0.00226 -0.00836 0.01021
Cl42 -0.00104 -0.00020 -0.00104
Bi1 -0.00089 -0.00128 -0.00594
Bi2 0.00021 0.00407 0.00050
Bi3 0.00001 0.00117 -0.00011
Bi4 -0.00783 0.00137 -0.00376

Cl31 moved by -0.00010 -0.00062 -0.01499; energy -100600.696664
Al1 -0.00043 -0.00746 -0.01485
Al2 -0.00072 -0.00036 0.00173
Al3 -0.00034 0.00134 0.00155
Al4 -0.00279 -0.00407 -0.00010
Al5 0.00017 -0.00034 0.00231
Al6 0.00057 -0.01160 -0.04274
Al7 -0.00129 0.00079 -0.00219
Al8 -0.00027 -0.00036 0.00367
Al9 -0.00074 0.00061 0.00237
Al10 -0.00016 -0.00008 -0.00253
Cl1 0.00001 -0.00078 0.00044
Cl2 0.00017 0.00001 -0.00066
Cl3 -0.00051 0.00043 0.00090
Cl4 -0.00016 -0.00001 0.00134
Cl5 -0.00050 0.00025 -0.00093
Cl6 0.00029 -0.00012 -0.00073
Cl7 0.00058 0.00051 0.00005
Cl8 -0.00015 -0.01992 -0.00475
Cl9 -0.00077 -0.00053 0.00011
Cl10 0.00008 -0.00061 -0.00098
Cl11 0.00034 0.00016 0.00034
Cl12 0.00083 0.00018 0.00067
Cl13 -0.00012 0.00041 -0.00095
Cl14 0.00037 0.00073 -0.00352
Cl15 -0.00043 -0.00276 0.00046
Cl16 -0.00268 0.00913 -0.01449
Cl17 0.00040 -0.00052 -0.00042
Cl18 0.00025 -0.00067 -0.00124
Cl19 0.00016 -0.00093 0.00065
Cl20 -0.00031 0.00044 0.00125
Cl21 0.01099 0.00117 -0.00901
Cl22 -0.01230 -0.00284 -0.01399
Cl23 0.00479 0.00495 0.00039
Cl24 -0.00478 0.00505 -0.00007
Cl25 0.00021 0.00012 -0.00173
Cl26 0.00043 0.00056 -0.00134
Cl27 0.00004 -0.00015 -0.00045
Cl28 0.00067 0.00032 -0.00006
Cl29 0.00044 -0.00082 -0.00031
Cl30 -0.00029 -0.00023 -0.00131
Cl31 -0.00095 0.01550 0.10623
Cl32 0.00006 0.00043 -0.00061
Cl33 0.00049 0.00022 0.00021
Cl34 0.00020 0.00081 0.00130
Cl35 -0.00094 -0.00073 -0.00053
Cl36 0.00209 0.00022 -0.00277
Cl37 0.00033 0.00014 -0.00139
Cl38 0.00025 -0.00017 -0.00002
Cl39 0.00007 -0.00008 -0.00030
Cl40 -0.00002 -0.00007 -0.00098
Cl41 0.00254 0.00900 -0.01010
Cl42 0.00000 0.00087 0.00051
Bi1 0.00055 0.00108 0.00705
Bi2 -0.00033 -0.00145 0.00016
Bi3 0.00017 0.00347 -0.00151
Bi4 0.00345 -0.00119 0.00389

Cl32 moved by 0.01500 0.00001 0.00000; energy -100600.697221
Al1 0.00266 -0.00036 -0.00074
Al2 0.00031 -0.00066 -0.00361
Al3 -0.00088 0.00040 0.00156
Al4 0.00043 -0.00047 -0.00016
Al5 0.01033 -0.00331 -0.00623
Al6 -0.00010 -0.00071 0.00011
Al7 -0.00132 0.00050 -0.00122
Al8 0.00042 -0.00263 0.00094
Al9 -0.00148 0.00069 0.00023
Al10 0.00004 -0.00002 -0.00060
Cl1 -0.00008 -0.00071 -0.00026
Cl2 0.00035 -0.00073 0.00047
Cl3 -0.00177 0.00453 -0.00118
Cl4 -0.00039 -0.00064 0.00093
Cl5 0.00810 0.00069 -0.01050
Cl6 0.00590 0.00211 0.01255
Cl7 0.00006 0.00002 0.00066
Cl8 -0.00011 0.00021 -0.00004
Cl9 -0.00030 0.00000 -0.00004
Cl10 0.00024 -0.00045 -0.00035
Cl11 0.00026 0.00018 0.00004
Cl12 0.00063 0.00024 0.00025
Cl13 -0.00272 0.00045 -0.00084
Cl14 0.00003 0.00010 -0.00065
Cl15 0.00129 -0.00262 0.00032
Cl16 -0.00031 -0.00013 0.00032
Cl17 0.00033 -0.00023 0.00006
Cl18 0.00064 -0.00045 -0.00061
Cl19 0.00022 -0.00072 0.00017
Cl20 -0.00037 0.00058 0.00040
Cl21 0.00014 0.00021 0.00017
Cl22 0.00001 0.00008 0.00004
Cl23 -0.00252 -0.00549 0.00226
Cl24 0.00045 0.00033 0.00000
Cl25 0.00033 -0.00017 -0.00030
Cl26 0.00010 -0.00031 0.00055
Cl27 -0.00208 0.00047 -0.00057
Cl28 0.00101 0.00061 0.00062
Cl29 0.00074 -0.00023 -0.00018
Cl30 0.00005 0.00032 0.00027
Cl31 -0.00014 -0.00056 -0.00017
Cl32 -0.03328 0.01306 0.00462
Cl33 0.00054 0.00026 -0.00009
Cl34 -0.00028 -0.00005 -0.00027
Cl35 0.00161 -0.00243 0.00024
Cl36 0.00513 0.00425 -0.00074
Cl37 0.00020 0.00027 -0.00042
Cl38 0.00030 -0.00013 -0.00027
Cl39 0.00089 0.00016 0.00067
Cl40 -0.00085 0.00015 0.00005
Cl41 0.00001 0.00035 0.00001
Cl42 -0.00034 0.00034 -0.00017
Bi1 -0.00012 -0.00045 0.00038
Bi2 0.00920 -0.01032 0.00212
Bi3 -0.00121 0.00294 -0.00089
Bi4 -0.00230 0.00050 0.00011

Cl32 moved by -0.01500 -0.00001 0.00000; energy -100600.697213
Al1 -0.00250 0.00217 -0.00089
Al2 -0.00135 0.00182 0.00325
Al3 -0.00059 0.00046 0.00186
Al4 0.00025 -0.00052 0.00066
Al5 -0.01053 0.00305 0.00724
Al6 -0.00076 -0.00088 0.00047
Al7 -0.00072 0.00111 0.00011
Al8 -0.00113 0.00265 0.00039
Al9 -0.00034 0.00159 0.00021
Al10 0.00065 -0.00026 -0.00059
Cl1 -0.00018 -0.00017 -0.00029
Cl2 0.00016 -0.00055 0.00044
Cl3 0.00066 -0.00513 0.00134
Cl4 -0.00005 -0.00005 0.00027
Cl5 -0.00898 -0.00021 0.00932
Cl6 -0.00519 -0.00238 -0.01268
Cl7 0.00015 -0.00009 0.00040
Cl8 0.00029 -0.00010 0.00001
Cl9 -0.00034 -0.00024 -0.00004
Cl10 -0.00009 -0.00061 -0.00057
Cl11 0.00004 -0.00003 0.00003
Cl12 0.00062 -0.00050 -0.00069
Cl13 0.00246 -0.00020 -0.00018
Cl14 0.00029 0.00035 -0.00081
Cl15 0.00059 -0.00197 0.00046
Cl16 0.00023 -0.00029 0.00064
Cl17 0.00014 -0.00127 -0.00020
Cl18 0.00033 -0.00051 -0.00051
Cl19 0.00017 -0.00077 -0.00032
Cl20 -0.00049 0.00096 0.00029
Cl21 0.00031 0.00048 -0.00006
Cl22 0.00023 0.00003 -0.00032
Cl23 0.00250 0.00391 -0.00183
Cl24 -0.00019 0.00002 0.00003
Cl25 0.00022 -0.00021 -0.00020
Cl26 0.00019 0.00023 -0.00107
Cl27 0.00203 -0.00088 0.00040
Cl28 0.00024 0.00013 0.00049
Cl29 0.00070 -0.00014 -0.00023
Cl30 0.00030 0.00029 0.00023
Cl31 0.00069 0.00022 -0.00057
Cl32 0.03397 -0.01380 -0.00424
Cl33 0.00041 0.00008 0.00006
Cl34 -0.00078 0.00018 0.00039
Cl35 -0.00132 0.00138 -0.00038
Cl36 -0.00296 -0.00302 0.00048
Cl37 0.00036 -0.00059 0.00000
Cl38 0.00022 -0.00023 -0.00045
Cl39 -0.00109 -0.00082 -0.00040
Cl40 0.00107 -0.00025 -0.00021
Cl41 0.00030 0.00050 -0.00014
Cl42 -0.00070 0.00034 -0.00035
Bi1 -0.00023 0.00026 0.00075
Bi2 -0.00952 0.01307 -0.00136
Bi3 0.00141 0.00170 -0.00071
Bi4 -0.00212 -0.00031 0.00009

Cl32 moved by 0.00364 0.01455 0.00000; energy -100600.696753
Al1 -0.00566 -0.00042 -0.00105
Al2 -0.00039 0.00112 0.00082
Al3 -0.00077 0.00040 0.00242
Al4 0.00006 -0.00080 0.00018
Al5 -0.00040 0.01847 0.02193
Al6 -0.00083 -0.00159 0.00144
Al7 -0.00072 0.00184 0.00103
Al8 -0.00427 -0.00122 0.00181
Al9 -0.00087 0.00139 0.00058
Al10 0.00098 0.00020 -0.00093
Cl1 -0.00030 -0.00048 0.00016
Cl2 0.00022 -0.00044 0.00032
Cl3 0.00161 0.00299 -0.00153
Cl4 -0.00408 -0.00271 -0.00059
Cl5 0.00175 -0.00161 -0.00222
Cl6 0.00175 -0.00142 0.00170
Cl7 0.00012 -0.00019 0.00042
Cl8 0.00060 0.00069 -0.00095
Cl9 -0.00022 0.00016 -0.00020
Cl10 0.00000 -0.00057 -0.00066
Cl11 -0.00017 -0.00044 -0.00012
Cl12 0.00067 -0.00236 -0.00137
Cl13 -0.00247 0.01182 0.00911
Cl14 0.00063 0.00131 -0.00143
Cl15 0.00020 -0.00090 0.00053
Cl16 0.00096 -0.00004 0.00149
Cl17 0.00031 -0.00117 -0.00018
Cl18 0.00037 -0.00051 -0.00073
Cl19 0.00017 -0.00082 -0.00062
Cl20 -0.00057 0.00116 0.00093
Cl21 0.00043 0.00065 -0.00011
Cl22 0.00003 -0.00002 -0.00101
Cl23 0.00650 0.01122 -0.00467
Cl24 0.00080 0.00053 0.00059
Cl25 0.00025 0.00003 0.00002
Cl26 0.00018 -0.00011 -0.00057
Cl27 0.00349 0.00749 -0.01204
Cl28 0.00085 0.00054 0.00070
Cl29 0.00082 -0.00001 -0.00035
Cl30 0.00021 0.00033 -0.00032
Cl31 0.00140 0.00119 -0.00097
Cl32 0.00458 -0.09897 -0.00499
Cl33 0.00031 -0.00034 -0.00010
Cl34 -0.00068 0.00021 0.00036
Cl35 -0.00085 0.00252 -0.00063
Cl36 0.00735 0.00453 -0.00049
Cl37 0.00078 0.00032 -0.00105
Cl38 0.00025 -0.00030 -0.00060
Cl39 -0.00020 -0.00058 0.00005
Cl40 0.00009 -0.00071 -0.00021
Cl41 0.00034 0.00056 -0.00021
Cl42 -0.00075 0.00032 -0.00023
Bi1 -0.00047 -0.00103 0.00226
Bi2 -0.01068 0.04910 -0.00444
Bi3 -0.00095 0.00079 -0.00237
Bi4 -0.00277 -0.00210 -0.00088

Cl32 moved by -0.00364 -0.01455 0.00000; energy -100600.696745
Al1 0.00590 0.00219 -0.00058
Al2 -0.00063 0.00001 -0.00128
Al3 -0.00071 0.00046 0.00098
Al4 0.00062 -0.00019 0.00030
Al5 0.00045 -0.01862 -0.02142
Al6 -0.00001 0.00001 -0.00089
Al7 -0.00132 -0.00022 -0.00217
Al8 0.00355 0.00130 -0.00044
Al9 -0.00097 0.00087 -0.00014
Al10 -0.00029 -0.00047 -0.00026
Cl1 0.00005 -0.00042 -0.00072
Cl2 0.00029 -0.00082 0.00059
Cl3 -0.00274 -0.00361 0.00173
Cl4 0.00370 0.00210 0.00180
Cl5 -0.00292 0.00207 0.00138
Cl6 -0.00089 0.00124 -0.00146
Cl7 0.00008 0.00012 0.00064
Cl8 -0.00042 -0.00058 0.00093
Cl9 -0.00041 -0.00040 0.00012
Cl10 0.00015 -0.00048 -0.00025
Cl11 0.00048 0.00059 0.00019
Cl12 0.00056 0.00214 0.00093
Cl13 0.00231 -0.01198 -0.01046
Cl14 -0.00031 -0.00086 -0.00003
Cl15 0.00169 -0.00369 0.00025
Cl16 -0.00105 -0.00038 -0.00054
Cl17 0.00016 -0.00031 0.00005
Cl18 0.00060 -0.00044 -0.00039
Cl19 0.00022 -0.00066 0.00047
Cl20 -0.00029 0.00037 -0.00024
Cl21 0.00001 0.00003 0.00023
Cl22 0.00021 0.00013 0.00074
Cl23 -0.00665 -0.01301 0.00518
Cl24 -0.00054 -0.00017 -0.00056
Cl25 0.00030 -0.00040 -0.00052
Cl26 0.00010 0.00001 0.00008
Cl27 -0.00352 -0.00781 0.01162
Cl28 0.00041 0.00019 0.00040
Cl29 0.00062 -0.00036 -0.00007
Cl30 0.00013 0.00029 0.00083
Cl31 -0.00087 -0.00153 0.00025
Cl32 -0.00527 0.10122 0.00469
Cl33 0.00065 0.00068 0.00007
Cl34 -0.00037 -0.00008 -0.00024
Cl35 0.00114 -0.00357 0.00049
Cl36 -0.00508 -0.00332 0.00020
Cl37 -0.00022 -0.00065 0.00065
Cl38 0.00026 -0.00006 -0.00011
Cl39 0.00001 -0.00007 0.00024
Cl40 0.00012 0.00062 0.00007
Cl41 -0.00004 0.00028 0.00009
Cl42 -0.00028 0.00036 -0.00029
Bi1 0.00011 0.00085 -0.00114
Bi2 0.01150 -0.04907 0.00618
Bi3 0.00111 0.00389 0.00078
Bi4 -0.00166 0.00225 0.00110

Cl32 moved by 0.00010 0.00062 0.01499; energy -100600.696808
Al1 0.00412 0.00253 -0.00020
Al2 -0.00052 -0.00084 -0.00606
Al3 -0.00079 0.00062 -0.00056
Al4 0.00024 -0.00051 -0.00283
Al5 -0.00207 0.00778 0.03657
Al6 -0.00035 -0.00029 -0.00209
Al7 -0.00325 0.00063 -0.00314
Al8 0.00399 0.00386 0.00166
Al9 -0.00143 -0.00010 -0.00002
Al10 0.00037 -0.00067 -0.00066
Cl1 -0.00014 0.00000 -0.00096
Cl2 0.00030 0.00010 -0.00026
Cl3 -0.00170 -0.00372 0.00084
Cl4 0.00235 0.00049 0.00161
Cl5 -0.01169 -0.00019 0.00754
Cl6 0.00997 0.00238 0.01477
Cl7 0.00017 -0.00012 0.00180
Cl8 -0.00028 -0.00030 0.00116
Cl9 -0.00061 -0.00063 0.00044
Cl10 0.00030 -0.00026 0.00027
Cl11 0.00038 0.00023 0.00027
Cl12 0.00247 -0.00261 0.00131
Cl13 -0.00241 0.01782 0.00111
Cl14 -0.00056 -0.00037 -0.00008
Cl15 0.00127 -0.00263 0.00002
Cl16 -0.00072 -0.00059 -0.00104
Cl17 0.00064 0.00003 0.00019
Cl18 0.00049 -0.00032 0.00002
Cl19 0.00046 -0.00111 0.00106
Cl20 -0.00046 0.00081 -0.00045
Cl21 0.00007 0.00021 0.00057
Cl22 0.00045 0.00028 0.00116
Cl23 -0.00435 -0.00923 0.00404
Cl24 -0.00069 -0.00031 -0.00091
Cl25 0.00038 -0.00007 -0.00097
Cl26 0.00013 -0.00046 0.00144
Cl27 -0.00408 -0.01120 0.01197
Cl28 0.00003 -0.00046 -0.00057
Cl29 0.00059 -0.00031 0.00010
Cl30 0.00026 0.00042 0.00122
Cl31 -0.00045 -0.00066 0.00038
Cl32 0.00487 -0.01001 -0.08706
Cl33 0.00105 0.00052 0.00004
Cl34 -0.00120 0.00035 0.00151
Cl35 0.00063 -0.00101 -0.00023
Cl36 0.00033 -0.00028 -0.00220
Cl37 -0.00028 -0.00107 0.00114
Cl38 0.00043 -0.00027 0.00084
Cl39 0.00096 0.00042 0.00090
Cl40 0.00034 0.00069 0.00154
Cl41 0.00000 0.00032 0.00032
Cl42 -0.00054 0.00064 0.00067
Bi1 0.00014 0.00108 -0.00247
Bi2 0.00204 0.00570 0.00921
Bi3 0.00023 0.00284 0.00220
Bi4 -0.00187 -0.00013 0.00291

Cl32 moved by -0.00010 -0.00062 -0.01499; energy -100600.696776
Al1 -0.00399 -0.00073 -0.00144
Al2 -0.00052 0.00199 0.00573
Al3 -0.00068 0.00024 0.00398
Al4 0.00044 -0.00048 0.00334
Al5 0.00240 -0.00931 -0.04084
Al6 -0.00051 -0.00130 0.00269
Al7 0.00117 0.00099 0.00204
Al8 -0.00475 -0.00386 -0.00032
Al9 -0.00039 0.00239 0.00045
Al10 0.00032 0.00039 -0.00051
Cl1 -0.00011 -0.00089 0.00040
Cl2 0.00022 -0.00139 0.00119
Cl3 0.00062 0.00317 -0.00072
Cl4 -0.00281 -0.00116 -0.00043
Cl5 0.01085 0.00067 -0.00857
Cl6 -0.00946 -0.00265 -0.01494
Cl7 0.00003 0.00005 -0.00075
Cl8 0.00047 0.00041 -0.00120
Cl9 -0.00003 0.00039 -0.00053
Cl10 -0.00015 -0.00080 -0.00119
Cl11 -0.00007 -0.00008 -0.00021
Cl12 -0.00117 0.00226 -0.00164
Cl13 0.00218 -0.01788 -0.00222
Cl14 0.00089 0.00083 -0.00138
Cl15 0.00061 -0.00196 0.00076
Cl16 0.00065 0.00018 0.00201
Cl17 -0.00017 -0.00153 -0.00033
Cl18 0.00049 -0.00064 -0.00113
Cl19 -0.00007 -0.00039 -0.00122
Cl20 -0.00041 0.00073 0.00115
Cl21 0.00038 0.00049 -0.00046
Cl22 -0.00021 -0.00017 -0.00145
Cl23 0.00435 0.00772 -0.00363
Cl24 0.00095 0.00067 0.00094
Cl25 0.00017 -0.00031 0.00048
Cl26 0.00015 0.00037 -0.00196
Cl27 0.00411 0.01111 -0.01247
Cl28 0.00123 0.00120 0.00169
Cl29 0.00085 -0.00007 -0.00052
Cl30 0.00009 0.00019 -0.00072
Cl31 0.00100 0.00033 -0.00113
Cl32 -0.00473 0.01089 0.09287
Cl33 -0.00010 -0.00018 -0.00007
Cl34 0.00012 -0.00021 -0.00136
Cl35 -0.00031 -0.00011 0.00011
Cl36 0.00169 0.00135 0.00197
Cl37 0.00084 0.00075 -0.00155
Cl38 0.00009 -0.00008 -0.00155
Cl39 -0.00117 -0.00108 -0.00063
Cl40 -0.00013 -0.00079 -0.00171
Cl41 0.00031 0.00052 -0.00044
Cl42 -0.00050 0.00004 -0.00120
Bi1 -0.00050 -0.00127 0.00361
Bi2 -0.00215 -0.00316 -0.00843
Bi3 -0.00004 0.00180 -0.00381
Bi4 -0.00255 0.00034 -0.00273

Cl33 moved by 0.01500 0.00001 0.00000; energy -100600.696560
Al1 -0.00081 0.00139 -0.00091
Al2 -0.00089 0.00116 -0.00075
Al3 -0.00002 -0.00201 0.00215
Al4 -0.00497 -0.00066 -0.00007
Al5 -0.00034 0.00035 -0.00045
Al6 -0.00161 0.00033 0.00053
Al7 0.01375 -0.01391 0.00288
Al8 0.00034 -0.00008 0.00057
Al9 -0.00053 0.00125 0.00028
Al10 0.05697 -0.00350 0.00125
Cl1 0.00855 -0.00020 -0.01208
Cl2 0.00022 -0.00054 0.00031
Cl3 0.00057 0.00008 0.00018
Cl4 -0.00180 0.00262 0.00259
Cl5 -0.00068 0.00006 -0.00038
Cl6 0.00076 -0.00023 0.00020
Cl7 0.00039 -0.00035 0.00087
Cl8 0.00024 -0.00021 -0.00015
Cl9 -0.00022 0.00031 -0.00020
Cl10 -0.00052 -0.00024 -0.00041
Cl11 0.01491 -0.02226 0.00518
Cl12 0.01473 0.01353 0.00161
Cl13 0.00014 -0.00019 0.00083
Cl14 0.00013 0.00030 -0.00094
Cl15 0.00115 -0.00082 0.00016
Cl16 0.00030 -0.00021 0.00066
Cl17 0.00037 -0.00086 -0.00002
Cl18 0.00002 -0.00021 -0.00116
Cl19 -0.00067 -0.00023 -0.00007
Cl20 0.00593 0.01142 -0.00380
Cl21 0.00129 0.00054 0.00001
Cl22 0.00002 -0.00114 -0.00120
Cl23 0.00035 -0.00022 0.00023
Cl24 0.00054 0.00013 -0.00013
Cl25 0.00025 -0.00013 -0.00035
Cl26 0.00110 -0.00022 0.00055
Cl27 0.00008 -0.00028 -0.00002
Cl28 -0.00009 0.00016 -0.00029
Cl29 0.00049 0.00009 -0.00026
Cl30 0.00032 0.00023 0.00020
Cl31 0.00072 -0.00103 -0.00036
Cl32 0.00030 -0.00037 0.00072
Cl33 -0.12265 0.01238 -0.00032
Cl34 0.00137 0.00029 0.00040
Cl35 0.00037 -0.00007 -0.00022
Cl36 0.00012 0.00037 0.00037
Cl37 0.00018 0.00004 -0.00043
Cl38 -0.00117 0.00383 -0.00372
Cl39 -0.00018 -0.00059 0.00019
Cl40 0.00047 -0.00021 0.00012
Cl41 0.00226 0.00017 -0.00035
Cl42 0.00993 0.00304 0.00677
Bi1 0.00014 -0.00065 0.00152
Bi2 -0.00260 -0.00115 -0.00551
Bi3 0.00265 -0.00070 0.00291
Bi4 -0.00266 -0.00062 0.00033

Cl33 moved by -0.01500 -0.00001 0.00000; energy -100600.696576
Al1 0.00101 0.00039 -0.00072
Al2 -0.00014 0.00000 0.00038
Al3 -0.00146 0.00281 0.00128
Al4 0.00565 -0.00032 0.00059
Al5 0.00027 -0.00071 0.00126
Al6 0.00076 -0.00193 0.00005
Al7 -0.01589 0.01559 -0.00401
Al8 -0.00107 0.00010 0.00079
Al9 -0.00129 0.00102 0.00016
Al10 -0.05048 0.00348 -0.00243
Cl1 -0.00863 -0.00073 0.01129
Cl2 0.00029 -0.00075 0.00061
Cl3 -0.00163 -0.00059 -0.00006
Cl4 0.00141 -0.00313 -0.00130
Cl5 -0.00037 0.00044 -0.00056
Cl6 0.00003 0.00000 -0.00011
Cl7 -0.00019 0.00028 0.00018
Cl8 -0.00006 0.00032 0.00012
Cl9 -0.00040 -0.00054 0.00011
Cl10 0.00066 -0.00081 -0.00051
Cl11 -0.01439 0.02195 -0.00500
Cl12 -0.01374 -0.01410 -0.00202
Cl13 -0.00037 0.00032 -0.00189
Cl14 0.00020 0.00015 -0.00052
Cl15 0.00073 -0.00376 0.00062
Cl16 -0.00039 -0.00021 0.00030
Cl17 0.00010 -0.00064 -0.00012
Cl18 0.00094 -0.00075 0.00003
Cl19 0.00106 -0.00124 -0.00009
Cl20 -0.00670 -0.00972 0.00446
Cl21 -0.00085 0.00015 0.00010
Cl22 0.00023 0.00123 0.00092
Cl23 -0.00041 -0.00140 0.00021
Cl24 -0.00028 0.00023 0.00016
Cl25 0.00030 -0.00025 -0.00014
Cl26 -0.00081 0.00012 -0.00105
Cl27 -0.00011 -0.00008 -0.00020
Cl28 0.00135 0.00058 0.00140
Cl29 0.00096 -0.00046 -0.00015
Cl30 0.00003 0.00039 0.00031
Cl31 -0.00020 0.00071 -0.00039
Cl32 0.00017 0.00002 -0.00044
Cl33 0.11757 -0.01200 0.00022
Cl34 -0.00243 -0.00017 -0.00029
Cl35 -0.00005 -0.00104 0.00009
Cl36 0.00195 0.00072 -0.00061
Cl37 0.00038 -0.00036 0.00001
Cl38 0.00170 -0.00406 0.00288
Cl39 -0.00003 -0.00007 0.00009
Cl40 -0.00026 0.00011 -0.00029
Cl41 -0.00201 0.00069 0.00025
Cl42 -0.01081 -0.00231 -0.00712
Bi1 -0.00051 0.00045 -0.00040
Bi2 0.00243 0.00372 0.00622
Bi3 -0.00248 0.00533 -0.00452
Bi4 -0.00175 0.00081 -0.00014

Cl33 moved by 0.00364 0.01455 0.00000; energy -100600.696589
Al1 -0.00015 -0.00071 -0.00084
Al2 -0.00068 0.00145 -0.00020
Al3 -0.00091 -0.00373 0.00309
Al4 -0.00299 0.00041 0.00034
Al5 -0.00006 0.00081 0.00002
Al6 0.00013 -0.00128 0.00035
Al7 -0.00067 0.04750 -0.00935
Al8 0.00039 0.00074 0.00186
Al9 -0.00020 0.00135 0.00095
Al10 -0.00071 0.01345 -0.00206
Cl1 0.00223 -0.00234 -0.00339
Cl2 0.00017 -0.00036 0.00030
Cl3 0.00053 0.00046 0.00002
Cl4 0.00172 0.01298 0.01068
Cl5 -0.00079 -0.00030 -0.00044
Cl6 0.00058 -0.00030 0.00007
Cl7 0.00039 -0.00088 0.00058
Cl8 0.00007 0.00088 -0.00023
Cl9 0.00044 0.00097 -0.00037
Cl10 -0.00039 -0.00037 -0.00092
Cl11 -0.01735 0.00776 -0.00271
Cl12 0.01354 0.00929 0.00093
Cl13 0.00003 -0.00033 0.00066
Cl14 0.00005 0.00045 -0.00064
Cl15 0.00112 -0.00042 0.00031
Cl16 0.00006 0.00002 0.00068
Cl17 0.00021 -0.00084 -0.00010
Cl18 0.00008 0.00003 -0.00167
Cl19 0.00017 0.00083 -0.00089
Cl20 0.01430 0.01721 -0.00704
Cl21 0.00090 0.00059 -0.00004
Cl22 -0.00120 0.00500 0.00379
Cl23 0.00016 0.00001 0.00011
Cl24 0.00028 0.00051 0.00011
Cl25 0.00019 0.00010 -0.00044
Cl26 0.00077 -0.00047 0.00057
Cl27 -0.00022 -0.00053 -0.00015
Cl28 0.00017 -0.00021 -0.00091
Cl29 0.00101 0.00059 -0.00052
Cl30 0.00007 0.00043 0.00049
Cl31 0.00003 0.00065 -0.00045
Cl32 0.00034 -0.00075 0.00064
Cl33 -0.01692 -0.11617 0.01440
Cl34 0.00036 -0.00078 0.00007
Cl35 0.00101 0.00017 -0.00044
Cl36 0.00076 0.00050 -0.00165
Cl37 0.00014 0.00001 -0.00045
Cl38 0.00094 0.00830 -0.01109
Cl39 -0.00030 -0.00073 0.00016
Cl40 0.00028 -0.00026 -0.00007
Cl41 0.00044 0.00011 -0.00005
Cl42 0.00733 0.00069 0.00400
Bi1 -0.00081 -0.00161 -0.00070
Bi2 -0.00433 0.00001 -0.00404
Bi3 -0.00041 0.00076 0.00662
Bi4 -0.00232 -0.00165 0.00008

Cl33 moved by -0.00364 -0.01455 0.00000; energy -100600.696555
Al1 0.00035 0.00250 -0.00080
Al2 -0.00034 -0.00031 -0.00016
Al3 -0.00057 0.00459 0.00033
Al4 0.00370 -0.00140 0.00017
Al5 0.00000 -0.00117 0.00079
Al6 -0.00098 -0.00030 0.00024
Al7 -0.00151 -0.05114 0.00951
Al8 -0.00113 -0.00072 -0.00051
Al9 -0.00163 0.00093 -0.00051
Al10 0.00173 -0.01377 0.00086
Cl1 -0.00258 0.00142 0.00295
Cl2 0.00035 -0.00093 0.00062
Cl3 -0.00160 -0.00097 0.00010
Cl4 -0.00215 -0.01395 -0.00975
Cl5 -0.00026 0.00080 -0.00050
Cl6 0.00020 0.00007 0.00002
Cl7 -0.00019 0.00081 0.00047
Cl8 0.00011 -0.00077 0.00019
Cl9 -0.00107 -0.00121 0.00029
Cl10 0.00055 -0.00068 0.00000
Cl11 0.01782 -0.00754 0.00281
Cl12 -0.01263 -0.00974 -0.00135
Cl13 -0.00026 0.00047 -0.00173
Cl14 0.00028 0.00000 -0.00081
Cl15 0.00076 -0.00419 0.00046
Cl16 -0.00014 -0.00044 0.00028
Cl17 0.00026 -0.00064 -0.00004
Cl18 0.00089 -0.00099 0.00055
Cl19 0.00022 -0.00231 0.00073
Cl20 -0.01471 -0.01526 0.00759
Cl21 -0.00046 0.00009 0.00015
Cl22 0.00139 -0.00474 -0.00394
Cl23 -0.00023 -0.00164 0.00034
Cl24 -0.00002 -0.00015 -0.00009
Cl25 0.00036 -0.00048 -0.00005
Cl26 -0.00048 0.00038 -0.00109
Cl27 0.00018 0.00017 -0.00008
Cl28 0.00109 0.00095 0.00202
Cl29 0.00044 -0.00096 0.00011
Cl30 0.00027 0.00018 0.00001
Cl31 0.00050 -0.00100 -0.00029
Cl32 0.00013 0.00040 -0.00036
Cl33 0.01753 0.12175 -0.01579
Cl34 -0.00142 0.00090 0.00004
Cl35 -0.00069 -0.00128 0.00031
Cl36 0.00131 0.00059 0.00140
Cl37 0.00041 -0.00033 0.00003
Cl38 -0.00043 -0.00870 0.01054
Cl39 0.00010 0.00007 0.00012
Cl40 -0.00008 0.00017 -0.00010
Cl41 -0.00013 0.00074 -0.00007
Cl42 -0.00838 -0.00004 -0.00452
Bi1 0.00044 0.00143 0.00181
Bi2 0.00424 0.00254 0.00476
Bi3 0.00058 0.00396 -0.00820
Bi4 -0.00211 0.00185 0.00012

Cl33 moved by 0.00010 0.00062 0.01499; energy -100600.697127
Al1 0.00003 0.00086 -0.00031
Al2 -0.00074 0.00084 -0.00101
Al3 -0.00096 0.00451 0.00158
Al4 -0.00244 -0.00030 0.00129
Al5 -0.00013 -0.00027 -0.00025
Al6 -0.00092 -0.00056 0.00074
Al7 0.00005 -0.00647 0.00979
Al8 -0.00065 -0.00012 -0.00051
Al9 -0.00158 0.00134 -0.00097
Al10 0.00302 -0.00146 0.00916
Cl1 -0.01012 0.00009 0.00829
Cl2 0.00030 -0.00074 0.00109
Cl3 -0.00008 -0.00019 -0.00017
Cl4 0.00089 0.00895 0.00470
Cl5 -0.00043 0.00028 -0.00036
Cl6 0.00041 -0.00005 0.00047
Cl7 0.00028 -0.00022 0.00060
Cl8 0.00012 0.00001 -0.00033
Cl9 -0.00105 -0.00093 0.00017
Cl10 0.00059 -0.00074 -0.00021
Cl11 0.00479 -0.00400 -0.00299
Cl12 -0.00016 -0.00080 -0.00201
Cl13 -0.00012 0.00003 -0.00041
Cl14 0.00018 0.00008 -0.00031
Cl15 0.00065 -0.00271 0.00071
Cl16 -0.00015 -0.00021 0.00044
Cl17 0.00026 -0.00080 0.00010
Cl18 0.00096 -0.00092 0.00079
Cl19 0.00015 -0.00139 -0.00091
Cl20 -0.00296 -0.00216 -0.00030
Cl21 0.00067 0.00065 -0.00011
Cl22 -0.00042 0.00302 0.00102
Cl23 0.00010 -0.00073 0.00012
Cl24 -0.00002 0.00016 -0.00007
Cl25 0.00033 -0.00036 0.00020
Cl26 0.00068 -0.00011 0.00056
Cl27 0.00006 -0.00014 0.00005
Cl28 0.00086 0.00046 0.00104
Cl29 0.00059 -0.00037 -0.00019
Cl30 0.00017 0.00025 0.00015
Cl31 0.00040 -0.00031 -0.00059
Cl32 0.00016 -0.00027 0.00022
Cl33 0.00005 0.01063 -0.04608
Cl34 -0.00042 0.00002 -0.00089
Cl35 -0.00015 -0.00098 0.00008
Cl36 0.00137 0.00014 0.00167
Cl37 0.00029 -0.00036 0.00016
Cl38 -0.00067 -0.01334 0.01145
Cl39 0.00005 -0.00042 0.00028
Cl40 0.00013 -0.00003 0.00025
Cl41 -0.00006 0.00051 0.00014
Cl42 0.00927 0.00214 0.00398
Bi1 0.00023 0.00063 0.00015
Bi2 -0.00211 0.00145 0.00080
Bi3 -0.00019 0.00500 -0.00262
Bi4 -0.00158 0.00039 -0.00062

Cl33 moved by -0.00010 -0.00062 -0.01499; energy -100600.697126
Al1 0.00017 0.00091 -0.00133
Al2 -0.00028 0.00031 0.00066
Al3 -0.00053 -0.00363 0.00186
Al4 0.00313 -0.00068 -0.00076
Al5 0.00006 -0.00009 0.00107
Al6 0.00007 -0.00104 -0.00018
Al7 -0.00219 0.00824 -0.01109
Al8 -0.00009 0.00014 0.00187
Al9 -0.00026 0.00094 0.00141
Al10 -0.00267 0.00128 -0.01042
Cl1 0.01012 -0.00103 -0.00899
Cl2 0.00021 -0.00054 -0.00017
Cl3 -0.00098 -0.00031 0.00029
Cl4 -0.00131 -0.00974 -0.00352
Cl5 -0.00062 0.00023 -0.00059
Cl6 0.00037 -0.00018 -0.00038
Cl7 -0.00008 0.00015 0.00045
Cl8 0.00006 0.00010 0.00030
Cl9 0.00041 0.00068 -0.00025
Cl10 -0.00043 -0.00032 -0.00071
Cl11 -0.00462 0.00429 0.00299
Cl12 0.00145 0.00058 0.00158
Cl13 -0.00011 0.00010 -0.00065
Cl14 0.00015 0.00037 -0.00116
Cl15 0.00123 -0.00188 0.00007
Cl16 0.00006 -0.00021 0.00052
Cl17 0.00020 -0.00069 -0.00024
Cl18 0.00002 -0.00004 -0.00189
Cl19 0.00024 -0.00009 0.00074
Cl20 0.00210 0.00366 0.00103
Cl21 -0.00023 0.00004 0.00022
Cl22 0.00065 -0.00285 -0.00129
Cl23 -0.00016 -0.00088 0.00032
Cl24 0.00029 0.00020 0.00010
Cl25 0.00022 -0.00003 -0.00069
Cl26 -0.00040 0.00002 -0.00107
Cl27 -0.00010 -0.00022 -0.00028
Cl28 0.00040 0.00028 0.00008
Cl29 0.00086 -0.00001 -0.00022
Cl30 0.00018 0.00037 0.00034
Cl31 0.00014 -0.00002 -0.00014
Cl32 0.00031 -0.00008 0.00006
Cl33 0.00110 -0.01031 0.04615
Cl34 -0.00065 0.00010 0.00100
Cl35 0.00046 -0.00013 -0.00021
Cl36 0.00069 0.00099 -0.00198
Cl37 0.00026 0.00004 -0.00058
Cl38 0.00115 0.01267 -0.01187
Cl39 -0.00025 -0.00024 0.00000
Cl40 0.00008 -0.00007 -0.00043
Cl41 0.00035 0.00034 -0.00026
Cl42 -0.01014 -0.00143 -0.00443
Bi1 -0.00059 -0.00082 0.00098
Bi2 0.00198 0.00111 -0.00011
Bi3 0.00036 -0.00036 0.00101
Bi4 -0.00284 -0.00020 0.00081

Cl34 moved by 0.01500 0.00001 0.00000; energy -100600.696552
Al1 0.00026 -0.00060 0.00012
Al2 0.00030 -0.00016 -0.00257
Al3 -0.00094 0.00016 0.00237
Al4 0.01603 -0.00474 -0.01384
Al5 -0.00021 -0.00036 0.00040
Al6 -0.00238 -0.00601 0.00057
Al7 -0.00675 0.00045 -0.00076
Al8 -0.00120 0.00004 0.00013
Al9 -0.00039 0.00094 -0.00002
Al10 0.05355 -0.00154 -0.00473
Cl1 0.00690 0.00037 0.01089
Cl2 0.00017 -0.00055 0.00065
Cl3 -0.00023 -0.00066 -0.00010
Cl4 0.00091 -0.00016 0.00096
Cl5 -0.00011 0.00038 -0.00046
Cl6 0.00021 -0.00006 0.00022
Cl7 -0.00158 -0.00103 0.00537
Cl8 0.00022 0.00052 -0.00006
Cl9 0.00005 -0.00010 -0.00012
Cl10 -0.00015 -0.00053 -0.00057
Cl11 0.01249 0.00891 -0.00137
Cl12 0.00326 -0.00085 -0.00041
Cl13 -0.00011 -0.00005 -0.00067
Cl14 0.00025 0.00002 -0.00040
Cl15 0.00047 -0.00320 0.00067
Cl16 -0.00037 -0.00018 0.00006
Cl17 -0.00026 -0.00107 0.00046
Cl18 0.00050 -0.00046 -0.00056
Cl19 0.00118 -0.00013 -0.00057
Cl20 0.00810 -0.00853 0.00534
Cl21 -0.00131 0.00410 0.00185
Cl22 0.00153 0.00069 0.00006
Cl23 0.00067 -0.00079 0.00008
Cl24 -0.00040 0.00032 -0.00015
Cl25 0.00018 -0.00018 -0.00015
Cl26 -0.00083 0.00022 0.00015
Cl27 0.00020 -0.00006 -0.00009
Cl28 0.00117 0.00064 0.00170
Cl29 0.00106 -0.00029 -0.00028
Cl30 0.00089 0.00102 0.00087
Cl31 0.00153 0.00271 -0.00122
Cl32 0.00048 -0.00040 -0.00052
Cl33 0.00238 0.00062 0.00007
Cl34 -0.12077 0.00334 0.01058
Cl35 -0.00052 -0.00073 0.00009
Cl36 0.00150 0.00059 0.00018
Cl37 0.00051 -0.00032 0.00000
Cl38 0.00061 -0.00006 -0.00089
Cl39 -0.00079 -0.00010 0.00040
Cl40 0.00024 0.00012 0.00043
Cl41 0.01284 0.00720 0.01057
Cl42 0.01305 -0.00629 -0.02082
Bi1 -0.00180 0.00017 -0.00004
Bi2 -0.00141 0.00224 0.00140
Bi3 -0.00003 0.00430 -0.00534
Bi4 -0.00117 0.00012 0.00008

Cl34 moved by -0.01500 -0.00001 0.00000; energy -100600.696536
Al1 -0.00005 0.00238 -0.00177
Al2 -0.00133 0.00132 0.00227
Al3 -0.00054 0.00070 0.00104
Al4 -0.01526 0.00373 0.01428
Al5 0.00014 0.00000 0.00043
Al6 0.00159 0.00440 0.00000
Al7 0.00470 0.00115 -0.00036
Al8 0.00046 -0.00003 0.00123
Al9 -0.00145 0.00133 0.00046
Al10 -0.05883 0.00131 0.00334
Cl1 -0.00724 -0.00130 -0.01161
Cl2 0.00034 -0.00073 0.00027
Cl3 -0.00084 0.00015 0.00023
Cl4 -0.00134 -0.00049 0.00024
Cl5 -0.00094 0.00013 -0.00049
Cl6 0.00057 -0.00017 -0.00014
Cl7 0.00177 0.00102 -0.00449
Cl8 -0.00005 -0.00041 0.00004
Cl9 -0.00069 -0.00014 0.00003
Cl10 0.00031 -0.00053 -0.00035
Cl11 -0.01237 -0.00898 0.00148
Cl12 -0.00195 0.00057 -0.00002
Cl13 -0.00013 0.00019 -0.00040
Cl14 0.00008 0.00043 -0.00106
Cl15 0.00141 -0.00139 0.00011
Cl16 0.00028 -0.00024 0.00090
Cl17 0.00073 -0.00041 -0.00062
Cl18 0.00048 -0.00050 -0.00056
Cl19 -0.00081 -0.00138 0.00042
Cl20 -0.00910 0.01028 -0.00470
Cl21 0.00169 -0.00355 -0.00180
Cl22 -0.00129 -0.00058 -0.00034
Cl23 -0.00073 -0.00083 0.00037
Cl24 0.00067 0.00004 0.00018
Cl25 0.00037 -0.00020 -0.00035
Cl26 0.00112 -0.00031 -0.00068
Cl27 -0.00023 -0.00029 -0.00014
Cl28 0.00009 0.00010 -0.00059
Cl29 0.00038 -0.00008 -0.00013
Cl30 -0.00055 -0.00040 -0.00037
Cl31 -0.00095 -0.00298 0.00048
Cl32 -0.00001 0.00005 0.00079
Cl33 -0.00142 -0.00027 -0.00010
Cl34 0.12589 -0.00338 -0.01051
Cl35 0.00084 -0.00038 -0.00022
Cl36 0.00057 0.00051 -0.00043
Cl37 0.00005 0.00000 -0.00042
Cl38 -0.00010 -0.00029 0.00018
Cl39 0.00060 -0.00056 -0.00013
Cl40 -0.00004 -0.00022 -0.00061
Cl41 -0.01231 -0.00623 -0.01041
Cl42 -0.01427 0.00709 0.02071
Bi1 0.00145 -0.00037 0.00117
Bi2 0.00129 0.00033 -0.00069
Bi3 0.00020 0.00035 0.00375
Bi4 -0.00325 0.00007 0.00012

Cl34 moved by 0.00364 0.01455 0.00000; energy -100600.697071
Al1 0.00021 -0.00018 0.00009
Al2 -0.00078 0.00194 0.00083
Al3 -0.00081 -0.00024 0.00232
Al4 0.00324 0.01042 0.00929
Al5 -0.00010 -0.00003 0.00027
Al6 -0.00413 -0.00238 0.00122
Al7 -0.00566 0.00142 -0.00054
Al8 -0.00043 0.00024 0.00020
Al9 -0.00112 0.00100 -0.00004
Al10 0.00939 0.00835 0.00023
Cl1 0.00489 -0.00200 0.00617
Cl2 0.00026 -0.00059 0.00060
Cl3 -0.00050 0.00149 0.00054
Cl4 0.00051 -0.00018 0.00112
Cl5 -0.00053 0.00013 -0.00041
Cl6 0.00040 -0.00018 0.00020
Cl7 -0.00047 0.00105 -0.00817
Cl8 0.00042 0.00057 -0.00050
Cl9 -0.00017 0.00011 -0.00015
Cl10 0.00004 -0.00046 -0.00038
Cl11 0.01488 0.00776 -0.00161
Cl12 0.00060 0.00003 -0.00045
Cl13 -0.00012 0.00006 -0.00050
Cl14 0.00017 0.00015 -0.00043
Cl15 0.00083 -0.00268 0.00048
Cl16 -0.00011 -0.00006 0.00041
Cl17 0.00039 -0.00038 -0.00039
Cl18 0.00050 -0.00039 -0.00051
Cl19 0.00104 0.00033 -0.00078
Cl20 -0.00692 0.00459 -0.00237
Cl21 0.00330 0.01459 0.00868
Cl22 0.00051 0.00033 -0.00006
Cl23 0.00006 -0.00039 -0.00001
Cl24 0.00001 0.00019 -0.00012
Cl25 0.00029 -0.00008 -0.00022
Cl26 -0.00004 -0.00090 0.00038
Cl27 -0.00003 -0.00030 -0.00005
Cl28 0.00070 0.00017 0.00050
Cl29 0.00087 0.00010 -0.00036
Cl30 0.00094 0.00064 0.00078
Cl31 0.00191 0.00165 -0.00136
Cl32 0.00019 -0.00005 0.00024
Cl33 0.00117 -0.00061 0.00000
Cl34 -0.02710 -0.04785 -0.01898
Cl35 0.00025 -0.00068 -0.00005
Cl36 0.00116 0.00049 -0.00001
Cl37 0.00030 -0.00019 0.00007
Cl38 0.00065 -0.00021 -0.00102
Cl39 0.00003 -0.00042 0.00016
Cl40 -0.00012 -0.00015 -0.00028
Cl41 0.00618 0.00159 0.00440
Cl42 -0.00342 -0.00335 -0.00042
Bi1 -0.00096 -0.00050 0.00005
Bi2 -0.00045 0.00099 0.00072
Bi3 -0.00035 0.00499 0.00010
Bi4 -0.00200 0.00007 0.00013

Cl34 moved by -0.00364 -0.01455 0.00000; energy -100600.697074
Al1 -0.00002 0.00197 -0.00173
Al2 -0.00024 -0.00080 -0.00117
Al3 -0.00066 0.00111 0.00108
Al4 -0.00249 -0.01154 -0.00862
Al5 0.00003 -0.00033 0.00056
Al6 0.00326 0.00080 -0.00063
Al7 0.00365 0.00017 -0.00058
Al8 -0.00031 -0.00023 0.00116
Al9 -0.00071 0.00126 0.00047
Al10 -0.00868 -0.00853 -0.00152
Cl1 -0.00517 0.00116 -0.00675
Cl2 0.00025 -0.00069 0.00032
Cl3 -0.00056 -0.00208 -0.00045
Cl4 -0.00094 -0.00047 0.00007
Cl5 -0.00051 0.00038 -0.00054
Cl6 0.00038 -0.00005 -0.00011
Cl7 0.00068 -0.00109 0.00927
Cl8 -0.00024 -0.00046 0.00046
Cl9 -0.00047 -0.00035 0.00007
Cl10 0.00011 -0.00059 -0.00053
Cl11 -0.01494 -0.00782 0.00173
Cl12 0.00064 -0.00027 0.00001
Cl13 -0.00011 0.00007 -0.00056
Cl14 0.00016 0.00030 -0.00104
Cl15 0.00106 -0.00191 0.00029
Cl16 0.00003 -0.00037 0.00055
Cl17 0.00007 -0.00110 0.00025
Cl18 0.00047 -0.00057 -0.00061
Cl19 -0.00066 -0.00183 0.00063
Cl20 0.00599 -0.00305 0.00307
Cl21 -0.00282 -0.01350 -0.00829
Cl22 -0.00027 -0.00023 -0.00023
Cl23 -0.00011 -0.00123 0.00046
Cl24 0.00025 0.00017 0.00015
Cl25 0.00026 -0.00030 -0.00028
Cl26 0.00032 0.00081 -0.00090
Cl27 0.00000 -0.00005 -0.00017
Cl28 0.00056 0.00057 0.00062
Cl29 0.00058 -0.00048 -0.00005
Cl30 -0.00059 -0.00003 -0.00028
Cl31 -0.00130 -0.00194 0.00061
Cl32 0.00028 -0.00030 0.00003
Cl33 -0.00021 0.00096 -0.00003
Cl34 0.02609 0.04785 0.01883
Cl35 0.00007 -0.00043 -0.00008
Cl36 0.00091 0.00061 -0.00023
Cl37 0.00026 -0.00013 -0.00049
Cl38 -0.00014 -0.00014 0.00031
Cl39 -0.00023 -0.00024 0.00011
Cl40 0.00033 0.00005 0.00011
Cl41 -0.00584 -0.00075 -0.00447
Cl42 0.00255 0.00396 -0.00027
Bi1 0.00059 0.00032 0.00108
Bi2 0.00033 0.00158 -0.00003
Bi3 0.00051 -0.00036 -0.00173
Bi4 -0.00242 0.00013 0.00006

Cl34 moved by 0.00010 0.00062 0.01499; energy -100600.696551
Al1 -0.00028 -0.00038 0.00068
Al2 -0.00027 -0.00044 -0.00585
Al3 -0.00074 -0.00005 0.00226
Al4 -0.00240 0.01347 0.05685
Al5 -0.00043 -0.00027 -0.00206
Al6 -0.00298 -0.00302 0.00260
Al7 -0.00179 0.00070 0.00101
Al8 -0.00105 0.00018 -0.00142
Al9 -0.00001 0.00203 -0.00141
Al10 -0.01416 0.00211 0.01487
Cl1 0.01373 -0.00059 0.01487
Cl2 0.00013 -0.00097 0.00162
Cl3 -0.00085 0.00156 0.00014
Cl4 -0.00019 -0.00036 0.00017
Cl5 -0.00038 0.00023 0.00000
Cl6 0.00057 -0.00001 0.00107
Cl7 0.00120 -0.00743 0.01911
Cl8 0.00046 0.00062 -0.00110
Cl9 -0.00014 -0.00005 -0.00010
Cl10 -0.00018 -0.00053 -0.00038
Cl11 0.00109 0.00028 -0.00151
Cl12 0.00034 -0.00021 -0.00053
Cl13 -0.00001 -0.00002 0.00013
Cl14 0.00022 0.00002 0.00004
Cl15 0.00046 -0.00372 0.00079
Cl16 -0.00008 0.00008 0.00065
Cl17 -0.00040 -0.00176 0.00130
Cl18 0.00049 -0.00041 -0.00019
Cl19 0.00034 -0.00036 -0.00090
Cl20 0.00378 -0.00326 0.00018
Cl21 0.00291 0.01022 0.00355
Cl22 0.00038 0.00054 -0.00021
Cl23 0.00006 -0.00060 0.00001
Cl24 0.00010 0.00032 -0.00008
Cl25 0.00012 -0.00044 0.00051
Cl26 0.00020 0.00012 0.00140
Cl27 0.00006 -0.00021 0.00031
Cl28 0.00116 0.00045 0.00172
Cl29 0.00072 0.00017 -0.00033
Cl30 0.00066 0.00063 0.00053
Cl31 0.00017 -0.00049 -0.00164
Cl32 -0.00009 0.00022 0.00155
Cl33 0.00085 0.00006 -0.00096
Cl34 0.00940 -0.02495 -0.12249
Cl35 -0.00015 -0.00154 0.00041
Cl36 0.00174 0.00057 0.00063
Cl37 0.00032 -0.00009 0.00079
Cl38 0.00044 -0.00036 -0.00113
Cl39 -0.00074 -0.00077 0.00071
Cl40 0.00078 0.00015 0.00133
Cl41 0.00877 0.00382 0.00446
Cl42 -0.02199 0.00557 0.01263
Bi1 -0.00028 -0.00050 -0.00055
Bi2 0.00088 0.00078 -0.00001
Bi3 -0.00138 0.00754 -0.00479
Bi4 -0.00157 0.00138 -0.00124

Cl34 moved by -0.00010 -0.00062 -0.01499; energy -100600.696578
Al1 0.00048 0.00217 -0.00232
Al2 -0.00075 0.00156 0.00547
Al3 -0.00074 0.00091 0.00117
Al4 0.00340 -0.01272 -0.05106
Al5 0.00036 -0.00009 0.00288
Al6 0.00213 0.00143 -0.00202
Al7 -0.00033 0.00091 -0.00214
Al8 0.00031 -0.00017 0.00278
Al9 -0.00181 0.00025 0.00185
Al10 0.01492 -0.00235 -0.01617
Cl1 -0.01432 -0.00035 -0.01568
Cl2 0.00038 -0.00031 -0.00070
Cl3 -0.00022 -0.00210 -0.00002
Cl4 -0.00023 -0.00028 0.00104
Cl5 -0.00066 0.00028 -0.00095
Cl6 0.00021 -0.00022 -0.00098
Cl7 -0.00096 0.00709 -0.01761
Cl8 -0.00028 -0.00050 0.00107
Cl9 -0.00049 -0.00018 0.00001
Cl10 0.00033 -0.00052 -0.00054
Cl11 -0.00062 -0.00004 0.00157
Cl12 0.00090 -0.00003 0.00009
Cl13 -0.00022 0.00015 -0.00118
Cl14 0.00011 0.00043 -0.00151
Cl15 0.00142 -0.00087 -0.00001
Cl16 0.00000 -0.00050 0.00031
Cl17 0.00086 0.00026 -0.00142
Cl18 0.00049 -0.00055 -0.00093
Cl19 0.00005 -0.00112 0.00074
Cl20 -0.00457 0.00473 0.00060
Cl21 -0.00246 -0.00942 -0.00343
Cl22 -0.00014 -0.00043 -0.00007
Cl23 -0.00012 -0.00102 0.00043
Cl24 0.00016 0.00004 0.00011
Cl25 0.00043 0.00006 -0.00100
Cl26 0.00008 -0.00021 -0.00193
Cl27 -0.00009 -0.00015 -0.00053
Cl28 0.00010 0.00029 -0.00060
Cl29 0.00073 -0.00054 -0.00009
Cl30 -0.00032 -0.00002 -0.00003
Cl31 0.00036 0.00015 0.00090
Cl32 0.00058 -0.00058 -0.00130
Cl33 0.00012 0.00028 0.00093
Cl34 -0.01046 0.02345 0.11706
Cl35 0.00046 0.00044 -0.00055
Cl36 0.00033 0.00053 -0.00087
Cl37 0.00024 -0.00023 -0.00121
Cl38 0.00008 0.00001 0.00040
Cl39 0.00053 0.00012 -0.00044
Cl40 -0.00057 -0.00025 -0.00150
Cl41 -0.00834 -0.00294 -0.00452
Cl42 0.02053 -0.00480 -0.01299
Bi1 -0.00008 0.00031 0.00169
Bi2 -0.00102 0.00180 0.00069
Bi3 0.00156 -0.00294 0.00314
Bi4 -0.00285 -0.00119 0.00143

Cl35 moved by 0.01500 0.00001 0.00000; energy -100600.696858
Al1 -0.00242 0.00008 -0.00328
Al2 -0.00095 0.00004 0.00067
Al3 -0.00024 0.00051 0.00226
Al4 0.00088 -0.00055 0.00072
Al5 -0.00180 -0.00003 -0.00003
Al6 -0.00059 -0.00051 -0.00062
Al7 -0.00122 -0.00027 -0.00028
Al8 -0.00324 -0.00142 -0.00810
Al9 -0.00067 0.00022 0.00328
Al10 0.00131 -0.00254 0.00157
Cl1 -0.00074 0.00290 -0.00211
Cl2 0.00046 0.00470 -0.00423
Cl3 0.00010 0.00037 0.00019
Cl4 0.00005 -0.00013 0.00068
Cl5 0.00060 0.00122 0.00012
Cl6 0.00084 -0.00015 -0.00028
Cl7 0.00011 0.00012 0.00028
Cl8 0.00038 0.00000 0.00035
Cl9 -0.00045 -0.00037 -0.00005
Cl10 -0.00026 -0.00042 -0.00106
Cl11 0.00007 0.00061 -0.00027
Cl12 0.00082 0.00003 -0.00013
Cl13 0.00020 0.00021 -0.00049
Cl14 0.00038 -0.00070 0.00074
Cl15 -0.00216 -0.00902 0.00159
Cl16 0.00356 0.00507 0.00157
Cl17 0.00065 -0.00047 -0.00044
Cl18 -0.00017 -0.00041 -0.00108
Cl19 0.00016 -0.00067 -0.00014
Cl20 -0.00274 0.00150 -0.00516
Cl21 -0.00006 0.00014 0.00009
Cl22 0.00066 0.00010 0.00033
Cl23 0.00081 -0.00122 0.00065
Cl24 0.00093 0.00094 0.00224
Cl25 0.00024 0.00140 -0.00119
Cl26 0.00016 0.00007 -0.00046
Cl27 0.00600 -0.00099 -0.00085
Cl28 0.00217 0.00120 0.00285
Cl29 0.00050 -0.00044 -0.00022
Cl30 0.00038 0.00022 0.00023
Cl31 0.00059 -0.00031 0.00074
Cl32 0.00171 -0.00159 0.00066
Cl33 0.00069 0.00099 -0.00036
Cl34 -0.00120 0.00033 -0.00025
Cl35 -0.08101 0.01088 0.01027
Cl36 0.02087 0.00556 0.00892
Cl37 0.00087 -0.00032 0.00028
Cl38 0.00023 0.00006 -0.00067
Cl39 0.00006 0.00033 -0.00068
Cl40 0.00048 0.00001 -0.00010
Cl41 0.00017 0.00034 -0.00002
Cl42 -0.00099 0.00062 -0.00092
Bi1 -0.00030 0.00043 -0.00068
Bi2 -0.00126 0.00158 0.00000
Bi3 0.04769 -0.00189 -0.01120
Bi4 0.00672 -0.01837 0.00405

Cl35 moved by -0.01500 -0.00001 0.00000; energy -100600.696834
Al1 0.00269 0.00169 0.00162
Al2 -0.00004 0.00112 -0.00104
Al3 -0.00125 0.00035 0.00113
Al4 -0.00020 -0.00043 -0.00022
Al5 0.00176 -0.00030 0.00085
Al6 -0.00025 -0.00109 0.00119
Al7 -0.00082 0.00190 -0.00084
Al8 0.00248 0.00146 0.00959
Al9 -0.00116 0.00204 -0.00296
Al10 -0.00064 0.00229 -0.00277
Cl1 0.00049 -0.00385 0.00159
Cl2 0.00007 -0.00618 0.00534
Cl3 -0.00118 -0.00088 -0.00007
Cl4 -0.00047 -0.00052 0.00052
Cl5 -0.00164 -0.00074 -0.00107
Cl6 -0.00007 -0.00008 0.00037
Cl7 0.00009 -0.00019 0.00078
Cl8 -0.00021 0.00012 -0.00039
Cl9 -0.00018 0.00014 -0.00004
Cl10 0.00042 -0.00064 0.00015
Cl11 0.00024 -0.00047 0.00034
Cl12 0.00042 -0.00027 -0.00031
Cl13 -0.00043 -0.00008 -0.00058
Cl14 -0.00004 0.00116 -0.00223
Cl15 0.00403 0.00454 -0.00083
Cl16 -0.00353 -0.00529 -0.00059
Cl17 -0.00020 -0.00103 0.00032
Cl18 0.00116 -0.00054 -0.00002
Cl19 0.00023 -0.00082 -0.00002
Cl20 0.00192 0.00003 0.00595
Cl21 0.00051 0.00055 0.00003
Cl22 -0.00043 0.00001 -0.00061
Cl23 -0.00088 -0.00040 -0.00021
Cl24 -0.00072 -0.00058 -0.00228
Cl25 0.00030 -0.00179 0.00071
Cl26 0.00012 -0.00016 -0.00006
Cl27 -0.00594 0.00057 0.00050
Cl28 -0.00097 -0.00049 -0.00180
Cl29 0.00095 0.00007 -0.00020
Cl30 -0.00003 0.00040 0.00027
Cl31 -0.00005 -0.00003 -0.00146
Cl32 -0.00122 0.00119 -0.00037
Cl33 0.00027 -0.00066 0.00032
Cl34 0.00016 -0.00020 0.00037
Cl35 0.08510 -0.01172 -0.01110
Cl36 -0.01924 -0.00457 -0.00935
Cl37 -0.00031 0.00000 -0.00072
Cl38 0.00028 -0.00042 -0.00004
Cl39 -0.00027 -0.00100 0.00099
Cl40 -0.00029 -0.00011 -0.00007
Cl41 0.00013 0.00050 -0.00010
Cl42 -0.00004 0.00005 0.00040
Bi1 -0.00006 -0.00064 0.00184
Bi2 0.00114 0.00099 0.00068
Bi3 -0.05119 0.00649 0.01041
Bi4 -0.01098 0.01854 -0.00390

Cl35 moved by 0.00364 0.01455 0.00000; energy -100600.696847
Al1 -0.00357 0.00133 -0.00316
Al2 -0.00257 -0.00114 -0.00084
Al3 -0.00002 0.00075 0.00315
Al4 0.00077 -0.00032 0.00162
Al5 0.00011 -0.00182 -0.00059
Al6 -0.00060 0.00004 0.00032
Al7 -0.00136 -0.00060 -0.00037
Al8 -0.00205 -0.00069 -0.00389
Al9 -0.00133 0.00269 0.00924
Al10 0.00004 -0.00188 0.00314
Cl1 0.00435 0.00234 -0.00364
Cl2 -0.00071 0.01616 -0.01515
Cl3 0.00035 0.00044 0.00006
Cl4 -0.00012 0.00005 0.00099
Cl5 -0.00031 0.00147 -0.00023
Cl6 0.00072 0.00225 0.00262
Cl7 0.00026 0.00044 -0.00017
Cl8 0.00055 -0.00037 0.00044
Cl9 -0.00067 -0.00053 -0.00012
Cl10 -0.00024 -0.00054 -0.00134
Cl11 0.00038 0.00103 -0.00055
Cl12 0.00060 0.00010 -0.00011
Cl13 -0.00007 0.00091 -0.00036
Cl14 0.00030 -0.00092 0.00018
Cl15 -0.00632 -0.00675 0.00180
Cl16 0.00523 0.00060 0.00226
Cl17 0.00162 0.00016 -0.00079
Cl18 -0.00058 -0.00076 -0.00206
Cl19 0.00015 -0.00059 -0.00018
Cl20 -0.00133 0.00114 -0.00312
Cl21 -0.00002 -0.00012 0.00005
Cl22 0.00040 -0.00007 -0.00008
Cl23 0.00077 -0.00046 0.00040
Cl24 0.00258 0.00060 0.00606
Cl25 0.00035 -0.00015 -0.00273
Cl26 0.00029 0.00023 -0.00033
Cl27 0.00032 0.00028 0.00064
Cl28 0.00378 0.00080 0.00155
Cl29 0.00037 -0.00069 -0.00026
Cl30 0.00030 0.00014 0.00013
Cl31 0.00072 -0.00109 0.00009
Cl32 -0.00124 0.00299 -0.00030
Cl33 0.00100 0.00098 -0.00054
Cl34 -0.00086 0.00004 -0.00098
Cl35 -0.00898 -0.08337 0.00728
Cl36 0.01163 0.00366 0.00444
Cl37 0.00059 -0.00047 0.00085
Cl38 0.00022 0.00019 -0.00093
Cl39 0.00125 0.00141 -0.00223
Cl40 0.00015 0.00024 0.00021
Cl41 0.00009 0.00028 -0.00014
Cl42 -0.00065 0.00050 -0.00111
Bi1 -0.00002 0.00114 -0.00026
Bi2 -0.00056 -0.00108 0.00066
Bi3 -0.00808 0.00841 -0.00247
Bi4 0.00200 0.05059 0.00086

Cl35 moved by -0.00364 -0.01455 0.00000; energy -100600.696881
Al1 0.00374 0.00049 0.00151
Al2 0.00152 0.00226 0.00050
Al3 -0.00145 0.00012 0.00028
Al4 -0.00009 -0.00067 -0.00110
Al5 -0.00020 0.00142 0.00138
Al6 -0.00026 -0.00162 0.00027
Al7 -0.00068 0.00220 -0.00075
Al8 0.00132 0.00068 0.00515
Al9 -0.00050 -0.00037 -0.00867
Al10 0.00064 0.00154 -0.00434
Cl1 -0.00479 -0.00334 0.00321
Cl2 0.00122 -0.01709 0.01577
Cl3 -0.00142 -0.00095 0.00006
Cl4 -0.00032 -0.00070 0.00022
Cl5 -0.00073 -0.00095 -0.00071
Cl6 0.00009 -0.00256 -0.00260
Cl7 -0.00006 -0.00050 0.00121
Cl8 -0.00037 0.00047 -0.00047
Cl9 0.00003 0.00028 0.00004
Cl10 0.00039 -0.00052 0.00041
Cl11 -0.00007 -0.00088 0.00062
Cl12 0.00063 -0.00033 -0.00032
Cl13 -0.00016 -0.00077 -0.00070
Cl14 0.00003 0.00136 -0.00162
Cl15 0.00814 0.00213 -0.00103
Cl16 -0.00519 -0.00095 -0.00128
Cl17 -0.00114 -0.00165 0.00064
Cl18 0.00154 -0.00020 0.00092
Cl19 0.00023 -0.00090 0.00002
Cl20 0.00046 0.00042 0.00377
Cl21 0.00046 0.00081 0.00007
Cl22 -0.00017 0.00017 -0.00020
Cl23 -0.00082 -0.00117 0.00006
Cl24 -0.00229 -0.00022 -0.00593
Cl25 0.00020 -0.00023 0.00217
Cl26 0.00000 -0.00031 -0.00019
Cl27 -0.00037 -0.00062 -0.00084
Cl28 -0.00257 -0.00004 -0.00042
Cl29 0.00107 0.00031 -0.00016
Cl30 0.00005 0.00047 0.00036
Cl31 -0.00018 0.00072 -0.00084
Cl32 0.00175 -0.00335 0.00060
Cl33 -0.00005 -0.00063 0.00050
Cl34 -0.00019 0.00008 0.00109
Cl35 0.00928 0.07835 -0.00692
Cl36 -0.00937 -0.00253 -0.00459
Cl37 -0.00004 0.00015 -0.00126
Cl38 0.00029 -0.00054 0.00021
Cl39 -0.00144 -0.00205 0.00247
Cl40 0.00007 -0.00033 -0.00038
Cl41 0.00022 0.00056 0.00002
Cl42 -0.00039 0.00018 0.00058
Bi1 -0.00033 -0.00131 0.00137
Bi2 0.00044 0.00363 0.00003
Bi3 0.00807 -0.00386 0.00084
Bi4 -0.00627 -0.04663 -0.00102

Cl35 moved by 0.00010 0.00062 0.01499; energy -100600.697360
Al1 -0.00020 0.00078 -0.00040
Al2 -0.00029 0.00089 -0.00056
Al3 -0.00105 0.00048 0.00113
Al4 0.00020 -0.00047 -0.00055
Al5 0.00012 -0.00007 0.00084
Al6 -0.00041 -0.00091 -0.00025
Al7 -0.00085 0.00116 -0.00085
Al8 -0.00092 0.00067 0.00285
Al9 -0.00114 0.00256 -0.00074
Al10 0.00037 0.00076 -0.00154
Cl1 -0.00141 -0.00166 0.00027
Cl2 0.00035 -0.00195 0.00182
Cl3 -0.00047 -0.00030 -0.00002
Cl4 -0.00031 -0.00043 0.00055
Cl5 -0.00042 0.00024 -0.00068
Cl6 0.00013 0.00117 0.00078
Cl7 0.00009 -0.00013 0.00084
Cl8 0.00002 0.00008 0.00006
Cl9 -0.00029 -0.00012 0.00002
Cl10 0.00031 -0.00064 0.00013
Cl11 0.00009 -0.00005 0.00015
Cl12 0.00058 -0.00018 -0.00026
Cl13 -0.00016 0.00007 -0.00074
Cl14 0.00021 0.00030 -0.00091
Cl15 0.00247 -0.00163 -0.00053
Cl16 -0.00034 0.00008 -0.00018
Cl17 -0.00010 -0.00110 0.00014
Cl18 0.00080 -0.00056 -0.00029
Cl19 0.00022 -0.00078 0.00011
Cl20 -0.00227 0.00018 0.00064
Cl21 0.00027 0.00037 0.00009
Cl22 0.00011 0.00012 0.00009
Cl23 -0.00011 -0.00074 0.00012
Cl24 0.00054 0.00333 -0.00122
Cl25 0.00014 -0.00454 -0.00003
Cl26 0.00014 -0.00011 -0.00015
Cl27 -0.00281 0.00045 0.00104
Cl28 0.00403 -0.00005 -0.00124
Cl29 0.00083 -0.00014 -0.00016
Cl30 0.00020 0.00037 0.00044
Cl31 0.00051 0.00003 0.00010
Cl32 0.00047 -0.00069 -0.00003
Cl33 0.00034 -0.00014 0.00012
Cl34 -0.00039 0.00003 0.00050
Cl35 0.01059 0.00080 -0.01447
Cl36 -0.00322 -0.00060 -0.00182
Cl37 0.00031 -0.00024 0.00013
Cl38 0.00026 -0.00028 -0.00011
Cl39 -0.00022 -0.00059 0.00038
Cl40 0.00001 -0.00012 -0.00010
Cl41 0.00016 0.00040 0.00003
Cl42 -0.00041 0.00037 0.00001
Bi1 -0.00030 -0.00008 0.00026
Bi2 -0.00007 0.00142 0.00072
Bi3 -0.00442 0.00293 0.00707
Bi4 -0.00228 -0.00076 0.00639

Cl35 moved by -0.00010 -0.00062 -0.01499; energy -100600.697362
Al1 0.00039 0.00102 -0.00123
Al2 -0.00072 0.00026 0.00020
Al3 -0.00042 0.00038 0.00228
Al4 0.00048 -0.00052 0.00105
Al5 -0.00019 -0.00029 -0.00003
Al6 -0.00044 -0.00068 0.00084
Al7 -0.00119 0.00045 -0.00027
Al8 0.00019 -0.00067 -0.00153
Al9 -0.00068 -0.00034 0.00113
Al10 0.00032 -0.00104 0.00035
Cl1 0.00113 0.00076 -0.00083
Cl2 0.00017 0.00058 -0.00081
Cl3 -0.00060 -0.00021 0.00014
Cl4 -0.00012 -0.00022 0.00065
Cl5 -0.00062 0.00026 -0.00026
Cl6 0.00066 -0.00144 -0.00071
Cl7 0.00011 0.00006 0.00022
Cl8 0.00016 0.00002 -0.00010
Cl9 -0.00035 -0.00011 -0.00011
Cl10 -0.00017 -0.00041 -0.00105
Cl11 0.00022 0.00020 -0.00008
Cl12 0.00066 -0.00006 -0.00018
Cl13 -0.00008 0.00006 -0.00032
Cl14 0.00012 0.00015 -0.00055
Cl15 -0.00058 -0.00296 0.00131
Cl16 0.00024 -0.00049 0.00114
Cl17 0.00057 -0.00038 -0.00027
Cl18 0.00017 -0.00040 -0.00082
Cl19 0.00016 -0.00070 -0.00027
Cl20 0.00133 0.00135 0.00008
Cl21 0.00017 0.00032 0.00002
Cl22 0.00012 -0.00001 -0.00037
Cl23 0.00005 -0.00089 0.00032
Cl24 -0.00026 -0.00289 0.00127
Cl25 0.00041 0.00429 -0.00054
Cl26 0.00015 0.00001 -0.00036
Cl27 0.00286 -0.00083 -0.00129
Cl28 -0.00285 0.00077 0.00233
Cl29 0.00061 -0.00023 -0.00025
Cl30 0.00015 0.00025 0.00006
Cl31 0.00005 -0.00037 -0.00082
Cl32 0.00000 0.00034 0.00031
Cl33 0.00061 0.00048 -0.00015
Cl34 -0.00066 0.00009 -0.00038
Cl35 -0.01061 -0.00150 0.01445
Cl36 0.00537 0.00172 0.00163
Cl37 0.00025 -0.00008 -0.00055
Cl38 0.00025 -0.00007 -0.00061
Cl39 0.00001 -0.00007 -0.00009
Cl40 0.00021 0.00002 -0.00007
Cl41 0.00015 0.00044 -0.00016
Cl42 -0.00063 0.00030 -0.00054
Bi1 -0.00006 -0.00011 0.00086
Bi2 -0.00006 0.00115 -0.00003
Bi3 0.00490 0.00167 -0.00880
Bi4 -0.00213 0.00057 -0.00619

Cl36 moved by 0.01500 0.00001 0.00000; energy -100600.696673
Al1 -0.00119 0.00139 -0.00058
Al2 -0.00174 0.00039 -0.00039
Al3 -0.00026 0.00041 0.00149
Al4 -0.00024 -0.00062 -0.00064
Al5 -0.00282 -0.00444 0.00024
Al6 -0.00088 -0.00079 0.00046
Al7 -0.00032 0.00050 -0.00062
Al8 0.01394 -0.00303 -0.02035
Al9 -0.00085 0.00090 0.00118
Al10 0.00127 0.00137 -0.00331
Cl1 0.00027 -0.00403 0.00256
Cl2 0.00021 0.00095 -0.00100
Cl3 -0.00029 -0.00011 -0.00013
Cl4 -0.00074 -0.00023 0.00056
Cl5 -0.00183 0.00421 0.00168
Cl6 0.00156 0.00032 0.00008
Cl7 0.00027 -0.00010 0.00081
Cl8 0.00024 -0.00014 0.00010
Cl9 -0.00061 -0.00033 0.00005
Cl10 -0.00006 -0.00051 -0.00057
Cl11 -0.00030 -0.00014 0.00042
Cl12 0.00039 -0.00014 -0.00039
Cl13 -0.00005 0.00071 -0.00070
Cl14 -0.00207 -0.00126 0.00199
Cl15 0.00044 0.00309 -0.00098
Cl16 0.00530 -0.00363 0.00106
Cl17 0.00066 -0.00063 -0.00017
Cl18 0.00014 -0.00043 -0.00063
Cl19 0.00008 -0.00069 0.00001
Cl20 -0.00243 -0.00022 0.00580
Cl21 0.00061 0.00042 0.00003
Cl22 0.00034 0.00035 0.00070
Cl23 0.00017 -0.00067 0.00032
Cl24 0.00112 0.00032 0.00051
Cl25 0.00029 0.00033 -0.00087
Cl26 0.00031 -0.00006 0.00000
Cl27 0.01263 0.00441 0.01194
Cl28 0.00701 -0.00121 -0.00905
Cl29 0.00031 -0.00021 -0.00017
Cl30 0.00026 0.00037 0.00049
Cl31 0.00083 -0.00065 -0.00137
Cl32 0.00422 0.00513 -0.00079
Cl33 -0.00045 0.00012 0.00033
Cl34 -0.00006 0.00008 0.00076
Cl35 0.02043 0.00530 -0.00479
Cl36 -0.10782 -0.00878 0.01242
Cl37 -0.00049 -0.00023 0.00006
Cl38 0.00013 -0.00009 -0.00030
Cl39 0.00013 -0.00039 -0.00002
Cl40 0.00083 0.00048 0.00036
Cl41 0.00045 0.00050 -0.00002
Cl42 -0.00032 0.00011 0.00038
Bi1 0.00039 -0.00024 -0.00179
Bi2 0.00096 -0.00091 0.00139
Bi3 0.05639 0.01128 -0.00009
Bi4 -0.00675 -0.00849 0.00149

Cl36 moved by -0.01500 -0.00001 0.00000; energy -100600.696660
Al1 0.00136 0.00040 -0.00108
Al2 0.00071 0.00077 0.00003
Al3 -0.00121 0.00045 0.00191
Al4 0.00092 -0.00037 0.00113
Al5 0.00265 0.00409 0.00059
Al6 0.00001 -0.00080 0.00009
Al7 -0.00171 0.00111 -0.00051
Al8 -0.01489 0.00302 0.02151
Al9 -0.00097 0.00136 -0.00073
Al10 -0.00057 -0.00164 0.00211
Cl1 -0.00050 0.00308 -0.00308
Cl2 0.00030 -0.00220 0.00189
Cl3 -0.00077 -0.00040 0.00026
Cl4 0.00031 -0.00042 0.00064
Cl5 0.00087 -0.00354 -0.00252
Cl6 -0.00077 -0.00055 0.00001
Cl7 -0.00006 0.00003 0.00025
Cl8 -0.00006 0.00025 -0.00013
Cl9 -0.00004 0.00008 -0.00014
Cl10 0.00021 -0.00054 -0.00035
Cl11 0.00060 0.00029 -0.00035
Cl12 0.00085 -0.00009 -0.00005
Cl13 -0.00017 -0.00057 -0.00038
Cl14 0.00239 0.00158 -0.00323
Cl15 0.00140 -0.00760 0.00173
Cl16 -0.00542 0.00333 -0.00009
Cl17 -0.00019 -0.00086 0.00003
Cl18 0.00082 -0.00053 -0.00049
Cl19 0.00031 -0.00080 -0.00016
Cl20 0.00152 0.00174 -0.00503
Cl21 -0.00017 0.00027 0.00009
Cl22 -0.00009 -0.00023 -0.00094
Cl23 -0.00023 -0.00095 0.00013
Cl24 -0.00085 0.00004 -0.00048
Cl25 0.00026 -0.00070 0.00035
Cl26 -0.00002 -0.00004 -0.00052
Cl27 -0.01282 -0.00484 -0.01244
Cl28 -0.00565 0.00190 0.00992
Cl29 0.00113 -0.00017 -0.00024
Cl30 0.00010 0.00025 0.00001
Cl31 -0.00030 0.00032 0.00067
Cl32 -0.00387 -0.00565 0.00108
Cl33 0.00139 0.00022 -0.00037
Cl34 -0.00099 0.00005 -0.00064
Cl35 -0.01969 -0.00633 0.00455
Cl36 0.10617 0.00926 -0.01276
Cl37 0.00105 -0.00009 -0.00045
Cl38 0.00038 -0.00026 -0.00041
Cl39 -0.00034 -0.00027 0.00029
Cl40 -0.00060 -0.00058 -0.00053
Cl41 -0.00014 0.00035 -0.00010
Cl42 -0.00071 0.00056 -0.00090
Bi1 -0.00074 0.00005 0.00281
Bi2 -0.00110 0.00348 -0.00069
Bi3 -0.05244 -0.00586 -0.00102
Bi4 0.00234 0.00855 -0.00126

Cl36 moved by 0.00364 0.01455 0.00000; energy -100600.697148
Al1 -0.00024 0.00092 -0.00101
Al2 -0.00131 0.00029 -0.00048
Al3 -0.00077 0.00011 0.00122
Al4 0.00017 -0.00035 -0.00041
Al5 -0.00450 -0.00165 0.00091
Al6 -0.00010 -0.00064 0.00025
Al7 -0.00069 0.00082 -0.00051
Al8 0.00326 0.00812 -0.00167
Al9 -0.00062 0.00065 0.00054
Al10 0.00046 0.00059 -0.00158
Cl1 -0.00132 -0.00372 0.00106
Cl2 0.00016 0.00039 -0.00033
Cl3 -0.00030 0.00008 -0.00008
Cl4 -0.00038 -0.00044 0.00047
Cl5 0.00270 0.01498 0.01067
Cl6 0.00088 0.00006 0.00003
Cl7 0.00020 -0.00006 0.00085
Cl8 0.00008 0.00005 0.00005
Cl9 -0.00030 -0.00007 0.00005
Cl10 -0.00002 -0.00041 -0.00037
Cl11 0.00000 -0.00007 0.00027
Cl12 0.00052 -0.00016 -0.00040
Cl13 0.00029 0.00083 -0.00115
Cl14 -0.00024 0.00433 -0.01202
Cl15 0.00070 -0.00197 0.00041
Cl16 -0.00191 0.00282 0.00052
Cl17 0.00042 -0.00051 -0.00010
Cl18 0.00028 -0.00027 -0.00023
Cl19 0.00016 -0.00064 -0.00006
Cl20 -0.00131 0.00060 0.00219
Cl21 0.00029 0.00025 0.00010
Cl22 -0.00031 -0.00029 -0.00093
Cl23 -0.00005 0.00071 0.00082
Cl24 0.00044 0.00026 0.00024
Cl25 0.00026 0.00016 -0.00070
Cl26 0.00023 -0.00012 0.00011
Cl27 0.00602 0.00007 0.00506
Cl28 -0.00257 -0.00199 0.00032
Cl29 0.00096 0.00005 -0.00012
Cl30 0.00013 0.00031 0.00035
Cl31 0.00009 -0.00023 -0.00031
Cl32 0.00465 0.00411 -0.00101
Cl33 0.00009 0.00015 -0.00034
Cl34 -0.00037 0.00000 0.00025
Cl35 0.00994 0.00273 -0.00243
Cl36 -0.03354 -0.03648 -0.00773
Cl37 -0.00013 -0.00100 0.00056
Cl38 0.00021 -0.00012 -0.00023
Cl39 -0.00009 -0.00023 0.00002
Cl40 0.00099 0.00020 0.00037
Cl41 0.00012 0.00030 0.00001
Cl42 -0.00038 0.00027 0.00004
Bi1 -0.00030 0.00118 0.00208
Bi2 0.00005 -0.00070 0.00190
Bi3 0.02003 0.00984 0.00113
Bi4 -0.00302 -0.00409 0.00137

Cl36 moved by -0.00364 -0.01455 0.00000; energy -100600.697121
Al1 0.00044 0.00087 -0.00061
Al2 0.00028 0.00086 0.00011
Al3 -0.00070 0.00076 0.00220
Al4 0.00051 -0.00063 0.00091
Al5 0.00444 0.00126 -0.00011
Al6 -0.00075 -0.00095 0.00032
Al7 -0.00134 0.00081 -0.00061
Al8 -0.00403 -0.00809 0.00308
Al9 -0.00121 0.00163 -0.00010
Al10 0.00022 -0.00088 0.00037
Cl1 0.00109 0.00279 -0.00159
Cl2 0.00035 -0.00167 0.00125
Cl3 -0.00077 -0.00059 0.00020
Cl4 -0.00006 -0.00021 0.00072
Cl5 -0.00377 -0.01483 -0.01194
Cl6 -0.00009 -0.00029 0.00006
Cl7 0.00000 -0.00001 0.00021
Cl8 0.00010 0.00006 -0.00008
Cl9 -0.00034 -0.00017 -0.00014
Cl10 0.00017 -0.00065 -0.00055
Cl11 0.00031 0.00022 -0.00020
Cl12 0.00071 -0.00007 -0.00003
Cl13 -0.00052 -0.00070 0.00009
Cl14 0.00056 -0.00388 0.01045
Cl15 0.00122 -0.00265 0.00038
Cl16 0.00175 -0.00318 0.00043
Cl17 0.00005 -0.00098 -0.00004
Cl18 0.00070 -0.00069 -0.00089
Cl19 0.00022 -0.00085 -0.00010
Cl20 0.00045 0.00096 -0.00152
Cl21 0.00016 0.00044 0.00002
Cl22 0.00055 0.00040 0.00065
Cl23 -0.00001 -0.00229 -0.00034
Cl24 -0.00017 0.00010 -0.00022
Cl25 0.00029 -0.00054 0.00020
Cl26 0.00005 0.00003 -0.00062
Cl27 -0.00604 -0.00038 -0.00530
Cl28 0.00372 0.00273 0.00083
Cl29 0.00048 -0.00042 -0.00029
Cl30 0.00022 0.00030 0.00015
Cl31 0.00045 -0.00011 -0.00043
Cl32 -0.00436 -0.00459 0.00131
Cl33 0.00087 0.00018 0.00031
Cl34 -0.00068 0.00013 -0.00013
Cl35 -0.00961 -0.00383 0.00230
Cl36 0.03577 0.03809 0.00768
Cl37 0.00069 0.00068 -0.00096
Cl38 0.00030 -0.00024 -0.00049
Cl39 -0.00011 -0.00043 0.00026
Cl40 -0.00079 -0.00030 -0.00053
Cl41 0.00018 0.00055 -0.00013
Cl42 -0.00066 0.00040 -0.00056
Bi1 -0.00006 -0.00136 -0.00098
Bi2 -0.00018 0.00326 -0.00121
Bi3 -0.01963 -0.00534 -0.00260
Bi4 -0.00141 0.00430 -0.00118

Cl36 moved by 0.00010 0.00062 0.01499; energy -100600.696783
Al1 0.00097 0.00004 -0.00157
Al2 -0.00109 0.00022 -0.00079
Al3 -0.00011 0.00123 0.00043
Al4 0.00003 -0.00038 -0.00157
Al5 -0.00361 -0.00303 0.00306
Al6 -0.00144 -0.00080 -0.00237
Al7 -0.00061 0.00254 -0.00179
Al8 -0.00427 0.00605 0.04280
Al9 -0.00081 0.00052 0.00101
Al10 -0.00099 0.00032 -0.00300
Cl1 0.00089 -0.00144 0.00074
Cl2 0.00021 0.00046 -0.00081
Cl3 -0.00056 0.00000 0.00002
Cl4 -0.00043 -0.00047 0.00069
Cl5 0.00233 0.01319 0.00581
Cl6 0.00076 0.00029 -0.00029
Cl7 0.00017 -0.00007 0.00118
Cl8 0.00009 0.00011 0.00080
Cl9 -0.00081 -0.00083 0.00031
Cl10 -0.00003 -0.00047 -0.00022
Cl11 0.00027 -0.00036 0.00038
Cl12 0.00047 -0.00023 -0.00029
Cl13 0.00027 0.00086 -0.00188
Cl14 -0.00047 -0.01152 0.01800
Cl15 0.00068 0.00036 -0.00007
Cl16 -0.00011 0.00009 0.00003
Cl17 0.00052 -0.00061 -0.00010
Cl18 0.00012 -0.00043 -0.00031
Cl19 0.00009 -0.00093 0.00056
Cl20 -0.00051 0.00041 -0.00077
Cl21 0.00019 0.00028 0.00055
Cl22 0.00119 0.00084 0.00239
Cl23 -0.00033 0.00150 0.00069
Cl24 0.00022 0.00026 -0.00006
Cl25 0.00032 0.00005 -0.00119
Cl26 0.00023 0.00005 0.00050
Cl27 0.01202 0.00344 0.00842
Cl28 -0.01559 0.00065 0.00477
Cl29 0.00009 -0.00063 0.00001
Cl30 0.00060 0.00046 0.00106
Cl31 -0.00048 0.00058 0.00226
Cl32 -0.00019 -0.00020 -0.00198
Cl33 0.00097 -0.00155 0.00189
Cl34 -0.00022 0.00010 0.00080
Cl35 0.00954 0.00191 -0.00200
Cl36 0.01262 -0.01157 -0.09008
Cl37 -0.00012 -0.00020 0.00121
Cl38 0.00010 -0.00061 0.00048
Cl39 -0.00007 -0.00010 -0.00005
Cl40 0.00081 0.00035 0.00029
Cl41 0.00027 0.00037 0.00029
Cl42 -0.00020 0.00048 0.00049
Bi1 0.00008 -0.00023 -0.00665
Bi2 0.00019 -0.00051 0.00253
Bi3 -0.01155 0.00303 0.01076
Bi4 -0.00272 -0.00386 0.00265

Cl36 moved by -0.00010 -0.00062 -0.01499; energy -100600.696757
Al1 -0.00076 0.00174 -0.00004
Al2 0.00006 0.00093 0.00042
Al3 -0.00138 -0.00037 0.00299
Al4 0.00065 -0.00061 0.00209
Al5 0.00355 0.00267 -0.00225
Al6 0.00059 -0.00079 0.00295
Al7 -0.00143 -0.00090 0.00068
Al8 0.00378 -0.00709 -0.04681
Al9 -0.00101 0.00176 -0.00059
Al10 0.00165 -0.00060 0.00183
Cl1 -0.00112 0.00058 -0.00133
Cl2 0.00030 -0.00176 0.00175
Cl3 -0.00051 -0.00051 0.00010
Cl4 0.00000 -0.00018 0.00050
Cl5 -0.00339 -0.01288 -0.00681
Cl6 0.00002 -0.00052 0.00039
Cl7 0.00003 0.00000 -0.00012
Cl8 0.00009 0.00000 -0.00084
Cl9 0.00018 0.00059 -0.00040
Cl10 0.00018 -0.00059 -0.00069
Cl11 0.00005 0.00051 -0.00031
Cl12 0.00076 -0.00001 -0.00015
Cl13 -0.00050 -0.00073 0.00082
Cl14 0.00081 0.01229 -0.01983
Cl15 0.00121 -0.00499 0.00086
Cl16 0.00004 -0.00055 0.00092
Cl17 -0.00005 -0.00088 -0.00003
Cl18 0.00086 -0.00053 -0.00080
Cl19 0.00029 -0.00056 -0.00072
Cl20 -0.00029 0.00114 0.00141
Cl21 0.00025 0.00041 -0.00043
Cl22 -0.00096 -0.00074 -0.00268
Cl23 0.00026 -0.00308 -0.00024
Cl24 0.00004 0.00010 0.00008
Cl25 0.00023 -0.00044 0.00070
Cl26 0.00005 -0.00014 -0.00102
Cl27 -0.01231 -0.00385 -0.00880
Cl28 0.01711 0.00003 -0.00378
Cl29 0.00136 0.00026 -0.00042
Cl30 -0.00025 0.00015 -0.00056
Cl31 0.00096 -0.00090 -0.00294
Cl32 0.00068 -0.00012 0.00226
Cl33 0.00001 0.00184 -0.00186
Cl34 -0.00084 0.00003 -0.00070
Cl35 -0.00938 -0.00307 0.00192
Cl36 -0.01050 0.01375 0.09563
Cl37 0.00068 -0.00012 -0.00162
Cl38 0.00041 0.00025 -0.00120
Cl39 -0.00013 -0.00056 0.00034
Cl40 -0.00060 -0.00045 -0.00046
Cl41 0.00004 0.00048 -0.00042
Cl42 -0.00083 0.00020 -0.00102
Bi1 -0.00044 0.00006 0.00781
Bi2 -0.00031 0.00307 -0.00183
Bi3 0.01150 0.00156 -0.01225
Bi4 -0.00169 0.00413 -0.00248

Cl37 moved by 0.01500 0.00001 0.00000; energy -100600.697234
Al1 0.00003 0.00083 -0.00071
Al2 -0.00128 0.00055 -0.00070
Al3 -0.00138 0.00018 0.00154
Al4 -0.00001 -0.00046 0.00000
Al5 -0.00067 -0.00333 0.00084
Al6 -0.00031 -0.00098 -0.00016
Al7 -0.00087 0.00085 -0.00034
Al8 0.00842 0.00015 0.00016
Al9 -0.00097 0.00135 0.00004
Al10 0.00034 0.00040 -0.00074
Cl1 -0.00010 -0.00045 -0.00010
Cl2 0.00028 -0.00056 0.00044
Cl3 -0.00051 -0.00022 0.00003
Cl4 -0.00033 -0.00035 0.00045
Cl5 -0.00165 0.00228 -0.00280
Cl6 0.00086 0.00018 0.00025
Cl7 0.00015 -0.00006 0.00068
Cl8 0.00004 0.00009 0.00010
Cl9 0.00067 0.00116 -0.00042
Cl10 0.00027 -0.00051 -0.00038
Cl11 0.00014 -0.00001 0.00005
Cl12 0.00050 -0.00017 -0.00041
Cl13 -0.00008 0.00022 -0.00069
Cl14 -0.00186 -0.00169 -0.00104
Cl15 0.00115 -0.00181 0.00017
Cl16 0.00007 -0.00021 0.00041
Cl17 0.00057 -0.00076 0.00000
Cl18 0.00061 -0.00041 -0.00039
Cl19 0.00022 -0.00065 -0.00023
Cl20 -0.00019 0.00053 0.00181
Cl21 0.00025 0.00036 0.00000
Cl22 -0.00003 -0.00010 -0.00011
Cl23 -0.00001 -0.00059 0.00013
Cl24 0.00020 0.00019 -0.00005
Cl25 0.00030 -0.00024 -0.00030
Cl26 -0.00002 -0.00011 -0.00007
Cl27 0.00992 0.00008 -0.01051
Cl28 0.00959 0.00319 0.01634
Cl29 -0.00123 0.00031 -0.00016
Cl30 -0.00037 -0.00275 0.00143
Cl31 0.00028 -0.00014 -0.00042
Cl32 0.00016 0.00036 -0.00044
Cl33 0.00037 0.00005 0.00000
Cl34 -0.00029 0.00002 0.00009
Cl35 0.00075 -0.00038 -0.00005
Cl36 0.00026 0.00032 -0.00051
Cl37 -0.03152 0.00005 0.00009
Cl38 0.00039 -0.00009 -0.00042
Cl39 0.00155 -0.00183 0.00041
Cl40 0.00238 0.00172 -0.00006
Cl41 0.00066 0.00052 0.00042
Cl42 -0.00013 0.00017 -0.00046
Bi1 0.00477 0.00131 -0.00028
Bi2 0.00012 0.00064 0.00102
Bi3 0.00025 0.00077 -0.00428
Bi4 -0.00270 0.00002 0.00034

Cl37 moved by -0.01500 -0.00001 0.00000; energy -100600.697226
Al1 0.00016 0.00096 -0.00093
Al2 0.00025 0.00059 0.00034
Al3 -0.00004 0.00068 0.00187
Al4 0.00069 -0.00052 0.00051
Al5 0.00058 0.00298 -0.00002
Al6 -0.00054 -0.00061 0.00075
Al7 -0.00116 0.00077 -0.00077
Al8 -0.00910 -0.00025 0.00098
Al9 -0.00086 0.00093 0.00039
Al10 0.00035 -0.00067 -0.00044
Cl1 -0.00014 -0.00043 -0.00045
Cl2 0.00023 -0.00073 0.00048
Cl3 -0.00056 -0.00029 0.00009
Cl4 -0.00010 -0.00029 0.00074
Cl5 0.00064 -0.00173 0.00180
Cl6 -0.00007 -0.00041 -0.00016
Cl7 0.00006 -0.00001 0.00038
Cl8 0.00013 0.00002 -0.00014
Cl9 -0.00136 -0.00150 0.00037
Cl10 -0.00012 -0.00054 -0.00054
Cl11 0.00017 0.00016 0.00002
Cl12 0.00073 -0.00007 -0.00003
Cl13 -0.00015 -0.00008 -0.00038
Cl14 0.00220 0.00205 -0.00044
Cl15 0.00073 -0.00278 0.00060
Cl16 -0.00016 -0.00021 0.00054
Cl17 -0.00010 -0.00074 -0.00014
Cl18 0.00036 -0.00056 -0.00073
Cl19 0.00015 -0.00084 0.00007
Cl20 -0.00067 0.00100 -0.00109
Cl21 0.00019 0.00033 0.00012
Cl22 0.00026 0.00024 -0.00017
Cl23 -0.00005 -0.00102 0.00031
Cl24 0.00006 0.00017 0.00007
Cl25 0.00025 -0.00014 -0.00020
Cl26 0.00031 0.00002 -0.00044
Cl27 -0.01016 -0.00041 0.01054
Cl28 -0.00821 -0.00240 -0.01493
Cl29 0.00266 -0.00064 -0.00027
Cl30 0.00066 0.00344 -0.00097
Cl31 0.00026 -0.00021 -0.00032
Cl32 0.00031 -0.00070 0.00072
Cl33 0.00058 0.00028 -0.00004
Cl34 -0.00075 0.00010 0.00002
Cl35 -0.00043 -0.00073 -0.00008
Cl36 0.00180 0.00078 0.00025
Cl37 0.03215 0.00024 -0.00075
Cl38 0.00011 -0.00028 -0.00029
Cl39 -0.00170 0.00111 -0.00013
Cl40 -0.00224 -0.00189 -0.00010
Cl41 -0.00036 0.00032 -0.00056
Cl42 -0.00089 0.00049 -0.00008
Bi1 -0.00510 -0.00193 0.00142
Bi2 -0.00024 0.00192 -0.00033
Bi3 -0.00005 0.00386 0.00267
Bi4 -0.00172 0.00017 -0.00015

Cl37 moved by 0.00364 0.01455 0.00000; energy -100600.696691
Al1 -0.00002 0.00081 0.00000
Al2 -0.00083 0.00030 -0.00127
Al3 -0.00875 -0.00115 0.00174
Al4 0.00056 -0.00005 0.00001
Al5 -0.00457 -0.00198 0.00136
Al6 0.00015 0.00095 0.00209
Al7 -0.00134 0.00000 0.00057
Al8 0.00035 0.01973 0.02461
Al9 -0.00173 -0.00073 -0.00036
Al10 0.00005 -0.00055 -0.00066
Cl1 -0.00010 -0.00044 -0.00050
Cl2 0.00032 -0.00017 0.00063
Cl3 -0.00038 0.00001 -0.00015
Cl4 -0.00020 -0.00031 -0.00004
Cl5 0.00352 0.00889 -0.01395
Cl6 0.00059 -0.00004 -0.00002
Cl7 0.00003 0.00034 0.00105
Cl8 0.00006 -0.00002 -0.00074
Cl9 0.00773 0.01642 -0.00497
Cl10 0.00049 -0.00008 0.00001
Cl11 0.00036 0.00037 -0.00015
Cl12 0.00053 -0.00022 -0.00100
Cl13 0.00041 0.00125 -0.00117
Cl14 -0.00081 0.00841 0.00750
Cl15 0.00104 -0.00251 0.00048
Cl16 -0.00014 -0.00018 0.00045
Cl17 -0.00002 0.00048 -0.00013
Cl18 0.00177 -0.00013 0.00055
Cl19 0.00078 0.00004 -0.00107
Cl20 -0.00046 0.00068 -0.00017
Cl21 -0.00008 -0.00039 -0.00013
Cl22 -0.00034 -0.00279 -0.00197
Cl23 0.00015 -0.00045 -0.00003
Cl24 0.00000 0.00019 -0.00020
Cl25 0.00035 -0.00014 0.00005
Cl26 0.00005 -0.00033 0.00026
Cl27 0.00313 -0.00211 -0.00270
Cl28 0.00304 -0.00173 0.00419
Cl29 0.00355 -0.00113 -0.00007
Cl30 -0.00472 -0.00124 -0.00153
Cl31 0.00022 -0.00036 -0.00067
Cl32 0.00063 0.00035 -0.00091
Cl33 0.00065 0.00027 -0.00021
Cl34 -0.00063 0.00006 0.00013
Cl35 0.00015 -0.00079 -0.00012
Cl36 0.00078 -0.00033 -0.00023
Cl37 -0.00735 -0.10550 -0.00609
Cl38 0.00168 0.00236 -0.00055
Cl39 -0.00183 0.00126 -0.00010
Cl40 0.00386 0.00174 0.00019
Cl41 0.00050 -0.00031 0.00008
Cl42 -0.00067 0.00048 -0.00017
Bi1 -0.00052 0.05767 -0.00688
Bi2 -0.00024 0.00003 0.00254
Bi3 0.00028 0.00294 0.00029
Bi4 -0.00203 0.00015 0.00017

Cl37 moved by -0.00364 -0.01455 0.00000; energy -100600.696710
Al1 0.00021 0.00098 -0.00162
Al2 -0.00018 0.00082 0.00089
Al3 0.00717 0.00204 0.00167
Al4 0.00013 -0.00095 0.00050
Al5 0.00449 0.00154 -0.00057
Al6 -0.00101 -0.00254 -0.00149
Al7 -0.00070 0.00161 -0.00165
Al8 -0.00118 -0.01992 -0.02290
Al9 -0.00010 0.00302 0.00078
Al10 0.00063 0.00025 -0.00050
Cl1 -0.00015 -0.00045 -0.00007
Cl2 0.00019 -0.00112 0.00031
Cl3 -0.00069 -0.00053 0.00027
Cl4 -0.00023 -0.00034 0.00123
Cl5 -0.00458 -0.00842 0.01323
Cl6 0.00019 -0.00017 0.00013
Cl7 0.00018 -0.00040 0.00000
Cl8 0.00012 0.00012 0.00069
Cl9 -0.00823 -0.01634 0.00480
Cl10 -0.00033 -0.00097 -0.00092
Cl11 -0.00004 -0.00021 0.00021
Cl12 0.00070 -0.00002 0.00055
Cl13 -0.00064 -0.00111 0.00011
Cl14 0.00110 -0.00776 -0.00873
Cl15 0.00084 -0.00209 0.00030
Cl16 0.00006 -0.00024 0.00051
Cl17 0.00048 -0.00198 0.00000
Cl18 -0.00078 -0.00082 -0.00165
Cl19 -0.00039 -0.00154 0.00089
Cl20 -0.00041 0.00087 0.00082
Cl21 0.00052 0.00108 0.00024
Cl22 0.00058 0.00286 0.00168
Cl23 -0.00021 -0.00117 0.00048
Cl24 0.00027 0.00017 0.00022
Cl25 0.00019 -0.00025 -0.00054
Cl26 0.00023 0.00025 -0.00077
Cl27 -0.00303 0.00180 0.00236
Cl28 -0.00190 0.00238 -0.00324
Cl29 -0.00209 0.00074 -0.00033
Cl30 0.00500 0.00183 0.00202
Cl31 0.00032 0.00001 -0.00008
Cl32 -0.00016 -0.00068 0.00118
Cl33 0.00031 0.00008 0.00017
Cl34 -0.00043 0.00007 -0.00003
Cl35 0.00016 -0.00033 -0.00001
Cl36 0.00129 0.00142 -0.00003
Cl37 0.00819 0.10170 0.00641
Cl38 -0.00115 -0.00273 -0.00022
Cl39 0.00167 -0.00192 0.00038
Cl40 -0.00378 -0.00190 -0.00032
Cl41 -0.00020 0.00116 -0.00020
Cl42 -0.00037 0.00019 -0.00037
Bi1 0.00009 -0.05443 0.00681
Bi2 0.00013 0.00253 -0.00183
Bi3 -0.00009 0.00174 -0.00178
Bi4 -0.00238 0.00007 0.00001

Cl37 moved by 0.00010 0.00062 0.01499; energy -100600.696733
Al1 0.00006 0.00124 -0.00314
Al2 0.00007 0.00078 0.00206
Al3 0.00365 0.00107 0.00233
Al4 -0.00019 -0.00090 0.00058
Al5 0.00384 0.00347 0.00127
Al6 -0.00276 -0.00053 -0.00249
Al7 -0.00097 0.00118 -0.00314
Al8 -0.00393 0.00983 0.04488
Al9 -0.00049 0.00101 0.00220
Al10 0.00020 0.00051 -0.00347
Cl1 0.00000 -0.00075 0.00100
Cl2 0.00024 -0.00060 -0.00039
Cl3 -0.00067 -0.00044 0.00043
Cl4 -0.00015 -0.00018 0.00156
Cl5 -0.00468 -0.01138 0.01248
Cl6 -0.00008 -0.00074 -0.00097
Cl7 0.00008 0.00001 0.00002
Cl8 0.00034 -0.00031 0.00109
Cl9 -0.00464 -0.00924 0.00311
Cl10 -0.00029 -0.00079 -0.00107
Cl11 -0.00002 -0.00004 0.00055
Cl12 0.00095 0.00014 0.00098
Cl13 -0.00069 -0.00058 0.00013
Cl14 -0.00012 0.01586 -0.00006
Cl15 0.00133 -0.00166 0.00028
Cl16 0.00008 -0.00013 0.00115
Cl17 0.00020 -0.00084 -0.00040
Cl18 -0.00028 -0.00083 -0.00175
Cl19 -0.00014 -0.00083 0.00104
Cl20 -0.00004 0.00030 0.00335
Cl21 0.00056 0.00041 0.00030
Cl22 0.00121 -0.00298 0.00207
Cl23 -0.00034 -0.00141 0.00085
Cl24 0.00034 0.00020 0.00064
Cl25 0.00022 0.00015 -0.00089
Cl26 0.00017 0.00021 -0.00112
Cl27 -0.01150 -0.00057 0.00806
Cl28 0.01625 0.00436 0.01913
Cl29 -0.00076 -0.00035 0.00008
Cl30 0.00318 -0.00018 0.00124
Cl31 0.00042 -0.00034 0.00080
Cl32 0.00004 -0.00097 0.00148
Cl33 0.00026 -0.00002 0.00036
Cl34 -0.00032 0.00030 0.00105
Cl35 0.00066 0.00040 0.00023
Cl36 0.00128 0.00123 0.00126
Cl37 0.00072 -0.01171 -0.09841
Cl38 -0.00060 0.00006 0.00103
Cl39 -0.00010 -0.00043 -0.00021
Cl40 -0.00057 -0.00074 -0.00172
Cl41 0.00172 0.00075 0.00057
Cl42 -0.00117 0.00044 0.00094
Bi1 0.00114 0.00500 0.00971
Bi2 -0.00008 0.00254 -0.00299
Bi3 -0.00092 0.00030 -0.00827
Bi4 -0.00275 -0.00129 0.00021

Cl37 moved by -0.00010 -0.00062 -0.01499; energy -100600.696768
Al1 0.00014 0.00054 0.00150
Al2 -0.00109 0.00038 -0.00242
Al3 -0.00507 -0.00020 0.00109
Al4 0.00086 -0.00009 -0.00009
Al5 -0.00390 -0.00382 -0.00044
Al6 0.00194 -0.00107 0.00305
Al7 -0.00106 0.00045 0.00200
Al8 0.00271 -0.00866 -0.03833
Al9 -0.00133 0.00126 -0.00175
Al10 0.00049 -0.00078 0.00228
Cl1 -0.00025 -0.00013 -0.00155
Cl2 0.00027 -0.00069 0.00130
Cl3 -0.00040 -0.00007 -0.00031
Cl4 -0.00028 -0.00047 -0.00036
Cl5 0.00356 0.01159 -0.01314
Cl6 0.00086 0.00050 0.00106
Cl7 0.00012 -0.00009 0.00104
Cl8 -0.00017 0.00043 -0.00112
Cl9 0.00394 0.00888 -0.00318
Cl10 0.00044 -0.00027 0.00015
Cl11 0.00032 0.00018 -0.00048
Cl12 0.00029 -0.00038 -0.00141
Cl13 0.00045 0.00071 -0.00119
Cl14 0.00044 -0.01524 -0.00135
Cl15 0.00055 -0.00293 0.00049
Cl16 -0.00016 -0.00028 -0.00019
Cl17 0.00027 -0.00064 0.00026
Cl18 0.00124 -0.00014 0.00063
Cl19 0.00052 -0.00067 -0.00119
Cl20 -0.00083 0.00124 -0.00265
Cl21 -0.00012 0.00028 -0.00018
Cl22 -0.00101 0.00323 -0.00249
Cl23 0.00028 -0.00021 -0.00041
Cl24 -0.00008 0.00016 -0.00061
Cl25 0.00033 -0.00053 0.00039
Cl26 0.00011 -0.00031 0.00061
Cl27 0.01126 0.00023 -0.00819
Cl28 -0.01461 -0.00355 -0.01771
Cl29 0.00218 0.00000 -0.00050
Cl30 -0.00281 0.00081 -0.00071
Cl31 0.00011 -0.00001 -0.00155
Cl32 0.00043 0.00063 -0.00120
Cl33 0.00069 0.00035 -0.00039
Cl34 -0.00073 -0.00018 -0.00094
Cl35 -0.00033 -0.00150 -0.00036
Cl36 0.00079 -0.00013 -0.00150
Cl37 0.00022 0.01029 0.09232
Cl38 0.00110 -0.00046 -0.00174
Cl39 -0.00012 -0.00022 0.00048
Cl40 0.00080 0.00065 0.00153
Cl41 -0.00145 0.00009 -0.00072
Cl42 0.00016 0.00023 -0.00148
Bi1 -0.00147 -0.00524 -0.00863
Bi2 -0.00004 0.00002 0.00367
Bi3 0.00110 0.00433 0.00664
Bi4 -0.00167 0.00147 -0.00001

Cl38 moved by 0.01500 0.00001 0.00000; energy -100600.697121
Al1 -0.00035 0.00086 -0.00068
Al2 -0.00090 0.00042 -0.00035
Al3 0.00706 -0.00039 0.00135
Al4 0.00002 -0.00054 -0.00007
Al5 -0.00017 0.00017 0.00016
Al6 -0.00090 -0.00067 0.00014
Al7 0.00701 -0.00034 -0.00302
Al8 -0.00028 -0.00002 0.00145
Al9 -0.00082 0.00002 -0.00228
Al10 0.00047 -0.00315 -0.00026
Cl1 -0.00025 0.00004 -0.00073
Cl2 0.00024 -0.00060 0.00046
Cl3 0.00001 -0.00006 0.00013
Cl4 -0.00089 -0.00037 0.00029
Cl5 -0.00054 0.00028 -0.00058
Cl6 0.00064 -0.00011 0.00018
Cl7 -0.00007 0.00002 0.00063
Cl8 0.00011 -0.00002 -0.00004
Cl9 0.00893 0.01329 -0.00442
Cl10 0.00828 -0.00891 0.00446
Cl11 0.01021 0.00038 -0.01069
Cl12 0.00710 0.00253 0.01146
Cl13 0.00014 -0.00020 0.00064
Cl14 0.00020 0.00022 -0.00098
Cl15 0.00086 -0.00209 0.00036
Cl16 0.00006 -0.00021 0.00048
Cl17 0.00064 -0.00051 0.00010
Cl18 -0.00095 -0.00056 0.00027
Cl19 -0.00368 -0.00267 -0.00114
Cl20 -0.00046 0.00083 0.00026
Cl21 0.00044 0.00034 0.00013
Cl22 0.00042 0.00012 0.00026
Cl23 0.00017 -0.00056 0.00006
Cl24 0.00027 0.00020 0.00005
Cl25 0.00024 -0.00029 0.00026
Cl26 0.00015 -0.00003 -0.00018
Cl27 0.00007 -0.00018 -0.00014
Cl28 0.00044 0.00034 0.00034
Cl29 0.00000 -0.00047 -0.00005
Cl30 0.00060 0.00031 0.00036
Cl31 0.00038 -0.00017 -0.00036
Cl32 0.00027 -0.00019 0.00031
Cl33 -0.00096 0.00121 -0.00095
Cl34 -0.00017 0.00038 0.00022
Cl35 0.00013 -0.00058 -0.00006
Cl36 0.00091 0.00054 -0.00027
Cl37 0.00042 0.00126 -0.00111
Cl38 -0.04659 0.00050 0.00427
Cl39 0.00133 0.00025 0.00138
Cl40 0.00056 -0.00015 -0.00026
Cl41 0.00085 -0.00017 0.00014
Cl42 0.00055 0.00144 -0.00015
Bi1 -0.00027 -0.00370 0.00131
Bi2 -0.00005 0.00003 -0.00265
Bi3 0.00037 0.00185 -0.00032
Bi4 -0.00227 0.00009 -0.00016

Cl38 moved by -0.01500 -0.00001 0.00000; energy -100600.697114
Al1 0.00054 0.00094 -0.00096
Al2 -0.00012 0.00073 0.00000
Al3 -0.00858 0.00159 0.00209
Al4 0.00066 -0.00045 0.00058
Al5 0.00010 -0.00053 0.00065
Al6 0.00005 -0.00092 0.00045
Al7 -0.00913 0.00213 0.00219
Al8 -0.00046 0.00002 -0.00012
Al9 -0.00100 0.00225 0.00273
Al10 0.00022 0.00287 -0.00093
Cl1 0.00000 -0.00093 0.00018
Cl2 0.00027 -0.00068 0.00046
Cl3 -0.00107 -0.00045 -0.00001
Cl4 0.00046 -0.00028 0.00092
Cl5 -0.00051 0.00022 -0.00037
Cl6 0.00014 -0.00012 -0.00009
Cl7 0.00027 -0.00009 0.00042
Cl8 0.00007 0.00013 0.00000
Cl9 -0.00971 -0.01380 0.00442
Cl10 -0.00797 0.00765 -0.00530
Cl11 -0.00968 -0.00027 0.01049
Cl12 -0.00595 -0.00281 -0.01210
Cl13 -0.00038 0.00033 -0.00171
Cl14 0.00013 0.00024 -0.00048
Cl15 0.00102 -0.00249 0.00042
Cl16 -0.00015 -0.00021 0.00048
Cl17 -0.00018 -0.00098 -0.00024
Cl18 0.00193 -0.00039 -0.00144
Cl19 0.00404 0.00138 0.00110
Cl20 -0.00040 0.00071 0.00044
Cl21 0.00000 0.00035 -0.00002
Cl22 -0.00019 -0.00001 -0.00054
Cl23 -0.00023 -0.00106 0.00039
Cl24 -0.00001 0.00016 -0.00002
Cl25 0.00031 -0.00009 -0.00075
Cl26 0.00013 -0.00006 -0.00033
Cl27 -0.00011 -0.00018 -0.00008
Cl28 0.00082 0.00041 0.00078
Cl29 0.00146 0.00011 -0.00038
Cl30 -0.00025 0.00030 0.00013
Cl31 0.00016 -0.00017 -0.00038
Cl32 0.00020 -0.00016 -0.00003
Cl33 0.00191 -0.00092 0.00095
Cl34 -0.00088 -0.00025 -0.00010
Cl35 0.00019 -0.00053 -0.00007
Cl36 0.00116 0.00056 0.00004
Cl37 0.00014 -0.00159 0.00071
Cl38 0.04709 -0.00106 -0.00514
Cl39 -0.00149 -0.00090 -0.00106
Cl40 -0.00037 0.00005 0.00010
Cl41 -0.00057 0.00104 -0.00027
Cl42 -0.00155 -0.00073 -0.00039
Bi1 -0.00010 0.00351 -0.00017
Bi2 -0.00008 0.00254 0.00335
Bi3 -0.00019 0.00279 -0.00129
Bi4 -0.00215 0.00011 0.00034

Cl38 moved by 0.00364 0.01455 0.00000; energy -100600.696574
Al1 0.00034 0.00077 -0.00093
Al2 -0.00053 0.00138 -0.00044
Al3 -0.00080 0.04989 -0.00359
Al4 -0.00027 -0.00074 -0.00023
Al5 -0.00028 -0.00022 0.00013
Al6 -0.00078 -0.00260 -0.00025
Al7 -0.00066 0.02286 0.02131
Al8 -0.00032 -0.00021 0.00116
Al9 -0.00005 0.00299 0.00207
Al10 -0.00391 -0.00143 0.00063
Cl1 0.00028 -0.00007 -0.00111
Cl2 0.00005 -0.00077 0.00010
Cl3 -0.00053 -0.00053 0.00008
Cl4 -0.00026 -0.00129 0.00085
Cl5 -0.00045 0.00024 -0.00060
Cl6 0.00037 -0.00015 0.00022
Cl7 0.00010 -0.00034 0.00089
Cl8 0.00008 0.00026 0.00024
Cl9 0.01387 0.01504 -0.00592
Cl10 -0.00663 0.00320 -0.00415
Cl11 0.00286 -0.00232 -0.00234
Cl12 0.00258 -0.00146 0.00246
Cl13 -0.00013 -0.00009 -0.00071
Cl14 0.00021 0.00072 -0.00109
Cl15 0.00110 -0.00188 0.00025
Cl16 -0.00012 -0.00018 0.00049
Cl17 0.00002 -0.00153 -0.00023
Cl18 -0.00059 0.00048 -0.00643
Cl19 -0.00236 0.02292 0.01856
Cl20 0.00002 0.00189 -0.00012
Cl21 0.00021 0.00138 -0.00004
Cl22 0.00054 0.00027 0.00063
Cl23 0.00014 -0.00102 0.00029
Cl24 -0.00018 0.00018 0.00001
Cl25 0.00022 -0.00003 -0.00078
Cl26 0.00015 0.00005 0.00007
Cl27 0.00003 -0.00006 -0.00016
Cl28 0.00059 0.00036 0.00031
Cl29 0.00107 0.00116 -0.00090
Cl30 0.00057 0.00077 0.00078
Cl31 0.00032 0.00032 -0.00040
Cl32 0.00029 -0.00031 0.00010
Cl33 0.00396 0.00799 -0.01331
Cl34 -0.00033 0.00007 -0.00009
Cl35 0.00039 -0.00025 -0.00018
Cl36 0.00109 0.00059 -0.00058
Cl37 0.00040 0.00272 -0.00026
Cl38 -0.01043 -0.11939 -0.01033
Cl39 0.00080 -0.00109 0.00067
Cl40 0.00005 -0.00004 0.00004
Cl41 -0.00075 0.00163 -0.00024
Cl42 0.00216 0.00144 -0.00034
Bi1 -0.00168 -0.00629 0.00190
Bi2 -0.00018 0.00189 0.00064
Bi3 -0.00034 0.00107 0.00031
Bi4 -0.00231 -0.00024 0.00056

Cl38 moved by -0.00364 -0.01455 0.00000; energy -100600.696554
Al1 -0.00015 0.00100 -0.00070
Al2 -0.00050 -0.00023 0.00008
Al3 -0.00032 -0.05357 0.00856
Al4 0.00094 -0.00023 0.00074
Al5 0.00021 -0.00012 0.00066
Al6 -0.00007 0.00100 0.00084
Al7 -0.00126 -0.02106 -0.02264
Al8 -0.00042 0.00023 0.00017
Al9 -0.00176 -0.00069 -0.00163
Al10 0.00459 0.00120 -0.00180
Cl1 -0.00052 -0.00083 0.00056
Cl2 0.00046 -0.00052 0.00083
Cl3 -0.00053 0.00003 0.00005
Cl4 -0.00018 0.00065 0.00036
Cl5 -0.00060 0.00026 -0.00034
Cl6 0.00042 -0.00008 -0.00012
Cl7 0.00010 0.00027 0.00016
Cl8 0.00010 -0.00014 -0.00029
Cl9 -0.01487 -0.01558 0.00598
Cl10 0.00682 -0.00425 0.00324
Cl11 -0.00267 0.00243 0.00250
Cl12 -0.00125 0.00128 -0.00277
Cl13 -0.00010 0.00021 -0.00032
Cl14 0.00012 -0.00026 -0.00037
Cl15 0.00078 -0.00271 0.00052
Cl16 0.00004 -0.00023 0.00048
Cl17 0.00045 0.00003 0.00009
Cl18 0.00155 -0.00143 0.00529
Cl19 0.00285 -0.02499 -0.01924
Cl20 -0.00089 -0.00036 0.00081
Cl21 0.00023 -0.00068 0.00015
Cl22 -0.00031 -0.00016 -0.00092
Cl23 -0.00020 -0.00059 0.00015
Cl24 0.00045 0.00018 0.00002
Cl25 0.00032 -0.00035 0.00028
Cl26 0.00014 -0.00015 -0.00058
Cl27 -0.00007 -0.00030 -0.00006
Cl28 0.00068 0.00038 0.00081
Cl29 0.00038 -0.00152 0.00047
Cl30 -0.00022 -0.00015 -0.00028
Cl31 0.00021 -0.00066 -0.00035
Cl32 0.00018 -0.00004 0.00019
Cl33 -0.00300 -0.00762 0.01307
Cl34 -0.00072 0.00004 0.00019
Cl35 -0.00007 -0.00086 0.00005
Cl36 0.00098 0.00051 0.00034
Cl37 0.00015 -0.00301 -0.00011
Cl38 0.01066 0.12404 0.00867
Cl39 -0.00099 0.00042 -0.00039
Cl40 0.00016 -0.00006 -0.00021
Cl41 0.00103 -0.00077 0.00011
Cl42 -0.00311 -0.00072 -0.00021
Bi1 0.00131 0.00609 -0.00076
Bi2 0.00005 0.00064 -0.00003
Bi3 0.00051 0.00357 -0.00192
Bi4 -0.00211 0.00044 -0.00038

Cl38 moved by 0.00010 0.00062 0.01499; energy -100600.696595
Al1 -0.00034 -0.00004 -0.00062
Al2 -0.00146 -0.00008 0.00050
Al3 -0.00074 0.00796 0.01556
Al4 0.00086 -0.00066 0.00221
Al5 -0.00005 0.00024 -0.00209
Al6 -0.00013 -0.00078 0.00187
Al7 -0.00408 0.01288 0.04641
Al8 -0.00056 -0.00012 -0.00129
Al9 -0.00621 0.00144 -0.00226
Al10 0.00358 0.00327 -0.00022
Cl1 -0.00029 -0.00113 0.00094
Cl2 0.00086 -0.00095 0.00219
Cl3 -0.00006 0.00043 0.00030
Cl4 0.00010 0.00026 0.00227
Cl5 -0.00071 0.00027 -0.00019
Cl6 0.00066 0.00013 0.00098
Cl7 0.00015 0.00028 -0.00037
Cl8 0.00016 0.00025 -0.00068
Cl9 -0.00595 -0.00723 -0.00003
Cl10 0.00518 -0.00489 -0.00038
Cl11 -0.01111 -0.00057 0.00834
Cl12 0.01163 0.00312 0.01396
Cl13 0.00025 -0.00041 0.00198
Cl14 0.00016 0.00017 -0.00028
Cl15 0.00064 -0.00274 0.00089
Cl16 0.00023 -0.00003 0.00112
Cl17 0.00059 -0.00075 0.00004
Cl18 0.00468 -0.00983 0.01682
Cl19 -0.00083 0.01984 0.00383
Cl20 -0.00091 0.00021 0.00108
Cl21 0.00003 0.00029 -0.00022
Cl22 -0.00011 -0.00021 -0.00111
Cl23 0.00035 -0.00039 0.00011
Cl24 0.00025 0.00038 0.00091
Cl25 0.00082 -0.00099 0.00124
Cl26 0.00016 0.00027 -0.00087
Cl27 -0.00011 -0.00017 0.00028
Cl28 0.00091 0.00060 0.00148
Cl29 0.00074 -0.00102 -0.00104
Cl30 -0.00007 0.00001 -0.00047
Cl31 0.00025 -0.00018 -0.00071
Cl32 0.00033 -0.00045 0.00134
Cl33 -0.00264 -0.00970 0.01139
Cl34 -0.00106 -0.00049 -0.00069
Cl35 -0.00015 -0.00105 0.00021
Cl36 0.00109 0.00067 0.00069
Cl37 0.00022 -0.00017 0.00118
Cl38 0.00448 -0.01554 -0.11470
Cl39 0.00282 0.00033 0.00125
Cl40 -0.00059 -0.00003 0.00088
Cl41 0.00021 0.00032 -0.00027
Cl42 -0.00114 -0.00040 -0.00142
Bi1 0.00044 0.00302 0.00086
Bi2 -0.00125 -0.00022 -0.00623
Bi3 0.00024 0.00347 -0.00356
Bi4 -0.00253 0.00111 -0.00344

Cl38 moved by -0.00010 -0.00062 -0.01499; energy -100600.696578
Al1 0.00054 0.00184 -0.00102
Al2 0.00043 0.00124 -0.00085
Al3 -0.00073 -0.00735 -0.01208
Al4 -0.00018 -0.00033 -0.00170
Al5 -0.00003 -0.00060 0.00290
Al6 -0.00072 -0.00082 -0.00130
Al7 0.00246 -0.01253 -0.05301
Al8 -0.00018 0.00013 0.00266
Al9 0.00435 0.00085 0.00274
Al10 -0.00291 -0.00356 -0.00097
Cl1 0.00005 0.00024 -0.00149
Cl2 -0.00035 -0.00034 -0.00127
Cl3 -0.00101 -0.00095 -0.00018
Cl4 -0.00053 -0.00091 -0.00106
Cl5 -0.00033 0.00024 -0.00076
Cl6 0.00012 -0.00036 -0.00089
Cl7 0.00005 -0.00035 0.00143
Cl8 0.00002 -0.00014 0.00064
Cl9 0.00540 0.00710 -0.00013
Cl10 -0.00509 0.00388 -0.00063
Cl11 0.01164 0.00070 -0.00837
Cl12 -0.01066 -0.00342 -0.01465
Cl13 -0.00049 0.00054 -0.00305
Cl14 0.00017 0.00028 -0.00119
Cl15 0.00124 -0.00185 -0.00011
Cl16 -0.00031 -0.00039 -0.00016
Cl17 -0.00013 -0.00075 -0.00019
Cl18 -0.00364 0.00857 -0.01749
Cl19 0.00122 -0.02154 -0.00391
Cl20 0.00005 0.00134 -0.00039
Cl21 0.00041 0.00041 0.00034
Cl22 0.00035 0.00032 0.00083
Cl23 -0.00041 -0.00124 0.00034
Cl24 0.00002 -0.00003 -0.00088
Cl25 -0.00026 0.00061 -0.00175
Cl26 0.00013 -0.00036 0.00035
Cl27 0.00008 -0.00019 -0.00051
Cl28 0.00035 0.00014 -0.00037
Cl29 0.00070 0.00066 0.00062
Cl30 0.00042 0.00060 0.00097
Cl31 0.00029 -0.00016 -0.00003
Cl32 0.00014 0.00011 -0.00106
Cl33 0.00364 0.01028 -0.01170
Cl34 0.00001 0.00062 0.00080
Cl35 0.00046 -0.00006 -0.00034
Cl36 0.00097 0.00043 -0.00094
Cl37 0.00034 -0.00010 -0.00160
Cl38 -0.00447 0.01687 0.11951
Cl39 -0.00296 -0.00098 -0.00094
Cl40 0.00078 -0.00007 -0.00104
Cl41 0.00010 0.00052 0.00015
Cl42 0.00009 0.00107 0.00090
Bi1 -0.00081 -0.00327 0.00029
Bi2 0.00111 0.00279 0.00694
Bi3 -0.00006 0.00118 0.00196
Bi4 -0.00189 -0.00091 0.00362

Cl39 moved by 0.01500 0.00001 0.00000; energy -100600.696550
Al1 0.00037 0.00084 -0.00062
Al2 0.05722 -0.00281 0.00181
Al3 -0.00288 -0.00188 -0.00271
Al4 0.00168 -0.00355 0.00376
Al5 -0.00541 0.00004 -0.00030
Al6 -0.00083 -0.00162 0.00073
Al7 -0.00111 0.00089 -0.00237
Al8 -0.00162 0.00090 0.00105
Al9 0.01457 -0.01272 0.00449
Al10 0.00116 -0.00006 -0.00045
Cl1 -0.00022 -0.00026 -0.00046
Cl2 -0.00205 0.00324 -0.00485
Cl3 -0.00058 -0.00039 0.00007
Cl4 0.00007 -0.00038 0.00061
Cl5 0.00067 0.00017 -0.00026
Cl6 0.01206 0.00236 0.00906
Cl7 0.00953 0.00040 -0.01055
Cl8 0.00010 0.00014 -0.00006
Cl9 0.00094 0.00003 0.00046
Cl10 -0.00134 0.00366 0.00235
Cl11 -0.00018 -0.00018 0.00016
Cl12 0.00125 -0.00007 0.00032
Cl13 0.00040 -0.00042 0.00004
Cl14 0.00040 0.00000 -0.00086
Cl15 0.00109 -0.00217 0.00025
Cl16 -0.00043 -0.00019 0.00037
Cl17 0.01416 -0.02339 0.00484
Cl18 0.01173 0.01063 -0.00027
Cl19 0.00033 -0.00059 0.00032
Cl20 -0.00056 0.00087 0.00001
Cl21 0.00019 0.00094 -0.00047
Cl22 0.00049 0.00018 -0.00005
Cl23 -0.00005 -0.00103 0.00026
Cl24 -0.00014 0.00014 -0.00026
Cl25 -0.00076 0.00017 -0.00022
Cl26 0.00663 0.00947 -0.00437
Cl27 0.00109 0.00016 -0.00012
Cl28 0.00063 -0.00054 -0.00042
Cl29 0.00138 0.00079 0.00005
Cl30 0.00088 0.00035 0.00019
Cl31 0.00029 -0.00002 -0.00055
Cl32 0.00123 -0.00053 0.00122
Cl33 0.00040 -0.00002 0.00014
Cl34 -0.00122 0.00037 -0.00059
Cl35 0.00033 0.00080 -0.00024
Cl36 0.00127 0.00050 -0.00009
Cl37 0.00188 -0.00234 -0.00012
Cl38 0.00164 0.00038 0.00246
Cl39 -0.12351 0.01330 -0.00424
Cl40 0.00206 0.00010 0.00043
Cl41 0.00070 0.00115 -0.00048
Cl42 -0.00181 0.00050 -0.00044
Bi1 -0.00195 0.00055 0.00036
Bi2 -0.00063 0.00204 -0.00057
Bi3 0.00005 0.00198 0.00012
Bi4 -0.00161 -0.00290 0.00109

Cl39 moved by -0.01500 -0.00001 0.00000; energy -100600.696583
Al1 -0.00017 0.00095 -0.00102
Al2 -0.05233 0.00415 -0.00210
Al3 0.00134 0.00275 0.00615
Al4 -0.00100 0.00255 -0.00325
Al5 0.00533 -0.00040 0.00112
Al6 -0.00001 0.00002 -0.00014
Al7 -0.00094 0.00073 0.00127
Al8 0.00088 -0.00089 0.00030
Al9 -0.01649 0.01506 -0.00406
Al10 -0.00048 -0.00021 -0.00072
Cl1 -0.00002 -0.00063 -0.00010
Cl2 0.00259 -0.00440 0.00557
Cl3 -0.00049 -0.00012 0.00005
Cl4 -0.00050 -0.00027 0.00059
Cl5 -0.00174 0.00034 -0.00067
Cl6 -0.01111 -0.00253 -0.00876
Cl7 -0.00915 -0.00050 0.01137
Cl8 0.00008 -0.00003 0.00002
Cl9 -0.00158 -0.00026 -0.00055
Cl10 0.00156 -0.00458 -0.00318
Cl11 0.00049 0.00032 -0.00010
Cl12 -0.00001 -0.00017 -0.00076
Cl13 -0.00063 0.00055 -0.00110
Cl14 -0.00007 0.00045 -0.00060
Cl15 0.00080 -0.00242 0.00053
Cl16 0.00034 -0.00023 0.00058
Cl17 -0.01351 0.02146 -0.00488
Cl18 -0.01097 -0.01186 -0.00082
Cl19 0.00006 -0.00091 -0.00048
Cl20 -0.00030 0.00067 0.00069
Cl21 0.00025 -0.00025 0.00058
Cl22 -0.00025 -0.00008 -0.00023
Cl23 -0.00002 -0.00059 0.00019
Cl24 0.00040 0.00022 0.00028
Cl25 0.00131 -0.00054 -0.00027
Cl26 -0.00626 -0.00941 0.00381
Cl27 -0.00113 -0.00052 -0.00010
Cl28 0.00064 0.00127 0.00153
Cl29 0.00008 -0.00116 -0.00047
Cl30 -0.00053 0.00027 0.00031
Cl31 0.00025 -0.00032 -0.00019
Cl32 -0.00075 0.00018 -0.00093
Cl33 0.00055 0.00036 -0.00018
Cl34 0.00017 -0.00025 0.00070
Cl35 0.00000 -0.00189 0.00010
Cl36 0.00080 0.00060 -0.00015
Cl37 -0.00137 0.00209 -0.00030
Cl38 -0.00118 -0.00076 -0.00326
Cl39 0.11716 -0.01393 0.00451
Cl40 -0.00186 -0.00021 -0.00060
Cl41 -0.00039 -0.00031 0.00036
Cl42 0.00077 0.00015 -0.00007
Bi1 0.00160 -0.00075 0.00078
Bi2 0.00050 0.00053 0.00126
Bi3 0.00011 0.00266 -0.00173
Bi4 -0.00281 0.00304 -0.00087

Cl39 moved by 0.00364 0.01455 0.00000; energy -100600.696601
Al1 0.00052 0.00070 -0.00042
Al2 -0.00216 0.01475 -0.00169
Al3 -0.00496 0.00005 -0.00140
Al4 -0.00073 -0.00094 0.00609
Al5 -0.00379 0.00085 0.00021
Al6 -0.00109 -0.00217 0.00047
Al7 -0.00091 0.00186 -0.00109
Al8 0.00008 -0.00023 0.00059
Al9 0.00060 0.04747 -0.00946
Al10 0.00099 0.00109 0.00139
Cl1 -0.00014 -0.00036 -0.00051
Cl2 0.00085 0.00678 -0.01449
Cl3 -0.00063 -0.00043 0.00004
Cl4 -0.00005 -0.00051 0.00045
Cl5 -0.00025 -0.00007 -0.00040
Cl6 0.00897 -0.00024 0.00565
Cl7 0.00250 -0.00231 -0.00254
Cl8 0.00010 0.00036 -0.00001
Cl9 0.00022 0.00045 0.00033
Cl10 0.00378 0.01423 0.00934
Cl11 -0.00018 -0.00054 0.00000
Cl12 0.00087 -0.00032 -0.00023
Cl13 0.00017 -0.00089 -0.00055
Cl14 0.00010 0.00099 -0.00085
Cl15 0.00149 -0.00167 0.00013
Cl16 -0.00041 -0.00022 0.00009
Cl17 -0.01768 0.00807 -0.00260
Cl18 0.01042 0.00684 -0.00063
Cl19 0.00065 -0.00110 0.00068
Cl20 -0.00051 0.00107 0.00011
Cl21 0.00069 0.00151 -0.00080
Cl22 0.00026 0.00030 0.00007
Cl23 -0.00015 -0.00094 0.00022
Cl24 -0.00018 0.00014 -0.00063
Cl25 0.00015 0.00127 -0.00131
Cl26 0.01396 0.01358 -0.00770
Cl27 0.00068 0.00008 -0.00012
Cl28 -0.00034 0.00320 0.00362
Cl29 0.00165 0.00108 -0.00026
Cl30 0.00073 0.00070 0.00059
Cl31 0.00031 0.00019 -0.00067
Cl32 0.00095 -0.00063 0.00114
Cl33 0.00020 -0.00021 -0.00005
Cl34 -0.00047 -0.00001 -0.00052
Cl35 0.00084 0.00134 -0.00043
Cl36 0.00103 0.00065 0.00011
Cl37 -0.00076 0.00124 -0.00036
Cl38 0.00115 -0.00093 0.00099
Cl39 -0.01611 -0.11410 0.02092
Cl40 0.00106 -0.00088 0.00005
Cl41 0.00092 0.00095 -0.00069
Cl42 -0.00074 0.00126 -0.00477
Bi1 -0.00113 -0.00227 0.00040
Bi2 -0.00034 0.00221 0.00031
Bi3 -0.00092 0.00126 -0.00173
Bi4 -0.00228 -0.00454 0.00291

Cl39 moved by -0.00364 -0.01455 0.00000; energy -100600.696586
Al1 -0.00032 0.00109 -0.00122
Al2 0.00143 -0.01362 0.00134
Al3 0.00350 0.00080 0.00483
Al4 0.00141 0.00003 -0.00556
Al5 0.00375 -0.00122 0.00060
Al6 0.00023 0.00059 0.00012
Al7 -0.00113 -0.00025 -0.00003
Al8 -0.00081 0.00024 0.00078
Al9 -0.00269 -0.05026 0.01144
Al10 -0.00031 -0.00135 -0.00257
Cl1 -0.00010 -0.00053 -0.00005
Cl2 -0.00032 -0.00806 0.01555
Cl3 -0.00044 -0.00008 0.00008
Cl4 -0.00038 -0.00014 0.00075
Cl5 -0.00080 0.00058 -0.00055
Cl6 -0.00820 -0.00002 -0.00556
Cl7 -0.00241 0.00221 0.00370
Cl8 0.00008 -0.00025 -0.00003
Cl9 -0.00086 -0.00069 -0.00042
Cl10 -0.00368 -0.01568 -0.01054
Cl11 0.00050 0.00069 0.00007
Cl12 0.00036 0.00009 -0.00021
Cl13 -0.00040 0.00102 -0.00052
Cl14 0.00022 -0.00054 -0.00061
Cl15 0.00040 -0.00291 0.00065
Cl16 0.00033 -0.00020 0.00087
Cl17 0.01834 -0.00952 0.00249
Cl18 -0.00970 -0.00797 -0.00047
Cl19 -0.00027 -0.00039 -0.00085
Cl20 -0.00036 0.00047 0.00058
Cl21 -0.00025 -0.00082 0.00091
Cl22 -0.00002 -0.00019 -0.00035
Cl23 0.00009 -0.00068 0.00022
Cl24 0.00044 0.00021 0.00065
Cl25 0.00041 -0.00165 0.00081
Cl26 -0.01326 -0.01334 0.00703
Cl27 -0.00073 -0.00044 -0.00010
Cl28 0.00157 -0.00238 -0.00241
Cl29 -0.00021 -0.00146 -0.00015
Cl30 -0.00038 -0.00008 -0.00009
Cl31 0.00023 -0.00054 -0.00008
Cl32 -0.00049 0.00029 -0.00086
Cl33 0.00075 0.00055 0.00001
Cl34 -0.00057 0.00013 0.00064
Cl35 -0.00052 -0.00245 0.00029
Cl36 0.00104 0.00045 -0.00035
Cl37 0.00130 -0.00157 -0.00006
Cl38 -0.00065 0.00058 -0.00173
Cl39 0.01570 0.11863 -0.02208
Cl40 -0.00087 0.00078 -0.00023
Cl41 -0.00061 -0.00011 0.00056
Cl42 -0.00030 -0.00059 0.00417
Bi1 0.00078 0.00208 0.00073
Bi2 0.00022 0.00035 0.00038
Bi3 0.00109 0.00338 0.00011
Bi4 -0.00214 0.00474 -0.00271

Cl39 moved by 0.00010 0.00062 0.01499; energy -100600.697054
Al1 -0.00016 0.00105 -0.00185
Al2 0.00455 -0.00055 0.00909
Al3 -0.00258 0.00087 0.00217
Al4 0.00007 0.00186 -0.00117
Al5 -0.00279 0.00027 0.00139
Al6 -0.00010 -0.00037 -0.00021
Al7 -0.00116 0.00087 -0.00134
Al8 -0.00086 0.00022 0.00132
Al9 -0.00025 -0.01089 0.01061
Al10 -0.00012 -0.00022 -0.00194
Cl1 -0.00012 -0.00062 0.00022
Cl2 -0.00119 -0.01476 0.01933
Cl3 -0.00046 -0.00027 0.00019
Cl4 -0.00023 -0.00020 0.00109
Cl5 -0.00034 0.00024 -0.00052
Cl6 0.01092 0.00150 0.00539
Cl7 -0.00975 -0.00015 0.00863
Cl8 0.00011 0.00003 0.00034
Cl9 -0.00032 -0.00020 -0.00014
Cl10 0.00222 0.00894 0.00326
Cl11 0.00031 0.00002 0.00000
Cl12 0.00066 0.00001 0.00028
Cl13 0.00010 -0.00012 -0.00036
Cl14 0.00024 0.00023 -0.00111
Cl15 0.00050 -0.00249 0.00052
Cl16 0.00045 -0.00014 0.00088
Cl17 0.00408 -0.00414 -0.00333
Cl18 -0.00037 -0.00143 -0.00182
Cl19 0.00032 -0.00087 0.00024
Cl20 -0.00034 0.00058 0.00094
Cl21 0.00013 0.00024 0.00017
Cl22 0.00000 -0.00004 -0.00018
Cl23 -0.00007 -0.00094 0.00044
Cl24 0.00039 0.00030 0.00053
Cl25 0.00029 -0.00039 -0.00101
Cl26 -0.00241 -0.00312 -0.00043
Cl27 0.00050 0.00009 -0.00026
Cl28 0.00013 0.00272 0.00212
Cl29 0.00108 -0.00008 -0.00032
Cl30 0.00010 0.00015 0.00015
Cl31 0.00025 -0.00031 0.00006
Cl32 0.00080 -0.00042 0.00095
Cl33 0.00052 0.00016 0.00012
Cl34 -0.00025 0.00002 0.00061
Cl35 -0.00065 -0.00271 0.00025
Cl36 0.00088 0.00047 -0.00030
Cl37 0.00050 -0.00040 -0.00054
Cl38 0.00149 0.00003 0.00075
Cl39 -0.00454 0.01788 -0.05624
Cl40 0.00016 -0.00010 -0.00108
Cl41 -0.00017 -0.00011 0.00018
Cl42 -0.00041 -0.00211 0.00393
Bi1 -0.00044 0.00015 0.00112
Bi2 -0.00026 0.00153 -0.00073
Bi3 0.00113 0.00286 -0.00129
Bi4 -0.00251 0.00489 -0.00108

Cl39 moved by -0.00010 -0.00062 -0.01499; energy -100600.697049
Al1 0.00035 0.00074 0.00021
Al2 -0.00593 0.00179 -0.00956
Al3 0.00109 -0.00001 0.00125
Al4 0.00062 -0.00284 0.00167
Al5 0.00273 -0.00062 -0.00057
Al6 -0.00075 -0.00123 0.00079
Al7 -0.00088 0.00075 0.00022
Al8 0.00012 -0.00021 0.00002
Al9 -0.00168 0.01320 -0.01041
Al10 0.00081 -0.00005 0.00076
Cl1 -0.00013 -0.00027 -0.00077
Cl2 0.00165 0.01308 -0.01792
Cl3 -0.00061 -0.00024 -0.00007
Cl4 -0.00020 -0.00045 0.00011
Cl5 -0.00071 0.00026 -0.00042
Cl6 -0.00994 -0.00169 -0.00520
Cl7 0.01018 0.00006 -0.00771
Cl8 0.00007 0.00008 -0.00038
Cl9 -0.00031 -0.00003 0.00006
Cl10 -0.00207 -0.01013 -0.00419
Cl11 0.00000 0.00013 0.00007
Cl12 0.00057 -0.00025 -0.00072
Cl13 -0.00033 0.00025 -0.00071
Cl14 0.00010 0.00023 -0.00035
Cl15 0.00138 -0.00210 0.00026
Cl16 -0.00053 -0.00027 0.00008
Cl17 -0.00376 0.00280 0.00313
Cl18 0.00137 0.00048 0.00071
Cl19 0.00007 -0.00062 -0.00040
Cl20 -0.00053 0.00096 -0.00025
Cl21 0.00032 0.00045 -0.00006
Cl22 0.00023 0.00015 -0.00010
Cl23 0.00001 -0.00068 0.00001
Cl24 -0.00012 0.00006 -0.00050
Cl25 0.00027 0.00002 0.00050
Cl26 0.00269 0.00300 -0.00005
Cl27 -0.00054 -0.00045 0.00004
Cl28 0.00112 -0.00191 -0.00097
Cl29 0.00036 -0.00029 -0.00010
Cl30 0.00024 0.00047 0.00035
Cl31 0.00029 -0.00003 -0.00080
Cl32 -0.00033 0.00008 -0.00067
Cl33 0.00043 0.00017 -0.00015
Cl34 -0.00080 0.00011 -0.00050
Cl35 0.00096 0.00156 -0.00038
Cl36 0.00119 0.00063 0.00006
Cl37 0.00006 0.00010 0.00013
Cl38 -0.00102 -0.00040 -0.00150
Cl39 0.00460 -0.01851 0.05657
Cl40 0.00004 0.00000 0.00090
Cl41 0.00048 0.00096 -0.00031
Cl42 -0.00062 0.00289 -0.00461
Bi1 0.00009 -0.00037 0.00001
Bi2 0.00014 0.00104 0.00143
Bi3 -0.00094 0.00180 -0.00031
Bi4 -0.00192 -0.00465 0.00129

Cl40 moved by 0.01500 0.00001 0.00000; energy -100600.696534
Al1 0.00049 0.00090 -0.00117
Al2 0.05590 -0.00113 -0.00197
Al3 -0.00225 0.00127 0.00251
Al4 0.00140 0.00103 -0.00356
Al5 0.01667 -0.00371 -0.01574
Al6 0.00044 -0.00087 0.00021
Al7 -0.00163 0.00072 -0.00032
Al8 -0.00251 -0.00470 0.00055
Al9 -0.00671 0.00071 0.00046
Al10 -0.00032 -0.00012 -0.00132
Cl1 0.00003 -0.00072 -0.00021
Cl2 0.00071 -0.00050 -0.00008
Cl3 -0.00087 -0.00027 0.00021
Cl4 0.00002 -0.00026 0.00090
Cl5 0.01082 0.00512 0.01043
Cl6 0.01605 -0.00663 -0.02181
Cl7 0.00574 0.00042 0.01057
Cl8 -0.00003 0.00007 0.00005
Cl9 -0.00012 -0.00089 -0.00070
Cl10 0.00129 -0.00042 -0.00029
Cl11 0.00068 0.00023 0.00004
Cl12 0.00076 0.00016 0.00044
Cl13 -0.00208 -0.00154 0.00326
Cl14 0.00033 0.00054 -0.00083
Cl15 0.00121 -0.00242 0.00038
Cl16 -0.00031 -0.00020 0.00052
Cl17 0.01232 0.00804 -0.00120
Cl18 0.00301 -0.00104 -0.00065
Cl19 0.00038 -0.00089 -0.00002
Cl20 -0.00031 0.00057 0.00071
Cl21 -0.00033 -0.00006 0.00055
Cl22 -0.00019 -0.00008 -0.00043
Cl23 -0.00024 -0.00094 0.00030
Cl24 -0.00001 0.00014 -0.00014
Cl25 0.00136 0.00057 -0.00098
Cl26 0.00799 -0.00896 0.00526
Cl27 -0.00165 0.00377 0.00200
Cl28 0.00192 0.00090 0.00077
Cl29 0.00105 -0.00043 -0.00024
Cl30 -0.00035 0.00029 0.00014
Cl31 0.00014 -0.00014 -0.00025
Cl32 -0.00073 0.00005 0.00037
Cl33 0.00084 0.00027 0.00000
Cl34 -0.00038 -0.00021 0.00074
Cl35 0.00054 -0.00061 -0.00016
Cl36 0.00174 0.00129 0.00055
Cl37 0.00263 0.00325 -0.00105
Cl38 0.00073 -0.00036 -0.00105
Cl39 0.00186 0.00018 0.00017
Cl40 -0.12368 0.00492 0.01215
Cl41 -0.00083 0.00039 0.00019
Cl42 0.00011 0.00036 0.00048
Bi1 0.00023 -0.00144 0.00165
Bi2 -0.00003 0.00107 -0.00205
Bi3 -0.00157 0.00259 -0.00137
Bi4 -0.00226 -0.00026 0.00109

Cl40 moved by -0.01500 -0.00001 0.00000; energy -100600.696500
Al1 -0.00031 0.00088 -0.00046
Al2 -0.06302 0.00237 0.00108
Al3 0.00077 -0.00040 0.00093
Al4 -0.00071 -0.00200 0.00408
Al5 -0.01662 0.00333 0.01651
Al6 -0.00130 -0.00073 0.00038
Al7 -0.00040 0.00090 -0.00078
Al8 0.00183 0.00469 0.00079
Al9 0.00487 0.00155 -0.00003
Al10 0.00100 -0.00016 0.00014
Cl1 -0.00028 -0.00016 -0.00034
Cl2 -0.00020 -0.00078 0.00101
Cl3 -0.00019 -0.00023 -0.00009
Cl4 -0.00046 -0.00039 0.00030
Cl5 -0.01168 -0.00454 -0.01111
Cl6 -0.01552 0.00654 0.02238
Cl7 -0.00560 -0.00051 -0.00965
Cl8 0.00021 0.00004 -0.00009
Cl9 -0.00052 0.00067 0.00062
Cl10 -0.00113 -0.00064 -0.00064
Cl11 -0.00037 -0.00008 0.00002
Cl12 0.00047 -0.00041 -0.00090
Cl13 0.00182 0.00178 -0.00451
Cl14 -0.00001 -0.00009 -0.00062
Cl15 0.00066 -0.00217 0.00040
Cl16 0.00023 -0.00022 0.00044
Cl17 -0.01205 -0.00975 0.00110
Cl18 -0.00196 0.00003 -0.00046
Cl19 0.00000 -0.00060 -0.00015
Cl20 -0.00056 0.00097 -0.00002
Cl21 0.00077 0.00075 -0.00044
Cl22 0.00042 0.00018 0.00015
Cl23 0.00019 -0.00067 0.00014
Cl24 0.00028 0.00022 0.00017
Cl25 -0.00081 -0.00097 0.00050
Cl26 -0.00783 0.00906 -0.00585
Cl27 0.00154 -0.00427 -0.00231
Cl28 -0.00066 -0.00016 0.00035
Cl29 0.00039 0.00006 -0.00018
Cl30 0.00069 0.00033 0.00036
Cl31 0.00040 -0.00021 -0.00050
Cl32 0.00119 -0.00040 -0.00010
Cl33 0.00011 0.00007 -0.00004
Cl34 -0.00067 0.00033 -0.00063
Cl35 -0.00023 -0.00050 0.00004
Cl36 0.00032 -0.00019 -0.00079
Cl37 -0.00200 -0.00347 0.00063
Cl38 -0.00020 0.00000 0.00030
Cl39 -0.00205 -0.00083 0.00011
Cl40 0.13019 -0.00526 -0.01208
Cl41 0.00114 0.00045 -0.00031
Cl42 -0.00115 0.00031 -0.00101
Bi1 -0.00057 0.00124 -0.00052
Bi2 -0.00007 0.00150 0.00281
Bi3 0.00175 0.00205 -0.00023
Bi4 -0.00217 0.00047 -0.00091

Cl40 moved by 0.00364 0.01455 0.00000; energy -100600.697068
Al1 0.00005 0.00066 -0.00103
Al2 0.00998 0.00894 0.00092
Al3 -0.00122 0.00043 0.00229
Al4 -0.00013 0.00175 0.00138
Al5 0.00285 0.00817 0.00538
Al6 -0.00045 -0.00069 0.00029
Al7 -0.00073 0.00097 -0.00056
Al8 -0.00399 -0.00117 0.00126
Al9 -0.00555 0.00190 0.00068
Al10 0.00009 0.00017 -0.00081
Cl1 -0.00007 -0.00052 -0.00005
Cl2 0.00058 -0.00076 -0.00016
Cl3 -0.00039 -0.00015 0.00008
Cl4 -0.00048 -0.00032 0.00074
Cl5 0.00416 0.00066 0.00354
Cl6 -0.00185 -0.00392 -0.00033
Cl7 0.00389 -0.00168 0.00566
Cl8 0.00009 0.00018 -0.00004
Cl9 -0.00108 0.00358 0.00211
Cl10 0.00094 -0.00043 -0.00017
Cl11 0.00027 -0.00006 0.00007
Cl12 0.00029 -0.00049 -0.00107
Cl13 -0.00112 0.00370 -0.01144
Cl14 0.00060 0.00080 -0.00128
Cl15 0.00095 -0.00205 0.00037
Cl16 -0.00007 -0.00011 0.00063
Cl17 0.01457 0.00669 -0.00149
Cl18 0.00065 -0.00028 -0.00082
Cl19 0.00022 -0.00071 -0.00001
Cl20 -0.00039 0.00070 0.00060
Cl21 0.00038 0.00036 -0.00007
Cl22 -0.00002 0.00000 -0.00033
Cl23 0.00000 -0.00073 0.00031
Cl24 0.00010 0.00022 -0.00004
Cl25 0.00117 0.00094 -0.00110
Cl26 -0.00637 0.00400 -0.00362
Cl27 0.00283 0.01363 0.00985
Cl28 0.00094 0.00058 0.00066
Cl29 0.00078 0.00006 -0.00035
Cl30 0.00004 0.00019 0.00020
Cl31 0.00027 -0.00011 -0.00032
Cl32 0.00019 -0.00083 0.00094
Cl33 0.00041 0.00002 0.00001
Cl34 -0.00032 -0.00015 0.00042
Cl35 0.00031 -0.00030 -0.00017
Cl36 0.00172 0.00085 0.00042
Cl37 0.00264 0.00207 -0.00116
Cl38 0.00027 -0.00019 -0.00051
Cl39 0.00053 -0.00107 0.00013
Cl40 -0.02571 -0.04869 -0.01355
Cl41 0.00015 0.00058 -0.00096
Cl42 -0.00041 0.00007 -0.00048
Bi1 -0.00009 -0.00136 0.00169
Bi2 0.00031 0.00251 0.00185
Bi3 -0.00066 0.00199 -0.00130
Bi4 -0.00217 -0.00059 0.00074

Cl40 moved by -0.00364 -0.01455 0.00000; energy -100600.697069
Al1 0.00014 0.00113 -0.00061
Al2 -0.01094 -0.00767 -0.00139
Al3 -0.00025 0.00044 0.00112
Al4 0.00081 -0.00275 -0.00089
Al5 -0.00284 -0.00867 -0.00464
Al6 -0.00040 -0.00090 0.00029
Al7 -0.00131 0.00064 -0.00055
Al8 0.00324 0.00119 0.00010
Al9 0.00375 0.00035 -0.00025
Al10 0.00059 -0.00046 -0.00037
Cl1 -0.00018 -0.00037 -0.00050
Cl2 -0.00007 -0.00052 0.00109
Cl3 -0.00068 -0.00036 0.00004
Cl4 0.00005 -0.00033 0.00046
Cl5 -0.00519 -0.00017 -0.00445
Cl6 0.00280 0.00363 0.00026
Cl7 -0.00371 0.00165 -0.00462
Cl8 0.00009 -0.00007 0.00001
Cl9 0.00048 -0.00394 -0.00229
Cl10 -0.00079 -0.00063 -0.00076
Cl11 0.00004 0.00021 0.00000
Cl12 0.00094 0.00025 0.00063
Cl13 0.00090 -0.00356 0.01049
Cl14 -0.00027 -0.00035 -0.00019
Cl15 0.00093 -0.00254 0.00041
Cl16 -0.00002 -0.00031 0.00033
Cl17 -0.01448 -0.00839 0.00139
Cl18 0.00033 -0.00068 -0.00030
Cl19 0.00017 -0.00078 -0.00015
Cl20 -0.00047 0.00084 0.00010
Cl21 0.00006 0.00033 0.00019
Cl22 0.00025 0.00011 0.00005
Cl23 -0.00006 -0.00089 0.00014
Cl24 0.00016 0.00014 0.00007
Cl25 -0.00063 -0.00133 0.00062
Cl26 0.00657 -0.00408 0.00309
Cl27 -0.00283 -0.01362 -0.00977
Cl28 0.00032 0.00016 0.00045
Cl29 0.00066 -0.00043 -0.00006
Cl30 0.00030 0.00042 0.00030
Cl31 0.00026 -0.00024 -0.00042
Cl32 0.00027 0.00048 -0.00067
Cl33 0.00054 0.00032 -0.00005
Cl34 -0.00073 0.00027 -0.00031
Cl35 0.00001 -0.00082 0.00004
Cl36 0.00035 0.00025 -0.00066
Cl37 -0.00199 -0.00232 0.00074
Cl38 0.00024 -0.00017 -0.00022
Cl39 -0.00072 0.00042 0.00015
Cl40 0.02588 0.04854 0.01337
Cl41 0.00015 0.00026 0.00082
Cl42 -0.00062 0.00061 -0.00004
Bi1 -0.00026 0.00117 -0.00056
Bi2 -0.00042 0.00004 -0.00114
Bi3 0.00083 0.00266 -0.00030
Bi4 -0.00224 0.00078 -0.00056

Cl40 moved by 0.00010 0.00062 0.01499; energy -100600.696530
Al1 0.00062 0.00167 -0.00241
Al2 -0.01357 0.00265 0.01519
Al3 0.00032 0.00050 0.00168
Al4 -0.00059 0.00411 -0.00315
Al5 -0.00474 0.01065 0.05555
Al6 0.00012 0.00101 -0.00062
Al7 -0.00219 0.00075 -0.00234
Al8 -0.00311 -0.00206 0.00276
Al9 -0.00220 0.00107 0.00195
Al10 -0.00062 0.00017 -0.00289
Cl1 0.00002 -0.00049 0.00066
Cl2 0.00039 -0.00099 -0.00056
Cl3 -0.00097 -0.00061 0.00041
Cl4 0.00051 -0.00013 0.00140
Cl5 0.00806 0.00296 0.00507
Cl6 -0.02150 0.00511 0.01182
Cl7 0.01273 -0.00029 0.01531
Cl8 0.00000 -0.00009 0.00057
Cl9 -0.00124 0.00404 0.00128
Cl10 0.00030 -0.00055 -0.00062
Cl11 0.00063 0.00007 0.00048
Cl12 0.00136 0.00067 0.00209
Cl13 0.00118 -0.01128 0.01890
Cl14 0.00068 0.00092 -0.00201
Cl15 0.00121 -0.00251 0.00041
Cl16 -0.00027 -0.00028 0.00088
Cl17 0.00226 0.00005 -0.00194
Cl18 0.00035 -0.00070 -0.00109
Cl19 0.00017 -0.00081 0.00056
Cl20 -0.00026 0.00053 0.00123
Cl21 0.00020 -0.00019 0.00035
Cl22 -0.00016 -0.00012 -0.00031
Cl23 -0.00047 -0.00151 0.00061
Cl24 0.00011 0.00011 0.00032
Cl25 0.00054 0.00032 -0.00105
Cl26 0.00486 -0.00506 -0.00002
Cl27 0.00265 0.01074 0.00492
Cl28 0.00069 0.00087 0.00057
Cl29 0.00065 -0.00007 -0.00030
Cl30 0.00004 0.00014 0.00010
Cl31 0.00011 -0.00062 0.00055
Cl32 0.00036 -0.00037 0.00180
Cl33 0.00067 0.00013 0.00032
Cl34 0.00000 -0.00027 0.00149
Cl35 0.00015 -0.00023 -0.00010
Cl36 0.00150 0.00091 0.00026
Cl37 0.00038 0.00018 -0.00188
Cl38 0.00008 0.00000 0.00058
Cl39 0.00044 -0.00035 -0.00086
Cl40 0.01178 -0.01968 -0.12543
Cl41 -0.00012 -0.00202 0.00197
Cl42 0.00033 0.00001 0.00059
Bi1 -0.00067 -0.00208 0.00294
Bi2 -0.00133 0.00126 -0.00649
Bi3 -0.00025 0.00219 -0.00217
Bi4 -0.00222 -0.00037 0.00065

Cl40 moved by -0.00010 -0.00062 -0.01499; energy -100600.696561
Al1 -0.00043 0.00012 0.00078
Al2 0.01261 -0.00148 -0.01563
Al3 -0.00181 0.00036 0.00173
Al4 0.00128 -0.00513 0.00362
Al5 0.00473 -0.00969 -0.04930
Al6 -0.00097 -0.00262 0.00119
Al7 0.00015 0.00087 0.00122
Al8 0.00238 0.00207 -0.00142
Al9 0.00030 0.00121 -0.00152
Al10 0.00131 -0.00045 0.00170
Cl1 -0.00027 -0.00039 -0.00122
Cl2 0.00013 -0.00029 0.00148
Cl3 -0.00010 0.00010 -0.00029
Cl4 -0.00094 -0.00052 -0.00020
Cl5 -0.00895 -0.00243 -0.00592
Cl6 0.02188 -0.00525 -0.01162
Cl7 -0.01287 0.00018 -0.01454
Cl8 0.00018 0.00020 -0.00061
Cl9 0.00062 -0.00436 -0.00139
Cl10 -0.00013 -0.00050 -0.00030
Cl11 -0.00032 0.00008 -0.00041
Cl12 -0.00012 -0.00090 -0.00252
Cl13 -0.00140 0.01110 -0.01956
Cl14 -0.00034 -0.00046 0.00055
Cl15 0.00067 -0.00208 0.00037
Cl16 0.00018 -0.00014 0.00008
Cl17 -0.00165 -0.00145 0.00179
Cl18 0.00063 -0.00026 -0.00003
Cl19 0.00021 -0.00068 -0.00072
Cl20 -0.00060 0.00101 -0.00054
Cl21 0.00023 0.00088 -0.00022
Cl22 0.00040 0.00023 0.00003
Cl23 0.00041 -0.00011 -0.00017
Cl24 0.00015 0.00025 -0.00029
Cl25 0.00002 -0.00069 0.00054
Cl26 -0.00453 0.00491 -0.00041
Cl27 -0.00268 -0.01095 -0.00511
Cl28 0.00057 -0.00013 0.00055
Cl29 0.00080 -0.00031 -0.00011
Cl30 0.00030 0.00048 0.00041
Cl31 0.00042 0.00028 -0.00129
Cl32 0.00010 0.00003 -0.00153
Cl33 0.00028 0.00022 -0.00036
Cl34 -0.00105 0.00040 -0.00138
Cl35 0.00017 -0.00087 -0.00003
Cl36 0.00057 0.00018 -0.00050
Cl37 0.00016 -0.00051 0.00147
Cl38 0.00045 -0.00036 -0.00132
Cl39 -0.00063 -0.00031 0.00113
Cl40 -0.01131 0.01835 0.11965
Cl41 0.00042 0.00294 -0.00217
Cl42 -0.00136 0.00067 -0.00111
Bi1 0.00032 0.00189 -0.00182
Bi2 0.00120 0.00128 0.00716
Bi3 0.00042 0.00246 0.00057
Bi4 -0.00220 0.00056 -0.00044

Cl41 moved by 0.01500 0.00001 0.00000; energy -100600.696555
Al1 0.00061 -0.00123 -0.00048
Al2 0.00047 -0.00223 0.00300
Al3 -0.00181 0.00101 0.00158
Al4 0.05251 -0.00441 -0.00003
Al5 0.00070 -0.00017 0.00056
Al6 0.01467 -0.01558 0.00362
Al7 -0.00221 0.00198 -0.00040
Al8 -0.00041 0.00058 -0.00067
Al9 -0.00136 0.00041 0.00063
Al10 -0.00537 -0.00012 -0.00105
Cl1 0.00100 -0.00076 0.00075
Cl2 0.00031 -0.00052 0.00029
Cl3 -0.00073 0.00000 0.00000
Cl4 -0.00003 -0.00043 0.00056
Cl5 -0.00062 0.00008 -0.00036
Cl6 -0.00021 0.00021 -0.00059
Cl7 0.00614 0.00920 -0.00364
Cl8 -0.00076 0.00054 -0.00004
Cl9 0.00023 0.00054 -0.00011
Cl10 0.00053 -0.00049 -0.00052
Cl11 0.00130 0.00033 0.00004
Cl12 0.00060 -0.00083 -0.00096
Cl13 -0.00025 0.00019 -0.00079
Cl14 0.00003 -0.00006 0.00074
Cl15 0.00094 -0.00256 0.00043
Cl16 -0.00037 0.00009 0.00003
Cl17 0.00024 -0.00016 -0.00061
Cl18 0.00087 -0.00040 -0.00046
Cl19 0.00038 -0.00103 -0.00021
Cl20 0.00005 0.00031 0.00080
Cl21 0.01515 -0.02234 0.00475
Cl22 0.01588 0.01452 0.00049
Cl23 0.00002 -0.00038 0.00003
Cl24 -0.00043 0.00045 0.00007
Cl25 0.00031 -0.00009 -0.00020
Cl26 0.00784 0.00061 -0.00997
Cl27 -0.00036 -0.00042 -0.00001
Cl28 0.00122 0.00038 0.00102
Cl29 0.00191 0.00009 -0.00026
Cl30 -0.00100 0.00331 0.00225
Cl31 -0.00098 0.00288 -0.00284
Cl32 0.00009 0.00006 -0.00002
Cl33 0.00264 -0.00007 -0.00024
Cl34 0.01195 0.00308 0.00831
Cl35 0.00018 -0.00063 -0.00006
Cl36 0.00132 0.00045 0.00000
Cl37 0.00080 0.00008 0.00138
Cl38 0.00097 -0.00129 -0.00026
Cl39 0.00044 0.00032 -0.00021
Cl40 -0.00088 0.00020 -0.00036
Cl41 -0.12105 0.01276 -0.00073
Cl42 0.00151 0.00054 0.00009
Bi1 -0.00280 -0.00274 -0.00512
Bi2 0.00028 0.00076 0.00129
Bi3 -0.00062 0.00305 -0.00165
Bi4 -0.00184 -0.00003 0.00016

Cl41 moved by -0.01500 -0.00001 0.00000; energy -100600.696520
Al1 -0.00042 0.00309 -0.00117
Al2 -0.00149 0.00339 -0.00336
Al3 0.00033 -0.00014 0.00182
Al4 -0.05768 0.00318 0.00081
Al5 -0.00077 -0.00019 0.00024
Al6 -0.01543 0.01391 -0.00301
Al7 0.00017 -0.00036 -0.00072
Al8 -0.00032 -0.00058 0.00202
Al9 -0.00047 0.00187 -0.00019
Al10 0.00605 -0.00016 -0.00015
Cl1 -0.00126 -0.00012 -0.00132
Cl2 0.00020 -0.00077 0.00063
Cl3 -0.00034 -0.00052 0.00013
Cl4 -0.00040 -0.00022 0.00064
Cl5 -0.00043 0.00042 -0.00058
Cl6 0.00099 -0.00044 0.00068
Cl7 -0.00601 -0.00941 0.00474
Cl8 0.00094 -0.00044 0.00000
Cl9 -0.00086 -0.00078 0.00003
Cl10 -0.00037 -0.00057 -0.00040
Cl11 -0.00099 -0.00018 0.00003
Cl12 0.00063 0.00060 0.00052
Cl13 0.00002 -0.00006 -0.00027
Cl14 0.00030 0.00052 -0.00220
Cl15 0.00095 -0.00203 0.00035
Cl16 0.00029 -0.00051 0.00095
Cl17 0.00023 -0.00133 0.00048
Cl18 0.00010 -0.00056 -0.00066
Cl19 0.00000 -0.00046 0.00005
Cl20 -0.00091 0.00123 -0.00011
Cl21 -0.01492 0.02350 -0.00474
Cl22 -0.01537 -0.01406 -0.00083
Cl23 -0.00010 -0.00124 0.00042
Cl24 0.00070 -0.00009 -0.00004
Cl25 0.00024 -0.00029 -0.00030
Cl26 -0.00769 -0.00068 0.00966
Cl27 0.00032 0.00006 -0.00022
Cl28 0.00004 0.00036 0.00010
Cl29 -0.00047 -0.00046 -0.00015
Cl30 0.00128 -0.00282 -0.00184
Cl31 0.00150 -0.00334 0.00221
Cl32 0.00038 -0.00040 0.00031
Cl33 -0.00163 0.00040 0.00018
Cl34 -0.01321 -0.00303 -0.00842
Cl35 0.00014 -0.00048 -0.00007
Cl36 0.00074 0.00065 -0.00024
Cl37 -0.00022 -0.00039 -0.00176
Cl38 -0.00044 0.00090 -0.00045
Cl39 -0.00064 -0.00098 0.00049
Cl40 0.00109 -0.00030 0.00019
Cl41 0.12740 -0.01200 0.00044
Cl42 -0.00253 0.00014 -0.00062
Bi1 0.00251 0.00254 0.00623
Bi2 -0.00039 0.00181 -0.00059
Bi3 0.00080 0.00158 0.00005
Bi4 -0.00259 0.00023 0.00002

Cl41 moved by 0.00364 0.01455 0.00000; energy -100600.696558
Al1 -0.00026 -0.00290 0.00051
Al2 -0.00153 0.00016 0.00563
Al3 -0.00116 -0.00130 0.00174
Al4 -0.00131 0.01359 -0.00098
Al5 0.00050 0.00063 0.00199
Al6 -0.00013 0.05471 -0.01106
Al7 -0.00065 0.00023 -0.00060
Al8 -0.00026 0.00115 0.00034
Al9 -0.00162 -0.00029 0.00048
Al10 -0.00353 0.00080 -0.00056
Cl1 0.00068 -0.00089 0.00085
Cl2 0.00032 -0.00028 0.00018
Cl3 -0.00027 0.00042 -0.00022
Cl4 -0.00032 -0.00019 0.00084
Cl5 -0.00081 -0.00007 -0.00051
Cl6 0.00042 -0.00014 -0.00047
Cl7 0.01356 0.01361 -0.00745
Cl8 0.00009 0.00155 -0.00088
Cl9 0.00002 0.00057 -0.00014
Cl10 0.00036 -0.00018 -0.00027
Cl11 0.00090 0.00043 -0.00003
Cl12 -0.00016 0.00268 0.00228
Cl13 -0.00015 0.00033 -0.00067
Cl14 0.00013 -0.00034 0.00050
Cl15 0.00071 -0.00249 0.00046
Cl16 -0.00038 0.00036 -0.00045
Cl17 0.00066 0.00052 -0.00100
Cl18 0.00063 -0.00019 -0.00045
Cl19 0.00022 0.00008 -0.00026
Cl20 -0.00007 -0.00026 0.00032
Cl21 -0.01798 0.00836 -0.00216
Cl22 0.01436 0.00984 -0.00006
Cl23 0.00061 0.00015 -0.00013
Cl24 -0.00039 0.00048 -0.00047
Cl25 0.00032 0.00016 -0.00035
Cl26 0.00243 -0.00208 -0.00318
Cl27 -0.00034 -0.00071 -0.00014
Cl28 0.00086 0.00018 0.00053
Cl29 0.00172 0.00067 -0.00026
Cl30 0.00319 0.01367 0.00963
Cl31 0.00072 0.00709 -0.00975
Cl32 0.00013 0.00004 0.00000
Cl33 0.00074 -0.00014 0.00003
Cl34 0.00903 0.00036 0.00533
Cl35 0.00008 -0.00069 -0.00008
Cl36 0.00118 0.00038 -0.00014
Cl37 0.00050 -0.00087 0.00052
Cl38 -0.00016 0.00090 -0.00049
Cl39 0.00074 0.00019 -0.00049
Cl40 -0.00016 0.00018 -0.00255
Cl41 -0.01773 -0.12217 0.01861
Cl42 0.00051 -0.00053 -0.00032
Bi1 -0.00468 -0.00081 -0.00361
Bi2 -0.00061 -0.00012 -0.00051
Bi3 -0.00028 0.00342 -0.00092
Bi4 -0.00141 -0.00023 0.00086

Cl41 moved by -0.00364 -0.01455 0.00000; energy -100600.696571
Al1 0.00045 0.00469 -0.00215
Al2 0.00050 0.00091 -0.00602
Al3 -0.00032 0.00216 0.00168
Al4 0.00168 -0.01456 0.00150
Al5 -0.00057 -0.00100 -0.00118
Al6 -0.00060 -0.05091 0.01022
Al7 -0.00140 0.00138 -0.00053
Al8 -0.00048 -0.00113 0.00101
Al9 -0.00020 0.00256 -0.00004
Al10 0.00419 -0.00108 -0.00063
Cl1 -0.00092 0.00000 -0.00140
Cl2 0.00019 -0.00100 0.00074
Cl3 -0.00080 -0.00093 0.00034
Cl4 -0.00011 -0.00046 0.00036
Cl5 -0.00024 0.00057 -0.00044
Cl6 0.00036 -0.00009 0.00056
Cl7 -0.01377 -0.01403 0.00869
Cl8 0.00008 -0.00145 0.00084
Cl9 -0.00066 -0.00080 0.00005
Cl10 -0.00021 -0.00087 -0.00065
Cl11 -0.00058 -0.00027 0.00010
Cl12 0.00142 -0.00301 -0.00280
Cl13 -0.00008 -0.00020 -0.00039
Cl14 0.00021 0.00079 -0.00196
Cl15 0.00117 -0.00210 0.00032
Cl16 0.00029 -0.00078 0.00141
Cl17 -0.00020 -0.00201 0.00087
Cl18 0.00034 -0.00077 -0.00067
Cl19 0.00016 -0.00157 0.00011
Cl20 -0.00079 0.00180 0.00037
Cl21 0.01825 -0.00773 0.00226
Cl22 -0.01379 -0.00952 -0.00027
Cl23 -0.00067 -0.00177 0.00057
Cl24 0.00065 -0.00012 0.00051
Cl25 0.00023 -0.00055 -0.00014
Cl26 -0.00205 0.00202 0.00257
Cl27 0.00030 0.00035 -0.00009
Cl28 0.00040 0.00056 0.00059
Cl29 -0.00027 -0.00104 -0.00015
Cl30 -0.00283 -0.01272 -0.00887
Cl31 -0.00019 -0.00740 0.00888
Cl32 0.00034 -0.00038 0.00028
Cl33 0.00021 0.00048 -0.00006
Cl34 -0.01008 -0.00020 -0.00524
Cl35 0.00023 -0.00042 -0.00005
Cl36 0.00089 0.00072 -0.00010
Cl37 0.00006 0.00054 -0.00094
Cl38 0.00068 -0.00126 -0.00023
Cl39 -0.00094 -0.00083 0.00077
Cl40 0.00037 -0.00028 0.00241
Cl41 0.01836 0.11752 -0.01736
Cl42 -0.00153 0.00121 -0.00021
Bi1 0.00429 0.00064 0.00472
Bi2 0.00050 0.00267 0.00122
Bi3 0.00046 0.00123 -0.00069
Bi4 -0.00301 0.00043 -0.00068

Cl41 moved by 0.00010 0.00062 0.01499; energy -100600.697132
Al1 0.00016 0.00485 -0.00079
Al2 -0.00072 0.00301 -0.00163
Al3 -0.00073 0.00040 0.00215
Al4 0.00268 -0.00142 0.00983
Al5 -0.00047 -0.00017 -0.00073
Al6 0.00034 -0.00976 0.01132
Al7 -0.00149 0.00099 -0.00013
Al8 -0.00052 -0.00007 0.00002
Al9 -0.00057 0.00159 -0.00024
Al10 -0.00234 0.00017 0.00045
Cl1 0.00044 -0.00057 0.00058
Cl2 0.00022 -0.00084 0.00090
Cl3 -0.00066 -0.00041 0.00007
Cl4 -0.00017 -0.00038 0.00049
Cl5 -0.00046 0.00026 -0.00035
Cl6 0.00067 -0.00021 0.00060
Cl7 -0.00282 -0.00364 0.00047
Cl8 0.00007 -0.00057 -0.00080
Cl9 -0.00017 -0.00009 -0.00012
Cl10 -0.00009 -0.00064 -0.00060
Cl11 0.00062 0.00039 -0.00010
Cl12 0.00032 0.00156 0.00055
Cl13 -0.00003 -0.00011 -0.00012
Cl14 0.00021 0.00021 -0.00071
Cl15 0.00104 -0.00239 0.00046
Cl16 0.00034 -0.00074 0.00169
Cl17 0.00011 -0.00081 0.00008
Cl18 0.00043 -0.00052 -0.00051
Cl19 0.00024 -0.00077 -0.00038
Cl20 -0.00023 0.00058 0.00056
Cl21 0.00416 -0.00277 -0.00354
Cl22 -0.00173 -0.00151 -0.00191
Cl23 -0.00064 -0.00144 0.00041
Cl24 0.00074 -0.00011 0.00043
Cl25 0.00022 -0.00023 0.00027
Cl26 -0.00925 -0.00020 0.00791
Cl27 0.00015 -0.00019 -0.00007
Cl28 0.00065 0.00050 0.00102
Cl29 0.00119 -0.00008 -0.00041
Cl30 0.00191 0.00915 0.00391
Cl31 -0.00043 -0.01177 0.00976
Cl32 0.00031 -0.00034 0.00052
Cl33 0.00019 0.00024 0.00018
Cl34 0.01022 0.00200 0.00456
Cl35 0.00020 -0.00065 0.00004
Cl36 0.00108 0.00061 0.00023
Cl37 0.00079 -0.00017 0.00047
Cl38 0.00044 -0.00037 -0.00057
Cl39 -0.00049 -0.00085 0.00038
Cl40 0.00034 -0.00104 0.00195
Cl41 -0.00082 0.01396 -0.04552
Cl42 -0.00053 0.00024 -0.00124
Bi1 -0.00229 0.00022 0.00135
Bi2 0.00016 0.00192 -0.00005
Bi3 -0.00009 0.00253 -0.00180
Bi4 -0.00289 0.00049 -0.00132

Cl41 moved by -0.00010 -0.00062 -0.01499; energy -100600.697134
Al1 0.00004 -0.00308 -0.00086
Al2 -0.00031 -0.00186 0.00127
Al3 -0.00075 0.00048 0.00126
Al4 -0.00165 0.00034 -0.00928
Al5 0.00040 -0.00020 0.00153
Al6 -0.00109 0.00802 -0.01054
Al7 -0.00055 0.00064 -0.00097
Al8 -0.00021 0.00008 0.00134
Al9 -0.00126 0.00069 0.00068
Al10 0.00301 -0.00047 -0.00164
Cl1 -0.00068 -0.00031 -0.00114
Cl2 0.00029 -0.00044 0.00002
Cl3 -0.00041 -0.00010 0.00006
Cl4 -0.00026 -0.00027 0.00071
Cl5 -0.00058 0.00025 -0.00060
Cl6 0.00011 -0.00002 -0.00051
Cl7 0.00302 0.00360 0.00056
Cl8 0.00011 0.00067 0.00077
Cl9 -0.00046 -0.00015 0.00003
Cl10 0.00024 -0.00042 -0.00033
Cl11 -0.00031 -0.00024 0.00017
Cl12 0.00092 -0.00184 -0.00100
Cl13 -0.00020 0.00024 -0.00094
Cl14 0.00012 0.00024 -0.00076
Cl15 0.00084 -0.00220 0.00032
Cl16 -0.00043 0.00033 -0.00074
Cl17 0.00036 -0.00068 -0.00022
Cl18 0.00055 -0.00045 -0.00061
Cl19 0.00014 -0.00073 0.00022
Cl20 -0.00063 0.00096 0.00014
Cl21 -0.00357 0.00330 0.00371
Cl22 0.00192 0.00160 0.00164
Cl23 0.00058 -0.00017 0.00003
Cl24 -0.00049 0.00047 -0.00040
Cl25 0.00033 -0.00015 -0.00076
Cl26 0.00931 0.00014 -0.00827
Cl27 -0.00018 -0.00017 -0.00016
Cl28 0.00061 0.00025 0.00010
Cl29 0.00026 -0.00030 -0.00001
Cl30 -0.00157 -0.00840 -0.00339
Cl31 0.00098 0.01171 -0.01078
Cl32 0.00016 0.00000 -0.00024
Cl33 0.00078 0.00010 -0.00022
Cl34 -0.01146 -0.00191 -0.00452
Cl35 0.00012 -0.00046 -0.00016
Cl36 0.00099 0.00049 -0.00047
Cl37 -0.00021 -0.00015 -0.00086
Cl38 0.00007 0.00000 -0.00016
Cl39 0.00029 0.00019 -0.00010
Cl40 -0.00014 0.00090 -0.00205
Cl41 0.00091 -0.01302 0.04525
Cl42 -0.00049 0.00044 0.00071
Bi1 0.00194 -0.00040 -0.00022
Bi2 -0.00028 0.00064 0.00074
Bi3 0.00027 0.00211 0.00019
Bi4 -0.00152 -0.00030 0.00151

Cl42 moved by 0.01500 0.00001 0.00000; energy -100600.696575
Al1 -0.00004 0.00058 -0.00009
Al2 0.00092 0.00238 -0.00419
Al3 -0.00052 -0.00089 0.00253
Al4 0.05503 -0.00175 -0.00360
Al5 -0.00066 -0.00013 -0.00032
Al6 -0.00638 -0.00125 0.00040
Al7 -0.00292 -0.00398 -0.00048
Al8 -0.00108 -0.00017 0.00083
Al9 -0.00009 0.00094 0.00023
Al10 0.01643 -0.00381 -0.01442
Cl1 -0.00110 -0.00019 -0.00007
Cl2 0.00014 -0.00059 0.00055
Cl3 -0.00019 -0.00040 -0.00003
Cl4 0.00037 0.00035 0.00122
Cl5 -0.00012 0.00039 -0.00044
Cl6 0.00047 -0.00039 0.00071
Cl7 0.00851 -0.00917 0.00568
Cl8 0.00109 0.00061 -0.00049
Cl9 0.00024 -0.00008 -0.00014
Cl10 -0.00040 -0.00050 -0.00063
Cl11 -0.00148 0.00395 0.00197
Cl12 0.00189 0.00049 0.00004
Cl13 0.00001 -0.00017 -0.00017
Cl14 0.00029 0.00013 -0.00091
Cl15 0.00069 -0.00249 0.00053
Cl16 -0.00015 -0.00021 0.00036
Cl17 -0.00040 -0.00109 0.00045
Cl18 0.00027 -0.00048 -0.00082
Cl19 0.00030 -0.00031 -0.00012
Cl20 -0.00236 -0.00157 0.00614
Cl21 0.01233 0.00907 -0.00170
Cl22 0.00287 -0.00058 -0.00031
Cl23 0.00032 -0.00085 0.00015
Cl24 -0.00015 0.00027 -0.00005
Cl25 0.00015 -0.00018 -0.00016
Cl26 0.00711 0.00071 0.01107
Cl27 0.00054 -0.00003 -0.00009
Cl28 0.00081 0.00076 0.00149
Cl29 0.00095 -0.00059 -0.00033
Cl30 0.00139 0.00051 0.00067
Cl31 0.00064 0.00006 -0.00091
Cl32 0.00041 -0.00046 0.00014
Cl33 0.01075 0.00563 0.00929
Cl34 0.01323 -0.00649 -0.02125
Cl35 -0.00032 -0.00057 0.00005
Cl36 0.00123 0.00064 0.00019
Cl37 0.00065 -0.00041 -0.00085
Cl38 0.00129 0.00224 -0.00108
Cl39 -0.00139 -0.00023 0.00023
Cl40 0.00073 -0.00010 0.00076
Cl41 0.00217 0.00096 -0.00012
Cl42 -0.11974 0.00483 0.01057
Bi1 -0.00182 0.00123 0.00179
Bi2 -0.00154 0.00160 -0.00034
Bi3 0.00026 0.00167 -0.00367
Bi4 -0.00164 0.00012 -0.00023

Cl42 moved by -0.01500 -0.00001 0.00000; energy -100600.696620
Al1 0.00024 0.00120 -0.00154
Al2 -0.00194 -0.00124 0.00381
Al3 -0.00097 0.00175 0.00089
Al4 -0.04862 0.00076 0.00427
Al5 0.00059 -0.00023 0.00113
Al6 0.00553 -0.00033 0.00019
Al7 0.00083 0.00562 -0.00063
Al8 0.00034 0.00018 0.00050
Al9 -0.00174 0.00134 0.00020
Al10 -0.01583 0.00356 0.01330
Cl1 0.00085 -0.00069 -0.00047
Cl2 0.00037 -0.00070 0.00038
Cl3 -0.00088 -0.00011 0.00015
Cl4 -0.00079 -0.00100 -0.00001
Cl5 -0.00092 0.00011 -0.00050
Cl6 0.00032 0.00016 -0.00062
Cl7 -0.00815 0.00889 -0.00455
Cl8 -0.00090 -0.00048 0.00044
Cl9 -0.00088 -0.00016 0.00005
Cl10 0.00055 -0.00056 -0.00029
Cl11 0.00186 -0.00366 -0.00183
Cl12 -0.00065 -0.00073 -0.00047
Cl13 -0.00025 0.00031 -0.00089
Cl14 0.00004 0.00032 -0.00054
Cl15 0.00119 -0.00211 0.00025
Cl16 0.00006 -0.00021 0.00060
Cl17 0.00086 -0.00040 -0.00058
Cl18 0.00070 -0.00048 -0.00030
Cl19 0.00009 -0.00118 -0.00005
Cl20 0.00154 0.00301 -0.00523
Cl21 -0.01170 -0.00817 0.00177
Cl22 -0.00271 0.00072 0.00003
Cl23 -0.00038 -0.00077 0.00030
Cl24 0.00041 0.00009 0.00008
Cl25 0.00040 -0.00020 -0.00033
Cl26 -0.00673 -0.00077 -0.01141
Cl27 -0.00058 -0.00033 -0.00014
Cl28 0.00046 -0.00001 -0.00034
Cl29 0.00050 0.00022 -0.00009
Cl30 -0.00105 0.00011 -0.00017
Cl31 -0.00011 -0.00041 0.00016
Cl32 0.00006 0.00011 0.00015
Cl33 -0.00998 -0.00539 -0.00956
Cl34 -0.01409 0.00649 0.02094
Cl35 0.00063 -0.00054 -0.00018
Cl36 0.00084 0.00046 -0.00043
Cl37 -0.00010 0.00009 0.00046
Cl38 -0.00081 -0.00266 0.00036
Cl39 0.00119 -0.00041 0.00002
Cl40 -0.00053 0.00000 -0.00093
Cl41 -0.00187 -0.00012 -0.00001
Cl42 0.11271 -0.00404 -0.01108
Bi1 0.00146 -0.00143 -0.00068
Bi2 0.00141 0.00097 0.00104
Bi3 -0.00009 0.00296 0.00200
Bi4 -0.00277 0.00009 0.00040

Cl42 moved by 0.00364 0.01455 0.00000; energy -100600.697077
Al1 0.00011 0.00028 -0.00027
Al2 -0.00097 0.00315 0.00067
Al3 -0.00067 -0.00066 0.00271
Al4 0.00920 0.00831 0.00180
Al5 -0.00030 0.00015 0.00001
Al6 -0.00498 -0.00012 0.00059
Al7 -0.00484 -0.00084 0.00015
Al8 -0.00011 0.00008 0.00048
Al9 -0.00096 0.00132 0.00019
Al10 0.00313 0.00944 0.00667
Cl1 -0.00017 -0.00112 0.00069
Cl2 0.00025 -0.00058 0.00053
Cl3 -0.00037 -0.00004 -0.00010
Cl4 0.00052 0.00004 0.00129
Cl5 -0.00059 0.00010 -0.00041
Cl6 0.00060 -0.00034 0.00047
Cl7 -0.00586 0.00337 -0.00237
Cl8 0.00091 0.00104 -0.00068
Cl9 -0.00022 0.00024 -0.00024
Cl10 0.00003 -0.00066 -0.00063
Cl11 0.00317 0.01427 0.00898
Cl12 0.00102 0.00019 -0.00008
Cl13 -0.00007 -0.00004 -0.00021
Cl14 0.00017 0.00028 -0.00075
Cl15 0.00092 -0.00222 0.00046
Cl16 -0.00003 -0.00012 0.00055
Cl17 0.00038 -0.00078 -0.00014
Cl18 0.00043 -0.00038 -0.00062
Cl19 0.00054 -0.00020 -0.00061
Cl20 -0.00196 0.00353 -0.01062
Cl21 0.01448 0.00779 -0.00204
Cl22 0.00011 0.00017 -0.00047
Cl23 0.00008 -0.00059 0.00013
Cl24 0.00004 0.00037 0.00019
Cl25 0.00027 -0.00008 -0.00019
Cl26 0.00494 -0.00176 0.00568
Cl27 0.00010 -0.00031 -0.00003
Cl28 0.00032 0.00001 -0.00022
Cl29 0.00078 0.00159 0.00018
Cl30 0.00092 0.00045 0.00067
Cl31 0.00060 -0.00019 -0.00102
Cl32 0.00028 -0.00026 0.00044
Cl33 0.00556 0.00123 0.00397
Cl34 -0.00378 -0.00351 0.00018
Cl35 0.00032 -0.00047 -0.00001
Cl36 0.00087 0.00056 0.00010
Cl37 0.00022 -0.00003 -0.00027
Cl38 0.00154 0.00121 -0.00128
Cl39 -0.00024 0.00058 -0.00227
Cl40 0.00028 -0.00034 -0.00019
Cl41 0.00083 -0.00037 -0.00014
Cl42 -0.02439 -0.04797 -0.01259
Bi1 -0.00055 -0.00040 0.00108
Bi2 -0.00081 0.00094 -0.00031
Bi3 0.00021 0.00385 0.00025
Bi4 -0.00226 -0.00019 -0.00030

Cl42 moved by -0.00364 -0.01455 0.00000; energy -100600.697070
Al1 0.00008 0.00151 -0.00136
Al2 -0.00005 -0.00199 -0.00101
Al3 -0.00081 0.00152 0.00071
Al4 -0.00851 -0.00939 -0.00117
Al5 0.00023 -0.00051 0.00080
Al6 0.00410 -0.00145 -0.00001
Al7 0.00283 0.00245 -0.00128
Al8 -0.00062 -0.00007 0.00086
Al9 -0.00087 0.00095 0.00024
Al10 -0.00252 -0.00959 -0.00799
Cl1 -0.00007 0.00023 -0.00123
Cl2 0.00026 -0.00071 0.00039
Cl3 -0.00070 -0.00047 0.00022
Cl4 -0.00096 -0.00069 -0.00009
Cl5 -0.00046 0.00040 -0.00053
Cl6 0.00019 0.00010 -0.00038
Cl7 0.00612 -0.00345 0.00342
Cl8 -0.00072 -0.00092 0.00063
Cl9 -0.00042 -0.00047 0.00016
Cl10 0.00013 -0.00039 -0.00029
Cl11 -0.00290 -0.01451 -0.00920
Cl12 0.00022 -0.00042 -0.00035
Cl13 -0.00016 0.00017 -0.00085
Cl14 0.00016 0.00017 -0.00071
Cl15 0.00096 -0.00237 0.00032
Cl16 -0.00006 -0.00030 0.00041
Cl17 0.00009 -0.00070 0.00000
Cl18 0.00055 -0.00058 -0.00049
Cl19 -0.00016 -0.00129 0.00045
Cl20 0.00107 -0.00203 0.01124
Cl21 -0.01369 -0.00690 0.00209
Cl22 0.00012 -0.00007 0.00018
Cl23 -0.00014 -0.00103 0.00032
Cl24 0.00023 -0.00001 -0.00017
Cl25 0.00028 -0.00030 -0.00031
Cl26 -0.00462 0.00162 -0.00617
Cl27 -0.00014 -0.00005 -0.00019
Cl28 0.00094 0.00073 0.00134
Cl29 0.00066 -0.00189 -0.00057
Cl30 -0.00057 0.00017 -0.00016
Cl31 -0.00006 -0.00016 0.00027
Cl32 0.00019 -0.00008 -0.00015
Cl33 -0.00465 -0.00088 -0.00405
Cl34 0.00257 0.00370 0.00009
Cl35 0.00000 -0.00065 -0.00012
Cl36 0.00120 0.00054 -0.00033
Cl37 0.00034 -0.00028 -0.00014
Cl38 -0.00108 -0.00161 0.00057
Cl39 0.00004 -0.00124 0.00260
Cl40 -0.00007 0.00024 0.00002
Cl41 -0.00053 0.00120 0.00001
Cl42 0.02328 0.04878 0.01227
Bi1 0.00019 0.00019 0.00005
Bi2 0.00069 0.00162 0.00100
Bi3 -0.00004 0.00080 -0.00188
Bi4 -0.00216 0.00039 0.00049

Cl42 moved by 0.00010 0.00062 0.01499; energy -100600.696531
Al1 -0.00006 0.00045 -0.00026
Al2 -0.00148 0.00513 -0.00306
Al3 -0.00091 -0.00104 0.00341
Al4 -0.01443 0.00218 0.01631
Al5 -0.00087 0.00020 -0.00188
Al6 -0.00128 -0.00089 0.00179
Al7 -0.00361 -0.00122 0.00139
Al8 -0.00156 -0.00008 -0.00121
Al9 -0.00046 0.00329 -0.00064
Al10 -0.00290 0.01306 0.05044
Cl1 0.00003 -0.00056 0.00130
Cl2 0.00016 -0.00134 0.00184
Cl3 -0.00050 0.00001 -0.00005
Cl4 0.00025 -0.00001 0.00095
Cl5 -0.00034 0.00021 -0.00009
Cl6 0.00086 -0.00042 0.00138
Cl7 0.00403 -0.00425 0.00008
Cl8 0.00027 0.00045 -0.00078
Cl9 -0.00028 0.00010 -0.00026
Cl10 -0.00003 -0.00063 -0.00079
Cl11 0.00281 0.01011 0.00393
Cl12 0.00078 0.00035 -0.00019
Cl13 0.00006 -0.00017 0.00031
Cl14 0.00026 0.00011 -0.00016
Cl15 0.00053 -0.00300 0.00077
Cl16 -0.00007 -0.00010 0.00074
Cl17 0.00034 -0.00127 0.00014
Cl18 0.00041 -0.00033 -0.00041
Cl19 0.00056 -0.00012 -0.00119
Cl20 0.00200 -0.01105 0.02225
Cl21 0.00120 0.00051 -0.00151
Cl22 -0.00017 -0.00006 -0.00039
Cl23 0.00021 -0.00082 0.00018
Cl24 0.00000 0.00035 0.00042
Cl25 0.00019 -0.00034 0.00049
Cl26 0.01375 -0.00012 0.01424
Cl27 0.00037 -0.00022 0.00035
Cl28 0.00136 0.00123 0.00301
Cl29 0.00038 0.00178 -0.00024
Cl30 0.00009 0.00026 -0.00007
Cl31 0.00041 -0.00036 -0.00116
Cl32 0.00033 -0.00017 0.00109
Cl33 0.00754 0.00284 0.00414
Cl34 -0.02125 0.00499 0.01279
Cl35 -0.00049 -0.00126 0.00025
Cl36 0.00166 0.00070 0.00063
Cl37 0.00007 0.00000 0.00100
Cl38 0.00043 -0.00022 -0.00156
Cl39 -0.00028 -0.00493 0.00457
Cl40 0.00086 -0.00048 0.00076
Cl41 0.00052 0.00025 -0.00104
Cl42 0.00974 -0.01645 -0.12341
Bi1 0.00132 -0.00075 -0.00003
Bi2 -0.00039 0.00110 -0.00088
Bi3 -0.00080 0.00165 -0.00773
Bi4 -0.00160 0.00136 -0.00197

Cl42 moved by -0.00010 -0.00062 -0.01499; energy -100600.696511
Al1 0.00025 0.00134 -0.00139
Al2 0.00044 -0.00397 0.00275
Al3 -0.00057 0.00190 0.00001
Al4 0.01507 -0.00320 -0.01568
Al5 0.00080 -0.00055 0.00269
Al6 0.00051 -0.00070 -0.00120
Al7 0.00157 0.00284 -0.00251
Al8 0.00083 0.00009 0.00256
Al9 -0.00137 -0.00099 0.00108
Al10 0.00330 -0.01504 -0.05692
Cl1 -0.00027 -0.00033 -0.00184
Cl2 0.00035 0.00005 -0.00091
Cl3 -0.00057 -0.00052 0.00017
Cl4 -0.00068 -0.00063 0.00025
Cl5 -0.00071 0.00030 -0.00085
Cl6 -0.00008 0.00019 -0.00129
Cl7 -0.00389 0.00425 0.00089
Cl8 -0.00010 -0.00036 0.00075
Cl9 -0.00036 -0.00033 0.00017
Cl10 0.00018 -0.00043 -0.00013
Cl11 -0.00250 -0.01007 -0.00387
Cl12 0.00045 -0.00058 -0.00024
Cl13 -0.00029 0.00030 -0.00137
Cl14 0.00007 0.00034 -0.00130
Cl15 0.00136 -0.00159 0.00001
Cl16 -0.00001 -0.00031 0.00022
Cl17 0.00014 -0.00022 -0.00028
Cl18 0.00056 -0.00063 -0.00071
Cl19 -0.00018 -0.00137 0.00103
Cl20 -0.00292 0.01294 -0.02206
Cl21 -0.00091 0.00009 0.00165
Cl22 0.00040 0.00016 0.00011
Cl23 -0.00027 -0.00079 0.00027
Cl24 0.00027 0.00001 -0.00039
Cl25 0.00036 -0.00004 -0.00098
Cl26 -0.01312 0.00007 -0.01451
Cl27 -0.00041 -0.00014 -0.00058
Cl28 -0.00011 -0.00049 -0.00191
Cl29 0.00106 -0.00212 -0.00017
Cl30 0.00024 0.00035 0.00056
Cl31 0.00012 0.00001 0.00043
Cl32 0.00014 -0.00017 -0.00080
Cl33 -0.00669 -0.00252 -0.00424
Cl34 0.02062 -0.00496 -0.01284
Cl35 0.00081 0.00015 -0.00038
Cl36 0.00040 0.00040 -0.00087
Cl37 0.00046 -0.00031 -0.00140
Cl38 0.00009 -0.00013 0.00083
Cl39 0.00009 0.00412 -0.00414
Cl40 -0.00065 0.00037 -0.00094
Cl41 -0.00023 0.00060 0.00091
Cl42 -0.01084 0.01879 0.12834
Bi1 -0.00165 0.00054 0.00116
Bi2 0.00027 0.00146 0.00156
Bi3 0.00098 0.00303 0.00615
Bi4 -0.00283 -0.00116 0.00215

Bi1 moved by 0.01500 0.00001 0.00000; energy -100600.696467
Al1 0.00025 0.00120 0.00417
Al2 -0.00043 -0.00073 0.00055
Al3 0.00577 0.03581 -0.00694
Al4 0.00721 0.00209 -0.00037
Al5 -0.00013 0.00226 0.00070
Al6 0.00424 0.01024 0.03534
Al7 -0.00127 0.00598 -0.00323
Al8 -0.00435 0.00216 -0.00253
Al9 0.00672 0.00165 0.00313
Al10 0.00056 0.00029 -0.00264
Cl1 -0.00021 -0.00046 -0.00040
Cl2 -0.00049 -0.00036 -0.00032
Cl3 0.00015 0.00066 -0.00092
Cl4 0.00043 -0.00073 0.00203
Cl5 0.00001 -0.00064 -0.00019
Cl6 0.00023 -0.00008 0.00006
Cl7 -0.00048 -0.00065 0.00067
Cl8 0.00023 0.00134 -0.00655
Cl9 0.00847 -0.00329 0.00089
Cl10 -0.00730 -0.00441 -0.00146
Cl11 -0.00034 -0.00060 0.00059
Cl12 0.00168 -0.00046 0.00071
Cl13 -0.00003 -0.00012 -0.00050
Cl14 0.00592 0.00007 -0.00668
Cl15 0.00100 -0.00215 0.00024
Cl16 -0.00034 -0.00015 -0.00001
Cl17 -0.00145 0.00068 -0.00067
Cl18 -0.00306 -0.00415 -0.00324
Cl19 -0.00011 -0.00582 0.00433
Cl20 -0.00038 0.00058 -0.00002
Cl21 -0.00723 -0.00235 -0.00287
Cl22 0.01187 0.00149 0.00232
Cl23 0.00103 -0.00026 -0.00054
Cl24 -0.00105 0.00021 -0.00109
Cl25 -0.00071 0.00034 -0.00134
Cl26 -0.00029 -0.00073 0.00031
Cl27 0.00070 -0.00189 0.00002
Cl28 0.00236 -0.00002 -0.00020
Cl29 0.05269 -0.01154 -0.00114
Cl30 0.05477 -0.00220 -0.01030
Cl31 0.00061 -0.00048 -0.00108
Cl32 0.00029 -0.00048 0.00048
Cl33 0.00080 -0.00056 0.00043
Cl34 -0.00215 -0.00033 -0.00001
Cl35 0.00005 -0.00036 -0.00019
Cl36 0.00161 0.00028 0.00017
Cl37 0.00520 -0.00157 0.00113
Cl38 0.00018 -0.00170 0.00032
Cl39 -0.00187 -0.00087 -0.00009
Cl40 0.00049 -0.00006 -0.00059
Cl41 -0.00251 -0.00352 -0.00198
Cl42 -0.00216 0.00037 0.00124
Bi1 -0.13338 -0.01677 -0.00360
Bi2 -0.00213 0.00055 -0.00036
Bi3 -0.00039 0.00276 0.00049
Bi4 -0.00124 -0.00053 0.00174

Bi1 moved by -0.01500 -0.00001 0.00000; energy -100600.696470
Al1 -0.00004 0.00057 -0.00585
Al2 -0.00058 0.00186 -0.00090
Al3 -0.00730 -0.03457 0.01026
Al4 -0.00653 -0.00311 0.00086
Al5 0.00009 -0.00262 0.00011
Al6 -0.00504 -0.01195 -0.03511
Al7 -0.00078 -0.00433 0.00210
Al8 0.00364 -0.00202 0.00370
Al9 -0.00854 0.00066 -0.00267
Al10 0.00010 -0.00057 0.00142
Cl1 -0.00003 -0.00043 -0.00014
Cl2 0.00100 -0.00093 0.00123
Cl3 -0.00122 -0.00117 0.00105
Cl4 -0.00086 0.00008 -0.00082
Cl5 -0.00107 0.00112 -0.00073
Cl6 0.00054 -0.00015 0.00002
Cl7 0.00068 0.00059 0.00038
Cl8 -0.00006 -0.00123 0.00659
Cl9 -0.00903 0.00277 -0.00092
Cl10 0.00747 0.00334 0.00054
Cl11 0.00066 0.00075 -0.00052
Cl12 -0.00044 0.00022 -0.00114
Cl13 -0.00020 0.00025 -0.00056
Cl14 -0.00551 0.00031 0.00512
Cl15 0.00090 -0.00243 0.00054
Cl16 0.00025 -0.00027 0.00098
Cl17 0.00192 -0.00220 0.00053
Cl18 0.00403 0.00314 0.00210
Cl19 0.00051 0.00427 -0.00446
Cl20 -0.00048 0.00096 0.00073
Cl21 0.00766 0.00305 0.00299
Cl22 -0.01163 -0.00127 -0.00231
Cl23 -0.00110 -0.00135 0.00099
Cl24 0.00131 0.00015 0.00112
Cl25 0.00126 -0.00075 0.00081
Cl26 0.00057 0.00067 -0.00083
Cl27 -0.00078 0.00153 -0.00023
Cl28 -0.00105 0.00077 0.00133
Cl29 -0.04746 0.01151 0.00034
Cl30 -0.05875 0.00267 0.01038
Cl31 -0.00008 0.00014 0.00034
Cl32 0.00018 0.00014 -0.00019
Cl33 0.00016 0.00089 -0.00046
Cl34 0.00110 0.00046 0.00013
Cl35 0.00028 -0.00074 0.00006
Cl36 0.00048 0.00080 -0.00037
Cl37 -0.00467 0.00148 -0.00156
Cl38 0.00035 0.00134 -0.00105
Cl39 0.00168 0.00021 0.00036
Cl40 -0.00030 -0.00004 0.00041
Cl41 0.00281 0.00440 0.00189
Cl42 0.00112 0.00032 -0.00175
Bi1 0.13345 0.01611 0.00577
Bi2 0.00201 0.00201 0.00103
Bi3 0.00052 0.00188 -0.00213
Bi4 -0.00318 0.00071 -0.00150

Bi1 moved by 0.00364 0.01455 0.00000; energy -100600.696431
Al1 0.00087 -0.00078 -0.00028
Al2 -0.00124 0.00424 0.00132
Al3 0.03485 0.01400 -0.00312
Al4 0.00235 0.00155 -0.00091
Al5 0.00442 0.00509 0.00075
Al6 0.01098 -0.00173 0.01151
Al7 0.00074 0.00654 -0.00574
Al8 0.00116 -0.00981 -0.03249
Al9 0.00333 0.00301 0.00223
Al10 0.00090 0.00253 -0.00034
Cl1 -0.00014 -0.00068 0.00018
Cl2 -0.00021 -0.00067 -0.00153
Cl3 -0.00028 0.00009 -0.00008
Cl4 -0.00006 -0.00069 0.00230
Cl5 -0.00320 -0.00435 0.00398
Cl6 0.00023 -0.00092 -0.00060
Cl7 0.00000 -0.00268 0.00072
Cl8 -0.00091 0.00314 -0.00160
Cl9 -0.00861 0.04572 -0.01215
Cl10 -0.00313 -0.00144 -0.00096
Cl11 -0.00082 -0.00164 0.00078
Cl12 0.00108 -0.00020 0.00216
Cl13 -0.00060 -0.00132 -0.00012
Cl14 0.00169 0.01372 0.00367
Cl15 0.00129 -0.00112 0.00001
Cl16 -0.00031 0.00006 0.00033
Cl17 0.00178 -0.00268 -0.00008
Cl18 -0.00636 -0.00244 -0.00406
Cl19 -0.00276 -0.00374 0.00520
Cl20 -0.00021 0.00042 0.00144
Cl21 -0.00236 0.00057 -0.00065
Cl22 0.00177 0.01285 0.02078
Cl23 0.00035 0.00019 -0.00023
Cl24 -0.00037 0.00042 -0.00009
Cl25 -0.00025 0.00096 -0.00179
Cl26 0.00019 -0.00086 -0.00032
Cl27 -0.00340 -0.00142 0.00256
Cl28 0.00378 0.00244 0.00586
Cl29 0.00898 0.00546 -0.00151
Cl30 0.01122 0.00472 -0.00221
Cl31 -0.00075 0.00081 -0.00173
Cl32 -0.00010 -0.00110 0.00140
Cl33 0.00002 -0.00140 0.00086
Cl34 -0.00066 -0.00051 -0.00033
Cl35 0.00066 0.00059 -0.00013
Cl36 0.00103 0.00178 -0.00024
Cl37 0.00298 0.05330 0.00330
Cl38 -0.00326 -0.00586 0.00311
Cl39 0.00010 -0.00279 0.00043
Cl40 -0.00109 -0.00100 -0.00210
Cl41 -0.00305 -0.00064 -0.00021
Cl42 0.00037 -0.00028 -0.00050
Bi1 -0.04870 -0.13037 0.00682
Bi2 -0.00137 0.00093 -0.00291
Bi3 -0.00079 0.00009 -0.00476
Bi4 -0.00213 -0.00208 0.00209

Bi1 moved by -0.00364 -0.01455 0.00000; energy -100600.696435
Al1 -0.00068 0.00255 -0.00135
Al2 0.00020 -0.00307 -0.00168
Al3 -0.03593 -0.01312 0.00648
Al4 -0.00167 -0.00249 0.00141
Al5 -0.00449 -0.00545 0.00009
Al6 -0.01178 0.00022 -0.01084
Al7 -0.00277 -0.00490 0.00458
Al8 -0.00188 0.01001 0.03410
Al9 -0.00513 -0.00077 -0.00180
Al10 -0.00022 -0.00280 -0.00086
Cl1 -0.00010 -0.00021 -0.00073
Cl2 0.00072 -0.00060 0.00243
Cl3 -0.00079 -0.00059 0.00020
Cl4 -0.00037 0.00005 -0.00109
Cl5 0.00216 0.00485 -0.00493
Cl6 0.00056 0.00068 0.00068
Cl7 0.00021 0.00259 0.00034
Cl8 0.00109 -0.00301 0.00154
Cl9 0.00830 -0.04269 0.01106
Cl10 0.00328 0.00040 0.00005
Cl11 0.00113 0.00179 -0.00070
Cl12 0.00015 -0.00004 -0.00258
Cl13 0.00037 0.00146 -0.00095
Cl14 -0.00133 -0.01339 -0.00525
Cl15 0.00059 -0.00347 0.00078
Cl16 0.00022 -0.00047 0.00064
Cl17 -0.00129 0.00120 -0.00006
Cl18 0.00725 0.00148 0.00293
Cl19 0.00310 0.00226 -0.00533
Cl20 -0.00065 0.00111 -0.00075
Cl21 0.00277 0.00010 0.00075
Cl22 -0.00158 -0.01267 -0.02142
Cl23 -0.00040 -0.00180 0.00068
Cl24 0.00063 -0.00006 0.00012
Cl25 0.00080 -0.00133 0.00129
Cl26 0.00010 0.00075 -0.00019
Cl27 0.00338 0.00104 -0.00281
Cl28 -0.00254 -0.00174 -0.00480
Cl29 -0.00743 -0.00576 0.00105
Cl30 -0.01093 -0.00408 0.00263
Cl31 0.00127 -0.00116 0.00097
Cl32 0.00057 0.00076 -0.00112
Cl33 0.00093 0.00173 -0.00089
Cl34 -0.00040 0.00063 0.00045
Cl35 -0.00033 -0.00169 0.00000
Cl36 0.00104 -0.00070 0.00001
Cl37 -0.00252 -0.05729 -0.00264
Cl38 0.00377 0.00551 -0.00381
Cl39 -0.00031 0.00214 -0.00015
Cl40 0.00132 0.00089 0.00190
Cl41 0.00337 0.00145 0.00009
Cl42 -0.00142 0.00095 -0.00002
Bi1 0.04774 0.13030 -0.00537
Bi2 0.00124 0.00161 0.00359
Bi3 0.00094 0.00458 0.00316
Bi4 -0.00228 0.00226 -0.00190

Bi1 moved by 0.00010 0.00062 0.01499; energy -100600.696397
Al1 0.00168 -0.00196 0.01007
Al2 -0.00026 0.00252 -0.00517
Al3 -0.00911 -0.00175 -0.00258
Al4 0.00298 0.00018 -0.00164
Al5 -0.00194 -0.00436 0.00130
Al6 0.03505 -0.00063 0.00194
Al7 -0.00049 0.00131 0.00080
Al8 -0.00155 -0.03385 0.01579
Al9 -0.00227 0.00007 -0.00234
Al10 -0.00129 0.00020 0.00348
Cl1 -0.00042 0.00059 -0.00340
Cl2 0.00044 -0.00056 0.00074
Cl3 -0.00034 0.00032 -0.00129
Cl4 -0.00041 -0.00103 -0.00124
Cl5 0.00019 0.00209 -0.00104
Cl6 0.00115 0.00036 0.00087
Cl7 -0.00033 -0.00108 0.00278
Cl8 -0.00268 0.00280 -0.00371
Cl9 0.00252 -0.00932 0.00782
Cl10 0.00053 0.00008 0.00128
Cl11 0.00070 -0.00002 -0.00054
Cl12 0.00006 -0.00078 -0.00220
Cl13 -0.00026 -0.00043 -0.00284
Cl14 -0.00508 0.01840 0.04766
Cl15 -0.00077 -0.00248 -0.00070
Cl16 -0.00026 -0.00050 -0.00335
Cl17 0.00068 -0.00120 0.00058
Cl18 0.00113 0.00044 0.00222
Cl19 0.00056 0.00058 -0.00030
Cl20 -0.00065 0.00068 -0.00498
Cl21 -0.00069 0.00052 0.00102
Cl22 -0.01024 0.01830 0.05530
Cl23 0.00065 0.00172 -0.00219
Cl24 -0.00091 0.00032 -0.00310
Cl25 0.00058 -0.00061 0.00023
Cl26 -0.00020 -0.00069 0.00236
Cl27 0.00377 0.00589 -0.00175
Cl28 -0.00430 0.00216 -0.00511
Cl29 -0.00374 -0.00168 0.00606
Cl30 0.00381 0.00241 0.01252
Cl31 -0.00299 0.00108 -0.00696
Cl32 0.00004 0.00159 -0.00293
Cl33 0.00141 -0.00142 -0.00034
Cl34 -0.00113 -0.00034 -0.00107
Cl35 -0.00108 -0.00103 -0.00034
Cl36 -0.00127 0.00275 -0.00744
Cl37 -0.00048 -0.00454 0.00938
Cl38 0.00086 0.00078 0.00000
Cl39 -0.00029 -0.00055 0.00071
Cl40 0.00114 0.00080 0.00218
Cl41 -0.00562 -0.00248 0.00087
Cl42 0.00075 0.00054 -0.00090
Bi1 -0.00584 0.00249 -0.14363
Bi2 0.00036 -0.00200 0.00874
Bi3 0.00708 0.00203 0.01347
Bi4 -0.00124 0.00130 0.00290

Bi1 moved by -0.00010 -0.00062 -0.01499; energy -100600.696380
Al1 -0.00150 0.00375 -0.01170
Al2 -0.00076 -0.00137 0.00478
Al3 0.00749 0.00245 0.00607
Al4 -0.00231 -0.00116 0.00217
Al5 0.00187 0.00398 -0.00052
Al6 -0.03621 -0.00098 -0.00132
Al7 -0.00156 0.00029 -0.00187
Al8 0.00078 0.03343 -0.01433
Al9 0.00042 0.00220 0.00273
Al10 0.00198 -0.00050 -0.00464
Cl1 0.00017 -0.00147 0.00283
Cl2 0.00007 -0.00073 0.00020
Cl3 -0.00073 -0.00083 0.00141
Cl4 -0.00002 0.00038 0.00243
Cl5 -0.00124 -0.00158 0.00011
Cl6 -0.00036 -0.00058 -0.00077
Cl7 0.00054 0.00102 -0.00173
Cl8 0.00289 -0.00270 0.00368
Cl9 -0.00309 0.00916 -0.00786
Cl10 -0.00035 -0.00111 -0.00219
Cl11 -0.00039 0.00018 0.00060
Cl12 0.00117 0.00054 0.00174
Cl13 0.00003 0.00054 0.00178
Cl14 0.00499 -0.01760 -0.04545
Cl15 0.00263 -0.00211 0.00147
Cl16 0.00019 0.00007 0.00429
Cl17 -0.00021 -0.00029 -0.00072
Cl18 -0.00014 -0.00139 -0.00330
Cl19 -0.00017 -0.00207 0.00009
Cl20 -0.00022 0.00087 0.00567
Cl21 0.00114 0.00016 -0.00092
Cl22 0.00999 -0.01974 -0.05960
Cl23 -0.00071 -0.00336 0.00265
Cl24 0.00118 0.00004 0.00313
Cl25 -0.00003 0.00021 -0.00071
Cl26 0.00049 0.00059 -0.00288
Cl27 -0.00378 -0.00617 0.00152
Cl28 0.00552 -0.00137 0.00620
Cl29 0.00508 0.00136 -0.00642
Cl30 -0.00318 -0.00183 -0.01198
Cl31 0.00352 -0.00142 0.00621
Cl32 0.00043 -0.00193 0.00320
Cl33 -0.00046 0.00178 0.00030
Cl34 0.00007 0.00047 0.00117
Cl35 0.00139 -0.00008 0.00021
Cl36 0.00333 -0.00165 0.00718
Cl37 0.00102 0.00438 -0.00979
Cl38 -0.00033 -0.00111 -0.00075
Cl39 0.00010 -0.00010 -0.00043
Cl40 -0.00092 -0.00090 -0.00233
Cl41 0.00598 0.00333 -0.00101
Cl42 -0.00181 0.00014 0.00036
Bi1 0.00651 -0.00130 0.14482
Bi2 -0.00046 0.00458 -0.00802
Bi3 -0.00687 0.00261 -0.01503
Bi4 -0.00318 -0.00108 -0.00275

Bi2 moved by 0.01500 0.00001 0.00000; energy -100600.696500
Al1 0.00549 0.03604 -0.00939
Al2 0.00045 0.00092 0.00202
Al3 -0.00079 0.00051 0.00692
Al4 0.00051 -0.00012 -0.00075
Al5 -0.00408 -0.00387 0.00657
Al6 -0.00059 0.00388 -0.00145
Al7 0.00273 0.01076 0.03218
Al8 -0.00186 0.00183 0.00072
Al9 -0.00013 0.00096 0.00068
Al10 0.00653 0.00231 -0.00027
Cl1 -0.00113 -0.00039 -0.00030
Cl2 -0.00024 0.00002 0.00063
Cl3 0.05339 -0.01551 -0.00745
Cl4 0.04245 0.00139 -0.00661
Cl5 0.00213 -0.00073 -0.00064
Cl6 -0.00011 -0.00026 -0.00137
Cl7 -0.00006 -0.00017 0.00008
Cl8 -0.00029 -0.00482 0.00355
Cl9 0.00075 0.00049 -0.00081
Cl10 -0.00079 -0.00065 -0.00160
Cl11 -0.00669 -0.00236 -0.00313
Cl12 0.01074 -0.00222 -0.00498
Cl13 0.00554 0.00277 0.00468
Cl14 0.00050 -0.00002 -0.00096
Cl15 -0.00414 0.00278 0.00122
Cl16 -0.00519 -0.00378 -0.00323
Cl17 -0.00034 -0.00077 -0.00009
Cl18 0.00030 -0.00043 -0.00105
Cl19 0.00022 0.00054 -0.00626
Cl20 -0.00093 -0.00011 0.00047
Cl21 -0.00020 -0.00023 0.00042
Cl22 0.00103 -0.00046 0.00024
Cl23 0.01206 0.00348 -0.00213
Cl24 -0.00869 -0.00317 -0.00096
Cl25 0.00002 0.00007 -0.00090
Cl26 -0.00001 0.00008 -0.00090
Cl27 0.00123 0.00021 -0.00101
Cl28 0.00088 0.00043 0.00094
Cl29 0.00141 0.00077 -0.00118
Cl30 0.00087 -0.00017 0.00133
Cl31 0.00069 -0.00093 -0.00007
Cl32 0.00966 -0.01389 0.00272
Cl33 -0.00204 -0.00364 -0.00191
Cl34 -0.00188 -0.00001 0.00101
Cl35 -0.00104 -0.00076 -0.00005
Cl36 0.00207 0.00041 0.00013
Cl37 0.00046 -0.00040 -0.00022
Cl38 0.00028 -0.00030 -0.00154
Cl39 -0.00067 -0.00048 -0.00005
Cl40 0.00012 0.00033 -0.00139
Cl41 0.00049 -0.00024 0.00019
Cl42 -0.00200 -0.00007 -0.00057
Bi1 -0.00225 -0.00093 0.00103
Bi2 -0.12899 -0.00713 -0.00732
Bi3 -0.00016 -0.00037 -0.00025
Bi4 0.01231 -0.00161 0.00307

Bi2 moved by -0.01500 -0.00001 0.00000; energy -100600.696496
Al1 -0.00523 -0.03457 0.00784
Al2 -0.00144 0.00022 -0.00235
Al3 -0.00070 0.00036 -0.00346
Al4 0.00018 -0.00087 0.00129
Al5 0.00400 0.00335 -0.00560
Al6 -0.00025 -0.00550 0.00203
Al7 -0.00484 -0.00903 -0.03292
Al8 0.00110 -0.00182 0.00063
Al9 -0.00169 0.00132 -0.00027
Al10 -0.00583 -0.00255 -0.00090
Cl1 0.00088 -0.00053 -0.00026
Cl2 0.00075 -0.00129 0.00032
Cl3 -0.05889 0.01492 0.00856
Cl4 -0.03974 -0.00173 0.00824
Cl5 -0.00313 0.00124 -0.00030
Cl6 0.00085 0.00004 0.00144
Cl7 0.00025 0.00011 0.00096
Cl8 0.00046 0.00498 -0.00360
Cl9 -0.00138 -0.00073 0.00072
Cl10 0.00094 -0.00041 0.00067
Cl11 0.00700 0.00249 0.00318
Cl12 -0.00940 0.00184 0.00420
Cl13 -0.00573 -0.00255 -0.00577
Cl14 -0.00017 0.00047 -0.00050
Cl15 0.00602 -0.00729 -0.00042
Cl16 0.00511 0.00342 0.00421
Cl17 0.00079 -0.00073 -0.00004
Cl18 0.00068 -0.00054 -0.00007
Cl19 0.00018 -0.00202 0.00603
Cl20 0.00007 0.00163 0.00022
Cl21 0.00064 0.00092 -0.00031
Cl22 -0.00080 0.00057 -0.00052
Cl23 -0.01212 -0.00498 0.00256
Cl24 0.00893 0.00353 0.00100
Cl25 0.00053 -0.00045 0.00042
Cl26 0.00029 -0.00016 0.00037
Cl27 -0.00125 -0.00055 0.00077
Cl28 0.00039 0.00032 0.00019
Cl29 0.00004 -0.00114 0.00076
Cl30 -0.00052 0.00078 -0.00084
Cl31 -0.00016 0.00059 -0.00066
Cl32 -0.00906 0.01359 -0.00249
Cl33 0.00299 0.00394 0.00184
Cl34 0.00082 0.00012 -0.00092
Cl35 0.00136 -0.00033 -0.00008
Cl36 0.00001 0.00069 -0.00036
Cl37 0.00010 0.00007 -0.00020
Cl38 0.00025 -0.00006 0.00082
Cl39 0.00046 -0.00018 0.00033
Cl40 0.00008 -0.00041 0.00118
Cl41 -0.00019 0.00108 -0.00031
Cl42 0.00095 0.00074 0.00003
Bi1 0.00189 0.00074 0.00011
Bi2 0.12992 0.00958 0.00653
Bi3 0.00031 0.00502 -0.00136
Bi4 -0.01671 0.00176 -0.00292

Bi2 moved by 0.00364 0.01455 0.00000; energy -100600.696549
Al1 0.03272 0.00980 -0.00582
Al2 -0.00026 -0.00081 -0.00282
Al3 -0.00013 -0.00134 0.00283
Al4 0.00078 0.00142 0.00033
Al5 -0.00018 -0.01238 -0.02918
Al6 0.00149 0.00397 -0.00432
Al7 0.01058 0.00085 0.01040
Al8 0.00383 0.00545 0.00004
Al9 -0.00100 -0.00084 0.00097
Al10 0.00228 0.00229 -0.00153
Cl1 0.00020 -0.00233 0.00037
Cl2 0.00016 0.00062 -0.00026
Cl3 0.00819 0.00654 -0.00258
Cl4 0.01332 0.00476 -0.00014
Cl5 -0.00290 -0.00141 0.00225
Cl6 0.00217 0.00151 0.00476
Cl7 0.00001 -0.00014 0.00029
Cl8 -0.00278 -0.00195 0.00437
Cl9 0.00010 0.00071 -0.00041
Cl10 -0.00027 -0.00015 -0.00053
Cl11 -0.00231 -0.00002 -0.00069
Cl12 -0.00045 0.01276 0.01808
Cl13 0.00236 0.01406 0.00656
Cl14 -0.00033 -0.00123 -0.00005
Cl15 0.00397 -0.00598 0.00004
Cl16 -0.00604 -0.00120 -0.00318
Cl17 0.00046 0.00040 -0.00004
Cl18 0.00024 -0.00015 -0.00084
Cl19 -0.00086 0.00215 -0.00188
Cl20 -0.00027 -0.00221 0.00029
Cl21 -0.00059 -0.00112 0.00076
Cl22 0.00043 -0.00005 0.00248
Cl23 -0.00503 0.03821 -0.01597
Cl24 -0.00294 0.00015 -0.00038
Cl25 0.00031 0.00030 -0.00179
Cl26 0.00006 -0.00049 0.00055
Cl27 -0.00221 -0.00426 0.00357
Cl28 -0.00011 -0.00058 -0.00045
Cl29 0.00100 0.00031 -0.00047
Cl30 0.00036 -0.00001 0.00162
Cl31 -0.00302 -0.00479 0.00258
Cl32 -0.00930 0.04984 0.00249
Cl33 -0.00250 -0.00141 -0.00027
Cl34 0.00008 -0.00048 -0.00019
Cl35 0.00016 -0.00303 0.00017
Cl36 -0.00086 -0.00093 -0.00171
Cl37 -0.00030 -0.00131 0.00106
Cl38 -0.00095 0.00072 -0.00213
Cl39 0.00049 0.00038 0.00029
Cl40 -0.00010 0.00133 -0.00047
Cl41 -0.00027 -0.00100 0.00067
Cl42 -0.00057 -0.00018 -0.00050
Bi1 -0.00138 -0.00045 -0.00250
Bi2 -0.03888 -0.11790 0.00933
Bi3 -0.00055 0.01155 0.00145
Bi4 0.00158 0.00003 0.00248

Bi2 moved by -0.00364 -0.01455 0.00000; energy -100600.696510
Al1 -0.03292 -0.00800 0.00426
Al2 -0.00075 0.00194 0.00245
Al3 -0.00134 0.00221 0.00058
Al4 -0.00010 -0.00243 0.00019
Al5 0.00009 0.01185 0.02987
Al6 -0.00236 -0.00558 0.00494
Al7 -0.01264 0.00070 -0.01160
Al8 -0.00457 -0.00544 0.00129
Al9 -0.00082 0.00312 -0.00054
Al10 -0.00159 -0.00261 0.00035
Cl1 -0.00045 0.00146 -0.00093
Cl2 0.00035 -0.00192 0.00118
Cl3 -0.00919 -0.00709 0.00271
Cl4 -0.01350 -0.00545 0.00146
Cl5 0.00186 0.00193 -0.00317
Cl6 -0.00139 -0.00171 -0.00464
Cl7 0.00019 0.00007 0.00076
Cl8 0.00300 0.00205 -0.00443
Cl9 -0.00074 -0.00096 0.00033
Cl10 0.00042 -0.00091 -0.00039
Cl11 0.00265 0.00019 0.00077
Cl12 0.00170 -0.01303 -0.01814
Cl13 -0.00260 -0.01383 -0.00758
Cl14 0.00066 0.00168 -0.00140
Cl15 -0.00213 0.00139 0.00075
Cl16 0.00605 0.00078 0.00417
Cl17 -0.00001 -0.00189 -0.00010
Cl18 0.00074 -0.00082 -0.00028
Cl19 0.00124 -0.00366 0.00173
Cl20 -0.00060 0.00377 0.00040
Cl21 0.00103 0.00182 -0.00065
Cl22 -0.00019 0.00016 -0.00278
Cl23 0.00464 -0.04267 0.01767
Cl24 0.00320 0.00019 0.00040
Cl25 0.00023 -0.00069 0.00130
Cl26 0.00023 0.00040 -0.00107
Cl27 0.00219 0.00391 -0.00380
Cl28 0.00137 0.00133 0.00157
Cl29 0.00044 -0.00069 0.00006
Cl30 -0.00002 0.00063 -0.00112
Cl31 0.00356 0.00445 -0.00334
Cl32 0.00892 -0.04735 -0.00320
Cl33 0.00344 0.00178 0.00023
Cl34 -0.00112 0.00061 0.00030
Cl35 0.00016 0.00192 -0.00029
Cl36 0.00290 0.00203 0.00150
Cl37 0.00086 0.00099 -0.00148
Cl38 0.00147 -0.00108 0.00143
Cl39 -0.00069 -0.00104 -0.00002
Cl40 0.00031 -0.00142 0.00028
Cl41 0.00059 0.00186 -0.00080
Cl42 -0.00047 0.00085 -0.00003
Bi1 0.00103 0.00028 0.00364
Bi2 0.03995 0.12064 -0.00940
Bi3 0.00077 -0.00694 -0.00307
Bi4 -0.00604 0.00021 -0.00230

Bi2 moved by 0.00010 0.00062 0.01499; energy -100600.696472
Al1 -0.01085 -0.00286 -0.00644
Al2 0.00402 -0.00051 0.00941
Al3 0.00048 -0.00210 0.01201
Al4 -0.00111 -0.00031 0.00448
Al5 0.00182 -0.03130 0.01779
Al6 -0.00014 -0.00086 0.00220
Al7 0.03342 0.00189 0.00416
Al8 -0.00280 -0.00549 0.00229
Al9 0.00109 0.00201 0.00319
Al10 0.00358 0.00095 -0.00268
Cl1 -0.00009 -0.00262 0.00330
Cl2 0.00002 -0.00094 0.00057
Cl3 -0.01423 -0.00058 0.01012
Cl4 0.00293 0.00177 0.01204
Cl5 0.00323 0.00703 -0.00259
Cl6 -0.00371 0.00217 -0.00398
Cl7 -0.00024 -0.00004 -0.00291
Cl8 0.00083 0.00144 -0.00074
Cl9 0.00065 0.00214 -0.00209
Cl10 -0.00119 -0.00098 -0.00363
Cl11 -0.00125 -0.00012 0.00086
Cl12 -0.01204 0.01799 0.05053
Cl13 0.00701 0.01669 0.03624
Cl14 0.00068 -0.00006 -0.00330
Cl15 0.00370 -0.00580 0.00173
Cl16 0.00113 0.00052 0.00534
Cl17 -0.00228 -0.00071 -0.00122
Cl18 0.00060 -0.00068 -0.00335
Cl19 -0.00240 0.00184 -0.00446
Cl20 -0.00077 -0.00008 0.00337
Cl21 0.00078 0.00040 -0.00055
Cl22 -0.00053 -0.00068 -0.00237
Cl23 0.00302 -0.01340 0.01112
Cl24 0.00096 0.00099 0.00249
Cl25 0.00005 -0.00037 0.00011
Cl26 -0.00012 0.00067 -0.00345
Cl27 0.00059 0.00210 -0.00097
Cl28 0.00180 0.00156 0.00184
Cl29 0.00098 0.00052 -0.00144
Cl30 -0.00014 -0.00024 -0.00163
Cl31 0.00134 0.00107 -0.00014
Cl32 0.00155 -0.00397 0.00927
Cl33 -0.00552 -0.00295 0.00061
Cl34 0.00056 0.00017 -0.00032
Cl35 -0.00018 -0.00025 0.00030
Cl36 0.00198 0.00182 0.00192
Cl37 0.00093 0.00186 -0.00357
Cl38 -0.00279 0.00095 -0.00703
Cl39 -0.00099 -0.00010 -0.00093
Cl40 -0.00232 0.00215 -0.00698
Cl41 0.00107 -0.00077 -0.00038
Cl42 -0.00120 -0.00019 -0.00146
Bi1 -0.00093 -0.00329 0.00894
Bi2 -0.00807 0.00695 -0.13375
Bi3 0.00044 0.00625 -0.00931
Bi4 -0.00536 -0.00165 -0.00455

Bi2 moved by -0.00010 -0.00062 -0.01499; energy -100600.696461
Al1 0.01114 0.00477 0.00476
Al2 -0.00507 0.00167 -0.00980
Al3 -0.00195 0.00296 -0.00861
Al4 0.00178 -0.00066 -0.00399
Al5 -0.00194 0.03138 -0.01708
Al6 -0.00070 -0.00072 -0.00165
Al7 -0.03517 -0.00026 -0.00536
Al8 0.00206 0.00555 -0.00091
Al9 -0.00292 0.00026 -0.00274
Al10 -0.00290 -0.00125 0.00147
Cl1 -0.00016 0.00175 -0.00385
Cl2 0.00050 -0.00034 0.00033
Cl3 0.01320 0.00001 -0.01015
Cl4 -0.00340 -0.00239 -0.01081
Cl5 -0.00430 -0.00662 0.00166
Cl6 0.00452 -0.00244 0.00408
Cl7 0.00045 -0.00004 0.00397
Cl8 -0.00066 -0.00133 0.00074
Cl9 -0.00129 -0.00237 0.00200
Cl10 0.00134 -0.00007 0.00272
Cl11 0.00157 0.00029 -0.00077
Cl12 0.01358 -0.01672 -0.04729
Cl13 -0.00782 -0.01697 -0.04044
Cl14 -0.00035 0.00053 0.00184
Cl15 -0.00185 0.00124 -0.00098
Cl16 -0.00121 -0.00094 -0.00443
Cl17 0.00276 -0.00078 0.00109
Cl18 0.00035 -0.00027 0.00224
Cl19 0.00275 -0.00333 0.00429
Cl20 -0.00009 0.00161 -0.00268
Cl21 -0.00034 0.00029 0.00067
Cl22 0.00077 0.00079 0.00211
Cl23 -0.00318 0.01152 -0.01068
Cl24 -0.00072 -0.00066 -0.00248
Cl25 0.00050 -0.00001 -0.00063
Cl26 0.00040 -0.00077 0.00295
Cl27 -0.00062 -0.00246 0.00072
Cl28 -0.00056 -0.00083 -0.00074
Cl29 0.00046 -0.00089 0.00103
Cl30 0.00049 0.00085 0.00214
Cl31 -0.00082 -0.00144 -0.00059
Cl32 -0.00107 0.00356 -0.00906
Cl33 0.00643 0.00329 -0.00063
Cl34 -0.00159 -0.00004 0.00044
Cl35 0.00050 -0.00085 -0.00044
Cl36 0.00008 -0.00074 -0.00218
Cl37 -0.00037 -0.00219 0.00317
Cl38 0.00331 -0.00131 0.00633
Cl39 0.00079 -0.00055 0.00121
Cl40 0.00255 -0.00226 0.00683
Cl41 -0.00076 0.00160 0.00026
Cl42 0.00017 0.00086 0.00094
Bi1 0.00056 0.00308 -0.00784
Bi2 0.00808 -0.00558 0.13426
Bi3 -0.00026 -0.00161 0.00776
Bi4 0.00096 0.00185 0.00480

Bi3 moved by 0.01500 0.00001 0.00000; energy -100600.696473
Al1 0.00717 -0.00001 0.00064
Al2 0.00036 0.00114 -0.00147
Al3 -0.00210 0.00006 0.00181
Al4 0.00117 0.00011 0.00232
Al5 0.00679 0.00208 0.00107
Al6 0.00100 -0.00095 0.00047
Al7 -0.00232 0.00292 -0.00045
Al8 0.00458 0.00804 0.03681
Al9 -0.00142 0.00336 -0.00436
Al10 -0.00422 -0.00222 0.00506
Cl1 0.00757 -0.01278 0.00219
Cl2 0.00073 -0.00780 0.00684
Cl3 -0.00189 -0.00040 0.00005
Cl4 0.00075 -0.00050 0.00063
Cl5 -0.00333 -0.00418 -0.00292
Cl6 -0.00119 -0.00018 0.00100
Cl7 -0.00010 0.00002 -0.00003
Cl8 -0.00078 0.00047 -0.00040
Cl9 0.00033 0.00075 -0.00027
Cl10 0.00065 -0.00076 0.00019
Cl11 0.00138 0.00026 -0.00076
Cl12 0.00075 -0.00014 -0.00009
Cl13 -0.00067 -0.00091 -0.00029
Cl14 0.00019 0.00318 -0.00804
Cl15 0.01000 -0.00148 0.00001
Cl16 -0.00469 -0.00091 -0.00080
Cl17 -0.00057 -0.00113 0.00051
Cl18 0.00164 -0.00061 0.00011
Cl19 0.00046 -0.00082 -0.00036
Cl20 0.00475 0.00266 0.00429
Cl21 -0.00031 0.00029 0.00007
Cl22 -0.00082 -0.00061 -0.00224
Cl23 -0.00201 0.00178 -0.00040
Cl24 -0.00322 -0.00054 -0.00238
Cl25 0.00020 -0.00268 0.00185
Cl26 -0.00003 -0.00024 -0.00048
Cl27 -0.00719 -0.00200 -0.00355
Cl28 0.01047 -0.00052 -0.00317
Cl29 0.00169 0.00044 -0.00038
Cl30 -0.00042 0.00022 -0.00029
Cl31 -0.00021 0.00046 -0.00049
Cl32 -0.00107 -0.00089 0.00032
Cl33 0.00302 -0.00099 -0.00026
Cl34 -0.00062 -0.00036 -0.00139
Cl35 0.05162 -0.02124 -0.00454
Cl36 0.05345 0.00706 -0.01244
Cl37 0.00042 -0.00001 -0.00123
Cl38 0.00053 -0.00069 -0.00019
Cl39 -0.00013 -0.00136 0.00122
Cl40 -0.00156 -0.00040 -0.00039
Cl41 -0.00056 0.00022 -0.00023
Cl42 -0.00033 0.00041 -0.00114
Bi1 -0.00063 -0.00088 0.00756
Bi2 -0.00027 0.00065 0.00072
Bi3 -0.13287 -0.00720 -0.01168
Bi4 0.00383 0.03978 -0.00866

Bi3 moved by -0.01500 -0.00001 0.00000; energy -100600.696470
Al1 -0.00697 0.00184 -0.00227
Al2 -0.00140 0.00001 0.00107
Al3 0.00062 0.00080 0.00159
Al4 -0.00053 -0.00110 -0.00184
Al5 -0.00688 -0.00248 -0.00028
Al6 -0.00187 -0.00065 0.00015
Al7 0.00030 -0.00130 -0.00068
Al8 -0.00527 -0.00812 -0.03584
Al9 -0.00042 -0.00108 0.00477
Al10 0.00490 0.00209 -0.00641
Cl1 -0.00795 0.01197 -0.00275
Cl2 -0.00021 0.00646 -0.00587
Cl3 0.00082 -0.00012 0.00008
Cl4 -0.00119 -0.00014 0.00058
Cl5 0.00229 0.00472 0.00201
Cl6 0.00197 -0.00004 -0.00089
Cl7 0.00031 -0.00009 0.00109
Cl8 0.00096 -0.00037 0.00036
Cl9 -0.00098 -0.00099 0.00018
Cl10 -0.00050 -0.00030 -0.00110
Cl11 -0.00109 -0.00013 0.00085
Cl12 0.00047 -0.00010 -0.00036
Cl13 0.00044 0.00106 -0.00078
Cl14 0.00013 -0.00276 0.00667
Cl15 -0.00805 -0.00317 0.00077
Cl16 0.00467 0.00047 0.00176
Cl17 0.00104 -0.00036 -0.00065
Cl18 -0.00066 -0.00035 -0.00123
Cl19 -0.00008 -0.00066 0.00021
Cl20 -0.00565 -0.00123 -0.00370
Cl21 0.00077 0.00041 0.00004
Cl22 0.00105 0.00072 0.00197
Cl23 0.00195 -0.00344 0.00083
Cl24 0.00348 0.00088 0.00239
Cl25 0.00036 0.00228 -0.00235
Cl26 0.00032 0.00014 -0.00002
Cl27 0.00715 0.00166 0.00333
Cl28 -0.00928 0.00140 0.00465
Cl29 -0.00025 -0.00081 -0.00004
Cl30 0.00077 0.00040 0.00079
Cl31 0.00075 -0.00082 -0.00028
Cl32 0.00154 0.00058 -0.00004
Cl33 -0.00211 0.00132 0.00023
Cl34 -0.00039 0.00047 0.00152
Cl35 -0.04728 0.02009 0.00373
Cl36 -0.05539 -0.00667 0.01188
Cl37 0.00012 -0.00031 0.00081
Cl38 -0.00002 0.00033 -0.00053
Cl39 -0.00007 0.00070 -0.00093
Cl40 0.00177 0.00031 0.00023
Cl41 0.00087 0.00063 0.00010
Cl42 -0.00068 0.00024 0.00065
Bi1 0.00029 0.00068 -0.00647
Bi2 0.00020 0.00188 -0.00002
Bi3 0.13318 0.01228 0.01126
Bi4 -0.00835 -0.03923 0.00877

Bi3 moved by 0.00364 0.01455 0.00000; energy -100600.696539
Al1 0.00105 0.00222 0.00281
Al2 -0.00012 0.00225 0.00001
Al3 -0.00138 0.00086 0.00007
Al4 0.00092 -0.00213 -0.00219
Al5 0.00219 0.00254 -0.00056
Al6 -0.00047 -0.00251 0.00135
Al7 0.00329 0.00584 -0.00044
Al8 0.01211 -0.00103 0.01449
Al9 0.00009 0.00512 -0.00341
Al10 0.00008 -0.01571 -0.03079
Cl1 -0.00768 0.05232 0.00091
Cl2 -0.00003 -0.00521 0.00352
Cl3 -0.00017 -0.00290 0.00019
Cl4 -0.00167 -0.00258 -0.00195
Cl5 -0.00362 -0.00166 -0.00087
Cl6 0.00092 -0.00070 -0.00003
Cl7 0.00000 -0.00037 0.00123
Cl8 -0.00002 0.00026 -0.00137
Cl9 0.00003 0.00038 -0.00007
Cl10 0.00015 -0.00085 0.00070
Cl11 -0.00208 -0.00391 0.00403
Cl12 -0.00019 -0.00112 -0.00159
Cl13 0.00015 -0.00327 -0.00041
Cl14 -0.00068 0.00446 -0.00228
Cl15 -0.01151 0.03023 -0.00842
Cl16 -0.00865 0.00068 -0.00321
Cl17 -0.00036 -0.00208 0.00049
Cl18 0.00066 -0.00058 0.00092
Cl19 -0.00012 -0.00169 -0.00013
Cl20 0.00127 0.01658 0.00757
Cl21 0.00033 0.00158 0.00004
Cl22 -0.00008 0.00022 -0.00064
Cl23 0.00216 -0.00324 -0.00032
Cl24 -0.00298 -0.00033 -0.00204
Cl25 -0.00023 -0.00224 0.00344
Cl26 0.00005 -0.00005 -0.00060
Cl27 -0.00285 -0.00014 -0.00125
Cl28 0.00018 0.01366 0.01903
Cl29 0.00104 0.00035 -0.00013
Cl30 -0.00010 0.00054 0.00018
Cl31 0.00029 0.00132 -0.00157
Cl32 0.00052 -0.00206 0.00076
Cl33 -0.00184 -0.00099 0.00257
Cl34 0.00137 0.00215 0.00468
Cl35 0.00807 0.00163 -0.00073
Cl36 0.02228 0.00776 -0.00270
Cl37 -0.00119 0.00085 -0.00245
Cl38 -0.00013 -0.00144 0.00084
Cl39 -0.00044 -0.00156 0.00096
Cl40 -0.00004 -0.00053 -0.00027
Cl41 0.00069 0.00129 0.00006
Cl42 -0.00110 0.00203 -0.00122
Bi1 0.00014 -0.00265 0.00208
Bi2 -0.00276 0.01106 0.00387
Bi3 -0.04183 -0.11964 -0.00035
Bi4 0.03429 0.01503 -0.00477

Bi3 moved by -0.00364 -0.01455 0.00000; energy -100600.696470
Al1 -0.00085 -0.00044 -0.00442
Al2 -0.00092 -0.00108 -0.00038
Al3 -0.00010 -0.00001 0.00334
Al4 -0.00025 0.00116 0.00270
Al5 -0.00226 -0.00285 0.00137
Al6 -0.00039 0.00091 -0.00076
Al7 -0.00532 -0.00422 -0.00064
Al8 -0.01280 0.00109 -0.01308
Al9 -0.00190 -0.00282 0.00381
Al10 0.00063 0.01557 0.02970
Cl1 0.00825 -0.05642 -0.00028
Cl2 0.00054 0.00394 -0.00259
Cl3 -0.00089 0.00238 -0.00007
Cl4 0.00125 0.00193 0.00311
Cl5 0.00258 0.00213 -0.00007
Cl6 -0.00013 0.00047 0.00013
Cl7 0.00021 0.00030 -0.00017
Cl8 0.00020 -0.00014 0.00132
Cl9 -0.00066 -0.00061 -0.00002
Cl10 0.00000 -0.00020 -0.00162
Cl11 0.00238 0.00405 -0.00395
Cl12 0.00142 0.00088 0.00114
Cl13 -0.00038 0.00338 -0.00066
Cl14 0.00102 -0.00398 0.00082
Cl15 0.01330 -0.03223 0.00852
Cl16 0.00850 -0.00108 0.00414
Cl17 0.00083 0.00059 -0.00062
Cl18 0.00031 -0.00038 -0.00202
Cl19 0.00050 0.00021 -0.00004
Cl20 -0.00213 -0.01511 -0.00699
Cl21 0.00013 -0.00089 0.00007
Cl22 0.00031 -0.00011 0.00036
Cl23 -0.00220 0.00162 0.00075
Cl24 0.00322 0.00069 0.00206
Cl25 0.00077 0.00186 -0.00391
Cl26 0.00024 -0.00005 0.00009
Cl27 0.00279 -0.00023 0.00101
Cl28 0.00104 -0.01288 -0.01829
Cl29 0.00041 -0.00071 -0.00028
Cl30 0.00045 0.00008 0.00032
Cl31 0.00025 -0.00165 0.00082
Cl32 -0.00005 0.00169 -0.00047
Cl33 0.00278 0.00131 -0.00263
Cl34 -0.00242 -0.00204 -0.00459
Cl35 -0.00775 -0.00266 0.00059
Cl36 -0.02069 -0.00659 0.00234
Cl37 0.00174 -0.00117 0.00201
Cl38 0.00064 0.00108 -0.00156
Cl39 0.00023 0.00089 -0.00068
Cl40 0.00025 0.00043 0.00011
Cl41 -0.00038 -0.00045 -0.00019
Cl42 0.00007 -0.00137 0.00070
Bi1 -0.00050 0.00243 -0.00094
Bi2 0.00260 -0.00844 -0.00316
Bi3 0.04139 0.12458 -0.00117
Bi4 -0.03826 -0.01482 0.00491

Bi3 moved by 0.00010 0.00062 0.01499; energy -100600.696344
Al1 -0.00161 -0.00048 -0.00391
Al2 -0.00185 0.00080 0.00457
Al3 -0.00127 -0.00135 0.00689
Al4 0.00528 -0.00126 0.00950
Al5 0.00236 0.00066 -0.00146
Al6 0.00160 -0.00007 0.00225
Al7 -0.00310 -0.00473 0.00085
Al8 0.03547 0.00104 0.00382
Al9 -0.00057 0.00207 0.00194
Al10 0.00336 -0.03336 0.01791
Cl1 0.00208 -0.00906 0.01197
Cl2 0.00025 -0.00031 0.00060
Cl3 -0.00072 -0.00033 0.00071
Cl4 0.00083 0.00123 0.00281
Cl5 -0.00614 -0.00221 0.00014
Cl6 0.00165 -0.00008 -0.00045
Cl7 -0.00015 0.00076 -0.00266
Cl8 0.00026 -0.00001 -0.00056
Cl9 0.00069 0.00178 -0.00117
Cl10 -0.00030 -0.00096 -0.00231
Cl11 0.00068 0.00230 -0.00052
Cl12 0.00199 0.00107 0.00125
Cl13 -0.00034 -0.00095 0.00213
Cl14 -0.00287 0.00398 -0.00643
Cl15 0.00384 -0.00754 0.00798
Cl16 0.00208 0.00042 0.00342
Cl17 0.00063 -0.00082 -0.00067
Cl18 0.00044 -0.00058 -0.00194
Cl19 0.00045 -0.00075 -0.00178
Cl20 0.00529 0.02144 0.05406
Cl21 -0.00234 0.00008 -0.00078
Cl22 -0.00008 -0.00136 -0.00426
Cl23 0.00137 -0.00276 0.00162
Cl24 -0.00060 0.00050 0.00330
Cl25 0.00035 0.00090 0.00043
Cl26 -0.00028 0.00002 -0.00371
Cl27 -0.00114 -0.00031 0.00090
Cl28 -0.01161 0.01974 0.05152
Cl29 0.00108 0.00078 -0.00132
Cl30 -0.00110 -0.00040 -0.00246
Cl31 0.00005 -0.00052 0.00031
Cl32 0.00017 -0.00186 0.00324
Cl33 0.00409 0.00687 -0.00203
Cl34 -0.00500 0.00225 -0.00377
Cl35 -0.01055 0.00063 0.00795
Cl36 0.00229 0.00263 0.01123
Cl37 -0.00325 0.00182 -0.00782
Cl38 0.00072 0.00080 -0.00312
Cl39 0.00081 -0.00155 -0.00028
Cl40 -0.00046 -0.00045 -0.00145
Cl41 -0.00067 0.00056 -0.00105
Cl42 -0.00338 0.00221 -0.00731
Bi1 0.00114 -0.00460 0.01503
Bi2 0.00039 0.00389 -0.00817
Bi3 -0.01263 0.00103 -0.14941
Bi4 -0.00964 -0.00362 -0.00754

Bi3 moved by -0.00010 -0.00062 -0.01499; energy -100600.696368
Al1 0.00179 0.00227 0.00222
Al2 0.00083 0.00034 -0.00492
Al3 -0.00020 0.00222 -0.00345
Al4 -0.00458 0.00026 -0.00896
Al5 -0.00243 -0.00101 0.00229
Al6 -0.00245 -0.00151 -0.00169
Al7 0.00106 0.00629 -0.00200
Al8 -0.03653 -0.00106 -0.00238
Al9 -0.00126 0.00019 -0.00146
Al10 -0.00262 0.03265 -0.01893
Cl1 -0.00232 0.00818 -0.01252
Cl2 0.00027 -0.00094 0.00028
Cl3 -0.00034 -0.00018 -0.00058
Cl4 -0.00126 -0.00187 -0.00159
Cl5 0.00514 0.00271 -0.00110
Cl6 -0.00088 -0.00014 0.00053
Cl7 0.00035 -0.00082 0.00370
Cl8 -0.00008 0.00011 0.00053
Cl9 -0.00133 -0.00202 0.00108
Cl10 0.00044 -0.00010 0.00138
Cl11 -0.00038 -0.00214 0.00060
Cl12 -0.00074 -0.00130 -0.00166
Cl13 0.00010 0.00109 -0.00319
Cl14 0.00326 -0.00354 0.00497
Cl15 -0.00188 0.00302 -0.00717
Cl16 -0.00212 -0.00083 -0.00243
Cl17 -0.00016 -0.00067 0.00052
Cl18 0.00053 -0.00038 0.00081
Cl19 -0.00007 -0.00075 0.00162
Cl20 -0.00568 -0.01925 -0.04942
Cl21 0.00276 0.00061 0.00089
Cl22 0.00034 0.00146 0.00397
Cl23 -0.00140 0.00112 -0.00115
Cl24 0.00086 -0.00014 -0.00325
Cl25 0.00020 -0.00129 -0.00095
Cl26 0.00055 -0.00011 0.00319
Cl27 0.00110 -0.00005 -0.00114
Cl28 0.01260 -0.02058 -0.05415
Cl29 0.00037 -0.00116 0.00091
Cl30 0.00145 0.00102 0.00295
Cl31 0.00049 0.00017 -0.00103
Cl32 0.00030 0.00149 -0.00296
Cl33 -0.00312 -0.00644 0.00198
Cl34 0.00392 -0.00208 0.00386
Cl35 0.01074 -0.00169 -0.00795
Cl36 -0.00002 -0.00154 -0.01150
Cl37 0.00381 -0.00213 0.00739
Cl38 -0.00021 -0.00115 0.00239
Cl39 -0.00101 0.00091 0.00055
Cl40 0.00067 0.00035 0.00127
Cl41 0.00098 0.00029 0.00093
Cl42 0.00233 -0.00154 0.00677
Bi1 -0.00150 0.00442 -0.01389
Bi2 -0.00049 -0.00133 0.00880
Bi3 0.01274 0.00492 0.14727
Bi4 0.00507 0.00369 0.00778

Bi4 moved by 0.01500 0.00001 0.00000; energy -100600.696494
Al1 0.00434 0.00792 0.03520
Al2 -0.00102 0.00196 0.00011
Al3 -0.00067 0.00120 0.00330
Al4 -0.00091 -0.00120 0.00018
Al5 -0.00013 -0.00111 0.00058
Al6 -0.00026 -0.00060 0.00465
Al7 -0.00060 0.00125 -0.00341
Al8 0.00387 -0.00083 0.00094
Al9 -0.00457 0.00262 0.00077
Al10 -0.00037 0.00146 -0.00460
Cl1 0.00198 -0.00782 0.00466
Cl2 0.00458 -0.00070 0.00003
Cl3 -0.00544 -0.00530 -0.00175
Cl4 -0.00316 0.00043 0.00291
Cl5 -0.00155 0.00029 -0.00051
Cl6 0.00084 0.00005 -0.00014
Cl7 0.00027 -0.00033 0.00073
Cl8 0.00027 -0.00004 -0.00073
Cl9 -0.00075 -0.00022 -0.00021
Cl10 0.00070 -0.00085 -0.00045
Cl11 0.00046 -0.00057 0.00097
Cl12 -0.00080 -0.00019 0.00016
Cl13 -0.00099 0.00016 -0.00032
Cl14 -0.00087 0.00053 -0.00118
Cl15 0.04119 -0.01663 0.00604
Cl16 0.05445 -0.01173 -0.00893
Cl17 0.00113 -0.00177 -0.00013
Cl18 0.00157 -0.00114 -0.00153
Cl19 0.00020 -0.00118 -0.00004
Cl20 -0.00025 -0.00018 0.00243
Cl21 0.00104 0.00096 -0.00049
Cl22 -0.00069 0.00000 -0.00091
Cl23 -0.00952 -0.00295 -0.00253
Cl24 0.01004 -0.00071 -0.00086
Cl25 0.00607 -0.00186 -0.00456
Cl26 0.00031 0.00003 -0.00049
Cl27 -0.00066 0.00077 -0.00063
Cl28 -0.00178 -0.00048 -0.00156
Cl29 0.00067 -0.00030 -0.00026
Cl30 -0.00003 0.00029 -0.00035
Cl31 0.00013 0.00108 -0.00609
Cl32 0.00015 -0.00073 0.00051
Cl33 0.00002 0.00018 0.00062
Cl34 0.00051 0.00002 0.00069
Cl35 0.00897 0.00167 -0.00028
Cl36 -0.00353 0.00086 -0.00062
Cl37 -0.00021 0.00015 -0.00075
Cl38 0.00019 -0.00026 -0.00068
Cl39 0.00051 -0.00054 -0.00017
Cl40 0.00007 0.00000 -0.00010
Cl41 0.00053 0.00115 -0.00079
Cl42 0.00004 0.00014 0.00035
Bi1 0.00079 -0.00025 0.00152
Bi2 0.01445 0.00161 -0.00292
Bi3 0.00621 0.03803 -0.00965
Bi4 -0.12782 -0.00430 -0.00873

Bi4 moved by -0.01500 -0.00001 0.00000; energy -100600.696561
Al1 -0.00421 -0.00608 -0.03650
Al2 -0.00004 -0.00082 -0.00046
Al3 -0.00078 -0.00034 0.00014
Al4 0.00159 0.00021 0.00036
Al5 0.00004 0.00078 0.00020
Al6 -0.00061 -0.00098 -0.00403
Al7 -0.00143 0.00036 0.00233
Al8 -0.00462 0.00081 0.00040
Al9 0.00275 -0.00045 -0.00012
Al10 0.00106 -0.00175 0.00344
Cl1 -0.00225 0.00699 -0.00524
Cl2 -0.00407 -0.00075 0.00090
Cl3 0.00436 0.00476 0.00183
Cl4 0.00273 -0.00110 -0.00175
Cl5 0.00050 0.00021 -0.00044
Cl6 -0.00003 -0.00028 0.00023
Cl7 -0.00006 0.00026 0.00032
Cl8 -0.00008 0.00015 0.00069
Cl9 0.00010 -0.00002 0.00012
Cl10 -0.00057 -0.00019 -0.00050
Cl11 -0.00016 0.00073 -0.00092
Cl12 0.00203 -0.00005 -0.00061
Cl13 0.00076 -0.00006 -0.00074
Cl14 0.00120 -0.00006 -0.00025
Cl15 -0.04305 0.01207 -0.00517
Cl16 -0.05053 0.01066 0.01048
Cl17 -0.00062 0.00029 -0.00002
Cl18 -0.00064 0.00018 0.00039
Cl19 0.00018 -0.00030 -0.00013
Cl20 -0.00062 0.00173 -0.00175
Cl21 -0.00059 -0.00028 0.00060
Cl22 0.00093 0.00011 0.00063
Cl23 0.00947 0.00132 0.00297
Cl24 -0.00975 0.00102 0.00060
Cl25 -0.00559 0.00157 0.00422
Cl26 -0.00003 -0.00012 -0.00003
Cl27 0.00063 -0.00111 0.00041
Cl28 0.00303 0.00124 0.00270
Cl29 0.00077 -0.00008 -0.00016
Cl30 0.00038 0.00032 0.00085
Cl31 0.00042 -0.00142 0.00530
Cl32 0.00032 0.00037 -0.00022
Cl33 0.00093 0.00016 -0.00066
Cl34 -0.00157 0.00010 -0.00059
Cl35 -0.00871 -0.00247 0.00015
Cl36 0.00557 0.00024 0.00039
Cl37 0.00077 -0.00047 0.00034
Cl38 0.00032 -0.00009 -0.00005
Cl39 -0.00069 -0.00009 0.00041
Cl40 0.00016 -0.00009 -0.00007
Cl41 -0.00022 -0.00030 0.00065
Cl42 -0.00109 0.00053 -0.00089
Bi1 -0.00115 0.00007 -0.00042
Bi2 -0.01457 0.00100 0.00363
Bi3 -0.00598 -0.03372 0.00812
Bi4 0.12329 0.00526 0.00791

Bi4 moved by 0.00364 0.01455 0.00000; energy -100600.696492
Al1 0.00447 -0.00263 0.00482
Al2 0.00415 0.00452 -0.00071
Al3 -0.00085 -0.00106 -0.00141
Al4 -0.00006 0.00001 -0.00189
Al5 -0.00011 0.00338 0.00238
Al6 0.00004 -0.00161 -0.00045
Al7 -0.00031 0.00271 0.00090
Al8 0.00087 0.00234 0.00467
Al9 -0.00019 -0.01385 -0.02952
Al10 0.00114 0.00361 -0.00455
Cl1 -0.00062 -0.00439 0.00261
Cl2 0.00073 0.05041 -0.00296
Cl3 -0.00304 0.00010 -0.00039
Cl4 0.00072 -0.00078 -0.00110
Cl5 0.00030 -0.00227 -0.00046
Cl6 -0.00144 -0.00096 -0.00157
Cl7 -0.00030 -0.00112 0.00189
Cl8 -0.00021 0.00086 -0.00025
Cl9 0.00044 0.00085 0.00025
Cl10 -0.00009 0.00061 -0.00043
Cl11 -0.00032 -0.00104 0.00065
Cl12 0.00106 -0.00041 -0.00042
Cl13 -0.00053 -0.00005 -0.00092
Cl14 0.00000 0.00128 -0.00206
Cl15 0.01460 0.00476 0.00016
Cl16 0.00404 0.00326 -0.00149
Cl17 -0.00262 -0.00084 0.00249
Cl18 0.00270 0.00152 0.00392
Cl19 0.00015 -0.00057 -0.00027
Cl20 -0.00049 -0.00118 0.00379
Cl21 0.00042 0.00081 0.00010
Cl22 -0.00006 0.00016 -0.00006
Cl23 -0.00199 -0.00063 0.00028
Cl24 0.00126 0.00490 0.00522
Cl25 0.00020 0.01665 0.01416
Cl26 -0.00022 -0.00099 0.00007
Cl27 0.00074 -0.00245 -0.00036
Cl28 -0.00257 -0.00081 -0.00151
Cl29 0.00115 0.00103 -0.00018
Cl30 0.00009 0.00050 0.00029
Cl31 -0.00043 0.00154 -0.00055
Cl32 0.00060 -0.00256 0.00008
Cl33 -0.00032 -0.00140 0.00049
Cl34 -0.00025 0.00001 0.00145
Cl35 -0.01562 0.05098 -0.00260
Cl36 -0.00829 -0.00150 -0.00397
Cl37 0.00008 -0.00003 -0.00167
Cl38 0.00023 -0.00053 0.00056
Cl39 -0.00284 -0.00430 0.00487
Cl40 -0.00026 -0.00063 -0.00051
Cl41 0.00012 0.00030 0.00016
Cl42 -0.00037 0.00000 0.00112
Bi1 -0.00055 -0.00215 0.00204
Bi2 0.00182 0.00163 -0.00214
Bi3 0.03969 0.01634 -0.00693
Bi4 -0.03686 -0.12430 0.01190

Bi4 moved by -0.00364 -0.01455 0.00000; energy -100600.696498
Al1 -0.00446 0.00436 -0.00659
Al2 -0.00518 -0.00337 0.00031
Al3 -0.00062 0.00191 0.00480
Al4 0.00075 -0.00098 0.00240
Al5 0.00005 -0.00378 -0.00157
Al6 -0.00089 0.00004 0.00101
Al7 -0.00173 -0.00112 -0.00200
Al8 -0.00161 -0.00230 -0.00335
Al9 -0.00165 0.01600 0.02977
Al10 -0.00046 -0.00391 0.00340
Cl1 0.00037 0.00347 -0.00317
Cl2 -0.00035 -0.04887 0.00259
Cl3 0.00197 -0.00056 0.00049
Cl4 -0.00114 0.00013 0.00228
Cl5 -0.00133 0.00278 -0.00049
Cl6 0.00221 0.00074 0.00168
Cl7 0.00050 0.00105 -0.00083
Cl8 0.00042 -0.00076 0.00024
Cl9 -0.00108 -0.00108 -0.00033
Cl10 0.00024 -0.00166 -0.00049
Cl11 0.00063 0.00121 -0.00058
Cl12 0.00018 0.00017 -0.00002
Cl13 0.00029 0.00020 -0.00015
Cl14 0.00033 -0.00085 0.00060
Cl15 -0.01276 -0.00933 0.00062
Cl16 -0.00428 -0.00366 0.00246
Cl17 0.00307 -0.00064 -0.00260
Cl18 -0.00171 -0.00246 -0.00500
Cl19 0.00023 -0.00091 0.00012
Cl20 -0.00037 0.00272 -0.00313
Cl21 0.00001 -0.00014 0.00002
Cl22 0.00031 -0.00006 -0.00022
Cl23 0.00196 -0.00096 0.00018
Cl24 -0.00094 -0.00460 -0.00527
Cl25 0.00035 -0.01685 -0.01444
Cl26 0.00051 0.00089 -0.00057
Cl27 -0.00080 0.00209 0.00015
Cl28 0.00386 0.00154 0.00262
Cl29 0.00029 -0.00140 -0.00023
Cl30 0.00026 0.00012 0.00022
Cl31 0.00098 -0.00193 -0.00017
Cl32 -0.00014 0.00225 0.00019
Cl33 0.00128 0.00175 -0.00053
Cl34 -0.00080 0.00011 -0.00135
Cl35 0.01593 -0.05619 0.00298
Cl36 0.01044 0.00261 0.00375
Cl37 0.00047 -0.00030 0.00127
Cl38 0.00028 0.00019 -0.00128
Cl39 0.00264 0.00364 -0.00460
Cl40 0.00047 0.00054 0.00034
Cl41 0.00019 0.00054 -0.00028
Cl42 -0.00067 0.00068 -0.00166
Bi1 0.00018 0.00198 -0.00092
Bi2 -0.00195 0.00085 0.00284
Bi3 -0.03992 -0.01175 0.00541
Bi4 0.03316 0.12585 -0.01091

Bi4 moved by 0.00010 0.00062 0.01499; energy -100600.696401
Al1 0.03600 -0.00073 0.00447
Al2 -0.00284 -0.00503 0.00183
Al3 0.00366 0.00021 0.01273
Al4 0.00019 -0.00360 0.00569
Al5 -0.00023 0.00163 -0.00451
Al6 0.00154 -0.00377 0.01112
Al7 -0.00220 0.00224 0.00544
Al8 -0.00143 -0.00123 -0.00214
Al9 -0.00012 -0.03005 0.02280
Al10 0.00087 -0.00006 0.00039
Cl1 -0.00008 -0.00071 0.00075
Cl2 0.00048 -0.01144 0.01238
Cl3 -0.00648 -0.00359 0.00113
Cl4 0.00111 -0.00107 -0.00113
Cl5 -0.00097 0.00036 0.00015
Cl6 0.00199 0.00072 0.00182
Cl7 0.00042 0.00099 -0.00219
Cl8 -0.00370 0.00150 -0.00705
Cl9 -0.00101 -0.00025 -0.00134
Cl10 -0.00260 0.00094 -0.00769
Cl11 0.00048 -0.00111 -0.00014
Cl12 0.00060 -0.00018 -0.00074
Cl13 0.00020 -0.00097 0.00258
Cl14 0.00044 -0.00010 -0.00010
Cl15 -0.00230 -0.00390 0.00753
Cl16 0.00124 -0.00031 0.01126
Cl17 0.00436 0.00542 -0.00265
Cl18 -0.00401 0.00114 -0.00557
Cl19 -0.00009 -0.00111 -0.00424
Cl20 -0.00013 0.00276 0.00138
Cl21 0.00036 0.00223 -0.00145
Cl22 -0.00095 -0.00023 -0.00299
Cl23 -0.00185 -0.00104 0.00097
Cl24 -0.01124 0.00444 0.05314
Cl25 -0.00234 0.02299 0.04568
Cl26 0.00049 0.00047 -0.00229
Cl27 0.00036 -0.00030 0.00072
Cl28 0.00070 0.00117 0.00321
Cl29 -0.00139 -0.00059 -0.00149
Cl30 0.00002 -0.00016 -0.00367
Cl31 -0.00273 0.00348 -0.00432
Cl32 0.00026 -0.00130 0.00300
Cl33 0.00068 0.00002 -0.00071
Cl34 -0.00053 0.00010 -0.00122
Cl35 0.00339 0.00181 0.00610
Cl36 0.00200 0.00142 0.00222
Cl37 0.00051 -0.00013 -0.00017
Cl38 0.00001 0.00035 -0.00387
Cl39 0.00076 0.00215 -0.00097
Cl40 0.00109 0.00034 0.00041
Cl41 0.00022 0.00119 -0.00150
Cl42 -0.00083 0.00000 -0.00225
Bi1 0.00142 0.00146 0.00339
Bi2 0.00296 0.00299 -0.00455
Bi3 -0.00687 0.00005 -0.00857
Bi4 -0.01189 0.00840 -0.14281

Bi4 moved by -0.00010 -0.00062 -0.01499; energy -100600.696396
Al1 -0.03540 0.00250 -0.00614
Al2 0.00181 0.00621 -0.00217
Al3 -0.00515 0.00065 -0.00933
Al4 0.00048 0.00259 -0.00519
Al5 0.00016 -0.00199 0.00534
Al6 -0.00238 0.00217 -0.01053
Al7 0.00014 -0.00060 -0.00656
Al8 0.00071 0.00124 0.00354
Al9 -0.00171 0.03269 -0.02253
Al10 -0.00018 -0.00021 -0.00163
Cl1 -0.00017 -0.00023 -0.00125
Cl2 0.00003 0.01041 -0.01157
Cl3 0.00534 0.00305 -0.00098
Cl4 -0.00151 0.00040 0.00234
Cl5 -0.00007 0.00014 -0.00110
Cl6 -0.00121 -0.00095 -0.00174
Cl7 -0.00021 -0.00107 0.00325
Cl8 0.00387 -0.00138 0.00701
Cl9 0.00038 0.00001 0.00125
Cl10 0.00276 -0.00199 0.00676
Cl11 -0.00017 0.00123 0.00022
Cl12 0.00065 -0.00005 0.00032
Cl13 -0.00044 0.00112 -0.00364
Cl14 -0.00011 0.00056 -0.00138
Cl15 0.00431 -0.00075 -0.00676
Cl16 -0.00157 -0.00006 -0.01028
Cl17 -0.00391 -0.00698 0.00252
Cl18 0.00501 -0.00213 0.00448
Cl19 0.00048 -0.00039 0.00408
Cl20 -0.00072 -0.00121 -0.00065
Cl21 0.00008 -0.00152 0.00156
Cl22 0.00118 0.00034 0.00270
Cl23 0.00178 -0.00058 -0.00050
Cl24 0.01180 -0.00375 -0.04926
Cl25 0.00312 -0.02420 -0.05025
Cl26 -0.00020 -0.00055 0.00177
Cl27 -0.00040 -0.00005 -0.00095
Cl28 0.00055 -0.00043 -0.00211
Cl29 0.00285 0.00022 0.00108
Cl30 0.00031 0.00079 0.00418
Cl31 0.00323 -0.00380 0.00357
Cl32 0.00021 0.00094 -0.00271
Cl33 0.00027 0.00031 0.00068
Cl34 -0.00051 0.00003 0.00134
Cl35 -0.00313 -0.00270 -0.00620
Cl36 0.00002 -0.00034 -0.00249
Cl37 0.00004 -0.00018 -0.00027
Cl38 0.00050 -0.00071 0.00315
Cl39 -0.00095 -0.00281 0.00123
Cl40 -0.00088 -0.00045 -0.00060
Cl41 0.00009 -0.00034 0.00137
Cl42 -0.00021 0.00068 0.00172
Bi1 -0.00178 -0.00167 -0.00222
Bi2 -0.00307 -0.00047 0.00517
Bi3 0.00720 0.00475 0.00686
Bi4 0.00666 -0.00851 0.14353
```

The force constants are Φ(iα, jβ) = −ΔF(jβ)/Δu(iα), with the forces at rest taken off. In the first cell the force on Al1 changes by -0.14548 eV/Å along its shift, so its spring that way is 0.14548/0.015 = 9.699 eV/Å² from this one sense. The two senses are averaged, and symmetry supplies the other atoms.

An exact Φ is symmetric, and each row sums to zero over the atoms, since moving the whole crystal costs nothing. The raw one is asymmetric by 0.00024 eV/Å² in root mean square and 0.0061 at most, and its sums miss zero by up to 0.00041. Both faults were taken out. That repair, weighted by the masses and applied to a mode's eigenvector, measures the mode's noise, which is taken as no less than the root-mean-square asymmetry divided by the mode's mean mass, weighted by the squared displacements. For the lowest mode its size is 1.03e-05 eV/Å²/amu, which is worth 521.47 × √1.03e-05 = 1.7 cm⁻¹. A mode whose frequency is under its own noise can't be told from zero.

Each site's own block of Φ gives the springs that hold it when all other atoms stand still, and the frequencies at which it would rattle alone:

| Site | Atoms | Principal springs (eV/Å²) | Lone frequencies (cm⁻¹) |
| --- | --- | --- | --- |
| Al1 | 1 | 9.25 9.72 10.73 | 305 313 329 |
| Al2 | 1 | 9.61 10.63 10.93 | 311 327 332 |
| Al3 | 1 | 9.37 9.93 10.59 | 307 316 327 |
| Al4 | 1 | 9.63 10.56 10.93 | 312 326 332 |
| Al5 | 1 | 9.26 10.32 10.82 | 306 322 330 |
| Al6 | 1 | 9.39 9.89 11.14 | 308 316 335 |
| Al7 | 1 | 9.10 10.23 10.78 | 303 321 330 |
| Al8 | 1 | 9.07 9.85 10.72 | 302 315 329 |
| Al9 | 1 | 9.40 10.24 10.41 | 308 321 324 |
| Al10 | 1 | 9.39 10.28 10.73 | 308 322 329 |
| Cl1 | 1 | 2.15 6.09 7.59 | 128 216 241 |
| Cl2 | 1 | 1.84 6.12 7.28 | 119 217 236 |
| Cl3 | 1 | 1.96 6.37 7.60 | 123 221 241 |
| Cl4 | 1 | 1.85 6.03 7.19 | 119 215 235 |
| Cl5 | 1 | 3.08 7.30 9.12 | 154 237 264 |
| Cl6 | 1 | 2.94 7.39 9.34 | 150 238 268 |
| Cl7 | 1 | 3.04 7.62 9.09 | 153 242 264 |
| Cl8 | 1 | 2.93 7.70 9.00 | 150 243 263 |
| Cl9 | 1 | 1.72 6.07 7.42 | 115 216 239 |
| Cl10 | 1 | 3.17 7.31 9.18 | 156 237 265 |
| Cl11 | 1 | 3.28 7.26 9.21 | 159 236 266 |
| Cl12 | 1 | 1.88 6.13 7.46 | 120 217 239 |
| Cl13 | 1 | 1.81 5.96 7.67 | 118 214 243 |
| Cl14 | 1 | 1.81 5.93 7.24 | 118 213 236 |
| Cl15 | 1 | 0.77 3.62 5.15 | 77 167 199 |
| Cl16 | 1 | 1.96 6.16 7.74 | 122 217 244 |
| Cl17 | 1 | 2.85 7.26 8.77 | 148 236 259 |
| Cl18 | 1 | 2.73 7.21 9.15 | 145 235 265 |
| Cl19 | 1 | 2.77 7.16 8.93 | 146 234 262 |
| Cl20 | 1 | 1.88 6.44 7.41 | 120 222 238 |
| Cl21 | 1 | 3.17 7.17 9.37 | 156 235 268 |
| Cl22 | 1 | 2.15 6.15 8.05 | 128 217 248 |
| Cl23 | 1 | 2.02 5.92 7.15 | 124 213 234 |
| Cl24 | 1 | 2.02 6.32 7.62 | 124 220 242 |
| Cl25 | 1 | 1.83 6.12 7.41 | 119 217 238 |
| Cl26 | 1 | 2.99 7.30 9.05 | 151 237 263 |
| Cl27 | 1 | 3.11 7.36 9.07 | 155 238 264 |
| Cl28 | 1 | 1.65 6.48 7.76 | 112 223 244 |
| Cl29 | 1 | 1.73 5.89 7.37 | 115 213 238 |
| Cl30 | 1 | 2.01 6.38 7.74 | 124 221 244 |
| Cl31 | 1 | 3.10 6.93 8.84 | 154 231 260 |
| Cl32 | 1 | 2.07 5.85 7.41 | 126 212 238 |
| Cl33 | 1 | 2.92 7.44 9.15 | 150 239 265 |
| Cl34 | 1 | 2.91 7.55 9.04 | 149 241 263 |
| Cl35 | 1 | 0.84 5.01 6.41 | 80 196 222 |
| Cl36 | 1 | 2.16 5.93 7.63 | 129 213 242 |
| Cl37 | 1 | 2.12 6.15 7.32 | 128 217 237 |
| Cl38 | 1 | 3.10 7.30 8.88 | 154 237 261 |
| Cl39 | 1 | 3.33 7.35 9.38 | 160 237 268 |
| Cl40 | 1 | 3.16 7.56 9.30 | 156 241 267 |
| Cl41 | 1 | 2.80 7.66 9.35 | 147 242 268 |
| Cl42 | 1 | 3.19 7.29 9.03 | 156 237 263 |
| Bi1 | 1 | 7.53 9.73 9.95 | 99 113 114 |
| Bi2 | 1 | 7.26 8.97 9.43 | 97 108 111 |
| Bi3 | 1 | 7.66 9.02 10.31 | 100 108 116 |
| Bi4 | 1 | 7.58 8.71 10.18 | 99 106 115 |

#### The modes

Dividing Φ by the square roots of the two masses gives the dynamical matrix, whose eigenvalues are the squared frequencies. Three are the crystal's rigid translations, which leaves 165 optical modes. The matrix was first split by the point group's representations, so that each mode has a label however close two frequencies lie. By symmetry the optical modes are 165A, allowed in both Raman and infrared spectra.

For the highest mode the eigenvalue is 0.6824 eV/Å²/amu, and 521.47 × √0.6824 = 430.8 cm⁻¹. These are transverse frequencies, without the field of a long polar wave. The number of atoms that take part is the inverse of the sum of the squares of their shares of the kinetic energy.

| Mode | cm⁻¹ | THz | Symmetry | Allowed in | Atoms taking part | Kinetic energy and motion |
| --- | --- | --- | --- | --- | --- | --- |
| 1 | 26.4 | 0.79 | A | Raman and infrared | 7.5 | Bi 55%, Cl 41% |
| 2 | 28.7 | 0.86 | A | Raman and infrared | 7.2 | Bi 62%, Cl 35% |
| 3 | 32.8 | 0.98 | A | Raman and infrared | 4.3 | Bi 66%, Cl 32% |
| 4 | 36.9 | 1.11 | A | Raman and infrared | 14.3 | Cl 49%, Bi 46% |
| 5 | 39.8 | 1.19 | A | Raman and infrared | 15.3 | Cl 50%, Bi 42% |
| 6 | 41.4 | 1.24 | A | Raman and infrared | 16.7 | Cl 56%, Bi 36% |
| 7 | 45.0 | 1.35 | A | Raman and infrared | 13.2 | Cl 47%, Bi 45% |
| 8 | 47.3 | 1.42 | A | Raman and infrared | 25.6 | Cl 60%, Bi 31% |
| 9 | 48.1 | 1.44 | A | Raman and infrared | 32.3 | Cl 74%, Bi 17% |
| 10 | 51.1 | 1.53 | A | Raman and infrared | 20.6 | Cl 52%, Bi 38% |
| 11 | 51.7 | 1.55 | A | Raman and infrared | 11.0 | Bi 49%, Cl 44% |
| 12 | 59.9 | 1.80 | A | Raman and infrared | 24.5 | Cl 72%, Bi 18% |
| 13 | 63.0 | 1.89 | A | Raman and infrared | 29.6 | Cl 81%; bends Al₁₀Cl₄₀ groups |
| 14 | 65.7 | 1.97 | A | Raman and infrared | 18.4 | Cl 75%, Bi 19%; bends Al₁₀Cl₄₀ groups |
| 15 | 68.8 | 2.06 | A | Raman and infrared | 7.2 | Cl 83% |
| 16 | 70.6 | 2.12 | A | Raman and infrared | 25.6 | Cl 77%; bends Al₁₀Cl₄₀ groups |
| 17 | 71.2 | 2.14 | A | Raman and infrared | 20.4 | Cl 65%, Bi 29%; bends Al₁₀Cl₄₀ groups |
| 18 | 73.4 | 2.20 | A | Raman and infrared | 10.3 | Cl 62%, Bi 35% |
| 19 | 75.2 | 2.25 | A | Raman and infrared | 12.4 | Cl 85%; bends Al₁₀Cl₄₀ groups |
| 20 | 78.7 | 2.36 | A | Raman and infrared | 21.8 | Cl 64%, Bi 28% |
| 21 | 80.8 | 2.42 | A | Raman and infrared | 25.5 | Cl 79%, Bi 15%; bends Al₁₀Cl₄₀ groups |
| 22 | 83.2 | 2.49 | A | Raman and infrared | 24.1 | Cl 65%, Bi 28%; bends Al₁₀Cl₄₀ groups |
| 23 | 83.7 | 2.51 | A | Raman and infrared | 17.4 | Cl 74%, Bi 19%; bends Al₁₀Cl₄₀ groups |
| 24 | 86.9 | 2.60 | A | Raman and infrared | 25.7 | Cl 72%, Bi 21%; bends Al₁₀Cl₄₀ groups |
| 25 | 87.7 | 2.63 | A | Raman and infrared | 21.1 | Cl 76%, Bi 20%; bends Al₁₀Cl₄₀ groups |
| 26 | 93.3 | 2.80 | A | Raman and infrared | 32.3 | Cl 79%; bends Al₁₀Cl₄₀ groups |
| 27 | 95.6 | 2.87 | A | Raman and infrared | 18.4 | Cl 87%; bends Al₁₀Cl₄₀ groups |
| 28 | 97.3 | 2.92 | A | Raman and infrared | 18.6 | Cl 85%; bends Al₁₀Cl₄₀ groups |
| 29 | 101.0 | 3.03 | A | Raman and infrared | 19.1 | Cl 92%; bends Al₁₀Cl₄₀ groups |
| 30 | 102.2 | 3.06 | A | Raman and infrared | 13.4 | Cl 94%; bends Al₁₀Cl₄₀ groups |
| 31 | 102.6 | 3.07 | A | Raman and infrared | 18.9 | Cl 87%; bends Al₁₀Cl₄₀ groups |
| 32 | 104.1 | 3.12 | A | Raman and infrared | 27.0 | Cl 87%; bends Al₁₀Cl₄₀ groups |
| 33 | 105.9 | 3.18 | A | Raman and infrared | 15.1 | Cl 94%; bends Al₁₀Cl₄₀ groups |
| 34 | 106.2 | 3.18 | A | Raman and infrared | 17.1 | Cl 87%; bends Al₁₀Cl₄₀ groups |
| 35 | 107.1 | 3.21 | A | Raman and infrared | 20.3 | Cl 89%; bends Al₁₀Cl₄₀ groups |
| 36 | 108.2 | 3.24 | A | Raman and infrared | 21.5 | Cl 90%; bends Al₁₀Cl₄₀ groups |
| 37 | 110.8 | 3.32 | A | Raman and infrared | 16.3 | Cl 92%; bends Al₁₀Cl₄₀ groups |
| 38 | 113.1 | 3.39 | A | Raman and infrared | 23.2 | Cl 89%; bends Al₁₀Cl₄₀ groups |
| 39 | 114.7 | 3.44 | A | Raman and infrared | 31.7 | Cl 83%; bends Al₁₀Cl₄₀ groups |
| 40 | 118.0 | 3.54 | A | Raman and infrared | 33.6 | Cl 80%; bends Al₁₀Cl₄₀ groups |
| 41 | 119.0 | 3.57 | A | Raman and infrared | 34.1 | Cl 82%; bends Al₁₀Cl₄₀ groups |
| 42 | 120.1 | 3.60 | A | Raman and infrared | 23.2 | Cl 91%; bends Al₁₀Cl₄₀ groups |
| 43 | 122.6 | 3.67 | A | Raman and infrared | 29.2 | Cl 78%; bends Al₁₀Cl₄₀ groups |
| 44 | 123.0 | 3.69 | A | Raman and infrared | 18.2 | Cl 87%; bends Al₁₀Cl₄₀ groups |
| 45 | 126.7 | 3.80 | A | Raman and infrared | 26.3 | Cl 80%; bends Al₁₀Cl₄₀ groups |
| 46 | 128.0 | 3.84 | A | Raman and infrared | 21.4 | Cl 83%; bends Al₁₀Cl₄₀ groups |
| 47 | 129.2 | 3.87 | A | Raman and infrared | 25.6 | Cl 79%; bends Al₁₀Cl₄₀ groups |
| 48 | 131.1 | 3.93 | A | Raman and infrared | 23.1 | Cl 84%; bends Al₁₀Cl₄₀ groups |
| 49 | 132.4 | 3.97 | A | Raman and infrared | 27.6 | Cl 80%, Al 16%; bends Al₁₀Cl₄₀ groups |
| 50 | 133.5 | 4.00 | A | Raman and infrared | 23.8 | Cl 89%; bends Al₁₀Cl₄₀ groups |
| 51 | 137.0 | 4.11 | A | Raman and infrared | 26.7 | Cl 82%, Al 16%; bends Al₁₀Cl₄₀ groups |
| 52 | 138.1 | 4.14 | A | Raman and infrared | 30.7 | Cl 80%, Al 17%; bends Al₁₀Cl₄₀ groups |
| 53 | 139.1 | 4.17 | A | Raman and infrared | 32.5 | Cl 88%; bends Al₁₀Cl₄₀ groups |
| 54 | 143.5 | 4.30 | A | Raman and infrared | 27.6 | Cl 92%; bends Al₁₀Cl₄₀ groups |
| 55 | 145.5 | 4.36 | A | Raman and infrared | 24.2 | Cl 88%; bends Al₁₀Cl₄₀ groups |
| 56 | 146.6 | 4.39 | A | Raman and infrared | 21.8 | Cl 90%; bends Al₁₀Cl₄₀ groups |
| 57 | 147.3 | 4.42 | A | Raman and infrared | 15.3 | Cl 92%; bends Al₁₀Cl₄₀ groups |
| 58 | 150.6 | 4.51 | A | Raman and infrared | 18.9 | Cl 93%; bends Al₁₀Cl₄₀ groups |
| 59 | 152.8 | 4.58 | A | Raman and infrared | 20.3 | Cl 94%; bends Al₁₀Cl₄₀ groups |
| 60 | 154.1 | 4.62 | A | Raman and infrared | 25.3 | Cl 90%; bends Al₁₀Cl₄₀ groups |
| 61 | 156.5 | 4.69 | A | Raman and infrared | 31.8 | Cl 83%; bends Al₁₀Cl₄₀ groups |
| 62 | 159.5 | 4.78 | A | Raman and infrared | 23.3 | Cl 89%; bends Al₁₀Cl₄₀ groups |
| 63 | 160.7 | 4.82 | A | Raman and infrared | 41.6 | Cl 85%; bends Al₁₀Cl₄₀ groups |
| 64 | 163.1 | 4.89 | A | Raman and infrared | 29.4 | Cl 94%; bends Al₁₀Cl₄₀ groups |
| 65 | 167.6 | 5.03 | A | Raman and infrared | 24.6 | Cl 84%; bends Al₁₀Cl₄₀ groups |
| 66 | 169.8 | 5.09 | A | Raman and infrared | 28.4 | Cl 89%; bends Al₁₀Cl₄₀ groups |
| 67 | 172.0 | 5.16 | A | Raman and infrared | 26.4 | Cl 88% |
| 68 | 175.4 | 5.26 | A | Raman and infrared | 30.7 | Cl 87%; bends Al₁₀Cl₄₀ groups |
| 69 | 176.1 | 5.28 | A | Raman and infrared | 31.2 | Cl 82%, Al 16%; bends Al₁₀Cl₄₀ groups |
| 70 | 177.7 | 5.33 | A | Raman and infrared | 35.5 | Cl 85%; bends Al₁₀Cl₄₀ groups |
| 71 | 178.5 | 5.35 | A | Raman and infrared | 24.7 | Cl 85%; bends Al₁₀Cl₄₀ groups |
| 72 | 180.3 | 5.40 | A | Raman and infrared | 27.9 | Cl 87%; bends Al₁₀Cl₄₀ groups |
| 73 | 183.0 | 5.49 | A | Raman and infrared | 23.0 | Cl 87%; bends Al₁₀Cl₄₀ groups |
| 74 | 185.0 | 5.55 | A | Raman and infrared | 25.5 | Cl 85%; bends Al₁₀Cl₄₀ groups |
| 75 | 185.8 | 5.57 | A | Raman and infrared | 27.2 | Cl 92% |
| 76 | 189.1 | 5.67 | A | Raman and infrared | 30.8 | Cl 90% |
| 77 | 191.2 | 5.73 | A | Raman and infrared | 23.5 | Cl 94%; stretches Al–Cl out of phase |
| 78 | 191.9 | 5.75 | A | Raman and infrared | 30.6 | Cl 89%; bends Al₁₀Cl₄₀ groups |
| 79 | 193.6 | 5.80 | A | Raman and infrared | 27.1 | Cl 90%; bends Al₁₀Cl₄₀ groups |
| 80 | 195.1 | 5.85 | A | Raman and infrared | 23.9 | Cl 91%; stretches Al–Cl out of phase |
| 81 | 196.4 | 5.89 | A | Raman and infrared | 22.7 | Cl 91% |
| 82 | 198.6 | 5.95 | A | Raman and infrared | 21.6 | Cl 90%; bends Al₁₀Cl₄₀ groups |
| 83 | 199.3 | 5.98 | A | Raman and infrared | 20.2 | Cl 92% |
| 84 | 201.5 | 6.04 | A | Raman and infrared | 22.5 | Cl 88% |
| 85 | 202.1 | 6.06 | A | Raman and infrared | 24.3 | Cl 93% |
| 86 | 203.3 | 6.09 | A | Raman and infrared | 25.1 | Cl 89%; bends Al₁₀Cl₄₀ groups |
| 87 | 205.5 | 6.16 | A | Raman and infrared | 34.7 | Cl 84%; bends Al₁₀Cl₄₀ groups |
| 88 | 206.3 | 6.18 | A | Raman and infrared | 29.0 | Cl 89% |
| 89 | 207.3 | 6.21 | A | Raman and infrared | 27.6 | Cl 90% |
| 90 | 208.5 | 6.25 | A | Raman and infrared | 13.6 | Cl 88% |
| 91 | 210.5 | 6.31 | A | Raman and infrared | 31.8 | Cl 91% |
| 92 | 212.6 | 6.37 | A | Raman and infrared | 24.6 | Cl 86%; bends Al₁₀Cl₄₀ groups |
| 93 | 215.0 | 6.45 | A | Raman and infrared | 25.9 | Cl 86%; bends Al₁₀Cl₄₀ groups |
| 94 | 216.8 | 6.50 | A | Raman and infrared | 22.6 | Cl 89% |
| 95 | 220.3 | 6.60 | A | Raman and infrared | 31.1 | Cl 87% |
| 96 | 222.5 | 6.67 | A | Raman and infrared | 30.1 | Cl 82%, Al 17%; bends Al₁₀Cl₄₀ groups |
| 97 | 223.7 | 6.71 | A | Raman and infrared | 31.9 | Cl 84%; bends Al₁₀Cl₄₀ groups |
| 98 | 226.2 | 6.78 | A | Raman and infrared | 25.3 | Cl 88%; bends Al₁₀Cl₄₀ groups |
| 99 | 228.1 | 6.84 | A | Raman and infrared | 31.2 | Cl 85%; bends Al₁₀Cl₄₀ groups |
| 100 | 230.4 | 6.91 | A | Raman and infrared | 21.0 | Cl 89% |
| 101 | 232.0 | 6.96 | A | Raman and infrared | 7.5 | Cl 88%; stretches Bi–Cl |
| 102 | 234.4 | 7.03 | A | Raman and infrared | 29.7 | Cl 95% |
| 103 | 236.6 | 7.09 | A | Raman and infrared | 30.7 | Cl 92%; bends Al₁₀Cl₄₀ groups |
| 104 | 238.6 | 7.15 | A | Raman and infrared | 27.9 | Cl 97% |
| 105 | 242.0 | 7.26 | A | Raman and infrared | 30.9 | Cl 92%; bends Al₁₀Cl₄₀ groups |
| 106 | 242.3 | 7.26 | A | Raman and infrared | 29.4 | Cl 93% |
| 107 | 243.2 | 7.29 | A | Raman and infrared | 24.7 | Cl 90%; bends Al₁₀Cl₄₀ groups |
| 108 | 244.7 | 7.34 | A | Raman and infrared | 21.5 | Cl 94%; bends Al₁₀Cl₄₀ groups |
| 109 | 246.2 | 7.38 | A | Raman and infrared | 26.5 | Cl 89%; bends Al₁₀Cl₄₀ groups |
| 110 | 247.5 | 7.42 | A | Raman and infrared | 20.0 | Cl 94%; bends Al₁₀Cl₄₀ groups |
| 111 | 249.6 | 7.48 | A | Raman and infrared | 23.1 | Cl 94%; bends Al₁₀Cl₄₀ groups |
| 112 | 251.4 | 7.54 | A | Raman and infrared | 27.3 | Cl 95%; bends Al₁₀Cl₄₀ groups |
| 113 | 252.8 | 7.58 | A | Raman and infrared | 20.0 | Cl 96%; bends Al₁₀Cl₄₀ groups |
| 114 | 254.7 | 7.64 | A | Raman and infrared | 27.9 | Cl 94%; bends Al₁₀Cl₄₀ groups |
| 115 | 256.8 | 7.70 | A | Raman and infrared | 25.5 | Cl 96%; bends Al₁₀Cl₄₀ groups |
| 116 | 258.4 | 7.75 | A | Raman and infrared | 23.6 | Cl 95%; bends Al₁₀Cl₄₀ groups |
| 117 | 259.5 | 7.78 | A | Raman and infrared | 30.7 | Cl 93%; bends Al₁₀Cl₄₀ groups |
| 118 | 263.1 | 7.89 | A | Raman and infrared | 21.4 | Cl 93%; bends Al₁₀Cl₄₀ groups |
| 119 | 267.1 | 8.01 | A | Raman and infrared | 24.8 | Cl 90%; bends Al₁₀Cl₄₀ groups |
| 120 | 268.9 | 8.06 | A | Raman and infrared | 20.4 | Cl 91%; bends Al₁₀Cl₄₀ groups |
| 121 | 270.4 | 8.11 | A | Raman and infrared | 16.6 | Cl 98%; bends Al₁₀Cl₄₀ groups |
| 122 | 272.7 | 8.17 | A | Raman and infrared | 12.6 | Cl 98%; bends Al₁₀Cl₄₀ groups |
| 123 | 276.2 | 8.28 | A | Raman and infrared | 17.2 | Cl 97%; bends Al₁₀Cl₄₀ groups |
| 124 | 276.3 | 8.28 | A | Raman and infrared | 13.2 | Cl 97%; bends Al₁₀Cl₄₀ groups |
| 125 | 278.6 | 8.35 | A | Raman and infrared | 24.3 | Cl 89%; bends Al₁₀Cl₄₀ groups |
| 126 | 293.0 | 8.78 | A | Raman and infrared | 17.7 | Cl 90%; stretches Al–Cl |
| 127 | 293.2 | 8.79 | A | Raman and infrared | 13.4 | Cl 94%; stretches Al–Cl |
| 128 | 294.1 | 8.82 | A | Raman and infrared | 21.8 | Cl 66%, Al 34%; stretches Al–Cl out of phase |
| 129 | 295.7 | 8.86 | A | Raman and infrared | 19.3 | Cl 94%; stretches Al–Cl |
| 130 | 296.4 | 8.89 | A | Raman and infrared | 18.9 | Cl 93%; stretches Al–Cl |
| 131 | 298.3 | 8.94 | A | Raman and infrared | 20.1 | Cl 92%; stretches Al–Cl |
| 132 | 298.8 | 8.96 | A | Raman and infrared | 18.2 | Cl 89%; stretches Al–Cl |
| 133 | 299.3 | 8.97 | A | Raman and infrared | 14.7 | Cl 93%; stretches Al–Cl |
| 134 | 301.1 | 9.03 | A | Raman and infrared | 16.8 | Cl 95%; stretches Al–Cl |
| 135 | 302.8 | 9.08 | A | Raman and infrared | 9.5 | Cl 98%; stretches Al–Cl |
| 136 | 304.8 | 9.14 | A | Raman and infrared | 12.3 | Cl 96%; stretches Al–Cl |
| 137 | 311.9 | 9.35 | A | Raman and infrared | 12.7 | Cl 55%, Al 44%; stretches Al–Cl out of phase |
| 138 | 314.0 | 9.41 | A | Raman and infrared | 11.8 | Al 50%, Cl 49%; stretches Al–Cl out of phase |
| 139 | 317.1 | 9.51 | A | Raman and infrared | 11.3 | Cl 52%, Al 48%; stretches Al–Cl out of phase |
| 140 | 321.4 | 9.64 | A | Raman and infrared | 13.8 | Al 54%, Cl 45%; stretches Al–Cl out of phase |
| 141 | 324.0 | 9.71 | A | Raman and infrared | 15.9 | Al 56%, Cl 42%; stretches Al–Cl out of phase |
| 142 | 329.3 | 9.87 | A | Raman and infrared | 18.0 | Al 52%, Cl 46%; stretches Al–Cl |
| 143 | 330.4 | 9.90 | A | Raman and infrared | 15.3 | Al 57%, Cl 41%; stretches Al–Cl |
| 144 | 333.9 | 10.01 | A | Raman and infrared | 19.4 | Al 55%, Cl 44%; stretches Al–Cl |
| 145 | 338.9 | 10.16 | A | Raman and infrared | 7.3 | Al 64%, Cl 34%; stretches Al–Cl |
| 146 | 341.7 | 10.24 | A | Raman and infrared | 12.6 | Al 61%, Cl 38%; stretches Al–Cl |
| 147 | 344.1 | 10.32 | A | Raman and infrared | 15.4 | Al 62%, Cl 37%; stretches Al–Cl |
| 148 | 349.2 | 10.47 | A | Raman and infrared | 17.9 | Al 62%, Cl 37%; stretches Al–Cl out of phase |
| 149 | 354.8 | 10.64 | A | Raman and infrared | 12.0 | Al 67%, Cl 32%; stretches Al–Cl |
| 150 | 358.1 | 10.74 | A | Raman and infrared | 2.3 | Al 70%, Cl 29%; stretches Al–Cl out of phase |
| 151 | 369.7 | 11.08 | A | Raman and infrared | 10.6 | Al 67%, Cl 33%; stretches Al–Cl |
| 152 | 373.2 | 11.19 | A | Raman and infrared | 15.0 | Al 69%, Cl 31%; stretches Al–Cl |
| 153 | 385.2 | 11.55 | A | Raman and infrared | 8.8 | Al 72%, Cl 27%; stretches Al–Cl |
| 154 | 388.6 | 11.65 | A | Raman and infrared | 7.9 | Al 73%, Cl 26%; stretches Al–Cl |
| 155 | 391.5 | 11.74 | A | Raman and infrared | 10.1 | Al 73%, Cl 26%; stretches Al–Cl |
| 156 | 394.0 | 11.81 | A | Raman and infrared | 10.5 | Al 74%, Cl 26%; stretches Al–Cl |
| 157 | 396.1 | 11.87 | A | Raman and infrared | 11.5 | Al 73%, Cl 27%; stretches Al–Cl |
| 158 | 397.8 | 11.93 | A | Raman and infrared | 7.1 | Al 74%, Cl 26%; stretches Al–Cl |
| 159 | 399.9 | 11.99 | A | Raman and infrared | 9.1 | Al 75%, Cl 24%; stretches Al–Cl |
| 160 | 406.6 | 12.19 | A | Raman and infrared | 13.6 | Al 75%, Cl 25%; stretches Al–Cl |
| 161 | 407.4 | 12.21 | A | Raman and infrared | 13.4 | Al 76%, Cl 24%; stretches Al–Cl |
| 162 | 411.3 | 12.33 | A | Raman and infrared | 7.2 | Al 76%, Cl 24%; stretches Al–Cl |
| 163 | 422.6 | 12.67 | A | Raman and infrared | 9.3 | Al 78%, Cl 22%; stretches Al–Cl |
| 164 | 425.1 | 12.74 | A | Raman and infrared | 10.3 | Al 77%, Cl 23%; stretches Al–Cl |
| 165 | 430.8 | 12.91 | A | Raman and infrared | 9.4 | Al 78%, Cl 22%; stretches Al–Cl |

The eigenvectors of the lowest and highest modes follow, weighted by mass and of unit length, with one partner of any degenerate set:

| Atom | 26 cm⁻¹ (A) | 29 cm⁻¹ (A) | 33 cm⁻¹ (A) | 425 cm⁻¹ (A) | 431 cm⁻¹ (A) |
| --- | --- | --- | --- | --- | --- |
| Al1 | -0.049 0.037 -0.035 | -0.008 0.029 0.019 | 0.013 -0.015 0.036 | -0.034 0.063 0.153 | 0.003 -0.004 -0.026 |
| Al2 | 0.041 0.013 0.011 | -0.009 0.004 0.031 | -0.020 0.018 0.007 | -0.165 0.024 0.382 | 0.064 -0.349 -0.113 |
| Al3 | 0.044 -0.022 0.073 | -0.040 0.036 0.018 | 0.003 -0.002 0.016 | 0.055 -0.100 -0.179 | 0.038 -0.098 -0.287 |
| Al4 | 0.016 -0.005 -0.011 | -0.045 0.000 0.018 | -0.007 -0.025 -0.013 | -0.215 0.303 -0.128 | 0.083 -0.217 -0.357 |
| Al5 | 0.013 0.050 0.033 | 0.055 0.029 -0.004 | -0.008 0.019 0.003 | -0.353 0.042 0.093 | 0.125 -0.072 0.010 |
| Al6 | 0.011 0.002 -0.058 | -0.066 0.014 0.005 | 0.004 -0.039 0.008 | -0.161 0.298 -0.045 | 0.032 -0.065 -0.013 |
| Al7 | -0.025 -0.034 0.066 | -0.031 0.011 0.019 | 0.034 -0.053 -0.020 | 0.012 -0.194 0.009 | 0.030 -0.337 0.030 |
| Al8 | 0.005 0.032 -0.042 | 0.047 0.054 -0.040 | -0.016 0.023 -0.025 | 0.015 0.195 -0.024 | 0.039 -0.039 0.003 |
| Al9 | 0.060 0.014 0.028 | -0.016 -0.018 0.014 | -0.032 0.047 0.043 | 0.128 0.054 -0.053 | 0.266 -0.078 -0.039 |
| Al10 | -0.023 -0.035 0.006 | -0.013 -0.033 0.000 | 0.031 -0.049 -0.046 | 0.102 0.034 0.077 | 0.370 -0.070 -0.037 |
| Cl1 | -0.044 -0.076 0.020 | 0.031 -0.135 0.015 | 0.095 -0.091 -0.052 | -0.003 -0.009 -0.010 | -0.026 0.022 -0.005 |
| Cl2 | 0.056 0.012 0.037 | -0.003 -0.077 0.035 | -0.068 0.146 0.023 | -0.014 0.000 0.000 | -0.016 0.019 -0.002 |
| Cl3 | -0.112 0.063 0.012 | -0.046 0.035 0.016 | 0.046 -0.010 0.055 | 0.014 0.000 -0.013 | -0.001 -0.006 0.003 |
| Cl4 | -0.086 -0.072 0.079 | -0.051 -0.019 0.026 | 0.044 -0.103 -0.024 | -0.003 0.013 0.000 | -0.009 0.019 0.000 |
| Cl5 | 0.011 0.054 0.074 | 0.068 0.062 -0.068 | -0.009 0.026 -0.020 | 0.103 -0.094 0.006 | -0.030 0.022 -0.004 |
| Cl6 | 0.020 0.045 0.008 | 0.041 -0.011 0.037 | -0.012 0.046 0.010 | 0.155 -0.042 -0.126 | -0.065 0.038 0.042 |
| Cl7 | 0.042 0.001 0.013 | -0.039 0.003 0.034 | -0.020 -0.019 0.013 | 0.035 -0.140 -0.110 | -0.016 0.087 0.079 |
| Cl8 | -0.019 0.009 -0.035 | -0.095 0.024 0.017 | 0.065 -0.037 0.048 | 0.015 -0.103 -0.051 | -0.003 0.013 0.013 |
| Cl9 | 0.043 -0.070 0.137 | -0.044 0.118 -0.004 | 0.004 0.016 -0.017 | -0.014 0.015 0.009 | 0.001 0.006 0.016 |
| Cl10 | 0.053 0.018 0.035 | -0.044 0.012 0.010 | -0.002 -0.020 0.065 | -0.023 0.009 0.030 | -0.031 0.015 0.037 |
| Cl11 | -0.027 -0.032 0.045 | -0.036 -0.026 0.030 | 0.036 -0.051 -0.017 | -0.003 0.007 -0.003 | -0.036 0.039 -0.005 |
| Cl12 | -0.039 -0.016 0.148 | -0.036 0.050 0.036 | 0.048 -0.061 -0.043 | -0.003 0.014 0.010 | 0.006 0.022 0.006 |
| Cl13 | 0.017 0.070 0.096 | 0.113 0.038 0.012 | -0.015 0.009 -0.035 | 0.019 -0.001 -0.011 | -0.003 0.025 -0.001 |
| Cl14 | -0.013 0.023 -0.167 | 0.026 0.067 0.008 | -0.037 0.026 -0.033 | 0.003 -0.047 -0.015 | -0.003 0.001 0.005 |
| Cl15 | -0.070 -0.098 -0.049 | 0.080 -0.131 0.079 | -0.105 -0.067 0.021 | 0.005 0.000 -0.002 | -0.002 0.002 -0.003 |
| Cl16 | -0.060 0.093 -0.052 | 0.080 0.029 0.025 | -0.090 0.050 0.023 | 0.019 -0.014 -0.038 | -0.007 0.001 0.000 |
| Cl17 | 0.057 0.024 0.034 | -0.007 -0.006 0.023 | -0.035 0.037 0.059 | -0.018 0.029 -0.023 | -0.091 0.104 -0.005 |
| Cl18 | 0.069 -0.001 0.070 | -0.024 0.006 0.026 | -0.033 0.049 0.006 | -0.064 0.023 0.071 | -0.089 0.040 0.099 |
| Cl19 | -0.009 -0.033 0.084 | -0.056 0.021 0.025 | 0.031 -0.044 0.025 | -0.008 0.093 0.049 | -0.012 0.130 0.076 |
| Cl20 | -0.035 -0.044 -0.014 | -0.017 -0.057 -0.063 | 0.020 -0.066 -0.088 | -0.010 -0.016 -0.009 | -0.021 0.008 0.007 |
| Cl21 | 0.013 -0.006 -0.020 | -0.077 -0.007 -0.012 | 0.002 -0.029 -0.014 | 0.087 -0.123 0.029 | -0.027 0.034 0.014 |
| Cl22 | 0.006 -0.009 -0.160 | -0.072 0.039 0.023 | 0.004 -0.078 0.005 | 0.027 -0.030 -0.029 | 0.000 0.003 0.003 |
| Cl23 | -0.057 0.083 -0.071 | -0.018 0.059 0.095 | 0.001 -0.048 -0.010 | 0.012 -0.008 -0.004 | -0.002 0.001 0.000 |
| Cl24 | -0.053 0.008 -0.006 | -0.019 0.008 -0.052 | 0.019 0.003 0.153 | 0.008 -0.005 -0.030 | 0.001 -0.001 -0.003 |
| Cl25 | 0.090 0.008 0.013 | -0.024 -0.039 -0.056 | -0.044 0.098 0.168 | -0.005 -0.012 -0.006 | -0.018 0.010 0.007 |
| Cl26 | 0.051 0.009 -0.015 | -0.052 0.004 0.024 | -0.027 0.006 -0.021 | 0.019 0.003 -0.009 | -0.015 0.148 0.121 |
| Cl27 | 0.009 0.039 -0.035 | 0.044 0.037 -0.002 | -0.016 0.021 0.020 | 0.023 -0.011 -0.004 | -0.030 0.022 -0.005 |
| Cl28 | 0.005 0.043 -0.059 | 0.061 0.054 -0.131 | -0.004 0.019 -0.118 | -0.023 -0.013 -0.004 | -0.001 0.004 0.000 |
| Cl29 | 0.116 -0.016 0.083 | -0.114 0.036 0.007 | -0.009 0.007 0.059 | -0.015 0.016 0.010 | -0.009 -0.006 0.021 |
| Cl30 | 0.093 -0.005 -0.061 | -0.120 0.014 0.001 | -0.022 -0.045 0.014 | 0.018 -0.017 -0.002 | -0.008 0.002 0.005 |
| Cl31 | -0.037 0.030 -0.078 | -0.033 0.026 0.009 | 0.005 -0.024 0.004 | 0.009 -0.034 -0.011 | -0.001 0.008 0.009 |
| Cl32 | -0.022 0.139 0.025 | 0.092 0.047 -0.005 | 0.029 -0.033 0.011 | 0.026 -0.023 -0.012 | -0.010 0.012 -0.015 |
| Cl33 | -0.028 -0.049 0.035 | -0.013 -0.005 -0.019 | 0.040 -0.072 -0.089 | -0.058 0.060 -0.014 | -0.119 0.127 -0.016 |
| Cl34 | -0.020 -0.026 -0.006 | -0.021 -0.030 0.024 | 0.030 -0.044 -0.013 | -0.007 -0.009 0.039 | -0.139 0.052 0.128 |
| Cl35 | 0.031 -0.011 0.002 | 0.164 -0.106 0.027 | 0.079 0.159 -0.013 | -0.004 0.007 0.000 | -0.002 0.002 -0.001 |
| Cl36 | 0.006 0.155 -0.071 | 0.121 0.039 -0.037 | 0.052 0.042 -0.038 | -0.008 -0.010 -0.004 | -0.007 0.001 0.002 |
| Cl37 | -0.006 -0.104 -0.018 | -0.005 0.116 -0.058 | -0.059 0.016 -0.029 | -0.002 -0.022 0.001 | -0.001 0.003 0.002 |
| Cl38 | 0.004 -0.028 0.075 | -0.008 0.041 0.019 | 0.030 -0.013 -0.035 | -0.006 0.036 0.019 | -0.006 0.040 0.029 |
| Cl39 | 0.048 0.013 0.023 | -0.014 -0.011 0.060 | -0.023 0.030 -0.018 | 0.028 -0.039 -0.007 | -0.033 0.048 -0.001 |
| Cl40 | 0.040 0.003 0.041 | -0.002 0.035 -0.001 | -0.025 0.027 0.000 | 0.082 -0.013 -0.064 | -0.018 0.024 0.017 |
| Cl41 | 0.018 0.003 -0.060 | -0.054 0.020 0.018 | -0.008 -0.043 0.000 | 0.094 -0.138 0.029 | -0.014 0.043 0.014 |
| Cl42 | 0.011 -0.011 0.008 | -0.044 -0.007 -0.004 | -0.003 -0.024 -0.056 | 0.052 -0.026 -0.039 | -0.050 0.021 0.044 |
| Bi1 | 0.247 -0.322 -0.284 | -0.295 0.323 -0.009 | -0.054 0.028 -0.046 | 0.000 0.007 0.022 | 0.003 0.001 -0.006 |
| Bi2 | -0.270 0.348 0.243 | -0.091 0.096 0.120 | 0.068 -0.173 -0.101 | -0.008 0.006 0.000 | 0.004 -0.006 -0.001 |
| Bi3 | 0.077 -0.136 -0.058 | 0.369 -0.356 -0.164 | 0.226 -0.245 -0.227 | 0.007 0.007 0.002 | 0.006 -0.007 -0.001 |
| Bi4 | -0.160 -0.007 -0.017 | 0.173 -0.263 -0.080 | -0.246 0.494 0.372 | -0.008 -0.002 0.016 | 0.006 -0.007 0.003 |

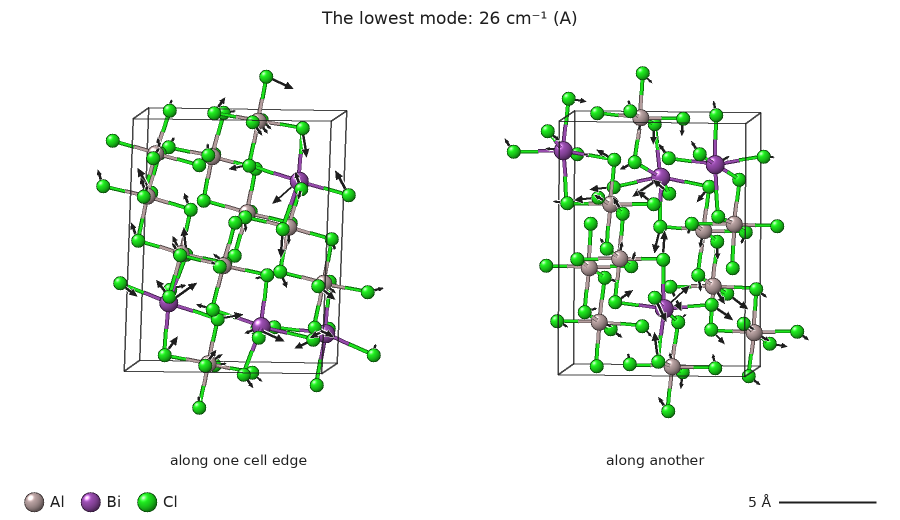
The lowest mode of ordering F1-1 (P1), at 26 cm⁻¹ (A). Its kinetic energy and motion: Bi 55%, Cl 41%. The arrows give the atoms' displacements, much enlarged and seen along two edges of the cell. Those under 15% of the largest are left out.

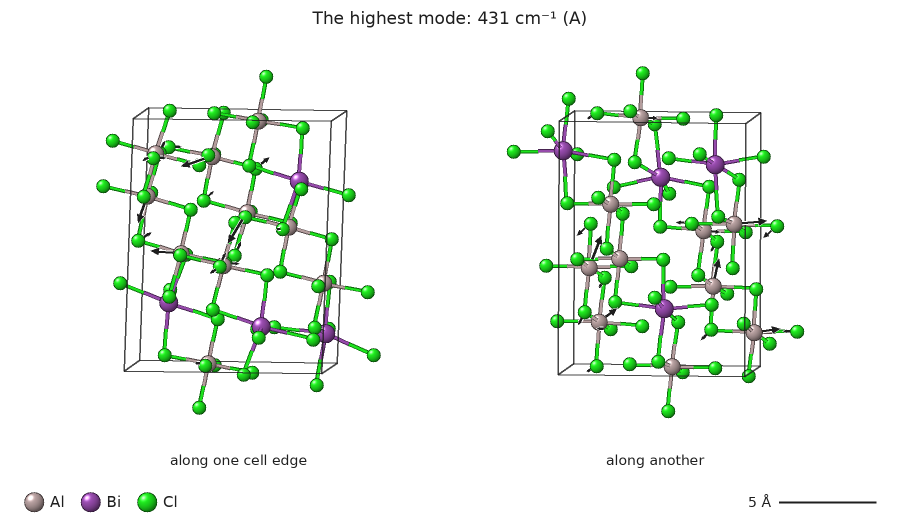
The highest mode of ordering F1-1 (P1), at 431 cm⁻¹ (A). Its kinetic energy and motion: Al 78%, Cl 22%; stretches Al–Cl. The arrows give the atoms' displacements, much enlarged and seen along two edges of the cell. Those under 15% of the largest are left out.

#### Convergence and error bars

To test the settings, a mode was frozen in, by 0.03 Å for the atom that moves most, in both senses. The table has its normal coordinate Q in Å √amu, and the returned forces projected on it, in eV/(Å √amu). The frequency is 521.47 times the root of (F₋ − F₊)/2Q.

| Mode | k-mesh | Cutoff (eV) | Q | F₊ | F₋ | cm⁻¹ |
| --- | --- | --- | --- | --- | --- | --- |
| 180 cm⁻¹ (A) | 3×3×2 | 500 | 0.60345 | -0.072192 | 0.072037 | 180.27 |
| 180 cm⁻¹ (A) | 4×4×3 | 500 | 0.60345 | -0.072192 | 0.072037 | 180.27 |
| 180 cm⁻¹ (A) | 3×3×2 | 650 | 0.60345 | -0.072231 | 0.072028 | 180.29 |
| 431 cm⁻¹ (A) | 3×3×2 | 500 | 0.36628 | -0.249987 | 0.250514 | 431.04 |
| 431 cm⁻¹ (A) | 4×4×3 | 500 | 0.36628 | -0.249987 | 0.250514 | 431.04 |
| 431 cm⁻¹ (A) | 3×3×2 | 650 | 0.36628 | -0.250033 | 0.250564 | 431.08 |

So the mode at 180 cm⁻¹ (A) moves by 0.00 for the finer mesh, 0.02 for the higher cutoff, 0.00 for freezing the mode in place of single atoms and 0.03 for the noise in the force constants, which add in quadrature to ±0.1 cm⁻¹.

So the mode at 431 cm⁻¹ (A) moves by 0.00 for the finer mesh, 0.04 for the higher cutoff, 0.26 for freezing the mode in place of single atoms and 0.04 for the noise in the force constants, which add in quadrature to ±0.3 cm⁻¹.

The error bars are numerical, and rounded up. They leave out the functional's own error, which is usually the larger, and all effects of temperature.

#### Against the learned potential

The search for structures calculated the same modes in its learned interatomic potential, which is neither PET-MAD nor PET-OMat, and returned the frequencies in the last column.

| Place | DFT (cm⁻¹) | Potential (cm⁻¹) |
| --- | --- | --- |
| 1 | 26 | 25 |
| 2 | 29 | 28 |
| 3 | 33 | 33 |
| 4 | 37 | 36 |
| 5 | 40 | 39 |
| 6 | 41 | 41 |
| 7 | 45 | 44 |
| 8 | 47 | 46 |
| 9 | 48 | 47 |
| 10 | 51 | 50 |
| 11 | 52 | 51 |
| 12 | 60 | 59 |
| 13 | 63 | 61 |
| 14 | 66 | 64 |
| 15 | 69 | 67 |
| 16 | 71 | 70 |
| 17 | 71 | 71 |
| 18 | 73 | 73 |
| 19 | 75 | 75 |
| 20 | 79 | 77 |
| 21 | 81 | 80 |
| 22 | 83 | 82 |
| 23 | 84 | 83 |
| 24 | 87 | 85 |
| 25 | 88 | 87 |
| 26 | 93 | 93 |
| 27 | 96 | 94 |
| 28 | 97 | 95 |
| 29 | 101 | 99 |
| 30 | 102 | 100 |
| 31 | 103 | 102 |
| 32 | 104 | 103 |
| 33 | 106 | 105 |
| 34 | 106 | 106 |
| 35 | 107 | 107 |
| 36 | 108 | 108 |
| 37 | 111 | 111 |
| 38 | 113 | 112 |
| 39 | 115 | 113 |
| 40 | 118 | 114 |
| 41 | 119 | 117 |
| 42 | 120 | 119 |
| 43 | 123 | 121 |
| 44 | 123 | 123 |
| 45 | 127 | 126 |
| 46 | 128 | 127 |
| 47 | 129 | 129 |
| 48 | 131 | 131 |
| 49 | 132 | 132 |
| 50 | 133 | 134 |
| 51 | 137 | 137 |
| 52 | 138 | 138 |
| 53 | 139 | 139 |
| 54 | 143 | 142 |
| 55 | 145 | 144 |
| 56 | 147 | 144 |
| 57 | 147 | 147 |
| 58 | 151 | 151 |
| 59 | 153 | 153 |
| 60 | 154 | 154 |
| 61 | 156 | 157 |
| 62 | 159 | 159 |
| 63 | 161 | 161 |
| 64 | 163 | 162 |
| 65 | 168 | 166 |
| 66 | 170 | 168 |
| 67 | 172 | 169 |
| 68 | 175 | 174 |
| 69 | 176 | 177 |
| 70 | 178 | 179 |
| 71 | 179 | 180 |
| 72 | 180 | 180 |
| 73 | 183 | 184 |
| 74 | 185 | 186 |
| 75 | 186 | 187 |
| 76 | 189 | 190 |
| 77 | 191 | 193 |
| 78 | 192 | 194 |
| 79 | 194 | 194 |
| 80 | 195 | 197 |
| 81 | 196 | 198 |
| 82 | 199 | 200 |
| 83 | 199 | 202 |
| 84 | 202 | 204 |
| 85 | 202 | 205 |
| 86 | 203 | 206 |
| 87 | 206 | 208 |
| 88 | 206 | 209 |
| 89 | 207 | 210 |
| 90 | 208 | 211 |
| 91 | 211 | 213 |
| 92 | 213 | 215 |
| 93 | 215 | 217 |
| 94 | 217 | 220 |
| 95 | 220 | 223 |
| 96 | 223 | 224 |
| 97 | 224 | 225 |
| 98 | 226 | 229 |
| 99 | 228 | 231 |
| 100 | 230 | 233 |
| 101 | 232 | 235 |
| 102 | 234 | 238 |
| 103 | 237 | 240 |
| 104 | 239 | 243 |
| 105 | 242 | 246 |
| 106 | 242 | 247 |
| 107 | 243 | 247 |
| 108 | 245 | 248 |
| 109 | 246 | 251 |
| 110 | 247 | 251 |
| 111 | 250 | 254 |
| 112 | 251 | 256 |
| 113 | 253 | 257 |
| 114 | 255 | 259 |
| 115 | 257 | 262 |
| 116 | 258 | 262 |
| 117 | 259 | 264 |
| 118 | 263 | 268 |
| 119 | 267 | 271 |
| 120 | 269 | 273 |
| 121 | 270 | 274 |
| 122 | 273 | 277 |
| 123 | 276 | 280 |
| 124 | 276 | 281 |
| 125 | 279 | 283 |
| 126 | 293 | 300 |
| 127 | 293 | 300 |
| 128 | 294 | 302 |
| 129 | 296 | 303 |
| 130 | 296 | 304 |
| 131 | 298 | 305 |
| 132 | 299 | 306 |
| 133 | 299 | 307 |
| 134 | 301 | 308 |
| 135 | 303 | 310 |
| 136 | 305 | 312 |
| 137 | 312 | 321 |
| 138 | 314 | 324 |
| 139 | 317 | 326 |
| 140 | 321 | 330 |
| 141 | 324 | 333 |
| 142 | 329 | 339 |
| 143 | 330 | 340 |
| 144 | 334 | 345 |
| 145 | 339 | 347 |
| 146 | 342 | 352 |
| 147 | 344 | 354 |
| 148 | 349 | 359 |
| 149 | 355 | 363 |
| 150 | 358 | 369 |
| 151 | 370 | 379 |
| 152 | 373 | 383 |
| 153 | 385 | 395 |
| 154 | 389 | 399 |
| 155 | 391 | 401 |
| 156 | 394 | 405 |
| 157 | 396 | 407 |
| 158 | 398 | 409 |
| 159 | 400 | 412 |
| 160 | 407 | 418 |
| 161 | 407 | 420 |
| 162 | 411 | 422 |
| 163 | 423 | 435 |
| 164 | 425 | 437 |
| 165 | 431 | 442 |

Paired in order of frequency, the learned potential's 165 optical modes differ from DFT's by 5 cm⁻¹ in root mean square, and by 12 at most. Above 100 cm⁻¹ the potential is 1.4% higher at the median. Its lowest is 25 cm⁻¹ and its highest 442. Each method is on its own relaxed cell.

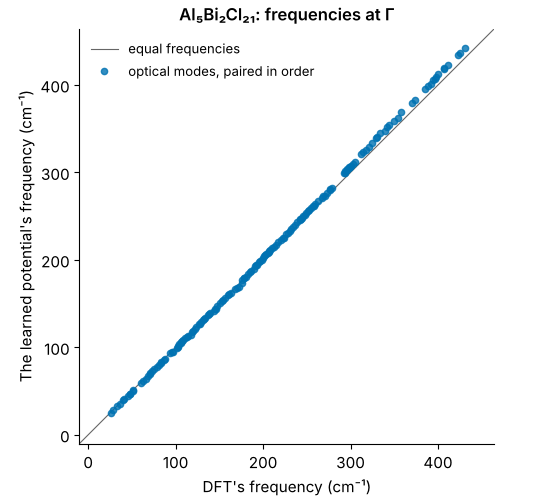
The optical frequencies at Γ of ordering F1-1 (P1), in the learned potential against DFT, paired in order of frequency and not by symmetry. An imaginary frequency is drawn as negative.

### Ordering F1-3 (P1)

#### The relaxed cell

Frequencies are curvatures of the energy at its minimum, and a low one moves a lot with a small error in the structure. So the cell and the atoms were relaxed again with the settings that give the forces: r²SCAN+rVV10 in our DFT code, with projector-augmented waves up to 500 eV and a mesh of 3×3×2 k-points through Γ. All the runs here are without spin polarisation or spin–orbit coupling. Our DFT code's steps follow, between which the energy can also shift slightly as the basis follows the cell. The aim was forces under 0.004 eV/Å and stresses under 0.01 GPa.

| Step | Energy above the lowest (meV/atom) | Largest force component (eV/Å) | Pressure (GPa) |
| --- | --- | --- | --- |
| 1 | 0.027 | 0.0275 | 0.096 |
| 2 | 0.011 | 0.0194 | 0.035 |
| 3 | 0.004 | 0.0065 | 0.001 |
| 4 | 0.004 | 0.0115 | 0.000 |
| 5 | 0.004 | 0.0017 | 0.000 |
| 6 | 0.000 | 0.0017 | 0.000 |

The volume went from 24.713 to 24.749 Å³ per atom. The total energy at rest is -1796.4406 eV per atom, which compares only with runs of the same build and settings. The space group is P1 and the point group 1. The gap on this mesh is 4.08 eV. The primitive cell that it returned, averaged over that symmetry, has these vectors, as rows in Å. They fix the Cartesian axes x, y and z of every tensor below:

```
10.1606   0.0028   0.0034
 2.6149  10.4537  -0.0020
 0.0665   0.5682  13.0492
```

| Atom | Fractional coordinates in the primitive cell |
| --- | --- |
| Al1 | 0.27845 0.96747 0.30325 |
| Al2 | 0.14372 0.32340 0.82400 |
| Al3 | 0.55696 0.83077 0.72967 |
| Al4 | 0.46839 0.19055 0.27362 |
| Al5 | 0.84364 0.65143 0.19159 |
| Al6 | 0.73679 0.05574 0.67708 |
| Al7 | 0.10620 0.50658 0.59849 |
| Al8 | 0.69384 0.23829 0.45395 |
| Al9 | 0.96069 0.09583 0.86081 |
| Al10 | 0.88017 0.46558 0.41404 |
| Cl1 | 0.89533 0.43337 0.23790 |
| Cl2 | 0.93805 0.12910 0.03683 |
| Cl3 | 0.23936 0.18720 0.26993 |
| Cl4 | 0.69792 0.18766 0.28278 |
| Cl5 | 0.64330 0.39408 0.00206 |
| Cl6 | 0.12379 0.36596 0.99716 |
| Cl7 | 0.16347 0.28984 0.64883 |
| Cl8 | 0.24319 0.00562 0.47754 |
| Cl9 | 0.50970 0.04600 0.67800 |
| Cl10 | 0.96608 0.05362 0.68636 |
| Cl11 | 0.92079 0.24657 0.44763 |
| Cl12 | 0.46449 0.23887 0.44516 |
| Cl13 | 0.49778 0.14198 0.10121 |
| Cl14 | 0.53851 0.89313 0.89952 |
| Cl15 | 0.79353 0.87290 0.15466 |
| Cl16 | 0.30233 0.92709 0.12902 |
| Cl17 | 0.18766 0.10402 0.86000 |
| Cl18 | 0.72997 0.10806 0.84865 |
| Cl19 | 0.75944 0.02080 0.50293 |
| Cl20 | 0.82694 0.68232 0.36706 |
| Cl21 | 0.05123 0.72652 0.56207 |
| Cl22 | 0.57052 0.76672 0.56070 |
| Cl23 | 0.50594 0.97162 0.31531 |
| Cl24 | 0.04656 0.97880 0.29142 |
| Cl25 | 0.02181 0.87760 0.89502 |
| Cl26 | 0.08507 0.54031 0.77469 |
| Cl27 | 0.31772 0.64067 0.98641 |
| Cl28 | 0.85510 0.61715 0.01463 |
| Cl29 | 0.78258 0.83832 0.72020 |
| Cl30 | 0.32801 0.83047 0.73613 |
| Cl31 | 0.33002 0.74715 0.33650 |
| Cl32 | 0.40337 0.40885 0.23264 |
| Cl33 | 0.65050 0.45922 0.41933 |
| Cl34 | 0.11191 0.45602 0.42665 |
| Cl35 | 0.07309 0.64147 0.18907 |
| Cl36 | 0.61338 0.66289 0.19036 |
| Cl37 | 0.62294 0.61486 0.78217 |
| Cl38 | 0.67329 0.27185 0.62811 |
| Cl39 | 0.91669 0.31619 0.82491 |
| Cl40 | 0.37535 0.31451 0.83065 |
| Cl41 | 0.33556 0.50345 0.59588 |
| Cl42 | 0.87555 0.51061 0.58649 |
| Bi1 | 0.04724 0.88629 0.10439 |
| Bi2 | 0.38329 0.38095 0.02726 |
| Bi3 | 0.30850 0.75701 0.54359 |
| Bi4 | 0.58778 0.65140 0.98419 |

#### Displaced cells and force constants

Each atom that symmetry doesn't relate to an earlier one was moved by 0.015 Å, in as many directions as its site's symmetry needs, and in both senses unless symmetry turns one into the other. That takes 336 cells, where there would be 336 without symmetry. Our DFT code returned these energies in eV (at zero smearing) and forces along x, y and z in eV/Å, with the shifts in Å:

```
at rest; energy -100600.673577
Al1 0.00025 0.00019 0.00102
Al2 0.00006 -0.00002 -0.00084
Al3 -0.00017 -0.00037 -0.00003
Al4 -0.00018 0.00011 0.00028
Al5 -0.00058 -0.00041 0.00066
Al6 -0.00018 0.00006 -0.00009
Al7 -0.00025 -0.00021 -0.00024
Al8 0.00006 0.00039 0.00062
Al9 0.00058 0.00027 -0.00058
Al10 0.00013 -0.00042 0.00081
Cl1 0.00006 0.00033 -0.00071
Cl2 0.00029 -0.00124 0.00082
Cl3 0.00004 0.00003 0.00006
Cl4 -0.00019 -0.00022 -0.00047
Cl5 0.00047 -0.00030 -0.00001
Cl6 0.00010 0.00001 0.00019
Cl7 0.00010 -0.00016 0.00012
Cl8 -0.00004 0.00053 -0.00051
Cl9 0.00003 -0.00028 0.00015
Cl10 -0.00011 0.00015 0.00044
Cl11 -0.00009 -0.00027 -0.00019
Cl12 0.00013 -0.00035 -0.00026
Cl13 0.00010 -0.00013 -0.00009
Cl14 0.00002 -0.00007 0.00029
Cl15 0.00029 -0.00002 -0.00021
Cl16 0.00015 -0.00025 -0.00018
Cl17 -0.00026 -0.00025 0.00027
Cl18 0.00016 -0.00008 0.00047
Cl19 0.00017 -0.00009 -0.00023
Cl20 0.00008 0.00040 -0.00059
Cl21 -0.00024 -0.00029 0.00002
Cl22 0.00015 0.00001 0.00031
Cl23 -0.00003 0.00001 -0.00004
Cl24 -0.00055 -0.00041 -0.00067
Cl25 -0.00011 -0.00006 -0.00011
Cl26 -0.00001 -0.00004 0.00070
Cl27 0.00007 0.00016 0.00010
Cl28 0.00052 0.00031 0.00004
Cl29 0.00007 0.00007 -0.00002
Cl30 -0.00024 -0.00024 -0.00031
Cl31 -0.00010 0.00007 -0.00056
Cl32 0.00001 0.00012 0.00027
Cl33 -0.00012 -0.00008 -0.00010
Cl34 -0.00006 -0.00003 -0.00026
Cl35 -0.00004 0.00030 -0.00031
Cl36 -0.00019 0.00009 0.00061
Cl37 0.00017 0.00019 0.00055
Cl38 -0.00001 -0.00012 -0.00012
Cl39 -0.00013 0.00012 0.00007
Cl40 -0.00030 0.00002 0.00018
Cl41 -0.00031 -0.00015 0.00005
Cl42 0.00012 -0.00001 -0.00004
Bi1 -0.00068 0.00126 0.00013
Bi2 0.00009 0.00032 -0.00043
Bi3 0.00072 0.00061 0.00068
Bi4 0.00000 0.00044 -0.00171

Al1 moved by 0.01500 0.00000 0.00001; energy -100600.672469
Al1 -0.14806 -0.00812 -0.00119
Al2 -0.00091 -0.00046 -0.00113
Al3 -0.00029 0.00012 0.00107
Al4 0.00467 0.03397 -0.00807
Al5 0.00350 0.00036 -0.00024
Al6 0.00064 -0.00020 0.00179
Al7 -0.00030 0.00057 0.00029
Al8 0.00564 0.00135 0.00269
Al9 0.00044 -0.00234 0.00237
Al10 0.00028 -0.00184 0.00129
Cl1 -0.00040 0.00008 -0.00047
Cl2 0.00016 -0.00098 -0.00182
Cl3 0.01442 -0.00259 0.00123
Cl4 -0.00579 -0.00330 -0.00103
Cl5 0.00021 -0.00065 0.00017
Cl6 0.00082 0.00018 0.00065
Cl7 0.00017 -0.00013 -0.00001
Cl8 0.00901 -0.00186 -0.00476
Cl9 -0.00008 -0.00009 -0.00001
Cl10 -0.00075 0.00059 -0.00079
Cl11 -0.00122 0.00040 -0.00064
Cl12 -0.00222 -0.00390 -0.00281
Cl13 0.00092 -0.00432 0.00479
Cl14 0.00005 -0.00034 0.00026
Cl15 -0.00241 -0.00161 -0.00098
Cl16 0.01519 -0.00082 -0.00434
Cl17 0.00048 0.00034 -0.00004
Cl18 -0.00067 0.00010 -0.00027
Cl19 -0.00020 -0.00002 -0.00130
Cl20 -0.00006 0.00052 -0.00014
Cl21 0.00033 -0.00101 0.00011
Cl22 0.00136 -0.00022 -0.00071
Cl23 0.05669 -0.01558 0.00824
Cl24 0.04549 -0.01031 -0.01607
Cl25 -0.00105 0.00167 -0.00757
Cl26 0.00010 -0.00026 0.00084
Cl27 0.00015 -0.00189 0.00035
Cl28 -0.00028 0.00018 -0.00006
Cl29 -0.00043 0.00008 -0.00023
Cl30 0.00039 -0.00042 -0.00019
Cl31 0.00931 0.00164 -0.00025
Cl32 0.00079 -0.00009 0.00063
Cl33 -0.00129 -0.00040 -0.00024
Cl34 0.00006 -0.00002 -0.00058
Cl35 -0.00188 -0.00173 0.00014
Cl36 -0.00103 0.00007 0.00174
Cl37 0.00013 0.00020 0.00060
Cl38 -0.00056 -0.00001 -0.00086
Cl39 0.00014 0.00068 -0.00031
Cl40 0.00027 0.00017 0.00080
Cl41 -0.00027 -0.00119 0.00014
Cl42 0.00000 0.00011 -0.00015
Bi1 0.00250 0.01340 0.03421
Bi2 -0.00131 0.00534 -0.00307
Bi3 -0.00335 0.00353 -0.00089
Bi4 0.00051 0.00106 -0.00317

Al1 moved by -0.01500 0.00000 -0.00001; energy -100600.672463
Al1 0.14831 0.00794 0.00333
Al2 0.00104 0.00042 -0.00055
Al3 -0.00008 -0.00086 -0.00113
Al4 -0.00506 -0.03341 0.00855
Al5 -0.00466 -0.00119 0.00155
Al6 -0.00101 0.00032 -0.00196
Al7 -0.00018 -0.00099 -0.00078
Al8 -0.00551 -0.00055 -0.00145
Al9 0.00072 0.00290 -0.00355
Al10 -0.00002 0.00100 0.00035
Cl1 0.00051 0.00058 -0.00095
Cl2 0.00042 -0.00149 0.00347
Cl3 -0.01432 0.00211 -0.00102
Cl4 0.00540 0.00286 0.00010
Cl5 0.00075 0.00005 -0.00019
Cl6 -0.00062 -0.00017 -0.00027
Cl7 0.00002 -0.00019 0.00025
Cl8 -0.00901 0.00278 0.00332
Cl9 0.00014 -0.00046 0.00031
Cl10 0.00053 -0.00030 0.00167
Cl11 0.00104 -0.00096 0.00027
Cl12 0.00248 0.00317 0.00227
Cl13 -0.00070 0.00401 -0.00493
Cl14 0.00000 0.00020 0.00032
Cl15 0.00296 0.00157 0.00057
Cl16 -0.01503 0.00042 0.00445
Cl17 -0.00100 -0.00084 0.00059
Cl18 0.00099 -0.00025 0.00120
Cl19 0.00055 -0.00017 0.00082
Cl20 0.00021 0.00030 -0.00104
Cl21 -0.00083 0.00043 -0.00006
Cl22 -0.00103 0.00024 0.00131
Cl23 -0.05080 0.01559 -0.00786
Cl24 -0.05230 0.00984 0.01443
Cl25 0.00083 -0.00181 0.00741
Cl26 -0.00012 0.00019 0.00057
Cl27 -0.00002 0.00220 -0.00015
Cl28 0.00132 0.00044 0.00015
Cl29 0.00058 0.00006 0.00018
Cl30 -0.00085 -0.00007 -0.00039
Cl31 -0.00949 -0.00095 -0.00092
Cl32 -0.00074 0.00032 -0.00010
Cl33 0.00106 0.00024 0.00005
Cl34 -0.00019 -0.00003 0.00006
Cl35 0.00181 0.00235 -0.00076
Cl36 0.00065 0.00012 -0.00051
Cl37 0.00022 0.00019 0.00050
Cl38 0.00054 -0.00024 0.00062
Cl39 -0.00041 -0.00043 0.00045
Cl40 -0.00087 -0.00013 -0.00044
Cl41 -0.00036 0.00086 -0.00003
Cl42 0.00023 -0.00013 0.00007
Bi1 -0.00383 -0.01097 -0.03422
Bi2 0.00147 -0.00468 0.00221
Bi3 0.00479 -0.00223 0.00211
Bi4 -0.00052 -0.00017 -0.00027

Al1 moved by 0.00364 0.01455 0.00000; energy -100600.672409
Al1 -0.04375 -0.14992 0.00521
Al2 -0.00072 -0.00059 -0.00227
Al3 -0.00290 -0.00152 -0.00080
Al4 0.03418 0.00841 -0.00166
Al5 -0.00020 0.00131 -0.00041
Al6 -0.00032 -0.00123 0.00116
Al7 0.00102 0.00291 0.00076
Al8 0.00364 0.00150 0.00140
Al9 0.00105 -0.00099 0.00009
Al10 -0.00137 0.00161 0.00208
Cl1 0.00008 -0.00175 -0.00047
Cl2 -0.00010 -0.00009 0.00015
Cl3 -0.00935 0.05611 -0.00948
Cl4 -0.00188 -0.00021 -0.00066
Cl5 -0.00065 -0.00166 0.00038
Cl6 0.00010 0.00019 0.00183
Cl7 0.00012 -0.00039 -0.00001
Cl8 0.00153 0.02021 0.00648
Cl9 0.00047 0.00079 -0.00004
Cl10 -0.00038 0.00038 -0.00004
Cl11 0.00064 -0.00079 -0.00014
Cl12 -0.00502 -0.00141 -0.00272
Cl13 -0.00233 -0.00146 0.00508
Cl14 0.00066 -0.00036 0.00099
Cl15 -0.00146 0.00010 0.00041
Cl16 -0.00023 0.00901 0.00674
Cl17 -0.00011 0.00068 0.00007
Cl18 0.00001 0.00018 0.00037
Cl19 -0.00007 0.00065 -0.00125
Cl20 0.00018 -0.00036 -0.00050
Cl21 -0.00254 -0.00239 0.00046
Cl22 0.00118 0.00057 0.00135
Cl23 0.00895 0.01131 -0.00055
Cl24 0.00839 0.00711 -0.00260
Cl25 -0.00032 0.00073 -0.00167
Cl26 -0.00008 -0.00084 0.00148
Cl27 -0.00034 -0.00218 0.00044
Cl28 0.00049 0.00004 -0.00043
Cl29 0.00037 0.00075 -0.00006
Cl30 0.00307 0.00285 0.00664
Cl31 0.00163 0.04912 0.01118
Cl32 -0.00339 -0.00546 0.00324
Cl33 -0.00018 -0.00172 -0.00011
Cl34 -0.00020 -0.00077 -0.00193
Cl35 -0.00190 -0.00013 -0.00029
Cl36 0.00086 -0.00011 0.00036
Cl37 0.00044 -0.00030 0.00075
Cl38 -0.00041 -0.00004 -0.00126
Cl39 0.00000 0.00045 0.00008
Cl40 0.00010 0.00034 0.00146
Cl41 -0.00079 -0.00028 -0.00015
Cl42 0.00022 -0.00058 -0.00059
Bi1 0.00856 0.00161 0.00921
Bi2 0.00174 0.00615 -0.00693
Bi3 0.00089 -0.01038 -0.03157
Bi4 0.00044 0.00287 -0.00123

Al1 moved by -0.00364 -0.01455 0.00000; energy -100600.672404
Al1 0.04359 0.15004 -0.00310
Al2 0.00084 0.00055 0.00059
Al3 0.00258 0.00078 0.00074
Al4 -0.03417 -0.00819 0.00222
Al5 -0.00094 -0.00209 0.00172
Al6 -0.00003 0.00135 -0.00135
Al7 -0.00153 -0.00333 -0.00122
Al8 -0.00350 -0.00075 -0.00018
Al9 0.00011 0.00150 -0.00124
Al10 0.00162 -0.00244 -0.00044
Cl1 0.00004 0.00240 -0.00094
Cl2 0.00069 -0.00239 0.00148
Cl3 0.00964 -0.05054 0.00844
Cl4 0.00149 -0.00021 -0.00027
Cl5 0.00160 0.00106 -0.00040
Cl6 0.00009 -0.00018 -0.00144
Cl7 0.00007 0.00008 0.00023
Cl8 -0.00161 -0.01933 -0.00777
Cl9 -0.00042 -0.00135 0.00034
Cl10 0.00016 -0.00008 0.00091
Cl11 -0.00081 0.00026 -0.00024
Cl12 0.00524 0.00073 0.00219
Cl13 0.00249 0.00121 -0.00523
Cl14 -0.00062 0.00021 -0.00042
Cl15 0.00201 -0.00016 -0.00083
Cl16 0.00048 -0.00939 -0.00686
Cl17 -0.00040 -0.00117 0.00047
Cl18 0.00031 -0.00033 0.00056
Cl19 0.00042 -0.00083 0.00079
Cl20 -0.00003 0.00116 -0.00067
Cl21 0.00207 0.00180 -0.00041
Cl22 -0.00088 -0.00055 -0.00074
Cl23 -0.00916 -0.01131 0.00044
Cl24 -0.00918 -0.00789 0.00123
Cl25 0.00009 -0.00084 0.00142
Cl26 0.00006 0.00077 -0.00008
Cl27 0.00047 0.00249 -0.00024
Cl28 0.00054 0.00057 0.00052
Cl29 -0.00023 -0.00061 0.00001
Cl30 -0.00358 -0.00336 -0.00729
Cl31 -0.00184 -0.05435 -0.01130
Cl32 0.00342 0.00570 -0.00269
Cl33 -0.00007 0.00157 -0.00008
Cl34 0.00008 0.00071 0.00140
Cl35 0.00184 0.00070 -0.00031
Cl36 -0.00126 0.00030 0.00087
Cl37 -0.00010 0.00069 0.00035
Cl38 0.00038 -0.00020 0.00102
Cl39 -0.00026 -0.00020 0.00006
Cl40 -0.00070 -0.00029 -0.00109
Cl41 0.00017 -0.00002 0.00026
Cl42 0.00002 0.00056 0.00050
Bi1 -0.00987 0.00100 -0.00891
Bi2 -0.00155 -0.00549 0.00604
Bi3 0.00056 0.01169 0.03312
Bi4 -0.00044 -0.00198 -0.00220

Al1 moved by 0.00008 0.00065 0.01499; energy -100600.672550
Al1 -0.00279 -0.00157 -0.13806
Al2 -0.00013 -0.00182 0.00420
Al3 0.00264 -0.00049 0.00714
Al4 -0.00562 0.00173 -0.00643
Al5 0.00023 0.00281 -0.00173
Al6 0.00050 0.00031 0.00145
Al7 -0.00408 -0.00146 0.00007
Al8 -0.00004 -0.00021 -0.00085
Al9 0.00182 -0.00100 0.00581
Al10 0.00032 0.00115 -0.00229
Cl1 -0.00006 -0.00030 0.00093
Cl2 -0.00056 0.00037 -0.00171
Cl3 0.00297 -0.00723 0.00958
Cl4 -0.00059 -0.00021 0.00113
Cl5 0.00064 -0.00032 -0.00024
Cl6 0.00001 0.00006 -0.00103
Cl7 0.00082 0.00009 -0.00180
Cl8 -0.00291 0.02682 0.04185
Cl9 -0.00136 -0.00021 -0.00061
Cl10 0.00024 -0.00002 -0.00162
Cl11 0.00024 -0.00045 0.00022
Cl12 -0.00001 0.00019 0.00151
Cl13 0.00034 0.00060 0.00144
Cl14 -0.00012 -0.00067 -0.00317
Cl15 -0.00716 -0.00183 0.00299
Cl16 -0.01891 0.00302 0.04174
Cl17 -0.00030 0.00090 -0.00090
Cl18 -0.00024 -0.00040 -0.00165
Cl19 0.00017 -0.00022 0.00033
Cl20 -0.00002 -0.00020 0.00135
Cl21 0.00155 0.00143 -0.00059
Cl22 -0.00269 -0.00009 -0.00221
Cl23 0.00390 -0.00293 0.00891
Cl24 -0.00131 0.00093 0.01150
Cl25 -0.00011 0.00086 -0.00336
Cl26 0.00034 0.00009 -0.00137
Cl27 0.00084 -0.00234 -0.00067
Cl28 0.00065 -0.00010 -0.00024
Cl29 -0.00020 0.00014 -0.00100
Cl30 -0.00206 -0.00016 -0.00326
Cl31 0.00049 -0.00194 0.01185
Cl32 0.00051 0.00095 0.00059
Cl33 -0.00032 -0.00046 0.00033
Cl34 0.00081 0.00042 0.00130
Cl35 -0.00067 -0.00200 0.00101
Cl36 0.00009 -0.00075 0.00033
Cl37 -0.00003 0.00066 -0.00217
Cl38 0.00001 -0.00009 -0.00035
Cl39 0.00001 0.00065 -0.00101
Cl40 -0.00068 -0.00011 -0.00135
Cl41 0.00348 0.00754 -0.00206
Cl42 0.00052 0.00016 0.00041
Bi1 0.03256 0.00670 0.00280
Bi2 0.00024 0.00054 0.00090
Bi3 -0.00114 -0.03289 0.01691
Bi4 -0.00281 0.00330 0.00316

Al1 moved by -0.00008 -0.00065 -0.01499; energy -100600.672519
Al1 0.00378 0.00232 0.14015
Al2 0.00026 0.00179 -0.00586
Al3 -0.00298 -0.00026 -0.00720
Al4 0.00516 -0.00161 0.00704
Al5 -0.00137 -0.00363 0.00306
Al6 -0.00086 -0.00019 -0.00165
Al7 0.00356 0.00105 -0.00057
Al8 0.00015 0.00098 0.00205
Al9 -0.00067 0.00153 -0.00697
Al10 -0.00007 -0.00199 0.00390
Cl1 0.00018 0.00097 -0.00234
Cl2 0.00115 -0.00285 0.00334
Cl3 -0.00289 0.00689 -0.00931
Cl4 0.00022 -0.00021 -0.00206
Cl5 0.00031 -0.00027 0.00021
Cl6 0.00019 -0.00005 0.00142
Cl7 -0.00062 -0.00041 0.00203
Cl8 0.00221 -0.02449 -0.03773
Cl9 0.00140 -0.00035 0.00091
Cl10 -0.00045 0.00032 0.00249
Cl11 -0.00041 -0.00010 -0.00059
Cl12 0.00027 -0.00087 -0.00200
Cl13 -0.00014 -0.00087 -0.00166
Cl14 0.00016 0.00054 0.00375
Cl15 0.00778 0.00179 -0.00343
Cl16 0.01961 -0.00481 -0.04743
Cl17 -0.00021 -0.00140 0.00144
Cl18 0.00056 0.00024 0.00259
Cl19 0.00018 0.00003 -0.00078
Cl20 0.00017 0.00100 -0.00253
Cl21 -0.00203 -0.00201 0.00064
Cl22 0.00298 0.00012 0.00282
Cl23 -0.00446 0.00296 -0.00909
Cl24 0.00073 -0.00181 -0.01286
Cl25 -0.00013 -0.00098 0.00313
Cl26 -0.00036 -0.00017 0.00277
Cl27 -0.00070 0.00268 0.00088
Cl28 0.00038 0.00071 0.00032
Cl29 0.00033 -0.00001 0.00095
Cl30 0.00158 -0.00033 0.00268
Cl31 -0.00070 0.00251 -0.01302
Cl32 -0.00046 -0.00070 -0.00007
Cl33 0.00009 0.00030 -0.00052
Cl34 -0.00093 -0.00047 -0.00181
Cl35 0.00059 0.00261 -0.00164
Cl36 -0.00048 0.00095 0.00088
Cl37 0.00038 -0.00027 0.00326
Cl38 -0.00003 -0.00016 0.00012
Cl39 -0.00027 -0.00041 0.00114
Cl40 0.00007 0.00015 0.00170
Cl41 -0.00407 -0.00779 0.00216
Cl42 -0.00028 -0.00019 -0.00048
Bi1 -0.03418 -0.00423 -0.00249
Bi2 -0.00006 0.00009 -0.00173
Bi3 0.00253 0.03380 -0.01546
Bi4 0.00283 -0.00245 -0.00658

Al2 moved by 0.01500 0.00000 0.00001; energy -100600.672471
Al1 -0.00073 -0.00037 0.00086
Al2 -0.14753 -0.00590 -0.00212
Al3 0.00020 -0.00222 0.00055
Al4 -0.00019 -0.00272 0.00300
Al5 -0.00019 -0.00006 0.00015
Al6 0.00536 0.00101 0.00234
Al7 -0.00424 0.00095 0.00022
Al8 0.00091 0.00016 0.00248
Al9 0.00375 0.03377 -0.00801
Al10 0.00018 0.00019 0.00248
Cl1 -0.00003 0.00015 -0.00079
Cl2 0.00094 -0.00548 0.00501
Cl3 0.00074 0.00065 -0.00021
Cl4 -0.00100 -0.00007 -0.00116
Cl5 -0.00201 -0.00101 -0.00055
Cl6 0.01417 -0.00078 -0.00412
Cl7 0.00795 -0.00104 -0.00201
Cl8 0.00013 0.00011 -0.00047
Cl9 -0.00132 0.00054 -0.00040
Cl10 -0.00193 -0.00306 -0.00202
Cl11 -0.00015 -0.00019 -0.00033
Cl12 -0.00056 0.00010 -0.00143
Cl13 -0.00031 0.00066 -0.00184
Cl14 -0.00006 -0.00033 0.00070
Cl15 0.00021 -0.00019 -0.00002
Cl16 0.00087 -0.00017 0.00010
Cl17 0.01452 -0.00301 0.00135
Cl18 -0.00590 -0.00334 -0.00053
Cl19 -0.00040 0.00005 -0.00094
Cl20 0.00005 0.00040 -0.00101
Cl21 0.00024 -0.00049 -0.00024
Cl22 0.00011 0.00024 0.00022
Cl23 0.00023 0.00050 -0.00040
Cl24 0.00003 -0.00036 -0.00007
Cl25 0.00071 -0.00034 0.00026
Cl26 0.00904 -0.00073 0.00063
Cl27 -0.00176 -0.00310 0.00026
Cl28 -0.00038 0.00023 0.00056
Cl29 -0.00109 -0.00027 -0.00019
Cl30 -0.00027 -0.00034 -0.00084
Cl31 0.00000 -0.00010 -0.00068
Cl32 -0.00140 0.00094 -0.00830
Cl33 -0.00066 -0.00010 -0.00035
Cl34 0.00062 -0.00033 -0.00034
Cl35 -0.00022 -0.00091 0.00029
Cl36 -0.00068 0.00003 0.00078
Cl37 -0.00006 0.00063 0.00106
Cl38 -0.00027 -0.00003 -0.00114
Cl39 0.05288 -0.01472 0.00482
Cl40 0.05002 -0.00747 -0.01772
Cl41 0.00070 -0.00137 0.00021
Cl42 0.00114 -0.00073 -0.00098
Bi1 -0.00201 0.00581 -0.00222
Bi2 0.00491 0.01079 0.03487
Bi3 0.00047 0.00268 0.00116
Bi4 0.00423 0.00074 -0.00292

Al2 moved by -0.01500 0.00000 -0.00001; energy -100600.672468
Al1 0.00122 0.00074 0.00119
Al2 0.14788 0.00641 -0.00004
Al3 -0.00056 0.00147 -0.00062
Al4 -0.00018 0.00291 -0.00242
Al5 -0.00095 -0.00077 0.00118
Al6 -0.00572 -0.00092 -0.00255
Al7 0.00373 -0.00144 -0.00057
Al8 -0.00079 0.00062 -0.00126
Al9 -0.00255 -0.03358 0.00693
Al10 0.00009 -0.00104 -0.00085
Cl1 0.00015 0.00051 -0.00063
Cl2 -0.00037 0.00304 -0.00341
Cl3 -0.00065 -0.00059 0.00032
Cl4 0.00061 -0.00036 0.00022
Cl5 0.00300 0.00042 0.00053
Cl6 -0.01384 0.00067 0.00398
Cl7 -0.00781 0.00087 0.00275
Cl8 -0.00022 0.00095 -0.00056
Cl9 0.00137 -0.00108 0.00070
Cl10 0.00171 0.00340 0.00291
Cl11 -0.00003 -0.00035 -0.00003
Cl12 0.00083 -0.00079 0.00091
Cl13 0.00051 -0.00091 0.00165
Cl14 0.00010 0.00019 -0.00012
Cl15 0.00037 0.00015 -0.00039
Cl16 -0.00058 -0.00033 -0.00046
Cl17 -0.01508 0.00307 -0.00092
Cl18 0.00622 0.00319 0.00147
Cl19 0.00074 -0.00024 0.00048
Cl20 0.00010 0.00041 -0.00017
Cl21 -0.00071 -0.00008 0.00027
Cl22 0.00020 -0.00022 0.00040
Cl23 -0.00028 -0.00048 0.00032
Cl24 -0.00113 -0.00047 -0.00127
Cl25 -0.00096 0.00022 -0.00048
Cl26 -0.00905 0.00012 0.00089
Cl27 0.00189 0.00341 -0.00006
Cl28 0.00141 0.00038 -0.00048
Cl29 0.00123 0.00041 0.00015
Cl30 -0.00021 -0.00015 0.00023
Cl31 -0.00020 0.00024 -0.00045
Cl32 0.00142 -0.00070 0.00877
Cl33 0.00042 -0.00006 0.00016
Cl34 -0.00075 0.00028 -0.00020
Cl35 0.00015 0.00152 -0.00091
Cl36 0.00029 0.00016 0.00043
Cl37 0.00041 -0.00025 0.00003
Cl38 0.00025 -0.00021 0.00092
Cl39 -0.05920 0.01492 -0.00468
Cl40 -0.04487 0.00724 0.01820
Cl41 -0.00127 0.00108 -0.00010
Cl42 -0.00093 0.00071 0.00090
Bi1 0.00066 -0.00332 0.00248
Bi2 -0.00476 -0.01009 -0.03547
Bi3 0.00094 -0.00145 0.00020
Bi4 -0.00421 0.00014 -0.00049

Al2 moved by 0.00364 0.01455 0.00000; energy -100600.672400
Al1 -0.00042 -0.00040 -0.00075
Al2 -0.04130 -0.15133 0.00590
Al3 -0.00187 0.00144 0.00147
Al4 0.00017 -0.00112 0.00082
Al5 0.00005 0.00088 0.00126
Al6 0.00375 0.00128 0.00066
Al7 0.00049 -0.01503 -0.03065
Al8 0.00018 -0.00086 0.00161
Al9 0.03457 0.00925 -0.00309
Al10 0.00075 -0.00167 -0.00128
Cl1 -0.00012 0.00031 -0.00094
Cl2 -0.00215 -0.00304 0.00570
Cl3 0.00023 0.00076 -0.00004
Cl4 -0.00041 0.00001 -0.00051
Cl5 -0.00233 -0.00101 0.00046
Cl6 -0.00141 0.01094 0.00680
Cl7 0.00145 0.02159 0.01067
Cl8 0.00005 -0.00039 -0.00010
Cl9 0.00075 -0.00070 0.00031
Cl10 -0.00522 -0.00094 -0.00216
Cl11 0.00002 0.00072 -0.00017
Cl12 -0.00014 -0.00007 -0.00055
Cl13 -0.00028 0.00107 -0.00062
Cl14 0.00027 -0.00203 0.00047
Cl15 -0.00050 -0.00111 0.00020
Cl16 0.00019 -0.00019 0.00132
Cl17 -0.01092 0.04990 -0.00766
Cl18 -0.00147 -0.00001 0.00015
Cl19 -0.00031 -0.00013 -0.00133
Cl20 -0.00003 0.00015 0.00004
Cl21 -0.00280 -0.00444 0.00456
Cl22 -0.00064 -0.00042 -0.00051
Cl23 0.00012 0.00028 0.00001
Cl24 -0.00022 -0.00013 0.00051
Cl25 -0.00333 -0.00556 0.00258
Cl26 0.00079 0.05787 0.00517
Cl27 -0.00123 -0.00104 -0.00035
Cl28 0.00043 0.00001 -0.00065
Cl29 -0.00026 -0.00152 0.00008
Cl30 -0.00046 -0.00139 -0.00231
Cl31 -0.00006 -0.00058 -0.00023
Cl32 -0.00028 0.00070 -0.00172
Cl33 0.00032 0.00064 0.00008
Cl34 -0.00048 0.00136 -0.00125
Cl35 -0.00071 -0.00130 0.00027
Cl36 0.00002 -0.00012 0.00052
Cl37 0.00041 -0.00041 0.00061
Cl38 -0.00028 0.00068 -0.00106
Cl39 0.00958 0.01197 -0.00051
Cl40 0.00875 0.00846 -0.00253
Cl41 -0.00308 -0.00041 0.00297
Cl42 0.00165 0.00165 0.00393
Bi1 0.00071 0.00691 -0.00564
Bi2 0.01060 -0.00016 0.00910
Bi3 0.00588 0.00570 0.00118
Bi4 0.00053 0.00296 -0.00283

Al2 moved by -0.00364 -0.01455 0.00000; energy -100600.672396
Al1 0.00091 0.00079 0.00280
Al2 0.04217 0.15197 -0.00740
Al3 0.00153 -0.00218 -0.00153
Al4 -0.00053 0.00136 -0.00026
Al5 -0.00120 -0.00171 0.00006
Al6 -0.00413 -0.00113 -0.00084
Al7 -0.00101 0.01448 0.02994
Al8 -0.00007 0.00165 -0.00038
Al9 -0.03378 -0.00874 0.00196
Al10 -0.00049 0.00082 0.00289
Cl1 0.00024 0.00036 -0.00047
Cl2 0.00277 0.00056 -0.00409
Cl3 -0.00015 -0.00071 0.00016
Cl4 0.00003 -0.00045 -0.00042
Cl5 0.00332 0.00043 -0.00049
Cl6 0.00164 -0.01106 -0.00663
Cl7 -0.00124 -0.02172 -0.01014
Cl8 -0.00014 0.00145 -0.00092
Cl9 -0.00070 0.00014 0.00000
Cl10 0.00506 0.00123 0.00304
Cl11 -0.00019 -0.00126 -0.00021
Cl12 0.00040 -0.00062 0.00003
Cl13 0.00048 -0.00133 0.00044
Cl14 -0.00024 0.00191 0.00010
Cl15 0.00109 0.00107 -0.00061
Cl16 0.00010 -0.00031 -0.00169
Cl17 0.01031 -0.05584 0.00944
Cl18 0.00179 -0.00017 0.00077
Cl19 0.00066 -0.00007 0.00088
Cl20 0.00018 0.00067 -0.00122
Cl21 0.00232 0.00384 -0.00450
Cl22 0.00094 0.00044 0.00112
Cl23 -0.00019 -0.00027 -0.00009
Cl24 -0.00087 -0.00070 -0.00186
Cl25 0.00310 0.00544 -0.00282
Cl26 -0.00101 -0.05300 -0.00514
Cl27 0.00135 0.00139 0.00053
Cl28 0.00061 0.00060 0.00073
Cl29 0.00040 0.00165 -0.00013
Cl30 -0.00004 0.00091 0.00170
Cl31 -0.00014 0.00071 -0.00090
Cl32 0.00031 -0.00047 0.00229
Cl33 -0.00055 -0.00079 -0.00026
Cl34 0.00036 -0.00141 0.00073
Cl35 0.00063 0.00190 -0.00089
Cl36 -0.00041 0.00031 0.00069
Cl37 -0.00007 0.00080 0.00048
Cl38 0.00026 -0.00094 0.00082
Cl39 -0.00972 -0.01170 0.00066
Cl40 -0.00963 -0.00846 0.00294
Cl41 0.00244 0.00012 -0.00283
Cl42 -0.00140 -0.00166 -0.00396
Bi1 -0.00207 -0.00441 0.00593
Bi2 -0.01049 0.00072 -0.01002
Bi3 -0.00443 -0.00447 0.00015
Bi4 -0.00052 -0.00213 -0.00057

Al2 moved by 0.00008 0.00065 0.01499; energy -100600.672420
Al1 -0.00007 -0.00124 0.00603
Al2 -0.00208 -0.00012 -0.15365
Al3 0.00028 0.00081 -0.00369
Al4 0.00101 -0.00076 0.00633
Al5 -0.00166 0.00034 0.00501
Al6 -0.00005 -0.00064 -0.00160
Al7 -0.00085 -0.03107 0.01455
Al8 0.00137 0.00094 0.00199
Al9 -0.00472 0.00020 -0.00656
Al10 0.00387 -0.00116 0.00884
Cl1 -0.00027 0.00026 -0.00380
Cl2 0.00042 -0.00003 0.00163
Cl3 0.00005 0.00118 -0.00120
Cl4 -0.00078 -0.00060 -0.00257
Cl5 -0.00849 -0.00303 0.00174
Cl6 -0.02083 0.01005 0.05033
Cl7 -0.00074 0.02311 0.04614
Cl8 0.00018 0.00150 -0.00313
Cl9 0.00029 -0.00039 0.00081
Cl10 -0.00041 0.00086 0.00247
Cl11 -0.00182 -0.00037 -0.00083
Cl12 0.00026 -0.00048 -0.00194
Cl13 -0.00059 0.00172 -0.00295
Cl14 -0.00002 -0.00105 0.00261
Cl15 0.00048 -0.00011 -0.00080
Cl16 0.00021 -0.00021 -0.00138
Cl17 0.00253 -0.00839 0.01039
Cl18 -0.00003 0.00016 0.00198
Cl19 0.00014 -0.00018 -0.00047
Cl20 -0.00012 0.00097 -0.00315
Cl21 0.00038 0.00100 -0.00002
Cl22 0.00073 0.00008 0.00108
Cl23 0.00013 0.00052 -0.00112
Cl24 -0.00095 -0.00056 -0.00193
Cl25 0.00038 0.00066 0.00045
Cl26 0.00020 -0.00425 0.01546
Cl27 -0.00073 -0.00231 0.00041
Cl28 0.00123 -0.00016 -0.00066
Cl29 -0.00022 -0.00024 0.00050
Cl30 0.00032 0.00018 0.00117
Cl31 -0.00004 0.00015 -0.00216
Cl32 -0.00004 0.00086 -0.00226
Cl33 -0.00063 -0.00002 -0.00093
Cl34 -0.00216 0.00166 -0.00590
Cl35 0.00061 -0.00047 -0.00116
Cl36 -0.00020 0.00001 -0.00006
Cl37 0.00007 -0.00032 0.00248
Cl38 -0.00009 -0.00031 0.00053
Cl39 0.00043 -0.00139 0.00837
Cl40 -0.00196 0.00169 0.01395
Cl41 0.00410 0.00477 -0.00157
Cl42 -0.00350 0.00194 -0.00320
Bi1 -0.00055 0.00098 0.00160
Bi2 0.03641 0.00229 0.00441
Bi3 -0.00170 -0.00369 0.00204
Bi4 0.00024 0.00467 -0.00460

Al2 moved by -0.00008 -0.00065 -0.01499; energy -100600.672444
Al1 0.00056 0.00161 -0.00399
Al2 0.00191 -0.00058 0.15216
Al3 -0.00062 -0.00156 0.00364
Al4 -0.00137 0.00098 -0.00577
Al5 0.00051 -0.00115 -0.00369
Al6 -0.00030 0.00077 0.00143
Al7 0.00036 0.03101 -0.01513
Al8 -0.00126 -0.00017 -0.00075
Al9 0.00597 0.00044 0.00536
Al10 -0.00363 0.00032 -0.00723
Cl1 0.00039 0.00040 0.00239
Cl2 0.00015 -0.00244 0.00005
Cl3 0.00003 -0.00111 0.00131
Cl4 0.00040 0.00017 0.00163
Cl5 0.00939 0.00242 -0.00175
Cl6 0.02073 -0.00861 -0.04440
Cl7 0.00121 -0.02473 -0.05148
Cl8 -0.00027 -0.00044 0.00211
Cl9 -0.00024 -0.00016 -0.00050
Cl10 0.00019 -0.00058 -0.00162
Cl11 0.00166 -0.00017 0.00046
Cl12 -0.00001 -0.00021 0.00143
Cl13 0.00079 -0.00197 0.00277
Cl14 0.00006 0.00089 -0.00202
Cl15 0.00010 0.00007 0.00039
Cl16 0.00008 -0.00028 0.00102
Cl17 -0.00306 0.00827 -0.01002
Cl18 0.00033 -0.00034 -0.00106
Cl19 0.00021 0.00000 0.00000
Cl20 0.00027 -0.00017 0.00198
Cl21 -0.00085 -0.00159 0.00005
Cl22 -0.00043 -0.00006 -0.00048
Cl23 -0.00019 -0.00050 0.00103
Cl24 -0.00014 -0.00026 0.00059
Cl25 -0.00062 -0.00080 -0.00065
Cl26 -0.00021 0.00394 -0.01398
Cl27 0.00086 0.00263 -0.00021
Cl28 -0.00017 0.00076 0.00075
Cl29 0.00035 0.00037 -0.00055
Cl30 -0.00081 -0.00067 -0.00180
Cl31 -0.00016 -0.00001 0.00103
Cl32 0.00007 -0.00063 0.00281
Cl33 0.00039 -0.00014 0.00074
Cl34 0.00204 -0.00172 0.00538
Cl35 -0.00068 0.00106 0.00054
Cl36 -0.00018 0.00018 0.00128
Cl37 0.00028 0.00071 -0.00138
Cl38 0.00007 0.00007 -0.00077
Cl39 -0.00013 0.00162 -0.00822
Cl40 0.00082 -0.00160 -0.01354
Cl41 -0.00475 -0.00512 0.00168
Cl42 0.00376 -0.00199 0.00313
Bi1 -0.00080 0.00155 -0.00137
Bi2 -0.03597 -0.00164 -0.00528
Bi3 0.00312 0.00492 -0.00066
Bi4 -0.00025 -0.00378 0.00115

Al3 moved by 0.01500 0.00000 0.00001; energy -100600.672400
Al1 0.00015 -0.00260 0.00395
Al2 0.00045 -0.00186 -0.00031
Al3 -0.15685 -0.00770 0.00079
Al4 -0.00136 -0.00046 -0.00001
Al5 -0.00039 -0.00013 0.00149
Al6 0.00171 0.03428 -0.00884
Al7 0.00369 -0.00031 -0.00091
Al8 -0.00045 0.00432 -0.00079
Al9 0.00640 0.00096 0.00215
Al10 0.00026 0.00015 -0.00033
Cl1 0.00002 0.00021 -0.00083
Cl2 -0.00028 -0.00093 0.00015
Cl3 0.00036 0.00054 -0.00039
Cl4 0.00035 -0.00054 0.00042
Cl5 0.00091 -0.00029 -0.00037
Cl6 0.00012 0.00029 0.00022
Cl7 -0.00036 -0.00044 0.00044
Cl8 0.00001 0.00125 -0.00278
Cl9 0.01605 -0.00430 0.00165
Cl10 -0.00599 -0.00308 -0.00042
Cl11 -0.00049 -0.00089 0.00015
Cl12 0.00095 -0.00054 0.00026
Cl13 0.00037 -0.00040 -0.00011
Cl14 0.00893 -0.00008 -0.00068
Cl15 0.00019 -0.00001 -0.00025
Cl16 -0.00022 0.00021 -0.00136
Cl17 -0.00157 0.00065 -0.00031
Cl18 -0.00150 -0.00327 -0.00218
Cl19 0.00036 -0.00434 0.00318
Cl20 0.00006 0.00017 -0.00083
Cl21 -0.00370 -0.00070 0.00039
Cl22 0.01318 -0.00048 -0.00217
Cl23 0.00083 0.00068 -0.00036
Cl24 -0.00155 -0.00048 -0.00181
Cl25 -0.00147 0.00028 -0.00151
Cl26 -0.00027 0.00018 0.00111
Cl27 0.00083 -0.00093 0.00073
Cl28 0.00105 0.00009 -0.00064
Cl29 0.06428 -0.01469 0.00213
Cl30 0.04536 -0.00701 -0.02025
Cl31 0.00069 0.00178 -0.00907
Cl32 0.00015 -0.00010 0.00022
Cl33 0.00012 -0.00048 0.00013
Cl34 -0.00096 -0.00009 -0.00025
Cl35 -0.00039 0.00054 -0.00049
Cl36 0.00004 0.00000 -0.00011
Cl37 0.01006 -0.00131 0.00009
Cl38 0.00086 -0.00042 -0.00008
Cl39 -0.00145 -0.00021 -0.00017
Cl40 -0.00017 0.00002 -0.00010
Cl41 -0.00282 -0.00251 0.00057
Cl42 -0.00040 -0.00013 0.00080
Bi1 0.00063 0.00078 0.00247
Bi2 -0.00073 0.00174 -0.00002
Bi3 0.00804 0.01151 0.03563
Bi4 -0.00407 0.00108 -0.00037

Al3 moved by -0.01500 0.00000 -0.00001; energy -100600.672407
Al1 0.00036 0.00299 -0.00192
Al2 -0.00031 0.00183 -0.00136
Al3 0.15620 0.00669 -0.00052
Al4 0.00100 0.00067 0.00058
Al5 -0.00079 -0.00068 -0.00018
Al6 -0.00212 -0.03383 0.00857
Al7 -0.00421 -0.00012 0.00041
Al8 0.00056 -0.00351 0.00203
Al9 -0.00524 -0.00040 -0.00329
Al10 -0.00002 -0.00098 0.00194
Cl1 0.00010 0.00044 -0.00058
Cl2 0.00086 -0.00155 0.00148
Cl3 -0.00029 -0.00047 0.00050
Cl4 -0.00073 0.00010 -0.00135
Cl5 0.00002 -0.00035 0.00036
Cl6 0.00007 -0.00028 0.00015
Cl7 0.00056 0.00012 -0.00021
Cl8 -0.00010 -0.00018 0.00177
Cl9 -0.01593 0.00318 -0.00117
Cl10 0.00577 0.00337 0.00129
Cl11 0.00032 0.00034 -0.00052
Cl12 -0.00069 -0.00015 -0.00078
Cl13 -0.00018 0.00015 -0.00007
Cl14 -0.00889 -0.00027 0.00080
Cl15 0.00040 -0.00002 -0.00017
Cl16 0.00051 -0.00072 0.00101
Cl17 0.00106 -0.00117 0.00085
Cl18 0.00183 0.00307 0.00309
Cl19 -0.00001 0.00410 -0.00362
Cl20 0.00010 0.00063 -0.00035
Cl21 0.00319 0.00011 -0.00035
Cl22 -0.01296 0.00067 0.00328
Cl23 -0.00089 -0.00067 0.00028
Cl24 0.00046 -0.00034 0.00047
Cl25 0.00123 -0.00041 0.00127
Cl26 0.00025 -0.00024 0.00029
Cl27 -0.00072 0.00127 -0.00054
Cl28 0.00000 0.00053 0.00073
Cl29 -0.05782 0.01489 -0.00251
Cl30 -0.05175 0.00657 0.01994
Cl31 -0.00090 -0.00166 0.00801
Cl32 -0.00012 0.00033 0.00032
Cl33 -0.00036 0.00031 -0.00031
Cl34 0.00084 0.00003 -0.00026
Cl35 0.00032 0.00006 -0.00013
Cl36 -0.00040 0.00019 0.00137
Cl37 -0.00975 0.00222 0.00090
Cl38 -0.00087 0.00017 -0.00016
Cl39 0.00119 0.00045 0.00031
Cl40 -0.00044 0.00002 0.00046
Cl41 0.00221 0.00223 -0.00047
Cl42 0.00065 0.00011 -0.00087
Bi1 -0.00200 0.00173 -0.00219
Bi2 0.00095 -0.00111 -0.00084
Bi3 -0.00661 -0.01037 -0.03454
Bi4 0.00410 -0.00012 -0.00319

Al3 moved by 0.00364 0.01455 0.00000; energy -100600.672415
Al1 0.00069 -0.00177 0.00168
Al2 -0.00164 0.00179 0.00035
Al3 -0.04536 -0.14815 0.00673
Al4 -0.00109 -0.00093 -0.00198
Al5 -0.00320 -0.00101 0.00012
Al6 0.03313 0.00922 -0.00345
Al7 -0.00007 0.00187 -0.00126
Al8 0.00204 0.00467 -0.00365
Al9 0.00481 0.00125 0.00041
Al10 0.00049 0.00198 0.00106
Cl1 0.00023 -0.00039 -0.00022
Cl2 -0.00027 -0.00081 -0.00054
Cl3 0.00026 0.00030 0.00006
Cl4 -0.00028 -0.00041 0.00060
Cl5 -0.00057 0.00140 0.00160
Cl6 -0.00007 -0.00033 -0.00041
Cl7 0.00010 -0.00202 0.00031
Cl8 -0.00017 0.00249 -0.00095
Cl9 -0.01056 0.05382 -0.01554
Cl10 -0.00199 0.00020 0.00011
Cl11 -0.00092 -0.00167 0.00036
Cl12 0.00017 -0.00019 0.00183
Cl13 0.00036 -0.00075 0.00005
Cl14 0.00275 0.02367 0.00934
Cl15 0.00075 0.00105 -0.00048
Cl16 0.00016 0.00003 -0.00071
Cl17 0.00043 -0.00056 0.00033
Cl18 -0.00491 -0.00083 -0.00226
Cl19 -0.00263 -0.00149 0.00401
Cl20 0.00057 0.00001 -0.00055
Cl21 -0.00369 -0.00084 0.00074
Cl22 -0.00216 0.01197 0.01195
Cl23 0.00038 0.00106 -0.00019
Cl24 -0.00079 -0.00023 -0.00092
Cl25 -0.00081 0.00088 -0.00114
Cl26 0.00016 -0.00089 0.00076
Cl27 -0.00184 -0.00136 0.00082
Cl28 0.00105 0.00057 0.00131
Cl29 0.01073 0.01089 -0.00176
Cl30 0.01103 0.00749 -0.00431
Cl31 -0.00023 0.00125 -0.00282
Cl32 0.00005 -0.00066 0.00054
Cl33 -0.00062 -0.00164 0.00059
Cl34 0.00017 -0.00049 -0.00052
Cl35 0.00043 0.00101 -0.00036
Cl36 0.00258 0.00002 0.00730
Cl37 -0.00094 0.04836 0.00840
Cl38 -0.00277 -0.00429 0.00266
Cl39 -0.00047 -0.00166 0.00017
Cl40 -0.00027 -0.00086 -0.00138
Cl41 -0.00184 -0.00086 0.00016
Cl42 0.00057 -0.00061 -0.00033
Bi1 -0.00071 -0.00082 0.00174
Bi2 0.00207 0.00403 0.00050
Bi3 0.01403 0.00080 0.01042
Bi4 0.00069 -0.01559 -0.03127

Al3 moved by -0.00364 -0.01455 0.00000; energy -100600.672431
Al1 -0.00020 0.00212 0.00037
Al2 0.00176 -0.00183 -0.00202
Al3 0.04438 0.14678 -0.00654
Al4 0.00072 0.00114 0.00253
Al5 0.00207 0.00020 0.00121
Al6 -0.03314 -0.00909 0.00322
Al7 -0.00043 -0.00225 0.00077
Al8 -0.00191 -0.00387 0.00486
Al9 -0.00363 -0.00075 -0.00158
Al10 -0.00024 -0.00282 0.00057
Cl1 -0.00012 0.00105 -0.00120
Cl2 0.00085 -0.00166 0.00217
Cl3 -0.00018 -0.00023 0.00005
Cl4 -0.00011 -0.00002 -0.00153
Cl5 0.00152 -0.00202 -0.00161
Cl6 0.00027 0.00035 0.00080
Cl7 0.00009 0.00170 -0.00007
Cl8 0.00009 -0.00142 -0.00008
Cl9 0.01059 -0.04936 0.01417
Cl10 0.00177 0.00011 0.00077
Cl11 0.00075 0.00113 -0.00073
Cl12 0.00008 -0.00051 -0.00234
Cl13 -0.00016 0.00050 -0.00023
Cl14 -0.00275 -0.02393 -0.00863
Cl15 -0.00017 -0.00109 0.00006
Cl16 0.00013 -0.00053 0.00035
Cl17 -0.00094 0.00006 0.00021
Cl18 0.00519 0.00069 0.00319
Cl19 0.00294 0.00131 -0.00445
Cl20 -0.00042 0.00079 -0.00064
Cl21 0.00317 0.00023 -0.00068
Cl22 0.00244 -0.01188 -0.01149
Cl23 -0.00044 -0.00105 0.00011
Cl24 -0.00031 -0.00059 -0.00043
Cl25 0.00058 -0.00099 0.00093
Cl26 -0.00017 0.00081 0.00065
Cl27 0.00199 0.00169 -0.00063
Cl28 -0.00001 0.00004 -0.00123
Cl29 -0.01073 -0.01079 0.00169
Cl30 -0.01135 -0.00790 0.00364
Cl31 0.00003 -0.00111 0.00166
Cl32 -0.00003 0.00089 -0.00001
Cl33 0.00038 0.00148 -0.00078
Cl34 -0.00030 0.00043 0.00001
Cl35 -0.00051 -0.00042 -0.00026
Cl36 -0.00299 0.00016 -0.00614
Cl37 0.00164 -0.05255 -0.00590
Cl38 0.00275 0.00404 -0.00288
Cl39 0.00020 0.00190 -0.00003
Cl40 -0.00032 0.00090 0.00173
Cl41 0.00124 0.00054 -0.00004
Cl42 -0.00033 0.00058 0.00026
Bi1 -0.00065 0.00334 -0.00147
Bi2 -0.00189 -0.00340 -0.00134
Bi3 -0.01254 0.00049 -0.00901
Bi4 -0.00068 0.01659 0.02800

Al3 moved by 0.00008 0.00065 0.01499; energy -100600.672519
Al1 0.00136 -0.00095 0.00825
Al2 0.00056 0.00147 -0.00452
Al3 -0.00042 -0.00022 -0.14127
Al4 -0.00031 -0.00156 0.00571
Al5 0.00161 -0.00104 0.00772
Al6 -0.00938 -0.00178 -0.00574
Al7 0.00014 0.00312 -0.00244
Al8 0.00027 0.00022 0.00212
Al9 0.00045 -0.00086 -0.00226
Al10 -0.00104 0.00069 0.00380
Cl1 -0.00002 0.00053 -0.00298
Cl2 0.00027 -0.00092 0.00072
Cl3 0.00021 0.00058 -0.00119
Cl4 -0.00057 -0.00052 -0.00222
Cl5 0.00332 0.00807 -0.00067
Cl6 0.00099 0.00014 0.00123
Cl7 -0.00003 -0.00071 0.00183
Cl8 -0.00053 0.00242 -0.00340
Cl9 0.00458 -0.01201 0.01169
Cl10 0.00015 0.00057 0.00214
Cl11 0.00032 -0.00023 -0.00067
Cl12 0.00003 -0.00041 -0.00124
Cl13 0.00042 0.00027 -0.00294
Cl14 0.00170 0.02833 0.03875
Cl15 -0.00053 0.00008 -0.00108
Cl16 0.00064 -0.00069 -0.00301
Cl17 0.00011 -0.00023 0.00079
Cl18 0.00030 0.00104 0.00332
Cl19 0.00054 0.00109 -0.00034
Cl20 -0.00017 0.00001 -0.00359
Cl21 -0.00819 -0.00342 0.00175
Cl22 -0.01816 0.01005 0.04294
Cl23 -0.00006 0.00132 -0.00127
Cl24 -0.00106 -0.00072 -0.00264
Cl25 -0.00010 -0.00010 0.00057
Cl26 -0.00015 -0.00068 0.00284
Cl27 0.00318 0.00145 -0.00047
Cl28 -0.00192 0.00053 -0.00268
Cl29 -0.00183 -0.00150 0.00786
Cl30 -0.00415 0.00122 0.01434
Cl31 -0.00071 0.00088 -0.00254
Cl32 0.00000 0.00030 -0.00131
Cl33 0.00037 -0.00131 -0.00031
Cl34 -0.00026 -0.00052 -0.00104
Cl35 -0.00019 0.00048 -0.00154
Cl36 -0.00227 -0.00047 -0.00412
Cl37 0.00110 -0.00559 0.01189
Cl38 0.00076 0.00086 0.00026
Cl39 -0.00048 -0.00010 0.00057
Cl40 0.00042 0.00015 0.00153
Cl41 -0.00150 -0.00169 0.00060
Cl42 0.00066 -0.00057 -0.00013
Bi1 -0.00041 0.00183 0.00248
Bi2 -0.00440 -0.00154 0.00050
Bi3 0.03574 0.00350 0.00031
Bi4 -0.00135 -0.03084 0.02110

Al3 moved by -0.00008 -0.00065 -0.01499; energy -100600.672521
Al1 -0.00087 0.00132 -0.00620
Al2 -0.00044 -0.00151 0.00283
Al3 0.00041 -0.00017 0.14101
Al4 -0.00004 0.00179 -0.00513
Al5 -0.00276 0.00022 -0.00641
Al6 0.00894 0.00180 0.00560
Al7 -0.00063 -0.00354 0.00197
Al8 -0.00016 0.00056 -0.00086
Al9 0.00070 0.00139 0.00108
Al10 0.00129 -0.00154 -0.00217
Cl1 0.00014 0.00013 0.00157
Cl2 0.00031 -0.00156 0.00092
Cl3 -0.00013 -0.00052 0.00130
Cl4 0.00018 0.00009 0.00128
Cl5 -0.00236 -0.00863 0.00066
Cl6 -0.00079 -0.00013 -0.00083
Cl7 0.00022 0.00040 -0.00160
Cl8 0.00045 -0.00136 0.00237
Cl9 -0.00450 0.01134 -0.01120
Cl10 -0.00035 -0.00025 -0.00126
Cl11 -0.00049 -0.00030 0.00030
Cl12 0.00023 -0.00028 0.00072
Cl13 -0.00023 -0.00053 0.00276
Cl14 -0.00169 -0.02669 -0.03335
Cl15 0.00111 -0.00012 0.00067
Cl16 -0.00034 0.00018 0.00264
Cl17 -0.00062 -0.00026 -0.00024
Cl18 0.00001 -0.00118 -0.00236
Cl19 -0.00018 -0.00128 -0.00016
Cl20 0.00032 0.00080 0.00242
Cl21 0.00776 0.00285 -0.00172
Cl22 0.01846 -0.01187 -0.04725
Cl23 0.00000 -0.00132 0.00119
Cl24 -0.00003 -0.00010 0.00130
Cl25 -0.00013 -0.00002 -0.00078
Cl26 0.00013 0.00060 -0.00144
Cl27 -0.00303 -0.00111 0.00067
Cl28 0.00294 0.00009 0.00277
Cl29 0.00139 0.00166 -0.00786
Cl30 0.00421 -0.00174 -0.01507
Cl31 0.00050 -0.00073 0.00138
Cl32 0.00002 -0.00007 0.00185
Cl33 -0.00061 0.00117 0.00012
Cl34 0.00014 0.00047 0.00052
Cl35 0.00011 0.00012 0.00092
Cl36 0.00188 0.00065 0.00535
Cl37 -0.00077 0.00612 -0.01085
Cl38 -0.00076 -0.00109 -0.00051
Cl39 0.00022 0.00035 -0.00042
Cl40 -0.00102 -0.00011 -0.00116
Cl41 0.00089 0.00140 -0.00050
Cl42 -0.00044 0.00056 0.00005
Bi1 -0.00095 0.00069 -0.00224
Bi2 0.00457 0.00218 -0.00138
Bi3 -0.03457 -0.00232 0.00111
Bi4 0.00134 0.03143 -0.02436

Al4 moved by 0.01500 0.00000 0.00001; energy -100600.672426
Al1 0.00513 0.03403 -0.00584
Al2 0.00007 0.00034 0.00034
Al3 -0.00136 -0.00101 -0.00013
Al4 -0.15336 -0.00501 -0.00711
Al5 -0.00067 -0.00050 0.00059
Al6 -0.00031 0.00071 0.00400
Al7 0.00052 -0.00014 -0.00161
Al8 0.00173 0.01005 0.03476
Al9 0.00098 0.00004 -0.00009
Al10 0.00568 0.00233 0.00038
Cl1 -0.00031 -0.00033 -0.00014
Cl2 0.00005 -0.00064 0.00069
Cl3 0.04809 -0.01555 0.00368
Cl4 0.05846 -0.00538 -0.01458
Cl5 0.00145 -0.00094 0.00006
Cl6 0.00092 -0.00006 -0.00093
Cl7 -0.00005 -0.00035 0.00008
Cl8 -0.00052 -0.00396 0.00369
Cl9 0.00080 0.00016 -0.00033
Cl10 -0.00081 0.00006 -0.00046
Cl11 -0.00579 -0.00295 -0.00276
Cl12 0.01652 -0.00128 -0.00394
Cl13 0.01026 -0.00335 -0.00207
Cl14 0.00020 -0.00017 0.00022
Cl15 -0.00133 0.00062 -0.00011
Cl16 -0.00197 -0.00420 -0.00348
Cl17 -0.00061 -0.00026 0.00017
Cl18 -0.00004 -0.00008 0.00006
Cl19 0.00042 0.00101 -0.00580
Cl20 -0.00038 -0.00004 -0.00041
Cl21 -0.00043 -0.00020 0.00022
Cl22 0.00088 0.00010 0.00063
Cl23 0.01529 -0.00171 0.00091
Cl24 -0.00665 -0.00399 -0.00180
Cl25 -0.00025 0.00036 -0.00099
Cl26 -0.00009 0.00001 0.00036
Cl27 0.00022 -0.00093 0.00003
Cl28 0.00061 0.00046 0.00027
Cl29 0.00043 0.00075 -0.00073
Cl30 0.00029 -0.00016 0.00025
Cl31 0.00049 -0.00009 -0.00028
Cl32 0.00969 -0.00125 0.00038
Cl33 -0.00176 -0.00389 -0.00186
Cl34 -0.00137 -0.00017 0.00079
Cl35 -0.00067 -0.00003 -0.00018
Cl36 0.00025 0.00001 0.00038
Cl37 0.00033 0.00008 0.00055
Cl38 0.00087 -0.00040 -0.00024
Cl39 -0.00048 -0.00002 -0.00006
Cl40 0.00003 -0.00022 -0.00005
Cl41 -0.00061 -0.00182 0.00051
Cl42 -0.00121 -0.00039 -0.00027
Bi1 0.00525 0.00196 0.00258
Bi2 -0.00472 0.00154 0.00235
Bi3 0.00045 0.00526 -0.00147
Bi4 -0.00063 0.00160 -0.00120

Al4 moved by -0.01500 0.00000 -0.00001; energy -100600.672433
Al1 -0.00460 -0.03400 0.00796
Al2 0.00008 -0.00038 -0.00201
Al3 0.00101 0.00027 0.00007
Al4 0.15278 0.00558 0.00737
Al5 -0.00049 -0.00031 0.00072
Al6 -0.00007 -0.00058 -0.00415
Al7 -0.00101 -0.00028 0.00116
Al8 -0.00166 -0.00918 -0.03319
Al9 0.00017 0.00050 -0.00107
Al10 -0.00542 -0.00315 0.00126
Cl1 0.00042 0.00097 -0.00127
Cl2 0.00053 -0.00184 0.00096
Cl3 -0.05381 0.01567 -0.00371
Cl4 -0.05282 0.00483 0.01382
Cl5 -0.00048 0.00034 -0.00008
Cl6 -0.00075 0.00007 0.00133
Cl7 0.00024 0.00004 0.00015
Cl8 0.00042 0.00507 -0.00476
Cl9 -0.00073 -0.00072 0.00064
Cl10 0.00059 0.00024 0.00132
Cl11 0.00562 0.00240 0.00238
Cl12 -0.01620 0.00044 0.00286
Cl13 -0.01013 0.00328 0.00236
Cl14 -0.00016 0.00003 0.00036
Cl15 0.00191 -0.00064 -0.00031
Cl16 0.00225 0.00374 0.00314
Cl17 0.00008 -0.00024 0.00037
Cl18 0.00036 -0.00007 0.00087
Cl19 -0.00006 -0.00120 0.00527
Cl20 0.00053 0.00084 -0.00076
Cl21 -0.00006 -0.00039 -0.00018
Cl22 -0.00058 -0.00008 -0.00002
Cl23 -0.01538 0.00222 -0.00111
Cl24 0.00556 0.00318 0.00047
Cl25 0.00002 -0.00048 0.00078
Cl26 0.00007 -0.00008 0.00104
Cl27 -0.00007 0.00130 0.00016
Cl28 0.00043 0.00016 -0.00018
Cl29 -0.00029 -0.00061 0.00067
Cl30 -0.00079 -0.00032 -0.00086
Cl31 -0.00071 0.00023 -0.00084
Cl32 -0.00965 0.00093 0.00024
Cl33 0.00152 0.00370 0.00164
Cl34 0.00125 0.00011 -0.00133
Cl35 0.00059 0.00063 -0.00044
Cl36 -0.00062 0.00018 0.00084
Cl37 0.00002 0.00031 0.00055
Cl38 -0.00088 0.00014 0.00000
Cl39 0.00022 0.00027 0.00020
Cl40 -0.00066 0.00026 0.00037
Cl41 -0.00001 0.00154 -0.00041
Cl42 0.00145 0.00037 0.00018
Bi1 -0.00661 0.00053 -0.00234
Bi2 0.00496 -0.00098 -0.00308
Bi3 0.00100 -0.00407 0.00283
Bi4 0.00061 -0.00073 -0.00222

Al4 moved by 0.00364 0.01455 0.00000; energy -100600.672457
Al1 0.03393 0.00857 0.00081
Al2 -0.00268 -0.00049 -0.00136
Al3 -0.00100 -0.00142 -0.00163
Al4 -0.04190 -0.14348 -0.00011
Al5 -0.00185 0.00227 0.00146
Al6 0.00054 -0.00136 0.00034
Al7 0.00018 0.00144 -0.00030
Al8 0.00887 -0.00104 0.00899
Al9 0.00042 -0.00087 -0.00013
Al10 0.00208 0.00116 -0.00023
Cl1 0.00002 -0.00002 -0.00064
Cl2 0.00029 -0.00088 0.00030
Cl3 0.00815 0.01118 -0.00092
Cl4 0.01161 0.00740 -0.00214
Cl5 -0.00163 -0.00162 0.00096
Cl6 0.00160 0.00008 0.00032
Cl7 0.00044 -0.00036 0.00049
Cl8 -0.00328 -0.00155 0.00416
Cl9 0.00025 0.00086 -0.00012
Cl10 -0.00028 0.00044 0.00052
Cl11 -0.00138 -0.00008 -0.00047
Cl12 0.00050 0.00975 0.01202
Cl13 -0.00087 0.02047 0.00876
Cl14 0.00017 -0.00067 0.00047
Cl15 0.00010 -0.00126 0.00017
Cl16 -0.00438 -0.00194 -0.00387
Cl17 0.00017 0.00064 0.00013
Cl18 -0.00007 0.00011 0.00022
Cl19 -0.00079 0.00221 -0.00127
Cl20 -0.00016 -0.00132 -0.00045
Cl21 -0.00107 -0.00131 0.00035
Cl22 0.00000 0.00025 0.00191
Cl23 -0.00986 0.04545 -0.01096
Cl24 -0.00216 -0.00052 -0.00123
Cl25 -0.00010 0.00031 -0.00098
Cl26 0.00013 -0.00048 0.00109
Cl27 -0.00006 0.00030 0.00053
Cl28 0.00028 -0.00010 -0.00039
Cl29 0.00015 0.00042 -0.00005
Cl30 0.00013 0.00003 0.00082
Cl31 -0.00342 -0.00497 0.00171
Cl32 0.00369 0.05552 0.00888
Cl33 -0.00248 -0.00079 -0.00013
Cl34 0.00044 -0.00036 -0.00010
Cl35 0.00103 -0.00155 0.00009
Cl36 -0.00091 -0.00072 -0.00043
Cl37 0.00027 -0.00050 0.00107
Cl38 -0.00073 0.00065 -0.00109
Cl39 0.00002 0.00061 0.00009
Cl40 0.00234 0.00265 0.00740
Cl41 -0.00093 -0.00220 0.00060
Cl42 -0.00009 -0.00047 -0.00037
Bi1 0.00271 0.00332 0.00128
Bi2 -0.00325 -0.01475 -0.03055
Bi3 0.00317 0.00651 -0.00420
Bi4 0.00165 0.00448 -0.00178

Al4 moved by -0.00364 -0.01455 0.00000; energy -100600.672453
Al1 -0.03379 -0.00820 0.00125
Al2 0.00278 0.00045 -0.00032
Al3 0.00066 0.00069 0.00158
Al4 0.04249 0.14393 0.00061
Al5 0.00071 -0.00310 -0.00014
Al6 -0.00090 0.00150 -0.00054
Al7 -0.00068 -0.00186 -0.00018
Al8 -0.00882 0.00175 -0.00782
Al9 0.00073 0.00141 -0.00103
Al10 -0.00183 -0.00203 0.00186
Cl1 0.00009 0.00069 -0.00077
Cl2 0.00030 -0.00161 0.00134
Cl3 -0.00791 -0.01110 0.00104
Cl4 -0.01219 -0.00793 0.00124
Cl5 0.00257 0.00102 -0.00097
Cl6 -0.00139 -0.00006 0.00006
Cl7 -0.00024 0.00004 -0.00025
Cl8 0.00323 0.00261 -0.00521
Cl9 -0.00020 -0.00142 0.00042
Cl10 0.00007 -0.00015 0.00035
Cl11 0.00122 -0.00044 0.00011
Cl12 -0.00024 -0.01061 -0.01263
Cl13 0.00108 -0.02053 -0.00882
Cl14 -0.00013 0.00052 0.00011
Cl15 0.00047 0.00122 -0.00058
Cl16 0.00471 0.00143 0.00353
Cl17 -0.00068 -0.00113 0.00041
Cl18 0.00040 -0.00027 0.00072
Cl19 0.00114 -0.00242 0.00082
Cl20 0.00031 0.00214 -0.00073
Cl21 0.00059 0.00073 -0.00030
Cl22 0.00031 -0.00023 -0.00131
Cl23 0.00955 -0.05052 0.01221
Cl24 0.00106 -0.00033 -0.00012
Cl25 -0.00013 -0.00043 0.00076
Cl26 -0.00015 0.00041 0.00032
Cl27 0.00020 0.00005 -0.00034
Cl28 0.00075 0.00072 0.00048
Cl29 -0.00001 -0.00029 0.00000
Cl30 -0.00062 -0.00052 -0.00144
Cl31 0.00322 0.00511 -0.00285
Cl32 -0.00398 -0.05020 -0.00954
Cl33 0.00224 0.00067 -0.00006
Cl34 -0.00056 0.00031 -0.00042
Cl35 -0.00110 0.00214 -0.00070
Cl36 0.00052 0.00091 0.00166
Cl37 0.00008 0.00089 0.00003
Cl38 0.00072 -0.00090 0.00088
Cl39 -0.00028 -0.00037 0.00005
Cl40 -0.00293 -0.00259 -0.00700
Cl41 0.00032 0.00191 -0.00050
Cl42 0.00033 0.00045 0.00029
Bi1 -0.00408 -0.00079 -0.00101
Bi2 0.00340 0.01526 0.02955
Bi3 -0.00175 -0.00531 0.00558
Bi4 -0.00165 -0.00360 -0.00166

Al4 moved by 0.00008 0.00065 0.01499; energy -100600.672425
Al1 -0.00651 0.00049 -0.00565
Al2 0.00265 -0.00016 0.00517
Al3 -0.00050 -0.00267 0.00541
Al4 -0.00873 -0.00519 -0.15390
Al5 0.00006 0.00137 -0.00310
Al6 0.00157 -0.00284 0.00780
Al7 -0.00194 0.00023 0.00241
Al8 0.03437 0.00106 0.00126
Al9 0.00104 0.00048 0.00206
Al10 0.00246 0.00008 -0.00073
Cl1 -0.00025 -0.00029 0.00126
Cl2 0.00032 -0.00148 0.00069
Cl3 0.00288 -0.00159 0.01013
Cl4 -0.00375 0.00196 0.01487
Cl5 0.00264 0.00288 -0.00083
Cl6 -0.00253 -0.00049 -0.00212
Cl7 -0.00016 -0.00028 -0.00228
Cl8 0.00038 0.00118 0.00035
Cl9 0.00015 0.00169 -0.00133
Cl10 -0.00086 0.00003 -0.00186
Cl11 -0.00059 -0.00011 0.00080
Cl12 -0.01489 0.01328 0.06001
Cl13 -0.00615 0.02578 0.03706
Cl14 0.00019 0.00045 -0.00297
Cl15 -0.00004 -0.00050 0.00038
Cl16 -0.00029 0.00039 0.00269
Cl17 -0.00113 -0.00040 -0.00040
Cl18 0.00003 -0.00026 -0.00194
Cl19 -0.00240 0.00258 -0.00265
Cl20 -0.00028 -0.00054 0.00117
Cl21 0.00005 -0.00042 -0.00023
Cl22 0.00010 0.00007 -0.00061
Cl23 0.00379 -0.00781 0.01039
Cl24 -0.00060 -0.00002 0.00072
Cl25 -0.00023 0.00022 -0.00048
Cl26 -0.00007 0.00030 -0.00152
Cl27 0.00235 0.00890 -0.00118
Cl28 0.00146 0.00030 0.00090
Cl29 0.00020 0.00089 -0.00123
Cl30 -0.00054 -0.00031 -0.00172
Cl31 0.00068 0.00114 0.00002
Cl32 0.00053 -0.00435 0.01271
Cl33 -0.00488 -0.00270 0.00070
Cl34 0.00079 0.00012 -0.00016
Cl35 -0.00052 0.00006 0.00031
Cl36 0.00040 0.00020 0.00207
Cl37 0.00027 0.00051 -0.00104
Cl38 -0.00310 0.00086 -0.00566
Cl39 -0.00045 0.00004 -0.00084
Cl40 -0.00227 -0.00043 -0.00306
Cl41 0.00068 -0.00150 -0.00037
Cl42 -0.00038 -0.00026 -0.00081
Bi1 0.00024 0.00026 -0.00182
Bi2 0.00664 -0.03198 0.01857
Bi3 0.00103 0.00128 0.00154
Bi4 -0.00390 -0.00249 -0.00094

Al4 moved by -0.00008 -0.00065 -0.01499; energy -100600.672418
Al1 0.00710 -0.00002 0.00768
Al2 -0.00252 0.00013 -0.00685
Al3 0.00015 0.00191 -0.00548
Al4 0.00762 0.00502 0.15418
Al5 -0.00121 -0.00219 0.00443
Al6 -0.00192 0.00295 -0.00798
Al7 0.00142 -0.00063 -0.00291
Al8 -0.03392 -0.00027 -0.00008
Al9 0.00012 0.00004 -0.00321
Al10 -0.00220 -0.00093 0.00235
Cl1 0.00036 0.00096 -0.00267
Cl2 0.00026 -0.00100 0.00094
Cl3 -0.00228 0.00163 -0.00998
Cl4 0.00280 -0.00236 -0.01576
Cl5 -0.00169 -0.00350 0.00081
Cl6 0.00274 0.00051 0.00251
Cl7 0.00035 -0.00004 0.00251
Cl8 -0.00047 -0.00012 -0.00134
Cl9 -0.00009 -0.00223 0.00163
Cl10 0.00064 0.00027 0.00273
Cl11 0.00042 -0.00042 -0.00116
Cl12 0.01525 -0.01231 -0.05485
Cl13 0.00676 -0.02758 -0.04240
Cl14 -0.00015 -0.00059 0.00355
Cl15 0.00061 0.00048 -0.00080
Cl16 0.00060 -0.00090 -0.00308
Cl17 0.00062 -0.00010 0.00094
Cl18 0.00028 0.00011 0.00287
Cl19 0.00272 -0.00275 0.00218
Cl20 0.00043 0.00135 -0.00235
Cl21 -0.00053 -0.00017 0.00028
Cl22 0.00020 -0.00005 0.00123
Cl23 -0.00386 0.00810 -0.01064
Cl24 -0.00052 -0.00083 -0.00207
Cl25 0.00000 -0.00034 0.00024
Cl26 0.00005 -0.00038 0.00293
Cl27 -0.00223 -0.00862 0.00137
Cl28 -0.00044 0.00032 -0.00082
Cl29 -0.00006 -0.00075 0.00118
Cl30 0.00006 -0.00017 0.00112
Cl31 -0.00090 -0.00102 -0.00113
Cl32 -0.00050 0.00424 -0.01210
Cl33 0.00460 0.00254 -0.00087
Cl34 -0.00090 -0.00018 -0.00035
Cl35 0.00045 0.00055 -0.00093
Cl36 -0.00078 -0.00001 -0.00087
Cl37 0.00008 -0.00012 0.00213
Cl38 0.00307 -0.00111 0.00542
Cl39 0.00019 0.00020 0.00098
Cl40 0.00166 0.00048 0.00339
Cl41 -0.00129 0.00119 0.00047
Cl42 0.00062 0.00023 0.00074
Bi1 -0.00160 0.00225 0.00213
Bi2 -0.00650 0.03291 -0.01957
Bi3 0.00041 -0.00005 -0.00021
Bi4 0.00392 0.00337 -0.00246

Al5 moved by 0.01500 0.00000 0.00001; energy -100600.672380
Al1 0.00433 -0.00044 0.00184
Al2 0.00044 0.00054 -0.00196
Al3 0.00003 -0.00313 0.00227
Al4 -0.00026 -0.00119 0.00098
Al5 -0.15916 -0.00136 0.00153
Al6 -0.00098 -0.00026 -0.00036
Al7 -0.00032 0.00053 0.00111
Al8 -0.00007 0.00217 0.00097
Al9 0.00029 0.00140 -0.00432
Al10 -0.00379 0.00017 -0.00003
Cl1 0.00770 0.00127 -0.00038
Cl2 0.00231 -0.00813 0.00517
Cl3 -0.00090 0.00000 -0.00006
Cl4 -0.00004 -0.00014 -0.00081
Cl5 -0.00197 -0.00336 -0.00031
Cl6 -0.00104 -0.00005 0.00108
Cl7 0.00005 -0.00025 -0.00013
Cl8 -0.00047 0.00084 -0.00105
Cl9 0.00025 0.00007 -0.00015
Cl10 0.00031 0.00000 0.00094
Cl11 0.00039 -0.00072 -0.00022
Cl12 0.00002 -0.00029 -0.00039
Cl13 -0.00002 -0.00037 0.00004
Cl14 0.00006 0.00200 -0.00085
Cl15 0.01297 -0.00312 -0.00004
Cl16 -0.00370 0.00029 -0.00089
Cl17 -0.00068 -0.00043 0.00070
Cl18 0.00096 -0.00010 0.00112
Cl19 0.00027 -0.00013 -0.00041
Cl20 0.00736 0.00023 -0.00283
Cl21 -0.00026 -0.00036 0.00005
Cl22 -0.00028 0.00037 -0.00064
Cl23 -0.00057 0.00084 -0.00063
Cl24 -0.00256 -0.00157 -0.00238
Cl25 0.00024 -0.00003 0.00248
Cl26 -0.00004 -0.00026 0.00075
Cl27 -0.00446 0.00043 0.00112
Cl28 0.01404 -0.00041 -0.00339
Cl29 0.00076 0.00069 -0.00033
Cl30 -0.00104 -0.00009 -0.00074
Cl31 -0.00119 0.00040 -0.00089
Cl32 -0.00052 0.00044 0.00036
Cl33 0.00071 -0.00122 -0.00020
Cl34 0.00112 -0.00066 -0.00103
Cl35 0.05981 -0.01775 0.00839
Cl36 0.05202 -0.00262 -0.01897
Cl37 0.00126 0.00031 -0.00786
Cl38 0.00007 -0.00055 0.00019
Cl39 -0.00009 -0.00043 0.00075
Cl40 -0.00090 0.00002 0.00038
Cl41 -0.00074 -0.00021 -0.00008
Cl42 0.00077 -0.00026 -0.00019
Bi1 0.00486 0.03292 -0.01370
Bi2 0.00648 -0.00044 -0.00176
Bi3 0.00200 0.00034 0.00155
Bi4 0.00415 0.00407 0.03419

Al5 moved by -0.01500 0.00000 -0.00001; energy -100600.672398
Al1 -0.00384 0.00084 0.00022
Al2 -0.00032 -0.00056 0.00027
Al3 -0.00037 0.00240 -0.00235
Al4 -0.00008 0.00140 -0.00041
Al5 0.15782 0.00033 0.00030
Al6 0.00062 0.00037 0.00016
Al7 -0.00020 -0.00094 -0.00159
Al8 0.00021 -0.00139 0.00026
Al9 0.00087 -0.00086 0.00315
Al10 0.00405 -0.00093 0.00153
Cl1 -0.00756 -0.00007 -0.00114
Cl2 -0.00171 0.00561 -0.00352
Cl3 0.00098 0.00006 0.00017
Cl4 -0.00035 -0.00029 -0.00012
Cl5 0.00292 0.00277 0.00029
Cl6 0.00124 0.00007 -0.00068
Cl7 0.00014 -0.00007 0.00036
Cl8 0.00038 0.00022 0.00002
Cl9 -0.00020 -0.00063 0.00046
Cl10 -0.00053 0.00029 -0.00007
Cl11 -0.00058 0.00017 -0.00013
Cl12 0.00023 -0.00041 -0.00013
Cl13 0.00021 0.00012 -0.00023
Cl14 -0.00003 -0.00216 0.00143
Cl15 -0.01232 0.00258 -0.00030
Cl16 0.00400 -0.00079 0.00052
Cl17 0.00017 -0.00006 -0.00015
Cl18 -0.00064 -0.00006 -0.00019
Cl19 0.00007 -0.00006 -0.00005
Cl20 -0.00717 0.00044 0.00112
Cl21 -0.00021 -0.00023 0.00000
Cl22 0.00058 -0.00036 0.00126
Cl23 0.00050 -0.00084 0.00055
Cl24 0.00147 0.00073 0.00103
Cl25 -0.00046 -0.00008 -0.00268
Cl26 0.00003 0.00018 0.00065
Cl27 0.00457 -0.00010 -0.00093
Cl28 -0.01310 0.00114 0.00394
Cl29 -0.00063 -0.00056 0.00028
Cl30 0.00055 -0.00040 0.00013
Cl31 0.00099 -0.00027 -0.00024
Cl32 0.00055 -0.00019 0.00018
Cl33 -0.00097 0.00106 0.00001
Cl34 -0.00121 0.00060 0.00052
Cl35 -0.05345 0.01795 -0.00908
Cl36 -0.05869 0.00317 0.02021
Cl37 -0.00092 0.00008 0.00901
Cl38 -0.00010 0.00031 -0.00042
Cl39 -0.00018 0.00067 -0.00061
Cl40 0.00029 0.00003 -0.00001
Cl41 0.00013 -0.00008 0.00018
Cl42 -0.00052 0.00023 0.00014
Bi1 -0.00625 -0.03017 0.01386
Bi2 -0.00630 0.00106 0.00088
Bi3 -0.00057 0.00088 -0.00016
Bi4 -0.00412 -0.00320 -0.03788

Al5 moved by 0.00364 0.01455 0.00000; energy -100600.672514
Al1 0.00199 0.00153 0.00429
Al2 0.00050 0.00133 -0.00044
Al3 0.00015 -0.00173 -0.00005
Al4 -0.00030 0.00251 0.00206
Al5 -0.03992 -0.13561 0.01013
Al6 -0.00042 0.00057 -0.00137
Al7 0.00020 -0.00140 -0.00247
Al8 0.00418 0.00395 0.00033
Al9 0.00104 0.00256 -0.00396
Al10 0.00024 -0.01470 -0.03002
Cl1 0.00336 0.05309 0.00629
Cl2 -0.00033 -0.00361 0.00334
Cl3 0.00038 -0.00182 0.00003
Cl4 -0.00158 -0.00095 -0.00185
Cl5 -0.00097 -0.00052 -0.00021
Cl6 0.00009 -0.00013 -0.00038
Cl7 0.00003 -0.00046 0.00080
Cl8 -0.00025 0.00070 -0.00180
Cl9 0.00001 -0.00039 0.00028
Cl10 0.00002 -0.00011 0.00135
Cl11 -0.00247 -0.00400 0.00389
Cl12 -0.00018 -0.00081 -0.00067
Cl13 0.00041 -0.00223 -0.00008
Cl14 0.00003 0.00172 0.00048
Cl15 -0.01361 0.04492 -0.00237
Cl16 -0.00764 -0.00179 -0.00338
Cl17 -0.00082 -0.00122 0.00072
Cl18 0.00051 -0.00010 0.00146
Cl19 -0.00017 -0.00094 -0.00005
Cl20 0.00204 0.02182 0.01002
Cl21 -0.00006 0.00062 0.00007
Cl22 0.00006 0.00021 0.00006
Cl23 0.00052 -0.00126 -0.00022
Cl24 -0.00381 -0.00112 -0.00212
Cl25 0.00013 -0.00095 0.00281
Cl26 -0.00008 -0.00003 0.00052
Cl27 -0.00318 -0.00003 0.00072
Cl28 -0.00029 0.01137 0.00446
Cl29 0.00030 0.00038 0.00005
Cl30 -0.00046 -0.00011 -0.00034
Cl31 -0.00041 0.00110 -0.00134
Cl32 -0.00018 0.00012 0.00004
Cl33 -0.00289 -0.00009 0.00225
Cl34 0.00170 0.00173 0.00360
Cl35 0.00913 0.01006 -0.00035
Cl36 0.01023 0.00795 -0.00319
Cl37 0.00014 0.00080 -0.00144
Cl38 -0.00035 -0.00103 0.00092
Cl39 -0.00044 -0.00071 0.00057
Cl40 -0.00008 -0.00012 0.00019
Cl41 0.00027 0.00062 0.00031
Cl42 -0.00021 0.00142 -0.00095
Bi1 0.03418 0.00966 -0.00875
Bi2 0.00088 0.00202 -0.00203
Bi3 0.00070 -0.00103 0.00174
Bi4 0.00767 -0.00375 0.00607

Al5 moved by -0.00364 -0.01455 0.00000; energy -100600.672530
Al1 -0.00150 -0.00119 -0.00222
Al2 -0.00038 -0.00136 -0.00124
Al3 -0.00049 0.00096 -0.00001
Al4 -0.00006 -0.00227 -0.00150
Al5 0.03850 0.13483 -0.00907
Al6 0.00006 -0.00046 0.00119
Al7 -0.00071 0.00100 0.00201
Al8 -0.00407 -0.00318 0.00092
Al9 0.00012 -0.00202 0.00280
Al10 0.00003 0.01400 0.03190
Cl1 -0.00322 -0.05748 -0.00642
Cl2 0.00092 0.00116 -0.00171
Cl3 -0.00031 0.00188 0.00008
Cl4 0.00121 0.00051 0.00091
Cl5 0.00192 -0.00010 0.00020
Cl6 0.00011 0.00015 0.00077
Cl7 0.00017 0.00014 -0.00057
Cl8 0.00016 0.00037 0.00076
Cl9 0.00005 -0.00016 0.00002
Cl10 -0.00024 0.00040 -0.00047
Cl11 0.00230 0.00347 -0.00427
Cl12 0.00044 0.00011 0.00015
Cl13 -0.00021 0.00196 -0.00009
Cl14 0.00001 -0.00184 0.00010
Cl15 0.01419 -0.04009 0.00089
Cl16 0.00788 0.00128 0.00300
Cl17 0.00030 0.00073 -0.00017
Cl18 -0.00019 -0.00005 -0.00052
Cl19 0.00052 0.00076 -0.00042
Cl20 -0.00190 -0.02121 -0.01150
Cl21 -0.00042 -0.00122 -0.00002
Cl22 0.00024 -0.00019 0.00054
Cl23 -0.00057 0.00127 0.00013
Cl24 0.00269 0.00030 0.00079
Cl25 -0.00035 0.00083 -0.00301
Cl26 0.00006 -0.00005 0.00088
Cl27 0.00329 0.00033 -0.00053
Cl28 0.00128 -0.01064 -0.00413
Cl29 -0.00016 -0.00024 -0.00010
Cl30 -0.00004 -0.00037 -0.00028
Cl31 0.00021 -0.00095 0.00021
Cl32 0.00020 0.00010 0.00050
Cl33 0.00267 -0.00007 -0.00247
Cl34 -0.00184 -0.00180 -0.00416
Cl35 -0.00956 -0.00947 -0.00029
Cl36 -0.01028 -0.00768 0.00435
Cl37 0.00021 -0.00040 0.00249
Cl38 0.00033 0.00079 -0.00116
Cl39 0.00018 0.00095 -0.00043
Cl40 -0.00053 0.00017 0.00018
Cl41 -0.00089 -0.00091 -0.00021
Cl42 0.00045 -0.00145 0.00087
Bi1 -0.03525 -0.00713 0.00893
Bi2 -0.00070 -0.00134 0.00116
Bi3 0.00074 0.00225 -0.00038
Bi4 -0.00757 0.00464 -0.00940

Al5 moved by 0.00008 0.00065 0.01499; energy -100600.672486
Al1 -0.00060 -0.00063 -0.00120
Al2 -0.00043 0.00078 0.00351
Al3 0.00067 -0.00119 0.00705
Al4 -0.00025 0.00107 -0.00345
Al5 -0.00058 0.00324 -0.14660
Al6 -0.00012 -0.00125 0.00385
Al7 0.00347 -0.00113 0.00760
Al8 -0.00115 -0.00308 0.00109
Al9 0.00097 -0.00033 0.00064
Al10 -0.00052 -0.03284 0.01498
Cl1 -0.00013 -0.00246 0.01410
Cl2 0.00031 -0.00156 0.00144
Cl3 -0.00012 0.00003 0.00059
Cl4 0.00071 0.00048 0.00106
Cl5 -0.00187 -0.00194 0.00023
Cl6 0.00053 -0.00042 -0.00082
Cl7 -0.00018 0.00034 -0.00234
Cl8 0.00011 0.00037 -0.00010
Cl9 0.00019 0.00002 -0.00092
Cl10 -0.00044 -0.00004 -0.00112
Cl11 0.00027 0.00090 0.00006
Cl12 0.00087 0.00002 0.00037
Cl13 0.00029 -0.00113 0.00203
Cl14 -0.00022 0.00144 -0.00275
Cl15 0.00243 -0.00553 0.00994
Cl16 0.00124 0.00042 0.00163
Cl17 -0.00015 -0.00021 -0.00031
Cl18 0.00005 -0.00010 -0.00065
Cl19 0.00040 -0.00014 -0.00133
Cl20 -0.00005 0.02530 0.05319
Cl21 -0.00216 -0.00044 -0.00094
Cl22 0.00022 -0.00048 -0.00228
Cl23 0.00017 -0.00001 0.00063
Cl24 -0.00016 0.00034 0.00119
Cl25 0.00008 0.00173 0.00020
Cl26 -0.00031 -0.00013 -0.00240
Cl27 -0.00845 -0.00224 0.00127
Cl28 -0.01843 0.01052 0.03612
Cl29 0.00027 0.00070 -0.00089
Cl30 -0.00070 -0.00050 -0.00219
Cl31 -0.00016 0.00003 0.00053
Cl32 0.00018 -0.00040 0.00222
Cl33 0.00309 0.00474 -0.00135
Cl34 -0.00384 0.00207 -0.00316
Cl35 -0.00100 -0.00092 0.00946
Cl36 -0.00167 0.00077 0.01454
Cl37 -0.00068 0.00142 -0.00163
Cl38 0.00014 0.00046 -0.00186
Cl39 0.00006 -0.00047 -0.00022
Cl40 -0.00041 -0.00007 -0.00047
Cl41 -0.00084 -0.00019 -0.00080
Cl42 -0.00202 0.00173 -0.00581
Bi1 -0.00822 -0.00236 -0.00482
Bi2 0.00091 0.00373 -0.00338
Bi3 0.00200 0.00195 0.00163
Bi4 0.03619 -0.00241 0.00268

Al5 moved by -0.00008 -0.00065 -0.01499; energy -100600.672471
Al1 0.00108 0.00099 0.00322
Al2 0.00056 -0.00083 -0.00519
Al3 -0.00102 0.00044 -0.00711
Al4 -0.00011 -0.00085 0.00401
Al5 -0.00022 -0.00389 0.14714
Al6 -0.00024 0.00137 -0.00403
Al7 -0.00397 0.00071 -0.00807
Al8 0.00128 0.00384 0.00013
Al9 0.00019 0.00086 -0.00176
Al10 0.00076 0.03163 -0.01326
Cl1 0.00025 0.00339 -0.01557
Cl2 0.00027 -0.00089 0.00016
Cl3 0.00020 0.00003 -0.00047
Cl4 -0.00110 -0.00091 -0.00199
Cl5 0.00284 0.00135 -0.00026
Cl6 -0.00035 0.00044 0.00121
Cl7 0.00037 -0.00065 0.00257
Cl8 -0.00020 0.00069 -0.00092
Cl9 -0.00014 -0.00058 0.00123
Cl10 0.00022 0.00034 0.00199
Cl11 -0.00045 -0.00144 -0.00042
Cl12 -0.00060 -0.00071 -0.00088
Cl13 -0.00010 0.00088 -0.00222
Cl14 0.00026 -0.00159 0.00333
Cl15 -0.00181 0.00517 -0.01023
Cl16 -0.00093 -0.00091 -0.00197
Cl17 -0.00037 -0.00028 0.00084
Cl18 0.00027 -0.00006 0.00157
Cl19 -0.00005 -0.00006 0.00087
Cl20 -0.00002 -0.02323 -0.04867
Cl21 0.00166 -0.00015 0.00098
Cl22 0.00009 0.00049 0.00288
Cl23 -0.00022 0.00002 -0.00071
Cl24 -0.00093 -0.00116 -0.00253
Cl25 -0.00032 -0.00186 -0.00044
Cl26 0.00029 0.00006 0.00381
Cl27 0.00864 0.00259 -0.00109
Cl28 0.01960 -0.01099 -0.04106
Cl29 -0.00013 -0.00056 0.00084
Cl30 0.00022 0.00002 0.00158
Cl31 -0.00004 0.00010 -0.00163
Cl32 -0.00015 0.00062 -0.00169
Cl33 -0.00331 -0.00484 0.00116
Cl34 0.00369 -0.00209 0.00263
Cl35 0.00033 0.00159 -0.01009
Cl36 0.00189 -0.00062 -0.01341
Cl37 0.00102 -0.00103 0.00270
Cl38 -0.00017 -0.00070 0.00163
Cl39 -0.00032 0.00072 0.00035
Cl40 -0.00020 0.00012 0.00083
Cl41 0.00022 -0.00011 0.00090
Cl42 0.00226 -0.00176 0.00573
Bi1 0.00678 0.00481 0.00520
Bi2 -0.00072 -0.00311 0.00256
Bi3 -0.00056 -0.00072 -0.00029
Bi4 -0.03648 0.00330 -0.00609

Al6 moved by 0.01500 0.00000 0.00001; energy -100600.672446
Al1 0.00107 -0.00017 0.00171
Al2 0.00561 0.00266 -0.00085
Al3 0.00177 0.03314 -0.01063
Al4 -0.00029 0.00088 0.00200
Al5 -0.00138 -0.00045 0.00073
Al6 -0.15069 -0.00570 -0.00397
Al7 -0.00008 -0.00014 -0.00027
Al8 -0.00457 0.00255 0.00127
Al9 0.00152 0.00806 0.03332
Al10 -0.00045 0.00153 0.00090
Cl1 0.00018 -0.00009 -0.00046
Cl2 0.00107 -0.00129 0.00077
Cl3 -0.00036 -0.00010 -0.00012
Cl4 0.00056 -0.00064 -0.00033
Cl5 0.00009 -0.00224 0.00016
Cl6 -0.00112 -0.00044 -0.00034
Cl7 -0.00024 -0.00098 0.00065
Cl8 -0.00051 0.00091 -0.00089
Cl9 0.04912 -0.01537 0.00528
Cl10 0.05771 -0.00317 -0.01349
Cl11 0.00101 -0.00155 -0.00040
Cl12 0.00137 -0.00115 -0.00120
Cl13 0.00011 -0.00034 -0.00015
Cl14 0.00009 -0.00390 0.00525
Cl15 0.00078 0.00030 -0.00036
Cl16 -0.00054 -0.00024 -0.00041
Cl17 -0.00550 -0.00242 -0.00257
Cl18 0.01608 -0.00185 -0.00346
Cl19 0.00897 -0.00180 -0.00227
Cl20 0.00023 0.00033 -0.00074
Cl21 -0.00172 0.00041 -0.00008
Cl22 -0.00230 -0.00403 -0.00228
Cl23 -0.00014 0.00004 -0.00010
Cl24 -0.00131 -0.00104 -0.00229
Cl25 -0.00028 0.00263 -0.00610
Cl26 -0.00050 -0.00051 0.00084
Cl27 -0.00048 0.00032 0.00021
Cl28 0.00118 0.00032 0.00029
Cl29 0.01516 -0.00324 0.00057
Cl30 -0.00625 -0.00385 -0.00061
Cl31 -0.00019 0.00045 -0.00147
Cl32 0.00002 0.00022 0.00021
Cl33 0.00065 -0.00038 -0.00045
Cl34 -0.00020 -0.00007 -0.00016
Cl35 0.00025 0.00081 -0.00043
Cl36 0.00030 0.00021 0.00106
Cl37 0.00095 0.00016 0.00060
Cl38 0.00855 -0.00242 -0.00046
Cl39 -0.00170 -0.00361 -0.00189
Cl40 -0.00154 0.00005 0.00120
Cl41 -0.00121 -0.00054 0.00016
Cl42 0.00055 -0.00004 -0.00015
Bi1 0.00004 0.00132 0.00485
Bi2 0.00086 0.00048 -0.00171
Bi3 0.00788 0.00088 0.00293
Bi4 -0.00022 0.00511 -0.00388

Al6 moved by -0.01500 0.00000 -0.00001; energy -100600.672452
Al1 -0.00058 0.00055 0.00032
Al2 -0.00547 -0.00268 -0.00081
Al3 -0.00206 -0.03421 0.01067
Al4 -0.00005 -0.00067 -0.00143
Al5 0.00022 -0.00036 0.00060
Al6 0.15018 0.00628 0.00319
Al7 -0.00043 -0.00026 -0.00022
Al8 0.00469 -0.00186 0.00009
Al9 -0.00042 -0.00745 -0.03415
Al10 0.00068 -0.00237 0.00074
Cl1 -0.00006 0.00075 -0.00096
Cl2 -0.00047 -0.00120 0.00087
Cl3 0.00044 0.00016 0.00023
Cl4 -0.00096 0.00021 -0.00062
Cl5 0.00086 0.00165 -0.00018
Cl6 0.00131 0.00045 0.00072
Cl7 0.00043 0.00064 -0.00042
Cl8 0.00042 0.00016 -0.00012
Cl9 -0.05492 0.01469 -0.00498
Cl10 -0.05191 0.00337 0.01455
Cl11 -0.00115 0.00101 0.00002
Cl12 -0.00115 0.00046 0.00068
Cl13 0.00008 0.00009 -0.00004
Cl14 -0.00006 0.00381 -0.00472
Cl15 -0.00019 -0.00034 -0.00006
Cl16 0.00083 -0.00026 0.00004
Cl17 0.00498 0.00191 0.00311
Cl18 -0.01570 0.00154 0.00386
Cl19 -0.00867 0.00175 0.00235
Cl20 -0.00007 0.00048 -0.00044
Cl21 0.00124 -0.00098 0.00013
Cl22 0.00260 0.00409 0.00291
Cl23 0.00007 -0.00003 0.00002
Cl24 0.00022 0.00021 0.00094
Cl25 0.00006 -0.00273 0.00581
Cl26 0.00048 0.00043 0.00056
Cl27 0.00061 0.00001 -0.00001
Cl28 -0.00015 0.00030 -0.00020
Cl29 -0.01507 0.00395 -0.00076
Cl30 0.00577 0.00337 0.00000
Cl31 -0.00001 -0.00031 0.00035
Cl32 0.00000 0.00002 0.00032
Cl33 -0.00088 0.00024 0.00024
Cl34 0.00009 0.00001 -0.00035
Cl35 -0.00033 -0.00021 -0.00019
Cl36 -0.00069 -0.00002 0.00015
Cl37 -0.00062 0.00023 0.00050
Cl38 -0.00855 0.00162 0.00035
Cl39 0.00144 0.00382 0.00200
Cl40 0.00093 -0.00001 -0.00086
Cl41 0.00060 0.00025 -0.00005
Cl42 -0.00030 0.00002 0.00008
Bi1 -0.00141 0.00121 -0.00456
Bi2 -0.00066 0.00015 0.00088
Bi3 -0.00646 0.00031 -0.00159
Bi4 0.00024 -0.00427 0.00046

Al6 moved by 0.00364 0.01455 0.00000; energy -100600.672375
Al1 0.00019 -0.00113 0.00149
Al2 0.00234 0.00159 -0.00157
Al3 0.03315 0.00869 -0.00454
Al4 0.00042 -0.00130 -0.00205
Al5 -0.00107 0.00017 -0.00062
Al6 -0.04199 -0.15459 0.00612
Al7 -0.00056 0.00307 0.00076
Al8 0.00079 -0.01470 -0.03002
Al9 0.01013 -0.00245 0.00810
Al10 0.00406 0.00312 0.00026
Cl1 -0.00026 -0.00063 0.00035
Cl2 -0.00081 -0.00034 -0.00067
Cl3 0.00050 0.00070 0.00026
Cl4 -0.00069 0.00127 -0.00145
Cl5 -0.00016 -0.00243 0.00036
Cl6 -0.00039 -0.00036 -0.00036
Cl7 0.00000 -0.00041 0.00006
Cl8 -0.00011 0.00098 -0.00098
Cl9 0.00936 0.01090 -0.00045
Cl10 0.01163 0.00838 -0.00095
Cl11 -0.00259 -0.00017 0.00211
Cl12 0.00212 0.00152 0.00380
Cl13 0.00006 -0.00036 -0.00005
Cl14 -0.00269 -0.00125 0.00575
Cl15 0.00037 0.00028 -0.00013
Cl16 -0.00013 -0.00003 -0.00010
Cl17 -0.00160 0.00020 -0.00027
Cl18 -0.00078 0.01137 0.01108
Cl19 0.00114 0.02212 0.01120
Cl20 -0.00018 -0.00050 -0.00034
Cl21 -0.00042 -0.00221 0.00031
Cl22 -0.00502 -0.00190 -0.00298
Cl23 0.00005 0.00104 0.00002
Cl24 -0.00067 -0.00018 -0.00074
Cl25 -0.00080 0.00300 -0.00092
Cl26 -0.00023 -0.00195 0.00082
Cl27 -0.00076 -0.00064 0.00038
Cl28 0.00072 0.00033 0.00115
Cl29 -0.01099 0.05061 -0.00980
Cl30 -0.00204 -0.00035 -0.00074
Cl31 -0.00015 0.00030 -0.00149
Cl32 0.00001 -0.00009 0.00077
Cl33 -0.00240 -0.00389 0.00387
Cl34 -0.00032 -0.00059 -0.00053
Cl35 0.00014 0.00044 -0.00026
Cl36 0.00028 0.00008 0.00208
Cl37 -0.00308 -0.00419 0.00401
Cl38 -0.00031 0.06047 0.00342
Cl39 -0.00274 -0.00045 -0.00001
Cl40 0.00037 -0.00017 0.00032
Cl41 0.00066 -0.00178 0.00030
Cl42 -0.00135 -0.00062 -0.00117
Bi1 -0.00011 -0.00032 0.00026
Bi2 0.00080 0.00185 -0.00041
Bi3 0.00467 0.00228 0.00182
Bi4 0.00144 0.00521 -0.00762

Al6 moved by -0.00364 -0.01455 0.00000; energy -100600.672371
Al1 0.00030 0.00150 0.00056
Al2 -0.00221 -0.00165 -0.00010
Al3 -0.03385 -0.00944 0.00452
Al4 -0.00077 0.00150 0.00261
Al5 -0.00007 -0.00098 0.00193
Al6 0.04245 0.15524 -0.00652
Al7 0.00006 -0.00351 -0.00123
Al8 -0.00068 0.01534 0.03104
Al9 -0.00904 0.00293 -0.00932
Al10 -0.00380 -0.00395 0.00136
Cl1 0.00037 0.00129 -0.00176
Cl2 0.00141 -0.00215 0.00233
Cl3 -0.00041 -0.00064 -0.00015
Cl4 0.00030 -0.00169 0.00051
Cl5 0.00111 0.00184 -0.00039
Cl6 0.00058 0.00038 0.00075
Cl7 0.00019 0.00010 0.00016
Cl8 0.00002 0.00007 -0.00005
Cl9 -0.00923 -0.01144 0.00077
Cl10 -0.01205 -0.00819 0.00185
Cl11 0.00241 -0.00036 -0.00246
Cl12 -0.00185 -0.00219 -0.00427
Cl13 0.00013 0.00011 -0.00014
Cl14 0.00276 0.00110 -0.00520
Cl15 0.00021 -0.00032 -0.00029
Cl16 0.00042 -0.00047 -0.00026
Cl17 0.00110 -0.00068 0.00083
Cl18 0.00110 -0.01166 -0.01019
Cl19 -0.00077 -0.02211 -0.01137
Cl20 0.00033 0.00131 -0.00084
Cl21 -0.00008 0.00162 -0.00025
Cl22 0.00538 0.00191 0.00361
Cl23 -0.00012 -0.00103 -0.00010
Cl24 -0.00042 -0.00064 -0.00060
Cl25 0.00056 -0.00314 0.00070
Cl26 0.00022 0.00189 0.00058
Cl27 0.00090 0.00097 -0.00018
Cl28 0.00032 0.00028 -0.00107
Cl29 0.01111 -0.05582 0.01120
Cl30 0.00154 -0.00016 0.00012
Cl31 -0.00005 -0.00017 0.00037
Cl32 0.00001 0.00033 -0.00023
Cl33 0.00216 0.00373 -0.00406
Cl34 0.00020 0.00053 0.00002
Cl35 -0.00021 0.00015 -0.00036
Cl36 -0.00066 0.00010 -0.00086
Cl37 0.00342 0.00458 -0.00292
Cl38 -0.00007 -0.05569 -0.00505
Cl39 0.00247 0.00073 0.00015
Cl40 -0.00097 0.00022 0.00003
Cl41 -0.00127 0.00148 -0.00019
Cl42 0.00157 0.00059 0.00110
Bi1 -0.00125 0.00285 0.00000
Bi2 -0.00062 -0.00123 -0.00045
Bi3 -0.00325 -0.00103 -0.00045
Bi4 -0.00144 -0.00435 0.00422

Al6 moved by 0.00008 0.00065 0.01499; energy -100600.672370
Al1 0.00211 0.00095 0.00255
Al2 0.00258 0.00020 -0.00241
Al3 -0.00733 -0.00137 -0.00578
Al4 0.00391 -0.00052 0.00805
Al5 -0.00086 -0.00164 0.00460
Al6 -0.00507 0.00008 -0.16087
Al7 -0.00002 0.00117 -0.00393
Al8 0.00102 -0.03151 0.01572
Al9 0.03472 -0.00066 0.00070
Al10 -0.00107 -0.00425 0.00157
Cl1 0.00031 0.00109 -0.00272
Cl2 -0.00314 0.00076 -0.00511
Cl3 -0.00047 0.00013 -0.00080
Cl4 -0.00255 0.00151 -0.00618
Cl5 0.00133 -0.00115 -0.00036
Cl6 -0.00017 -0.00021 -0.00037
Cl7 -0.00023 -0.00066 0.00214
Cl8 -0.00027 0.00038 -0.00007
Cl9 0.00204 -0.00172 0.00989
Cl10 -0.00302 0.00267 0.01609
Cl11 0.00306 0.00488 -0.00165
Cl12 -0.00372 0.00157 -0.00329
Cl13 -0.00035 -0.00019 -0.00321
Cl14 0.00059 0.00141 0.00110
Cl15 0.00071 0.00054 -0.00104
Cl16 -0.00057 -0.00081 -0.00200
Cl17 -0.00059 -0.00001 0.00128
Cl18 -0.01468 0.01428 0.05453
Cl19 -0.00222 0.02421 0.04891
Cl20 0.00021 0.00038 -0.00168
Cl21 -0.00029 -0.00064 0.00057
Cl22 0.00056 0.00083 0.00252
Cl23 -0.00199 -0.00013 -0.00082
Cl24 -0.00066 -0.00145 -0.00344
Cl25 -0.00316 0.00303 -0.00340
Cl26 -0.00042 -0.00096 0.00251
Cl27 0.00020 0.00046 -0.00013
Cl28 0.00018 0.00031 -0.00116
Cl29 0.00289 -0.00960 0.01119
Cl30 -0.00017 -0.00008 0.00117
Cl31 -0.00027 -0.00020 -0.00037
Cl32 -0.00063 0.00103 -0.00263
Cl33 0.00016 0.00120 0.00003
Cl34 0.00071 0.00043 0.00023
Cl35 0.00078 0.00170 -0.00142
Cl36 -0.00069 0.00006 -0.00101
Cl37 0.00065 0.00087 0.00061
Cl38 -0.00009 -0.00442 0.01455
Cl39 -0.00507 -0.00231 0.00081
Cl40 0.00048 -0.00029 -0.00054
Cl41 -0.00071 -0.00018 0.00048
Cl42 0.00098 0.00060 0.00151
Bi1 0.00092 -0.00211 0.00978
Bi2 -0.00129 0.00089 0.00405
Bi3 0.00032 -0.00031 -0.00122
Bi4 0.00033 -0.00023 0.00048

Al6 moved by -0.00008 -0.00065 -0.01499; energy -100600.672370
Al1 -0.00162 -0.00059 -0.00049
Al2 -0.00245 -0.00025 0.00072
Al3 0.00707 0.00072 0.00564
Al4 -0.00428 0.00074 -0.00750
Al5 -0.00030 0.00082 -0.00329
Al6 0.00401 -0.00064 0.16135
Al7 -0.00049 -0.00159 0.00345
Al8 -0.00091 0.03266 -0.01458
Al9 -0.03324 0.00119 -0.00190
Al10 0.00131 0.00343 0.00007
Cl1 -0.00019 -0.00043 0.00131
Cl2 0.00372 -0.00324 0.00673
Cl3 0.00056 -0.00007 0.00092
Cl4 0.00217 -0.00194 0.00525
Cl5 -0.00038 0.00053 0.00034
Cl6 0.00037 0.00023 0.00076
Cl7 0.00043 0.00035 -0.00190
Cl8 0.00018 0.00069 -0.00097
Cl9 -0.00145 0.00115 -0.00956
Cl10 0.00224 -0.00236 -0.01520
Cl11 -0.00325 -0.00548 0.00128
Cl12 0.00400 -0.00229 0.00278
Cl13 0.00055 -0.00007 0.00303
Cl14 -0.00055 -0.00154 -0.00048
Cl15 -0.00013 -0.00057 0.00062
Cl16 0.00086 0.00031 0.00164
Cl17 0.00007 -0.00048 -0.00072
Cl18 0.01505 -0.01276 -0.04828
Cl19 0.00294 -0.02579 -0.05514
Cl20 -0.00006 0.00043 0.00050
Cl21 -0.00020 0.00006 -0.00052
Cl22 -0.00026 -0.00083 -0.00194
Cl23 0.00194 0.00014 0.00074
Cl24 -0.00045 0.00063 0.00210
Cl25 0.00290 -0.00313 0.00318
Cl26 0.00040 0.00088 -0.00110
Cl27 -0.00007 -0.00013 0.00033
Cl28 0.00085 0.00030 0.00125
Cl29 -0.00278 0.01001 -0.01143
Cl30 -0.00034 -0.00043 -0.00179
Cl31 0.00007 0.00034 -0.00077
Cl32 0.00066 -0.00080 0.00317
Cl33 -0.00038 -0.00136 -0.00024
Cl34 -0.00083 -0.00049 -0.00076
Cl35 -0.00085 -0.00110 0.00081
Cl36 0.00031 0.00013 0.00223
Cl37 -0.00032 -0.00050 0.00051
Cl38 0.00009 0.00392 -0.01469
Cl39 0.00475 0.00254 -0.00066
Cl40 -0.00107 0.00033 0.00091
Cl41 0.00009 -0.00011 -0.00038
Cl42 -0.00074 -0.00063 -0.00160
Bi1 -0.00228 0.00461 -0.00950
Bi2 0.00147 -0.00025 -0.00492
Bi3 0.00112 0.00154 0.00262
Bi4 -0.00032 0.00111 -0.00393

Al7 moved by 0.01500 0.00000 0.00001; energy -100600.672471
Al1 0.00018 0.00152 -0.00287
Al2 -0.00392 0.00178 -0.00157
Al3 0.00378 -0.00117 0.00037
Al4 0.00058 0.00036 -0.00143
Al5 -0.00063 0.00007 0.00435
Al6 0.00000 -0.00031 0.00016
Al7 -0.14742 -0.00342 -0.00384
Al8 0.00576 0.00296 0.00020
Al9 0.00028 0.00221 -0.00053
Al10 0.00151 0.00844 0.03396
Cl1 0.00074 0.00009 -0.00089
Cl2 0.00035 -0.00150 0.00109
Cl3 -0.00003 -0.00067 0.00096
Cl4 -0.00158 -0.00056 -0.00056
Cl5 0.00028 -0.00029 -0.00006
Cl6 0.00057 -0.00028 0.00047
Cl7 0.00770 -0.00102 0.00015
Cl8 -0.00023 -0.00739 0.00445
Cl9 -0.00099 -0.00049 0.00017
Cl10 0.00019 0.00020 0.00026
Cl11 -0.00181 -0.00390 -0.00201
Cl12 -0.00128 -0.00048 0.00082
Cl13 -0.00005 -0.00016 -0.00013
Cl14 -0.00047 0.00023 -0.00021
Cl15 0.00081 0.00066 -0.00098
Cl16 0.00060 -0.00042 0.00055
Cl17 0.00039 -0.00066 0.00020
Cl18 -0.00003 -0.00012 0.00049
Cl19 -0.00030 -0.00049 -0.00006
Cl20 0.00049 0.00164 -0.00579
Cl21 0.01313 -0.00326 0.00050
Cl22 -0.00265 0.00007 0.00004
Cl23 -0.00057 -0.00015 0.00045
Cl24 0.00032 -0.00047 -0.00001
Cl25 -0.00003 -0.00017 -0.00009
Cl26 0.00907 -0.00107 -0.00092
Cl27 -0.00004 0.00007 0.00004
Cl28 0.00034 0.00033 -0.00024
Cl29 -0.00028 0.00064 -0.00057
Cl30 -0.00285 -0.00115 -0.00248
Cl31 -0.00031 -0.00072 0.00147
Cl32 -0.00009 -0.00009 -0.00013
Cl33 -0.00618 -0.00246 -0.00256
Cl34 0.01571 -0.00099 -0.00337
Cl35 0.00075 0.00060 -0.00087
Cl36 -0.00090 0.00010 0.00006
Cl37 -0.00034 0.00071 0.00048
Cl38 -0.00034 -0.00060 0.00031
Cl39 0.00085 -0.00120 0.00000
Cl40 0.00092 -0.00057 -0.00066
Cl41 0.05278 -0.01994 0.00500
Cl42 0.04901 -0.00401 -0.01459
Bi1 -0.00210 0.00078 -0.00020
Bi2 0.00009 0.00105 0.00099
Bi3 0.00752 0.03564 -0.00897
Bi4 0.00069 0.00003 -0.00141

Al7 moved by -0.01500 0.00000 -0.00001; energy -100600.672480
Al1 0.00030 -0.00114 0.00489
Al2 0.00405 -0.00173 -0.00024
Al3 -0.00412 0.00044 -0.00043
Al4 -0.00095 -0.00014 0.00197
Al5 -0.00051 -0.00090 -0.00306
Al6 -0.00035 0.00042 -0.00034
Al7 0.14646 0.00284 0.00402
Al8 -0.00565 -0.00220 0.00102
Al9 0.00089 -0.00169 -0.00063
Al10 -0.00120 -0.00936 -0.03266
Cl1 -0.00063 0.00058 -0.00052
Cl2 0.00023 -0.00098 0.00055
Cl3 0.00012 0.00073 -0.00083
Cl4 0.00120 0.00014 -0.00037
Cl5 0.00068 -0.00030 0.00003
Cl6 -0.00036 0.00028 -0.00006
Cl7 -0.00752 0.00123 -0.00003
Cl8 0.00015 0.00841 -0.00546
Cl9 0.00104 -0.00007 0.00013
Cl10 -0.00042 0.00010 0.00061
Cl11 0.00164 0.00340 0.00167
Cl12 0.00154 -0.00020 -0.00132
Cl13 0.00024 -0.00010 -0.00005
Cl14 0.00051 -0.00037 0.00078
Cl15 -0.00024 -0.00070 0.00057
Cl16 -0.00031 -0.00009 -0.00091
Cl17 -0.00092 0.00015 0.00036
Cl18 0.00034 -0.00004 0.00044
Cl19 0.00065 0.00032 -0.00040
Cl20 -0.00035 -0.00084 0.00467
Cl21 -0.01351 0.00212 -0.00035
Cl22 0.00298 -0.00004 0.00057
Cl23 0.00051 0.00016 -0.00053
Cl24 -0.00141 -0.00035 -0.00133
Cl25 -0.00020 0.00005 -0.00012
Cl26 -0.00905 0.00087 0.00186
Cl27 0.00017 0.00026 0.00016
Cl28 0.00069 0.00028 0.00033
Cl29 0.00042 -0.00052 0.00052
Cl30 0.00236 0.00066 0.00185
Cl31 0.00011 0.00085 -0.00259
Cl32 0.00011 0.00032 0.00068
Cl33 0.00594 0.00231 0.00237
Cl34 -0.01590 0.00109 0.00339
Cl35 -0.00083 0.00000 0.00025
Cl36 0.00052 0.00009 0.00116
Cl37 0.00069 -0.00033 0.00060
Cl38 0.00032 0.00037 -0.00055
Cl39 -0.00114 0.00144 0.00014
Cl40 -0.00149 0.00061 0.00103
Cl41 -0.04734 0.01946 -0.00497
Cl42 -0.05449 0.00413 0.01425
Bi1 0.00074 0.00173 0.00046
Bi2 0.00007 -0.00042 -0.00187
Bi3 -0.00611 -0.03417 0.01026
Bi4 -0.00068 0.00084 -0.00199

Al7 moved by 0.00364 0.01455 0.00000; energy -100600.672463
Al1 0.00099 0.00344 -0.00127
Al2 0.00027 -0.01456 -0.03038
Al3 0.00069 0.00151 0.00322
Al4 0.00007 0.00180 0.00022
Al5 0.00012 -0.00168 0.00072
Al6 -0.00008 0.00326 0.00116
Al7 -0.03900 -0.14325 0.00315
Al8 0.00225 0.00227 -0.00055
Al9 0.00449 0.00402 -0.00090
Al10 0.00954 -0.00255 0.00947
Cl1 -0.00074 0.00130 -0.00184
Cl2 -0.00003 -0.00190 0.00172
Cl3 -0.00014 -0.00088 0.00063
Cl4 -0.00046 -0.00063 -0.00068
Cl5 0.00069 0.00046 -0.00002
Cl6 -0.00014 0.00135 -0.00088
Cl7 0.00211 0.05212 0.00570
Cl8 -0.00042 -0.00280 0.00133
Cl9 0.00047 -0.00211 0.00033
Cl10 -0.00149 -0.00062 -0.00087
Cl11 -0.00261 -0.00096 -0.00016
Cl12 0.00058 -0.00060 0.00009
Cl13 0.00007 -0.00028 0.00006
Cl14 -0.00013 -0.00010 -0.00095
Cl15 0.00033 0.00008 -0.00025
Cl16 0.00026 -0.00061 0.00082
Cl17 -0.00235 -0.00392 0.00433
Cl18 -0.00018 -0.00068 0.00005
Cl19 -0.00004 -0.00224 -0.00008
Cl20 -0.00086 0.00315 -0.00151
Cl21 -0.01598 0.04760 -0.00710
Cl22 -0.00882 -0.00112 -0.00256
Cl23 -0.00044 -0.00098 0.00036
Cl24 -0.00039 -0.00053 0.00031
Cl25 -0.00053 -0.00113 0.00012
Cl26 0.00159 0.02097 0.01009
Cl27 0.00021 0.00092 -0.00015
Cl28 0.00035 0.00047 -0.00018
Cl29 0.00075 -0.00166 -0.00030
Cl30 -0.00248 -0.00123 -0.00229
Cl31 -0.00037 -0.00165 0.00264
Cl32 0.00018 -0.00007 0.00101
Cl33 -0.00162 0.00024 -0.00047
Cl34 -0.00040 0.01144 0.01048
Cl35 0.00011 0.00091 -0.00061
Cl36 -0.00043 0.00026 0.00062
Cl37 0.00003 0.00108 -0.00047
Cl38 -0.00015 -0.00048 -0.00020
Cl39 -0.00277 0.00006 0.00238
Cl40 0.00223 0.00194 0.00407
Cl41 0.00873 0.00852 0.00007
Cl42 0.01015 0.00702 -0.00170
Bi1 -0.00128 0.00140 -0.00148
Bi2 0.00007 -0.00114 -0.00280
Bi3 0.03705 0.01370 -0.00387
Bi4 -0.00004 -0.00095 -0.00060

Al7 moved by -0.00364 -0.01455 0.00000; energy -100600.672474
Al1 -0.00049 -0.00305 0.00331
Al2 -0.00013 0.01467 0.02893
Al3 -0.00104 -0.00227 -0.00326
Al4 -0.00044 -0.00158 0.00035
Al5 -0.00127 0.00085 0.00060
Al6 -0.00028 -0.00312 -0.00136
Al7 0.03821 0.14230 -0.00376
Al8 -0.00213 -0.00146 0.00178
Al9 -0.00334 -0.00350 -0.00024
Al10 -0.00922 0.00176 -0.00778
Cl1 0.00085 -0.00063 0.00041
Cl2 0.00062 -0.00058 -0.00009
Cl3 0.00022 0.00094 -0.00052
Cl4 0.00008 0.00019 -0.00025
Cl5 0.00027 -0.00106 -0.00001
Cl6 0.00033 -0.00135 0.00127
Cl7 -0.00173 -0.05732 -0.00408
Cl8 0.00034 0.00389 -0.00236
Cl9 -0.00042 0.00155 -0.00003
Cl10 0.00128 0.00092 0.00174
Cl11 0.00244 0.00039 -0.00021
Cl12 -0.00033 -0.00010 -0.00061
Cl13 0.00012 0.00002 -0.00024
Cl14 0.00017 -0.00004 0.00152
Cl15 0.00026 -0.00012 -0.00017
Cl16 0.00003 0.00010 -0.00118
Cl17 0.00183 0.00343 -0.00379
Cl18 0.00050 0.00053 0.00088
Cl19 0.00039 0.00204 -0.00038
Cl20 0.00102 -0.00232 0.00033
Cl21 0.01537 -0.04303 0.00600
Cl22 0.00908 0.00114 0.00316
Cl23 0.00038 0.00098 -0.00044
Cl24 -0.00071 -0.00030 -0.00165
Cl25 0.00030 0.00102 -0.00035
Cl26 -0.00162 -0.02122 -0.00895
Cl27 -0.00007 -0.00060 0.00035
Cl28 0.00068 0.00014 0.00027
Cl29 -0.00059 0.00179 0.00024
Cl30 0.00198 0.00075 0.00168
Cl31 0.00017 0.00179 -0.00375
Cl32 -0.00016 0.00030 -0.00048
Cl33 0.00137 -0.00042 0.00026
Cl34 0.00028 -0.01137 -0.01095
Cl35 -0.00018 -0.00031 -0.00001
Cl36 0.00005 -0.00007 0.00059
Cl37 0.00032 -0.00068 0.00157
Cl38 0.00013 0.00022 -0.00003
Cl39 0.00253 0.00017 -0.00227
Cl40 -0.00286 -0.00191 -0.00376
Cl41 -0.00958 -0.00880 0.00002
Cl42 -0.00970 -0.00695 0.00159
Bi1 -0.00009 0.00111 0.00175
Bi2 0.00011 0.00178 0.00195
Bi3 -0.03535 -0.01245 0.00519
Bi4 0.00005 0.00181 -0.00282

Al7 moved by 0.00008 0.00065 0.01499; energy -100600.672427
Al1 0.00082 0.00120 0.00124
Al2 0.00049 -0.03216 0.01409
Al3 -0.00082 -0.00116 -0.00207
Al4 -0.00156 0.00046 0.00295
Al5 0.00080 -0.00311 0.00858
Al6 -0.00020 0.00124 -0.00378
Al7 -0.00466 -0.00173 -0.15324
Al8 0.00262 0.00065 -0.00072
Al9 -0.00060 -0.00330 0.00029
Al10 0.03385 -0.00106 0.00215
Cl1 -0.00271 0.00150 -0.00609
Cl2 0.00018 0.00021 -0.00149
Cl3 0.00077 -0.00132 -0.00004
Cl4 -0.00078 -0.00050 -0.00129
Cl5 -0.00064 -0.00078 -0.00021
Cl6 -0.00215 0.00174 -0.00594
Cl7 -0.00040 -0.00413 0.01456
Cl8 -0.00022 0.00044 0.00024
Cl9 -0.00010 -0.00033 0.00059
Cl10 0.00071 0.00092 0.00206
Cl11 -0.00511 -0.00263 0.00056
Cl12 0.00091 0.00003 -0.00040
Cl13 -0.00008 0.00063 -0.00231
Cl14 0.00016 -0.00003 0.00042
Cl15 0.00049 0.00048 -0.00122
Cl16 0.00007 -0.00080 -0.00139
Cl17 0.00001 0.00088 0.00033
Cl18 0.00094 0.00040 0.00107
Cl19 -0.00019 -0.00097 0.00142
Cl20 -0.00234 0.00329 -0.00311
Cl21 0.00291 -0.00629 0.01125
Cl22 0.00156 0.00069 0.00189
Cl23 0.00029 -0.00016 -0.00031
Cl24 -0.00085 -0.00088 -0.00188
Cl25 -0.00014 -0.00041 -0.00172
Cl26 -0.00229 0.02368 0.04650
Cl27 -0.00109 -0.00007 -0.00066
Cl28 0.00014 0.00024 -0.00258
Cl29 0.00007 -0.00001 0.00053
Cl30 -0.00025 0.00029 0.00138
Cl31 -0.00012 0.00104 -0.00022
Cl32 -0.00019 0.00003 -0.00353
Cl33 -0.00065 0.00021 0.00085
Cl34 -0.01519 0.01231 0.04941
Cl35 0.00053 0.00241 -0.00231
Cl36 -0.00110 0.00028 -0.00166
Cl37 0.00038 -0.00018 0.00071
Cl38 -0.00026 -0.00063 0.00177
Cl39 0.00283 0.00525 -0.00142
Cl40 -0.00487 0.00175 -0.00392
Cl41 -0.00021 -0.00068 0.01053
Cl42 -0.00182 0.00235 0.01563
Bi1 -0.00081 -0.00142 0.00613
Bi2 0.00579 -0.00002 0.00969
Bi3 -0.00565 -0.00126 -0.00387
Bi4 0.00071 0.00145 0.00057

Al7 moved by -0.00008 -0.00065 -0.01499; energy -100600.672434
Al1 -0.00033 -0.00084 0.00085
Al2 -0.00037 0.03176 -0.01566
Al3 0.00047 0.00041 0.00197
Al4 0.00120 -0.00026 -0.00237
Al5 -0.00196 0.00230 -0.00727
Al6 -0.00016 -0.00111 0.00358
Al7 0.00485 0.00220 0.15269
Al8 -0.00252 0.00014 0.00197
Al9 0.00176 0.00381 -0.00147
Al10 -0.03393 0.00022 -0.00048
Cl1 0.00283 -0.00085 0.00468
Cl2 0.00040 -0.00269 0.00313
Cl3 -0.00069 0.00140 0.00015
Cl4 0.00039 0.00007 0.00035
Cl5 0.00159 0.00018 0.00019
Cl6 0.00234 -0.00173 0.00632
Cl7 0.00059 0.00403 -0.01440
Cl8 0.00013 0.00066 -0.00130
Cl9 0.00016 -0.00023 -0.00028
Cl10 -0.00093 -0.00062 -0.00117
Cl11 0.00499 0.00210 -0.00095
Cl12 -0.00067 -0.00072 -0.00013
Cl13 0.00027 -0.00088 0.00212
Cl14 -0.00012 -0.00011 0.00017
Cl15 0.00009 -0.00052 0.00080
Cl16 0.00022 0.00030 0.00103
Cl17 -0.00054 -0.00138 0.00023
Cl18 -0.00061 -0.00055 -0.00013
Cl19 0.00054 0.00079 -0.00189
Cl20 0.00253 -0.00250 0.00193
Cl21 -0.00334 0.00535 -0.01105
Cl22 -0.00122 -0.00066 -0.00126
Cl23 -0.00035 0.00018 0.00023
Cl24 -0.00025 0.00006 0.00053
Cl25 -0.00009 0.00028 0.00150
Cl26 0.00197 -0.02253 -0.03984
Cl27 0.00122 0.00040 0.00086
Cl28 0.00090 0.00037 0.00266
Cl29 0.00008 0.00015 -0.00057
Cl30 -0.00023 -0.00078 -0.00198
Cl31 -0.00009 -0.00090 -0.00092
Cl32 0.00021 0.00021 0.00407
Cl33 0.00042 -0.00038 -0.00105
Cl34 0.01499 -0.01401 -0.05534
Cl35 -0.00061 -0.00182 0.00170
Cl36 0.00073 -0.00009 0.00288
Cl37 -0.00003 0.00056 0.00040
Cl38 0.00024 0.00038 -0.00201
Cl39 -0.00307 -0.00495 0.00156
Cl40 0.00424 -0.00167 0.00427
Cl41 -0.00096 0.00045 -0.01045
Cl42 0.00259 -0.00240 -0.01573
Bi1 -0.00054 0.00395 -0.00585
Bi2 -0.00559 0.00065 -0.01054
Bi3 0.00699 0.00238 0.00530
Bi4 -0.00071 -0.00057 -0.00401

Al8 moved by 0.01500 0.00000 0.00001; energy -100600.672440
Al1 0.00582 0.00246 0.00079
Al2 0.00091 -0.00010 0.00049
Al3 -0.00067 0.00179 0.00009
Al4 0.00154 0.00877 0.03391
Al5 -0.00072 0.00390 -0.00074
Al6 -0.00481 0.00200 0.00074
Al7 0.00545 0.00064 0.00227
Al8 -0.15180 -0.00614 -0.00225
Al9 0.00042 0.00098 0.00116
Al10 0.00301 0.03404 -0.00590
Cl1 0.00009 -0.00421 0.00302
Cl2 0.00037 -0.00154 0.00076
Cl3 -0.00519 -0.00193 -0.00269
Cl4 0.01563 -0.00117 -0.00354
Cl5 0.00103 0.00004 -0.00017
Cl6 -0.00044 -0.00001 -0.00008
Cl7 -0.00022 -0.00001 -0.00088
Cl8 -0.00074 0.00068 0.00000
Cl9 0.00131 -0.00168 -0.00003
Cl10 0.00106 -0.00062 -0.00050
Cl11 0.05738 -0.01583 0.00217
Cl12 0.05047 -0.00465 -0.01529
Cl13 0.00087 -0.00007 -0.00003
Cl14 0.00007 -0.00043 0.00057
Cl15 0.00033 -0.00044 0.00000
Cl16 -0.00092 -0.00066 -0.00061
Cl17 -0.00062 -0.00033 0.00002
Cl18 0.00084 -0.00047 0.00057
Cl19 0.00916 -0.00194 -0.00083
Cl20 0.00074 -0.00011 -0.00054
Cl21 -0.00133 -0.00086 -0.00014
Cl22 0.00035 -0.00024 -0.00003
Cl23 -0.00222 -0.00392 -0.00189
Cl24 -0.00156 -0.00037 0.00028
Cl25 -0.00010 0.00003 -0.00019
Cl26 -0.00057 0.00007 0.00015
Cl27 0.00038 0.00084 -0.00012
Cl28 0.00103 -0.00014 0.00091
Cl29 0.00085 -0.00019 -0.00033
Cl30 -0.00038 -0.00038 -0.00029
Cl31 -0.00063 -0.00044 -0.00039
Cl32 -0.00043 0.00216 -0.00575
Cl33 0.01613 -0.00320 0.00011
Cl34 -0.00612 -0.00348 -0.00143
Cl35 -0.00077 -0.00035 0.00008
Cl36 0.00073 -0.00041 0.00106
Cl37 0.00028 0.00014 0.00045
Cl38 0.00875 -0.00164 -0.00258
Cl39 -0.00009 0.00012 -0.00004
Cl40 -0.00125 -0.00044 -0.00157
Cl41 -0.00170 0.00097 -0.00040
Cl42 -0.00182 -0.00332 -0.00258
Bi1 -0.00042 0.00167 -0.00142
Bi2 0.00096 0.00058 0.00441
Bi3 0.00086 -0.00042 0.00113
Bi4 -0.00130 0.00026 -0.00188

Al8 moved by -0.01500 0.00000 -0.00001; energy -100600.672438
Al1 -0.00533 -0.00211 0.00124
Al2 -0.00079 0.00006 -0.00214
Al3 0.00034 -0.00254 -0.00015
Al4 -0.00185 -0.00864 -0.03366
Al5 -0.00044 -0.00468 0.00206
Al6 0.00445 -0.00180 -0.00107
Al7 -0.00595 -0.00103 -0.00274
Al8 0.15184 0.00655 0.00423
Al9 0.00072 -0.00045 -0.00232
Al10 -0.00280 -0.03454 0.00746
Cl1 0.00004 0.00482 -0.00440
Cl2 0.00022 -0.00095 0.00088
Cl3 0.00527 0.00200 0.00281
Cl4 -0.01606 0.00090 0.00318
Cl5 -0.00009 -0.00063 0.00015
Cl6 0.00063 0.00003 0.00047
Cl7 0.00042 -0.00031 0.00109
Cl8 0.00065 0.00040 -0.00103
Cl9 -0.00129 0.00112 0.00034
Cl10 -0.00124 0.00091 0.00138
Cl11 -0.05159 0.01536 -0.00275
Cl12 -0.05612 0.00401 0.01461
Cl13 -0.00069 -0.00018 -0.00016
Cl14 -0.00003 0.00029 0.00001
Cl15 0.00026 0.00040 -0.00041
Cl16 0.00122 0.00016 0.00026
Cl17 0.00010 -0.00017 0.00052
Cl18 -0.00051 0.00031 0.00039
Cl19 -0.00884 0.00226 0.00026
Cl20 -0.00058 0.00092 -0.00064
Cl21 0.00084 0.00026 0.00019
Cl22 -0.00006 0.00026 0.00064
Cl23 0.00216 0.00397 0.00184
Cl24 0.00047 -0.00044 -0.00160
Cl25 -0.00012 -0.00015 -0.00003
Cl26 0.00055 -0.00014 0.00125
Cl27 -0.00025 -0.00051 0.00032
Cl28 0.00000 0.00075 -0.00082
Cl29 -0.00072 0.00031 0.00030
Cl30 -0.00011 -0.00011 -0.00033
Cl31 0.00043 0.00058 -0.00073
Cl32 0.00045 -0.00195 0.00636
Cl33 -0.01632 0.00253 -0.00020
Cl34 0.00600 0.00342 0.00090
Cl35 0.00070 0.00094 -0.00070
Cl36 -0.00111 0.00060 0.00016
Cl37 0.00007 0.00025 0.00065
Cl38 -0.00873 0.00124 0.00180
Cl39 -0.00017 0.00013 0.00017
Cl40 0.00064 0.00049 0.00194
Cl41 0.00108 -0.00128 0.00049
Cl42 0.00207 0.00326 0.00248
Bi1 -0.00095 0.00085 0.00166
Bi2 -0.00077 0.00004 -0.00530
Bi3 0.00059 0.00164 0.00024
Bi4 0.00130 0.00061 -0.00154

Al8 moved by 0.00364 0.01455 0.00000; energy -100600.672457
Al1 0.00252 0.00165 0.00035
Al2 0.00005 -0.00124 0.00008
Al3 0.00350 0.00347 -0.00032
Al4 0.00958 -0.00147 0.00927
Al5 0.00112 0.00377 -0.00319
Al6 0.00086 -0.01496 -0.03026
Al7 0.00364 0.00122 0.00054
Al8 -0.04327 -0.14377 0.00035
Al9 0.00118 -0.00109 -0.00290
Al10 0.03407 0.00788 -0.00220
Cl1 -0.00261 -0.00129 0.00350
Cl2 0.00030 -0.00160 0.00080
Cl3 -0.00137 0.00042 -0.00046
Cl4 -0.00040 0.01168 0.01111
Cl5 0.00056 0.00000 -0.00005
Cl6 -0.00013 0.00016 0.00019
Cl7 -0.00015 0.00080 -0.00082
Cl8 -0.00024 0.00014 -0.00017
Cl9 -0.00254 -0.00051 0.00242
Cl10 0.00174 0.00193 0.00461
Cl11 0.00946 0.01107 -0.00083
Cl12 0.01194 0.00760 -0.00204
Cl13 -0.00092 0.00057 -0.00157
Cl14 -0.00038 -0.00094 0.00136
Cl15 -0.00015 -0.00123 0.00044
Cl16 -0.00018 -0.00067 -0.00064
Cl17 0.00028 0.00045 0.00046
Cl18 -0.00041 0.00136 -0.00060
Cl19 0.00028 0.05011 0.00615
Cl20 -0.00285 -0.00387 0.00214
Cl21 -0.00056 -0.00245 0.00031
Cl22 -0.00069 -0.00125 -0.00129
Cl23 -0.00274 -0.00056 -0.00017
Cl24 0.00007 -0.00074 -0.00062
Cl25 -0.00010 -0.00028 0.00045
Cl26 -0.00043 -0.00008 -0.00037
Cl27 0.00041 0.00058 0.00000
Cl28 0.00064 -0.00007 0.00103
Cl29 -0.00208 -0.00332 0.00387
Cl30 -0.00057 -0.00078 -0.00089
Cl31 -0.00024 -0.00186 -0.00060
Cl32 -0.00094 0.00284 -0.00091
Cl33 -0.01010 0.05022 -0.00921
Cl34 -0.00181 -0.00006 -0.00053
Cl35 -0.00104 -0.00091 0.00050
Cl36 0.00016 -0.00036 0.00289
Cl37 -0.00030 -0.00063 0.00153
Cl38 0.00112 0.02149 0.01143
Cl39 -0.00003 0.00114 0.00013
Cl40 -0.00048 0.00019 -0.00001
Cl41 0.00079 -0.00087 0.00012
Cl42 -0.00548 -0.00106 -0.00294
Bi1 -0.00021 0.00319 -0.00028
Bi2 0.00087 -0.00131 0.00023
Bi3 -0.00081 0.00434 0.00249
Bi4 -0.00093 0.00094 -0.00485

Al8 moved by -0.00364 -0.01455 0.00000; energy -100600.672449
Al1 -0.00203 -0.00125 0.00170
Al2 0.00008 0.00120 -0.00175
Al3 -0.00385 -0.00422 0.00028
Al4 -0.00988 0.00175 -0.00864
Al5 -0.00226 -0.00458 0.00449
Al6 -0.00120 0.01522 0.03028
Al7 -0.00412 -0.00166 -0.00103
Al8 0.04254 0.14387 0.00085
Al9 -0.00003 0.00163 0.00176
Al10 -0.03347 -0.00873 0.00380
Cl1 0.00270 0.00196 -0.00489
Cl2 0.00028 -0.00088 0.00083
Cl3 0.00144 -0.00038 0.00057
Cl4 0.00002 -0.01197 -0.01199
Cl5 0.00039 -0.00060 0.00003
Cl6 0.00033 -0.00014 0.00020
Cl7 0.00035 -0.00111 0.00106
Cl8 0.00015 0.00091 -0.00086
Cl9 0.00261 -0.00006 -0.00214
Cl10 -0.00198 -0.00165 -0.00378
Cl11 -0.00974 -0.01163 0.00045
Cl12 -0.01152 -0.00819 0.00148
Cl13 0.00110 -0.00082 0.00137
Cl14 0.00042 0.00080 -0.00079
Cl15 0.00073 0.00118 -0.00085
Cl16 0.00047 0.00016 0.00028
Cl17 -0.00080 -0.00094 0.00008
Cl18 0.00074 -0.00152 0.00153
Cl19 0.00042 -0.05501 -0.00532
Cl20 0.00300 0.00468 -0.00331
Cl21 0.00008 0.00187 -0.00026
Cl22 0.00100 0.00126 0.00189
Cl23 0.00268 0.00054 0.00008
Cl24 -0.00116 -0.00008 -0.00072
Cl25 -0.00013 0.00016 -0.00067
Cl26 0.00041 0.00001 0.00176
Cl27 -0.00028 -0.00024 0.00019
Cl28 0.00039 0.00069 -0.00094
Cl29 0.00222 0.00346 -0.00393
Cl30 0.00009 0.00029 0.00027
Cl31 0.00004 0.00199 -0.00052
Cl32 0.00097 -0.00259 0.00145
Cl33 0.00998 -0.04519 0.00792
Cl34 0.00169 0.00003 0.00002
Cl35 0.00096 0.00151 -0.00111
Cl36 -0.00054 0.00054 -0.00166
Cl37 0.00065 0.00103 -0.00043
Cl38 -0.00116 -0.02195 -0.01199
Cl39 -0.00023 -0.00090 0.00001
Cl40 -0.00013 -0.00015 0.00037
Cl41 -0.00139 0.00057 -0.00002
Cl42 0.00567 0.00104 0.00285
Bi1 -0.00115 -0.00066 0.00054
Bi2 -0.00069 0.00192 -0.00108
Bi3 0.00222 -0.00311 -0.00113
Bi4 0.00093 -0.00008 0.00142

Al8 moved by 0.00008 0.00065 0.01499; energy -100600.672343
Al1 0.00238 0.00054 -0.00047
Al2 0.00192 0.00049 0.00052
Al3 -0.00141 -0.00425 0.00162
Al4 0.03403 0.00015 0.00101
Al5 -0.00014 -0.00064 0.00100
Al6 0.00049 -0.03240 0.01511
Al7 -0.00052 -0.00124 -0.00153
Al8 -0.00379 -0.00518 -0.16517
Al9 0.00461 -0.00073 0.00706
Al10 -0.00519 -0.00169 -0.00429
Cl1 0.00014 0.00167 0.00001
Cl2 -0.00016 -0.00111 -0.00218
Cl3 -0.00041 0.00010 0.00107
Cl4 -0.01496 0.01212 0.05271
Cl5 0.00081 0.00096 -0.00078
Cl6 -0.00088 -0.00046 -0.00169
Cl7 -0.00011 -0.00034 0.00068
Cl8 -0.00050 -0.00037 0.00173
Cl9 0.00329 0.00489 -0.00155
Cl10 -0.00399 0.00235 -0.00254
Cl11 -0.00060 -0.00066 0.00905
Cl12 -0.00264 0.00204 0.01547
Cl13 -0.00361 0.00142 -0.00627
Cl14 0.00030 0.00095 -0.00198
Cl15 0.00092 -0.00119 -0.00028
Cl16 -0.00006 -0.00057 -0.00066
Cl17 -0.00085 -0.00012 -0.00058
Cl18 -0.00218 0.00167 -0.00535
Cl19 0.00001 -0.00298 0.01443
Cl20 0.00029 0.00111 0.00018
Cl21 -0.00046 -0.00028 0.00025
Cl22 0.00074 0.00103 0.00160
Cl23 -0.00457 -0.00219 0.00054
Cl24 0.00023 -0.00081 -0.00144
Cl25 -0.00073 0.00099 -0.00299
Cl26 -0.00007 -0.00011 0.00043
Cl27 0.00052 0.00159 -0.00046
Cl28 0.00024 0.00004 -0.00118
Cl29 0.00045 0.00140 -0.00005
Cl30 0.00071 0.00062 0.00041
Cl31 -0.00051 -0.00083 0.00136
Cl32 -0.00318 0.00289 -0.00328
Cl33 0.00181 -0.00621 0.01057
Cl34 0.00013 0.00046 0.00117
Cl35 0.00040 0.00069 -0.00060
Cl36 -0.00067 -0.00007 -0.00063
Cl37 0.00049 0.00013 -0.00119
Cl38 -0.00231 0.02562 0.05662
Cl39 -0.00205 0.00000 -0.00064
Cl40 -0.00048 -0.00085 -0.00261
Cl41 0.00003 -0.00065 0.00057
Cl42 0.00010 0.00084 0.00202
Bi1 -0.00175 0.00160 0.00464
Bi2 0.00263 -0.00285 0.00911
Bi3 0.00139 0.00213 -0.00395
Bi4 -0.00030 -0.00168 0.00340

Al8 moved by -0.00008 -0.00065 -0.01499; energy -100600.672327
Al1 -0.00190 -0.00015 0.00253
Al2 -0.00180 -0.00052 -0.00221
Al3 0.00107 0.00349 -0.00169
Al4 -0.03471 0.00006 -0.00038
Al5 -0.00101 -0.00018 0.00034
Al6 -0.00084 0.03215 -0.01520
Al7 0.00001 0.00083 0.00102
Al8 0.00466 0.00679 0.16587
Al9 -0.00344 0.00125 -0.00821
Al10 0.00535 0.00075 0.00597
Cl1 -0.00002 -0.00102 -0.00146
Cl2 0.00074 -0.00137 0.00381
Cl3 0.00049 -0.00004 -0.00097
Cl4 0.01446 -0.01425 -0.05923
Cl5 0.00014 -0.00157 0.00076
Cl6 0.00108 0.00047 0.00208
Cl7 0.00030 0.00002 -0.00043
Cl8 0.00041 0.00143 -0.00276
Cl9 -0.00322 -0.00540 0.00186
Cl10 0.00375 -0.00203 0.00341
Cl11 -0.00012 0.00014 -0.00942
Cl12 0.00345 -0.00275 -0.01602
Cl13 0.00381 -0.00167 0.00609
Cl14 -0.00027 -0.00109 0.00256
Cl15 -0.00034 0.00116 -0.00014
Cl16 0.00035 0.00007 0.00029
Cl17 0.00033 -0.00038 0.00113
Cl18 0.00250 -0.00183 0.00628
Cl19 0.00032 0.00303 -0.01496
Cl20 -0.00012 -0.00028 -0.00138
Cl21 -0.00002 -0.00031 -0.00020
Cl22 -0.00044 -0.00101 -0.00097
Cl23 0.00455 0.00221 -0.00063
Cl24 -0.00134 -0.00002 0.00009
Cl25 0.00050 -0.00110 0.00276
Cl26 0.00005 0.00003 0.00099
Cl27 -0.00039 -0.00126 0.00066
Cl28 0.00079 0.00058 0.00126
Cl29 -0.00032 -0.00127 0.00002
Cl30 -0.00120 -0.00110 -0.00101
Cl31 0.00031 0.00098 -0.00249
Cl32 0.00324 -0.00268 0.00382
Cl33 -0.00204 0.00570 -0.01060
Cl34 -0.00023 -0.00050 -0.00168
Cl35 -0.00047 -0.00009 -0.00002
Cl36 0.00028 0.00026 0.00183
Cl37 -0.00014 0.00025 0.00229
Cl38 0.00196 -0.02448 -0.05097
Cl39 0.00177 0.00025 0.00078
Cl40 -0.00011 0.00090 0.00297
Cl41 -0.00064 0.00035 -0.00046
Cl42 0.00014 -0.00085 -0.00207
Bi1 0.00040 0.00091 -0.00436
Bi2 -0.00246 0.00349 -0.00998
Bi3 0.00005 -0.00091 0.00529
Bi4 0.00031 0.00256 -0.00681

Al9 moved by 0.01500 0.00000 0.00001; energy -100600.672399
Al1 0.00009 0.00071 0.00225
Al2 0.00319 0.03459 -0.00774
Al3 0.00564 0.00251 -0.00032
Al4 0.00023 -0.00015 0.00076
Al5 -0.00086 0.00014 0.00102
Al6 0.00082 0.00966 0.03333
Al7 -0.00056 0.00392 -0.00160
Al8 -0.00009 0.00104 0.00461
Al9 -0.15766 -0.00421 -0.00665
Al10 -0.00116 -0.00090 0.00066
Cl1 0.00017 0.00034 -0.00091
Cl2 0.01034 -0.00368 -0.00134
Cl3 -0.00029 0.00004 -0.00005
Cl4 -0.00036 -0.00023 -0.00086
Cl5 -0.00138 0.00013 0.00010
Cl6 -0.00227 -0.00383 -0.00302
Cl7 0.00011 -0.00454 0.00346
Cl8 -0.00002 0.00020 -0.00062
Cl9 -0.00542 -0.00275 -0.00235
Cl10 0.01617 -0.00114 -0.00334
Cl11 0.00069 0.00012 -0.00064
Cl12 -0.00051 -0.00047 -0.00115
Cl13 -0.00020 0.00062 -0.00019
Cl14 -0.00105 -0.00084 0.00080
Cl15 0.00093 -0.00037 -0.00030
Cl16 0.00089 -0.00037 -0.00135
Cl17 0.05729 -0.01524 0.00343
Cl18 0.05510 -0.00619 -0.01285
Cl19 0.00109 -0.00035 -0.00026
Cl20 0.00023 0.00025 -0.00050
Cl21 -0.00014 -0.00078 0.00017
Cl22 -0.00099 -0.00047 0.00003
Cl23 -0.00038 -0.00017 -0.00019
Cl24 -0.00012 -0.00072 -0.00059
Cl25 0.00972 -0.00017 -0.00008
Cl26 0.00069 -0.00037 0.00069
Cl27 -0.00022 -0.00029 0.00015
Cl28 0.00106 0.00027 -0.00012
Cl29 -0.00151 -0.00382 -0.00151
Cl30 -0.00155 -0.00013 0.00090
Cl31 -0.00014 0.00011 -0.00041
Cl32 -0.00020 0.00043 -0.00070
Cl33 0.00031 0.00064 -0.00081
Cl34 0.00042 -0.00039 0.00059
Cl35 0.00006 -0.00033 -0.00018
Cl36 -0.00011 0.00015 0.00076
Cl37 -0.00040 -0.00036 0.00074
Cl38 0.00027 0.00086 -0.00562
Cl39 0.01504 -0.00349 0.00069
Cl40 -0.00693 -0.00367 -0.00101
Cl41 -0.00093 -0.00081 0.00034
Cl42 0.00096 -0.00027 0.00043
Bi1 -0.00440 0.00222 0.00195
Bi2 0.00739 0.00074 0.00272
Bi3 0.00092 0.00109 -0.00120
Bi4 -0.00001 0.00070 -0.00212

Al9 moved by -0.01500 0.00000 -0.00001; energy -100600.672381
Al1 0.00037 -0.00033 -0.00020
Al2 -0.00311 -0.03428 0.00600
Al3 -0.00599 -0.00328 0.00025
Al4 -0.00059 0.00036 -0.00018
Al5 -0.00027 -0.00095 0.00029
Al6 -0.00112 -0.00963 -0.03385
Al7 0.00005 -0.00430 0.00112
Al8 0.00022 -0.00028 -0.00340
Al9 0.15895 0.00396 0.00612
Al10 0.00141 0.00006 0.00096
Cl1 -0.00006 0.00031 -0.00050
Cl2 -0.00971 0.00105 0.00251
Cl3 0.00038 0.00003 0.00017
Cl4 -0.00003 -0.00020 -0.00007
Cl5 0.00233 -0.00074 -0.00013
Cl6 0.00247 0.00380 0.00338
Cl7 0.00010 0.00417 -0.00320
Cl8 -0.00007 0.00085 -0.00040
Cl9 0.00548 0.00220 0.00267
Cl10 -0.01645 0.00156 0.00473
Cl11 -0.00087 -0.00066 0.00027
Cl12 0.00077 -0.00022 0.00064
Cl13 0.00040 -0.00088 -0.00001
Cl14 0.00110 0.00072 -0.00022
Cl15 -0.00035 0.00033 -0.00011
Cl16 -0.00057 -0.00013 0.00097
Cl17 -0.05181 0.01482 -0.00289
Cl18 -0.06091 0.00644 0.01347
Cl19 -0.00075 0.00016 -0.00020
Cl20 -0.00008 0.00056 -0.00068
Cl21 -0.00034 0.00018 -0.00012
Cl22 0.00130 0.00049 0.00059
Cl23 0.00032 0.00018 0.00011
Cl24 -0.00096 -0.00009 -0.00071
Cl25 -0.00995 0.00066 -0.00021
Cl26 -0.00070 0.00029 0.00071
Cl27 0.00036 0.00060 0.00005
Cl28 -0.00004 0.00034 0.00021
Cl29 0.00165 0.00399 0.00149
Cl30 0.00106 -0.00033 -0.00149
Cl31 -0.00006 0.00003 -0.00071
Cl32 0.00023 -0.00020 0.00123
Cl33 -0.00056 -0.00080 0.00062
Cl34 -0.00054 0.00033 -0.00110
Cl35 -0.00015 0.00090 -0.00042
Cl36 -0.00028 0.00004 0.00045
Cl37 0.00075 0.00076 0.00035
Cl38 -0.00031 -0.00111 0.00544
Cl39 -0.01527 0.00319 -0.00044
Cl40 0.00632 0.00370 0.00136
Cl41 0.00032 0.00051 -0.00024
Cl42 -0.00072 0.00024 -0.00051
Bi1 0.00299 0.00038 -0.00181
Bi2 -0.00720 -0.00007 -0.00355
Bi3 0.00049 0.00013 0.00253
Bi4 0.00002 0.00016 -0.00128

Al9 moved by 0.00364 0.01455 0.00000; energy -100600.672414
Al1 -0.00232 -0.00030 0.00013
Al2 0.03367 0.00917 -0.00283
Al3 0.00190 0.00118 -0.00123
Al4 -0.00030 -0.00104 0.00066
Al5 0.00045 0.00174 0.00009
Al6 0.00761 -0.00214 0.00735
Al7 0.00157 0.00408 -0.00418
Al8 0.00072 -0.00099 0.00069
Al9 -0.04219 -0.14980 0.00376
Al10 -0.00066 -0.00127 -0.00148
Cl1 0.00000 0.00004 -0.00062
Cl2 0.00045 0.01761 0.00780
Cl3 0.00046 0.00086 -0.00004
Cl4 -0.00043 -0.00002 -0.00064
Cl5 -0.00007 -0.00193 0.00017
Cl6 -0.00508 -0.00141 -0.00393
Cl7 -0.00270 -0.00178 0.00428
Cl8 0.00044 -0.00006 0.00014
Cl9 -0.00117 0.00017 -0.00015
Cl10 0.00036 0.00943 0.00955
Cl11 0.00015 0.00080 -0.00030
Cl12 0.00002 -0.00006 -0.00015
Cl13 0.00016 0.00026 -0.00051
Cl14 -0.00025 -0.00040 0.00067
Cl15 -0.00161 -0.00107 0.00057
Cl16 0.00219 0.00013 -0.00001
Cl17 0.00953 0.01065 -0.00090
Cl18 0.01035 0.00710 -0.00041
Cl19 -0.00045 0.00071 -0.00102
Cl20 0.00000 -0.00037 0.00029
Cl21 -0.00069 -0.00175 0.00062
Cl22 -0.00021 -0.00041 -0.00009
Cl23 0.00013 0.00045 -0.00002
Cl24 0.00151 0.00340 0.00592
Cl25 0.00393 0.05544 0.00987
Cl26 -0.00305 -0.00446 0.00329
Cl27 0.00156 -0.00263 0.00033
Cl28 -0.00017 -0.00036 -0.00043
Cl29 -0.00233 -0.00007 0.00017
Cl30 0.00066 -0.00031 -0.00011
Cl31 0.00008 -0.00033 -0.00021
Cl32 0.00002 0.00039 -0.00076
Cl33 0.00001 0.00023 -0.00003
Cl34 -0.00005 -0.00025 0.00083
Cl35 -0.00043 -0.00060 -0.00074
Cl36 -0.00059 -0.00026 0.00013
Cl37 0.00010 -0.00187 0.00050
Cl38 -0.00091 0.00200 -0.00092
Cl39 -0.01027 0.05152 -0.01009
Cl40 -0.00216 -0.00006 -0.00051
Cl41 -0.00136 -0.00151 0.00075
Cl42 0.00022 0.00009 0.00191
Bi1 -0.00372 -0.00980 -0.02981
Bi2 0.00465 0.00248 0.00145
Bi3 0.00115 0.00314 0.00035
Bi4 -0.00088 0.00426 -0.00012

Al9 moved by -0.00364 -0.01455 0.00000; energy -100600.672402
Al1 0.00283 0.00068 0.00192
Al2 -0.03319 -0.00919 0.00114
Al3 -0.00225 -0.00190 0.00117
Al4 -0.00005 0.00125 -0.00009
Al5 -0.00160 -0.00256 0.00124
Al6 -0.00789 0.00233 -0.00748
Al7 -0.00206 -0.00448 0.00368
Al8 -0.00060 0.00175 0.00055
Al9 0.04239 0.15061 -0.00488
Al10 0.00091 0.00042 0.00310
Cl1 0.00012 0.00062 -0.00080
Cl2 0.00013 -0.02028 -0.00644
Cl3 -0.00038 -0.00080 0.00015
Cl4 0.00004 -0.00041 -0.00029
Cl5 0.00103 0.00132 -0.00020
Cl6 0.00522 0.00143 0.00429
Cl7 0.00286 0.00147 -0.00402
Cl8 -0.00053 0.00112 -0.00117
Cl9 0.00121 -0.00075 0.00045
Cl10 -0.00058 -0.00900 -0.00849
Cl11 -0.00031 -0.00133 -0.00007
Cl12 0.00023 -0.00062 -0.00037
Cl13 0.00003 -0.00050 0.00033
Cl14 0.00029 0.00024 -0.00009
Cl15 0.00219 0.00104 -0.00099
Cl16 -0.00191 -0.00064 -0.00034
Cl17 -0.01016 -0.01117 0.00143
Cl18 -0.00969 -0.00717 0.00132
Cl19 0.00078 -0.00090 0.00053
Cl20 0.00015 0.00118 -0.00147
Cl21 0.00020 0.00115 -0.00057
Cl22 0.00051 0.00043 0.00070
Cl23 -0.00020 -0.00044 -0.00006
Cl24 -0.00261 -0.00425 -0.00729
Cl25 -0.00389 -0.06122 -0.00895
Cl26 0.00304 0.00439 -0.00188
Cl27 -0.00144 0.00297 -0.00014
Cl28 0.00121 0.00097 0.00050
Cl29 0.00248 0.00017 -0.00021
Cl30 -0.00115 -0.00018 -0.00049
Cl31 -0.00028 0.00047 -0.00091
Cl32 0.00001 -0.00015 0.00129
Cl33 -0.00024 -0.00038 -0.00016
Cl34 -0.00008 0.00019 -0.00135
Cl35 0.00035 0.00120 0.00013
Cl36 0.00020 0.00045 0.00109
Cl37 0.00025 0.00225 0.00060
Cl38 0.00089 -0.00222 0.00068
Cl39 0.01009 -0.04605 0.00907
Cl40 0.00156 0.00013 0.00088
Cl41 0.00074 0.00121 -0.00064
Cl42 0.00002 -0.00011 -0.00197
Bi1 0.00239 0.01242 0.03021
Bi2 -0.00445 -0.00187 -0.00232
Bi3 0.00028 -0.00191 0.00101
Bi4 0.00088 -0.00337 -0.00330

Al9 moved by 0.00008 0.00065 0.01499; energy -100600.672497
Al1 0.00309 0.00011 0.00735
Al2 -0.00596 -0.00059 -0.00675
Al3 0.00260 0.00003 -0.00177
Al4 0.00030 0.00040 0.00291
Al5 -0.00427 -0.00286 0.00195
Al6 0.03370 0.00044 0.00118
Al7 -0.00012 -0.00040 0.00050
Al8 0.00182 -0.00251 0.00834
Al9 -0.00641 -0.00029 -0.14356
Al10 -0.00031 -0.00312 0.00527
Cl1 0.00082 0.00104 -0.00273
Cl2 -0.00509 0.02468 0.04267
Cl3 -0.00086 -0.00007 -0.00070
Cl4 -0.00029 -0.00033 -0.00283
Cl5 0.00040 -0.00119 0.00035
Cl6 0.00014 0.00066 0.00290
Cl7 0.00021 0.00113 0.00070
Cl8 -0.00012 0.00025 -0.00351
Cl9 -0.00068 -0.00026 0.00118
Cl10 -0.01488 0.00825 0.04754
Cl11 0.00008 0.00143 -0.00133
Cl12 -0.00061 -0.00048 -0.00246
Cl13 0.00002 -0.00040 -0.00029
Cl14 -0.00039 -0.00114 0.00272
Cl15 0.00168 0.00282 -0.00140
Cl16 -0.00251 -0.00044 -0.00244
Cl17 0.00094 -0.00164 0.00987
Cl18 -0.00139 0.00231 0.01545
Cl19 -0.00302 0.00097 -0.00581
Cl20 0.00050 0.00088 -0.00263
Cl21 0.00029 -0.00156 0.00007
Cl22 -0.00006 -0.00030 -0.00007
Cl23 -0.00028 -0.00002 -0.00094
Cl24 -0.00270 0.00005 -0.00354
Cl25 0.00023 -0.00384 0.01240
Cl26 0.00038 0.00076 0.00156
Cl27 -0.00067 0.00080 0.00040
Cl28 0.00131 0.00073 0.00112
Cl29 -0.00451 -0.00249 0.00116
Cl30 0.00024 -0.00045 -0.00072
Cl31 -0.00036 0.00065 -0.00302
Cl32 -0.00007 0.00025 0.00014
Cl33 0.00000 0.00073 -0.00113
Cl34 -0.00021 -0.00021 -0.00180
Cl35 0.00339 0.00715 -0.00373
Cl36 0.00071 0.00064 0.00128
Cl37 -0.00033 -0.00066 0.00263
Cl38 -0.00255 0.00256 -0.00245
Cl39 0.00261 -0.00646 0.01001
Cl40 -0.00030 0.00038 0.00155
Cl41 0.00008 0.00008 -0.00013
Cl42 0.00010 0.00001 -0.00074
Bi1 0.00389 -0.03174 0.01750
Bi2 0.00033 -0.00088 -0.00227
Bi3 -0.00121 0.00178 0.00439
Bi4 0.00029 0.00236 -0.00634

Al9 moved by -0.00008 -0.00065 -0.01499; energy -100600.672515
Al1 -0.00260 0.00026 -0.00530
Al2 0.00599 0.00046 0.00512
Al3 -0.00296 -0.00076 0.00173
Al4 -0.00066 -0.00018 -0.00235
Al5 0.00309 0.00204 -0.00065
Al6 -0.03440 -0.00033 -0.00131
Al7 -0.00039 -0.00002 -0.00095
Al8 -0.00171 0.00330 -0.00712
Al9 0.00819 0.00125 0.14230
Al10 0.00056 0.00229 -0.00363
Cl1 -0.00070 -0.00038 0.00132
Cl2 0.00533 -0.02599 -0.03580
Cl3 0.00094 0.00013 0.00081
Cl4 -0.00009 -0.00011 0.00190
Cl5 0.00056 0.00057 -0.00037
Cl6 0.00005 -0.00064 -0.00248
Cl7 -0.00001 -0.00145 -0.00050
Cl8 0.00003 0.00082 0.00249
Cl9 0.00073 -0.00031 -0.00088
Cl10 0.01465 -0.00932 -0.05198
Cl11 -0.00025 -0.00198 0.00097
Cl12 0.00087 -0.00021 0.00194
Cl13 0.00018 0.00013 0.00011
Cl14 0.00043 0.00099 -0.00214
Cl15 -0.00110 -0.00284 0.00098
Cl16 0.00279 -0.00006 0.00207
Cl17 -0.00200 0.00116 -0.00935
Cl18 0.00228 -0.00251 -0.01454
Cl19 0.00337 -0.00116 0.00535
Cl20 -0.00035 -0.00007 0.00144
Cl21 -0.00077 0.00099 -0.00003
Cl22 0.00036 0.00032 0.00068
Cl23 0.00022 0.00003 0.00085
Cl24 0.00161 -0.00088 0.00224
Cl25 -0.00047 0.00418 -0.01270
Cl26 -0.00038 -0.00082 -0.00017
Cl27 0.00080 -0.00047 -0.00020
Cl28 -0.00028 -0.00011 -0.00102
Cl29 0.00470 0.00263 -0.00122
Cl30 -0.00074 -0.00004 0.00010
Cl31 0.00016 -0.00052 0.00189
Cl32 0.00009 -0.00002 0.00041
Cl33 -0.00023 -0.00088 0.00094
Cl34 0.00009 0.00016 0.00128
Cl35 -0.00344 -0.00651 0.00310
Cl36 -0.00109 -0.00044 -0.00005
Cl37 0.00068 0.00105 -0.00154
Cl38 0.00255 -0.00282 0.00222
Cl39 -0.00285 0.00635 -0.00971
Cl40 -0.00028 -0.00031 -0.00118
Cl41 -0.00069 -0.00037 0.00023
Cl42 0.00014 -0.00004 0.00065
Bi1 -0.00522 0.03396 -0.01714
Bi2 -0.00016 0.00152 0.00136
Bi3 0.00266 -0.00057 -0.00301
Bi4 -0.00029 -0.00147 0.00289

Al10 moved by 0.01500 0.00000 0.00001; energy -100600.672517
Al1 0.00039 -0.00139 0.00128
Al2 0.00010 0.00062 0.00291
Al3 -0.00003 -0.00003 -0.00120
Al4 0.00536 0.00072 0.00255
Al5 -0.00450 0.00063 0.00006
Al6 -0.00074 0.00423 -0.00147
Al7 0.00108 0.00918 0.03343
Al8 0.00299 0.03430 -0.00613
Al9 -0.00070 -0.00022 -0.00099
Al10 -0.14161 -0.00746 -0.00370
Cl1 0.00902 -0.00004 -0.00077
Cl2 0.00059 -0.00177 0.00100
Cl3 -0.00121 0.00091 -0.00038
Cl4 -0.00206 -0.00336 -0.00270
Cl5 0.00043 -0.00041 -0.00002
Cl6 -0.00013 -0.00002 -0.00011
Cl7 0.00027 0.00071 -0.00521
Cl8 -0.00010 -0.00028 -0.00003
Cl9 -0.00040 -0.00085 0.00053
Cl10 0.00080 -0.00015 0.00088
Cl11 0.01509 -0.00202 -0.00009
Cl12 -0.00561 -0.00368 -0.00123
Cl13 -0.00052 0.00010 -0.00061
Cl14 -0.00003 -0.00007 0.00022
Cl15 0.00078 -0.00027 -0.00037
Cl16 0.00004 0.00003 -0.00011
Cl17 0.00012 0.00037 -0.00040
Cl18 0.00071 -0.00044 0.00143
Cl19 0.00090 -0.00050 -0.00030
Cl20 0.00880 0.00075 -0.00084
Cl21 -0.00253 -0.00465 -0.00178
Cl22 -0.00156 0.00024 0.00114
Cl23 -0.00126 -0.00032 -0.00030
Cl24 -0.00039 -0.00043 -0.00102
Cl25 0.00003 -0.00012 -0.00005
Cl26 0.00072 -0.00026 0.00066
Cl27 -0.00020 0.00039 0.00010
Cl28 0.00098 0.00011 0.00007
Cl29 0.00038 -0.00028 0.00018
Cl30 -0.00103 -0.00043 -0.00035
Cl31 -0.00033 0.00019 -0.00003
Cl32 -0.00086 0.00036 -0.00085
Cl33 0.04282 -0.01548 0.00296
Cl34 0.05424 -0.00682 -0.01424
Cl35 0.00090 -0.00094 0.00014
Cl36 0.00089 -0.00030 -0.00039
Cl37 0.00028 0.00002 -0.00020
Cl38 0.00006 -0.00453 0.00332
Cl39 0.00064 0.00046 -0.00033
Cl40 -0.00114 -0.00021 -0.00093
Cl41 -0.00710 -0.00262 -0.00272
Cl42 0.01590 -0.00128 -0.00372
Bi1 -0.00087 0.00325 0.00003
Bi2 0.00093 0.00009 0.00123
Bi3 0.00852 0.00314 -0.00087
Bi4 0.00010 0.00081 0.00029

Al10 moved by -0.01500 0.00000 -0.00001; energy -100600.672514
Al1 0.00009 0.00176 0.00076
Al2 0.00001 -0.00064 -0.00456
Al3 -0.00031 -0.00072 0.00116
Al4 -0.00573 -0.00053 -0.00200
Al5 0.00334 -0.00153 0.00139
Al6 0.00039 -0.00414 0.00128
Al7 -0.00164 -0.00950 -0.03359
Al8 -0.00282 -0.03386 0.00743
Al9 0.00186 0.00075 -0.00017
Al10 0.14159 0.00717 0.00457
Cl1 -0.00892 0.00083 -0.00016
Cl2 -0.00001 -0.00071 0.00063
Cl3 0.00129 -0.00082 0.00049
Cl4 0.00167 0.00296 0.00178
Cl5 0.00051 -0.00019 -0.00001
Cl6 0.00033 0.00003 0.00050
Cl7 -0.00007 -0.00103 0.00539
Cl8 0.00001 0.00134 -0.00099
Cl9 0.00046 0.00030 -0.00022
Cl10 -0.00102 0.00045 -0.00001
Cl11 -0.01529 0.00206 -0.00039
Cl12 0.00587 0.00300 0.00072
Cl13 0.00071 -0.00035 0.00043
Cl14 0.00006 -0.00007 0.00035
Cl15 -0.00018 0.00025 -0.00007
Cl16 0.00026 -0.00053 -0.00024
Cl17 -0.00063 -0.00087 0.00093
Cl18 -0.00040 0.00029 -0.00050
Cl19 -0.00057 0.00032 -0.00016
Cl20 -0.00866 -0.00050 -0.00023
Cl21 0.00205 0.00403 0.00180
Cl22 0.00186 -0.00023 -0.00054
Cl23 0.00120 0.00034 0.00022
Cl24 -0.00070 -0.00040 -0.00032
Cl25 -0.00026 0.00000 -0.00018
Cl26 -0.00072 0.00018 0.00075
Cl27 0.00033 -0.00007 0.00010
Cl28 0.00004 0.00051 -0.00001
Cl29 -0.00025 0.00042 -0.00023
Cl30 0.00054 -0.00006 -0.00027
Cl31 0.00013 -0.00007 -0.00109
Cl32 0.00089 -0.00012 0.00141
Cl33 -0.04851 0.01532 -0.00300
Cl34 -0.04862 0.00646 0.01399
Cl35 -0.00094 0.00153 -0.00075
Cl36 -0.00131 0.00049 0.00160
Cl37 0.00007 0.00038 0.00129
Cl38 -0.00010 0.00434 -0.00358
Cl39 -0.00090 -0.00022 0.00047
Cl40 0.00053 0.00025 0.00129
Cl41 0.00649 0.00231 0.00282
Cl42 -0.01561 0.00111 0.00308
Bi1 -0.00052 -0.00073 0.00024
Bi2 -0.00076 0.00055 -0.00212
Bi3 -0.00708 -0.00189 0.00224
Bi4 -0.00008 0.00006 -0.00371

Al10 moved by 0.00364 0.01455 0.00000; energy -100600.672352
Al1 -0.00109 0.00217 0.00251
Al2 0.00067 -0.00125 -0.00060
Al3 0.00041 0.00197 0.00067
Al4 0.00381 0.00120 0.00128
Al5 -0.00099 -0.01470 -0.03029
Al6 0.00157 0.00413 -0.00429
Al7 0.00867 -0.00229 0.00738
Al8 0.03385 0.00864 -0.00237
Al9 -0.00020 -0.00058 -0.00327
Al10 -0.04088 -0.15766 0.00633
Cl1 0.00206 0.02202 0.00929
Cl2 0.00042 -0.00215 0.00136
Cl3 0.00076 -0.00060 0.00018
Cl4 -0.00568 -0.00136 -0.00328
Cl5 0.00072 0.00042 -0.00012
Cl6 -0.00003 0.00020 0.00007
Cl7 -0.00095 0.00199 -0.00079
Cl8 0.00015 -0.00157 -0.00046
Cl9 -0.00085 -0.00163 0.00075
Cl10 0.00001 0.00023 0.00237
Cl11 -0.01033 0.05338 -0.00911
Cl12 -0.00168 -0.00037 -0.00059
Cl13 -0.00047 -0.00001 -0.00151
Cl14 -0.00003 -0.00053 0.00056
Cl15 -0.00211 -0.00358 0.00429
Cl16 -0.00053 -0.00076 -0.00099
Cl17 -0.00010 -0.00004 0.00038
Cl18 0.00020 -0.00026 0.00162
Cl19 -0.00271 -0.00458 0.00260
Cl20 0.00206 0.06148 0.00375
Cl21 -0.00265 -0.00087 -0.00025
Cl22 0.00012 -0.00040 -0.00037
Cl23 -0.00025 -0.00153 0.00005
Cl24 -0.00094 -0.00133 -0.00228
Cl25 -0.00003 -0.00062 0.00046
Cl26 -0.00073 0.00079 -0.00029
Cl27 0.00007 0.00086 0.00015
Cl28 0.00031 0.00163 -0.00082
Cl29 -0.00041 -0.00119 0.00064
Cl30 0.00000 -0.00060 -0.00054
Cl31 -0.00004 -0.00051 -0.00040
Cl32 -0.00051 0.00109 -0.00072
Cl33 0.00710 0.01245 -0.00058
Cl34 0.00949 0.00796 -0.00140
Cl35 -0.00276 0.00041 0.00297
Cl36 0.00251 0.00148 0.00486
Cl37 0.00000 0.00006 0.00127
Cl38 -0.00269 -0.00164 0.00396
Cl39 0.00014 0.00102 0.00000
Cl40 -0.00053 0.00015 0.00008
Cl41 -0.00210 -0.00037 0.00001
Cl42 -0.00015 0.01088 0.01023
Bi1 0.00377 0.00542 -0.00022
Bi2 0.00026 -0.00135 0.00066
Bi3 0.00308 0.00260 -0.00087
Bi4 0.00020 -0.00032 -0.00434

Al10 moved by -0.00364 -0.01455 0.00000; energy -100600.672359
Al1 0.00159 -0.00180 -0.00047
Al2 -0.00054 0.00123 -0.00108
Al3 -0.00075 -0.00272 -0.00072
Al4 -0.00420 -0.00097 -0.00070
Al5 -0.00018 0.01375 0.03138
Al6 -0.00193 -0.00402 0.00412
Al7 -0.00924 0.00181 -0.00793
Al8 -0.03409 -0.00787 0.00363
Al9 0.00136 0.00112 0.00212
Al10 0.04188 0.15750 -0.00450
Cl1 -0.00193 -0.02119 -0.01041
Cl2 0.00016 -0.00033 0.00029
Cl3 -0.00069 0.00065 -0.00007
Cl4 0.00534 0.00092 0.00236
Cl5 0.00023 -0.00102 0.00009
Cl6 0.00023 -0.00019 0.00031
Cl7 0.00114 -0.00233 0.00103
Cl8 -0.00024 0.00265 -0.00058
Cl9 0.00091 0.00107 -0.00044
Cl10 -0.00023 0.00007 -0.00152
Cl11 0.00998 -0.05961 0.00993
Cl12 0.00194 -0.00034 0.00007
Cl13 0.00067 -0.00025 0.00133
Cl14 0.00007 0.00039 0.00001
Cl15 0.00269 0.00353 -0.00470
Cl16 0.00081 0.00026 0.00063
Cl17 -0.00042 -0.00046 0.00016
Cl18 0.00012 0.00010 -0.00069
Cl19 0.00305 0.00439 -0.00308
Cl20 -0.00200 -0.05543 -0.00633
Cl21 0.00217 0.00031 0.00029
Cl22 0.00019 0.00042 0.00097
Cl23 0.00019 0.00154 -0.00014
Cl24 -0.00016 0.00052 0.00095
Cl25 -0.00019 0.00051 -0.00068
Cl26 0.00073 -0.00086 0.00172
Cl27 0.00006 -0.00053 0.00005
Cl28 0.00073 -0.00101 0.00091
Cl29 0.00055 0.00133 -0.00069
Cl30 -0.00049 0.00011 -0.00008
Cl31 -0.00016 0.00066 -0.00073
Cl32 0.00054 -0.00086 0.00125
Cl33 -0.00722 -0.01261 0.00040
Cl34 -0.00989 -0.00808 0.00091
Cl35 0.00266 0.00020 -0.00356
Cl36 -0.00286 -0.00128 -0.00359
Cl37 0.00035 0.00033 -0.00017
Cl38 0.00270 0.00139 -0.00422
Cl39 -0.00041 -0.00078 0.00014
Cl40 -0.00007 -0.00011 0.00028
Cl41 0.00150 0.00010 0.00011
Cl42 0.00039 -0.01106 -0.01046
Bi1 -0.00513 -0.00290 0.00047
Bi2 -0.00008 0.00199 -0.00153
Bi3 -0.00165 -0.00142 0.00224
Bi4 -0.00019 0.00118 0.00090

Al10 moved by 0.00008 0.00065 0.01499; energy -100600.672419
Al1 0.00066 0.00146 -0.00205
Al2 0.00176 -0.00264 0.00729
Al3 -0.00129 0.00028 0.00297
Al4 -0.00047 -0.00081 -0.00117
Al5 -0.00134 -0.03256 0.01474
Al6 -0.00002 -0.00037 0.00049
Al7 0.03358 0.00021 0.00100
Al8 -0.00506 -0.00081 -0.00453
Al9 0.00039 -0.00210 0.00385
Al10 -0.00525 -0.00138 -0.15533
Cl1 -0.00027 0.02304 0.04179
Cl2 0.00014 0.00023 -0.00173
Cl3 0.00047 -0.00018 0.00059
Cl4 -0.00025 0.00057 0.00163
Cl5 -0.00056 -0.00017 -0.00051
Cl6 -0.00014 -0.00018 -0.00267
Cl7 -0.00255 0.00269 -0.00254
Cl8 -0.00019 -0.00011 0.00131
Cl9 0.00038 -0.00018 -0.00031
Cl10 -0.00009 0.00022 -0.00019
Cl11 0.00189 -0.00736 0.00980
Cl12 0.00020 0.00005 0.00119
Cl13 0.00017 -0.00008 -0.00023
Cl14 0.00011 0.00069 -0.00175
Cl15 0.00088 0.00103 -0.00025
Cl16 0.00053 -0.00028 0.00043
Cl17 -0.00025 0.00043 -0.00086
Cl18 0.00000 -0.00021 -0.00087
Cl19 0.00036 0.00049 0.00051
Cl20 -0.00027 -0.00375 0.01384
Cl21 -0.00493 -0.00396 0.00124
Cl22 -0.00002 -0.00008 -0.00035
Cl23 -0.00019 -0.00026 0.00037
Cl24 0.00005 -0.00020 0.00024
Cl25 -0.00018 0.00019 -0.00183
Cl26 -0.00296 0.00096 -0.00479
Cl27 -0.00078 -0.00022 -0.00027
Cl28 -0.00158 0.00241 -0.00533
Cl29 0.00043 -0.00067 0.00000
Cl30 -0.00020 -0.00027 -0.00047
Cl31 -0.00013 -0.00031 0.00155
Cl32 0.00008 -0.00002 0.00047
Cl33 0.00032 -0.00038 0.00908
Cl34 -0.00246 0.00222 0.01536
Cl35 0.00438 0.00532 -0.00254
Cl36 -0.00483 0.00277 -0.00392
Cl37 0.00055 -0.00022 -0.00357
Cl38 -0.00002 0.00111 0.00050
Cl39 -0.00013 0.00184 -0.00122
Cl40 -0.00122 -0.00010 -0.00200
Cl41 -0.00082 -0.00022 0.00101
Cl42 -0.01530 0.01283 0.05832
Bi1 -0.00238 -0.00317 0.00294
Bi2 0.00080 0.00133 0.00206
Bi3 0.00374 0.00197 -0.00192
Bi4 0.00422 -0.00106 0.00864

Al10 moved by -0.00008 -0.00065 -0.01499; energy -100600.672396
Al1 -0.00016 -0.00109 0.00411
Al2 -0.00162 0.00260 -0.00896
Al3 0.00094 -0.00101 -0.00304
Al4 0.00011 0.00103 0.00176
Al5 0.00020 0.03211 -0.01351
Al6 -0.00034 0.00049 -0.00070
Al7 -0.03376 -0.00061 -0.00154
Al8 0.00527 0.00169 0.00572
Al9 0.00076 0.00262 -0.00502
Al10 0.00497 -0.00031 0.15693
Cl1 0.00054 -0.02358 -0.04863
Cl2 0.00044 -0.00271 0.00337
Cl3 -0.00040 0.00025 -0.00048
Cl4 -0.00013 -0.00101 -0.00259
Cl5 0.00152 -0.00043 0.00049
Cl6 0.00033 0.00019 0.00306
Cl7 0.00271 -0.00299 0.00277
Cl8 0.00010 0.00117 -0.00233
Cl9 -0.00033 -0.00038 0.00062
Cl10 -0.00013 0.00008 0.00107
Cl11 -0.00207 0.00725 -0.01036
Cl12 0.00004 -0.00076 -0.00171
Cl13 0.00002 -0.00017 0.00004
Cl14 -0.00007 -0.00083 0.00233
Cl15 -0.00029 -0.00106 -0.00018
Cl16 -0.00023 -0.00023 -0.00080
Cl17 -0.00027 -0.00092 0.00140
Cl18 0.00032 0.00006 0.00181
Cl19 -0.00003 -0.00070 -0.00096
Cl20 0.00043 0.00427 -0.01493
Cl21 0.00439 0.00335 -0.00117
Cl22 0.00033 0.00010 0.00096
Cl23 0.00013 0.00028 -0.00045
Cl24 -0.00115 -0.00062 -0.00160
Cl25 -0.00004 -0.00030 0.00160
Cl26 0.00295 -0.00103 0.00619
Cl27 0.00091 0.00055 0.00047
Cl28 0.00262 -0.00179 0.00542
Cl29 -0.00029 0.00080 -0.00004
Cl30 -0.00028 -0.00022 -0.00014
Cl31 -0.00008 0.00045 -0.00267
Cl32 -0.00006 0.00026 0.00006
Cl33 -0.00007 0.00021 -0.00927
Cl34 0.00182 -0.00223 -0.01585
Cl35 -0.00448 -0.00477 0.00193
Cl36 0.00447 -0.00262 0.00514
Cl37 -0.00019 0.00060 0.00466
Cl38 -0.00002 -0.00135 -0.00070
Cl39 -0.00013 -0.00159 0.00135
Cl40 0.00061 0.00015 0.00235
Cl41 0.00021 -0.00006 -0.00089
Cl42 0.01561 -0.01129 -0.05272
Bi1 0.00102 0.00571 -0.00266
Bi2 -0.00061 -0.00071 -0.00290
Bi3 -0.00230 -0.00077 0.00326
Bi4 -0.00423 0.00194 -0.01207

Cl1 moved by 0.01500 0.00000 0.00001; energy -100600.673238
Al1 -0.00021 0.00032 0.00090
Al2 -0.00003 -0.00019 -0.00116
Al3 -0.00021 -0.00018 -0.00012
Al4 -0.00054 0.00016 -0.00002
Al5 0.00705 0.00092 0.00036
Al6 -0.00005 -0.00030 0.00017
Al7 0.00044 -0.00120 -0.00297
Al8 0.00008 -0.00235 0.00082
Al9 0.00069 0.00017 0.00020
Al10 0.00911 -0.00069 0.00025
Cl1 -0.04525 -0.00292 0.00296
Cl2 -0.00004 0.00017 -0.00005
Cl3 0.00083 -0.00068 0.00025
Cl4 0.00103 0.00110 -0.00058
Cl5 0.00070 0.00008 0.00011
Cl6 0.00033 -0.00005 -0.00012
Cl7 0.00009 -0.00031 0.00063
Cl8 0.00002 0.00060 -0.00051
Cl9 0.00005 -0.00025 0.00013
Cl10 -0.00025 0.00020 0.00028
Cl11 -0.00156 0.00074 -0.00112
Cl12 0.00045 -0.00011 -0.00010
Cl13 0.00013 -0.00013 -0.00003
Cl14 0.00002 -0.00020 0.00040
Cl15 -0.00037 -0.00012 -0.00008
Cl16 0.00072 -0.00038 -0.00003
Cl17 -0.00019 -0.00023 0.00027
Cl18 0.00001 -0.00005 0.00024
Cl19 0.00015 -0.00002 -0.00023
Cl20 -0.00369 -0.00032 -0.00086
Cl21 -0.00012 0.00012 0.00011
Cl22 0.00030 -0.00005 0.00031
Cl23 0.00021 -0.00005 0.00005
Cl24 -0.00030 -0.00027 -0.00037
Cl25 -0.00019 -0.00013 -0.00059
Cl26 -0.00002 0.00000 0.00075
Cl27 0.00048 0.00008 0.00002
Cl28 -0.00049 0.00036 0.00014
Cl29 -0.00002 0.00004 -0.00002
Cl30 -0.00011 -0.00024 -0.00028
Cl31 0.00001 0.00001 -0.00056
Cl32 -0.00013 0.00009 0.00037
Cl33 0.00790 0.00013 -0.00937
Cl34 0.00498 0.00214 0.01039
Cl35 0.01073 0.01473 -0.00519
Cl36 0.00831 -0.01005 0.00543
Cl37 0.00011 0.00019 0.00122
Cl38 -0.00004 0.00036 -0.00045
Cl39 -0.00015 0.00021 -0.00002
Cl40 -0.00019 0.00005 0.00028
Cl41 0.00076 0.00024 0.00050
Cl42 -0.00076 0.00004 0.00001
Bi1 -0.00035 -0.00233 0.00169
Bi2 -0.00027 0.00042 -0.00053
Bi3 0.00002 0.00041 0.00082
Bi4 -0.00015 -0.00025 -0.00472

Cl1 moved by -0.01500 0.00000 -0.00001; energy -100600.673236
Al1 0.00070 0.00006 0.00114
Al2 0.00015 0.00015 -0.00051
Al3 -0.00013 -0.00056 0.00006
Al4 0.00018 0.00005 0.00059
Al5 -0.00822 -0.00209 0.00093
Al6 -0.00030 0.00042 -0.00035
Al7 -0.00093 0.00078 0.00249
Al8 0.00003 0.00313 0.00042
Al9 0.00046 0.00036 -0.00134
Al10 -0.00884 -0.00034 0.00109
Cl1 0.04536 0.00375 -0.00421
Cl2 0.00062 -0.00264 0.00168
Cl3 -0.00072 0.00071 -0.00013
Cl4 -0.00145 -0.00157 -0.00034
Cl5 0.00025 -0.00068 -0.00014
Cl6 -0.00013 0.00006 0.00049
Cl7 0.00010 0.00000 -0.00040
Cl8 -0.00011 0.00047 -0.00052
Cl9 0.00001 -0.00031 0.00017
Cl10 0.00003 0.00010 0.00058
Cl11 0.00140 -0.00124 0.00072
Cl12 -0.00019 -0.00058 -0.00041
Cl13 0.00007 -0.00012 -0.00015
Cl14 0.00002 0.00006 0.00018
Cl15 0.00095 0.00007 -0.00033
Cl16 -0.00043 -0.00012 -0.00033
Cl17 -0.00032 -0.00027 0.00027
Cl18 0.00031 -0.00010 0.00069
Cl19 0.00020 -0.00017 -0.00024
Cl20 0.00386 0.00094 -0.00044
Cl21 -0.00037 -0.00071 -0.00006
Cl22 0.00000 0.00007 0.00029
Cl23 -0.00027 0.00006 -0.00013
Cl24 -0.00079 -0.00056 -0.00097
Cl25 -0.00004 0.00001 0.00037
Cl26 0.00001 -0.00007 0.00065
Cl27 -0.00034 0.00024 0.00018
Cl28 0.00153 0.00025 -0.00002
Cl29 0.00016 0.00010 -0.00003
Cl30 -0.00037 -0.00025 -0.00034
Cl31 -0.00021 0.00013 -0.00057
Cl32 0.00016 0.00015 0.00018
Cl33 -0.00829 -0.00025 0.00940
Cl34 -0.00501 -0.00216 -0.01072
Cl35 -0.01062 -0.01383 0.00448
Cl36 -0.00883 0.01047 -0.00428
Cl37 0.00024 0.00020 -0.00012
Cl38 0.00002 -0.00060 0.00022
Cl39 -0.00011 0.00004 0.00015
Cl40 -0.00041 -0.00001 0.00008
Cl41 -0.00137 -0.00053 -0.00040
Cl42 0.00099 -0.00006 -0.00010
Bi1 -0.00099 0.00485 -0.00142
Bi2 0.00045 0.00021 -0.00034
Bi3 0.00141 0.00081 0.00054
Bi4 0.00015 0.00113 0.00129

Cl1 moved by 0.00364 0.01455 0.00000; energy -100600.672631
Al1 -0.00011 -0.00179 0.00046
Al2 -0.00013 -0.00004 -0.00097
Al3 -0.00029 -0.00102 0.00018
Al4 -0.00089 -0.00009 -0.00039
Al5 0.00186 0.05756 -0.00541
Al6 -0.00056 -0.00088 0.00075
Al7 -0.00033 0.00059 0.00023
Al8 -0.00431 -0.00083 0.00201
Al9 0.00062 -0.00005 0.00032
Al10 0.00181 0.02116 0.02249
Cl1 -0.01413 -0.12778 -0.00921
Cl2 -0.00008 0.00053 -0.00001
Cl3 -0.00099 0.00118 -0.00013
Cl4 0.00277 0.00116 -0.00072
Cl5 0.00041 -0.00102 0.00016
Cl6 0.00000 0.00003 0.00047
Cl7 0.00016 -0.00033 -0.00007
Cl8 0.00001 0.00102 -0.00051
Cl9 0.00019 0.00006 -0.00002
Cl10 -0.00011 0.00022 -0.00011
Cl11 0.00331 0.00765 -0.01320
Cl12 0.00042 -0.00035 -0.00040
Cl13 0.00017 -0.00021 0.00052
Cl14 0.00002 0.00008 0.00007
Cl15 0.00071 0.00126 -0.00090
Cl16 0.00050 0.00016 0.00041
Cl17 -0.00019 -0.00005 0.00017
Cl18 0.00016 -0.00001 0.00017
Cl19 0.00061 0.00085 -0.00077
Cl20 -0.00149 0.02287 0.01815
Cl21 -0.00009 -0.00075 0.00006
Cl22 -0.00001 0.00011 0.00037
Cl23 -0.00001 0.00102 -0.00013
Cl24 -0.00018 -0.00012 0.00000
Cl25 -0.00018 0.00029 -0.00068
Cl26 0.00002 -0.00030 0.00067
Cl27 -0.00005 -0.00057 -0.00003
Cl28 -0.00018 0.00173 -0.00499
Cl29 0.00018 0.00038 -0.00019
Cl30 -0.00034 -0.00014 -0.00025
Cl31 -0.00006 0.00038 -0.00010
Cl32 0.00005 -0.00032 0.00069
Cl33 0.00237 -0.00232 -0.00242
Cl34 0.00112 -0.00125 0.00142
Cl35 0.01526 0.01504 -0.00628
Cl36 -0.00870 0.00582 -0.00356
Cl37 0.00022 0.00017 -0.00027
Cl38 0.00043 0.00027 -0.00084
Cl39 -0.00006 0.00017 -0.00005
Cl40 -0.00041 0.00004 0.00025
Cl41 -0.00023 -0.00035 -0.00001
Cl42 0.00006 -0.00092 0.00004
Bi1 -0.00155 -0.00406 0.00203
Bi2 0.00042 0.00157 -0.00095
Bi3 0.00078 0.00053 0.00053
Bi4 0.00100 0.00165 0.00096

Cl1 moved by -0.00364 -0.01455 0.00000; energy -100600.672647
Al1 0.00060 0.00218 0.00157
Al2 0.00026 0.00000 -0.00068
Al3 -0.00005 0.00028 -0.00023
Al4 0.00055 0.00029 0.00095
Al5 -0.00311 -0.05340 0.00527
Al6 0.00020 0.00100 -0.00093
Al7 -0.00018 -0.00098 -0.00064
Al8 0.00443 0.00156 -0.00079
Al9 0.00054 0.00058 -0.00146
Al10 -0.00167 -0.02218 -0.02063
Cl1 0.01425 0.12301 0.00862
Cl2 0.00066 -0.00302 0.00163
Cl3 0.00110 -0.00113 0.00025
Cl4 -0.00325 -0.00164 -0.00018
Cl5 0.00053 0.00043 -0.00019
Cl6 0.00020 -0.00001 -0.00009
Cl7 0.00004 0.00002 0.00029
Cl8 -0.00010 0.00004 -0.00051
Cl9 -0.00013 -0.00062 0.00032
Cl10 -0.00011 0.00008 0.00098
Cl11 -0.00348 -0.00822 0.01304
Cl12 -0.00016 -0.00033 -0.00010
Cl13 0.00002 -0.00004 -0.00071
Cl14 0.00002 -0.00022 0.00051
Cl15 -0.00013 -0.00131 0.00049
Cl16 -0.00021 -0.00066 -0.00077
Cl17 -0.00033 -0.00045 0.00037
Cl18 0.00016 -0.00015 0.00075
Cl19 -0.00026 -0.00104 0.00030
Cl20 0.00158 -0.02155 -0.01882
Cl21 -0.00040 0.00015 -0.00001
Cl22 0.00031 -0.00009 0.00024
Cl23 -0.00006 -0.00102 0.00006
Cl24 -0.00091 -0.00071 -0.00134
Cl25 -0.00005 -0.00041 0.00045
Cl26 -0.00004 0.00023 0.00072
Cl27 0.00019 0.00090 0.00022
Cl28 0.00123 -0.00112 0.00508
Cl29 -0.00004 -0.00025 0.00014
Cl30 -0.00015 -0.00035 -0.00036
Cl31 -0.00014 -0.00025 -0.00102
Cl32 -0.00003 0.00056 -0.00015
Cl33 -0.00250 0.00220 0.00214
Cl34 -0.00131 0.00115 -0.00206
Cl35 -0.01496 -0.01416 0.00553
Cl36 0.00824 -0.00562 0.00477
Cl37 0.00013 0.00022 0.00137
Cl38 -0.00046 -0.00051 0.00060
Cl39 -0.00020 0.00008 0.00019
Cl40 -0.00020 0.00000 0.00010
Cl41 -0.00040 0.00005 0.00011
Cl42 0.00019 0.00089 -0.00014
Bi1 0.00021 0.00658 -0.00176
Bi2 -0.00024 -0.00094 0.00008
Bi3 0.00067 0.00072 0.00083
Bi4 -0.00101 -0.00080 -0.00438

Cl1 moved by 0.00008 0.00065 0.01499; energy -100600.672748
Al1 0.00047 0.00028 0.00263
Al2 -0.00002 -0.00024 -0.00392
Al3 -0.00030 0.00014 -0.00232
Al4 0.00035 0.00003 0.00223
Al5 -0.00013 0.00861 0.01495
Al6 0.00005 0.00105 -0.00212
Al7 -0.00043 -0.00129 -0.00555
Al8 0.00357 0.00375 0.00125
Al9 0.00038 0.00040 -0.00258
Al10 -0.00025 0.01136 0.04921
Cl1 0.00338 -0.01610 -0.11030
Cl2 0.00043 -0.00194 0.00157
Cl3 0.00004 0.00004 -0.00023
Cl4 -0.00087 -0.00087 -0.00179
Cl5 0.00144 -0.00013 0.00034
Cl6 -0.00032 0.00029 0.00192
Cl7 0.00012 -0.00049 0.00162
Cl8 -0.00005 0.00066 -0.00110
Cl9 -0.00015 -0.00052 0.00061
Cl10 0.00001 0.00019 0.00140
Cl11 -0.00329 -0.01056 0.01112
Cl12 -0.00042 -0.00082 -0.00107
Cl13 -0.00004 0.00020 -0.00080
Cl14 0.00011 -0.00074 0.00141
Cl15 0.00031 -0.00073 -0.00104
Cl16 0.00002 -0.00046 -0.00088
Cl17 -0.00029 -0.00027 0.00074
Cl18 0.00028 -0.00006 0.00126
Cl19 -0.00037 -0.00066 0.00028
Cl20 -0.00009 0.02153 0.00426
Cl21 0.00023 0.00040 0.00028
Cl22 0.00027 0.00012 0.00105
Cl23 -0.00021 -0.00008 -0.00036
Cl24 -0.00076 -0.00072 -0.00149
Cl25 -0.00010 -0.00037 0.00043
Cl26 0.00006 -0.00010 0.00205
Cl27 0.00127 0.00069 0.00008
Cl28 0.00333 -0.00797 0.01326
Cl29 -0.00008 -0.00020 0.00034
Cl30 -0.00006 -0.00019 0.00023
Cl31 -0.00012 0.00018 -0.00137
Cl32 -0.00012 0.00048 -0.00053
Cl33 -0.01059 -0.00061 0.00824
Cl34 0.00861 0.00231 0.01189
Cl35 -0.00554 -0.00627 -0.00043
Cl36 0.00484 -0.00486 0.00076
Cl37 0.00026 -0.00009 0.00203
Cl38 -0.00032 -0.00073 0.00098
Cl39 -0.00016 0.00015 0.00044
Cl40 -0.00033 0.00015 0.00083
Cl41 0.00060 0.00063 0.00090
Cl42 0.00055 0.00048 0.00173
Bi1 -0.00025 0.00417 0.00003
Bi2 0.00007 -0.00093 0.00006
Bi3 0.00003 -0.00086 0.00092
Bi4 -0.00548 0.00161 -0.00544

Cl1 moved by -0.00008 -0.00065 -0.01499; energy -100600.672796
Al1 0.00002 0.00010 -0.00057
Al2 0.00015 0.00021 0.00225
Al3 -0.00004 -0.00088 0.00226
Al4 -0.00071 0.00019 -0.00165
Al5 -0.00102 -0.00929 -0.01368
Al6 -0.00041 -0.00093 0.00193
Al7 -0.00006 0.00086 0.00505
Al8 -0.00345 -0.00296 -0.00001
Al9 0.00078 0.00014 0.00141
Al10 0.00035 -0.01109 -0.04226
Cl1 -0.00311 0.01538 0.10335
Cl2 0.00015 -0.00056 0.00008
Cl3 0.00004 0.00003 0.00034
Cl4 0.00049 0.00044 0.00085
Cl5 -0.00050 -0.00047 -0.00037
Cl6 0.00054 -0.00029 -0.00157
Cl7 0.00007 0.00017 -0.00139
Cl8 -0.00004 0.00041 0.00007
Cl9 0.00020 -0.00004 -0.00031
Cl10 -0.00023 0.00011 -0.00053
Cl11 0.00308 0.00979 -0.01125
Cl12 0.00067 0.00012 0.00055
Cl13 0.00024 -0.00046 0.00062
Cl14 -0.00008 0.00060 -0.00083
Cl15 0.00028 0.00069 0.00063
Cl16 0.00027 -0.00004 0.00052
Cl17 -0.00023 -0.00023 -0.00019
Cl18 0.00005 -0.00009 -0.00033
Cl19 0.00071 0.00047 -0.00075
Cl20 0.00024 -0.02047 -0.00548
Cl21 -0.00072 -0.00098 -0.00024
Cl22 0.00003 -0.00010 -0.00044
Cl23 0.00015 0.00009 0.00028
Cl24 -0.00034 -0.00010 0.00014
Cl25 -0.00012 0.00026 -0.00065
Cl26 -0.00008 0.00002 -0.00065
Cl27 -0.00114 -0.00036 0.00013
Cl28 -0.00232 0.00882 -0.01349
Cl29 0.00022 0.00034 -0.00039
Cl30 -0.00042 -0.00030 -0.00085
Cl31 -0.00008 -0.00004 0.00024
Cl32 0.00014 -0.00024 0.00107
Cl33 0.01014 0.00047 -0.00830
Cl34 -0.00851 -0.00233 -0.01220
Cl35 0.00536 0.00675 -0.00011
Cl36 -0.00514 0.00498 0.00055
Cl37 0.00008 0.00048 -0.00093
Cl38 0.00029 0.00049 -0.00121
Cl39 -0.00010 0.00009 -0.00030
Cl40 -0.00027 -0.00010 -0.00047
Cl41 -0.00121 -0.00091 -0.00079
Cl42 -0.00031 -0.00050 -0.00182
Bi1 -0.00111 -0.00160 0.00021
Bi2 0.00011 0.00156 -0.00094
Bi3 0.00140 0.00207 0.00045
Bi4 0.00553 -0.00076 0.00197

Cl2 moved by 0.01500 0.00000 0.00001; energy -100600.673345
Al1 0.00011 -0.00019 0.00018
Al2 0.00073 -0.00272 -0.00060
Al3 -0.00074 -0.00081 -0.00003
Al4 -0.00042 0.00016 0.00032
Al5 0.00142 -0.00155 0.00072
Al6 0.00059 -0.00128 -0.00347
Al7 -0.00019 -0.00056 -0.00034
Al8 0.00013 0.00038 0.00016
Al9 0.01055 -0.00201 -0.00560
Al10 0.00042 -0.00037 0.00065
Cl1 -0.00027 0.00004 -0.00055
Cl2 -0.03121 0.01099 0.00307
Cl3 0.00010 0.00015 0.00000
Cl4 -0.00004 -0.00028 -0.00065
Cl5 0.00170 -0.00197 0.00025
Cl6 0.00258 0.00266 -0.00036
Cl7 0.00001 0.00028 -0.00005
Cl8 -0.00003 0.00057 -0.00044
Cl9 0.00101 0.00021 0.00065
Cl10 -0.00105 0.00033 0.00056
Cl11 -0.00022 -0.00033 -0.00011
Cl12 0.00028 -0.00033 -0.00016
Cl13 0.00012 -0.00036 -0.00009
Cl14 0.00008 -0.00011 0.00029
Cl15 -0.00095 0.00384 -0.00113
Cl16 0.00050 -0.00156 0.00071
Cl17 0.00798 0.00047 -0.00961
Cl18 0.00621 0.00226 0.01326
Cl19 0.00013 -0.00004 -0.00010
Cl20 -0.00008 0.00056 -0.00061
Cl21 -0.00026 -0.00027 0.00004
Cl22 0.00029 0.00009 0.00040
Cl23 0.00011 0.00014 0.00000
Cl24 -0.00068 -0.00031 -0.00012
Cl25 -0.00289 -0.00022 -0.00049
Cl26 -0.00009 -0.00008 0.00076
Cl27 0.00038 -0.00014 0.00005
Cl28 0.00033 0.00038 -0.00007
Cl29 0.00017 0.00058 0.00008
Cl30 -0.00007 -0.00020 -0.00028
Cl31 -0.00011 0.00005 -0.00029
Cl32 0.00007 -0.00002 0.00030
Cl33 -0.00020 -0.00020 0.00002
Cl34 -0.00017 0.00002 -0.00020
Cl35 -0.00185 -0.00308 0.00147
Cl36 0.00011 0.00024 0.00059
Cl37 0.00024 0.00022 0.00051
Cl38 -0.00005 -0.00040 0.00072
Cl39 -0.00201 0.00059 -0.00015
Cl40 0.00012 0.00030 0.00031
Cl41 -0.00025 -0.00012 0.00006
Cl42 -0.00002 0.00003 -0.00003
Bi1 0.00773 -0.00817 0.00121
Bi2 -0.00088 0.00077 -0.00062
Bi3 0.00061 0.00056 0.00045
Bi4 -0.00011 0.00077 -0.00165

Cl2 moved by -0.01500 0.00000 -0.00001; energy -100600.673335
Al1 0.00038 0.00056 0.00187
Al2 -0.00058 0.00268 -0.00110
Al3 0.00040 0.00007 -0.00004
Al4 0.00007 0.00005 0.00025
Al5 -0.00261 0.00075 0.00060
Al6 -0.00096 0.00141 0.00329
Al7 -0.00032 0.00015 -0.00015
Al8 -0.00002 0.00040 0.00106
Al9 -0.00950 0.00265 0.00468
Al10 -0.00018 -0.00048 0.00097
Cl1 0.00039 0.00063 -0.00086
Cl2 0.03200 -0.01392 -0.00134
Cl3 -0.00002 -0.00008 0.00012
Cl4 -0.00036 -0.00015 -0.00027
Cl5 -0.00079 0.00142 -0.00029
Cl6 -0.00233 -0.00256 0.00072
Cl7 0.00018 -0.00059 0.00029
Cl8 -0.00006 0.00049 -0.00059
Cl9 -0.00096 -0.00077 -0.00034
Cl10 0.00084 -0.00003 0.00032
Cl11 0.00005 -0.00020 -0.00026
Cl12 -0.00003 -0.00036 -0.00036
Cl13 0.00007 0.00010 -0.00010
Cl14 -0.00004 -0.00002 0.00029
Cl15 0.00150 -0.00395 0.00075
Cl16 -0.00018 0.00099 -0.00104
Cl17 -0.00834 -0.00099 0.00992
Cl18 -0.00597 -0.00246 -0.01256
Cl19 0.00022 -0.00015 -0.00036
Cl20 0.00024 0.00025 -0.00057
Cl21 -0.00023 -0.00032 0.00001
Cl22 0.00001 -0.00008 0.00021
Cl23 -0.00017 -0.00013 -0.00008
Cl24 -0.00041 -0.00054 -0.00123
Cl25 0.00264 0.00021 0.00031
Cl26 0.00008 0.00000 0.00065
Cl27 -0.00026 0.00047 0.00015
Cl28 0.00071 0.00023 0.00015
Cl29 -0.00003 -0.00045 -0.00013
Cl30 -0.00042 -0.00029 -0.00033
Cl31 -0.00009 0.00008 -0.00083
Cl32 -0.00004 0.00026 0.00023
Cl33 -0.00004 0.00005 -0.00021
Cl34 0.00005 -0.00008 -0.00032
Cl35 0.00182 0.00373 -0.00211
Cl36 -0.00050 -0.00005 0.00062
Cl37 0.00011 0.00017 0.00059
Cl38 0.00003 0.00015 -0.00096
Cl39 0.00174 -0.00040 0.00034
Cl40 -0.00073 -0.00026 0.00005
Cl41 -0.00037 -0.00017 0.00005
Cl42 0.00026 -0.00006 -0.00004
Bi1 -0.00929 0.01095 -0.00091
Bi2 0.00108 -0.00014 -0.00024
Bi3 0.00083 0.00066 0.00090
Bi4 0.00011 0.00009 -0.00176

Cl2 moved by 0.00364 0.01455 0.00000; energy -100600.672846
Al1 0.00046 0.00119 0.00233
Al2 -0.00390 -0.00140 0.00045
Al3 -0.00001 -0.00014 0.00027
Al4 0.00034 0.00034 0.00005
Al5 -0.00672 -0.00142 0.00042
Al6 -0.00004 0.00064 0.00094
Al7 -0.00049 -0.00088 0.00116
Al8 -0.00021 0.00010 0.00063
Al9 0.00076 0.01933 0.02176
Al10 -0.00031 -0.00118 0.00222
Cl1 0.00133 0.00169 -0.00140
Cl2 0.00422 -0.09992 -0.00576
Cl3 -0.00008 -0.00043 -0.00006
Cl4 -0.00029 -0.00007 -0.00025
Cl5 -0.00076 0.00249 -0.00037
Cl6 0.00487 0.00324 -0.00022
Cl7 0.00052 0.00029 -0.00075
Cl8 -0.00005 0.00050 -0.00078
Cl9 -0.00006 -0.00056 0.00008
Cl10 -0.00013 -0.00057 0.00029
Cl11 0.00010 -0.00013 -0.00037
Cl12 -0.00009 -0.00036 -0.00025
Cl13 -0.00011 -0.00017 0.00031
Cl14 -0.00001 0.00013 0.00016
Cl15 0.00198 0.00192 -0.00130
Cl16 -0.00322 -0.00267 -0.00099
Cl17 0.00249 -0.00193 -0.00204
Cl18 0.00162 -0.00141 0.00225
Cl19 0.00019 -0.00024 -0.00036
Cl20 0.00062 0.00099 -0.00155
Cl21 -0.00019 -0.00012 -0.00015
Cl22 0.00008 -0.00005 0.00016
Cl23 -0.00026 -0.00043 -0.00012
Cl24 -0.00048 -0.00259 -0.00163
Cl25 -0.00240 0.01173 0.00978
Cl26 0.00041 0.00081 0.00016
Cl27 -0.00068 0.00170 0.00029
Cl28 0.00156 0.00046 0.00103
Cl29 0.00014 -0.00039 -0.00014
Cl30 -0.00051 -0.00039 -0.00063
Cl31 -0.00012 -0.00005 -0.00119
Cl32 -0.00010 0.00053 0.00081
Cl33 0.00008 0.00022 -0.00027
Cl34 -0.00001 -0.00003 -0.00100
Cl35 0.00662 0.01208 -0.00605
Cl36 0.00045 0.00038 0.00116
Cl37 0.00014 0.00047 0.00083
Cl38 0.00003 -0.00019 -0.00044
Cl39 0.00288 0.00745 -0.01133
Cl40 0.00005 0.00019 0.00040
Cl41 -0.00020 0.00010 -0.00014
Cl42 0.00017 0.00002 -0.00075
Bi1 -0.01015 0.05108 -0.00454
Bi2 -0.00072 -0.00117 -0.00207
Bi3 0.00077 0.00049 0.00167
Bi4 -0.00058 -0.00165 -0.00270

Cl2 moved by -0.00364 -0.01455 0.00000; energy -100600.672868
Al1 0.00003 -0.00081 -0.00030
Al2 0.00404 0.00144 -0.00211
Al3 -0.00034 -0.00063 -0.00033
Al4 -0.00070 -0.00012 0.00052
Al5 0.00563 0.00058 0.00091
Al6 -0.00032 -0.00055 -0.00122
Al7 -0.00002 0.00048 -0.00166
Al8 0.00032 0.00068 0.00057
Al9 0.00051 -0.01858 -0.02321
Al10 0.00057 0.00035 -0.00062
Cl1 -0.00123 -0.00103 0.00000
Cl2 -0.00469 0.10027 0.00677
Cl3 0.00016 0.00049 0.00018
Cl4 -0.00010 -0.00036 -0.00068
Cl5 0.00167 -0.00304 0.00033
Cl6 -0.00452 -0.00312 0.00055
Cl7 -0.00033 -0.00062 0.00100
Cl8 -0.00004 0.00056 -0.00025
Cl9 0.00013 0.00001 0.00023
Cl10 -0.00009 0.00087 0.00061
Cl11 -0.00027 -0.00042 0.00000
Cl12 0.00034 -0.00033 -0.00026
Cl13 0.00031 -0.00010 -0.00049
Cl14 0.00005 -0.00025 0.00040
Cl15 -0.00144 -0.00202 0.00093
Cl16 0.00355 0.00220 0.00062
Cl17 -0.00313 0.00139 0.00269
Cl18 -0.00122 0.00131 -0.00117
Cl19 0.00016 0.00005 -0.00009
Cl20 -0.00047 -0.00018 0.00039
Cl21 -0.00029 -0.00047 0.00020
Cl22 0.00022 0.00007 0.00046
Cl23 0.00020 0.00044 0.00004
Cl24 -0.00063 0.00178 0.00028
Cl25 0.00225 -0.01213 -0.01030
Cl26 -0.00043 -0.00089 0.00125
Cl27 0.00082 -0.00138 -0.00009
Cl28 -0.00053 0.00015 -0.00096
Cl29 0.00001 0.00054 0.00009
Cl30 0.00003 -0.00009 0.00002
Cl31 -0.00008 0.00019 0.00007
Cl32 0.00012 -0.00030 -0.00028
Cl33 -0.00033 -0.00038 0.00009
Cl34 -0.00011 -0.00003 0.00050
Cl35 -0.00680 -0.01167 0.00552
Cl36 -0.00084 -0.00019 0.00005
Cl37 0.00021 -0.00007 0.00026
Cl38 -0.00006 -0.00006 0.00023
Cl39 -0.00315 -0.00718 0.01129
Cl40 -0.00066 -0.00016 -0.00005
Cl41 -0.00041 -0.00039 0.00025
Cl42 0.00007 -0.00005 0.00068
Bi1 0.00965 -0.05134 0.00590
Bi2 0.00089 0.00185 0.00121
Bi3 0.00066 0.00073 -0.00033
Bi4 0.00058 0.00249 -0.00069

Cl2 moved by 0.00008 0.00065 0.01499; energy -100600.672903
Al1 -0.00241 0.00021 -0.00141
Al2 0.00407 0.00392 -0.00019
Al3 -0.00082 -0.00159 -0.00007
Al4 -0.00029 -0.00039 0.00018
Al5 0.00345 0.00107 0.00120
Al6 -0.00023 -0.00144 -0.00587
Al7 0.00001 0.00063 -0.00252
Al8 -0.00001 0.00037 -0.00237
Al9 -0.00126 0.00842 0.03679
Al10 0.00029 0.00005 -0.00168
Cl1 -0.00074 -0.00022 0.00003
Cl2 0.00277 -0.01224 -0.08932
Cl3 0.00068 0.00036 0.00017
Cl4 -0.00067 -0.00001 0.00070
Cl5 0.00076 -0.00069 -0.00016
Cl6 -0.00084 -0.00093 -0.00168
Cl7 -0.00031 -0.00088 0.00139
Cl8 0.00025 0.00028 0.00091
Cl9 0.00102 0.00048 0.00086
Cl10 0.00013 0.00096 0.00205
Cl11 -0.00025 -0.00037 0.00019
Cl12 0.00016 -0.00008 0.00062
Cl13 0.00012 0.00034 -0.00077
Cl14 0.00015 0.00058 -0.00046
Cl15 -0.00058 -0.00277 0.00049
Cl16 0.00272 0.00006 0.00061
Cl17 -0.01116 -0.00107 0.00866
Cl18 0.01029 0.00245 0.01508
Cl19 0.00025 -0.00016 0.00103
Cl20 -0.00031 0.00005 0.00057
Cl21 -0.00034 -0.00042 0.00033
Cl22 0.00039 0.00035 0.00091
Cl23 0.00019 0.00012 0.00015
Cl24 0.00188 -0.00404 0.00258
Cl25 -0.00211 0.01825 0.00210
Cl26 -0.00057 -0.00061 0.00116
Cl27 0.00038 -0.00027 -0.00026
Cl28 -0.00016 -0.00003 -0.00136
Cl29 0.00051 0.00086 0.00016
Cl30 -0.00006 0.00017 0.00059
Cl31 0.00018 -0.00048 0.00091
Cl32 0.00001 0.00017 -0.00055
Cl33 -0.00030 -0.00023 0.00042
Cl34 0.00004 0.00003 0.00084
Cl35 -0.00411 -0.00735 0.00378
Cl36 -0.00099 -0.00035 -0.00027
Cl37 0.00029 0.00025 -0.00019
Cl38 -0.00002 -0.00053 0.00159
Cl39 -0.00343 -0.01002 0.01117
Cl40 -0.00104 -0.00081 -0.00095
Cl41 -0.00059 -0.00056 0.00041
Cl42 0.00021 0.00002 0.00104
Bi1 0.00100 0.00588 0.00936
Bi2 0.00059 0.00076 0.00262
Bi3 0.00054 0.00114 -0.00251
Bi4 0.00031 0.00032 0.00098

Cl2 moved by -0.00008 -0.00065 -0.01499; energy -100600.672852
Al1 0.00286 0.00017 0.00348
Al2 -0.00396 -0.00397 -0.00150
Al3 0.00048 0.00085 0.00000
Al4 -0.00007 0.00060 0.00040
Al5 -0.00466 -0.00188 0.00012
Al6 -0.00014 0.00157 0.00570
Al7 -0.00051 -0.00104 0.00205
Al8 0.00012 0.00040 0.00361
Al9 0.00274 -0.00900 -0.04309
Al10 -0.00004 -0.00090 0.00333
Cl1 0.00087 0.00090 -0.00145
Cl2 -0.00247 0.01100 0.09648
Cl3 -0.00060 -0.00029 -0.00006
Cl4 0.00026 -0.00041 -0.00161
Cl5 0.00019 0.00008 0.00014
Cl6 0.00101 0.00093 0.00208
Cl7 0.00050 0.00057 -0.00116
Cl8 -0.00033 0.00078 -0.00193
Cl9 -0.00098 -0.00105 -0.00055
Cl10 -0.00034 -0.00066 -0.00117
Cl11 0.00008 -0.00017 -0.00057
Cl12 0.00010 -0.00061 -0.00114
Cl13 0.00007 -0.00060 0.00059
Cl14 -0.00011 -0.00072 0.00105
Cl15 0.00116 0.00269 -0.00090
Cl16 -0.00245 -0.00059 -0.00099
Cl17 0.01085 0.00056 -0.00823
Cl18 -0.01025 -0.00265 -0.01440
Cl19 0.00010 -0.00003 -0.00150
Cl20 0.00047 0.00076 -0.00176
Cl21 -0.00014 -0.00017 -0.00028
Cl22 -0.00009 -0.00034 -0.00030
Cl23 -0.00025 -0.00011 -0.00024
Cl24 -0.00289 0.00307 -0.00375
Cl25 0.00189 -0.01859 -0.00237
Cl26 0.00055 0.00054 0.00025
Cl27 -0.00025 0.00061 0.00046
Cl28 0.00120 0.00065 0.00145
Cl29 -0.00037 -0.00073 -0.00021
Cl30 -0.00043 -0.00066 -0.00121
Cl31 -0.00038 0.00062 -0.00205
Cl32 0.00002 0.00007 0.00109
Cl33 0.00007 0.00008 -0.00061
Cl34 -0.00016 -0.00008 -0.00136
Cl35 0.00410 0.00806 -0.00444
Cl36 0.00060 0.00054 0.00149
Cl37 0.00006 0.00013 0.00130
Cl38 0.00000 0.00029 -0.00183
Cl39 0.00321 0.01051 -0.01128
Cl40 0.00044 0.00086 0.00132
Cl41 -0.00003 0.00027 -0.00031
Cl42 0.00003 -0.00005 -0.00112
Bi1 -0.00236 -0.00339 -0.00899
Bi2 -0.00040 -0.00014 -0.00350
Bi3 0.00089 0.00009 0.00387
Bi4 -0.00030 0.00056 -0.00441

Cl3 moved by 0.01500 0.00000 0.00001; energy -100600.672689
Al1 0.01459 -0.01315 0.00446
Al2 0.00076 0.00000 -0.00083
Al3 0.00016 -0.00023 0.00013
Al4 0.05361 -0.00429 0.00288
Al5 -0.00151 0.00018 0.00048
Al6 -0.00057 0.00063 -0.00064
Al7 -0.00033 -0.00037 0.00049
Al8 -0.00517 0.00025 0.00020
Al9 0.00024 0.00079 -0.00150
Al10 -0.00112 0.00064 0.00121
Cl1 0.00082 -0.00092 -0.00066
Cl2 0.00035 -0.00138 0.00146
Cl3 -0.11948 0.01076 -0.00073
Cl4 0.00170 -0.00001 -0.00009
Cl5 0.00073 0.00019 -0.00017
Cl6 -0.00074 -0.00010 0.00049
Cl7 0.00008 -0.00008 -0.00010
Cl8 -0.00122 0.00524 -0.00529
Cl9 -0.00003 -0.00054 0.00021
Cl10 0.00028 -0.00002 0.00061
Cl11 0.00168 -0.00040 -0.00032
Cl12 0.01053 0.00188 0.00675
Cl13 0.00913 -0.00051 -0.01180
Cl14 -0.00002 0.00004 0.00013
Cl15 0.00143 0.00037 -0.00012
Cl16 -0.00140 0.00304 0.00208
Cl17 -0.00042 -0.00046 0.00037
Cl18 0.00056 -0.00020 0.00062
Cl19 0.00049 -0.00044 0.00013
Cl20 0.00022 0.00013 -0.00074
Cl21 -0.00034 -0.00027 -0.00010
Cl22 -0.00041 0.00000 0.00034
Cl23 0.01275 -0.02169 0.00532
Cl24 0.01288 0.01270 0.00099
Cl25 0.00005 -0.00032 0.00123
Cl26 -0.00007 0.00004 0.00063
Cl27 0.00022 0.00178 -0.00013
Cl28 0.00087 0.00032 0.00023
Cl29 0.00019 -0.00004 0.00001
Cl30 -0.00063 -0.00021 -0.00063
Cl31 -0.00101 0.00050 -0.00065
Cl32 0.00766 0.01205 -0.00423
Cl33 0.00094 0.00015 -0.00015
Cl34 0.00002 -0.00072 -0.00110
Cl35 0.00029 0.00083 -0.00034
Cl36 0.00032 0.00000 0.00046
Cl37 0.00016 0.00025 0.00041
Cl38 0.00089 -0.00028 0.00070
Cl39 -0.00005 0.00000 0.00014
Cl40 -0.00103 -0.00020 -0.00074
Cl41 -0.00015 0.00098 -0.00029
Cl42 0.00038 -0.00006 -0.00011
Bi1 -0.00302 -0.00135 -0.00540
Bi2 0.00284 -0.00274 0.00352
Bi3 0.00141 -0.00234 0.00156
Bi4 -0.00050 -0.00039 -0.00139

Cl3 moved by -0.01500 0.00000 -0.00001; energy -100600.672717
Al1 -0.01416 0.01360 -0.00242
Al2 -0.00064 -0.00003 -0.00084
Al3 -0.00049 -0.00052 -0.00019
Al4 -0.04829 0.00459 -0.00217
Al5 0.00036 -0.00100 0.00084
Al6 0.00022 -0.00050 0.00044
Al7 -0.00018 -0.00004 -0.00098
Al8 0.00529 0.00053 0.00104
Al9 0.00091 -0.00025 0.00034
Al10 0.00138 -0.00149 0.00041
Cl1 -0.00073 0.00162 -0.00076
Cl2 0.00023 -0.00111 0.00017
Cl3 0.11364 -0.01057 0.00068
Cl4 -0.00210 -0.00042 -0.00085
Cl5 0.00022 -0.00079 0.00014
Cl6 0.00094 0.00011 -0.00010
Cl7 0.00011 -0.00024 0.00033
Cl8 0.00118 -0.00407 0.00413
Cl9 0.00008 -0.00002 0.00010
Cl10 -0.00049 0.00031 0.00026
Cl11 -0.00190 -0.00014 -0.00003
Cl12 -0.01011 -0.00253 -0.00709
Cl13 -0.00876 0.00021 0.01137
Cl14 0.00006 -0.00018 0.00045
Cl15 -0.00085 -0.00040 -0.00031
Cl16 0.00175 -0.00341 -0.00234
Cl17 -0.00009 -0.00004 0.00017
Cl18 -0.00024 0.00005 0.00031
Cl19 -0.00015 0.00025 -0.00059
Cl20 -0.00006 0.00069 -0.00044
Cl21 -0.00013 -0.00032 0.00015
Cl22 0.00070 0.00002 0.00026
Cl23 -0.01267 0.02130 -0.00530
Cl24 -0.01423 -0.01385 -0.00232
Cl25 -0.00028 0.00020 -0.00145
Cl26 0.00005 -0.00011 0.00077
Cl27 -0.00009 -0.00144 0.00033
Cl28 0.00016 0.00030 -0.00015
Cl29 -0.00005 0.00018 -0.00005
Cl30 0.00014 -0.00028 0.00001
Cl31 0.00081 -0.00035 -0.00048
Cl32 -0.00752 -0.01162 0.00473
Cl33 -0.00118 -0.00030 -0.00004
Cl34 -0.00014 0.00065 0.00058
Cl35 -0.00036 -0.00023 -0.00028
Cl36 -0.00071 0.00019 0.00076
Cl37 0.00019 0.00014 0.00069
Cl38 -0.00092 0.00003 -0.00092
Cl39 -0.00021 0.00024 0.00000
Cl40 0.00043 0.00025 0.00110
Cl41 -0.00045 -0.00125 0.00039
Cl42 -0.00014 0.00004 0.00004
Bi1 0.00160 0.00387 0.00570
Bi2 -0.00265 0.00337 -0.00438
Bi3 0.00002 0.00351 -0.00018
Bi4 0.00052 0.00125 -0.00203

Cl3 moved by 0.00364 0.01455 0.00000; energy -100600.672689
Al1 0.00130 0.04815 -0.00675
Al2 0.00083 0.00057 0.00024
Al3 0.00039 -0.00019 0.00053
Al4 -0.00284 0.01394 -0.00124
Al5 -0.00083 -0.00211 0.00069
Al6 -0.00040 0.00090 -0.00016
Al7 -0.00095 -0.00099 -0.00135
Al8 -0.00310 0.00123 0.00056
Al9 0.00050 0.00122 -0.00093
Al10 0.00067 -0.00100 0.00074
Cl1 -0.00044 0.00134 -0.00074
Cl2 0.00042 -0.00176 0.00131
Cl3 -0.01796 -0.11672 0.01399
Cl4 0.00069 -0.00104 -0.00043
Cl5 0.00132 0.00042 -0.00037
Cl6 -0.00018 -0.00003 -0.00109
Cl7 0.00011 -0.00014 0.00006
Cl8 0.00162 0.00937 -0.01302
Cl9 -0.00013 -0.00064 0.00019
Cl10 0.00012 -0.00007 0.00042
Cl11 0.00011 -0.00055 -0.00017
Cl12 0.00750 -0.00029 0.00387
Cl13 0.00217 -0.00217 -0.00269
Cl14 -0.00008 0.00026 0.00015
Cl15 0.00133 0.00072 -0.00030
Cl16 0.00252 0.01355 0.01077
Cl17 -0.00051 -0.00079 0.00033
Cl18 0.00037 -0.00026 0.00048
Cl19 0.00047 -0.00093 -0.00014
Cl20 0.00009 0.00119 -0.00073
Cl21 0.00022 0.00057 -0.00002
Cl22 -0.00016 -0.00010 -0.00006
Cl23 -0.01749 0.00883 -0.00346
Cl24 0.01132 0.00822 0.00021
Cl25 -0.00002 -0.00046 0.00096
Cl26 -0.00002 0.00023 0.00029
Cl27 0.00020 0.00202 -0.00006
Cl28 0.00063 0.00053 0.00020
Cl29 0.00006 -0.00004 -0.00005
Cl30 -0.00066 -0.00021 -0.00095
Cl31 -0.00006 0.00173 -0.00136
Cl32 0.01652 0.01738 -0.00735
Cl33 0.00049 0.00020 -0.00013
Cl34 -0.00089 0.00278 0.00269
Cl35 0.00013 0.00103 -0.00048
Cl36 0.00003 0.00045 0.00068
Cl37 0.00011 0.00047 0.00033
Cl38 0.00056 -0.00052 0.00069
Cl39 -0.00029 -0.00022 0.00004
Cl40 -0.00087 -0.00049 -0.00141
Cl41 0.00045 0.00150 -0.00033
Cl42 -0.00011 0.00016 0.00025
Bi1 -0.00485 -0.00033 -0.00356
Bi2 -0.00040 -0.00116 0.00739
Bi3 0.00017 -0.00427 0.00286
Bi4 -0.00018 -0.00149 -0.00156

Cl3 moved by -0.00364 -0.01455 0.00000; energy -100600.672662
Al1 -0.00111 -0.05314 0.00999
Al2 -0.00071 -0.00061 -0.00192
Al3 -0.00074 -0.00055 -0.00060
Al4 0.00276 -0.01375 0.00181
Al5 -0.00032 0.00129 0.00062
Al6 0.00005 -0.00078 -0.00003
Al7 0.00044 0.00058 0.00086
Al8 0.00325 -0.00045 0.00068
Al9 0.00065 -0.00069 -0.00022
Al10 -0.00041 0.00016 0.00090
Cl1 0.00054 -0.00069 -0.00067
Cl2 0.00016 -0.00072 0.00032
Cl3 0.01783 0.12219 -0.01510
Cl4 -0.00109 0.00061 -0.00051
Cl5 -0.00037 -0.00103 0.00034
Cl6 0.00038 0.00005 0.00147
Cl7 0.00009 -0.00017 0.00017
Cl8 -0.00171 -0.00836 0.01218
Cl9 0.00019 0.00009 0.00012
Cl10 -0.00034 0.00037 0.00045
Cl11 -0.00028 0.00001 -0.00020
Cl12 -0.00727 -0.00043 -0.00438
Cl13 -0.00207 0.00190 0.00263
Cl14 0.00012 -0.00040 0.00043
Cl15 -0.00076 -0.00075 -0.00012
Cl16 -0.00223 -0.01437 -0.01142
Cl17 -0.00001 0.00030 0.00021
Cl18 -0.00005 0.00011 0.00045
Cl19 -0.00012 0.00074 -0.00033
Cl20 0.00006 -0.00038 -0.00045
Cl21 -0.00070 -0.00116 0.00007
Cl22 0.00047 0.00012 0.00067
Cl23 0.01763 -0.00878 0.00341
Cl24 -0.01271 -0.00924 -0.00155
Cl25 -0.00021 0.00035 -0.00119
Cl26 0.00001 -0.00030 0.00111
Cl27 -0.00007 -0.00171 0.00026
Cl28 0.00040 0.00008 -0.00011
Cl29 0.00008 0.00017 0.00000
Cl30 0.00017 -0.00028 0.00034
Cl31 -0.00013 -0.00159 0.00023
Cl32 -0.01599 -0.01673 0.00775
Cl33 -0.00074 -0.00036 -0.00006
Cl34 0.00074 -0.00276 -0.00312
Cl35 -0.00021 -0.00044 -0.00013
Cl36 -0.00041 -0.00026 0.00054
Cl37 0.00024 -0.00008 0.00076
Cl38 -0.00059 0.00027 -0.00092
Cl39 0.00003 0.00046 0.00010
Cl40 0.00027 0.00053 0.00176
Cl41 -0.00107 -0.00180 0.00043
Cl42 0.00034 -0.00018 -0.00032
Bi1 0.00352 0.00285 0.00385
Bi2 0.00057 0.00186 -0.00823
Bi3 0.00126 0.00551 -0.00149
Bi4 0.00018 0.00237 -0.00186

Cl3 moved by 0.00008 0.00065 0.01499; energy -100600.673237
Al1 0.00130 -0.00687 0.01039
Al2 -0.00017 -0.00002 -0.00204
Al3 -0.00059 -0.00025 -0.00125
Al4 0.00293 -0.00112 0.01027
Al5 -0.00069 -0.00050 0.00119
Al6 -0.00036 0.00035 -0.00096
Al7 0.00061 0.00013 -0.00041
Al8 -0.00280 0.00059 0.00164
Al9 0.00047 0.00024 -0.00134
Al10 -0.00028 -0.00022 0.00133
Cl1 0.00022 0.00015 -0.00098
Cl2 0.00024 -0.00137 0.00095
Cl3 -0.00069 0.00974 -0.04588
Cl4 -0.00004 -0.00028 -0.00145
Cl5 0.00022 -0.00066 0.00009
Cl6 0.00039 -0.00022 0.00147
Cl7 0.00000 -0.00027 0.00039
Cl8 -0.00240 -0.01266 0.01303
Cl9 0.00013 -0.00037 0.00031
Cl10 -0.00010 0.00018 0.00082
Cl11 -0.00014 -0.00025 -0.00006
Cl12 0.00993 0.00118 0.00408
Cl13 -0.00982 0.00100 0.00771
Cl14 0.00004 -0.00012 0.00090
Cl15 0.00082 0.00010 -0.00050
Cl16 0.00162 0.01005 0.00495
Cl17 -0.00017 -0.00025 0.00038
Cl18 0.00018 -0.00001 0.00092
Cl19 0.00037 -0.00030 -0.00014
Cl20 0.00013 0.00039 -0.00092
Cl21 -0.00047 -0.00046 0.00013
Cl22 0.00060 0.00016 0.00063
Cl23 0.00465 -0.00462 -0.00282
Cl24 -0.00095 -0.00082 -0.00225
Cl25 -0.00011 -0.00012 0.00008
Cl26 -0.00006 -0.00016 0.00122
Cl27 -0.00019 -0.00019 0.00035
Cl28 0.00041 0.00031 0.00000
Cl29 0.00009 0.00003 0.00017
Cl30 0.00007 -0.00033 0.00020
Cl31 -0.00018 -0.00011 -0.00137
Cl32 -0.00264 -0.00279 -0.00065
Cl33 0.00036 0.00020 -0.00024
Cl34 -0.00055 0.00195 0.00073
Cl35 0.00006 0.00043 -0.00043
Cl36 -0.00029 0.00007 0.00050
Cl37 0.00021 0.00008 0.00099
Cl38 0.00052 -0.00022 0.00069
Cl39 -0.00007 0.00014 0.00025
Cl40 -0.00008 0.00013 0.00072
Cl41 -0.00121 -0.00172 0.00053
Cl42 0.00015 -0.00010 -0.00010
Bi1 -0.00301 0.00127 0.00056
Bi2 -0.00008 0.00296 -0.00239
Bi3 0.00076 0.00495 -0.00005
Bi4 0.00068 0.00059 -0.00235

Cl3 moved by -0.00008 -0.00065 -0.01499; energy -100600.673235
Al1 -0.00089 0.00742 -0.00853
Al2 0.00030 0.00000 0.00038
Al3 0.00025 -0.00050 0.00119
Al4 -0.00360 0.00145 -0.00980
Al5 -0.00046 -0.00034 0.00013
Al6 0.00000 -0.00023 0.00078
Al7 -0.00111 -0.00054 -0.00007
Al8 0.00292 0.00020 -0.00040
Al9 0.00069 0.00029 0.00018
Al10 0.00053 -0.00063 0.00029
Cl1 -0.00011 0.00052 -0.00043
Cl2 0.00034 -0.00111 0.00068
Cl3 0.00095 -0.00967 0.04607
Cl4 -0.00036 -0.00016 0.00051
Cl5 0.00073 0.00006 -0.00011
Cl6 -0.00020 0.00025 -0.00113
Cl7 0.00019 -0.00005 -0.00016
Cl8 0.00225 0.01341 -0.01375
Cl9 -0.00008 -0.00019 0.00000
Cl10 -0.00012 0.00011 0.00005
Cl11 -0.00005 -0.00029 -0.00030
Cl12 -0.00950 -0.00184 -0.00451
Cl13 0.01025 -0.00132 -0.00801
Cl14 0.00000 -0.00002 -0.00032
Cl15 -0.00024 -0.00013 0.00008
Cl16 -0.00132 -0.01073 -0.00535
Cl17 -0.00035 -0.00025 0.00016
Cl18 0.00014 -0.00014 0.00001
Cl19 -0.00002 0.00011 -0.00033
Cl20 0.00003 0.00042 -0.00025
Cl21 -0.00001 -0.00012 -0.00008
Cl22 -0.00029 -0.00013 -0.00002
Cl23 -0.00484 0.00477 0.00266
Cl24 -0.00009 0.00002 0.00091
Cl25 -0.00012 0.00000 -0.00030
Cl26 0.00004 0.00009 0.00018
Cl27 0.00032 0.00052 -0.00015
Cl28 0.00062 0.00030 0.00009
Cl29 0.00005 0.00011 -0.00022
Cl30 -0.00055 -0.00016 -0.00081
Cl31 -0.00001 0.00027 0.00024
Cl32 0.00266 0.00298 0.00123
Cl33 -0.00060 -0.00035 0.00005
Cl34 0.00042 -0.00195 -0.00123
Cl35 -0.00013 0.00018 -0.00019
Cl36 -0.00010 0.00012 0.00072
Cl37 0.00014 0.00031 0.00011
Cl38 -0.00054 -0.00003 -0.00092
Cl39 -0.00019 0.00010 -0.00011
Cl40 -0.00052 -0.00008 -0.00036
Cl41 0.00059 0.00140 -0.00042
Cl42 0.00009 0.00007 0.00002
Bi1 0.00165 0.00124 -0.00031
Bi2 0.00025 -0.00232 0.00152
Bi3 0.00067 -0.00370 0.00142
Bi4 -0.00067 0.00028 -0.00107

Cl4 moved by 0.01500 0.00000 0.00001; energy -100600.672659
Al1 -0.00535 -0.00016 0.00066
Al2 -0.00074 -0.00004 -0.00142
Al3 0.00036 -0.00060 -0.00040
Al4 0.05251 -0.00148 -0.00335
Al5 -0.00041 -0.00189 0.00163
Al6 0.00058 -0.00063 -0.00240
Al7 -0.00164 -0.00014 -0.00082
Al8 0.01595 -0.00379 -0.01403
Al9 0.00041 0.00006 -0.00066
Al10 -0.00171 -0.00565 0.00099
Cl1 0.00132 0.00316 -0.00151
Cl2 0.00045 -0.00138 0.00035
Cl3 0.00195 0.00047 0.00019
Cl4 -0.12130 0.00546 0.01031
Cl5 -0.00024 -0.00047 0.00011
Cl6 0.00052 0.00005 0.00048
Cl7 0.00031 -0.00025 0.00042
Cl8 0.00042 0.00056 -0.00100
Cl9 -0.00065 -0.00006 0.00042
Cl10 0.00001 0.00033 0.00093
Cl11 0.01297 0.00646 0.01082
Cl12 0.01512 -0.00686 -0.02194
Cl13 0.00690 0.00086 0.01118
Cl14 -0.00006 0.00005 0.00047
Cl15 0.00057 -0.00042 -0.00037
Cl16 0.00121 -0.00009 0.00006
Cl17 0.00013 -0.00013 0.00029
Cl18 -0.00002 -0.00001 0.00065
Cl19 -0.00147 -0.00102 0.00424
Cl20 0.00019 0.00088 -0.00065
Cl21 0.00011 -0.00026 0.00007
Cl22 -0.00001 0.00007 0.00034
Cl23 0.01100 0.00733 -0.00100
Cl24 0.00267 -0.00152 -0.00093
Cl25 -0.00010 -0.00017 -0.00027
Cl26 0.00017 -0.00016 0.00097
Cl27 -0.00035 -0.00079 0.00036
Cl28 0.00018 0.00032 -0.00038
Cl29 -0.00036 -0.00023 0.00048
Cl30 -0.00033 -0.00028 -0.00039
Cl31 0.00093 0.00062 -0.00091
Cl32 0.00843 -0.00901 0.00551
Cl33 -0.00166 0.00329 0.00163
Cl34 0.00122 0.00059 -0.00005
Cl35 0.00067 0.00038 -0.00047
Cl36 -0.00073 0.00024 0.00041
Cl37 0.00009 0.00021 0.00064
Cl38 -0.00097 0.00011 0.00026
Cl39 0.00007 0.00023 0.00010
Cl40 0.00027 0.00026 0.00129
Cl41 -0.00001 -0.00048 0.00010
Cl42 0.00076 0.00062 0.00055
Bi1 -0.00191 0.00212 0.00133
Bi2 -0.00010 0.00224 -0.00486
Bi3 0.00059 0.00054 0.00125
Bi4 0.00105 0.00046 -0.00167

Cl4 moved by -0.01500 0.00000 -0.00001; energy -100600.672634
Al1 0.00584 0.00052 0.00138
Al2 0.00086 0.00001 -0.00025
Al3 -0.00072 -0.00015 0.00034
Al4 -0.05875 0.00178 0.00361
Al5 -0.00073 0.00106 -0.00032
Al6 -0.00094 0.00077 0.00227
Al7 0.00114 -0.00028 0.00034
Al8 -0.01574 0.00455 0.01518
Al9 0.00075 0.00047 -0.00047
Al10 0.00202 0.00478 0.00063
Cl1 -0.00117 -0.00243 0.00010
Cl2 0.00013 -0.00110 0.00127
Cl3 -0.00186 -0.00041 -0.00007
Cl4 0.12699 -0.00611 -0.01121
Cl5 0.00118 -0.00013 -0.00014
Cl6 -0.00033 -0.00004 -0.00009
Cl7 -0.00012 -0.00007 -0.00019
Cl8 -0.00051 0.00051 -0.00002
Cl9 0.00071 -0.00050 -0.00012
Cl10 -0.00024 -0.00003 -0.00007
Cl11 -0.01291 -0.00688 -0.01091
Cl12 -0.01507 0.00630 0.02189
Cl13 -0.00678 -0.00115 -0.01152
Cl14 0.00010 -0.00018 0.00011
Cl15 0.00001 0.00039 -0.00004
Cl16 -0.00091 -0.00041 -0.00043
Cl17 -0.00065 -0.00036 0.00025
Cl18 0.00033 -0.00014 0.00027
Cl19 0.00181 0.00089 -0.00487
Cl20 -0.00004 -0.00007 -0.00052
Cl21 -0.00059 -0.00033 -0.00002
Cl22 0.00032 -0.00005 0.00027
Cl23 -0.01124 -0.00751 0.00095
Cl24 -0.00367 0.00064 -0.00042
Cl25 -0.00013 0.00005 0.00004
Cl26 -0.00019 0.00008 0.00043
Cl27 0.00049 0.00111 -0.00017
Cl28 0.00085 0.00029 0.00046
Cl29 0.00051 0.00038 -0.00054
Cl30 -0.00016 -0.00020 -0.00023
Cl31 -0.00114 -0.00049 -0.00020
Cl32 -0.00854 0.00944 -0.00504
Cl33 0.00136 -0.00357 -0.00188
Cl34 -0.00134 -0.00064 -0.00046
Cl35 -0.00074 0.00022 -0.00014
Cl36 0.00034 -0.00005 0.00081
Cl37 0.00026 0.00018 0.00045
Cl38 0.00095 -0.00036 -0.00051
Cl39 -0.00033 0.00002 0.00003
Cl40 -0.00088 -0.00021 -0.00094
Cl41 -0.00060 0.00018 0.00000
Cl42 -0.00053 -0.00064 -0.00063
Bi1 0.00055 0.00041 -0.00105
Bi2 0.00028 -0.00160 0.00401
Bi3 0.00084 0.00069 0.00010
Bi4 -0.00105 0.00040 -0.00174

Cl4 moved by 0.00364 0.01455 0.00000; energy -100600.673208
Al1 -0.00408 0.00084 0.00092
Al2 0.00001 0.00017 -0.00136
Al3 -0.00035 -0.00055 -0.00041
Al4 0.00837 0.00866 0.00111
Al5 -0.00046 -0.00151 0.00160
Al6 -0.00040 0.00148 0.00096
Al7 -0.00093 -0.00051 -0.00064
Al8 0.00293 0.01138 0.00937
Al9 0.00052 0.00042 -0.00071
Al10 -0.00340 -0.00206 0.00166
Cl1 0.00168 0.00212 -0.00160
Cl2 0.00027 -0.00112 0.00089
Cl3 0.00071 -0.00073 0.00007
Cl4 -0.02469 -0.04436 -0.01909
Cl5 0.00057 -0.00041 -0.00003
Cl6 0.00022 -0.00002 0.00030
Cl7 0.00017 -0.00023 0.00045
Cl8 0.00038 0.00055 -0.00122
Cl9 0.00017 -0.00034 0.00017
Cl10 -0.00035 0.00005 0.00025
Cl11 0.00608 0.00081 0.00443
Cl12 -0.00269 -0.00446 -0.00063
Cl13 0.00522 -0.00158 0.00674
Cl14 0.00002 0.00000 0.00041
Cl15 0.00026 0.00191 0.00034
Cl16 0.00077 -0.00012 0.00019
Cl17 -0.00026 -0.00037 0.00033
Cl18 0.00017 -0.00014 0.00062
Cl19 -0.00033 0.00105 -0.00884
Cl20 0.00039 0.00093 -0.00108
Cl21 -0.00006 -0.00004 0.00001
Cl22 0.00012 0.00017 0.00053
Cl23 0.01294 0.00620 -0.00113
Cl24 -0.00079 -0.00019 -0.00093
Cl25 -0.00012 -0.00007 -0.00011
Cl26 0.00007 -0.00003 0.00096
Cl27 -0.00002 -0.00029 0.00015
Cl28 0.00046 0.00047 -0.00002
Cl29 0.00024 0.00041 -0.00036
Cl30 -0.00029 -0.00024 -0.00032
Cl31 0.00074 0.00120 -0.00112
Cl32 -0.00656 0.00395 -0.00269
Cl33 0.00252 0.01202 0.00778
Cl34 0.00032 0.00022 -0.00023
Cl35 0.00005 0.00071 -0.00056
Cl36 -0.00031 0.00009 0.00046
Cl37 0.00020 0.00029 0.00058
Cl38 -0.00019 -0.00100 0.00049
Cl39 -0.00014 0.00000 0.00013
Cl40 -0.00025 -0.00012 0.00010
Cl41 -0.00028 0.00002 0.00001
Cl42 0.00085 0.00026 0.00042
Bi1 -0.00099 0.00099 0.00057
Bi2 -0.00040 0.00300 0.00042
Bi3 0.00074 -0.00021 0.00125
Bi4 0.00019 0.00038 -0.00163

Cl4 moved by -0.00364 -0.01455 0.00000; energy -100600.673216
Al1 0.00460 -0.00049 0.00113
Al2 0.00011 -0.00021 -0.00031
Al3 0.00000 -0.00020 0.00034
Al4 -0.00869 -0.00835 -0.00066
Al5 -0.00068 0.00070 -0.00029
Al6 0.00005 -0.00136 -0.00113
Al7 0.00042 0.00011 0.00016
Al8 -0.00274 -0.01074 -0.00802
Al9 0.00063 0.00011 -0.00043
Al10 0.00363 0.00122 -0.00003
Cl1 -0.00150 -0.00140 0.00017
Cl2 0.00031 -0.00137 0.00074
Cl3 -0.00061 0.00081 0.00005
Cl4 0.02428 0.04387 0.01801
Cl5 0.00038 -0.00019 0.00001
Cl6 -0.00002 0.00003 0.00009
Cl7 0.00003 -0.00008 -0.00022
Cl8 -0.00047 0.00052 0.00020
Cl9 -0.00012 -0.00021 0.00013
Cl10 0.00013 0.00025 0.00062
Cl11 -0.00621 -0.00136 -0.00475
Cl12 0.00312 0.00371 -0.00005
Cl13 -0.00506 0.00137 -0.00696
Cl14 0.00002 -0.00014 0.00016
Cl15 0.00033 -0.00203 -0.00079
Cl16 -0.00048 -0.00038 -0.00056
Cl17 -0.00025 -0.00012 0.00021
Cl18 0.00015 -0.00002 0.00030
Cl19 0.00069 -0.00121 0.00842
Cl20 -0.00024 -0.00012 -0.00010
Cl21 -0.00042 -0.00055 0.00004
Cl22 0.00018 -0.00014 0.00008
Cl23 -0.01332 -0.00636 0.00109
Cl24 -0.00029 -0.00064 -0.00042
Cl25 -0.00011 -0.00005 -0.00012
Cl26 -0.00008 -0.00004 0.00044
Cl27 0.00015 0.00062 0.00005
Cl28 0.00057 0.00015 0.00010
Cl29 -0.00010 -0.00027 0.00031
Cl30 -0.00020 -0.00025 -0.00030
Cl31 -0.00096 -0.00107 0.00000
Cl32 0.00652 -0.00371 0.00323
Cl33 -0.00273 -0.01185 -0.00773
Cl34 -0.00044 -0.00027 -0.00029
Cl35 -0.00012 -0.00012 -0.00006
Cl36 -0.00008 0.00009 0.00076
Cl37 0.00015 0.00010 0.00051
Cl38 0.00016 0.00075 -0.00073
Cl39 -0.00012 0.00024 0.00001
Cl40 -0.00035 0.00017 0.00027
Cl41 -0.00033 -0.00032 0.00009
Cl42 -0.00061 -0.00029 -0.00049
Bi1 -0.00037 0.00154 -0.00031
Bi2 0.00057 -0.00238 -0.00130
Bi3 0.00070 0.00144 0.00010
Bi4 -0.00018 0.00049 -0.00179

Cl4 moved by 0.00008 0.00065 0.01499; energy -100600.672634
Al1 -0.00052 0.00016 0.00261
Al2 -0.00063 0.00012 -0.00296
Al3 0.00071 0.00050 -0.00183
Al4 -0.01428 0.00233 0.01560
Al5 -0.00092 -0.00179 0.00228
Al6 -0.00004 -0.00093 -0.00572
Al7 -0.00037 -0.00042 -0.00107
Al8 -0.00315 0.01455 0.05925
Al9 0.00018 0.00019 -0.00294
Al10 -0.00226 -0.00280 0.00307
Cl1 0.00000 0.00014 -0.00204
Cl2 0.00010 -0.00097 0.00195
Cl3 0.00045 -0.00006 -0.00092
Cl4 0.01028 -0.02488 -0.12540
Cl5 0.00019 -0.00129 0.00047
Cl6 0.00079 0.00008 0.00095
Cl7 0.00022 -0.00007 0.00102
Cl8 0.00014 0.00044 -0.00145
Cl9 -0.00060 -0.00072 0.00077
Cl10 0.00057 0.00037 0.00180
Cl11 0.00900 0.00325 0.00469
Cl12 -0.02265 0.00471 0.01271
Cl13 0.01412 0.00002 0.01575
Cl14 -0.00011 -0.00036 0.00144
Cl15 -0.00002 0.00191 -0.00013
Cl16 0.00022 -0.00027 -0.00060
Cl17 -0.00009 -0.00027 0.00071
Cl18 0.00033 0.00003 0.00148
Cl19 0.00109 -0.00727 0.01756
Cl20 0.00044 0.00100 -0.00169
Cl21 -0.00016 -0.00023 0.00009
Cl22 -0.00006 0.00000 0.00057
Cl23 0.00116 0.00038 -0.00143
Cl24 -0.00083 -0.00049 -0.00100
Cl25 -0.00002 -0.00017 0.00057
Cl26 0.00006 -0.00012 0.00147
Cl27 -0.00035 -0.00138 0.00043
Cl28 0.00046 0.00059 0.00019
Cl29 -0.00049 -0.00088 0.00132
Cl30 -0.00031 -0.00031 -0.00007
Cl31 0.00004 0.00051 -0.00133
Cl32 0.00448 -0.00412 0.00034
Cl33 0.00230 0.00864 0.00336
Cl34 0.00012 0.00033 -0.00048
Cl35 0.00005 0.00051 -0.00054
Cl36 -0.00023 0.00025 0.00047
Cl37 0.00003 -0.00004 0.00131
Cl38 0.00004 0.00003 0.00155
Cl39 -0.00004 0.00011 0.00048
Cl40 0.00027 0.00016 0.00137
Cl41 -0.00039 0.00024 0.00009
Cl42 0.00065 0.00029 0.00032
Bi1 0.00017 0.00086 -0.00029
Bi2 -0.00156 0.00552 -0.00459
Bi3 0.00071 -0.00010 0.00137
Bi4 0.00069 0.00171 -0.00293

Cl4 moved by -0.00008 -0.00065 -0.01499; energy -100600.672677
Al1 0.00094 0.00021 -0.00058
Al2 0.00075 -0.00016 0.00129
Al3 -0.00104 -0.00124 0.00177
Al4 0.01399 -0.00208 -0.01514
Al5 -0.00023 0.00097 -0.00097
Al6 -0.00031 0.00102 0.00551
Al7 -0.00014 0.00001 0.00059
Al8 0.00353 -0.01204 -0.05256
Al9 0.00097 0.00034 0.00179
Al10 0.00251 0.00196 -0.00145
Cl1 0.00011 0.00052 0.00064
Cl2 0.00049 -0.00152 -0.00034
Cl3 -0.00035 0.00012 0.00104
Cl4 -0.01056 0.02284 0.11877
Cl5 0.00075 0.00071 -0.00051
Cl6 -0.00059 -0.00007 -0.00057
Cl7 -0.00002 -0.00025 -0.00079
Cl8 -0.00022 0.00062 0.00041
Cl9 0.00065 0.00016 -0.00046
Cl10 -0.00078 -0.00007 -0.00093
Cl11 -0.00904 -0.00375 -0.00499
Cl12 0.02247 -0.00531 -0.01307
Cl13 -0.01428 -0.00033 -0.01621
Cl14 0.00015 0.00022 -0.00086
Cl15 0.00060 -0.00198 -0.00029
Cl16 0.00008 -0.00023 0.00025
Cl17 -0.00043 -0.00023 -0.00017
Cl18 -0.00001 -0.00019 -0.00055
Cl19 -0.00071 0.00682 -0.01761
Cl20 -0.00029 -0.00019 0.00052
Cl21 -0.00032 -0.00036 -0.00004
Cl22 0.00036 0.00002 0.00004
Cl23 -0.00108 -0.00029 0.00134
Cl24 -0.00026 -0.00033 -0.00035
Cl25 -0.00021 0.00005 -0.00079
Cl26 -0.00007 0.00005 -0.00007
Cl27 0.00048 0.00171 -0.00024
Cl28 0.00057 0.00002 -0.00011
Cl29 0.00062 0.00100 -0.00135
Cl30 -0.00018 -0.00018 -0.00055
Cl31 -0.00023 -0.00037 0.00020
Cl32 -0.00439 0.00428 0.00029
Cl33 -0.00253 -0.00869 -0.00354
Cl34 -0.00024 -0.00038 -0.00004
Cl35 -0.00012 0.00009 -0.00008
Cl36 -0.00016 -0.00006 0.00075
Cl37 0.00032 0.00043 -0.00021
Cl38 -0.00007 -0.00027 -0.00180
Cl39 -0.00022 0.00013 -0.00034
Cl40 -0.00087 -0.00011 -0.00101
Cl41 -0.00022 -0.00054 0.00001
Cl42 -0.00041 -0.00031 -0.00040
Bi1 -0.00155 0.00167 0.00056
Bi2 0.00175 -0.00493 0.00368
Bi3 0.00072 0.00132 0.00001
Bi4 -0.00069 -0.00085 -0.00050

Cl5 moved by 0.01500 0.00000 0.00001; energy -100600.672970
Al1 -0.00002 -0.00089 0.00123
Al2 -0.00245 -0.00229 -0.00960
Al3 0.00027 -0.00157 0.00280
Al4 0.00077 -0.00229 0.00254
Al5 -0.00299 -0.00130 -0.00166
Al6 -0.00055 -0.00049 0.00078
Al7 -0.00045 0.00006 -0.00136
Al8 0.00062 0.00034 0.00095
Al9 -0.00126 0.00017 -0.00064
Al10 0.00009 -0.00016 -0.00024
Cl1 0.00028 0.00022 0.00028
Cl2 0.00154 -0.00283 0.00117
Cl3 0.00029 0.00084 -0.00024
Cl4 -0.00090 0.00005 -0.00075
Cl5 -0.08082 0.01055 0.00989
Cl6 0.01979 0.00251 0.01039
Cl7 0.00059 -0.00020 0.00053
Cl8 0.00000 0.00069 -0.00074
Cl9 0.00005 0.00029 -0.00057
Cl10 0.00030 0.00025 0.00044
Cl11 -0.00010 -0.00037 -0.00012
Cl12 -0.00034 -0.00006 -0.00084
Cl13 -0.00095 0.00374 -0.00222
Cl14 0.00079 0.00488 -0.00396
Cl15 0.00088 0.00061 -0.00009
Cl16 0.00046 -0.00005 -0.00007
Cl17 0.00087 0.00074 0.00075
Cl18 0.00065 -0.00006 0.00008
Cl19 0.00017 0.00005 -0.00042
Cl20 0.00034 0.00037 -0.00020
Cl21 -0.00040 -0.00061 0.00025
Cl22 -0.00026 0.00015 -0.00040
Cl23 -0.00009 0.00054 -0.00035
Cl24 -0.00034 -0.00027 -0.00059
Cl25 0.00017 0.00002 -0.00013
Cl26 0.00019 -0.00054 0.00214
Cl27 -0.00267 -0.00631 0.00099
Cl28 0.00431 0.00588 0.00115
Cl29 0.00044 0.00038 -0.00042
Cl30 -0.00107 -0.00016 -0.00079
Cl31 -0.00011 0.00017 -0.00071
Cl32 -0.00192 0.00063 -0.00543
Cl33 -0.00039 -0.00028 -0.00005
Cl34 0.00029 -0.00010 -0.00004
Cl35 0.00080 -0.00005 0.00010
Cl36 0.00068 0.00087 0.00254
Cl37 -0.00002 0.00229 -0.00062
Cl38 0.00000 -0.00001 -0.00026
Cl39 0.00559 0.00000 -0.00032
Cl40 0.00028 0.00066 0.00243
Cl41 -0.00049 -0.00040 0.00023
Cl42 0.00039 -0.00009 0.00012
Bi1 -0.00196 0.00169 -0.00018
Bi2 0.04911 0.00016 -0.01087
Bi3 0.00150 0.00093 0.00127
Bi4 0.00801 -0.01934 0.00183

Cl5 moved by -0.01500 0.00000 -0.00001; energy -100600.672936
Al1 0.00052 0.00129 0.00081
Al2 0.00256 0.00228 0.00806
Al3 -0.00063 0.00081 -0.00298
Al4 -0.00115 0.00253 -0.00199
Al5 0.00190 0.00046 0.00295
Al6 0.00022 0.00063 -0.00099
Al7 -0.00005 -0.00048 0.00090
Al8 -0.00050 0.00045 0.00028
Al9 0.00245 0.00039 -0.00051
Al10 0.00017 -0.00069 0.00186
Cl1 -0.00017 0.00045 -0.00167
Cl2 -0.00094 0.00029 0.00048
Cl3 -0.00021 -0.00078 0.00035
Cl4 0.00052 -0.00049 -0.00018
Cl5 0.08565 -0.01082 -0.01050
Cl6 -0.02003 -0.00254 -0.01021
Cl7 -0.00039 -0.00011 -0.00032
Cl8 -0.00009 0.00037 -0.00029
Cl9 -0.00001 -0.00087 0.00091
Cl10 -0.00053 0.00005 0.00043
Cl11 -0.00007 -0.00017 -0.00025
Cl12 0.00061 -0.00064 0.00033
Cl13 0.00115 -0.00407 0.00207
Cl14 -0.00076 -0.00522 0.00473
Cl15 -0.00031 -0.00064 -0.00032
Cl16 -0.00016 -0.00045 -0.00029
Cl17 -0.00139 -0.00126 -0.00021
Cl18 -0.00036 -0.00009 0.00085
Cl19 0.00018 -0.00024 -0.00004
Cl20 -0.00019 0.00045 -0.00098
Cl21 -0.00008 0.00003 -0.00020
Cl22 0.00057 -0.00013 0.00103
Cl23 0.00003 -0.00054 0.00027
Cl24 -0.00076 -0.00056 -0.00075
Cl25 -0.00041 -0.00014 -0.00010
Cl26 -0.00020 0.00048 -0.00076
Cl27 0.00278 0.00675 -0.00081
Cl28 -0.00317 -0.00507 -0.00104
Cl29 -0.00032 -0.00025 0.00038
Cl30 0.00060 -0.00032 0.00019
Cl31 -0.00010 -0.00003 -0.00041
Cl32 0.00198 -0.00040 0.00606
Cl33 0.00015 0.00013 -0.00014
Cl34 -0.00041 0.00005 -0.00048
Cl35 -0.00088 0.00065 -0.00071
Cl36 -0.00111 -0.00067 -0.00139
Cl37 0.00036 -0.00192 0.00174
Cl38 -0.00003 -0.00024 0.00003
Cl39 -0.00579 0.00018 0.00035
Cl40 -0.00091 -0.00063 -0.00212
Cl41 -0.00011 0.00011 -0.00013
Cl42 -0.00016 0.00007 -0.00020
Bi1 0.00059 0.00083 0.00043
Bi2 -0.05273 0.00029 0.01070
Bi3 -0.00009 0.00028 0.00007
Bi4 -0.00780 0.02020 -0.00530

Cl5 moved by 0.00364 0.01455 0.00000; energy -100600.672959
Al1 -0.00016 -0.00136 0.00110
Al2 -0.00123 -0.00113 -0.00565
Al3 -0.00004 0.00107 0.00876
Al4 -0.00057 -0.00167 0.00398
Al5 -0.00416 -0.00007 -0.00151
Al6 -0.00217 -0.00175 -0.00060
Al7 -0.00029 0.00062 -0.00102
Al8 0.00052 0.00059 0.00192
Al9 0.00054 -0.00151 -0.00138
Al10 0.00001 0.00039 0.00066
Cl1 0.00049 -0.00052 -0.00027
Cl2 -0.00103 0.00155 0.00040
Cl3 0.00058 0.00084 -0.00039
Cl4 -0.00053 -0.00021 -0.00151
Cl5 -0.00928 -0.08304 0.00740
Cl6 0.01134 0.00187 0.00567
Cl7 0.00033 -0.00034 0.00096
Cl8 0.00001 0.00079 -0.00091
Cl9 0.00106 0.00130 -0.00215
Cl10 -0.00003 0.00050 0.00076
Cl11 -0.00017 -0.00042 -0.00024
Cl12 0.00001 -0.00017 -0.00105
Cl13 0.00452 0.00315 -0.00348
Cl14 0.00097 0.01707 -0.01543
Cl15 0.00116 0.00067 -0.00023
Cl16 0.00024 0.00016 0.00021
Cl17 0.00002 0.00092 0.00044
Cl18 0.00059 0.00237 0.00303
Cl19 0.00032 0.00037 -0.00089
Cl20 0.00052 -0.00001 -0.00011
Cl21 -0.00051 -0.00072 0.00020
Cl22 -0.00031 0.00004 -0.00069
Cl23 0.00023 0.00098 -0.00064
Cl24 -0.00057 -0.00017 -0.00057
Cl25 -0.00006 0.00075 0.00003
Cl26 0.00012 -0.00086 0.00175
Cl27 -0.00688 -0.00478 0.00124
Cl28 0.00580 0.00154 0.00165
Cl29 0.00142 0.00109 -0.00082
Cl30 -0.00168 -0.00056 -0.00181
Cl31 -0.00007 0.00034 -0.00105
Cl32 -0.00092 0.00023 -0.00341
Cl33 -0.00034 -0.00058 -0.00009
Cl34 0.00013 -0.00023 -0.00029
Cl35 0.00071 0.00058 -0.00014
Cl36 0.00233 0.00001 0.00638
Cl37 0.00032 0.00131 -0.00241
Cl38 0.00012 0.00014 -0.00015
Cl39 0.00047 0.00087 0.00096
Cl40 0.00191 0.00045 0.00111
Cl41 -0.00061 -0.00059 0.00021
Cl42 0.00034 -0.00017 0.00001
Bi1 -0.00130 -0.00097 0.00052
Bi2 -0.00682 0.00828 -0.00336
Bi3 0.00185 0.00122 0.00235
Bi4 0.00078 0.04979 0.00059

Cl5 moved by -0.00364 -0.01455 0.00000; energy -100600.672984
Al1 0.00065 0.00172 0.00094
Al2 0.00137 0.00107 0.00388
Al3 -0.00030 -0.00176 -0.00871
Al4 0.00020 0.00182 -0.00342
Al5 0.00298 -0.00072 0.00282
Al6 0.00179 0.00184 0.00044
Al7 -0.00021 -0.00103 0.00052
Al8 -0.00040 0.00018 -0.00067
Al9 0.00060 0.00200 0.00021
Al10 0.00024 -0.00123 0.00098
Cl1 -0.00037 0.00116 -0.00115
Cl2 0.00165 -0.00405 0.00124
Cl3 -0.00050 -0.00076 0.00051
Cl4 0.00014 -0.00022 0.00057
Cl5 0.01032 0.07852 -0.00706
Cl6 -0.01097 -0.00184 -0.00519
Cl7 -0.00014 0.00003 -0.00072
Cl8 -0.00009 0.00027 -0.00012
Cl9 -0.00099 -0.00184 0.00242
Cl10 -0.00017 -0.00020 0.00012
Cl11 0.00000 -0.00011 -0.00013
Cl12 0.00024 -0.00052 0.00052
Cl13 -0.00454 -0.00351 0.00342
Cl14 -0.00090 -0.01686 0.01570
Cl15 -0.00057 -0.00071 -0.00018
Cl16 0.00005 -0.00066 -0.00056
Cl17 -0.00054 -0.00140 0.00010
Cl18 -0.00025 -0.00260 -0.00217
Cl19 0.00003 -0.00056 0.00042
Cl20 -0.00036 0.00081 -0.00107
Cl21 0.00002 0.00013 -0.00015
Cl22 0.00061 -0.00002 0.00128
Cl23 -0.00029 -0.00096 0.00056
Cl24 -0.00052 -0.00065 -0.00077
Cl25 -0.00016 -0.00086 -0.00025
Cl26 -0.00014 0.00078 -0.00033
Cl27 0.00696 0.00508 -0.00104
Cl28 -0.00464 -0.00085 -0.00154
Cl29 -0.00127 -0.00095 0.00076
Cl30 0.00117 0.00007 0.00118
Cl31 -0.00013 -0.00020 -0.00008
Cl32 0.00095 0.00002 0.00390
Cl33 0.00010 0.00042 -0.00010
Cl34 -0.00026 0.00017 -0.00023
Cl35 -0.00078 0.00001 -0.00047
Cl36 -0.00268 0.00019 -0.00507
Cl37 0.00003 -0.00091 0.00343
Cl38 -0.00014 -0.00038 -0.00008
Cl39 -0.00074 -0.00059 -0.00079
Cl40 -0.00256 -0.00039 -0.00073
Cl41 -0.00001 0.00029 -0.00011
Cl42 -0.00010 0.00014 -0.00008
Bi1 -0.00006 0.00348 -0.00025
Bi2 0.00679 -0.00771 0.00246
Bi3 -0.00040 0.00001 -0.00096
Bi4 -0.00074 -0.04518 -0.00420

Cl5 moved by 0.00008 0.00065 0.01499; energy -100600.673467
Al1 0.00041 0.00048 0.00078
Al2 -0.00052 0.00056 0.00070
Al3 -0.00053 0.00141 -0.00042
Al4 -0.00013 0.00102 -0.00043
Al5 -0.00102 -0.00052 0.00083
Al6 -0.00009 0.00032 -0.00049
Al7 -0.00030 -0.00017 -0.00047
Al8 -0.00008 0.00040 -0.00010
Al9 0.00070 0.00035 -0.00025
Al10 0.00012 -0.00049 0.00032
Cl1 0.00020 0.00044 -0.00034
Cl2 0.00049 -0.00154 0.00066
Cl3 -0.00009 -0.00026 0.00015
Cl4 -0.00008 -0.00027 -0.00001
Cl5 0.01050 0.00111 -0.01470
Cl6 -0.00284 -0.00041 -0.00106
Cl7 0.00015 -0.00022 0.00042
Cl8 -0.00007 0.00042 -0.00029
Cl9 0.00000 -0.00044 0.00025
Cl10 -0.00021 0.00008 0.00043
Cl11 -0.00008 -0.00029 -0.00010
Cl12 0.00024 -0.00032 -0.00002
Cl13 -0.00115 -0.00130 0.00031
Cl14 0.00003 -0.00037 0.00065
Cl15 0.00040 -0.00001 -0.00028
Cl16 0.00007 -0.00034 -0.00022
Cl17 -0.00015 -0.00018 0.00011
Cl18 -0.00010 0.00126 0.00129
Cl19 0.00018 -0.00017 0.00004
Cl20 0.00002 0.00041 -0.00050
Cl21 -0.00015 -0.00023 0.00003
Cl22 0.00044 -0.00010 0.00098
Cl23 -0.00009 -0.00007 0.00004
Cl24 -0.00059 -0.00047 -0.00071
Cl25 -0.00014 -0.00002 -0.00031
Cl26 0.00004 -0.00005 0.00056
Cl27 0.00099 0.00038 -0.00060
Cl28 0.00048 0.00064 -0.00049
Cl29 -0.00019 -0.00031 0.00017
Cl30 0.00010 -0.00032 -0.00006
Cl31 -0.00011 0.00003 -0.00031
Cl32 -0.00258 -0.00057 0.00078
Cl33 -0.00008 -0.00006 -0.00006
Cl34 -0.00005 0.00002 -0.00002
Cl35 -0.00005 0.00038 -0.00039
Cl36 0.00011 0.00276 -0.00043
Cl37 0.00001 -0.00541 0.00151
Cl38 -0.00001 -0.00017 -0.00003
Cl39 -0.00249 0.00059 0.00121
Cl40 0.00240 -0.00038 -0.00167
Cl41 -0.00025 -0.00016 0.00008
Cl42 0.00011 0.00002 0.00011
Bi1 -0.00074 0.00128 0.00051
Bi2 -0.00388 0.00029 0.00712
Bi3 0.00029 0.00067 -0.00001
Bi4 0.00035 0.00030 0.00476

Cl5 moved by -0.00008 -0.00065 -0.01499; energy -100600.673467
Al1 0.00008 -0.00010 0.00127
Al2 0.00066 -0.00061 -0.00242
Al3 0.00019 -0.00221 0.00031
Al4 -0.00023 -0.00080 0.00100
Al5 -0.00013 -0.00029 0.00049
Al6 -0.00026 -0.00020 0.00030
Al7 -0.00021 -0.00025 -0.00002
Al8 0.00020 0.00038 0.00133
Al9 0.00045 0.00018 -0.00089
Al10 0.00014 -0.00035 0.00131
Cl1 -0.00008 0.00022 -0.00106
Cl2 0.00009 -0.00095 0.00097
Cl3 0.00017 0.00033 -0.00004
Cl4 -0.00031 -0.00017 -0.00090
Cl5 -0.00994 -0.00131 0.01481
Cl6 0.00313 0.00044 0.00151
Cl7 0.00005 -0.00010 -0.00019
Cl8 -0.00002 0.00065 -0.00074
Cl9 0.00005 -0.00012 0.00007
Cl10 -0.00001 0.00021 0.00044
Cl11 -0.00009 -0.00025 -0.00027
Cl12 0.00002 -0.00037 -0.00049
Cl13 0.00132 0.00104 -0.00050
Cl14 0.00000 0.00015 0.00001
Cl15 0.00019 -0.00002 -0.00013
Cl16 0.00023 -0.00016 -0.00014
Cl17 -0.00036 -0.00031 0.00044
Cl18 0.00042 -0.00145 -0.00038
Cl19 0.00017 -0.00002 -0.00050
Cl20 0.00013 0.00039 -0.00068
Cl21 -0.00033 -0.00036 0.00002
Cl22 -0.00014 0.00012 -0.00038
Cl23 0.00002 0.00008 -0.00012
Cl24 -0.00051 -0.00036 -0.00063
Cl25 -0.00009 -0.00011 0.00008
Cl26 -0.00006 -0.00002 0.00085
Cl27 -0.00085 -0.00005 0.00081
Cl28 0.00053 -0.00001 0.00057
Cl29 0.00032 0.00045 -0.00021
Cl30 -0.00059 -0.00017 -0.00054
Cl31 -0.00009 0.00011 -0.00082
Cl32 0.00251 0.00079 -0.00020
Cl33 -0.00015 -0.00010 -0.00013
Cl34 -0.00007 -0.00007 -0.00050
Cl35 -0.00002 0.00022 -0.00023
Cl36 -0.00048 -0.00249 0.00167
Cl37 0.00035 0.00596 -0.00051
Cl38 -0.00002 -0.00007 -0.00020
Cl39 0.00231 -0.00037 -0.00110
Cl40 -0.00307 0.00041 0.00201
Cl41 -0.00037 -0.00013 0.00002
Cl42 0.00012 -0.00004 -0.00019
Bi1 -0.00062 0.00126 -0.00025
Bi2 0.00442 0.00032 -0.00811
Bi3 0.00114 0.00055 0.00137
Bi4 -0.00032 0.00016 -0.00818

Cl6 moved by 0.01500 0.00000 0.00001; energy -100600.672747
Al1 0.00097 0.00002 0.00093
Al2 0.01396 -0.00512 -0.02155
Al3 -0.00014 -0.00056 0.00088
Al4 0.00066 0.00145 -0.00243
Al5 -0.00172 -0.00013 0.00108
Al6 -0.00140 -0.00014 -0.00035
Al7 0.00022 -0.00057 -0.00252
Al8 -0.00048 0.00029 -0.00036
Al9 -0.00184 -0.00445 -0.00030
Al10 -0.00011 -0.00050 0.00057
Cl1 0.00029 0.00017 -0.00112
Cl2 0.00272 0.00293 -0.00030
Cl3 -0.00080 -0.00005 0.00036
Cl4 0.00023 -0.00020 0.00023
Cl5 0.02060 0.00627 -0.00343
Cl6 -0.11149 0.00063 0.00929
Cl7 -0.00058 -0.00004 0.00054
Cl8 -0.00016 0.00059 -0.00041
Cl9 0.00025 -0.00037 0.00002
Cl10 0.00056 0.00075 0.00090
Cl11 0.00016 -0.00020 -0.00011
Cl12 0.00032 -0.00054 0.00037
Cl13 -0.00037 -0.00414 0.00288
Cl14 0.00014 0.00146 -0.00113
Cl15 0.00045 -0.00001 -0.00040
Cl16 -0.00039 -0.00020 -0.00023
Cl17 -0.00164 0.00316 0.00188
Cl18 0.00142 0.00045 0.00043
Cl19 0.00033 -0.00018 0.00008
Cl20 0.00021 0.00028 -0.00044
Cl21 -0.00062 -0.00069 0.00052
Cl22 -0.00006 0.00002 0.00012
Cl23 -0.00049 -0.00025 0.00039
Cl24 -0.00078 -0.00045 -0.00086
Cl25 -0.00006 0.00054 -0.00032
Cl26 -0.00142 -0.00083 0.00404
Cl27 0.00010 0.00514 -0.00067
Cl28 0.00755 -0.00466 -0.00008
Cl29 0.00047 0.00019 -0.00013
Cl30 -0.00057 -0.00012 -0.00031
Cl31 -0.00020 0.00013 -0.00044
Cl32 -0.00178 -0.00044 0.00554
Cl33 0.00024 -0.00001 -0.00005
Cl34 -0.00015 0.00000 -0.00002
Cl35 0.00024 0.00041 -0.00030
Cl36 0.00076 0.00022 0.00098
Cl37 0.00018 0.00074 -0.00007
Cl38 0.00015 -0.00012 0.00018
Cl39 0.01442 0.00676 0.01325
Cl40 0.00706 -0.00277 -0.00987
Cl41 -0.00093 -0.00009 0.00030
Cl42 0.00029 0.00011 0.00047
Bi1 0.00037 -0.00068 0.00117
Bi2 0.05611 0.00346 0.00108
Bi3 0.00144 0.00063 0.00035
Bi4 -0.00473 -0.00825 -0.00062

Cl6 moved by -0.01500 0.00000 -0.00001; energy -100600.672762
Al1 -0.00047 0.00036 0.00110
Al2 -0.01406 0.00503 0.01971
Al3 -0.00020 -0.00020 -0.00092
Al4 -0.00101 -0.00122 0.00298
Al5 0.00056 -0.00068 0.00021
Al6 0.00103 0.00026 0.00016
Al7 -0.00072 0.00015 0.00194
Al8 0.00059 0.00049 0.00158
Al9 0.00290 0.00499 -0.00084
Al10 0.00035 -0.00034 0.00103
Cl1 -0.00018 0.00049 -0.00027
Cl2 -0.00220 -0.00553 0.00195
Cl3 0.00087 0.00011 -0.00025
Cl4 -0.00062 -0.00023 -0.00115
Cl5 -0.01923 -0.00677 0.00332
Cl6 0.10801 -0.00088 -0.00913
Cl7 0.00078 -0.00027 -0.00028
Cl8 0.00007 0.00047 -0.00061
Cl9 -0.00020 -0.00019 0.00028
Cl10 -0.00076 -0.00046 -0.00003
Cl11 -0.00033 -0.00033 -0.00026
Cl12 -0.00006 -0.00015 -0.00088
Cl13 0.00055 0.00382 -0.00303
Cl14 -0.00011 -0.00157 0.00168
Cl15 0.00014 -0.00003 -0.00001
Cl16 0.00068 -0.00031 -0.00013
Cl17 0.00120 -0.00349 -0.00124
Cl18 -0.00109 -0.00060 0.00049
Cl19 0.00002 -0.00002 -0.00054
Cl20 -0.00006 0.00053 -0.00073
Cl21 0.00013 0.00009 -0.00045
Cl22 0.00036 0.00000 0.00049
Cl23 0.00042 0.00026 -0.00047
Cl24 -0.00031 -0.00037 -0.00049
Cl25 -0.00016 -0.00065 0.00008
Cl26 0.00141 0.00070 -0.00244
Cl27 0.00000 -0.00475 0.00085
Cl28 -0.00659 0.00545 0.00019
Cl29 -0.00033 -0.00005 0.00008
Cl30 0.00008 -0.00036 -0.00030
Cl31 -0.00001 0.00001 -0.00068
Cl32 0.00177 0.00067 -0.00492
Cl33 -0.00047 -0.00014 -0.00013
Cl34 0.00003 -0.00006 -0.00048
Cl35 -0.00031 0.00019 -0.00031
Cl36 -0.00114 -0.00003 0.00025
Cl37 0.00016 -0.00034 0.00115
Cl38 -0.00017 -0.00013 -0.00041
Cl39 -0.01487 -0.00662 -0.01344
Cl40 -0.00754 0.00275 0.00996
Cl41 0.00030 -0.00020 -0.00019
Cl42 -0.00004 -0.00013 -0.00053
Bi1 -0.00175 0.00320 -0.00089
Bi2 -0.05219 -0.00249 -0.00127
Bi3 0.00001 0.00060 0.00099
Bi4 0.00475 0.00899 -0.00276

Cl6 moved by 0.00364 0.01455 0.00000; energy -100600.673286
Al1 0.00059 0.00029 0.00104
Al2 0.00274 0.00997 0.00269
Al3 0.00011 -0.00082 0.00033
Al4 -0.00004 0.00051 -0.00087
Al5 -0.00090 -0.00047 0.00036
Al6 -0.00090 -0.00025 -0.00036
Al7 -0.00041 0.00112 0.00083
Al8 -0.00009 0.00052 -0.00008
Al9 -0.00369 -0.00138 0.00016
Al10 0.00005 -0.00024 0.00056
Cl1 0.00006 0.00033 -0.00053
Cl2 0.00335 0.00227 -0.00047
Cl3 -0.00026 0.00000 -0.00009
Cl4 -0.00005 -0.00025 -0.00023
Cl5 0.00773 0.00252 -0.00131
Cl6 -0.02557 -0.03353 -0.01654
Cl7 -0.00013 -0.00104 0.00069
Cl8 -0.00010 0.00057 -0.00038
Cl9 0.00002 -0.00019 0.00004
Cl10 0.00072 0.00042 0.00083
Cl11 -0.00006 -0.00038 -0.00010
Cl12 0.00023 -0.00038 0.00002
Cl13 -0.00039 -0.00344 0.00169
Cl14 0.00002 0.00078 -0.00043
Cl15 0.00051 0.00025 -0.00032
Cl16 0.00001 -0.00036 -0.00028
Cl17 0.00256 0.01382 0.01005
Cl18 0.00064 0.00013 0.00042
Cl19 0.00027 -0.00010 0.00008
Cl20 0.00010 0.00039 -0.00045
Cl21 -0.00005 0.00012 -0.00035
Cl22 0.00013 0.00011 0.00036
Cl23 -0.00021 -0.00016 0.00023
Cl24 -0.00062 -0.00046 -0.00083
Cl25 0.00027 0.00067 -0.00073
Cl26 -0.00022 0.00098 -0.00719
Cl27 0.00156 0.00037 0.00039
Cl28 -0.00278 0.00431 0.00052
Cl29 0.00026 0.00029 -0.00008
Cl30 -0.00047 0.00008 0.00008
Cl31 -0.00015 0.00013 -0.00040
Cl32 -0.00059 0.00013 0.00146
Cl33 -0.00010 -0.00018 -0.00003
Cl34 -0.00003 -0.00009 -0.00008
Cl35 -0.00002 0.00149 0.00018
Cl36 0.00000 0.00016 0.00084
Cl37 0.00015 0.00048 0.00003
Cl38 0.00007 -0.00017 0.00024
Cl39 0.00720 0.00094 0.00618
Cl40 -0.00350 -0.00258 -0.00011
Cl41 -0.00016 -0.00020 0.00000
Cl42 -0.00004 -0.00009 -0.00015
Bi1 -0.00060 -0.00054 0.00150
Bi2 0.01334 0.00544 0.00107
Bi3 0.00047 0.00033 0.00008
Bi4 -0.00100 -0.00261 -0.00060

Cl6 moved by -0.00364 -0.01455 0.00000; energy -100600.673283
Al1 -0.00010 0.00009 0.00100
Al2 -0.00264 -0.00992 -0.00439
Al3 -0.00046 0.00008 -0.00040
Al4 -0.00032 -0.00030 0.00142
Al5 -0.00024 -0.00035 0.00097
Al6 0.00055 0.00037 0.00016
Al7 -0.00010 -0.00154 -0.00134
Al8 0.00021 0.00026 0.00131
Al9 0.00486 0.00189 -0.00132
Al10 0.00020 -0.00060 0.00105
Cl1 0.00005 0.00034 -0.00088
Cl2 -0.00290 -0.00487 0.00213
Cl3 0.00035 0.00006 0.00021
Cl4 -0.00034 -0.00018 -0.00071
Cl5 -0.00683 -0.00313 0.00129
Cl6 0.02618 0.03394 0.01715
Cl7 0.00032 0.00073 -0.00045
Cl8 0.00001 0.00049 -0.00065
Cl9 0.00004 -0.00037 0.00027
Cl10 -0.00094 -0.00012 0.00004
Cl11 -0.00011 -0.00016 -0.00027
Cl12 0.00002 -0.00031 -0.00054
Cl13 0.00060 0.00316 -0.00186
Cl14 0.00002 -0.00093 0.00101
Cl15 0.00008 -0.00029 -0.00010
Cl16 0.00029 -0.00014 -0.00008
Cl17 -0.00310 -0.01468 -0.00980
Cl18 -0.00031 -0.00028 0.00051
Cl19 0.00008 -0.00009 -0.00055
Cl20 0.00006 0.00042 -0.00073
Cl21 -0.00043 -0.00071 0.00040
Cl22 0.00018 -0.00009 0.00025
Cl23 0.00015 0.00017 -0.00031
Cl24 -0.00048 -0.00036 -0.00051
Cl25 -0.00049 -0.00079 0.00050
Cl26 0.00019 -0.00106 0.00856
Cl27 -0.00133 -0.00004 -0.00019
Cl28 0.00371 -0.00362 -0.00043
Cl29 -0.00012 -0.00016 0.00003
Cl30 -0.00002 -0.00057 -0.00070
Cl31 -0.00005 0.00000 -0.00073
Cl32 0.00062 0.00011 -0.00095
Cl33 -0.00014 0.00002 -0.00016
Cl34 -0.00009 0.00003 -0.00043
Cl35 -0.00006 -0.00086 -0.00077
Cl36 -0.00038 0.00003 0.00037
Cl37 0.00020 -0.00010 0.00107
Cl38 -0.00010 -0.00007 -0.00047
Cl39 -0.00748 -0.00065 -0.00607
Cl40 0.00278 0.00264 0.00051
Cl41 -0.00045 -0.00009 0.00011
Cl42 0.00028 0.00007 0.00008
Bi1 -0.00076 0.00305 -0.00123
Bi2 -0.01322 -0.00493 -0.00184
Bi3 0.00097 0.00090 0.00128
Bi4 0.00099 0.00351 -0.00282

Cl6 moved by 0.00008 0.00065 0.01499; energy -100600.672901
Al1 0.00071 0.00177 -0.00027
Al2 -0.00384 0.00770 0.04375
Al3 -0.00013 -0.00102 0.00103
Al4 -0.00132 0.00053 -0.00207
Al5 0.00031 -0.00122 -0.00033
Al6 -0.00073 -0.00039 -0.00065
Al7 0.00000 -0.00130 -0.00624
Al8 -0.00022 0.00046 -0.00129
Al9 -0.00279 -0.00321 0.00231
Al10 -0.00018 -0.00046 -0.00206
Cl1 -0.00026 0.00070 0.00106
Cl2 -0.00011 -0.00135 -0.00110
Cl3 0.00033 -0.00138 0.00143
Cl4 0.00010 -0.00018 0.00030
Cl5 0.01091 0.00278 -0.00150
Cl6 0.00885 -0.02045 -0.08867
Cl7 -0.00026 0.00008 0.00174
Cl8 -0.00020 -0.00008 0.00049
Cl9 0.00004 0.00000 -0.00007
Cl10 0.00056 0.00063 0.00080
Cl11 -0.00005 -0.00034 0.00020
Cl12 0.00046 -0.00023 0.00051
Cl13 0.00044 -0.00131 0.00121
Cl14 0.00007 0.00111 -0.00112
Cl15 0.00027 0.00024 -0.00022
Cl16 -0.00005 -0.00040 -0.00008
Cl17 0.00217 0.01148 0.00517
Cl18 0.00066 0.00043 0.00009
Cl19 0.00025 -0.00013 0.00042
Cl20 0.00001 0.00046 0.00027
Cl21 -0.00094 -0.00141 0.00144
Cl22 -0.00013 0.00015 0.00033
Cl23 0.00003 -0.00044 0.00035
Cl24 -0.00064 -0.00052 -0.00070
Cl25 0.00026 0.00081 -0.00144
Cl26 -0.00023 -0.00621 0.01697
Cl27 -0.00027 0.00253 -0.00022
Cl28 0.00000 0.00119 -0.00063
Cl29 0.00032 0.00027 -0.00010
Cl30 -0.00057 0.00003 0.00001
Cl31 -0.00017 -0.00009 0.00027
Cl32 -0.00039 -0.00036 -0.00077
Cl33 -0.00012 -0.00013 0.00038
Cl34 0.00017 0.00008 0.00077
Cl35 -0.00035 0.00250 0.00030
Cl36 -0.00011 0.00018 0.00063
Cl37 0.00021 0.00046 -0.00050
Cl38 0.00007 0.00002 0.00068
Cl39 0.01379 0.00544 0.00912
Cl40 -0.01816 0.00178 0.00411
Cl41 -0.00118 -0.00068 0.00072
Cl42 0.00072 0.00021 0.00130
Bi1 -0.00061 -0.00060 0.00208
Bi2 -0.00925 0.00188 0.01013
Bi3 0.00202 0.00190 -0.00113
Bi4 -0.00049 -0.00391 0.00077

Cl6 moved by -0.00008 -0.00065 -0.01499; energy -100600.672865
Al1 -0.00022 -0.00138 0.00232
Al2 0.00421 -0.00918 -0.05088
Al3 -0.00022 0.00028 -0.00111
Al4 0.00094 -0.00032 0.00265
Al5 -0.00144 0.00040 0.00167
Al6 0.00037 0.00051 0.00045
Al7 -0.00051 0.00091 0.00579
Al8 0.00034 0.00032 0.00253
Al9 0.00395 0.00375 -0.00347
Al10 0.00043 -0.00038 0.00368
Cl1 0.00035 -0.00003 -0.00243
Cl2 0.00071 -0.00111 0.00273
Cl3 -0.00023 0.00141 -0.00128
Cl4 -0.00048 -0.00025 -0.00123
Cl5 -0.01010 -0.00343 0.00151
Cl6 -0.00860 0.02197 0.09501
Cl7 0.00045 -0.00040 -0.00150
Cl8 0.00011 0.00114 -0.00152
Cl9 0.00001 -0.00056 0.00038
Cl10 -0.00078 -0.00033 0.00008
Cl11 -0.00013 -0.00020 -0.00057
Cl12 -0.00020 -0.00046 -0.00103
Cl13 -0.00024 0.00110 -0.00142
Cl14 -0.00003 -0.00126 0.00171
Cl15 0.00031 -0.00027 -0.00020
Cl16 0.00034 -0.00011 -0.00029
Cl17 -0.00270 -0.01213 -0.00465
Cl18 -0.00034 -0.00059 0.00084
Cl19 0.00010 -0.00006 -0.00089
Cl20 0.00014 0.00036 -0.00145
Cl21 0.00046 0.00084 -0.00141
Cl22 0.00044 -0.00013 0.00029
Cl23 -0.00008 0.00045 -0.00044
Cl24 -0.00046 -0.00031 -0.00065
Cl25 -0.00049 -0.00093 0.00122
Cl26 0.00022 0.00637 -0.01593
Cl27 0.00040 -0.00223 0.00043
Cl28 0.00106 -0.00062 0.00070
Cl29 -0.00019 -0.00013 0.00005
Cl30 0.00008 -0.00052 -0.00062
Cl31 -0.00003 0.00022 -0.00140
Cl32 0.00046 0.00059 0.00124
Cl33 -0.00012 -0.00003 -0.00057
Cl34 -0.00029 -0.00014 -0.00129
Cl35 0.00027 -0.00185 -0.00090
Cl36 -0.00028 0.00001 0.00058
Cl37 0.00013 -0.00007 0.00160
Cl38 -0.00010 -0.00027 -0.00091
Cl39 -0.01434 -0.00527 -0.00913
Cl40 0.01780 -0.00181 -0.00388
Cl41 0.00058 0.00039 -0.00061
Cl42 -0.00049 -0.00023 -0.00139
Bi1 -0.00075 0.00310 -0.00180
Bi2 0.00922 -0.00127 -0.01088
Bi3 -0.00060 -0.00069 0.00249
Bi4 0.00051 0.00484 -0.00421

Cl7 moved by 0.01500 0.00000 0.00001; energy -100600.673224
Al1 0.00032 0.00019 0.00176
Al2 0.00797 -0.00068 -0.00195
Al3 -0.00063 -0.00025 -0.00016
Al4 -0.00033 0.00050 0.00001
Al5 -0.00062 -0.00047 0.00039
Al6 -0.00052 0.00004 -0.00042
Al7 0.00737 -0.00029 -0.00078
Al8 -0.00027 0.00021 0.00041
Al9 0.00058 -0.00260 -0.00034
Al10 0.00029 -0.00154 -0.00177
Cl1 0.00005 0.00039 -0.00068
Cl2 0.00020 -0.00078 0.00039
Cl3 0.00003 0.00005 -0.00004
Cl4 0.00003 -0.00020 -0.00035
Cl5 0.00096 -0.00018 0.00003
Cl6 -0.00059 -0.00005 -0.00017
Cl7 -0.04724 -0.00140 0.00218
Cl8 0.00001 0.00194 -0.00145
Cl9 0.00079 -0.00087 0.00033
Cl10 0.00164 0.00190 0.00035
Cl11 0.00088 0.00020 0.00083
Cl12 0.00052 -0.00042 -0.00032
Cl13 0.00015 -0.00019 -0.00001
Cl14 0.00010 -0.00003 0.00027
Cl15 0.00025 -0.00007 -0.00016
Cl16 0.00002 -0.00026 -0.00033
Cl17 -0.00158 0.00078 -0.00063
Cl18 0.00051 0.00020 0.00065
Cl19 0.00018 -0.00009 -0.00015
Cl20 0.00003 0.00034 -0.00006
Cl21 -0.00097 -0.00055 0.00017
Cl22 0.00060 -0.00001 0.00041
Cl23 0.00006 0.00001 -0.00007
Cl24 -0.00073 -0.00045 -0.00088
Cl25 -0.00014 0.00001 -0.00020
Cl26 -0.00381 -0.00184 -0.00033
Cl27 0.00025 0.00058 -0.00006
Cl28 0.00063 0.00030 0.00001
Cl29 0.00030 0.00008 0.00005
Cl30 0.00007 -0.00017 0.00011
Cl31 -0.00008 0.00006 -0.00079
Cl32 0.00029 -0.00002 0.00168
Cl33 0.00030 0.00019 0.00009
Cl34 -0.00156 0.00003 0.00031
Cl35 -0.00010 0.00042 -0.00032
Cl36 -0.00007 0.00010 0.00062
Cl37 0.00022 0.00010 0.00050
Cl38 -0.00018 -0.00008 -0.00002
Cl39 0.00885 0.00036 -0.01016
Cl40 0.00760 0.00256 0.01312
Cl41 0.00925 0.01330 -0.00401
Cl42 0.00815 -0.00865 0.00506
Bi1 -0.00041 0.00084 0.00060
Bi2 0.00016 -0.00091 -0.00364
Bi3 0.00068 -0.00304 0.00146
Bi4 -0.00047 0.00040 -0.00153

Cl7 moved by -0.01500 0.00000 -0.00001; energy -100600.673221
Al1 0.00017 0.00018 0.00031
Al2 -0.00779 0.00046 -0.00002
Al3 0.00028 -0.00049 0.00009
Al4 -0.00003 -0.00028 0.00056
Al5 -0.00053 -0.00034 0.00094
Al6 0.00016 0.00007 0.00023
Al7 -0.00786 -0.00049 0.00028
Al8 0.00038 0.00057 0.00081
Al9 0.00057 0.00313 -0.00081
Al10 -0.00005 0.00070 0.00339
Cl1 0.00007 0.00026 -0.00073
Cl2 0.00038 -0.00170 0.00124
Cl3 0.00006 0.00002 0.00015
Cl4 -0.00041 -0.00023 -0.00058
Cl5 -0.00001 -0.00042 -0.00005
Cl6 0.00078 0.00007 0.00053
Cl7 0.04743 0.00133 -0.00183
Cl8 -0.00009 -0.00087 0.00041
Cl9 -0.00071 0.00028 -0.00002
Cl10 -0.00191 -0.00167 0.00054
Cl11 -0.00108 -0.00075 -0.00123
Cl12 -0.00024 -0.00028 -0.00021
Cl13 0.00004 -0.00006 -0.00018
Cl14 -0.00006 -0.00010 0.00030
Cl15 0.00033 0.00003 -0.00025
Cl16 0.00027 -0.00024 -0.00004
Cl17 0.00107 -0.00123 0.00114
Cl18 -0.00019 -0.00035 0.00028
Cl19 0.00017 -0.00010 -0.00031
Cl20 0.00013 0.00047 -0.00112
Cl21 0.00048 -0.00005 -0.00011
Cl22 -0.00030 0.00003 0.00020
Cl23 -0.00012 0.00000 -0.00002
Cl24 -0.00037 -0.00038 -0.00047
Cl25 -0.00009 -0.00013 -0.00003
Cl26 0.00382 0.00157 0.00161
Cl27 -0.00012 -0.00025 0.00025
Cl28 0.00040 0.00031 0.00007
Cl29 -0.00016 0.00005 -0.00010
Cl30 -0.00056 -0.00032 -0.00071
Cl31 -0.00012 0.00007 -0.00034
Cl32 -0.00026 0.00026 -0.00113
Cl33 -0.00053 -0.00035 -0.00027
Cl34 0.00144 -0.00009 -0.00077
Cl35 0.00002 0.00018 -0.00029
Cl36 -0.00031 0.00009 0.00060
Cl37 0.00013 0.00029 0.00059
Cl38 0.00016 -0.00016 -0.00021
Cl39 -0.00930 -0.00008 0.01055
Cl40 -0.00809 -0.00246 -0.01252
Cl41 -0.00971 -0.01332 0.00404
Cl42 -0.00807 0.00884 -0.00522
Bi1 -0.00095 0.00168 -0.00032
Bi2 0.00004 0.00153 0.00277
Bi3 0.00077 0.00426 -0.00011
Bi4 0.00047 0.00047 -0.00188

Cl7 moved by 0.00364 0.01455 0.00000; energy -100600.672634
Al1 0.00029 -0.00005 0.00147
Al2 0.00099 0.02164 0.02128
Al3 -0.00056 -0.00213 -0.00053
Al4 -0.00041 0.00004 0.00012
Al5 -0.00067 -0.00070 0.00108
Al6 -0.00104 -0.00001 -0.00066
Al7 0.00036 0.05722 -0.00753
Al8 0.00013 0.00126 0.00035
Al9 -0.00365 -0.00103 0.00077
Al10 0.00100 0.00125 0.00286
Cl1 -0.00009 0.00021 -0.00102
Cl2 0.00069 -0.00078 -0.00001
Cl3 0.00012 0.00003 -0.00008
Cl4 -0.00023 -0.00027 -0.00035
Cl5 0.00054 -0.00045 -0.00005
Cl6 0.00005 -0.00092 0.00037
Cl7 -0.01256 -0.12728 -0.00881
Cl8 -0.00002 0.00341 -0.00061
Cl9 -0.00088 0.00074 -0.00008
Cl10 0.00360 0.00196 0.00012
Cl11 0.00048 -0.00106 0.00020
Cl12 0.00008 -0.00033 -0.00020
Cl13 0.00015 -0.00023 -0.00018
Cl14 0.00007 0.00038 0.00026
Cl15 0.00047 0.00029 -0.00038
Cl16 0.00018 -0.00021 -0.00059
Cl17 0.00297 0.00744 -0.01245
Cl18 0.00039 -0.00009 0.00030
Cl19 0.00018 -0.00006 0.00015
Cl20 0.00007 0.00057 -0.00118
Cl21 0.00013 0.00108 -0.00063
Cl22 0.00058 0.00047 0.00085
Cl23 0.00002 0.00013 -0.00010
Cl24 -0.00060 -0.00042 -0.00090
Cl25 0.00034 0.00109 -0.00060
Cl26 -0.00247 0.02311 0.01999
Cl27 0.00021 -0.00002 0.00021
Cl28 0.00044 0.00037 0.00014
Cl29 0.00018 0.00112 -0.00015
Cl30 0.00018 0.00000 0.00045
Cl31 -0.00007 0.00057 -0.00089
Cl32 0.00001 -0.00005 0.00003
Cl33 -0.00039 -0.00083 -0.00029
Cl34 -0.00109 0.00112 -0.00648
Cl35 0.00016 0.00073 -0.00057
Cl36 -0.00031 0.00014 0.00055
Cl37 0.00019 0.00040 0.00077
Cl38 -0.00002 -0.00051 0.00027
Cl39 0.00253 -0.00226 -0.00236
Cl40 0.00176 -0.00162 0.00288
Cl41 0.01411 0.01476 -0.00537
Cl42 -0.00695 0.00418 -0.00404
Bi1 -0.00108 -0.00007 0.00130
Bi2 -0.00003 0.00099 0.00004
Bi3 -0.00073 -0.00557 0.00200
Bi4 0.00018 0.00025 -0.00173

Cl7 moved by -0.00364 -0.01455 0.00000; energy -100600.672663
Al1 0.00020 0.00042 0.00061
Al2 -0.00096 -0.02186 -0.02275
Al3 0.00021 0.00140 0.00045
Al4 0.00004 0.00016 0.00047
Al5 -0.00048 -0.00011 0.00023
Al6 0.00070 0.00011 0.00047
Al7 -0.00112 -0.05280 0.00548
Al8 -0.00001 -0.00049 0.00088
Al9 0.00480 0.00150 -0.00194
Al10 -0.00077 -0.00211 -0.00123
Cl1 0.00021 0.00045 -0.00040
Cl2 -0.00011 -0.00170 0.00164
Cl3 -0.00003 0.00003 0.00018
Cl4 -0.00016 -0.00017 -0.00059
Cl5 0.00040 -0.00016 0.00003
Cl6 0.00015 0.00093 0.00000
Cl7 0.01298 0.12175 0.01002
Cl8 -0.00006 -0.00238 -0.00046
Cl9 0.00096 -0.00131 0.00039
Cl10 -0.00395 -0.00173 0.00079
Cl11 -0.00066 0.00054 -0.00058
Cl12 0.00018 -0.00037 -0.00032
Cl13 0.00005 -0.00002 -0.00001
Cl14 -0.00003 -0.00053 0.00032
Cl15 0.00011 -0.00032 -0.00004
Cl16 0.00011 -0.00030 0.00023
Cl17 -0.00349 -0.00797 0.01319
Cl18 -0.00007 -0.00005 0.00064
Cl19 0.00017 -0.00013 -0.00061
Cl20 0.00008 0.00024 0.00000
Cl21 -0.00062 -0.00169 0.00068
Cl22 -0.00028 -0.00045 -0.00024
Cl23 -0.00008 -0.00011 0.00001
Cl24 -0.00050 -0.00041 -0.00045
Cl25 -0.00057 -0.00120 0.00038
Cl26 0.00235 -0.02265 -0.01807
Cl27 -0.00008 0.00034 -0.00001
Cl28 0.00060 0.00024 -0.00006
Cl29 -0.00005 -0.00099 0.00011
Cl30 -0.00067 -0.00048 -0.00106
Cl31 -0.00013 -0.00044 -0.00024
Cl32 0.00001 0.00029 0.00048
Cl33 0.00015 0.00068 0.00010
Cl34 0.00098 -0.00119 0.00597
Cl35 -0.00023 -0.00014 -0.00005
Cl36 -0.00007 0.00005 0.00067
Cl37 0.00016 -0.00002 0.00034
Cl38 -0.00001 0.00027 -0.00050
Cl39 -0.00268 0.00254 0.00240
Cl40 -0.00247 0.00161 -0.00266
Cl41 -0.01436 -0.01477 0.00535
Cl42 0.00713 -0.00420 0.00395
Bi1 -0.00027 0.00259 -0.00103
Bi2 0.00023 -0.00033 -0.00083
Bi3 0.00218 0.00680 -0.00064
Bi4 -0.00017 0.00064 -0.00170

Cl7 moved by 0.00008 0.00065 0.01499; energy -100600.672682
Al1 0.00012 0.00009 -0.00088
Al2 -0.00248 0.01289 0.05122
Al3 0.00013 -0.00033 0.00166
Al4 -0.00022 0.00049 -0.00213
Al5 -0.00082 0.00034 -0.00181
Al6 0.00032 -0.00013 0.00191
Al7 -0.00018 0.00740 0.01371
Al8 -0.00092 -0.00029 0.00119
Al9 0.00372 0.00367 -0.00008
Al10 -0.00511 0.00004 -0.00175
Cl1 0.00056 0.00001 0.00079
Cl2 0.00014 -0.00208 0.00209
Cl3 -0.00017 0.00003 0.00033
Cl4 0.00011 0.00005 0.00042
Cl5 0.00090 0.00045 0.00025
Cl6 0.00051 0.00045 0.00179
Cl7 0.00201 -0.01680 -0.11980
Cl8 -0.00007 0.00059 0.00086
Cl9 0.00002 -0.00031 -0.00012
Cl10 -0.00074 -0.00058 -0.00086
Cl11 0.00248 0.00031 0.00080
Cl12 -0.00039 -0.00034 0.00056
Cl13 0.00022 -0.00045 0.00101
Cl14 -0.00003 -0.00006 -0.00022
Cl15 0.00013 -0.00025 0.00019
Cl16 0.00017 -0.00010 0.00060
Cl17 -0.00306 -0.00992 0.01124
Cl18 -0.00034 -0.00063 -0.00036
Cl19 0.00019 0.00022 -0.00080
Cl20 0.00056 -0.00037 0.00049
Cl21 -0.00024 -0.00111 -0.00081
Cl22 -0.00009 -0.00028 -0.00039
Cl23 -0.00013 0.00000 0.00033
Cl24 -0.00028 -0.00019 0.00019
Cl25 -0.00057 -0.00056 0.00056
Cl26 -0.00093 0.02065 0.00513
Cl27 0.00042 0.00071 0.00009
Cl28 0.00068 0.00035 0.00077
Cl29 -0.00009 0.00005 -0.00033
Cl30 -0.00048 -0.00048 -0.00130
Cl31 -0.00011 0.00001 -0.00016
Cl32 0.00037 -0.00016 0.00296
Cl33 0.00030 -0.00004 0.00001
Cl34 0.00367 -0.00935 0.01669
Cl35 -0.00036 -0.00053 0.00049
Cl36 0.00009 0.00006 0.00130
Cl37 0.00013 0.00042 0.00013
Cl38 0.00003 0.00021 -0.00098
Cl39 -0.01120 -0.00034 0.00886
Cl40 0.01236 0.00301 0.01495
Cl41 -0.00569 -0.00679 -0.00015
Cl42 0.00531 -0.00460 0.00017
Bi1 -0.00048 0.00270 -0.00280
Bi2 -0.00128 -0.00106 -0.00706
Bi3 0.00131 0.00359 0.00105
Bi4 -0.00051 -0.00066 -0.00199

Cl7 moved by -0.00008 -0.00065 -0.01499; energy -100600.672707
Al1 0.00038 0.00029 0.00291
Al2 0.00233 -0.01175 -0.04742
Al3 -0.00048 -0.00040 -0.00171
Al4 -0.00014 -0.00027 0.00270
Al5 -0.00032 -0.00116 0.00313
Al6 -0.00067 0.00025 -0.00209
Al7 -0.00032 -0.00761 -0.01424
Al8 0.00104 0.00107 0.00003
Al9 -0.00256 -0.00313 -0.00107
Al10 0.00540 -0.00090 0.00333
Cl1 -0.00045 0.00065 -0.00221
Cl2 0.00044 -0.00040 -0.00046
Cl3 0.00025 0.00003 -0.00021
Cl4 -0.00050 -0.00048 -0.00136
Cl5 0.00005 -0.00105 -0.00027
Cl6 -0.00032 -0.00044 -0.00142
Cl7 -0.00149 0.01488 0.11447
Cl8 -0.00002 0.00043 -0.00189
Cl9 0.00003 -0.00025 0.00042
Cl10 0.00053 0.00089 0.00172
Cl11 -0.00272 -0.00085 -0.00121
Cl12 0.00068 -0.00035 -0.00109
Cl13 -0.00003 0.00020 -0.00119
Cl14 0.00007 -0.00008 0.00080
Cl15 0.00045 0.00021 -0.00060
Cl16 0.00012 -0.00041 -0.00096
Cl17 0.00250 0.00920 -0.01044
Cl18 0.00066 0.00048 0.00129
Cl19 0.00016 -0.00041 0.00034
Cl20 -0.00041 0.00118 -0.00166
Cl21 -0.00024 0.00051 0.00087
Cl22 0.00039 0.00030 0.00100
Cl23 0.00007 0.00001 -0.00041
Cl24 -0.00081 -0.00063 -0.00153
Cl25 0.00033 0.00044 -0.00078
Cl26 0.00090 -0.02049 -0.00379
Cl27 -0.00029 -0.00037 0.00010
Cl28 0.00036 0.00027 -0.00069
Cl29 0.00023 0.00008 0.00028
Cl30 -0.00001 -0.00001 0.00068
Cl31 -0.00010 0.00013 -0.00096
Cl32 -0.00035 0.00039 -0.00241
Cl33 -0.00054 -0.00010 -0.00019
Cl34 -0.00385 0.00960 -0.01765
Cl35 0.00028 0.00113 -0.00111
Cl36 -0.00047 0.00013 -0.00009
Cl37 0.00022 -0.00003 0.00096
Cl38 -0.00006 -0.00046 0.00075
Cl39 0.01071 0.00061 -0.00859
Cl40 -0.01268 -0.00291 -0.01435
Cl41 0.00497 0.00638 0.00032
Cl42 -0.00501 0.00452 -0.00016
Bi1 -0.00088 -0.00019 0.00307
Bi2 0.00148 0.00168 0.00617
Bi3 0.00013 -0.00231 0.00030
Bi4 0.00051 0.00152 -0.00142

Cl8 moved by 0.01500 0.00000 0.00001; energy -100600.673345
Al1 0.00921 -0.00039 -0.00143
Al2 0.00024 0.00003 -0.00062
Al3 -0.00012 -0.00052 -0.00052
Al4 -0.00064 -0.00314 0.00085
Al5 -0.00100 -0.00051 0.00082
Al6 -0.00064 0.00011 -0.00032
Al7 -0.00047 -0.00055 -0.00040
Al8 -0.00063 0.00037 0.00017
Al9 0.00060 0.00075 -0.00068
Al10 0.00007 -0.00021 0.00067
Cl1 0.00012 0.00037 -0.00071
Cl2 0.00031 -0.00125 0.00111
Cl3 -0.00117 0.00202 -0.00232
Cl4 0.00027 0.00011 -0.00030
Cl5 0.00052 -0.00026 -0.00004
Cl6 -0.00001 -0.00003 0.00004
Cl7 0.00015 -0.00014 0.00009
Cl8 -0.03087 0.00457 0.00261
Cl9 0.00076 -0.00014 0.00070
Cl10 0.00049 -0.00008 -0.00007
Cl11 0.00130 -0.00173 0.00014
Cl12 0.00149 0.00067 -0.00008
Cl13 0.00000 0.00041 -0.00070
Cl14 0.00002 -0.00004 0.00024
Cl15 0.00089 0.00023 -0.00018
Cl16 -0.00060 -0.00042 -0.00052
Cl17 -0.00037 -0.00036 0.00029
Cl18 0.00043 -0.00012 0.00051
Cl19 0.00003 -0.00016 -0.00006
Cl20 0.00009 0.00038 -0.00063
Cl21 -0.00227 0.00061 -0.00007
Cl22 -0.00028 -0.00270 0.00142
Cl23 0.01087 0.00027 -0.01078
Cl24 0.00679 0.00261 0.01356
Cl25 0.00006 -0.00039 0.00109
Cl26 -0.00001 0.00005 0.00056
Cl27 0.00003 0.00049 0.00005
Cl28 0.00060 0.00032 0.00003
Cl29 0.00012 0.00008 -0.00007
Cl30 -0.00034 -0.00036 -0.00026
Cl31 -0.00224 -0.00168 -0.00078
Cl32 0.00004 0.00024 0.00012
Cl33 0.00019 -0.00011 -0.00004
Cl34 0.00001 0.00003 -0.00013
Cl35 0.00016 0.00060 -0.00053
Cl36 -0.00010 0.00012 0.00052
Cl37 0.00013 0.00022 0.00063
Cl38 0.00004 -0.00016 0.00001
Cl39 -0.00016 0.00002 0.00008
Cl40 -0.00042 -0.00002 0.00001
Cl41 0.00026 0.00034 -0.00008
Cl42 0.00034 0.00002 0.00004
Bi1 -0.00052 -0.00031 -0.00306
Bi2 0.00026 -0.00035 0.00019
Bi3 0.00604 -0.00025 0.00040
Bi4 -0.00008 0.00037 -0.00154

Cl8 moved by -0.01500 0.00000 -0.00001; energy -100600.673347
Al1 -0.00881 0.00087 0.00367
Al2 -0.00012 -0.00007 -0.00106
Al3 -0.00023 -0.00023 0.00046
Al4 0.00030 0.00334 -0.00029
Al5 -0.00015 -0.00030 0.00050
Al6 0.00029 0.00001 0.00014
Al7 -0.00009 0.00014 -0.00008
Al8 0.00076 0.00041 0.00106
Al9 0.00055 -0.00023 -0.00048
Al10 0.00018 -0.00063 0.00097
Cl1 -0.00001 0.00029 -0.00070
Cl2 0.00027 -0.00123 0.00052
Cl3 0.00123 -0.00201 0.00249
Cl4 -0.00066 -0.00054 -0.00063
Cl5 0.00043 -0.00034 0.00002
Cl6 0.00021 0.00004 0.00034
Cl7 0.00005 -0.00016 0.00013
Cl8 0.03076 -0.00407 -0.00340
Cl9 -0.00069 -0.00041 -0.00037
Cl10 -0.00073 0.00039 0.00096
Cl11 -0.00152 0.00126 -0.00053
Cl12 -0.00119 -0.00132 -0.00044
Cl13 0.00020 -0.00066 0.00052
Cl14 0.00002 -0.00010 0.00034
Cl15 -0.00031 -0.00027 -0.00023
Cl16 0.00089 -0.00008 0.00017
Cl17 -0.00015 -0.00013 0.00025
Cl18 -0.00012 -0.00003 0.00043
Cl19 0.00032 -0.00003 -0.00041
Cl20 0.00007 0.00043 -0.00055
Cl21 0.00180 -0.00126 0.00014
Cl22 0.00062 0.00264 -0.00077
Cl23 -0.01070 -0.00029 0.01042
Cl24 -0.00797 -0.00348 -0.01515
Cl25 -0.00029 0.00027 -0.00132
Cl26 -0.00001 -0.00012 0.00084
Cl27 0.00010 -0.00016 0.00015
Cl28 0.00043 0.00030 0.00006
Cl29 0.00001 0.00006 0.00002
Cl30 -0.00014 -0.00016 -0.00036
Cl31 0.00203 0.00190 -0.00032
Cl32 -0.00002 -0.00001 0.00042
Cl33 -0.00044 -0.00004 -0.00015
Cl34 -0.00013 -0.00009 -0.00039
Cl35 -0.00024 -0.00001 -0.00008
Cl36 -0.00028 0.00007 0.00070
Cl37 0.00021 0.00017 0.00046
Cl38 -0.00006 -0.00008 -0.00025
Cl39 -0.00010 0.00023 0.00005
Cl40 -0.00018 0.00007 0.00035
Cl41 -0.00081 -0.00053 0.00015
Cl42 -0.00011 -0.00004 -0.00012
Bi1 -0.00085 0.00284 0.00333
Bi2 -0.00008 0.00098 -0.00106
Bi3 -0.00468 0.00190 0.00094
Bi4 0.00008 0.00050 -0.00188

Cl8 moved by 0.00364 0.01455 0.00000; energy -100600.672847
Al1 0.00023 0.02047 0.02423
Al2 -0.00030 -0.00081 0.00018
Al3 0.00053 0.00138 0.00160
Al4 -0.00467 -0.00162 0.00113
Al5 -0.00038 -0.00035 0.00054
Al6 0.00007 0.00044 -0.00032
Al7 -0.00792 -0.00174 -0.00028
Al8 0.00002 -0.00002 -0.00034
Al9 0.00027 -0.00012 -0.00086
Al10 -0.00067 -0.00229 0.00025
Cl1 0.00014 0.00081 -0.00061
Cl2 0.00033 -0.00129 0.00066
Cl3 0.00428 0.00827 -0.01365
Cl4 -0.00006 -0.00014 -0.00052
Cl5 0.00064 -0.00007 -0.00014
Cl6 0.00013 0.00003 -0.00044
Cl7 0.00146 0.00241 0.00010
Cl8 -0.00350 -0.09949 -0.00656
Cl9 0.00054 -0.00099 0.00032
Cl10 -0.00032 0.00029 0.00064
Cl11 -0.00176 0.00159 -0.00040
Cl12 0.00263 0.00069 0.00019
Cl13 0.00050 0.00029 -0.00110
Cl14 -0.00010 -0.00019 -0.00005
Cl15 0.00021 -0.00036 -0.00021
Cl16 -0.00004 -0.00114 -0.00023
Cl17 -0.00007 -0.00017 0.00010
Cl18 0.00003 -0.00006 0.00062
Cl19 0.00009 -0.00028 0.00022
Cl20 0.00010 0.00047 -0.00024
Cl21 0.00215 -0.00098 0.00017
Cl22 -0.00456 -0.00188 -0.00112
Cl23 0.00304 -0.00197 -0.00244
Cl24 0.00172 -0.00213 0.00281
Cl25 -0.00013 -0.00014 -0.00051
Cl26 0.00056 0.00076 -0.00022
Cl27 0.00019 0.00049 -0.00004
Cl28 0.00043 0.00029 -0.00007
Cl29 -0.00021 -0.00067 -0.00017
Cl30 -0.00085 -0.00323 -0.00212
Cl31 -0.00133 0.00923 0.00763
Cl32 0.00054 0.00125 -0.00041
Cl33 -0.00050 0.00110 -0.00013
Cl34 0.00117 0.00027 0.00083
Cl35 0.00009 0.00005 -0.00023
Cl36 -0.00048 0.00005 0.00042
Cl37 0.00011 0.00017 -0.00015
Cl38 -0.00008 0.00029 0.00033
Cl39 0.00005 0.00043 -0.00008
Cl40 -0.00035 -0.00005 -0.00065
Cl41 0.00771 0.01557 -0.00409
Cl42 0.00052 0.00041 0.00040
Bi1 -0.00054 0.00187 0.00104
Bi2 -0.00007 -0.00079 0.00169
Bi3 -0.00156 0.05330 -0.00693
Bi4 -0.00007 0.00032 -0.00078

Cl8 moved by -0.00364 -0.01455 0.00000; energy -100600.672816
Al1 0.00038 -0.01990 -0.02255
Al2 0.00043 0.00079 -0.00189
Al3 -0.00088 -0.00212 -0.00168
Al4 0.00432 0.00192 -0.00054
Al5 -0.00078 -0.00049 0.00079
Al6 -0.00043 -0.00031 0.00013
Al7 0.00751 0.00129 -0.00019
Al8 0.00008 0.00083 0.00159
Al9 0.00089 0.00067 -0.00032
Al10 0.00093 0.00144 0.00139
Cl1 -0.00002 -0.00015 -0.00081
Cl2 0.00025 -0.00120 0.00100
Cl3 -0.00418 -0.00817 0.01355
Cl4 -0.00033 -0.00031 -0.00043
Cl5 0.00031 -0.00053 0.00012
Cl6 0.00007 -0.00001 0.00083
Cl7 -0.00129 -0.00270 0.00019
Cl8 0.00300 0.10387 0.00480
Cl9 -0.00048 0.00043 -0.00001
Cl10 0.00011 0.00001 0.00023
Cl11 0.00155 -0.00212 0.00003
Cl12 -0.00229 -0.00135 -0.00073
Cl13 -0.00030 -0.00056 0.00093
Cl14 0.00013 0.00005 0.00063
Cl15 0.00038 0.00033 -0.00021
Cl16 0.00033 0.00064 -0.00011
Cl17 -0.00045 -0.00033 0.00044
Cl18 0.00029 -0.00010 0.00032
Cl19 0.00026 0.00008 -0.00070
Cl20 0.00005 0.00035 -0.00095
Cl21 -0.00265 0.00040 -0.00013
Cl22 0.00493 0.00193 0.00173
Cl23 -0.00325 0.00193 0.00247
Cl24 -0.00271 0.00139 -0.00399
Cl25 -0.00009 0.00001 0.00032
Cl26 -0.00059 -0.00082 0.00165
Cl27 -0.00006 -0.00016 0.00024
Cl28 0.00060 0.00033 0.00016
Cl29 0.00035 0.00080 0.00013
Cl30 0.00036 0.00278 0.00152
Cl31 0.00118 -0.00934 -0.00900
Cl32 -0.00051 -0.00102 0.00095
Cl33 0.00027 -0.00124 -0.00006
Cl34 -0.00131 -0.00033 -0.00137
Cl35 -0.00016 0.00056 -0.00039
Cl36 0.00010 0.00014 0.00080
Cl37 0.00024 0.00022 0.00126
Cl38 0.00006 -0.00055 -0.00056
Cl39 -0.00033 -0.00019 0.00023
Cl40 -0.00025 0.00010 0.00103
Cl41 -0.00846 -0.01616 0.00425
Cl42 -0.00028 -0.00043 -0.00048
Bi1 -0.00083 0.00061 -0.00088
Bi2 0.00024 0.00143 -0.00257
Bi3 0.00325 -0.05530 0.00953
Bi4 0.00008 0.00055 -0.00266

Cl8 moved by 0.00008 0.00065 0.01499; energy -100600.672877
Al1 -0.00356 0.00885 0.03898
Al2 0.00009 0.00035 -0.00342
Al3 -0.00243 -0.00017 -0.00282
Al4 0.00383 0.00381 0.00097
Al5 -0.00110 -0.00158 0.00111
Al6 -0.00055 -0.00031 0.00038
Al7 0.00432 0.00039 0.00048
Al8 0.00057 0.00059 0.00281
Al9 0.00045 0.00094 -0.00362
Al10 0.00057 -0.00056 0.00261
Cl1 0.00007 0.00035 -0.00128
Cl2 0.00037 -0.00153 0.00224
Cl3 -0.00443 -0.01126 0.01323
Cl4 -0.00067 -0.00082 -0.00137
Cl5 0.00026 -0.00064 0.00022
Cl6 0.00019 0.00012 0.00116
Cl7 -0.00076 0.00013 0.00149
Cl8 0.00276 -0.01012 -0.09161
Cl9 0.00171 0.00009 0.00080
Cl10 -0.00122 0.00033 0.00206
Cl11 0.00008 -0.00057 -0.00043
Cl12 -0.00057 -0.00108 -0.00173
Cl13 -0.00014 -0.00081 0.00122
Cl14 0.00017 -0.00028 0.00156
Cl15 0.00086 0.00087 0.00004
Cl16 0.00031 0.00064 0.00122
Cl17 -0.00046 -0.00041 0.00064
Cl18 0.00028 0.00016 0.00152
Cl19 0.00020 0.00013 -0.00115
Cl20 0.00014 0.00073 -0.00140
Cl21 -0.00154 -0.00054 0.00026
Cl22 0.00334 -0.00008 0.00119
Cl23 -0.01165 -0.00054 0.00758
Cl24 0.01317 0.00391 0.01748
Cl25 0.00020 -0.00074 0.00273
Cl26 -0.00036 -0.00013 0.00184
Cl27 -0.00020 -0.00012 0.00050
Cl28 0.00075 0.00053 0.00065
Cl29 0.00036 0.00010 0.00024
Cl30 0.00085 -0.00271 0.00142
Cl31 -0.00063 0.01604 -0.00029
Cl32 -0.00061 -0.00058 0.00109
Cl33 -0.00014 -0.00024 -0.00037
Cl34 -0.00083 -0.00037 -0.00150
Cl35 0.00038 0.00082 -0.00053
Cl36 -0.00006 0.00032 0.00138
Cl37 0.00043 -0.00020 0.00196
Cl38 -0.00004 -0.00007 -0.00070
Cl39 -0.00029 0.00002 0.00060
Cl40 0.00003 0.00027 0.00150
Cl41 -0.00504 -0.00981 0.00302
Cl42 -0.00028 -0.00027 -0.00069
Bi1 -0.00142 -0.00093 -0.00725
Bi2 0.00002 0.00132 -0.00373
Bi3 0.00232 0.00474 0.01057
Bi4 -0.00010 0.00090 -0.00483

Cl8 moved by -0.00008 -0.00065 -0.01499; energy -100600.672863
Al1 0.00468 -0.00972 -0.04204
Al2 0.00004 -0.00040 0.00177
Al3 0.00205 -0.00056 0.00278
Al4 -0.00421 -0.00360 -0.00042
Al5 -0.00005 0.00078 0.00020
Al6 0.00020 0.00043 -0.00055
Al7 -0.00489 -0.00080 -0.00096
Al8 -0.00046 0.00018 -0.00158
Al9 0.00070 -0.00042 0.00246
Al10 -0.00032 -0.00027 -0.00099
Cl1 0.00005 0.00031 -0.00012
Cl2 0.00022 -0.00095 -0.00061
Cl3 0.00459 0.01162 -0.01342
Cl4 0.00029 0.00039 0.00044
Cl5 0.00069 0.00004 -0.00025
Cl6 0.00000 -0.00011 -0.00078
Cl7 0.00097 -0.00041 -0.00126
Cl8 -0.00338 0.01236 0.09620
Cl9 -0.00162 -0.00064 -0.00048
Cl10 0.00097 -0.00003 -0.00116
Cl11 -0.00024 0.00002 0.00007
Cl12 0.00082 0.00039 0.00123
Cl13 0.00034 0.00055 -0.00140
Cl14 -0.00012 0.00014 -0.00098
Cl15 -0.00029 -0.00091 -0.00046
Cl16 -0.00002 -0.00114 -0.00158
Cl17 -0.00005 -0.00008 -0.00010
Cl18 0.00004 -0.00031 -0.00058
Cl19 0.00015 -0.00032 0.00068
Cl20 0.00001 0.00007 0.00023
Cl21 0.00108 -0.00007 -0.00021
Cl22 -0.00306 0.00008 -0.00060
Cl23 0.01177 0.00053 -0.00773
Cl24 -0.01462 -0.00481 -0.01915
Cl25 -0.00043 0.00063 -0.00296
Cl26 0.00035 0.00006 -0.00044
Cl27 0.00033 0.00044 -0.00030
Cl28 0.00028 0.00009 -0.00057
Cl29 -0.00022 0.00003 -0.00029
Cl30 -0.00130 0.00209 -0.00192
Cl31 0.00044 -0.01606 -0.00089
Cl32 0.00064 0.00082 -0.00055
Cl33 -0.00010 0.00008 0.00019
Cl34 0.00072 0.00032 0.00098
Cl35 -0.00046 -0.00023 -0.00008
Cl36 -0.00033 -0.00013 -0.00016
Cl37 -0.00007 0.00058 -0.00087
Cl38 0.00002 -0.00017 0.00046
Cl39 0.00003 0.00023 -0.00047
Cl40 -0.00063 -0.00022 -0.00115
Cl41 0.00448 0.00962 -0.00293
Cl42 0.00052 0.00025 0.00061
Bi1 0.00004 0.00346 0.00755
Bi2 0.00017 -0.00068 0.00288
Bi3 -0.00090 -0.00350 -0.00915
Bi4 0.00010 -0.00002 0.00141

Cl9 moved by 0.01500 0.00000 0.00001; energy -100600.672685
Al1 0.00013 0.00068 -0.00037
Al2 -0.00128 0.00106 -0.00062
Al3 0.01576 -0.01522 0.00507
Al4 0.00059 0.00015 0.00040
Al5 -0.00035 -0.00049 0.00083
Al6 0.05470 -0.00322 0.00153
Al7 -0.00127 0.00050 -0.00039
Al8 0.00135 -0.00260 0.00400
Al9 -0.00487 0.00041 -0.00126
Al10 -0.00030 -0.00122 0.00121
Cl1 0.00008 0.00049 -0.00089
Cl2 0.00127 -0.00159 0.00184
Cl3 -0.00001 -0.00012 0.00017
Cl4 -0.00087 0.00010 -0.00110
Cl5 0.00051 0.00076 -0.00009
Cl6 0.00033 -0.00006 0.00021
Cl7 0.00084 -0.00128 0.00016
Cl8 0.00067 0.00087 0.00112
Cl9 -0.11998 0.01403 -0.00301
Cl10 0.00191 0.00031 0.00090
Cl11 0.00045 0.00045 -0.00057
Cl12 -0.00106 -0.00018 -0.00044
Cl13 -0.00002 0.00006 -0.00027
Cl14 -0.00200 0.00275 -0.00338
Cl15 0.00026 -0.00014 -0.00021
Cl16 0.00046 -0.00038 -0.00007
Cl17 0.00127 -0.00033 0.00035
Cl18 0.01155 0.00252 0.00875
Cl19 0.00924 0.00047 -0.01122
Cl20 0.00010 0.00049 -0.00060
Cl21 0.00102 -0.00005 -0.00009
Cl22 -0.00099 0.00380 0.00256
Cl23 -0.00034 -0.00025 0.00006
Cl24 0.00004 -0.00039 -0.00020
Cl25 0.00040 -0.00052 0.00041
Cl26 0.00020 -0.00034 0.00056
Cl27 0.00014 0.00032 -0.00007
Cl28 0.00018 0.00036 -0.00002
Cl29 0.01477 -0.02227 0.00584
Cl30 0.01181 0.01170 -0.00109
Cl31 -0.00016 -0.00015 0.00083
Cl32 -0.00012 0.00022 -0.00004
Cl33 -0.00014 0.00057 -0.00065
Cl34 0.00033 0.00004 -0.00015
Cl35 -0.00002 0.00010 -0.00026
Cl36 -0.00047 0.00007 0.00040
Cl37 -0.00085 0.00047 0.00058
Cl38 0.00624 0.00927 -0.00425
Cl39 0.00100 0.00043 0.00006
Cl40 -0.00028 -0.00095 -0.00083
Cl41 0.00026 0.00049 -0.00002
Cl42 0.00059 0.00003 -0.00007
Bi1 -0.00126 0.00201 -0.00077
Bi2 0.00026 -0.00004 0.00051
Bi3 -0.00263 -0.00216 -0.00438
Bi4 0.00054 -0.00202 -0.00095

Cl9 moved by -0.01500 0.00000 -0.00001; energy -100600.672714
Al1 0.00035 -0.00030 0.00243
Al2 0.00141 -0.00111 -0.00106
Al3 -0.01622 0.01455 -0.00516
Al4 -0.00094 0.00007 0.00018
Al5 -0.00080 -0.00033 0.00049
Al6 -0.04933 0.00358 -0.00173
Al7 0.00077 -0.00093 -0.00008
Al8 -0.00124 0.00336 -0.00277
Al9 0.00603 0.00013 0.00011
Al10 0.00056 0.00038 0.00042
Cl1 0.00004 0.00017 -0.00052
Cl2 -0.00069 -0.00090 -0.00019
Cl3 0.00010 0.00019 -0.00005
Cl4 0.00048 -0.00053 0.00017
Cl5 0.00045 -0.00134 0.00006
Cl6 -0.00013 0.00008 0.00018
Cl7 -0.00066 0.00100 0.00007
Cl8 -0.00078 0.00018 -0.00219
Cl9 0.11406 -0.01461 0.00332
Cl10 -0.00214 -0.00002 -0.00003
Cl11 -0.00063 -0.00099 0.00020
Cl12 0.00132 -0.00053 -0.00007
Cl13 0.00021 -0.00031 0.00009
Cl14 0.00205 -0.00277 0.00377
Cl15 0.00032 0.00010 -0.00021
Cl16 -0.00016 -0.00013 -0.00029
Cl17 -0.00182 -0.00016 0.00021
Cl18 -0.01106 -0.00261 -0.00762
Cl19 -0.00873 -0.00069 0.01052
Cl20 0.00006 0.00032 -0.00058
Cl21 -0.00149 -0.00054 0.00014
Cl22 0.00136 -0.00364 -0.00187
Cl23 0.00028 0.00026 -0.00014
Cl24 -0.00114 -0.00043 -0.00115
Cl25 -0.00063 0.00040 -0.00064
Cl26 -0.00022 0.00027 0.00084
Cl27 0.00000 0.00001 0.00026
Cl28 0.00084 0.00025 0.00010
Cl29 -0.01442 0.02195 -0.00577
Cl30 -0.01249 -0.01245 0.00055
Cl31 -0.00004 0.00028 -0.00196
Cl32 0.00015 0.00002 0.00058
Cl33 -0.00010 -0.00072 0.00046
Cl34 -0.00045 -0.00009 -0.00037
Cl35 -0.00006 0.00050 -0.00035
Cl36 0.00008 0.00011 0.00081
Cl37 0.00120 -0.00007 0.00051
Cl38 -0.00619 -0.00937 0.00398
Cl39 -0.00127 -0.00018 0.00008
Cl40 -0.00031 0.00099 0.00119
Cl41 -0.00087 -0.00078 0.00012
Cl42 -0.00035 -0.00005 -0.00001
Bi1 -0.00010 0.00052 0.00104
Bi2 -0.00009 0.00067 -0.00138
Bi3 0.00400 0.00340 0.00576
Bi4 -0.00054 0.00282 -0.00245

Cl9 moved by 0.00364 0.01455 0.00000; energy -100600.672724
Al1 0.00040 0.00133 0.00071
Al2 0.00052 -0.00037 -0.00087
Al3 0.00004 0.04606 -0.01155
Al4 0.00043 0.00116 0.00217
Al5 -0.00019 -0.00063 0.00100
Al6 -0.00200 0.01405 -0.00166
Al7 -0.00070 -0.00181 -0.00025
Al8 -0.00099 -0.00018 0.00645
Al9 -0.00313 0.00136 -0.00075
Al10 -0.00054 -0.00182 0.00107
Cl1 0.00009 0.00070 -0.00100
Cl2 0.00100 -0.00173 0.00182
Cl3 -0.00023 -0.00031 0.00001
Cl4 -0.00014 -0.00026 -0.00104
Cl5 0.00105 0.00139 -0.00025
Cl6 0.00007 0.00010 0.00046
Cl7 -0.00028 0.00073 0.00005
Cl8 0.00026 -0.00013 0.00027
Cl9 -0.01465 -0.11246 0.02280
Cl10 0.00088 -0.00071 0.00054
Cl11 0.00068 0.00026 -0.00079
Cl12 -0.00011 0.00026 -0.00391
Cl13 0.00007 -0.00008 -0.00032
Cl14 0.00018 0.00598 -0.01250
Cl15 0.00020 -0.00019 -0.00024
Cl16 0.00033 -0.00048 -0.00027
Cl17 0.00001 -0.00056 0.00036
Cl18 0.00889 0.00000 0.00578
Cl19 0.00257 -0.00229 -0.00329
Cl20 0.00008 0.00074 -0.00054
Cl21 0.00081 0.00059 -0.00004
Cl22 0.00355 0.01535 0.00974
Cl23 -0.00039 -0.00055 -0.00009
Cl24 -0.00032 -0.00064 -0.00073
Cl25 0.00018 -0.00106 -0.00021
Cl26 0.00000 0.00071 0.00052
Cl27 0.00056 0.00079 -0.00009
Cl28 0.00022 0.00032 -0.00032
Cl29 -0.01689 0.00749 -0.00273
Cl30 0.01069 0.00794 -0.00115
Cl31 -0.00009 -0.00044 0.00066
Cl32 -0.00005 0.00042 0.00006
Cl33 0.00030 0.00127 -0.00098
Cl34 0.00009 0.00025 -0.00013
Cl35 -0.00014 0.00019 -0.00029
Cl36 -0.00050 0.00007 0.00003
Cl37 0.00006 0.00155 -0.00046
Cl38 0.01368 0.01352 -0.00768
Cl39 0.00060 0.00044 0.00002
Cl40 -0.00136 0.00317 0.00319
Cl41 0.00004 0.00054 -0.00004
Cl42 0.00047 0.00032 0.00014
Bi1 -0.00095 0.00222 0.00015
Bi2 -0.00080 -0.00069 -0.00149
Bi3 -0.00427 -0.00018 -0.00314
Bi4 -0.00030 -0.00371 0.00082

Cl9 moved by -0.00364 -0.01455 0.00000; energy -100600.672709
Al1 0.00009 -0.00096 0.00135
Al2 -0.00039 0.00034 -0.00080
Al3 -0.00044 -0.05172 0.01322
Al4 -0.00079 -0.00093 -0.00160
Al5 -0.00097 -0.00019 0.00032
Al6 0.00197 -0.01393 0.00148
Al7 0.00020 0.00140 -0.00024
Al8 0.00110 0.00103 -0.00519
Al9 0.00431 -0.00083 -0.00040
Al10 0.00078 0.00098 0.00057
Cl1 0.00003 -0.00005 -0.00041
Cl2 -0.00043 -0.00075 -0.00018
Cl3 0.00031 0.00037 0.00010
Cl4 -0.00024 -0.00018 0.00011
Cl5 -0.00009 -0.00198 0.00022
Cl6 0.00012 -0.00009 -0.00008
Cl7 0.00047 -0.00105 0.00019
Cl8 -0.00035 0.00119 -0.00130
Cl9 0.01427 0.11690 -0.02414
Cl10 -0.00111 0.00100 0.00032
Cl11 -0.00085 -0.00081 0.00042
Cl12 0.00036 -0.00095 0.00334
Cl13 0.00012 -0.00018 0.00013
Cl14 -0.00012 -0.00609 0.01316
Cl15 0.00039 0.00015 -0.00018
Cl16 -0.00004 -0.00002 -0.00009
Cl17 -0.00053 0.00006 0.00018
Cl18 -0.00857 -0.00018 -0.00483
Cl19 -0.00233 0.00206 0.00293
Cl20 0.00007 0.00007 -0.00064
Cl21 -0.00130 -0.00118 0.00009
Cl22 -0.00327 -0.01574 -0.00940
Cl23 0.00033 0.00056 0.00001
Cl24 -0.00078 -0.00019 -0.00062
Cl25 -0.00041 0.00094 -0.00001
Cl26 -0.00002 -0.00078 0.00089
Cl27 -0.00042 -0.00046 0.00029
Cl28 0.00081 0.00029 0.00040
Cl29 0.01719 -0.00728 0.00269
Cl30 -0.01145 -0.00861 0.00060
Cl31 -0.00011 0.00058 -0.00179
Cl32 0.00007 -0.00019 0.00048
Cl33 -0.00053 -0.00142 0.00078
Cl34 -0.00021 -0.00030 -0.00039
Cl35 0.00006 0.00041 -0.00033
Cl36 0.00012 0.00011 0.00119
Cl37 0.00030 -0.00116 0.00156
Cl38 -0.01330 -0.01342 0.00728
Cl39 -0.00087 -0.00020 0.00012
Cl40 0.00072 -0.00303 -0.00274
Cl41 -0.00066 -0.00084 0.00015
Cl42 -0.00023 -0.00035 -0.00022
Bi1 -0.00041 0.00029 0.00012
Bi2 0.00097 0.00133 0.00061
Bi3 0.00574 0.00139 0.00452
Bi4 0.00030 0.00458 -0.00424

Cl9 moved by 0.00008 0.00065 0.01499; energy -100600.673179
Al1 0.00009 0.00008 0.00027
Al2 -0.00046 0.00026 -0.00020
Al3 0.00110 -0.01376 0.01139
Al4 -0.00064 0.00000 -0.00110
Al5 -0.00086 -0.00021 -0.00041
Al6 0.00439 -0.00116 0.00956
Al7 -0.00025 -0.00011 0.00018
Al8 -0.00018 0.00278 -0.00096
Al9 -0.00206 0.00064 0.00045
Al10 0.00047 0.00004 0.00033
Cl1 0.00004 0.00018 -0.00025
Cl2 0.00081 -0.00147 0.00157
Cl3 0.00009 0.00004 0.00021
Cl4 0.00009 -0.00026 0.00013
Cl5 -0.00024 -0.00242 0.00017
Cl6 -0.00003 -0.00008 -0.00001
Cl7 0.00025 -0.00039 -0.00014
Cl8 0.00049 0.00053 0.00014
Cl9 -0.00300 0.01950 -0.05410
Cl10 -0.00009 0.00010 -0.00055
Cl11 -0.00045 -0.00081 0.00006
Cl12 0.00028 -0.00210 0.00300
Cl13 0.00010 -0.00025 0.00040
Cl14 -0.00070 -0.01299 0.01817
Cl15 0.00037 -0.00003 -0.00006
Cl16 0.00010 -0.00013 0.00026
Cl17 -0.00019 -0.00024 0.00031
Cl18 0.01004 0.00154 0.00506
Cl19 -0.00972 -0.00023 0.00807
Cl20 0.00009 0.00036 -0.00022
Cl21 0.00024 -0.00022 -0.00015
Cl22 0.00189 0.00914 0.00334
Cl23 0.00013 -0.00001 -0.00005
Cl24 -0.00054 -0.00026 -0.00019
Cl25 0.00007 -0.00020 0.00004
Cl26 0.00005 -0.00007 0.00036
Cl27 -0.00043 0.00000 0.00020
Cl28 0.00092 0.00034 0.00043
Cl29 0.00448 -0.00348 -0.00310
Cl30 -0.00227 -0.00194 -0.00142
Cl31 -0.00006 0.00005 -0.00052
Cl32 0.00009 -0.00006 0.00077
Cl33 -0.00024 -0.00016 0.00007
Cl34 -0.00013 -0.00007 -0.00020
Cl35 -0.00008 0.00016 -0.00008
Cl36 0.00010 0.00021 0.00116
Cl37 0.00019 -0.00011 -0.00014
Cl38 -0.00283 -0.00348 -0.00018
Cl39 0.00037 0.00038 -0.00009
Cl40 -0.00079 0.00222 0.00126
Cl41 -0.00016 -0.00014 -0.00001
Cl42 -0.00006 -0.00013 -0.00018
Bi1 -0.00083 0.00147 -0.00091
Bi2 0.00113 0.00081 -0.00069
Bi3 -0.00125 0.00091 0.00139
Bi4 0.00008 0.00526 -0.00282

Cl9 moved by -0.00008 -0.00065 -0.01499; energy -100600.673175
Al1 0.00040 0.00030 0.00178
Al2 0.00058 -0.00030 -0.00149
Al3 -0.00155 0.01293 -0.01168
Al4 0.00028 0.00022 0.00168
Al5 -0.00029 -0.00061 0.00172
Al6 -0.00507 0.00136 -0.00985
Al7 -0.00026 -0.00032 -0.00067
Al8 0.00030 -0.00200 0.00218
Al9 0.00323 -0.00010 -0.00160
Al10 -0.00022 -0.00088 0.00130
Cl1 0.00008 0.00048 -0.00116
Cl2 -0.00023 -0.00102 0.00007
Cl3 0.00000 0.00002 -0.00010
Cl4 -0.00047 -0.00017 -0.00106
Cl5 0.00119 0.00178 -0.00019
Cl6 0.00023 0.00009 0.00040
Cl7 -0.00006 0.00009 0.00038
Cl8 -0.00060 0.00052 -0.00119
Cl9 0.00325 -0.01991 0.05443
Cl10 -0.00014 0.00020 0.00142
Cl11 0.00027 0.00028 -0.00043
Cl12 -0.00001 0.00149 -0.00363
Cl13 0.00010 -0.00001 -0.00059
Cl14 0.00072 0.01250 -0.01712
Cl15 0.00021 0.00000 -0.00036
Cl16 0.00019 -0.00037 -0.00063
Cl17 -0.00033 -0.00026 0.00024
Cl18 -0.00954 -0.00165 -0.00405
Cl19 0.01030 0.00002 -0.00868
Cl20 0.00006 0.00045 -0.00096
Cl21 -0.00072 -0.00037 0.00020
Cl22 -0.00158 -0.00922 -0.00272
Cl23 -0.00019 0.00003 -0.00003
Cl24 -0.00056 -0.00057 -0.00116
Cl25 -0.00030 0.00008 -0.00027
Cl26 -0.00007 0.00001 0.00105
Cl27 0.00056 0.00033 0.00000
Cl28 0.00011 0.00028 -0.00034
Cl29 -0.00448 0.00376 0.00298
Cl30 0.00181 0.00145 0.00080
Cl31 -0.00014 0.00009 -0.00060
Cl32 -0.00007 0.00030 -0.00023
Cl33 0.00000 0.00000 -0.00025
Cl34 0.00001 0.00002 -0.00032
Cl35 0.00001 0.00044 -0.00053
Cl36 -0.00048 -0.00002 0.00006
Cl37 0.00017 0.00051 0.00122
Cl38 0.00281 0.00321 -0.00002
Cl39 -0.00063 -0.00014 0.00023
Cl40 0.00017 -0.00211 -0.00088
Cl41 -0.00045 -0.00015 0.00011
Cl42 0.00030 0.00011 0.00010
Bi1 -0.00053 0.00104 0.00119
Bi2 -0.00093 -0.00017 -0.00016
Bi3 0.00268 0.00031 -0.00003
Bi4 -0.00008 -0.00435 -0.00058

Cl10 moved by 0.01500 0.00000 0.00001; energy -100600.672680
Al1 -0.00039 0.00007 0.00139
Al2 -0.00173 -0.00487 -0.00093
Al3 -0.00605 -0.00085 0.00026
Al4 -0.00088 0.00010 -0.00046
Al5 -0.00016 -0.00038 0.00033
Al6 0.05168 -0.00140 -0.00309
Al7 0.00006 -0.00172 0.00064
Al8 0.00121 0.00202 -0.00333
Al9 0.01694 -0.00334 -0.01528
Al10 0.00103 -0.00053 0.00084
Cl1 -0.00008 0.00037 -0.00059
Cl2 -0.00066 -0.00103 0.00104
Cl3 0.00042 0.00017 0.00006
Cl4 -0.00007 -0.00049 0.00022
Cl5 0.00089 -0.00033 -0.00011
Cl6 0.00075 0.00070 0.00083
Cl7 0.00190 0.00334 -0.00069
Cl8 0.00057 0.00015 -0.00162
Cl9 0.00206 0.00024 0.00015
Cl10 -0.11854 0.00292 0.01137
Cl11 -0.00114 -0.00030 0.00007
Cl12 0.00078 -0.00034 0.00053
Cl13 0.00028 -0.00041 -0.00005
Cl14 0.00049 0.00012 -0.00025
Cl15 -0.00007 -0.00005 -0.00008
Cl16 0.00038 -0.00016 0.00009
Cl17 0.01103 0.00523 0.01090
Cl18 0.01437 -0.00647 -0.02030
Cl19 0.00657 0.00058 0.01055
Cl20 -0.00006 0.00042 -0.00053
Cl21 -0.00001 -0.00076 -0.00007
Cl22 0.00140 0.00028 0.00073
Cl23 0.00057 0.00017 -0.00005
Cl24 -0.00044 -0.00004 0.00006
Cl25 -0.00227 -0.00199 0.00438
Cl26 0.00007 0.00040 0.00073
Cl27 0.00037 0.00002 0.00011
Cl28 0.00026 0.00030 0.00005
Cl29 0.01286 0.00919 -0.00199
Cl30 0.00198 -0.00057 -0.00053
Cl31 -0.00001 -0.00006 -0.00077
Cl32 0.00015 -0.00007 0.00064
Cl33 -0.00073 -0.00048 0.00044
Cl34 -0.00032 -0.00004 -0.00057
Cl35 -0.00029 0.00012 -0.00022
Cl36 -0.00033 0.00005 0.00045
Cl37 0.00131 0.00095 -0.00017
Cl38 0.00821 -0.00911 0.00520
Cl39 -0.00188 0.00360 0.00188
Cl40 0.00103 0.00060 0.00042
Cl41 0.00033 -0.00004 -0.00007
Cl42 -0.00042 0.00002 -0.00024
Bi1 -0.00055 0.00093 -0.00239
Bi2 -0.00169 0.00062 -0.00113
Bi3 -0.00107 0.00205 0.00191
Bi4 -0.00013 0.00008 -0.00075

Cl10 moved by -0.01500 0.00000 -0.00001; energy -100600.672652
Al1 0.00089 0.00031 0.00068
Al2 0.00191 0.00482 -0.00076
Al3 0.00570 0.00009 -0.00033
Al4 0.00052 0.00011 0.00104
Al5 -0.00100 -0.00044 0.00100
Al6 -0.05793 0.00157 0.00258
Al7 -0.00055 0.00129 -0.00113
Al8 -0.00109 -0.00124 0.00457
Al9 -0.01568 0.00385 0.01409
Al10 -0.00078 -0.00032 0.00080
Cl1 0.00019 0.00029 -0.00083
Cl2 0.00124 -0.00146 0.00058
Cl3 -0.00034 -0.00011 0.00005
Cl4 -0.00032 0.00006 -0.00115
Cl5 0.00006 -0.00027 0.00009
Cl6 -0.00057 -0.00068 -0.00045
Cl7 -0.00165 -0.00355 0.00091
Cl8 -0.00064 0.00090 0.00055
Cl9 -0.00199 -0.00080 0.00016
Cl10 0.12445 -0.00284 -0.01041
Cl11 0.00096 -0.00024 -0.00043
Cl12 -0.00052 -0.00036 -0.00105
Cl13 -0.00008 0.00016 -0.00014
Cl14 -0.00045 -0.00026 0.00084
Cl15 0.00065 0.00002 -0.00034
Cl16 -0.00010 -0.00035 -0.00045
Cl17 -0.01135 -0.00564 -0.01009
Cl18 -0.01425 0.00645 0.02166
Cl19 -0.00630 -0.00079 -0.01117
Cl20 0.00021 0.00039 -0.00065
Cl21 -0.00048 0.00017 0.00013
Cl22 -0.00110 -0.00026 -0.00013
Cl23 -0.00063 -0.00015 -0.00003
Cl24 -0.00067 -0.00080 -0.00143
Cl25 0.00202 0.00198 -0.00480
Cl26 -0.00010 -0.00048 0.00069
Cl27 -0.00024 0.00031 0.00009
Cl28 0.00078 0.00032 0.00004
Cl29 -0.01292 -0.00930 0.00199
Cl30 -0.00241 0.00006 -0.00008
Cl31 -0.00020 0.00019 -0.00037
Cl32 -0.00012 0.00031 -0.00011
Cl33 0.00050 0.00033 -0.00063
Cl34 0.00020 -0.00002 0.00004
Cl35 0.00022 0.00049 -0.00040
Cl36 -0.00005 0.00014 0.00076
Cl37 -0.00097 -0.00058 0.00128
Cl38 -0.00838 0.00907 -0.00551
Cl39 0.00156 -0.00349 -0.00182
Cl40 -0.00163 -0.00055 -0.00006
Cl41 -0.00094 -0.00025 0.00017
Cl42 0.00065 -0.00004 0.00016
Bi1 -0.00081 0.00160 0.00273
Bi2 0.00187 0.00000 0.00027
Bi3 0.00250 -0.00081 -0.00052
Bi4 0.00013 0.00080 -0.00268

Cl10 moved by 0.00364 0.01455 0.00000; energy -100600.673181
Al1 0.00052 0.00028 0.00095
Al2 -0.00352 -0.00149 -0.00012
Al3 -0.00472 0.00033 0.00042
Al4 -0.00044 0.00042 -0.00002
Al5 -0.00062 -0.00062 0.00040
Al6 0.00994 0.00883 0.00122
Al7 -0.00013 -0.00135 0.00076
Al8 -0.00041 0.00275 0.00169
Al9 0.00326 0.00887 0.00395
Al10 0.00006 -0.00030 0.00088
Cl1 0.00007 0.00039 -0.00064
Cl2 0.00023 -0.00195 0.00169
Cl3 -0.00003 -0.00012 0.00010
Cl4 0.00001 -0.00043 -0.00008
Cl5 0.00067 0.00001 -0.00011
Cl6 0.00085 0.00030 0.00081
Cl7 0.00231 0.00213 -0.00087
Cl8 -0.00012 0.00064 -0.00061
Cl9 0.00068 -0.00104 0.00014
Cl10 -0.02674 -0.04790 -0.00993
Cl11 -0.00011 0.00006 -0.00148
Cl12 0.00026 -0.00062 -0.00042
Cl13 0.00014 -0.00021 0.00017
Cl14 0.00033 -0.00020 -0.00040
Cl15 0.00044 0.00009 -0.00017
Cl16 -0.00010 -0.00026 -0.00001
Cl17 0.00493 0.00052 0.00451
Cl18 -0.00269 -0.00339 0.00058
Cl19 0.00452 -0.00178 0.00531
Cl20 0.00008 0.00053 -0.00061
Cl21 -0.00016 0.00138 0.00029
Cl22 0.00091 0.00019 0.00071
Cl23 0.00008 -0.00012 0.00002
Cl24 -0.00085 -0.00085 -0.00149
Cl25 -0.00121 0.00349 -0.01136
Cl26 0.00031 0.00049 0.00019
Cl27 0.00009 0.00043 0.00009
Cl28 0.00050 0.00039 0.00019
Cl29 0.01493 0.00769 -0.00228
Cl30 -0.00011 -0.00019 -0.00060
Cl31 -0.00010 0.00012 -0.00061
Cl32 0.00006 0.00004 0.00057
Cl33 0.00005 -0.00007 -0.00021
Cl34 -0.00013 0.00007 -0.00033
Cl35 0.00000 0.00041 -0.00020
Cl36 -0.00021 0.00013 0.00058
Cl37 0.00106 0.00136 -0.00027
Cl38 -0.00643 0.00368 -0.00331
Cl39 0.00249 0.01388 0.00949
Cl40 0.00006 0.00028 0.00030
Cl41 -0.00020 0.00025 -0.00015
Cl42 0.00008 -0.00014 -0.00019
Bi1 -0.00048 0.00258 0.00149
Bi2 -0.00077 -0.00002 -0.00108
Bi3 0.00036 0.00032 0.00118
Bi4 -0.00001 -0.00029 -0.00110

Cl10 moved by -0.00364 -0.01455 0.00000; energy -100600.673178
Al1 -0.00003 0.00010 0.00112
Al2 0.00363 0.00146 -0.00154
Al3 0.00440 -0.00110 -0.00048
Al4 0.00007 -0.00021 0.00059
Al5 -0.00053 -0.00020 0.00092
Al6 -0.01027 -0.00860 -0.00152
Al7 -0.00037 0.00094 -0.00124
Al8 0.00052 -0.00199 -0.00048
Al9 -0.00203 -0.00846 -0.00511
Al10 0.00020 -0.00054 0.00075
Cl1 0.00004 0.00026 -0.00077
Cl2 0.00034 -0.00053 -0.00006
Cl3 0.00011 0.00018 0.00001
Cl4 -0.00040 0.00000 -0.00085
Cl5 0.00028 -0.00062 0.00009
Cl6 -0.00065 -0.00028 -0.00042
Cl7 -0.00202 -0.00236 0.00109
Cl8 0.00004 0.00042 -0.00043
Cl9 -0.00062 0.00049 0.00017
Cl10 0.02657 0.04808 0.01066
Cl11 -0.00007 -0.00059 0.00109
Cl12 0.00000 -0.00007 -0.00010
Cl13 0.00005 -0.00004 -0.00035
Cl14 -0.00030 0.00006 0.00099
Cl15 0.00014 -0.00012 -0.00025
Cl16 0.00039 -0.00024 -0.00035
Cl17 -0.00542 -0.00103 -0.00393
Cl18 0.00317 0.00317 0.00019
Cl19 -0.00420 0.00163 -0.00579
Cl20 0.00007 0.00028 -0.00057
Cl21 -0.00033 -0.00204 -0.00027
Cl22 -0.00061 -0.00017 -0.00011
Cl23 -0.00014 0.00014 -0.00011
Cl24 -0.00025 0.00003 0.00015
Cl25 0.00100 -0.00359 0.01124
Cl26 -0.00033 -0.00056 0.00121
Cl27 0.00004 -0.00010 0.00011
Cl28 0.00053 0.00023 -0.00011
Cl29 -0.01517 -0.00777 0.00229
Cl30 -0.00038 -0.00030 -0.00002
Cl31 -0.00010 0.00001 -0.00052
Cl32 -0.00003 0.00019 -0.00003
Cl33 -0.00029 -0.00009 0.00002
Cl34 0.00001 -0.00013 -0.00019
Cl35 -0.00007 0.00019 -0.00041
Cl36 -0.00017 0.00006 0.00064
Cl37 -0.00072 -0.00098 0.00138
Cl38 0.00634 -0.00391 0.00307
Cl39 -0.00273 -0.01327 -0.00907
Cl40 -0.00066 -0.00024 0.00006
Cl41 -0.00041 -0.00055 0.00026
Cl42 0.00016 0.00012 0.00011
Bi1 -0.00087 -0.00007 -0.00120
Bi2 0.00095 0.00066 0.00023
Bi3 0.00107 0.00092 0.00017
Bi4 0.00002 0.00116 -0.00233

Cl10 moved by 0.00008 0.00065 0.01499; energy -100600.672668
Al1 -0.00097 0.00001 -0.00102
Al2 -0.00255 -0.00212 0.00134
Al3 -0.00124 -0.00046 0.00170
Al4 -0.00108 0.00043 -0.00203
Al5 -0.00007 0.00039 -0.00094
Al6 -0.01403 0.00254 0.01556
Al7 -0.00042 -0.00155 0.00147
Al8 -0.00090 0.00503 -0.00251
Al9 -0.00337 0.01170 0.05164
Al10 0.00056 0.00147 0.00010
Cl1 -0.00009 -0.00019 0.00028
Cl2 0.00041 -0.00147 0.00247
Cl3 0.00021 -0.00004 0.00044
Cl4 0.00032 -0.00054 0.00092
Cl5 0.00049 0.00004 -0.00003
Cl6 0.00059 0.00031 0.00056
Cl7 0.00008 -0.00040 -0.00120
Cl8 -0.00055 0.00088 0.00107
Cl9 0.00052 -0.00032 -0.00083
Cl10 0.01041 -0.01607 -0.12204
Cl11 -0.00031 -0.00320 0.00242
Cl12 0.00093 -0.00072 0.00059
Cl13 0.00023 -0.00016 0.00089
Cl14 0.00012 -0.00041 -0.00068
Cl15 -0.00021 -0.00037 0.00015
Cl16 0.00085 -0.00005 0.00059
Cl17 0.00807 0.00261 0.00540
Cl18 -0.02083 0.00519 0.01247
Cl19 0.01340 -0.00030 0.01436
Cl20 -0.00001 0.00026 -0.00003
Cl21 -0.00053 0.00148 -0.00010
Cl22 0.00007 -0.00004 -0.00003
Cl23 0.00035 -0.00002 0.00045
Cl24 0.00018 0.00056 0.00173
Cl25 0.00142 -0.01240 0.02085
Cl26 0.00039 0.00056 -0.00049
Cl27 0.00038 -0.00008 0.00013
Cl28 0.00033 0.00024 0.00045
Cl29 0.00126 0.00036 -0.00187
Cl30 -0.00049 -0.00034 -0.00068
Cl31 0.00000 0.00002 -0.00004
Cl32 0.00018 -0.00012 0.00114
Cl33 -0.00010 -0.00060 0.00013
Cl34 -0.00016 0.00011 -0.00013
Cl35 -0.00052 -0.00047 0.00011
Cl36 -0.00019 0.00002 0.00097
Cl37 0.00037 0.00069 -0.00016
Cl38 0.00433 -0.00472 -0.00027
Cl39 0.00234 0.01062 0.00468
Cl40 -0.00015 0.00051 0.00017
Cl41 -0.00026 0.00007 -0.00017
Cl42 -0.00001 -0.00007 -0.00037
Bi1 -0.00153 0.00111 -0.00686
Bi2 -0.00026 0.00022 -0.00181
Bi3 0.00219 -0.00015 0.00038
Bi4 -0.00008 -0.00003 -0.00133

Cl10 moved by -0.00008 -0.00065 -0.01499; energy -100600.672682
Al1 0.00146 0.00037 0.00307
Al2 0.00268 0.00208 -0.00302
Al3 0.00082 -0.00028 -0.00176
Al4 0.00072 -0.00022 0.00260
Al5 -0.00107 -0.00121 0.00226
Al6 0.01373 -0.00240 -0.01585
Al7 -0.00008 0.00113 -0.00196
Al8 0.00103 -0.00428 0.00369
Al9 0.00467 -0.00978 -0.04760
Al10 -0.00031 -0.00233 0.00152
Cl1 0.00021 0.00085 -0.00170
Cl2 0.00016 -0.00101 -0.00084
Cl3 -0.00013 0.00010 -0.00033
Cl4 -0.00070 0.00010 -0.00186
Cl5 0.00047 -0.00064 0.00001
Cl6 -0.00040 -0.00030 -0.00018
Cl7 0.00010 0.00008 0.00143
Cl8 0.00050 0.00018 -0.00212
Cl9 -0.00045 -0.00024 0.00114
Cl10 -0.01045 0.01502 0.11752
Cl11 0.00013 0.00276 -0.00289
Cl12 -0.00067 0.00003 -0.00110
Cl13 -0.00003 -0.00009 -0.00108
Cl14 -0.00007 0.00027 0.00124
Cl15 0.00079 0.00034 -0.00057
Cl16 -0.00055 -0.00045 -0.00096
Cl17 -0.00845 -0.00307 -0.00478
Cl18 0.02075 -0.00525 -0.01140
Cl19 -0.01340 0.00007 -0.01509
Cl20 0.00017 0.00055 -0.00115
Cl21 0.00005 -0.00209 0.00015
Cl22 0.00025 0.00006 0.00065
Cl23 -0.00041 0.00004 -0.00053
Cl24 -0.00127 -0.00138 -0.00306
Cl25 -0.00162 0.01194 -0.02062
Cl26 -0.00040 -0.00063 0.00190
Cl27 -0.00024 0.00041 0.00006
Cl28 0.00070 0.00037 -0.00037
Cl29 -0.00097 -0.00013 0.00179
Cl30 0.00001 -0.00015 0.00007
Cl31 -0.00020 0.00012 -0.00108
Cl32 -0.00015 0.00035 -0.00060
Cl33 -0.00015 0.00044 -0.00031
Cl34 0.00004 -0.00017 -0.00039
Cl35 0.00045 0.00107 -0.00073
Cl36 -0.00020 0.00017 0.00024
Cl37 0.00000 -0.00029 0.00125
Cl38 -0.00429 0.00441 0.00012
Cl39 -0.00260 -0.01024 -0.00452
Cl40 -0.00045 -0.00046 0.00019
Cl41 -0.00035 -0.00036 0.00027
Cl42 0.00025 0.00004 0.00030
Bi1 0.00016 0.00138 0.00710
Bi2 0.00044 0.00042 0.00096
Bi3 -0.00078 0.00139 0.00098
Bi4 0.00008 0.00090 -0.00207

Cl11 moved by 0.01500 0.00000 0.00001; energy -100600.672669
Al1 -0.00088 0.00122 0.00131
Al2 0.00001 0.00010 -0.00260
Al3 -0.00058 -0.00113 0.00041
Al4 -0.00589 0.00019 -0.00020
Al5 -0.00009 -0.00295 0.00112
Al6 0.00090 -0.00278 0.00318
Al7 -0.00194 -0.00239 -0.00520
Al8 0.05162 -0.00342 0.00037
Al9 0.00136 0.00030 -0.00043
Al10 0.01536 -0.01472 0.00335
Cl1 -0.00143 0.00414 -0.00399
Cl2 0.00015 -0.00102 0.00064
Cl3 0.00186 -0.00022 0.00000
Cl4 0.01265 0.00285 0.00825
Cl5 0.00046 -0.00039 0.00000
Cl6 0.00035 -0.00003 0.00023
Cl7 0.00110 0.00020 0.00273
Cl8 0.00139 -0.00156 -0.00026
Cl9 0.00057 0.00037 -0.00024
Cl10 -0.00116 0.00039 0.00021
Cl11 -0.12000 0.01247 -0.00215
Cl12 0.00211 -0.00014 0.00014
Cl13 0.00126 -0.00044 0.00104
Cl14 0.00008 0.00006 0.00014
Cl15 0.00009 0.00026 -0.00028
Cl16 0.00031 -0.00035 -0.00024
Cl17 -0.00036 -0.00044 0.00043
Cl18 -0.00047 0.00024 -0.00018
Cl19 0.00620 0.00906 -0.00435
Cl20 -0.00081 0.00101 -0.00060
Cl21 0.00040 0.00072 0.00035
Cl22 0.00083 0.00005 0.00021
Cl23 0.00109 0.00028 -0.00002
Cl24 -0.00059 -0.00115 -0.00145
Cl25 -0.00024 0.00005 -0.00040
Cl26 0.00010 0.00009 0.00111
Cl27 0.00004 -0.00014 0.00013
Cl28 0.00018 0.00063 -0.00051
Cl29 0.00006 0.00060 -0.00054
Cl30 0.00011 -0.00010 -0.00022
Cl31 0.00009 -0.00012 -0.00067
Cl32 0.00050 -0.00034 0.00077
Cl33 0.01442 -0.02301 0.00348
Cl34 0.01371 0.01302 0.00126
Cl35 0.00010 0.00076 -0.00053
Cl36 -0.00082 0.00041 0.00061
Cl37 0.00020 0.00029 0.00057
Cl38 0.00781 0.00042 -0.00978
Cl39 -0.00048 -0.00010 0.00021
Cl40 0.00032 0.00006 0.00071
Cl41 0.00102 0.00002 0.00066
Cl42 -0.00138 0.00341 0.00253
Bi1 -0.00041 0.00074 0.00111
Bi2 -0.00056 0.00108 -0.00131
Bi3 -0.00115 0.00109 0.00051
Bi4 0.00042 0.00033 -0.00161

Cl11 moved by -0.01500 0.00000 -0.00001; energy -100600.672642
Al1 0.00138 -0.00084 0.00074
Al2 0.00012 -0.00015 0.00091
Al3 0.00023 0.00039 -0.00047
Al4 0.00553 0.00002 0.00076
Al5 -0.00106 0.00220 0.00018
Al6 -0.00125 0.00291 -0.00337
Al7 0.00150 0.00196 0.00470
Al8 -0.05733 0.00398 0.00109
Al9 -0.00021 0.00022 -0.00074
Al10 -0.01502 0.01380 -0.00170
Cl1 0.00152 -0.00360 0.00270
Cl2 0.00043 -0.00147 0.00100
Cl3 -0.00173 0.00027 0.00009
Cl4 -0.01324 -0.00335 -0.00942
Cl5 0.00049 -0.00021 -0.00002
Cl6 -0.00015 0.00005 0.00016
Cl7 -0.00087 -0.00049 -0.00244
Cl8 -0.00144 0.00256 -0.00075
Cl9 -0.00051 -0.00093 0.00054
Cl10 0.00094 -0.00009 0.00065
Cl11 0.12586 -0.01306 0.00157
Cl12 -0.00184 -0.00055 -0.00065
Cl13 -0.00107 0.00019 -0.00124
Cl14 -0.00004 -0.00021 0.00044
Cl15 0.00049 -0.00030 -0.00013
Cl16 -0.00002 -0.00016 -0.00013
Cl17 -0.00016 -0.00005 0.00012
Cl18 0.00079 -0.00040 0.00111
Cl19 -0.00594 -0.00939 0.00393
Cl20 0.00096 -0.00022 -0.00058
Cl21 -0.00090 -0.00131 -0.00029
Cl22 -0.00052 -0.00003 0.00041
Cl23 -0.00115 -0.00027 -0.00006
Cl24 -0.00051 0.00033 0.00011
Cl25 0.00001 -0.00017 0.00018
Cl26 -0.00012 -0.00016 0.00029
Cl27 0.00009 0.00047 0.00006
Cl28 0.00086 -0.00002 0.00060
Cl29 0.00008 -0.00047 0.00050
Cl30 -0.00060 -0.00039 -0.00039
Cl31 -0.00030 0.00026 -0.00046
Cl32 -0.00047 0.00058 -0.00023
Cl33 -0.01486 0.02332 -0.00375
Cl34 -0.01358 -0.01276 -0.00179
Cl35 -0.00019 -0.00018 -0.00008
Cl36 0.00045 -0.00023 0.00061
Cl37 0.00015 0.00010 0.00053
Cl38 -0.00797 -0.00064 0.00975
Cl39 0.00021 0.00034 -0.00007
Cl40 -0.00093 -0.00001 -0.00034
Cl41 -0.00163 -0.00032 -0.00055
Cl42 0.00155 -0.00355 -0.00270
Bi1 -0.00094 0.00178 -0.00084
Bi2 0.00075 -0.00046 0.00045
Bi3 0.00259 0.00014 0.00084
Bi4 -0.00043 0.00054 -0.00181

Cl11 moved by 0.00364 0.01455 0.00000; energy -100600.672641
Al1 0.00063 -0.00025 0.00095
Al2 0.00012 0.00099 -0.00140
Al3 -0.00086 -0.00181 0.00017
Al4 -0.00417 0.00096 0.00029
Al5 -0.00089 -0.00467 0.00207
Al6 -0.00116 -0.00026 0.00571
Al7 -0.00422 -0.00052 -0.00374
Al8 -0.00203 0.01463 -0.00045
Al9 0.00115 0.00124 0.00107
Al10 0.00196 0.05588 -0.00877
Cl1 0.00066 0.00899 -0.01182
Cl2 0.00019 -0.00102 0.00067
Cl3 0.00035 -0.00028 0.00008
Cl4 0.00942 0.00002 0.00506
Cl5 0.00037 -0.00045 -0.00002
Cl6 0.00022 -0.00013 0.00014
Cl7 0.00080 -0.00099 0.00135
Cl8 -0.00114 0.00225 -0.00083
Cl9 0.00085 0.00024 -0.00049
Cl10 -0.00039 0.00054 -0.00251
Cl11 -0.01739 -0.12502 0.01559
Cl12 0.00114 -0.00117 -0.00028
Cl13 0.00093 -0.00054 0.00108
Cl14 0.00010 0.00030 0.00001
Cl15 0.00056 0.00068 -0.00053
Cl16 0.00006 -0.00012 0.00002
Cl17 -0.00054 -0.00060 0.00026
Cl18 0.00018 -0.00012 -0.00006
Cl19 0.01338 0.01332 -0.00807
Cl20 0.00004 0.00201 -0.00148
Cl21 0.00066 0.00094 0.00004
Cl22 0.00063 0.00040 0.00064
Cl23 0.00069 0.00030 -0.00007
Cl24 -0.00133 0.00244 0.00206
Cl25 -0.00017 0.00018 -0.00027
Cl26 0.00042 -0.00041 0.00147
Cl27 -0.00018 -0.00008 0.00015
Cl28 0.00015 0.00090 -0.00097
Cl29 0.00054 0.00116 -0.00093
Cl30 -0.00011 0.00000 -0.00012
Cl31 -0.00014 0.00091 -0.00069
Cl32 0.00038 -0.00085 0.00035
Cl33 -0.01900 0.00875 -0.00185
Cl34 0.01227 0.00864 0.00051
Cl35 0.00071 0.00134 -0.00076
Cl36 -0.00079 0.00043 0.00005
Cl37 0.00023 0.00051 0.00038
Cl38 0.00232 -0.00221 -0.00310
Cl39 -0.00044 -0.00045 0.00007
Cl40 -0.00004 -0.00015 0.00022
Cl41 0.00034 0.00048 0.00051
Cl42 0.00345 0.01305 0.00984
Bi1 -0.00127 -0.00020 -0.00065
Bi2 -0.00027 0.00140 -0.00064
Bi3 -0.00023 -0.00172 0.00056
Bi4 0.00085 0.00013 -0.00085

Cl11 moved by -0.00364 -0.01455 0.00000; energy -100600.672676
Al1 -0.00014 0.00063 0.00109
Al2 0.00000 -0.00102 -0.00027
Al3 0.00053 0.00106 -0.00023
Al4 0.00378 -0.00074 0.00027
Al5 -0.00026 0.00384 -0.00075
Al6 0.00081 0.00031 -0.00592
Al7 0.00369 0.00012 0.00324
Al8 0.00183 -0.01383 0.00168
Al9 0.00001 -0.00072 -0.00223
Al10 -0.00144 -0.05117 0.00916
Cl1 -0.00055 -0.00829 0.01024
Cl2 0.00039 -0.00146 0.00097
Cl3 -0.00027 0.00034 0.00004
Cl4 -0.00979 -0.00041 -0.00600
Cl5 0.00058 -0.00015 -0.00001
Cl6 -0.00002 0.00014 0.00024
Cl7 -0.00060 0.00067 -0.00111
Cl8 0.00108 -0.00119 -0.00020
Cl9 -0.00080 -0.00079 0.00080
Cl10 0.00017 -0.00024 0.00342
Cl11 0.01741 0.11883 -0.01480
Cl12 -0.00087 0.00048 -0.00023
Cl13 -0.00073 0.00028 -0.00126
Cl14 -0.00006 -0.00044 0.00057
Cl15 0.00002 -0.00072 0.00011
Cl16 0.00024 -0.00038 -0.00038
Cl17 0.00002 0.00011 0.00029
Cl18 0.00013 -0.00003 0.00098
Cl19 -0.01344 -0.01385 0.00779
Cl20 0.00011 -0.00121 0.00030
Cl21 -0.00114 -0.00153 0.00001
Cl22 -0.00033 -0.00038 -0.00003
Cl23 -0.00075 -0.00028 -0.00002
Cl24 0.00025 -0.00336 -0.00350
Cl25 -0.00006 -0.00030 0.00004
Cl26 -0.00044 0.00034 -0.00006
Cl27 0.00031 0.00040 0.00005
Cl28 0.00088 -0.00028 0.00106
Cl29 -0.00040 -0.00103 0.00089
Cl30 -0.00037 -0.00049 -0.00050
Cl31 -0.00006 -0.00078 -0.00044
Cl32 -0.00035 0.00108 0.00019
Cl33 0.01857 -0.00894 0.00165
Cl34 -0.01209 -0.00850 -0.00104
Cl35 -0.00079 -0.00075 0.00014
Cl36 0.00040 -0.00024 0.00117
Cl37 0.00011 -0.00012 0.00072
Cl38 -0.00224 0.00200 0.00277
Cl39 0.00017 0.00070 0.00007
Cl40 -0.00056 0.00019 0.00015
Cl41 -0.00095 -0.00077 -0.00040
Cl42 -0.00318 -0.01276 -0.00965
Bi1 -0.00008 0.00271 0.00094
Bi2 0.00045 -0.00075 -0.00022
Bi3 0.00165 0.00293 0.00080
Bi4 -0.00084 0.00074 -0.00258

Cl11 moved by 0.00008 0.00065 0.01499; energy -100600.673222
Al1 -0.00018 0.00033 0.00143
Al2 -0.00008 0.00008 -0.00150
Al3 0.00014 0.00005 -0.00053
Al4 -0.00290 0.00048 0.00126
Al5 -0.00064 0.00362 0.00077
Al6 -0.00044 0.00247 -0.00142
Al7 -0.00225 0.00028 0.00037
Al8 0.00229 -0.00028 0.00987
Al9 0.00015 0.00030 -0.00166
Al10 0.00031 -0.00788 0.01100
Cl1 -0.00081 -0.01243 0.01045
Cl2 0.00036 -0.00144 0.00120
Cl3 -0.00009 0.00007 0.00017
Cl4 0.01091 0.00177 0.00439
Cl5 0.00053 -0.00038 0.00007
Cl6 0.00017 0.00007 0.00057
Cl7 0.00117 -0.00004 0.00116
Cl8 0.00023 0.00031 -0.00077
Cl9 -0.00032 -0.00079 0.00040
Cl10 0.00013 -0.00125 0.00307
Cl11 -0.00213 0.01037 -0.04759
Cl12 0.00013 -0.00045 -0.00123
Cl13 0.00068 -0.00026 0.00082
Cl14 -0.00002 -0.00026 0.00070
Cl15 0.00018 -0.00017 -0.00020
Cl16 0.00016 -0.00028 -0.00028
Cl17 -0.00020 -0.00026 0.00038
Cl18 0.00044 -0.00017 0.00098
Cl19 -0.00243 -0.00343 -0.00035
Cl20 0.00010 -0.00015 -0.00143
Cl21 0.00012 -0.00018 -0.00010
Cl22 0.00008 -0.00015 0.00022
Cl23 0.00042 0.00029 -0.00016
Cl24 -0.00087 0.00159 0.00053
Cl25 -0.00003 -0.00025 0.00038
Cl26 0.00014 -0.00017 0.00101
Cl27 0.00017 0.00008 0.00017
Cl28 0.00091 -0.00020 0.00121
Cl29 -0.00003 -0.00003 0.00009
Cl30 -0.00035 -0.00033 -0.00034
Cl31 -0.00005 0.00007 -0.00090
Cl32 0.00023 -0.00010 0.00049
Cl33 0.00291 -0.00257 -0.00387
Cl34 -0.00075 -0.00093 -0.00199
Cl35 -0.00073 -0.00041 -0.00007
Cl36 0.00045 -0.00020 0.00101
Cl37 0.00012 0.00018 0.00105
Cl38 -0.00924 -0.00028 0.00784
Cl39 0.00002 0.00007 0.00009
Cl40 -0.00025 0.00012 0.00064
Cl41 -0.00035 -0.00020 -0.00008
Cl42 0.00227 0.00936 0.00439
Bi1 -0.00045 0.00194 -0.00044
Bi2 -0.00016 0.00055 -0.00145
Bi3 0.00049 0.00070 0.00125
Bi4 -0.00066 0.00078 -0.00306

Cl11 moved by -0.00008 -0.00065 -0.01499; energy -100600.673229
Al1 0.00068 0.00005 0.00063
Al2 0.00021 -0.00012 -0.00018
Al3 -0.00048 -0.00079 0.00047
Al4 0.00253 -0.00028 -0.00071
Al5 -0.00051 -0.00446 0.00053
Al6 0.00008 -0.00235 0.00123
Al7 0.00176 -0.00068 -0.00086
Al8 -0.00181 0.00095 -0.00860
Al9 0.00101 0.00022 0.00049
Al10 0.00004 0.00679 -0.00918
Cl1 0.00095 0.01340 -0.01214
Cl2 0.00022 -0.00104 0.00044
Cl3 0.00019 -0.00001 -0.00007
Cl4 -0.01150 -0.00224 -0.00540
Cl5 0.00042 -0.00022 -0.00010
Cl6 0.00002 -0.00005 -0.00019
Cl7 -0.00094 -0.00026 -0.00090
Cl8 -0.00032 0.00074 -0.00026
Cl9 0.00037 0.00023 -0.00009
Cl10 -0.00035 0.00149 -0.00210
Cl11 0.00170 -0.01072 0.04708
Cl12 0.00014 -0.00023 0.00071
Cl13 -0.00048 0.00001 -0.00101
Cl14 0.00006 0.00012 -0.00012
Cl15 0.00040 0.00013 -0.00021
Cl16 0.00013 -0.00022 -0.00009
Cl17 -0.00031 -0.00024 0.00016
Cl18 -0.00012 0.00001 -0.00005
Cl19 0.00278 0.00326 -0.00014
Cl20 0.00004 0.00095 0.00027
Cl21 -0.00060 -0.00041 0.00015
Cl22 0.00023 0.00017 0.00039
Cl23 -0.00048 -0.00028 0.00008
Cl24 -0.00021 -0.00248 -0.00189
Cl25 -0.00020 0.00013 -0.00060
Cl26 -0.00016 0.00010 0.00039
Cl27 -0.00003 0.00025 0.00003
Cl28 0.00012 0.00082 -0.00114
Cl29 0.00017 0.00017 -0.00014
Cl30 -0.00014 -0.00016 -0.00027
Cl31 -0.00015 0.00007 -0.00023
Cl32 -0.00020 0.00033 0.00005
Cl33 -0.00298 0.00226 0.00372
Cl34 0.00059 0.00086 0.00148
Cl35 0.00066 0.00101 -0.00054
Cl36 -0.00084 0.00039 0.00021
Cl37 0.00023 0.00021 0.00004
Cl38 0.00899 0.00006 -0.00792
Cl39 -0.00029 0.00018 0.00004
Cl40 -0.00035 -0.00008 -0.00028
Cl41 -0.00026 -0.00010 0.00019
Cl42 -0.00203 -0.00922 -0.00443
Bi1 -0.00091 0.00057 0.00070
Bi2 0.00035 0.00008 0.00058
Bi3 0.00094 0.00055 0.00011
Bi4 0.00067 0.00009 -0.00036

Cl12 moved by 0.01500 0.00000 0.00001; energy -100600.672679
Al1 -0.00213 -0.00450 0.00111
Al2 -0.00064 -0.00012 -0.00071
Al3 0.00065 -0.00053 -0.00014
Al4 0.01613 -0.00358 -0.01466
Al5 -0.00068 -0.00070 0.00141
Al6 0.00108 0.00178 -0.00405
Al7 -0.00166 0.00061 0.00051
Al8 0.05624 -0.00084 -0.00249
Al9 -0.00006 0.00032 -0.00132
Al10 -0.00561 -0.00084 0.00095
Cl1 0.00038 0.00055 -0.00127
Cl2 0.00044 -0.00150 0.00086
Cl3 0.01027 0.00503 0.00940
Cl4 0.01501 -0.00706 -0.02306
Cl5 0.00000 -0.00030 0.00010
Cl6 0.00029 0.00007 0.00052
Cl7 0.00047 -0.00030 -0.00040
Cl8 0.00128 0.00270 -0.00131
Cl9 -0.00116 -0.00022 0.00029
Cl10 0.00054 0.00012 0.00124
Cl11 0.00189 0.00027 -0.00023
Cl12 -0.12092 0.00558 0.01280
Cl13 -0.00093 0.00012 0.00011
Cl14 -0.00010 -0.00002 0.00038
Cl15 0.00064 -0.00017 -0.00031
Cl16 0.00080 0.00047 0.00048
Cl17 0.00013 -0.00014 0.00031
Cl18 0.00028 -0.00035 0.00117
Cl19 0.00836 -0.00907 0.00503
Cl20 0.00103 0.00100 -0.00111
Cl21 0.00006 -0.00052 -0.00001
Cl22 -0.00030 0.00001 0.00024
Cl23 -0.00141 0.00464 0.00226
Cl24 0.00070 0.00016 -0.00046
Cl25 0.00000 -0.00030 0.00025
Cl26 0.00018 -0.00019 0.00079
Cl27 -0.00015 -0.00002 0.00026
Cl28 0.00040 0.00030 -0.00007
Cl29 -0.00049 -0.00030 0.00048
Cl30 -0.00052 -0.00035 -0.00056
Cl31 0.00008 0.00042 -0.00072
Cl32 -0.00180 -0.00194 0.00553
Cl33 0.01126 0.00829 -0.00115
Cl34 0.00251 -0.00064 -0.00036
Cl35 0.00032 0.00028 -0.00039
Cl36 -0.00048 0.00020 0.00056
Cl37 0.00005 0.00021 0.00065
Cl38 0.00636 0.00051 0.01047
Cl39 0.00038 0.00026 0.00010
Cl40 -0.00008 0.00032 0.00105
Cl41 -0.00017 -0.00100 -0.00063
Cl42 0.00132 0.00006 0.00015
Bi1 -0.00212 0.00153 -0.00043
Bi2 0.00025 -0.00022 -0.00325
Bi3 0.00105 -0.00050 0.00167
Bi4 0.00059 0.00044 -0.00204

Cl12 moved by -0.01500 0.00000 -0.00001; energy -100600.672705
Al1 0.00257 0.00490 0.00095
Al2 0.00075 0.00009 -0.00099
Al3 -0.00099 -0.00021 0.00006
Al4 -0.01660 0.00383 0.01532
Al5 -0.00046 -0.00012 -0.00008
Al6 -0.00144 -0.00167 0.00385
Al7 0.00116 -0.00103 -0.00101
Al8 -0.05034 0.00161 0.00402
Al9 0.00122 0.00022 0.00016
Al10 0.00587 0.00001 0.00069
Cl1 -0.00027 0.00011 -0.00015
Cl2 0.00014 -0.00098 0.00078
Cl3 -0.01037 -0.00505 -0.00952
Cl4 -0.01518 0.00649 0.02166
Cl5 0.00095 -0.00030 -0.00012
Cl6 -0.00009 -0.00005 -0.00013
Cl7 -0.00029 -0.00001 0.00066
Cl8 -0.00141 -0.00170 0.00028
Cl9 0.00122 -0.00033 0.00000
Cl10 -0.00076 0.00017 -0.00037
Cl11 -0.00207 -0.00081 -0.00015
Cl12 0.11516 -0.00616 -0.01341
Cl13 0.00112 -0.00038 -0.00028
Cl14 0.00014 -0.00012 0.00020
Cl15 -0.00006 0.00014 -0.00011
Cl16 -0.00050 -0.00097 -0.00084
Cl17 -0.00064 -0.00036 0.00024
Cl18 0.00004 0.00020 -0.00023
Cl19 -0.00786 0.00868 -0.00542
Cl20 -0.00087 -0.00017 -0.00008
Cl21 -0.00054 -0.00007 0.00006
Cl22 0.00060 0.00001 0.00038
Cl23 0.00143 -0.00449 -0.00227
Cl24 -0.00180 -0.00099 -0.00089
Cl25 -0.00023 0.00018 -0.00047
Cl26 -0.00020 0.00011 0.00062
Cl27 0.00028 0.00034 -0.00006
Cl28 0.00063 0.00031 0.00015
Cl29 0.00063 0.00043 -0.00052
Cl30 0.00003 -0.00014 -0.00006
Cl31 -0.00028 -0.00028 -0.00042
Cl32 0.00186 0.00208 -0.00479
Cl33 -0.01132 -0.00824 0.00093
Cl34 -0.00271 0.00063 -0.00017
Cl35 -0.00039 0.00032 -0.00022
Cl36 0.00009 -0.00001 0.00066
Cl37 0.00029 0.00018 0.00045
Cl38 -0.00630 -0.00073 -0.01055
Cl39 -0.00065 -0.00002 0.00004
Cl40 -0.00051 -0.00026 -0.00066
Cl41 -0.00044 0.00069 0.00072
Cl42 -0.00109 -0.00008 -0.00022
Bi1 0.00075 0.00099 0.00070
Bi2 -0.00007 0.00084 0.00231
Bi3 0.00036 0.00173 -0.00030
Bi4 -0.00058 0.00044 -0.00140

Cl12 moved by 0.00364 0.01455 0.00000; energy -100600.673173
Al1 -0.00374 -0.00117 0.00158
Al2 0.00032 0.00013 -0.00096
Al3 -0.00017 -0.00021 -0.00013
Al4 0.00291 0.00968 0.00854
Al5 -0.00055 -0.00095 0.00122
Al6 -0.00065 0.00254 0.00074
Al7 -0.00073 -0.00023 0.00032
Al8 0.00877 0.00899 0.00184
Al9 0.00030 0.00059 -0.00091
Al10 -0.00452 0.00028 0.00123
Cl1 0.00037 0.00031 -0.00130
Cl2 0.00034 -0.00132 0.00108
Cl3 0.00467 0.00080 0.00381
Cl4 -0.00299 -0.00432 -0.00081
Cl5 0.00064 -0.00019 0.00004
Cl6 -0.00005 0.00004 0.00039
Cl7 0.00012 -0.00015 0.00000
Cl8 0.00123 0.00182 -0.00146
Cl9 -0.00009 0.00029 -0.00156
Cl10 0.00006 -0.00013 0.00028
Cl11 0.00059 -0.00102 -0.00027
Cl12 -0.02279 -0.04955 -0.01672
Cl13 0.00003 -0.00076 0.00083
Cl14 0.00001 0.00000 0.00035
Cl15 0.00043 0.00017 -0.00036
Cl16 0.00085 0.00012 0.00045
Cl17 -0.00032 -0.00040 0.00032
Cl18 0.00038 -0.00030 0.00089
Cl19 -0.00576 0.00332 -0.00314
Cl20 0.00091 0.00137 -0.00129
Cl21 -0.00015 -0.00006 -0.00011
Cl22 0.00005 -0.00010 0.00024
Cl23 0.00355 0.01466 0.00939
Cl24 -0.00019 -0.00014 -0.00055
Cl25 -0.00007 -0.00016 0.00017
Cl26 0.00001 0.00000 0.00080
Cl27 0.00006 0.00022 0.00011
Cl28 0.00054 0.00039 0.00011
Cl29 0.00020 0.00003 -0.00010
Cl30 -0.00038 -0.00031 -0.00049
Cl31 0.00036 0.00069 -0.00115
Cl32 -0.00137 0.00281 -0.01018
Cl33 0.01366 0.00721 -0.00150
Cl34 0.00008 0.00016 -0.00054
Cl35 0.00008 0.00050 -0.00041
Cl36 -0.00029 0.00029 0.00077
Cl37 0.00016 0.00030 0.00059
Cl38 0.00435 -0.00173 0.00548
Cl39 0.00000 -0.00001 0.00012
Cl40 -0.00064 -0.00025 -0.00061
Cl41 -0.00116 0.00362 0.00245
Cl42 0.00097 0.00006 0.00027
Bi1 -0.00136 0.00092 -0.00040
Bi2 0.00027 0.00173 0.00073
Bi3 0.00074 -0.00065 0.00185
Bi4 -0.00007 0.00010 -0.00204

Cl12 moved by -0.00364 -0.01455 0.00000; energy -100600.673182
Al1 0.00426 0.00154 0.00046
Al2 -0.00020 -0.00016 -0.00073
Al3 -0.00018 -0.00054 0.00006
Al4 -0.00335 -0.00931 -0.00805
Al5 -0.00061 0.00014 0.00011
Al6 0.00030 -0.00240 -0.00091
Al7 0.00023 -0.00019 -0.00080
Al8 -0.00866 -0.00831 -0.00049
Al9 0.00086 -0.00006 -0.00025
Al10 0.00475 -0.00110 0.00041
Cl1 -0.00025 0.00034 -0.00012
Cl2 0.00024 -0.00116 0.00056
Cl3 -0.00461 -0.00072 -0.00373
Cl4 0.00244 0.00395 0.00004
Cl5 0.00031 -0.00041 -0.00006
Cl6 0.00024 -0.00002 0.00000
Cl7 0.00007 -0.00016 0.00024
Cl8 -0.00136 -0.00080 0.00044
Cl9 0.00015 -0.00085 0.00190
Cl10 -0.00028 0.00043 0.00059
Cl11 -0.00077 0.00047 -0.00011
Cl12 0.02303 0.04892 0.01631
Cl13 0.00017 0.00051 -0.00101
Cl14 0.00003 -0.00014 0.00023
Cl15 0.00015 -0.00020 -0.00005
Cl16 -0.00057 -0.00062 -0.00081
Cl17 -0.00020 -0.00010 0.00023
Cl18 -0.00006 0.00014 0.00004
Cl19 0.00617 -0.00351 0.00268
Cl20 -0.00074 -0.00055 0.00010
Cl21 -0.00033 -0.00052 0.00016
Cl22 0.00025 0.00013 0.00037
Cl23 -0.00366 -0.01506 -0.00977
Cl24 -0.00091 -0.00068 -0.00079
Cl25 -0.00015 0.00004 -0.00039
Cl26 -0.00003 -0.00007 0.00061
Cl27 0.00008 0.00010 0.00009
Cl28 0.00050 0.00023 -0.00002
Cl29 -0.00006 0.00011 0.00005
Cl30 -0.00011 -0.00018 -0.00012
Cl31 -0.00057 -0.00056 0.00002
Cl32 0.00137 -0.00261 0.01064
Cl33 -0.01355 -0.00717 0.00126
Cl34 -0.00021 -0.00022 0.00002
Cl35 -0.00015 0.00010 -0.00021
Cl36 -0.00009 -0.00011 0.00044
Cl37 0.00019 0.00009 0.00050
Cl38 -0.00435 0.00145 -0.00569
Cl39 -0.00027 0.00025 0.00002
Cl40 0.00004 0.00029 0.00097
Cl41 0.00051 -0.00380 -0.00225
Cl42 -0.00073 -0.00008 -0.00034
Bi1 0.00001 0.00159 0.00066
Bi2 -0.00009 -0.00109 -0.00162
Bi3 0.00069 0.00186 -0.00048
Bi4 0.00008 0.00077 -0.00138

Cl12 moved by 0.00008 0.00065 0.01499; energy -100600.672615
Al1 -0.00246 -0.00174 0.00290
Al2 -0.00108 -0.00002 -0.00253
Al3 0.00034 0.00167 -0.00110
Al4 -0.00367 0.01329 0.05482
Al5 -0.00070 -0.00082 0.00131
Al6 -0.00115 0.00456 -0.00324
Al7 0.00081 -0.00012 -0.00037
Al8 -0.01483 0.00270 0.01648
Al9 -0.00032 0.00062 -0.00280
Al10 -0.00098 -0.00049 0.00229
Cl1 0.00022 0.00013 -0.00152
Cl2 0.00039 -0.00126 0.00171
Cl3 0.00705 0.00254 0.00429
Cl4 -0.02209 0.00477 0.01235
Cl5 -0.00010 -0.00096 0.00026
Cl6 0.00071 0.00014 0.00096
Cl7 0.00004 -0.00008 0.00094
Cl8 0.00019 0.00101 -0.00206
Cl9 -0.00015 -0.00400 0.00361
Cl10 0.00068 -0.00023 0.00127
Cl11 0.00032 -0.00043 -0.00116
Cl12 0.01288 -0.02213 -0.12628
Cl13 0.00023 -0.00020 0.00147
Cl14 -0.00010 -0.00070 0.00156
Cl15 0.00031 0.00024 -0.00032
Cl16 0.00058 0.00010 0.00015
Cl17 -0.00006 -0.00028 0.00060
Cl18 0.00065 -0.00039 0.00184
Cl19 0.00442 -0.00458 -0.00038
Cl20 0.00032 0.00081 -0.00138
Cl21 -0.00032 -0.00012 -0.00007
Cl22 0.00007 -0.00021 0.00016
Cl23 0.00298 0.01042 0.00403
Cl24 -0.00045 0.00006 -0.00064
Cl25 0.00004 -0.00031 0.00073
Cl26 -0.00004 -0.00014 0.00134
Cl27 -0.00029 -0.00055 0.00052
Cl28 0.00047 0.00040 0.00028
Cl29 0.00012 -0.00046 0.00025
Cl30 -0.00049 -0.00043 -0.00039
Cl31 0.00034 0.00075 -0.00176
Cl32 0.00207 -0.01051 0.02062
Cl33 0.00161 0.00052 -0.00169
Cl34 -0.00023 -0.00025 -0.00072
Cl35 0.00016 0.00028 -0.00036
Cl36 -0.00032 0.00027 0.00096
Cl37 0.00007 0.00006 0.00128
Cl38 0.01300 -0.00012 0.01427
Cl39 0.00031 0.00010 0.00049
Cl40 0.00047 0.00069 0.00253
Cl41 -0.00135 0.00435 0.00170
Cl42 0.00034 -0.00005 -0.00017
Bi1 -0.00097 0.00109 -0.00107
Bi2 -0.00098 -0.00021 -0.00728
Bi3 0.00023 -0.00148 0.00293
Bi4 0.00070 0.00166 -0.00364

Cl12 moved by -0.00008 -0.00065 -0.01499; energy -100600.672594
Al1 0.00295 0.00211 -0.00085
Al2 0.00121 -0.00002 0.00085
Al3 -0.00069 -0.00238 0.00104
Al4 0.00306 -0.01477 -0.05980
Al5 -0.00045 0.00001 -0.00001
Al6 0.00078 -0.00442 0.00309
Al7 -0.00130 -0.00030 -0.00012
Al8 0.01490 -0.00195 -0.01513
Al9 0.00148 -0.00008 0.00164
Al10 0.00131 -0.00036 -0.00066
Cl1 -0.00011 0.00052 0.00012
Cl2 0.00019 -0.00122 -0.00007
Cl3 -0.00707 -0.00251 -0.00424
Cl4 0.02213 -0.00530 -0.01343
Cl5 0.00105 0.00036 -0.00028
Cl6 -0.00052 -0.00013 -0.00057
Cl7 0.00014 -0.00023 -0.00069
Cl8 -0.00027 0.00006 0.00102
Cl9 0.00022 0.00332 -0.00319
Cl10 -0.00090 0.00052 -0.00041
Cl11 -0.00051 -0.00010 0.00078
Cl12 -0.01271 0.02303 0.13146
Cl13 -0.00003 -0.00006 -0.00164
Cl14 0.00014 0.00055 -0.00097
Cl15 0.00027 -0.00028 -0.00009
Cl16 -0.00029 -0.00061 -0.00051
Cl17 -0.00046 -0.00022 -0.00006
Cl18 -0.00033 0.00024 -0.00091
Cl19 -0.00413 0.00445 -0.00017
Cl20 -0.00018 -0.00001 0.00021
Cl21 -0.00017 -0.00047 0.00012
Cl22 0.00024 0.00022 0.00045
Cl23 -0.00304 -0.01053 -0.00412
Cl24 -0.00065 -0.00088 -0.00070
Cl25 -0.00027 0.00019 -0.00095
Cl26 0.00003 0.00006 0.00006
Cl27 0.00043 0.00088 -0.00033
Cl28 0.00057 0.00022 -0.00019
Cl29 0.00003 0.00060 -0.00031
Cl30 0.00000 -0.00006 -0.00022
Cl31 -0.00054 -0.00062 0.00063
Cl32 -0.00209 0.01107 -0.02054
Cl33 -0.00199 -0.00076 0.00151
Cl34 0.00010 0.00019 0.00020
Cl35 -0.00024 0.00031 -0.00026
Cl36 -0.00006 -0.00008 0.00026
Cl37 0.00028 0.00033 -0.00018
Cl38 -0.01269 -0.00009 -0.01425
Cl39 -0.00058 0.00014 -0.00035
Cl40 -0.00108 -0.00065 -0.00218
Cl41 0.00072 -0.00455 -0.00157
Cl42 -0.00012 0.00002 0.00009
Bi1 -0.00039 0.00143 0.00133
Bi2 0.00117 0.00087 0.00644
Bi3 0.00119 0.00269 -0.00155
Bi4 -0.00071 -0.00078 0.00021

Cl13 moved by 0.01500 0.00000 0.00001; energy -100600.673318
Al1 0.00104 -0.00250 0.00139
Al2 -0.00035 -0.00031 -0.00152
Al3 0.00010 -0.00017 0.00029
Al4 0.01008 -0.00350 -0.00615
Al5 -0.00069 -0.00006 0.00084
Al6 -0.00016 0.00002 -0.00053
Al7 -0.00040 -0.00020 -0.00041
Al8 0.00085 -0.00085 -0.00305
Al9 0.00027 0.00041 -0.00066
Al10 -0.00049 -0.00086 0.00091
Cl1 0.00009 0.00040 -0.00085
Cl2 0.00032 -0.00147 0.00085
Cl3 0.00889 0.00000 -0.00991
Cl4 0.00669 0.00341 0.01369
Cl5 -0.00056 0.00468 -0.00148
Cl6 -0.00035 -0.00037 0.00055
Cl7 0.00015 -0.00012 0.00024
Cl8 -0.00014 0.00097 -0.00077
Cl9 -0.00009 -0.00028 0.00015
Cl10 0.00007 0.00015 0.00056
Cl11 0.00109 0.00029 0.00037
Cl12 -0.00090 -0.00016 -0.00014
Cl13 -0.03474 0.01085 0.00286
Cl14 0.00002 0.00002 -0.00004
Cl15 0.00150 -0.00149 0.00005
Cl16 0.00472 0.00394 -0.00097
Cl17 -0.00018 -0.00014 0.00021
Cl18 0.00036 -0.00015 0.00032
Cl19 0.00015 -0.00038 0.00058
Cl20 0.00014 0.00039 -0.00061
Cl21 -0.00023 -0.00035 0.00005
Cl22 0.00002 0.00001 0.00031
Cl23 -0.00226 0.00079 -0.00079
Cl24 -0.00019 -0.00019 -0.00061
Cl25 -0.00002 -0.00031 -0.00001
Cl26 0.00002 -0.00004 0.00098
Cl27 -0.00114 -0.00549 0.00093
Cl28 0.00023 0.00034 -0.00017
Cl29 0.00007 -0.00004 0.00004
Cl30 -0.00042 -0.00026 -0.00031
Cl31 -0.00022 -0.00004 -0.00056
Cl32 -0.00199 -0.00012 -0.00026
Cl33 0.00004 0.00050 0.00008
Cl34 0.00012 0.00000 -0.00033
Cl35 0.00029 0.00011 -0.00034
Cl36 -0.00023 0.00003 0.00059
Cl37 0.00012 0.00018 0.00060
Cl38 -0.00005 -0.00007 0.00002
Cl39 -0.00003 0.00023 0.00008
Cl40 -0.00006 0.00077 0.00083
Cl41 -0.00030 -0.00003 0.00006
Cl42 0.00030 0.00005 0.00008
Bi1 -0.00213 0.00196 0.00022
Bi2 0.00744 -0.01051 0.00277
Bi3 0.00082 0.00030 0.00070
Bi4 0.00230 -0.00036 -0.00172

Cl13 moved by -0.01500 0.00000 -0.00001; energy -100600.673316
Al1 -0.00058 0.00287 0.00068
Al2 0.00047 0.00027 -0.00016
Al3 -0.00044 -0.00057 -0.00034
Al4 -0.01031 0.00360 0.00651
Al5 -0.00046 -0.00075 0.00047
Al6 -0.00019 0.00010 0.00035
Al7 -0.00011 -0.00022 -0.00007
Al8 -0.00072 0.00163 0.00428
Al9 0.00087 0.00013 -0.00050
Al10 0.00074 0.00002 0.00072
Cl1 0.00003 0.00026 -0.00056
Cl2 0.00027 -0.00102 0.00079
Cl3 -0.00899 0.00011 0.01026
Cl4 -0.00698 -0.00377 -0.01437
Cl5 0.00155 -0.00518 0.00142
Cl6 0.00057 0.00042 -0.00017
Cl7 0.00004 -0.00020 -0.00001
Cl8 0.00006 0.00010 -0.00026
Cl9 0.00014 -0.00028 0.00015
Cl10 -0.00029 0.00015 0.00031
Cl11 -0.00125 -0.00083 -0.00074
Cl12 0.00115 -0.00053 -0.00039
Cl13 0.03471 -0.01070 -0.00322
Cl14 0.00002 -0.00016 0.00061
Cl15 -0.00089 0.00140 -0.00046
Cl16 -0.00454 -0.00459 0.00064
Cl17 -0.00033 -0.00036 0.00033
Cl18 -0.00003 -0.00001 0.00060
Cl19 0.00020 0.00019 -0.00104
Cl20 0.00001 0.00042 -0.00056
Cl21 -0.00025 -0.00024 0.00000
Cl22 0.00028 0.00001 0.00030
Cl23 0.00221 -0.00072 0.00063
Cl24 -0.00089 -0.00064 -0.00074
Cl25 -0.00020 0.00019 -0.00021
Cl26 -0.00004 -0.00003 0.00043
Cl27 0.00123 0.00573 -0.00072
Cl28 0.00080 0.00028 0.00026
Cl29 0.00008 0.00017 -0.00009
Cl30 -0.00008 -0.00023 -0.00031
Cl31 0.00002 0.00018 -0.00057
Cl32 0.00204 0.00026 0.00078
Cl33 -0.00027 -0.00065 -0.00027
Cl34 -0.00024 -0.00006 -0.00019
Cl35 -0.00035 0.00049 -0.00028
Cl36 -0.00016 0.00016 0.00063
Cl37 0.00022 0.00021 0.00049
Cl38 0.00002 -0.00018 -0.00026
Cl39 -0.00023 0.00002 0.00006
Cl40 -0.00055 -0.00071 -0.00046
Cl41 -0.00031 -0.00026 0.00005
Cl42 -0.00006 -0.00008 -0.00016
Bi1 0.00074 0.00056 0.00005
Bi2 -0.00707 0.01091 -0.00367
Bi3 0.00061 0.00092 0.00067
Bi4 -0.00225 0.00122 -0.00171

Cl13 moved by 0.00364 0.01455 0.00000; energy -100600.672816
Al1 -0.00361 -0.00082 0.00185
Al2 0.00073 0.00092 0.00075
Al3 -0.00038 -0.00088 0.00047
Al4 -0.00101 0.02045 0.02393
Al5 -0.00083 -0.00234 -0.00019
Al6 -0.00039 -0.00014 -0.00023
Al7 -0.00032 -0.00034 0.00046
Al8 0.00031 0.00078 0.00124
Al9 0.00123 0.00050 -0.00087
Al10 0.00020 -0.00045 0.00088
Cl1 0.00006 0.00026 -0.00041
Cl2 0.00007 -0.00127 0.00129
Cl3 0.00193 -0.00191 -0.00123
Cl4 0.00241 -0.00110 0.00312
Cl5 0.00404 0.00333 -0.00165
Cl6 -0.00390 -0.00244 -0.00077
Cl7 0.00005 -0.00024 -0.00017
Cl8 0.00045 0.00094 -0.00126
Cl9 0.00018 -0.00027 0.00003
Cl10 -0.00034 0.00013 0.00043
Cl11 -0.00011 -0.00047 -0.00017
Cl12 0.00012 -0.00100 -0.00028
Cl13 0.00274 -0.10557 -0.00315
Cl14 0.00028 0.00183 0.00041
Cl15 -0.00043 0.00244 -0.00077
Cl16 0.00719 0.00462 -0.00032
Cl17 -0.00045 -0.00078 0.00018
Cl18 0.00002 0.00012 0.00070
Cl19 0.00021 -0.00023 -0.00043
Cl20 0.00013 0.00076 -0.00057
Cl21 -0.00010 -0.00008 -0.00011
Cl22 0.00021 0.00002 -0.00024
Cl23 0.00351 0.00704 -0.01242
Cl24 -0.00034 -0.00026 -0.00046
Cl25 -0.00036 0.00045 0.00043
Cl26 -0.00005 -0.00006 0.00013
Cl27 0.00460 0.01580 -0.00201
Cl28 0.00197 0.00052 0.00102
Cl29 0.00015 0.00029 -0.00010
Cl30 -0.00021 -0.00029 -0.00085
Cl31 0.00030 0.00099 -0.00113
Cl32 -0.00228 0.01097 0.00779
Cl33 -0.00009 -0.00041 -0.00018
Cl34 -0.00015 -0.00001 -0.00037
Cl35 -0.00065 0.00122 -0.00027
Cl36 0.00036 0.00023 0.00133
Cl37 0.00024 0.00085 0.00001
Cl38 0.00000 -0.00028 -0.00018
Cl39 -0.00046 -0.00038 -0.00010
Cl40 -0.00057 -0.00301 -0.00205
Cl41 -0.00016 0.00016 -0.00010
Cl42 0.00002 0.00000 -0.00023
Bi1 -0.00102 -0.00057 -0.00183
Bi2 -0.00950 0.05279 -0.01152
Bi3 0.00034 -0.00035 0.00205
Bi4 -0.00631 -0.00246 -0.00184

Cl13 moved by -0.00364 -0.01455 0.00000; energy -100600.672830
Al1 0.00408 0.00112 0.00019
Al2 -0.00060 -0.00096 -0.00241
Al3 0.00003 0.00013 -0.00051
Al4 0.00050 -0.02044 -0.02293
Al5 -0.00031 0.00156 0.00149
Al6 0.00003 0.00025 0.00007
Al7 -0.00019 -0.00007 -0.00093
Al8 -0.00019 0.00002 0.00008
Al9 -0.00007 0.00003 -0.00029
Al10 0.00006 -0.00037 0.00075
Cl1 0.00005 0.00039 -0.00099
Cl2 0.00051 -0.00120 0.00035
Cl3 -0.00172 0.00200 0.00124
Cl4 -0.00285 0.00060 -0.00417
Cl5 -0.00302 -0.00383 0.00156
Cl6 0.00404 0.00242 0.00116
Cl7 0.00014 -0.00008 0.00040
Cl8 -0.00054 0.00014 0.00022
Cl9 -0.00012 -0.00028 0.00027
Cl10 0.00012 0.00017 0.00043
Cl11 -0.00007 -0.00008 -0.00021
Cl12 0.00014 0.00030 -0.00026
Cl13 -0.00139 0.10271 0.00361
Cl14 -0.00024 -0.00200 0.00013
Cl15 0.00104 -0.00252 0.00037
Cl16 -0.00715 -0.00526 0.00001
Cl17 -0.00007 0.00028 0.00036
Cl18 0.00031 -0.00028 0.00022
Cl19 0.00014 0.00005 -0.00005
Cl20 0.00002 0.00004 -0.00060
Cl21 -0.00038 -0.00051 0.00016
Cl22 0.00009 0.00000 0.00084
Cl23 -0.00357 -0.00703 0.01251
Cl24 -0.00075 -0.00055 -0.00086
Cl25 0.00014 -0.00056 -0.00065
Cl26 0.00004 -0.00002 0.00127
Cl27 -0.00441 -0.01527 0.00219
Cl28 -0.00093 0.00009 -0.00093
Cl29 0.00000 -0.00015 0.00005
Cl30 -0.00028 -0.00020 0.00022
Cl31 -0.00050 -0.00085 0.00001
Cl32 0.00224 -0.01045 -0.00701
Cl33 -0.00015 0.00024 -0.00001
Cl34 0.00003 -0.00005 -0.00015
Cl35 0.00058 -0.00063 -0.00035
Cl36 -0.00074 -0.00004 -0.00010
Cl37 0.00011 -0.00047 0.00107
Cl38 -0.00002 0.00004 -0.00007
Cl39 0.00020 0.00063 0.00024
Cl40 -0.00003 0.00303 0.00239
Cl41 -0.00045 -0.00045 0.00020
Cl42 0.00022 -0.00002 0.00015
Bi1 -0.00030 0.00305 0.00208
Bi2 0.00883 -0.04961 0.00945
Bi3 0.00109 0.00156 -0.00067
Bi4 0.00627 0.00336 -0.00160

Cl13 moved by 0.00008 0.00065 0.01499; energy -100600.672867
Al1 0.00493 0.00426 0.00242
Al2 -0.00164 -0.00009 -0.00362
Al3 -0.00020 -0.00024 -0.00287
Al4 -0.00271 0.01145 0.04324
Al5 -0.00045 -0.00053 0.00275
Al6 -0.00024 0.00011 -0.00322
Al7 -0.00030 -0.00005 -0.00243
Al8 0.00014 -0.00112 -0.00546
Al9 0.00052 -0.00013 -0.00078
Al10 -0.00039 -0.00176 0.00074
Cl1 0.00011 0.00095 -0.00143
Cl2 0.00029 -0.00083 0.00014
Cl3 -0.01161 0.00012 0.00801
Cl4 0.01137 0.00399 0.01548
Cl5 -0.00151 -0.00317 0.00047
Cl6 0.00289 0.00100 0.00141
Cl7 0.00018 -0.00027 0.00121
Cl8 -0.00063 -0.00034 0.00080
Cl9 -0.00014 -0.00047 0.00065
Cl10 -0.00007 0.00040 0.00141
Cl11 0.00105 0.00064 0.00069
Cl12 0.00033 0.00052 0.00126
Cl13 0.00362 -0.00992 -0.09523
Cl14 -0.00007 0.00020 0.00251
Cl15 0.00067 -0.00059 -0.00042
Cl16 -0.00046 -0.00138 -0.00269
Cl17 0.00028 0.00004 0.00037
Cl18 -0.00022 0.00014 0.00161
Cl19 0.00016 -0.00053 0.00148
Cl20 0.00006 0.00052 -0.00097
Cl21 -0.00039 -0.00041 0.00032
Cl22 0.00020 0.00015 0.00132
Cl23 -0.00480 -0.01222 0.01481
Cl24 -0.00116 -0.00132 -0.00192
Cl25 -0.00004 -0.00020 -0.00079
Cl26 0.00020 -0.00034 0.00183
Cl27 -0.00330 -0.01211 0.00204
Cl28 -0.00076 0.00016 -0.00119
Cl29 -0.00012 -0.00009 0.00055
Cl30 0.00012 -0.00001 0.00092
Cl31 -0.00075 -0.00057 0.00000
Cl32 -0.00223 0.01538 -0.00058
Cl33 0.00028 0.00087 0.00017
Cl34 -0.00001 0.00016 0.00026
Cl35 0.00017 0.00037 -0.00079
Cl36 -0.00056 0.00003 -0.00074
Cl37 0.00015 0.00003 0.00121
Cl38 0.00005 -0.00022 0.00114
Cl39 0.00010 0.00027 0.00037
Cl40 0.00072 -0.00101 0.00054
Cl41 -0.00060 -0.00063 0.00051
Cl42 0.00036 0.00023 0.00070
Bi1 -0.00109 0.00203 0.00364
Bi2 0.00162 0.00249 0.01091
Bi3 0.00107 0.00182 -0.00219
Bi4 0.00483 0.00222 -0.00054

Cl13 moved by -0.00008 -0.00065 -0.01499; energy -100600.672898
Al1 -0.00442 -0.00388 -0.00034
Al2 0.00179 0.00005 0.00193
Al3 -0.00014 -0.00050 0.00280
Al4 0.00195 -0.00971 -0.03758
Al5 -0.00070 -0.00030 -0.00142
Al6 -0.00011 0.00001 0.00303
Al7 -0.00021 -0.00037 0.00195
Al8 -0.00001 0.00189 0.00667
Al9 0.00063 0.00067 -0.00039
Al10 0.00064 0.00090 0.00089
Cl1 0.00000 -0.00028 0.00001
Cl2 0.00030 -0.00165 0.00150
Cl3 0.01149 -0.00003 -0.00782
Cl4 -0.01145 -0.00434 -0.01616
Cl5 0.00245 0.00260 -0.00049
Cl6 -0.00267 -0.00097 -0.00101
Cl7 0.00001 -0.00005 -0.00098
Cl8 0.00055 0.00141 -0.00183
Cl9 0.00020 -0.00009 -0.00034
Cl10 -0.00014 -0.00011 -0.00054
Cl11 -0.00121 -0.00117 -0.00105
Cl12 -0.00007 -0.00121 -0.00178
Cl13 -0.00311 0.00813 0.08940
Cl14 0.00010 -0.00039 -0.00196
Cl15 -0.00009 0.00056 0.00000
Cl16 0.00080 0.00091 0.00231
Cl17 -0.00080 -0.00053 0.00017
Cl18 0.00056 -0.00030 -0.00071
Cl19 0.00019 0.00034 -0.00194
Cl20 0.00009 0.00029 -0.00021
Cl21 -0.00010 -0.00018 -0.00027
Cl22 0.00010 -0.00013 -0.00071
Cl23 0.00466 0.01192 -0.01454
Cl24 0.00006 0.00049 0.00057
Cl25 -0.00019 0.00007 0.00058
Cl26 -0.00022 0.00027 -0.00042
Cl27 0.00341 0.01235 -0.00184
Cl28 0.00178 0.00046 0.00127
Cl29 0.00026 0.00022 -0.00059
Cl30 -0.00061 -0.00048 -0.00154
Cl31 0.00055 0.00070 -0.00112
Cl32 0.00226 -0.01502 0.00116
Cl33 -0.00052 -0.00101 -0.00036
Cl34 -0.00011 -0.00021 -0.00078
Cl35 -0.00024 0.00023 0.00017
Cl36 0.00018 0.00016 0.00195
Cl37 0.00020 0.00036 -0.00011
Cl38 -0.00007 -0.00003 -0.00137
Cl39 -0.00036 -0.00003 -0.00022
Cl40 -0.00136 0.00115 -0.00021
Cl41 -0.00001 0.00034 -0.00041
Cl42 -0.00012 -0.00025 -0.00077
Bi1 -0.00029 0.00050 -0.00337
Bi2 -0.00147 -0.00182 -0.01183
Bi3 0.00036 -0.00061 0.00355
Bi4 -0.00478 -0.00134 -0.00289

Cl14 moved by 0.01500 0.00000 0.00001; energy -100600.673351
Al1 0.00027 0.00084 0.00085
Al2 -0.00001 0.00027 -0.00089
Al3 0.00874 0.00032 0.00173
Al4 0.00000 0.00021 0.00044
Al5 -0.00053 -0.00040 0.00041
Al6 -0.00009 -0.00276 0.00059
Al7 -0.00074 -0.00024 -0.00010
Al8 0.00011 -0.00004 0.00092
Al9 -0.00049 0.00025 -0.00099
Al10 0.00008 -0.00046 0.00091
Cl1 0.00006 0.00033 -0.00061
Cl2 0.00035 -0.00129 0.00095
Cl3 0.00000 -0.00006 0.00008
Cl4 -0.00027 -0.00019 -0.00060
Cl5 0.00127 0.00053 -0.00004
Cl6 0.00023 -0.00003 0.00024
Cl7 0.00018 -0.00013 0.00007
Cl8 -0.00005 0.00041 -0.00036
Cl9 -0.00201 0.00035 -0.00053
Cl10 0.00036 0.00036 0.00052
Cl11 -0.00003 -0.00020 -0.00023
Cl12 0.00001 -0.00033 -0.00038
Cl13 0.00010 0.00014 -0.00019
Cl14 -0.03015 -0.00855 0.00200
Cl15 0.00057 -0.00004 -0.00003
Cl16 0.00074 -0.00051 -0.00083
Cl17 0.00112 -0.00114 0.00060
Cl18 0.00474 0.00398 -0.00083
Cl19 0.00014 0.00038 -0.00059
Cl20 0.00008 0.00041 -0.00058
Cl21 0.00035 -0.00024 -0.00008
Cl22 -0.00061 -0.00015 0.00009
Cl23 -0.00017 -0.00010 -0.00003
Cl24 -0.00028 -0.00042 -0.00053
Cl25 -0.00022 -0.00005 0.00009
Cl26 0.00003 -0.00004 0.00062
Cl27 -0.00184 0.00097 -0.00021
Cl28 -0.00163 -0.00074 0.00051
Cl29 0.00818 -0.00043 -0.01049
Cl30 0.00979 0.00430 0.01391
Cl31 -0.00022 -0.00031 0.00115
Cl32 0.00000 0.00015 0.00027
Cl33 -0.00015 -0.00003 -0.00013
Cl34 0.00006 -0.00002 -0.00026
Cl35 0.00000 0.00025 -0.00036
Cl36 -0.00010 -0.00009 0.00022
Cl37 -0.00200 -0.00117 0.00018
Cl38 -0.00004 -0.00005 -0.00021
Cl39 0.00033 0.00016 0.00011
Cl40 -0.00025 0.00007 0.00028
Cl41 0.00002 0.00024 -0.00016
Cl42 0.00020 0.00000 -0.00012
Bi1 -0.00135 0.00125 -0.00031
Bi2 -0.00025 0.00007 -0.00054
Bi3 0.00088 -0.00054 -0.00320
Bi4 0.00453 0.00451 -0.00335

Cl14 moved by -0.01500 0.00000 -0.00001; energy -100600.673351
Al1 0.00022 -0.00047 0.00119
Al2 0.00014 -0.00030 -0.00079
Al3 -0.00908 -0.00092 -0.00156
Al4 -0.00036 -0.00001 0.00011
Al5 -0.00061 -0.00041 0.00089
Al6 -0.00024 0.00288 -0.00079
Al7 0.00024 -0.00017 -0.00038
Al8 0.00001 0.00082 0.00031
Al9 0.00165 0.00028 -0.00017
Al10 0.00017 -0.00038 0.00072
Cl1 0.00006 0.00033 -0.00080
Cl2 0.00023 -0.00119 0.00068
Cl3 0.00008 0.00013 0.00003
Cl4 -0.00011 -0.00024 -0.00033
Cl5 -0.00028 -0.00101 0.00001
Cl6 -0.00002 0.00004 0.00015
Cl7 0.00002 -0.00019 0.00017
Cl8 -0.00004 0.00065 -0.00066
Cl9 0.00204 -0.00097 0.00092
Cl10 -0.00058 -0.00006 0.00035
Cl11 -0.00014 -0.00034 -0.00014
Cl12 0.00025 -0.00036 -0.00013
Cl13 0.00009 -0.00039 0.00001
Cl14 0.03011 0.00775 -0.00111
Cl15 0.00002 0.00001 -0.00038
Cl16 -0.00046 0.00001 0.00050
Cl17 -0.00169 0.00069 -0.00007
Cl18 -0.00429 -0.00398 0.00170
Cl19 0.00021 -0.00056 0.00013
Cl20 0.00007 0.00040 -0.00060
Cl21 -0.00083 -0.00035 0.00013
Cl22 0.00092 0.00017 0.00053
Cl23 0.00011 0.00012 -0.00005
Cl24 -0.00082 -0.00041 -0.00082
Cl25 -0.00001 -0.00007 -0.00032
Cl26 -0.00005 -0.00003 0.00079
Cl27 0.00198 -0.00069 0.00042
Cl28 0.00267 0.00132 -0.00040
Cl29 -0.00790 0.00052 0.01022
Cl30 -0.01044 -0.00489 -0.01481
Cl31 0.00002 0.00045 -0.00230
Cl32 0.00003 0.00009 0.00026
Cl33 -0.00008 -0.00013 -0.00006
Cl34 -0.00018 -0.00004 -0.00026
Cl35 -0.00007 0.00034 -0.00025
Cl36 -0.00030 0.00026 0.00096
Cl37 0.00234 0.00165 0.00092
Cl38 0.00001 -0.00020 -0.00002
Cl39 -0.00059 0.00009 0.00003
Cl40 -0.00036 -0.00002 0.00008
Cl41 -0.00063 -0.00054 0.00027
Cl42 0.00004 -0.00003 0.00004
Bi1 -0.00001 0.00126 0.00059
Bi2 0.00039 0.00055 -0.00031
Bi3 0.00053 0.00177 0.00458
Bi4 -0.00446 -0.00323 -0.00015

Cl14 moved by 0.00364 0.01455 0.00000; energy -100600.672778
Al1 -0.00001 0.00013 0.00040
Al2 -0.00021 -0.00186 -0.00170
Al3 0.00211 0.02360 0.02563
Al4 -0.00023 -0.00043 0.00084
Al5 0.00144 0.00087 0.00200
Al6 -0.00389 -0.00083 0.00155
Al7 -0.00009 -0.00033 -0.00016
Al8 -0.00028 -0.00049 0.00171
Al9 -0.00045 0.00015 -0.00170
Al10 0.00011 -0.00089 0.00159
Cl1 -0.00007 0.00051 -0.00134
Cl2 0.00026 -0.00106 0.00147
Cl3 0.00014 0.00031 0.00001
Cl4 -0.00010 -0.00017 -0.00077
Cl5 0.00553 0.01551 -0.00098
Cl6 0.00159 0.00049 0.00133
Cl7 0.00015 0.00030 0.00009
Cl8 -0.00002 0.00037 -0.00067
Cl9 0.00221 0.00522 -0.01271
Cl10 0.00019 0.00002 0.00012
Cl11 0.00006 0.00008 -0.00039
Cl12 0.00015 -0.00028 -0.00089
Cl13 0.00018 0.00185 0.00011
Cl14 -0.01529 -0.10547 -0.00300
Cl15 0.00018 -0.00095 0.00006
Cl16 -0.00025 -0.00017 0.00039
Cl17 -0.00164 0.00090 0.00011
Cl18 0.00734 0.00386 -0.00089
Cl19 0.00060 0.00024 -0.00099
Cl20 -0.00030 0.00036 -0.00113
Cl21 -0.00020 -0.00054 0.00002
Cl22 -0.00004 -0.00074 0.00043
Cl23 0.00006 0.00000 -0.00011
Cl24 -0.00074 -0.00038 -0.00050
Cl25 -0.00002 -0.00051 0.00039
Cl26 0.00001 0.00013 0.00097
Cl27 0.00370 -0.00019 0.00029
Cl28 -0.00346 -0.00069 -0.00099
Cl29 0.00138 -0.00202 -0.00116
Cl30 0.00450 -0.00045 0.00547
Cl31 -0.00005 -0.00027 -0.00050
Cl32 0.00003 0.00085 -0.00022
Cl33 0.00000 0.00025 -0.00029
Cl34 -0.00022 0.00001 -0.00045
Cl35 -0.00030 -0.00027 -0.00054
Cl36 -0.00252 -0.00249 -0.00503
Cl37 -0.00038 0.01197 0.00690
Cl38 0.00030 0.00060 -0.00071
Cl39 0.00005 0.00148 0.00006
Cl40 0.00024 0.00034 0.00098
Cl41 -0.00022 -0.00024 0.00004
Cl42 0.00000 0.00005 -0.00009
Bi1 -0.00013 0.00248 -0.00024
Bi2 -0.00688 -0.00285 -0.00019
Bi3 0.00081 0.00093 0.00060
Bi4 0.00466 0.05073 -0.01518

Cl14 moved by -0.00364 -0.01455 0.00000; energy -100600.672765
Al1 0.00051 0.00026 0.00163
Al2 0.00033 0.00181 0.00005
Al3 -0.00236 -0.02425 -0.02645
Al4 -0.00013 0.00065 -0.00031
Al5 -0.00261 -0.00168 -0.00069
Al6 0.00356 0.00103 -0.00172
Al7 -0.00043 -0.00010 -0.00032
Al8 0.00040 0.00128 -0.00049
Al9 0.00158 0.00042 0.00055
Al10 0.00014 0.00005 0.00003
Cl1 0.00018 0.00015 -0.00007
Cl2 0.00032 -0.00143 0.00017
Cl3 -0.00006 -0.00025 0.00011
Cl4 -0.00028 -0.00026 -0.00015
Cl5 -0.00464 -0.01635 0.00095
Cl6 -0.00141 -0.00047 -0.00095
Cl7 0.00004 -0.00061 0.00013
Cl8 -0.00007 0.00068 -0.00035
Cl9 -0.00217 -0.00583 0.01289
Cl10 -0.00041 0.00027 0.00073
Cl11 -0.00023 -0.00062 0.00002
Cl12 0.00011 -0.00041 0.00038
Cl13 0.00001 -0.00207 -0.00025
Cl14 0.01508 0.10838 0.00299
Cl15 0.00041 0.00092 -0.00048
Cl16 0.00055 -0.00033 -0.00075
Cl17 0.00111 -0.00140 0.00043
Cl18 -0.00678 -0.00389 0.00173
Cl19 -0.00025 -0.00044 0.00054
Cl20 0.00046 0.00045 -0.00004
Cl21 -0.00027 -0.00004 0.00003
Cl22 0.00035 0.00076 0.00020
Cl23 -0.00012 0.00001 0.00004
Cl24 -0.00035 -0.00045 -0.00084
Cl25 -0.00021 0.00039 -0.00062
Cl26 -0.00003 -0.00019 0.00043
Cl27 -0.00359 0.00053 -0.00010
Cl28 0.00455 0.00132 0.00107
Cl29 -0.00137 0.00213 0.00124
Cl30 -0.00492 0.00004 -0.00600
Cl31 -0.00015 0.00040 -0.00059
Cl32 -0.00001 -0.00061 0.00077
Cl33 -0.00023 -0.00040 0.00010
Cl34 0.00010 -0.00006 -0.00006
Cl35 0.00023 0.00086 -0.00007
Cl36 0.00217 0.00272 0.00634
Cl37 0.00077 -0.01194 -0.00604
Cl38 -0.00033 -0.00085 0.00047
Cl39 -0.00031 -0.00122 0.00008
Cl40 -0.00085 -0.00029 -0.00063
Cl41 -0.00039 -0.00005 0.00006
Cl42 0.00024 -0.00007 0.00001
Bi1 -0.00124 0.00004 0.00051
Bi2 0.00714 0.00346 -0.00067
Bi3 0.00061 0.00027 0.00066
Bi4 -0.00471 -0.05268 0.01325

Cl14 moved by 0.00008 0.00065 0.01499; energy -100600.672920
Al1 0.00021 0.00091 -0.00250
Al2 0.00046 -0.00001 0.00143
Al3 -0.00086 0.00927 0.03437
Al4 -0.00025 0.00029 -0.00296
Al5 -0.00162 0.00013 -0.00233
Al6 0.00463 0.00442 0.00053
Al7 -0.00073 -0.00135 -0.00006
Al8 0.00032 0.00139 -0.00165
Al9 0.00105 0.00052 0.00179
Al10 0.00006 -0.00014 -0.00120
Cl1 0.00016 0.00009 0.00039
Cl2 0.00029 -0.00135 0.00009
Cl3 -0.00011 -0.00006 0.00067
Cl4 -0.00001 -0.00013 0.00066
Cl5 -0.00363 -0.01454 0.00095
Cl6 -0.00124 -0.00036 -0.00114
Cl7 0.00008 -0.00017 -0.00039
Cl8 -0.00009 0.00019 0.00076
Cl9 -0.00342 -0.01218 0.01756
Cl10 -0.00064 -0.00044 -0.00051
Cl11 -0.00023 -0.00050 0.00023
Cl12 0.00022 -0.00030 0.00097
Cl13 -0.00023 0.00021 0.00216
Cl14 0.00112 -0.00745 -0.08679
Cl15 0.00117 0.00002 0.00040
Cl16 -0.00122 0.00016 0.00277
Cl17 -0.00012 -0.00054 0.00001
Cl18 -0.00155 -0.00149 -0.00149
Cl19 -0.00029 -0.00086 0.00111
Cl20 0.00014 0.00023 0.00050
Cl21 0.00000 0.00050 0.00011
Cl22 0.00049 0.00104 0.00159
Cl23 -0.00015 -0.00022 0.00047
Cl24 -0.00057 -0.00034 0.00008
Cl25 -0.00020 0.00026 -0.00121
Cl26 0.00001 0.00036 -0.00012
Cl27 -0.00305 0.00045 0.00018
Cl28 0.00328 0.00038 0.00135
Cl29 -0.01113 0.00060 0.00946
Cl30 0.01436 0.00525 0.01437
Cl31 -0.00023 -0.00062 0.00265
Cl32 0.00000 -0.00002 0.00113
Cl33 -0.00027 -0.00020 0.00025
Cl34 0.00017 0.00020 0.00041
Cl35 0.00027 0.00033 0.00018
Cl36 0.00044 0.00123 0.00118
Cl37 0.00026 0.01442 -0.00221
Cl38 -0.00059 -0.00089 0.00033
Cl39 -0.00026 -0.00013 -0.00032
Cl40 -0.00089 -0.00018 -0.00096
Cl41 0.00012 0.00047 -0.00014
Cl42 0.00013 0.00010 0.00039
Bi1 -0.00071 0.00059 0.00050
Bi2 0.00613 0.00151 0.00016
Bi3 -0.00009 -0.00088 -0.00652
Bi4 -0.00120 -0.00014 0.01037

Cl14 moved by -0.00008 -0.00065 -0.01499; energy -100600.672884
Al1 0.00028 -0.00054 0.00453
Al2 -0.00033 -0.00002 -0.00311
Al3 0.00055 -0.01182 -0.03923
Al4 -0.00011 -0.00007 0.00353
Al5 0.00048 -0.00094 0.00365
Al6 -0.00500 -0.00431 -0.00075
Al7 0.00023 0.00095 -0.00042
Al8 -0.00021 -0.00061 0.00288
Al9 0.00011 0.00000 -0.00294
Al10 0.00019 -0.00070 0.00283
Cl1 -0.00005 0.00057 -0.00181
Cl2 0.00029 -0.00113 0.00154
Cl3 0.00020 0.00012 -0.00056
Cl4 -0.00038 -0.00030 -0.00160
Cl5 0.00459 0.01393 -0.00095
Cl6 0.00144 0.00038 0.00153
Cl7 0.00011 -0.00015 0.00063
Cl8 0.00001 0.00088 -0.00179
Cl9 0.00352 0.01196 -0.01770
Cl10 0.00042 0.00074 0.00139
Cl11 0.00006 -0.00003 -0.00060
Cl12 0.00004 -0.00039 -0.00149
Cl13 0.00042 -0.00042 -0.00232
Cl14 -0.00104 0.00912 0.09277
Cl15 -0.00057 -0.00006 -0.00080
Cl16 0.00146 -0.00065 -0.00307
Cl17 -0.00038 0.00004 0.00054
Cl18 0.00184 0.00132 0.00244
Cl19 0.00064 0.00067 -0.00157
Cl20 0.00001 0.00058 -0.00168
Cl21 -0.00049 -0.00110 -0.00007
Cl22 -0.00019 -0.00102 -0.00097
Cl23 0.00009 0.00023 -0.00056
Cl24 -0.00053 -0.00048 -0.00142
Cl25 -0.00003 -0.00037 0.00098
Cl26 -0.00002 -0.00043 0.00153
Cl27 0.00320 -0.00012 0.00002
Cl28 -0.00226 0.00022 -0.00126
Cl29 0.01150 -0.00050 -0.00964
Cl30 -0.01513 -0.00583 -0.01515
Cl31 0.00003 0.00075 -0.00378
Cl32 0.00003 0.00026 -0.00060
Cl33 0.00003 0.00005 -0.00044
Cl34 -0.00029 -0.00025 -0.00093
Cl35 -0.00034 0.00026 -0.00080
Cl36 -0.00085 -0.00108 -0.00004
Cl37 0.00010 -0.01410 0.00328
Cl38 0.00057 0.00065 -0.00056
Cl39 0.00000 0.00036 0.00046
Cl40 0.00028 0.00023 0.00132
Cl41 -0.00074 -0.00077 0.00025
Cl42 0.00011 -0.00013 -0.00046
Bi1 -0.00065 0.00193 -0.00022
Bi2 -0.00595 -0.00088 -0.00101
Bi3 0.00151 0.00211 0.00790
Bi4 0.00121 0.00090 -0.01370

Cl15 moved by 0.01500 0.00000 0.00001; energy -100600.672803
Al1 -0.00242 -0.00094 -0.00644
Al2 -0.00001 -0.00082 -0.00061
Al3 -0.00028 0.00013 -0.00087
Al4 -0.00181 0.00030 -0.00005
Al5 0.01199 -0.01797 0.00347
Al6 0.00031 0.00002 0.00033
Al7 0.00028 -0.00030 -0.00003
Al8 0.00009 -0.00008 0.00126
Al9 0.00122 -0.00187 0.00091
Al10 0.00061 -0.00305 0.00152
Cl1 -0.00060 0.00094 -0.00072
Cl2 -0.00094 0.00083 -0.00014
Cl3 0.00118 0.00084 0.00055
Cl4 0.00009 -0.00032 -0.00077
Cl5 0.00108 0.00044 0.00006
Cl6 0.00026 0.00019 0.00016
Cl7 0.00006 0.00004 -0.00005
Cl8 0.00055 0.00029 0.00008
Cl9 0.00000 -0.00037 0.00023
Cl10 -0.00047 0.00039 -0.00007
Cl11 -0.00028 0.00006 -0.00032
Cl12 0.00049 -0.00028 -0.00024
Cl13 0.00128 -0.00116 0.00032
Cl14 0.00029 -0.00027 0.00116
Cl15 -0.10413 0.01185 0.01467
Cl16 0.01671 0.00397 0.00775
Cl17 -0.00011 0.00038 0.00003
Cl18 -0.00039 0.00018 0.00018
Cl19 0.00017 -0.00006 -0.00036
Cl20 -0.00089 0.00397 -0.00321
Cl21 -0.00044 -0.00045 0.00001
Cl22 0.00038 -0.00012 0.00039
Cl23 0.00516 -0.00058 -0.00039
Cl24 0.00357 0.00103 0.00189
Cl25 -0.00262 0.00079 -0.00469
Cl26 -0.00004 0.00004 0.00064
Cl27 0.00205 -0.00097 -0.00013
Cl28 -0.00073 0.00334 0.00291
Cl29 -0.00027 -0.00009 -0.00002
Cl30 0.00031 -0.00018 0.00012
Cl31 0.00010 -0.00078 0.00073
Cl32 0.00039 0.00024 0.00030
Cl33 -0.00002 0.00039 -0.00028
Cl34 -0.00066 0.00026 -0.00038
Cl35 0.00545 -0.01006 0.00090
Cl36 0.01609 0.01429 0.00063
Cl37 0.00011 0.00009 0.00195
Cl38 -0.00005 0.00000 -0.00030
Cl39 -0.00023 0.00052 -0.00012
Cl40 -0.00013 0.00013 0.00022
Cl41 -0.00038 -0.00033 0.00008
Cl42 -0.00028 0.00027 -0.00067
Bi1 0.05343 -0.00633 -0.01370
Bi2 -0.00113 0.00101 -0.00072
Bi3 0.00046 0.00108 -0.00046
Bi4 -0.00485 -0.00093 -0.00773

Cl15 moved by -0.01500 0.00000 -0.00001; energy -100600.672813
Al1 0.00294 0.00130 0.00840
Al2 0.00015 0.00077 -0.00106
Al3 -0.00007 -0.00086 0.00082
Al4 0.00143 -0.00012 0.00061
Al5 -0.01331 0.01699 -0.00216
Al6 -0.00066 0.00010 -0.00051
Al7 -0.00077 -0.00011 -0.00044
Al8 0.00002 0.00085 -0.00003
Al9 -0.00006 0.00237 -0.00206
Al10 -0.00035 0.00213 0.00013
Cl1 0.00072 -0.00025 -0.00070
Cl2 0.00151 -0.00330 0.00178
Cl3 -0.00110 -0.00075 -0.00043
Cl4 -0.00047 -0.00011 -0.00016
Cl5 -0.00012 -0.00104 -0.00008
Cl6 -0.00007 -0.00017 0.00022
Cl7 0.00013 -0.00035 0.00028
Cl8 -0.00064 0.00076 -0.00109
Cl9 0.00005 -0.00019 0.00007
Cl10 0.00025 -0.00009 0.00094
Cl11 0.00011 -0.00059 -0.00006
Cl12 -0.00022 -0.00040 -0.00027
Cl13 -0.00110 0.00095 -0.00052
Cl14 -0.00026 0.00011 -0.00060
Cl15 0.10098 -0.01174 -0.01419
Cl16 -0.01609 -0.00440 -0.00797
Cl17 -0.00041 -0.00087 0.00051
Cl18 0.00070 -0.00033 0.00075
Cl19 0.00018 -0.00013 -0.00010
Cl20 0.00107 -0.00301 0.00190
Cl21 -0.00005 -0.00015 0.00004
Cl22 -0.00008 0.00014 0.00022
Cl23 -0.00531 0.00066 0.00041
Cl24 -0.00453 -0.00180 -0.00315
Cl25 0.00234 -0.00091 0.00440
Cl26 0.00002 -0.00011 0.00076
Cl27 -0.00188 0.00129 0.00032
Cl28 0.00184 -0.00258 -0.00268
Cl29 0.00041 0.00022 -0.00003
Cl30 -0.00080 -0.00031 -0.00073
Cl31 -0.00031 0.00090 -0.00184
Cl32 -0.00036 0.00000 0.00024
Cl33 -0.00020 -0.00053 0.00009
Cl34 0.00053 -0.00031 -0.00014
Cl35 -0.00547 0.01045 -0.00147
Cl36 -0.01672 -0.01446 0.00067
Cl37 0.00024 0.00029 -0.00085
Cl38 0.00002 -0.00025 0.00006
Cl39 -0.00004 -0.00027 0.00025
Cl40 -0.00048 -0.00008 0.00014
Cl41 -0.00024 0.00003 0.00002
Cl42 0.00051 -0.00028 0.00057
Bi1 -0.05106 0.00894 0.01277
Bi2 0.00133 -0.00039 -0.00014
Bi3 0.00098 0.00015 0.00180
Bi4 0.00476 0.00184 0.00432

Cl15 moved by 0.00364 0.01455 0.00000; energy -100600.672886
Al1 -0.00196 0.00044 -0.00252
Al2 -0.00012 -0.00126 -0.00082
Al3 -0.00019 0.00081 -0.00019
Al4 0.00004 -0.00122 -0.00021
Al5 -0.00028 0.03615 -0.00517
Al6 0.00025 0.00027 0.00053
Al7 0.00054 -0.00030 0.00029
Al8 -0.00034 -0.00082 -0.00032
Al9 0.00039 -0.00120 0.00259
Al10 -0.00001 -0.00454 0.00215
Cl1 -0.00019 0.00179 -0.00145
Cl2 0.00384 0.00033 -0.00219
Cl3 0.00069 0.00086 0.00026
Cl4 -0.00052 0.00186 0.00129
Cl5 0.00123 0.00042 -0.00001
Cl6 0.00015 0.00032 0.00042
Cl7 0.00004 0.00021 -0.00017
Cl8 0.00034 0.00007 0.00051
Cl9 -0.00010 -0.00044 0.00016
Cl10 -0.00023 0.00032 -0.00004
Cl11 0.00014 0.00044 -0.00039
Cl12 0.00006 -0.00011 -0.00001
Cl13 -0.00103 0.00246 -0.00067
Cl14 0.00006 -0.00104 0.00058
Cl15 -0.01303 -0.09091 0.00915
Cl16 0.00816 0.00193 0.00331
Cl17 0.00024 0.00042 -0.00015
Cl18 -0.00022 -0.00011 -0.00013
Cl19 0.00018 -0.00005 -0.00013
Cl20 0.00065 0.00824 -0.00972
Cl21 -0.00052 -0.00056 0.00000
Cl22 0.00031 -0.00019 0.00031
Cl23 0.00036 0.00003 0.00066
Cl24 0.00457 -0.00018 0.00039
Cl25 -0.00096 0.00037 -0.00295
Cl26 -0.00005 0.00018 0.00072
Cl27 0.00196 0.00049 0.00001
Cl28 0.00398 0.01540 0.01328
Cl29 -0.00022 -0.00032 0.00000
Cl30 0.00004 -0.00038 -0.00026
Cl31 0.00010 -0.00115 -0.00001
Cl32 -0.00003 0.00132 0.00024
Cl33 0.00043 0.00104 -0.00021
Cl34 -0.00060 0.00019 -0.00066
Cl35 -0.01432 0.00554 0.00005
Cl36 0.01599 0.01099 0.00051
Cl37 0.00021 -0.00023 0.00191
Cl38 -0.00003 0.00019 -0.00039
Cl39 0.00003 0.00103 -0.00041
Cl40 -0.00026 0.00019 0.00030
Cl41 -0.00052 -0.00039 0.00008
Cl42 -0.00027 0.00051 -0.00107
Bi1 -0.00330 0.00943 -0.00265
Bi2 -0.00023 -0.00214 -0.00034
Bi3 0.00069 0.00166 0.00016
Bi4 -0.00614 0.00170 -0.00664

Cl15 moved by -0.00364 -0.01455 0.00000; energy -100600.672859
Al1 0.00242 -0.00005 0.00463
Al2 0.00024 0.00123 -0.00085
Al3 -0.00015 -0.00156 0.00012
Al4 -0.00039 0.00146 0.00078
Al5 -0.00087 -0.04176 0.00762
Al6 -0.00060 -0.00015 -0.00072
Al7 -0.00105 -0.00012 -0.00078
Al8 0.00046 0.00161 0.00154
Al9 0.00077 0.00177 -0.00372
Al10 0.00026 0.00370 -0.00052
Cl1 0.00031 -0.00112 0.00004
Cl2 -0.00312 -0.00272 0.00371
Cl3 -0.00061 -0.00081 -0.00015
Cl4 0.00012 -0.00222 -0.00216
Cl5 -0.00028 -0.00101 -0.00001
Cl6 0.00005 -0.00030 -0.00004
Cl7 0.00015 -0.00052 0.00040
Cl8 -0.00042 0.00099 -0.00153
Cl9 0.00015 -0.00012 0.00014
Cl10 0.00001 -0.00002 0.00091
Cl11 -0.00031 -0.00098 0.00002
Cl12 0.00019 -0.00058 -0.00051
Cl13 0.00119 -0.00269 0.00047
Cl14 -0.00002 0.00091 0.00000
Cl15 0.01379 0.09609 -0.01060
Cl16 -0.00797 -0.00246 -0.00373
Cl17 -0.00075 -0.00092 0.00069
Cl18 0.00054 -0.00005 0.00106
Cl19 0.00016 -0.00014 -0.00033
Cl20 -0.00049 -0.00746 0.00867
Cl21 0.00004 -0.00003 0.00005
Cl22 -0.00001 0.00021 0.00030
Cl23 -0.00041 -0.00003 -0.00076
Cl24 -0.00557 -0.00065 -0.00171
Cl25 0.00074 -0.00050 0.00275
Cl26 0.00003 -0.00026 0.00068
Cl27 -0.00183 -0.00016 0.00019
Cl28 -0.00296 -0.01514 -0.01355
Cl29 0.00036 0.00045 -0.00005
Cl30 -0.00053 -0.00011 -0.00035
Cl31 -0.00030 0.00129 -0.00112
Cl32 0.00005 -0.00108 0.00030
Cl33 -0.00067 -0.00119 0.00002
Cl34 0.00048 -0.00024 0.00014
Cl35 0.01436 -0.00499 -0.00063
Cl36 -0.01678 -0.01104 0.00078
Cl37 0.00014 0.00063 -0.00082
Cl38 0.00000 -0.00043 0.00015
Cl39 -0.00029 -0.00078 0.00054
Cl40 -0.00035 -0.00014 0.00006
Cl41 -0.00010 0.00010 0.00002
Cl42 0.00051 -0.00053 0.00100
Bi1 0.00194 -0.00683 0.00293
Bi2 0.00041 0.00278 -0.00052
Bi3 0.00074 -0.00044 0.00120
Bi4 0.00617 -0.00087 0.00322

Cl15 moved by 0.00008 0.00065 0.01499; energy -100600.673328
Al1 -0.00061 0.00105 0.00410
Al2 0.00024 0.00030 -0.00145
Al3 -0.00021 -0.00059 -0.00090
Al4 -0.00006 0.00040 0.00084
Al5 -0.00054 -0.00020 0.01049
Al6 -0.00031 0.00019 -0.00091
Al7 -0.00100 -0.00006 -0.00124
Al8 0.00025 0.00095 0.00047
Al9 0.00047 0.00104 -0.00167
Al10 -0.00003 0.00409 0.00064
Cl1 0.00018 -0.00036 -0.00155
Cl2 -0.00046 -0.00209 0.00142
Cl3 0.00016 -0.00005 -0.00022
Cl4 -0.00038 0.00051 -0.00033
Cl5 0.00062 -0.00032 -0.00009
Cl6 -0.00009 -0.00004 0.00020
Cl7 0.00014 -0.00033 0.00051
Cl8 -0.00001 0.00050 -0.00022
Cl9 0.00002 -0.00032 0.00031
Cl10 0.00002 0.00016 0.00078
Cl11 -0.00015 -0.00055 -0.00018
Cl12 0.00002 -0.00047 -0.00036
Cl13 0.00029 -0.00065 -0.00030
Cl14 0.00019 0.00012 0.00088
Cl15 0.01482 0.00232 -0.03321
Cl16 -0.00580 -0.00190 -0.00307
Cl17 -0.00040 -0.00054 0.00046
Cl18 0.00035 -0.00003 0.00070
Cl19 0.00016 -0.00017 -0.00019
Cl20 -0.00083 -0.01199 0.00963
Cl21 0.00000 -0.00023 0.00011
Cl22 0.00016 0.00011 0.00060
Cl23 -0.00268 0.00049 0.00063
Cl24 0.00434 -0.00044 -0.00178
Cl25 -0.00069 -0.00044 0.00023
Cl26 0.00005 -0.00008 0.00111
Cl27 0.00025 0.00058 0.00004
Cl28 0.00256 0.01193 0.00541
Cl29 0.00012 0.00007 0.00007
Cl30 -0.00025 -0.00017 -0.00002
Cl31 -0.00005 0.00028 -0.00088
Cl32 0.00000 -0.00006 -0.00004
Cl33 -0.00066 -0.00083 0.00006
Cl34 0.00054 -0.00032 0.00002
Cl35 0.00409 -0.00206 -0.00279
Cl36 -0.00356 -0.00229 -0.00188
Cl37 0.00025 0.00016 0.00042
Cl38 -0.00002 -0.00024 0.00020
Cl39 -0.00019 0.00000 0.00022
Cl40 -0.00035 -0.00003 0.00019
Cl41 -0.00025 -0.00015 0.00016
Cl42 0.00061 -0.00051 0.00133
Bi1 -0.01008 0.00200 0.01071
Bi2 0.00015 0.00032 0.00021
Bi3 0.00053 0.00054 0.00042
Bi4 -0.00193 0.00045 -0.00030

Cl15 moved by -0.00008 -0.00065 -0.01499; energy -100600.673336
Al1 0.00110 -0.00065 -0.00202
Al2 -0.00012 -0.00034 -0.00023
Al3 -0.00013 -0.00015 0.00083
Al4 -0.00029 -0.00020 -0.00027
Al5 -0.00068 -0.00051 -0.00923
Al6 -0.00004 -0.00007 0.00072
Al7 0.00049 -0.00035 0.00075
Al8 -0.00013 -0.00017 0.00076
Al9 0.00069 -0.00050 0.00052
Al10 0.00028 -0.00491 0.00100
Cl1 -0.00006 0.00102 0.00013
Cl2 0.00108 -0.00038 0.00020
Cl3 -0.00008 0.00012 0.00033
Cl4 -0.00001 -0.00092 -0.00060
Cl5 0.00033 -0.00027 0.00006
Cl6 0.00029 0.00006 0.00019
Cl7 0.00005 0.00001 -0.00027
Cl8 -0.00008 0.00056 -0.00080
Cl9 0.00003 -0.00024 0.00000
Cl10 -0.00024 0.00013 0.00010
Cl11 -0.00002 0.00001 -0.00019
Cl12 0.00024 -0.00022 -0.00016
Cl13 -0.00010 0.00041 0.00012
Cl14 -0.00016 -0.00026 -0.00032
Cl15 -0.01399 -0.00226 0.03254
Cl16 0.00604 0.00138 0.00267
Cl17 -0.00012 0.00005 0.00008
Cl18 -0.00003 -0.00012 0.00023
Cl19 0.00019 -0.00002 -0.00028
Cl20 0.00096 0.01252 -0.01056
Cl21 -0.00048 -0.00036 -0.00007
Cl22 0.00014 -0.00009 0.00001
Cl23 0.00254 -0.00045 -0.00069
Cl24 -0.00536 -0.00035 0.00046
Cl25 0.00052 0.00032 -0.00045
Cl26 -0.00007 0.00001 0.00030
Cl27 -0.00012 -0.00024 0.00016
Cl28 -0.00153 -0.01152 -0.00536
Cl29 0.00002 0.00007 -0.00011
Cl30 -0.00024 -0.00032 -0.00059
Cl31 -0.00016 -0.00015 -0.00025
Cl32 0.00002 0.00030 0.00058
Cl33 0.00042 0.00067 -0.00025
Cl34 -0.00066 0.00026 -0.00054
Cl35 -0.00426 0.00272 0.00215
Cl36 0.00324 0.00252 0.00307
Cl37 0.00010 0.00023 0.00069
Cl38 0.00000 0.00000 -0.00043
Cl39 -0.00007 0.00025 -0.00008
Cl40 -0.00025 0.00008 0.00017
Cl41 -0.00037 -0.00014 -0.00005
Cl42 -0.00037 0.00049 -0.00139
Bi1 0.00858 0.00064 -0.01032
Bi2 0.00004 0.00028 -0.00107
Bi3 0.00090 0.00068 0.00095
Bi4 0.00191 0.00041 -0.00314

Cl16 moved by 0.01500 0.00000 0.00001; energy -100600.672890
Al1 0.01545 -0.00395 -0.01803
Al2 0.00079 -0.00015 -0.00077
Al3 -0.00053 -0.00026 0.00047
Al4 -0.00224 -0.00405 0.00002
Al5 -0.00443 -0.00739 0.00206
Al6 -0.00086 -0.00006 -0.00080
Al7 0.00020 -0.00020 -0.00031
Al8 -0.00101 0.00032 0.00042
Al9 0.00130 0.00218 -0.00331
Al10 0.00002 -0.00108 0.00122
Cl1 0.00064 0.00054 -0.00084
Cl2 0.00062 -0.00478 0.00354
Cl3 -0.00157 0.00280 0.00136
Cl4 0.00086 0.00016 -0.00042
Cl5 0.00078 -0.00028 -0.00010
Cl6 -0.00044 0.00000 0.00000
Cl7 -0.00003 -0.00009 0.00014
Cl8 -0.00079 0.00052 -0.00036
Cl9 0.00034 -0.00017 0.00010
Cl10 0.00013 -0.00017 0.00114
Cl11 0.00008 -0.00041 -0.00016
Cl12 0.00077 0.00022 0.00015
Cl13 0.00479 0.00621 -0.00102
Cl14 0.00062 -0.00064 -0.00105
Cl15 0.01653 0.00416 -0.00633
Cl16 -0.09128 -0.00947 0.01214
Cl17 -0.00113 -0.00042 0.00059
Cl18 0.00070 -0.00012 0.00112
Cl19 0.00037 -0.00014 -0.00003
Cl20 0.00040 0.00133 -0.00134
Cl21 -0.00062 -0.00030 0.00007
Cl22 0.00019 0.00007 0.00049
Cl23 0.01114 0.00511 0.01118
Cl24 0.00815 -0.00262 -0.01065
Cl25 -0.00181 -0.00157 0.00569
Cl26 -0.00013 0.00002 0.00074
Cl27 0.00014 0.00046 0.00018
Cl28 0.00194 0.00096 0.00092
Cl29 0.00054 0.00014 -0.00013
Cl30 -0.00014 -0.00002 0.00030
Cl31 -0.00243 -0.00074 0.00106
Cl32 0.00006 0.00062 0.00022
Cl33 0.00027 0.00004 -0.00015
Cl34 -0.00031 0.00005 -0.00041
Cl35 -0.00052 0.00487 -0.00270
Cl36 0.00429 -0.00027 0.00108
Cl37 0.00027 0.00005 0.00043
Cl38 0.00014 -0.00022 0.00013
Cl39 -0.00054 -0.00016 0.00042
Cl40 -0.00057 -0.00006 -0.00008
Cl41 -0.00059 -0.00030 0.00013
Cl42 0.00003 0.00002 -0.00021
Bi1 0.04063 0.00760 0.00276
Bi2 0.00098 -0.00161 0.00074
Bi3 0.00121 0.00043 -0.00118
Bi4 -0.00341 0.00279 -0.00063

Cl16 moved by -0.01500 0.00000 -0.00001; energy -100600.672870
Al1 -0.01477 0.00434 0.02027
Al2 -0.00067 0.00011 -0.00090
Al3 0.00021 -0.00048 -0.00050
Al4 0.00198 0.00427 0.00053
Al5 0.00327 0.00668 -0.00077
Al6 0.00051 0.00017 0.00062
Al7 -0.00072 -0.00021 -0.00016
Al8 0.00113 0.00045 0.00081
Al9 -0.00016 -0.00167 0.00217
Al10 0.00023 0.00025 0.00040
Cl1 -0.00052 0.00010 -0.00056
Cl2 -0.00006 0.00236 -0.00193
Cl3 0.00158 -0.00290 -0.00135
Cl4 -0.00126 -0.00059 -0.00051
Cl5 0.00016 -0.00032 0.00007
Cl6 0.00063 0.00002 0.00039
Cl7 0.00022 -0.00022 0.00009
Cl8 0.00070 0.00054 -0.00069
Cl9 -0.00029 -0.00039 0.00020
Cl10 -0.00035 0.00046 -0.00028
Cl11 -0.00025 -0.00013 -0.00021
Cl12 -0.00053 -0.00091 -0.00067
Cl13 -0.00447 -0.00626 0.00083
Cl14 -0.00058 0.00049 0.00158
Cl15 -0.01629 -0.00426 0.00605
Cl16 0.09464 0.00933 -0.01244
Cl17 0.00062 -0.00008 -0.00004
Cl18 -0.00038 -0.00003 -0.00020
Cl19 -0.00002 -0.00005 -0.00044
Cl20 -0.00024 -0.00053 0.00018
Cl21 0.00015 -0.00028 -0.00002
Cl22 0.00011 -0.00005 0.00011
Cl23 -0.01110 -0.00503 -0.01103
Cl24 -0.00941 0.00187 0.00959
Cl25 0.00161 0.00147 -0.00600
Cl26 0.00011 -0.00010 0.00066
Cl27 -0.00001 -0.00012 0.00002
Cl28 -0.00091 -0.00036 -0.00085
Cl29 -0.00040 0.00000 0.00008
Cl30 -0.00037 -0.00048 -0.00096
Cl31 0.00225 0.00100 -0.00243
Cl32 -0.00004 -0.00039 0.00033
Cl33 -0.00051 -0.00019 -0.00003
Cl34 0.00019 -0.00011 -0.00011
Cl35 0.00047 -0.00434 0.00213
Cl36 -0.00464 0.00038 0.00015
Cl37 0.00007 0.00034 0.00065
Cl38 -0.00017 -0.00003 -0.00037
Cl39 0.00028 0.00040 -0.00029
Cl40 -0.00003 0.00010 0.00044
Cl41 -0.00002 0.00001 -0.00003
Cl42 0.00021 -0.00005 0.00013
Bi1 -0.04510 -0.00573 -0.00303
Bi2 -0.00077 0.00223 -0.00161
Bi3 0.00022 0.00080 0.00266
Bi4 0.00344 -0.00189 -0.00275

Cl16 moved by 0.00364 0.01455 0.00000; energy -100600.673243
Al1 0.00332 0.00852 -0.00024
Al2 0.00032 -0.00001 -0.00079
Al3 0.00019 -0.00018 -0.00034
Al4 -0.00455 -0.00161 0.00090
Al5 -0.00098 -0.00378 0.00171
Al6 -0.00033 0.00025 -0.00082
Al7 -0.00030 -0.00052 -0.00078
Al8 -0.00060 0.00006 0.00028
Al9 0.00064 0.00115 -0.00144
Al10 0.00037 -0.00116 0.00091
Cl1 0.00007 0.00083 -0.00096
Cl2 -0.00087 -0.00421 0.00189
Cl3 0.00278 0.01407 0.01002
Cl4 0.00022 -0.00004 -0.00048
Cl5 0.00075 0.00007 -0.00014
Cl6 0.00002 -0.00012 0.00001
Cl7 0.00006 -0.00010 0.00027
Cl8 -0.00039 -0.00032 0.00042
Cl9 -0.00002 -0.00045 0.00027
Cl10 0.00004 0.00004 0.00080
Cl11 -0.00014 -0.00015 -0.00022
Cl12 0.00099 -0.00001 0.00017
Cl13 0.00547 0.00537 -0.00163
Cl14 -0.00009 -0.00007 0.00035
Cl15 0.00832 0.00218 -0.00337
Cl16 -0.03158 -0.03782 -0.01004
Cl17 -0.00058 -0.00032 0.00008
Cl18 0.00030 -0.00016 0.00064
Cl19 0.00027 -0.00015 0.00019
Cl20 0.00011 0.00091 -0.00108
Cl21 -0.00001 -0.00007 0.00013
Cl22 0.00008 0.00002 0.00047
Cl23 0.00605 0.00079 0.00530
Cl24 -0.00432 -0.00273 -0.00024
Cl25 -0.00090 -0.00052 0.00201
Cl26 -0.00003 0.00008 0.00075
Cl27 0.00041 0.00475 0.00218
Cl28 0.00079 0.00066 0.00033
Cl29 0.00010 -0.00005 0.00006
Cl30 -0.00072 -0.00060 -0.00109
Cl31 -0.00020 0.00357 -0.01229
Cl32 0.00040 0.00088 -0.00049
Cl33 0.00003 0.00020 -0.00011
Cl34 -0.00022 0.00020 0.00007
Cl35 -0.00073 0.00065 -0.00056
Cl36 -0.00037 0.00135 0.00032
Cl37 0.00013 0.00022 0.00067
Cl38 0.00007 -0.00014 0.00022
Cl39 -0.00026 -0.00002 0.00027
Cl40 -0.00037 -0.00001 -0.00002
Cl41 -0.00029 -0.00012 0.00016
Cl42 0.00005 0.00012 0.00007
Bi1 0.01564 0.00869 0.00356
Bi2 0.00027 -0.00244 0.00163
Bi3 0.00072 0.00202 0.00208
Bi4 -0.00013 0.00024 -0.00206

Cl16 moved by -0.00364 -0.01455 0.00000; energy -100600.673252
Al1 -0.00280 -0.00817 0.00231
Al2 -0.00019 -0.00003 -0.00088
Al3 -0.00054 -0.00056 0.00029
Al4 0.00418 0.00185 -0.00033
Al5 -0.00017 0.00297 -0.00040
Al6 -0.00002 -0.00013 0.00064
Al7 -0.00021 0.00011 0.00030
Al8 0.00072 0.00072 0.00096
Al9 0.00051 -0.00061 0.00030
Al10 -0.00011 0.00032 0.00072
Cl1 0.00004 -0.00017 -0.00045
Cl2 0.00144 0.00177 -0.00027
Cl3 -0.00269 -0.01367 -0.00963
Cl4 -0.00061 -0.00040 -0.00045
Cl5 0.00021 -0.00067 0.00011
Cl6 0.00017 0.00014 0.00038
Cl7 0.00014 -0.00022 -0.00004
Cl8 0.00031 0.00138 -0.00146
Cl9 0.00007 -0.00011 0.00004
Cl10 -0.00026 0.00025 0.00007
Cl11 -0.00003 -0.00039 -0.00015
Cl12 -0.00073 -0.00068 -0.00069
Cl13 -0.00506 -0.00547 0.00143
Cl14 0.00013 -0.00008 0.00022
Cl15 -0.00776 -0.00222 0.00296
Cl16 0.03173 0.03686 0.00952
Cl17 0.00006 -0.00017 0.00046
Cl18 0.00002 0.00000 0.00029
Cl19 0.00008 -0.00004 -0.00066
Cl20 0.00004 -0.00010 -0.00010
Cl21 -0.00048 -0.00051 -0.00008
Cl22 0.00022 0.00000 0.00014
Cl23 -0.00611 -0.00082 -0.00536
Cl24 0.00335 0.00188 -0.00115
Cl25 0.00067 0.00039 -0.00222
Cl26 0.00002 -0.00016 0.00065
Cl27 -0.00029 -0.00456 -0.00207
Cl28 0.00025 -0.00004 -0.00024
Cl29 0.00004 0.00019 -0.00011
Cl30 0.00023 0.00011 0.00047
Cl31 0.00002 -0.00341 0.01126
Cl32 -0.00037 -0.00064 0.00103
Cl33 -0.00026 -0.00035 -0.00008
Cl34 0.00010 -0.00025 -0.00059
Cl35 0.00065 -0.00002 -0.00007
Cl36 0.00000 -0.00117 0.00091
Cl37 0.00022 0.00017 0.00043
Cl38 -0.00010 -0.00011 -0.00046
Cl39 0.00000 0.00027 -0.00014
Cl40 -0.00023 0.00005 0.00038
Cl41 -0.00032 -0.00017 -0.00006
Cl42 0.00019 -0.00014 -0.00015
Bi1 -0.01722 -0.00607 -0.00342
Bi2 -0.00008 0.00308 -0.00250
Bi3 0.00072 -0.00080 -0.00068
Bi4 0.00013 0.00064 -0.00138

Cl16 moved by 0.00008 0.00065 0.01499; energy -100600.672856
Al1 -0.00430 0.00938 0.04795
Al2 0.00035 0.00145 -0.00210
Al3 -0.00134 -0.00061 -0.00285
Al4 -0.00367 -0.00293 0.00334
Al5 -0.00128 -0.00365 0.00264
Al6 -0.00041 0.00021 -0.00195
Al7 0.00047 0.00062 -0.00152
Al8 -0.00040 0.00000 0.00014
Al9 -0.00057 0.00076 -0.00288
Al10 0.00020 -0.00130 0.00148
Cl1 0.00021 0.00092 -0.00144
Cl2 0.00110 -0.00242 0.00170
Cl3 0.00238 0.01159 0.00517
Cl4 0.00007 0.00012 -0.00090
Cl5 0.00059 0.00008 -0.00007
Cl6 0.00004 -0.00009 0.00030
Cl7 -0.00005 -0.00054 0.00092
Cl8 -0.00040 0.00052 0.00092
Cl9 0.00013 -0.00040 0.00061
Cl10 0.00017 0.00025 0.00122
Cl11 -0.00014 -0.00004 -0.00029
Cl12 0.00083 0.00015 0.00006
Cl13 -0.00051 0.00009 -0.00265
Cl14 -0.00063 0.00068 0.00316
Cl15 0.00847 0.00173 -0.00332
Cl16 0.01169 -0.01567 -0.09640
Cl17 0.00007 -0.00159 0.00159
Cl18 0.00039 -0.00005 0.00120
Cl19 0.00026 0.00003 0.00054
Cl20 0.00012 0.00081 -0.00152
Cl21 -0.00091 -0.00077 0.00024
Cl22 0.00065 0.00018 0.00116
Cl23 0.01160 0.00435 0.00825
Cl24 -0.01733 0.00091 0.00406
Cl25 -0.00055 -0.00031 -0.00059
Cl26 -0.00011 -0.00021 0.00139
Cl27 -0.00003 0.00559 0.00144
Cl28 0.00037 0.00063 -0.00003
Cl29 -0.00002 0.00001 0.00053
Cl30 0.00102 0.00059 0.00245
Cl31 -0.00135 -0.01251 0.02105
Cl32 0.00040 0.00087 -0.00117
Cl33 0.00014 0.00011 -0.00014
Cl34 -0.00042 0.00003 -0.00009
Cl35 0.00010 0.00306 -0.00172
Cl36 0.00020 0.00066 0.00029
Cl37 0.00024 0.00010 0.00146
Cl38 0.00005 -0.00014 0.00051
Cl39 -0.00005 -0.00025 0.00039
Cl40 -0.00038 -0.00008 0.00023
Cl41 -0.00086 -0.00089 0.00043
Cl42 0.00003 0.00004 0.00019
Bi1 -0.00985 0.00205 0.01285
Bi2 0.00036 -0.00230 0.00201
Bi3 0.00064 0.00021 -0.00713
Bi4 0.00223 -0.00203 -0.00313

Cl16 moved by -0.00008 -0.00065 -0.01499; energy -100600.672891
Al1 0.00443 -0.00768 -0.04065
Al2 -0.00022 -0.00151 0.00042
Al3 0.00099 -0.00012 0.00280
Al4 0.00331 0.00315 -0.00278
Al5 0.00012 0.00278 -0.00131
Al6 0.00005 -0.00009 0.00176
Al7 -0.00097 -0.00104 0.00104
Al8 0.00052 0.00077 0.00109
Al9 0.00175 -0.00022 0.00170
Al10 0.00005 0.00045 0.00016
Cl1 -0.00009 -0.00026 0.00003
Cl2 -0.00053 -0.00009 -0.00004
Cl3 -0.00229 -0.01137 -0.00503
Cl4 -0.00045 -0.00055 -0.00003
Cl5 0.00036 -0.00069 0.00005
Cl6 0.00015 0.00010 0.00009
Cl7 0.00024 0.00023 -0.00069
Cl8 0.00032 0.00054 -0.00196
Cl9 -0.00008 -0.00015 -0.00030
Cl10 -0.00038 0.00004 -0.00034
Cl11 -0.00003 -0.00050 -0.00008
Cl12 -0.00057 -0.00084 -0.00058
Cl13 0.00068 -0.00038 0.00248
Cl14 0.00072 -0.00084 -0.00264
Cl15 -0.00777 -0.00173 0.00285
Cl16 -0.01119 0.01394 0.09027
Cl17 -0.00061 0.00113 -0.00109
Cl18 -0.00007 -0.00010 -0.00027
Cl19 0.00009 -0.00022 -0.00100
Cl20 0.00003 0.00001 0.00033
Cl21 0.00043 0.00018 -0.00019
Cl22 -0.00034 -0.00016 -0.00055
Cl23 -0.01143 -0.00428 -0.00818
Cl24 0.01599 -0.00167 -0.00529
Cl25 0.00028 0.00018 0.00044
Cl26 0.00009 0.00014 0.00002
Cl27 0.00016 -0.00535 -0.00125
Cl28 0.00068 -0.00001 0.00013
Cl29 0.00017 0.00013 -0.00058
Cl30 -0.00150 -0.00108 -0.00305
Cl31 0.00112 0.01231 -0.02175
Cl32 -0.00037 -0.00063 0.00171
Cl33 -0.00037 -0.00026 -0.00005
Cl34 0.00029 -0.00009 -0.00043
Cl35 -0.00018 -0.00243 0.00108
Cl36 -0.00058 -0.00046 0.00093
Cl37 0.00011 0.00029 -0.00036
Cl38 -0.00007 -0.00010 -0.00075
Cl39 -0.00022 0.00050 -0.00025
Cl40 -0.00022 0.00013 0.00014
Cl41 0.00024 0.00059 -0.00032
Cl42 0.00020 -0.00006 -0.00027
Bi1 0.00863 0.00053 -0.01267
Bi2 -0.00018 0.00295 -0.00289
Bi3 0.00079 0.00099 0.00846
Bi4 -0.00226 0.00293 -0.00033

Cl17 moved by 0.01500 0.00000 0.00001; energy -100600.672684
Al1 0.00099 0.00015 0.00097
Al2 0.01491 -0.01468 0.00253
Al3 -0.00149 0.00067 0.00030
Al4 -0.00052 0.00063 -0.00061
Al5 -0.00100 -0.00088 0.00079
Al6 -0.00542 -0.00003 -0.00040
Al7 0.00040 -0.00250 0.00013
Al8 -0.00030 0.00103 0.00000
Al9 0.05219 -0.00331 0.00078
Al10 0.00050 -0.00035 0.00082
Cl1 0.00012 0.00038 -0.00074
Cl2 0.00838 -0.00038 -0.01016
Cl3 -0.00013 -0.00018 0.00016
Cl4 0.00019 -0.00032 -0.00029
Cl5 0.00160 -0.00030 0.00009
Cl6 -0.00135 0.00322 0.00244
Cl7 -0.00124 0.00344 -0.00276
Cl8 -0.00015 0.00076 -0.00073
Cl9 0.00159 -0.00039 0.00021
Cl10 0.01100 0.00266 0.00843
Cl11 -0.00019 -0.00053 -0.00012
Cl12 0.00051 -0.00050 -0.00005
Cl13 0.00017 -0.00034 0.00046
Cl14 0.00145 -0.00187 0.00050
Cl15 0.00045 0.00045 -0.00037
Cl16 -0.00073 -0.00036 0.00017
Cl17 -0.11787 0.01289 -0.00121
Cl18 0.00205 0.00003 0.00084
Cl19 0.00114 -0.00030 0.00067
Cl20 0.00008 0.00051 -0.00067
Cl21 -0.00047 -0.00001 -0.00003
Cl22 0.00032 -0.00006 0.00027
Cl23 0.00005 -0.00010 0.00006
Cl24 -0.00126 -0.00060 -0.00150
Cl25 0.00624 0.01002 -0.00389
Cl26 -0.00093 0.00047 0.00074
Cl27 0.00028 0.00109 0.00012
Cl28 0.00093 0.00042 0.00004
Cl29 0.00110 0.00030 -0.00014
Cl30 -0.00029 -0.00192 -0.00154
Cl31 -0.00015 0.00016 -0.00082
Cl32 0.00027 -0.00004 0.00176
Cl33 -0.00002 -0.00019 -0.00004
Cl34 -0.00048 0.00023 -0.00081
Cl35 0.00027 0.00137 -0.00070
Cl36 0.00009 0.00019 0.00069
Cl37 0.00039 -0.00012 0.00043
Cl38 0.00029 -0.00051 0.00025
Cl39 0.01383 -0.02194 0.00439
Cl40 0.01407 0.01377 0.00148
Cl41 -0.00026 0.00029 -0.00010
Cl42 -0.00043 0.00028 -0.00004
Bi1 0.00158 -0.00186 0.00388
Bi2 -0.00283 -0.00210 -0.00643
Bi3 0.00108 0.00003 0.00172
Bi4 -0.00098 0.00122 -0.00197

Cl17 moved by -0.01500 0.00000 -0.00001; energy -100600.672661
Al1 -0.00049 0.00022 0.00107
Al2 -0.01469 0.01458 -0.00419
Al3 0.00114 -0.00140 -0.00036
Al4 0.00017 -0.00042 0.00118
Al5 -0.00015 0.00007 0.00053
Al6 0.00506 0.00014 0.00020
Al7 -0.00090 0.00214 -0.00062
Al8 0.00042 -0.00026 0.00124
Al9 -0.05690 0.00362 -0.00191
Al10 -0.00026 -0.00049 0.00081
Cl1 0.00000 0.00027 -0.00067
Cl2 -0.00795 -0.00208 0.01202
Cl3 0.00021 0.00025 -0.00004
Cl4 -0.00058 -0.00011 -0.00064
Cl5 -0.00066 -0.00031 -0.00011
Cl6 0.00149 -0.00334 -0.00217
Cl7 0.00141 -0.00387 0.00311
Cl8 0.00006 0.00031 -0.00030
Cl9 -0.00150 -0.00017 0.00008
Cl10 -0.01139 -0.00242 -0.00777
Cl11 0.00002 -0.00001 -0.00025
Cl12 -0.00026 -0.00019 -0.00047
Cl13 0.00002 0.00009 -0.00064
Cl14 -0.00136 0.00167 0.00010
Cl15 0.00014 -0.00049 -0.00004
Cl16 0.00102 -0.00014 -0.00053
Cl17 0.12344 -0.01342 0.00181
Cl18 -0.00172 -0.00018 0.00010
Cl19 -0.00079 0.00011 -0.00115
Cl20 0.00007 0.00029 -0.00051
Cl21 -0.00002 -0.00058 0.00008
Cl22 -0.00002 0.00007 0.00034
Cl23 -0.00011 0.00011 -0.00014
Cl24 0.00017 -0.00023 0.00015
Cl25 -0.00656 -0.01029 0.00369
Cl26 0.00091 -0.00056 0.00067
Cl27 -0.00015 -0.00077 0.00008
Cl28 0.00011 0.00019 0.00005
Cl29 -0.00096 -0.00017 0.00009
Cl30 -0.00021 0.00145 0.00093
Cl31 -0.00005 -0.00003 -0.00031
Cl32 -0.00024 0.00027 -0.00122
Cl33 -0.00022 0.00004 -0.00015
Cl34 0.00036 -0.00029 0.00031
Cl35 -0.00034 -0.00078 0.00009
Cl36 -0.00047 0.00000 0.00053
Cl37 -0.00004 0.00051 0.00067
Cl38 -0.00031 0.00027 -0.00049
Cl39 -0.01428 0.02264 -0.00434
Cl40 -0.01442 -0.01340 -0.00115
Cl41 -0.00036 -0.00059 0.00021
Cl42 0.00067 -0.00030 -0.00004
Bi1 -0.00293 0.00440 -0.00362
Bi2 0.00307 0.00273 0.00554
Bi3 0.00036 0.00121 -0.00035
Bi4 0.00098 -0.00033 -0.00146

Cl17 moved by 0.00364 0.01455 0.00000; energy -100600.672651
Al1 0.00100 0.00096 0.00209
Al2 0.00078 0.05269 -0.01108
Al3 0.00039 -0.00065 0.00007
Al4 -0.00027 0.00112 -0.00012
Al5 -0.00086 -0.00145 0.00076
Al6 -0.00357 0.00100 0.00003
Al7 -0.00049 -0.00435 0.00110
Al8 -0.00011 0.00126 0.00056
Al9 -0.00095 0.01400 -0.00217
Al10 0.00082 -0.00034 0.00147
Cl1 0.00009 0.00054 -0.00074
Cl2 0.00303 -0.00285 -0.00264
Cl3 -0.00021 -0.00051 0.00010
Cl4 0.00001 -0.00040 -0.00044
Cl5 0.00172 0.00062 0.00003
Cl6 0.00298 0.01442 0.01176
Cl7 0.00075 0.00821 -0.01029
Cl8 -0.00018 0.00069 -0.00073
Cl9 0.00032 -0.00059 0.00019
Cl10 0.00789 0.00023 0.00516
Cl11 -0.00030 -0.00064 -0.00016
Cl12 0.00033 -0.00056 -0.00023
Cl13 0.00022 -0.00074 0.00034
Cl14 -0.00053 0.00088 0.00000
Cl15 0.00093 0.00062 -0.00056
Cl16 -0.00023 -0.00031 -0.00141
Cl17 -0.01659 -0.12376 0.01310
Cl18 0.00104 -0.00098 0.00046
Cl19 0.00080 -0.00053 0.00061
Cl20 0.00005 0.00076 -0.00087
Cl21 0.00006 0.00048 -0.00028
Cl22 0.00006 0.00012 0.00058
Cl23 -0.00020 -0.00033 -0.00005
Cl24 -0.00100 -0.00099 -0.00202
Cl25 0.01384 0.01511 -0.00659
Cl26 -0.00006 0.00155 -0.00010
Cl27 0.00018 0.00133 0.00009
Cl28 0.00074 0.00061 0.00012
Cl29 0.00076 0.00023 -0.00011
Cl30 -0.00203 0.00543 0.00388
Cl31 -0.00019 0.00029 -0.00047
Cl32 0.00018 -0.00021 0.00155
Cl33 -0.00016 -0.00017 -0.00012
Cl34 -0.00045 0.00050 -0.00135
Cl35 0.00030 0.00163 -0.00063
Cl36 -0.00008 0.00027 0.00076
Cl37 0.00008 0.00100 0.00035
Cl38 0.00031 -0.00096 -0.00003
Cl39 -0.01783 0.00843 -0.00222
Cl40 0.01273 0.00931 0.00091
Cl41 0.00043 0.00092 -0.00025
Cl42 -0.00036 0.00018 -0.00051
Bi1 -0.00106 -0.00085 0.00724
Bi2 -0.00489 -0.00063 -0.00484
Bi3 0.00001 -0.00093 -0.00060
Bi4 -0.00024 -0.00165 -0.00170

Cl17 moved by -0.00364 -0.01455 0.00000; energy -100600.672685
Al1 -0.00050 -0.00059 -0.00005
Al2 -0.00048 -0.04741 0.00814
Al3 -0.00074 -0.00010 -0.00015
Al4 -0.00009 -0.00091 0.00069
Al5 -0.00029 0.00064 0.00055
Al6 0.00318 -0.00088 -0.00022
Al7 -0.00001 0.00393 -0.00159
Al8 0.00022 -0.00048 0.00067
Al9 0.00179 -0.01343 0.00102
Al10 -0.00057 -0.00050 0.00016
Cl1 0.00003 0.00012 -0.00067
Cl2 -0.00236 0.00041 0.00417
Cl3 0.00029 0.00058 0.00001
Cl4 -0.00040 -0.00004 -0.00050
Cl5 -0.00076 -0.00122 -0.00005
Cl6 -0.00277 -0.01406 -0.01107
Cl7 -0.00056 -0.00849 0.01037
Cl8 0.00009 0.00037 -0.00030
Cl9 -0.00027 0.00004 0.00012
Cl10 -0.00808 0.00010 -0.00428
Cl11 0.00013 0.00010 -0.00021
Cl12 -0.00007 -0.00013 -0.00029
Cl13 -0.00003 0.00048 -0.00053
Cl14 0.00057 -0.00101 0.00057
Cl15 -0.00035 -0.00065 0.00014
Cl16 0.00052 -0.00019 0.00105
Cl17 0.01634 0.11791 -0.01123
Cl18 -0.00071 0.00083 0.00047
Cl19 -0.00045 0.00034 -0.00107
Cl20 0.00011 0.00005 -0.00031
Cl21 -0.00054 -0.00107 0.00033
Cl22 0.00025 -0.00010 0.00003
Cl23 0.00014 0.00034 -0.00003
Cl24 -0.00010 0.00017 0.00068
Cl25 -0.01451 -0.01560 0.00648
Cl26 0.00004 -0.00164 0.00151
Cl27 -0.00004 -0.00100 0.00011
Cl28 0.00029 0.00000 -0.00004
Cl29 -0.00061 -0.00009 0.00006
Cl30 0.00160 -0.00610 -0.00464
Cl31 -0.00001 -0.00015 -0.00066
Cl32 -0.00016 0.00044 -0.00101
Cl33 -0.00007 0.00001 -0.00007
Cl34 0.00032 -0.00055 0.00083
Cl35 -0.00038 -0.00102 0.00001
Cl36 -0.00031 -0.00008 0.00046
Cl37 0.00027 -0.00062 0.00075
Cl38 -0.00033 0.00071 -0.00020
Cl39 0.01739 -0.00823 0.00234
Cl40 -0.01302 -0.00906 -0.00058
Cl41 -0.00105 -0.00122 0.00036
Cl42 0.00060 -0.00020 0.00043
Bi1 -0.00029 0.00331 -0.00700
Bi2 0.00505 0.00128 0.00395
Bi3 0.00143 0.00214 0.00198
Bi4 0.00024 0.00252 -0.00172

Cl17 moved by 0.00008 0.00065 0.01499; energy -100600.673240
Al1 -0.00004 0.00009 -0.00010
Al2 0.00119 -0.00685 0.00940
Al3 -0.00072 -0.00018 0.00049
Al4 -0.00028 0.00003 -0.00039
Al5 -0.00016 -0.00010 0.00007
Al6 -0.00314 0.00024 0.00091
Al7 -0.00034 0.00381 -0.00032
Al8 -0.00020 0.00068 -0.00025
Al9 0.00353 -0.00114 0.00906
Al10 -0.00051 -0.00014 -0.00030
Cl1 0.00006 0.00024 -0.00024
Cl2 -0.00951 -0.00130 0.00929
Cl3 0.00013 0.00004 0.00017
Cl4 -0.00016 -0.00016 -0.00003
Cl5 0.00100 -0.00021 -0.00018
Cl6 0.00178 0.01055 0.00518
Cl7 -0.00074 -0.01263 0.01094
Cl8 -0.00003 0.00036 -0.00015
Cl9 0.00010 -0.00022 0.00018
Cl10 0.01057 0.00184 0.00552
Cl11 0.00006 -0.00034 -0.00007
Cl12 0.00017 -0.00031 0.00007
Cl13 0.00004 -0.00023 0.00003
Cl14 0.00032 -0.00027 0.00002
Cl15 0.00008 -0.00037 -0.00002
Cl16 0.00045 -0.00054 0.00114
Cl17 -0.00189 0.00715 -0.04559
Cl18 0.00029 -0.00012 -0.00049
Cl19 0.00075 -0.00017 0.00065
Cl20 0.00008 0.00024 -0.00015
Cl21 -0.00038 -0.00047 0.00003
Cl22 0.00015 -0.00004 0.00020
Cl23 0.00003 0.00003 0.00011
Cl24 -0.00030 -0.00035 -0.00023
Cl25 -0.00236 -0.00251 -0.00088
Cl26 -0.00004 -0.00067 -0.00013
Cl27 0.00023 0.00020 0.00004
Cl28 0.00032 0.00026 -0.00001
Cl29 0.00054 0.00041 -0.00023
Cl30 -0.00098 0.00320 0.00087
Cl31 -0.00008 -0.00005 -0.00019
Cl32 0.00002 0.00007 0.00034
Cl33 -0.00008 -0.00014 0.00007
Cl34 0.00037 -0.00048 0.00105
Cl35 -0.00038 -0.00020 0.00008
Cl36 -0.00028 0.00003 0.00061
Cl37 0.00024 0.00016 0.00020
Cl38 0.00019 -0.00035 -0.00001
Cl39 0.00387 -0.00335 -0.00324
Cl40 -0.00154 -0.00098 -0.00158
Cl41 -0.00100 -0.00089 0.00023
Cl42 0.00063 -0.00025 0.00023
Bi1 -0.00097 0.00399 -0.00173
Bi2 -0.00221 0.00066 0.00009
Bi3 0.00113 0.00128 0.00037
Bi4 0.00000 0.00042 -0.00111

Cl17 moved by -0.00008 -0.00065 -0.01499; energy -100600.673232
Al1 0.00053 0.00028 0.00214
Al2 -0.00096 0.00663 -0.01090
Al3 0.00037 -0.00056 -0.00054
Al4 -0.00008 0.00019 0.00096
Al5 -0.00099 -0.00072 0.00125
Al6 0.00278 -0.00013 -0.00111
Al7 -0.00015 -0.00424 -0.00018
Al8 0.00032 0.00010 0.00148
Al9 -0.00203 0.00157 -0.01014
Al10 0.00076 -0.00070 0.00192
Cl1 0.00006 0.00042 -0.00117
Cl2 0.00986 -0.00115 -0.00751
Cl3 -0.00005 0.00002 -0.00006
Cl4 -0.00022 -0.00027 -0.00090
Cl5 -0.00005 -0.00040 0.00015
Cl6 -0.00159 -0.01036 -0.00477
Cl7 0.00096 0.01262 -0.01099
Cl8 -0.00006 0.00071 -0.00088
Cl9 -0.00004 -0.00034 0.00012
Cl10 -0.01099 -0.00158 -0.00474
Cl11 -0.00023 -0.00020 -0.00030
Cl12 0.00009 -0.00038 -0.00059
Cl13 0.00015 -0.00003 -0.00021
Cl14 -0.00028 0.00011 0.00056
Cl15 0.00050 0.00033 -0.00040
Cl16 -0.00015 0.00002 -0.00145
Cl17 0.00119 -0.00761 0.04606
Cl18 0.00004 -0.00003 0.00142
Cl19 -0.00040 -0.00002 -0.00112
Cl20 0.00007 0.00057 -0.00103
Cl21 -0.00010 -0.00012 0.00002
Cl22 0.00016 0.00006 0.00041
Cl23 -0.00009 -0.00002 -0.00020
Cl24 -0.00080 -0.00048 -0.00111
Cl25 0.00214 0.00243 0.00063
Cl26 0.00002 0.00059 0.00154
Cl27 -0.00009 0.00012 0.00016
Cl28 0.00072 0.00035 0.00009
Cl29 -0.00040 -0.00027 0.00018
Cl30 0.00050 -0.00376 -0.00149
Cl31 -0.00012 0.00018 -0.00093
Cl32 0.00001 0.00016 0.00019
Cl33 -0.00016 -0.00002 -0.00026
Cl34 -0.00049 0.00043 -0.00158
Cl35 0.00031 0.00080 -0.00069
Cl36 -0.00011 0.00016 0.00060
Cl37 0.00011 0.00022 0.00089
Cl38 -0.00022 0.00011 -0.00022
Cl39 -0.00399 0.00344 0.00344
Cl40 0.00089 0.00100 0.00195
Cl41 0.00040 0.00060 -0.00012
Cl42 -0.00040 0.00022 -0.00030
Bi1 -0.00038 -0.00147 0.00200
Bi2 0.00241 -0.00001 -0.00094
Bi3 0.00030 -0.00007 0.00100
Bi4 0.00000 0.00048 -0.00231

Cl18 moved by 0.01500 0.00000 0.00001; energy -100600.672605
Al1 -0.00059 0.00024 0.00062
Al2 -0.00599 -0.00017 -0.00097
Al3 -0.00187 -0.00516 0.00034
Al4 -0.00038 -0.00008 0.00015
Al5 0.00022 -0.00025 0.00053
Al6 0.01567 -0.00488 -0.01479
Al7 -0.00044 -0.00051 0.00056
Al8 0.00074 -0.00038 -0.00173
Al9 0.06158 -0.00408 -0.00229
Al10 0.00069 -0.00052 0.00065
Cl1 -0.00010 0.00036 -0.00059
Cl2 0.00642 -0.00129 0.01114
Cl3 0.00044 0.00015 0.00007
Cl4 -0.00037 -0.00016 -0.00029
Cl5 0.00098 0.00000 -0.00029
Cl6 0.00135 0.00018 0.00068
Cl7 0.00044 -0.00001 -0.00040
Cl8 0.00023 0.00033 -0.00038
Cl9 0.01123 0.00585 0.00951
Cl10 0.01430 -0.00652 -0.02038
Cl11 -0.00072 -0.00009 0.00009
Cl12 0.00025 -0.00015 0.00023
Cl13 0.00029 -0.00033 -0.00046
Cl14 0.00447 0.00599 -0.00168
Cl15 -0.00025 -0.00027 -0.00001
Cl16 0.00068 -0.00024 0.00005
Cl17 0.00162 0.00018 0.00037
Cl18 -0.13084 0.00293 0.01224
Cl19 -0.00078 0.00023 0.00011
Cl20 -0.00007 0.00039 -0.00047
Cl21 0.00008 -0.00039 -0.00006
Cl22 0.00083 0.00073 0.00083
Cl23 0.00021 0.00011 -0.00004
Cl24 -0.00001 -0.00016 0.00041
Cl25 0.00751 -0.00926 0.00463
Cl26 0.00113 0.00066 0.00011
Cl27 0.00066 -0.00031 0.00011
Cl28 -0.00005 0.00025 -0.00011
Cl29 -0.00160 0.00380 0.00159
Cl30 0.00098 0.00030 -0.00013
Cl31 -0.00001 -0.00014 -0.00024
Cl32 0.00003 0.00004 0.00010
Cl33 -0.00058 -0.00043 0.00042
Cl34 -0.00008 -0.00001 -0.00029
Cl35 -0.00051 -0.00043 -0.00001
Cl36 -0.00054 -0.00006 0.00022
Cl37 0.00029 0.00056 0.00039
Cl38 -0.00168 -0.00096 0.00444
Cl39 0.01462 0.01084 -0.00123
Cl40 0.00276 -0.00078 -0.00004
Cl41 0.00008 -0.00013 -0.00004
Cl42 -0.00015 -0.00002 -0.00017
Bi1 -0.00090 0.00339 -0.00424
Bi2 -0.00177 0.00140 0.00070
Bi3 -0.00091 0.00093 0.00014
Bi4 0.00037 -0.00165 -0.00008

Cl18 moved by -0.01500 0.00000 -0.00001; energy -100600.672631
Al1 0.00108 0.00014 0.00142
Al2 0.00613 0.00016 -0.00069
Al3 0.00146 0.00442 -0.00039
Al4 0.00002 0.00030 0.00039
Al5 -0.00138 -0.00057 0.00077
Al6 -0.01613 0.00500 0.01466
Al7 -0.00006 0.00009 -0.00103
Al8 -0.00062 0.00115 0.00290
Al9 -0.05442 0.00425 0.00158
Al10 -0.00043 -0.00032 0.00097
Cl1 0.00021 0.00029 -0.00082
Cl2 -0.00577 -0.00118 -0.00936
Cl3 -0.00036 -0.00009 0.00005
Cl4 -0.00002 -0.00027 -0.00064
Cl5 -0.00003 -0.00062 0.00026
Cl6 -0.00116 -0.00017 -0.00029
Cl7 -0.00025 -0.00031 0.00062
Cl8 -0.00032 0.00073 -0.00064
Cl9 -0.01137 -0.00651 -0.00944
Cl10 -0.01432 0.00669 0.02081
Cl11 0.00054 -0.00045 -0.00046
Cl12 0.00002 -0.00054 -0.00073
Cl13 -0.00010 0.00007 0.00030
Cl14 -0.00455 -0.00631 0.00230
Cl15 0.00084 0.00023 -0.00041
Cl16 -0.00039 -0.00026 -0.00040
Cl17 -0.00215 -0.00068 0.00017
Cl18 0.12500 -0.00259 -0.01153
Cl19 0.00113 -0.00041 -0.00056
Cl20 0.00022 0.00041 -0.00070
Cl21 -0.00056 -0.00020 0.00011
Cl22 -0.00052 -0.00071 -0.00022
Cl23 -0.00027 -0.00009 -0.00004
Cl24 -0.00108 -0.00066 -0.00175
Cl25 -0.00763 0.00897 -0.00480
Cl26 -0.00115 -0.00072 0.00128
Cl27 -0.00053 0.00064 0.00009
Cl28 0.00109 0.00036 0.00020
Cl29 0.00180 -0.00352 -0.00157
Cl30 -0.00147 -0.00079 -0.00048
Cl31 -0.00019 0.00027 -0.00089
Cl32 0.00000 0.00019 0.00045
Cl33 0.00034 0.00027 -0.00059
Cl34 -0.00005 -0.00004 -0.00023
Cl35 0.00043 0.00102 -0.00060
Cl36 0.00016 0.00025 0.00100
Cl37 0.00006 -0.00017 0.00069
Cl38 0.00167 0.00065 -0.00450
Cl39 -0.01463 -0.01032 0.00132
Cl40 -0.00346 0.00088 0.00039
Cl41 -0.00069 -0.00016 0.00014
Cl42 0.00038 0.00000 0.00009
Bi1 -0.00047 -0.00087 0.00449
Bi2 0.00197 -0.00077 -0.00158
Bi3 0.00234 0.00030 0.00122
Bi4 -0.00038 0.00254 -0.00335

Cl18 moved by 0.00364 0.01455 0.00000; energy -100600.673149
Al1 0.00022 0.00042 0.00060
Al2 -0.00459 0.00083 -0.00065
Al3 -0.00365 -0.00153 0.00114
Al4 -0.00023 0.00025 0.00006
Al5 -0.00040 -0.00039 0.00061
Al6 0.00200 0.01086 0.00884
Al7 -0.00034 -0.00088 0.00044
Al8 -0.00016 0.00174 0.00168
Al9 0.00843 0.00789 0.00098
Al10 -0.00009 -0.00053 0.00065
Cl1 0.00005 0.00040 -0.00066
Cl2 0.00406 -0.00321 0.00585
Cl3 0.00001 -0.00010 0.00013
Cl4 -0.00017 -0.00028 -0.00031
Cl5 0.00061 0.00230 0.00116
Cl6 0.00092 0.00012 0.00081
Cl7 0.00045 -0.00021 -0.00055
Cl8 -0.00003 0.00052 -0.00025
Cl9 0.00523 0.00069 0.00399
Cl10 -0.00297 -0.00314 0.00069
Cl11 0.00007 -0.00035 -0.00020
Cl12 -0.00011 -0.00045 -0.00044
Cl13 0.00008 0.00004 0.00003
Cl14 0.00488 0.00426 -0.00168
Cl15 0.00041 -0.00017 -0.00011
Cl16 0.00023 -0.00032 -0.00010
Cl17 0.00030 -0.00108 0.00029
Cl18 -0.02811 -0.05171 -0.01781
Cl19 0.00004 -0.00093 0.00037
Cl20 0.00007 0.00049 -0.00052
Cl21 -0.00012 0.00001 -0.00014
Cl22 0.00086 0.00033 0.00073
Cl23 -0.00005 -0.00013 0.00002
Cl24 -0.00049 -0.00066 -0.00076
Cl25 -0.00645 0.00429 -0.00294
Cl26 0.00091 0.00115 -0.00009
Cl27 0.00002 0.00057 -0.00001
Cl28 0.00035 0.00027 -0.00004
Cl29 0.00282 0.01448 0.00850
Cl30 0.00000 -0.00006 -0.00026
Cl31 -0.00009 0.00001 -0.00029
Cl32 0.00000 0.00013 0.00031
Cl33 0.00006 0.00032 -0.00044
Cl34 -0.00005 0.00006 -0.00022
Cl35 -0.00015 0.00005 -0.00015
Cl36 -0.00028 0.00010 0.00042
Cl37 0.00052 0.00066 -0.00007
Cl38 -0.00045 0.00096 -0.00892
Cl39 0.01703 0.00897 -0.00149
Cl40 -0.00040 0.00018 -0.00004
Cl41 -0.00016 0.00009 -0.00006
Cl42 0.00009 0.00004 0.00002
Bi1 -0.00097 0.00346 0.00121
Bi2 -0.00048 -0.00003 -0.00013
Bi3 0.00003 0.00019 0.00027
Bi4 0.00024 -0.00099 -0.00045

Cl18 moved by -0.00364 -0.01455 0.00000; energy -100600.673149
Al1 0.00028 -0.00004 0.00144
Al2 0.00469 -0.00084 -0.00102
Al3 0.00331 0.00077 -0.00122
Al4 -0.00013 -0.00004 0.00049
Al5 -0.00075 -0.00043 0.00070
Al6 -0.00242 -0.01060 -0.00917
Al7 -0.00017 0.00046 -0.00091
Al8 0.00027 -0.00096 -0.00047
Al9 -0.00744 -0.00743 -0.00205
Al10 0.00034 -0.00030 0.00098
Cl1 0.00007 0.00026 -0.00075
Cl2 -0.00347 0.00068 -0.00421
Cl3 0.00007 0.00016 -0.00001
Cl4 -0.00021 -0.00015 -0.00062
Cl5 0.00033 -0.00281 -0.00113
Cl6 -0.00072 -0.00011 -0.00041
Cl7 -0.00025 -0.00011 0.00077
Cl8 -0.00006 0.00055 -0.00077
Cl9 -0.00521 -0.00124 -0.00372
Cl10 0.00260 0.00349 0.00033
Cl11 -0.00024 -0.00019 -0.00017
Cl12 0.00037 -0.00024 -0.00008
Cl13 0.00012 -0.00029 -0.00020
Cl14 -0.00503 -0.00454 0.00230
Cl15 0.00017 0.00014 -0.00031
Cl16 0.00006 -0.00019 -0.00027
Cl17 -0.00083 0.00058 0.00025
Cl18 0.02857 0.05172 0.01897
Cl19 0.00032 0.00075 -0.00082
Cl20 0.00008 0.00031 -0.00066
Cl21 -0.00037 -0.00060 0.00019
Cl22 -0.00056 -0.00031 -0.00012
Cl23 -0.00001 0.00014 -0.00010
Cl24 -0.00061 -0.00017 -0.00058
Cl25 0.00630 -0.00443 0.00272
Cl26 -0.00092 -0.00120 0.00148
Cl27 0.00011 -0.00023 0.00021
Cl28 0.00069 0.00035 0.00012
Cl29 -0.00270 -0.01475 -0.00883
Cl30 -0.00049 -0.00043 -0.00035
Cl31 -0.00011 0.00012 -0.00084
Cl32 0.00002 0.00010 0.00023
Cl33 -0.00029 -0.00048 0.00026
Cl34 -0.00007 -0.00012 -0.00030
Cl35 0.00007 0.00055 -0.00047
Cl36 -0.00010 0.00009 0.00080
Cl37 -0.00017 -0.00027 0.00117
Cl38 0.00041 -0.00123 0.00863
Cl39 -0.01686 -0.00850 0.00158
Cl40 -0.00021 -0.00014 0.00040
Cl41 -0.00045 -0.00038 0.00017
Cl42 0.00015 -0.00007 -0.00010
Bi1 -0.00038 -0.00093 -0.00092
Bi2 0.00066 0.00065 -0.00074
Bi3 0.00141 0.00102 0.00109
Bi4 -0.00025 0.00186 -0.00297

Cl18 moved by 0.00008 0.00065 0.01499; energy -100600.672724
Al1 -0.00048 0.00028 -0.00112
Al2 -0.00107 -0.00005 0.00070
Al3 -0.00296 -0.00254 0.00297
Al4 -0.00059 -0.00004 -0.00213
Al5 0.00008 0.00045 -0.00049
Al6 -0.00394 0.01163 0.04870
Al7 -0.00023 -0.00067 0.00039
Al8 0.00013 -0.00065 -0.00508
Al9 -0.01260 0.00303 0.01451
Al10 0.00107 0.00053 -0.00058
Cl1 -0.00016 0.00009 0.00010
Cl2 0.01349 -0.00278 0.01586
Cl3 0.00019 0.00001 0.00051
Cl4 0.00000 -0.00010 0.00055
Cl5 0.00009 0.00261 0.00076
Cl6 0.00009 -0.00003 -0.00016
Cl7 0.00029 -0.00038 -0.00072
Cl8 -0.00001 0.00068 0.00054
Cl9 0.00830 0.00313 0.00460
Cl10 -0.02108 0.00544 0.01230
Cl11 -0.00072 -0.00065 0.00035
Cl12 0.00082 -0.00009 0.00109
Cl13 -0.00005 0.00017 0.00108
Cl14 -0.00104 -0.00093 -0.00171
Cl15 0.00002 -0.00057 0.00006
Cl16 0.00081 -0.00024 0.00055
Cl17 0.00012 -0.00038 -0.00068
Cl18 0.01150 -0.02358 -0.11242
Cl19 0.00021 0.00008 0.00147
Cl20 -0.00009 0.00016 0.00014
Cl21 -0.00025 0.00004 -0.00011
Cl22 0.00066 0.00039 0.00052
Cl23 0.00005 -0.00003 0.00038
Cl24 0.00002 -0.00040 0.00051
Cl25 0.00382 -0.00405 -0.00042
Cl26 0.00023 0.00043 -0.00018
Cl27 0.00024 0.00013 0.00004
Cl28 0.00047 0.00024 0.00008
Cl29 0.00260 0.01074 0.00374
Cl30 -0.00008 0.00014 -0.00061
Cl31 -0.00003 -0.00009 0.00016
Cl32 0.00009 0.00002 0.00092
Cl33 -0.00075 -0.00115 0.00126
Cl34 -0.00011 0.00003 0.00008
Cl35 -0.00064 -0.00095 0.00040
Cl36 -0.00028 0.00003 0.00077
Cl37 0.00059 0.00077 -0.00064
Cl38 0.00075 -0.00706 0.01799
Cl39 0.00162 0.00076 -0.00186
Cl40 -0.00053 -0.00006 -0.00015
Cl41 -0.00013 -0.00007 -0.00002
Cl42 -0.00018 -0.00001 0.00001
Bi1 -0.00181 0.00659 -0.00392
Bi2 0.00118 -0.00008 -0.00086
Bi3 0.00056 0.00015 -0.00017
Bi4 -0.00031 -0.00110 -0.00009

Cl18 moved by -0.00008 -0.00065 -0.01499; energy -100600.672683
Al1 0.00098 0.00010 0.00316
Al2 0.00128 0.00001 -0.00237
Al3 0.00261 0.00180 -0.00302
Al4 0.00022 0.00026 0.00269
Al5 -0.00124 -0.00126 0.00181
Al6 0.00339 -0.01321 -0.05409
Al7 -0.00028 0.00026 -0.00089
Al8 -0.00002 0.00146 0.00633
Al9 0.01368 -0.00252 -0.01557
Al10 -0.00083 -0.00137 0.00221
Cl1 0.00028 0.00057 -0.00151
Cl2 -0.01258 0.00031 -0.01395
Cl3 -0.00011 0.00006 -0.00040
Cl4 -0.00038 -0.00033 -0.00148
Cl5 0.00086 -0.00316 -0.00077
Cl6 0.00009 0.00004 0.00053
Cl7 -0.00010 0.00006 0.00097
Cl8 -0.00008 0.00039 -0.00157
Cl9 -0.00838 -0.00373 -0.00437
Cl10 0.02127 -0.00524 -0.01156
Cl11 0.00055 0.00011 -0.00072
Cl12 -0.00056 -0.00060 -0.00160
Cl13 0.00023 -0.00041 -0.00124
Cl14 0.00110 0.00081 0.00227
Cl15 0.00057 0.00053 -0.00047
Cl16 -0.00051 -0.00027 -0.00091
Cl17 -0.00065 -0.00011 0.00122
Cl18 -0.01128 0.02501 0.11882
Cl19 0.00014 -0.00027 -0.00192
Cl20 0.00025 0.00065 -0.00132
Cl21 -0.00023 -0.00063 0.00016
Cl22 -0.00036 -0.00037 0.00009
Cl23 -0.00011 0.00004 -0.00046
Cl24 -0.00112 -0.00043 -0.00186
Cl25 -0.00412 0.00401 0.00012
Cl26 -0.00027 -0.00051 0.00159
Cl27 -0.00011 0.00020 0.00015
Cl28 0.00056 0.00038 0.00000
Cl29 -0.00246 -0.01072 -0.00379
Cl30 -0.00041 -0.00063 -0.00001
Cl31 -0.00017 0.00023 -0.00129
Cl32 -0.00007 0.00021 -0.00038
Cl33 0.00052 0.00100 -0.00146
Cl34 -0.00002 -0.00009 -0.00060
Cl35 0.00056 0.00154 -0.00102
Cl36 -0.00010 0.00016 0.00045
Cl37 -0.00024 -0.00038 0.00173
Cl38 -0.00080 0.00708 -0.01867
Cl39 -0.00206 -0.00062 0.00202
Cl40 -0.00009 0.00011 0.00051
Cl41 -0.00048 -0.00023 0.00012
Cl42 0.00042 -0.00001 -0.00009
Bi1 0.00045 -0.00403 0.00422
Bi2 -0.00097 0.00070 0.00000
Bi3 0.00087 0.00107 0.00152
Bi4 0.00031 0.00197 -0.00332

Cl19 moved by 0.01500 0.00000 0.00001; energy -100600.673240
Al1 -0.00013 0.00003 0.00103
Al2 -0.00051 -0.00038 -0.00085
Al3 0.00001 -0.00329 0.00046
Al4 0.00005 -0.00094 -0.00224
Al5 -0.00048 -0.00078 0.00090
Al6 0.00869 -0.00124 -0.00280
Al7 -0.00073 -0.00030 -0.00060
Al8 0.00909 -0.00208 0.00051
Al9 0.00151 -0.00060 -0.00375
Al10 0.00087 -0.00357 0.00114
Cl1 0.00003 0.00079 -0.00127
Cl2 0.00025 -0.00121 0.00089
Cl3 0.00036 0.00026 0.00024
Cl4 -0.00183 -0.00034 0.00048
Cl5 0.00047 -0.00015 -0.00002
Cl6 0.00026 0.00006 0.00026
Cl7 0.00010 -0.00016 0.00013
Cl8 -0.00019 0.00048 -0.00049
Cl9 0.00892 0.00001 -0.00980
Cl10 0.00637 0.00306 0.01382
Cl11 0.00603 0.01215 -0.00339
Cl12 0.00816 -0.00842 0.00429
Cl13 0.00007 -0.00009 -0.00010
Cl14 -0.00002 0.00037 -0.00019
Cl15 0.00029 -0.00001 -0.00022
Cl16 0.00034 -0.00021 -0.00010
Cl17 0.00071 0.00016 0.00083
Cl18 -0.00080 0.00002 0.00049
Cl19 -0.04516 0.00289 0.00158
Cl20 0.00006 0.00047 -0.00061
Cl21 0.00015 -0.00080 0.00021
Cl22 0.00101 0.00108 0.00034
Cl23 0.00127 0.00053 0.00106
Cl24 -0.00013 -0.00040 -0.00091
Cl25 -0.00013 -0.00048 0.00053
Cl26 0.00009 -0.00001 0.00073
Cl27 0.00010 0.00009 0.00010
Cl28 0.00039 0.00035 -0.00009
Cl29 -0.00129 0.00089 -0.00070
Cl30 0.00018 0.00011 -0.00019
Cl31 -0.00009 0.00007 -0.00047
Cl32 0.00001 -0.00001 0.00081
Cl33 -0.00109 0.00002 -0.00003
Cl34 0.00100 0.00059 -0.00003
Cl35 0.00002 0.00032 -0.00034
Cl36 -0.00035 0.00012 0.00048
Cl37 0.00015 0.00022 0.00053
Cl38 -0.00358 -0.00267 -0.00156
Cl39 -0.00006 0.00062 0.00022
Cl40 -0.00009 0.00007 0.00023
Cl41 -0.00008 -0.00021 0.00010
Cl42 0.00021 0.00028 0.00033
Bi1 -0.00082 0.00121 -0.00021
Bi2 -0.00011 0.00028 -0.00071
Bi3 0.00029 0.00075 0.00035
Bi4 0.00015 0.00002 -0.00140

Cl19 moved by -0.01500 0.00000 -0.00001; energy -100600.673235
Al1 0.00062 0.00034 0.00101
Al2 0.00063 0.00034 -0.00082
Al3 -0.00036 0.00254 -0.00051
Al4 -0.00042 0.00116 0.00280
Al5 -0.00067 -0.00003 0.00043
Al6 -0.00896 0.00118 0.00228
Al7 0.00023 -0.00010 0.00011
Al8 -0.00891 0.00252 0.00069
Al9 -0.00033 0.00113 0.00259
Al10 -0.00060 0.00274 0.00048
Cl1 0.00009 -0.00013 -0.00015
Cl2 0.00033 -0.00127 0.00075
Cl3 -0.00028 -0.00019 -0.00013
Cl4 0.00144 -0.00010 -0.00136
Cl5 0.00048 -0.00045 -0.00001
Cl6 -0.00006 -0.00005 0.00012
Cl7 0.00009 -0.00016 0.00010
Cl8 0.00010 0.00059 -0.00054
Cl9 -0.00905 -0.00054 0.01035
Cl10 -0.00649 -0.00271 -0.01269
Cl11 -0.00610 -0.01246 0.00296
Cl12 -0.00806 0.00794 -0.00488
Cl13 0.00012 -0.00017 -0.00008
Cl14 0.00006 -0.00051 0.00077
Cl15 0.00030 -0.00003 -0.00020
Cl16 -0.00005 -0.00030 -0.00027
Cl17 -0.00122 -0.00065 -0.00028
Cl18 0.00111 -0.00017 0.00042
Cl19 0.04549 -0.00286 -0.00191
Cl20 0.00010 0.00033 -0.00057
Cl21 -0.00063 0.00019 -0.00016
Cl22 -0.00073 -0.00108 0.00028
Cl23 -0.00137 -0.00053 -0.00119
Cl24 -0.00095 -0.00043 -0.00045
Cl25 -0.00010 0.00036 -0.00075
Cl26 -0.00011 -0.00006 0.00067
Cl27 0.00003 0.00024 0.00010
Cl28 0.00064 0.00027 0.00017
Cl29 0.00143 -0.00072 0.00062
Cl30 -0.00067 -0.00060 -0.00043
Cl31 -0.00011 0.00007 -0.00065
Cl32 0.00002 0.00025 -0.00028
Cl33 0.00085 -0.00018 -0.00015
Cl34 -0.00111 -0.00064 -0.00048
Cl35 -0.00009 0.00028 -0.00028
Cl36 -0.00004 0.00007 0.00073
Cl37 0.00020 0.00016 0.00056
Cl38 0.00359 0.00224 0.00122
Cl39 -0.00021 -0.00037 -0.00008
Cl40 -0.00051 -0.00003 0.00013
Cl41 -0.00053 -0.00008 0.00000
Cl42 0.00003 -0.00031 -0.00040
Bi1 -0.00055 0.00130 0.00049
Bi2 0.00030 0.00036 -0.00015
Bi3 0.00114 0.00046 0.00101
Bi4 -0.00014 0.00086 -0.00201

Cl19 moved by 0.00364 0.01455 0.00000; energy -100600.672676
Al1 0.00023 0.00087 0.00087
Al2 0.00007 -0.00016 -0.00093
Al3 -0.00422 -0.00149 0.00127
Al4 0.00094 0.00189 0.00217
Al5 -0.00058 -0.00134 0.00073
Al6 0.00016 0.02222 0.02265
Al7 -0.00076 -0.00226 -0.00110
Al8 -0.00004 0.05521 -0.00538
Al9 0.00055 0.00093 -0.00031
Al10 -0.00008 -0.00557 0.00166
Cl1 0.00012 0.00137 -0.00144
Cl2 0.00033 -0.00139 0.00077
Cl3 -0.00022 -0.00066 -0.00006
Cl4 -0.00152 0.00111 -0.00713
Cl5 0.00062 0.00017 -0.00011
Cl6 0.00006 0.00004 0.00018
Cl7 0.00010 -0.00013 0.00043
Cl8 -0.00014 0.00036 -0.00028
Cl9 0.00283 -0.00251 -0.00236
Cl10 0.00208 -0.00105 0.00348
Cl11 0.01049 0.01422 -0.00481
Cl12 -0.00653 0.00324 -0.00373
Cl13 -0.00018 -0.00018 -0.00052
Cl14 0.00047 0.00026 -0.00058
Cl15 0.00033 0.00002 -0.00029
Cl16 0.00015 -0.00029 -0.00004
Cl17 -0.00023 -0.00054 0.00035
Cl18 0.00024 -0.00097 0.00068
Cl19 -0.00779 -0.12264 -0.01167
Cl20 0.00017 0.00149 -0.00061
Cl21 -0.00048 0.00174 -0.00035
Cl22 0.00243 0.00134 0.00015
Cl23 0.00083 -0.00081 0.00049
Cl24 -0.00072 -0.00039 -0.00058
Cl25 -0.00014 -0.00037 -0.00017
Cl26 0.00004 0.00042 0.00067
Cl27 0.00019 0.00046 0.00002
Cl28 0.00048 0.00039 -0.00028
Cl29 0.00307 0.00651 -0.01144
Cl30 -0.00001 -0.00017 -0.00029
Cl31 -0.00013 0.00016 -0.00028
Cl32 -0.00010 0.00032 -0.00035
Cl33 0.00013 0.00146 -0.00068
Cl34 0.00094 0.00113 0.00023
Cl35 0.00002 0.00053 -0.00038
Cl36 -0.00028 0.00018 0.00033
Cl37 0.00066 0.00108 -0.00003
Cl38 -0.00330 0.02269 0.01855
Cl39 0.00005 -0.00024 -0.00002
Cl40 -0.00050 -0.00001 0.00001
Cl41 -0.00063 0.00063 0.00004
Cl42 0.00065 0.00050 0.00066
Bi1 -0.00081 0.00116 0.00010
Bi2 0.00013 -0.00004 0.00022
Bi3 0.00010 -0.00023 0.00015
Bi4 -0.00026 -0.00065 -0.00066

Cl19 moved by -0.00364 -0.01455 0.00000; energy -100600.672702
Al1 0.00027 -0.00050 0.00117
Al2 0.00007 0.00014 -0.00075
Al3 0.00388 0.00069 -0.00134
Al4 -0.00132 -0.00169 -0.00160
Al5 -0.00057 0.00053 0.00061
Al6 -0.00065 -0.02229 -0.02265
Al7 0.00026 0.00187 0.00060
Al8 -0.00029 -0.04980 0.00515
Al9 0.00060 -0.00038 -0.00077
Al10 0.00036 0.00473 -0.00004
Cl1 -0.00001 -0.00071 0.00002
Cl2 0.00025 -0.00109 0.00085
Cl3 0.00030 0.00073 0.00018
Cl4 0.00114 -0.00156 0.00621
Cl5 0.00033 -0.00077 0.00008
Cl6 0.00014 -0.00003 0.00021
Cl7 0.00009 -0.00020 -0.00019
Cl8 0.00005 0.00071 -0.00075
Cl9 -0.00266 0.00199 0.00258
Cl10 -0.00237 0.00129 -0.00273
Cl11 -0.01035 -0.01445 0.00431
Cl12 0.00675 -0.00393 0.00321
Cl13 0.00038 -0.00007 0.00033
Cl14 -0.00043 -0.00040 0.00115
Cl15 0.00026 -0.00006 -0.00013
Cl16 0.00014 -0.00022 -0.00033
Cl17 -0.00030 0.00003 0.00018
Cl18 0.00008 0.00081 0.00024
Cl19 0.00854 0.11742 0.01211
Cl20 -0.00001 -0.00071 -0.00059
Cl21 0.00001 -0.00237 0.00041
Cl22 -0.00221 -0.00137 0.00049
Cl23 -0.00091 0.00083 -0.00058
Cl24 -0.00037 -0.00044 -0.00077
Cl25 -0.00009 0.00026 -0.00007
Cl26 -0.00006 -0.00050 0.00074
Cl27 -0.00006 -0.00013 0.00018
Cl28 0.00055 0.00022 0.00036
Cl29 -0.00292 -0.00640 0.01155
Cl30 -0.00048 -0.00031 -0.00031
Cl31 -0.00007 -0.00002 -0.00084
Cl32 0.00013 -0.00009 0.00089
Cl33 -0.00038 -0.00164 0.00050
Cl34 -0.00105 -0.00118 -0.00074
Cl35 -0.00009 0.00007 -0.00024
Cl36 -0.00010 0.00001 0.00088
Cl37 -0.00031 -0.00069 0.00113
Cl38 0.00317 -0.02241 -0.01830
Cl39 -0.00032 0.00047 0.00016
Cl40 -0.00010 0.00005 0.00035
Cl41 0.00003 -0.00093 0.00007
Cl42 -0.00042 -0.00053 -0.00073
Bi1 -0.00055 0.00135 0.00020
Bi2 0.00005 0.00068 -0.00107
Bi3 0.00134 0.00143 0.00120
Bi4 0.00027 0.00152 -0.00275

Cl19 moved by 0.00008 0.00065 0.01499; energy -100600.672654
Al1 -0.00081 -0.00057 0.00160
Al2 -0.00065 -0.00099 -0.00103
Al3 0.00304 0.00310 -0.00023
Al4 -0.00564 0.00049 -0.00204
Al5 -0.00076 -0.00021 -0.00046
Al6 -0.00272 0.01393 0.05527
Al7 -0.00010 -0.00018 0.00138
Al8 -0.00055 0.00892 0.01478
Al9 0.00055 -0.00050 -0.00610
Al10 0.00004 0.00234 0.00146
Cl1 0.00007 -0.00018 -0.00019
Cl2 0.00042 -0.00142 0.00209
Cl3 0.00039 0.00001 0.00014
Cl4 0.00427 -0.01002 0.01700
Cl5 0.00029 -0.00090 0.00028
Cl6 0.00041 0.00026 0.00084
Cl7 0.00018 0.00022 -0.00046
Cl8 0.00013 0.00095 -0.00143
Cl9 -0.01087 -0.00086 0.00861
Cl10 0.01095 0.00312 0.01516
Cl11 -0.00382 -0.00688 -0.00012
Cl12 0.00504 -0.00447 -0.00035
Cl13 0.00089 -0.00053 0.00161
Cl14 -0.00032 -0.00076 0.00162
Cl15 0.00016 0.00012 -0.00017
Cl16 0.00035 0.00013 0.00058
Cl17 0.00065 0.00038 0.00113
Cl18 0.00051 0.00042 0.00214
Cl19 0.00206 -0.01912 -0.12309
Cl20 0.00013 0.00055 -0.00059
Cl21 -0.00020 -0.00060 -0.00006
Cl22 -0.00060 -0.00086 -0.00078
Cl23 0.00276 0.00059 0.00094
Cl24 -0.00117 0.00017 0.00067
Cl25 0.00007 -0.00075 0.00186
Cl26 0.00003 0.00000 0.00050
Cl27 -0.00016 -0.00027 0.00033
Cl28 0.00065 0.00037 0.00074
Cl29 -0.00264 -0.00843 0.01025
Cl30 -0.00092 -0.00097 -0.00106
Cl31 0.00002 0.00051 -0.00141
Cl32 0.00072 -0.00070 0.00169
Cl33 0.00004 -0.00097 -0.00095
Cl34 -0.00071 -0.00069 -0.00104
Cl35 -0.00021 0.00009 -0.00006
Cl36 0.00011 0.00014 0.00145
Cl37 -0.00043 -0.00035 0.00140
Cl38 -0.00151 0.02028 0.00415
Cl39 0.00030 0.00085 0.00036
Cl40 -0.00009 0.00041 0.00110
Cl41 -0.00040 -0.00007 -0.00022
Cl42 0.00004 -0.00052 -0.00112
Bi1 -0.00092 0.00109 -0.00336
Bi2 -0.00059 0.00116 -0.00363
Bi3 0.00128 0.00044 0.00320
Bi4 0.00025 0.00169 -0.00434

Cl19 moved by -0.00008 -0.00065 -0.01499; energy -100600.672690
Al1 0.00131 0.00094 0.00043
Al2 0.00077 0.00094 -0.00064
Al3 -0.00338 -0.00384 0.00017
Al4 0.00532 -0.00029 0.00256
Al5 -0.00039 -0.00060 0.00177
Al6 0.00201 -0.01255 -0.04980
Al7 -0.00040 -0.00022 -0.00185
Al8 0.00065 -0.00794 -0.01362
Al9 0.00062 0.00102 0.00493
Al10 0.00021 -0.00312 0.00017
Cl1 0.00005 0.00083 -0.00121
Cl2 0.00016 -0.00106 -0.00045
Cl3 -0.00030 0.00006 -0.00002
Cl4 -0.00473 0.00991 -0.01839
Cl5 0.00066 0.00030 -0.00031
Cl6 -0.00021 -0.00024 -0.00045
Cl7 0.00001 -0.00053 0.00068
Cl8 -0.00021 0.00011 0.00041
Cl9 0.01071 0.00032 -0.00819
Cl10 -0.01087 -0.00276 -0.01404
Cl11 0.00359 0.00624 -0.00020
Cl12 -0.00471 0.00372 -0.00009
Cl13 -0.00070 0.00027 -0.00179
Cl14 0.00036 0.00062 -0.00104
Cl15 0.00042 -0.00016 -0.00025
Cl16 -0.00006 -0.00063 -0.00094
Cl17 -0.00116 -0.00087 -0.00058
Cl18 -0.00019 -0.00056 -0.00122
Cl19 -0.00132 0.01719 0.11693
Cl20 0.00003 0.00025 -0.00058
Cl21 -0.00028 0.00001 0.00010
Cl22 0.00090 0.00088 0.00138
Cl23 -0.00289 -0.00058 -0.00105
Cl24 0.00010 -0.00100 -0.00203
Cl25 -0.00030 0.00063 -0.00208
Cl26 -0.00005 -0.00008 0.00091
Cl27 0.00030 0.00060 -0.00013
Cl28 0.00038 0.00024 -0.00065
Cl29 0.00274 0.00837 -0.01006
Cl30 0.00043 0.00047 0.00045
Cl31 -0.00022 -0.00038 0.00029
Cl32 -0.00070 0.00093 -0.00114
Cl33 -0.00028 0.00080 0.00077
Cl34 0.00058 0.00062 0.00051
Cl35 0.00013 0.00051 -0.00055
Cl36 -0.00049 0.00005 -0.00023
Cl37 0.00078 0.00074 -0.00030
Cl38 0.00147 -0.02030 -0.00445
Cl39 -0.00057 -0.00060 -0.00022
Cl40 -0.00051 -0.00037 -0.00074
Cl41 -0.00021 -0.00023 0.00033
Cl42 0.00019 0.00049 0.00103
Bi1 -0.00044 0.00143 0.00363
Bi2 0.00078 -0.00052 0.00277
Bi3 0.00016 0.00079 -0.00183
Bi4 -0.00024 -0.00082 0.00091

Cl20 moved by 0.01500 0.00000 0.00001; energy -100600.673236
Al1 0.00011 0.00033 0.00092
Al2 0.00004 -0.00012 -0.00103
Al3 -0.00019 0.00014 -0.00030
Al4 -0.00063 -0.00002 -0.00006
Al5 0.00667 -0.00009 0.00079
Al6 -0.00003 -0.00025 0.00005
Al7 0.00017 -0.00128 -0.00263
Al8 0.00071 -0.00280 0.00096
Al9 0.00073 0.00015 -0.00015
Al10 0.00886 -0.00029 0.00043
Cl1 -0.00372 -0.00021 -0.00075
Cl2 0.00013 -0.00064 0.00040
Cl3 0.00018 0.00001 0.00010
Cl4 -0.00008 0.00008 -0.00012
Cl5 0.00074 0.00009 -0.00008
Cl6 0.00023 -0.00001 0.00013
Cl7 0.00005 -0.00015 0.00060
Cl8 -0.00003 0.00056 -0.00045
Cl9 0.00005 -0.00028 0.00017
Cl10 -0.00024 0.00018 0.00035
Cl11 -0.00096 -0.00008 -0.00016
Cl12 0.00108 0.00027 -0.00004
Cl13 0.00016 -0.00009 -0.00011
Cl14 0.00003 -0.00047 0.00037
Cl15 -0.00069 0.00079 -0.00113
Cl16 0.00047 -0.00030 -0.00014
Cl17 -0.00025 -0.00028 0.00028
Cl18 0.00002 -0.00004 0.00029
Cl19 0.00015 0.00001 -0.00019
Cl20 -0.04553 0.00186 -0.00342
Cl21 0.00181 0.00037 0.00252
Cl22 0.00141 -0.00065 -0.00125
Cl23 0.00022 -0.00015 0.00007
Cl24 -0.00044 -0.00034 -0.00039
Cl25 -0.00015 -0.00002 -0.00035
Cl26 -0.00006 0.00002 0.00066
Cl27 0.00083 0.00013 -0.00013
Cl28 -0.00014 0.00029 -0.00021
Cl29 -0.00003 -0.00001 0.00002
Cl30 0.00005 -0.00026 -0.00025
Cl31 -0.00027 0.00004 -0.00050
Cl32 0.00007 0.00003 0.00033
Cl33 0.00571 0.01057 -0.00273
Cl34 0.00779 -0.00887 0.00465
Cl35 0.00897 -0.00031 -0.01115
Cl36 0.00929 0.00179 0.01538
Cl37 0.00002 0.00020 0.00221
Cl38 -0.00005 0.00034 -0.00057
Cl39 -0.00023 0.00015 0.00004
Cl40 -0.00018 0.00004 0.00022
Cl41 0.00012 0.00009 0.00023
Cl42 -0.00160 0.00014 0.00011
Bi1 -0.00116 -0.00158 0.00111
Bi2 -0.00066 0.00041 -0.00031
Bi3 0.00008 0.00046 0.00059
Bi4 0.00035 0.00006 -0.00537

Cl20 moved by -0.01500 0.00000 -0.00001; energy -100600.673234
Al1 0.00038 0.00005 0.00112
Al2 0.00008 0.00008 -0.00065
Al3 -0.00015 -0.00089 0.00023
Al4 0.00027 0.00024 0.00063
Al5 -0.00785 -0.00054 0.00086
Al6 -0.00033 0.00036 -0.00025
Al7 -0.00067 0.00087 0.00216
Al8 -0.00061 0.00357 0.00028
Al9 0.00043 0.00038 -0.00101
Al10 -0.00861 -0.00016 0.00122
Cl1 0.00383 0.00105 -0.00053
Cl2 0.00045 -0.00185 0.00124
Cl3 -0.00010 0.00005 0.00001
Cl4 -0.00030 -0.00051 -0.00082
Cl5 0.00021 -0.00069 0.00006
Cl6 -0.00004 0.00002 0.00026
Cl7 0.00015 -0.00016 -0.00037
Cl8 -0.00005 0.00051 -0.00058
Cl9 0.00001 -0.00028 0.00014
Cl10 0.00003 0.00011 0.00053
Cl11 0.00080 -0.00045 -0.00022
Cl12 -0.00083 -0.00096 -0.00048
Cl13 0.00003 -0.00016 -0.00007
Cl14 0.00001 0.00033 0.00021
Cl15 0.00127 -0.00086 0.00073
Cl16 -0.00017 -0.00021 -0.00022
Cl17 -0.00027 -0.00022 0.00026
Cl18 0.00030 -0.00011 0.00064
Cl19 0.00019 -0.00019 -0.00028
Cl20 0.04570 -0.00131 0.00207
Cl21 -0.00225 -0.00095 -0.00239
Cl22 -0.00114 0.00069 0.00192
Cl23 -0.00029 0.00018 -0.00016
Cl24 -0.00065 -0.00049 -0.00095
Cl25 -0.00008 -0.00010 0.00014
Cl26 0.00004 -0.00009 0.00074
Cl27 -0.00069 0.00020 0.00033
Cl28 0.00117 0.00032 0.00031
Cl29 0.00017 0.00014 -0.00007
Cl30 -0.00055 -0.00023 -0.00036
Cl31 0.00007 0.00009 -0.00064
Cl32 -0.00005 0.00021 0.00021
Cl33 -0.00606 -0.01093 0.00259
Cl34 -0.00778 0.00860 -0.00509
Cl35 -0.00888 0.00085 0.01030
Cl36 -0.00983 -0.00164 -0.01446
Cl37 0.00033 0.00019 -0.00113
Cl38 0.00002 -0.00059 0.00034
Cl39 -0.00004 0.00009 0.00010
Cl40 -0.00043 0.00001 0.00014
Cl41 -0.00074 -0.00038 -0.00013
Cl42 0.00183 -0.00016 -0.00024
Bi1 -0.00020 0.00409 -0.00085
Bi2 0.00085 0.00023 -0.00055
Bi3 0.00136 0.00076 0.00079
Bi4 -0.00037 0.00082 0.00196

Cl20 moved by 0.00364 0.01455 0.00000; energy -100600.672690
Al1 0.00032 -0.00056 0.00045
Al2 0.00005 -0.00030 -0.00032
Al3 -0.00040 -0.00057 -0.00048
Al4 -0.00071 -0.00156 -0.00064
Al5 0.00112 0.02129 0.02315
Al6 -0.00021 -0.00091 -0.00005
Al7 0.00106 0.00199 0.00188
Al8 -0.00029 -0.00453 0.00156
Al9 0.00046 -0.00050 0.00002
Al10 0.00292 0.05528 -0.00496
Cl1 -0.00145 0.02228 0.01843
Cl2 0.00040 -0.00055 0.00035
Cl3 -0.00020 0.00088 0.00002
Cl4 0.00030 0.00026 0.00018
Cl5 0.00050 -0.00060 0.00000
Cl6 0.00001 0.00002 0.00023
Cl7 0.00002 0.00002 -0.00053
Cl8 -0.00007 0.00061 -0.00018
Cl9 0.00012 0.00004 0.00010
Cl10 -0.00012 0.00028 0.00027
Cl11 0.00030 0.00124 -0.00078
Cl12 0.00092 0.00062 0.00016
Cl13 0.00010 0.00025 0.00000
Cl14 0.00003 -0.00022 0.00014
Cl15 0.00344 0.00720 -0.01275
Cl16 0.00113 0.00002 0.00019
Cl17 -0.00015 0.00007 0.00010
Cl18 0.00012 0.00002 0.00018
Cl19 0.00023 0.00103 -0.00012
Cl20 -0.00946 -0.11908 -0.01424
Cl21 0.00106 -0.00139 0.00152
Cl22 -0.00029 0.00011 0.00094
Cl23 -0.00043 0.00117 -0.00022
Cl24 0.00004 -0.00026 -0.00048
Cl25 -0.00009 0.00029 -0.00069
Cl26 -0.00025 -0.00025 0.00038
Cl27 0.00027 -0.00009 -0.00001
Cl28 0.00046 -0.00058 0.00016
Cl29 0.00011 0.00015 -0.00007
Cl30 -0.00036 -0.00019 -0.00014
Cl31 -0.00015 -0.00007 -0.00033
Cl32 0.00010 0.00010 0.00065
Cl33 0.00891 0.01144 -0.00366
Cl34 -0.00747 0.00461 -0.00430
Cl35 0.00206 -0.00211 -0.00277
Cl36 0.00203 -0.00181 0.00355
Cl37 0.00022 -0.00006 0.00052
Cl38 0.00003 0.00091 -0.00077
Cl39 -0.00006 0.00042 -0.00012
Cl40 -0.00043 0.00007 0.00014
Cl41 -0.00065 -0.00095 -0.00018
Cl42 -0.00124 0.00155 -0.00701
Bi1 -0.00546 -0.00029 0.00183
Bi2 0.00024 0.00043 -0.00045
Bi3 0.00088 0.00157 0.00039
Bi4 -0.00001 0.00116 -0.00123

Cl20 moved by -0.00364 -0.01455 0.00000; energy -100600.672651
Al1 0.00018 0.00094 0.00160
Al2 0.00008 0.00027 -0.00136
Al3 0.00005 -0.00016 0.00038
Al4 0.00035 0.00175 0.00122
Al5 -0.00217 -0.02191 -0.02202
Al6 -0.00014 0.00102 -0.00016
Al7 -0.00155 -0.00237 -0.00237
Al8 0.00039 0.00531 -0.00032
Al9 0.00069 0.00103 -0.00118
Al10 -0.00250 -0.06128 0.00816
Cl1 0.00163 -0.02214 -0.02036
Cl2 0.00018 -0.00194 0.00129
Cl3 0.00028 -0.00081 0.00009
Cl4 -0.00068 -0.00069 -0.00111
Cl5 0.00045 0.00001 -0.00002
Cl6 0.00019 -0.00001 0.00016
Cl7 0.00017 -0.00034 0.00076
Cl8 -0.00002 0.00046 -0.00085
Cl9 -0.00006 -0.00059 0.00021
Cl10 -0.00009 0.00002 0.00061
Cl11 -0.00046 -0.00176 0.00040
Cl12 -0.00067 -0.00131 -0.00068
Cl13 0.00009 -0.00050 -0.00019
Cl14 0.00001 0.00006 0.00044
Cl15 -0.00286 -0.00721 0.01215
Cl16 -0.00083 -0.00053 -0.00057
Cl17 -0.00037 -0.00057 0.00045
Cl18 0.00021 -0.00018 0.00075
Cl19 0.00012 -0.00119 -0.00033
Cl20 0.00951 0.12544 0.01206
Cl21 -0.00153 0.00078 -0.00146
Cl22 0.00060 -0.00010 -0.00032
Cl23 0.00035 -0.00114 0.00013
Cl24 -0.00112 -0.00057 -0.00088
Cl25 -0.00013 -0.00041 0.00047
Cl26 0.00023 0.00018 0.00103
Cl27 -0.00014 0.00042 0.00021
Cl28 0.00057 0.00119 -0.00007
Cl29 0.00003 -0.00002 0.00003
Cl30 -0.00013 -0.00030 -0.00046
Cl31 -0.00006 0.00020 -0.00081
Cl32 -0.00007 0.00014 -0.00011
Cl33 -0.00941 -0.01183 0.00355
Cl34 0.00742 -0.00468 0.00380
Cl35 -0.00226 0.00268 0.00226
Cl36 -0.00229 0.00205 -0.00218
Cl37 0.00012 0.00045 0.00061
Cl38 -0.00006 -0.00115 0.00055
Cl39 -0.00020 -0.00018 0.00026
Cl40 -0.00018 -0.00002 0.00023
Cl41 0.00004 0.00065 0.00028
Cl42 0.00147 -0.00156 0.00693
Bi1 0.00409 0.00286 -0.00156
Bi2 -0.00006 0.00018 -0.00041
Bi3 0.00055 -0.00035 0.00098
Bi4 0.00001 -0.00029 -0.00228

Cl20 moved by 0.00008 0.00065 0.01499; energy -100600.672658
Al1 0.00070 0.00013 0.00294
Al2 -0.00036 0.00072 -0.00341
Al3 -0.00043 -0.00028 -0.00306
Al4 -0.00003 0.00014 0.00199
Al5 -0.00243 0.01160 0.04931
Al6 -0.00033 0.00031 -0.00119
Al7 -0.00543 0.00026 -0.00262
Al8 0.00009 0.00296 0.00132
Al9 0.00066 0.00112 -0.00263
Al10 -0.00011 0.00740 0.01469
Cl1 -0.00021 0.02030 0.00423
Cl2 0.00028 -0.00221 0.00201
Cl3 -0.00012 -0.00004 -0.00027
Cl4 -0.00023 -0.00068 -0.00152
Cl5 0.00086 0.00008 0.00006
Cl6 0.00024 0.00011 0.00105
Cl7 0.00063 -0.00089 0.00118
Cl8 -0.00008 0.00091 -0.00133
Cl9 0.00002 -0.00021 0.00051
Cl10 -0.00005 0.00012 0.00099
Cl11 -0.00007 -0.00111 -0.00103
Cl12 -0.00035 -0.00089 -0.00101
Cl13 0.00007 -0.00009 -0.00046
Cl14 0.00003 -0.00064 0.00140
Cl15 -0.00210 -0.00843 0.00963
Cl16 -0.00057 -0.00055 -0.00107
Cl17 -0.00033 -0.00051 0.00071
Cl18 0.00027 -0.00003 0.00118
Cl19 0.00016 -0.00004 -0.00023
Cl20 -0.00286 -0.01725 -0.12037
Cl21 0.00396 0.00069 0.00266
Cl22 -0.00161 0.00089 0.00348
Cl23 0.00001 -0.00011 -0.00029
Cl24 -0.00104 -0.00067 -0.00144
Cl25 -0.00010 -0.00031 0.00074
Cl26 0.00055 -0.00032 0.00220
Cl27 0.00014 0.00067 0.00046
Cl28 0.00089 0.00055 0.00155
Cl29 0.00002 0.00009 0.00013
Cl30 -0.00035 -0.00014 0.00032
Cl31 -0.00016 0.00034 -0.00176
Cl32 -0.00006 0.00049 -0.00014
Cl33 -0.00341 -0.00557 -0.00018
Cl34 0.00486 -0.00443 -0.00031
Cl35 -0.01102 0.00050 0.00894
Cl36 0.01413 0.00191 0.01649
Cl37 0.00003 0.00008 0.00345
Cl38 0.00001 -0.00059 0.00034
Cl39 -0.00020 -0.00046 0.00064
Cl40 0.00001 0.00009 0.00088
Cl41 0.00016 0.00005 0.00017
Cl42 0.00379 -0.00981 0.01749
Bi1 0.00272 0.00491 -0.00121
Bi2 -0.00031 -0.00088 -0.00106
Bi3 -0.00029 -0.00060 0.00202
Bi4 -0.00064 0.00032 -0.00856

Cl20 moved by -0.00008 -0.00065 -0.01499; energy -100600.672647
Al1 -0.00021 0.00024 -0.00089
Al2 0.00048 -0.00076 0.00173
Al3 0.00007 -0.00047 0.00299
Al4 -0.00033 0.00007 -0.00144
Al5 0.00150 -0.01354 -0.05358
Al6 -0.00003 -0.00020 0.00101
Al7 0.00490 -0.00066 0.00219
Al8 0.00003 -0.00223 -0.00008
Al9 0.00049 -0.00059 0.00147
Al10 0.00037 -0.00840 -0.01303
Cl1 0.00032 -0.01989 -0.00559
Cl2 0.00031 -0.00028 -0.00037
Cl3 0.00020 0.00010 0.00039
Cl4 -0.00015 0.00026 0.00059
Cl5 0.00009 -0.00069 -0.00008
Cl6 -0.00004 -0.00010 -0.00067
Cl7 -0.00043 0.00058 -0.00096
Cl8 0.00000 0.00015 0.00030
Cl9 0.00003 -0.00035 -0.00021
Cl10 -0.00017 0.00018 -0.00012
Cl11 -0.00010 0.00058 0.00065
Cl12 0.00062 0.00021 0.00049
Cl13 0.00012 -0.00017 0.00029
Cl14 0.00000 0.00050 -0.00082
Cl15 0.00271 0.00859 -0.01026
Cl16 0.00086 0.00005 0.00071
Cl17 -0.00018 0.00001 -0.00017
Cl18 0.00005 -0.00012 -0.00025
Cl19 0.00019 -0.00014 -0.00023
Cl20 0.00285 0.01959 0.12479
Cl21 -0.00433 -0.00127 -0.00253
Cl22 0.00184 -0.00084 -0.00281
Cl23 -0.00007 0.00013 0.00020
Cl24 -0.00006 -0.00015 0.00010
Cl25 -0.00013 0.00019 -0.00096
Cl26 -0.00056 0.00025 -0.00080
Cl27 0.00000 -0.00035 -0.00026
Cl28 0.00014 0.00006 -0.00146
Cl29 0.00013 0.00004 -0.00018
Cl30 -0.00014 -0.00035 -0.00093
Cl31 -0.00004 -0.00021 0.00063
Cl32 0.00008 -0.00026 0.00069
Cl33 0.00324 0.00551 -0.00005
Cl34 -0.00505 0.00443 -0.00030
Cl35 0.01116 0.00006 -0.00968
Cl36 -0.01484 -0.00176 -0.01552
Cl37 0.00032 0.00031 -0.00237
Cl38 -0.00003 0.00035 -0.00058
Cl39 -0.00006 0.00070 -0.00050
Cl40 -0.00062 -0.00004 -0.00052
Cl41 -0.00078 -0.00035 -0.00007
Cl42 -0.00351 0.00948 -0.01714
Bi1 -0.00410 -0.00240 0.00148
Bi2 0.00050 0.00153 0.00019
Bi3 0.00172 0.00183 -0.00064
Bi4 0.00063 0.00055 0.00517

Cl21 moved by 0.01500 0.00000 0.00001; energy -100600.672770
Al1 0.00083 -0.00235 0.00293
Al2 0.00054 -0.00282 -0.00009
Al3 -0.00361 -0.00306 -0.00795
Al4 -0.00036 -0.00071 0.00061
Al5 -0.00061 -0.00021 -0.00125
Al6 -0.00167 0.00024 -0.00014
Al7 0.01297 -0.01976 0.00368
Al8 -0.00103 0.00033 0.00041
Al9 0.00067 -0.00023 -0.00003
Al10 -0.00221 -0.00232 -0.00375
Cl1 0.00019 0.00045 -0.00023
Cl2 0.00027 -0.00119 0.00071
Cl3 -0.00007 0.00054 -0.00020
Cl4 0.00016 -0.00012 -0.00039
Cl5 0.00031 -0.00054 0.00009
Cl6 -0.00028 0.00030 -0.00053
Cl7 -0.00062 0.00043 0.00009
Cl8 -0.00210 0.00353 -0.00195
Cl9 0.00128 0.00051 0.00059
Cl10 0.00013 0.00018 0.00014
Cl11 0.00057 0.00050 0.00014
Cl12 0.00043 -0.00033 -0.00033
Cl13 0.00010 0.00001 -0.00024
Cl14 0.00061 -0.00018 0.00055
Cl15 0.00010 -0.00026 0.00005
Cl16 -0.00024 0.00009 -0.00087
Cl17 -0.00048 0.00012 0.00012
Cl18 0.00049 -0.00003 0.00045
Cl19 0.00056 -0.00043 -0.00018
Cl20 0.00208 0.00121 0.00346
Cl21 -0.10800 0.01121 0.00340
Cl22 0.01982 0.00297 0.00740
Cl23 0.00023 0.00074 -0.00035
Cl24 -0.00127 -0.00022 -0.00097
Cl25 -0.00012 0.00002 -0.00019
Cl26 -0.00137 0.00360 -0.00246
Cl27 -0.00006 -0.00001 0.00013
Cl28 0.00074 0.00025 0.00013
Cl29 0.00721 -0.00132 -0.00202
Cl30 -0.00044 0.00094 0.00312
Cl31 -0.00145 0.00123 -0.00623
Cl32 0.00002 0.00018 0.00023
Cl33 0.00111 0.00009 0.00040
Cl34 -0.00119 0.00288 0.00208
Cl35 -0.00037 0.00010 -0.00010
Cl36 0.00059 0.00006 0.00138
Cl37 0.00046 -0.00033 0.00204
Cl38 0.00029 0.00005 -0.00028
Cl39 -0.00005 0.00061 -0.00011
Cl40 -0.00096 0.00032 0.00004
Cl41 0.00571 -0.01071 0.00199
Cl42 0.01470 0.01391 0.00097
Bi1 0.00028 0.00143 0.00049
Bi2 0.00080 0.00033 -0.00014
Bi3 0.05465 -0.00303 -0.00376
Bi4 -0.00032 0.00081 -0.00308

Cl21 moved by -0.01500 0.00000 -0.00001; energy -100600.672795
Al1 -0.00033 0.00269 -0.00087
Al2 -0.00041 0.00269 -0.00156
Al3 0.00328 0.00229 0.00776
Al4 0.00001 0.00091 -0.00004
Al5 -0.00056 -0.00059 0.00258
Al6 0.00129 -0.00016 -0.00005
Al7 -0.01368 0.01919 -0.00414
Al8 0.00114 0.00045 0.00083
Al9 0.00048 0.00075 -0.00113
Al10 0.00237 0.00150 0.00538
Cl1 -0.00006 0.00019 -0.00117
Cl2 0.00031 -0.00129 0.00092
Cl3 0.00014 -0.00047 0.00031
Cl4 -0.00054 -0.00031 -0.00054
Cl5 0.00063 -0.00007 -0.00011
Cl6 0.00047 -0.00028 0.00089
Cl7 0.00082 -0.00072 0.00014
Cl8 0.00198 -0.00243 0.00091
Cl9 -0.00123 -0.00104 -0.00028
Cl10 -0.00034 0.00012 0.00073
Cl11 -0.00073 -0.00103 -0.00051
Cl12 -0.00017 -0.00036 -0.00018
Cl13 0.00009 -0.00026 0.00006
Cl14 -0.00057 0.00004 0.00005
Cl15 0.00048 0.00022 -0.00046
Cl16 0.00053 -0.00059 0.00050
Cl17 -0.00003 -0.00061 0.00042
Cl18 -0.00016 -0.00012 0.00048
Cl19 -0.00022 0.00027 -0.00029
Cl20 -0.00197 -0.00044 -0.00474
Cl21 0.10397 -0.01191 -0.00304
Cl22 -0.01908 -0.00291 -0.00665
Cl23 -0.00029 -0.00072 0.00026
Cl24 0.00017 -0.00060 -0.00037
Cl25 -0.00010 -0.00014 -0.00003
Cl26 0.00137 -0.00352 0.00372
Cl27 0.00019 0.00033 0.00007
Cl28 0.00030 0.00037 -0.00005
Cl29 -0.00718 0.00157 0.00212
Cl30 -0.00005 -0.00142 -0.00369
Cl31 0.00123 -0.00109 0.00501
Cl32 0.00001 0.00006 0.00030
Cl33 -0.00135 -0.00025 -0.00059
Cl34 0.00114 -0.00280 -0.00250
Cl35 0.00030 0.00049 -0.00051
Cl36 -0.00097 0.00013 -0.00016
Cl37 -0.00011 0.00071 -0.00092
Cl38 -0.00031 -0.00029 0.00004
Cl39 -0.00020 -0.00034 0.00024
Cl40 0.00035 -0.00027 0.00032
Cl41 -0.00625 0.01017 -0.00183
Cl42 -0.01468 -0.01426 -0.00102
Bi1 -0.00163 0.00109 -0.00022
Bi2 -0.00059 0.00030 -0.00071
Bi3 -0.04957 0.00468 0.00469
Bi4 0.00032 0.00008 -0.00036

Cl21 moved by 0.00364 0.01455 0.00000; energy -100600.672911
Al1 -0.00031 -0.00234 0.00325
Al2 -0.00002 -0.00478 0.00077
Al3 -0.00141 -0.00145 -0.00494
Al4 -0.00014 -0.00113 0.00028
Al5 -0.00064 0.00057 0.00001
Al6 0.00015 -0.00197 -0.00036
Al7 0.00042 0.03847 -0.00635
Al8 -0.00075 -0.00165 0.00067
Al9 0.00014 -0.00118 -0.00163
Al10 -0.00462 -0.00044 -0.00383
Cl1 0.00049 -0.00019 0.00010
Cl2 0.00031 -0.00106 0.00066
Cl3 0.00004 0.00101 -0.00021
Cl4 -0.00007 0.00006 -0.00040
Cl5 0.00013 -0.00070 0.00009
Cl6 -0.00037 0.00058 -0.00109
Cl7 -0.00032 0.00143 -0.00073
Cl8 0.00041 0.00033 -0.00106
Cl9 0.00057 0.00073 0.00029
Cl10 -0.00051 0.00201 0.00205
Cl11 0.00106 0.00091 -0.00005
Cl12 -0.00001 -0.00006 -0.00012
Cl13 0.00004 0.00014 -0.00025
Cl14 0.00022 -0.00036 0.00114
Cl15 0.00010 -0.00031 -0.00007
Cl16 0.00004 0.00005 -0.00082
Cl17 -0.00004 0.00055 0.00003
Cl18 0.00014 0.00026 0.00077
Cl19 -0.00022 0.00201 -0.00061
Cl20 0.00121 -0.00063 0.00141
Cl21 -0.01469 -0.08657 0.01227
Cl22 0.01280 0.00223 0.00464
Cl23 0.00033 0.00084 -0.00041
Cl24 -0.00080 -0.00032 -0.00140
Cl25 -0.00006 0.00004 -0.00009
Cl26 0.00017 0.00863 -0.01010
Cl27 -0.00013 -0.00019 0.00009
Cl28 0.00068 0.00016 0.00004
Cl29 -0.00012 0.00052 0.00140
Cl30 0.00053 0.00034 0.00085
Cl31 -0.00063 0.00097 -0.00459
Cl32 -0.00001 0.00029 0.00019
Cl33 0.00068 0.00016 0.00046
Cl34 0.00300 0.01274 0.00908
Cl35 -0.00034 -0.00015 -0.00018
Cl36 0.00026 -0.00004 0.00089
Cl37 0.00035 -0.00076 0.00156
Cl38 0.00002 0.00117 -0.00025
Cl39 0.00046 0.00141 -0.00006
Cl40 -0.00101 0.00031 -0.00033
Cl41 -0.01684 0.00342 -0.00045
Cl42 0.01620 0.01203 0.00071
Bi1 0.00006 0.00181 0.00096
Bi2 0.00131 0.00046 0.00039
Bi3 0.00189 0.00819 -0.00204
Bi4 -0.00014 0.00144 -0.00262

Cl21 moved by -0.00364 -0.01455 0.00000; energy -100600.672894
Al1 0.00080 0.00273 -0.00119
Al2 0.00014 0.00474 -0.00245
Al3 0.00105 0.00071 0.00492
Al4 -0.00023 0.00135 0.00029
Al5 -0.00051 -0.00139 0.00130
Al6 -0.00049 0.00211 0.00017
Al7 -0.00079 -0.04401 0.00707
Al8 0.00087 0.00243 0.00056
Al9 0.00102 0.00172 0.00046
Al10 0.00490 -0.00043 0.00548
Cl1 -0.00037 0.00085 -0.00151
Cl2 0.00027 -0.00142 0.00097
Cl3 0.00004 -0.00095 0.00032
Cl4 -0.00031 -0.00049 -0.00053
Cl5 0.00082 0.00011 -0.00011
Cl6 0.00057 -0.00057 0.00148
Cl7 0.00052 -0.00174 0.00097
Cl8 -0.00042 0.00072 0.00002
Cl9 -0.00051 -0.00130 0.00001
Cl10 0.00028 -0.00165 -0.00112
Cl11 -0.00123 -0.00145 -0.00032
Cl12 0.00027 -0.00063 -0.00040
Cl13 0.00015 -0.00039 0.00007
Cl14 -0.00017 0.00022 -0.00056
Cl15 0.00048 0.00027 -0.00034
Cl16 0.00025 -0.00056 0.00046
Cl17 -0.00048 -0.00105 0.00052
Cl18 0.00017 -0.00042 0.00016
Cl19 0.00055 -0.00217 0.00014
Cl20 -0.00105 0.00146 -0.00259
Cl21 0.01425 0.09160 -0.01337
Cl22 -0.01255 -0.00220 -0.00406
Cl23 -0.00039 -0.00083 0.00032
Cl24 -0.00030 -0.00051 0.00005
Cl25 -0.00017 -0.00016 -0.00013
Cl26 -0.00018 -0.00872 0.01166
Cl27 0.00026 0.00051 0.00011
Cl28 0.00035 0.00045 0.00004
Cl29 0.00029 -0.00041 -0.00147
Cl30 -0.00098 -0.00083 -0.00149
Cl31 0.00043 -0.00084 0.00348
Cl32 0.00003 -0.00006 0.00035
Cl33 -0.00092 -0.00031 -0.00066
Cl34 -0.00315 -0.01310 -0.00985
Cl35 0.00027 0.00075 -0.00044
Cl36 -0.00064 0.00023 0.00033
Cl37 0.00000 0.00115 -0.00047
Cl38 -0.00005 -0.00142 0.00001
Cl39 -0.00073 -0.00116 0.00020
Cl40 0.00040 -0.00026 0.00069
Cl41 0.01632 -0.00376 0.00059
Cl42 -0.01637 -0.01233 -0.00076
Bi1 -0.00142 0.00072 -0.00069
Bi2 -0.00113 0.00017 -0.00125
Bi3 -0.00036 -0.00691 0.00338
Bi4 0.00015 -0.00057 -0.00080

Cl21 moved by 0.00008 0.00065 0.01499; energy -100600.673364
Al1 0.00030 0.00051 0.00048
Al2 -0.00021 0.00453 -0.00100
Al3 0.00016 0.00024 0.00152
Al4 0.00002 0.00034 0.00002
Al5 -0.00055 -0.00033 -0.00032
Al6 -0.00025 0.00028 0.00042
Al7 0.00009 -0.00501 0.01082
Al8 -0.00014 0.00062 0.00084
Al9 0.00070 0.00078 -0.00061
Al10 -0.00187 -0.00025 0.00183
Cl1 0.00016 0.00032 -0.00041
Cl2 0.00031 -0.00142 0.00112
Cl3 -0.00008 0.00006 0.00016
Cl4 -0.00015 -0.00023 -0.00039
Cl5 0.00069 -0.00019 -0.00001
Cl6 0.00056 -0.00048 0.00159
Cl7 0.00022 -0.00079 -0.00074
Cl8 -0.00011 0.00068 -0.00030
Cl9 -0.00007 -0.00028 -0.00002
Cl10 -0.00023 0.00055 0.00037
Cl11 0.00028 -0.00029 -0.00031
Cl12 0.00009 -0.00047 -0.00034
Cl13 0.00012 -0.00026 0.00021
Cl14 -0.00008 -0.00006 0.00042
Cl15 0.00027 -0.00005 -0.00011
Cl16 0.00018 -0.00015 0.00001
Cl17 -0.00030 -0.00051 0.00028
Cl18 0.00007 -0.00021 0.00035
Cl19 0.00034 -0.00043 -0.00031
Cl20 0.00252 0.00126 0.00198
Cl21 0.00330 0.00807 -0.02887
Cl22 -0.00302 -0.00047 -0.00053
Cl23 -0.00017 -0.00019 0.00006
Cl24 -0.00045 -0.00034 -0.00028
Cl25 -0.00009 -0.00011 0.00000
Cl26 -0.00058 -0.01283 0.01194
Cl27 0.00020 0.00025 0.00016
Cl28 0.00055 0.00034 0.00033
Cl29 -0.00391 0.00146 0.00199
Cl30 0.00072 -0.00114 -0.00301
Cl31 -0.00098 -0.00034 -0.00160
Cl32 0.00004 0.00008 0.00066
Cl33 -0.00017 -0.00011 -0.00027
Cl34 0.00192 0.00846 0.00325
Cl35 -0.00007 0.00013 -0.00026
Cl36 -0.00008 0.00011 0.00102
Cl37 0.00014 0.00031 0.00043
Cl38 0.00002 -0.00025 -0.00034
Cl39 -0.00064 -0.00069 0.00023
Cl40 0.00036 -0.00023 0.00055
Cl41 0.00294 -0.00174 -0.00259
Cl42 -0.00130 -0.00146 -0.00237
Bi1 -0.00077 0.00147 -0.00095
Bi2 -0.00089 0.00034 -0.00160
Bi3 -0.00006 -0.00016 0.00654
Bi4 -0.00007 0.00027 -0.00203

Cl21 moved by -0.00008 -0.00065 -0.01499; energy -100600.673364
Al1 0.00019 -0.00014 0.00157
Al2 0.00033 -0.00454 -0.00066
Al3 -0.00051 -0.00097 -0.00154
Al4 -0.00038 -0.00013 0.00055
Al5 -0.00060 -0.00049 0.00164
Al6 -0.00010 -0.00017 -0.00062
Al7 -0.00065 0.00473 -0.01143
Al8 0.00025 0.00014 0.00040
Al9 0.00046 -0.00025 -0.00055
Al10 0.00211 -0.00060 -0.00022
Cl1 -0.00004 0.00034 -0.00100
Cl2 0.00027 -0.00107 0.00051
Cl3 0.00017 0.00000 -0.00004
Cl4 -0.00024 -0.00020 -0.00054
Cl5 0.00026 -0.00041 -0.00001
Cl6 -0.00036 0.00049 -0.00119
Cl7 -0.00002 0.00049 0.00096
Cl8 0.00004 0.00037 -0.00073
Cl9 0.00012 -0.00028 0.00032
Cl10 0.00001 -0.00025 0.00051
Cl11 -0.00045 -0.00025 -0.00006
Cl12 0.00017 -0.00022 -0.00017
Cl13 0.00007 0.00001 -0.00039
Cl14 0.00012 -0.00008 0.00016
Cl15 0.00031 0.00002 -0.00030
Cl16 0.00011 -0.00036 -0.00037
Cl17 -0.00022 0.00002 0.00026
Cl18 0.00025 0.00006 0.00058
Cl19 0.00001 0.00026 -0.00015
Cl20 -0.00246 -0.00048 -0.00324
Cl21 -0.00307 -0.00856 0.02881
Cl22 0.00323 0.00047 0.00109
Cl23 0.00011 0.00021 -0.00014
Cl24 -0.00065 -0.00048 -0.00107
Cl25 -0.00014 -0.00001 -0.00023
Cl26 0.00054 0.01246 -0.01026
Cl27 -0.00007 0.00008 0.00003
Cl28 0.00049 0.00028 -0.00024
Cl29 0.00394 -0.00129 -0.00200
Cl30 -0.00117 0.00065 0.00240
Cl31 0.00083 0.00049 0.00049
Cl32 -0.00001 0.00015 -0.00012
Cl33 -0.00007 -0.00004 0.00008
Cl34 -0.00205 -0.00864 -0.00379
Cl35 -0.00001 0.00047 -0.00035
Cl36 -0.00030 0.00007 0.00019
Cl37 0.00021 0.00008 0.00066
Cl38 -0.00004 0.00001 0.00010
Cl39 0.00037 0.00093 -0.00009
Cl40 -0.00095 0.00027 -0.00019
Cl41 -0.00364 0.00148 0.00267
Cl42 0.00161 0.00150 0.00228
Bi1 -0.00059 0.00106 0.00122
Bi2 0.00107 0.00029 0.00073
Bi3 0.00108 0.00146 -0.00515
Bi4 0.00007 0.00060 -0.00138

Cl22 moved by 0.01500 0.00000 0.00001; energy -100600.672798
Al1 0.00144 0.00095 -0.00184
Al2 0.00002 -0.00081 -0.00023
Al3 0.01300 -0.00599 -0.01809
Al4 0.00055 -0.00023 0.00025
Al5 -0.00100 -0.00040 0.00074
Al6 -0.00258 -0.00470 0.00053
Al7 -0.00307 -0.00866 0.00152
Al8 0.00027 -0.00054 0.00124
Al9 -0.00056 0.00018 -0.00078
Al10 -0.00157 -0.00003 0.00065
Cl1 0.00021 0.00013 -0.00058
Cl2 0.00043 -0.00135 0.00106
Cl3 -0.00051 -0.00015 0.00051
Cl4 -0.00036 -0.00020 -0.00068
Cl5 0.00006 -0.00067 0.00029
Cl6 -0.00011 0.00003 -0.00009
Cl7 0.00055 0.00017 -0.00014
Cl8 -0.00050 -0.00420 0.00288
Cl9 -0.00119 0.00345 0.00170
Cl10 0.00114 0.00062 0.00032
Cl11 0.00058 0.00006 -0.00028
Cl12 -0.00032 -0.00034 -0.00034
Cl13 -0.00003 -0.00003 -0.00004
Cl14 -0.00075 -0.00008 0.00062
Cl15 0.00052 0.00009 -0.00021
Cl16 0.00019 -0.00033 0.00032
Cl17 -0.00009 -0.00039 0.00027
Cl18 0.00083 0.00049 0.00095
Cl19 0.00106 0.00211 -0.00108
Cl20 0.00136 -0.00038 -0.00232
Cl21 0.01899 0.00783 -0.00351
Cl22 -0.10345 0.00419 0.00905
Cl23 -0.00095 0.00015 0.00021
Cl24 -0.00011 -0.00027 0.00021
Cl25 0.00035 -0.00014 0.00045
Cl26 0.00020 0.00099 -0.00039
Cl27 -0.00043 0.00022 0.00006
Cl28 0.00065 0.00034 0.00033
Cl29 0.01523 0.00799 0.01225
Cl30 0.00465 -0.00313 -0.00952
Cl31 -0.00227 -0.00030 0.00274
Cl32 -0.00008 0.00015 0.00037
Cl33 0.00007 -0.00039 0.00006
Cl34 0.00111 0.00072 0.00029
Cl35 0.00036 0.00026 -0.00033
Cl36 0.00011 0.00014 0.00176
Cl37 -0.00190 -0.00122 0.00539
Cl38 0.00015 0.00036 -0.00025
Cl39 0.00029 0.00029 -0.00001
Cl40 -0.00062 0.00016 0.00011
Cl41 -0.00115 0.00336 -0.00096
Cl42 0.00505 -0.00044 0.00033
Bi1 -0.00126 0.00110 -0.00113
Bi2 0.00090 0.00032 -0.00061
Bi3 0.05402 -0.00166 0.00079
Bi4 0.00051 0.00019 -0.00481

Cl22 moved by -0.01500 0.00000 -0.00001; energy -100600.672773
Al1 -0.00096 -0.00057 0.00391
Al2 0.00011 0.00080 -0.00146
Al3 -0.01315 0.00529 0.01818
Al4 -0.00091 0.00045 0.00033
Al5 -0.00014 -0.00042 0.00061
Al6 0.00232 0.00480 -0.00073
Al7 0.00255 0.00839 -0.00204
Al8 -0.00014 0.00131 -0.00002
Al9 0.00172 0.00035 -0.00038
Al10 0.00185 -0.00080 0.00101
Cl1 -0.00009 0.00053 -0.00084
Cl2 0.00015 -0.00113 0.00057
Cl3 0.00060 0.00022 -0.00040
Cl4 -0.00003 -0.00023 -0.00026
Cl5 0.00090 0.00008 -0.00033
Cl6 0.00031 -0.00002 0.00048
Cl7 -0.00035 -0.00049 0.00038
Cl8 0.00041 0.00536 -0.00395
Cl9 0.00116 -0.00418 -0.00147
Cl10 -0.00136 -0.00032 0.00056
Cl11 -0.00076 -0.00060 -0.00010
Cl12 0.00058 -0.00035 -0.00017
Cl13 0.00023 -0.00023 -0.00014
Cl14 0.00078 -0.00006 -0.00007
Cl15 0.00006 -0.00013 -0.00021
Cl16 0.00011 -0.00017 -0.00068
Cl17 -0.00043 -0.00011 0.00027
Cl18 -0.00052 -0.00064 -0.00002
Cl19 -0.00069 -0.00224 0.00062
Cl20 -0.00118 0.00117 0.00107
Cl21 -0.01991 -0.00858 0.00365
Cl22 0.10770 -0.00413 -0.00837
Cl23 0.00090 -0.00015 -0.00029
Cl24 -0.00099 -0.00056 -0.00156
Cl25 -0.00057 0.00003 -0.00068
Cl26 -0.00022 -0.00108 0.00181
Cl27 0.00057 0.00011 0.00013
Cl28 0.00038 0.00028 -0.00025
Cl29 -0.01486 -0.00770 -0.01198
Cl30 -0.00520 0.00271 0.00912
Cl31 0.00210 0.00044 -0.00390
Cl32 0.00011 0.00008 0.00017
Cl33 -0.00032 0.00023 -0.00025
Cl34 -0.00124 -0.00079 -0.00083
Cl35 -0.00043 0.00034 -0.00030
Cl36 -0.00051 0.00005 -0.00058
Cl37 0.00223 0.00169 -0.00454
Cl38 -0.00019 -0.00061 0.00003
Cl39 -0.00055 -0.00005 0.00015
Cl40 0.00002 -0.00012 0.00025
Cl41 0.00056 -0.00370 0.00108
Cl42 -0.00476 0.00031 -0.00040
Bi1 -0.00010 0.00141 0.00141
Bi2 -0.00073 0.00030 -0.00024
Bi3 -0.05657 0.00275 0.00012
Bi4 -0.00051 0.00069 0.00150

Cl22 moved by 0.00364 0.01455 0.00000; energy -100600.673289
Al1 0.00031 0.00098 0.00020
Al2 0.00028 -0.00070 -0.00060
Al3 0.00245 0.01031 0.00584
Al4 0.00009 0.00025 0.00032
Al5 -0.00032 -0.00029 0.00021
Al6 -0.00472 -0.00200 0.00093
Al7 -0.00087 -0.00344 0.00089
Al8 -0.00013 -0.00102 0.00181
Al9 -0.00017 -0.00005 -0.00091
Al10 -0.00006 -0.00079 0.00070
Cl1 0.00004 0.00039 -0.00058
Cl2 0.00041 -0.00135 0.00121
Cl3 -0.00010 -0.00012 0.00031
Cl4 -0.00018 -0.00007 -0.00053
Cl5 0.00051 -0.00039 -0.00005
Cl6 0.00005 0.00011 0.00026
Cl7 0.00018 0.00039 -0.00025
Cl8 -0.00275 -0.00187 0.00029
Cl9 0.00336 0.01551 0.00893
Cl10 0.00045 0.00037 0.00036
Cl11 0.00011 0.00019 -0.00038
Cl12 0.00002 -0.00046 -0.00048
Cl13 0.00006 -0.00009 0.00005
Cl14 -0.00032 -0.00079 0.00140
Cl15 0.00023 -0.00016 -0.00010
Cl16 0.00021 -0.00028 0.00010
Cl17 -0.00028 -0.00016 0.00021
Cl18 0.00103 0.00021 0.00094
Cl19 0.00146 0.00156 -0.00134
Cl20 -0.00026 0.00048 -0.00017
Cl21 0.00736 0.00321 -0.00138
Cl22 -0.02159 -0.03439 -0.01716
Cl23 -0.00031 0.00031 -0.00076
Cl24 -0.00034 -0.00045 -0.00033
Cl25 0.00008 -0.00011 0.00053
Cl26 0.00006 0.00043 0.00011
Cl27 0.00023 0.00026 0.00018
Cl28 0.00055 0.00030 0.00018
Cl29 0.00881 0.00216 0.00643
Cl30 -0.00480 -0.00246 0.00001
Cl31 -0.00028 -0.00016 0.00038
Cl32 0.00001 0.00020 0.00047
Cl33 -0.00027 0.00199 0.00060
Cl34 0.00028 0.00032 0.00002
Cl35 -0.00007 0.00012 -0.00016
Cl36 -0.00045 0.00011 0.00021
Cl37 -0.00078 0.00118 -0.00813
Cl38 0.00045 0.00053 -0.00082
Cl39 0.00007 0.00039 0.00005
Cl40 -0.00048 0.00030 0.00056
Cl41 -0.00006 -0.00083 0.00029
Cl42 -0.00052 0.00172 -0.00031
Bi1 -0.00086 0.00157 -0.00104
Bi2 0.00002 0.00006 -0.00114
Bi3 0.01204 0.00493 0.00278
Bi4 -0.00023 0.00162 -0.00114

Cl22 moved by -0.00364 -0.01455 0.00000; energy -100600.673290
Al1 0.00017 -0.00061 0.00185
Al2 -0.00015 0.00066 -0.00107
Al3 -0.00277 -0.01108 -0.00553
Al4 -0.00045 -0.00003 0.00025
Al5 -0.00083 -0.00052 0.00113
Al6 0.00434 0.00214 -0.00111
Al7 0.00038 0.00299 -0.00137
Al8 0.00025 0.00181 -0.00058
Al9 0.00132 0.00059 -0.00025
Al10 0.00031 -0.00005 0.00092
Cl1 0.00008 0.00026 -0.00084
Cl2 0.00017 -0.00113 0.00042
Cl3 0.00019 0.00018 -0.00020
Cl4 -0.00021 -0.00036 -0.00040
Cl5 0.00044 -0.00020 0.00002
Cl6 0.00014 -0.00010 0.00013
Cl7 0.00001 -0.00070 0.00048
Cl8 0.00264 0.00297 -0.00134
Cl9 -0.00327 -0.01563 -0.00835
Cl10 -0.00067 -0.00008 0.00052
Cl11 -0.00028 -0.00073 0.00001
Cl12 0.00024 -0.00024 -0.00003
Cl13 0.00013 -0.00016 -0.00024
Cl14 0.00036 0.00064 -0.00083
Cl15 0.00036 0.00012 -0.00032
Cl16 0.00008 -0.00022 -0.00046
Cl17 -0.00024 -0.00034 0.00033
Cl18 -0.00070 -0.00037 -0.00001
Cl19 -0.00106 -0.00169 0.00086
Cl20 0.00041 0.00032 -0.00101
Cl21 -0.00778 -0.00378 0.00142
Cl22 0.02153 0.03390 0.01726
Cl23 0.00025 -0.00029 0.00066
Cl24 -0.00076 -0.00038 -0.00102
Cl25 -0.00031 -0.00001 -0.00076
Cl26 -0.00008 -0.00050 0.00130
Cl27 -0.00010 0.00007 0.00001
Cl28 0.00048 0.00031 -0.00010
Cl29 -0.00861 -0.00206 -0.00641
Cl30 0.00442 0.00195 -0.00067
Cl31 0.00005 0.00030 -0.00150
Cl32 0.00002 0.00003 0.00007
Cl33 0.00004 -0.00222 -0.00084
Cl34 -0.00041 -0.00037 -0.00054
Cl35 0.00000 0.00048 -0.00046
Cl36 0.00007 0.00008 0.00100
Cl37 0.00114 -0.00074 0.00923
Cl38 -0.00048 -0.00077 0.00059
Cl39 -0.00033 -0.00014 0.00009
Cl40 -0.00012 -0.00025 -0.00020
Cl41 -0.00061 0.00057 -0.00020
Cl42 0.00080 -0.00175 0.00025
Bi1 -0.00050 0.00095 0.00131
Bi2 0.00017 0.00057 0.00027
Bi3 -0.01051 -0.00365 -0.00150
Bi4 0.00024 -0.00074 -0.00224

Cl22 moved by 0.00008 0.00065 0.01499; energy -100600.672846
Al1 -0.00076 0.00153 -0.00158
Al2 -0.00002 -0.00087 0.00000
Al3 -0.00284 0.01388 0.04730
Al4 0.00015 0.00168 -0.00071
Al5 -0.00151 -0.00041 -0.00194
Al6 -0.00296 -0.00275 0.00231
Al7 -0.00053 -0.00322 0.00151
Al8 -0.00028 -0.00122 0.00201
Al9 0.00028 -0.00009 -0.00095
Al10 0.00096 -0.00134 0.00018
Cl1 0.00007 0.00039 0.00004
Cl2 0.00039 -0.00142 0.00144
Cl3 0.00007 -0.00036 0.00041
Cl4 -0.00016 0.00002 -0.00021
Cl5 -0.00024 -0.00114 0.00071
Cl6 -0.00009 0.00012 0.00021
Cl7 0.00020 0.00040 -0.00062
Cl8 0.00092 -0.00131 0.00049
Cl9 0.00239 0.00974 0.00314
Cl10 0.00034 0.00047 0.00007
Cl11 -0.00018 0.00012 -0.00029
Cl12 0.00006 -0.00040 -0.00041
Cl13 0.00010 -0.00068 0.00095
Cl14 -0.00021 0.00008 0.00160
Cl15 0.00037 -0.00004 0.00009
Cl16 0.00033 -0.00013 0.00068
Cl17 -0.00029 0.00005 0.00015
Cl18 0.00072 0.00024 0.00068
Cl19 0.00026 -0.00022 -0.00134
Cl20 -0.00149 0.00144 0.00252
Cl21 0.00709 0.00257 -0.00100
Cl22 0.00835 -0.02239 -0.09788
Cl23 -0.00006 -0.00203 0.00175
Cl24 -0.00004 -0.00031 0.00034
Cl25 -0.00003 0.00009 0.00110
Cl26 0.00006 0.00031 -0.00028
Cl27 -0.00066 -0.00038 0.00033
Cl28 0.00091 0.00038 0.00097
Cl29 0.01222 0.00529 0.00670
Cl30 -0.01674 0.00215 0.00514
Cl31 0.00206 -0.00050 -0.00045
Cl32 0.00003 -0.00001 0.00096
Cl33 -0.00042 0.00222 0.00013
Cl34 0.00008 0.00029 -0.00012
Cl35 -0.00012 0.00009 0.00028
Cl36 0.00085 0.00009 0.00319
Cl37 0.00108 -0.00898 0.02348
Cl38 0.00043 0.00061 -0.00122
Cl39 0.00007 0.00030 0.00003
Cl40 -0.00052 0.00024 0.00043
Cl41 -0.00011 0.00137 -0.00028
Cl42 0.00039 0.00031 -0.00033
Bi1 -0.00113 0.00141 -0.00258
Bi2 0.00094 0.00135 -0.00198
Bi3 -0.01109 0.00104 0.01235
Bi4 0.00032 -0.00008 -0.00951

Cl22 moved by -0.00008 -0.00065 -0.01499; energy -100600.672864
Al1 0.00127 -0.00118 0.00360
Al2 0.00014 0.00082 -0.00165
Al3 0.00256 -0.01273 -0.04253
Al4 -0.00051 -0.00149 0.00127
Al5 0.00036 -0.00040 0.00325
Al6 0.00260 0.00287 -0.00250
Al7 0.00002 0.00273 -0.00198
Al8 0.00040 0.00201 -0.00080
Al9 0.00088 0.00062 -0.00020
Al10 -0.00073 0.00050 0.00142
Cl1 0.00005 0.00026 -0.00145
Cl2 0.00019 -0.00106 0.00019
Cl3 0.00000 0.00042 -0.00029
Cl4 -0.00023 -0.00045 -0.00072
Cl5 0.00118 0.00053 -0.00073
Cl6 0.00028 -0.00010 0.00017
Cl7 -0.00001 -0.00071 0.00085
Cl8 -0.00103 0.00234 -0.00148
Cl9 -0.00234 -0.01021 -0.00285
Cl10 -0.00055 -0.00018 0.00079
Cl11 0.00001 -0.00066 -0.00008
Cl12 0.00020 -0.00029 -0.00010
Cl13 0.00009 0.00043 -0.00114
Cl14 0.00025 -0.00021 -0.00104
Cl15 0.00021 0.00000 -0.00050
Cl16 -0.00004 -0.00038 -0.00104
Cl17 -0.00022 -0.00054 0.00039
Cl18 -0.00040 -0.00040 0.00025
Cl19 0.00009 0.00003 0.00088
Cl20 0.00172 -0.00067 -0.00375
Cl21 -0.00740 -0.00309 0.00101
Cl22 -0.00843 0.02062 0.09320
Cl23 -0.00001 0.00211 -0.00190
Cl24 -0.00106 -0.00051 -0.00167
Cl25 -0.00020 -0.00021 -0.00132
Cl26 -0.00008 -0.00037 0.00167
Cl27 0.00078 0.00070 -0.00013
Cl28 0.00012 0.00024 -0.00089
Cl29 -0.01186 -0.00509 -0.00666
Cl30 0.01599 -0.00255 -0.00560
Cl31 -0.00238 0.00064 -0.00072
Cl32 0.00000 0.00024 -0.00042
Cl33 0.00019 -0.00242 -0.00032
Cl34 -0.00019 -0.00034 -0.00039
Cl35 0.00005 0.00051 -0.00090
Cl36 -0.00122 0.00010 -0.00195
Cl37 -0.00070 0.00906 -0.02183
Cl38 -0.00045 -0.00085 0.00099
Cl39 -0.00033 -0.00005 0.00011
Cl40 -0.00009 -0.00019 -0.00007
Cl41 -0.00051 -0.00165 0.00038
Cl42 -0.00015 -0.00031 0.00026
Bi1 -0.00023 0.00110 0.00285
Bi2 -0.00074 -0.00071 0.00113
Bi3 0.01276 0.00018 -0.01110
Bi4 -0.00031 0.00092 0.00605

Cl23 moved by 0.01500 0.00000 0.00001; energy -100600.672689
Al1 0.05108 -0.00396 0.00489
Al2 0.00031 0.00008 -0.00069
Al3 0.00069 -0.00017 -0.00008
Al4 0.01521 -0.01374 0.00463
Al5 -0.00111 0.00030 0.00083
Al6 -0.00027 0.00017 -0.00207
Al7 -0.00079 -0.00049 0.00010
Al8 -0.00210 -0.00187 -0.00385
Al9 0.00023 0.00052 -0.00084
Al10 -0.00111 -0.00034 0.00066
Cl1 0.00030 0.00030 -0.00089
Cl2 0.00043 -0.00151 0.00105
Cl3 0.01268 -0.02104 0.00562
Cl4 0.01103 0.01067 0.00011
Cl5 0.00042 -0.00003 -0.00008
Cl6 -0.00035 -0.00007 0.00025
Cl7 0.00019 -0.00013 0.00002
Cl8 0.01064 0.00110 -0.01218
Cl9 -0.00028 -0.00057 0.00033
Cl10 0.00049 0.00011 0.00082
Cl11 0.00104 0.00019 0.00024
Cl12 -0.00133 0.00367 0.00254
Cl13 -0.00215 0.00403 -0.00492
Cl14 -0.00012 0.00006 0.00017
Cl15 0.00559 -0.00096 -0.00285
Cl16 0.01121 0.00322 0.01104
Cl17 -0.00018 -0.00044 0.00034
Cl18 0.00040 -0.00016 0.00055
Cl19 0.00152 0.00049 0.00260
Cl20 0.00033 -0.00007 -0.00052
Cl21 0.00002 0.00001 -0.00013
Cl22 -0.00077 -0.00004 0.00028
Cl23 -0.11738 0.01325 -0.00762
Cl24 0.00127 -0.00013 0.00000
Cl25 -0.00005 -0.00022 0.00033
Cl26 0.00002 0.00001 0.00059
Cl27 0.00013 0.00166 -0.00002
Cl28 0.00055 0.00020 -0.00001
Cl29 0.00000 -0.00017 0.00015
Cl30 -0.00101 -0.00043 -0.00116
Cl31 0.00662 0.00921 -0.00353
Cl32 -0.00105 0.00050 0.00014
Cl33 0.00043 0.00064 0.00019
Cl34 0.00038 -0.00005 -0.00039
Cl35 0.00057 0.00045 -0.00041
Cl36 -0.00026 -0.00010 0.00029
Cl37 0.00009 0.00028 0.00042
Cl38 0.00011 0.00005 0.00036
Cl39 0.00000 0.00007 0.00008
Cl40 -0.00062 0.00003 -0.00008
Cl41 0.00005 0.00115 -0.00027
Cl42 0.00053 0.00008 0.00009
Bi1 -0.00714 0.00003 -0.00073
Bi2 0.00153 -0.00253 0.00021
Bi3 0.00180 -0.00312 0.00471
Bi4 0.00023 -0.00019 -0.00129

Cl23 moved by -0.01500 0.00000 -0.00001; energy -100600.672660
Al1 -0.05641 0.00421 -0.00330
Al2 -0.00019 -0.00012 -0.00099
Al3 -0.00103 -0.00058 0.00001
Al4 -0.01547 0.01393 -0.00407
Al5 -0.00004 -0.00110 0.00049
Al6 -0.00007 -0.00006 0.00187
Al7 0.00028 0.00008 -0.00058
Al8 0.00228 0.00263 0.00506
Al9 0.00093 0.00000 -0.00031
Al10 0.00136 -0.00050 0.00097
Cl1 -0.00018 0.00036 -0.00052
Cl2 0.00015 -0.00097 0.00059
Cl3 -0.01274 0.02152 -0.00561
Cl4 -0.01121 -0.01084 -0.00107
Cl5 0.00053 -0.00058 0.00006
Cl6 0.00055 0.00008 0.00014
Cl7 0.00001 -0.00019 0.00022
Cl8 -0.01094 0.00001 0.01142
Cl9 0.00033 0.00001 -0.00002
Cl10 -0.00071 0.00019 0.00006
Cl11 -0.00121 -0.00073 -0.00061
Cl12 0.00151 -0.00449 -0.00315
Cl13 0.00232 -0.00439 0.00489
Cl14 0.00016 -0.00020 0.00041
Cl15 -0.00489 0.00088 0.00235
Cl16 -0.01103 -0.00377 -0.01160
Cl17 -0.00033 -0.00005 0.00020
Cl18 -0.00008 0.00000 0.00038
Cl19 -0.00112 -0.00064 -0.00299
Cl20 -0.00017 0.00086 -0.00065
Cl21 -0.00050 -0.00060 0.00018
Cl22 0.00108 0.00007 0.00032
Cl23 0.12331 -0.01335 0.00805
Cl24 -0.00236 -0.00069 -0.00134
Cl25 -0.00017 0.00011 -0.00055
Cl26 -0.00003 -0.00009 0.00082
Cl27 0.00000 -0.00135 0.00022
Cl28 0.00048 0.00041 0.00009
Cl29 0.00014 0.00030 -0.00020
Cl30 0.00052 -0.00006 0.00055
Cl31 -0.00692 -0.00923 0.00242
Cl32 0.00107 -0.00028 0.00041
Cl33 -0.00068 -0.00080 -0.00038
Cl34 -0.00050 0.00000 -0.00013
Cl35 -0.00064 0.00014 -0.00021
Cl36 -0.00013 0.00030 0.00092
Cl37 0.00026 0.00011 0.00067
Cl38 -0.00014 -0.00029 -0.00060
Cl39 -0.00026 0.00018 0.00006
Cl40 0.00002 0.00002 0.00045
Cl41 -0.00067 -0.00146 0.00038
Cl42 -0.00029 -0.00010 -0.00017
Bi1 0.00576 0.00247 0.00099
Bi2 -0.00136 0.00322 -0.00110
Bi3 -0.00036 0.00436 -0.00336
Bi4 -0.00021 0.00107 -0.00212

Cl23 moved by 0.00364 0.01455 0.00000; energy -100600.672734
Al1 -0.00199 0.01430 -0.00144
Al2 0.00060 0.00017 -0.00031
Al3 0.00069 0.00057 0.00120
Al4 0.00179 0.04768 -0.00918
Al5 0.00010 -0.00171 0.00074
Al6 -0.00017 0.00111 -0.00075
Al7 -0.00053 -0.00122 -0.00029
Al8 -0.00431 0.00026 -0.00261
Al9 0.00032 0.00081 -0.00069
Al10 -0.00049 -0.00186 0.00058
Cl1 0.00006 0.00136 -0.00088
Cl2 0.00046 -0.00178 0.00101
Cl3 -0.01783 0.00888 -0.00366
Cl4 0.00982 0.00695 -0.00024
Cl5 0.00098 0.00061 -0.00014
Cl6 -0.00026 -0.00012 -0.00021
Cl7 0.00012 -0.00003 0.00008
Cl8 0.00291 -0.00134 -0.00387
Cl9 -0.00030 -0.00084 0.00020
Cl10 0.00019 -0.00003 0.00050
Cl11 0.00046 0.00007 0.00018
Cl12 0.00423 0.01459 0.01013
Cl13 0.00029 0.00775 -0.01338
Cl14 -0.00012 -0.00001 0.00004
Cl15 0.00096 -0.00006 -0.00038
Cl16 0.00778 0.00019 0.00676
Cl17 -0.00034 -0.00060 0.00033
Cl18 0.00032 -0.00026 0.00046
Cl19 0.00101 -0.00091 0.00106
Cl20 -0.00002 0.00149 -0.00074
Cl21 0.00053 0.00044 -0.00024
Cl22 0.00007 0.00026 -0.00171
Cl23 -0.01623 -0.11262 0.01600
Cl24 0.00017 -0.00129 -0.00051
Cl25 -0.00009 -0.00036 0.00026
Cl26 -0.00003 0.00023 0.00044
Cl27 0.00050 0.00210 -0.00016
Cl28 0.00054 0.00043 0.00028
Cl29 -0.00011 -0.00029 0.00000
Cl30 -0.00084 -0.00075 -0.00171
Cl31 0.01320 0.01325 -0.00560
Cl32 -0.00018 0.00182 -0.00076
Cl33 0.00074 0.00095 -0.00001
Cl34 -0.00002 0.00021 0.00001
Cl35 0.00032 0.00067 -0.00037
Cl36 -0.00070 0.00266 0.00251
Cl37 0.00006 0.00048 0.00032
Cl38 0.00048 -0.00054 0.00073
Cl39 -0.00014 0.00000 0.00005
Cl40 -0.00070 -0.00003 -0.00047
Cl41 0.00000 0.00128 -0.00016
Cl42 0.00026 0.00026 0.00015
Bi1 -0.00401 0.00138 -0.00024
Bi2 0.00078 -0.00441 0.00211
Bi3 -0.00076 -0.00135 0.00731
Bi4 -0.00059 -0.00078 -0.00275

Cl23 moved by -0.00364 -0.01455 0.00000; energy -100600.672759
Al1 0.00220 -0.01391 0.00346
Al2 -0.00047 -0.00020 -0.00136
Al3 -0.00104 -0.00132 -0.00127
Al4 -0.00182 -0.04252 0.00839
Al5 -0.00126 0.00088 0.00057
Al6 -0.00019 -0.00099 0.00056
Al7 0.00003 0.00081 -0.00020
Al8 0.00440 0.00053 0.00382
Al9 0.00083 -0.00028 -0.00047
Al10 0.00074 0.00102 0.00105
Cl1 0.00006 -0.00070 -0.00054
Cl2 0.00013 -0.00071 0.00063
Cl3 0.01771 -0.00885 0.00374
Cl4 -0.00997 -0.00722 -0.00072
Cl5 -0.00004 -0.00121 0.00012
Cl6 0.00046 0.00013 0.00060
Cl7 0.00007 -0.00028 0.00015
Cl8 -0.00287 0.00244 0.00273
Cl9 0.00035 0.00028 0.00011
Cl10 -0.00041 0.00033 0.00037
Cl11 -0.00062 -0.00061 -0.00055
Cl12 -0.00392 -0.01489 -0.01035
Cl13 -0.00010 -0.00799 0.01305
Cl14 0.00016 -0.00012 0.00054
Cl15 -0.00038 0.00003 -0.00002
Cl16 -0.00744 -0.00065 -0.00710
Cl17 -0.00018 0.00011 0.00022
Cl18 0.00001 0.00011 0.00047
Cl19 -0.00066 0.00071 -0.00152
Cl20 0.00018 -0.00069 -0.00044
Cl21 -0.00102 -0.00102 0.00029
Cl22 0.00023 -0.00024 0.00235
Cl23 0.01629 0.10756 -0.01474
Cl24 -0.00125 0.00047 -0.00083
Cl25 -0.00014 0.00024 -0.00047
Cl26 0.00002 -0.00030 0.00096
Cl27 -0.00037 -0.00177 0.00036
Cl28 0.00049 0.00019 -0.00020
Cl29 0.00025 0.00043 -0.00005
Cl30 0.00035 0.00026 0.00110
Cl31 -0.01379 -0.01344 0.00456
Cl32 0.00020 -0.00160 0.00130
Cl33 -0.00097 -0.00111 -0.00019
Cl34 -0.00010 -0.00027 -0.00053
Cl35 -0.00039 -0.00007 -0.00025
Cl36 0.00033 -0.00258 -0.00137
Cl37 0.00029 -0.00009 0.00078
Cl38 -0.00050 0.00029 -0.00096
Cl39 -0.00013 0.00024 0.00009
Cl40 0.00010 0.00008 0.00083
Cl41 -0.00062 -0.00155 0.00026
Cl42 -0.00002 -0.00028 -0.00023
Bi1 0.00261 0.00113 0.00050
Bi2 -0.00059 0.00504 -0.00297
Bi3 0.00219 0.00250 -0.00597
Bi4 0.00060 0.00165 -0.00066

Cl23 moved by 0.00008 0.00065 0.01499; energy -100600.673190
Al1 0.00803 -0.00172 0.01004
Al2 -0.00028 0.00013 -0.00190
Al3 -0.00045 -0.00041 -0.00120
Al4 0.00087 -0.00998 0.01101
Al5 -0.00113 -0.00050 0.00134
Al6 -0.00023 0.00018 -0.00090
Al7 0.00022 0.00004 -0.00053
Al8 -0.00198 0.00073 0.00108
Al9 0.00042 0.00034 -0.00148
Al10 -0.00015 -0.00031 0.00121
Cl1 0.00015 0.00025 -0.00103
Cl2 0.00034 -0.00136 0.00103
Cl3 0.00454 -0.00438 -0.00266
Cl4 -0.00081 -0.00087 -0.00180
Cl5 0.00019 -0.00080 0.00009
Cl6 0.00051 0.00017 0.00056
Cl7 0.00007 -0.00021 0.00049
Cl8 -0.01068 0.00058 0.00716
Cl9 0.00011 -0.00038 0.00014
Cl10 -0.00011 0.00021 0.00093
Cl11 -0.00005 -0.00029 -0.00030
Cl12 0.00258 0.00967 0.00385
Cl13 -0.00058 -0.01229 0.01439
Cl14 0.00002 -0.00015 0.00080
Cl15 -0.00008 0.00081 0.00042
Cl16 0.01140 0.00243 0.00803
Cl17 -0.00016 -0.00030 0.00043
Cl18 0.00017 -0.00002 0.00089
Cl19 0.00135 0.00014 0.00080
Cl20 0.00019 0.00024 -0.00084
Cl21 -0.00052 -0.00056 0.00013
Cl22 0.00040 -0.00080 0.00210
Cl23 -0.00798 0.01270 -0.05210
Cl24 -0.00059 -0.00048 -0.00145
Cl25 -0.00012 -0.00019 0.00020
Cl26 -0.00002 -0.00013 0.00113
Cl27 -0.00053 -0.00125 0.00040
Cl28 0.00041 0.00028 -0.00014
Cl29 0.00009 0.00004 0.00012
Cl30 0.00000 -0.00017 0.00018
Cl31 -0.00184 -0.00165 -0.00128
Cl32 -0.00014 -0.00014 -0.00047
Cl33 0.00029 0.00004 -0.00019
Cl34 -0.00014 -0.00015 -0.00045
Cl35 0.00009 0.00064 -0.00058
Cl36 -0.00019 0.00117 0.00066
Cl37 0.00020 0.00006 0.00093
Cl38 0.00013 -0.00025 0.00021
Cl39 -0.00009 0.00011 0.00026
Cl40 -0.00003 0.00001 0.00060
Cl41 -0.00073 -0.00058 0.00030
Cl42 0.00015 -0.00004 0.00001
Bi1 -0.00410 0.00094 0.00126
Bi2 -0.00089 0.00448 -0.00122
Bi3 0.00074 0.00315 -0.00087
Bi4 0.00093 0.00078 -0.00181

Cl23 moved by -0.00008 -0.00065 -0.01499; energy -100600.673192
Al1 -0.00723 0.00200 -0.00783
Al2 0.00040 -0.00017 0.00022
Al3 0.00011 -0.00035 0.00113
Al4 -0.00114 0.01013 -0.01023
Al5 -0.00002 -0.00031 -0.00002
Al6 -0.00012 -0.00007 0.00071
Al7 -0.00073 -0.00045 0.00005
Al8 0.00211 0.00005 0.00016
Al9 0.00073 0.00018 0.00032
Al10 0.00040 -0.00051 0.00042
Cl1 -0.00003 0.00040 -0.00039
Cl2 0.00024 -0.00112 0.00061
Cl3 -0.00433 0.00431 0.00285
Cl4 0.00038 0.00042 0.00087
Cl5 0.00076 0.00020 -0.00011
Cl6 -0.00032 -0.00016 -0.00018
Cl7 0.00012 -0.00011 -0.00026
Cl8 0.01037 0.00051 -0.00809
Cl9 -0.00006 -0.00018 0.00016
Cl10 -0.00011 0.00009 -0.00005
Cl11 -0.00012 -0.00025 -0.00008
Cl12 -0.00232 -0.01021 -0.00435
Cl13 0.00081 0.01236 -0.01494
Cl14 0.00002 0.00001 -0.00022
Cl15 0.00071 -0.00086 -0.00085
Cl16 -0.01134 -0.00299 -0.00855
Cl17 -0.00036 -0.00020 0.00011
Cl18 0.00015 -0.00013 0.00005
Cl19 -0.00096 -0.00031 -0.00123
Cl20 -0.00003 0.00055 -0.00035
Cl21 0.00003 -0.00003 -0.00008
Cl22 -0.00010 0.00078 -0.00143
Cl23 0.00770 -0.01278 0.05197
Cl24 -0.00049 -0.00034 0.00011
Cl25 -0.00010 0.00008 -0.00042
Cl26 0.00000 0.00006 0.00027
Cl27 0.00067 0.00160 -0.00021
Cl28 0.00062 0.00034 0.00023
Cl29 0.00005 0.00009 -0.00017
Cl30 -0.00049 -0.00032 -0.00079
Cl31 0.00164 0.00182 0.00012
Cl32 0.00016 0.00036 0.00102
Cl33 -0.00053 -0.00020 0.00000
Cl34 0.00002 0.00009 -0.00007
Cl35 -0.00016 -0.00004 -0.00004
Cl36 -0.00020 -0.00100 0.00055
Cl37 0.00015 0.00033 0.00017
Cl38 -0.00015 0.00001 -0.00045
Cl39 -0.00017 0.00014 -0.00012
Cl40 -0.00058 0.00004 -0.00024
Cl41 0.00012 0.00029 -0.00019
Cl42 0.00009 0.00001 -0.00009
Bi1 0.00274 0.00156 -0.00102
Bi2 0.00109 -0.00387 0.00034
Bi3 0.00070 -0.00193 0.00224
Bi4 -0.00093 0.00008 -0.00162

Cl24 moved by 0.01500 0.00000 0.00001; energy -100600.672776
Al1 0.05193 -0.00313 0.00010
Al2 0.00065 0.00018 -0.00125
Al3 -0.00118 -0.00037 -0.00054
Al4 -0.00629 -0.00002 0.00028
Al5 -0.00261 -0.00324 0.00118
Al6 -0.00095 0.00013 -0.00021
Al7 0.00062 -0.00026 -0.00055
Al8 -0.00096 0.00128 0.00136
Al9 0.00100 0.00233 -0.00284
Al10 0.00028 -0.00086 0.00144
Cl1 0.00031 0.00064 -0.00093
Cl2 0.00016 -0.00114 0.00320
Cl3 0.01372 0.00916 -0.00085
Cl4 0.00293 -0.00124 -0.00072
Cl5 0.00069 -0.00038 -0.00005
Cl6 -0.00014 0.00000 0.00010
Cl7 -0.00008 -0.00016 0.00039
Cl8 0.00738 0.00099 0.01346
Cl9 0.00061 -0.00019 0.00016
Cl10 0.00001 -0.00020 0.00119
Cl11 -0.00013 -0.00108 -0.00049
Cl12 0.00138 -0.00028 -0.00016
Cl13 0.00045 0.00000 -0.00072
Cl14 0.00029 -0.00034 0.00028
Cl15 0.00425 0.00413 0.00436
Cl16 0.00905 -0.00646 -0.01679
Cl17 -0.00098 -0.00054 0.00054
Cl18 0.00070 -0.00015 0.00104
Cl19 0.00058 -0.00037 -0.00084
Cl20 0.00018 0.00097 -0.00111
Cl21 -0.00096 -0.00037 0.00013
Cl22 0.00059 0.00012 0.00081
Cl23 0.00178 0.00028 -0.00011
Cl24 -0.10728 0.00806 0.00222
Cl25 0.00093 -0.00151 0.00572
Cl26 -0.00015 0.00004 0.00093
Cl27 -0.00004 0.00039 0.00004
Cl28 0.00118 0.00070 0.00046
Cl29 0.00060 0.00016 0.00001
Cl30 0.00030 0.00002 0.00099
Cl31 0.00803 -0.01118 0.00514
Cl32 0.00117 0.00108 -0.00050
Cl33 0.00031 -0.00018 -0.00020
Cl34 -0.00049 -0.00002 -0.00037
Cl35 0.00052 0.00230 -0.00056
Cl36 0.00099 0.00047 0.00054
Cl37 0.00030 0.00004 0.00078
Cl38 0.00017 -0.00036 0.00006
Cl39 -0.00048 -0.00026 0.00044
Cl40 -0.00049 -0.00008 0.00001
Cl41 -0.00101 -0.00104 0.00037
Cl42 -0.00007 -0.00006 -0.00017
Bi1 0.00955 -0.00186 -0.01239
Bi2 0.00017 -0.00049 0.00091
Bi3 0.00197 0.00306 -0.00437
Bi4 -0.00143 0.00127 -0.00192

Cl24 moved by -0.01500 0.00000 -0.00001; energy -100600.672822
Al1 -0.04585 0.00319 0.00234
Al2 -0.00052 -0.00021 -0.00043
Al3 0.00083 -0.00037 0.00048
Al4 0.00592 0.00024 0.00029
Al5 0.00142 0.00246 0.00014
Al6 0.00058 0.00000 0.00000
Al7 -0.00112 -0.00015 0.00006
Al8 0.00107 -0.00050 -0.00015
Al9 0.00016 -0.00172 0.00166
Al10 -0.00003 0.00002 0.00019
Cl1 -0.00019 0.00002 -0.00048
Cl2 0.00043 -0.00135 -0.00157
Cl3 -0.01340 -0.00884 0.00093
Cl4 -0.00341 0.00087 -0.00021
Cl5 0.00026 -0.00022 0.00002
Cl6 0.00033 0.00002 0.00028
Cl7 0.00028 -0.00016 -0.00015
Cl8 -0.00738 0.00010 -0.01426
Cl9 -0.00056 -0.00037 0.00015
Cl10 -0.00022 0.00048 -0.00029
Cl11 -0.00004 0.00053 0.00010
Cl12 -0.00112 -0.00041 -0.00034
Cl13 -0.00025 -0.00025 0.00052
Cl14 -0.00025 0.00020 0.00029
Cl15 -0.00385 -0.00430 -0.00495
Cl16 -0.00852 0.00586 0.01611
Cl17 0.00045 0.00004 0.00000
Cl18 -0.00037 0.00000 -0.00010
Cl19 -0.00024 0.00019 0.00040
Cl20 -0.00003 -0.00017 -0.00007
Cl21 0.00048 -0.00022 -0.00008
Cl22 -0.00029 -0.00010 -0.00020
Cl23 -0.00185 -0.00027 0.00003
Cl24 0.10031 -0.00867 -0.00406
Cl25 -0.00114 0.00134 -0.00576
Cl26 0.00014 -0.00011 0.00048
Cl27 0.00017 -0.00005 0.00016
Cl28 -0.00014 -0.00009 -0.00038
Cl29 -0.00045 -0.00003 -0.00005
Cl30 -0.00079 -0.00050 -0.00160
Cl31 -0.00813 0.01109 -0.00620
Cl32 -0.00114 -0.00083 0.00102
Cl33 -0.00055 0.00002 0.00001
Cl34 0.00037 -0.00004 -0.00015
Cl35 -0.00056 -0.00167 -0.00009
Cl36 -0.00138 -0.00029 0.00068
Cl37 0.00005 0.00035 0.00031
Cl38 -0.00019 0.00011 -0.00028
Cl39 0.00021 0.00050 -0.00030
Cl40 -0.00012 0.00013 0.00034
Cl41 0.00039 0.00074 -0.00026
Cl42 0.00031 0.00004 0.00010
Bi1 -0.01104 0.00450 0.01283
Bi2 0.00002 0.00111 -0.00175
Bi3 -0.00053 -0.00185 0.00570
Bi4 0.00144 -0.00039 -0.00149

Cl24 moved by 0.00364 0.01455 0.00000; energy -100600.673247
Al1 0.00231 0.00935 0.00172
Al2 0.00026 0.00030 -0.00109
Al3 -0.00048 -0.00018 -0.00046
Al4 -0.00515 0.00086 0.00066
Al5 -0.00218 -0.00153 0.00153
Al6 -0.00098 0.00046 -0.00115
Al7 -0.00010 -0.00032 -0.00077
Al8 -0.00015 0.00026 0.00043
Al9 0.00037 0.00466 -0.00084
Al10 0.00014 -0.00145 0.00121
Cl1 0.00026 0.00066 -0.00107
Cl2 0.00037 -0.00342 -0.00197
Cl3 0.01640 0.00782 -0.00089
Cl4 -0.00047 0.00001 -0.00062
Cl5 0.00067 -0.00011 -0.00008
Cl6 0.00000 -0.00004 0.00007
Cl7 0.00002 -0.00015 0.00039
Cl8 0.00469 -0.00189 0.00717
Cl9 0.00019 -0.00049 0.00031
Cl10 0.00029 -0.00047 0.00158
Cl11 -0.00083 0.00266 0.00163
Cl12 0.00099 -0.00020 0.00021
Cl13 0.00040 0.00000 -0.00113
Cl14 0.00008 -0.00010 0.00036
Cl15 0.00263 0.00088 0.00085
Cl16 0.00007 -0.00349 -0.00278
Cl17 -0.00061 -0.00086 0.00042
Cl18 0.00053 -0.00041 0.00063
Cl19 0.00029 -0.00014 0.00019
Cl20 0.00017 0.00068 -0.00097
Cl21 -0.00023 -0.00026 0.00012
Cl22 0.00039 -0.00003 0.00053
Cl23 0.00068 -0.00088 -0.00008
Cl24 -0.01767 -0.04038 -0.03102
Cl25 0.00116 -0.00263 0.00906
Cl26 -0.00005 0.00010 0.00089
Cl27 -0.00019 0.00091 0.00006
Cl28 0.00087 0.00041 0.00010
Cl29 0.00045 -0.00008 0.00011
Cl30 -0.00033 -0.00038 -0.00014
Cl31 -0.00749 0.00509 -0.00378
Cl32 0.00095 0.00165 -0.00079
Cl33 -0.00012 0.00023 -0.00017
Cl34 -0.00012 0.00002 -0.00016
Cl35 0.00107 0.00266 0.00043
Cl36 0.00006 0.00022 0.00050
Cl37 0.00021 0.00022 0.00069
Cl38 0.00010 -0.00021 0.00033
Cl39 -0.00015 0.00005 0.00003
Cl40 -0.00047 -0.00010 -0.00003
Cl41 -0.00055 -0.00064 0.00026
Cl42 0.00014 0.00018 0.00015
Bi1 0.00085 0.01744 0.01712
Bi2 0.00012 -0.00094 0.00115
Bi3 0.00057 0.00363 0.00086
Bi4 -0.00043 0.00034 -0.00176

Cl24 moved by -0.00364 -0.01455 0.00000; energy -100600.673265
Al1 -0.00185 -0.00900 0.00039
Al2 -0.00013 -0.00033 -0.00058
Al3 0.00014 -0.00056 0.00040
Al4 0.00477 -0.00062 -0.00009
Al5 0.00104 0.00072 -0.00022
Al6 0.00062 -0.00034 0.00095
Al7 -0.00041 -0.00010 0.00028
Al8 0.00027 0.00051 0.00080
Al9 0.00078 -0.00412 -0.00031
Al10 0.00010 0.00060 0.00042
Cl1 -0.00014 0.00000 -0.00034
Cl2 0.00021 0.00096 0.00358
Cl3 -0.01593 -0.00756 0.00097
Cl4 0.00008 -0.00045 -0.00031
Cl5 0.00028 -0.00049 0.00006
Cl6 0.00019 0.00005 0.00031
Cl7 0.00017 -0.00016 -0.00016
Cl8 -0.00479 0.00290 -0.00821
Cl9 -0.00014 -0.00008 0.00000
Cl10 -0.00051 0.00076 -0.00070
Cl11 0.00063 -0.00310 -0.00192
Cl12 -0.00073 -0.00049 -0.00072
Cl13 -0.00021 -0.00025 0.00094
Cl14 -0.00004 -0.00004 0.00022
Cl15 -0.00208 -0.00095 -0.00132
Cl16 0.00015 0.00302 0.00252
Cl17 0.00010 0.00036 0.00012
Cl18 -0.00021 0.00025 0.00030
Cl19 0.00006 -0.00004 -0.00065
Cl20 -0.00002 0.00013 -0.00020
Cl21 -0.00025 -0.00033 -0.00006
Cl22 -0.00009 0.00005 0.00008
Cl23 -0.00075 0.00088 0.00000
Cl24 0.01640 0.03936 0.03000
Cl25 -0.00139 0.00249 -0.00929
Cl26 0.00003 -0.00018 0.00051
Cl27 0.00032 -0.00058 0.00014
Cl28 0.00016 0.00021 -0.00001
Cl29 -0.00031 0.00021 -0.00016
Cl30 -0.00017 -0.00011 -0.00048
Cl31 0.00738 -0.00497 0.00266
Cl32 -0.00092 -0.00139 0.00132
Cl33 -0.00012 -0.00038 -0.00002
Cl34 0.00000 -0.00008 -0.00035
Cl35 -0.00116 -0.00215 -0.00113
Cl36 -0.00044 -0.00004 0.00072
Cl37 0.00014 0.00017 0.00041
Cl38 -0.00012 -0.00003 -0.00056
Cl39 -0.00011 0.00020 0.00011
Cl40 -0.00014 0.00014 0.00039
Cl41 -0.00006 0.00035 -0.00016
Cl42 0.00010 -0.00020 -0.00023
Bi1 -0.00229 -0.01487 -0.01726
Bi2 0.00007 0.00157 -0.00199
Bi3 0.00087 -0.00241 0.00054
Bi4 0.00044 0.00052 -0.00166

Cl24 moved by 0.00008 0.00065 0.01499; energy -100600.672826
Al1 -0.01514 0.00244 0.01331
Al2 0.00066 0.00106 -0.00216
Al3 -0.00132 -0.00033 -0.00201
Al4 -0.00146 -0.00015 0.00171
Al5 -0.00233 -0.00151 0.00260
Al6 -0.00182 0.00041 -0.00291
Al7 0.00040 0.00064 -0.00150
Al8 0.00100 0.00019 -0.00015
Al9 0.00062 0.00719 -0.00376
Al10 -0.00023 -0.00204 0.00183
Cl1 0.00037 0.00095 -0.00156
Cl2 0.00083 -0.00244 0.00383
Cl3 0.00225 0.00077 -0.00159
Cl4 -0.00048 -0.00040 -0.00079
Cl5 0.00056 -0.00021 -0.00006
Cl6 -0.00009 -0.00012 0.00017
Cl7 -0.00011 -0.00034 0.00099
Cl8 0.01466 0.00038 0.01816
Cl9 0.00050 -0.00046 0.00065
Cl10 0.00065 -0.00090 0.00290
Cl11 -0.00090 0.00297 0.00099
Cl12 0.00037 -0.00027 -0.00022
Cl13 0.00017 0.00006 -0.00138
Cl14 0.00017 0.00007 0.00104
Cl15 0.00288 0.00045 -0.00134
Cl16 -0.00992 0.00261 0.00438
Cl17 -0.00109 -0.00145 0.00077
Cl18 0.00124 -0.00045 0.00166
Cl19 -0.00007 0.00006 0.00114
Cl20 0.00036 0.00055 -0.00138
Cl21 -0.00053 -0.00097 0.00045
Cl22 0.00104 0.00014 0.00130
Cl23 0.00065 -0.00003 -0.00082
Cl24 0.00248 -0.03363 -0.09760
Cl25 0.00195 -0.00497 0.01651
Cl26 -0.00015 -0.00011 0.00156
Cl27 -0.00066 0.00145 0.00014
Cl28 0.00080 0.00039 -0.00027
Cl29 0.00081 -0.00004 0.00040
Cl30 0.00018 -0.00004 0.00129
Cl31 0.00405 -0.00491 -0.00015
Cl32 0.00018 0.00079 -0.00070
Cl33 -0.00027 0.00023 -0.00016
Cl34 -0.00014 0.00000 -0.00036
Cl35 0.00153 0.00365 -0.00368
Cl36 -0.00009 0.00030 0.00011
Cl37 0.00028 0.00014 0.00105
Cl38 0.00005 -0.00029 0.00079
Cl39 -0.00044 -0.00055 0.00058
Cl40 -0.00049 -0.00015 0.00021
Cl41 -0.00106 -0.00162 0.00060
Cl42 0.00020 0.00026 0.00039
Bi1 -0.00390 0.02514 0.04895
Bi2 0.00028 -0.00112 0.00110
Bi3 0.00006 0.00613 -0.00508
Bi4 0.00042 0.00007 -0.00195

Cl24 moved by -0.00008 -0.00065 -0.01499; energy -100600.672830
Al1 0.01573 -0.00211 -0.01112
Al2 -0.00055 -0.00110 0.00048
Al3 0.00098 -0.00041 0.00195
Al4 0.00119 0.00036 -0.00115
Al5 0.00120 0.00070 -0.00130
Al6 0.00148 -0.00029 0.00274
Al7 -0.00091 -0.00105 0.00103
Al8 -0.00087 0.00058 0.00140
Al9 0.00053 -0.00675 0.00261
Al10 0.00048 0.00120 -0.00018
Cl1 -0.00025 -0.00030 0.00015
Cl2 -0.00028 0.00000 -0.00232
Cl3 -0.00235 -0.00080 0.00171
Cl4 0.00009 -0.00004 -0.00014
Cl5 0.00039 -0.00039 0.00004
Cl6 0.00028 0.00013 0.00022
Cl7 0.00031 0.00002 -0.00076
Cl8 -0.01435 0.00075 -0.01886
Cl9 -0.00045 -0.00010 -0.00034
Cl10 -0.00088 0.00121 -0.00206
Cl11 0.00072 -0.00342 -0.00134
Cl12 -0.00013 -0.00042 -0.00031
Cl13 0.00002 -0.00033 0.00122
Cl14 -0.00013 -0.00021 -0.00046
Cl15 -0.00232 -0.00049 0.00092
Cl16 0.01041 -0.00316 -0.00477
Cl17 0.00058 0.00097 -0.00023
Cl18 -0.00093 0.00030 -0.00074
Cl19 0.00039 -0.00024 -0.00159
Cl20 -0.00020 0.00026 0.00020
Cl21 0.00006 0.00037 -0.00040
Cl22 -0.00074 -0.00013 -0.00070
Cl23 -0.00074 0.00005 0.00074
Cl24 -0.00355 0.03455 0.09949
Cl25 -0.00221 0.00494 -0.01705
Cl26 0.00013 0.00003 -0.00015
Cl27 0.00081 -0.00114 0.00006
Cl28 0.00023 0.00023 0.00037
Cl29 -0.00068 0.00017 -0.00045
Cl30 -0.00067 -0.00046 -0.00193
Cl31 -0.00434 0.00516 -0.00109
Cl32 -0.00017 -0.00058 0.00125
Cl33 0.00002 -0.00039 -0.00003
Cl34 0.00002 -0.00006 -0.00017
Cl35 -0.00162 -0.00310 0.00312
Cl36 -0.00030 -0.00011 0.00111
Cl37 0.00006 0.00025 0.00005
Cl38 -0.00007 0.00004 -0.00103
Cl39 0.00019 0.00080 -0.00044
Cl40 -0.00011 0.00020 0.00016
Cl41 0.00045 0.00133 -0.00050
Cl42 0.00004 -0.00028 -0.00047
Bi1 0.00217 -0.02445 -0.05194
Bi2 -0.00010 0.00178 -0.00201
Bi3 0.00136 -0.00489 0.00652
Bi4 -0.00042 0.00080 -0.00148

Cl25 moved by 0.01500 0.00000 0.00001; energy -100600.673364
Al1 -0.00067 0.00021 0.00104
Al2 0.00091 -0.00354 -0.00019
Al3 -0.00152 -0.00075 0.00001
Al4 -0.00031 0.00016 0.00017
Al5 -0.00022 -0.00024 0.00085
Al6 -0.00036 -0.00060 -0.00310
Al7 -0.00017 -0.00066 -0.00024
Al8 0.00007 0.00041 0.00000
Al9 0.01041 0.00168 -0.00034
Al10 0.00027 -0.00037 0.00074
Cl1 -0.00001 0.00028 -0.00069
Cl2 -0.00247 -0.00297 -0.00114
Cl3 0.00021 0.00009 0.00006
Cl4 -0.00017 -0.00022 -0.00037
Cl5 0.00077 -0.00032 -0.00004
Cl6 0.00015 0.00039 0.00055
Cl7 0.00007 0.00032 -0.00036
Cl8 0.00012 0.00047 -0.00020
Cl9 0.00054 -0.00011 0.00033
Cl10 -0.00224 -0.00048 0.00205
Cl11 -0.00021 -0.00030 -0.00010
Cl12 0.00024 -0.00033 -0.00010
Cl13 0.00019 -0.00041 0.00000
Cl14 -0.00008 0.00005 0.00020
Cl15 -0.00220 -0.00027 -0.00077
Cl16 -0.00158 -0.00063 -0.00056
Cl17 0.00619 0.01289 -0.00261
Cl18 0.00766 -0.00844 0.00473
Cl19 0.00016 -0.00012 -0.00004
Cl20 0.00004 0.00043 -0.00057
Cl21 -0.00025 -0.00023 0.00004
Cl22 0.00061 0.00009 0.00038
Cl23 0.00003 0.00002 -0.00005
Cl24 0.00047 0.00063 0.00133
Cl25 -0.02828 -0.00023 -0.00924
Cl26 -0.00003 0.00011 0.00071
Cl27 0.00177 -0.00203 0.00085
Cl28 0.00121 0.00094 -0.00047
Cl29 0.00407 0.00078 0.00336
Cl30 0.00182 -0.00051 -0.00159
Cl31 -0.00002 -0.00004 -0.00048
Cl32 0.00006 0.00007 0.00036
Cl33 -0.00017 -0.00016 0.00000
Cl34 -0.00013 0.00003 -0.00030
Cl35 -0.00023 -0.00066 -0.00017
Cl36 -0.00028 -0.00006 0.00052
Cl37 0.00027 0.00025 0.00046
Cl38 -0.00004 -0.00021 0.00055
Cl39 -0.00117 0.00019 0.00000
Cl40 0.00086 0.00070 0.00028
Cl41 -0.00029 -0.00013 0.00006
Cl42 0.00003 0.00003 -0.00002
Bi1 0.00441 0.00200 0.00568
Bi2 -0.00052 0.00075 -0.00077
Bi3 0.00075 0.00078 0.00066
Bi4 -0.00073 0.00026 -0.00145

Cl25 moved by -0.01500 0.00000 -0.00001; energy -100600.673367
Al1 0.00121 0.00016 0.00101
Al2 -0.00077 0.00351 -0.00149
Al3 0.00118 0.00001 -0.00008
Al4 -0.00005 0.00006 0.00040
Al5 -0.00093 -0.00056 0.00046
Al6 -0.00002 0.00072 0.00291
Al7 -0.00034 0.00025 -0.00023
Al8 0.00005 0.00038 0.00123
Al9 -0.00925 -0.00151 -0.00080
Al10 -0.00002 -0.00046 0.00089
Cl1 0.00013 0.00038 -0.00072
Cl2 0.00306 0.00042 0.00268
Cl3 -0.00013 -0.00003 0.00005
Cl4 -0.00021 -0.00021 -0.00056
Cl5 0.00019 -0.00028 0.00002
Cl6 0.00005 -0.00037 -0.00016
Cl7 0.00013 -0.00064 0.00058
Cl8 -0.00022 0.00060 -0.00084
Cl9 -0.00048 -0.00045 -0.00002
Cl10 0.00205 0.00073 -0.00108
Cl11 0.00004 -0.00024 -0.00027
Cl12 0.00002 -0.00036 -0.00042
Cl13 0.00001 0.00015 -0.00018
Cl14 0.00012 -0.00019 0.00038
Cl15 0.00277 0.00023 0.00039
Cl16 0.00184 0.00013 0.00022
Cl17 -0.00660 -0.01314 0.00310
Cl18 -0.00748 0.00849 -0.00387
Cl19 0.00019 -0.00007 -0.00042
Cl20 0.00011 0.00037 -0.00061
Cl21 -0.00023 -0.00036 0.00000
Cl22 -0.00031 -0.00008 0.00022
Cl23 -0.00009 -0.00001 -0.00003
Cl24 -0.00159 -0.00149 -0.00274
Cl25 0.02817 0.00038 0.00962
Cl26 0.00001 -0.00019 0.00069
Cl27 -0.00160 0.00229 -0.00063
Cl28 -0.00019 -0.00034 0.00057
Cl29 -0.00405 -0.00066 -0.00354
Cl30 -0.00224 0.00000 0.00091
Cl31 -0.00018 0.00018 -0.00066
Cl32 -0.00004 0.00016 0.00018
Cl33 -0.00007 0.00000 -0.00020
Cl34 0.00001 -0.00009 -0.00022
Cl35 0.00017 0.00128 -0.00045
Cl36 -0.00010 0.00025 0.00070
Cl37 0.00008 0.00014 0.00064
Cl38 0.00002 -0.00004 -0.00078
Cl39 0.00090 0.00004 0.00014
Cl40 -0.00146 -0.00065 0.00009
Cl41 -0.00032 -0.00016 0.00004
Cl42 0.00021 -0.00006 -0.00006
Bi1 -0.00586 0.00042 -0.00573
Bi2 0.00070 -0.00010 -0.00011
Bi3 0.00068 0.00043 0.00072
Bi4 0.00073 0.00061 -0.00197

Cl25 moved by 0.00364 0.01455 0.00000; energy -100600.672767
Al1 0.00174 0.00055 0.00191
Al2 0.00001 -0.00631 0.00027
Al3 -0.00016 0.00038 -0.00010
Al4 0.00020 0.00039 0.00051
Al5 -0.00048 -0.00128 0.00247
Al6 0.00238 0.00231 0.00205
Al7 -0.00034 -0.00137 -0.00052
Al8 0.00014 0.00016 0.00149
Al9 0.00237 0.06188 -0.00759
Al10 0.00011 -0.00096 0.00106
Cl1 -0.00003 0.00069 -0.00102
Cl2 -0.00064 0.01050 0.01789
Cl3 -0.00018 -0.00030 0.00002
Cl4 -0.00029 -0.00020 -0.00055
Cl5 0.00062 0.00048 -0.00001
Cl6 0.00069 0.00069 0.00110
Cl7 0.00016 0.00108 -0.00054
Cl8 -0.00033 0.00053 -0.00111
Cl9 -0.00030 -0.00113 0.00010
Cl10 -0.00256 0.00402 -0.01122
Cl11 -0.00001 -0.00007 -0.00036
Cl12 -0.00008 -0.00038 -0.00046
Cl13 -0.00012 0.00037 -0.00022
Cl14 0.00000 -0.00049 0.00059
Cl15 0.00054 0.00016 -0.00073
Cl16 -0.00177 -0.00043 -0.00050
Cl17 0.01133 0.01598 -0.00348
Cl18 -0.00688 0.00445 -0.00265
Cl19 -0.00023 -0.00031 -0.00085
Cl20 0.00010 0.00076 -0.00085
Cl21 -0.00016 -0.00019 -0.00002
Cl22 0.00018 0.00000 0.00047
Cl23 -0.00018 -0.00025 -0.00016
Cl24 -0.00170 -0.00242 -0.00496
Cl25 -0.00711 -0.11052 -0.00663
Cl26 0.00010 0.00158 0.00091
Cl27 -0.00271 0.00378 -0.00081
Cl28 0.00222 0.00150 -0.00111
Cl29 0.00195 -0.00111 0.00165
Cl30 -0.00055 -0.00035 -0.00033
Cl31 -0.00020 0.00018 -0.00081
Cl32 -0.00001 0.00023 0.00053
Cl33 -0.00006 0.00017 -0.00024
Cl34 -0.00009 0.00011 -0.00048
Cl35 -0.00057 -0.00131 0.00063
Cl36 -0.00002 0.00018 0.00046
Cl37 0.00014 0.00027 0.00088
Cl38 -0.00019 0.00012 -0.00087
Cl39 0.00000 0.00183 -0.00018
Cl40 0.00099 0.00140 0.00092
Cl41 -0.00020 0.00018 0.00000
Cl42 0.00012 0.00010 -0.00013
Bi1 0.00240 0.01464 0.01687
Bi2 -0.00091 -0.00272 -0.00158
Bi3 0.00058 0.00029 0.00081
Bi4 0.00000 0.00016 -0.00254

Cl25 moved by -0.00364 -0.01455 0.00000; energy -100600.672798
Al1 -0.00118 -0.00018 0.00016
Al2 0.00013 0.00626 -0.00194
Al3 -0.00017 -0.00113 0.00004
Al4 -0.00055 -0.00016 0.00005
Al5 -0.00069 0.00044 -0.00119
Al6 -0.00274 -0.00221 -0.00223
Al7 -0.00017 0.00095 0.00007
Al8 -0.00003 0.00062 -0.00025
Al9 -0.00155 -0.05575 0.00520
Al10 0.00015 0.00012 0.00057
Cl1 0.00015 -0.00003 -0.00038
Cl2 0.00115 -0.01265 -0.01591
Cl3 0.00024 0.00036 0.00010
Cl4 -0.00009 -0.00023 -0.00038
Cl5 0.00033 -0.00109 -0.00001
Cl6 -0.00049 -0.00067 -0.00071
Cl7 0.00003 -0.00140 0.00076
Cl8 0.00023 0.00055 0.00006
Cl9 0.00035 0.00057 0.00020
Cl10 0.00233 -0.00373 0.01199
Cl11 -0.00016 -0.00048 -0.00002
Cl12 0.00034 -0.00031 -0.00005
Cl13 0.00032 -0.00063 0.00005
Cl14 0.00003 0.00036 -0.00002
Cl15 0.00009 -0.00017 0.00032
Cl16 0.00201 -0.00008 0.00014
Cl17 -0.01148 -0.01612 0.00393
Cl18 0.00713 -0.00459 0.00357
Cl19 0.00058 0.00012 0.00038
Cl20 0.00005 0.00006 -0.00033
Cl21 -0.00031 -0.00039 0.00007
Cl22 0.00012 0.00002 0.00014
Cl23 0.00011 0.00026 0.00008
Cl24 0.00056 0.00150 0.00347
Cl25 0.00710 0.10443 0.00768
Cl26 -0.00012 -0.00171 0.00046
Cl27 0.00290 -0.00348 0.00103
Cl28 -0.00124 -0.00092 0.00125
Cl29 -0.00182 0.00127 -0.00171
Cl30 0.00004 -0.00014 -0.00028
Cl31 -0.00001 -0.00003 -0.00033
Cl32 0.00003 -0.00001 0.00002
Cl33 -0.00018 -0.00033 0.00004
Cl34 -0.00003 -0.00016 -0.00005
Cl35 0.00053 0.00199 -0.00124
Cl36 -0.00037 0.00001 0.00077
Cl37 0.00021 0.00012 0.00021
Cl38 0.00017 -0.00037 0.00063
Cl39 -0.00027 -0.00160 0.00032
Cl40 -0.00158 -0.00134 -0.00056
Cl41 -0.00041 -0.00046 0.00010
Cl42 0.00012 -0.00012 0.00004
Bi1 -0.00385 -0.01229 -0.01668
Bi2 0.00109 0.00338 0.00069
Bi3 0.00085 0.00091 0.00059
Bi4 0.00001 0.00069 -0.00088

Cl25 moved by 0.00008 0.00065 0.01499; energy -100600.672848
Al1 -0.00723 0.00048 -0.00217
Al2 0.00043 0.00245 -0.00037
Al3 -0.00155 -0.00106 0.00066
Al4 -0.00105 -0.00056 -0.00003
Al5 0.00202 0.00191 0.00095
Al6 -0.00601 0.00081 -0.00332
Al7 -0.00024 -0.00001 -0.00189
Al8 -0.00001 0.00097 -0.00225
Al9 0.00067 0.01270 0.01121
Al10 0.00019 0.00012 -0.00092
Cl1 -0.00043 -0.00012 -0.00016
Cl2 -0.00014 0.00982 0.00334
Cl3 0.00138 0.00080 0.00021
Cl4 -0.00035 -0.00017 0.00021
Cl5 0.00046 -0.00012 -0.00021
Cl6 -0.00008 -0.00055 -0.00108
Cl7 0.00002 -0.00060 0.00079
Cl8 0.00116 -0.00020 0.00235
Cl9 0.00054 -0.00054 0.00032
Cl10 0.00435 -0.01226 0.02095
Cl11 -0.00037 -0.00034 0.00030
Cl12 0.00048 -0.00015 0.00057
Cl13 0.00019 0.00043 -0.00082
Cl14 0.00023 0.00039 -0.00081
Cl15 -0.00426 -0.00181 0.00022
Cl16 0.00596 0.00047 -0.00078
Cl17 -0.00362 -0.00547 -0.00033
Cl18 0.00456 -0.00396 0.00024
Cl19 0.00080 -0.00032 0.00172
Cl20 -0.00017 -0.00012 0.00028
Cl21 -0.00032 -0.00025 0.00014
Cl22 0.00071 0.00054 0.00150
Cl23 0.00041 0.00026 0.00025
Cl24 0.00518 0.00762 0.01572
Cl25 -0.00981 -0.01032 -0.09723
Cl26 -0.00005 0.00024 0.00090
Cl27 0.00086 -0.00069 0.00006
Cl28 -0.00033 -0.00046 -0.00105
Cl29 0.00571 0.00075 0.00265
Cl30 -0.00212 0.00038 0.00182
Cl31 0.00043 -0.00112 0.00171
Cl32 0.00010 0.00031 -0.00041
Cl33 -0.00031 -0.00024 0.00032
Cl34 0.00006 0.00008 0.00055
Cl35 -0.00272 -0.00539 -0.00022
Cl36 -0.00081 -0.00046 -0.00027
Cl37 0.00033 0.00068 -0.00047
Cl38 0.00053 -0.00089 0.00124
Cl39 -0.00025 -0.00082 -0.00066
Cl40 -0.00101 -0.00073 -0.00074
Cl41 -0.00059 -0.00060 0.00037
Cl42 0.00025 0.00008 0.00073
Bi1 0.00470 0.00629 0.04475
Bi2 0.00044 0.00019 0.00228
Bi3 0.00040 0.00149 -0.00443
Bi4 0.00031 0.00010 0.00134

Cl25 moved by -0.00008 -0.00065 -0.01499; energy -100600.672866
Al1 0.00759 -0.00010 0.00419
Al2 -0.00030 -0.00240 -0.00132
Al3 0.00120 0.00030 -0.00075
Al4 0.00068 0.00077 0.00060
Al5 -0.00314 -0.00271 0.00038
Al6 0.00565 -0.00071 0.00303
Al7 -0.00026 -0.00039 0.00138
Al8 0.00014 -0.00020 0.00346
Al9 0.00049 -0.01194 -0.01247
Al10 0.00006 -0.00097 0.00254
Cl1 0.00054 0.00077 -0.00125
Cl2 0.00071 -0.01211 -0.00176
Cl3 -0.00128 -0.00072 -0.00010
Cl4 -0.00004 -0.00026 -0.00114
Cl5 0.00049 -0.00048 0.00019
Cl6 0.00027 0.00056 0.00145
Cl7 0.00018 0.00027 -0.00053
Cl8 -0.00123 0.00126 -0.00334
Cl9 -0.00048 0.00000 0.00000
Cl10 -0.00462 0.01295 -0.02053
Cl11 0.00020 -0.00019 -0.00067
Cl12 -0.00022 -0.00054 -0.00108
Cl13 0.00001 -0.00068 0.00062
Cl14 -0.00019 -0.00052 0.00139
Cl15 0.00477 0.00176 -0.00063
Cl16 -0.00556 -0.00095 0.00039
Cl17 0.00300 0.00480 0.00093
Cl18 -0.00414 0.00372 0.00079
Cl19 -0.00045 0.00013 -0.00217
Cl20 0.00032 0.00092 -0.00145
Cl21 -0.00016 -0.00035 -0.00008
Cl22 -0.00041 -0.00051 -0.00089
Cl23 -0.00046 -0.00024 -0.00033
Cl24 -0.00616 -0.00824 -0.01668
Cl25 0.00929 0.00942 0.09403
Cl26 0.00003 -0.00032 0.00051
Cl27 -0.00072 0.00101 0.00013
Cl28 0.00135 0.00107 0.00112
Cl29 -0.00570 -0.00062 -0.00276
Cl30 0.00168 -0.00086 -0.00243
Cl31 -0.00063 0.00124 -0.00281
Cl32 -0.00008 -0.00008 0.00093
Cl33 0.00007 0.00009 -0.00050
Cl34 -0.00018 -0.00013 -0.00106
Cl35 0.00261 0.00590 -0.00041
Cl36 0.00042 0.00065 0.00148
Cl37 0.00002 -0.00029 0.00156
Cl38 -0.00056 0.00065 -0.00144
Cl39 -0.00001 0.00104 0.00081
Cl40 0.00039 0.00076 0.00108
Cl41 -0.00003 0.00030 -0.00026
Cl42 -0.00001 -0.00010 -0.00080
Bi1 -0.00563 -0.00366 -0.04127
Bi2 -0.00024 0.00045 -0.00310
Bi3 0.00103 -0.00024 0.00574
Bi4 -0.00030 0.00077 -0.00473

Cl26 moved by 0.01500 0.00000 0.00001; energy -100600.673268
Al1 0.00036 0.00009 0.00137
Al2 0.00909 -0.00115 -0.00061
Al3 -0.00043 -0.00014 -0.00018
Al4 -0.00026 0.00027 0.00021
Al5 -0.00061 -0.00047 0.00035
Al6 -0.00067 -0.00005 -0.00049
Al7 0.00878 -0.00072 -0.00224
Al8 -0.00050 0.00010 0.00057
Al9 0.00126 -0.00305 -0.00005
Al10 0.00084 -0.00135 -0.00211
Cl1 0.00004 0.00036 -0.00064
Cl2 0.00021 -0.00079 0.00024
Cl3 -0.00002 0.00003 0.00001
Cl4 -0.00001 -0.00018 -0.00040
Cl5 0.00067 -0.00021 0.00004
Cl6 -0.00131 0.00015 -0.00005
Cl7 -0.00373 -0.00157 -0.00064
Cl8 -0.00004 0.00113 -0.00089
Cl9 0.00024 -0.00032 0.00021
Cl10 -0.00002 0.00045 0.00081
Cl11 0.00003 0.00014 -0.00005
Cl12 0.00032 -0.00037 -0.00029
Cl13 0.00013 -0.00018 0.00012
Cl14 0.00006 -0.00006 0.00030
Cl15 0.00026 -0.00005 -0.00015
Cl16 0.00002 -0.00025 -0.00028
Cl17 -0.00117 -0.00006 0.00023
Cl18 0.00130 0.00058 0.00068
Cl19 0.00027 -0.00007 -0.00019
Cl20 0.00003 0.00017 -0.00002
Cl21 -0.00162 0.00021 -0.00054
Cl22 0.00036 0.00003 0.00037
Cl23 -0.00001 -0.00003 -0.00005
Cl24 -0.00069 -0.00041 -0.00081
Cl25 -0.00013 0.00007 -0.00016
Cl26 -0.04116 0.00227 0.00349
Cl27 0.00049 0.00058 0.00047
Cl28 0.00074 0.00024 -0.00034
Cl29 0.00037 -0.00026 0.00014
Cl30 -0.00010 -0.00022 -0.00003
Cl31 -0.00011 0.00020 -0.00076
Cl32 0.00012 0.00008 0.00089
Cl33 0.00092 0.00030 0.00035
Cl34 -0.00097 0.00002 -0.00017
Cl35 -0.00008 0.00040 -0.00032
Cl36 -0.00007 0.00010 0.00064
Cl37 0.00008 0.00012 0.00053
Cl38 -0.00001 -0.00013 -0.00007
Cl39 0.00598 0.01225 -0.00299
Cl40 0.00774 -0.00860 0.00490
Cl41 0.00805 -0.00009 -0.00955
Cl42 0.00526 0.00233 0.01125
Bi1 -0.00041 0.00086 0.00047
Bi2 0.00005 -0.00077 -0.00315
Bi3 0.00038 -0.00239 0.00118
Bi4 -0.00034 0.00045 -0.00161

Cl26 moved by -0.01500 0.00000 -0.00001; energy -100600.673268
Al1 0.00013 0.00028 0.00067
Al2 -0.00900 0.00147 -0.00105
Al3 0.00009 -0.00061 0.00012
Al4 -0.00010 -0.00006 0.00035
Al5 -0.00054 -0.00034 0.00095
Al6 0.00031 0.00017 0.00031
Al7 -0.00935 0.00048 0.00202
Al8 0.00062 0.00068 0.00066
Al9 -0.00013 0.00358 -0.00110
Al10 -0.00060 0.00052 0.00374
Cl1 0.00007 0.00029 -0.00077
Cl2 0.00038 -0.00170 0.00140
Cl3 0.00010 0.00003 0.00011
Cl4 -0.00038 -0.00025 -0.00053
Cl5 0.00028 -0.00039 -0.00006
Cl6 0.00151 -0.00013 0.00039
Cl7 0.00390 0.00146 0.00100
Cl8 -0.00004 -0.00006 -0.00013
Cl9 -0.00019 -0.00024 0.00009
Cl10 -0.00019 -0.00016 0.00005
Cl11 -0.00020 -0.00069 -0.00032
Cl12 -0.00006 -0.00032 -0.00022
Cl13 0.00006 -0.00007 -0.00030
Cl14 -0.00002 -0.00008 0.00027
Cl15 0.00033 0.00002 -0.00027
Cl16 0.00027 -0.00026 -0.00008
Cl17 0.00067 -0.00042 0.00030
Cl18 -0.00098 -0.00073 0.00025
Cl19 0.00008 -0.00012 -0.00027
Cl20 0.00013 0.00064 -0.00116
Cl21 0.00113 -0.00084 0.00062
Cl22 -0.00006 -0.00001 0.00024
Cl23 -0.00005 0.00004 -0.00003
Cl24 -0.00040 -0.00041 -0.00053
Cl25 -0.00009 -0.00018 -0.00006
Cl26 0.04119 -0.00254 -0.00220
Cl27 -0.00035 -0.00025 -0.00025
Cl28 0.00028 0.00038 0.00044
Cl29 -0.00023 0.00041 -0.00020
Cl30 -0.00038 -0.00026 -0.00059
Cl31 -0.00010 -0.00006 -0.00037
Cl32 -0.00010 0.00015 -0.00035
Cl33 -0.00116 -0.00046 -0.00054
Cl34 0.00085 -0.00008 -0.00033
Cl35 0.00000 0.00019 -0.00029
Cl36 -0.00031 0.00009 0.00058
Cl37 0.00027 0.00027 0.00056
Cl38 -0.00001 -0.00011 -0.00016
Cl39 -0.00635 -0.01224 0.00318
Cl40 -0.00821 0.00844 -0.00447
Cl41 -0.00851 -0.00024 0.00943
Cl42 -0.00511 -0.00240 -0.01153
Bi1 -0.00096 0.00166 -0.00022
Bi2 0.00014 0.00140 0.00230
Bi3 0.00105 0.00361 0.00018
Bi4 0.00035 0.00042 -0.00181

Cl26 moved by 0.00364 0.01455 0.00000; energy -100600.672686
Al1 0.00005 -0.00059 0.00127
Al2 0.00197 0.05277 -0.00642
Al3 -0.00003 -0.00121 -0.00065
Al4 -0.00016 -0.00031 0.00061
Al5 -0.00080 -0.00036 0.00048
Al6 -0.00076 -0.00178 -0.00099
Al7 0.00105 0.02107 0.02062
Al8 0.00002 0.00024 0.00054
Al9 0.00042 -0.00489 0.00051
Al10 0.00009 0.00022 0.00100
Cl1 0.00009 0.00006 -0.00073
Cl2 0.00023 -0.00027 0.00009
Cl3 0.00010 0.00028 -0.00009
Cl4 -0.00026 -0.00017 -0.00053
Cl5 0.00002 -0.00098 0.00002
Cl6 -0.00099 0.00125 -0.00603
Cl7 -0.00245 0.02250 0.01863
Cl8 0.00004 0.00144 -0.00073
Cl9 -0.00022 0.00054 0.00009
Cl10 0.00034 0.00064 0.00108
Cl11 0.00007 -0.00057 -0.00026
Cl12 0.00003 -0.00028 -0.00036
Cl13 0.00010 -0.00016 -0.00034
Cl14 0.00002 0.00009 0.00067
Cl15 0.00035 0.00017 -0.00025
Cl16 0.00017 -0.00014 -0.00038
Cl17 0.00002 0.00127 -0.00042
Cl18 0.00110 0.00109 0.00093
Cl19 0.00022 0.00036 -0.00020
Cl20 0.00012 0.00011 -0.00071
Cl21 0.00288 0.00765 -0.01285
Cl22 0.00121 0.00022 0.00063
Cl23 0.00002 0.00025 -0.00015
Cl24 -0.00051 -0.00029 -0.00078
Cl25 0.00003 0.00160 0.00009
Cl26 -0.00771 -0.11962 -0.00911
Cl27 0.00052 -0.00050 0.00068
Cl28 0.00046 0.00035 0.00042
Cl29 -0.00028 0.00154 -0.00022
Cl30 0.00027 -0.00006 -0.00008
Cl31 0.00001 0.00052 -0.00119
Cl32 -0.00010 0.00011 -0.00050
Cl33 -0.00007 -0.00036 -0.00005
Cl34 -0.00007 -0.00090 -0.00006
Cl35 0.00010 0.00042 -0.00040
Cl36 -0.00028 0.00009 0.00069
Cl37 0.00009 0.00014 0.00090
Cl38 0.00000 -0.00007 0.00023
Cl39 0.00966 0.01345 -0.00397
Cl40 -0.00745 0.00388 -0.00360
Cl41 0.00185 -0.00201 -0.00237
Cl42 0.00183 -0.00096 0.00243
Bi1 -0.00073 0.00020 0.00023
Bi2 0.00142 0.00253 0.00167
Bi3 -0.00435 -0.00182 0.00216
Bi4 0.00022 0.00118 -0.00225

Cl26 moved by -0.00364 -0.01455 0.00000; energy -100600.672662
Al1 0.00044 0.00096 0.00077
Al2 -0.00156 -0.05766 0.00630
Al3 -0.00031 0.00048 0.00059
Al4 -0.00020 0.00052 -0.00005
Al5 -0.00035 -0.00046 0.00081
Al6 0.00040 0.00188 0.00082
Al7 -0.00144 -0.02131 -0.02132
Al8 0.00009 0.00052 0.00069
Al9 0.00072 0.00541 -0.00166
Al10 0.00016 -0.00108 0.00056
Cl1 0.00002 0.00059 -0.00067
Cl2 0.00035 -0.00221 0.00156
Cl3 -0.00001 -0.00021 0.00020
Cl4 -0.00012 -0.00026 -0.00040
Cl5 0.00092 0.00037 -0.00004
Cl6 0.00118 -0.00123 0.00640
Cl7 0.00274 -0.02335 -0.01891
Cl8 -0.00013 -0.00039 -0.00029
Cl9 0.00027 -0.00109 0.00021
Cl10 -0.00056 -0.00034 -0.00021
Cl11 -0.00024 0.00004 -0.00010
Cl12 0.00023 -0.00041 -0.00015
Cl13 0.00009 -0.00010 0.00016
Cl14 0.00001 -0.00024 -0.00009
Cl15 0.00023 -0.00021 -0.00016
Cl16 0.00012 -0.00036 0.00002
Cl17 -0.00053 -0.00175 0.00095
Cl18 -0.00079 -0.00125 0.00000
Cl19 0.00013 -0.00055 -0.00026
Cl20 0.00004 0.00069 -0.00045
Cl21 -0.00337 -0.00822 0.01271
Cl22 -0.00091 -0.00021 -0.00003
Cl23 -0.00008 -0.00024 0.00006
Cl24 -0.00059 -0.00053 -0.00056
Cl25 -0.00025 -0.00167 -0.00029
Cl26 0.00752 0.12488 0.00958
Cl27 -0.00037 0.00082 -0.00047
Cl28 0.00057 0.00026 -0.00032
Cl29 0.00040 -0.00138 0.00016
Cl30 -0.00075 -0.00043 -0.00054
Cl31 -0.00021 -0.00039 0.00006
Cl32 0.00013 0.00012 0.00104
Cl33 -0.00016 0.00021 -0.00013
Cl34 -0.00006 0.00084 -0.00045
Cl35 -0.00018 0.00017 -0.00021
Cl36 -0.00010 0.00010 0.00053
Cl37 0.00026 0.00024 0.00019
Cl38 -0.00002 -0.00017 -0.00047
Cl39 -0.01022 -0.01349 0.00421
Cl40 0.00690 -0.00384 0.00397
Cl41 -0.00258 0.00168 0.00256
Cl42 -0.00152 0.00099 -0.00239
Bi1 -0.00064 0.00231 0.00001
Bi2 -0.00123 -0.00187 -0.00253
Bi3 0.00578 0.00309 -0.00079
Bi4 -0.00021 -0.00031 -0.00116

Cl26 moved by 0.00008 0.00065 0.01499; energy -100600.672786
Al1 0.00037 0.00092 -0.00107
Al2 -0.00004 0.00773 0.01339
Al3 0.00024 -0.00046 0.00208
Al4 -0.00052 0.00057 -0.00194
Al5 -0.00053 -0.00061 -0.00245
Al6 -0.00007 0.00006 0.00166
Al7 -0.00152 0.01037 0.04087
Al8 -0.00049 -0.00057 0.00037
Al9 0.00056 0.00270 0.00022
Al10 0.00007 -0.00141 -0.00459
Cl1 0.00011 0.00028 0.00064
Cl2 0.00034 -0.00177 0.00126
Cl3 -0.00003 -0.00036 0.00059
Cl4 0.00007 -0.00001 0.00029
Cl5 0.00191 0.00037 -0.00020
Cl6 0.00330 -0.00899 0.01693
Cl7 -0.00097 0.02060 0.00459
Cl8 -0.00018 -0.00036 0.00066
Cl9 -0.00012 -0.00040 -0.00019
Cl10 -0.00007 -0.00036 -0.00071
Cl11 0.00033 0.00040 0.00008
Cl12 0.00021 -0.00027 0.00038
Cl13 0.00037 -0.00078 0.00105
Cl14 -0.00007 0.00024 -0.00053
Cl15 0.00024 0.00003 0.00019
Cl16 0.00019 -0.00020 0.00049
Cl17 -0.00021 -0.00101 -0.00056
Cl18 -0.00038 -0.00069 -0.00037
Cl19 0.00020 -0.00011 -0.00043
Cl20 0.00004 0.00007 0.00092
Cl21 -0.00317 -0.01026 0.01091
Cl22 -0.00090 -0.00032 -0.00063
Cl23 -0.00014 -0.00022 0.00040
Cl24 -0.00032 -0.00027 0.00017
Cl25 -0.00010 0.00024 0.00008
Cl26 0.00264 -0.01518 -0.10479
Cl27 0.00128 0.00080 0.00080
Cl28 0.00016 0.00059 0.00172
Cl29 0.00016 -0.00008 -0.00026
Cl30 -0.00069 -0.00051 -0.00133
Cl31 -0.00017 -0.00024 0.00027
Cl32 0.00021 -0.00013 0.00183
Cl33 0.00072 0.00063 0.00070
Cl34 0.00028 0.00044 0.00143
Cl35 -0.00023 0.00023 0.00016
Cl36 -0.00023 0.00017 0.00130
Cl37 0.00007 0.00060 -0.00024
Cl38 0.00002 0.00022 -0.00072
Cl39 -0.00332 -0.00569 -0.00009
Cl40 0.00466 -0.00436 0.00056
Cl41 -0.01065 -0.00070 0.00810
Cl42 0.00893 0.00250 0.01288
Bi1 -0.00088 0.00137 -0.00175
Bi2 -0.00644 0.00045 -0.00448
Bi3 0.00491 0.00472 0.00047
Bi4 -0.00018 -0.00098 -0.00113

Cl26 moved by -0.00008 -0.00065 -0.01499; energy -100600.672738
Al1 0.00012 -0.00055 0.00312
Al2 0.00018 -0.00797 -0.01502
Al3 -0.00059 -0.00029 -0.00215
Al4 0.00015 -0.00035 0.00251
Al5 -0.00062 -0.00021 0.00376
Al6 -0.00029 0.00005 -0.00187
Al7 0.00131 -0.01189 -0.04650
Al8 0.00060 0.00136 0.00085
Al9 0.00060 -0.00222 -0.00137
Al10 0.00016 0.00058 0.00624
Cl1 0.00001 0.00038 -0.00206
Cl2 0.00024 -0.00071 0.00036
Cl3 0.00011 0.00043 -0.00048
Cl4 -0.00046 -0.00042 -0.00122
Cl5 -0.00095 -0.00098 0.00017
Cl6 -0.00309 0.00873 -0.01615
Cl7 0.00117 -0.02115 -0.00430
Cl8 0.00009 0.00142 -0.00169
Cl9 0.00018 -0.00016 0.00049
Cl10 -0.00014 0.00066 0.00159
Cl11 -0.00050 -0.00094 -0.00046
Cl12 0.00005 -0.00042 -0.00089
Cl13 -0.00017 0.00052 -0.00123
Cl14 0.00011 -0.00037 0.00111
Cl15 0.00035 -0.00006 -0.00061
Cl16 0.00010 -0.00030 -0.00086
Cl17 -0.00031 0.00053 0.00110
Cl18 0.00071 0.00054 0.00130
Cl19 0.00015 -0.00008 -0.00003
Cl20 0.00011 0.00074 -0.00210
Cl21 0.00271 0.00990 -0.01110
Cl22 0.00121 0.00034 0.00124
Cl23 0.00008 0.00024 -0.00048
Cl24 -0.00078 -0.00056 -0.00152
Cl25 -0.00013 -0.00036 -0.00031
Cl26 -0.00292 0.01661 0.11146
Cl27 -0.00112 -0.00047 -0.00058
Cl28 0.00085 0.00003 -0.00159
Cl29 -0.00002 0.00022 0.00022
Cl30 0.00020 0.00003 0.00072
Cl31 -0.00003 0.00038 -0.00140
Cl32 -0.00018 0.00037 -0.00130
Cl33 -0.00097 -0.00080 -0.00090
Cl34 -0.00040 -0.00050 -0.00194
Cl35 0.00016 0.00037 -0.00078
Cl36 -0.00016 0.00002 -0.00009
Cl37 0.00028 -0.00021 0.00134
Cl38 -0.00005 -0.00046 0.00049
Cl39 0.00312 0.00604 0.00018
Cl40 -0.00534 0.00445 -0.00029
Cl41 0.01023 0.00038 -0.00811
Cl42 -0.00894 -0.00257 -0.01319
Bi1 -0.00049 0.00114 0.00203
Bi2 0.00659 0.00021 0.00366
Bi3 -0.00350 -0.00352 0.00088
Bi4 0.00019 0.00185 -0.00228

Cl27 moved by 0.01500 0.00000 0.00001; energy -100600.673101
Al1 0.00031 -0.00026 0.00182
Al2 -0.00179 -0.00089 -0.00159
Al3 0.00061 -0.00255 0.00318
Al4 -0.00004 -0.00007 0.00264
Al5 -0.00507 -0.00263 -0.00784
Al6 -0.00072 -0.00067 0.00008
Al7 -0.00036 -0.00003 -0.00140
Al8 0.00038 0.00067 0.00107
Al9 0.00029 0.00187 -0.00138
Al10 -0.00014 -0.00034 -0.00004
Cl1 0.00047 0.00010 0.00052
Cl2 0.00061 -0.00209 0.00116
Cl3 0.00020 0.00013 -0.00021
Cl4 -0.00062 -0.00020 -0.00089
Cl5 -0.00224 -0.00682 0.00121
Cl6 0.00017 0.00143 -0.00019
Cl7 0.00029 -0.00006 0.00047
Cl8 -0.00008 0.00067 -0.00079
Cl9 0.00010 0.00021 -0.00037
Cl10 0.00020 0.00010 0.00074
Cl11 -0.00011 -0.00052 -0.00007
Cl12 -0.00009 -0.00030 -0.00062
Cl13 -0.00113 0.00492 -0.00374
Cl14 -0.00191 0.00420 -0.00304
Cl15 0.00226 0.00146 -0.00009
Cl16 0.00023 0.00009 -0.00029
Cl17 -0.00004 -0.00018 0.00043
Cl18 0.00075 -0.00027 0.00065
Cl19 0.00021 0.00003 -0.00047
Cl20 0.00083 0.00043 -0.00052
Cl21 -0.00037 -0.00046 0.00017
Cl22 -0.00035 0.00030 -0.00043
Cl23 0.00004 0.00045 -0.00067
Cl24 -0.00064 -0.00065 -0.00139
Cl25 0.00155 -0.00333 0.00080
Cl26 0.00041 0.00031 0.00188
Cl27 -0.06406 0.01056 -0.00122
Cl28 0.02086 -0.00205 0.00883
Cl29 0.00058 0.00078 -0.00047
Cl30 -0.00130 0.00002 -0.00097
Cl31 -0.00013 0.00033 -0.00080
Cl32 0.00010 0.00021 -0.00044
Cl33 -0.00023 -0.00037 0.00002
Cl34 0.00022 -0.00009 -0.00017
Cl35 0.00719 0.00018 -0.00171
Cl36 -0.00044 0.00036 0.00486
Cl37 -0.00071 0.00067 -0.00494
Cl38 0.00002 -0.00015 -0.00015
Cl39 0.00033 -0.00005 0.00022
Cl40 0.00041 0.00059 0.00177
Cl41 -0.00048 -0.00027 0.00018
Cl42 0.00046 -0.00005 0.00016
Bi1 -0.00558 0.00557 0.00280
Bi2 0.01063 -0.01529 0.00331
Bi3 0.00158 0.00062 0.00115
Bi4 0.03633 0.00338 -0.00320

Cl27 moved by -0.01500 0.00000 -0.00001; energy -100600.673114
Al1 0.00015 0.00062 0.00024
Al2 0.00185 0.00086 -0.00008
Al3 -0.00094 0.00178 -0.00322
Al4 -0.00032 0.00028 -0.00196
Al5 0.00394 0.00178 0.00903
Al6 0.00037 0.00077 -0.00026
Al7 -0.00015 -0.00037 0.00092
Al8 -0.00024 0.00012 0.00018
Al9 0.00086 -0.00136 0.00023
Al10 0.00040 -0.00049 0.00165
Cl1 -0.00036 0.00055 -0.00191
Cl2 -0.00003 -0.00038 0.00047
Cl3 -0.00010 -0.00006 0.00031
Cl4 0.00022 -0.00023 -0.00006
Cl5 0.00321 0.00609 -0.00122
Cl6 0.00006 -0.00152 0.00060
Cl7 -0.00008 -0.00027 -0.00023
Cl8 -0.00001 0.00039 -0.00024
Cl9 -0.00005 -0.00076 0.00067
Cl10 -0.00042 0.00020 0.00012
Cl11 -0.00006 -0.00003 -0.00030
Cl12 0.00034 -0.00039 0.00009
Cl13 0.00124 -0.00496 0.00340
Cl14 0.00191 -0.00427 0.00357
Cl15 -0.00167 -0.00147 -0.00032
Cl16 0.00008 -0.00060 -0.00008
Cl17 -0.00047 -0.00031 0.00011
Cl18 -0.00044 0.00012 0.00028
Cl19 0.00014 -0.00021 0.00000
Cl20 -0.00068 0.00038 -0.00065
Cl21 -0.00011 -0.00013 -0.00012
Cl22 0.00065 -0.00028 0.00103
Cl23 -0.00009 -0.00042 0.00057
Cl24 -0.00044 -0.00017 0.00006
Cl25 -0.00181 0.00330 -0.00105
Cl26 -0.00043 -0.00040 -0.00049
Cl27 0.06112 -0.01038 0.00143
Cl28 -0.01938 0.00260 -0.00857
Cl29 -0.00044 -0.00064 0.00042
Cl30 0.00080 -0.00052 0.00036
Cl31 -0.00007 -0.00019 -0.00033
Cl32 -0.00008 0.00002 0.00093
Cl33 -0.00001 0.00021 -0.00021
Cl34 -0.00034 0.00003 -0.00035
Cl35 -0.00732 0.00044 0.00122
Cl36 0.00004 -0.00016 -0.00358
Cl37 0.00105 -0.00028 0.00595
Cl38 -0.00004 -0.00010 -0.00009
Cl39 -0.00059 0.00029 -0.00008
Cl40 -0.00097 -0.00053 -0.00134
Cl41 -0.00013 -0.00002 -0.00007
Cl42 -0.00022 0.00002 -0.00024
Bi1 0.00416 -0.00313 -0.00257
Bi2 -0.01055 0.01585 -0.00416
Bi3 -0.00015 0.00060 0.00022
Bi4 -0.03340 -0.00230 -0.00030

Cl27 moved by 0.00364 0.01455 0.00000; energy -100600.673134
Al1 -0.00171 -0.00174 -0.00115
Al2 -0.00352 -0.00067 -0.00338
Al3 -0.00104 -0.00214 0.00204
Al4 -0.00122 0.00044 0.00927
Al5 -0.00141 -0.00118 -0.00369
Al6 -0.00016 -0.00095 0.00027
Al7 -0.00037 0.00061 -0.00079
Al8 0.00079 0.00070 0.00208
Al9 0.00008 -0.00203 -0.00004
Al10 0.00028 0.00023 0.00021
Cl1 0.00008 -0.00043 0.00012
Cl2 0.00007 0.00016 0.00040
Cl3 0.00164 0.00153 -0.00042
Cl4 -0.00121 -0.00043 -0.00204
Cl5 -0.00649 -0.00520 0.00067
Cl6 0.00487 -0.00063 0.00242
Cl7 0.00054 -0.00041 0.00073
Cl8 0.00026 0.00081 -0.00086
Cl9 0.00019 0.00042 -0.00015
Cl10 -0.00018 0.00043 0.00026
Cl11 -0.00039 -0.00049 -0.00023
Cl12 -0.00010 -0.00023 -0.00104
Cl13 -0.00558 0.01778 -0.01342
Cl14 0.00040 0.00037 -0.00021
Cl15 -0.00034 0.00092 0.00020
Cl16 0.00044 0.00448 0.00497
Cl17 0.00069 0.00070 0.00030
Cl18 -0.00016 0.00039 0.00045
Cl19 0.00011 0.00025 -0.00072
Cl20 0.00023 0.00016 -0.00007
Cl21 -0.00043 -0.00064 0.00016
Cl22 0.00008 0.00016 -0.00039
Cl23 0.00144 0.00167 -0.00164
Cl24 -0.00037 0.00022 0.00038
Cl25 -0.00182 0.00329 -0.00089
Cl26 0.00050 -0.00070 0.00164
Cl27 -0.00505 -0.05929 0.01049
Cl28 0.01164 -0.00067 0.00461
Cl29 0.00030 0.00069 -0.00041
Cl30 -0.00022 0.00014 -0.00255
Cl31 0.00010 0.00028 -0.00071
Cl32 -0.00041 -0.00135 -0.00339
Cl33 -0.00052 -0.00053 -0.00010
Cl34 0.00013 -0.00018 -0.00017
Cl35 0.00093 0.00048 0.00012
Cl36 0.00002 0.00042 0.00222
Cl37 -0.00023 0.00021 -0.00289
Cl38 -0.00006 0.00003 -0.00023
Cl39 0.00035 0.00052 0.00033
Cl40 0.00222 0.00067 0.00567
Cl41 -0.00049 -0.00070 0.00023
Cl42 0.00027 -0.00018 -0.00001
Bi1 0.00323 -0.00320 -0.00268
Bi2 0.00499 0.03272 -0.00465
Bi3 0.00148 0.00138 0.00214
Bi4 -0.00489 0.01070 -0.00345

Cl27 moved by -0.00364 -0.01455 0.00000; energy -100600.673115
Al1 0.00223 0.00215 0.00316
Al2 0.00367 0.00061 0.00172
Al3 0.00071 0.00143 -0.00212
Al4 0.00087 -0.00027 -0.00884
Al5 0.00026 0.00039 0.00508
Al6 -0.00019 0.00108 -0.00046
Al7 -0.00013 -0.00104 0.00029
Al8 -0.00068 0.00007 -0.00087
Al9 0.00108 0.00257 -0.00112
Al10 -0.00003 -0.00108 0.00143
Cl1 0.00003 0.00110 -0.00155
Cl2 0.00051 -0.00265 0.00123
Cl3 -0.00157 -0.00146 0.00054
Cl4 0.00084 0.00001 0.00113
Cl5 0.00751 0.00461 -0.00070
Cl6 -0.00474 0.00064 -0.00205
Cl7 -0.00035 0.00010 -0.00050
Cl8 -0.00035 0.00024 -0.00016
Cl9 -0.00014 -0.00099 0.00046
Cl10 -0.00004 -0.00014 0.00061
Cl11 0.00022 -0.00004 -0.00014
Cl12 0.00036 -0.00046 0.00053
Cl13 0.00588 -0.01841 0.01349
Cl14 -0.00028 -0.00056 0.00081
Cl15 0.00090 -0.00099 -0.00061
Cl16 -0.00015 -0.00486 -0.00520
Cl17 -0.00121 -0.00120 0.00024
Cl18 0.00048 -0.00054 0.00048
Cl19 0.00024 -0.00044 0.00026
Cl20 -0.00007 0.00065 -0.00112
Cl21 -0.00005 0.00005 -0.00011
Cl22 0.00022 -0.00014 0.00101
Cl23 -0.00151 -0.00167 0.00158
Cl24 -0.00074 -0.00105 -0.00172
Cl25 0.00155 -0.00341 0.00065
Cl26 -0.00052 0.00064 -0.00023
Cl27 0.00496 0.06262 -0.01105
Cl28 -0.01075 0.00131 -0.00459
Cl29 -0.00016 -0.00057 0.00036
Cl30 -0.00027 -0.00063 0.00193
Cl31 -0.00031 -0.00015 -0.00040
Cl32 0.00045 0.00162 0.00399
Cl33 0.00029 0.00039 -0.00009
Cl34 -0.00026 0.00013 -0.00035
Cl35 -0.00099 0.00009 -0.00076
Cl36 -0.00040 -0.00022 -0.00105
Cl37 0.00057 0.00017 0.00401
Cl38 0.00004 -0.00027 0.00000
Cl39 -0.00061 -0.00027 -0.00019
Cl40 -0.00286 -0.00065 -0.00539
Cl41 -0.00012 0.00041 -0.00012
Cl42 -0.00003 0.00015 -0.00006
Bi1 -0.00455 0.00579 0.00296
Bi2 -0.00485 -0.03492 0.00434
Bi3 -0.00005 -0.00015 -0.00080
Bi4 0.00511 -0.00980 0.00004

Cl27 moved by 0.00008 0.00065 0.01499; energy -100600.673488
Al1 0.00041 0.00038 0.00013
Al2 0.00007 -0.00053 -0.00062
Al3 0.00041 0.00014 -0.00056
Al4 -0.00029 0.00060 -0.00059
Al5 0.00043 -0.00004 0.00170
Al6 -0.00007 0.00028 -0.00032
Al7 -0.00031 -0.00042 -0.00101
Al8 -0.00013 0.00036 0.00013
Al9 0.00061 0.00037 -0.00026
Al10 0.00013 -0.00034 0.00042
Cl1 -0.00002 0.00019 -0.00070
Cl2 0.00023 -0.00097 0.00043
Cl3 -0.00012 -0.00001 0.00029
Cl4 0.00003 -0.00024 -0.00020
Cl5 0.00108 0.00047 -0.00074
Cl6 -0.00044 0.00046 -0.00004
Cl7 -0.00004 -0.00002 0.00013
Cl8 -0.00008 0.00041 -0.00013
Cl9 -0.00013 -0.00041 0.00025
Cl10 -0.00011 0.00015 0.00046
Cl11 -0.00007 -0.00023 -0.00012
Cl12 0.00028 -0.00037 0.00014
Cl13 0.00066 -0.00168 0.00133
Cl14 -0.00026 0.00019 0.00036
Cl15 0.00002 -0.00002 -0.00025
Cl16 0.00024 0.00215 0.00131
Cl17 -0.00019 -0.00022 0.00021
Cl18 0.00015 -0.00017 0.00041
Cl19 0.00017 -0.00016 -0.00002
Cl20 -0.00015 0.00034 -0.00020
Cl21 -0.00022 -0.00033 0.00010
Cl22 0.00012 0.00011 0.00051
Cl23 -0.00009 -0.00015 0.00020
Cl24 -0.00060 -0.00041 -0.00058
Cl25 0.00054 -0.00101 -0.00014
Cl26 0.00036 0.00043 0.00140
Cl27 -0.00091 0.00863 -0.01232
Cl28 -0.00118 0.00044 -0.00054
Cl29 -0.00004 -0.00015 0.00008
Cl30 -0.00050 -0.00098 0.00204
Cl31 -0.00014 -0.00006 -0.00009
Cl32 -0.00031 -0.00203 -0.00114
Cl33 -0.00009 -0.00002 -0.00004
Cl34 -0.00004 0.00003 -0.00007
Cl35 -0.00365 0.00073 0.00141
Cl36 0.00041 -0.00005 -0.00215
Cl37 -0.00103 -0.00041 -0.00065
Cl38 0.00000 -0.00015 0.00003
Cl39 -0.00008 0.00021 -0.00002
Cl40 -0.00063 0.00089 -0.00242
Cl41 -0.00026 -0.00016 0.00010
Cl42 0.00018 0.00005 0.00026
Bi1 0.00007 0.00044 0.00133
Bi2 0.00019 -0.00727 0.00737
Bi3 0.00053 0.00054 -0.00107
Bi4 0.00484 0.00003 0.00448

Cl27 moved by -0.00008 -0.00065 -0.01499; energy -100600.673484
Al1 0.00008 -0.00001 0.00192
Al2 0.00006 0.00050 -0.00106
Al3 -0.00077 -0.00090 0.00049
Al4 -0.00007 -0.00036 0.00121
Al5 -0.00158 -0.00077 -0.00033
Al6 -0.00029 -0.00016 0.00013
Al7 -0.00019 0.00001 0.00053
Al8 0.00025 0.00042 0.00111
Al9 0.00055 0.00014 -0.00089
Al10 0.00012 -0.00050 0.00121
Cl1 0.00014 0.00047 -0.00072
Cl2 0.00035 -0.00151 0.00121
Cl3 0.00020 0.00007 -0.00018
Cl4 -0.00041 -0.00019 -0.00074
Cl5 -0.00013 -0.00106 0.00072
Cl6 0.00065 -0.00045 0.00044
Cl7 0.00023 -0.00030 0.00010
Cl8 -0.00001 0.00065 -0.00091
Cl9 0.00019 -0.00015 0.00006
Cl10 -0.00011 0.00015 0.00041
Cl11 -0.00011 -0.00031 -0.00025
Cl12 -0.00002 -0.00032 -0.00065
Cl13 -0.00049 0.00150 -0.00158
Cl14 0.00032 -0.00035 0.00024
Cl15 0.00055 -0.00002 -0.00017
Cl16 0.00006 -0.00260 -0.00166
Cl17 -0.00032 -0.00027 0.00033
Cl18 0.00017 0.00002 0.00052
Cl19 0.00017 -0.00003 -0.00045
Cl20 0.00031 0.00047 -0.00097
Cl21 -0.00026 -0.00026 -0.00005
Cl22 0.00019 -0.00009 0.00010
Cl23 0.00003 0.00017 -0.00029
Cl24 -0.00050 -0.00042 -0.00076
Cl25 -0.00077 0.00091 -0.00008
Cl26 -0.00040 -0.00052 -0.00001
Cl27 0.00147 -0.00862 0.01272
Cl28 0.00212 0.00018 0.00058
Cl29 0.00018 0.00029 -0.00013
Cl30 0.00003 0.00054 -0.00272
Cl31 -0.00006 0.00020 -0.00104
Cl32 0.00033 0.00218 0.00170
Cl33 -0.00015 -0.00014 -0.00015
Cl34 -0.00008 -0.00008 -0.00045
Cl35 0.00347 -0.00013 -0.00197
Cl36 -0.00075 0.00024 0.00337
Cl37 0.00143 0.00081 0.00175
Cl38 -0.00002 -0.00009 -0.00026
Cl39 -0.00018 0.00004 0.00016
Cl40 0.00002 -0.00088 0.00278
Cl41 -0.00035 -0.00013 0.00001
Cl42 0.00006 -0.00007 -0.00034
Bi1 -0.00142 0.00208 -0.00109
Bi2 -0.00001 0.00813 -0.00837
Bi3 0.00090 0.00069 0.00245
Bi4 -0.00515 0.00084 -0.00796

Cl28 moved by 0.01500 0.00000 0.00001; energy -100600.672772
Al1 -0.00056 0.00036 0.00115
Al2 -0.00082 0.00012 -0.00013
Al3 0.00035 0.00005 -0.00247
Al4 -0.00010 -0.00015 0.00124
Al5 0.01311 -0.00457 -0.01814
Al6 0.00048 0.00010 -0.00043
Al7 -0.00042 -0.00033 -0.00060
Al8 0.00057 0.00039 0.00034
Al9 0.00113 -0.00059 0.00025
Al10 0.00060 -0.00075 -0.00123
Cl1 -0.00095 -0.00012 0.00206
Cl2 0.00010 -0.00012 0.00010
Cl3 0.00040 0.00006 -0.00005
Cl4 -0.00052 -0.00019 -0.00052
Cl5 0.00418 0.00410 -0.00025
Cl6 0.00721 -0.00519 -0.00016
Cl7 0.00021 -0.00027 0.00028
Cl8 0.00004 0.00042 -0.00027
Cl9 -0.00030 -0.00050 0.00057
Cl10 -0.00037 0.00020 0.00025
Cl11 -0.00043 -0.00055 0.00022
Cl12 0.00002 -0.00030 -0.00031
Cl13 -0.00018 0.00143 -0.00142
Cl14 -0.00211 -0.00363 0.00322
Cl15 -0.00103 0.00380 0.00164
Cl16 0.00156 -0.00033 -0.00034
Cl17 0.00015 -0.00012 0.00006
Cl18 -0.00041 -0.00011 0.00043
Cl19 0.00005 -0.00009 -0.00010
Cl20 -0.00058 0.00051 -0.00023
Cl21 -0.00002 -0.00018 0.00005
Cl22 0.00029 0.00001 0.00070
Cl23 0.00001 0.00002 -0.00015
Cl24 0.00011 -0.00021 -0.00040
Cl25 0.00060 0.00157 -0.00103
Cl26 0.00022 -0.00015 0.00035
Cl27 0.01998 0.00662 -0.00191
Cl28 -0.10721 0.01610 0.00622
Cl29 -0.00051 -0.00002 0.00034
Cl30 0.00017 -0.00015 0.00042
Cl31 0.00033 -0.00001 -0.00027
Cl32 -0.00006 0.00031 -0.00033
Cl33 -0.00063 -0.00001 0.00015
Cl34 0.00003 0.00009 0.00027
Cl35 0.01639 0.00477 0.01376
Cl36 0.00538 -0.00270 -0.00887
Cl37 -0.00185 0.00036 0.00318
Cl38 -0.00012 -0.00011 0.00002
Cl39 -0.00004 0.00003 0.00014
Cl40 0.00070 0.00022 0.00042
Cl41 0.00000 -0.00009 0.00008
Cl42 0.00004 0.00004 0.00027
Bi1 -0.00642 -0.00393 0.00153
Bi2 -0.00447 -0.00769 0.00144
Bi3 0.00010 0.00045 -0.00037
Bi4 0.05560 -0.00897 -0.00115

Cl28 moved by -0.01500 0.00000 -0.00001; energy -100600.672736
Al1 0.00105 0.00001 0.00090
Al2 0.00096 -0.00015 -0.00153
Al3 -0.00070 -0.00078 0.00243
Al4 -0.00027 0.00037 -0.00069
Al5 -0.01405 0.00384 0.01967
Al6 -0.00084 0.00002 0.00025
Al7 -0.00008 -0.00008 0.00015
Al8 -0.00046 0.00038 0.00090
Al9 0.00003 0.00111 -0.00141
Al10 -0.00035 -0.00008 0.00295
Cl1 0.00107 0.00083 -0.00365
Cl2 0.00048 -0.00237 0.00155
Cl3 -0.00032 0.00000 0.00017
Cl4 0.00015 -0.00024 -0.00041
Cl5 -0.00330 -0.00479 0.00022
Cl6 -0.00693 0.00503 0.00052
Cl7 -0.00002 -0.00005 -0.00005
Cl8 -0.00013 0.00064 -0.00076
Cl9 0.00036 -0.00006 -0.00027
Cl10 0.00015 0.00010 0.00062
Cl11 0.00026 0.00003 -0.00061
Cl12 0.00025 -0.00040 -0.00021
Cl13 0.00039 -0.00171 0.00126
Cl14 0.00219 0.00354 -0.00267
Cl15 0.00153 -0.00402 -0.00214
Cl16 -0.00129 -0.00017 -0.00002
Cl17 -0.00067 -0.00038 0.00048
Cl18 0.00073 -0.00005 0.00050
Cl19 0.00030 -0.00009 -0.00037
Cl20 0.00073 0.00029 -0.00098
Cl21 -0.00046 -0.00041 0.00000
Cl22 0.00002 0.00001 -0.00009
Cl23 -0.00007 -0.00001 0.00007
Cl24 -0.00121 -0.00062 -0.00094
Cl25 -0.00081 -0.00164 0.00080
Cl26 -0.00024 0.00008 0.00103
Cl27 -0.02026 -0.00640 0.00216
Cl28 0.11235 -0.01595 -0.00589
Cl29 0.00065 0.00015 -0.00039
Cl30 -0.00066 -0.00035 -0.00104
Cl31 -0.00054 0.00015 -0.00086
Cl32 0.00009 -0.00008 0.00088
Cl33 0.00040 -0.00015 -0.00035
Cl34 -0.00017 -0.00015 -0.00081
Cl35 -0.01626 -0.00413 -0.01400
Cl36 -0.00584 0.00294 0.01031
Cl37 0.00222 0.00003 -0.00210
Cl38 0.00010 -0.00013 -0.00026
Cl39 -0.00023 0.00021 0.00000
Cl40 -0.00131 -0.00018 -0.00006
Cl41 -0.00062 -0.00020 0.00002
Cl42 0.00020 -0.00007 -0.00036
Bi1 0.00514 0.00640 -0.00133
Bi2 0.00463 0.00844 -0.00235
Bi3 0.00133 0.00077 0.00174
Bi4 -0.05968 0.01050 -0.00299

Cl28 moved by 0.00364 0.01455 0.00000; energy -100600.673321
Al1 -0.00008 0.00000 0.00067
Al2 -0.00023 -0.00026 -0.00110
Al3 -0.00026 0.00004 -0.00043
Al4 -0.00001 -0.00040 0.00053
Al5 0.00199 0.00971 0.00599
Al6 -0.00001 0.00009 -0.00017
Al7 -0.00027 -0.00008 -0.00039
Al8 -0.00025 0.00012 0.00030
Al9 0.00068 -0.00060 0.00006
Al10 0.00005 0.00087 0.00230
Cl1 -0.00013 0.00163 -0.00820
Cl2 0.00032 -0.00083 0.00031
Cl3 0.00014 0.00026 0.00003
Cl4 -0.00026 -0.00005 -0.00021
Cl5 0.00659 0.00060 0.00022
Cl6 -0.00304 0.00392 0.00078
Cl7 0.00012 -0.00012 0.00019
Cl8 -0.00001 0.00048 -0.00024
Cl9 0.00000 -0.00033 0.00028
Cl10 -0.00018 0.00024 0.00032
Cl11 0.00015 0.00017 -0.00060
Cl12 0.00009 -0.00025 -0.00019
Cl13 0.00006 0.00046 -0.00057
Cl14 -0.00152 -0.00170 0.00111
Cl15 0.00284 0.01568 0.01116
Cl16 0.00113 -0.00008 0.00008
Cl17 -0.00005 0.00007 0.00016
Cl18 -0.00003 -0.00011 0.00039
Cl19 0.00018 -0.00002 -0.00014
Cl20 -0.00010 -0.00045 -0.00023
Cl21 -0.00025 -0.00040 0.00006
Cl22 0.00021 0.00000 0.00047
Cl23 -0.00012 0.00015 -0.00010
Cl24 0.00000 -0.00036 -0.00053
Cl25 0.00070 0.00141 -0.00114
Cl26 -0.00002 0.00000 0.00089
Cl27 0.00275 0.00134 -0.00025
Cl28 -0.01082 -0.03301 -0.01631
Cl29 -0.00002 -0.00005 0.00013
Cl30 -0.00010 -0.00029 -0.00016
Cl31 -0.00002 -0.00001 -0.00027
Cl32 -0.00007 0.00020 -0.00015
Cl33 0.00009 -0.00006 -0.00017
Cl34 -0.00028 -0.00013 -0.00043
Cl35 0.00520 -0.00045 0.00435
Cl36 -0.00138 -0.00227 -0.00029
Cl37 0.00047 -0.00005 0.00083
Cl38 -0.00001 -0.00004 -0.00012
Cl39 -0.00009 0.00050 0.00008
Cl40 -0.00012 0.00006 0.00029
Cl41 -0.00035 -0.00027 0.00009
Cl42 0.00013 -0.00007 0.00007
Bi1 -0.00550 -0.00015 0.00136
Bi2 -0.00188 -0.00065 0.00058
Bi3 0.00061 0.00084 0.00013
Bi4 0.00295 0.00471 -0.00182

Cl28 moved by -0.00364 -0.01455 0.00000; energy -100600.673309
Al1 0.00057 0.00038 0.00138
Al2 0.00035 0.00023 -0.00058
Al3 -0.00009 -0.00079 0.00036
Al4 -0.00035 0.00061 0.00004
Al5 -0.00309 -0.01064 -0.00470
Al6 -0.00035 0.00003 -0.00001
Al7 -0.00024 -0.00033 -0.00007
Al8 0.00036 0.00066 0.00093
Al9 0.00048 0.00113 -0.00122
Al10 0.00021 -0.00171 -0.00065
Cl1 0.00025 -0.00096 0.00685
Cl2 0.00026 -0.00165 0.00133
Cl3 -0.00006 -0.00020 0.00009
Cl4 -0.00013 -0.00038 -0.00072
Cl5 -0.00584 -0.00128 -0.00025
Cl6 0.00334 -0.00398 -0.00041
Cl7 0.00007 -0.00020 0.00004
Cl8 -0.00007 0.00058 -0.00079
Cl9 0.00005 -0.00023 0.00002
Cl10 -0.00004 0.00005 0.00054
Cl11 -0.00032 -0.00071 0.00023
Cl12 0.00016 -0.00044 -0.00033
Cl13 0.00013 -0.00071 0.00039
Cl14 0.00152 0.00156 -0.00054
Cl15 -0.00226 -0.01532 -0.01123
Cl16 -0.00084 -0.00042 -0.00045
Cl17 -0.00047 -0.00056 0.00038
Cl18 0.00035 -0.00004 0.00054
Cl19 0.00017 -0.00017 -0.00033
Cl20 0.00025 0.00126 -0.00096
Cl21 -0.00023 -0.00019 -0.00002
Cl22 0.00009 0.00002 0.00014
Cl23 0.00006 -0.00014 0.00002
Cl24 -0.00109 -0.00047 -0.00081
Cl25 -0.00089 -0.00148 0.00089
Cl26 0.00001 -0.00008 0.00051
Cl27 -0.00250 -0.00097 0.00043
Cl28 0.01134 0.03355 0.01616
Cl29 0.00016 0.00018 -0.00017
Cl30 -0.00039 -0.00020 -0.00046
Cl31 -0.00018 0.00014 -0.00086
Cl32 0.00010 0.00004 0.00070
Cl33 -0.00032 -0.00009 -0.00002
Cl34 0.00015 0.00007 -0.00009
Cl35 -0.00529 0.00100 -0.00495
Cl36 0.00110 0.00244 0.00146
Cl37 -0.00014 0.00045 0.00028
Cl38 -0.00002 -0.00020 -0.00012
Cl39 -0.00018 -0.00027 0.00005
Cl40 -0.00048 -0.00001 0.00008
Cl41 -0.00026 -0.00002 0.00001
Cl42 0.00011 0.00005 -0.00015
Bi1 0.00411 0.00269 -0.00109
Bi2 0.00210 0.00123 -0.00144
Bi3 0.00082 0.00038 0.00125
Bi4 -0.00258 -0.00388 -0.00166

Cl28 moved by 0.00008 0.00065 0.01499; energy -100600.672919
Al1 0.00013 -0.00029 0.00075
Al2 0.00057 -0.00087 -0.00153
Al3 -0.00086 0.00111 -0.00283
Al4 0.00005 -0.00042 0.00118
Al5 -0.00425 0.00598 0.04185
Al6 0.00007 0.00114 -0.00135
Al7 -0.00053 -0.00036 -0.00286
Al8 0.00091 0.00118 -0.00066
Al9 0.00042 -0.00020 0.00053
Al10 0.00016 -0.00127 -0.00446
Cl1 0.00013 -0.00490 0.01269
Cl2 0.00018 -0.00018 -0.00065
Cl3 0.00023 0.00015 0.00000
Cl4 -0.00061 -0.00017 -0.00030
Cl5 0.00183 0.00110 -0.00059
Cl6 -0.00023 0.00076 -0.00046
Cl7 0.00007 -0.00005 0.00084
Cl8 -0.00006 0.00041 0.00011
Cl9 -0.00003 -0.00064 0.00056
Cl10 -0.00011 0.00030 0.00084
Cl11 -0.00063 -0.00116 0.00102
Cl12 0.00002 -0.00025 -0.00002
Cl13 -0.00012 0.00095 -0.00139
Cl14 0.00040 -0.00131 0.00168
Cl15 0.00320 0.01388 0.00510
Cl16 0.00107 -0.00017 -0.00026
Cl17 -0.00025 -0.00015 0.00022
Cl18 0.00000 -0.00012 0.00051
Cl19 0.00004 -0.00038 0.00048
Cl20 -0.00018 0.00055 0.00092
Cl21 -0.00015 -0.00032 0.00031
Cl22 0.00044 0.00008 0.00123
Cl23 -0.00009 0.00027 -0.00024
Cl24 -0.00011 -0.00046 -0.00099
Cl25 -0.00060 -0.00109 -0.00119
Cl26 -0.00039 0.00044 0.00233
Cl27 0.00884 0.00277 -0.00064
Cl28 0.00666 -0.02013 -0.08800
Cl29 -0.00014 -0.00055 0.00030
Cl30 0.00047 -0.00015 0.00087
Cl31 -0.00025 0.00042 0.00091
Cl32 -0.00008 0.00003 -0.00077
Cl33 -0.00072 -0.00034 0.00041
Cl34 0.00047 0.00019 0.00091
Cl35 0.01472 0.00389 0.00804
Cl36 -0.01746 0.00358 0.00598
Cl37 0.00272 -0.00102 0.00115
Cl38 -0.00014 -0.00031 0.00054
Cl39 -0.00023 0.00098 -0.00006
Cl40 -0.00024 0.00003 0.00007
Cl41 -0.00035 -0.00030 0.00046
Cl42 0.00034 0.00009 0.00093
Bi1 -0.00465 -0.00133 0.00545
Bi2 -0.00073 -0.00295 0.00236
Bi3 0.00020 0.00072 -0.00223
Bi4 -0.01016 0.00085 0.00993

Cl28 moved by -0.00008 -0.00065 -0.01499; energy -100600.672944
Al1 0.00037 0.00066 0.00130
Al2 -0.00046 0.00083 -0.00016
Al3 0.00052 -0.00189 0.00275
Al4 -0.00041 0.00063 -0.00060
Al5 0.00303 -0.00572 -0.03560
Al6 -0.00043 -0.00103 0.00116
Al7 0.00003 -0.00005 0.00238
Al8 -0.00078 -0.00040 0.00189
Al9 0.00074 0.00074 -0.00170
Al10 0.00009 0.00041 0.00606
Cl1 -0.00002 0.00538 -0.01381
Cl2 0.00040 -0.00231 0.00229
Cl3 -0.00015 -0.00009 0.00011
Cl4 0.00022 -0.00026 -0.00063
Cl5 -0.00086 -0.00167 0.00057
Cl6 0.00040 -0.00070 0.00085
Cl7 0.00013 -0.00027 -0.00061
Cl8 -0.00003 0.00065 -0.00114
Cl9 0.00008 0.00008 -0.00025
Cl10 -0.00011 -0.00001 0.00004
Cl11 0.00045 0.00061 -0.00138
Cl12 0.00024 -0.00044 -0.00050
Cl13 0.00031 -0.00119 0.00119
Cl14 -0.00039 0.00115 -0.00107
Cl15 -0.00261 -0.01371 -0.00549
Cl16 -0.00077 -0.00033 -0.00011
Cl17 -0.00026 -0.00034 0.00033
Cl18 0.00032 -0.00003 0.00043
Cl19 0.00030 0.00020 -0.00094
Cl20 0.00034 0.00026 -0.00210
Cl21 -0.00033 -0.00027 -0.00026
Cl22 -0.00014 -0.00006 -0.00063
Cl23 0.00003 -0.00026 0.00015
Cl24 -0.00099 -0.00036 -0.00036
Cl25 0.00038 0.00097 0.00097
Cl26 0.00040 -0.00053 -0.00097
Cl27 -0.00854 -0.00238 0.00081
Cl28 -0.00580 0.01958 0.08273
Cl29 0.00028 0.00070 -0.00035
Cl30 -0.00096 -0.00033 -0.00148
Cl31 0.00005 -0.00028 -0.00203
Cl32 0.00011 0.00020 0.00130
Cl33 0.00048 0.00018 -0.00060
Cl34 -0.00059 -0.00024 -0.00143
Cl35 -0.01451 -0.00326 -0.00851
Cl36 0.01680 -0.00332 -0.00460
Cl37 -0.00250 0.00143 -0.00011
Cl38 0.00011 0.00006 -0.00077
Cl39 -0.00003 -0.00076 0.00019
Cl40 -0.00036 0.00002 0.00030
Cl41 -0.00026 0.00000 -0.00036
Cl42 -0.00010 -0.00011 -0.00101
Bi1 0.00328 0.00386 -0.00516
Bi2 0.00091 0.00352 -0.00321
Bi3 0.00123 0.00050 0.00359
Bi4 0.01038 -0.00001 -0.01344

Cl29 moved by 0.01500 0.00000 0.00001; energy -100600.672578
Al1 -0.00026 0.00062 0.00074
Al2 -0.00109 -0.00007 -0.00112
Al3 0.05777 -0.00465 -0.00159
Al4 0.00017 0.00010 0.00041
Al5 0.00012 -0.00035 0.00085
Al6 0.01498 -0.01514 0.00334
Al7 -0.00060 0.00058 -0.00028
Al8 0.00084 -0.00199 0.00109
Al9 -0.00097 -0.00183 -0.00509
Al10 0.00045 -0.00099 0.00120
Cl1 -0.00003 0.00047 -0.00086
Cl2 0.00038 -0.00120 0.00125
Cl3 0.00016 -0.00001 0.00008
Cl4 -0.00063 0.00006 -0.00103
Cl5 0.00086 0.00099 -0.00033
Cl6 0.00050 0.00010 0.00044
Cl7 0.00033 -0.00009 -0.00005
Cl8 0.00001 0.00023 -0.00021
Cl9 0.01452 -0.02127 0.00543
Cl10 0.01289 0.01259 0.00093
Cl11 -0.00011 0.00021 -0.00030
Cl12 -0.00043 -0.00007 -0.00022
Cl13 0.00009 -0.00005 -0.00028
Cl14 0.00800 -0.00064 -0.01094
Cl15 -0.00005 -0.00023 -0.00015
Cl16 0.00061 -0.00033 -0.00028
Cl17 0.00077 0.00020 0.00071
Cl18 -0.00156 0.00314 0.00282
Cl19 -0.00120 0.00328 -0.00301
Cl20 -0.00002 0.00047 -0.00065
Cl21 0.00702 -0.00235 -0.00392
Cl22 0.01509 0.00517 0.01193
Cl23 -0.00010 -0.00016 -0.00002
Cl24 -0.00002 -0.00015 0.00006
Cl25 0.00400 0.00089 0.00562
Cl26 0.00029 -0.00047 0.00081
Cl27 0.00058 0.00027 -0.00002
Cl28 -0.00006 0.00036 -0.00017
Cl29 -0.13229 0.01293 -0.00186
Cl30 0.00152 0.00009 0.00013
Cl31 0.00013 -0.00016 -0.00009
Cl32 -0.00002 0.00016 0.00012
Cl33 -0.00036 0.00029 -0.00019
Cl34 -0.00001 -0.00010 -0.00035
Cl35 -0.00019 -0.00006 -0.00026
Cl36 -0.00076 0.00003 -0.00019
Cl37 0.00648 0.00935 -0.00397
Cl38 -0.00093 0.00037 -0.00010
Cl39 0.00033 0.00084 0.00041
Cl40 0.00008 -0.00005 0.00003
Cl41 0.00039 -0.00008 0.00008
Cl42 0.00015 0.00006 -0.00019
Bi1 -0.00103 0.00162 -0.00261
Bi2 -0.00060 0.00000 -0.00009
Bi3 -0.00679 -0.00025 -0.00008
Bi4 0.00057 -0.00273 0.00199

Cl29 moved by -0.01500 0.00000 -0.00001; energy -100600.672544
Al1 0.00075 -0.00025 0.00131
Al2 0.00122 0.00003 -0.00056
Al3 -0.06432 0.00371 0.00189
Al4 -0.00055 0.00011 0.00016
Al5 -0.00127 -0.00047 0.00046
Al6 -0.01524 0.01517 -0.00350
Al7 0.00010 -0.00097 -0.00021
Al8 -0.00073 0.00283 0.00012
Al9 0.00219 0.00234 0.00393
Al10 -0.00019 0.00016 0.00044
Cl1 0.00015 0.00019 -0.00055
Cl2 0.00019 -0.00128 0.00038
Cl3 -0.00008 0.00008 0.00003
Cl4 0.00025 -0.00050 0.00011
Cl5 0.00009 -0.00159 0.00030
Cl6 -0.00030 -0.00009 -0.00006
Cl7 -0.00013 -0.00022 0.00028
Cl8 -0.00010 0.00084 -0.00082
Cl9 -0.01467 0.02116 -0.00524
Cl10 -0.01288 -0.01199 -0.00010
Cl11 -0.00008 -0.00076 -0.00007
Cl12 0.00070 -0.00062 -0.00030
Cl13 0.00010 -0.00021 0.00010
Cl14 -0.00808 0.00055 0.01173
Cl15 0.00063 0.00020 -0.00027
Cl16 -0.00032 -0.00017 -0.00009
Cl17 -0.00129 -0.00070 -0.00017
Cl18 0.00183 -0.00342 -0.00198
Cl19 0.00153 -0.00357 0.00266
Cl20 0.00018 0.00034 -0.00053
Cl21 -0.00737 0.00167 0.00383
Cl22 -0.01500 -0.00526 -0.01158
Cl23 0.00004 0.00017 -0.00006
Cl24 -0.00107 -0.00067 -0.00140
Cl25 -0.00412 -0.00097 -0.00568
Cl26 -0.00031 0.00038 0.00060
Cl27 -0.00045 0.00006 0.00022
Cl28 0.00109 0.00025 0.00026
Cl29 0.13871 -0.01278 0.00157
Cl30 -0.00200 -0.00057 -0.00073
Cl31 -0.00034 0.00030 -0.00104
Cl32 0.00005 0.00007 0.00042
Cl33 0.00013 -0.00045 0.00000
Cl34 -0.00012 0.00004 -0.00017
Cl35 0.00011 0.00066 -0.00036
Cl36 0.00038 0.00016 0.00141
Cl37 -0.00621 -0.00911 0.00512
Cl38 0.00090 -0.00063 -0.00013
Cl39 -0.00060 -0.00060 -0.00027
Cl40 -0.00069 0.00009 0.00033
Cl41 -0.00100 -0.00022 0.00002
Cl42 0.00008 -0.00008 0.00011
Bi1 -0.00032 0.00089 0.00285
Bi2 0.00078 0.00064 -0.00077
Bi3 0.00821 0.00146 0.00142
Bi4 -0.00056 0.00361 -0.00541

Cl29 moved by 0.00364 0.01455 0.00000; energy -100600.672690
Al1 0.00013 0.00097 0.00100
Al2 -0.00055 -0.00153 -0.00113
Al3 0.00012 0.01306 -0.00253
Al4 0.00057 0.00030 0.00110
Al5 0.00020 -0.00023 0.00131
Al6 0.00004 0.05307 -0.01190
Al7 0.00022 -0.00188 -0.00025
Al8 0.00001 -0.00353 0.00218
Al9 -0.00361 0.00060 -0.00418
Al10 -0.00013 -0.00173 0.00025
Cl1 0.00001 0.00069 -0.00102
Cl2 0.00082 -0.00182 0.00172
Cl3 -0.00004 -0.00006 0.00003
Cl4 -0.00059 0.00027 -0.00153
Cl5 0.00087 0.00097 -0.00050
Cl6 0.00031 0.00023 0.00044
Cl7 0.00017 0.00091 0.00002
Cl8 -0.00002 -0.00028 -0.00037
Cl9 -0.01797 0.00729 -0.00252
Cl10 0.01213 0.00872 0.00050
Cl11 0.00043 0.00081 -0.00036
Cl12 -0.00036 -0.00023 -0.00076
Cl13 -0.00001 0.00014 -0.00030
Cl14 0.00157 -0.00217 -0.00191
Cl15 0.00005 -0.00042 -0.00018
Cl16 0.00033 -0.00041 -0.00026
Cl17 0.00022 -0.00004 0.00070
Cl18 0.00331 0.01464 0.01100
Cl19 0.00063 0.00701 -0.00942
Cl20 -0.00002 0.00053 -0.00058
Cl21 0.00009 0.00004 0.00040
Cl22 0.01140 0.00151 0.00813
Cl23 -0.00028 -0.00033 -0.00005
Cl24 -0.00033 -0.00052 -0.00059
Cl25 0.00157 -0.00121 0.00199
Cl26 -0.00025 0.00139 0.00052
Cl27 0.00088 0.00065 -0.00016
Cl28 0.00029 0.00023 -0.00061
Cl29 -0.02010 -0.11788 0.01473
Cl30 0.00043 -0.00112 -0.00024
Cl31 0.00004 -0.00037 -0.00009
Cl32 -0.00007 0.00039 0.00009
Cl33 0.00007 0.00070 -0.00034
Cl34 -0.00012 0.00022 -0.00010
Cl35 -0.00029 -0.00005 -0.00028
Cl36 -0.00077 0.00005 -0.00082
Cl37 0.01417 0.01393 -0.00830
Cl38 -0.00014 0.00143 -0.00104
Cl39 0.00074 0.00112 0.00020
Cl40 -0.00034 0.00028 0.00042
Cl41 -0.00006 0.00018 0.00003
Cl42 -0.00001 0.00101 0.00090
Bi1 -0.00075 0.00255 -0.00057
Bi2 -0.00047 -0.00097 -0.00044
Bi3 -0.00361 0.00126 0.00058
Bi4 -0.00096 -0.00032 0.00511

Cl29 moved by -0.00364 -0.01455 0.00000; energy -100600.672713
Al1 0.00036 -0.00059 0.00105
Al2 0.00067 0.00150 -0.00054
Al3 -0.00076 -0.01377 0.00249
Al4 -0.00093 -0.00008 -0.00053
Al5 -0.00135 -0.00058 0.00001
Al6 -0.00029 -0.04775 0.01020
Al7 -0.00073 0.00147 -0.00023
Al8 0.00011 0.00430 -0.00094
Al9 0.00474 -0.00005 0.00301
Al10 0.00039 0.00089 0.00139
Cl1 0.00011 -0.00003 -0.00039
Cl2 -0.00023 -0.00066 -0.00008
Cl3 0.00012 0.00012 0.00008
Cl4 0.00021 -0.00069 0.00060
Cl5 0.00008 -0.00155 0.00048
Cl6 -0.00011 -0.00021 -0.00005
Cl7 0.00003 -0.00123 0.00021
Cl8 -0.00007 0.00134 -0.00065
Cl9 0.01786 -0.00791 0.00281
Cl10 -0.01206 -0.00822 0.00034
Cl11 -0.00061 -0.00135 -0.00002
Cl12 0.00062 -0.00046 0.00025
Cl13 0.00020 -0.00039 0.00012
Cl14 -0.00142 0.00204 0.00235
Cl15 0.00053 0.00038 -0.00024
Cl16 -0.00003 -0.00009 -0.00011
Cl17 -0.00073 -0.00046 -0.00016
Cl18 -0.00296 -0.01441 -0.00977
Cl19 -0.00028 -0.00717 0.00883
Cl20 0.00017 0.00028 -0.00060
Cl21 -0.00060 -0.00061 -0.00033
Cl22 -0.01111 -0.00144 -0.00754
Cl23 0.00022 0.00035 -0.00004
Cl24 -0.00077 -0.00031 -0.00075
Cl25 -0.00180 0.00107 -0.00220
Cl26 0.00025 -0.00149 0.00089
Cl27 -0.00075 -0.00032 0.00036
Cl28 0.00074 0.00039 0.00070
Cl29 0.02063 0.11265 -0.01342
Cl30 -0.00090 0.00064 -0.00037
Cl31 -0.00025 0.00051 -0.00103
Cl32 0.00009 -0.00016 0.00045
Cl33 -0.00031 -0.00086 0.00015
Cl34 0.00000 -0.00027 -0.00042
Cl35 0.00021 0.00064 -0.00034
Cl36 0.00038 0.00014 0.00204
Cl37 -0.01424 -0.01389 0.00960
Cl38 0.00011 -0.00168 0.00081
Cl39 -0.00100 -0.00088 -0.00006
Cl40 -0.00026 -0.00024 -0.00006
Cl41 -0.00055 -0.00047 0.00008
Cl42 0.00025 -0.00108 -0.00101
Bi1 -0.00061 -0.00003 0.00083
Bi2 0.00066 0.00161 -0.00043
Bi3 0.00502 -0.00004 0.00077
Bi4 0.00096 0.00112 -0.00856

Cl29 moved by 0.00008 0.00065 0.01499; energy -100600.673207
Al1 0.00004 0.00023 0.00004
Al2 -0.00013 0.00007 -0.00033
Al3 0.00201 -0.00215 0.00783
Al4 -0.00085 0.00027 -0.00089
Al5 -0.00085 -0.00025 -0.00019
Al6 0.00046 -0.00859 0.01127
Al7 -0.00077 -0.00042 0.00033
Al8 -0.00026 0.00431 0.00046
Al9 -0.00109 0.00087 0.00046
Al10 0.00032 0.00015 0.00078
Cl1 0.00006 0.00017 -0.00034
Cl2 0.00042 -0.00141 0.00105
Cl3 0.00007 -0.00001 0.00025
Cl4 0.00030 -0.00066 0.00084
Cl5 0.00009 -0.00097 0.00019
Cl6 0.00000 -0.00001 0.00013
Cl7 0.00017 -0.00026 -0.00019
Cl8 -0.00009 0.00036 -0.00023
Cl9 0.00501 -0.00412 -0.00285
Cl10 -0.00165 -0.00140 -0.00130
Cl11 -0.00058 -0.00103 -0.00004
Cl12 0.00060 -0.00054 0.00001
Cl13 0.00016 -0.00021 0.00047
Cl14 -0.01043 0.00123 0.00989
Cl15 0.00028 -0.00001 -0.00012
Cl16 0.00004 -0.00014 0.00037
Cl17 -0.00036 -0.00030 0.00008
Cl18 0.00189 0.00915 0.00431
Cl19 -0.00045 -0.01133 0.00991
Cl20 0.00012 0.00035 -0.00043
Cl21 -0.00229 0.00170 0.00196
Cl22 0.01256 0.00360 0.00701
Cl23 0.00013 -0.00003 0.00010
Cl24 -0.00051 -0.00029 -0.00025
Cl25 0.00343 0.00077 0.00263
Cl26 0.00015 -0.00021 0.00046
Cl27 -0.00035 -0.00010 0.00020
Cl28 0.00087 0.00037 0.00034
Cl29 -0.00194 0.00968 -0.04978
Cl30 -0.00063 -0.00026 -0.00119
Cl31 -0.00002 0.00000 -0.00032
Cl32 0.00010 -0.00003 0.00067
Cl33 -0.00023 -0.00027 -0.00009
Cl34 -0.00002 -0.00011 -0.00031
Cl35 -0.00004 0.00018 -0.00012
Cl36 0.00011 0.00013 0.00130
Cl37 -0.00355 -0.00389 0.00124
Cl38 0.00002 -0.00079 -0.00086
Cl39 0.00020 0.00011 -0.00006
Cl40 -0.00041 -0.00003 0.00007
Cl41 -0.00024 0.00005 -0.00006
Cl42 0.00020 0.00021 -0.00022
Bi1 -0.00059 0.00133 -0.00089
Bi2 0.00071 0.00066 -0.00093
Bi3 -0.00219 0.00062 0.00167
Bi4 -0.00003 0.00324 -0.00431

Cl29 moved by -0.00008 -0.00065 -0.01499; energy -100600.673208
Al1 0.00045 0.00014 0.00200
Al2 0.00025 -0.00009 -0.00135
Al3 -0.00196 0.00131 -0.00787
Al4 0.00049 -0.00005 0.00145
Al5 -0.00030 -0.00057 0.00150
Al6 -0.00071 0.00863 -0.01126
Al7 0.00027 0.00002 -0.00080
Al8 0.00039 -0.00356 0.00075
Al9 0.00226 -0.00033 -0.00161
Al10 -0.00006 -0.00100 0.00085
Cl1 0.00006 0.00049 -0.00107
Cl2 0.00016 -0.00107 0.00059
Cl3 0.00002 0.00007 -0.00014
Cl4 -0.00069 0.00024 -0.00178
Cl5 0.00086 0.00037 -0.00021
Cl6 0.00019 0.00003 0.00026
Cl7 0.00002 -0.00006 0.00042
Cl8 0.00001 0.00071 -0.00079
Cl9 -0.00482 0.00344 0.00323
Cl10 0.00139 0.00169 0.00218
Cl11 0.00041 0.00049 -0.00033
Cl12 -0.00035 -0.00015 -0.00052
Cl13 0.00004 -0.00004 -0.00066
Cl14 0.01022 -0.00130 -0.00914
Cl15 0.00030 -0.00003 -0.00030
Cl16 0.00025 -0.00036 -0.00073
Cl17 -0.00016 -0.00020 0.00046
Cl18 -0.00157 -0.00917 -0.00336
Cl19 0.00082 0.01142 -0.01064
Cl20 0.00004 0.00046 -0.00074
Cl21 0.00190 -0.00234 -0.00196
Cl22 -0.01247 -0.00365 -0.00649
Cl23 -0.00019 0.00004 -0.00019
Cl24 -0.00058 -0.00054 -0.00109
Cl25 -0.00356 -0.00086 -0.00279
Cl26 -0.00016 0.00013 0.00094
Cl27 0.00048 0.00043 -0.00001
Cl28 0.00016 0.00025 -0.00025
Cl29 0.00172 -0.00961 0.04965
Cl30 0.00016 -0.00023 0.00058
Cl31 -0.00018 0.00014 -0.00081
Cl32 -0.00008 0.00026 -0.00013
Cl33 -0.00001 0.00011 -0.00010
Cl34 -0.00011 0.00005 -0.00021
Cl35 -0.00003 0.00041 -0.00049
Cl36 -0.00050 0.00006 -0.00008
Cl37 0.00388 0.00429 -0.00018
Cl38 -0.00005 0.00054 0.00064
Cl39 -0.00047 0.00013 0.00020
Cl40 -0.00020 0.00007 0.00029
Cl41 -0.00037 -0.00035 0.00017
Cl42 0.00003 -0.00024 0.00014
Bi1 -0.00077 0.00119 0.00115
Bi2 -0.00053 -0.00002 0.00007
Bi3 0.00361 0.00058 -0.00032
Bi4 0.00003 -0.00236 0.00089

Cl30 moved by 0.01500 0.00000 0.00001; energy -100600.672819
Al1 0.00087 0.00350 -0.00096
Al2 0.00003 -0.00022 -0.00027
Al3 0.05128 -0.00097 -0.00457
Al4 0.00036 0.00037 -0.00003
Al5 -0.00137 -0.00043 0.00020
Al6 -0.00619 -0.00028 0.00004
Al7 -0.00287 -0.00184 -0.00016
Al8 -0.00008 0.00008 0.00159
Al9 -0.00073 0.00152 -0.00014
Al10 -0.00066 0.00003 0.00084
Cl1 0.00019 0.00020 -0.00052
Cl2 0.00046 -0.00157 0.00102
Cl3 -0.00035 -0.00030 0.00038
Cl4 -0.00028 -0.00024 -0.00053
Cl5 -0.00036 -0.00156 0.00039
Cl6 -0.00023 -0.00014 -0.00012
Cl7 0.00041 0.00020 -0.00014
Cl8 -0.00014 -0.00007 0.00059
Cl9 0.01227 0.00820 -0.00235
Cl10 0.00206 -0.00025 0.00019
Cl11 0.00027 -0.00022 -0.00030
Cl12 -0.00015 -0.00041 -0.00051
Cl13 -0.00007 -0.00005 0.00028
Cl14 0.01022 0.00231 0.01504
Cl15 0.00085 0.00014 -0.00022
Cl16 0.00026 -0.00078 0.00111
Cl17 -0.00029 -0.00212 -0.00039
Cl18 0.00138 -0.00013 0.00063
Cl19 0.00060 0.00004 -0.00092
Cl20 0.00038 0.00021 -0.00069
Cl21 -0.00044 0.00051 0.00089
Cl22 0.00516 -0.00602 -0.01596
Cl23 -0.00080 -0.00042 0.00022
Cl24 0.00001 -0.00063 -0.00023
Cl25 0.00188 -0.00086 -0.00194
Cl26 0.00013 0.00045 0.00023
Cl27 -0.00098 0.00046 -0.00018
Cl28 0.00093 0.00035 0.00076
Cl29 0.00183 0.00031 -0.00044
Cl30 -0.10192 0.00470 0.00818
Cl31 -0.00060 -0.00193 0.00895
Cl32 -0.00006 0.00023 0.00049
Cl33 -0.00007 -0.00020 -0.00016
Cl34 0.00068 0.00018 -0.00002
Cl35 0.00052 0.00036 -0.00022
Cl36 0.00021 0.00020 0.00218
Cl37 0.01017 -0.01090 0.00676
Cl38 0.00105 0.00069 -0.00082
Cl39 0.00036 -0.00002 0.00001
Cl40 -0.00069 0.00012 0.00013
Cl41 0.00098 0.00223 -0.00063
Cl42 0.00081 0.00008 -0.00011
Bi1 -0.00171 0.00123 -0.00008
Bi2 0.00141 0.00011 -0.00081
Bi3 0.01145 0.00014 -0.00865
Bi4 0.00154 0.00342 -0.00805

Cl30 moved by -0.01500 0.00000 -0.00001; energy -100600.672858
Al1 -0.00037 -0.00305 0.00299
Al2 0.00009 0.00019 -0.00141
Al3 -0.04582 0.00022 0.00424
Al4 -0.00072 -0.00014 0.00060
Al5 0.00022 -0.00039 0.00112
Al6 0.00583 0.00040 -0.00022
Al7 0.00234 0.00145 -0.00031
Al8 0.00020 0.00069 -0.00035
Al9 0.00187 -0.00100 -0.00103
Al10 0.00091 -0.00087 0.00079
Cl1 -0.00007 0.00046 -0.00089
Cl2 0.00012 -0.00092 0.00062
Cl3 0.00043 0.00036 -0.00027
Cl4 -0.00011 -0.00019 -0.00041
Cl5 0.00131 0.00096 -0.00041
Cl6 0.00042 0.00016 0.00051
Cl7 -0.00022 -0.00051 0.00036
Cl8 0.00006 0.00112 -0.00162
Cl9 -0.01204 -0.00855 0.00259
Cl10 -0.00232 0.00057 0.00068
Cl11 -0.00044 -0.00031 -0.00008
Cl12 0.00040 -0.00028 -0.00001
Cl13 0.00027 -0.00020 -0.00046
Cl14 -0.01001 -0.00236 -0.01418
Cl15 -0.00026 -0.00017 -0.00020
Cl16 0.00004 0.00026 -0.00145
Cl17 -0.00021 0.00160 0.00092
Cl18 -0.00106 -0.00002 0.00031
Cl19 -0.00025 -0.00023 0.00045
Cl20 -0.00022 0.00060 -0.00049
Cl21 -0.00005 -0.00114 -0.00093
Cl22 -0.00470 0.00595 0.01632
Cl23 0.00073 0.00042 -0.00030
Cl24 -0.00109 -0.00019 -0.00110
Cl25 -0.00218 0.00076 0.00181
Cl26 -0.00015 -0.00053 0.00117
Cl27 0.00112 -0.00012 0.00037
Cl28 0.00010 0.00026 -0.00067
Cl29 -0.00169 -0.00018 0.00039
Cl30 0.09516 -0.00526 -0.00886
Cl31 0.00037 0.00203 -0.00992
Cl32 0.00009 0.00000 0.00005
Cl33 -0.00017 0.00005 -0.00003
Cl34 -0.00079 -0.00024 -0.00050
Cl35 -0.00059 0.00024 -0.00040
Cl36 -0.00060 -0.00001 -0.00096
Cl37 -0.00965 0.01103 -0.00557
Cl38 -0.00107 -0.00093 0.00057
Cl39 -0.00063 0.00027 0.00014
Cl40 0.00008 -0.00007 0.00023
Cl41 -0.00157 -0.00250 0.00071
Cl42 -0.00057 -0.00011 0.00003
Bi1 0.00032 0.00129 0.00031
Bi2 -0.00122 0.00052 -0.00006
Bi3 -0.01009 0.00116 0.01023
Bi4 -0.00152 -0.00255 0.00460

Cl30 moved by 0.00364 0.01455 0.00000; energy -100600.673274
Al1 0.00022 0.00414 0.00050
Al2 -0.00004 -0.00120 -0.00023
Al3 0.00505 0.00879 -0.00002
Al4 0.00003 0.00043 0.00013
Al5 -0.00062 -0.00032 0.00029
Al6 -0.00515 0.00076 0.00008
Al7 -0.00176 -0.00138 0.00033
Al8 -0.00010 -0.00019 0.00172
Al9 0.00036 0.00048 -0.00066
Al10 -0.00024 -0.00063 0.00081
Cl1 0.00009 0.00041 -0.00061
Cl2 0.00038 -0.00148 0.00128
Cl3 -0.00002 -0.00002 0.00005
Cl4 -0.00025 -0.00020 -0.00055
Cl5 0.00035 -0.00094 0.00003
Cl6 0.00014 0.00027 0.00037
Cl7 0.00025 0.00015 -0.00018
Cl8 -0.00016 -0.00258 -0.00246
Cl9 0.01486 0.00719 -0.00243
Cl10 0.00012 0.00018 0.00028
Cl11 0.00014 -0.00005 -0.00031
Cl12 -0.00004 -0.00040 -0.00050
Cl13 0.00004 -0.00015 0.00023
Cl14 0.00695 -0.00088 0.00926
Cl15 0.00049 -0.00014 -0.00013
Cl16 0.00040 -0.00079 0.00096
Cl17 -0.00194 0.00557 0.00329
Cl18 0.00098 -0.00003 0.00088
Cl19 0.00062 -0.00008 -0.00110
Cl20 0.00013 0.00042 -0.00051
Cl21 0.00086 0.00020 -0.00065
Cl22 -0.00150 -0.00292 -0.00120
Cl23 -0.00040 -0.00056 0.00012
Cl24 -0.00016 -0.00066 -0.00035
Cl25 0.00013 -0.00029 0.00004
Cl26 0.00004 0.00026 0.00032
Cl27 0.00007 0.00055 -0.00071
Cl28 0.00071 0.00025 0.00030
Cl29 0.00081 -0.00084 -0.00010
Cl30 -0.01944 -0.03655 -0.02590
Cl31 -0.00082 -0.00180 0.00850
Cl32 0.00001 0.00028 0.00049
Cl33 -0.00009 0.00014 -0.00024
Cl34 0.00036 0.00012 -0.00015
Cl35 0.00016 0.00016 -0.00017
Cl36 -0.00033 0.00015 0.00090
Cl37 -0.00680 0.00366 -0.00210
Cl38 0.00089 0.00105 -0.00103
Cl39 -0.00016 0.00045 -0.00005
Cl40 -0.00032 0.00017 0.00032
Cl41 0.00076 0.00105 0.00055
Cl42 0.00036 0.00011 -0.00011
Bi1 -0.00151 0.00164 -0.00114
Bi2 0.00014 0.00015 -0.00107
Bi3 0.00511 0.01232 0.01497
Bi4 -0.00018 0.00360 -0.00232

Cl30 moved by -0.00364 -0.01455 0.00000; energy -100600.673286
Al1 0.00026 -0.00374 0.00156
Al2 0.00016 0.00116 -0.00144
Al3 -0.00531 -0.00961 0.00000
Al4 -0.00039 -0.00021 0.00044
Al5 -0.00053 -0.00050 0.00103
Al6 0.00476 -0.00062 -0.00028
Al7 0.00126 0.00097 -0.00082
Al8 0.00022 0.00097 -0.00047
Al9 0.00080 0.00004 -0.00049
Al10 0.00050 -0.00022 0.00082
Cl1 0.00002 0.00025 -0.00080
Cl2 0.00020 -0.00100 0.00037
Cl3 0.00010 0.00009 0.00006
Cl4 -0.00013 -0.00023 -0.00039
Cl5 0.00060 0.00034 -0.00005
Cl6 0.00006 -0.00025 0.00002
Cl7 -0.00005 -0.00047 0.00042
Cl8 0.00008 0.00367 0.00140
Cl9 -0.01447 -0.00756 0.00265
Cl10 -0.00034 0.00012 0.00059
Cl11 -0.00031 -0.00049 -0.00007
Cl12 0.00030 -0.00029 -0.00002
Cl13 0.00015 -0.00010 -0.00041
Cl14 -0.00686 0.00070 -0.00864
Cl15 0.00010 0.00010 -0.00029
Cl16 -0.00010 0.00028 -0.00132
Cl17 0.00135 -0.00587 -0.00263
Cl18 -0.00066 -0.00012 0.00006
Cl19 -0.00027 -0.00011 0.00063
Cl20 0.00002 0.00039 -0.00067
Cl21 -0.00133 -0.00080 0.00068
Cl22 0.00176 0.00298 0.00191
Cl23 0.00034 0.00057 -0.00020
Cl24 -0.00093 -0.00016 -0.00099
Cl25 -0.00036 0.00018 -0.00026
Cl26 -0.00006 -0.00034 0.00109
Cl27 0.00006 -0.00023 0.00093
Cl28 0.00032 0.00036 -0.00022
Cl29 -0.00068 0.00096 0.00005
Cl30 0.01865 0.03561 0.02524
Cl31 0.00061 0.00191 -0.00961
Cl32 0.00001 -0.00005 0.00005
Cl33 -0.00014 -0.00029 0.00005
Cl34 -0.00049 -0.00018 -0.00037
Cl35 -0.00024 0.00044 -0.00045
Cl36 -0.00005 0.00004 0.00031
Cl37 0.00721 -0.00326 0.00319
Cl38 -0.00091 -0.00128 0.00079
Cl39 -0.00011 -0.00021 0.00019
Cl40 -0.00028 -0.00012 0.00004
Cl41 -0.00138 -0.00137 -0.00051
Cl42 -0.00012 -0.00014 0.00003
Bi1 0.00014 0.00088 0.00139
Bi2 0.00004 0.00048 0.00021
Bi3 -0.00378 -0.01096 -0.01372
Bi4 0.00019 -0.00273 -0.00106

Cl30 moved by 0.00008 0.00065 0.01499; energy -100600.672799
Al1 0.00034 0.00744 -0.00227
Al2 -0.00048 -0.00200 0.00076
Al3 -0.02023 0.00097 0.01487
Al4 0.00038 0.00114 -0.00119
Al5 -0.00100 -0.00032 -0.00124
Al6 -0.00062 -0.00027 0.00141
Al7 -0.00245 -0.00175 0.00154
Al8 0.00008 -0.00023 0.00138
Al9 0.00178 0.00016 -0.00099
Al10 0.00008 -0.00066 0.00066
Cl1 0.00009 0.00038 -0.00017
Cl2 0.00032 -0.00159 0.00175
Cl3 -0.00028 -0.00055 0.00059
Cl4 -0.00028 -0.00021 -0.00023
Cl5 -0.00001 -0.00174 0.00029
Cl6 0.00010 0.00042 0.00050
Cl7 0.00051 0.00053 -0.00092
Cl8 0.00000 -0.00147 0.00111
Cl9 -0.00029 -0.00074 -0.00101
Cl10 -0.00034 -0.00009 0.00007
Cl11 0.00000 -0.00009 -0.00023
Cl12 -0.00012 -0.00047 -0.00034
Cl13 0.00009 -0.00068 0.00117
Cl14 0.01478 0.00226 0.01527
Cl15 0.00072 -0.00009 0.00008
Cl16 0.00078 -0.00123 0.00264
Cl17 -0.00157 0.00476 0.00139
Cl18 0.00036 -0.00007 0.00017
Cl19 0.00031 -0.00012 -0.00101
Cl20 0.00013 0.00056 0.00003
Cl21 0.00319 0.00008 -0.00273
Cl22 -0.00915 0.00257 0.00559
Cl23 -0.00089 -0.00124 0.00050
Cl24 0.00075 -0.00056 0.00095
Cl25 -0.00138 0.00023 0.00203
Cl26 0.00027 0.00014 -0.00034
Cl27 -0.00060 -0.00199 0.00258
Cl28 0.00125 0.00027 0.00122
Cl29 0.00051 -0.00002 -0.00091
Cl30 0.00817 -0.02969 -0.10166
Cl31 -0.00159 -0.00438 0.01804
Cl32 0.00001 0.00010 0.00114
Cl33 -0.00029 0.00022 -0.00020
Cl34 0.00049 0.00016 -0.00025
Cl35 0.00029 0.00008 0.00017
Cl36 0.00000 0.00024 0.00249
Cl37 0.00512 -0.00460 0.00121
Cl38 0.00007 0.00030 -0.00087
Cl39 -0.00037 0.00051 -0.00008
Cl40 -0.00028 0.00025 0.00013
Cl41 0.00183 0.00425 -0.00329
Cl42 0.00017 0.00013 -0.00040
Bi1 -0.00256 0.00134 -0.00412
Bi2 0.00052 0.00203 -0.00227
Bi3 0.00259 0.01989 0.05368
Bi4 -0.00127 0.00547 -0.00866

Cl30 moved by -0.00008 -0.00065 -0.01499; energy -100600.672792
Al1 0.00015 -0.00717 0.00432
Al2 0.00060 0.00196 -0.00243
Al3 0.02002 -0.00173 -0.01471
Al4 -0.00074 -0.00094 0.00175
Al5 -0.00014 -0.00049 0.00256
Al6 0.00036 0.00039 -0.00160
Al7 0.00197 0.00135 -0.00203
Al8 0.00004 0.00102 -0.00018
Al9 -0.00061 0.00036 -0.00015
Al10 0.00018 -0.00018 0.00096
Cl1 0.00003 0.00028 -0.00124
Cl2 0.00026 -0.00089 -0.00012
Cl3 0.00036 0.00062 -0.00047
Cl4 -0.00011 -0.00023 -0.00070
Cl5 0.00097 0.00114 -0.00032
Cl6 0.00010 -0.00041 -0.00011
Cl7 -0.00032 -0.00085 0.00115
Cl8 -0.00009 0.00257 -0.00220
Cl9 0.00018 0.00009 0.00135
Cl10 0.00012 0.00039 0.00080
Cl11 -0.00018 -0.00045 -0.00013
Cl12 0.00039 -0.00022 -0.00017
Cl13 0.00010 0.00042 -0.00136
Cl14 -0.01440 -0.00229 -0.01453
Cl15 -0.00014 0.00005 -0.00050
Cl16 -0.00049 0.00074 -0.00303
Cl17 0.00104 -0.00517 -0.00085
Cl18 -0.00005 -0.00008 0.00074
Cl19 0.00003 -0.00008 0.00057
Cl20 0.00002 0.00025 -0.00121
Cl21 -0.00371 -0.00066 0.00282
Cl22 0.00967 -0.00260 -0.00506
Cl23 0.00084 0.00127 -0.00059
Cl24 -0.00186 -0.00026 -0.00230
Cl25 0.00112 -0.00033 -0.00224
Cl26 -0.00029 -0.00021 0.00175
Cl27 0.00072 0.00225 -0.00230
Cl28 -0.00022 0.00034 -0.00114
Cl29 -0.00039 0.00015 0.00086
Cl30 -0.00835 0.03062 0.10444
Cl31 0.00143 0.00460 -0.01952
Cl32 0.00002 0.00013 -0.00060
Cl33 0.00005 -0.00038 0.00002
Cl34 -0.00062 -0.00021 -0.00027
Cl35 -0.00038 0.00052 -0.00079
Cl36 -0.00038 -0.00005 -0.00129
Cl37 -0.00486 0.00508 -0.00024
Cl38 -0.00010 -0.00056 0.00065
Cl39 0.00010 -0.00026 0.00022
Cl40 -0.00032 -0.00021 0.00022
Cl41 -0.00247 -0.00461 0.00345
Cl42 0.00007 -0.00015 0.00033
Bi1 0.00122 0.00117 0.00441
Bi2 -0.00035 -0.00138 0.00143
Bi3 -0.00184 -0.02015 -0.05575
Bi4 0.00125 -0.00458 0.00532

Cl31 moved by 0.01500 0.00000 0.00001; energy -100600.673352
Al1 0.00964 -0.00052 0.00160
Al2 0.00017 0.00000 -0.00078
Al3 0.00065 -0.00071 -0.00064
Al4 0.00043 -0.00346 0.00123
Al5 -0.00166 -0.00046 0.00060
Al6 -0.00027 0.00003 -0.00027
Al7 -0.00047 -0.00043 -0.00024
Al8 -0.00047 0.00038 0.00020
Al9 0.00053 0.00047 -0.00084
Al10 -0.00011 -0.00030 0.00079
Cl1 0.00017 0.00035 -0.00072
Cl2 0.00028 -0.00126 0.00110
Cl3 -0.00087 0.00029 -0.00003
Cl4 0.00085 0.00040 -0.00036
Cl5 0.00047 -0.00027 -0.00003
Cl6 0.00000 -0.00002 0.00012
Cl7 0.00012 -0.00013 0.00011
Cl8 -0.00217 -0.00025 -0.00104
Cl9 -0.00003 -0.00025 0.00019
Cl10 -0.00001 0.00013 0.00053
Cl11 0.00011 -0.00036 -0.00013
Cl12 0.00031 0.00009 0.00017
Cl13 -0.00002 0.00031 -0.00077
Cl14 -0.00010 0.00001 0.00015
Cl15 0.00050 0.00014 -0.00016
Cl16 -0.00219 0.00020 -0.00137
Cl17 -0.00031 -0.00033 0.00030
Cl18 0.00025 -0.00009 0.00054
Cl19 0.00018 -0.00013 -0.00011
Cl20 -0.00009 0.00040 -0.00065
Cl21 -0.00158 -0.00051 -0.00084
Cl22 -0.00202 0.00039 0.00256
Cl23 0.00680 0.01235 -0.00237
Cl24 0.00747 -0.00998 0.00387
Cl25 -0.00004 -0.00018 0.00042
Cl26 -0.00001 0.00008 0.00063
Cl27 0.00003 0.00039 0.00005
Cl28 0.00095 0.00028 -0.00012
Cl29 0.00031 0.00016 0.00005
Cl30 -0.00075 -0.00087 -0.00183
Cl31 -0.02997 0.00261 0.00649
Cl32 -0.00001 0.00025 0.00020
Cl33 0.00015 -0.00026 -0.00001
Cl34 0.00000 -0.00007 -0.00018
Cl35 0.00252 0.00110 0.00102
Cl36 0.00462 -0.00153 -0.00331
Cl37 0.00013 0.00018 0.00055
Cl38 0.00004 -0.00015 -0.00002
Cl39 -0.00013 0.00007 0.00010
Cl40 -0.00039 0.00001 0.00008
Cl41 0.00000 0.00012 0.00013
Cl42 0.00012 -0.00008 -0.00002
Bi1 -0.00061 0.00041 -0.00271
Bi2 0.00034 -0.00022 -0.00008
Bi3 0.00599 0.00099 -0.00305
Bi4 0.00016 0.00026 -0.00112

Cl31 moved by -0.01500 0.00000 -0.00001; energy -100600.673356
Al1 -0.00915 0.00057 0.00045
Al2 -0.00004 -0.00003 -0.00089
Al3 -0.00094 -0.00004 0.00055
Al4 -0.00077 0.00368 -0.00066
Al5 0.00052 -0.00037 0.00071
Al6 -0.00008 0.00008 0.00007
Al7 -0.00004 0.00002 -0.00024
Al8 0.00059 0.00041 0.00102
Al9 0.00062 0.00007 -0.00031
Al10 0.00036 -0.00054 0.00084
Cl1 -0.00005 0.00031 -0.00069
Cl2 0.00030 -0.00122 0.00054
Cl3 0.00094 -0.00023 0.00015
Cl4 -0.00122 -0.00083 -0.00057
Cl5 0.00048 -0.00033 0.00000
Cl6 0.00019 0.00003 0.00026
Cl7 0.00008 -0.00018 0.00012
Cl8 0.00210 0.00126 -0.00006
Cl9 0.00008 -0.00031 0.00012
Cl10 -0.00020 0.00017 0.00034
Cl11 -0.00028 -0.00018 -0.00024
Cl12 -0.00005 -0.00078 -0.00068
Cl13 0.00021 -0.00057 0.00057
Cl14 0.00013 -0.00015 0.00041
Cl15 0.00009 -0.00017 -0.00026
Cl16 0.00248 -0.00074 0.00111
Cl17 -0.00021 -0.00017 0.00025
Cl18 0.00007 -0.00006 0.00039
Cl19 0.00016 -0.00006 -0.00035
Cl20 0.00024 0.00041 -0.00053
Cl21 0.00111 -0.00008 0.00093
Cl22 0.00234 -0.00036 -0.00187
Cl23 -0.00674 -0.01209 0.00225
Cl24 -0.00869 0.00939 -0.00528
Cl25 -0.00019 0.00006 -0.00065
Cl26 0.00000 -0.00015 0.00078
Cl27 0.00010 -0.00005 0.00014
Cl28 0.00008 0.00033 0.00019
Cl29 -0.00016 -0.00002 -0.00010
Cl30 0.00021 0.00035 0.00113
Cl31 0.02958 -0.00228 -0.00695
Cl32 0.00004 -0.00003 0.00034
Cl33 -0.00038 0.00010 -0.00018
Cl34 -0.00012 0.00001 -0.00034
Cl35 -0.00268 -0.00053 -0.00170
Cl36 -0.00485 0.00165 0.00438
Cl37 0.00021 0.00021 0.00055
Cl38 -0.00007 -0.00009 -0.00021
Cl39 -0.00013 0.00018 0.00003
Cl40 -0.00022 0.00004 0.00027
Cl41 -0.00061 -0.00038 -0.00001
Cl42 0.00012 0.00006 -0.00006
Bi1 -0.00077 0.00211 0.00297
Bi2 -0.00015 0.00085 -0.00076
Bi3 -0.00447 0.00010 0.00400
Bi4 -0.00015 0.00060 -0.00228

Cl31 moved by 0.00364 0.01455 0.00000; energy -100600.672847
Al1 0.00374 0.05411 -0.00382
Al2 -0.00007 -0.00062 -0.00072
Al3 0.00173 0.00031 0.00057
Al4 -0.00018 -0.00577 0.00178
Al5 -0.00051 0.00052 0.00057
Al6 0.00017 0.00020 -0.00041
Al7 -0.00106 -0.00181 0.00076
Al8 -0.00056 -0.00141 -0.00029
Al9 0.00060 -0.00009 -0.00005
Al10 0.00020 -0.00102 0.00046
Cl1 0.00003 0.00066 -0.00062
Cl2 0.00028 -0.00136 0.00035
Cl3 0.00023 0.00165 -0.00022
Cl4 0.00060 0.00094 -0.00006
Cl5 0.00057 -0.00004 -0.00007
Cl6 0.00013 0.00005 0.00002
Cl7 0.00010 0.00036 0.00004
Cl8 -0.00234 0.01022 0.01469
Cl9 -0.00020 -0.00074 0.00016
Cl10 -0.00021 0.00023 0.00041
Cl11 -0.00022 0.00060 -0.00021
Cl12 0.00051 0.00030 0.00049
Cl13 -0.00004 0.00093 -0.00092
Cl14 -0.00039 -0.00029 -0.00041
Cl15 -0.00047 -0.00099 0.00006
Cl16 -0.00126 0.00357 -0.01275
Cl17 -0.00018 -0.00008 0.00016
Cl18 -0.00002 -0.00009 0.00033
Cl19 0.00017 -0.00002 0.00023
Cl20 0.00001 0.00027 -0.00033
Cl21 0.00059 0.00029 -0.00062
Cl22 -0.00075 -0.00004 0.00030
Cl23 0.01072 0.01423 -0.00284
Cl24 -0.00944 0.00498 -0.00474
Cl25 -0.00020 0.00004 -0.00114
Cl26 0.00012 0.00042 0.00036
Cl27 0.00031 0.00037 -0.00005
Cl28 0.00054 0.00025 0.00035
Cl29 -0.00010 -0.00030 -0.00006
Cl30 -0.00233 -0.00181 -0.00505
Cl31 -0.00494 -0.10009 -0.00724
Cl32 0.00016 0.00222 0.00059
Cl33 -0.00066 0.00118 -0.00013
Cl34 0.00049 0.00009 -0.00010
Cl35 0.00195 -0.00034 0.00097
Cl36 -0.00132 -0.00023 0.00117
Cl37 0.00000 0.00031 0.00042
Cl38 0.00000 0.00017 -0.00006
Cl39 -0.00008 0.00035 -0.00002
Cl40 -0.00025 0.00014 0.00016
Cl41 -0.00032 -0.00181 -0.00026
Cl42 0.00023 0.00019 -0.00009
Bi1 0.00184 0.00465 0.00238
Bi2 0.00000 -0.00105 -0.00055
Bi3 0.00243 0.01478 0.01778
Bi4 -0.00037 0.00042 -0.00174

Cl31 moved by -0.00364 -0.01455 0.00000; energy -100600.672873
Al1 -0.00330 -0.04846 0.00475
Al2 0.00021 0.00058 -0.00096
Al3 -0.00199 -0.00105 -0.00062
Al4 -0.00017 0.00597 -0.00121
Al5 -0.00063 -0.00134 0.00075
Al6 -0.00052 -0.00007 0.00021
Al7 0.00056 0.00137 -0.00126
Al8 0.00068 0.00221 0.00150
Al9 0.00055 0.00063 -0.00110
Al10 0.00005 0.00016 0.00116
Cl1 0.00009 0.00000 -0.00080
Cl2 0.00031 -0.00112 0.00128
Cl3 -0.00016 -0.00159 0.00034
Cl4 -0.00098 -0.00136 -0.00087
Cl5 0.00038 -0.00055 0.00004
Cl6 0.00006 -0.00004 0.00036
Cl7 0.00009 -0.00067 0.00020
Cl8 0.00218 -0.00885 -0.01541
Cl9 0.00024 0.00016 0.00014
Cl10 -0.00001 0.00007 0.00046
Cl11 0.00005 -0.00114 -0.00016
Cl12 -0.00025 -0.00099 -0.00100
Cl13 0.00024 -0.00118 0.00072
Cl14 0.00041 0.00016 0.00096
Cl15 0.00106 0.00096 -0.00048
Cl16 0.00155 -0.00406 0.01227
Cl17 -0.00034 -0.00042 0.00039
Cl18 0.00034 -0.00007 0.00060
Cl19 0.00017 -0.00018 -0.00069
Cl20 0.00014 0.00054 -0.00085
Cl21 -0.00102 -0.00085 0.00068
Cl22 0.00103 0.00005 0.00031
Cl23 -0.01045 -0.01392 0.00270
Cl24 0.00824 -0.00579 0.00338
Cl25 -0.00003 -0.00016 0.00091
Cl26 -0.00014 -0.00049 0.00104
Cl27 -0.00017 -0.00004 0.00024
Cl28 0.00048 0.00037 -0.00027
Cl29 0.00023 0.00043 0.00001
Cl30 0.00175 0.00125 0.00426
Cl31 0.00471 0.09463 0.00741
Cl32 -0.00014 -0.00206 -0.00009
Cl33 0.00044 -0.00135 -0.00006
Cl34 -0.00062 -0.00014 -0.00041
Cl35 -0.00205 0.00095 -0.00161
Cl36 0.00091 0.00043 0.00006
Cl37 0.00034 0.00009 0.00066
Cl38 -0.00002 -0.00042 -0.00017
Cl39 -0.00018 -0.00011 0.00016
Cl40 -0.00036 -0.00009 0.00019
Cl41 -0.00030 0.00155 0.00042
Cl42 0.00002 -0.00020 0.00002
Bi1 -0.00320 -0.00215 -0.00209
Bi2 0.00018 0.00168 -0.00028
Bi3 -0.00104 -0.01375 -0.01660
Bi4 0.00038 0.00043 -0.00164

Cl31 moved by 0.00008 0.00065 0.01499; energy -100600.672801
Al1 0.00067 0.01413 0.01269
Al2 -0.00006 0.00033 -0.00244
Al3 -0.00870 -0.00051 -0.00190
Al4 0.00010 0.00219 0.00081
Al5 -0.00089 -0.00109 0.00176
Al6 -0.00108 -0.00067 0.00014
Al7 0.00175 0.00252 0.00003
Al8 0.00021 0.00023 0.00252
Al9 0.00074 0.00057 -0.00303
Al10 0.00066 -0.00041 0.00291
Cl1 0.00006 0.00081 -0.00153
Cl2 0.00056 -0.00196 0.00232
Cl3 -0.00003 -0.00070 -0.00072
Cl4 -0.00053 -0.00066 -0.00119
Cl5 0.00033 -0.00075 0.00026
Cl6 0.00022 0.00015 0.00102
Cl7 -0.00013 -0.00042 0.00052
Cl8 -0.00036 0.00966 0.00005
Cl9 0.00142 0.00062 0.00014
Cl10 -0.00031 0.00015 0.00096
Cl11 -0.00020 -0.00033 -0.00052
Cl12 -0.00001 -0.00089 -0.00140
Cl13 0.00010 -0.00068 0.00047
Cl14 0.00174 -0.00047 0.00350
Cl15 0.00154 0.00019 -0.00053
Cl16 0.00186 -0.01244 0.02098
Cl17 -0.00051 -0.00008 0.00063
Cl18 0.00048 0.00013 0.00117
Cl19 0.00027 0.00018 -0.00108
Cl20 0.00015 0.00063 -0.00179
Cl21 -0.00586 -0.00304 -0.00091
Cl22 0.00347 0.00014 0.00041
Cl23 -0.00262 -0.00401 -0.00062
Cl24 0.00474 -0.00489 -0.00017
Cl25 -0.00003 -0.00033 0.00212
Cl26 -0.00020 -0.00061 0.00155
Cl27 -0.00016 0.00007 0.00058
Cl28 0.00081 0.00054 0.00152
Cl29 0.00054 0.00042 0.00020
Cl30 0.00919 0.00675 0.01813
Cl31 0.00671 -0.01399 -0.10310
Cl32 0.00003 0.00055 0.00079
Cl33 -0.00006 -0.00022 -0.00031
Cl34 -0.00054 -0.00052 -0.00138
Cl35 0.00314 0.00085 0.00056
Cl36 -0.00480 0.00151 0.00438
Cl37 0.00082 -0.00083 0.00295
Cl38 0.00008 0.00009 -0.00060
Cl39 -0.00034 0.00001 0.00047
Cl40 -0.00002 0.00021 0.00113
Cl41 -0.00186 -0.00471 -0.00124
Cl42 -0.00043 -0.00058 -0.00076
Bi1 -0.00744 0.00142 -0.00582
Bi2 -0.00016 0.00073 -0.00283
Bi3 -0.00454 0.00846 0.05406
Bi4 -0.00050 0.00158 -0.00786

Cl31 moved by -0.00008 -0.00065 -0.01499; energy -100600.672835
Al1 -0.00019 -0.01349 -0.01078
Al2 0.00018 -0.00037 0.00076
Al3 0.00821 -0.00023 0.00185
Al4 -0.00046 -0.00188 -0.00027
Al5 -0.00026 0.00026 -0.00046
Al6 0.00071 0.00078 -0.00031
Al7 -0.00224 -0.00291 -0.00050
Al8 -0.00008 0.00055 -0.00126
Al9 0.00043 -0.00004 0.00185
Al10 -0.00040 -0.00043 -0.00127
Cl1 0.00005 -0.00016 0.00012
Cl2 0.00002 -0.00052 -0.00066
Cl3 0.00012 0.00074 0.00084
Cl4 0.00013 0.00022 0.00026
Cl5 0.00062 0.00014 -0.00028
Cl6 -0.00002 -0.00013 -0.00062
Cl7 0.00033 0.00010 -0.00029
Cl8 0.00028 -0.00846 -0.00116
Cl9 -0.00135 -0.00116 0.00016
Cl10 0.00009 0.00014 -0.00008
Cl11 0.00003 -0.00021 0.00014
Cl12 0.00026 0.00019 0.00087
Cl13 0.00010 0.00041 -0.00063
Cl14 -0.00167 0.00032 -0.00289
Cl15 -0.00095 -0.00022 0.00012
Cl16 -0.00152 0.01234 -0.02178
Cl17 -0.00001 -0.00041 -0.00009
Cl18 -0.00015 -0.00028 -0.00024
Cl19 0.00008 -0.00036 0.00060
Cl20 0.00001 0.00019 0.00061
Cl21 0.00528 0.00242 0.00094
Cl22 -0.00311 -0.00012 0.00021
Cl23 0.00245 0.00384 0.00058
Cl24 -0.00571 0.00398 -0.00105
Cl25 -0.00020 0.00021 -0.00231
Cl26 0.00018 0.00053 -0.00015
Cl27 0.00029 0.00025 -0.00037
Cl28 0.00023 0.00008 -0.00143
Cl29 -0.00039 -0.00028 -0.00025
Cl30 -0.00948 -0.00707 -0.01833
Cl31 -0.00671 0.01330 0.09843
Cl32 -0.00001 -0.00032 -0.00024
Cl33 -0.00018 0.00006 0.00012
Cl34 0.00041 0.00046 0.00085
Cl35 -0.00326 -0.00026 -0.00119
Cl36 0.00453 -0.00135 -0.00317
Cl37 -0.00046 0.00121 -0.00184
Cl38 -0.00011 -0.00033 0.00035
Cl39 0.00008 0.00024 -0.00033
Cl40 -0.00058 -0.00016 -0.00076
Cl41 0.00123 0.00436 0.00131
Cl42 0.00066 0.00055 0.00067
Bi1 0.00608 0.00106 0.00599
Bi2 0.00034 -0.00007 0.00193
Bi3 0.00561 -0.00700 -0.04896
Bi4 0.00050 -0.00068 0.00438

Cl32 moved by 0.01500 0.00000 0.00001; energy -100600.673358
Al1 0.00101 -0.00352 0.00167
Al2 -0.00137 0.00003 -0.00089
Al3 -0.00004 -0.00037 -0.00005
Al4 0.00948 0.00183 0.00068
Al5 -0.00111 -0.00047 0.00083
Al6 -0.00016 0.00005 -0.00075
Al7 -0.00035 0.00000 -0.00045
Al8 -0.00038 -0.00049 -0.00256
Al9 0.00036 0.00032 -0.00066
Al10 -0.00075 -0.00074 0.00091
Cl1 -0.00008 0.00040 -0.00084
Cl2 0.00035 -0.00137 0.00081
Cl3 0.00756 0.01474 -0.00325
Cl4 0.00838 -0.00919 0.00436
Cl5 -0.00146 -0.00078 -0.00256
Cl6 -0.00166 -0.00017 -0.00023
Cl7 0.00037 -0.00023 0.00048
Cl8 -0.00001 0.00106 -0.00116
Cl9 -0.00011 -0.00030 0.00023
Cl10 0.00003 0.00016 0.00060
Cl11 0.00040 -0.00002 0.00001
Cl12 -0.00172 -0.00128 0.00184
Cl13 -0.00192 -0.00192 -0.00221
Cl14 0.00000 -0.00004 0.00027
Cl15 0.00067 -0.00015 -0.00022
Cl16 0.00020 0.00013 0.00018
Cl17 0.00000 -0.00014 0.00027
Cl18 0.00018 -0.00009 0.00054
Cl19 0.00017 -0.00021 0.00049
Cl20 0.00014 0.00048 -0.00066
Cl21 -0.00024 -0.00032 0.00005
Cl22 0.00006 0.00003 0.00032
Cl23 -0.00109 0.00008 -0.00019
Cl24 0.00060 0.00026 -0.00053
Cl25 -0.00006 -0.00009 -0.00002
Cl26 0.00010 -0.00018 0.00090
Cl27 0.00015 -0.00032 -0.00021
Cl28 0.00044 0.00024 -0.00005
Cl29 0.00003 0.00000 0.00007
Cl30 -0.00032 -0.00023 -0.00031
Cl31 -0.00013 0.00024 -0.00054
Cl32 -0.02922 -0.00133 -0.00642
Cl33 0.00185 0.00052 0.00139
Cl34 0.00069 -0.00014 -0.00086
Cl35 0.00152 -0.00124 0.00001
Cl36 0.00060 0.00075 0.00039
Cl37 0.00015 0.00022 0.00048
Cl38 0.00001 -0.00011 0.00012
Cl39 0.00001 0.00012 0.00005
Cl40 0.00126 0.00105 0.00315
Cl41 -0.00032 -0.00005 0.00010
Cl42 0.00049 0.00003 0.00010
Bi1 -0.00119 0.00148 -0.00019
Bi2 0.00544 0.00095 0.00516
Bi3 0.00081 0.00012 0.00066
Bi4 0.00018 0.00017 -0.00131

Cl32 moved by -0.01500 0.00000 -0.00001; energy -100600.673358
Al1 -0.00053 0.00388 0.00038
Al2 0.00145 -0.00006 -0.00078
Al3 -0.00031 -0.00038 -0.00002
Al4 -0.00985 -0.00130 -0.00012
Al5 -0.00004 -0.00034 0.00049
Al6 -0.00019 0.00006 0.00055
Al7 -0.00015 -0.00040 -0.00004
Al8 0.00051 0.00126 0.00378
Al9 0.00079 0.00021 -0.00049
Al10 0.00100 -0.00010 0.00073
Cl1 0.00020 0.00025 -0.00057
Cl2 0.00023 -0.00111 0.00082
Cl3 -0.00761 -0.01497 0.00343
Cl4 -0.00860 0.00854 -0.00521
Cl5 0.00244 0.00018 0.00247
Cl6 0.00189 0.00018 0.00059
Cl7 -0.00017 -0.00009 -0.00024
Cl8 -0.00008 0.00000 0.00014
Cl9 0.00016 -0.00025 0.00007
Cl10 -0.00025 0.00014 0.00027
Cl11 -0.00057 -0.00052 -0.00039
Cl12 0.00195 0.00063 -0.00244
Cl13 0.00211 0.00172 0.00210
Cl14 0.00004 -0.00009 0.00031
Cl15 -0.00009 0.00012 -0.00020
Cl16 0.00010 -0.00064 -0.00055
Cl17 -0.00051 -0.00036 0.00027
Cl18 0.00014 -0.00006 0.00039
Cl19 0.00018 0.00003 -0.00095
Cl20 0.00002 0.00033 -0.00052
Cl21 -0.00025 -0.00027 0.00000
Cl22 0.00025 -0.00001 0.00029
Cl23 0.00103 -0.00006 0.00010
Cl24 -0.00171 -0.00109 -0.00082
Cl25 -0.00017 -0.00002 -0.00020
Cl26 -0.00012 0.00011 0.00050
Cl27 -0.00002 0.00062 0.00039
Cl28 0.00059 0.00038 0.00013
Cl29 0.00011 0.00014 -0.00012
Cl30 -0.00017 -0.00026 -0.00030
Cl31 -0.00007 -0.00009 -0.00057
Cl32 0.02914 0.00141 0.00646
Cl33 -0.00203 -0.00066 -0.00152
Cl34 -0.00084 0.00009 0.00037
Cl35 -0.00164 0.00190 -0.00063
Cl36 -0.00096 -0.00053 0.00083
Cl37 0.00020 0.00017 0.00062
Cl38 -0.00003 -0.00013 -0.00035
Cl39 -0.00028 0.00012 0.00009
Cl40 -0.00183 -0.00098 -0.00270
Cl41 -0.00029 -0.00025 0.00001
Cl42 -0.00025 -0.00005 -0.00018
Bi1 -0.00017 0.00102 0.00047
Bi2 -0.00519 -0.00017 -0.00569
Bi3 0.00062 0.00110 0.00067
Bi4 -0.00018 0.00068 -0.00210

Cl32 moved by 0.00364 0.01455 0.00000; energy -100600.672823
Al1 0.00023 -0.00624 0.00223
Al2 0.00047 0.00038 -0.00016
Al3 -0.00035 -0.00110 0.00018
Al4 0.00129 0.05109 -0.00545
Al5 -0.00040 -0.00048 0.00021
Al6 -0.00008 -0.00018 0.00064
Al7 -0.00048 -0.00028 -0.00039
Al8 0.00195 0.00240 0.00244
Al9 0.00082 0.00046 -0.00048
Al10 0.00014 0.00042 0.00066
Cl1 0.00000 -0.00009 -0.00037
Cl2 0.00017 -0.00082 0.00084
Cl3 0.01315 0.01763 -0.00418
Cl4 -0.00706 0.00370 -0.00360
Cl5 0.00048 -0.00046 -0.00128
Cl6 -0.00085 0.00011 -0.00038
Cl7 0.00003 -0.00031 -0.00005
Cl8 0.00009 0.00176 -0.00139
Cl9 0.00009 0.00000 -0.00002
Cl10 -0.00026 0.00012 0.00025
Cl11 -0.00041 -0.00107 -0.00031
Cl12 -0.00226 0.00263 -0.01032
Cl13 -0.00055 0.01003 0.01353
Cl14 0.00005 0.00066 0.00011
Cl15 0.00050 0.00113 -0.00044
Cl16 0.00065 0.00048 0.00060
Cl17 -0.00034 -0.00050 0.00024
Cl18 0.00009 -0.00004 0.00039
Cl19 0.00005 0.00011 -0.00086
Cl20 0.00001 0.00042 -0.00024
Cl21 -0.00018 -0.00014 -0.00001
Cl22 0.00016 0.00009 0.00018
Cl23 0.00010 0.00165 -0.00039
Cl24 0.00065 0.00104 -0.00003
Cl25 -0.00014 0.00007 0.00009
Cl26 -0.00001 -0.00007 0.00051
Cl27 0.00018 -0.00145 -0.00200
Cl28 0.00069 0.00032 -0.00007
Cl29 0.00011 0.00031 -0.00016
Cl30 -0.00015 -0.00010 -0.00033
Cl31 0.00003 0.00225 -0.00021
Cl32 -0.00846 -0.10080 -0.00857
Cl33 0.00087 -0.00095 0.00058
Cl34 -0.00024 0.00001 -0.00020
Cl35 -0.00205 0.00221 -0.00082
Cl36 0.00173 0.00092 0.00016
Cl37 0.00024 0.00050 0.00000
Cl38 -0.00035 -0.00030 -0.00060
Cl39 -0.00023 -0.00014 -0.00004
Cl40 -0.00067 -0.00016 -0.00151
Cl41 -0.00014 0.00011 -0.00005
Cl42 0.00009 -0.00004 0.00011
Bi1 -0.00164 -0.00146 -0.00053
Bi2 0.00307 0.01635 0.02058
Bi3 0.00060 -0.00071 0.00032
Bi4 -0.00145 -0.00145 0.00056

Cl32 moved by -0.00364 -0.01455 0.00000; energy -100600.672794
Al1 0.00025 0.00662 -0.00018
Al2 -0.00043 -0.00041 -0.00154
Al3 0.00000 0.00035 -0.00024
Al4 -0.00124 -0.05591 0.00735
Al5 -0.00076 -0.00032 0.00111
Al6 -0.00028 0.00029 -0.00083
Al7 -0.00003 -0.00011 -0.00012
Al8 -0.00182 -0.00160 -0.00122
Al9 0.00032 0.00005 -0.00067
Al10 0.00010 -0.00126 0.00096
Cl1 0.00012 0.00074 -0.00104
Cl2 0.00041 -0.00166 0.00079
Cl3 -0.01349 -0.01796 0.00441
Cl4 0.00672 -0.00413 0.00268
Cl5 0.00042 -0.00018 0.00125
Cl6 0.00109 -0.00009 0.00076
Cl7 0.00017 -0.00001 0.00030
Cl8 -0.00018 -0.00070 0.00038
Cl9 -0.00004 -0.00055 0.00032
Cl10 0.00004 0.00017 0.00062
Cl11 0.00024 0.00052 -0.00006
Cl12 0.00253 -0.00330 0.00986
Cl13 0.00081 -0.01061 -0.01401
Cl14 -0.00001 -0.00080 0.00046
Cl15 0.00009 -0.00115 0.00002
Cl16 -0.00036 -0.00098 -0.00097
Cl17 -0.00016 0.00002 0.00030
Cl18 0.00023 -0.00011 0.00054
Cl19 0.00030 -0.00030 0.00040
Cl20 0.00015 0.00038 -0.00093
Cl21 -0.00030 -0.00045 0.00006
Cl22 0.00014 -0.00007 0.00043
Cl23 -0.00015 -0.00162 0.00031
Cl24 -0.00176 -0.00187 -0.00132
Cl25 -0.00008 -0.00018 -0.00032
Cl26 0.00000 -0.00001 0.00090
Cl27 -0.00005 0.00179 0.00211
Cl28 0.00035 0.00029 0.00014
Cl29 0.00003 -0.00017 0.00011
Cl30 -0.00033 -0.00039 -0.00028
Cl31 -0.00023 -0.00204 -0.00088
Cl32 0.00829 0.10636 0.00782
Cl33 -0.00109 0.00079 -0.00076
Cl34 0.00013 -0.00006 -0.00032
Cl35 0.00195 -0.00161 0.00019
Cl36 -0.00204 -0.00070 0.00104
Cl37 0.00011 -0.00011 0.00109
Cl38 0.00032 0.00005 0.00038
Cl39 -0.00003 0.00038 0.00018
Cl40 0.00013 0.00027 0.00206
Cl41 -0.00048 -0.00041 0.00016
Cl42 0.00015 0.00001 -0.00018
Bi1 0.00028 0.00396 0.00083
Bi2 -0.00283 -0.01551 -0.02148
Bi3 0.00084 0.00194 0.00100
Bi4 0.00144 0.00235 -0.00394

Cl32 moved by 0.00008 0.00065 0.01499; energy -100600.672864
Al1 0.00061 0.00283 0.00128
Al2 -0.00836 0.00007 -0.00330
Al3 -0.00023 -0.00011 -0.00161
Al4 -0.00011 0.01183 0.01204
Al5 -0.00047 -0.00067 0.00259
Al6 -0.00024 0.00058 -0.00297
Al7 -0.00067 0.00065 -0.00406
Al8 -0.00591 0.00079 -0.00277
Al9 -0.00036 -0.00053 -0.00068
Al10 -0.00099 -0.00111 0.00106
Cl1 0.00015 0.00071 -0.00151
Cl2 0.00032 -0.00067 -0.00002
Cl3 -0.00382 -0.00582 -0.00078
Cl4 0.00467 -0.00432 -0.00050
Cl5 -0.00520 -0.00263 0.00056
Cl6 0.00525 -0.00005 -0.00084
Cl7 0.00149 -0.00075 0.00279
Cl8 -0.00019 -0.00007 0.00028
Cl9 -0.00028 -0.00041 0.00065
Cl10 0.00026 0.00036 0.00128
Cl11 0.00040 -0.00035 0.00002
Cl12 0.00522 -0.01240 0.02059
Cl13 -0.00043 0.00804 -0.00062
Cl14 0.00002 -0.00055 0.00117
Cl15 0.00033 -0.00001 -0.00053
Cl16 0.00012 -0.00098 -0.00154
Cl17 0.00121 0.00068 0.00030
Cl18 -0.00002 0.00001 0.00111
Cl19 0.00071 -0.00085 0.00117
Cl20 0.00013 0.00078 -0.00101
Cl21 -0.00027 -0.00036 0.00042
Cl22 0.00025 0.00019 0.00097
Cl23 -0.00015 -0.00094 -0.00076
Cl24 -0.00125 -0.00124 -0.00157
Cl25 -0.00002 0.00019 -0.00078
Cl26 0.00060 -0.00098 0.00229
Cl27 -0.00061 -0.00352 -0.00124
Cl28 -0.00007 0.00003 -0.00098
Cl29 -0.00007 -0.00007 0.00038
Cl30 -0.00002 -0.00007 0.00055
Cl31 -0.00017 0.00053 -0.00005
Cl32 -0.00645 -0.01083 -0.09442
Cl33 0.00332 0.00058 0.00129
Cl34 -0.00115 0.00021 0.00127
Cl35 0.00036 0.00027 -0.00080
Cl36 -0.00044 -0.00014 -0.00059
Cl37 0.00016 -0.00028 0.00080
Cl38 0.00064 -0.00030 0.00183
Cl39 0.00032 0.00046 0.00031
Cl40 0.00698 0.00614 0.01880
Cl41 -0.00067 -0.00072 0.00057
Cl42 0.00058 0.00023 0.00133
Bi1 -0.00073 0.00114 0.00309
Bi2 0.00271 0.00960 0.04529
Bi3 0.00077 0.00122 -0.00167
Bi4 0.00177 0.00361 -0.00049

Cl32 moved by -0.00008 -0.00065 -0.01499; energy -100600.672839
Al1 -0.00012 -0.00255 0.00079
Al2 0.00863 -0.00011 0.00163
Al3 -0.00011 -0.00063 0.00155
Al4 -0.00025 -0.01192 -0.01135
Al5 -0.00068 -0.00015 -0.00129
Al6 -0.00013 -0.00045 0.00280
Al7 0.00016 -0.00108 0.00362
Al8 0.00602 0.00001 0.00410
Al9 0.00153 0.00108 -0.00049
Al10 0.00125 0.00028 0.00059
Cl1 -0.00004 -0.00006 0.00010
Cl2 0.00026 -0.00182 0.00167
Cl3 0.00401 0.00607 0.00083
Cl4 -0.00516 0.00397 -0.00054
Cl5 0.00625 0.00204 -0.00061
Cl6 -0.00514 0.00007 0.00126
Cl7 -0.00131 0.00044 -0.00259
Cl8 0.00010 0.00115 -0.00134
Cl9 0.00034 -0.00016 -0.00035
Cl10 -0.00048 -0.00007 -0.00042
Cl11 -0.00058 -0.00020 -0.00041
Cl12 -0.00489 0.01134 -0.02064
Cl13 0.00064 -0.00839 0.00053
Cl14 0.00001 0.00041 -0.00059
Cl15 0.00025 -0.00003 0.00011
Cl16 0.00018 0.00049 0.00120
Cl17 -0.00176 -0.00119 0.00025
Cl18 0.00034 -0.00016 -0.00018
Cl19 -0.00036 0.00067 -0.00166
Cl20 0.00002 0.00003 -0.00017
Cl21 -0.00021 -0.00023 -0.00037
Cl22 0.00005 -0.00017 -0.00037
Cl23 0.00009 0.00097 0.00067
Cl24 0.00017 0.00043 0.00024
Cl25 -0.00021 -0.00031 0.00057
Cl26 -0.00063 0.00092 -0.00090
Cl27 0.00075 0.00388 0.00145
Cl28 0.00111 0.00059 0.00107
Cl29 0.00022 0.00020 -0.00043
Cl30 -0.00047 -0.00042 -0.00117
Cl31 -0.00004 -0.00039 -0.00108
Cl32 0.00677 0.01221 0.09824
Cl33 -0.00349 -0.00073 -0.00145
Cl34 0.00099 -0.00027 -0.00178
Cl35 -0.00043 0.00032 0.00019
Cl36 0.00005 0.00033 0.00182
Cl37 0.00018 0.00068 0.00031
Cl38 -0.00067 0.00006 -0.00208
Cl39 -0.00059 -0.00022 -0.00018
Cl40 -0.00773 -0.00625 -0.01888
Cl41 0.00006 0.00044 -0.00048
Cl42 -0.00035 -0.00025 -0.00141
Bi1 -0.00063 0.00138 -0.00287
Bi2 -0.00292 -0.00946 -0.04963
Bi3 0.00066 -0.00003 0.00307
Bi4 -0.00177 -0.00276 -0.00296

Cl33 moved by 0.01500 0.00000 0.00001; energy -100600.672719
Al1 -0.00093 0.00042 0.00082
Al2 -0.00047 0.00057 -0.00137
Al3 0.00006 -0.00095 0.00048
Al4 -0.00185 -0.00191 -0.00436
Al5 0.00026 -0.00349 0.00399
Al6 0.00059 -0.00251 0.00029
Al7 -0.00631 -0.00023 -0.00074
Al8 0.01624 -0.01400 0.00309
Al9 0.00102 0.00029 -0.00046
Al10 0.04845 -0.00437 0.00087
Cl1 0.00822 0.00080 -0.01125
Cl2 0.00021 -0.00101 0.00063
Cl3 0.00110 0.00040 0.00052
Cl4 -0.00167 0.00293 0.00187
Cl5 0.00021 -0.00046 0.00003
Cl6 0.00045 -0.00006 0.00019
Cl7 0.00051 -0.00055 0.00055
Cl8 0.00027 0.00006 -0.00052
Cl9 0.00001 0.00016 0.00001
Cl10 -0.00073 0.00048 0.00044
Cl11 0.01465 -0.02353 0.00373
Cl12 0.01132 0.01073 0.00101
Cl13 0.00026 -0.00014 0.00031
Cl14 -0.00002 0.00006 0.00014
Cl15 0.00038 0.00053 -0.00077
Cl16 0.00053 -0.00020 0.00007
Cl17 -0.00016 -0.00032 0.00031
Cl18 -0.00031 0.00022 -0.00019
Cl19 -0.00080 0.00042 -0.00009
Cl20 0.00600 0.00844 -0.00432
Cl21 0.00099 0.00022 -0.00006
Cl22 0.00035 -0.00020 0.00001
Cl23 0.00053 0.00075 0.00033
Cl24 -0.00012 -0.00052 -0.00082
Cl25 -0.00016 0.00001 -0.00031
Cl26 0.00103 -0.00025 0.00156
Cl27 -0.00004 -0.00023 0.00015
Cl28 0.00000 0.00065 -0.00057
Cl29 -0.00017 0.00033 -0.00015
Cl30 -0.00019 -0.00023 -0.00047
Cl31 0.00016 -0.00055 -0.00048
Cl32 0.00193 0.00062 0.00360
Cl33 -0.11531 0.01463 -0.00250
Cl34 0.00199 0.00016 0.00022
Cl35 0.00074 0.00096 -0.00082
Cl36 -0.00132 0.00039 0.00027
Cl37 0.00014 0.00027 0.00047
Cl38 -0.00159 0.00389 -0.00333
Cl39 -0.00025 -0.00010 0.00012
Cl40 0.00030 0.00015 0.00088
Cl41 0.00230 -0.00063 -0.00028
Cl42 0.01319 0.00267 0.00917
Bi1 -0.00123 0.00050 0.00082
Bi2 -0.00050 0.00061 -0.00276
Bi3 -0.00108 0.00269 0.00113
Bi4 0.00081 0.00044 -0.00148

Cl33 moved by -0.01500 0.00000 -0.00001; energy -100600.672750
Al1 0.00142 -0.00005 0.00123
Al2 0.00060 -0.00059 -0.00030
Al3 -0.00041 0.00020 -0.00055
Al4 0.00143 0.00214 0.00494
Al5 -0.00142 0.00266 -0.00268
Al6 -0.00094 0.00257 -0.00047
Al7 0.00581 -0.00018 0.00027
Al8 -0.01621 0.01479 -0.00186
Al9 0.00015 0.00024 -0.00069
Al10 -0.04288 0.00366 0.00060
Cl1 -0.00797 -0.00017 0.00963
Cl2 0.00037 -0.00147 0.00101
Cl3 -0.00102 -0.00034 -0.00040
Cl4 0.00135 -0.00325 -0.00272
Cl5 0.00075 -0.00014 -0.00005
Cl6 -0.00026 0.00008 0.00019
Cl7 -0.00032 0.00022 -0.00032
Cl8 -0.00036 0.00101 -0.00051
Cl9 0.00005 -0.00071 0.00029
Cl10 0.00050 -0.00018 0.00042
Cl11 -0.01463 0.02252 -0.00402
Cl12 -0.01125 -0.01168 -0.00150
Cl13 -0.00005 -0.00012 -0.00049
Cl14 0.00006 -0.00020 0.00044
Cl15 0.00020 -0.00056 0.00035
Cl16 -0.00024 -0.00031 -0.00043
Cl17 -0.00036 -0.00018 0.00023
Cl18 0.00062 -0.00037 0.00110
Cl19 0.00114 -0.00059 -0.00038
Cl20 -0.00577 -0.00750 0.00310
Cl21 -0.00147 -0.00081 0.00010
Cl22 -0.00004 0.00022 0.00060
Cl23 -0.00058 -0.00074 -0.00042
Cl24 -0.00098 -0.00031 -0.00053
Cl25 -0.00007 -0.00013 0.00008
Cl26 -0.00105 0.00018 -0.00014
Cl27 0.00018 0.00055 0.00005
Cl28 0.00103 -0.00003 0.00066
Cl29 0.00032 -0.00019 0.00010
Cl30 -0.00030 -0.00025 -0.00014
Cl31 -0.00037 0.00071 -0.00065
Cl32 -0.00195 -0.00042 -0.00315
Cl33 0.10951 -0.01455 0.00245
Cl34 -0.00213 -0.00022 -0.00075
Cl35 -0.00082 -0.00036 0.00020
Cl36 0.00094 -0.00021 0.00096
Cl37 0.00021 0.00012 0.00062
Cl38 0.00159 -0.00401 0.00297
Cl39 -0.00002 0.00034 0.00002
Cl40 -0.00091 -0.00011 -0.00053
Cl41 -0.00298 0.00035 0.00041
Cl42 -0.01275 -0.00263 -0.00902
Bi1 -0.00013 0.00201 -0.00055
Bi2 0.00068 0.00004 0.00192
Bi3 0.00252 -0.00149 0.00022
Bi4 -0.00080 0.00044 -0.00193

Cl33 moved by 0.00364 0.01455 0.00000; energy -100600.672775
Al1 -0.00034 -0.00133 0.00068
Al2 -0.00009 0.00084 -0.00094
Al3 -0.00050 -0.00198 -0.00105
Al4 -0.00425 -0.00020 -0.00337
Al5 -0.00148 -0.00085 0.00612
Al6 -0.00029 -0.00429 0.00141
Al7 -0.00402 0.00070 -0.00010
Al8 0.00111 0.04277 -0.00610
Al9 0.00138 0.00040 0.00022
Al10 -0.00360 0.01488 -0.00007
Cl1 0.00216 -0.00187 -0.00361
Cl2 0.00015 -0.00086 0.00061
Cl3 0.00051 0.00035 0.00042
Cl4 0.00275 0.01149 0.00789
Cl5 0.00021 -0.00079 0.00004
Cl6 0.00024 -0.00013 0.00015
Cl7 0.00046 -0.00107 0.00028
Cl8 0.00000 0.00160 -0.00072
Cl9 0.00065 0.00102 -0.00001
Cl10 -0.00065 0.00034 -0.00007
Cl11 -0.01890 0.00863 -0.00210
Cl12 0.01076 0.00746 0.00041
Cl13 0.00069 -0.00060 0.00093
Cl14 0.00006 0.00027 0.00012
Cl15 0.00076 0.00111 -0.00112
Cl16 0.00035 0.00001 0.00005
Cl17 -0.00035 -0.00033 0.00023
Cl18 -0.00029 0.00048 -0.00075
Cl19 0.00004 0.00156 -0.00112
Cl20 0.01210 0.01149 -0.00738
Cl21 0.00022 0.00002 -0.00003
Cl22 -0.00011 0.00217 0.00243
Cl23 0.00080 0.00104 0.00013
Cl24 -0.00054 -0.00011 -0.00042
Cl25 -0.00021 0.00023 -0.00033
Cl26 0.00061 -0.00047 0.00161
Cl27 -0.00024 -0.00032 0.00019
Cl28 0.00046 0.00039 -0.00036
Cl29 0.00037 0.00082 -0.00027
Cl30 -0.00035 0.00000 -0.00006
Cl31 -0.00022 0.00123 -0.00073
Cl32 0.00105 -0.00077 0.00176
Cl33 -0.01333 -0.10600 0.01507
Cl34 0.00079 -0.00097 -0.00036
Cl35 0.00084 0.00076 -0.00113
Cl36 -0.00055 0.00123 -0.00296
Cl37 0.00027 0.00026 0.00005
Cl38 0.00058 0.00876 -0.01110
Cl39 -0.00038 -0.00023 0.00007
Cl40 -0.00003 -0.00005 0.00032
Cl41 -0.00003 -0.00017 -0.00002
Cl42 0.00929 -0.00013 0.00532
Bi1 -0.00141 -0.00025 0.00046
Bi2 -0.00012 0.00158 -0.00131
Bi3 0.00182 -0.00099 0.00047
Bi4 0.00076 0.00085 0.00018

Cl33 moved by -0.00364 -0.01455 0.00000; energy -100600.672753
Al1 0.00084 0.00170 0.00137
Al2 0.00022 -0.00088 -0.00073
Al3 0.00015 0.00123 0.00097
Al4 0.00391 0.00040 0.00395
Al5 0.00033 0.00011 -0.00479
Al6 -0.00007 0.00441 -0.00159
Al7 0.00354 -0.00111 -0.00038
Al8 -0.00119 -0.04704 0.00847
Al9 -0.00023 0.00013 -0.00138
Al10 0.00416 -0.01571 0.00170
Cl1 -0.00214 0.00250 0.00231
Cl2 0.00043 -0.00163 0.00103
Cl3 -0.00043 -0.00028 -0.00031
Cl4 -0.00316 -0.01222 -0.00906
Cl5 0.00074 0.00019 -0.00006
Cl6 -0.00005 0.00014 0.00023
Cl7 -0.00027 0.00076 -0.00006
Cl8 -0.00009 -0.00053 -0.00031
Cl9 -0.00059 -0.00157 0.00032
Cl10 0.00044 -0.00004 0.00094
Cl11 0.01894 -0.00913 0.00174
Cl12 -0.01076 -0.00833 -0.00091
Cl13 -0.00050 0.00035 -0.00112
Cl14 -0.00002 -0.00042 0.00046
Cl15 -0.00018 -0.00115 0.00070
Cl16 -0.00006 -0.00051 -0.00041
Cl17 -0.00017 -0.00017 0.00031
Cl18 0.00062 -0.00064 0.00169
Cl19 0.00032 -0.00174 0.00066
Cl20 -0.01161 -0.01043 0.00607
Cl21 -0.00071 -0.00061 0.00008
Cl22 0.00040 -0.00208 -0.00175
Cl23 -0.00086 -0.00103 -0.00021
Cl24 -0.00056 -0.00072 -0.00092
Cl25 -0.00002 -0.00035 0.00011
Cl26 -0.00063 0.00039 -0.00021
Cl27 0.00037 0.00065 0.00001
Cl28 0.00057 0.00022 0.00045
Cl29 -0.00023 -0.00069 0.00022
Cl30 -0.00014 -0.00049 -0.00055
Cl31 0.00000 -0.00108 -0.00040
Cl32 -0.00103 0.00101 -0.00123
Cl33 0.01283 0.11102 -0.01636
Cl34 -0.00093 0.00091 -0.00016
Cl35 -0.00092 -0.00018 0.00051
Cl36 0.00017 -0.00103 0.00412
Cl37 0.00008 0.00012 0.00104
Cl38 -0.00060 -0.00906 0.01103
Cl39 0.00012 0.00048 0.00006
Cl40 -0.00058 0.00010 0.00004
Cl41 -0.00059 -0.00013 0.00012
Cl42 -0.00908 0.00007 -0.00539
Bi1 0.00004 0.00277 -0.00020
Bi2 0.00031 -0.00095 0.00045
Bi3 -0.00037 0.00222 0.00090
Bi4 -0.00076 0.00003 -0.00359

Cl33 moved by 0.00008 0.00065 0.01499; energy -100600.673228
Al1 0.00008 0.00013 0.00143
Al2 -0.00020 0.00026 -0.00168
Al3 0.00003 0.00021 -0.00033
Al4 -0.00211 0.00050 0.00092
Al5 -0.00072 0.00205 -0.00048
Al6 -0.00054 0.00406 -0.00007
Al7 -0.00285 0.00008 0.00073
Al8 0.00012 -0.00626 0.01117
Al9 -0.00011 0.00052 -0.00159
Al10 0.00251 -0.00091 0.00997
Cl1 -0.00916 0.00021 0.00746
Cl2 0.00040 -0.00144 0.00134
Cl3 0.00000 0.00002 -0.00007
Cl4 0.00170 0.00778 0.00300
Cl5 0.00051 -0.00033 0.00002
Cl6 0.00014 0.00006 0.00066
Cl7 0.00029 -0.00044 0.00023
Cl8 0.00001 0.00054 -0.00080
Cl9 -0.00050 -0.00099 0.00034
Cl10 0.00041 -0.00010 0.00064
Cl11 0.00252 -0.00236 -0.00401
Cl12 -0.00048 -0.00121 -0.00178
Cl13 0.00030 -0.00028 0.00023
Cl14 -0.00001 -0.00025 0.00064
Cl15 0.00013 -0.00004 -0.00008
Cl16 0.00009 -0.00024 -0.00022
Cl17 -0.00021 -0.00029 0.00043
Cl18 0.00065 -0.00054 0.00180
Cl19 0.00023 -0.00064 -0.00111
Cl20 -0.00209 -0.00221 -0.00078
Cl21 0.00027 0.00017 -0.00017
Cl22 0.00030 0.00082 0.00060
Cl23 0.00029 0.00007 -0.00013
Cl24 -0.00066 -0.00044 -0.00072
Cl25 -0.00002 -0.00022 0.00030
Cl26 0.00046 -0.00012 0.00154
Cl27 0.00016 0.00011 0.00016
Cl28 0.00076 0.00017 0.00054
Cl29 -0.00001 -0.00013 -0.00002
Cl30 -0.00031 -0.00037 -0.00040
Cl31 -0.00003 0.00008 -0.00078
Cl32 0.00148 0.00040 0.00165
Cl33 -0.00242 0.01170 -0.04702
Cl34 -0.00007 -0.00013 -0.00123
Cl35 -0.00051 -0.00028 -0.00004
Cl36 0.00006 -0.00161 0.00350
Cl37 0.00011 0.00015 0.00094
Cl38 -0.00077 -0.01325 0.01103
Cl39 0.00003 0.00006 0.00019
Cl40 -0.00023 0.00010 0.00058
Cl41 -0.00075 -0.00010 0.00025
Cl42 0.01132 0.00159 0.00505
Bi1 -0.00034 0.00181 -0.00058
Bi2 -0.00002 0.00038 -0.00138
Bi3 0.00018 0.00060 0.00127
Bi4 -0.00046 0.00059 -0.00313

Cl33 moved by -0.00008 -0.00065 -0.01499; energy -100600.673230
Al1 0.00042 0.00023 0.00061
Al2 0.00033 -0.00029 0.00001
Al3 -0.00038 -0.00095 0.00026
Al4 0.00174 -0.00029 -0.00036
Al5 -0.00042 -0.00286 0.00179
Al6 0.00017 -0.00392 -0.00010
Al7 0.00235 -0.00048 -0.00120
Al8 -0.00011 0.00723 -0.01010
Al9 0.00126 0.00001 0.00043
Al10 -0.00256 0.00017 -0.00838
Cl1 0.00950 0.00042 -0.00903
Cl2 0.00018 -0.00104 0.00030
Cl3 0.00008 0.00005 0.00019
Cl4 -0.00209 -0.00834 -0.00396
Cl5 0.00044 -0.00027 -0.00005
Cl6 0.00005 -0.00005 -0.00028
Cl7 -0.00010 0.00012 0.00000
Cl8 -0.00010 0.00053 -0.00023
Cl9 0.00055 0.00043 -0.00004
Cl10 -0.00062 0.00039 0.00023
Cl11 -0.00285 0.00199 0.00359
Cl12 0.00077 0.00053 0.00126
Cl13 -0.00010 0.00003 -0.00041
Cl14 0.00005 0.00011 -0.00006
Cl15 0.00045 0.00001 -0.00033
Cl16 0.00020 -0.00026 -0.00015
Cl17 -0.00031 -0.00020 0.00011
Cl18 -0.00032 0.00038 -0.00086
Cl19 0.00012 0.00046 0.00064
Cl20 0.00224 0.00300 -0.00038
Cl21 -0.00075 -0.00076 0.00022
Cl22 0.00001 -0.00078 0.00002
Cl23 -0.00035 -0.00006 0.00005
Cl24 -0.00044 -0.00038 -0.00062
Cl25 -0.00021 0.00010 -0.00052
Cl26 -0.00048 0.00005 -0.00013
Cl27 -0.00003 0.00022 0.00004
Cl28 0.00027 0.00044 -0.00046
Cl29 0.00015 0.00027 -0.00003
Cl30 -0.00017 -0.00012 -0.00021
Cl31 -0.00018 0.00008 -0.00034
Cl32 -0.00150 -0.00018 -0.00114
Cl33 0.00238 -0.01196 0.04698
Cl34 -0.00007 0.00007 0.00070
Cl35 0.00044 0.00088 -0.00058
Cl36 -0.00043 0.00187 -0.00238
Cl37 0.00024 0.00023 0.00015
Cl38 0.00072 0.01268 -0.01098
Cl39 -0.00030 0.00018 -0.00005
Cl40 -0.00038 -0.00006 -0.00022
Cl41 0.00011 -0.00019 -0.00013
Cl42 -0.01089 -0.00158 -0.00504
Bi1 -0.00102 0.00070 0.00084
Bi2 0.00020 0.00026 0.00052
Bi3 0.00126 0.00060 0.00007
Bi4 0.00046 0.00029 -0.00028

Cl34 moved by 0.01500 0.00000 0.00001; energy -100600.672698
Al1 0.00037 0.00001 0.00189
Al2 0.00075 -0.00061 -0.00288
Al3 -0.00107 0.00009 -0.00025
Al4 -0.00149 0.00095 0.00111
Al5 0.00059 0.00113 -0.00318
Al6 -0.00033 -0.00017 0.00068
Al7 0.01561 -0.00450 -0.01525
Al8 -0.00600 0.00009 0.00083
Al9 0.00105 0.00016 -0.00072
Al10 0.04875 -0.00315 -0.00167
Cl1 0.00502 0.00033 0.00779
Cl2 0.00018 -0.00116 0.00091
Cl3 0.00012 -0.00082 -0.00039
Cl4 0.00109 -0.00015 -0.00029
Cl5 0.00082 -0.00019 -0.00001
Cl6 0.00001 0.00006 0.00042
Cl7 -0.00141 -0.00083 0.00383
Cl8 0.00003 0.00179 -0.00134
Cl9 0.00042 -0.00022 0.00008
Cl10 -0.00036 0.00014 0.00033
Cl11 0.01344 0.00875 -0.00131
Cl12 0.00278 -0.00087 -0.00041
Cl13 0.00027 -0.00027 -0.00004
Cl14 0.00014 -0.00027 0.00052
Cl15 -0.00031 -0.00042 0.00041
Cl16 -0.00010 -0.00035 -0.00053
Cl17 -0.00068 -0.00054 0.00071
Cl18 0.00014 -0.00006 0.00042
Cl19 0.00123 0.00066 -0.00091
Cl20 0.00780 -0.00912 0.00472
Cl21 -0.00144 0.00311 0.00184
Cl22 0.00132 0.00007 0.00043
Cl23 0.00041 -0.00006 -0.00012
Cl24 -0.00098 -0.00037 -0.00075
Cl25 -0.00018 -0.00007 0.00001
Cl26 -0.00092 0.00018 0.00103
Cl27 0.00035 0.00029 0.00011
Cl28 0.00062 0.00006 0.00059
Cl29 0.00012 -0.00001 0.00002
Cl30 0.00049 0.00001 0.00023
Cl31 -0.00004 0.00063 -0.00106
Cl32 0.00079 -0.00027 -0.00081
Cl33 0.00195 0.00030 -0.00012
Cl34 -0.11616 0.00917 0.01266
Cl35 -0.00121 0.00041 -0.00026
Cl36 0.00052 -0.00003 0.00137
Cl37 0.00040 -0.00006 0.00065
Cl38 0.00032 0.00000 -0.00067
Cl39 -0.00073 0.00032 0.00031
Cl40 -0.00025 0.00010 0.00052
Cl41 0.01368 0.00628 0.01168
Cl42 0.01540 -0.00691 -0.02181
Bi1 0.00024 0.00117 -0.00003
Bi2 -0.00016 0.00015 -0.00033
Bi3 -0.00271 -0.00550 0.00153
Bi4 -0.00071 0.00055 -0.00252

Cl34 moved by -0.01500 0.00000 -0.00001; energy -100600.672671
Al1 0.00013 0.00036 0.00015
Al2 -0.00062 0.00060 0.00127
Al3 0.00073 -0.00084 0.00019
Al4 0.00113 -0.00073 -0.00053
Al5 -0.00174 -0.00194 0.00450
Al6 -0.00004 0.00029 -0.00088
Al7 -0.01600 0.00410 0.01472
Al8 0.00611 0.00067 0.00039
Al9 0.00009 0.00037 -0.00043
Al10 -0.05410 0.00256 0.00288
Cl1 -0.00497 0.00032 -0.00931
Cl2 0.00040 -0.00132 0.00072
Cl3 -0.00004 0.00089 0.00051
Cl4 -0.00148 -0.00029 -0.00064
Cl5 0.00013 -0.00041 -0.00002
Cl6 0.00019 -0.00004 -0.00004
Cl7 0.00159 0.00057 -0.00377
Cl8 -0.00011 -0.00073 0.00032
Cl9 -0.00036 -0.00034 0.00023
Cl10 0.00015 0.00016 0.00054
Cl11 -0.01385 -0.00954 0.00097
Cl12 -0.00244 0.00014 -0.00010
Cl13 -0.00008 0.00001 -0.00015
Cl14 -0.00010 0.00013 0.00005
Cl15 0.00089 0.00039 -0.00083
Cl16 0.00040 -0.00015 0.00016
Cl17 0.00017 0.00005 -0.00018
Cl18 0.00018 -0.00009 0.00051
Cl19 -0.00088 -0.00086 0.00046
Cl20 -0.00777 0.01012 -0.00597
Cl21 0.00090 -0.00383 -0.00185
Cl22 -0.00103 -0.00005 0.00018
Cl23 -0.00047 0.00007 0.00004
Cl24 -0.00012 -0.00046 -0.00060
Cl25 -0.00004 -0.00005 -0.00024
Cl26 0.00090 -0.00026 0.00036
Cl27 -0.00021 0.00003 0.00008
Cl28 0.00041 0.00055 -0.00050
Cl29 0.00002 0.00015 -0.00007
Cl30 -0.00098 -0.00050 -0.00084
Cl31 -0.00016 -0.00048 -0.00006
Cl32 -0.00074 0.00049 0.00130
Cl33 -0.00217 -0.00045 -0.00006
Cl34 0.12188 -0.00952 -0.01312
Cl35 0.00114 0.00019 -0.00034
Cl36 -0.00091 0.00022 -0.00016
Cl37 -0.00005 0.00045 0.00045
Cl38 -0.00034 -0.00024 0.00044
Cl39 0.00047 -0.00007 -0.00018
Cl40 -0.00037 -0.00006 -0.00018
Cl41 -0.01407 -0.00649 -0.01128
Cl42 -0.01539 0.00703 0.02221
Bi1 -0.00160 0.00134 0.00031
Bi2 0.00035 0.00049 -0.00050
Bi3 0.00419 0.00669 -0.00019
Bi4 0.00071 0.00032 -0.00089

Cl34 moved by 0.00364 0.01455 0.00000; energy -100600.673203
Al1 0.00028 -0.00059 0.00170
Al2 -0.00006 0.00130 0.00025
Al3 -0.00045 -0.00070 -0.00055
Al4 -0.00064 0.00002 0.00064
Al5 -0.00091 0.00188 0.00166
Al6 -0.00025 -0.00055 0.00056
Al7 0.00260 0.01034 0.00842
Al8 -0.00475 0.00110 0.00112
Al9 0.00035 0.00010 -0.00078
Al10 0.00619 0.00855 0.00198
Cl1 0.00334 -0.00138 0.00368
Cl2 0.00032 -0.00124 0.00090
Cl3 -0.00059 0.00271 0.00168
Cl4 0.00071 -0.00010 -0.00009
Cl5 0.00049 -0.00045 0.00004
Cl6 0.00010 -0.00005 0.00036
Cl7 -0.00020 0.00082 -0.00819
Cl8 0.00003 0.00112 -0.00106
Cl9 0.00018 -0.00001 0.00008
Cl10 -0.00018 0.00025 0.00054
Cl11 0.01553 0.00730 -0.00161
Cl12 0.00015 -0.00012 -0.00052
Cl13 0.00017 -0.00015 0.00010
Cl14 0.00006 -0.00008 0.00056
Cl15 0.00043 0.00003 -0.00034
Cl16 0.00016 -0.00007 -0.00022
Cl17 -0.00011 0.00014 -0.00009
Cl18 0.00017 0.00001 0.00051
Cl19 0.00102 0.00109 -0.00107
Cl20 -0.00655 0.00485 -0.00386
Cl21 0.00223 0.01295 0.00836
Cl22 0.00117 0.00018 0.00063
Cl23 0.00005 0.00023 -0.00019
Cl24 -0.00064 -0.00035 -0.00066
Cl25 -0.00007 0.00006 0.00001
Cl26 -0.00018 -0.00087 0.00127
Cl27 0.00007 0.00006 0.00016
Cl28 0.00066 0.00012 0.00039
Cl29 0.00001 0.00031 -0.00010
Cl30 0.00014 -0.00009 0.00000
Cl31 -0.00012 0.00033 -0.00116
Cl32 0.00009 0.00008 0.00024
Cl33 0.00057 -0.00097 -0.00016
Cl34 -0.01980 -0.04639 -0.01704
Cl35 -0.00017 0.00077 -0.00193
Cl36 -0.00006 -0.00016 0.00051
Cl37 0.00024 0.00011 0.00081
Cl38 0.00033 -0.00016 -0.00075
Cl39 0.00004 0.00007 0.00006
Cl40 -0.00057 -0.00008 0.00005
Cl41 0.00559 0.00086 0.00456
Cl42 -0.00263 -0.00393 -0.00038
Bi1 -0.00079 0.00126 -0.00008
Bi2 0.00007 0.00053 -0.00065
Bi3 -0.00360 -0.00179 0.00187
Bi4 -0.00024 0.00074 -0.00221

Cl34 moved by -0.00364 -0.01455 0.00000; energy -100600.673204
Al1 0.00022 0.00098 0.00034
Al2 0.00020 -0.00133 -0.00190
Al3 0.00011 -0.00004 0.00048
Al4 0.00027 0.00021 -0.00007
Al5 -0.00025 -0.00270 -0.00036
Al6 -0.00011 0.00067 -0.00076
Al7 -0.00303 -0.01089 -0.00878
Al8 0.00489 -0.00035 0.00011
Al9 0.00080 0.00042 -0.00037
Al10 -0.00586 -0.00933 -0.00045
Cl1 -0.00324 0.00207 -0.00509
Cl2 0.00027 -0.00125 0.00074
Cl3 0.00070 -0.00274 -0.00164
Cl4 -0.00110 -0.00033 -0.00085
Cl5 0.00046 -0.00014 -0.00006
Cl6 0.00009 0.00006 0.00003
Cl7 0.00041 -0.00112 0.00847
Cl8 -0.00012 -0.00006 0.00003
Cl9 -0.00013 -0.00055 0.00023
Cl10 -0.00004 0.00005 0.00033
Cl11 -0.01610 -0.00803 0.00128
Cl12 0.00012 -0.00057 0.00000
Cl13 0.00003 -0.00010 -0.00029
Cl14 -0.00002 -0.00006 0.00001
Cl15 0.00016 -0.00007 -0.00007
Cl16 0.00012 -0.00043 -0.00015
Cl17 -0.00041 -0.00064 0.00062
Cl18 0.00015 -0.00017 0.00042
Cl19 -0.00068 -0.00129 0.00062
Cl20 0.00662 -0.00401 0.00267
Cl21 -0.00270 -0.01319 -0.00805
Cl22 -0.00086 -0.00017 -0.00002
Cl23 -0.00011 -0.00022 0.00011
Cl24 -0.00046 -0.00047 -0.00068
Cl25 -0.00015 -0.00018 -0.00024
Cl26 0.00016 0.00079 0.00012
Cl27 0.00006 0.00027 0.00004
Cl28 0.00038 0.00050 -0.00030
Cl29 0.00012 -0.00018 0.00005
Cl30 -0.00062 -0.00040 -0.00061
Cl31 -0.00008 -0.00019 0.00004
Cl32 -0.00007 0.00015 0.00029
Cl33 -0.00080 0.00083 -0.00003
Cl34 0.01977 0.04638 0.01640
Cl35 0.00009 -0.00017 0.00129
Cl36 -0.00032 0.00036 0.00070
Cl37 0.00011 0.00027 0.00028
Cl38 -0.00035 -0.00008 0.00052
Cl39 -0.00030 0.00018 0.00008
Cl40 -0.00004 0.00013 0.00030
Cl41 -0.00618 -0.00116 -0.00440
Cl42 0.00304 0.00384 0.00014
Bi1 -0.00057 0.00126 0.00035
Bi2 0.00012 0.00010 -0.00019
Bi3 0.00500 0.00301 -0.00050
Bi4 0.00024 0.00013 -0.00120

Cl34 moved by 0.00008 0.00065 0.01499; energy -100600.672659
Al1 -0.00007 -0.00148 0.00267
Al2 -0.00002 -0.00097 -0.00638
Al3 -0.00017 -0.00066 -0.00082
Al4 0.00086 0.00000 0.00039
Al5 -0.00137 0.00386 -0.00237
Al6 -0.00009 -0.00027 0.00045
Al7 -0.00351 0.01305 0.05475
Al8 -0.00133 0.00043 0.00207
Al9 0.00141 0.00117 -0.00216
Al10 -0.01399 0.00235 0.01641
Cl1 0.01058 -0.00060 0.01136
Cl2 0.00035 -0.00203 0.00195
Cl3 -0.00082 0.00331 0.00097
Cl4 0.00005 -0.00023 -0.00067
Cl5 0.00069 -0.00039 0.00023
Cl6 0.00033 0.00013 0.00122
Cl7 0.00064 -0.00677 0.01738
Cl8 0.00009 0.00165 -0.00182
Cl9 0.00014 -0.00016 0.00021
Cl10 -0.00042 0.00015 0.00057
Cl11 0.00215 0.00048 -0.00201
Cl12 0.00002 -0.00059 -0.00071
Cl13 0.00003 -0.00022 0.00044
Cl14 0.00002 -0.00027 0.00098
Cl15 0.00018 -0.00040 0.00008
Cl16 -0.00001 0.00013 -0.00002
Cl17 -0.00081 -0.00122 0.00162
Cl18 0.00013 -0.00003 0.00080
Cl19 0.00044 0.00040 -0.00107
Cl20 0.00463 -0.00476 -0.00052
Cl21 0.00216 0.00950 0.00349
Cl22 0.00075 0.00016 0.00044
Cl23 -0.00016 0.00032 -0.00025
Cl24 -0.00066 -0.00028 -0.00077
Cl25 -0.00015 -0.00026 0.00071
Cl26 0.00007 0.00011 0.00240
Cl27 0.00016 0.00023 0.00029
Cl28 0.00106 -0.00001 0.00124
Cl29 -0.00002 0.00026 -0.00009
Cl30 0.00001 -0.00019 -0.00029
Cl31 -0.00002 0.00021 -0.00171
Cl32 -0.00059 0.00033 0.00178
Cl33 0.00039 -0.00035 -0.00105
Cl34 0.01268 -0.02349 -0.12229
Cl35 -0.00056 -0.00310 0.00350
Cl36 0.00081 -0.00035 0.00185
Cl37 0.00008 0.00038 0.00187
Cl38 0.00019 -0.00036 -0.00089
Cl39 -0.00073 -0.00026 0.00065
Cl40 0.00056 0.00038 0.00170
Cl41 0.00977 0.00356 0.00542
Cl42 -0.02215 0.00531 0.01205
Bi1 -0.00009 0.00349 -0.00172
Bi2 -0.00052 0.00003 -0.00316
Bi3 -0.00234 -0.00257 0.00360
Bi4 -0.00085 0.00088 -0.00478

Cl34 moved by -0.00008 -0.00065 -0.01499; energy -100600.672694
Al1 0.00057 0.00186 -0.00064
Al2 0.00015 0.00091 0.00469
Al3 -0.00018 -0.00008 0.00076
Al4 -0.00124 0.00022 0.00018
Al5 0.00023 -0.00470 0.00364
Al6 -0.00027 0.00039 -0.00062
Al7 0.00322 -0.01179 -0.04995
Al8 0.00137 0.00035 -0.00084
Al9 -0.00025 -0.00064 0.00102
Al10 0.01429 -0.00317 -0.01488
Cl1 -0.01074 0.00124 -0.01299
Cl2 0.00022 -0.00045 -0.00032
Cl3 0.00092 -0.00334 -0.00087
Cl4 -0.00042 -0.00020 -0.00026
Cl5 0.00026 -0.00021 -0.00026
Cl6 -0.00013 -0.00011 -0.00084
Cl7 -0.00043 0.00622 -0.01674
Cl8 -0.00018 -0.00059 0.00080
Cl9 -0.00009 -0.00040 0.00010
Cl10 0.00020 0.00014 0.00029
Cl11 -0.00216 -0.00093 0.00162
Cl12 0.00024 -0.00010 0.00020
Cl13 0.00016 -0.00004 -0.00063
Cl14 0.00002 0.00013 -0.00040
Cl15 0.00040 0.00036 -0.00049
Cl16 0.00030 -0.00064 -0.00034
Cl17 0.00029 0.00071 -0.00107
Cl18 0.00019 -0.00013 0.00012
Cl19 -0.00008 -0.00058 0.00059
Cl20 -0.00442 0.00551 -0.00057
Cl21 -0.00264 -0.00998 -0.00343
Cl22 -0.00045 -0.00015 0.00016
Cl23 0.00010 -0.00031 0.00017
Cl24 -0.00044 -0.00054 -0.00057
Cl25 -0.00008 0.00015 -0.00093
Cl26 -0.00009 -0.00018 -0.00101
Cl27 -0.00002 0.00010 -0.00009
Cl28 -0.00003 0.00062 -0.00115
Cl29 0.00016 -0.00013 0.00004
Cl30 -0.00049 -0.00030 -0.00033
Cl31 -0.00018 -0.00007 0.00059
Cl32 0.00064 -0.00010 -0.00126
Cl33 -0.00061 0.00019 0.00087
Cl34 -0.01277 0.02178 0.11632
Cl35 0.00049 0.00381 -0.00425
Cl36 -0.00119 0.00055 -0.00063
Cl37 0.00027 0.00001 -0.00078
Cl38 -0.00021 0.00012 0.00064
Cl39 0.00046 0.00050 -0.00052
Cl40 -0.00116 -0.00033 -0.00133
Cl41 -0.01024 -0.00382 -0.00524
Cl42 0.02197 -0.00523 -0.01200
Bi1 -0.00127 -0.00100 0.00198
Bi2 0.00071 0.00061 0.00230
Bi3 0.00377 0.00378 -0.00224
Bi4 0.00086 -0.00002 0.00136

Cl35 moved by 0.01500 0.00000 0.00001; energy -100600.672770
Al1 -0.00159 -0.00129 0.00047
Al2 -0.00011 -0.00066 -0.00017
Al3 -0.00053 0.00020 -0.00021
Al4 -0.00080 0.00137 -0.00025
Al5 0.05287 -0.00474 -0.00005
Al6 0.00011 0.00017 0.00071
Al7 0.00054 -0.00025 0.00033
Al8 -0.00068 -0.00046 0.00109
Al9 0.00069 -0.00016 0.00283
Al10 0.00104 -0.00344 0.00538
Cl1 0.01065 0.01310 -0.00673
Cl2 -0.00152 0.00609 -0.00358
Cl3 0.00036 0.00012 0.00015
Cl4 0.00052 -0.00030 -0.00038
Cl5 0.00132 0.00025 -0.00006
Cl6 0.00037 -0.00004 -0.00011
Cl7 0.00003 0.00006 -0.00021
Cl8 0.00015 0.00061 -0.00010
Cl9 0.00005 -0.00039 0.00012
Cl10 -0.00036 0.00025 -0.00005
Cl11 0.00006 0.00046 -0.00091
Cl12 0.00049 -0.00032 -0.00006
Cl13 0.00042 -0.00085 0.00014
Cl14 0.00006 -0.00035 0.00060
Cl15 0.00568 -0.01604 0.00463
Cl16 -0.00038 -0.00083 -0.00003
Cl17 0.00004 0.00002 -0.00008
Cl18 -0.00030 -0.00007 -0.00013
Cl19 0.00023 -0.00005 -0.00041
Cl20 0.00893 0.00041 -0.01162
Cl21 -0.00058 -0.00053 0.00001
Cl22 0.00055 -0.00012 0.00022
Cl23 0.00057 0.00022 0.00007
Cl24 -0.00002 0.00060 0.00085
Cl25 -0.00031 -0.00057 -0.00273
Cl26 -0.00005 0.00012 0.00050
Cl27 0.00737 -0.00067 -0.00352
Cl28 0.01674 0.00162 0.01439
Cl29 -0.00008 -0.00015 -0.00002
Cl30 0.00031 -0.00017 0.00003
Cl31 0.00254 0.00151 0.00261
Cl32 0.00161 -0.00238 0.00077
Cl33 0.00066 0.00063 -0.00060
Cl34 -0.00123 0.00014 -0.00080
Cl35 -0.10654 0.00935 -0.00289
Cl36 0.00170 -0.00018 0.00146
Cl37 0.00051 0.00001 0.00117
Cl38 0.00003 0.00006 -0.00049
Cl39 0.00002 0.00072 -0.00063
Cl40 -0.00031 0.00000 -0.00009
Cl41 -0.00047 -0.00037 0.00002
Cl42 -0.00050 0.00028 -0.00085
Bi1 0.00945 -0.00747 0.00356
Bi2 -0.00172 0.00291 0.00051
Bi3 0.00054 0.00099 -0.00139
Bi4 -0.00913 0.00059 -0.00343

Cl35 moved by -0.01500 0.00000 -0.00001; energy -100600.672737
Al1 0.00211 0.00165 0.00159
Al2 0.00025 0.00063 -0.00151
Al3 0.00018 -0.00095 0.00014
Al4 0.00045 -0.00114 0.00082
Al5 -0.06038 0.00428 0.00146
Al6 -0.00047 -0.00005 -0.00091
Al7 -0.00105 -0.00016 -0.00081
Al8 0.00079 0.00124 0.00014
Al9 0.00047 0.00070 -0.00405
Al10 -0.00080 0.00261 -0.00375
Cl1 -0.01071 -0.01272 0.00542
Cl2 0.00214 -0.00867 0.00528
Cl3 -0.00029 -0.00006 -0.00003
Cl4 -0.00090 -0.00013 -0.00055
Cl5 -0.00037 -0.00086 0.00003
Cl6 -0.00018 0.00006 0.00050
Cl7 0.00016 -0.00038 0.00045
Cl8 -0.00025 0.00046 -0.00093
Cl9 0.00001 -0.00017 0.00019
Cl10 0.00015 0.00005 0.00093
Cl11 -0.00023 -0.00101 0.00054
Cl12 -0.00023 -0.00038 -0.00046
Cl13 -0.00022 0.00059 -0.00033
Cl14 -0.00002 0.00021 -0.00003
Cl15 -0.00524 0.01626 -0.00508
Cl16 0.00061 0.00035 -0.00037
Cl17 -0.00057 -0.00052 0.00063
Cl18 0.00063 -0.00008 0.00107
Cl19 0.00012 -0.00014 -0.00006
Cl20 -0.00891 0.00043 0.01066
Cl21 0.00009 -0.00006 0.00004
Cl22 -0.00024 0.00014 0.00039
Cl23 -0.00064 -0.00021 -0.00015
Cl24 -0.00110 -0.00143 -0.00222
Cl25 0.00010 0.00047 0.00256
Cl26 0.00003 -0.00019 0.00091
Cl27 -0.00714 0.00098 0.00361
Cl28 -0.01591 -0.00104 -0.01460
Cl29 0.00022 0.00029 -0.00003
Cl30 -0.00080 -0.00031 -0.00064
Cl31 -0.00266 -0.00132 -0.00365
Cl32 -0.00154 0.00253 -0.00021
Cl33 -0.00090 -0.00079 0.00041
Cl34 0.00112 -0.00019 0.00026
Cl35 0.11321 -0.00888 0.00216
Cl36 -0.00208 0.00037 -0.00024
Cl37 -0.00016 0.00039 -0.00008
Cl38 -0.00006 -0.00031 0.00026
Cl39 -0.00029 -0.00049 0.00078
Cl40 -0.00030 0.00005 0.00044
Cl41 -0.00015 0.00007 0.00009
Cl42 0.00074 -0.00031 0.00078
Bi1 -0.01075 0.00986 -0.00323
Bi2 0.00192 -0.00224 -0.00136
Bi3 0.00091 0.00023 0.00273
Bi4 0.00913 0.00028 -0.00001

Cl35 moved by 0.00364 0.01455 0.00000; energy -100600.672983
Al1 -0.00219 -0.00008 -0.00135
Al2 -0.00117 -0.00149 -0.00134
Al3 -0.00003 0.00043 0.00007
Al4 -0.00065 -0.00135 -0.00001
Al5 -0.00431 0.01260 -0.00129
Al6 0.00039 0.00011 0.00146
Al7 0.00023 0.00032 0.00193
Al8 -0.00074 -0.00088 0.00115
Al9 0.00001 -0.00059 0.00698
Al10 -0.00085 -0.00079 0.00681
Cl1 0.01628 0.01444 -0.00898
Cl2 -0.00350 0.01340 -0.00835
Cl3 0.00064 0.00067 0.00017
Cl4 0.00005 0.00016 -0.00026
Cl5 0.00034 0.00021 0.00004
Cl6 0.00027 0.00113 0.00216
Cl7 0.00020 0.00030 -0.00079
Cl8 0.00030 0.00022 0.00011
Cl9 -0.00016 -0.00037 0.00001
Cl10 -0.00035 0.00032 -0.00044
Cl11 0.00040 0.00084 -0.00110
Cl12 0.00019 -0.00013 -0.00023
Cl13 -0.00001 0.00067 -0.00001
Cl14 -0.00002 -0.00070 0.00042
Cl15 -0.00841 0.00380 -0.00164
Cl16 0.00451 -0.00119 0.00256
Cl17 0.00087 0.00088 -0.00036
Cl18 -0.00066 -0.00015 -0.00089
Cl19 0.00021 0.00014 -0.00049
Cl20 0.00175 -0.00183 -0.00305
Cl21 -0.00051 -0.00076 -0.00013
Cl22 0.00021 -0.00020 0.00009
Cl23 0.00027 0.00039 0.00030
Cl24 0.00152 0.00180 0.00291
Cl25 -0.00111 -0.00162 -0.00622
Cl26 0.00008 0.00010 0.00058
Cl27 0.00171 0.00019 -0.00036
Cl28 0.00885 -0.00115 0.00713
Cl29 -0.00032 -0.00025 -0.00012
Cl30 -0.00005 -0.00039 -0.00044
Cl31 0.00133 -0.00044 0.00078
Cl32 -0.00112 0.00181 0.00027
Cl33 0.00072 0.00041 -0.00080
Cl34 -0.00024 0.00045 -0.00374
Cl35 -0.01771 -0.07789 0.02340
Cl36 0.00062 -0.00080 0.00109
Cl37 0.00030 -0.00010 0.00109
Cl38 0.00001 0.00026 -0.00075
Cl39 0.00080 0.00143 -0.00116
Cl40 -0.00025 0.00031 0.00055
Cl41 -0.00062 -0.00049 -0.00009
Cl42 0.00017 -0.00009 -0.00076
Bi1 0.00336 0.03467 -0.01324
Bi2 0.00169 -0.00174 -0.00175
Bi3 0.00092 0.00179 0.00053
Bi4 -0.00423 0.00120 -0.00246

Cl35 moved by -0.00364 -0.01455 0.00000; energy -100600.672985
Al1 0.00266 0.00047 0.00338
Al2 0.00128 0.00143 -0.00032
Al3 -0.00031 -0.00116 -0.00013
Al4 0.00029 0.00157 0.00057
Al5 0.00289 -0.01341 0.00257
Al6 -0.00074 0.00001 -0.00163
Al7 -0.00073 -0.00074 -0.00240
Al8 0.00086 0.00165 0.00008
Al9 0.00115 0.00112 -0.00802
Al10 0.00110 -0.00014 -0.00517
Cl1 -0.01661 -0.01409 0.00773
Cl2 0.00399 -0.01558 0.00983
Cl3 -0.00055 -0.00060 -0.00006
Cl4 -0.00044 -0.00059 -0.00067
Cl5 0.00061 -0.00080 -0.00006
Cl6 -0.00007 -0.00114 -0.00181
Cl7 0.00000 -0.00061 0.00102
Cl8 -0.00039 0.00084 -0.00114
Cl9 0.00021 -0.00019 0.00029
Cl10 0.00013 -0.00003 0.00130
Cl11 -0.00058 -0.00138 0.00073
Cl12 0.00007 -0.00056 -0.00028
Cl13 0.00021 -0.00092 -0.00017
Cl14 0.00005 0.00055 0.00016
Cl15 0.00884 -0.00387 0.00122
Cl16 -0.00418 0.00066 -0.00288
Cl17 -0.00137 -0.00137 0.00089
Cl18 0.00097 0.00000 0.00180
Cl19 0.00014 -0.00033 0.00002
Cl20 -0.00146 0.00268 0.00173
Cl21 0.00003 0.00017 0.00018
Cl22 0.00010 0.00021 0.00052
Cl23 -0.00033 -0.00038 -0.00038
Cl24 -0.00259 -0.00253 -0.00420
Cl25 0.00086 0.00147 0.00589
Cl26 -0.00010 -0.00017 0.00082
Cl27 -0.00157 0.00014 0.00056
Cl28 -0.00769 0.00181 -0.00695
Cl29 0.00045 0.00038 0.00007
Cl30 -0.00044 -0.00011 -0.00018
Cl31 -0.00151 0.00057 -0.00189
Cl32 0.00116 -0.00157 0.00027
Cl33 -0.00095 -0.00055 0.00061
Cl34 0.00011 -0.00051 0.00326
Cl35 0.01788 0.07628 -0.02285
Cl36 -0.00097 0.00099 0.00013
Cl37 0.00005 0.00049 0.00001
Cl38 -0.00003 -0.00051 0.00051
Cl39 -0.00106 -0.00117 0.00128
Cl40 -0.00035 -0.00026 -0.00019
Cl41 0.00001 0.00020 0.00019
Cl42 0.00006 0.00007 0.00067
Bi1 -0.00430 -0.02997 0.01236
Bi2 -0.00152 0.00236 0.00087
Bi3 0.00051 -0.00055 0.00084
Bi4 0.00416 -0.00032 -0.00098

Cl35 moved by 0.00008 0.00065 0.01499; energy -100600.673282
Al1 0.00059 0.00008 0.00225
Al2 0.00061 0.00037 -0.00174
Al3 -0.00034 -0.00035 -0.00126
Al4 -0.00007 0.00042 0.00088
Al5 0.00781 -0.00204 0.01046
Al6 -0.00028 0.00014 -0.00115
Al7 -0.00079 -0.00036 -0.00215
Al8 0.00041 0.00107 0.00032
Al9 0.00067 -0.00024 -0.00366
Al10 0.00052 0.00284 -0.00131
Cl1 -0.00407 -0.00396 -0.00100
Cl2 0.00192 -0.00705 0.00481
Cl3 0.00004 -0.00012 -0.00005
Cl4 -0.00035 -0.00042 -0.00068
Cl5 0.00087 -0.00022 -0.00010
Cl6 0.00011 0.00053 0.00086
Cl7 0.00009 -0.00040 0.00089
Cl8 -0.00026 0.00066 -0.00072
Cl9 0.00006 -0.00027 0.00037
Cl10 -0.00003 0.00024 0.00082
Cl11 -0.00029 -0.00063 0.00003
Cl12 0.00005 -0.00042 -0.00030
Cl13 0.00006 -0.00004 -0.00057
Cl14 -0.00004 -0.00032 0.00079
Cl15 0.00108 0.00025 -0.00276
Cl16 -0.00207 0.00006 -0.00147
Cl17 -0.00061 -0.00043 0.00064
Cl18 0.00042 0.00001 0.00112
Cl19 0.00014 -0.00015 0.00000
Cl20 -0.01074 0.00041 0.00880
Cl21 -0.00005 -0.00023 0.00006
Cl22 0.00014 0.00016 0.00088
Cl23 -0.00012 -0.00002 -0.00029
Cl24 -0.00069 0.00056 -0.00394
Cl25 -0.00002 0.00080 -0.00029
Cl26 -0.00002 -0.00012 0.00117
Cl27 -0.00133 0.00098 0.00173
Cl28 0.01452 0.00154 0.00836
Cl29 0.00010 0.00008 0.00016
Cl30 -0.00015 -0.00013 0.00016
Cl31 0.00132 0.00104 0.00031
Cl32 0.00027 -0.00040 -0.00021
Cl33 -0.00060 -0.00077 0.00018
Cl34 -0.00003 -0.00171 0.00360
Cl35 -0.00277 0.02122 -0.03999
Cl36 -0.00079 0.00028 -0.00069
Cl37 0.00030 0.00000 0.00089
Cl38 -0.00004 -0.00028 0.00031
Cl39 -0.00046 -0.00026 0.00065
Cl40 -0.00033 -0.00006 0.00013
Cl41 -0.00016 -0.00010 0.00021
Cl42 0.00031 -0.00013 0.00075
Bi1 -0.00223 -0.01319 0.01181
Bi2 -0.00025 -0.00021 0.00093
Bi3 0.00048 0.00013 -0.00016
Bi4 -0.00296 0.00116 -0.00084

Cl35 moved by -0.00008 -0.00065 -0.01499; energy -100600.673293
Al1 -0.00012 0.00029 -0.00020
Al2 -0.00048 -0.00040 0.00005
Al3 -0.00001 -0.00040 0.00119
Al4 -0.00029 -0.00019 -0.00031
Al5 -0.00866 0.00117 -0.00903
Al6 -0.00008 -0.00002 0.00095
Al7 0.00029 -0.00006 0.00165
Al8 -0.00030 -0.00029 0.00092
Al9 0.00049 0.00078 0.00249
Al10 -0.00027 -0.00367 0.00297
Cl1 0.00423 0.00466 -0.00048
Cl2 -0.00134 0.00455 -0.00318
Cl3 0.00005 0.00018 0.00016
Cl4 -0.00003 -0.00002 -0.00025
Cl5 0.00008 -0.00038 0.00007
Cl6 0.00008 -0.00054 -0.00049
Cl7 0.00011 0.00009 -0.00065
Cl8 0.00017 0.00040 -0.00031
Cl9 -0.00001 -0.00029 -0.00006
Cl10 -0.00019 0.00005 0.00005
Cl11 0.00012 0.00009 -0.00040
Cl12 0.00021 -0.00027 -0.00021
Cl13 0.00013 -0.00022 0.00039
Cl14 0.00008 0.00018 -0.00021
Cl15 -0.00045 -0.00039 0.00238
Cl16 0.00236 -0.00056 0.00110
Cl17 0.00009 -0.00007 -0.00010
Cl18 -0.00010 -0.00016 -0.00018
Cl19 0.00021 -0.00004 -0.00047
Cl20 0.01065 0.00043 -0.00983
Cl21 -0.00044 -0.00036 -0.00001
Cl22 0.00017 -0.00014 -0.00027
Cl23 0.00006 0.00003 0.00021
Cl24 -0.00040 -0.00135 0.00263
Cl25 -0.00020 -0.00092 0.00012
Cl26 0.00000 0.00005 0.00024
Cl27 0.00153 -0.00066 -0.00159
Cl28 -0.01376 -0.00096 -0.00841
Cl29 0.00004 0.00006 -0.00020
Cl30 -0.00034 -0.00036 -0.00077
Cl31 -0.00149 -0.00088 -0.00142
Cl32 -0.00025 0.00062 0.00074
Cl33 0.00036 0.00062 -0.00037
Cl34 -0.00011 0.00157 -0.00398
Cl35 0.00260 -0.02061 0.03904
Cl36 0.00042 -0.00009 0.00191
Cl37 0.00005 0.00039 0.00021
Cl38 0.00002 0.00003 -0.00055
Cl39 0.00019 0.00051 -0.00051
Cl40 -0.00028 0.00011 0.00023
Cl41 -0.00046 -0.00020 -0.00011
Cl42 -0.00007 0.00010 -0.00083
Bi1 0.00098 0.01590 -0.01144
Bi2 0.00046 0.00085 -0.00177
Bi3 0.00095 0.00109 0.00150
Bi4 0.00295 -0.00029 -0.00259

Cl36 moved by 0.01500 0.00000 0.00001; energy -100600.672740
Al1 -0.00060 0.00149 0.00125
Al2 -0.00042 0.00032 -0.00086
Al3 0.00004 0.00248 -0.00225
Al4 0.00025 -0.00073 0.00091
Al5 0.05788 -0.00385 -0.00125
Al6 0.00032 0.00042 -0.00062
Al7 -0.00096 -0.00027 -0.00115
Al8 0.00098 0.00052 0.00013
Al9 0.00067 -0.00017 0.00035
Al10 0.00123 0.00207 -0.00396
Cl1 0.00869 -0.01066 0.00476
Cl2 0.00060 -0.00065 -0.00001
Cl3 0.00056 0.00012 -0.00004
Cl4 -0.00073 -0.00020 -0.00050
Cl5 0.00139 0.00208 0.00017
Cl6 0.00105 -0.00003 0.00027
Cl7 0.00022 -0.00031 0.00040
Cl8 0.00005 0.00021 -0.00036
Cl9 -0.00025 -0.00053 0.00046
Cl10 -0.00025 0.00016 0.00044
Cl11 -0.00072 -0.00072 0.00048
Cl12 -0.00016 -0.00038 -0.00038
Cl13 0.00007 0.00045 -0.00049
Cl14 0.00012 -0.00254 0.00105
Cl15 0.01682 0.01292 -0.00430
Cl16 0.00459 -0.00153 0.00024
Cl17 0.00002 -0.00020 0.00018
Cl18 -0.00019 -0.00009 0.00037
Cl19 0.00002 -0.00015 0.00007
Cl20 0.00971 0.00026 0.01401
Cl21 0.00054 -0.00002 0.00012
Cl22 0.00047 -0.00034 0.00136
Cl23 -0.00009 -0.00052 -0.00001
Cl24 0.00063 -0.00045 -0.00057
Cl25 -0.00020 0.00014 -0.00074
Cl26 0.00011 -0.00016 0.00067
Cl27 -0.00016 0.00043 0.00062
Cl28 0.00622 -0.00242 -0.01716
Cl29 -0.00050 -0.00039 0.00031
Cl30 0.00017 -0.00049 -0.00010
Cl31 0.00456 -0.00223 -0.00507
Cl32 0.00078 0.00184 -0.00005
Cl33 -0.00125 -0.00016 0.00015
Cl34 0.00065 -0.00007 0.00074
Cl35 0.00185 0.00065 -0.00094
Cl36 -0.11253 0.00563 0.01037
Cl37 -0.00053 0.00011 0.00940
Cl38 -0.00017 -0.00011 0.00014
Cl39 -0.00016 0.00011 0.00003
Cl40 0.00024 0.00011 0.00046
Cl41 0.00022 0.00004 0.00014
Cl42 0.00019 -0.00027 0.00100
Bi1 -0.00888 0.00017 0.00170
Bi2 -0.00304 -0.00166 -0.00105
Bi3 -0.00033 0.00042 0.00129
Bi4 0.01020 -0.00085 -0.01217

Cl36 moved by -0.01500 0.00000 -0.00001; energy -100600.672779
Al1 0.00108 -0.00112 0.00079
Al2 0.00055 -0.00036 -0.00081
Al3 -0.00039 -0.00316 0.00215
Al4 -0.00062 0.00096 -0.00034
Al5 -0.05282 0.00267 0.00259
Al6 -0.00067 -0.00030 0.00042
Al7 0.00046 -0.00014 0.00067
Al8 -0.00086 0.00026 0.00110
Al9 0.00049 0.00069 -0.00149
Al10 -0.00097 -0.00291 0.00558
Cl1 -0.00845 0.01110 -0.00609
Cl2 -0.00002 -0.00183 0.00164
Cl3 -0.00048 -0.00006 0.00016
Cl4 0.00034 -0.00023 -0.00043
Cl5 -0.00041 -0.00264 -0.00021
Cl6 -0.00085 0.00005 0.00011
Cl7 -0.00002 0.00000 -0.00017
Cl8 -0.00013 0.00085 -0.00066
Cl9 0.00030 -0.00003 -0.00015
Cl10 0.00003 0.00013 0.00043
Cl11 0.00055 0.00018 -0.00085
Cl12 0.00042 -0.00031 -0.00013
Cl13 0.00013 -0.00071 0.00030
Cl14 -0.00009 0.00235 -0.00046
Cl15 -0.01599 -0.01265 0.00381
Cl16 -0.00434 0.00108 -0.00061
Cl17 -0.00054 -0.00029 0.00036
Cl18 0.00051 -0.00007 0.00056
Cl19 0.00033 -0.00004 -0.00053
Cl20 -0.00941 0.00058 -0.01492
Cl21 -0.00102 -0.00057 -0.00007
Cl22 -0.00016 0.00035 -0.00073
Cl23 0.00004 0.00051 -0.00007
Cl24 -0.00173 -0.00038 -0.00077
Cl25 -0.00003 -0.00026 0.00051
Cl26 -0.00013 0.00009 0.00073
Cl27 0.00031 -0.00012 -0.00051
Cl28 -0.00501 0.00296 0.01696
Cl29 0.00064 0.00051 -0.00035
Cl30 -0.00064 0.00000 -0.00049
Cl31 -0.00491 0.00244 0.00412
Cl32 -0.00078 -0.00166 0.00059
Cl33 0.00101 0.00001 -0.00036
Cl34 -0.00078 0.00002 -0.00126
Cl35 -0.00193 -0.00005 0.00032
Cl36 0.10558 -0.00525 -0.00960
Cl37 0.00084 0.00027 -0.00815
Cl38 0.00014 -0.00014 -0.00038
Cl39 -0.00011 0.00013 0.00011
Cl40 -0.00084 -0.00006 -0.00011
Cl41 -0.00083 -0.00034 -0.00003
Cl42 0.00004 0.00024 -0.00107
Bi1 0.00751 0.00236 -0.00142
Bi2 0.00320 0.00232 0.00021
Bi3 0.00173 0.00080 0.00003
Bi4 -0.01027 0.00174 0.00898

Cl36 moved by 0.00364 0.01455 0.00000; energy -100600.673336
Al1 0.00001 0.00030 0.00026
Al2 -0.00011 -0.00014 -0.00091
Al3 -0.00022 0.00029 -0.00111
Al4 -0.00016 -0.00089 0.00057
Al5 0.00999 0.00726 0.00054
Al6 0.00005 0.00011 -0.00025
Al7 -0.00042 -0.00006 -0.00029
Al8 -0.00021 0.00009 0.00035
Al9 0.00065 -0.00021 0.00019
Al10 0.00001 0.00165 0.00222
Cl1 -0.00776 0.00588 -0.00446
Cl2 0.00051 -0.00085 0.00017
Cl3 0.00008 0.00043 -0.00001
Cl4 -0.00018 -0.00025 -0.00033
Cl5 0.00143 -0.00003 0.00254
Cl6 0.00045 0.00003 0.00029
Cl7 0.00013 -0.00015 0.00015
Cl8 0.00000 0.00040 -0.00025
Cl9 -0.00006 -0.00036 0.00034
Cl10 -0.00019 0.00020 0.00036
Cl11 0.00007 -0.00012 -0.00033
Cl12 0.00016 -0.00018 -0.00013
Cl13 0.00002 0.00017 -0.00026
Cl14 -0.00012 -0.00323 0.00170
Cl15 0.01844 0.01073 -0.00397
Cl16 0.00092 0.00078 0.00041
Cl17 -0.00010 -0.00008 0.00018
Cl18 -0.00008 -0.00004 0.00038
Cl19 0.00016 -0.00003 -0.00012
Cl20 0.00404 -0.00199 0.00477
Cl21 -0.00009 -0.00036 0.00007
Cl22 0.00027 -0.00007 0.00056
Cl23 -0.00024 0.00260 0.00093
Cl24 0.00011 -0.00038 -0.00045
Cl25 -0.00029 0.00011 -0.00081
Cl26 0.00002 -0.00007 0.00077
Cl27 0.00027 0.00048 0.00007
Cl28 -0.00088 -0.00201 -0.00061
Cl29 -0.00013 -0.00008 0.00009
Cl30 -0.00004 -0.00028 -0.00012
Cl31 -0.00048 -0.00044 -0.00028
Cl32 0.00080 0.00118 -0.00006
Cl33 -0.00010 0.00095 -0.00175
Cl34 -0.00001 -0.00027 -0.00044
Cl35 0.00014 -0.00045 -0.00024
Cl36 -0.02148 -0.02790 -0.00512
Cl37 0.00002 0.00051 0.00285
Cl38 -0.00001 0.00000 -0.00013
Cl39 -0.00014 0.00025 -0.00002
Cl40 -0.00011 0.00005 0.00025
Cl41 -0.00029 -0.00022 0.00007
Cl42 0.00018 -0.00018 0.00028
Bi1 -0.00609 0.00166 0.00150
Bi2 -0.00124 -0.00049 -0.00031
Bi3 0.00044 0.00080 0.00035
Bi4 0.00183 0.00487 -0.00047

Cl36 moved by -0.00364 -0.01455 0.00000; energy -100600.673335
Al1 0.00047 0.00006 0.00178
Al2 0.00024 0.00009 -0.00076
Al3 -0.00013 -0.00099 0.00103
Al4 -0.00021 0.00111 0.00000
Al5 -0.01123 -0.00820 0.00084
Al6 -0.00041 0.00001 0.00006
Al7 -0.00008 -0.00035 -0.00020
Al8 0.00032 0.00069 0.00087
Al9 0.00050 0.00073 -0.00134
Al10 0.00024 -0.00251 -0.00057
Cl1 0.00799 -0.00525 0.00307
Cl2 0.00007 -0.00163 0.00146
Cl3 0.00000 -0.00037 0.00012
Cl4 -0.00020 -0.00018 -0.00061
Cl5 -0.00050 -0.00062 -0.00267
Cl6 -0.00026 -0.00001 0.00009
Cl7 0.00007 -0.00016 0.00008
Cl8 -0.00009 0.00066 -0.00077
Cl9 0.00011 -0.00020 -0.00004
Cl10 -0.00003 0.00009 0.00051
Cl11 -0.00024 -0.00042 -0.00005
Cl12 0.00010 -0.00051 -0.00039
Cl13 0.00017 -0.00042 0.00008
Cl14 0.00016 0.00307 -0.00114
Cl15 -0.01742 -0.01052 0.00346
Cl16 -0.00062 -0.00127 -0.00077
Cl17 -0.00042 -0.00041 0.00036
Cl18 0.00040 -0.00012 0.00055
Cl19 0.00019 -0.00016 -0.00034
Cl20 -0.00391 0.00276 -0.00599
Cl21 -0.00040 -0.00023 -0.00002
Cl22 0.00004 0.00008 0.00006
Cl23 0.00018 -0.00248 -0.00096
Cl24 -0.00120 -0.00044 -0.00089
Cl25 0.00006 -0.00023 0.00058
Cl26 -0.00004 0.00000 0.00064
Cl27 -0.00011 -0.00016 0.00010
Cl28 0.00186 0.00264 0.00080
Cl29 0.00027 0.00020 -0.00014
Cl30 -0.00044 -0.00021 -0.00049
Cl31 0.00030 0.00058 -0.00084
Cl32 -0.00082 -0.00098 0.00061
Cl33 -0.00013 -0.00112 0.00160
Cl34 -0.00011 0.00021 -0.00007
Cl35 -0.00023 0.00104 -0.00037
Cl36 0.02085 0.02792 0.00582
Cl37 0.00031 -0.00013 -0.00165
Cl38 -0.00002 -0.00024 -0.00010
Cl39 -0.00013 0.00000 0.00016
Cl40 -0.00050 -0.00001 0.00011
Cl41 -0.00032 -0.00008 0.00004
Cl42 0.00006 0.00015 -0.00036
Bi1 0.00469 0.00088 -0.00122
Bi2 0.00144 0.00114 -0.00055
Bi3 0.00099 0.00043 0.00098
Bi4 -0.00188 -0.00393 -0.00258

Cl36 moved by 0.00008 0.00065 0.01499; energy -100600.672798
Al1 0.00137 -0.00036 0.00075
Al2 0.00023 -0.00016 -0.00151
Al3 -0.00091 0.00668 -0.00509
Al4 -0.00041 -0.00095 0.00181
Al5 -0.01994 0.00098 0.01478
Al6 0.00028 0.00145 -0.00178
Al7 -0.00080 -0.00004 -0.00251
Al8 0.00049 0.00262 -0.00071
Al9 0.00074 -0.00028 0.00012
Al10 -0.00088 0.00427 -0.00377
Cl1 0.00446 -0.00481 -0.00064
Cl2 0.00028 -0.00066 -0.00010
Cl3 -0.00011 0.00016 -0.00007
Cl4 -0.00039 -0.00033 -0.00060
Cl5 0.00247 0.00505 -0.00118
Cl6 0.00047 0.00016 0.00022
Cl7 0.00011 -0.00022 0.00081
Cl8 -0.00013 0.00036 0.00027
Cl9 -0.00018 -0.00083 0.00073
Cl10 -0.00026 0.00016 0.00080
Cl11 -0.00007 -0.00083 0.00022
Cl12 0.00008 -0.00016 0.00009
Cl13 0.00007 0.00062 -0.00147
Cl14 -0.00035 -0.00592 0.00122
Cl15 0.00088 0.00018 -0.00278
Cl16 0.00061 -0.00062 -0.00047
Cl17 -0.00017 -0.00011 0.00027
Cl18 -0.00023 -0.00017 0.00063
Cl19 0.00005 -0.00034 0.00061
Cl20 0.01529 -0.00046 0.01565
Cl21 0.00053 -0.00021 0.00043
Cl22 0.00131 -0.00069 0.00288
Cl23 -0.00035 0.00222 -0.00004
Cl24 -0.00060 -0.00051 -0.00116
Cl25 -0.00021 -0.00019 -0.00100
Cl26 0.00002 0.00004 0.00140
Cl27 0.00426 0.00081 -0.00269
Cl28 -0.00905 0.00170 0.00535
Cl29 -0.00073 -0.00120 0.00073
Cl30 0.00132 -0.00033 0.00158
Cl31 -0.00403 0.00161 0.00321
Cl32 -0.00017 -0.00024 -0.00093
Cl33 -0.00045 -0.00365 0.00297
Cl34 0.00070 -0.00033 0.00096
Cl35 0.00080 0.00055 -0.00161
Cl36 0.00959 -0.00909 -0.10362
Cl37 -0.00201 -0.00046 0.02005
Cl38 -0.00015 -0.00062 0.00101
Cl39 -0.00030 0.00036 0.00001
Cl40 -0.00003 -0.00008 -0.00011
Cl41 -0.00003 -0.00028 0.00038
Cl42 0.00038 -0.00021 0.00176
Bi1 -0.00209 0.00112 0.00284
Bi2 -0.00209 -0.00144 0.00273
Bi3 -0.00141 0.00041 -0.00362
Bi4 0.00176 0.00528 0.05019

Cl36 moved by -0.00008 -0.00065 -0.01499; energy -100600.672762
Al1 -0.00087 0.00073 0.00133
Al2 -0.00011 0.00012 -0.00017
Al3 0.00057 -0.00755 0.00506
Al4 0.00005 0.00117 -0.00124
Al5 0.01890 -0.00178 -0.01328
Al6 -0.00064 -0.00135 0.00159
Al7 0.00030 -0.00036 0.00204
Al8 -0.00038 -0.00182 0.00197
Al9 0.00041 0.00082 -0.00131
Al10 0.00112 -0.00509 0.00550
Cl1 -0.00444 0.00557 -0.00089
Cl2 0.00029 -0.00184 0.00176
Cl3 0.00019 -0.00009 0.00018
Cl4 0.00001 -0.00011 -0.00034
Cl5 -0.00153 -0.00575 0.00117
Cl6 -0.00028 -0.00015 0.00017
Cl7 0.00009 -0.00009 -0.00058
Cl8 0.00005 0.00071 -0.00131
Cl9 0.00024 0.00027 -0.00043
Cl10 0.00005 0.00014 0.00008
Cl11 -0.00009 0.00030 -0.00061
Cl12 0.00017 -0.00053 -0.00061
Cl13 0.00012 -0.00088 0.00130
Cl14 0.00040 0.00587 -0.00063
Cl15 -0.00051 -0.00035 0.00243
Cl16 -0.00034 0.00011 0.00009
Cl17 -0.00035 -0.00039 0.00028
Cl18 0.00056 0.00002 0.00030
Cl19 0.00030 0.00015 -0.00109
Cl20 -0.01476 0.00129 -0.01658
Cl21 -0.00102 -0.00039 -0.00038
Cl22 -0.00102 0.00071 -0.00231
Cl23 0.00029 -0.00217 -0.00005
Cl24 -0.00051 -0.00032 -0.00019
Cl25 -0.00001 0.00007 0.00079
Cl26 -0.00004 -0.00011 0.00001
Cl27 -0.00419 -0.00048 0.00293
Cl28 0.01031 -0.00112 -0.00533
Cl29 0.00088 0.00135 -0.00078
Cl30 -0.00183 -0.00015 -0.00221
Cl31 0.00374 -0.00144 -0.00433
Cl32 0.00020 0.00048 0.00147
Cl33 0.00022 0.00339 -0.00306
Cl34 -0.00082 0.00027 -0.00150
Cl35 -0.00090 0.00005 0.00100
Cl36 -0.00979 0.00980 0.10844
Cl37 0.00242 0.00085 -0.01940
Cl38 0.00013 0.00037 -0.00124
Cl39 0.00004 -0.00012 0.00014
Cl40 -0.00058 0.00012 0.00048
Cl41 -0.00059 -0.00001 -0.00027
Cl42 -0.00014 0.00019 -0.00185
Bi1 0.00084 0.00140 -0.00261
Bi2 0.00229 0.00209 -0.00362
Bi3 0.00286 0.00081 0.00502
Bi4 -0.00233 -0.00476 -0.05732

Cl37 moved by 0.01500 0.00000 0.00001; energy -100600.673370
Al1 0.00020 0.00048 0.00081
Al2 -0.00018 0.00029 -0.00095
Al3 0.00977 -0.00429 0.00103
Al4 -0.00002 0.00017 0.00038
Al5 0.00054 -0.00072 -0.00020
Al6 0.00061 -0.00349 0.00054
Al7 -0.00077 -0.00023 -0.00004
Al8 0.00016 -0.00013 0.00096
Al9 0.00001 0.00034 -0.00109
Al10 0.00023 -0.00063 0.00120
Cl1 -0.00001 0.00039 -0.00062
Cl2 0.00035 -0.00129 0.00094
Cl3 0.00002 -0.00003 0.00009
Cl4 -0.00028 -0.00017 -0.00061
Cl5 0.00028 -0.00009 -0.00018
Cl6 0.00011 -0.00002 0.00023
Cl7 0.00015 -0.00015 0.00007
Cl8 -0.00008 0.00047 -0.00026
Cl9 -0.00100 -0.00015 0.00017
Cl10 0.00104 0.00078 0.00059
Cl11 -0.00006 -0.00021 -0.00024
Cl12 0.00001 -0.00033 -0.00036
Cl13 0.00005 -0.00005 -0.00012
Cl14 -0.00215 -0.00015 0.00035
Cl15 0.00022 0.00003 -0.00013
Cl16 0.00025 -0.00032 -0.00012
Cl17 -0.00004 -0.00040 0.00034
Cl18 0.00028 0.00025 0.00087
Cl19 0.00015 0.00041 -0.00087
Cl20 -0.00009 0.00050 -0.00075
Cl21 0.00004 -0.00018 -0.00001
Cl22 -0.00190 -0.00048 0.00128
Cl23 -0.00012 -0.00009 -0.00001
Cl24 -0.00042 -0.00041 -0.00056
Cl25 -0.00002 -0.00012 0.00004
Cl26 -0.00010 -0.00010 0.00060
Cl27 -0.00081 -0.00002 -0.00110
Cl28 -0.00151 0.00114 0.00267
Cl29 0.00647 0.01324 -0.00438
Cl30 0.00957 -0.00981 0.00502
Cl31 -0.00014 -0.00010 0.00008
Cl32 -0.00001 0.00019 0.00026
Cl33 -0.00015 0.00003 -0.00017
Cl34 0.00017 -0.00002 -0.00036
Cl35 0.00030 0.00035 -0.00018
Cl36 -0.00090 0.00012 -0.00165
Cl37 -0.02776 0.00732 0.00884
Cl38 -0.00001 -0.00002 -0.00020
Cl39 0.00028 -0.00042 0.00025
Cl40 -0.00029 -0.00001 0.00028
Cl41 0.00012 0.00011 0.00005
Cl42 0.00117 -0.00060 -0.00175
Bi1 -0.00097 0.00132 -0.00013
Bi2 0.00004 -0.00023 -0.00036
Bi3 0.00048 -0.00051 -0.00241
Bi4 0.00674 -0.00194 -0.00812

Cl37 moved by -0.01500 0.00000 -0.00001; energy -100600.673366
Al1 0.00029 -0.00010 0.00125
Al2 0.00029 -0.00033 -0.00072
Al3 -0.01004 0.00326 -0.00108
Al4 -0.00033 0.00005 0.00020
Al5 -0.00163 -0.00010 0.00149
Al6 -0.00095 0.00361 -0.00074
Al7 0.00026 -0.00019 -0.00045
Al8 -0.00005 0.00090 0.00029
Al9 0.00115 0.00021 -0.00008
Al10 0.00002 -0.00022 0.00045
Cl1 0.00012 0.00027 -0.00080
Cl2 0.00023 -0.00119 0.00070
Cl3 0.00006 0.00010 0.00002
Cl4 -0.00011 -0.00026 -0.00032
Cl5 0.00066 -0.00049 0.00018
Cl6 0.00009 0.00003 0.00015
Cl7 0.00005 -0.00016 0.00017
Cl8 0.00000 0.00059 -0.00077
Cl9 0.00105 -0.00042 0.00015
Cl10 -0.00125 -0.00048 0.00029
Cl11 -0.00011 -0.00032 -0.00013
Cl12 0.00025 -0.00036 -0.00016
Cl13 0.00015 -0.00021 -0.00006
Cl14 0.00219 -0.00006 0.00016
Cl15 0.00035 -0.00007 -0.00028
Cl16 0.00005 -0.00018 -0.00024
Cl17 -0.00047 -0.00010 0.00020
Cl18 0.00004 -0.00040 0.00006
Cl19 0.00020 -0.00060 0.00039
Cl20 0.00023 0.00031 -0.00045
Cl21 -0.00052 -0.00040 0.00006
Cl22 0.00222 0.00047 -0.00058
Cl23 0.00006 0.00010 -0.00007
Cl24 -0.00067 -0.00042 -0.00078
Cl25 -0.00021 0.00000 -0.00026
Cl26 0.00009 0.00003 0.00080
Cl27 0.00094 0.00037 0.00135
Cl28 0.00256 -0.00051 -0.00251
Cl29 -0.00623 -0.01287 0.00426
Cl30 -0.01025 0.00958 -0.00571
Cl31 -0.00006 0.00023 -0.00121
Cl32 0.00004 0.00004 0.00028
Cl33 -0.00008 -0.00018 -0.00002
Cl34 -0.00028 -0.00004 -0.00016
Cl35 -0.00037 0.00025 -0.00043
Cl36 0.00046 0.00007 0.00277
Cl37 0.02793 -0.00683 -0.00726
Cl38 -0.00001 -0.00023 -0.00003
Cl39 -0.00053 0.00064 -0.00010
Cl40 -0.00032 0.00006 0.00008
Cl41 -0.00075 -0.00040 0.00005
Cl42 -0.00090 0.00056 0.00162
Bi1 -0.00040 0.00120 0.00039
Bi2 0.00015 0.00086 -0.00051
Bi3 0.00093 0.00174 0.00378
Bi4 -0.00659 0.00261 0.00436

Cl37 moved by 0.00364 0.01455 0.00000; energy -100600.672839
Al1 0.00024 -0.00024 0.00145
Al2 0.00043 -0.00066 -0.00134
Al3 0.00028 0.05184 -0.00848
Al4 -0.00025 -0.00054 0.00064
Al5 -0.00015 0.00009 0.00162
Al6 -0.00002 -0.00518 0.00091
Al7 0.00013 0.00054 -0.00059
Al8 0.00003 -0.00056 0.00069
Al9 -0.00010 -0.00163 -0.00145
Al10 -0.00002 -0.00057 0.00053
Cl1 0.00003 0.00033 -0.00097
Cl2 0.00033 -0.00099 0.00090
Cl3 0.00009 0.00028 -0.00006
Cl4 -0.00020 -0.00011 -0.00074
Cl5 0.00246 0.00031 -0.00553
Cl6 0.00062 0.00016 0.00046
Cl7 0.00002 0.00008 0.00031
Cl8 -0.00003 0.00049 -0.00083
Cl9 0.00003 0.00104 -0.00020
Cl10 0.00091 0.00129 0.00090
Cl11 0.00001 0.00004 -0.00023
Cl12 0.00011 -0.00024 -0.00042
Cl13 0.00007 0.00056 -0.00029
Cl14 -0.00191 0.01242 0.01379
Cl15 0.00017 -0.00042 -0.00021
Cl16 0.00003 -0.00021 -0.00026
Cl17 -0.00051 0.00060 0.00022
Cl18 0.00054 0.00038 0.00111
Cl19 0.00020 0.00091 -0.00096
Cl20 0.00003 0.00018 -0.00074
Cl21 -0.00068 -0.00110 0.00016
Cl22 -0.00176 0.00120 -0.00829
Cl23 0.00003 0.00024 -0.00017
Cl24 -0.00067 -0.00035 -0.00070
Cl25 -0.00003 -0.00002 0.00040
Cl26 -0.00010 -0.00008 0.00107
Cl27 0.00034 0.00004 -0.00078
Cl28 0.00018 0.00021 -0.00051
Cl29 0.01074 0.01507 -0.00567
Cl30 -0.00850 0.00352 -0.00392
Cl31 -0.00013 0.00014 -0.00141
Cl32 0.00003 0.00043 -0.00021
Cl33 -0.00006 0.00001 -0.00016
Cl34 -0.00025 -0.00005 -0.00011
Cl35 -0.00014 0.00006 -0.00046
Cl36 -0.00048 0.00044 -0.00069
Cl37 0.00044 -0.10256 -0.00270
Cl38 0.00000 0.00065 -0.00016
Cl39 -0.00074 0.00188 -0.00014
Cl40 0.00008 0.00014 0.00028
Cl41 -0.00007 -0.00083 0.00035
Cl42 -0.00040 0.00007 0.00060
Bi1 -0.00045 0.00163 -0.00012
Bi2 -0.00254 -0.00117 0.00075
Bi3 0.00225 0.00288 0.00257
Bi4 -0.00067 0.01738 0.01979

Cl37 moved by -0.00364 -0.01455 0.00000; energy -100600.672855
Al1 0.00025 0.00062 0.00060
Al2 -0.00031 0.00061 -0.00034
Al3 -0.00106 -0.04808 0.00684
Al4 -0.00010 0.00076 -0.00007
Al5 -0.00091 -0.00090 -0.00029
Al6 -0.00032 0.00529 -0.00110
Al7 -0.00063 -0.00095 0.00010
Al8 0.00009 0.00132 0.00057
Al9 0.00126 0.00219 0.00028
Al10 0.00028 -0.00029 0.00114
Cl1 0.00007 0.00034 -0.00046
Cl2 0.00025 -0.00150 0.00075
Cl3 -0.00001 -0.00022 0.00017
Cl4 -0.00019 -0.00032 -0.00020
Cl5 -0.00154 -0.00098 0.00567
Cl6 -0.00043 -0.00014 -0.00006
Cl7 0.00018 -0.00039 -0.00008
Cl8 -0.00005 0.00058 -0.00020
Cl9 0.00001 -0.00161 0.00051
Cl10 -0.00112 -0.00099 -0.00003
Cl11 -0.00018 -0.00057 -0.00015
Cl12 0.00014 -0.00046 -0.00010
Cl13 0.00013 -0.00081 0.00011
Cl14 0.00189 -0.01216 -0.01290
Cl15 0.00040 0.00037 -0.00021
Cl16 0.00026 -0.00029 -0.00010
Cl17 0.00000 -0.00110 0.00032
Cl18 -0.00022 -0.00053 -0.00017
Cl19 0.00015 -0.00110 0.00048
Cl20 0.00010 0.00064 -0.00046
Cl21 0.00020 0.00051 -0.00012
Cl22 0.00206 -0.00120 0.00888
Cl23 -0.00009 -0.00024 0.00009
Cl24 -0.00043 -0.00047 -0.00064
Cl25 -0.00019 -0.00011 -0.00061
Cl26 0.00008 0.00001 0.00034
Cl27 -0.00016 0.00032 0.00099
Cl28 0.00084 0.00040 0.00059
Cl29 -0.01026 -0.01461 0.00547
Cl30 0.00796 -0.00402 0.00330
Cl31 -0.00007 0.00000 0.00027
Cl32 -0.00001 -0.00020 0.00075
Cl33 -0.00018 -0.00015 -0.00004
Cl34 0.00013 -0.00001 -0.00042
Cl35 0.00006 0.00053 -0.00016
Cl36 0.00001 -0.00025 0.00170
Cl37 0.00016 0.09817 0.00524
Cl38 -0.00003 -0.00091 -0.00009
Cl39 0.00051 -0.00167 0.00028
Cl40 -0.00069 -0.00009 0.00009
Cl41 -0.00055 0.00054 -0.00025
Cl42 0.00064 -0.00009 -0.00068
Bi1 -0.00090 0.00091 0.00037
Bi2 0.00276 0.00177 -0.00164
Bi3 -0.00083 -0.00169 -0.00119
Bi4 0.00060 -0.01678 -0.02319

Cl37 moved by 0.00008 0.00065 0.01499; energy -100600.672810
Al1 0.00030 0.00036 -0.00169
Al2 0.00060 -0.00011 0.00108
Al3 -0.00063 0.00960 0.01060
Al4 -0.00019 0.00061 -0.00131
Al5 -0.00906 -0.00030 -0.00142
Al6 -0.00012 0.00344 -0.00017
Al7 -0.00029 -0.00121 -0.00007
Al8 -0.00004 0.00140 -0.00118
Al9 0.00075 0.00008 0.00149
Al10 -0.00063 0.00051 -0.00337
Cl1 0.00073 -0.00069 0.00081
Cl2 0.00025 -0.00092 0.00006
Cl3 -0.00010 -0.00015 0.00050
Cl4 -0.00009 -0.00020 0.00028
Cl5 -0.00062 -0.00301 0.00090
Cl6 -0.00049 -0.00037 -0.00083
Cl7 0.00005 0.00008 -0.00029
Cl8 0.00004 -0.00022 0.00093
Cl9 0.00007 -0.00128 -0.00049
Cl10 -0.00080 -0.00048 -0.00022
Cl11 -0.00007 -0.00044 0.00033
Cl12 0.00023 -0.00032 0.00046
Cl13 0.00015 -0.00066 0.00058
Cl14 -0.00042 0.00725 -0.00221
Cl15 0.00170 0.00103 -0.00040
Cl16 0.00003 -0.00010 0.00072
Cl17 -0.00039 -0.00039 -0.00007
Cl18 0.00003 -0.00066 -0.00067
Cl19 0.00016 -0.00065 0.00063
Cl20 0.00175 -0.00007 0.00234
Cl21 0.00122 0.00034 -0.00012
Cl22 0.00501 -0.00994 0.02271
Cl23 -0.00015 -0.00018 0.00034
Cl24 -0.00032 -0.00033 -0.00018
Cl25 -0.00020 0.00031 -0.00113
Cl26 -0.00003 0.00033 -0.00009
Cl27 -0.00540 -0.00205 -0.00103
Cl28 0.00318 -0.00008 0.00065
Cl29 -0.00407 -0.00749 0.00087
Cl30 0.00555 -0.00432 0.00044
Cl31 -0.00011 -0.00005 0.00181
Cl32 -0.00005 -0.00042 0.00051
Cl33 -0.00019 -0.00057 0.00032
Cl34 0.00003 0.00022 0.00106
Cl35 0.00058 0.00069 0.00001
Cl36 0.00865 0.00024 0.02046
Cl37 0.00864 -0.01122 -0.10313
Cl38 -0.00007 -0.00031 0.00027
Cl39 -0.00010 0.00000 -0.00023
Cl40 -0.00062 -0.00022 -0.00086
Cl41 0.00067 0.00011 0.00018
Cl42 -0.00152 0.00088 0.00289
Bi1 -0.00153 -0.00019 0.00082
Bi2 0.00199 0.00329 0.00057
Bi3 -0.00625 0.00046 -0.00458
Bi4 -0.00781 0.01834 0.05011

Cl37 moved by -0.00008 -0.00065 -0.01499; energy -100600.672811
Al1 0.00021 0.00001 0.00372
Al2 -0.00046 0.00008 -0.00274
Al3 0.00024 -0.00989 -0.01080
Al4 -0.00018 -0.00040 0.00187
Al5 0.00778 -0.00051 0.00274
Al6 -0.00023 -0.00325 -0.00004
Al7 -0.00022 0.00079 -0.00043
Al8 0.00016 -0.00059 0.00238
Al9 0.00041 0.00045 -0.00262
Al10 0.00087 -0.00133 0.00496
Cl1 -0.00060 0.00133 -0.00221
Cl2 0.00033 -0.00155 0.00157
Cl3 0.00018 0.00021 -0.00039
Cl4 -0.00029 -0.00023 -0.00121
Cl5 0.00156 0.00237 -0.00087
Cl6 0.00068 0.00038 0.00120
Cl7 0.00014 -0.00040 0.00053
Cl8 -0.00013 0.00128 -0.00194
Cl9 -0.00002 0.00070 0.00081
Cl10 0.00057 0.00077 0.00108
Cl11 -0.00011 -0.00011 -0.00069
Cl12 0.00003 -0.00037 -0.00097
Cl13 0.00004 0.00040 -0.00077
Cl14 0.00047 -0.00736 0.00266
Cl15 -0.00109 -0.00105 -0.00002
Cl16 0.00026 -0.00041 -0.00108
Cl17 -0.00013 -0.00011 0.00061
Cl18 0.00029 0.00050 0.00159
Cl19 0.00019 0.00045 -0.00107
Cl20 -0.00158 0.00087 -0.00349
Cl21 -0.00170 -0.00093 0.00017
Cl22 -0.00475 0.01031 -0.02265
Cl23 0.00009 0.00020 -0.00042
Cl24 -0.00077 -0.00050 -0.00117
Cl25 -0.00003 -0.00043 0.00089
Cl26 0.00001 -0.00040 0.00149
Cl27 0.00544 0.00235 0.00120
Cl28 -0.00209 0.00069 -0.00054
Cl29 0.00414 0.00749 -0.00085
Cl30 -0.00591 0.00376 -0.00093
Cl31 -0.00010 0.00019 -0.00291
Cl32 0.00008 0.00064 0.00002
Cl33 -0.00005 0.00040 -0.00050
Cl34 -0.00015 -0.00028 -0.00157
Cl35 -0.00065 -0.00009 -0.00062
Cl36 -0.00885 -0.00005 -0.01881
Cl37 -0.00786 0.01018 0.10065
Cl38 0.00005 0.00005 -0.00049
Cl39 -0.00017 0.00025 0.00036
Cl40 0.00001 0.00026 0.00121
Cl41 -0.00129 -0.00040 -0.00007
Cl42 0.00182 -0.00093 -0.00302
Bi1 0.00016 0.00268 -0.00052
Bi2 -0.00180 -0.00262 -0.00141
Bi3 0.00770 0.00074 0.00583
Bi4 0.00730 -0.01658 -0.04974

Cl38 moved by 0.01500 0.00000 0.00001; energy -100600.673240
Al1 -0.00030 -0.00008 0.00106
Al2 -0.00020 -0.00023 -0.00090
Al3 0.00068 -0.00344 0.00086
Al4 0.00069 -0.00086 -0.00277
Al5 -0.00049 -0.00078 0.00083
Al6 0.00834 -0.00198 -0.00012
Al7 -0.00058 -0.00027 -0.00049
Al8 0.00876 -0.00051 -0.00132
Al9 0.00087 -0.00074 -0.00309
Al10 0.00021 -0.00322 0.00093
Cl1 0.00003 0.00080 -0.00103
Cl2 0.00025 -0.00119 0.00081
Cl3 0.00094 0.00039 0.00056
Cl4 -0.00115 -0.00015 -0.00041
Cl5 0.00049 -0.00017 -0.00001
Cl6 0.00026 0.00006 0.00027
Cl7 -0.00007 -0.00012 0.00016
Cl8 0.00001 0.00045 -0.00054
Cl9 0.00619 0.01195 -0.00321
Cl10 0.00827 -0.00862 0.00512
Cl11 0.00788 0.00009 -0.00947
Cl12 0.00640 0.00253 0.01233
Cl13 0.00007 -0.00011 -0.00003
Cl14 -0.00001 0.00026 -0.00031
Cl15 0.00025 -0.00002 -0.00022
Cl16 0.00030 -0.00020 -0.00012
Cl17 0.00004 0.00001 0.00046
Cl18 -0.00151 -0.00010 0.00123
Cl19 -0.00343 -0.00243 -0.00154
Cl20 0.00004 0.00046 -0.00057
Cl21 0.00006 -0.00033 0.00005
Cl22 0.00032 0.00045 0.00072
Cl23 0.00009 0.00048 0.00008
Cl24 -0.00037 -0.00034 -0.00061
Cl25 -0.00014 -0.00024 0.00044
Cl26 -0.00001 -0.00003 0.00074
Cl27 0.00010 0.00011 0.00011
Cl28 0.00041 0.00034 -0.00008
Cl29 -0.00084 0.00018 0.00001
Cl30 0.00081 0.00042 -0.00026
Cl31 -0.00005 0.00007 -0.00047
Cl32 0.00003 -0.00024 0.00094
Cl33 -0.00171 0.00091 -0.00086
Cl34 0.00027 0.00024 -0.00008
Cl35 0.00001 0.00031 -0.00034
Cl36 -0.00035 0.00014 0.00047
Cl37 0.00017 0.00022 0.00049
Cl38 -0.04490 0.00241 0.00071
Cl39 0.00101 0.00066 0.00126
Cl40 0.00011 0.00004 0.00006
Cl41 0.00092 -0.00113 0.00031
Cl42 0.00151 0.00142 -0.00010
Bi1 -0.00081 0.00121 -0.00012
Bi2 -0.00008 0.00026 -0.00087
Bi3 0.00006 0.00063 0.00030
Bi4 0.00014 0.00006 -0.00137

Cl38 moved by -0.01500 0.00000 -0.00001; energy -100600.673240
Al1 0.00080 0.00046 0.00099
Al2 0.00033 0.00019 -0.00076
Al3 -0.00104 0.00269 -0.00092
Al4 -0.00107 0.00108 0.00334
Al5 -0.00066 -0.00004 0.00048
Al6 -0.00876 0.00250 -0.00006
Al7 0.00008 -0.00014 0.00001
Al8 -0.00871 0.00148 0.00290
Al9 0.00029 0.00126 0.00194
Al10 0.00005 0.00238 0.00069
Cl1 0.00009 -0.00014 -0.00038
Cl2 0.00033 -0.00129 0.00083
Cl3 -0.00087 -0.00033 -0.00045
Cl4 0.00077 -0.00028 -0.00051
Cl5 0.00046 -0.00043 -0.00001
Cl6 -0.00007 -0.00004 0.00011
Cl7 0.00027 -0.00020 0.00007
Cl8 -0.00009 0.00062 -0.00048
Cl9 -0.00624 -0.01275 0.00358
Cl10 -0.00832 0.00869 -0.00417
Cl11 -0.00790 -0.00066 0.00888
Cl12 -0.00625 -0.00328 -0.01308
Cl13 0.00013 -0.00015 -0.00015
Cl14 0.00005 -0.00040 0.00089
Cl15 0.00033 -0.00001 -0.00020
Cl16 -0.00001 -0.00030 -0.00024
Cl17 -0.00056 -0.00050 0.00008
Cl18 0.00184 -0.00005 -0.00035
Cl19 0.00374 0.00242 0.00118
Cl20 0.00011 0.00035 -0.00061
Cl21 -0.00054 -0.00026 0.00000
Cl22 -0.00002 -0.00043 -0.00012
Cl23 -0.00015 -0.00047 -0.00016
Cl24 -0.00073 -0.00048 -0.00073
Cl25 -0.00008 0.00012 -0.00066
Cl26 -0.00001 -0.00005 0.00067
Cl27 0.00004 0.00022 0.00009
Cl28 0.00063 0.00027 0.00017
Cl29 0.00099 -0.00003 -0.00006
Cl30 -0.00131 -0.00091 -0.00036
Cl31 -0.00016 0.00007 -0.00066
Cl32 -0.00001 0.00047 -0.00040
Cl33 0.00147 -0.00111 0.00070
Cl34 -0.00039 -0.00030 -0.00044
Cl35 -0.00008 0.00029 -0.00027
Cl36 -0.00003 0.00005 0.00075
Cl37 0.00018 0.00018 0.00061
Cl38 0.04492 -0.00296 -0.00110
Cl39 -0.00124 -0.00041 -0.00108
Cl40 -0.00073 0.00001 0.00031
Cl41 -0.00158 0.00088 -0.00022
Cl42 -0.00123 -0.00140 0.00001
Bi1 -0.00055 0.00131 0.00038
Bi2 0.00027 0.00038 0.00000
Bi3 0.00138 0.00058 0.00107
Bi4 -0.00014 0.00081 -0.00207

Cl38 moved by 0.00364 0.01455 0.00000; energy -100600.672648
Al1 0.00022 0.00016 0.00106
Al2 0.00008 0.00072 -0.00107
Al3 -0.00026 -0.00521 0.00131
Al4 -0.00023 0.00070 0.00043
Al5 -0.00097 -0.00130 0.00130
Al6 0.00013 0.05561 -0.00593
Al7 -0.00081 -0.00045 -0.00078
Al8 0.00083 0.02232 0.02335
Al9 0.00162 0.00191 0.00134
Al10 -0.00416 -0.00151 0.00209
Cl1 0.00052 0.00071 -0.00139
Cl2 0.00001 -0.00123 0.00042
Cl3 0.00012 -0.00023 0.00011
Cl4 -0.00020 -0.00113 -0.00026
Cl5 0.00059 -0.00004 -0.00007
Cl6 0.00014 -0.00003 0.00036
Cl7 0.00010 -0.00055 0.00047
Cl8 -0.00007 0.00095 -0.00049
Cl9 0.01042 0.01377 -0.00439
Cl10 -0.00690 0.00405 -0.00308
Cl11 0.00229 -0.00243 -0.00244
Cl12 0.00230 -0.00135 0.00294
Cl13 0.00014 -0.00030 -0.00016
Cl14 0.00008 0.00072 -0.00063
Cl15 0.00040 0.00026 -0.00034
Cl16 0.00009 -0.00023 -0.00018
Cl17 -0.00056 -0.00093 0.00013
Cl18 -0.00103 0.00121 -0.00627
Cl19 -0.00303 0.02220 0.01790
Cl20 0.00052 0.00134 -0.00108
Cl21 0.00000 0.00096 -0.00015
Cl22 0.00066 0.00065 0.00109
Cl23 0.00017 -0.00032 -0.00012
Cl24 -0.00073 -0.00043 -0.00082
Cl25 -0.00020 0.00016 -0.00073
Cl26 -0.00002 0.00002 0.00104
Cl27 0.00005 0.00031 0.00007
Cl28 0.00050 0.00040 -0.00017
Cl29 0.00033 0.00153 -0.00073
Cl30 0.00079 0.00088 0.00007
Cl31 -0.00012 0.00037 -0.00035
Cl32 0.00003 -0.00015 0.00027
Cl33 0.00333 0.00813 -0.01335
Cl34 0.00014 -0.00004 -0.00045
Cl35 0.00015 0.00064 -0.00048
Cl36 -0.00021 0.00022 0.00010
Cl37 0.00028 0.00096 0.00033
Cl38 -0.00847 -0.12461 -0.00955
Cl39 0.00064 -0.00071 0.00058
Cl40 -0.00045 0.00000 0.00022
Cl41 -0.00184 0.00130 -0.00025
Cl42 0.00335 0.00145 -0.00026
Bi1 -0.00065 0.00077 0.00084
Bi2 -0.00017 0.00035 -0.00056
Bi3 -0.00006 -0.00197 -0.00019
Bi4 0.00009 -0.00056 -0.00104

Cl38 moved by -0.00364 -0.01455 0.00000; energy -100600.672626
Al1 0.00026 0.00020 0.00098
Al2 0.00004 -0.00076 -0.00060
Al3 -0.00011 0.00446 -0.00137
Al4 -0.00013 -0.00050 0.00006
Al5 -0.00018 0.00049 0.00002
Al6 -0.00005 -0.06043 0.00732
Al7 0.00029 0.00005 0.00030
Al8 -0.00059 -0.02134 -0.02230
Al9 -0.00044 -0.00135 -0.00249
Al10 0.00441 0.00073 -0.00044
Cl1 -0.00040 -0.00006 -0.00002
Cl2 0.00056 -0.00126 0.00122
Cl3 -0.00002 0.00031 0.00002
Cl4 -0.00020 0.00070 -0.00066
Cl5 0.00035 -0.00056 0.00005
Cl6 0.00006 0.00005 0.00004
Cl7 0.00010 0.00023 -0.00024
Cl8 -0.00001 0.00013 -0.00054
Cl9 -0.01068 -0.01464 0.00481
Cl10 0.00672 -0.00375 0.00396
Cl11 -0.00257 0.00185 0.00216
Cl12 -0.00197 0.00072 -0.00333
Cl13 0.00005 0.00004 -0.00002
Cl14 -0.00005 -0.00085 0.00122
Cl15 0.00018 -0.00030 -0.00007
Cl16 0.00020 -0.00027 -0.00017
Cl17 0.00004 0.00043 0.00041
Cl18 0.00134 -0.00135 0.00719
Cl19 0.00349 -0.02291 -0.01885
Cl20 -0.00037 -0.00053 -0.00010
Cl21 -0.00047 -0.00153 0.00020
Cl22 -0.00036 -0.00063 -0.00048
Cl23 -0.00022 0.00035 0.00004
Cl24 -0.00036 -0.00039 -0.00053
Cl25 -0.00003 -0.00028 0.00051
Cl26 0.00000 -0.00009 0.00037
Cl27 0.00008 0.00002 0.00013
Cl28 0.00054 0.00022 0.00026
Cl29 -0.00019 -0.00138 0.00068
Cl30 -0.00129 -0.00138 -0.00069
Cl31 -0.00009 -0.00023 -0.00078
Cl32 0.00000 0.00037 0.00029
Cl33 -0.00357 -0.00825 0.01294
Cl34 -0.00026 -0.00003 -0.00008
Cl35 -0.00022 -0.00004 -0.00013
Cl36 -0.00017 -0.00003 0.00113
Cl37 0.00007 -0.00055 0.00078
Cl38 0.00802 0.12971 0.00836
Cl39 -0.00089 0.00094 -0.00043
Cl40 -0.00016 0.00005 0.00015
Cl41 0.00119 -0.00158 0.00035
Cl42 -0.00300 -0.00142 0.00014
Bi1 -0.00071 0.00175 -0.00058
Bi2 0.00035 0.00029 -0.00033
Bi3 0.00148 0.00317 0.00158
Bi4 -0.00009 0.00143 -0.00240

Cl38 moved by 0.00008 0.00065 0.01499; energy -100600.672667
Al1 -0.00049 -0.00080 0.00083
Al2 -0.00097 -0.00069 -0.00015
Al3 -0.00014 0.00225 0.00029
Al4 -0.00031 -0.00084 -0.00517
Al5 -0.00029 0.00054 -0.00110
Al6 -0.00063 0.00707 0.01405
Al7 0.00015 -0.00041 0.00163
Al8 -0.00202 0.01339 0.05202
Al9 -0.00492 0.00091 -0.00278
Al10 0.00338 0.00289 0.00131
Cl1 -0.00026 -0.00032 0.00039
Cl2 0.00112 -0.00180 0.00253
Cl3 0.00084 0.00064 0.00083
Cl4 0.00020 0.00027 0.00120
Cl5 0.00033 -0.00029 0.00007
Cl6 0.00040 0.00030 0.00098
Cl7 0.00019 0.00020 -0.00075
Cl8 0.00009 0.00098 -0.00111
Cl9 -0.00361 -0.00633 0.00017
Cl10 0.00485 -0.00422 0.00019
Cl11 -0.00968 -0.00096 0.00766
Cl12 0.01054 0.00269 0.01376
Cl13 0.00024 -0.00022 0.00117
Cl14 -0.00007 -0.00062 0.00071
Cl15 0.00012 -0.00024 0.00011
Cl16 0.00039 0.00004 0.00044
Cl17 0.00009 -0.00029 0.00036
Cl18 0.00462 -0.01033 0.01915
Cl19 -0.00134 0.02014 0.00410
Cl20 -0.00036 -0.00012 -0.00013
Cl21 -0.00039 -0.00033 -0.00020
Cl22 0.00004 -0.00065 -0.00073
Cl23 0.00046 0.00074 0.00025
Cl24 -0.00039 0.00000 0.00021
Cl25 0.00055 -0.00099 0.00123
Cl26 0.00004 0.00031 0.00009
Cl27 0.00004 0.00006 0.00025
Cl28 0.00065 0.00028 0.00069
Cl29 0.00010 -0.00082 -0.00077
Cl30 -0.00089 -0.00095 -0.00101
Cl31 0.00000 0.00011 -0.00103
Cl32 0.00025 -0.00045 0.00224
Cl33 -0.00308 -0.01020 0.01068
Cl34 -0.00061 -0.00054 -0.00101
Cl35 -0.00041 -0.00024 0.00014
Cl36 0.00007 0.00002 0.00171
Cl37 0.00009 0.00021 0.00092
Cl38 0.00065 -0.01452 -0.11975
Cl39 0.00275 0.00071 0.00122
Cl40 -0.00094 0.00047 0.00142
Cl41 -0.00011 -0.00011 -0.00023
Cl42 -0.00058 -0.00068 -0.00124
Bi1 -0.00114 0.00227 -0.00311
Bi2 -0.00027 0.00007 -0.00382
Bi3 0.00085 0.00067 0.00281
Bi4 -0.00019 0.00076 -0.00371

Cl38 moved by -0.00008 -0.00065 -0.01499; energy -100600.672641
Al1 0.00099 0.00118 0.00121
Al2 0.00109 0.00066 -0.00151
Al3 -0.00020 -0.00304 -0.00034
Al4 -0.00006 0.00107 0.00576
Al5 -0.00086 -0.00136 0.00242
Al6 0.00028 -0.00713 -0.01421
Al7 -0.00066 0.00000 -0.00212
Al8 0.00245 -0.01386 -0.05657
Al9 0.00604 -0.00036 0.00168
Al10 -0.00313 -0.00374 0.00031
Cl1 0.00037 0.00097 -0.00180
Cl2 -0.00053 -0.00069 -0.00089
Cl3 -0.00077 -0.00058 -0.00072
Cl4 -0.00058 -0.00071 -0.00212
Cl5 0.00062 -0.00031 -0.00010
Cl6 -0.00020 -0.00028 -0.00059
Cl7 0.00000 -0.00051 0.00098
Cl8 -0.00017 0.00008 0.00008
Cl9 0.00373 0.00589 0.00008
Cl10 -0.00514 0.00457 0.00060
Cl11 0.00971 0.00040 -0.00815
Cl12 -0.01057 -0.00345 -0.01452
Cl13 -0.00004 -0.00003 -0.00135
Cl14 0.00011 0.00048 -0.00015
Cl15 0.00047 0.00020 -0.00053
Cl16 -0.00010 -0.00054 -0.00080
Cl17 -0.00061 -0.00021 0.00018
Cl18 -0.00422 0.00985 -0.01774
Cl19 0.00170 -0.02055 -0.00450
Cl20 0.00051 0.00093 -0.00105
Cl21 -0.00009 -0.00025 0.00025
Cl22 0.00027 0.00068 0.00135
Cl23 -0.00052 -0.00073 -0.00033
Cl24 -0.00071 -0.00082 -0.00156
Cl25 -0.00077 0.00087 -0.00146
Cl26 -0.00005 -0.00038 0.00131
Cl27 0.00010 0.00027 -0.00005
Cl28 0.00038 0.00034 -0.00060
Cl29 0.00004 0.00097 0.00071
Cl30 0.00041 0.00048 0.00040
Cl31 -0.00020 0.00002 -0.00009
Cl32 -0.00022 0.00069 -0.00171
Cl33 0.00289 0.01029 -0.01112
Cl34 0.00049 0.00049 0.00049
Cl35 0.00033 0.00084 -0.00076
Cl36 -0.00045 0.00017 -0.00050
Cl37 0.00026 0.00018 0.00017
Cl38 -0.00103 0.01596 0.12534
Cl39 -0.00294 -0.00046 -0.00105
Cl40 0.00030 -0.00042 -0.00105
Cl41 -0.00050 -0.00019 0.00034
Cl42 0.00081 0.00065 0.00117
Bi1 -0.00023 0.00025 0.00337
Bi2 0.00045 0.00056 0.00296
Bi3 0.00058 0.00054 -0.00147
Bi4 0.00020 0.00011 0.00030

Cl39 moved by 0.01500 0.00000 0.00001; energy -100600.672599
Al1 0.00053 0.00026 0.00116
Al2 0.05907 -0.00396 -0.00067
Al3 -0.00149 -0.00039 -0.00037
Al4 -0.00053 0.00035 -0.00004
Al5 -0.00054 -0.00074 0.00086
Al6 -0.00178 -0.00223 -0.00489
Al7 0.00074 -0.00319 0.00284
Al8 0.00009 0.00049 -0.00130
Al9 0.01569 -0.01399 0.00270
Al10 0.00089 -0.00033 0.00081
Cl1 0.00004 0.00041 -0.00074
Cl2 -0.00158 0.00239 -0.00272
Cl3 0.00012 -0.00016 0.00013
Cl4 0.00001 -0.00028 -0.00037
Cl5 0.00612 -0.00108 -0.00236
Cl6 0.01484 0.00395 0.01417
Cl7 0.00925 0.00024 -0.01103
Cl8 -0.00007 0.00074 -0.00069
Cl9 0.00116 0.00019 0.00063
Cl10 -0.00180 0.00334 0.00283
Cl11 -0.00043 -0.00050 -0.00002
Cl12 0.00065 -0.00034 0.00018
Cl13 0.00020 -0.00049 0.00016
Cl14 0.00048 0.00000 0.00015
Cl15 0.00020 0.00018 -0.00028
Cl16 -0.00027 -0.00029 -0.00009
Cl17 0.01389 -0.02214 0.00512
Cl18 0.01465 0.01355 0.00164
Cl19 0.00025 0.00007 0.00020
Cl20 -0.00002 0.00050 -0.00066
Cl21 -0.00017 0.00030 -0.00051
Cl22 0.00057 0.00011 0.00050
Cl23 0.00010 -0.00003 0.00000
Cl24 -0.00090 -0.00034 -0.00099
Cl25 -0.00114 0.00034 -0.00025
Cl26 0.00620 0.00874 -0.00296
Cl27 0.00052 0.00055 0.00013
Cl28 0.00062 0.00033 -0.00005
Cl29 0.00054 0.00085 0.00027
Cl30 0.00025 -0.00040 -0.00054
Cl31 -0.00010 0.00012 -0.00078
Cl32 0.00016 -0.00002 0.00074
Cl33 -0.00023 -0.00031 0.00008
Cl34 -0.00066 0.00030 -0.00086
Cl35 0.00012 0.00123 -0.00068
Cl36 -0.00021 0.00010 0.00044
Cl37 0.00057 -0.00054 0.00061
Cl38 0.00109 0.00037 0.00267
Cl39 -0.13130 0.01136 -0.00439
Cl40 0.00157 0.00024 0.00075
Cl41 0.00038 0.00053 -0.00032
Cl42 -0.00085 0.00025 -0.00028
Bi1 0.00036 -0.00121 0.00090
Bi2 -0.00741 -0.00024 -0.00188
Bi3 0.00018 -0.00026 0.00131
Bi4 -0.00062 0.00109 -0.00126

Cl39 moved by -0.01500 0.00000 -0.00001; energy -100600.672634
Al1 -0.00003 0.00012 0.00089
Al2 -0.05301 0.00412 -0.00102
Al3 0.00115 -0.00036 0.00031
Al4 0.00017 -0.00013 0.00061
Al5 -0.00062 -0.00008 0.00045
Al6 0.00136 0.00236 0.00472
Al7 -0.00125 0.00277 -0.00332
Al8 0.00001 0.00030 0.00254
Al9 -0.01462 0.01456 -0.00386
Al10 -0.00064 -0.00051 0.00083
Cl1 0.00008 0.00025 -0.00067
Cl2 0.00217 -0.00476 0.00422
Cl3 -0.00004 0.00022 -0.00001
Cl4 -0.00039 -0.00015 -0.00056
Cl5 -0.00526 0.00052 0.00242
Cl6 -0.01446 -0.00386 -0.01351
Cl7 -0.00889 -0.00059 0.01103
Cl8 -0.00002 0.00033 -0.00034
Cl9 -0.00111 -0.00075 -0.00032
Cl10 0.00164 -0.00292 -0.00187
Cl11 0.00026 -0.00004 -0.00035
Cl12 -0.00039 -0.00035 -0.00070
Cl13 0.00000 0.00024 -0.00034
Cl14 -0.00044 -0.00014 0.00042
Cl15 0.00039 -0.00020 -0.00014
Cl16 0.00056 -0.00022 -0.00027
Cl17 -0.01422 0.02120 -0.00449
Cl18 -0.01460 -0.01406 -0.00069
Cl19 0.00010 -0.00027 -0.00066
Cl20 0.00017 0.00031 -0.00052
Cl21 -0.00031 -0.00089 0.00056
Cl22 -0.00027 -0.00009 0.00011
Cl23 -0.00016 0.00004 -0.00008
Cl24 -0.00021 -0.00048 -0.00036
Cl25 0.00092 -0.00045 0.00002
Cl26 -0.00613 -0.00867 0.00431
Cl27 -0.00039 -0.00022 0.00007
Cl28 0.00042 0.00028 0.00014
Cl29 -0.00039 -0.00071 -0.00032
Cl30 -0.00074 -0.00009 -0.00008
Cl31 -0.00010 0.00002 -0.00035
Cl32 -0.00013 0.00025 -0.00019
Cl33 0.00000 0.00015 -0.00027
Cl34 0.00054 -0.00035 0.00034
Cl35 -0.00019 -0.00061 0.00006
Cl36 -0.00017 0.00010 0.00078
Cl37 -0.00023 0.00095 0.00048
Cl38 -0.00115 -0.00065 -0.00297
Cl39 0.12496 -0.01096 0.00441
Cl40 -0.00218 -0.00020 -0.00040
Cl41 -0.00100 -0.00082 0.00043
Cl42 0.00109 -0.00029 0.00021
Bi1 -0.00171 0.00367 -0.00061
Bi2 0.00761 0.00089 0.00103
Bi3 0.00125 0.00147 0.00005
Bi4 0.00062 -0.00023 -0.00216

Cl39 moved by 0.00364 0.01455 0.00000; energy -100600.672750
Al1 0.00085 0.00039 0.00156
Al2 -0.00059 0.01442 -0.00285
Al3 -0.00081 -0.00208 -0.00026
Al4 -0.00041 0.00069 0.00010
Al5 -0.00109 -0.00119 0.00016
Al6 -0.00415 -0.00019 -0.00361
Al7 -0.00129 -0.00063 0.00547
Al8 0.00007 0.00143 -0.00001
Al9 0.00092 0.04384 -0.00756
Al10 0.00064 0.00042 0.00244
Cl1 0.00013 0.00037 -0.00069
Cl2 0.00032 0.00680 -0.01023
Cl3 -0.00006 -0.00032 0.00010
Cl4 -0.00004 -0.00038 -0.00045
Cl5 0.00178 0.00025 -0.00017
Cl6 0.01012 0.00010 0.00875
Cl7 0.00246 -0.00252 -0.00286
Cl8 -0.00015 0.00091 -0.00067
Cl9 0.00060 0.00009 0.00051
Cl10 0.00289 0.01345 0.01042
Cl11 -0.00038 -0.00085 -0.00017
Cl12 0.00039 -0.00051 -0.00016
Cl13 0.00023 -0.00074 0.00014
Cl14 0.00016 0.00129 -0.00004
Cl15 0.00065 0.00084 -0.00038
Cl16 -0.00022 -0.00033 -0.00052
Cl17 -0.01838 0.00825 -0.00234
Cl18 0.01380 0.00933 0.00110
Cl19 0.00067 -0.00052 0.00060
Cl20 0.00008 0.00072 -0.00119
Cl21 0.00024 0.00102 -0.00095
Cl22 0.00042 0.00026 0.00051
Cl23 -0.00005 -0.00011 -0.00004
Cl24 -0.00100 -0.00038 -0.00140
Cl25 -0.00029 0.00174 -0.00112
Cl26 0.01356 0.01273 -0.00647
Cl27 0.00001 0.00069 0.00017
Cl28 0.00045 0.00073 0.00086
Cl29 0.00088 0.00108 0.00000
Cl30 -0.00027 0.00008 -0.00001
Cl31 -0.00015 0.00032 -0.00074
Cl32 0.00005 -0.00018 0.00072
Cl33 -0.00036 -0.00044 -0.00010
Cl34 -0.00001 -0.00005 -0.00077
Cl35 0.00059 0.00167 -0.00082
Cl36 -0.00021 0.00022 0.00079
Cl37 -0.00025 0.00193 0.00036
Cl38 0.00078 -0.00095 0.00117
Cl39 -0.02047 -0.10785 0.01329
Cl40 0.00043 -0.00096 0.00024
Cl41 0.00061 0.00041 -0.00069
Cl42 -0.00007 0.00041 -0.00303
Bi1 -0.00025 -0.00339 0.00269
Bi2 -0.00433 0.00077 -0.00091
Bi3 -0.00014 -0.00121 0.00085
Bi4 0.00065 -0.00187 -0.00179

Cl39 moved by -0.00364 -0.01455 0.00000; energy -100600.672721
Al1 -0.00036 -0.00002 0.00048
Al2 0.00101 -0.01448 0.00119
Al3 0.00047 0.00133 0.00019
Al4 0.00005 -0.00048 0.00046
Al5 -0.00006 0.00038 0.00115
Al6 0.00382 0.00030 0.00343
Al7 0.00079 0.00029 -0.00593
Al8 0.00005 -0.00066 0.00125
Al9 0.00007 -0.04841 0.00760
Al10 -0.00039 -0.00126 -0.00081
Cl1 -0.00002 0.00029 -0.00072
Cl2 0.00027 -0.00932 0.01202
Cl3 0.00014 0.00039 0.00001
Cl4 -0.00035 -0.00005 -0.00049
Cl5 -0.00081 -0.00086 0.00013
Cl6 -0.00996 -0.00014 -0.00837
Cl7 -0.00237 0.00217 0.00321
Cl8 0.00007 0.00015 -0.00036
Cl9 -0.00055 -0.00064 -0.00020
Cl10 -0.00313 -0.01349 -0.00984
Cl11 0.00021 0.00031 -0.00020
Cl12 -0.00014 -0.00018 -0.00035
Cl13 -0.00003 0.00049 -0.00032
Cl14 -0.00012 -0.00143 0.00062
Cl15 -0.00007 -0.00087 -0.00004
Cl16 0.00052 -0.00017 0.00016
Cl17 0.01805 -0.00871 0.00290
Cl18 -0.01382 -0.00971 -0.00015
Cl19 -0.00033 0.00034 -0.00106
Cl20 0.00007 0.00009 0.00000
Cl21 -0.00072 -0.00161 0.00099
Cl22 -0.00011 -0.00024 0.00010
Cl23 -0.00001 0.00012 -0.00004
Cl24 -0.00010 -0.00045 0.00006
Cl25 0.00007 -0.00185 0.00090
Cl26 -0.01318 -0.01249 0.00771
Cl27 0.00012 -0.00037 0.00003
Cl28 0.00058 -0.00010 -0.00075
Cl29 -0.00075 -0.00094 -0.00005
Cl30 -0.00022 -0.00057 -0.00061
Cl31 -0.00005 -0.00019 -0.00039
Cl32 -0.00003 0.00041 -0.00018
Cl33 0.00012 0.00028 -0.00009
Cl34 -0.00010 -0.00001 0.00025
Cl35 -0.00066 -0.00107 0.00021
Cl36 -0.00018 -0.00003 0.00042
Cl37 0.00058 -0.00151 0.00073
Cl38 -0.00080 0.00071 -0.00141
Cl39 0.01998 0.11344 -0.01420
Cl40 -0.00105 0.00100 0.00012
Cl41 -0.00122 -0.00072 0.00079
Cl42 0.00031 -0.00043 0.00291
Bi1 -0.00112 0.00592 -0.00242
Bi2 0.00455 -0.00013 0.00006
Bi3 0.00156 0.00243 0.00052
Bi4 -0.00064 0.00275 -0.00164

Cl39 moved by 0.00008 0.00065 0.01499; energy -100600.673204
Al1 -0.00011 0.00030 -0.00003
Al2 0.00427 -0.00109 0.00738
Al3 -0.00043 -0.00030 0.00045
Al4 -0.00032 0.00019 -0.00063
Al5 0.00008 -0.00009 0.00033
Al6 -0.00230 0.00046 0.00050
Al7 -0.00037 0.00220 -0.00160
Al8 -0.00005 0.00052 -0.00011
Al9 0.00102 -0.00749 0.00927
Al10 -0.00025 -0.00035 -0.00039
Cl1 -0.00002 0.00023 -0.00033
Cl2 0.00005 -0.01263 0.01220
Cl3 0.00011 -0.00003 0.00024
Cl4 -0.00015 -0.00017 -0.00006
Cl5 0.00014 0.00073 0.00112
Cl6 0.01393 0.00299 0.00950
Cl7 -0.01007 -0.00014 0.00874
Cl8 -0.00003 0.00039 0.00002
Cl9 0.00003 -0.00032 0.00001
Cl10 0.00187 0.00975 0.00505
Cl11 0.00005 -0.00033 -0.00016
Cl12 0.00017 -0.00031 0.00016
Cl13 0.00011 -0.00033 0.00022
Cl14 0.00007 -0.00003 -0.00011
Cl15 0.00012 -0.00043 -0.00005
Cl16 0.00049 -0.00013 0.00012
Cl17 0.00313 -0.00311 -0.00312
Cl18 -0.00055 -0.00099 -0.00139
Cl19 0.00034 -0.00024 0.00010
Cl20 0.00005 0.00023 -0.00004
Cl21 -0.00040 -0.00033 0.00015
Cl22 0.00008 0.00002 0.00028
Cl23 -0.00002 -0.00003 0.00015
Cl24 -0.00019 -0.00055 -0.00019
Cl25 -0.00018 -0.00021 -0.00088
Cl26 -0.00253 -0.00298 0.00045
Cl27 0.00021 0.00042 0.00000
Cl28 0.00059 0.00033 -0.00004
Cl29 0.00045 0.00016 -0.00016
Cl30 -0.00032 -0.00033 -0.00044
Cl31 -0.00007 -0.00002 -0.00016
Cl32 -0.00001 0.00000 0.00054
Cl33 -0.00008 -0.00010 0.00002
Cl34 0.00019 -0.00010 0.00031
Cl35 -0.00072 -0.00074 0.00031
Cl36 -0.00023 0.00002 0.00056
Cl37 0.00033 0.00002 0.00025
Cl38 0.00117 0.00006 0.00103
Cl39 -0.00459 0.01028 -0.05033
Cl40 -0.00064 -0.00007 -0.00075
Cl41 -0.00079 -0.00071 0.00027
Cl42 0.00032 -0.00128 0.00249
Bi1 -0.00134 0.00507 -0.00074
Bi2 -0.00340 0.00050 0.00033
Bi3 0.00126 0.00110 0.00012
Bi4 -0.00048 0.00001 -0.00092

Cl39 moved by -0.00008 -0.00065 -0.01499; energy -100600.673201
Al1 0.00060 0.00008 0.00208
Al2 -0.00450 0.00115 -0.00913
Al3 0.00009 -0.00047 -0.00051
Al4 -0.00004 0.00003 0.00120
Al5 -0.00123 -0.00072 0.00099
Al6 0.00193 -0.00035 -0.00069
Al7 -0.00013 -0.00261 0.00111
Al8 0.00016 0.00026 0.00134
Al9 0.00003 0.00818 -0.01061
Al10 0.00050 -0.00048 0.00203
Cl1 0.00014 0.00043 -0.00108
Cl2 0.00052 0.00987 -0.01030
Cl3 -0.00003 0.00010 -0.00012
Cl4 -0.00023 -0.00026 -0.00087
Cl5 0.00076 -0.00130 -0.00111
Cl6 -0.01346 -0.00292 -0.00896
Cl7 0.01051 -0.00021 -0.00866
Cl8 -0.00005 0.00068 -0.00105
Cl9 0.00002 -0.00024 0.00030
Cl10 -0.00210 -0.00962 -0.00422
Cl11 -0.00022 -0.00021 -0.00021
Cl12 0.00009 -0.00039 -0.00068
Cl13 0.00008 0.00008 -0.00040
Cl14 -0.00003 -0.00010 0.00069
Cl15 0.00046 0.00039 -0.00037
Cl16 -0.00019 -0.00037 -0.00048
Cl17 -0.00380 0.00276 0.00360
Cl18 0.00092 0.00085 0.00232
Cl19 0.00001 0.00005 -0.00056
Cl20 0.00011 0.00058 -0.00114
Cl21 -0.00009 -0.00026 -0.00010
Cl22 0.00022 0.00000 0.00033
Cl23 -0.00004 0.00004 -0.00024
Cl24 -0.00090 -0.00028 -0.00115
Cl25 -0.00004 0.00011 0.00065
Cl26 0.00251 0.00288 0.00098
Cl27 -0.00008 -0.00009 0.00020
Cl28 0.00045 0.00029 0.00013
Cl29 -0.00030 -0.00002 0.00011
Cl30 -0.00018 -0.00015 -0.00017
Cl31 -0.00013 0.00016 -0.00096
Cl32 0.00003 0.00023 0.00000
Cl33 -0.00016 -0.00006 -0.00021
Cl34 -0.00031 0.00005 -0.00083
Cl35 0.00064 0.00132 -0.00092
Cl36 -0.00015 0.00017 0.00066
Cl37 0.00002 0.00038 0.00085
Cl38 -0.00123 -0.00032 -0.00129
Cl39 0.00451 -0.01012 0.05060
Cl40 0.00001 0.00012 0.00111
Cl41 0.00017 0.00041 -0.00016
Cl42 -0.00008 0.00132 -0.00266
Bi1 -0.00003 -0.00253 0.00101
Bi2 0.00358 0.00015 -0.00118
Bi3 0.00017 0.00011 0.00124
Bi4 0.00048 0.00085 -0.00252

Cl40 moved by 0.01500 0.00000 0.00001; energy -100600.672853
Al1 0.00081 0.00045 0.00064
Al2 0.04468 -0.00227 -0.00247
Al3 -0.00003 -0.00039 0.00069
Al4 0.00016 0.00270 -0.00179
Al5 -0.00117 -0.00003 0.00054
Al6 -0.00141 0.00106 0.00066
Al7 0.00095 0.00212 -0.00490
Al8 -0.00087 0.00045 0.00045
Al9 -0.00605 0.00000 -0.00054
Al10 -0.00071 -0.00045 -0.00010
Cl1 0.00017 0.00019 -0.00073
Cl2 0.00072 -0.00099 0.00007
Cl3 -0.00069 -0.00036 0.00030
Cl4 0.00037 -0.00030 0.00010
Cl5 0.00111 0.00189 0.00269
Cl6 0.00730 -0.00502 -0.01746
Cl7 0.00788 0.00005 0.01249
Cl8 -0.00016 0.00051 -0.00019
Cl9 0.00004 -0.00134 -0.00028
Cl10 0.00122 0.00019 0.00057
Cl11 0.00054 -0.00016 -0.00015
Cl12 0.00034 -0.00074 0.00052
Cl13 0.00034 -0.00046 0.00097
Cl14 0.00007 0.00048 -0.00032
Cl15 0.00047 -0.00001 -0.00026
Cl16 -0.00012 -0.00025 -0.00026
Cl17 0.01387 0.00933 -0.00142
Cl18 0.00332 -0.00098 0.00027
Cl19 0.00039 -0.00035 -0.00001
Cl20 0.00020 0.00024 -0.00027
Cl21 -0.00089 -0.00086 0.00071
Cl22 -0.00017 -0.00010 0.00010
Cl23 -0.00035 -0.00032 0.00025
Cl24 -0.00073 -0.00053 -0.00085
Cl25 0.00104 0.00096 -0.00086
Cl26 0.00791 -0.00933 0.00604
Cl27 0.00075 0.00259 -0.00032
Cl28 0.00152 0.00025 0.00010
Cl29 0.00045 -0.00007 -0.00013
Cl30 -0.00063 -0.00017 -0.00029
Cl31 -0.00019 0.00015 -0.00029
Cl32 0.00155 -0.00067 0.00757
Cl33 0.00048 0.00005 -0.00003
Cl34 0.00000 -0.00031 0.00061
Cl35 -0.00004 0.00035 -0.00033
Cl36 0.00035 0.00016 0.00089
Cl37 0.00019 0.00059 0.00022
Cl38 0.00041 -0.00038 -0.00074
Cl39 0.00175 0.00042 -0.00028
Cl40 -0.09522 0.00638 0.00894
Cl41 -0.00167 -0.00026 0.00021
Cl42 0.00083 -0.00006 0.00095
Bi1 -0.00043 0.00035 0.00144
Bi2 0.01010 -0.00329 -0.01226
Bi3 0.00176 0.00071 0.00013
Bi4 -0.00250 -0.00215 -0.00159

Cl40 moved by -0.01500 0.00000 -0.00001; energy -100600.672832
Al1 -0.00033 -0.00009 0.00141
Al2 -0.05019 0.00248 0.00058
Al3 -0.00031 -0.00036 -0.00075
Al4 -0.00052 -0.00257 0.00238
Al5 0.00002 -0.00079 0.00077
Al6 0.00106 -0.00094 -0.00082
Al7 -0.00146 -0.00253 0.00444
Al8 0.00101 0.00033 0.00081
Al9 0.00721 0.00052 -0.00062
Al10 0.00096 -0.00039 0.00173
Cl1 -0.00006 0.00046 -0.00068
Cl2 -0.00013 -0.00150 0.00158
Cl3 0.00078 0.00044 -0.00019
Cl4 -0.00077 -0.00012 -0.00104
Cl5 -0.00008 -0.00242 -0.00259
Cl6 -0.00731 0.00512 0.01816
Cl7 -0.00780 -0.00039 -0.01248
Cl8 0.00007 0.00055 -0.00085
Cl9 0.00001 0.00080 0.00059
Cl10 -0.00144 0.00011 0.00029
Cl11 -0.00071 -0.00038 -0.00023
Cl12 -0.00009 0.00006 -0.00106
Cl13 -0.00015 0.00023 -0.00114
Cl14 -0.00003 -0.00062 0.00090
Cl15 0.00012 -0.00002 -0.00016
Cl16 0.00042 -0.00025 -0.00010
Cl17 -0.01463 -0.01009 0.00201
Cl18 -0.00291 0.00078 0.00066
Cl19 -0.00004 0.00016 -0.00046
Cl20 -0.00005 0.00057 -0.00091
Cl21 0.00041 0.00027 -0.00066
Cl22 0.00047 0.00011 0.00051
Cl23 0.00029 0.00034 -0.00033
Cl24 -0.00036 -0.00029 -0.00049
Cl25 -0.00128 -0.00110 0.00065
Cl26 -0.00804 0.00945 -0.00471
Cl27 -0.00064 -0.00231 0.00055
Cl28 -0.00049 0.00037 -0.00002
Cl29 -0.00032 0.00021 0.00008
Cl30 0.00014 -0.00032 -0.00033
Cl31 -0.00001 -0.00001 -0.00084
Cl32 -0.00154 0.00093 -0.00723
Cl33 -0.00073 -0.00021 -0.00017
Cl34 -0.00012 0.00026 -0.00113
Cl35 -0.00003 0.00025 -0.00028
Cl36 -0.00073 0.00003 0.00034
Cl37 0.00016 -0.00019 0.00088
Cl38 -0.00042 0.00013 0.00048
Cl39 -0.00201 -0.00017 0.00042
Cl40 0.10063 -0.00642 -0.00822
Cl41 0.00106 -0.00005 -0.00009
Cl42 -0.00059 0.00004 -0.00104
Bi1 -0.00094 0.00218 -0.00120
Bi2 -0.00976 0.00386 0.01121
Bi3 -0.00033 0.00051 0.00124
Bi4 0.00254 0.00298 -0.00184

Cl40 moved by 0.00364 0.01455 0.00000; energy -100600.673315
Al1 0.00053 0.00053 0.00079
Al2 0.00443 0.00968 -0.00005
Al3 -0.00014 -0.00125 0.00030
Al4 -0.00032 0.00341 -0.00078
Al5 -0.00073 -0.00046 0.00055
Al6 -0.00045 0.00010 -0.00020
Al7 -0.00054 0.00243 0.00019
Al8 -0.00062 0.00068 -0.00028
Al9 -0.00459 0.00099 -0.00025
Al10 -0.00030 -0.00025 0.00047
Cl1 0.00012 0.00031 -0.00059
Cl2 0.00066 -0.00107 -0.00018
Cl3 -0.00036 -0.00052 0.00024
Cl4 0.00018 -0.00044 -0.00019
Cl5 0.00124 0.00050 0.00025
Cl6 -0.00078 -0.00318 -0.00234
Cl7 0.00444 -0.00231 0.00611
Cl8 -0.00012 0.00046 -0.00019
Cl9 -0.00090 0.00274 0.00197
Cl10 0.00077 0.00028 0.00093
Cl11 0.00010 -0.00042 -0.00007
Cl12 0.00046 -0.00078 0.00059
Cl13 0.00088 -0.00342 -0.00073
Cl14 0.00008 0.00037 -0.00007
Cl15 0.00043 0.00012 -0.00028
Cl16 0.00000 -0.00026 -0.00030
Cl17 0.01618 0.00789 -0.00140
Cl18 0.00011 0.00007 0.00032
Cl19 0.00027 -0.00020 0.00020
Cl20 0.00012 0.00041 -0.00045
Cl21 -0.00012 -0.00022 -0.00006
Cl22 0.00021 0.00022 0.00045
Cl23 -0.00011 -0.00013 0.00002
Cl24 -0.00069 -0.00054 -0.00088
Cl25 0.00082 0.00139 -0.00107
Cl26 -0.00638 0.00361 -0.00249
Cl27 0.00078 0.00128 0.00086
Cl28 0.00096 0.00028 0.00006
Cl29 0.00010 0.00031 -0.00011
Cl30 -0.00025 -0.00011 -0.00009
Cl31 -0.00014 0.00021 -0.00032
Cl32 0.00137 -0.00053 0.00807
Cl33 0.00015 -0.00015 0.00000
Cl34 0.00003 -0.00022 0.00030
Cl35 -0.00006 0.00060 -0.00041
Cl36 0.00002 0.00012 0.00058
Cl37 0.00015 0.00042 0.00023
Cl38 0.00011 -0.00021 0.00017
Cl39 0.00054 -0.00083 -0.00006
Cl40 -0.01770 -0.03140 -0.02006
Cl41 -0.00055 0.00049 -0.00178
Cl42 0.00034 -0.00025 0.00001
Bi1 -0.00058 0.00016 0.00159
Bi2 0.00080 0.00966 0.01151
Bi3 0.00055 0.00051 -0.00007
Bi4 -0.00154 -0.00110 -0.00096

Cl40 moved by -0.00364 -0.01455 0.00000; energy -100600.673315
Al1 -0.00004 -0.00016 0.00125
Al2 -0.00430 -0.00966 -0.00167
Al3 -0.00020 0.00052 -0.00037
Al4 -0.00003 -0.00322 0.00134
Al5 -0.00042 -0.00035 0.00077
Al6 0.00009 0.00002 0.00002
Al7 0.00002 -0.00284 -0.00070
Al8 0.00074 0.00009 0.00153
Al9 0.00577 -0.00049 -0.00090
Al10 0.00055 -0.00060 0.00116
Cl1 0.00000 0.00035 -0.00082
Cl2 -0.00008 -0.00141 0.00183
Cl3 0.00044 0.00059 -0.00012
Cl4 -0.00056 0.00001 -0.00075
Cl5 -0.00029 -0.00108 -0.00024
Cl6 0.00103 0.00317 0.00262
Cl7 -0.00423 0.00203 -0.00585
Cl8 0.00003 0.00060 -0.00083
Cl9 0.00098 -0.00340 -0.00174
Cl10 -0.00099 0.00002 -0.00007
Cl11 -0.00027 -0.00011 -0.00030
Cl12 -0.00021 0.00009 -0.00111
Cl13 -0.00068 0.00314 0.00058
Cl14 -0.00004 -0.00051 0.00065
Cl15 0.00015 -0.00016 -0.00013
Cl16 0.00029 -0.00024 -0.00006
Cl17 -0.01709 -0.00860 0.00200
Cl18 0.00021 -0.00023 0.00060
Cl19 0.00008 0.00001 -0.00067
Cl20 0.00004 0.00040 -0.00072
Cl21 -0.00037 -0.00038 0.00012
Cl22 0.00009 -0.00021 0.00016
Cl23 0.00005 0.00014 -0.00010
Cl24 -0.00040 -0.00029 -0.00046
Cl25 -0.00106 -0.00153 0.00086
Cl26 0.00629 -0.00368 0.00389
Cl27 -0.00064 -0.00094 -0.00060
Cl28 0.00008 0.00034 0.00002
Cl29 0.00005 -0.00018 0.00006
Cl30 -0.00025 -0.00039 -0.00053
Cl31 -0.00007 -0.00007 -0.00081
Cl32 -0.00135 0.00078 -0.00757
Cl33 -0.00039 0.00000 -0.00019
Cl34 -0.00015 0.00016 -0.00082
Cl35 -0.00001 -0.00001 -0.00021
Cl36 -0.00040 0.00007 0.00064
Cl37 0.00020 -0.00002 0.00087
Cl38 -0.00013 -0.00004 -0.00041
Cl39 -0.00079 0.00109 0.00020
Cl40 0.01735 0.03183 0.02056
Cl41 -0.00007 -0.00078 0.00185
Cl42 -0.00010 0.00023 -0.00009
Bi1 -0.00078 0.00237 -0.00134
Bi2 -0.00054 -0.00917 -0.01236
Bi3 0.00089 0.00072 0.00143
Bi4 0.00153 0.00196 -0.00246

Cl40 moved by 0.00008 0.00065 0.01499; energy -100600.672809
Al1 0.00088 0.00137 -0.00056
Al2 -0.01803 0.00211 0.01289
Al3 -0.00045 -0.00194 0.00139
Al4 -0.00040 0.00777 -0.00331
Al5 -0.00039 -0.00046 0.00001
Al6 0.00084 -0.00005 -0.00083
Al7 -0.00111 0.00413 -0.00452
Al8 -0.00173 0.00065 -0.00223
Al9 -0.00085 -0.00012 0.00083
Al10 -0.00100 -0.00024 -0.00137
Cl1 0.00016 0.00038 -0.00006
Cl2 0.00044 -0.00103 -0.00038
Cl3 -0.00090 -0.00140 0.00067
Cl4 0.00094 -0.00060 0.00075
Cl5 0.00279 0.00009 -0.00189
Cl6 -0.01000 0.00207 0.00415
Cl7 0.01289 -0.00062 0.01480
Cl8 -0.00022 -0.00029 0.00086
Cl9 -0.00102 0.00313 0.00116
Cl10 0.00017 0.00022 0.00045
Cl11 0.00045 -0.00037 0.00028
Cl12 0.00100 -0.00139 0.00219
Cl13 0.00078 -0.00273 0.00036
Cl14 0.00013 0.00075 -0.00090
Cl15 0.00034 0.00010 -0.00020
Cl16 -0.00012 -0.00040 -0.00014
Cl17 0.00182 0.00055 -0.00160
Cl18 -0.00007 -0.00024 0.00014
Cl19 0.00023 -0.00028 0.00072
Cl20 0.00012 0.00035 0.00012
Cl21 -0.00038 -0.00078 0.00042
Cl22 0.00008 0.00043 0.00055
Cl23 -0.00030 -0.00060 0.00040
Cl24 -0.00072 -0.00059 -0.00065
Cl25 0.00002 0.00075 -0.00110
Cl26 0.00439 -0.00493 0.00121
Cl27 0.00165 0.00555 -0.00274
Cl28 0.00077 0.00035 -0.00008
Cl29 -0.00007 0.00037 -0.00015
Cl30 -0.00029 -0.00008 -0.00034
Cl31 -0.00020 0.00008 0.00039
Cl32 0.00301 -0.00250 0.01972
Cl33 0.00060 -0.00011 0.00031
Cl34 0.00029 -0.00025 0.00129
Cl35 -0.00030 0.00076 -0.00038
Cl36 0.00010 0.00009 0.00030
Cl37 0.00027 0.00027 -0.00051
Cl38 -0.00013 -0.00006 0.00113
Cl39 0.00048 -0.00001 -0.00086
Cl40 0.00805 -0.02526 -0.10223
Cl41 -0.00092 -0.00394 0.00401
Cl42 0.00098 -0.00028 0.00118
Bi1 -0.00035 -0.00001 0.00149
Bi2 -0.00404 0.01753 0.05332
Bi3 0.00164 0.00310 -0.00146
Bi4 -0.00232 -0.00139 0.00102

Cl40 moved by -0.00008 -0.00065 -0.01499; energy -100600.672820
Al1 -0.00038 -0.00098 0.00261
Al2 0.01803 -0.00214 -0.01473
Al3 0.00011 0.00120 -0.00147
Al4 0.00004 -0.00743 0.00386
Al5 -0.00077 -0.00036 0.00132
Al6 -0.00122 0.00017 0.00063
Al7 0.00061 -0.00456 0.00394
Al8 0.00183 0.00014 0.00344
Al9 0.00191 0.00065 -0.00198
Al10 0.00124 -0.00061 0.00299
Cl1 -0.00004 0.00028 -0.00136
Cl2 0.00015 -0.00144 0.00199
Cl3 0.00097 0.00145 -0.00055
Cl4 -0.00131 0.00016 -0.00167
Cl5 -0.00183 -0.00070 0.00185
Cl6 0.00999 -0.00202 -0.00374
Cl7 -0.01302 0.00027 -0.01480
Cl8 0.00013 0.00136 -0.00189
Cl9 0.00109 -0.00377 -0.00088
Cl10 -0.00037 0.00008 0.00043
Cl11 -0.00061 -0.00017 -0.00065
Cl12 -0.00073 0.00069 -0.00267
Cl13 -0.00058 0.00245 -0.00053
Cl14 -0.00008 -0.00089 0.00147
Cl15 0.00025 -0.00013 -0.00022
Cl16 0.00041 -0.00011 -0.00023
Cl17 -0.00214 -0.00095 0.00212
Cl18 0.00040 0.00009 0.00079
Cl19 0.00012 0.00009 -0.00117
Cl20 0.00003 0.00046 -0.00130
Cl21 -0.00012 0.00018 -0.00035
Cl22 0.00022 -0.00041 0.00007
Cl23 0.00024 0.00061 -0.00049
Cl24 -0.00038 -0.00024 -0.00071
Cl25 -0.00024 -0.00085 0.00086
Cl26 -0.00432 0.00478 0.00030
Cl27 -0.00151 -0.00513 0.00288
Cl28 0.00027 0.00026 0.00016
Cl29 0.00022 -0.00023 0.00010
Cl30 -0.00020 -0.00040 -0.00026
Cl31 -0.00001 0.00006 -0.00151
Cl32 -0.00293 0.00268 -0.01877
Cl33 -0.00083 -0.00004 -0.00050
Cl34 -0.00041 0.00020 -0.00180
Cl35 0.00023 -0.00016 -0.00024
Cl36 -0.00048 0.00010 0.00091
Cl37 0.00008 0.00012 0.00160
Cl38 0.00012 -0.00019 -0.00137
Cl39 -0.00072 0.00025 0.00100
Cl40 -0.00872 0.02387 0.09928
Cl41 0.00029 0.00375 -0.00403
Cl42 -0.00073 0.00027 -0.00123
Bi1 -0.00101 0.00251 -0.00118
Bi2 0.00459 -0.01559 -0.05073
Bi3 -0.00020 -0.00190 0.00279
Bi4 0.00230 0.00225 -0.00442

Cl41 moved by 0.01500 0.00000 0.00001; energy -100600.672850
Al1 0.00029 -0.00032 0.00479
Al2 0.00104 -0.00310 0.00372
Al3 -0.00267 -0.00134 -0.00118
Al4 -0.00047 -0.00046 0.00129
Al5 -0.00101 0.00030 0.00010
Al6 -0.00108 0.00128 -0.00055
Al7 0.04682 -0.00321 0.00006
Al8 -0.00133 0.00187 0.00090
Al9 -0.00005 -0.00065 -0.00015
Al10 -0.00667 -0.00058 0.00034
Cl1 0.00112 0.00015 0.00020
Cl2 0.00035 -0.00115 0.00054
Cl3 0.00019 0.00077 -0.00087
Cl4 0.00010 -0.00027 -0.00055
Cl5 0.00028 -0.00056 0.00006
Cl6 -0.00052 0.00031 -0.00070
Cl7 0.00950 0.01202 -0.00576
Cl8 0.00050 0.00867 -0.00560
Cl9 0.00059 -0.00006 0.00029
Cl10 0.00052 0.00010 0.00048
Cl11 0.00124 0.00006 -0.00025
Cl12 0.00026 -0.00123 -0.00125
Cl13 0.00010 0.00002 -0.00039
Cl14 0.00034 -0.00006 0.00072
Cl15 0.00022 -0.00022 -0.00014
Cl16 -0.00014 -0.00016 -0.00073
Cl17 -0.00021 0.00050 -0.00046
Cl18 0.00055 -0.00002 0.00064
Cl19 0.00040 -0.00049 -0.00032
Cl20 0.00051 -0.00006 -0.00010
Cl21 0.00565 -0.01873 0.00407
Cl22 -0.00072 0.00055 0.00048
Cl23 0.00032 0.00023 -0.00047
Cl24 -0.00124 -0.00049 -0.00142
Cl25 -0.00010 0.00005 -0.00039
Cl26 0.00821 0.00019 -0.00969
Cl27 -0.00011 0.00002 0.00015
Cl28 0.00083 0.00018 0.00000
Cl29 0.00077 0.00015 0.00004
Cl30 0.00101 0.00054 0.00178
Cl31 0.00021 -0.00001 -0.00209
Cl32 0.00000 0.00029 -0.00010
Cl33 0.00255 -0.00046 -0.00054
Cl34 0.01371 0.00253 0.00945
Cl35 -0.00019 0.00001 -0.00014
Cl36 0.00034 -0.00002 0.00089
Cl37 0.00061 0.00034 0.00153
Cl38 0.00126 -0.00203 0.00015
Cl39 0.00056 0.00089 -0.00045
Cl40 -0.00166 0.00012 -0.00043
Cl41 -0.09555 0.01076 -0.00109
Cl42 0.00205 -0.00020 0.00049
Bi1 -0.00005 0.00160 0.00110
Bi2 0.00116 0.00035 0.00050
Bi3 0.01004 -0.00990 0.00411
Bi4 -0.00043 0.00093 -0.00306

Cl41 moved by -0.01500 0.00000 -0.00001; energy -100600.672828
Al1 0.00021 0.00069 -0.00282
Al2 -0.00093 0.00308 -0.00540
Al3 0.00235 0.00058 0.00110
Al4 0.00012 0.00068 -0.00073
Al5 -0.00014 -0.00112 0.00122
Al6 0.00073 -0.00116 0.00035
Al7 -0.05329 0.00291 -0.00046
Al8 0.00146 -0.00107 0.00034
Al9 0.00120 0.00119 -0.00101
Al10 0.00692 -0.00027 0.00128
Cl1 -0.00101 0.00051 -0.00162
Cl2 0.00023 -0.00134 0.00110
Cl3 -0.00011 -0.00072 0.00100
Cl4 -0.00049 -0.00017 -0.00038
Cl5 0.00067 -0.00004 -0.00008
Cl6 0.00072 -0.00030 0.00109
Cl7 -0.00946 -0.01259 0.00608
Cl8 -0.00058 -0.00774 0.00466
Cl9 -0.00054 -0.00050 0.00002
Cl10 -0.00074 0.00019 0.00039
Cl11 -0.00141 -0.00061 -0.00012
Cl12 -0.00002 0.00056 0.00074
Cl13 0.00009 -0.00027 0.00021
Cl14 -0.00031 -0.00008 -0.00014
Cl15 0.00036 0.00018 -0.00028
Cl16 0.00043 -0.00034 0.00037
Cl17 -0.00031 -0.00100 0.00101
Cl18 -0.00022 -0.00013 0.00030
Cl19 -0.00005 0.00030 -0.00015
Cl20 -0.00035 0.00087 -0.00108
Cl21 -0.00631 0.01844 -0.00407
Cl22 0.00100 -0.00045 0.00012
Cl23 -0.00040 -0.00023 0.00040
Cl24 0.00016 -0.00034 0.00008
Cl25 -0.00013 -0.00017 0.00018
Cl26 -0.00836 -0.00023 0.01131
Cl27 0.00024 0.00031 0.00005
Cl28 0.00021 0.00043 0.00008
Cl29 -0.00063 -0.00001 -0.00008
Cl30 -0.00153 -0.00103 -0.00244
Cl31 -0.00041 0.00016 0.00100
Cl32 0.00003 -0.00006 0.00064
Cl33 -0.00273 0.00028 0.00032
Cl34 -0.01404 -0.00266 -0.01022
Cl35 0.00012 0.00059 -0.00047
Cl36 -0.00072 0.00021 0.00033
Cl37 -0.00026 0.00006 -0.00042
Cl38 -0.00124 0.00172 -0.00038
Cl39 -0.00082 -0.00065 0.00059
Cl40 0.00106 -0.00006 0.00077
Cl41 0.10134 -0.01090 0.00109
Cl42 -0.00180 0.00018 -0.00057
Bi1 -0.00133 0.00091 -0.00085
Bi2 -0.00097 0.00029 -0.00137
Bi3 -0.00848 0.01093 -0.00270
Bi4 0.00044 -0.00006 -0.00038

Cl41 moved by 0.00364 0.01455 0.00000; energy -100600.672870
Al1 -0.00075 0.00020 0.00946
Al2 -0.00089 -0.00078 0.00508
Al3 -0.00309 -0.00073 -0.00180
Al4 -0.00189 -0.00169 -0.00069
Al5 -0.00074 0.00055 0.00045
Al6 -0.00078 -0.00118 -0.00017
Al7 -0.00745 0.01248 -0.00122
Al8 0.00081 -0.00025 0.00022
Al9 -0.00022 -0.00117 -0.00020
Al10 -0.00394 -0.00009 0.00061
Cl1 0.00069 -0.00001 0.00028
Cl2 0.00033 -0.00098 0.00033
Cl3 0.00117 0.00160 -0.00177
Cl4 -0.00044 0.00002 -0.00012
Cl5 0.00018 -0.00074 0.00000
Cl6 0.00000 0.00002 -0.00055
Cl7 0.01510 0.01421 -0.00821
Cl8 0.00051 0.01848 -0.01199
Cl9 0.00079 0.00031 0.00016
Cl10 0.00014 0.00051 0.00064
Cl11 0.00041 0.00040 -0.00028
Cl12 -0.00064 0.00330 0.00360
Cl13 0.00021 0.00019 -0.00065
Cl14 0.00048 -0.00026 0.00100
Cl15 0.00010 -0.00027 -0.00019
Cl16 -0.00008 -0.00016 -0.00104
Cl17 0.00018 0.00090 -0.00068
Cl18 0.00027 0.00017 0.00057
Cl19 0.00017 0.00061 -0.00021
Cl20 0.00041 -0.00057 -0.00024
Cl21 -0.00898 0.00127 -0.00076
Cl22 0.00338 -0.00144 0.00188
Cl23 0.00133 0.00116 -0.00063
Cl24 -0.00159 -0.00072 -0.00228
Cl25 -0.00010 0.00028 -0.00064
Cl26 0.00214 -0.00183 -0.00235
Cl27 -0.00010 -0.00040 0.00012
Cl28 0.00065 0.00014 -0.00011
Cl29 0.00031 0.00040 0.00017
Cl30 0.00237 0.00060 0.00450
Cl31 0.00022 -0.00172 -0.00531
Cl32 0.00011 0.00040 -0.00040
Cl33 0.00005 -0.00007 -0.00015
Cl34 0.00953 0.00009 0.00571
Cl35 -0.00029 -0.00007 -0.00020
Cl36 0.00012 -0.00005 0.00055
Cl37 0.00053 -0.00052 0.00107
Cl38 -0.00068 0.00111 -0.00008
Cl39 0.00069 0.00072 -0.00062
Cl40 -0.00074 0.00071 -0.00371
Cl41 -0.01353 -0.09407 0.01700
Cl42 0.00110 -0.00082 0.00008
Bi1 0.00019 0.00176 0.00212
Bi2 0.00107 0.00100 0.00226
Bi3 0.00130 0.04538 -0.00859
Bi4 -0.00015 0.00160 -0.00203

Cl41 moved by -0.00364 -0.01455 0.00000; energy -100600.672890
Al1 0.00123 0.00020 -0.00727
Al2 0.00101 0.00065 -0.00674
Al3 0.00272 -0.00001 0.00172
Al4 0.00151 0.00188 0.00127
Al5 -0.00041 -0.00135 0.00086
Al6 0.00042 0.00129 -0.00002
Al7 0.00653 -0.01291 0.00073
Al8 -0.00070 0.00102 0.00099
Al9 0.00137 0.00168 -0.00096
Al10 0.00413 -0.00075 0.00101
Cl1 -0.00057 0.00066 -0.00168
Cl2 0.00025 -0.00150 0.00130
Cl3 -0.00107 -0.00151 0.00185
Cl4 0.00006 -0.00045 -0.00081
Cl5 0.00076 0.00014 -0.00003
Cl6 0.00019 0.00000 0.00092
Cl7 -0.01532 -0.01483 0.00860
Cl8 -0.00060 -0.01701 0.01073
Cl9 -0.00072 -0.00086 0.00014
Cl10 -0.00037 -0.00021 0.00023
Cl11 -0.00057 -0.00093 -0.00009
Cl12 0.00094 -0.00410 -0.00422
Cl13 -0.00002 -0.00044 0.00046
Cl14 -0.00043 0.00012 -0.00042
Cl15 0.00048 0.00023 -0.00023
Cl16 0.00036 -0.00034 0.00067
Cl17 -0.00070 -0.00139 0.00122
Cl18 0.00005 -0.00032 0.00036
Cl19 0.00018 -0.00080 -0.00026
Cl20 -0.00025 0.00137 -0.00093
Cl21 0.00838 -0.00196 0.00081
Cl22 -0.00306 0.00144 -0.00125
Cl23 -0.00138 -0.00115 0.00054
Cl24 0.00048 -0.00012 0.00091
Cl25 -0.00013 -0.00040 0.00041
Cl26 -0.00204 0.00179 0.00363
Cl27 0.00023 0.00073 0.00008
Cl28 0.00039 0.00047 0.00019
Cl29 -0.00016 -0.00027 -0.00022
Cl30 -0.00283 -0.00105 -0.00505
Cl31 -0.00042 0.00181 0.00410
Cl32 -0.00008 -0.00016 0.00093
Cl33 -0.00028 -0.00008 -0.00004
Cl34 -0.00958 -0.00010 -0.00620
Cl35 0.00021 0.00066 -0.00041
Cl36 -0.00050 0.00024 0.00067
Cl37 -0.00018 0.00090 0.00003
Cl38 0.00067 -0.00135 -0.00015
Cl39 -0.00095 -0.00046 0.00076
Cl40 0.00013 -0.00066 0.00411
Cl41 0.01316 0.09084 -0.01587
Cl42 -0.00084 0.00080 -0.00015
Bi1 -0.00154 0.00077 -0.00182
Bi2 -0.00088 -0.00038 -0.00310
Bi3 0.00055 -0.04112 0.00907
Bi4 0.00015 -0.00071 -0.00138

Cl41 moved by 0.00008 0.00065 0.01499; energy -100600.673357
Al1 0.00029 -0.00005 -0.00074
Al2 0.00017 0.00292 -0.00234
Al3 0.00023 -0.00041 0.00044
Al4 0.00021 0.00048 -0.00021
Al5 -0.00071 -0.00007 -0.00021
Al6 -0.00010 0.00023 0.00032
Al7 0.00427 -0.00086 0.01026
Al8 -0.00034 0.00054 0.00112
Al9 0.00084 0.00085 -0.00078
Al10 -0.00279 0.00023 0.00174
Cl1 0.00053 0.00014 0.00018
Cl2 0.00029 -0.00143 0.00117
Cl3 -0.00025 -0.00021 0.00047
Cl4 -0.00016 -0.00026 -0.00040
Cl5 0.00064 -0.00020 0.00001
Cl6 0.00034 -0.00011 0.00083
Cl7 -0.00328 -0.00407 -0.00027
Cl8 -0.00014 -0.00302 0.00218
Cl9 -0.00001 -0.00033 0.00010
Cl10 -0.00022 -0.00002 0.00023
Cl11 0.00054 0.00008 -0.00034
Cl12 -0.00058 0.00238 0.00143
Cl13 0.00011 -0.00027 0.00035
Cl14 -0.00017 -0.00004 0.00012
Cl15 0.00031 -0.00001 -0.00010
Cl16 0.00021 -0.00016 0.00016
Cl17 -0.00039 -0.00047 0.00042
Cl18 0.00007 -0.00016 0.00041
Cl19 0.00022 -0.00009 -0.00051
Cl20 0.00027 0.00008 -0.00044
Cl21 0.00126 -0.00118 -0.00261
Cl22 -0.00073 0.00046 0.00002
Cl23 -0.00030 -0.00008 0.00019
Cl24 -0.00027 -0.00028 -0.00019
Cl25 -0.00010 -0.00009 0.00019
Cl26 -0.00955 -0.00027 0.00885
Cl27 0.00019 0.00029 0.00014
Cl28 0.00056 0.00033 0.00045
Cl29 0.00011 0.00005 -0.00013
Cl30 -0.00080 0.00052 -0.00350
Cl31 -0.00001 -0.00036 -0.00201
Cl32 0.00006 0.00001 0.00078
Cl33 -0.00046 -0.00006 0.00009
Cl34 0.01165 0.00169 0.00510
Cl35 -0.00008 0.00015 -0.00014
Cl36 -0.00009 0.00008 0.00093
Cl37 0.00019 0.00047 0.00068
Cl38 0.00021 -0.00044 -0.00039
Cl39 -0.00047 -0.00053 0.00029
Cl40 -0.00018 -0.00190 0.00418
Cl41 -0.00144 0.01307 -0.02999
Cl42 0.00012 -0.00012 -0.00112
Bi1 -0.00083 0.00139 -0.00094
Bi2 -0.00071 0.00010 -0.00243
Bi3 0.00138 -0.00906 0.00821
Bi4 -0.00010 0.00008 -0.00223

Cl41 moved by -0.00008 -0.00065 -0.01499; energy -100600.673358
Al1 0.00021 0.00041 0.00276
Al2 -0.00004 -0.00295 0.00069
Al3 -0.00059 -0.00034 -0.00050
Al4 -0.00056 -0.00026 0.00077
Al5 -0.00044 -0.00074 0.00153
Al6 -0.00026 -0.00009 -0.00051
Al7 -0.00448 0.00040 -0.01068
Al8 0.00046 0.00025 0.00013
Al9 0.00032 -0.00032 -0.00038
Al10 0.00303 -0.00108 -0.00012
Cl1 -0.00041 0.00052 -0.00160
Cl2 0.00029 -0.00105 0.00047
Cl3 0.00033 0.00027 -0.00035
Cl4 -0.00023 -0.00017 -0.00053
Cl5 0.00031 -0.00040 -0.00004
Cl6 -0.00015 0.00013 -0.00045
Cl7 0.00351 0.00380 0.00045
Cl8 0.00005 0.00402 -0.00317
Cl9 0.00007 -0.00023 0.00021
Cl10 0.00000 0.00031 0.00064
Cl11 -0.00071 -0.00062 -0.00003
Cl12 0.00085 -0.00315 -0.00198
Cl13 0.00009 0.00001 -0.00053
Cl14 0.00021 -0.00010 0.00046
Cl15 0.00027 -0.00003 -0.00031
Cl16 0.00008 -0.00035 -0.00052
Cl17 -0.00012 -0.00002 0.00012
Cl18 0.00025 0.00001 0.00053
Cl19 0.00012 -0.00011 0.00004
Cl20 -0.00011 0.00073 -0.00073
Cl21 -0.00171 0.00050 0.00270
Cl22 0.00101 -0.00042 0.00057
Cl23 0.00023 0.00009 -0.00027
Cl24 -0.00082 -0.00054 -0.00114
Cl25 -0.00013 -0.00002 -0.00041
Cl26 0.00932 0.00022 -0.00732
Cl27 -0.00005 0.00004 0.00006
Cl28 0.00048 0.00028 -0.00036
Cl29 0.00004 0.00009 0.00008
Cl30 0.00032 -0.00097 0.00290
Cl31 -0.00019 0.00054 0.00091
Cl32 -0.00004 0.00022 -0.00023
Cl33 0.00025 -0.00010 -0.00029
Cl34 -0.01198 -0.00179 -0.00571
Cl35 0.00001 0.00045 -0.00048
Cl36 -0.00029 0.00011 0.00029
Cl37 0.00016 -0.00008 0.00042
Cl38 -0.00024 0.00018 0.00015
Cl39 0.00021 0.00077 -0.00015
Cl40 -0.00044 0.00186 -0.00368
Cl41 0.00078 -0.01287 0.02971
Cl42 0.00013 0.00010 0.00104
Bi1 -0.00053 0.00113 0.00120
Bi2 0.00090 0.00053 0.00155
Bi3 0.00013 0.01006 -0.00669
Bi4 0.00011 0.00079 -0.00120

Cl42 moved by 0.01500 0.00000 0.00001; energy -100600.672648
Al1 0.00014 0.00032 0.00142
Al2 0.00109 0.00129 -0.00454
Al3 -0.00070 0.00022 0.00049
Al4 -0.00151 0.00022 -0.00022
Al5 0.00007 -0.00092 -0.00150
Al6 0.00024 -0.00155 0.00084
Al7 0.05429 -0.00295 -0.00238
Al8 -0.00192 -0.00486 0.00085
Al9 0.00142 0.00016 -0.00060
Al10 0.01583 -0.00464 -0.01450
Cl1 -0.00082 0.00048 -0.00027
Cl2 0.00015 -0.00116 0.00091
Cl3 0.00030 -0.00027 0.00010
Cl4 0.00046 0.00038 0.00003
Cl5 0.00075 -0.00015 -0.00002
Cl6 0.00026 -0.00020 0.00081
Cl7 0.00827 -0.00954 0.00568
Cl8 0.00018 0.00089 -0.00093
Cl9 0.00050 -0.00004 -0.00004
Cl10 -0.00064 0.00024 0.00030
Cl11 -0.00152 0.00358 0.00185
Cl12 0.00133 0.00023 -0.00006
Cl13 0.00028 -0.00027 0.00015
Cl14 0.00010 -0.00021 0.00031
Cl15 -0.00010 -0.00033 0.00030
Cl16 0.00006 -0.00030 -0.00026
Cl17 -0.00081 -0.00061 0.00080
Cl18 -0.00010 -0.00004 0.00017
Cl19 0.00027 0.00044 -0.00034
Cl20 -0.00163 -0.00060 0.00320
Cl21 0.01456 0.01296 -0.00210
Cl22 0.00502 -0.00186 0.00063
Cl23 0.00038 0.00005 -0.00002
Cl24 -0.00074 -0.00034 -0.00059
Cl25 -0.00020 -0.00004 0.00002
Cl26 0.00522 0.00040 0.00967
Cl27 0.00041 0.00023 0.00016
Cl28 0.00044 0.00034 0.00027
Cl29 0.00011 -0.00007 0.00007
Cl30 0.00045 -0.00017 -0.00026
Cl31 -0.00010 0.00018 -0.00112
Cl32 0.00038 -0.00001 0.00074
Cl33 0.01274 0.00610 0.01054
Cl34 0.01545 -0.00688 -0.02236
Cl35 -0.00066 0.00051 -0.00012
Cl36 -0.00011 0.00014 0.00088
Cl37 0.00120 -0.00059 -0.00107
Cl38 0.00133 0.00276 -0.00094
Cl39 -0.00110 0.00016 0.00027
Cl40 0.00040 0.00008 0.00103
Cl41 0.00161 0.00037 0.00001
Cl42 -0.12504 0.00497 0.01391
Bi1 -0.00015 0.00112 -0.00030
Bi2 -0.00080 0.00025 -0.00164
Bi3 -0.00676 -0.00080 0.00130
Bi4 -0.00024 0.00030 -0.00154

Cl42 moved by -0.01500 0.00000 -0.00001; energy -100600.672673
Al1 0.00036 0.00005 0.00063
Al2 -0.00097 -0.00133 0.00286
Al3 0.00035 -0.00097 -0.00057
Al4 0.00115 0.00000 0.00079
Al5 -0.00122 0.00009 0.00275
Al6 -0.00061 0.00168 -0.00103
Al7 -0.04919 0.00244 0.00230
Al8 0.00198 0.00566 0.00040
Al9 -0.00027 0.00038 -0.00056
Al10 -0.01569 0.00380 0.01620
Cl1 0.00093 0.00018 -0.00113
Cl2 0.00043 -0.00133 0.00074
Cl3 -0.00022 0.00033 0.00002
Cl4 -0.00083 -0.00081 -0.00097
Cl5 0.00020 -0.00045 0.00000
Cl6 -0.00006 0.00022 -0.00042
Cl7 -0.00795 0.00903 -0.00537
Cl8 -0.00027 0.00018 -0.00010
Cl9 -0.00044 -0.00053 0.00035
Cl10 0.00043 0.00006 0.00057
Cl11 0.00141 -0.00400 -0.00215
Cl12 -0.00107 -0.00092 -0.00046
Cl13 -0.00008 0.00002 -0.00033
Cl14 -0.00006 0.00007 0.00027
Cl15 0.00068 0.00028 -0.00070
Cl16 0.00023 -0.00020 -0.00010
Cl17 0.00029 0.00011 -0.00026
Cl18 0.00043 -0.00011 0.00077
Cl19 0.00009 -0.00062 -0.00014
Cl20 0.00180 0.00135 -0.00421
Cl21 -0.01483 -0.01327 0.00211
Cl22 -0.00479 0.00196 -0.00002
Cl23 -0.00044 -0.00004 -0.00007
Cl24 -0.00036 -0.00048 -0.00075
Cl25 -0.00002 -0.00008 -0.00024
Cl26 -0.00516 -0.00046 -0.00814
Cl27 -0.00027 0.00009 0.00004
Cl28 0.00060 0.00028 -0.00018
Cl29 0.00004 0.00021 -0.00012
Cl30 -0.00094 -0.00032 -0.00035
Cl31 -0.00011 -0.00004 -0.00002
Cl32 -0.00035 0.00024 -0.00020
Cl33 -0.01320 -0.00636 -0.01102
Cl34 -0.01534 0.00667 0.02137
Cl35 0.00058 0.00008 -0.00049
Cl36 -0.00026 0.00005 0.00036
Cl37 -0.00087 0.00100 0.00222
Cl38 -0.00140 -0.00309 0.00071
Cl39 0.00084 0.00008 -0.00014
Cl40 -0.00101 -0.00003 -0.00067
Cl41 -0.00224 -0.00067 0.00009
Cl42 0.11949 -0.00485 -0.01410
Bi1 -0.00120 0.00140 0.00055
Bi2 0.00098 0.00038 0.00077
Bi3 0.00820 0.00204 0.00007
Bi4 0.00024 0.00057 -0.00191

Cl42 moved by 0.00364 0.01455 0.00000; energy -100600.673178
Al1 0.00033 -0.00038 0.00132
Al2 -0.00038 0.00213 0.00011
Al3 -0.00042 -0.00080 -0.00043
Al4 -0.00087 -0.00023 -0.00006
Al5 -0.00066 0.00096 0.00176
Al6 -0.00011 -0.00093 0.00075
Al7 0.00832 0.00706 0.00122
Al8 -0.00359 -0.00114 0.00151
Al9 0.00053 0.00040 -0.00056
Al10 0.00274 0.00989 0.00826
Cl1 -0.00011 -0.00055 -0.00008
Cl2 0.00030 -0.00120 0.00087
Cl3 0.00005 0.00014 -0.00002
Cl4 0.00057 0.00005 -0.00006
Cl5 0.00047 -0.00040 0.00002
Cl6 0.00025 -0.00016 0.00056
Cl7 -0.00638 0.00390 -0.00320
Cl8 0.00004 0.00103 -0.00089
Cl9 0.00018 0.00011 -0.00002
Cl10 -0.00021 0.00003 0.00036
Cl11 0.00291 0.01253 0.00864
Cl12 0.00048 -0.00015 -0.00025
Cl13 0.00021 -0.00017 0.00020
Cl14 0.00005 -0.00005 0.00041
Cl15 0.00046 0.00036 -0.00059
Cl16 0.00016 -0.00014 -0.00016
Cl17 -0.00011 -0.00021 0.00016
Cl18 0.00009 -0.00001 0.00039
Cl19 0.00048 0.00048 -0.00077
Cl20 -0.00020 0.00168 -0.00916
Cl21 0.01721 0.01179 -0.00241
Cl22 0.00098 0.00138 0.00061
Cl23 0.00016 0.00027 -0.00007
Cl24 -0.00065 -0.00019 -0.00040
Cl25 -0.00009 0.00005 0.00000
Cl26 0.00355 -0.00149 0.00538
Cl27 0.00012 0.00002 0.00018
Cl28 0.00055 0.00024 0.00020
Cl29 0.00015 0.00109 0.00018
Cl30 0.00001 -0.00013 -0.00016
Cl31 -0.00017 0.00031 -0.00126
Cl32 0.00014 0.00005 0.00062
Cl33 0.00558 0.00070 0.00405
Cl34 -0.00317 -0.00384 -0.00024
Cl35 0.00010 0.00020 -0.00037
Cl36 -0.00042 0.00000 0.00049
Cl37 -0.00014 0.00023 0.00102
Cl38 0.00165 0.00164 -0.00102
Cl39 -0.00010 0.00048 -0.00115
Cl40 -0.00018 -0.00020 0.00013
Cl41 -0.00004 -0.00079 -0.00003
Cl42 -0.02479 -0.04865 -0.01424
Bi1 -0.00094 0.00103 -0.00027
Bi2 -0.00024 0.00063 -0.00101
Bi3 -0.00483 0.00036 0.00141
Bi4 -0.00005 0.00058 -0.00196

Cl42 moved by -0.00364 -0.01455 0.00000; energy -100600.673178
Al1 0.00016 0.00075 0.00074
Al2 0.00051 -0.00216 -0.00177
Al3 0.00007 0.00004 0.00036
Al4 0.00051 0.00044 0.00062
Al5 -0.00050 -0.00178 -0.00047
Al6 -0.00026 0.00105 -0.00094
Al7 -0.00886 -0.00758 -0.00159
Al8 0.00373 0.00192 -0.00029
Al9 0.00062 0.00013 -0.00059
Al10 -0.00257 -0.01058 -0.00667
Cl1 0.00023 0.00121 -0.00132
Cl2 0.00028 -0.00129 0.00076
Cl3 0.00003 -0.00008 0.00014
Cl4 -0.00096 -0.00048 -0.00087
Cl5 0.00048 -0.00020 -0.00005
Cl6 -0.00006 0.00017 -0.00018
Cl7 0.00665 -0.00423 0.00344
Cl8 -0.00013 0.00004 -0.00014
Cl9 -0.00012 -0.00067 0.00033
Cl10 -0.00001 0.00027 0.00051
Cl11 -0.00312 -0.01342 -0.00929
Cl12 -0.00023 -0.00054 -0.00027
Cl13 -0.00001 -0.00008 -0.00038
Cl14 -0.00001 -0.00009 0.00018
Cl15 0.00012 -0.00040 0.00018
Cl16 0.00013 -0.00036 -0.00021
Cl17 -0.00041 -0.00028 0.00037
Cl18 0.00024 -0.00014 0.00054
Cl19 -0.00013 -0.00067 0.00030
Cl20 0.00034 -0.00089 0.00792
Cl21 -0.01724 -0.01209 0.00239
Cl22 -0.00067 -0.00134 0.00001
Cl23 -0.00022 -0.00025 -0.00001
Cl24 -0.00045 -0.00063 -0.00094
Cl25 -0.00013 -0.00016 -0.00022
Cl26 -0.00355 0.00139 -0.00396
Cl27 0.00002 0.00030 0.00002
Cl28 0.00049 0.00037 -0.00011
Cl29 -0.00001 -0.00091 -0.00021
Cl30 -0.00050 -0.00036 -0.00045
Cl31 -0.00004 -0.00017 0.00012
Cl32 -0.00012 0.00018 -0.00008
Cl33 -0.00585 -0.00084 -0.00429
Cl34 0.00287 0.00384 -0.00012
Cl35 -0.00017 0.00039 -0.00024
Cl36 0.00004 0.00019 0.00074
Cl37 0.00049 0.00017 0.00008
Cl38 -0.00175 -0.00196 0.00079
Cl39 -0.00016 -0.00024 0.00131
Cl40 -0.00042 0.00024 0.00023
Cl41 -0.00060 0.00048 0.00013
Cl42 0.02496 0.04862 0.01430
Bi1 -0.00042 0.00150 0.00053
Bi2 0.00043 0.00001 0.00014
Bi3 0.00622 0.00088 -0.00004
Bi4 0.00006 0.00029 -0.00149

Cl42 moved by 0.00008 0.00065 0.01499; energy -100600.672668
Al1 0.00014 -0.00037 0.00150
Al2 -0.00091 0.00438 -0.00410
Al3 0.00066 -0.00092 -0.00012
Al4 -0.00043 -0.00020 -0.00049
Al5 -0.00075 -0.00122 -0.00500
Al6 -0.00029 -0.00112 0.00155
Al7 -0.01460 0.00205 0.01556
Al8 -0.00262 -0.00199 0.00281
Al9 0.00104 0.00216 -0.00135
Al10 -0.00337 0.01082 0.05350
Cl1 0.00012 0.00037 0.00109
Cl2 0.00030 -0.00198 0.00194
Cl3 -0.00004 0.00035 -0.00002
Cl4 0.00043 0.00012 -0.00011
Cl5 0.00063 -0.00030 0.00014
Cl6 0.00060 -0.00024 0.00156
Cl7 0.00487 -0.00529 0.00026
Cl8 0.00004 0.00099 -0.00119
Cl9 0.00000 -0.00007 0.00000
Cl10 -0.00031 0.00004 0.00010
Cl11 0.00266 0.00961 0.00418
Cl12 0.00032 -0.00008 -0.00040
Cl13 0.00022 -0.00036 0.00067
Cl14 -0.00006 -0.00010 0.00072
Cl15 -0.00032 -0.00090 0.00117
Cl16 -0.00002 -0.00009 0.00005
Cl17 -0.00024 -0.00073 0.00054
Cl18 0.00003 0.00002 0.00051
Cl19 0.00055 0.00055 -0.00136
Cl20 0.00024 -0.00663 0.01644
Cl21 0.00135 0.00061 -0.00241
Cl22 0.00051 -0.00030 0.00003
Cl23 0.00011 0.00018 0.00000
Cl24 -0.00068 -0.00018 -0.00023
Cl25 -0.00009 -0.00015 0.00066
Cl26 0.01165 -0.00045 0.01398
Cl27 0.00027 0.00013 0.00041
Cl28 0.00083 0.00034 0.00102
Cl29 -0.00007 0.00114 -0.00024
Cl30 -0.00031 -0.00029 -0.00067
Cl31 -0.00008 0.00001 -0.00130
Cl32 0.00016 0.00023 0.00165
Cl33 0.00907 0.00315 0.00485
Cl34 -0.02207 0.00502 0.01171
Cl35 -0.00084 -0.00024 0.00050
Cl36 0.00083 0.00016 0.00240
Cl37 -0.00156 0.00130 0.00353
Cl38 0.00001 -0.00025 -0.00136
Cl39 -0.00036 -0.00291 0.00277
Cl40 0.00069 -0.00018 0.00138
Cl41 0.00022 -0.00020 -0.00104
Cl42 0.01372 -0.01966 -0.11953
Bi1 0.00018 0.00243 -0.00219
Bi2 -0.00116 0.00052 -0.00361
Bi3 -0.00068 0.00036 0.00250
Bi4 -0.00056 0.00036 -0.00493

Cl42 moved by -0.00008 -0.00065 -0.01499; energy -100600.672641
Al1 0.00035 0.00075 0.00054
Al2 0.00102 -0.00439 0.00247
Al3 -0.00099 0.00016 0.00007
Al4 0.00007 0.00041 0.00106
Al5 -0.00041 0.00043 0.00634
Al6 -0.00006 0.00124 -0.00173
Al7 0.01406 -0.00247 -0.01594
Al8 0.00274 0.00278 -0.00158
Al9 0.00011 -0.00161 0.00020
Al10 0.00341 -0.01324 -0.05741
Cl1 0.00001 0.00029 -0.00249
Cl2 0.00028 -0.00051 -0.00030
Cl3 0.00012 -0.00029 0.00014
Cl4 -0.00081 -0.00055 -0.00082
Cl5 0.00032 -0.00030 -0.00016
Cl6 -0.00041 0.00026 -0.00117
Cl7 -0.00473 0.00503 -0.00012
Cl8 -0.00013 0.00007 0.00017
Cl9 0.00005 -0.00049 0.00031
Cl10 0.00010 0.00025 0.00076
Cl11 -0.00284 -0.01028 -0.00458
Cl12 -0.00007 -0.00062 -0.00012
Cl13 -0.00002 0.00010 -0.00085
Cl14 0.00010 -0.00004 -0.00015
Cl15 0.00091 0.00088 -0.00160
Cl16 0.00031 -0.00041 -0.00040
Cl17 -0.00026 0.00023 -0.00001
Cl18 0.00029 -0.00018 0.00042
Cl19 -0.00020 -0.00074 0.00089
Cl20 -0.00009 0.00768 -0.01801
Cl21 -0.00201 -0.00133 0.00248
Cl22 -0.00023 0.00031 0.00057
Cl23 -0.00017 -0.00017 -0.00009
Cl24 -0.00041 -0.00065 -0.00111
Cl25 -0.00014 0.00003 -0.00088
Cl26 -0.01136 0.00040 -0.01233
Cl27 -0.00014 0.00020 -0.00021
Cl28 0.00021 0.00028 -0.00093
Cl29 0.00021 -0.00099 0.00019
Cl30 -0.00019 -0.00020 0.00005
Cl31 -0.00012 0.00012 0.00018
Cl32 -0.00013 0.00000 -0.00111
Cl33 -0.00945 -0.00334 -0.00512
Cl34 0.02236 -0.00518 -0.01236
Cl35 0.00077 0.00084 -0.00112
Cl36 -0.00121 0.00003 -0.00118
Cl37 0.00184 -0.00087 -0.00237
Cl38 -0.00002 0.00001 0.00112
Cl39 0.00011 0.00306 -0.00253
Cl40 -0.00130 0.00022 -0.00102
Cl41 -0.00084 -0.00010 0.00114
Cl42 -0.01354 0.02126 0.12513
Bi1 -0.00155 0.00009 0.00245
Bi2 0.00134 0.00012 0.00275
Bi3 0.00220 0.00087 -0.00114
Bi4 0.00056 0.00051 0.00150

Bi1 moved by 0.01500 0.00000 0.00001; energy -100600.672631
Al1 0.00338 0.00896 0.03422
Al2 -0.00128 0.00175 -0.00078
Al3 0.00115 -0.00073 0.00024
Al4 0.00576 0.00214 0.00109
Al5 0.00502 0.03382 -0.00832
Al6 0.00057 0.00046 0.00150
Al7 -0.00167 -0.00046 -0.00035
Al8 0.00033 0.00081 -0.00047
Al9 -0.00312 -0.00205 0.00417
Al10 -0.00004 0.00420 -0.00109
Cl1 0.00036 -0.00066 -0.00023
Cl2 0.00887 -0.01359 0.00299
Cl3 -0.00227 -0.00372 -0.00212
Cl4 -0.00143 -0.00023 0.00039
Cl5 -0.00080 -0.00061 -0.00005
Cl6 0.00116 -0.00017 0.00027
Cl7 0.00037 -0.00064 0.00033
Cl8 0.00013 0.00064 -0.00125
Cl9 -0.00055 -0.00042 0.00002
Cl10 0.00001 0.00033 -0.00044
Cl11 0.00018 -0.00095 0.00007
Cl12 -0.00131 -0.00069 -0.00053
Cl13 -0.00134 -0.00015 -0.00049
Cl14 -0.00065 0.00068 0.00024
Cl15 0.05049 -0.01578 -0.00858
Cl16 0.04466 0.00628 -0.00976
Cl17 0.00202 -0.00120 0.00001
Cl18 -0.00007 -0.00032 -0.00066
Cl19 0.00004 -0.00019 -0.00048
Cl20 -0.00041 -0.00437 0.00303
Cl21 0.00072 0.00023 -0.00009
Cl22 -0.00043 -0.00004 -0.00014
Cl23 -0.00648 -0.00180 -0.00336
Cl24 0.00978 -0.00145 -0.00389
Cl25 0.00504 0.00194 0.00498
Cl26 0.00027 -0.00015 0.00051
Cl27 -0.00480 0.00543 0.00065
Cl28 -0.00526 -0.00317 -0.00373
Cl29 -0.00030 0.00008 0.00007
Cl30 -0.00125 -0.00084 -0.00217
Cl31 -0.00001 0.00266 -0.00749
Cl32 -0.00050 -0.00076 0.00026
Cl33 -0.00067 -0.00068 0.00027
Cl34 0.00086 -0.00037 0.00034
Cl35 0.01005 0.00177 -0.00203
Cl36 -0.00839 -0.00341 -0.00066
Cl37 -0.00011 0.00050 -0.00030
Cl38 -0.00015 -0.00005 -0.00058
Cl39 0.00091 0.00032 -0.00061
Cl40 -0.00004 0.00006 0.00051
Cl41 0.00034 0.00059 -0.00013
Cl42 0.00064 -0.00041 0.00084
Bi1 -0.12540 -0.00968 -0.00550
Bi2 0.00016 -0.00257 0.00036
Bi3 0.00040 0.00014 0.00697
Bi4 0.01507 -0.00143 0.00198

Bi1 moved by -0.01500 0.00000 -0.00001; energy -100600.672649
Al1 -0.00295 -0.00848 -0.03179
Al2 0.00138 -0.00179 -0.00089
Al3 -0.00148 -0.00001 -0.00033
Al4 -0.00610 -0.00189 -0.00050
Al5 -0.00609 -0.03496 0.00974
Al6 -0.00089 -0.00035 -0.00166
Al7 0.00116 0.00005 -0.00012
Al8 -0.00020 -0.00003 0.00172
Al9 0.00427 0.00242 -0.00517
Al10 0.00031 -0.00506 0.00271
Cl1 -0.00027 0.00131 -0.00118
Cl2 -0.00815 0.01104 -0.00137
Cl3 0.00235 0.00375 0.00219
Cl4 0.00103 -0.00021 -0.00134
Cl5 0.00175 0.00003 0.00003
Cl6 -0.00095 0.00019 0.00013
Cl7 -0.00017 0.00033 -0.00010
Cl8 -0.00020 0.00042 0.00023
Cl9 0.00060 -0.00015 0.00029
Cl10 -0.00025 -0.00001 0.00127
Cl11 -0.00036 0.00041 -0.00044
Cl12 0.00156 0.00000 0.00000
Cl13 0.00153 -0.00013 0.00030
Cl14 0.00069 -0.00081 0.00037
Cl15 -0.05400 0.01573 0.00928
Cl16 -0.04108 -0.00618 0.00970
Cl17 -0.00249 0.00072 0.00054
Cl18 0.00036 0.00018 0.00157
Cl19 0.00031 0.00001 0.00000
Cl20 0.00055 0.00523 -0.00422
Cl21 -0.00119 -0.00082 0.00014
Cl22 0.00073 0.00005 0.00075
Cl23 0.00641 0.00180 0.00327
Cl24 -0.01081 0.00044 0.00217
Cl25 -0.00522 -0.00195 -0.00517
Cl26 -0.00028 0.00008 0.00089
Cl27 0.00494 -0.00503 -0.00043
Cl28 0.00630 0.00385 0.00383
Cl29 0.00042 0.00005 -0.00011
Cl30 0.00077 0.00035 0.00155
Cl31 -0.00018 -0.00250 0.00627
Cl32 0.00052 0.00098 0.00028
Cl33 0.00043 0.00053 -0.00047
Cl34 -0.00098 0.00031 -0.00086
Cl35 -0.01015 -0.00106 0.00140
Cl36 0.00799 0.00361 0.00188
Cl37 0.00046 -0.00011 0.00141
Cl38 0.00012 -0.00019 0.00034
Cl39 -0.00116 -0.00005 0.00073
Cl40 -0.00056 -0.00001 -0.00014
Cl41 -0.00094 -0.00088 0.00024
Cl42 -0.00041 0.00039 -0.00092
Bi1 0.12459 0.01185 0.00425
Bi2 0.00000 0.00320 -0.00123
Bi3 0.00101 0.00109 -0.00556
Bi4 -0.01505 0.00226 -0.00544

Bi1 moved by 0.00364 0.01455 0.00000; energy -100600.672645
Al1 0.01282 -0.00037 0.01438
Al2 0.00416 0.00496 -0.00134
Al3 -0.00031 -0.00242 0.00067
Al4 0.00195 0.00246 -0.00057
Al5 0.03119 0.00870 -0.00515
Al6 0.00006 -0.00145 -0.00290
Al7 -0.00105 0.00000 -0.00288
Al8 0.00052 0.00231 0.00061
Al9 0.00058 -0.01171 -0.03093
Al10 0.00201 0.00437 -0.00411
Cl1 -0.00335 -0.00436 0.00241
Cl2 -0.00731 0.05085 0.00302
Cl3 -0.00306 -0.00181 -0.00040
Cl4 0.00034 -0.00070 -0.00064
Cl5 0.00059 -0.00271 0.00009
Cl6 -0.00154 -0.00136 -0.00151
Cl7 -0.00024 -0.00151 0.00163
Cl8 -0.00153 0.00157 -0.00285
Cl9 0.00061 0.00048 0.00029
Cl10 -0.00040 0.00161 0.00003
Cl11 -0.00052 -0.00176 0.00060
Cl12 0.00004 -0.00083 -0.00048
Cl13 0.00043 -0.00210 0.00063
Cl14 -0.00015 0.00132 -0.00042
Cl15 0.00559 0.00610 -0.00210
Cl16 0.01721 0.00701 -0.00203
Cl17 -0.00275 -0.00180 0.00295
Cl18 0.00217 0.00156 0.00528
Cl19 0.00009 -0.00020 -0.00045
Cl20 -0.00277 -0.00165 0.00388
Cl21 0.00015 0.00033 0.00017
Cl22 -0.00014 0.00034 0.00034
Cl23 -0.00277 0.00000 -0.00116
Cl24 -0.00113 0.01630 0.02220
Cl25 0.00189 0.01374 0.00538
Cl26 -0.00033 -0.00102 0.00082
Cl27 0.00308 -0.00411 -0.00034
Cl28 -0.00585 -0.00072 -0.00335
Cl29 0.00033 0.00127 0.00001
Cl30 -0.00052 -0.00001 -0.00070
Cl31 -0.00091 0.00429 -0.00221
Cl32 0.00011 -0.00285 0.00027
Cl33 -0.00099 -0.00155 0.00059
Cl34 0.00008 -0.00009 0.00205
Cl35 -0.00613 0.03386 -0.01571
Cl36 -0.00325 -0.00012 0.00014
Cl37 0.00016 0.00061 -0.00107
Cl38 -0.00009 -0.00058 0.00077
Cl39 -0.00224 -0.00389 0.00378
Cl40 -0.00113 -0.00085 -0.00092
Cl41 0.00018 0.00043 0.00011
Cl42 0.00011 -0.00031 0.00132
Bi1 -0.04098 -0.11897 0.00540
Bi2 -0.00051 0.00956 0.00147
Bi3 0.00092 -0.00204 0.00197
Bi4 0.00457 -0.00017 0.00095

Bi1 moved by -0.00364 -0.01455 0.00000; energy -100600.672615
Al1 -0.01234 0.00070 -0.01237
Al2 -0.00404 -0.00500 -0.00037
Al3 -0.00003 0.00169 -0.00074
Al4 -0.00231 -0.00228 0.00114
Al5 -0.03271 -0.00947 0.00656
Al6 -0.00040 0.00155 0.00272
Al7 0.00055 -0.00040 0.00241
Al8 -0.00040 -0.00154 0.00064
Al9 0.00056 0.01204 0.02963
Al10 -0.00177 -0.00523 0.00578
Cl1 0.00347 0.00502 -0.00385
Cl2 0.00716 -0.05026 -0.00243
Cl3 0.00313 0.00191 0.00051
Cl4 -0.00072 0.00027 -0.00030
Cl5 0.00037 0.00211 -0.00011
Cl6 0.00172 0.00138 0.00192
Cl7 0.00044 0.00119 -0.00140
Cl8 0.00145 -0.00051 0.00184
Cl9 -0.00056 -0.00103 0.00002
Cl10 0.00018 -0.00129 0.00082
Cl11 0.00036 0.00123 -0.00098
Cl12 0.00021 0.00014 -0.00004
Cl13 -0.00024 0.00186 -0.00082
Cl14 0.00019 -0.00148 0.00101
Cl15 -0.00493 -0.00622 0.00170
Cl16 -0.01650 -0.00754 0.00179
Cl17 0.00224 0.00132 -0.00238
Cl18 -0.00185 -0.00169 -0.00432
Cl19 0.00025 0.00002 -0.00002
Cl20 0.00296 0.00245 -0.00508
Cl21 -0.00064 -0.00093 -0.00012
Cl22 0.00044 -0.00033 0.00027
Cl23 0.00272 0.00003 0.00108
Cl24 0.00006 -0.01710 -0.02298
Cl25 -0.00213 -0.01375 -0.00556
Cl26 0.00031 0.00095 0.00059
Cl27 -0.00299 0.00445 0.00056
Cl28 0.00698 0.00133 0.00346
Cl29 -0.00021 -0.00114 -0.00006
Cl30 0.00004 -0.00049 0.00008
Cl31 0.00070 -0.00417 0.00108
Cl32 -0.00009 0.00310 0.00027
Cl33 0.00075 0.00140 -0.00079
Cl34 -0.00020 0.00003 -0.00259
Cl35 0.00580 -0.03568 0.01631
Cl36 0.00286 0.00028 0.00107
Cl37 0.00019 -0.00023 0.00217
Cl38 0.00007 0.00034 -0.00101
Cl39 0.00199 0.00415 -0.00365
Cl40 0.00052 0.00090 0.00129
Cl41 -0.00080 -0.00073 -0.00001
Cl42 0.00013 0.00029 -0.00140
Bi1 0.04043 0.12098 -0.00600
Bi2 0.00072 -0.00897 -0.00234
Bi3 0.00052 0.00328 -0.00060
Bi4 -0.00460 0.00110 -0.00438

Bi1 moved by 0.00008 0.00065 0.01499; energy -100600.672519
Al1 0.03511 0.00091 0.00383
Al2 -0.00209 -0.00515 0.00088
Al3 0.00214 0.00060 0.00231
Al4 0.00233 0.00076 -0.00178
Al5 -0.01289 -0.00581 -0.00426
Al6 0.00451 -0.00105 0.00941
Al7 -0.00062 -0.00178 0.00568
Al8 -0.00147 0.00045 0.00512
Al9 0.00246 -0.03140 0.01666
Al10 0.00011 -0.00055 0.00340
Cl1 0.00144 0.00167 -0.00073
Cl2 0.00098 -0.00457 0.01031
Cl3 -0.00565 -0.00246 0.00063
Cl4 0.00104 -0.00008 -0.00091
Cl5 0.00018 0.00006 0.00035
Cl6 0.00104 0.00110 0.00199
Cl7 0.00054 0.00086 -0.00280
Cl8 -0.00330 0.00236 -0.00807
Cl9 -0.00085 -0.00001 -0.00090
Cl10 -0.00267 0.00224 -0.00663
Cl11 0.00087 -0.00140 -0.00068
Cl12 -0.00043 -0.00077 -0.00144
Cl13 0.00021 -0.00224 0.00353
Cl14 -0.00043 -0.00028 0.00062
Cl15 -0.01301 0.00075 0.01026
Cl16 0.00350 0.00293 0.01241
Cl17 0.00335 0.00604 -0.00176
Cl18 -0.00409 0.00216 -0.00345
Cl19 -0.00017 -0.00007 -0.00373
Cl20 0.00093 0.00184 -0.00181
Cl21 0.00012 0.00050 -0.00109
Cl22 -0.00113 -0.00087 -0.00235
Cl23 -0.00098 -0.00015 0.00109
Cl24 -0.01311 0.02212 0.05179
Cl25 0.00542 0.01622 0.04072
Cl26 0.00032 -0.00005 -0.00118
Cl27 0.00290 -0.00362 0.00142
Cl28 0.00169 0.00119 0.00515
Cl29 -0.00263 0.00008 -0.00102
Cl30 -0.00046 -0.00148 -0.00451
Cl31 -0.00300 0.00325 -0.00662
Cl32 -0.00031 -0.00063 0.00328
Cl33 0.00053 0.00003 -0.00079
Cl34 -0.00023 -0.00021 -0.00199
Cl35 0.00297 -0.01234 0.01123
Cl36 0.00126 0.00111 0.00326
Cl37 -0.00008 0.00002 0.00115
Cl38 -0.00027 0.00064 -0.00334
Cl39 0.00053 0.00238 -0.00076
Cl40 0.00098 0.00116 0.00140
Cl41 0.00069 0.00166 -0.00110
Cl42 -0.00031 -0.00033 -0.00228
Bi1 -0.00655 0.00225 -0.14152
Bi2 -0.00003 0.00473 -0.00884
Bi3 0.00203 -0.00326 0.01509
Bi4 -0.00343 -0.00150 -0.00663

Bi1 moved by -0.00008 -0.00065 -0.01499; energy -100600.672514
Al1 -0.03434 -0.00051 -0.00186
Al2 0.00221 0.00516 -0.00254
Al3 -0.00249 -0.00136 -0.00235
Al4 -0.00270 -0.00057 0.00233
Al5 0.01184 0.00510 0.00554
Al6 -0.00489 0.00118 -0.00963
Al7 0.00011 0.00136 -0.00620
Al8 0.00158 0.00035 -0.00391
Al9 -0.00134 0.03239 -0.01792
Al10 0.00016 -0.00028 -0.00181
Cl1 -0.00135 -0.00104 -0.00067
Cl2 -0.00039 0.00201 -0.00875
Cl3 0.00569 0.00252 -0.00050
Cl4 -0.00141 -0.00035 -0.00001
Cl5 0.00077 -0.00066 -0.00038
Cl6 -0.00085 -0.00109 -0.00162
Cl7 -0.00034 -0.00118 0.00304
Cl8 0.00322 -0.00130 0.00706
Cl9 0.00090 -0.00055 0.00120
Cl10 0.00247 -0.00195 0.00752
Cl11 -0.00104 0.00085 0.00031
Cl12 0.00069 0.00008 0.00093
Cl13 -0.00001 0.00201 -0.00372
Cl14 0.00047 0.00015 -0.00006
Cl15 0.01355 -0.00085 -0.01080
Cl16 -0.00327 -0.00341 -0.01277
Cl17 -0.00389 -0.00662 0.00232
Cl18 0.00445 -0.00236 0.00439
Cl19 0.00053 -0.00013 0.00328
Cl20 -0.00078 -0.00103 0.00066
Cl21 -0.00061 -0.00108 0.00114
Cl22 0.00143 0.00089 0.00297
Cl23 0.00092 0.00017 -0.00115
Cl24 0.01229 -0.02116 -0.04948
Cl25 -0.00607 -0.01672 -0.04430
Cl26 -0.00034 -0.00001 0.00259
Cl27 -0.00280 0.00398 -0.00124
Cl28 -0.00066 -0.00058 -0.00510
Cl29 0.00280 0.00005 0.00098
Cl30 -0.00005 0.00100 0.00392
Cl31 0.00275 -0.00311 0.00549
Cl32 0.00034 0.00086 -0.00274
Cl33 -0.00077 -0.00018 0.00060
Cl34 0.00011 0.00016 0.00149
Cl35 -0.00316 0.01258 -0.01179
Cl36 -0.00167 -0.00094 -0.00206
Cl37 0.00043 0.00037 -0.00008
Cl38 0.00025 -0.00090 0.00312
Cl39 -0.00078 -0.00214 0.00087
Cl40 -0.00159 -0.00112 -0.00105
Cl41 -0.00130 -0.00195 0.00120
Cl42 0.00055 0.00031 0.00221
Bi1 0.00534 -0.00113 0.14179
Bi2 0.00022 -0.00411 0.00802
Bi3 -0.00059 0.00448 -0.01375
Bi4 0.00344 0.00238 0.00327

Bi2 moved by 0.01500 0.00000 0.00001; energy -100600.672573
Al1 -0.00113 0.00223 0.00109
Al2 0.00492 0.00961 0.03475
Al3 -0.00102 0.00188 -0.00463
Al4 -0.00502 -0.00205 0.00689
Al5 0.00582 -0.00117 0.00148
Al6 0.00058 0.00060 -0.00152
Al7 -0.00024 -0.00023 0.00544
Al8 0.00091 0.00098 0.00312
Al9 0.00787 0.00311 -0.00050
Al10 0.00097 -0.00046 0.00153
Cl1 -0.00030 0.00075 -0.00075
Cl2 -0.00069 -0.00181 0.00134
Cl3 0.00277 -0.00115 -0.00007
Cl4 -0.00036 -0.00067 -0.00209
Cl5 0.05348 -0.02002 -0.00383
Cl6 0.05226 0.00004 -0.00957
Cl7 0.00015 -0.00030 -0.00126
Cl8 0.00012 0.00033 -0.00058
Cl9 0.00020 -0.00124 0.00123
Cl10 -0.00189 -0.00029 0.00012
Cl11 -0.00074 -0.00047 -0.00043
Cl12 0.00030 -0.00021 -0.00132
Cl13 0.00730 -0.01135 0.00192
Cl14 -0.00030 -0.00724 0.00667
Cl15 -0.00094 -0.00004 -0.00015
Cl16 0.00101 -0.00029 0.00008
Cl17 -0.00321 -0.00461 -0.00182
Cl18 -0.00171 -0.00019 0.00157
Cl19 -0.00003 0.00000 -0.00092
Cl20 -0.00068 0.00075 -0.00101
Cl21 0.00045 0.00078 -0.00101
Cl22 0.00097 -0.00027 0.00116
Cl23 0.00140 0.00034 -0.00104
Cl24 -0.00048 -0.00041 -0.00048
Cl25 -0.00073 -0.00093 0.00027
Cl26 -0.00006 0.00134 -0.00585
Cl27 0.01068 0.00252 0.00005
Cl28 -0.00400 -0.00061 -0.00072
Cl29 -0.00062 -0.00034 0.00062
Cl30 0.00108 -0.00052 0.00014
Cl31 0.00014 -0.00008 -0.00080
Cl32 0.00532 0.00179 0.00296
Cl33 -0.00070 -0.00015 -0.00020
Cl34 -0.00032 0.00001 -0.00088
Cl35 -0.00186 0.00239 -0.00075
Cl36 -0.00331 -0.00051 -0.00155
Cl37 0.00012 -0.00253 0.00256
Cl38 -0.00018 -0.00035 -0.00046
Cl39 -0.00764 -0.00257 -0.00327
Cl40 0.00958 -0.00170 -0.00393
Cl41 0.00075 0.00060 -0.00079
Cl42 -0.00077 -0.00013 -0.00127
Bi1 -0.00058 0.00059 0.00004
Bi2 -0.13400 -0.00607 -0.01380
Bi3 -0.00138 -0.00046 0.00126
Bi4 0.00571 0.04081 -0.00904

Bi2 moved by -0.01500 0.00000 -0.00001; energy -100600.672571
Al1 0.00165 -0.00185 0.00095
Al2 -0.00474 -0.00974 -0.03681
Al3 0.00066 -0.00262 0.00454
Al4 0.00466 0.00241 -0.00650
Al5 -0.00696 0.00039 -0.00015
Al6 -0.00095 -0.00048 0.00129
Al7 -0.00026 -0.00019 -0.00596
Al8 -0.00082 -0.00020 -0.00192
Al9 -0.00673 -0.00262 -0.00067
Al10 -0.00072 -0.00039 0.00013
Cl1 0.00041 -0.00010 -0.00069
Cl2 0.00127 -0.00064 0.00029
Cl3 -0.00273 0.00121 0.00018
Cl4 0.00002 0.00023 0.00118
Cl5 -0.04837 0.01946 0.00329
Cl6 -0.05604 -0.00028 0.00946
Cl7 0.00003 -0.00001 0.00149
Cl8 -0.00022 0.00073 -0.00044
Cl9 -0.00014 0.00067 -0.00091
Cl10 0.00167 0.00059 0.00076
Cl11 0.00057 -0.00006 0.00006
Cl12 -0.00002 -0.00050 0.00085
Cl13 -0.00720 0.01113 -0.00208
Cl14 0.00034 0.00704 -0.00605
Cl15 0.00152 -0.00001 -0.00027
Cl16 -0.00074 -0.00021 -0.00045
Cl17 0.00269 0.00416 0.00240
Cl18 0.00203 0.00005 -0.00062
Cl19 0.00038 -0.00019 0.00047
Cl20 0.00083 0.00006 -0.00018
Cl21 -0.00094 -0.00138 0.00106
Cl22 -0.00066 0.00029 -0.00054
Cl23 -0.00148 -0.00035 0.00098
Cl24 -0.00063 -0.00042 -0.00087
Cl25 0.00050 0.00083 -0.00050
Cl26 0.00003 -0.00141 0.00732
Cl27 -0.01050 -0.00234 0.00016
Cl28 0.00510 0.00121 0.00080
Cl29 0.00076 0.00047 -0.00066
Cl30 -0.00156 0.00003 -0.00075
Cl31 -0.00035 0.00022 -0.00032
Cl32 -0.00531 -0.00166 -0.00250
Cl33 0.00048 0.00000 0.00001
Cl34 0.00019 -0.00007 0.00036
Cl35 0.00179 -0.00183 0.00012
Cl36 0.00293 0.00069 0.00274
Cl37 0.00023 0.00290 -0.00147
Cl38 0.00016 0.00010 0.00024
Cl39 0.00737 0.00283 0.00341
Cl40 -0.01027 0.00187 0.00463
Cl41 -0.00137 -0.00089 0.00090
Cl42 0.00101 0.00011 0.00121
Bi1 -0.00074 0.00189 0.00024
Bi2 0.13414 0.00673 0.01412
Bi3 0.00282 0.00167 0.00008
Bi4 -0.00578 -0.03958 0.00556

Bi2 moved by 0.00364 0.01455 0.00000; energy -100600.672623
Al1 0.00477 0.00529 0.00105
Al2 0.01139 -0.00061 0.00987
Al3 0.00101 0.00355 -0.00312
Al4 -0.00011 -0.01568 -0.02889
Al5 0.00025 0.00126 0.00412
Al6 0.00017 0.00169 0.00005
Al7 0.00046 -0.00186 0.00089
Al8 0.00052 -0.00114 -0.00177
Al9 0.00274 0.00306 -0.00182
Al10 0.00011 -0.00205 0.00205
Cl1 0.00007 0.00167 -0.00198
Cl2 0.00050 -0.00301 0.00145
Cl3 -0.00226 -0.00103 0.00263
Cl4 0.00162 0.00188 0.00409
Cl5 0.01278 0.00294 -0.00124
Cl6 0.01601 0.00456 -0.00085
Cl7 -0.00108 0.00076 -0.00159
Cl8 -0.00065 -0.00046 0.00048
Cl9 -0.00028 -0.00144 0.00093
Cl10 -0.00024 -0.00037 0.00028
Cl11 0.00050 0.00057 -0.00006
Cl12 -0.00034 0.00122 -0.00111
Cl13 -0.00815 0.04950 0.00076
Cl14 -0.00028 -0.00489 0.00314
Cl15 0.00067 -0.00266 -0.00006
Cl16 -0.00149 -0.00256 -0.00257
Cl17 -0.00331 -0.00170 0.00011
Cl18 0.00076 -0.00071 0.00038
Cl19 0.00009 -0.00043 0.00043
Cl20 -0.00002 0.00060 -0.00187
Cl21 -0.00006 0.00011 -0.00021
Cl22 0.00036 -0.00032 0.00152
Cl23 -0.00247 -0.00394 0.00396
Cl24 -0.00130 -0.00148 -0.00198
Cl25 0.00016 -0.00344 -0.00001
Cl26 -0.00107 0.00277 -0.00089
Cl27 -0.01255 0.03991 -0.00929
Cl28 -0.00845 0.00111 -0.00330
Cl29 -0.00041 -0.00125 0.00052
Cl30 -0.00013 -0.00043 0.00147
Cl31 -0.00056 -0.00120 -0.00018
Cl32 0.00183 0.01629 0.00942
Cl33 0.00002 0.00110 -0.00012
Cl34 -0.00029 0.00024 -0.00070
Cl35 0.00203 -0.00186 -0.00083
Cl36 -0.00290 -0.00038 -0.00161
Cl37 -0.00037 -0.00180 0.00398
Cl38 -0.00011 -0.00013 -0.00044
Cl39 -0.00251 0.00004 -0.00060
Cl40 -0.00139 0.00991 0.01465
Cl41 -0.00002 0.00072 -0.00039
Cl42 -0.00016 0.00029 -0.00016
Bi1 -0.00348 0.01109 0.00398
Bi2 -0.03901 -0.12185 0.00220
Bi3 -0.00032 0.00041 -0.00143
Bi4 0.03695 0.01615 -0.00533

Bi2 moved by -0.00364 -0.01455 0.00000; energy -100600.672617
Al1 -0.00427 -0.00491 0.00103
Al2 -0.01119 0.00064 -0.01146
Al3 -0.00134 -0.00428 0.00302
Al4 -0.00024 0.01602 0.02956
Al5 -0.00140 -0.00209 -0.00278
Al6 -0.00053 -0.00156 -0.00024
Al7 -0.00097 0.00143 -0.00136
Al8 -0.00042 0.00193 0.00301
Al9 -0.00158 -0.00248 0.00065
Al10 0.00014 0.00120 -0.00041
Cl1 0.00005 -0.00100 0.00056
Cl2 0.00009 0.00051 0.00019
Cl3 0.00234 0.00108 -0.00254
Cl4 -0.00201 -0.00234 -0.00505
Cl5 -0.01179 -0.00351 0.00121
Cl6 -0.01602 -0.00445 0.00114
Cl7 0.00126 -0.00107 0.00180
Cl8 0.00056 0.00153 -0.00152
Cl9 0.00033 0.00087 -0.00062
Cl10 0.00002 0.00066 0.00060
Cl11 -0.00067 -0.00111 -0.00031
Cl12 0.00061 -0.00192 0.00059
Cl13 0.00916 -0.05265 0.00021
Cl14 0.00033 0.00476 -0.00254
Cl15 -0.00009 0.00262 -0.00035
Cl16 0.00181 0.00205 0.00218
Cl17 0.00280 0.00116 0.00043
Cl18 -0.00044 0.00056 0.00056
Cl19 0.00026 0.00024 -0.00089
Cl20 0.00017 0.00022 0.00068
Cl21 -0.00042 -0.00069 0.00026
Cl22 -0.00005 0.00033 -0.00091
Cl23 0.00240 0.00395 -0.00404
Cl24 0.00021 0.00065 0.00063
Cl25 -0.00038 0.00330 -0.00021
Cl26 0.00105 -0.00282 0.00228
Cl27 0.01254 -0.03646 0.00882
Cl28 0.00941 -0.00048 0.00336
Cl29 0.00055 0.00138 -0.00057
Cl30 -0.00036 -0.00006 -0.00206
Cl31 0.00036 0.00134 -0.00095
Cl32 -0.00182 -0.01614 -0.00900
Cl33 -0.00025 -0.00126 -0.00007
Cl34 0.00017 -0.00030 0.00018
Cl35 -0.00208 0.00246 0.00020
Cl36 0.00249 0.00057 0.00281
Cl37 0.00071 0.00219 -0.00286
Cl38 0.00009 -0.00012 0.00021
Cl39 0.00223 0.00018 0.00073
Cl40 0.00074 -0.00980 -0.01451
Cl41 -0.00059 -0.00100 0.00049
Cl42 0.00040 -0.00031 0.00008
Bi1 0.00208 -0.00853 -0.00371
Bi2 0.03834 0.12194 -0.00316
Bi3 0.00175 0.00079 0.00278
Bi4 -0.03652 -0.01522 0.00187

Bi2 moved by 0.00008 0.00065 0.01499; energy -100600.672505
Al1 -0.00218 -0.00564 0.00260
Al2 0.03551 0.00095 0.00409
Al3 0.00029 0.00063 0.00078
Al4 0.00260 -0.03242 0.01946
Al5 -0.00190 -0.00164 -0.00213
Al6 -0.00146 0.00047 0.00441
Al7 0.00120 -0.00308 0.01001
Al8 0.00493 -0.00022 0.01005
Al9 0.00376 0.00153 -0.00250
Al10 0.00179 0.00022 0.00329
Cl1 -0.00003 -0.00012 -0.00023
Cl2 0.00011 -0.00296 0.00398
Cl3 0.00388 0.00709 -0.00212
Cl4 -0.00456 0.00189 -0.00446
Cl5 -0.01013 -0.00031 0.00770
Cl6 0.00175 0.00141 0.01063
Cl7 -0.00316 0.00113 -0.00661
Cl8 0.00055 0.00253 -0.00387
Cl9 0.00095 -0.00163 -0.00003
Cl10 -0.00080 -0.00037 -0.00093
Cl11 -0.00094 -0.00023 -0.00119
Cl12 -0.00268 0.00163 -0.00722
Cl13 0.00290 -0.00938 0.01177
Cl14 -0.00011 0.00005 0.00093
Cl15 0.00003 0.00003 0.00044
Cl16 0.00124 0.00149 0.00209
Cl17 -0.00633 -0.00332 0.00095
Cl18 0.00133 -0.00008 0.00001
Cl19 -0.00011 0.00063 -0.00343
Cl20 0.00020 0.00036 -0.00126
Cl21 0.00004 0.00049 -0.00118
Cl22 -0.00003 -0.00068 -0.00117
Cl23 0.00051 0.00228 -0.00074
Cl24 0.00075 0.00083 0.00077
Cl25 -0.00043 -0.00128 0.00263
Cl26 -0.00276 0.00292 -0.00351
Cl27 0.00320 -0.00370 0.00780
Cl28 0.00205 0.00092 0.00266
Cl29 0.00039 -0.00008 -0.00050
Cl30 -0.00063 -0.00082 -0.00206
Cl31 0.00022 -0.00022 -0.00292
Cl32 0.00571 0.02151 0.04909
Cl33 -0.00245 -0.00035 -0.00102
Cl34 0.00003 -0.00027 -0.00300
Cl35 0.00101 -0.00140 0.00110
Cl36 -0.00093 0.00036 0.00370
Cl37 0.00022 0.00133 0.00161
Cl38 -0.00045 -0.00013 -0.00352
Cl39 -0.00165 -0.00001 0.00082
Cl40 -0.01231 0.01508 0.05039
Cl41 0.00064 0.00240 -0.00206
Cl42 -0.00109 -0.00029 -0.00320
Bi1 0.00000 0.00346 -0.00823
Bi2 -0.01476 0.00160 -0.14277
Bi3 -0.00019 -0.00303 0.00816
Bi4 -0.00574 -0.00154 -0.01004

Bi2 moved by -0.00008 -0.00065 -0.01499; energy -100600.672518
Al1 0.00267 0.00596 -0.00058
Al2 -0.03572 -0.00099 -0.00570
Al3 -0.00064 -0.00139 -0.00080
Al4 -0.00290 0.03222 -0.01872
Al5 0.00073 0.00082 0.00339
Al6 0.00111 -0.00037 -0.00458
Al7 -0.00172 0.00267 -0.01049
Al8 -0.00479 0.00100 -0.00879
Al9 -0.00261 -0.00099 0.00137
Al10 -0.00154 -0.00105 -0.00168
Cl1 0.00015 0.00077 -0.00116
Cl2 0.00047 0.00047 -0.00234
Cl3 -0.00377 -0.00693 0.00222
Cl4 0.00414 -0.00229 0.00351
Cl5 0.01091 -0.00023 -0.00759
Cl6 -0.00137 -0.00142 -0.01028
Cl7 0.00335 -0.00144 0.00683
Cl8 -0.00064 -0.00146 0.00283
Cl9 -0.00090 0.00109 0.00033
Cl10 0.00058 0.00067 0.00180
Cl11 0.00076 -0.00031 0.00082
Cl12 0.00292 -0.00232 0.00669
Cl13 -0.00268 0.00909 -0.01194
Cl14 0.00015 -0.00015 -0.00039
Cl15 0.00056 -0.00006 -0.00085
Cl16 -0.00094 -0.00198 -0.00243
Cl17 0.00587 0.00282 -0.00042
Cl18 -0.00103 -0.00007 0.00091
Cl19 0.00045 -0.00081 0.00296
Cl20 -0.00004 0.00045 0.00009
Cl21 -0.00053 -0.00108 0.00123
Cl22 0.00033 0.00070 0.00177
Cl23 -0.00058 -0.00226 0.00067
Cl24 -0.00183 -0.00164 -0.00209
Cl25 0.00020 0.00118 -0.00285
Cl26 0.00278 -0.00300 0.00492
Cl27 -0.00301 0.00401 -0.00756
Cl28 -0.00097 -0.00030 -0.00254
Cl29 -0.00025 0.00022 0.00045
Cl30 0.00013 0.00033 0.00143
Cl31 -0.00042 0.00034 0.00179
Cl32 -0.00520 -0.02057 -0.04481
Cl33 0.00220 0.00019 0.00082
Cl34 -0.00013 0.00021 0.00247
Cl35 -0.00106 0.00198 -0.00169
Cl36 0.00053 -0.00017 -0.00246
Cl37 0.00013 -0.00094 -0.00054
Cl38 0.00042 -0.00011 0.00328
Cl39 0.00138 0.00024 -0.00070
Cl40 0.01139 -0.01633 -0.05382
Cl41 -0.00125 -0.00271 0.00217
Cl42 0.00133 0.00027 0.00312
Bi1 -0.00134 -0.00095 0.00844
Bi2 0.01498 0.00012 0.14161
Bi3 0.00164 0.00427 -0.00678
Bi4 0.00559 0.00226 0.00666

Bi3 moved by 0.01500 0.00000 0.00001; energy -100600.672574
Al1 -0.00384 0.00129 -0.00076
Al2 -0.00016 0.00533 -0.00348
Al3 0.00713 0.01156 0.03479
Al4 -0.00047 0.00272 0.00048
Al5 0.00071 -0.00074 0.00193
Al6 0.00700 0.00236 -0.00063
Al7 0.00659 0.03522 -0.00811
Al8 0.00018 -0.00120 0.00134
Al9 0.00080 0.00065 -0.00252
Al10 0.00792 0.00005 0.00376
Cl1 -0.00064 0.00056 -0.00139
Cl2 0.00018 -0.00116 0.00064
Cl3 0.00075 -0.00069 0.00012
Cl4 -0.00031 -0.00016 -0.00047
Cl5 0.00127 0.00066 -0.00048
Cl6 0.00081 -0.00043 0.00152
Cl7 0.00004 -0.00164 0.00078
Cl8 0.00534 -0.00338 0.00124
Cl9 -0.00329 -0.00463 -0.00162
Cl10 -0.00190 0.00022 0.00191
Cl11 -0.00196 -0.00077 -0.00038
Cl12 0.00048 -0.00040 -0.00074
Cl13 0.00021 -0.00054 0.00028
Cl14 0.00020 -0.00001 -0.00051
Cl15 0.00002 0.00002 -0.00039
Cl16 0.00063 -0.00036 -0.00028
Cl17 0.00010 -0.00107 0.00072
Cl18 -0.00147 -0.00038 0.00033
Cl19 -0.00025 -0.00064 0.00036
Cl20 -0.00056 0.00074 -0.00159
Cl21 0.04990 -0.01232 -0.00012
Cl22 0.05759 -0.00209 -0.01168
Cl23 0.00107 -0.00178 0.00005
Cl24 0.00068 -0.00088 -0.00131
Cl25 -0.00008 -0.00021 -0.00043
Cl26 -0.00035 -0.00514 0.00512
Cl27 0.00094 0.00074 -0.00011
Cl28 -0.00009 0.00035 -0.00048
Cl29 -0.00742 -0.00251 -0.00278
Cl30 0.01052 0.00161 0.00167
Cl31 0.00509 0.00060 -0.00559
Cl32 0.00011 -0.00003 0.00033
Cl33 -0.00192 0.00152 -0.00069
Cl34 -0.00351 -0.00357 -0.00313
Cl35 -0.00023 0.00055 -0.00055
Cl36 -0.00122 0.00007 -0.00153
Cl37 -0.00004 0.00184 -0.00655
Cl38 -0.00067 -0.00076 0.00005
Cl39 -0.00067 -0.00062 0.00065
Cl40 0.00074 -0.00041 0.00111
Cl41 0.00891 -0.00195 0.00069
Cl42 -0.00736 -0.00383 -0.00127
Bi1 -0.00097 0.00154 0.00145
Bi2 -0.00201 -0.00022 -0.00130
Bi3 -0.13459 -0.01550 -0.00502
Bi4 0.00002 -0.00016 0.00460

Bi3 moved by -0.01500 0.00000 -0.00001; energy -100600.672554
Al1 0.00430 -0.00105 0.00299
Al2 0.00030 -0.00541 0.00181
Al3 -0.00752 -0.01218 -0.03448
Al4 0.00008 -0.00250 0.00009
Al5 -0.00186 -0.00007 -0.00065
Al6 -0.00735 -0.00221 0.00045
Al7 -0.00704 -0.03601 0.00772
Al8 -0.00009 0.00199 -0.00013
Al9 0.00037 -0.00013 0.00139
Al10 -0.00768 -0.00093 -0.00216
Cl1 0.00075 0.00010 -0.00001
Cl2 0.00040 -0.00132 0.00099
Cl3 -0.00065 0.00078 -0.00003
Cl4 -0.00006 -0.00026 -0.00045
Cl5 -0.00032 -0.00126 0.00046
Cl6 -0.00062 0.00045 -0.00114
Cl7 0.00013 0.00133 -0.00054
Cl8 -0.00537 0.00422 -0.00226
Cl9 0.00334 0.00403 0.00190
Cl10 0.00168 0.00006 -0.00107
Cl11 0.00178 0.00024 0.00001
Cl12 -0.00021 -0.00029 0.00022
Cl13 -0.00001 0.00028 -0.00046
Cl14 -0.00015 -0.00013 0.00109
Cl15 0.00055 -0.00006 -0.00002
Cl16 -0.00035 -0.00012 -0.00012
Cl17 -0.00063 0.00058 -0.00018
Cl18 0.00178 0.00022 0.00059
Cl19 0.00060 0.00042 -0.00082
Cl20 0.00071 0.00008 0.00045
Cl21 -0.05432 0.01139 0.00052
Cl22 -0.05300 0.00230 0.01255
Cl23 -0.00109 0.00179 -0.00014
Cl24 -0.00182 0.00006 -0.00005
Cl25 -0.00015 0.00009 0.00019
Cl26 0.00032 0.00513 -0.00375
Cl27 -0.00080 -0.00041 0.00031
Cl28 0.00113 0.00026 0.00056
Cl29 0.00757 0.00263 0.00273
Cl30 -0.01100 -0.00219 -0.00252
Cl31 -0.00537 -0.00038 0.00462
Cl32 -0.00008 0.00026 0.00021
Cl33 0.00168 -0.00164 0.00051
Cl34 0.00339 0.00357 0.00263
Cl35 0.00014 0.00004 -0.00006
Cl36 0.00084 0.00012 0.00274
Cl37 0.00040 -0.00144 0.00756
Cl38 0.00065 0.00050 -0.00028
Cl39 0.00040 0.00086 -0.00051
Cl40 -0.00135 0.00046 -0.00075
Cl41 -0.00960 0.00190 -0.00063
Cl42 0.00759 0.00382 0.00120
Bi1 -0.00035 0.00098 -0.00115
Bi2 0.00219 0.00086 0.00045
Bi3 0.13575 0.01712 0.00542
Bi4 -0.00004 0.00105 -0.00797

Bi3 moved by 0.00364 0.01455 0.00000; energy -100600.672562
Al1 0.00206 -0.01135 -0.03142
Al2 0.00200 0.00585 -0.00585
Al3 0.01218 -0.00003 0.01122
Al4 0.00428 0.00552 0.00073
Al5 -0.00053 -0.00206 0.00233
Al6 0.00184 0.00217 -0.00119
Al7 0.03506 0.01303 -0.00428
Al8 -0.00090 0.00397 0.00210
Al9 0.00110 0.00276 -0.00001
Al10 0.00444 0.00112 0.00279
Cl1 -0.00031 0.00033 -0.00228
Cl2 0.00021 -0.00133 0.00129
Cl3 -0.00263 -0.00433 0.00447
Cl4 -0.00030 -0.00101 -0.00112
Cl5 0.00098 0.00046 -0.00009
Cl6 0.00029 -0.00039 0.00178
Cl7 -0.00345 -0.00582 0.00338
Cl8 0.00015 0.05592 0.00096
Cl9 -0.00348 -0.00142 0.00003
Cl10 0.00085 -0.00048 0.00007
Cl11 -0.00007 -0.00283 -0.00005
Cl12 -0.00088 -0.00134 -0.00234
Cl13 -0.00018 -0.00111 0.00122
Cl14 -0.00105 0.00056 -0.00137
Cl15 0.00068 0.00093 -0.00036
Cl16 0.00008 0.00118 -0.00065
Cl17 -0.00074 -0.00183 0.00110
Cl18 0.00007 -0.00064 0.00000
Cl19 0.00021 -0.00108 -0.00022
Cl20 -0.00022 0.00147 -0.00206
Cl21 0.00861 0.00528 -0.00117
Cl22 0.01147 0.00429 -0.00238
Cl23 -0.00341 -0.00144 0.00253
Cl24 0.00214 0.00192 0.00443
Cl25 0.00007 -0.00044 0.00067
Cl26 -0.00298 -0.00301 0.00585
Cl27 0.00028 0.00106 -0.00006
Cl28 0.00022 0.00059 0.00001
Cl29 -0.00256 0.00031 -0.00070
Cl30 0.00189 0.01195 0.01928
Cl31 0.00158 0.01440 0.00514
Cl32 -0.00044 -0.00113 0.00095
Cl33 0.00146 -0.00181 -0.00015
Cl34 -0.00677 -0.00182 -0.00396
Cl35 0.00028 0.00144 -0.00088
Cl36 -0.00062 0.00032 -0.00011
Cl37 -0.00097 0.00314 -0.00140
Cl38 -0.00015 -0.00284 0.00009
Cl39 -0.00110 -0.00167 0.00076
Cl40 0.00005 -0.00021 0.00283
Cl41 -0.00836 0.04350 -0.01054
Cl42 -0.00307 -0.00086 -0.00059
Bi1 -0.00121 -0.00123 -0.00320
Bi2 -0.00145 0.00026 -0.00418
Bi3 -0.04748 -0.12835 0.00647
Bi4 0.00075 -0.00188 0.00014

Bi3 moved by -0.00364 -0.01455 0.00000; energy -100600.672538
Al1 -0.00158 0.01154 0.03325
Al2 -0.00189 -0.00591 0.00421
Al3 -0.01257 -0.00081 -0.01135
Al4 -0.00464 -0.00531 -0.00020
Al5 -0.00063 0.00125 -0.00102
Al6 -0.00219 -0.00210 0.00101
Al7 -0.03597 -0.01347 0.00385
Al8 0.00104 -0.00321 -0.00088
Al9 0.00006 -0.00224 -0.00113
Al10 -0.00422 -0.00192 -0.00116
Cl1 0.00042 0.00031 0.00089
Cl2 0.00037 -0.00115 0.00034
Cl3 0.00271 0.00439 -0.00436
Cl4 -0.00009 0.00058 0.00019
Cl5 -0.00003 -0.00107 0.00007
Cl6 -0.00009 0.00041 -0.00140
Cl7 0.00365 0.00550 -0.00317
Cl8 -0.00032 -0.05137 -0.00312
Cl9 0.00352 0.00090 0.00027
Cl10 -0.00105 0.00077 0.00079
Cl11 -0.00009 0.00229 -0.00032
Cl12 0.00112 0.00066 0.00185
Cl13 0.00037 0.00085 -0.00140
Cl14 0.00110 -0.00070 0.00197
Cl15 -0.00010 -0.00096 -0.00005
Cl16 0.00020 -0.00167 0.00027
Cl17 0.00023 0.00135 -0.00056
Cl18 0.00025 0.00049 0.00092
Cl19 0.00014 0.00090 -0.00024
Cl20 0.00038 -0.00068 0.00088
Cl21 -0.00918 -0.00593 0.00126
Cl22 -0.01107 -0.00429 0.00307
Cl23 0.00333 0.00147 -0.00258
Cl24 -0.00322 -0.00271 -0.00573
Cl25 -0.00029 0.00033 -0.00089
Cl26 0.00300 0.00294 -0.00448
Cl27 -0.00016 -0.00074 0.00026
Cl28 0.00082 0.00003 0.00007
Cl29 0.00273 -0.00015 0.00066
Cl30 -0.00233 -0.01250 -0.01954
Cl31 -0.00181 -0.01415 -0.00612
Cl32 0.00046 0.00136 -0.00040
Cl33 -0.00172 0.00165 -0.00003
Cl34 0.00673 0.00176 0.00346
Cl35 -0.00036 -0.00084 0.00027
Cl36 0.00025 -0.00013 0.00133
Cl37 0.00132 -0.00277 0.00251
Cl38 0.00012 0.00261 -0.00033
Cl39 0.00084 0.00192 -0.00063
Cl40 -0.00065 0.00026 -0.00249
Cl41 0.00737 -0.04712 0.01161
Cl42 0.00331 0.00082 0.00050
Bi1 -0.00013 0.00373 0.00347
Bi2 0.00164 0.00039 0.00333
Bi3 0.04965 0.12967 -0.00539
Bi4 -0.00074 0.00278 -0.00357

Bi3 moved by 0.00008 0.00065 0.01499; energy -100600.672503
Al1 -0.00114 -0.03305 0.01715
Al2 0.00064 0.00064 0.00026
Al3 0.03554 0.00083 -0.00039
Al4 -0.00213 -0.00415 0.00139
Al5 0.00027 0.00039 0.00166
Al6 0.00213 0.00074 -0.00211
Al7 -0.00823 -0.00200 -0.00484
Al8 0.00046 0.00231 -0.00401
Al9 -0.00127 0.00051 0.00315
Al10 -0.00126 -0.00157 -0.00162
Cl1 0.00018 0.00014 -0.00054
Cl2 0.00007 -0.00017 -0.00239
Cl3 0.00079 0.00186 -0.00058
Cl4 0.00037 0.00019 0.00016
Cl5 0.00109 0.00128 -0.00077
Cl6 -0.00022 -0.00055 -0.00152
Cl7 0.00071 0.00075 0.00060
Cl8 -0.00032 -0.00548 0.00979
Cl9 -0.00520 -0.00299 0.00102
Cl10 0.00116 0.00033 0.00010
Cl11 -0.00024 -0.00047 0.00039
Cl12 0.00106 0.00056 0.00183
Cl13 0.00010 0.00123 -0.00296
Cl14 -0.00391 0.00089 -0.00701
Cl15 -0.00082 -0.00023 -0.00047
Cl16 -0.00177 0.00171 -0.00806
Cl17 0.00076 -0.00192 0.00005
Cl18 -0.00037 -0.00039 -0.00038
Cl19 -0.00015 -0.00059 0.00230
Cl20 -0.00003 0.00018 0.00068
Cl21 -0.00429 -0.00173 0.00589
Cl22 0.00050 0.00236 0.01188
Cl23 0.00383 0.00575 -0.00175
Cl24 -0.00545 0.00110 -0.00626
Cl25 -0.00013 0.00004 -0.00516
Cl26 0.00036 0.00125 0.00066
Cl27 0.00053 0.00160 -0.00173
Cl28 -0.00055 0.00001 -0.00284
Cl29 -0.00076 0.00019 0.00096
Cl30 -0.00938 0.01817 0.05646
Cl31 -0.00346 0.01908 0.04844
Cl32 -0.00001 -0.00028 -0.00205
Cl33 0.00041 -0.00050 0.00051
Cl34 0.00051 0.00090 0.00244
Cl35 -0.00206 0.00070 -0.00117
Cl36 0.00041 -0.00037 -0.00371
Cl37 -0.00299 0.00303 -0.00481
Cl38 -0.00040 -0.00106 0.00207
Cl39 0.00045 0.00006 -0.00046
Cl40 -0.00084 -0.00062 -0.00178
Cl41 0.00265 -0.00806 0.00739
Cl42 0.00062 0.00055 0.00172
Bi1 0.00554 0.00091 0.01435
Bi2 0.00061 -0.00200 0.00696
Bi3 -0.00633 0.00161 -0.14410
Bi4 0.00194 -0.00369 0.01319

Bi3 moved by -0.00008 -0.00065 -0.01499; energy -100600.672479
Al1 0.00165 0.03385 -0.01523
Al2 -0.00050 -0.00065 -0.00198
Al3 -0.03558 -0.00155 0.00026
Al4 0.00176 0.00439 -0.00080
Al5 -0.00142 -0.00122 -0.00031
Al6 -0.00248 -0.00063 0.00190
Al7 0.00788 0.00175 0.00430
Al8 -0.00034 -0.00154 0.00526
Al9 0.00242 0.00004 -0.00433
Al10 0.00154 0.00073 0.00329
Cl1 -0.00007 0.00052 -0.00089
Cl2 0.00052 -0.00232 0.00404
Cl3 -0.00070 -0.00180 0.00068
Cl4 -0.00076 -0.00063 -0.00111
Cl5 -0.00014 -0.00188 0.00075
Cl6 0.00042 0.00056 0.00192
Cl7 -0.00054 -0.00110 -0.00034
Cl8 0.00026 0.00645 -0.01082
Cl9 0.00520 0.00242 -0.00070
Cl10 -0.00137 -0.00004 0.00078
Cl11 0.00007 -0.00008 -0.00077
Cl12 -0.00081 -0.00126 -0.00237
Cl13 0.00010 -0.00148 0.00279
Cl14 0.00395 -0.00103 0.00760
Cl15 0.00140 0.00020 0.00005
Cl16 0.00207 -0.00221 0.00771
Cl17 -0.00127 0.00140 0.00049
Cl18 0.00070 0.00023 0.00132
Cl19 0.00050 0.00041 -0.00276
Cl20 0.00019 0.00064 -0.00188
Cl21 0.00395 0.00109 -0.00589
Cl22 -0.00052 -0.00231 -0.01127
Cl23 -0.00392 -0.00580 0.00167
Cl24 0.00439 -0.00197 0.00495
Cl25 -0.00009 -0.00017 0.00494
Cl26 -0.00038 -0.00133 0.00079
Cl27 -0.00040 -0.00126 0.00192
Cl28 0.00158 0.00061 0.00293
Cl29 0.00090 -0.00004 -0.00100
Cl30 0.00945 -0.01723 -0.05329
Cl31 0.00355 -0.01939 -0.05357
Cl32 0.00004 0.00052 0.00260
Cl33 -0.00066 0.00035 -0.00071
Cl34 -0.00065 -0.00098 -0.00300
Cl35 0.00202 -0.00010 0.00055
Cl36 -0.00082 0.00057 0.00494
Cl37 0.00329 -0.00263 0.00590
Cl38 0.00038 0.00081 -0.00230
Cl39 -0.00072 0.00018 0.00061
Cl40 0.00025 0.00067 0.00217
Cl41 -0.00333 0.00772 -0.00733
Cl42 -0.00041 -0.00060 -0.00181
Bi1 -0.00693 0.00161 -0.01413
Bi2 -0.00044 0.00262 -0.00785
Bi3 0.00680 -0.00167 0.14596
Bi4 -0.00192 0.00456 -0.01662

Bi4 moved by 0.01500 0.00000 0.00001; energy -100600.672645
Al1 0.00077 0.00051 -0.00179
Al2 0.00427 -0.00055 -0.00060
Al3 -0.00424 0.00129 -0.00132
Al4 -0.00079 0.00196 -0.00369
Al5 0.00353 0.00644 0.03687
Al6 -0.00042 0.00159 0.00018
Al7 0.00042 -0.00042 0.00046
Al8 -0.00124 -0.00024 0.00036
Al9 0.00055 -0.00062 -0.00026
Al10 0.00021 -0.00023 0.00505
Cl1 -0.00009 0.00140 -0.00629
Cl2 0.00018 -0.00182 0.00115
Cl3 -0.00047 -0.00002 0.00073
Cl4 0.00086 -0.00028 0.00022
Cl5 0.00833 -0.00132 0.00033
Cl6 -0.00466 0.00017 -0.00029
Cl7 -0.00037 0.00014 -0.00040
Cl8 -0.00013 0.00048 -0.00061
Cl9 0.00057 -0.00071 0.00024
Cl10 -0.00023 0.00016 0.00036
Cl11 0.00034 0.00050 -0.00089
Cl12 0.00071 -0.00057 0.00045
Cl13 0.00236 -0.00715 0.00499
Cl14 0.00448 0.00356 -0.00110
Cl15 -0.00452 -0.00518 -0.00191
Cl16 -0.00328 0.00046 0.00203
Cl17 -0.00124 -0.00025 0.00028
Cl18 0.00055 0.00008 0.00015
Cl19 0.00032 -0.00041 0.00002
Cl20 0.00044 0.00030 -0.00123
Cl21 -0.00056 -0.00037 -0.00004
Cl22 0.00065 -0.00035 0.00061
Cl23 0.00019 -0.00066 0.00091
Cl24 -0.00199 -0.00051 -0.00025
Cl25 -0.00084 0.00010 0.00020
Cl26 -0.00035 0.00028 0.00052
Cl27 0.03335 -0.01370 0.00552
Cl28 0.06040 -0.01160 -0.00972
Cl29 0.00066 -0.00106 -0.00002
Cl30 0.00126 -0.00082 -0.00156
Cl31 0.00005 -0.00035 -0.00106
Cl32 0.00019 -0.00141 0.00210
Cl33 0.00069 0.00051 -0.00059
Cl34 -0.00077 -0.00010 -0.00111
Cl35 -0.00916 -0.00174 -0.00313
Cl36 0.01004 -0.00057 0.00251
Cl37 0.00678 -0.00207 -0.00684
Cl38 0.00013 -0.00007 -0.00032
Cl39 -0.00074 0.00095 -0.00044
Cl40 -0.00283 -0.00092 -0.00207
Cl41 -0.00075 -0.00020 -0.00005
Cl42 -0.00012 -0.00001 -0.00060
Bi1 0.01437 0.00224 -0.00342
Bi2 0.00587 0.03655 -0.00769
Bi3 0.00077 0.00137 0.00260
Bi4 -0.12451 -0.00478 -0.00954

Bi4 moved by -0.01500 0.00000 -0.00001; energy -100600.672650
Al1 -0.00027 -0.00014 0.00388
Al2 -0.00416 0.00048 -0.00110
Al3 0.00392 -0.00213 0.00147
Al4 0.00044 -0.00176 0.00429
Al5 -0.00474 -0.00722 -0.03524
Al6 0.00004 -0.00149 -0.00035
Al7 -0.00094 0.00002 -0.00097
Al8 0.00136 0.00102 0.00089
Al9 0.00058 0.00118 -0.00092
Al10 0.00003 -0.00060 -0.00339
Cl1 0.00022 -0.00075 0.00483
Cl2 0.00040 -0.00068 0.00049
Cl3 0.00055 0.00009 -0.00063
Cl4 -0.00125 -0.00015 -0.00116
Cl5 -0.00748 0.00103 -0.00036
Cl6 0.00483 -0.00016 0.00068
Cl7 0.00057 -0.00045 0.00064
Cl8 0.00004 0.00059 -0.00042
Cl9 -0.00051 0.00018 0.00004
Cl10 0.00003 0.00013 0.00052
Cl11 -0.00051 -0.00104 0.00051
Cl12 -0.00046 -0.00012 -0.00098
Cl13 -0.00219 0.00696 -0.00521
Cl14 -0.00450 -0.00387 0.00168
Cl15 0.00510 0.00511 0.00144
Cl16 0.00357 -0.00099 -0.00243
Cl17 0.00072 -0.00024 0.00027
Cl18 -0.00021 -0.00024 0.00079
Cl19 0.00003 0.00022 -0.00050
Cl20 -0.00027 0.00050 0.00004
Cl21 0.00008 -0.00023 0.00009
Cl22 -0.00037 0.00038 -0.00004
Cl23 -0.00025 0.00068 -0.00100
Cl24 0.00089 -0.00032 -0.00111
Cl25 0.00062 -0.00026 -0.00041
Cl26 0.00034 -0.00034 0.00091
Cl27 -0.03639 0.01402 -0.00534
Cl28 -0.05489 0.01154 0.01039
Cl29 -0.00048 0.00121 -0.00005
Cl30 -0.00180 0.00033 0.00094
Cl31 -0.00026 0.00049 -0.00008
Cl32 -0.00017 0.00166 -0.00157
Cl33 -0.00092 -0.00067 0.00039
Cl34 0.00065 0.00004 0.00059
Cl35 0.00910 0.00233 0.00252
Cl36 -0.01042 0.00072 -0.00155
Cl37 -0.00654 0.00254 0.00809
Cl38 -0.00015 -0.00018 0.00008
Cl39 0.00049 -0.00069 0.00058
Cl40 0.00222 0.00098 0.00245
Cl41 0.00013 -0.00010 0.00015
Cl42 0.00036 -0.00002 0.00052
Bi1 -0.01575 0.00033 0.00370
Bi2 -0.00563 -0.03631 0.00690
Bi3 0.00070 -0.00015 -0.00121
Bi4 0.12349 0.00651 0.00522

Bi4 moved by 0.00364 0.01455 0.00000; energy -100600.672605
Al1 0.00097 0.00253 0.00303
Al2 0.00138 0.00234 0.00320
Al3 -0.00058 -0.01626 -0.03001
Al4 0.00079 0.00430 -0.00369
Al5 0.00385 -0.00386 0.00677
Al6 0.00432 0.00408 -0.00088
Al7 -0.00049 -0.00154 0.00096
Al8 -0.00042 0.00080 -0.00153
Al9 0.00084 0.00378 0.00120
Al10 0.00051 -0.00120 0.00040
Cl1 -0.00064 0.00196 -0.00095
Cl2 0.00059 -0.00352 0.00087
Cl3 -0.00088 -0.00171 0.00045
Cl4 0.00009 -0.00030 0.00094
Cl5 -0.01677 0.04966 -0.00186
Cl6 -0.00937 -0.00092 -0.00408
Cl7 -0.00005 -0.00028 -0.00105
Cl8 -0.00013 0.00042 -0.00009
Cl9 -0.00219 -0.00394 0.00501
Cl10 -0.00049 -0.00048 0.00000
Cl11 -0.00009 -0.00036 -0.00001
Cl12 0.00027 -0.00074 0.00111
Cl13 -0.00011 -0.00457 0.00299
Cl14 0.00491 0.05311 -0.00348
Cl15 -0.00222 0.00038 -0.00067
Cl16 0.00159 -0.00084 -0.00204
Cl17 0.00026 -0.00252 0.00034
Cl18 -0.00179 -0.00095 -0.00104
Cl19 -0.00020 -0.00115 0.00110
Cl20 -0.00019 0.00120 -0.00087
Cl21 0.00003 0.00061 -0.00019
Cl22 0.00003 0.00117 -0.00015
Cl23 -0.00058 -0.00121 0.00058
Cl24 -0.00009 -0.00072 -0.00091
Cl25 -0.00046 -0.00023 -0.00035
Cl26 -0.00008 0.00077 -0.00075
Cl27 0.01122 0.00636 0.00059
Cl28 0.00496 0.00417 -0.00223
Cl29 -0.00288 -0.00016 0.00273
Cl30 0.00304 0.00207 0.00418
Cl31 -0.00023 0.00001 0.00042
Cl32 -0.00019 -0.00209 0.00387
Cl33 0.00007 0.00047 -0.00009
Cl34 -0.00012 0.00023 -0.00004
Cl35 -0.00209 0.00054 -0.00032
Cl36 0.00107 0.00462 0.00573
Cl37 -0.00043 0.01736 0.01502
Cl38 -0.00034 -0.00102 0.00020
Cl39 0.00035 -0.00215 -0.00036
Cl40 -0.00339 -0.00112 -0.00208
Cl41 0.00007 0.00087 -0.00037
Cl42 -0.00007 0.00017 -0.00025
Bi1 0.00118 0.00126 -0.00259
Bi2 0.04026 0.01506 -0.00448
Bi3 0.00014 -0.00139 -0.00279
Bi4 -0.03526 -0.12510 0.00847

Bi4 moved by -0.00364 -0.01455 0.00000; energy -100600.672585
Al1 -0.00047 -0.00218 -0.00096
Al2 -0.00125 -0.00235 -0.00491
Al3 0.00021 0.01538 0.02974
Al4 -0.00116 -0.00411 0.00429
Al5 -0.00519 0.00298 -0.00558
Al6 -0.00467 -0.00396 0.00066
Al7 -0.00002 0.00114 -0.00146
Al8 0.00055 0.00000 0.00276
Al9 0.00032 -0.00328 -0.00235
Al10 -0.00026 0.00039 0.00120
Cl1 0.00077 -0.00134 -0.00044
Cl2 -0.00002 0.00107 0.00076
Cl3 0.00096 0.00178 -0.00034
Cl4 -0.00048 -0.00014 -0.00189
Cl5 0.01778 -0.05434 0.00219
Cl6 0.00964 0.00094 0.00449
Cl7 0.00024 -0.00005 0.00130
Cl8 0.00004 0.00064 -0.00094
Cl9 0.00224 0.00338 -0.00470
Cl10 0.00027 0.00078 0.00088
Cl11 -0.00009 -0.00018 -0.00036
Cl12 -0.00001 0.00005 -0.00163
Cl13 0.00031 0.00428 -0.00319
Cl14 -0.00476 -0.05023 0.00270
Cl15 0.00280 -0.00036 0.00023
Cl16 -0.00128 0.00034 0.00165
Cl17 -0.00077 0.00203 0.00021
Cl18 0.00209 0.00080 0.00199
Cl19 0.00055 0.00096 -0.00156
Cl20 0.00038 -0.00040 -0.00027
Cl21 -0.00051 -0.00120 0.00024
Cl22 0.00027 -0.00114 0.00076
Cl23 0.00052 0.00124 -0.00066
Cl24 -0.00100 -0.00010 -0.00043
Cl25 0.00023 0.00012 0.00013
Cl26 0.00006 -0.00086 0.00216
Cl27 -0.01119 -0.00604 -0.00040
Cl28 -0.00411 -0.00353 0.00231
Cl29 0.00300 0.00030 -0.00275
Cl30 -0.00350 -0.00253 -0.00474
Cl31 0.00002 0.00014 -0.00153
Cl32 0.00022 0.00232 -0.00337
Cl33 -0.00032 -0.00064 -0.00010
Cl34 0.00000 -0.00029 -0.00047
Cl35 0.00204 0.00009 -0.00028
Cl36 -0.00138 -0.00448 -0.00458
Cl37 0.00077 -0.01678 -0.01370
Cl38 0.00032 0.00077 -0.00042
Cl39 -0.00063 0.00240 0.00051
Cl40 0.00281 0.00116 0.00244
Cl41 -0.00068 -0.00117 0.00047
Cl42 0.00031 -0.00019 0.00017
Bi1 -0.00255 0.00117 0.00287
Bi2 -0.04051 -0.01448 0.00366
Bi3 0.00130 0.00261 0.00412
Bi4 0.03578 0.12713 -0.01085

Bi4 moved by 0.00008 0.00065 0.01499; energy -100600.672447
Al1 -0.00118 0.00117 0.00596
Al2 -0.00111 -0.00077 -0.00346
Al3 0.00125 -0.03177 0.02262
Al4 0.00038 0.00010 0.00087
Al5 0.03581 -0.00164 0.00496
Al6 -0.00214 -0.00531 0.00234
Al7 0.00002 0.00080 0.00206
Al8 -0.00013 -0.00278 0.00576
Al9 0.00017 0.00217 -0.00518
Al10 0.00214 -0.00366 0.01126
Cl1 -0.00300 0.00391 -0.00453
Cl2 0.00036 -0.00239 0.00356
Cl3 0.00032 0.00003 -0.00057
Cl4 -0.00015 -0.00014 -0.00162
Cl5 0.00319 0.00373 0.00630
Cl6 0.00074 0.00084 0.00243
Cl7 0.00027 -0.00022 -0.00022
Cl8 0.00012 0.00145 -0.00366
Cl9 0.00068 0.00197 -0.00087
Cl10 0.00084 0.00051 0.00076
Cl11 0.00001 0.00059 -0.00156
Cl12 -0.00019 -0.00063 -0.00211
Cl13 0.00007 -0.00043 0.00123
Cl14 -0.00137 -0.01186 0.01277
Cl15 -0.00585 -0.00356 0.00140
Cl16 0.00130 -0.00091 -0.00165
Cl17 -0.00049 -0.00027 0.00087
Cl18 0.00170 0.00077 0.00196
Cl19 0.00046 0.00086 -0.00284
Cl20 -0.00360 0.00190 -0.00751
Cl21 -0.00158 -0.00085 -0.00028
Cl22 -0.00301 0.00142 -0.00754
Cl23 0.00036 -0.00124 -0.00006
Cl24 -0.00073 -0.00042 -0.00091
Cl25 0.00014 -0.00099 0.00295
Cl26 0.00009 -0.00058 0.00123
Cl27 -0.00104 -0.00094 0.00638
Cl28 0.00113 0.00027 0.01170
Cl29 0.00362 0.00615 -0.00278
Cl30 -0.00641 0.00077 -0.00708
Cl31 0.00048 -0.00014 -0.00664
Cl32 0.00040 0.00226 0.00157
Cl33 0.00011 0.00184 -0.00160
Cl34 -0.00087 -0.00033 -0.00330
Cl35 -0.00179 -0.00001 0.00061
Cl36 -0.01059 0.00421 0.05645
Cl37 -0.00592 0.02422 0.04808
Cl38 0.00032 0.00045 -0.00214
Cl39 0.00034 -0.00017 0.00086
Cl40 -0.00031 0.00072 0.00277
Cl41 -0.00162 -0.00010 -0.00047
Cl42 0.00029 -0.00028 -0.00324
Bi1 0.00304 0.00305 -0.00505
Bi2 -0.00535 -0.00103 -0.00885
Bi3 0.00696 0.00086 0.01537
Bi4 -0.00871 0.00641 -0.14936

Bi4 moved by -0.00008 -0.00065 -0.01499; energy -100600.672495
Al1 0.00166 -0.00076 -0.00393
Al2 0.00125 0.00074 0.00184
Al3 -0.00158 0.03140 -0.02285
Al4 -0.00073 0.00013 -0.00036
Al5 -0.03654 0.00081 -0.00367
Al6 0.00178 0.00546 -0.00251
Al7 -0.00053 -0.00122 -0.00252
Al8 0.00024 0.00355 -0.00453
Al9 0.00098 -0.00165 0.00404
Al10 -0.00188 0.00280 -0.00962
Cl1 0.00307 -0.00322 0.00311
Cl2 0.00022 -0.00010 -0.00192
Cl3 -0.00024 0.00003 0.00069
Cl4 -0.00023 -0.00029 0.00070
Cl5 -0.00229 -0.00410 -0.00628
Cl6 -0.00059 -0.00084 -0.00208
Cl7 -0.00007 -0.00009 0.00044
Cl8 -0.00021 -0.00039 0.00263
Cl9 -0.00062 -0.00254 0.00115
Cl10 -0.00106 -0.00022 0.00010
Cl11 -0.00018 -0.00112 0.00119
Cl12 0.00045 -0.00007 0.00160
Cl13 0.00013 0.00013 -0.00135
Cl14 0.00144 0.01200 -0.01230
Cl15 0.00636 0.00349 -0.00179
Cl16 -0.00099 0.00039 0.00130
Cl17 -0.00004 -0.00023 -0.00033
Cl18 -0.00138 -0.00093 -0.00104
Cl19 -0.00011 -0.00105 0.00238
Cl20 0.00375 -0.00108 0.00633
Cl21 0.00110 0.00026 0.00032
Cl22 0.00331 -0.00140 0.00815
Cl23 -0.00042 0.00122 -0.00001
Cl24 -0.00036 -0.00040 -0.00042
Cl25 -0.00037 0.00088 -0.00317
Cl26 -0.00011 0.00052 0.00015
Cl27 0.00125 0.00120 -0.00618
Cl28 -0.00041 0.00040 -0.01160
Cl29 -0.00349 -0.00608 0.00274
Cl30 0.00595 -0.00131 0.00650
Cl31 -0.00067 0.00025 0.00550
Cl32 -0.00036 -0.00200 -0.00100
Cl33 -0.00035 -0.00197 0.00140
Cl34 0.00075 0.00028 0.00278
Cl35 0.00170 0.00061 -0.00121
Cl36 0.01057 -0.00370 -0.05129
Cl37 0.00673 -0.02477 -0.05115
Cl38 -0.00034 -0.00069 0.00190
Cl39 -0.00061 0.00042 -0.00073
Cl40 -0.00031 -0.00068 -0.00243
Cl41 0.00102 -0.00019 0.00057
Cl42 -0.00007 0.00027 0.00317
Bi1 -0.00437 -0.00057 0.00525
Bi2 0.00568 0.00184 0.00790
Bi3 -0.00554 0.00036 -0.01402
Bi4 0.00767 -0.00578 0.14643
```

The force constants are Φ(iα, jβ) = −ΔF(jβ)/Δu(iα), with the forces at rest taken off. In the first cell the force on Al1 changes by -0.14831 eV/Å along its shift, so its spring that way is 0.14831/0.015 = 9.887 eV/Å² from this one sense. The two senses are averaged, and symmetry supplies the other atoms.

An exact Φ is symmetric, and each row sums to zero over the atoms, since moving the whole crystal costs nothing. The raw one is asymmetric by 0.00024 eV/Å² in root mean square and 0.0061 at most, and its sums miss zero by up to 0.00035. Both faults were taken out. That repair, weighted by the masses and applied to a mode's eigenvector, measures the mode's noise, which is taken as no less than the root-mean-square asymmetry divided by the mode's mean mass, weighted by the squared displacements. For the lowest mode its size is 9.63e-06 eV/Å²/amu, which is worth 521.47 × √9.63e-06 = 1.6 cm⁻¹. A mode whose frequency is under its own noise can't be told from zero.

Each site's own block of Φ gives the springs that hold it when all other atoms stand still, and the frequencies at which it would rattle alone:

| Site | Atoms | Principal springs (eV/Å²) | Lone frequencies (cm⁻¹) |
| --- | --- | --- | --- |
| Al1 | 1 | 9.05 9.70 10.60 | 302 313 327 |
| Al2 | 1 | 9.48 10.09 10.82 | 309 319 330 |
| Al3 | 1 | 9.17 9.91 10.81 | 304 316 330 |
| Al4 | 1 | 9.45 10.07 10.76 | 309 319 329 |
| Al5 | 1 | 8.85 10.24 10.58 | 299 321 327 |
| Al6 | 1 | 9.63 10.55 11.16 | 312 326 335 |
| Al7 | 1 | 9.39 9.98 10.41 | 308 317 324 |
| Al8 | 1 | 9.48 10.37 11.09 | 309 323 334 |
| Al9 | 1 | 9.19 10.42 10.75 | 304 324 329 |
| Al10 | 1 | 9.15 10.37 11.07 | 304 323 334 |
| Cl1 | 1 | 2.99 6.86 8.83 | 152 229 260 |
| Cl2 | 1 | 1.97 5.99 7.42 | 123 214 238 |
| Cl3 | 1 | 2.92 7.36 8.99 | 150 238 263 |
| Cl4 | 1 | 2.73 7.58 9.19 | 145 241 265 |
| Cl5 | 1 | 0.86 5.05 6.37 | 81 197 221 |
| Cl6 | 1 | 1.91 6.17 7.64 | 121 218 242 |
| Cl7 | 1 | 3.15 7.39 8.94 | 155 238 262 |
| Cl8 | 1 | 2.03 6.05 7.28 | 125 216 236 |
| Cl9 | 1 | 3.13 7.17 9.31 | 155 235 267 |
| Cl10 | 1 | 3.18 7.36 8.86 | 156 238 261 |
| Cl11 | 1 | 3.00 7.58 9.41 | 152 241 269 |
| Cl12 | 1 | 3.14 7.31 9.45 | 155 237 269 |
| Cl13 | 1 | 2.21 6.08 7.51 | 130 216 240 |
| Cl14 | 1 | 1.95 5.95 7.31 | 122 214 237 |
| Cl15 | 1 | 1.95 6.16 7.57 | 122 217 241 |
| Cl16 | 1 | 2.06 5.71 7.03 | 126 209 232 |
| Cl17 | 1 | 2.96 7.41 9.29 | 151 238 267 |
| Cl18 | 1 | 3.13 7.49 9.17 | 155 240 265 |
| Cl19 | 1 | 3.01 7.27 9.01 | 152 236 263 |
| Cl20 | 1 | 3.03 7.42 9.16 | 152 239 265 |
| Cl21 | 1 | 1.79 5.99 7.56 | 117 214 241 |
| Cl22 | 1 | 2.00 6.23 7.54 | 124 219 241 |
| Cl23 | 1 | 3.20 7.08 9.06 | 157 233 264 |
| Cl24 | 1 | 1.84 6.72 7.73 | 119 227 243 |
| Cl25 | 1 | 1.80 6.34 7.49 | 117 221 240 |
| Cl26 | 1 | 2.73 6.88 8.76 | 145 230 259 |
| Cl27 | 1 | 0.71 3.62 5.07 | 74 167 197 |
| Cl28 | 1 | 1.98 5.76 7.77 | 123 210 244 |
| Cl29 | 1 | 3.16 7.75 9.62 | 156 244 272 |
| Cl30 | 1 | 1.83 6.24 7.86 | 119 219 245 |
| Cl31 | 1 | 1.94 6.11 7.37 | 122 216 238 |
| Cl32 | 1 | 1.90 6.20 7.34 | 121 218 237 |
| Cl33 | 1 | 2.92 6.71 8.74 | 150 227 259 |
| Cl34 | 1 | 2.94 7.12 9.13 | 150 234 265 |
| Cl35 | 1 | 1.95 5.93 7.61 | 122 213 242 |
| Cl36 | 1 | 1.93 6.49 7.91 | 122 223 246 |
| Cl37 | 1 | 1.76 6.48 7.42 | 116 223 238 |
| Cl38 | 1 | 2.99 7.76 9.18 | 151 244 265 |
| Cl39 | 1 | 3.18 7.44 9.11 | 156 239 264 |
| Cl40 | 1 | 1.78 6.10 7.58 | 117 216 241 |
| Cl41 | 1 | 1.76 5.96 7.42 | 116 214 239 |
| Cl42 | 1 | 3.13 7.29 9.28 | 155 236 267 |
| Bi1 | 1 | 7.32 8.92 9.62 | 98 108 112 |
| Bi2 | 1 | 7.67 8.84 10.19 | 100 107 115 |
| Bi3 | 1 | 7.53 9.83 9.93 | 99 113 114 |
| Bi4 | 1 | 7.68 8.76 10.31 | 100 107 116 |

#### The modes

Dividing Φ by the square roots of the two masses gives the dynamical matrix, whose eigenvalues are the squared frequencies. Three are the crystal's rigid translations, which leaves 165 optical modes. The matrix was first split by the point group's representations, so that each mode has a label however close two frequencies lie. By symmetry the optical modes are 165A, allowed in both Raman and infrared spectra.

For the highest mode the eigenvalue is 0.6839 eV/Å²/amu, and 521.47 × √0.6839 = 431.3 cm⁻¹. These are transverse frequencies, without the field of a long polar wave. The number of atoms that take part is the inverse of the sum of the squares of their shares of the kinetic energy.

| Mode | cm⁻¹ | THz | Symmetry | Allowed in | Atoms taking part | Kinetic energy and motion |
| --- | --- | --- | --- | --- | --- | --- |
| 1 | 25.3 | 0.76 | A | Raman and infrared | 7.8 | Bi 54%, Cl 42% |
| 2 | 30.8 | 0.92 | A | Raman and infrared | 6.0 | Bi 61%, Cl 35% |
| 3 | 32.6 | 0.98 | A | Raman and infrared | 3.8 | Bi 61%, Cl 36% |
| 4 | 35.0 | 1.05 | A | Raman and infrared | 7.4 | Bi 57%, Cl 39% |
| 5 | 38.9 | 1.17 | A | Raman and infrared | 15.9 | Cl 51%, Bi 43% |
| 6 | 39.5 | 1.18 | A | Raman and infrared | 15.0 | Cl 53%, Bi 41% |
| 7 | 43.8 | 1.31 | A | Raman and infrared | 17.2 | Cl 52%, Bi 40% |
| 8 | 44.5 | 1.33 | A | Raman and infrared | 22.9 | Cl 63%, Bi 27% |
| 9 | 49.2 | 1.48 | A | Raman and infrared | 19.0 | Cl 64%, Bi 27%; bends Al₁₀Cl₄₀ groups |
| 10 | 52.3 | 1.57 | A | Raman and infrared | 8.0 | Bi 56%, Cl 38% |
| 11 | 53.4 | 1.60 | A | Raman and infrared | 27.1 | Cl 65%, Bi 23% |
| 12 | 61.4 | 1.84 | A | Raman and infrared | 37.5 | Cl 76% |
| 13 | 63.5 | 1.90 | A | Raman and infrared | 21.9 | Cl 79%; bends Al₁₀Cl₄₀ groups |
| 14 | 66.0 | 1.98 | A | Raman and infrared | 21.8 | Cl 76%, Bi 17%; bends Al₁₀Cl₄₀ groups |
| 15 | 66.4 | 1.99 | A | Raman and infrared | 10.8 | Cl 84% |
| 16 | 68.2 | 2.04 | A | Raman and infrared | 33.0 | Cl 77%; bends Al₁₀Cl₄₀ groups |
| 17 | 70.5 | 2.11 | A | Raman and infrared | 13.5 | Cl 82%; bends Al₁₀Cl₄₀ groups |
| 18 | 72.9 | 2.18 | A | Raman and infrared | 15.8 | Cl 65%, Bi 31% |
| 19 | 76.7 | 2.30 | A | Raman and infrared | 13.9 | Cl 72%, Bi 24% |
| 20 | 78.7 | 2.36 | A | Raman and infrared | 21.9 | Cl 68%, Bi 25%; bends Al₁₀Cl₄₀ groups |
| 21 | 81.1 | 2.43 | A | Raman and infrared | 23.7 | Cl 73%, Bi 21%; bends Al₁₀Cl₄₀ groups |
| 22 | 83.0 | 2.49 | A | Raman and infrared | 29.2 | Cl 78%; bends Al₁₀Cl₄₀ groups |
| 23 | 84.1 | 2.52 | A | Raman and infrared | 14.6 | Cl 61%, Bi 32% |
| 24 | 87.4 | 2.62 | A | Raman and infrared | 27.0 | Cl 78%, Bi 16%; bends Al₁₀Cl₄₀ groups |
| 25 | 89.0 | 2.67 | A | Raman and infrared | 19.6 | Cl 69%, Bi 25% |
| 26 | 91.4 | 2.74 | A | Raman and infrared | 16.4 | Cl 76%, Bi 18%; bends Al₁₀Cl₄₀ groups |
| 27 | 94.3 | 2.83 | A | Raman and infrared | 17.9 | Cl 87%; bends Al₁₀Cl₄₀ groups |
| 28 | 95.9 | 2.87 | A | Raman and infrared | 18.5 | Cl 92%; bends Al₁₀Cl₄₀ groups |
| 29 | 97.3 | 2.92 | A | Raman and infrared | 18.3 | Cl 91%; bends Al₁₀Cl₄₀ groups |
| 30 | 100.5 | 3.01 | A | Raman and infrared | 25.9 | Cl 84%; bends Al₁₀Cl₄₀ groups |
| 31 | 101.0 | 3.03 | A | Raman and infrared | 24.6 | Cl 91%; bends Al₁₀Cl₄₀ groups |
| 32 | 103.2 | 3.09 | A | Raman and infrared | 14.4 | Cl 94%; bends Al₁₀Cl₄₀ groups |
| 33 | 105.5 | 3.16 | A | Raman and infrared | 17.9 | Cl 92%; bends Al₁₀Cl₄₀ groups |
| 34 | 106.2 | 3.18 | A | Raman and infrared | 22.6 | Cl 89%; bends Al₁₀Cl₄₀ groups |
| 35 | 106.9 | 3.21 | A | Raman and infrared | 16.4 | Cl 85%; bends Al₁₀Cl₄₀ groups |
| 36 | 108.7 | 3.26 | A | Raman and infrared | 26.9 | Cl 85%; bends Al₁₀Cl₄₀ groups |
| 37 | 110.3 | 3.31 | A | Raman and infrared | 23.6 | Cl 86%; bends Al₁₀Cl₄₀ groups |
| 38 | 114.0 | 3.42 | A | Raman and infrared | 14.0 | Cl 86%; bends Al₁₀Cl₄₀ groups |
| 39 | 115.0 | 3.45 | A | Raman and infrared | 28.6 | Cl 83%; bends Al₁₀Cl₄₀ groups |
| 40 | 116.0 | 3.48 | A | Raman and infrared | 20.2 | Cl 88%; bends Al₁₀Cl₄₀ groups |
| 41 | 119.0 | 3.57 | A | Raman and infrared | 26.9 | Cl 85%; bends Al₁₀Cl₄₀ groups |
| 42 | 122.1 | 3.66 | A | Raman and infrared | 28.9 | Cl 81%; bends Al₁₀Cl₄₀ groups |
| 43 | 123.2 | 3.69 | A | Raman and infrared | 28.8 | Cl 80%; bends Al₁₀Cl₄₀ groups |
| 44 | 124.8 | 3.74 | A | Raman and infrared | 20.4 | Cl 82%; bends Al₁₀Cl₄₀ groups |
| 45 | 127.3 | 3.82 | A | Raman and infrared | 26.8 | Cl 86%; bends Al₁₀Cl₄₀ groups |
| 46 | 128.2 | 3.84 | A | Raman and infrared | 24.0 | Cl 90%; bends Al₁₀Cl₄₀ groups |
| 47 | 129.8 | 3.89 | A | Raman and infrared | 32.0 | Cl 81%, Al 16%; bends Al₁₀Cl₄₀ groups |
| 48 | 130.9 | 3.93 | A | Raman and infrared | 30.1 | Cl 82%; bends Al₁₀Cl₄₀ groups |
| 49 | 133.1 | 3.99 | A | Raman and infrared | 28.6 | Cl 79%, Al 17%; bends Al₁₀Cl₄₀ groups |
| 50 | 134.6 | 4.03 | A | Raman and infrared | 21.3 | Cl 91%; bends Al₁₀Cl₄₀ groups |
| 51 | 135.1 | 4.05 | A | Raman and infrared | 26.3 | Cl 83%; bends Al₁₀Cl₄₀ groups |
| 52 | 138.7 | 4.16 | A | Raman and infrared | 24.2 | Cl 89%; bends Al₁₀Cl₄₀ groups |
| 53 | 140.6 | 4.21 | A | Raman and infrared | 35.3 | Cl 72%, Al 25%; bends Al₁₀Cl₄₀ groups |
| 54 | 142.9 | 4.28 | A | Raman and infrared | 15.4 | Cl 89%; bends Al₁₀Cl₄₀ groups |
| 55 | 144.0 | 4.32 | A | Raman and infrared | 14.1 | Cl 93%; bends Al₁₀Cl₄₀ groups |
| 56 | 145.0 | 4.35 | A | Raman and infrared | 28.0 | Cl 91%; bends Al₁₀Cl₄₀ groups |
| 57 | 147.7 | 4.43 | A | Raman and infrared | 18.3 | Cl 95%; bends Al₁₀Cl₄₀ groups |
| 58 | 150.8 | 4.52 | A | Raman and infrared | 21.7 | Cl 92%; bends Al₁₀Cl₄₀ groups |
| 59 | 152.3 | 4.57 | A | Raman and infrared | 27.9 | Cl 87%; bends Al₁₀Cl₄₀ groups |
| 60 | 153.8 | 4.61 | A | Raman and infrared | 20.7 | Cl 89%; bends Al₁₀Cl₄₀ groups |
| 61 | 156.8 | 4.70 | A | Raman and infrared | 29.8 | Cl 87%; bends Al₁₀Cl₄₀ groups |
| 62 | 157.9 | 4.73 | A | Raman and infrared | 25.4 | Cl 88%; bends Al₁₀Cl₄₀ groups |
| 63 | 159.6 | 4.79 | A | Raman and infrared | 36.4 | Cl 82%, Al 16%; bends Al₁₀Cl₄₀ groups |
| 64 | 164.3 | 4.92 | A | Raman and infrared | 26.4 | Cl 94%; bends Al₁₀Cl₄₀ groups |
| 65 | 166.0 | 4.98 | A | Raman and infrared | 26.7 | Cl 90% |
| 66 | 170.0 | 5.10 | A | Raman and infrared | 19.2 | Cl 86% |
| 67 | 171.7 | 5.15 | A | Raman and infrared | 32.4 | Cl 86%; bends Al₁₀Cl₄₀ groups |
| 68 | 175.7 | 5.27 | A | Raman and infrared | 32.4 | Cl 86%; bends Al₁₀Cl₄₀ groups |
| 69 | 177.4 | 5.32 | A | Raman and infrared | 29.0 | Cl 87%; bends Al₁₀Cl₄₀ groups |
| 70 | 178.4 | 5.35 | A | Raman and infrared | 30.7 | Cl 84%, Al 15%; bends Al₁₀Cl₄₀ groups |
| 71 | 179.9 | 5.39 | A | Raman and infrared | 30.4 | Cl 87%; bends Al₁₀Cl₄₀ groups |
| 72 | 181.4 | 5.44 | A | Raman and infrared | 26.7 | Cl 89%; bends Al₁₀Cl₄₀ groups |
| 73 | 183.5 | 5.50 | A | Raman and infrared | 26.1 | Cl 87% |
| 74 | 184.6 | 5.53 | A | Raman and infrared | 31.6 | Cl 88% |
| 75 | 186.8 | 5.60 | A | Raman and infrared | 37.8 | Cl 85%; bends Al₁₀Cl₄₀ groups |
| 76 | 190.0 | 5.70 | A | Raman and infrared | 30.3 | Cl 88% |
| 77 | 191.3 | 5.73 | A | Raman and infrared | 25.4 | Cl 89%; bends Al₁₀Cl₄₀ groups |
| 78 | 192.4 | 5.77 | A | Raman and infrared | 25.5 | Cl 91% |
| 79 | 192.9 | 5.78 | A | Raman and infrared | 29.6 | Cl 93% |
| 80 | 194.6 | 5.83 | A | Raman and infrared | 25.0 | Cl 93% |
| 81 | 195.9 | 5.87 | A | Raman and infrared | 28.8 | Cl 92% |
| 82 | 196.8 | 5.90 | A | Raman and infrared | 27.1 | Cl 93%; stretches Al–Cl out of phase |
| 83 | 198.2 | 5.94 | A | Raman and infrared | 27.9 | Cl 90% |
| 84 | 200.6 | 6.01 | A | Raman and infrared | 23.5 | Cl 90%; stretches Al–Cl out of phase |
| 85 | 201.0 | 6.02 | A | Raman and infrared | 21.5 | Cl 90% |
| 86 | 202.4 | 6.07 | A | Raman and infrared | 22.6 | Cl 91%; bends Al₁₀Cl₄₀ groups |
| 87 | 204.4 | 6.13 | A | Raman and infrared | 25.3 | Cl 89% |
| 88 | 206.2 | 6.18 | A | Raman and infrared | 29.9 | Cl 87%; bends Al₁₀Cl₄₀ groups |
| 89 | 207.8 | 6.23 | A | Raman and infrared | 29.9 | Cl 87%; bends Al₁₀Cl₄₀ groups |
| 90 | 210.4 | 6.31 | A | Raman and infrared | 17.4 | Cl 89% |
| 91 | 211.0 | 6.33 | A | Raman and infrared | 13.8 | Cl 91% |
| 92 | 213.4 | 6.40 | A | Raman and infrared | 32.5 | Cl 90% |
| 93 | 215.5 | 6.46 | A | Raman and infrared | 29.3 | Cl 86%; bends Al₁₀Cl₄₀ groups |
| 94 | 216.9 | 6.50 | A | Raman and infrared | 30.9 | Cl 82%, Al 15%; bends Al₁₀Cl₄₀ groups |
| 95 | 218.5 | 6.55 | A | Raman and infrared | 33.6 | Cl 87%; bends Al₁₀Cl₄₀ groups |
| 96 | 220.3 | 6.61 | A | Raman and infrared | 39.4 | Cl 82%, Al 16%; bends Al₁₀Cl₄₀ groups |
| 97 | 222.9 | 6.68 | A | Raman and infrared | 35.9 | Cl 85%; bends Al₁₀Cl₄₀ groups |
| 98 | 224.3 | 6.72 | A | Raman and infrared | 32.2 | Cl 82%; bends Al₁₀Cl₄₀ groups |
| 99 | 228.4 | 6.85 | A | Raman and infrared | 29.2 | Cl 88% |
| 100 | 232.0 | 6.96 | A | Raman and infrared | 4.2 | Cl 90%; stretches Bi–Cl |
| 101 | 233.2 | 6.99 | A | Raman and infrared | 28.1 | Cl 88%; bends Al₁₀Cl₄₀ groups |
| 102 | 233.9 | 7.01 | A | Raman and infrared | 30.1 | Cl 93% |
| 103 | 236.7 | 7.10 | A | Raman and infrared | 29.6 | Cl 95% |
| 104 | 239.1 | 7.17 | A | Raman and infrared | 27.8 | Cl 95% |
| 105 | 239.9 | 7.19 | A | Raman and infrared | 35.1 | Cl 91%; bends Al₁₀Cl₄₀ groups |
| 106 | 243.1 | 7.29 | A | Raman and infrared | 23.4 | Cl 95%; bends Al₁₀Cl₄₀ groups |
| 107 | 243.8 | 7.31 | A | Raman and infrared | 27.1 | Cl 90%; bends Al₁₀Cl₄₀ groups |
| 108 | 244.1 | 7.32 | A | Raman and infrared | 29.4 | Cl 95% |
| 109 | 245.8 | 7.37 | A | Raman and infrared | 29.7 | Cl 91%; bends Al₁₀Cl₄₀ groups |
| 110 | 248.5 | 7.45 | A | Raman and infrared | 26.9 | Cl 93%; bends Al₁₀Cl₄₀ groups |
| 111 | 249.7 | 7.49 | A | Raman and infrared | 28.3 | Cl 91%; bends Al₁₀Cl₄₀ groups |
| 112 | 252.0 | 7.55 | A | Raman and infrared | 28.2 | Cl 94%; bends Al₁₀Cl₄₀ groups |
| 113 | 253.8 | 7.61 | A | Raman and infrared | 21.6 | Cl 96%; bends Al₁₀Cl₄₀ groups |
| 114 | 254.6 | 7.63 | A | Raman and infrared | 16.8 | Cl 94%; bends Al₁₀Cl₄₀ groups |
| 115 | 257.4 | 7.72 | A | Raman and infrared | 20.2 | Cl 95%; bends Al₁₀Cl₄₀ groups |
| 116 | 260.8 | 7.82 | A | Raman and infrared | 21.0 | Cl 95%; bends Al₁₀Cl₄₀ groups |
| 117 | 261.3 | 7.83 | A | Raman and infrared | 27.3 | Cl 87%; bends Al₁₀Cl₄₀ groups |
| 118 | 261.9 | 7.85 | A | Raman and infrared | 29.3 | Cl 94%; bends Al₁₀Cl₄₀ groups |
| 119 | 265.3 | 7.95 | A | Raman and infrared | 20.5 | Cl 93%; bends Al₁₀Cl₄₀ groups |
| 120 | 269.5 | 8.08 | A | Raman and infrared | 19.7 | Cl 93%; bends Al₁₀Cl₄₀ groups |
| 121 | 271.0 | 8.13 | A | Raman and infrared | 18.5 | Cl 97%; bends Al₁₀Cl₄₀ groups |
| 122 | 272.9 | 8.18 | A | Raman and infrared | 15.9 | Cl 93%; bends Al₁₀Cl₄₀ groups |
| 123 | 275.4 | 8.26 | A | Raman and infrared | 13.4 | Cl 98%; bends Al₁₀Cl₄₀ groups |
| 124 | 276.4 | 8.29 | A | Raman and infrared | 12.5 | Cl 98%; bends Al₁₀Cl₄₀ groups |
| 125 | 277.3 | 8.31 | A | Raman and infrared | 21.7 | Cl 93%; bends Al₁₀Cl₄₀ groups |
| 126 | 289.7 | 8.68 | A | Raman and infrared | 14.6 | Cl 61%, Al 39%; stretches Al–Cl out of phase |
| 127 | 291.8 | 8.75 | A | Raman and infrared | 18.0 | Cl 92%; stretches Al–Cl |
| 128 | 293.3 | 8.79 | A | Raman and infrared | 22.9 | Cl 94%; stretches Al–Cl |
| 129 | 295.5 | 8.86 | A | Raman and infrared | 17.8 | Cl 96%; stretches Al–Cl |
| 130 | 296.4 | 8.89 | A | Raman and infrared | 13.6 | Cl 92%; stretches Al–Cl |
| 131 | 297.1 | 8.91 | A | Raman and infrared | 22.1 | Cl 92%; stretches Al–Cl |
| 132 | 298.4 | 8.95 | A | Raman and infrared | 18.1 | Cl 91%; stretches Al–Cl |
| 133 | 299.3 | 8.97 | A | Raman and infrared | 16.5 | Cl 93%; stretches Al–Cl |
| 134 | 302.4 | 9.07 | A | Raman and infrared | 13.4 | Cl 97%; stretches Al–Cl |
| 135 | 302.9 | 9.08 | A | Raman and infrared | 13.2 | Cl 99%; stretches Al–Cl symmetrically |
| 136 | 305.0 | 9.14 | A | Raman and infrared | 10.6 | Cl 98%; stretches Al–Cl |
| 137 | 311.1 | 9.33 | A | Raman and infrared | 13.6 | Cl 52%, Al 47%; stretches Al–Cl out of phase |
| 138 | 312.8 | 9.38 | A | Raman and infrared | 19.7 | Cl 53%, Al 46%; stretches Al–Cl out of phase |
| 139 | 314.5 | 9.43 | A | Raman and infrared | 19.5 | Al 49%, Cl 49%; stretches Al–Cl out of phase |
| 140 | 319.0 | 9.56 | A | Raman and infrared | 20.8 | Cl 50%, Al 49%; stretches Al–Cl out of phase |
| 141 | 326.7 | 9.79 | A | Raman and infrared | 11.4 | Al 59%, Cl 39%; stretches Al–Cl out of phase |
| 142 | 329.1 | 9.87 | A | Raman and infrared | 11.0 | Al 54%, Cl 45%; stretches Al–Cl |
| 143 | 330.9 | 9.92 | A | Raman and infrared | 15.2 | Al 56%, Cl 44%; stretches Al–Cl out of phase |
| 144 | 335.0 | 10.04 | A | Raman and infrared | 19.5 | Al 55%, Cl 44%; stretches Al–Cl |
| 145 | 337.8 | 10.13 | A | Raman and infrared | 10.1 | Al 61%, Cl 38%; stretches Al–Cl |
| 146 | 341.1 | 10.23 | A | Raman and infrared | 5.8 | Al 66%, Cl 32%; stretches Al–Cl out of phase |
| 147 | 343.8 | 10.31 | A | Raman and infrared | 17.0 | Al 61%, Cl 37%; stretches Al–Cl |
| 148 | 348.4 | 10.44 | A | Raman and infrared | 15.7 | Al 63%, Cl 36%; stretches Al–Cl out of phase |
| 149 | 357.5 | 10.72 | A | Raman and infrared | 9.5 | Al 69%, Cl 31%; stretches Al–Cl |
| 150 | 361.8 | 10.85 | A | Raman and infrared | 9.1 | Al 66%, Cl 33%; stretches Al–Cl |
| 151 | 372.4 | 11.16 | A | Raman and infrared | 4.8 | Al 70%, Cl 29%; stretches Al–Cl out of phase |
| 152 | 373.5 | 11.20 | A | Raman and infrared | 7.4 | Al 70%, Cl 29%; stretches Al–Cl |
| 153 | 380.7 | 11.41 | A | Raman and infrared | 11.6 | Al 70%, Cl 30%; stretches Al–Cl |
| 154 | 384.7 | 11.53 | A | Raman and infrared | 11.0 | Al 71%, Cl 29%; stretches Al–Cl |
| 155 | 391.9 | 11.75 | A | Raman and infrared | 12.7 | Al 73%, Cl 26%; stretches Al–Cl |
| 156 | 394.1 | 11.82 | A | Raman and infrared | 7.1 | Al 73%, Cl 26%; stretches Al–Cl |
| 157 | 395.3 | 11.85 | A | Raman and infrared | 6.7 | Al 74%, Cl 26%; stretches Al–Cl |
| 158 | 397.6 | 11.92 | A | Raman and infrared | 8.1 | Al 75%, Cl 25%; stretches Al–Cl |
| 159 | 401.9 | 12.05 | A | Raman and infrared | 13.6 | Al 75%, Cl 25%; stretches Al–Cl |
| 160 | 406.0 | 12.17 | A | Raman and infrared | 7.3 | Al 76%, Cl 24%; stretches Al–Cl |
| 161 | 407.4 | 12.21 | A | Raman and infrared | 10.0 | Al 76%, Cl 24%; stretches Al–Cl |
| 162 | 411.9 | 12.35 | A | Raman and infrared | 9.0 | Al 76%, Cl 24%; stretches Al–Cl |
| 163 | 421.7 | 12.64 | A | Raman and infrared | 6.4 | Al 77%, Cl 22%; stretches Al–Cl |
| 164 | 426.9 | 12.80 | A | Raman and infrared | 9.7 | Al 78%, Cl 22%; stretches Al–Cl |
| 165 | 431.3 | 12.93 | A | Raman and infrared | 9.3 | Al 77%, Cl 23%; stretches Al–Cl |

The eigenvectors of the lowest and highest modes follow, weighted by mass and of unit length, with one partner of any degenerate set:

| Atom | 25 cm⁻¹ (A) | 31 cm⁻¹ (A) | 33 cm⁻¹ (A) | 427 cm⁻¹ (A) | 431 cm⁻¹ (A) |
| --- | --- | --- | --- | --- | --- |
| Al1 | 0.019 0.016 -0.048 | -0.027 -0.051 0.041 | 0.052 -0.059 -0.014 | 0.022 0.138 0.005 | 0.012 -0.075 -0.005 |
| Al2 | -0.041 -0.044 0.071 | 0.013 0.024 -0.025 | -0.005 -0.002 -0.013 | -0.010 -0.294 0.007 | 0.058 -0.278 0.052 |
| Al3 | -0.036 0.014 -0.053 | 0.078 0.006 0.006 | 0.006 0.023 0.040 | -0.250 0.052 -0.030 | 0.107 -0.048 0.002 |
| Al4 | 0.018 0.040 0.025 | -0.020 -0.047 -0.001 | 0.037 -0.038 -0.047 | -0.249 0.013 0.108 | 0.204 -0.050 -0.052 |
| Al5 | 0.024 -0.025 -0.003 | -0.040 0.009 -0.030 | 0.014 -0.026 0.003 | 0.019 -0.041 0.064 | 0.038 -0.060 -0.030 |
| Al6 | -0.013 -0.004 -0.004 | 0.060 0.003 -0.016 | 0.014 -0.008 -0.032 | -0.015 0.339 -0.308 | 0.072 -0.340 -0.249 |
| Al7 | 0.025 -0.032 0.076 | 0.046 -0.027 -0.045 | 0.012 -0.027 -0.024 | 0.054 -0.120 -0.217 | 0.058 -0.064 -0.209 |
| Al8 | 0.030 0.003 0.015 | 0.033 -0.026 -0.034 | 0.030 -0.038 -0.043 | -0.072 -0.042 0.394 | 0.116 -0.315 -0.289 |
| Al9 | -0.056 -0.028 0.014 | 0.010 0.055 0.008 | -0.003 0.001 -0.017 | 0.262 0.024 -0.025 | 0.334 -0.108 0.003 |
| Al10 | 0.044 0.002 0.029 | 0.033 -0.012 -0.041 | 0.032 -0.050 -0.022 | 0.145 0.007 -0.043 | 0.184 -0.142 -0.085 |
| Cl1 | 0.032 -0.019 0.033 | 0.034 0.003 -0.050 | 0.029 -0.037 -0.029 | -0.011 0.020 -0.006 | -0.013 0.041 0.022 |
| Cl2 | -0.082 -0.057 0.016 | -0.046 0.151 0.003 | 0.004 -0.046 -0.015 | -0.016 0.009 0.006 | -0.022 0.021 -0.012 |
| Cl3 | 0.020 0.043 0.063 | -0.028 -0.060 0.059 | 0.046 -0.075 -0.089 | 0.070 -0.063 0.003 | -0.047 0.037 -0.002 |
| Cl4 | 0.024 0.030 0.011 | -0.008 -0.036 -0.034 | 0.041 -0.044 -0.046 | 0.100 -0.033 -0.141 | -0.096 0.050 0.105 |
| Cl5 | -0.106 0.079 -0.021 | -0.020 0.031 -0.006 | -0.031 0.177 0.017 | 0.004 -0.003 -0.001 | 0.001 -0.002 -0.001 |
| Cl6 | -0.083 -0.074 0.087 | -0.013 0.088 -0.042 | -0.025 0.031 -0.031 | -0.002 0.018 0.006 | -0.008 0.013 -0.009 |
| Cl7 | -0.018 -0.040 0.078 | 0.010 -0.025 -0.021 | 0.031 -0.025 -0.010 | -0.004 0.050 0.027 | -0.006 0.031 0.014 |
| Cl8 | 0.012 -0.118 -0.022 | 0.032 -0.112 0.061 | 0.061 0.016 -0.038 | 0.000 -0.016 -0.007 | 0.000 0.007 0.006 |
| Cl9 | -0.014 0.011 -0.068 | 0.072 -0.007 -0.025 | 0.013 -0.007 -0.057 | 0.028 -0.043 0.026 | -0.008 0.044 0.006 |
| Cl10 | -0.023 -0.015 0.021 | 0.057 0.012 0.015 | 0.016 -0.008 -0.025 | -0.020 -0.016 0.017 | -0.043 0.024 0.028 |
| Cl11 | 0.035 0.001 0.031 | 0.041 -0.011 -0.054 | 0.034 -0.060 -0.043 | 0.007 -0.010 -0.013 | -0.049 0.070 0.010 |
| Cl12 | 0.032 -0.002 0.032 | 0.032 -0.060 -0.004 | 0.033 -0.041 -0.053 | 0.041 -0.010 -0.065 | -0.038 0.029 0.050 |
| Cl13 | -0.002 0.132 0.003 | -0.057 -0.048 0.006 | 0.058 -0.020 -0.057 | 0.022 -0.021 -0.015 | -0.018 0.019 -0.008 |
| Cl14 | -0.130 0.050 -0.080 | 0.060 0.028 -0.004 | 0.026 0.139 0.009 | 0.014 -0.003 0.003 | 0.000 0.008 0.002 |
| Cl15 | 0.051 -0.031 -0.012 | -0.143 0.038 0.022 | 0.065 -0.025 0.014 | -0.009 0.016 -0.004 | -0.010 0.004 0.005 |
| Cl16 | 0.034 0.140 -0.077 | -0.106 -0.044 0.036 | 0.079 -0.150 -0.009 | -0.005 -0.010 -0.012 | -0.003 0.003 0.007 |
| Cl17 | -0.064 -0.055 0.050 | 0.005 0.042 0.038 | -0.005 0.000 0.003 | -0.098 0.103 -0.012 | -0.109 0.114 -0.016 |
| Cl18 | -0.056 -0.013 -0.001 | 0.022 0.048 -0.026 | 0.005 0.029 -0.041 | -0.085 0.009 0.092 | -0.132 0.054 0.089 |
| Cl19 | 0.028 0.000 -0.004 | 0.076 -0.021 -0.016 | 0.025 -0.041 -0.031 | 0.001 0.038 0.047 | -0.021 0.123 0.110 |
| Cl20 | 0.070 -0.009 0.006 | 0.014 -0.013 -0.029 | 0.087 -0.049 0.007 | -0.009 -0.007 -0.016 | -0.014 0.037 0.026 |
| Cl21 | 0.090 -0.028 0.096 | 0.129 -0.031 -0.056 | -0.029 -0.036 -0.031 | -0.023 0.013 0.016 | -0.008 -0.010 0.016 |
| Cl22 | 0.067 -0.014 -0.049 | 0.140 -0.018 0.012 | -0.026 -0.093 0.079 | 0.016 -0.002 0.006 | -0.010 0.001 -0.001 |
| Cl23 | 0.026 0.026 -0.045 | -0.025 -0.060 0.000 | 0.056 -0.047 -0.034 | 0.012 0.003 -0.007 | -0.025 0.010 0.000 |
| Cl24 | 0.024 0.021 -0.052 | -0.045 -0.009 0.129 | 0.069 -0.079 -0.051 | -0.020 -0.011 -0.010 | 0.008 0.007 0.003 |
| Cl25 | -0.080 -0.039 -0.005 | 0.016 0.077 0.070 | -0.029 -0.012 -0.048 | -0.020 -0.024 -0.002 | -0.017 0.024 0.006 |
| Cl26 | -0.017 -0.046 0.089 | 0.050 0.010 -0.062 | 0.009 -0.012 -0.034 | -0.009 0.124 0.058 | -0.014 0.099 0.046 |
| Cl27 | -0.008 0.140 -0.007 | -0.070 -0.065 -0.084 | -0.145 -0.018 -0.071 | 0.003 -0.004 -0.001 | -0.001 0.002 -0.002 |
| Cl28 | -0.015 -0.029 -0.010 | -0.076 0.056 -0.029 | -0.135 0.023 0.000 | 0.005 -0.002 -0.017 | -0.011 0.004 -0.002 |
| Cl29 | -0.035 -0.002 0.004 | 0.092 0.013 0.018 | 0.004 0.005 0.002 | 0.117 -0.145 0.040 | -0.064 0.085 0.000 |
| Cl30 | -0.053 0.014 -0.190 | 0.085 -0.003 -0.016 | 0.008 0.039 0.063 | 0.055 -0.019 -0.032 | -0.016 0.005 0.009 |
| Cl31 | 0.010 0.001 -0.178 | -0.038 -0.064 0.002 | 0.041 -0.051 0.080 | 0.002 -0.034 -0.020 | -0.002 0.011 0.013 |
| Cl32 | 0.028 0.062 0.091 | -0.051 -0.050 0.007 | 0.025 -0.036 -0.026 | 0.015 0.003 -0.011 | -0.009 0.015 0.002 |
| Cl33 | 0.043 0.011 0.032 | 0.030 -0.029 -0.044 | 0.041 -0.047 -0.044 | -0.029 0.052 -0.028 | -0.068 0.079 0.009 |
| Cl34 | 0.048 -0.011 0.069 | 0.042 -0.017 -0.053 | 0.034 -0.064 -0.018 | -0.065 0.028 0.077 | -0.059 0.034 0.077 |
| Cl35 | 0.022 -0.054 -0.030 | -0.041 0.087 -0.085 | 0.015 -0.065 -0.078 | -0.006 0.010 -0.008 | -0.011 0.011 -0.003 |
| Cl36 | 0.037 -0.011 0.016 | -0.046 -0.056 0.017 | 0.022 0.003 0.140 | -0.007 0.001 -0.007 | -0.012 0.003 0.008 |
| Cl37 | -0.076 0.032 -0.001 | 0.082 0.014 0.028 | 0.004 0.081 0.183 | 0.019 -0.004 -0.006 | -0.009 -0.001 0.007 |
| Cl38 | 0.021 0.000 0.013 | 0.062 -0.006 -0.044 | 0.022 -0.022 -0.055 | 0.016 -0.167 -0.087 | -0.019 0.151 0.120 |
| Cl39 | -0.045 -0.027 0.045 | 0.015 0.048 -0.043 | -0.003 -0.004 -0.024 | -0.004 0.007 0.004 | -0.048 0.050 -0.009 |
| Cl40 | -0.050 -0.055 0.145 | 0.010 -0.009 -0.010 | 0.000 -0.017 -0.014 | 0.009 0.019 0.010 | 0.001 0.018 0.001 |
| Cl41 | 0.019 -0.088 0.135 | 0.052 -0.117 -0.023 | 0.020 0.012 -0.034 | -0.018 0.014 0.011 | -0.004 0.004 0.012 |
| Cl42 | 0.034 0.008 0.037 | 0.054 -0.001 -0.051 | 0.013 -0.068 -0.021 | -0.018 0.012 0.036 | -0.039 0.019 0.052 |
| Bi1 | 0.118 -0.100 -0.078 | -0.370 0.402 0.187 | 0.117 -0.182 -0.152 | 0.009 -0.002 0.006 | 0.007 -0.008 -0.003 |
| Bi2 | -0.230 0.321 0.219 | -0.046 -0.057 -0.015 | -0.032 -0.028 -0.064 | -0.005 0.006 -0.002 | 0.003 -0.010 0.002 |
| Bi3 | 0.192 -0.361 -0.329 | 0.355 -0.307 0.026 | -0.058 0.093 0.154 | 0.006 0.007 0.025 | 0.002 -0.002 -0.013 |
| Bi4 | -0.023 0.177 -0.002 | -0.211 0.080 0.011 | -0.345 0.504 0.354 | -0.007 0.002 0.005 | 0.005 -0.001 -0.004 |

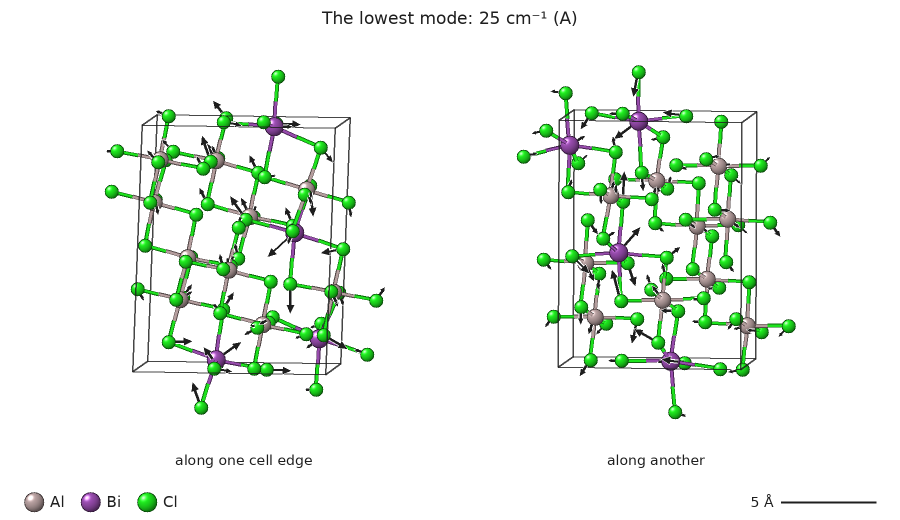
The lowest mode of ordering F1-3 (P1), at 25 cm⁻¹ (A). Its kinetic energy and motion: Bi 54%, Cl 42%. The arrows give the atoms' displacements, much enlarged and seen along two edges of the cell. Those under 15% of the largest are left out.

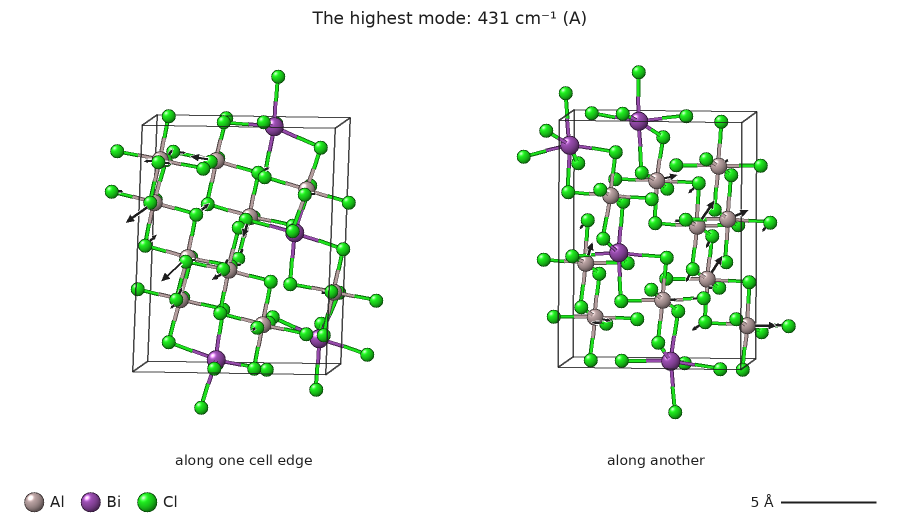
The highest mode of ordering F1-3 (P1), at 431 cm⁻¹ (A). Its kinetic energy and motion: Al 77%, Cl 23%; stretches Al–Cl. The arrows give the atoms' displacements, much enlarged and seen along two edges of the cell. Those under 15% of the largest are left out.

#### Convergence and error bars

To test the settings, a mode was frozen in, by 0.03 Å for the atom that moves most, in both senses. The table has its normal coordinate Q in Å √amu, and the returned forces projected on it, in eV/(Å √amu). The frequency is 521.47 times the root of (F₋ − F₊)/2Q.

| Mode | k-mesh | Cutoff (eV) | Q | F₊ | F₋ | cm⁻¹ |
| --- | --- | --- | --- | --- | --- | --- |
| 170 cm⁻¹ (A) | 3×3×2 | 500 | 0.47538 | -0.050235 | 0.050803 | 170.00 |
| 170 cm⁻¹ (A) | 4×4×3 | 500 | 0.47538 | -0.050235 | 0.050803 | 169.99 |
| 170 cm⁻¹ (A) | 3×3×2 | 650 | 0.47538 | -0.050273 | 0.050798 | 170.02 |
| 431 cm⁻¹ (A) | 3×3×2 | 500 | 0.35149 | -0.240631 | 0.240266 | 431.30 |
| 431 cm⁻¹ (A) | 4×4×3 | 500 | 0.35149 | -0.240631 | 0.240267 | 431.30 |
| 431 cm⁻¹ (A) | 3×3×2 | 650 | 0.35149 | -0.240678 | 0.240314 | 431.35 |

So the mode at 170 cm⁻¹ (A) moves by 0.00 for the finer mesh, 0.03 for the higher cutoff, 0.00 for freezing the mode in place of single atoms and 0.03 for the noise in the force constants, which add in quadrature to ±0.1 cm⁻¹.

So the mode at 431 cm⁻¹ (A) moves by 0.00 for the finer mesh, 0.04 for the higher cutoff, 0.05 for freezing the mode in place of single atoms and 0.04 for the noise in the force constants, which add in quadrature to ±0.1 cm⁻¹.

The error bars are numerical, and rounded up. They leave out the functional's own error, which is usually the larger, and all effects of temperature.

#### Against the learned potential

The search for structures calculated the same modes in its learned interatomic potential, which is neither PET-MAD nor PET-OMat, and returned the frequencies in the last column.

| Place | DFT (cm⁻¹) | Potential (cm⁻¹) |
| --- | --- | --- |
| 1 | 25 | 24 |
| 2 | 31 | 30 |
| 3 | 33 | 32 |
| 4 | 35 | 34 |
| 5 | 39 | 38 |
| 6 | 39 | 38 |
| 7 | 44 | 43 |
| 8 | 44 | 44 |
| 9 | 49 | 48 |
| 10 | 52 | 51 |
| 11 | 53 | 52 |
| 12 | 61 | 60 |
| 13 | 63 | 62 |
| 14 | 66 | 64 |
| 15 | 66 | 66 |
| 16 | 68 | 67 |
| 17 | 71 | 69 |
| 18 | 73 | 73 |
| 19 | 77 | 76 |
| 20 | 79 | 78 |
| 21 | 81 | 80 |
| 22 | 83 | 82 |
| 23 | 84 | 84 |
| 24 | 87 | 87 |
| 25 | 89 | 88 |
| 26 | 91 | 91 |
| 27 | 94 | 93 |
| 28 | 96 | 95 |
| 29 | 97 | 96 |
| 30 | 101 | 98 |
| 31 | 101 | 100 |
| 32 | 103 | 101 |
| 33 | 106 | 104 |
| 34 | 106 | 105 |
| 35 | 107 | 106 |
| 36 | 109 | 108 |
| 37 | 110 | 110 |
| 38 | 114 | 111 |
| 39 | 115 | 114 |
| 40 | 116 | 115 |
| 41 | 119 | 118 |
| 42 | 122 | 120 |
| 43 | 123 | 121 |
| 44 | 125 | 123 |
| 45 | 127 | 126 |
| 46 | 128 | 128 |
| 47 | 130 | 129 |
| 48 | 131 | 130 |
| 49 | 133 | 133 |
| 50 | 135 | 135 |
| 51 | 135 | 135 |
| 52 | 139 | 137 |
| 53 | 141 | 140 |
| 54 | 143 | 141 |
| 55 | 144 | 144 |
| 56 | 145 | 145 |
| 57 | 148 | 148 |
| 58 | 151 | 150 |
| 59 | 152 | 152 |
| 60 | 154 | 154 |
| 61 | 157 | 156 |
| 62 | 158 | 158 |
| 63 | 160 | 159 |
| 64 | 164 | 163 |
| 65 | 166 | 164 |
| 66 | 170 | 168 |
| 67 | 172 | 171 |
| 68 | 176 | 176 |
| 69 | 177 | 177 |
| 70 | 178 | 179 |
| 71 | 180 | 180 |
| 72 | 181 | 183 |
| 73 | 183 | 184 |
| 74 | 185 | 186 |
| 75 | 187 | 188 |
| 76 | 190 | 191 |
| 77 | 191 | 192 |
| 78 | 192 | 194 |
| 79 | 193 | 195 |
| 80 | 195 | 196 |
| 81 | 196 | 197 |
| 82 | 197 | 200 |
| 83 | 198 | 200 |
| 84 | 201 | 203 |
| 85 | 201 | 204 |
| 86 | 202 | 205 |
| 87 | 204 | 207 |
| 88 | 206 | 208 |
| 89 | 208 | 210 |
| 90 | 210 | 212 |
| 91 | 211 | 214 |
| 92 | 213 | 216 |
| 93 | 215 | 217 |
| 94 | 217 | 219 |
| 95 | 219 | 220 |
| 96 | 220 | 222 |
| 97 | 223 | 225 |
| 98 | 224 | 226 |
| 99 | 228 | 232 |
| 100 | 232 | 235 |
| 101 | 233 | 236 |
| 102 | 234 | 238 |
| 103 | 237 | 240 |
| 104 | 239 | 244 |
| 105 | 240 | 244 |
| 106 | 243 | 247 |
| 107 | 244 | 247 |
| 108 | 244 | 249 |
| 109 | 246 | 250 |
| 110 | 248 | 253 |
| 111 | 250 | 254 |
| 112 | 252 | 257 |
| 113 | 254 | 259 |
| 114 | 255 | 259 |
| 115 | 257 | 262 |
| 116 | 261 | 265 |
| 117 | 261 | 266 |
| 118 | 262 | 266 |
| 119 | 265 | 270 |
| 120 | 270 | 274 |
| 121 | 271 | 275 |
| 122 | 273 | 277 |
| 123 | 275 | 280 |
| 124 | 276 | 280 |
| 125 | 277 | 281 |
| 126 | 290 | 298 |
| 127 | 292 | 299 |
| 128 | 293 | 299 |
| 129 | 296 | 302 |
| 130 | 296 | 303 |
| 131 | 297 | 304 |
| 132 | 298 | 305 |
| 133 | 299 | 306 |
| 134 | 302 | 310 |
| 135 | 303 | 310 |
| 136 | 305 | 313 |
| 137 | 311 | 321 |
| 138 | 313 | 322 |
| 139 | 314 | 324 |
| 140 | 319 | 329 |
| 141 | 327 | 335 |
| 142 | 329 | 339 |
| 143 | 331 | 341 |
| 144 | 335 | 345 |
| 145 | 338 | 348 |
| 146 | 341 | 351 |
| 147 | 344 | 353 |
| 148 | 348 | 358 |
| 149 | 357 | 367 |
| 150 | 362 | 370 |
| 151 | 372 | 383 |
| 152 | 373 | 385 |
| 153 | 381 | 391 |
| 154 | 385 | 395 |
| 155 | 392 | 402 |
| 156 | 394 | 404 |
| 157 | 395 | 406 |
| 158 | 398 | 409 |
| 159 | 402 | 413 |
| 160 | 406 | 417 |
| 161 | 407 | 419 |
| 162 | 412 | 423 |
| 163 | 422 | 433 |
| 164 | 427 | 439 |
| 165 | 431 | 443 |

Paired in order of frequency, the learned potential's 165 optical modes differ from DFT's by 5 cm⁻¹ in root mean square, and by 12 at most. Above 100 cm⁻¹ the potential is 1.4% higher at the median. Its lowest is 24 cm⁻¹ and its highest 443. Each method is on its own relaxed cell.

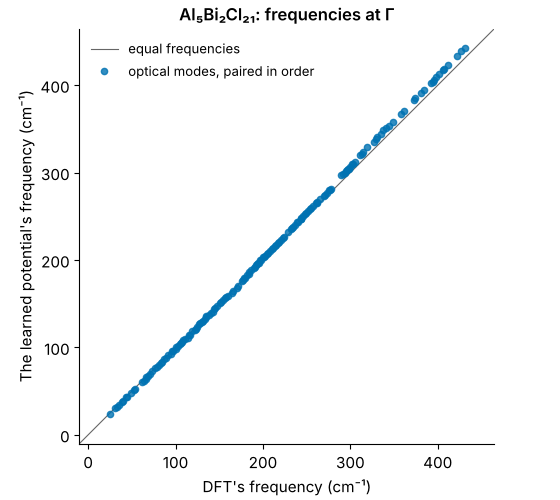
The optical frequencies at Γ of ordering F1-3 (P1), in the learned potential against DFT, paired in order of frequency and not by symmetry. An imaginary frequency is drawn as negative.
